# Simulated properties of K2Na5Li19Cu4Ag2Cl32, polymorph F2 (part 4 of 7)

The nominal charges in K2Na5Li19Cu4Ag2Cl32 are K +1, Na +1, Li +1, Cu +1, Ag +1 and Cl -1. A structure search gave the polymorphs and their orderings their names. Our DFT code, like VASP, is a plane-wave DFT code. These logs supplement a report on the compound, whose other calculations supply the inputs that aren't derived here.

F2-210, an ordering of polymorph F2, as relaxed in r²SCAN+rVV10 with no U, in fractional coordinates:
P1; a 9.771, b 10.372, c 13.228, α 67.9, β 78.3, γ 74.7
K 0.579 0.049 0.467
K 0.907 0.454 0.526
Na 0.196 0.700 0.394
Na 0.313 0.807 0.594
Na 0.165 0.192 0.400
Na 0.057 0.558 0.724
Na 0.185 0.682 0.914
Li 0.067 0.083 0.195
Li 0.692 0.200 0.148
Li 0.320 0.316 0.088
Li 0.434 0.453 0.263
Li 0.937 0.435 0.032
Li 0.068 0.560 0.204
Li 0.687 0.690 0.148
Li 0.316 0.817 0.089
Li 0.944 0.939 0.028
Li 0.558 0.064 0.969
Li 0.436 0.420 0.797
Li 0.559 0.562 0.970
Li 0.185 0.187 0.903
Li 0.802 0.807 0.859
Li 0.807 0.302 0.857
Li 0.667 0.659 0.689
Li 0.686 0.174 0.686
Li 0.431 0.932 0.798
Li 0.056 0.057 0.731
Cu 0.436 0.987 0.244
Cu 0.770 0.337 0.319
Cu 0.530 0.581 0.444
Cu 0.915 0.924 0.582
Ag 0.817 0.817 0.336
Ag 0.312 0.308 0.589
Cl 0.439 0.680 0.792
Cl 0.187 0.943 0.910
Cl 0.054 0.812 0.736
Cl 0.317 0.569 0.093
Cl 0.676 0.918 0.689
Cl 0.438 0.175 0.794
Cl 0.296 0.056 0.612
Cl 0.557 0.812 0.975
Cl 0.926 0.148 0.556
Cl 0.672 0.408 0.700
Cl 0.585 0.342 0.467
Cl 0.807 0.050 0.861
Cl 0.197 0.447 0.386
Cl 0.943 0.740 0.525
Cl 0.830 0.553 0.304
Cl 0.049 0.294 0.738
Cl 0.453 0.679 0.268
Cl 0.251 0.942 0.379
Cl 0.066 0.826 0.201
Cl 0.314 0.551 0.598
Cl 0.669 0.944 0.161
Cl 0.447 0.216 0.259
Cl 0.312 0.065 0.083
Cl 0.599 0.739 0.494
Cl 0.934 0.189 0.027
Cl 0.688 0.448 0.137
Cl 0.558 0.307 0.976
Cl 0.838 0.107 0.312
Cl 0.193 0.423 0.908
Cl 0.927 0.693 0.031
Cl 0.804 0.559 0.853
Cl 0.084 0.323 0.190
K has 6 Cl at 2.90–3.07 Å; Na has 6 Cl at 2.62–3.01 Å; Li has 5 or 6 Cl at 2.37–2.90 Å (uncounted ones from 2.98); Cu has 4 Cl at 2.24–2.62 Å; Ag has 6 Cl at 2.56–2.96 Å.
By those neighbours, no two K share an anion; the Na polyhedra share corners and edges with one another and form chains; the Li polyhedra share corners and edges with one another and form sheets; the Cu polyhedra share corners with one another and form isolated groups; no two Ag share an anion. All the bonds between cations and anions together form a three-dimensional network.

A calculation below may use another cell or other axes, or relax the structure again.

## The vibrations under pressure: polymorph F2 of K2Na5Li19Cu4Ag2Cl32

### Ordering F2-210 (P1)

It stands for 75% of the polymorph at 300 K. Its modes are its own, so what follows isn't averaged with other orderings.

The modes are from r²SCAN+rVV10, in our DFT code.

Pressure shortens bonds and usually raises their frequencies, and a mode that falls instead may point to a coming distortion. The elastic constants and the atoms' shifts under strain, from strained cells, gave the cell and the atoms for a small pressure of each sign. Each of those cells then had its force constants calculated as the relaxed one had, by displacements of 0.015 Å in r²SCAN+rVV10, in our DFT code.

### The squeezed cell

Its vectors, as rows in Å, are:

```
 9.7378   0.0031  -0.0030
 2.7352   9.9819   0.0025
 2.6617   4.4286  12.1285
```

It returned this stress in GPa, positive in tension:

```
-0.3900   0.0006  -0.0001
 0.0006  -0.3878   0.0002
-0.0001   0.0002  -0.3890
```

So its pressure is +0.3888 GPa from the relaxed cell's 0.0001, at a volume -1.20% from it. The largest force left on an atom is 2.7 meV/Å. Its displaced cells returned these forces in eV/Å, with the shifts in Å:

```
at rest
Na1 0.00086 0.00001 0.00026
Na2 0.00003 -0.00025 0.00048
Na3 -0.00006 -0.00033 -0.00068
Na4 -0.00009 -0.00021 0.00116
Na5 -0.00008 0.00001 -0.00005
Cu1 -0.00050 -0.00034 -0.00057
Cu2 0.00021 -0.00024 -0.00080
Cu3 0.00001 0.00040 -0.00014
Cu4 -0.00071 -0.00035 0.00056
Li1 -0.00025 0.00016 -0.00039
Li2 -0.00013 0.00068 -0.00066
Li3 0.00024 -0.00030 -0.00062
Li4 -0.00132 0.00059 -0.00014
Li5 -0.00037 0.00035 -0.00049
Li6 -0.00055 -0.00030 -0.00090
Li7 -0.00042 -0.00030 -0.00096
Li8 0.00023 0.00020 -0.00130
Li9 0.00013 -0.00010 -0.00100
Li10 -0.00028 -0.00012 -0.00085
Li11 0.00022 -0.00039 0.00072
Li12 0.00044 0.00007 -0.00024
Li13 -0.00038 0.00007 -0.00062
Li14 -0.00016 -0.00004 0.00051
Li15 0.00052 -0.00004 -0.00026
Li16 0.00023 -0.00046 0.00129
Li17 -0.00013 -0.00003 0.00093
Li18 0.00031 0.00027 0.00033
Li19 0.00043 0.00002 0.00032
Ag1 -0.00011 -0.00042 -0.00060
Ag2 -0.00015 -0.00046 0.00109
K1 -0.00011 0.00029 -0.00004
K2 0.00024 -0.00028 0.00012
Cl1 0.00013 0.00022 -0.00033
Cl2 0.00019 -0.00016 0.00034
Cl3 -0.00003 -0.00008 -0.00079
Cl4 -0.00015 0.00007 0.00091
Cl5 0.00096 -0.00003 -0.00043
Cl6 0.00019 -0.00006 0.00021
Cl7 0.00002 0.00036 -0.00021
Cl8 -0.00037 -0.00006 -0.00003
Cl9 0.00024 0.00028 -0.00026
Cl10 0.00025 -0.00003 -0.00008
Cl11 -0.00080 -0.00038 -0.00122
Cl12 -0.00087 0.00031 0.00007
Cl13 0.00008 -0.00041 -0.00055
Cl14 0.00001 0.00083 -0.00041
Cl15 0.00023 0.00100 0.00083
Cl16 0.00043 0.00001 -0.00056
Cl17 0.00069 -0.00029 0.00201
Cl18 0.00033 0.00052 0.00081
Cl19 -0.00086 0.00025 0.00068
Cl20 -0.00074 0.00057 -0.00122
Cl21 0.00065 -0.00035 0.00106
Cl22 -0.00045 0.00000 0.00000
Cl23 0.00153 -0.00003 0.00220
Cl24 -0.00098 -0.00061 -0.00077
Cl25 0.00008 0.00011 0.00026
Cl26 0.00100 -0.00043 0.00079
Cl27 -0.00056 -0.00011 0.00068
Cl28 -0.00049 0.00047 -0.00044
Cl29 0.00060 -0.00017 -0.00028
Cl30 0.00061 -0.00021 0.00029
Cl31 -0.00044 0.00014 -0.00053
Cl32 0.00022 0.00010 0.00049

Na1 moved by 0.01500 0.00000 0.00000
Na1 -0.04184 -0.00872 0.00607
Na2 0.00060 0.00127 0.00239
Na3 -0.00006 0.00085 -0.00052
Na4 -0.00136 0.00030 0.00028
Na5 -0.00024 0.00027 -0.00003
Cu1 0.00053 0.00097 -0.00161
Cu2 0.00081 -0.00069 -0.00093
Cu3 0.00487 -0.00135 0.00158
Cu4 -0.00105 -0.00181 -0.00059
Li1 -0.00148 -0.00092 -0.00045
Li2 0.00022 0.00052 -0.00055
Li3 0.00023 -0.00013 -0.00067
Li4 -0.00255 -0.00129 -0.00028
Li5 -0.00040 0.00034 -0.00061
Li6 0.00011 0.00126 0.00010
Li7 0.00131 -0.00061 -0.00183
Li8 -0.00185 0.00060 -0.00236
Li9 0.00096 -0.00030 -0.00006
Li10 -0.00005 -0.00007 -0.00093
Li11 0.00070 -0.00049 0.00138
Li12 0.00049 -0.00006 -0.00036
Li13 -0.00075 -0.00005 -0.00067
Li14 0.00003 -0.00016 0.00027
Li15 0.00072 -0.00003 -0.00018
Li16 0.00134 -0.00038 0.00100
Li17 0.00015 -0.00036 0.00107
Li18 0.00030 0.00023 0.00019
Li19 0.00032 -0.00005 0.00035
Ag1 0.00387 -0.00093 0.00028
Ag2 -0.00116 -0.00130 0.00072
K1 0.00055 0.00001 0.00004
K2 0.00264 0.00141 -0.00112
Cl1 -0.00005 0.00002 -0.00048
Cl2 0.00056 -0.00015 -0.00010
Cl3 0.00070 -0.00010 -0.00026
Cl4 0.00060 -0.00001 0.00095
Cl5 0.00014 0.00057 0.00022
Cl6 0.00006 0.00027 0.00000
Cl7 -0.00001 -0.00013 -0.00039
Cl8 -0.00053 0.00000 0.00071
Cl9 0.00018 0.00017 -0.00014
Cl10 -0.00033 -0.00002 -0.00011
Cl11 -0.00124 0.00050 -0.00131
Cl12 -0.00104 0.00041 0.00010
Cl13 0.00295 0.00517 -0.00016
Cl14 0.00913 -0.00250 -0.00729
Cl15 -0.00139 0.00048 0.00073
Cl16 0.00083 -0.00012 -0.00047
Cl17 0.01153 -0.00425 -0.00508
Cl18 0.00589 0.01194 0.00023
Cl19 0.00345 -0.00051 0.00576
Cl20 0.00239 0.00064 0.00122
Cl21 -0.00034 -0.00058 0.00120
Cl22 -0.00059 -0.00053 -0.00005
Cl23 0.00208 -0.00011 0.00268
Cl24 -0.00284 -0.00089 -0.00092
Cl25 -0.00001 0.00055 0.00000
Cl26 0.00042 0.00023 0.00090
Cl27 -0.00068 -0.00011 0.00070
Cl28 -0.00070 0.00160 -0.00065
Cl29 0.00084 -0.00028 -0.00053
Cl30 0.00022 -0.00046 0.00017
Cl31 -0.00063 0.00012 -0.00012
Cl32 0.00043 -0.00025 0.00048

Na1 moved by -0.01500 0.00000 0.00000
Na1 0.04338 0.00848 -0.00541
Na2 -0.00055 -0.00175 -0.00142
Na3 -0.00006 -0.00152 -0.00085
Na4 0.00119 -0.00072 0.00204
Na5 0.00008 -0.00026 -0.00007
Cu1 -0.00154 -0.00163 0.00047
Cu2 -0.00040 0.00021 -0.00067
Cu3 -0.00471 0.00210 -0.00182
Cu4 -0.00036 0.00111 0.00172
Li1 0.00099 0.00124 -0.00032
Li2 -0.00049 0.00084 -0.00077
Li3 0.00025 -0.00047 -0.00057
Li4 -0.00010 0.00246 -0.00001
Li5 -0.00034 0.00035 -0.00037
Li6 -0.00120 -0.00186 -0.00189
Li7 -0.00217 0.00002 -0.00008
Li8 0.00229 -0.00020 -0.00023
Li9 -0.00070 0.00009 -0.00193
Li10 -0.00051 -0.00017 -0.00077
Li11 -0.00027 -0.00030 0.00005
Li12 0.00038 0.00021 -0.00011
Li13 -0.00001 0.00019 -0.00057
Li14 -0.00035 0.00009 0.00075
Li15 0.00032 -0.00006 -0.00034
Li16 -0.00086 -0.00054 0.00158
Li17 -0.00041 0.00029 0.00079
Li18 0.00033 0.00031 0.00046
Li19 0.00053 0.00010 0.00029
Ag1 -0.00414 0.00010 -0.00149
Ag2 0.00085 0.00038 0.00145
K1 -0.00077 0.00056 -0.00013
K2 -0.00218 -0.00200 0.00138
Cl1 0.00032 0.00042 -0.00018
Cl2 -0.00019 -0.00018 0.00079
Cl3 -0.00077 -0.00007 -0.00133
Cl4 -0.00089 0.00016 0.00086
Cl5 0.00179 -0.00062 -0.00108
Cl6 0.00032 -0.00039 0.00041
Cl7 0.00005 0.00084 -0.00002
Cl8 -0.00022 -0.00013 -0.00077
Cl9 0.00029 0.00040 -0.00039
Cl10 0.00083 -0.00003 -0.00006
Cl11 -0.00035 -0.00126 -0.00113
Cl12 -0.00070 0.00022 0.00003
Cl13 -0.00273 -0.00598 -0.00094
Cl14 -0.00958 0.00445 0.00694
Cl15 0.00186 0.00154 0.00094
Cl16 0.00003 0.00013 -0.00065
Cl17 -0.00955 0.00341 0.00859
Cl18 -0.00524 -0.01062 0.00137
Cl19 -0.00526 0.00104 -0.00465
Cl20 -0.00382 0.00048 -0.00353
Cl21 0.00165 -0.00012 0.00093
Cl22 -0.00031 0.00053 0.00004
Cl23 0.00099 0.00006 0.00171
Cl24 0.00088 -0.00033 -0.00064
Cl25 0.00017 -0.00033 0.00052
Cl26 0.00159 -0.00110 0.00068
Cl27 -0.00044 -0.00010 0.00065
Cl28 -0.00028 -0.00066 -0.00023
Cl29 0.00036 -0.00006 -0.00002
Cl30 0.00100 0.00004 0.00042
Cl31 -0.00026 0.00016 -0.00095
Cl32 0.00001 0.00045 0.00050

Na1 moved by 0.00396 0.01447 0.00000
Na1 -0.01890 -0.05863 -0.00064
Na2 0.00173 0.00022 0.00353
Na3 0.00055 0.00330 -0.00052
Na4 0.00006 -0.00084 0.00109
Na5 0.00010 -0.00007 0.00018
Cu1 0.00118 0.00007 -0.00294
Cu2 0.00014 0.00031 -0.00058
Cu3 -0.00055 -0.00039 -0.00020
Cu4 -0.00113 0.00005 0.00089
Li1 -0.00159 0.00132 -0.00260
Li2 -0.00013 0.00082 -0.00088
Li3 0.00028 0.00033 -0.00075
Li4 -0.00365 0.00226 0.00186
Li5 -0.00035 0.00035 -0.00045
Li6 0.00111 -0.00010 0.00159
Li7 -0.00044 -0.00039 -0.00063
Li8 0.00008 -0.00071 -0.00128
Li9 0.00023 -0.00004 -0.00110
Li10 -0.00011 -0.00019 -0.00120
Li11 0.00015 -0.00033 0.00047
Li12 0.00021 0.00015 -0.00009
Li13 -0.00063 0.00016 -0.00111
Li14 -0.00023 -0.00001 0.00065
Li15 0.00064 -0.00008 -0.00046
Li16 -0.00001 -0.00055 0.00166
Li17 -0.00025 0.00016 0.00079
Li18 0.00025 0.00030 0.00031
Li19 0.00057 0.00035 0.00028
Ag1 -0.00025 -0.00120 -0.00086
Ag2 -0.00138 0.00066 -0.00166
K1 0.00014 0.00095 0.00021
K2 0.00275 -0.00020 -0.00148
Cl1 0.00022 0.00031 -0.00045
Cl2 0.00021 -0.00011 0.00043
Cl3 0.00002 -0.00018 -0.00102
Cl4 0.00005 -0.00010 0.00002
Cl5 0.00101 -0.00014 -0.00047
Cl6 0.00021 -0.00010 0.00047
Cl7 -0.00027 -0.00109 -0.00027
Cl8 -0.00032 0.00010 -0.00008
Cl9 0.00012 -0.00061 -0.00023
Cl10 0.00018 0.00012 0.00009
Cl11 -0.00014 -0.00074 -0.00121
Cl12 -0.00090 0.00023 0.00013
Cl13 0.00689 0.02169 0.00110
Cl14 -0.00137 0.00315 0.00099
Cl15 -0.00048 0.00130 0.00045
Cl16 0.00027 -0.00008 0.00004
Cl17 0.00053 0.00116 0.00228
Cl18 0.01247 0.02699 -0.00022
Cl19 -0.00038 0.00198 0.00071
Cl20 -0.00041 0.00287 -0.00180
Cl21 0.00078 -0.00026 0.00110
Cl22 -0.00090 -0.00229 -0.00005
Cl23 0.00166 -0.00005 0.00343
Cl24 -0.00130 -0.00011 -0.00099
Cl25 0.00010 0.00012 0.00042
Cl26 0.00098 -0.00061 0.00080
Cl27 -0.00059 -0.00029 0.00080
Cl28 0.00006 -0.00009 -0.00037
Cl29 0.00058 -0.00025 -0.00016
Cl30 0.00061 -0.00007 0.00017
Cl31 -0.00042 0.00024 -0.00064
Cl32 -0.00006 -0.00113 0.00039

Na1 moved by -0.00396 -0.01447 0.00000
Na1 0.02021 0.05867 0.00134
Na2 -0.00165 -0.00071 -0.00255
Na3 -0.00068 -0.00397 -0.00085
Na4 -0.00023 0.00042 0.00122
Na5 -0.00026 0.00009 -0.00028
Cu1 -0.00216 -0.00075 0.00178
Cu2 0.00027 -0.00078 -0.00101
Cu3 0.00054 0.00120 -0.00009
Cu4 -0.00029 -0.00077 0.00023
Li1 0.00108 -0.00099 0.00179
Li2 -0.00014 0.00054 -0.00043
Li3 0.00020 -0.00093 -0.00050
Li4 0.00104 -0.00110 -0.00216
Li5 -0.00039 0.00034 -0.00053
Li6 -0.00223 -0.00049 -0.00341
Li7 -0.00041 -0.00020 -0.00128
Li8 0.00037 0.00111 -0.00130
Li9 0.00002 -0.00017 -0.00089
Li10 -0.00045 -0.00005 -0.00050
Li11 0.00029 -0.00045 0.00096
Li12 0.00067 -0.00001 -0.00039
Li13 -0.00013 -0.00002 -0.00013
Li14 -0.00010 -0.00006 0.00037
Li15 0.00040 0.00000 -0.00006
Li16 0.00048 -0.00037 0.00092
Li17 -0.00001 -0.00022 0.00107
Li18 0.00038 0.00023 0.00035
Li19 0.00028 -0.00030 0.00036
Ag1 0.00004 0.00036 -0.00032
Ag2 0.00109 -0.00158 0.00386
K1 -0.00036 -0.00039 -0.00030
K2 -0.00230 -0.00036 0.00173
Cl1 0.00004 0.00013 -0.00021
Cl2 0.00016 -0.00022 0.00025
Cl3 -0.00008 0.00002 -0.00057
Cl4 -0.00035 0.00024 0.00180
Cl5 0.00092 0.00009 -0.00039
Cl6 0.00017 -0.00001 -0.00006
Cl7 0.00030 0.00181 -0.00015
Cl8 -0.00043 -0.00022 0.00002
Cl9 0.00036 0.00117 -0.00029
Cl10 0.00033 -0.00018 -0.00025
Cl11 -0.00146 -0.00003 -0.00123
Cl12 -0.00084 0.00040 -0.00001
Cl13 -0.00723 -0.02431 -0.00228
Cl14 0.00144 -0.00153 -0.00185
Cl15 0.00096 0.00070 0.00121
Cl16 0.00059 0.00009 -0.00115
Cl17 0.00075 -0.00169 0.00181
Cl18 -0.01088 -0.02417 0.00168
Cl19 -0.00129 -0.00150 0.00073
Cl20 -0.00110 -0.00171 -0.00068
Cl21 0.00052 -0.00043 0.00102
Cl22 -0.00001 0.00228 0.00005
Cl23 0.00141 0.00000 0.00097
Cl24 -0.00066 -0.00110 -0.00056
Cl25 0.00006 0.00010 0.00010
Cl26 0.00101 -0.00026 0.00078
Cl27 -0.00053 0.00007 0.00056
Cl28 -0.00102 0.00103 -0.00051
Cl29 0.00063 -0.00009 -0.00039
Cl30 0.00061 -0.00035 0.00041
Cl31 -0.00047 0.00004 -0.00043
Cl32 0.00051 0.00133 0.00059

Na1 moved by 0.00303 0.00504 0.01380
Na1 -0.00525 -0.02371 -0.03120
Na2 0.00243 0.00234 0.00245
Na3 0.00024 0.00093 -0.00096
Na4 -0.00102 -0.00024 0.00350
Na5 0.00008 0.00027 0.00091
Cu1 -0.00013 -0.00099 -0.00175
Cu2 0.00051 -0.00006 -0.00124
Cu3 0.00189 -0.00048 -0.00343
Cu4 -0.00085 0.00079 0.00117
Li1 -0.00085 -0.00183 -0.00078
Li2 -0.00004 0.00052 -0.00070
Li3 0.00032 -0.00005 -0.00040
Li4 -0.00236 0.00263 0.00018
Li5 -0.00048 0.00039 -0.00007
Li6 0.00101 0.00188 0.00014
Li7 -0.00088 -0.00009 -0.00025
Li8 -0.00116 0.00021 0.00170
Li9 0.00110 -0.00036 0.00095
Li10 -0.00028 -0.00020 -0.00023
Li11 0.00092 -0.00058 0.00233
Li12 0.00017 0.00023 0.00051
Li13 -0.00055 -0.00021 0.00008
Li14 -0.00028 0.00006 0.00131
Li15 0.00056 -0.00011 0.00040
Li16 -0.00014 -0.00041 0.00188
Li17 -0.00005 -0.00008 0.00100
Li18 0.00006 0.00031 0.00084
Li19 0.00058 0.00014 0.00067
Ag1 0.00145 -0.00133 -0.00332
Ag2 -0.00092 -0.00226 -0.00010
K1 -0.00019 0.00061 -0.00053
K2 0.00018 -0.00107 -0.00105
Cl1 -0.00011 -0.00011 -0.00110
Cl2 0.00031 -0.00011 -0.00083
Cl3 0.00006 -0.00075 -0.00163
Cl4 0.00008 -0.00089 -0.00010
Cl5 0.00131 -0.00038 -0.00093
Cl6 0.00006 0.00043 -0.00063
Cl7 -0.00012 -0.00042 -0.00001
Cl8 -0.00024 -0.00007 -0.00078
Cl9 0.00017 -0.00007 -0.00008
Cl10 -0.00014 0.00022 -0.00034
Cl11 -0.00110 -0.00028 -0.00002
Cl12 -0.00095 0.00034 -0.00055
Cl13 0.00298 0.00870 0.00170
Cl14 -0.00573 0.00371 0.00586
Cl15 -0.00032 0.00047 0.00139
Cl16 0.00081 0.00049 -0.00116
Cl17 -0.00393 0.00208 0.00744
Cl18 0.00429 0.00905 0.00139
Cl19 0.00335 -0.00029 0.01036
Cl20 0.00176 0.00163 0.00484
Cl21 0.00041 0.00004 0.00081
Cl22 -0.00066 -0.00085 0.00025
Cl23 0.00215 0.00060 0.00210
Cl24 -0.00100 -0.00053 -0.00006
Cl25 -0.00005 0.00081 -0.00046
Cl26 0.00110 -0.00080 0.00058
Cl27 -0.00058 -0.00013 0.00018
Cl28 -0.00055 0.00090 0.00030
Cl29 0.00068 -0.00019 -0.00127
Cl30 0.00016 -0.00069 -0.00051
Cl31 -0.00040 0.00012 -0.00129
Cl32 0.00016 -0.00033 0.00050

Na1 moved by -0.00303 -0.00504 -0.01380
Na1 0.00721 0.02376 0.03187
Na2 -0.00233 -0.00279 -0.00146
Na3 -0.00036 -0.00160 -0.00041
Na4 0.00083 -0.00018 -0.00115
Na5 -0.00024 -0.00026 -0.00101
Cu1 -0.00088 0.00032 0.00062
Cu2 -0.00010 -0.00041 -0.00035
Cu3 -0.00187 0.00128 0.00313
Cu4 -0.00056 -0.00150 -0.00005
Li1 0.00036 0.00216 0.00001
Li2 -0.00023 0.00083 -0.00060
Li3 0.00016 -0.00055 -0.00084
Li4 -0.00026 -0.00148 -0.00046
Li5 -0.00026 0.00030 -0.00090
Li6 -0.00213 -0.00250 -0.00194
Li7 0.00003 -0.00051 -0.00166
Li8 0.00164 0.00019 -0.00434
Li9 -0.00085 0.00015 -0.00294
Li10 -0.00028 -0.00004 -0.00147
Li11 -0.00048 -0.00020 -0.00089
Li12 0.00071 -0.00008 -0.00098
Li13 -0.00021 0.00034 -0.00132
Li14 -0.00005 -0.00013 -0.00029
Li15 0.00048 0.00003 -0.00093
Li16 0.00062 -0.00051 0.00069
Li17 -0.00021 0.00002 0.00085
Li18 0.00057 0.00022 -0.00019
Li19 0.00027 -0.00009 -0.00003
Ag1 -0.00167 0.00049 0.00214
Ag2 0.00061 0.00132 0.00227
K1 -0.00004 -0.00004 0.00044
K2 0.00031 0.00051 0.00129
Cl1 0.00037 0.00056 0.00045
Cl2 0.00006 -0.00022 0.00151
Cl3 -0.00012 0.00057 0.00004
Cl4 -0.00037 0.00104 0.00192
Cl5 0.00062 0.00033 0.00007
Cl6 0.00032 -0.00053 0.00104
Cl7 0.00016 0.00113 -0.00040
Cl8 -0.00051 -0.00006 0.00072
Cl9 0.00030 0.00063 -0.00044
Cl10 0.00064 -0.00027 0.00018
Cl11 -0.00050 -0.00048 -0.00242
Cl12 -0.00079 0.00029 0.00068
Cl13 -0.00286 -0.00969 -0.00271
Cl14 0.00550 -0.00195 -0.00657
Cl15 0.00079 0.00153 0.00027
Cl16 0.00006 -0.00047 0.00004
Cl17 0.00550 -0.00270 -0.00349
Cl18 -0.00361 -0.00797 0.00013
Cl19 -0.00551 0.00093 -0.00968
Cl20 -0.00300 -0.00060 -0.00681
Cl21 0.00090 -0.00074 0.00131
Cl22 -0.00024 0.00084 -0.00025
Cl23 0.00092 -0.00066 0.00229
Cl24 -0.00096 -0.00069 -0.00148
Cl25 0.00021 -0.00060 0.00098
Cl26 0.00090 -0.00007 0.00100
Cl27 -0.00054 -0.00008 0.00117
Cl28 -0.00043 0.00004 -0.00118
Cl29 0.00053 -0.00015 0.00071
Cl30 0.00107 0.00026 0.00109
Cl31 -0.00049 0.00016 0.00023
Cl32 0.00028 0.00054 0.00048

Na2 moved by 0.01500 0.00000 0.00000
Na1 0.00145 0.00159 0.00213
Na2 -0.02653 -0.01040 -0.00061
Na3 -0.00067 -0.00115 -0.00043
Na4 0.00181 0.00208 -0.00015
Na5 -0.00181 0.00036 -0.00097
Cu1 -0.00130 -0.00033 -0.00010
Cu2 0.00022 -0.00042 -0.00071
Cu3 -0.00199 -0.00094 -0.00029
Cu4 0.00190 -0.00118 0.00152
Li1 0.00006 0.00009 -0.00012
Li2 0.00000 0.00072 -0.00060
Li3 -0.00003 -0.00042 -0.00062
Li4 -0.00134 0.00054 -0.00008
Li5 -0.00020 0.00044 -0.00057
Li6 -0.00060 -0.00029 -0.00101
Li7 -0.00029 -0.00040 -0.00112
Li8 0.00011 0.00045 -0.00129
Li9 0.00010 -0.00026 -0.00117
Li10 -0.00029 -0.00014 -0.00099
Li11 -0.00078 -0.00141 0.00063
Li12 0.00130 -0.00012 0.00069
Li13 -0.00034 0.00015 -0.00057
Li14 0.00150 -0.00033 -0.00025
Li15 0.00077 -0.00022 -0.00011
Li16 0.00381 -0.00147 0.00270
Li17 0.00022 -0.00034 0.00084
Li18 0.00093 0.00178 0.00127
Li19 -0.00064 -0.00186 0.00022
Ag1 0.00166 -0.00019 -0.00150
Ag2 0.00028 0.00058 0.00114
K1 0.00259 0.00267 -0.00187
K2 0.00089 -0.00073 0.00022
Cl1 0.00372 -0.00035 0.00301
Cl2 0.00081 -0.00023 0.00034
Cl3 0.00524 -0.00107 -0.00521
Cl4 0.00011 0.00003 0.00050
Cl5 -0.00118 -0.00042 -0.00049
Cl6 0.00030 -0.00026 0.00026
Cl7 0.00169 0.00551 0.00014
Cl8 -0.00071 -0.00032 -0.00019
Cl9 -0.00006 0.00140 -0.00050
Cl10 0.00006 0.00098 -0.00033
Cl11 -0.00052 -0.00066 -0.00140
Cl12 -0.00132 0.00098 0.00036
Cl13 0.00011 -0.00062 -0.00061
Cl14 -0.00234 0.00014 -0.00150
Cl15 -0.00002 0.00161 0.00124
Cl16 0.00049 -0.00025 -0.00065
Cl17 0.00113 -0.00051 0.00224
Cl18 0.00323 0.00012 0.00402
Cl19 -0.00085 0.00011 0.00045
Cl20 0.00140 0.00691 -0.00173
Cl21 0.00062 -0.00033 0.00165
Cl22 -0.00005 0.00035 0.00011
Cl23 0.00157 -0.00007 0.00174
Cl24 0.00409 -0.00194 -0.00177
Cl25 0.00000 0.00013 0.00027
Cl26 0.00093 -0.00039 0.00080
Cl27 -0.00061 0.00028 0.00043
Cl28 -0.00095 0.00038 -0.00051
Cl29 0.00104 -0.00039 0.00005
Cl30 0.00046 -0.00017 0.00099
Cl31 -0.00145 -0.00006 -0.00046
Cl32 0.00016 0.00029 0.00046

Na2 moved by -0.01500 0.00000 0.00000
Na1 0.00029 -0.00159 -0.00163
Na2 0.02635 0.01009 0.00129
Na3 0.00055 0.00048 -0.00094
Na4 -0.00200 -0.00253 0.00249
Na5 0.00166 -0.00034 0.00086
Cu1 0.00029 -0.00035 -0.00104
Cu2 0.00019 -0.00005 -0.00088
Cu3 0.00200 0.00173 0.00002
Cu4 -0.00334 0.00049 -0.00039
Li1 -0.00055 0.00023 -0.00065
Li2 -0.00027 0.00064 -0.00071
Li3 0.00051 -0.00017 -0.00062
Li4 -0.00130 0.00064 -0.00020
Li5 -0.00053 0.00025 -0.00041
Li6 -0.00050 -0.00030 -0.00078
Li7 -0.00056 -0.00020 -0.00080
Li8 0.00034 -0.00005 -0.00131
Li9 0.00016 0.00005 -0.00083
Li10 -0.00028 -0.00010 -0.00072
Li11 0.00121 0.00063 0.00080
Li12 -0.00043 0.00027 -0.00117
Li13 -0.00042 -0.00002 -0.00067
Li14 -0.00182 0.00025 0.00127
Li15 0.00027 0.00013 -0.00042
Li16 -0.00331 0.00052 -0.00009
Li17 -0.00048 0.00028 0.00102
Li18 -0.00032 -0.00124 -0.00061
Li19 0.00151 0.00191 0.00043
Ag1 -0.00189 -0.00064 0.00029
Ag2 -0.00059 -0.00151 0.00104
K1 -0.00279 -0.00206 0.00175
K2 -0.00041 0.00016 0.00002
Cl1 -0.00338 0.00076 -0.00348
Cl2 -0.00044 -0.00010 0.00034
Cl3 -0.00569 0.00104 0.00398
Cl4 -0.00041 0.00012 0.00131
Cl5 0.00310 0.00035 -0.00038
Cl6 0.00008 0.00014 0.00016
Cl7 -0.00173 -0.00484 -0.00056
Cl8 -0.00004 0.00020 0.00013
Cl9 0.00054 -0.00086 -0.00002
Cl10 0.00044 -0.00103 0.00016
Cl11 -0.00106 -0.00010 -0.00105
Cl12 -0.00042 -0.00035 -0.00024
Cl13 0.00004 -0.00019 -0.00050
Cl14 0.00239 0.00154 0.00069
Cl15 0.00048 0.00040 0.00043
Cl16 0.00036 0.00027 -0.00046
Cl17 0.00025 -0.00007 0.00178
Cl18 -0.00254 0.00092 -0.00246
Cl19 -0.00087 0.00038 0.00091
Cl20 -0.00281 -0.00576 -0.00072
Cl21 0.00068 -0.00036 0.00048
Cl22 -0.00086 -0.00036 -0.00011
Cl23 0.00149 0.00002 0.00265
Cl24 -0.00563 0.00051 0.00000
Cl25 0.00016 0.00009 0.00025
Cl26 0.00107 -0.00047 0.00077
Cl27 -0.00050 -0.00050 0.00092
Cl28 -0.00002 0.00056 -0.00037
Cl29 0.00016 0.00006 -0.00061
Cl30 0.00077 -0.00025 -0.00041
Cl31 0.00056 0.00034 -0.00062
Cl32 0.00029 -0.00008 0.00052

Na2 moved by 0.00396 0.01447 0.00000
Na1 0.00247 0.00050 0.00308
Na2 -0.01677 -0.06520 -0.00079
Na3 -0.00114 0.00098 -0.00299
Na4 0.00254 0.00016 -0.00064
Na5 -0.00021 -0.00065 -0.00001
Cu1 -0.00040 -0.00060 -0.00071
Cu2 0.00009 -0.00003 -0.00072
Cu3 -0.00217 0.00171 0.00216
Cu4 -0.00071 -0.00101 0.00022
Li1 -0.00032 0.00022 -0.00050
Li2 -0.00004 0.00065 -0.00076
Li3 0.00004 -0.00023 -0.00090
Li4 -0.00117 0.00097 -0.00005
Li5 -0.00024 0.00032 -0.00059
Li6 -0.00061 -0.00029 -0.00081
Li7 -0.00056 -0.00027 -0.00071
Li8 0.00046 0.00007 -0.00090
Li9 -0.00008 -0.00006 -0.00078
Li10 -0.00026 -0.00012 -0.00076
Li11 -0.00086 0.00053 -0.00147
Li12 0.00050 0.00015 -0.00020
Li13 -0.00026 0.00058 -0.00057
Li14 -0.00011 -0.00004 0.00084
Li15 0.00034 0.00005 -0.00046
Li16 0.00004 -0.00133 0.00090
Li17 -0.00022 0.00061 0.00100
Li18 0.00193 0.00038 0.00280
Li19 -0.00176 0.00118 0.00209
Ag1 -0.00036 -0.00050 0.00002
Ag2 0.00142 0.00463 0.00084
K1 0.00314 0.00095 -0.00212
K2 0.00015 0.00034 0.00010
Cl1 0.00055 0.00210 -0.00043
Cl2 0.00035 -0.00029 -0.00059
Cl3 0.00015 0.00187 -0.00058
Cl4 -0.00018 0.00005 0.00084
Cl5 0.00010 0.00027 -0.00071
Cl6 -0.00021 -0.00122 0.00011
Cl7 0.00579 0.02566 0.00192
Cl8 -0.00038 0.00003 -0.00025
Cl9 0.00120 -0.00014 -0.00021
Cl10 0.00086 -0.00041 0.00021
Cl11 -0.00067 -0.00162 -0.00135
Cl12 -0.00083 0.00020 -0.00002
Cl13 -0.00021 -0.00145 -0.00055
Cl14 -0.00064 0.00138 -0.00045
Cl15 0.00036 0.00080 0.00070
Cl16 0.00037 -0.00135 -0.00063
Cl17 0.00072 -0.00019 0.00131
Cl18 0.00065 0.00238 0.00040
Cl19 -0.00079 0.00033 0.00045
Cl20 0.00690 0.02570 -0.00242
Cl21 0.00062 -0.00023 0.00089
Cl22 -0.00048 -0.00003 0.00052
Cl23 0.00151 -0.00010 0.00226
Cl24 -0.00143 0.00168 -0.00035
Cl25 0.00008 -0.00002 0.00024
Cl26 0.00096 -0.00054 0.00071
Cl27 -0.00055 -0.00008 0.00080
Cl28 -0.00058 0.00058 -0.00030
Cl29 0.00042 -0.00028 0.00050
Cl30 0.00065 -0.00012 0.00017
Cl31 -0.00043 0.00034 -0.00050
Cl32 0.00027 0.00001 0.00066

Na2 moved by -0.00396 -0.01447 0.00000
Na1 -0.00076 -0.00049 -0.00260
Na2 0.01695 0.06483 0.00157
Na3 0.00100 -0.00163 0.00160
Na4 -0.00275 -0.00059 0.00298
Na5 0.00005 0.00066 -0.00010
Cu1 -0.00061 -0.00008 -0.00043
Cu2 0.00033 -0.00044 -0.00087
Cu3 0.00223 -0.00092 -0.00246
Cu4 -0.00069 0.00030 0.00091
Li1 -0.00017 0.00011 -0.00027
Li2 -0.00022 0.00071 -0.00056
Li3 0.00044 -0.00037 -0.00034
Li4 -0.00147 0.00020 -0.00024
Li5 -0.00050 0.00038 -0.00039
Li6 -0.00049 -0.00030 -0.00099
Li7 -0.00028 -0.00032 -0.00121
Li8 0.00000 0.00033 -0.00170
Li9 0.00033 -0.00014 -0.00121
Li10 -0.00031 -0.00012 -0.00094
Li11 0.00132 -0.00133 0.00293
Li12 0.00037 0.00000 -0.00028
Li13 -0.00050 -0.00044 -0.00067
Li14 -0.00020 -0.00004 0.00018
Li15 0.00070 -0.00013 -0.00007
Li16 0.00041 0.00041 0.00168
Li17 -0.00004 -0.00067 0.00086
Li18 -0.00129 0.00015 -0.00213
Li19 0.00259 -0.00112 -0.00143
Ag1 0.00013 -0.00034 -0.00121
Ag2 -0.00173 -0.00555 0.00135
K1 -0.00333 -0.00038 0.00201
K2 0.00032 -0.00090 0.00014
Cl1 -0.00032 -0.00165 -0.00029
Cl2 0.00003 -0.00004 0.00127
Cl3 -0.00016 -0.00206 -0.00105
Cl4 -0.00012 0.00009 0.00098
Cl5 0.00182 -0.00032 -0.00016
Cl6 0.00060 0.00110 0.00031
Cl7 -0.00533 -0.02302 -0.00217
Cl8 -0.00037 -0.00016 0.00019
Cl9 -0.00071 0.00070 -0.00032
Cl10 -0.00037 0.00035 -0.00038
Cl11 -0.00092 0.00085 -0.00109
Cl12 -0.00091 0.00043 0.00015
Cl13 0.00036 0.00064 -0.00055
Cl14 0.00067 0.00028 -0.00037
Cl15 0.00010 0.00120 0.00096
Cl16 0.00048 0.00136 -0.00048
Cl17 0.00066 -0.00039 0.00272
Cl18 0.00004 -0.00136 0.00130
Cl19 -0.00093 0.00016 0.00090
Cl20 -0.00895 -0.02659 0.00002
Cl21 0.00068 -0.00047 0.00123
Cl22 -0.00043 0.00002 -0.00052
Cl23 0.00156 0.00005 0.00213
Cl24 -0.00056 -0.00288 -0.00119
Cl25 0.00008 0.00024 0.00028
Cl26 0.00104 -0.00033 0.00086
Cl27 -0.00058 -0.00013 0.00055
Cl28 -0.00040 0.00036 -0.00058
Cl29 0.00079 -0.00006 -0.00106
Cl30 0.00058 -0.00030 0.00042
Cl31 -0.00046 -0.00006 -0.00057
Cl32 0.00017 0.00020 0.00032

Na2 moved by 0.00303 0.00504 0.01380
Na1 0.00322 0.00275 0.00212
Na2 -0.00962 -0.02496 -0.02971
Na3 -0.00016 -0.00233 -0.00152
Na4 -0.00013 -0.00124 -0.00015
Na5 -0.00127 0.00008 0.00292
Cu1 -0.00168 -0.00062 0.00161
Cu2 0.00031 -0.00028 -0.00069
Cu3 -0.00058 0.00188 0.00056
Cu4 -0.00095 -0.00060 -0.00152
Li1 0.00082 -0.00018 0.00107
Li2 -0.00027 0.00055 0.00000
Li3 0.00014 -0.00073 0.00029
Li4 -0.00110 0.00065 0.00021
Li5 -0.00035 0.00023 0.00028
Li6 -0.00072 -0.00028 -0.00046
Li7 -0.00067 -0.00009 -0.00014
Li8 0.00045 0.00061 -0.00016
Li9 -0.00013 0.00008 -0.00015
Li10 -0.00051 -0.00003 -0.00022
Li11 -0.00041 -0.00251 0.00012
Li12 0.00149 -0.00022 0.00197
Li13 -0.00019 0.00018 -0.00022
Li14 -0.00074 0.00030 0.00135
Li15 0.00057 -0.00023 -0.00020
Li16 0.00236 -0.00170 -0.00098
Li17 -0.00017 0.00029 0.00056
Li18 0.00195 0.00272 0.00166
Li19 -0.00050 0.00187 0.00061
Ag1 -0.00055 -0.00038 -0.00003
Ag2 0.00066 0.00168 0.00075
K1 -0.00051 -0.00054 -0.00150
K2 0.00006 0.00025 -0.00035
Cl1 0.00384 -0.00002 0.00721
Cl2 0.00029 -0.00112 -0.00079
Cl3 -0.00226 0.00119 0.00348
Cl4 -0.00011 0.00004 -0.00033
Cl5 0.00025 -0.00038 0.00031
Cl6 0.00014 -0.00057 0.00025
Cl7 0.00252 0.01131 0.00178
Cl8 -0.00076 -0.00065 -0.00102
Cl9 0.00037 0.00002 0.00074
Cl10 0.00018 0.00047 0.00074
Cl11 -0.00095 -0.00071 -0.00085
Cl12 -0.00071 -0.00012 -0.00028
Cl13 0.00004 -0.00086 -0.00016
Cl14 -0.00031 0.00108 0.00061
Cl15 0.00035 0.00066 0.00058
Cl16 0.00035 -0.00049 -0.00033
Cl17 0.00075 -0.00114 0.00112
Cl18 0.00433 -0.00024 0.01091
Cl19 -0.00126 -0.00015 -0.00010
Cl20 0.00206 0.01002 -0.00066
Cl21 0.00070 -0.00032 0.00033
Cl22 0.00018 0.00106 -0.00048
Cl23 0.00126 -0.00005 0.00053
Cl24 -0.00257 0.00082 0.00162
Cl25 0.00004 0.00016 -0.00032
Cl26 0.00100 -0.00040 0.00005
Cl27 -0.00064 0.00063 -0.00013
Cl28 -0.00075 0.00082 -0.00049
Cl29 0.00099 0.00065 -0.00080
Cl30 0.00070 -0.00030 -0.00055
Cl31 -0.00096 0.00066 -0.00085
Cl32 0.00010 0.00070 -0.00027

Na2 moved by -0.00303 -0.00504 -0.01380
Na1 -0.00154 -0.00278 -0.00164
Na2 0.00969 0.02430 0.03084
Na3 0.00003 0.00166 0.00016
Na4 -0.00003 0.00082 0.00246
Na5 0.00109 -0.00007 -0.00298
Cu1 0.00069 -0.00005 -0.00277
Cu2 0.00011 -0.00020 -0.00089
Cu3 0.00061 -0.00110 -0.00084
Cu4 -0.00045 -0.00011 0.00265
Li1 -0.00132 0.00050 -0.00185
Li2 0.00001 0.00081 -0.00131
Li3 0.00034 0.00013 -0.00153
Li4 -0.00154 0.00052 -0.00049
Li5 -0.00039 0.00046 -0.00126
Li6 -0.00037 -0.00031 -0.00133
Li7 -0.00017 -0.00051 -0.00178
Li8 0.00000 -0.00021 -0.00244
Li9 0.00038 -0.00028 -0.00184
Li10 -0.00005 -0.00021 -0.00149
Li11 0.00085 0.00171 0.00131
Li12 -0.00061 0.00037 -0.00245
Li13 -0.00057 -0.00004 -0.00102
Li14 0.00042 -0.00038 -0.00034
Li15 0.00047 0.00015 -0.00033
Li16 -0.00189 0.00077 0.00354
Li17 -0.00009 -0.00035 0.00129
Li18 -0.00130 -0.00216 -0.00100
Li19 0.00134 -0.00181 0.00002
Ag1 0.00031 -0.00046 -0.00116
Ag2 -0.00096 -0.00261 0.00143
K1 0.00027 0.00110 0.00143
K2 0.00042 -0.00082 0.00060
Cl1 -0.00322 0.00035 -0.00728
Cl2 0.00008 0.00079 0.00147
Cl3 0.00204 -0.00132 -0.00498
Cl4 -0.00019 0.00010 0.00214
Cl5 0.00167 0.00033 -0.00116
Cl6 0.00024 0.00046 0.00017
Cl7 -0.00244 -0.01034 -0.00228
Cl8 0.00001 0.00052 0.00097
Cl9 0.00010 0.00054 -0.00127
Cl10 0.00032 -0.00052 -0.00090
Cl11 -0.00064 -0.00006 -0.00159
Cl12 -0.00103 0.00075 0.00041
Cl13 0.00011 0.00005 -0.00094
Cl14 0.00034 0.00059 -0.00143
Cl15 0.00011 0.00134 0.00108
Cl16 0.00051 0.00050 -0.00077
Cl17 0.00062 0.00057 0.00290
Cl18 -0.00396 0.00145 -0.01014
Cl19 -0.00046 0.00064 0.00145
Cl20 -0.00356 -0.00899 -0.00168
Cl21 0.00060 -0.00038 0.00179
Cl22 -0.00110 -0.00108 0.00048
Cl23 0.00181 0.00000 0.00386
Cl24 0.00067 -0.00206 -0.00318
Cl25 0.00012 0.00006 0.00084
Cl26 0.00099 -0.00046 0.00153
Cl27 -0.00048 -0.00085 0.00149
Cl28 -0.00022 0.00012 -0.00040
Cl29 0.00022 -0.00099 0.00025
Cl30 0.00053 -0.00012 0.00114
Cl31 0.00006 -0.00038 -0.00022
Cl32 0.00035 -0.00050 0.00125

Na3 moved by 0.01500 0.00000 0.00000
Na1 0.00087 0.00065 0.00035
Na2 -0.00059 -0.00119 0.00085
Na3 -0.01913 -0.00503 0.00069
Na4 -0.00021 0.00006 0.00120
Na5 -0.00044 -0.00011 -0.00012
Cu1 -0.00107 -0.00259 -0.00081
Cu2 0.00177 -0.00101 -0.00019
Cu3 0.00025 0.00033 -0.00021
Cu4 0.00007 0.00116 -0.00064
Li1 -0.00017 0.00188 0.00103
Li2 0.00186 0.00023 -0.00101
Li3 -0.00164 0.00005 -0.00174
Li4 0.00021 0.00229 -0.00096
Li5 0.00024 0.00023 0.00007
Li6 -0.00185 -0.00117 -0.00120
Li7 -0.00007 -0.00054 -0.00077
Li8 0.00025 0.00026 -0.00131
Li9 -0.00002 -0.00009 -0.00113
Li10 -0.00010 -0.00034 -0.00097
Li11 0.00019 -0.00033 0.00067
Li12 0.00073 0.00017 -0.00029
Li13 -0.00053 0.00033 -0.00054
Li14 0.00002 0.00003 0.00033
Li15 0.00061 -0.00018 -0.00034
Li16 0.00050 -0.00048 0.00127
Li17 0.00137 -0.00063 0.00007
Li18 0.00115 0.00000 0.00103
Li19 -0.00165 0.00024 -0.00048
Ag1 0.00018 -0.00028 -0.00041
Ag2 0.00091 0.00086 0.00240
K1 0.00376 -0.00087 0.00083
K2 -0.00022 -0.00238 -0.00047
Cl1 -0.00002 0.00046 -0.00042
Cl2 0.00049 -0.00021 -0.00001
Cl3 0.00067 -0.00049 -0.00025
Cl4 0.00023 -0.00018 0.00139
Cl5 -0.00032 -0.00018 -0.00006
Cl6 -0.00022 -0.00013 -0.00003
Cl7 0.00163 0.00006 -0.00072
Cl8 -0.00056 -0.00001 0.00005
Cl9 0.00678 -0.00085 -0.00542
Cl10 -0.00004 0.00037 0.00021
Cl11 -0.00212 -0.00041 -0.00124
Cl12 -0.00101 0.00046 0.00073
Cl13 0.00403 0.00784 -0.00128
Cl14 0.00009 0.00046 -0.00034
Cl15 -0.00001 0.00218 0.00051
Cl16 0.00118 -0.00012 -0.00072
Cl17 0.00035 -0.00038 0.00202
Cl18 0.00066 -0.00019 0.00076
Cl19 -0.00044 -0.00015 0.00064
Cl20 -0.00085 0.00044 -0.00137
Cl21 -0.00001 0.00039 0.00114
Cl22 0.00105 0.00096 0.00045
Cl23 0.00204 -0.00012 0.00230
Cl24 -0.00135 -0.00023 -0.00062
Cl25 -0.00011 -0.00009 -0.00003
Cl26 0.00014 -0.00059 0.00075
Cl27 -0.00077 -0.00003 0.00145
Cl28 -0.00270 -0.00038 -0.00110
Cl29 0.00091 -0.00035 -0.00071
Cl30 0.00057 0.00008 0.00018
Cl31 -0.00057 0.00008 -0.00048
Cl32 0.00304 -0.00028 0.00498

Na3 moved by -0.01500 0.00000 0.00000
Na1 0.00087 -0.00064 0.00016
Na2 0.00063 0.00070 0.00010
Na3 0.01908 0.00401 -0.00233
Na4 0.00004 -0.00048 0.00112
Na5 0.00028 0.00012 0.00002
Cu1 0.00005 0.00190 -0.00032
Cu2 -0.00137 0.00055 -0.00141
Cu3 -0.00022 0.00048 -0.00007
Cu4 -0.00148 -0.00187 0.00178
Li1 -0.00030 -0.00156 -0.00183
Li2 -0.00213 0.00113 -0.00031
Li3 0.00210 -0.00065 0.00049
Li4 -0.00285 -0.00109 0.00066
Li5 -0.00096 0.00046 -0.00104
Li6 0.00076 0.00056 -0.00059
Li7 -0.00078 -0.00005 -0.00115
Li8 0.00020 0.00014 -0.00128
Li9 0.00027 -0.00012 -0.00087
Li10 -0.00046 0.00010 -0.00074
Li11 0.00025 -0.00046 0.00077
Li12 0.00014 -0.00002 -0.00019
Li13 -0.00023 -0.00020 -0.00070
Li14 -0.00034 -0.00010 0.00069
Li15 0.00043 0.00009 -0.00019
Li16 -0.00003 -0.00045 0.00131
Li17 -0.00162 0.00057 0.00179
Li18 -0.00052 0.00053 -0.00038
Li19 0.00251 -0.00020 0.00112
Ag1 -0.00041 -0.00056 -0.00078
Ag2 -0.00122 -0.00178 -0.00022
K1 -0.00394 0.00142 -0.00090
K2 0.00071 0.00181 0.00072
Cl1 0.00028 -0.00002 -0.00023
Cl2 -0.00012 -0.00012 0.00070
Cl3 -0.00074 0.00033 -0.00134
Cl4 -0.00052 0.00032 0.00042
Cl5 0.00225 0.00012 -0.00080
Cl6 0.00060 0.00002 0.00044
Cl7 -0.00154 0.00063 0.00039
Cl8 -0.00019 -0.00012 -0.00010
Cl9 -0.00668 0.00147 0.00533
Cl10 0.00054 -0.00043 -0.00038
Cl11 0.00052 -0.00036 -0.00120
Cl12 -0.00073 0.00016 -0.00060
Cl13 -0.00391 -0.00852 0.00017
Cl14 -0.00007 0.00122 -0.00048
Cl15 0.00047 -0.00019 0.00116
Cl16 -0.00032 0.00013 -0.00039
Cl17 0.00103 -0.00020 0.00200
Cl18 -0.00001 0.00142 0.00087
Cl19 -0.00128 0.00065 0.00072
Cl20 -0.00063 0.00070 -0.00107
Cl21 0.00131 -0.00108 0.00099
Cl22 -0.00172 -0.00100 -0.00061
Cl23 0.00103 0.00007 0.00208
Cl24 -0.00060 -0.00099 -0.00093
Cl25 0.00026 0.00031 0.00055
Cl26 0.00186 -0.00028 0.00083
Cl27 -0.00035 -0.00018 -0.00010
Cl28 0.00174 0.00134 0.00023
Cl29 0.00030 0.00001 0.00015
Cl30 0.00066 -0.00050 0.00040
Cl31 -0.00032 0.00020 -0.00059
Cl32 -0.00258 0.00050 -0.00413

Na3 moved by 0.00396 0.01447 0.00000
Na1 0.00201 0.00350 0.00014
Na2 -0.00092 0.00102 -0.00189
Na3 -0.00990 -0.06378 -0.00192
Na4 -0.00011 0.00023 0.00122
Na5 -0.00025 0.00007 -0.00029
Cu1 -0.00222 -0.00067 0.00183
Cu2 0.00023 -0.00108 -0.00089
Cu3 0.00012 0.00090 -0.00018
Cu4 -0.00010 -0.00034 0.00010
Li1 0.00145 0.00052 0.00242
Li2 0.00015 0.00049 -0.00038
Li3 0.00011 -0.00098 -0.00066
Li4 0.00107 0.00035 -0.00187
Li5 -0.00039 0.00042 -0.00055
Li6 -0.00179 0.00084 -0.00381
Li7 -0.00063 -0.00007 -0.00128
Li8 0.00040 0.00078 -0.00127
Li9 0.00002 -0.00004 -0.00095
Li10 -0.00042 -0.00010 -0.00053
Li11 0.00025 -0.00038 0.00086
Li12 0.00064 0.00003 -0.00038
Li13 -0.00014 -0.00003 -0.00014
Li14 -0.00010 -0.00002 0.00033
Li15 0.00039 -0.00004 -0.00007
Li16 0.00028 -0.00033 0.00110
Li17 0.00024 -0.00026 0.00087
Li18 0.00041 0.00028 0.00032
Li19 0.00011 -0.00042 0.00021
Ag1 -0.00015 0.00028 -0.00052
Ag2 0.00162 -0.00060 0.00397
K1 -0.00031 -0.00059 -0.00025
K2 -0.00213 0.00210 0.00222
Cl1 0.00008 0.00021 -0.00022
Cl2 0.00015 -0.00022 0.00028
Cl3 -0.00009 -0.00009 -0.00058
Cl4 -0.00039 0.00009 0.00175
Cl5 0.00090 0.00006 -0.00038
Cl6 0.00017 0.00009 -0.00003
Cl7 0.00067 0.00279 -0.00007
Cl8 -0.00043 -0.00022 -0.00003
Cl9 0.00153 0.00195 -0.00115
Cl10 0.00040 -0.00005 -0.00024
Cl11 -0.00155 -0.00015 -0.00125
Cl12 -0.00084 0.00041 0.00011
Cl13 0.00819 0.02306 -0.00257
Cl14 -0.00028 -0.00026 -0.00041
Cl15 0.00123 0.00031 0.00142
Cl16 0.00059 0.00008 -0.00122
Cl17 0.00019 -0.00184 0.00218
Cl18 0.00033 0.02961 0.00295
Cl19 -0.00114 -0.00094 0.00075
Cl20 -0.00127 -0.00075 -0.00132
Cl21 0.00053 -0.00028 0.00102
Cl22 -0.00010 0.00250 0.00018
Cl23 0.00139 0.00004 0.00102
Cl24 -0.00050 -0.00120 -0.00055
Cl25 0.00012 0.00023 0.00003
Cl26 0.00102 -0.00021 0.00077
Cl27 -0.00055 0.00006 0.00065
Cl28 -0.00167 0.00076 -0.00075
Cl29 0.00059 -0.00013 -0.00033
Cl30 0.00065 -0.00023 0.00049
Cl31 -0.00046 0.00003 -0.00050
Cl32 0.00059 0.00218 0.00018

Na3 moved by -0.00396 -0.01447 0.00000
Na1 -0.00028 -0.00349 0.00037
Na2 0.00098 -0.00152 0.00286
Na3 0.00887 0.06343 0.00090
Na4 -0.00006 -0.00065 0.00111
Na5 0.00009 -0.00005 0.00019
Cu1 0.00123 0.00000 -0.00299
Cu2 0.00018 0.00060 -0.00070
Cu3 -0.00009 -0.00010 -0.00009
Cu4 -0.00131 -0.00035 0.00103
Li1 -0.00195 -0.00018 -0.00323
Li2 -0.00042 0.00087 -0.00093
Li3 0.00036 0.00038 -0.00057
Li4 -0.00369 0.00082 0.00158
Li5 -0.00034 0.00027 -0.00042
Li6 0.00069 -0.00142 0.00198
Li7 -0.00022 -0.00053 -0.00064
Li8 0.00005 -0.00039 -0.00133
Li9 0.00023 -0.00017 -0.00105
Li10 -0.00014 -0.00014 -0.00117
Li11 0.00019 -0.00041 0.00058
Li12 0.00024 0.00011 -0.00010
Li13 -0.00062 0.00017 -0.00110
Li14 -0.00022 -0.00005 0.00069
Li15 0.00065 -0.00005 -0.00046
Li16 0.00019 -0.00060 0.00148
Li17 -0.00050 0.00019 0.00098
Li18 0.00021 0.00025 0.00033
Li19 0.00075 0.00047 0.00042
Ag1 -0.00008 -0.00111 -0.00068
Ag2 -0.00191 -0.00034 -0.00176
K1 0.00008 0.00116 0.00016
K2 0.00258 -0.00265 -0.00195
Cl1 0.00018 0.00024 -0.00044
Cl2 0.00022 -0.00011 0.00040
Cl3 0.00003 -0.00008 -0.00101
Cl4 0.00009 0.00006 0.00007
Cl5 0.00103 -0.00012 -0.00047
Cl6 0.00021 -0.00020 0.00044
Cl7 -0.00065 -0.00208 -0.00037
Cl8 -0.00032 0.00010 -0.00003
Cl9 -0.00101 -0.00139 0.00058
Cl10 0.00010 0.00000 0.00007
Cl11 -0.00005 -0.00061 -0.00119
Cl12 -0.00090 0.00021 0.00002
Cl13 -0.00735 -0.02217 0.00133
Cl14 0.00031 0.00193 -0.00041
Cl15 -0.00075 0.00169 0.00025
Cl16 0.00027 -0.00006 0.00010
Cl17 0.00119 0.00127 0.00183
Cl18 0.00048 -0.03060 -0.00157
Cl19 -0.00058 0.00143 0.00061
Cl20 -0.00022 0.00189 -0.00112
Cl21 0.00077 -0.00042 0.00111
Cl22 -0.00083 -0.00251 -0.00017
Cl23 0.00168 -0.00009 0.00337
Cl24 -0.00146 -0.00002 -0.00100
Cl25 0.00004 -0.00002 0.00049
Cl26 0.00098 -0.00065 0.00080
Cl27 -0.00057 -0.00028 0.00070
Cl28 0.00071 0.00017 -0.00013
Cl29 0.00061 -0.00021 -0.00023
Cl30 0.00058 -0.00019 0.00010
Cl31 -0.00043 0.00025 -0.00057
Cl32 -0.00010 -0.00198 0.00090

Na3 moved by 0.00303 0.00504 0.01380
Na1 0.00141 0.00141 -0.00013
Na2 -0.00014 -0.00216 -0.00038
Na3 -0.00390 -0.02465 -0.02633
Na4 0.00001 -0.00009 0.00150
Na5 -0.00022 -0.00039 0.00084
Cu1 -0.00108 0.00096 0.00024
Cu2 0.00126 -0.00093 -0.00209
Cu3 0.00010 0.00070 -0.00068
Cu4 -0.00105 -0.00157 0.00063
Li1 0.00186 0.00304 0.00160
Li2 -0.00050 0.00090 0.00014
Li3 -0.00140 -0.00012 0.00188
Li4 -0.00088 -0.00054 -0.00135
Li5 0.00097 0.00002 0.00154
Li6 -0.00135 -0.00280 -0.00174
Li7 -0.00028 -0.00038 -0.00093
Li8 0.00035 0.00040 -0.00098
Li9 -0.00007 -0.00002 -0.00043
Li10 -0.00049 0.00005 0.00008
Li11 0.00002 -0.00025 0.00131
Li12 0.00044 -0.00004 0.00051
Li13 -0.00017 0.00044 0.00062
Li14 -0.00017 -0.00015 0.00136
Li15 0.00029 0.00013 0.00062
Li16 0.00029 -0.00066 0.00124
Li17 -0.00067 0.00044 0.00167
Li18 0.00114 0.00001 0.00222
Li19 -0.00053 0.00009 0.00284
Ag1 -0.00019 -0.00007 -0.00120
Ag2 0.00184 0.00179 0.00205
K1 0.00093 -0.00045 -0.00196
K2 -0.00131 0.00239 0.00020
Cl1 0.00005 0.00085 -0.00103
Cl2 0.00023 -0.00023 -0.00094
Cl3 0.00023 0.00066 -0.00159
Cl4 0.00034 0.00086 0.00065
Cl5 0.00109 0.00046 -0.00100
Cl6 -0.00020 -0.00051 -0.00090
Cl7 0.00015 0.00050 0.00124
Cl8 -0.00040 -0.00005 -0.00070
Cl9 -0.00338 0.00194 0.00424
Cl10 0.00045 -0.00039 -0.00042
Cl11 -0.00117 -0.00064 -0.00020
Cl12 -0.00079 0.00025 -0.00090
Cl13 0.00283 0.00705 0.00039
Cl14 -0.00002 0.00048 0.00003
Cl15 0.00016 0.00159 0.00173
Cl16 0.00062 -0.00084 -0.00183
Cl17 0.00047 -0.00086 0.00248
Cl18 0.00038 0.01355 0.00278
Cl19 -0.00091 -0.00032 0.00077
Cl20 -0.00093 0.00023 -0.00096
Cl21 0.00072 -0.00071 0.00079
Cl22 -0.00028 0.00047 0.00169
Cl23 0.00172 -0.00093 0.00118
Cl24 -0.00085 -0.00056 -0.00007
Cl25 -0.00039 -0.00045 -0.00074
Cl26 0.00083 0.00001 0.00055
Cl27 -0.00043 -0.00017 -0.00015
Cl28 -0.00176 0.00005 0.00042
Cl29 0.00076 -0.00030 -0.00177
Cl30 0.00043 0.00056 -0.00046
Cl31 -0.00051 0.00020 -0.00122
Cl32 0.00404 -0.00026 0.01097

Na3 moved by -0.00303 -0.00504 -0.01380
Na1 0.00032 -0.00140 0.00064
Na2 0.00019 0.00167 0.00133
Na3 0.00409 0.02405 0.02548
Na4 -0.00018 -0.00033 0.00082
Na5 0.00007 0.00041 -0.00094
Cu1 0.00009 -0.00164 -0.00137
Cu2 -0.00085 0.00046 0.00051
Cu3 -0.00007 0.00011 0.00040
Cu4 -0.00036 0.00087 0.00050
Li1 -0.00238 -0.00275 -0.00241
Li2 0.00023 0.00046 -0.00145
Li3 0.00190 -0.00047 -0.00314
Li4 -0.00177 0.00171 0.00107
Li5 -0.00170 0.00067 -0.00252
Li6 0.00025 0.00222 -0.00003
Li7 -0.00057 -0.00021 -0.00098
Li8 0.00011 0.00000 -0.00162
Li9 0.00032 -0.00019 -0.00157
Li10 -0.00007 -0.00029 -0.00178
Li11 0.00042 -0.00054 0.00013
Li12 0.00043 0.00019 -0.00099
Li13 -0.00059 -0.00031 -0.00186
Li14 -0.00015 0.00007 -0.00035
Li15 0.00075 -0.00021 -0.00115
Li16 0.00018 -0.00026 0.00134
Li17 0.00042 -0.00051 0.00018
Li18 -0.00051 0.00052 -0.00156
Li19 0.00136 -0.00005 -0.00218
Ag1 -0.00004 -0.00077 0.00001
Ag2 -0.00212 -0.00269 0.00014
K1 -0.00116 0.00102 0.00186
K2 0.00177 -0.00295 0.00003
Cl1 0.00021 -0.00040 0.00037
Cl2 0.00014 -0.00009 0.00162
Cl3 -0.00028 -0.00083 0.00001
Cl4 -0.00064 -0.00073 0.00116
Cl5 0.00084 -0.00051 0.00014
Cl6 0.00057 0.00040 0.00131
Cl7 0.00004 0.00017 -0.00138
Cl8 -0.00035 -0.00008 0.00064
Cl9 0.00366 -0.00137 -0.00464
Cl10 0.00005 0.00034 0.00026
Cl11 -0.00043 -0.00013 -0.00224
Cl12 -0.00094 0.00038 0.00104
Cl13 -0.00265 -0.00781 -0.00157
Cl14 0.00004 0.00119 -0.00085
Cl15 0.00030 0.00041 -0.00007
Cl16 0.00024 0.00085 0.00071
Cl17 0.00091 0.00028 0.00153
Cl18 0.00031 -0.01275 -0.00107
Cl19 -0.00081 0.00082 0.00058
Cl20 -0.00055 0.00092 -0.00147
Cl21 0.00059 0.00001 0.00133
Cl22 -0.00058 -0.00048 -0.00173
Cl23 0.00134 0.00088 0.00321
Cl24 -0.00111 -0.00066 -0.00147
Cl25 0.00055 0.00067 0.00125
Cl26 0.00117 -0.00087 0.00102
Cl27 -0.00069 -0.00005 0.00149
Cl28 0.00080 0.00089 -0.00131
Cl29 0.00045 -0.00004 0.00121
Cl30 0.00080 -0.00099 0.00104
Cl31 -0.00038 0.00008 0.00015
Cl32 -0.00395 0.00063 -0.01084

Na4 moved by 0.01500 0.00000 0.00000
Na1 -0.00041 0.00051 -0.00065
Na2 0.00194 0.00199 -0.00081
Na3 -0.00019 -0.00033 -0.00055
Na4 -0.04406 -0.00239 0.00643
Na5 0.00067 0.00190 0.00144
Cu1 -0.00032 -0.00030 -0.00056
Cu2 0.00026 -0.00034 -0.00121
Cu3 0.00191 0.00008 -0.00172
Cu4 -0.00164 -0.00114 -0.00041
Li1 -0.00064 0.00003 -0.00041
Li2 0.00011 0.00080 -0.00076
Li3 0.00115 -0.00048 0.00030
Li4 -0.00113 0.00041 -0.00034
Li5 -0.00263 0.00084 -0.00168
Li6 -0.00071 -0.00002 -0.00096
Li7 -0.00035 -0.00049 -0.00121
Li8 0.00019 0.00019 -0.00148
Li9 0.00015 0.00002 -0.00097
Li10 -0.00001 -0.00029 -0.00072
Li11 0.00384 -0.00156 0.00166
Li12 0.00243 -0.00035 -0.00106
Li13 -0.00172 -0.00131 -0.00082
Li14 -0.00120 -0.00219 0.00033
Li15 0.00206 0.00223 -0.00128
Li16 0.00439 -0.00160 0.00236
Li17 0.00023 -0.00005 0.00095
Li18 0.00060 0.00014 0.00035
Li19 0.00081 0.00126 0.00032
Ag1 0.00058 -0.00029 0.00004
Ag2 -0.00111 -0.00243 0.00095
K1 0.00021 0.00003 0.00005
K2 0.00137 0.00146 0.00243
Cl1 -0.00184 -0.00012 -0.00068
Cl2 0.00032 -0.00053 0.00041
Cl3 0.00277 0.00434 -0.00032
Cl4 -0.00046 -0.00015 0.00077
Cl5 0.00063 0.00096 -0.00059
Cl6 -0.00034 0.00086 0.00001
Cl7 0.00003 -0.00022 -0.00033
Cl8 -0.00082 0.00061 0.00029
Cl9 0.00028 -0.00021 -0.00005
Cl10 -0.00173 -0.00077 -0.00025
Cl11 -0.00155 0.00037 -0.00072
Cl12 -0.00085 -0.00001 0.00004
Cl13 0.00070 -0.00040 -0.00021
Cl14 0.00270 0.00015 0.00180
Cl15 0.00003 0.00085 0.00077
Cl16 0.00358 0.00470 -0.00100
Cl17 0.00052 -0.00024 0.00258
Cl18 0.00053 0.00027 0.00102
Cl19 -0.00054 0.00009 0.00044
Cl20 0.01153 -0.00162 -0.00828
Cl21 0.00054 -0.00035 0.00117
Cl22 -0.00065 0.00002 0.00004
Cl23 0.00143 0.00043 0.00195
Cl24 -0.00228 -0.00089 -0.00070
Cl25 0.00059 -0.00026 0.00073
Cl26 0.00078 -0.00035 0.00174
Cl27 -0.00165 -0.00030 0.00082
Cl28 -0.00049 0.00085 -0.00052
Cl29 0.00663 -0.00167 0.00647
Cl30 0.00132 -0.00015 0.00043
Cl31 0.01100 -0.00261 -0.00776
Cl32 0.00056 0.00007 -0.00012

Na4 moved by -0.01500 0.00000 0.00000
Na1 0.00214 -0.00049 0.00116
Na2 -0.00187 -0.00245 0.00175
Na3 0.00006 -0.00034 -0.00081
Na4 0.04380 0.00203 -0.00433
Na5 -0.00084 -0.00187 -0.00153
Cu1 -0.00068 -0.00037 -0.00059
Cu2 0.00015 -0.00013 -0.00038
Cu3 -0.00189 0.00073 0.00145
Cu4 0.00024 0.00043 0.00155
Li1 0.00015 0.00030 -0.00037
Li2 -0.00037 0.00055 -0.00055
Li3 -0.00068 -0.00011 -0.00155
Li4 -0.00150 0.00077 0.00005
Li5 0.00190 -0.00015 0.00070
Li6 -0.00039 -0.00057 -0.00083
Li7 -0.00049 -0.00010 -0.00071
Li8 0.00026 0.00021 -0.00112
Li9 0.00010 -0.00022 -0.00103
Li10 -0.00054 0.00005 -0.00098
Li11 -0.00336 0.00075 -0.00020
Li12 -0.00155 0.00049 0.00059
Li13 0.00095 0.00145 -0.00042
Li14 0.00089 0.00212 0.00069
Li15 -0.00102 -0.00234 0.00077
Li16 -0.00398 0.00070 0.00021
Li17 -0.00048 -0.00002 0.00090
Li18 0.00002 0.00040 0.00030
Li19 0.00005 -0.00121 0.00032
Ag1 -0.00080 -0.00055 -0.00123
Ag2 0.00079 0.00150 0.00123
K1 -0.00043 0.00054 -0.00015
K2 -0.00089 -0.00205 -0.00222
Cl1 0.00209 0.00055 0.00002
Cl2 0.00006 0.00020 0.00027
Cl3 -0.00288 -0.00451 -0.00127
Cl4 0.00017 0.00029 0.00104
Cl5 0.00129 -0.00103 -0.00026
Cl6 0.00072 -0.00096 0.00039
Cl7 0.00001 0.00093 -0.00009
Cl8 0.00007 -0.00074 -0.00036
Cl9 0.00019 0.00077 -0.00048
Cl10 0.00224 0.00074 0.00008
Cl11 -0.00004 -0.00113 -0.00171
Cl12 -0.00090 0.00064 0.00009
Cl13 -0.00054 -0.00041 -0.00088
Cl14 -0.00270 0.00156 -0.00273
Cl15 0.00044 0.00115 0.00090
Cl16 -0.00267 -0.00471 -0.00012
Cl17 0.00086 -0.00033 0.00145
Cl18 0.00012 0.00077 0.00060
Cl19 -0.00118 0.00040 0.00091
Cl20 -0.01235 0.00254 0.00527
Cl21 0.00076 -0.00034 0.00095
Cl22 -0.00026 -0.00003 -0.00004
Cl23 0.00164 -0.00048 0.00245
Cl24 0.00032 -0.00032 -0.00084
Cl25 -0.00043 0.00048 -0.00021
Cl26 0.00122 -0.00052 -0.00017
Cl27 0.00054 0.00009 0.00053
Cl28 -0.00048 0.00010 -0.00037
Cl29 -0.00530 0.00126 -0.00672
Cl30 -0.00009 -0.00027 0.00016
Cl31 -0.01256 0.00311 0.00728
Cl32 -0.00011 0.00014 0.00110

Na4 moved by 0.00396 0.01447 0.00000
Na1 0.00102 -0.00063 0.00016
Na2 0.00277 0.00011 -0.00135
Na3 0.00016 0.00003 -0.00071
Na4 -0.01378 -0.04977 0.00211
Na5 0.00187 0.00045 0.00262
Cu1 -0.00047 -0.00030 -0.00075
Cu2 0.00010 -0.00014 -0.00080
Cu3 -0.00017 0.00031 0.00003
Cu4 -0.00256 0.00121 -0.00220
Li1 -0.00039 0.00025 -0.00076
Li2 0.00002 0.00062 -0.00091
Li3 0.00021 -0.00021 -0.00081
Li4 -0.00146 0.00062 0.00003
Li5 -0.00047 -0.00043 -0.00057
Li6 -0.00032 -0.00043 -0.00054
Li7 -0.00063 -0.00029 -0.00079
Li8 0.00022 0.00021 -0.00134
Li9 0.00029 0.00048 -0.00108
Li10 -0.00041 -0.00001 -0.00112
Li11 0.00013 -0.00120 0.00054
Li12 0.00056 0.00006 -0.00002
Li13 -0.00202 0.00135 -0.00341
Li14 -0.00234 0.00120 0.00231
Li15 0.00304 -0.00011 -0.00209
Li16 0.00028 -0.00157 0.00128
Li17 -0.00028 0.00079 0.00118
Li18 0.00011 0.00092 0.00049
Li19 0.00177 0.00485 0.00041
Ag1 -0.00049 -0.00047 -0.00112
Ag2 -0.00228 0.00077 0.00294
K1 -0.00041 0.00055 -0.00021
K2 0.00231 0.00028 0.00304
Cl1 -0.00061 0.00055 -0.00054
Cl2 -0.00008 -0.00158 0.00052
Cl3 0.00634 0.01966 0.00132
Cl4 -0.00015 0.00017 0.00078
Cl5 0.00189 -0.00054 -0.00049
Cl6 0.00085 -0.00061 0.00036
Cl7 -0.00031 -0.00151 -0.00016
Cl8 -0.00030 -0.00016 -0.00010
Cl9 0.00000 -0.00144 0.00010
Cl10 -0.00077 0.00020 -0.00001
Cl11 -0.00070 -0.00040 -0.00131
Cl12 -0.00114 -0.00116 0.00004
Cl13 0.00018 -0.00042 -0.00116
Cl14 -0.00011 0.00332 -0.00155
Cl15 0.00020 0.00118 0.00046
Cl16 0.00651 0.01767 -0.00186
Cl17 0.00074 -0.00019 0.00196
Cl18 0.00009 0.00049 0.00119
Cl19 -0.00102 0.00022 0.00092
Cl20 -0.00070 0.00247 -0.00108
Cl21 0.00066 -0.00045 0.00108
Cl22 -0.00045 -0.00017 0.00004
Cl23 0.00161 -0.00004 0.00239
Cl24 -0.00051 -0.00025 -0.00091
Cl25 -0.00015 0.00004 0.00126
Cl26 0.00104 -0.00034 0.00082
Cl27 -0.00052 0.00005 0.00079
Cl28 -0.00047 0.00033 -0.00012
Cl29 0.00067 0.00181 -0.00085
Cl30 0.00078 -0.00036 -0.00059
Cl31 -0.00010 0.00178 -0.00053
Cl32 0.00018 0.00015 0.00060

Na4 moved by -0.00396 -0.01447 0.00000
Na1 0.00071 0.00064 0.00036
Na2 -0.00268 -0.00060 0.00229
Na3 -0.00029 -0.00070 -0.00065
Na4 0.01369 0.04931 0.00008
Na5 -0.00201 -0.00044 -0.00270
Cu1 -0.00053 -0.00038 -0.00040
Cu2 0.00032 -0.00034 -0.00080
Cu3 0.00018 0.00049 -0.00030
Cu4 0.00113 -0.00191 0.00329
Li1 -0.00010 0.00008 -0.00002
Li2 -0.00029 0.00073 -0.00040
Li3 0.00027 -0.00039 -0.00044
Li4 -0.00118 0.00055 -0.00031
Li5 -0.00027 0.00113 -0.00043
Li6 -0.00078 -0.00016 -0.00125
Li7 -0.00022 -0.00031 -0.00112
Li8 0.00024 0.00019 -0.00126
Li9 -0.00004 -0.00068 -0.00091
Li10 -0.00015 -0.00022 -0.00058
Li11 0.00029 0.00042 0.00090
Li12 0.00032 0.00009 -0.00046
Li13 0.00128 -0.00122 0.00220
Li14 0.00200 -0.00127 -0.00127
Li15 -0.00202 0.00003 0.00158
Li16 0.00021 0.00064 0.00130
Li17 0.00002 -0.00085 0.00067
Li18 0.00052 -0.00039 0.00016
Li19 -0.00092 -0.00481 0.00024
Ag1 0.00027 -0.00036 -0.00007
Ag2 0.00200 -0.00170 -0.00077
K1 0.00019 0.00002 0.00012
K2 -0.00185 -0.00085 -0.00283
Cl1 0.00086 -0.00010 -0.00012
Cl2 0.00046 0.00126 0.00016
Cl3 -0.00597 -0.01824 -0.00280
Cl4 -0.00015 -0.00003 0.00104
Cl5 0.00005 0.00049 -0.00037
Cl6 -0.00047 0.00049 0.00005
Cl7 0.00034 0.00222 -0.00025
Cl8 -0.00045 0.00004 0.00004
Cl9 0.00048 0.00199 -0.00062
Cl10 0.00128 -0.00026 -0.00016
Cl11 -0.00089 -0.00037 -0.00113
Cl12 -0.00060 0.00178 0.00009
Cl13 -0.00003 -0.00040 0.00007
Cl14 0.00014 -0.00166 0.00075
Cl15 0.00027 0.00082 0.00121
Cl16 -0.00612 -0.01923 0.00086
Cl17 0.00064 -0.00039 0.00206
Cl18 0.00056 0.00055 0.00042
Cl19 -0.00069 0.00027 0.00043
Cl20 -0.00089 -0.00130 -0.00130
Cl21 0.00064 -0.00024 0.00104
Cl22 -0.00046 0.00016 -0.00004
Cl23 0.00146 -0.00002 0.00200
Cl24 -0.00145 -0.00096 -0.00063
Cl25 0.00031 0.00017 -0.00075
Cl26 0.00096 -0.00053 0.00076
Cl27 -0.00060 -0.00027 0.00056
Cl28 -0.00051 0.00061 -0.00077
Cl29 0.00047 -0.00212 0.00021
Cl30 0.00045 -0.00006 0.00116
Cl31 -0.00069 -0.00152 -0.00061
Cl32 0.00027 0.00006 0.00039

Na4 moved by 0.00303 0.00504 0.01380
Na1 -0.00002 0.00000 0.00255
Na2 -0.00003 -0.00127 -0.00082
Na3 0.00003 -0.00017 -0.00036
Na4 -0.00491 -0.01811 -0.03550
Na5 0.00211 0.00269 0.00163
Cu1 -0.00045 -0.00044 0.00000
Cu2 0.00019 -0.00026 -0.00021
Cu3 -0.00058 0.00065 0.00091
Cu4 -0.00161 -0.00170 -0.00209
Li1 -0.00042 -0.00015 0.00036
Li2 -0.00012 0.00057 0.00006
Li3 0.00121 -0.00050 0.00134
Li4 -0.00148 0.00075 0.00062
Li5 -0.00169 0.00037 0.00274
Li6 -0.00036 -0.00003 0.00015
Li7 -0.00071 -0.00014 -0.00021
Li8 0.00009 0.00023 -0.00088
Li9 0.00027 0.00006 -0.00078
Li10 -0.00020 -0.00035 -0.00091
Li11 0.00197 -0.00134 -0.00163
Li12 -0.00012 0.00046 0.00062
Li13 -0.00125 -0.00237 -0.00153
Li14 -0.00121 0.00204 0.00072
Li15 0.00070 -0.00135 -0.00153
Li16 0.00109 -0.00108 -0.00110
Li17 -0.00008 0.00021 0.00051
Li18 0.00036 0.00062 -0.00003
Li19 0.00091 0.00181 0.00012
Ag1 0.00074 -0.00025 0.00119
Ag2 -0.00101 0.00139 0.00128
K1 0.00012 0.00003 -0.00001
K2 0.00296 0.00206 0.00218
Cl1 -0.00019 -0.00009 0.00059
Cl2 0.00015 -0.00071 0.00058
Cl3 0.00273 0.00769 0.00163
Cl4 -0.00047 -0.00041 0.00008
Cl5 0.00075 -0.00005 0.00077
Cl6 0.00020 0.00031 0.00128
Cl7 -0.00017 -0.00022 0.00023
Cl8 -0.00022 -0.00047 -0.00021
Cl9 0.00022 -0.00060 0.00049
Cl10 -0.00007 0.00016 0.00099
Cl11 -0.00054 -0.00067 -0.00151
Cl12 -0.00096 -0.00019 0.00043
Cl13 0.00015 -0.00107 -0.00163
Cl14 0.00258 0.00042 0.00552
Cl15 0.00007 0.00067 -0.00002
Cl16 0.00270 0.00615 0.00079
Cl17 0.00075 -0.00033 0.00127
Cl18 0.00061 0.00092 0.00019
Cl19 -0.00070 0.00017 -0.00038
Cl20 -0.00656 0.00234 0.00417
Cl21 0.00062 -0.00032 0.00057
Cl22 -0.00046 0.00003 -0.00055
Cl23 0.00134 0.00069 0.00138
Cl24 -0.00144 -0.00034 -0.00071
Cl25 0.00047 0.00097 -0.00013
Cl26 0.00105 -0.00047 -0.00020
Cl27 -0.00109 0.00045 0.00041
Cl28 -0.00042 0.00111 -0.00114
Cl29 0.00754 -0.00175 0.01172
Cl30 0.00072 -0.00129 -0.00082
Cl31 -0.00618 0.00236 0.00567
Cl32 0.00033 0.00009 -0.00090

Na4 moved by -0.00303 -0.00504 -0.01380
Na1 0.00177 0.00002 -0.00207
Na2 0.00008 0.00078 0.00179
Na3 -0.00016 -0.00051 -0.00100
Na4 0.00446 0.01759 0.03752
Na5 -0.00223 -0.00264 -0.00171
Cu1 -0.00055 -0.00024 -0.00115
Cu2 0.00022 -0.00022 -0.00138
Cu3 0.00059 0.00016 -0.00118
Cu4 0.00020 0.00100 0.00324
Li1 -0.00008 0.00048 -0.00114
Li2 -0.00015 0.00078 -0.00137
Li3 -0.00073 -0.00009 -0.00259
Li4 -0.00115 0.00042 -0.00090
Li5 0.00094 0.00031 -0.00369
Li6 -0.00074 -0.00056 -0.00194
Li7 -0.00014 -0.00046 -0.00170
Li8 0.00037 0.00017 -0.00172
Li9 -0.00001 -0.00027 -0.00122
Li10 -0.00036 0.00011 -0.00080
Li11 -0.00153 0.00055 0.00306
Li12 0.00100 -0.00031 -0.00110
Li13 0.00049 0.00249 0.00028
Li14 0.00087 -0.00210 0.00029
Li15 0.00035 0.00127 0.00100
Li16 -0.00062 0.00016 0.00368
Li17 -0.00018 -0.00027 0.00135
Li18 0.00027 -0.00009 0.00068
Li19 -0.00006 -0.00176 0.00053
Ag1 -0.00096 -0.00058 -0.00238
Ag2 0.00071 -0.00233 0.00091
K1 -0.00034 0.00054 -0.00008
K2 -0.00253 -0.00266 -0.00196
Cl1 0.00045 0.00053 -0.00124
Cl2 0.00022 0.00038 0.00011
Cl3 -0.00276 -0.00767 -0.00329
Cl4 0.00017 0.00055 0.00174
Cl5 0.00118 -0.00001 -0.00164
Cl6 0.00019 -0.00042 -0.00086
Cl7 0.00021 0.00093 -0.00065
Cl8 -0.00053 0.00035 0.00015
Cl9 0.00026 0.00116 -0.00102
Cl10 0.00057 -0.00021 -0.00116
Cl11 -0.00105 -0.00010 -0.00093
Cl12 -0.00078 0.00082 -0.00030
Cl13 0.00000 0.00026 0.00054
Cl14 -0.00277 0.00144 -0.00678
Cl15 0.00040 0.00134 0.00168
Cl16 -0.00184 -0.00620 -0.00184
Cl17 0.00063 -0.00024 0.00275
Cl18 0.00004 0.00011 0.00143
Cl19 -0.00102 0.00032 0.00173
Cl20 0.00527 -0.00122 -0.00667
Cl21 0.00068 -0.00038 0.00155
Cl22 -0.00045 -0.00004 0.00055
Cl23 0.00173 -0.00074 0.00301
Cl24 -0.00052 -0.00087 -0.00083
Cl25 -0.00030 -0.00074 0.00065
Cl26 0.00095 -0.00040 0.00178
Cl27 -0.00003 -0.00066 0.00094
Cl28 -0.00055 -0.00017 0.00026
Cl29 -0.00584 0.00119 -0.01156
Cl30 0.00052 0.00086 0.00139
Cl31 0.00508 -0.00205 -0.00666
Cl32 0.00012 0.00012 0.00189

Na5 moved by 0.01500 0.00000 0.00000
Na1 0.00071 0.00024 0.00038
Na2 -0.00171 0.00010 -0.00055
Na3 -0.00043 -0.00041 -0.00073
Na4 0.00067 0.00159 0.00268
Na5 -0.05754 0.00318 -0.00539
Cu1 -0.00042 -0.00050 -0.00055
Cu2 0.00047 -0.00013 -0.00084
Cu3 0.00005 0.00025 -0.00012
Cu4 0.00065 -0.00071 0.00152
Li1 -0.00025 0.00034 -0.00033
Li2 0.00016 0.00058 -0.00046
Li3 -0.00100 -0.00172 -0.00058
Li4 -0.00032 0.00030 0.00091
Li5 0.00156 0.00299 -0.00161
Li6 -0.00310 0.00015 -0.00229
Li7 0.00167 -0.00069 -0.00182
Li8 0.00108 0.00223 0.00004
Li9 -0.00122 -0.00258 -0.00112
Li10 0.00002 -0.00022 -0.00092
Li11 -0.00095 -0.00261 0.00068
Li12 0.00464 -0.00115 0.00099
Li13 0.00014 0.00127 -0.00062
Li14 0.00356 -0.00113 0.00170
Li15 0.00082 -0.00017 -0.00026
Li16 0.00245 -0.00101 0.00049
Li17 0.00016 -0.00029 0.00105
Li18 0.00221 0.00287 -0.00072
Li19 -0.00079 -0.00125 0.00016
Ag1 0.00002 -0.00055 -0.00072
Ag2 -0.00007 -0.00038 0.00117
K1 0.00015 0.00033 -0.00017
K2 0.00026 -0.00033 0.00000
Cl1 0.01484 -0.00342 -0.00991
Cl2 0.00314 0.00431 0.00012
Cl3 0.00775 -0.00257 0.01029
Cl4 0.00896 -0.00193 0.01291
Cl5 -0.00036 -0.00033 -0.00021
Cl6 0.00020 -0.00041 0.00014
Cl7 0.00051 0.00003 0.00021
Cl8 -0.00249 -0.00057 -0.00043
Cl9 0.00007 0.00091 -0.00062
Cl10 -0.00027 0.00086 0.00012
Cl11 -0.00101 -0.00035 -0.00115
Cl12 -0.00131 0.00143 -0.00019
Cl13 0.00038 -0.00044 -0.00106
Cl14 -0.00043 0.00052 -0.00089
Cl15 0.00000 0.00095 0.00184
Cl16 0.00056 -0.00039 -0.00050
Cl17 0.00023 -0.00052 0.00167
Cl18 0.00059 0.00047 0.00070
Cl19 0.00003 0.00016 0.00062
Cl20 -0.00024 0.00057 -0.00121
Cl21 0.00020 0.00019 0.00135
Cl22 -0.00057 0.00061 -0.00030
Cl23 0.00157 -0.00042 0.00214
Cl24 -0.00135 -0.00039 -0.00001
Cl25 0.00012 -0.00023 0.00017
Cl26 -0.00013 -0.00063 0.00088
Cl27 -0.00091 0.00102 0.00049
Cl28 -0.00062 0.00047 -0.00051
Cl29 0.00348 0.00401 -0.00025
Cl30 0.01512 -0.00392 -0.00854
Cl31 -0.00259 -0.00031 -0.00101
Cl32 0.00087 -0.00029 0.00109

Na5 moved by -0.01500 0.00000 0.00000
Na1 0.00102 -0.00023 0.00013
Na2 0.00176 -0.00059 0.00150
Na3 0.00030 -0.00025 -0.00063
Na4 -0.00084 -0.00202 -0.00038
Na5 0.05736 -0.00326 0.00525
Cu1 -0.00058 -0.00017 -0.00059
Cu2 -0.00006 -0.00034 -0.00075
Cu3 -0.00002 0.00055 -0.00016
Cu4 -0.00205 0.00000 -0.00038
Li1 -0.00025 -0.00001 -0.00045
Li2 -0.00042 0.00077 -0.00085
Li3 0.00147 0.00113 -0.00067
Li4 -0.00232 0.00087 -0.00120
Li5 -0.00232 -0.00233 0.00065
Li6 0.00202 -0.00074 0.00050
Li7 -0.00251 0.00010 -0.00010
Li8 -0.00064 -0.00182 -0.00262
Li9 0.00149 0.00237 -0.00088
Li10 -0.00058 -0.00001 -0.00078
Li11 0.00137 0.00182 0.00076
Li12 -0.00371 0.00127 -0.00144
Li13 -0.00090 -0.00114 -0.00062
Li14 -0.00392 0.00108 -0.00070
Li15 0.00022 0.00008 -0.00027
Li16 -0.00198 0.00009 0.00208
Li17 -0.00042 0.00022 0.00081
Li18 -0.00157 -0.00231 0.00135
Li19 0.00165 0.00129 0.00049
Ag1 -0.00025 -0.00028 -0.00047
Ag2 -0.00024 -0.00055 0.00101
K1 -0.00037 0.00024 0.00008
K2 0.00022 -0.00024 0.00024
Cl1 -0.01376 0.00361 0.00858
Cl2 -0.00281 -0.00463 0.00056
Cl3 -0.00794 0.00250 -0.01230
Cl4 -0.00907 0.00200 -0.01062
Cl5 0.00229 0.00027 -0.00064
Cl6 0.00019 0.00029 0.00026
Cl7 -0.00048 0.00068 -0.00063
Cl8 0.00173 0.00044 0.00036
Cl9 0.00041 -0.00034 0.00009
Cl10 0.00077 -0.00092 -0.00028
Cl11 -0.00059 -0.00041 -0.00129
Cl12 -0.00043 -0.00081 0.00032
Cl13 -0.00023 -0.00038 -0.00004
Cl14 0.00045 0.00114 0.00007
Cl15 0.00047 0.00106 -0.00018
Cl16 0.00030 0.00040 -0.00062
Cl17 0.00115 -0.00006 0.00235
Cl18 0.00006 0.00056 0.00091
Cl19 -0.00175 0.00033 0.00073
Cl20 -0.00125 0.00057 -0.00123
Cl21 0.00110 -0.00089 0.00077
Cl22 -0.00034 -0.00062 0.00030
Cl23 0.00151 0.00036 0.00225
Cl24 -0.00061 -0.00083 -0.00153
Cl25 0.00003 0.00045 0.00035
Cl26 0.00213 -0.00023 0.00069
Cl27 -0.00021 -0.00122 0.00085
Cl28 -0.00036 0.00047 -0.00038
Cl29 -0.00222 -0.00433 -0.00030
Cl30 -0.01478 0.00381 0.00979
Cl31 0.00171 0.00060 -0.00005
Cl32 -0.00043 0.00050 -0.00011

Na5 moved by 0.00396 0.01447 0.00000
Na1 0.00108 -0.00008 0.00056
Na2 -0.00009 -0.00091 0.00049
Na3 -0.00027 -0.00026 -0.00112
Na4 0.00192 0.00022 0.00396
Na5 -0.01217 -0.04715 -0.00012
Cu1 -0.00050 -0.00031 -0.00055
Cu2 0.00030 -0.00026 -0.00089
Cu3 -0.00019 0.00045 0.00008
Cu4 -0.00077 -0.00032 0.00042
Li1 -0.00005 0.00088 -0.00043
Li2 -0.00028 0.00073 -0.00091
Li3 -0.00148 0.00111 -0.00356
Li4 -0.00123 0.00067 -0.00010
Li5 0.00268 0.00044 -0.00239
Li6 -0.00080 -0.00135 -0.00101
Li7 -0.00030 -0.00028 -0.00066
Li8 0.00232 0.00057 0.00156
Li9 -0.00261 0.00189 0.00106
Li10 -0.00035 0.00056 -0.00069
Li11 -0.00241 0.00122 0.00262
Li12 0.00041 -0.00088 -0.00042
Li13 0.00105 0.00522 -0.00060
Li14 -0.00018 -0.00086 0.00036
Li15 0.00042 0.00057 -0.00008
Li16 0.00042 -0.00043 0.00153
Li17 -0.00026 0.00007 0.00068
Li18 0.00338 0.00032 -0.00162
Li19 -0.00112 0.00116 -0.00231
Ag1 -0.00039 -0.00035 -0.00041
Ag2 0.00001 0.00007 0.00107
K1 -0.00001 0.00028 -0.00016
K2 0.00022 -0.00027 0.00014
Cl1 0.00045 0.00158 -0.00044
Cl2 0.00552 0.01896 0.00007
Cl3 -0.00053 0.00090 -0.00181
Cl4 0.00037 0.00113 0.00133
Cl5 0.00103 0.00019 -0.00038
Cl6 -0.00011 -0.00167 0.00021
Cl7 -0.00017 0.00019 0.00075
Cl8 -0.00132 0.00021 -0.00028
Cl9 0.00030 0.00042 -0.00020
Cl10 0.00031 -0.00017 -0.00018
Cl11 -0.00077 -0.00050 -0.00124
Cl12 -0.00001 -0.00016 0.00022
Cl13 0.00011 -0.00035 -0.00053
Cl14 0.00006 0.00105 -0.00046
Cl15 0.00027 0.00126 0.00081
Cl16 0.00007 -0.00161 -0.00048
Cl17 0.00070 -0.00018 0.00189
Cl18 0.00033 0.00049 0.00086
Cl19 -0.00058 0.00001 -0.00046
Cl20 -0.00062 0.00039 -0.00216
Cl21 0.00069 -0.00047 0.00105
Cl22 -0.00039 0.00005 0.00012
Cl23 0.00110 -0.00155 0.00216
Cl24 -0.00092 -0.00052 -0.00079
Cl25 -0.00017 -0.00144 0.00026
Cl26 0.00099 -0.00020 0.00087
Cl27 0.00045 -0.00067 0.00094
Cl28 -0.00061 0.00021 -0.00038
Cl29 0.00527 0.01776 0.00019
Cl30 0.00077 0.00158 0.00042
Cl31 -0.00133 0.00046 -0.00076
Cl32 0.00001 -0.00009 0.00187

Na5 moved by -0.00396 -0.01447 0.00000
Na1 0.00065 0.00009 -0.00005
Na2 0.00015 0.00041 0.00048
Na3 0.00015 -0.00040 -0.00024
Na4 -0.00211 -0.00064 -0.00168
Na5 0.01198 0.04725 0.00011
Cu1 -0.00050 -0.00036 -0.00059
Cu2 0.00012 -0.00021 -0.00070
Cu3 0.00022 0.00036 -0.00036
Cu4 -0.00064 -0.00039 0.00072
Li1 -0.00044 -0.00055 -0.00035
Li2 0.00002 0.00063 -0.00040
Li3 0.00198 -0.00171 0.00235
Li4 -0.00142 0.00051 -0.00019
Li5 -0.00345 0.00025 0.00143
Li6 -0.00029 0.00076 -0.00080
Li7 -0.00054 -0.00032 -0.00127
Li8 -0.00185 -0.00018 -0.00412
Li9 0.00283 -0.00208 -0.00303
Li10 -0.00021 -0.00081 -0.00101
Li11 0.00287 -0.00202 -0.00120
Li12 0.00045 0.00103 -0.00005
Li13 -0.00181 -0.00508 -0.00064
Li14 -0.00012 0.00079 0.00066
Li15 0.00062 -0.00065 -0.00045
Li16 0.00004 -0.00050 0.00105
Li17 0.00000 -0.00014 0.00117
Li18 -0.00272 0.00021 0.00225
Li19 0.00196 -0.00111 0.00293
Ag1 0.00016 -0.00049 -0.00078
Ag2 -0.00032 -0.00100 0.00111
K1 -0.00021 0.00029 0.00007
K2 0.00026 -0.00030 0.00010
Cl1 -0.00031 -0.00111 -0.00013
Cl2 -0.00471 -0.01773 0.00058
Cl3 0.00056 -0.00112 0.00037
Cl4 -0.00076 -0.00097 0.00034
Cl5 0.00090 -0.00024 -0.00048
Cl6 0.00049 0.00156 0.00021
Cl7 0.00020 0.00053 -0.00116
Cl8 0.00056 -0.00033 0.00021
Cl9 0.00018 0.00015 -0.00033
Cl10 0.00019 0.00011 0.00002
Cl11 -0.00083 -0.00026 -0.00120
Cl12 -0.00172 0.00079 -0.00009
Cl13 0.00005 -0.00046 -0.00056
Cl14 -0.00004 0.00061 -0.00036
Cl15 0.00019 0.00075 0.00086
Cl16 0.00079 0.00162 -0.00063
Cl17 0.00068 -0.00039 0.00213
Cl18 0.00032 0.00055 0.00075
Cl19 -0.00114 0.00048 0.00180
Cl20 -0.00087 0.00076 -0.00028
Cl21 0.00062 -0.00023 0.00107
Cl22 -0.00052 -0.00006 -0.00012
Cl23 0.00196 0.00150 0.00223
Cl24 -0.00104 -0.00070 -0.00076
Cl25 0.00033 0.00166 0.00025
Cl26 0.00101 -0.00067 0.00071
Cl27 -0.00158 0.00045 0.00041
Cl28 -0.00036 0.00073 -0.00051
Cl29 -0.00446 -0.01969 -0.00079
Cl30 0.00057 -0.00204 0.00009
Cl31 0.00046 -0.00018 -0.00031
Cl32 0.00044 0.00029 -0.00090

Na5 moved by 0.00303 0.00504 0.01380
Na1 0.00094 0.00022 0.00125
Na2 -0.00103 -0.00016 0.00338
Na3 -0.00024 -0.00053 0.00014
Na4 0.00204 0.00228 0.00288
Na5 -0.01558 -0.01480 -0.05682
Cu1 -0.00070 -0.00048 -0.00041
Cu2 0.00010 -0.00036 -0.00016
Cu3 -0.00014 0.00052 0.00078
Cu4 0.00073 -0.00081 0.00264
Li1 -0.00023 0.00031 -0.00039
Li2 -0.00002 0.00045 -0.00083
Li3 -0.00044 -0.00275 -0.00169
Li4 -0.00028 0.00031 0.00190
Li5 -0.00013 -0.00083 -0.00211
Li6 -0.00230 -0.00040 0.00310
Li7 -0.00090 0.00000 -0.00025
Li8 0.00232 0.00301 -0.00007
Li9 -0.00110 0.00230 -0.00097
Li10 -0.00023 0.00024 -0.00122
Li11 -0.00090 0.00167 0.00088
Li12 0.00204 -0.00086 -0.00307
Li13 0.00020 0.00204 -0.00075
Li14 0.00113 -0.00080 -0.00219
Li15 0.00055 0.00028 -0.00065
Li16 -0.00032 0.00001 0.00207
Li17 0.00000 -0.00028 0.00074
Li18 0.00068 -0.00101 -0.00125
Li19 -0.00039 -0.00216 -0.00064
Ag1 -0.00036 -0.00022 0.00037
Ag2 -0.00008 -0.00042 0.00150
K1 -0.00002 0.00016 0.00066
K2 0.00019 -0.00027 0.00060
Cl1 -0.00673 0.00252 0.00605
Cl2 0.00212 0.00632 0.00196
Cl3 0.01065 -0.00340 0.01664
Cl4 0.01227 -0.00247 0.02038
Cl5 0.00053 0.00050 -0.00040
Cl6 0.00004 -0.00059 0.00068
Cl7 0.00046 0.00133 -0.00058
Cl8 -0.00080 -0.00031 0.00100
Cl9 0.00011 0.00129 -0.00112
Cl10 0.00039 -0.00050 -0.00014
Cl11 -0.00070 -0.00037 -0.00184
Cl12 -0.00084 0.00045 0.00119
Cl13 0.00005 -0.00033 -0.00203
Cl14 -0.00049 0.00039 -0.00159
Cl15 0.00046 0.00099 0.00013
Cl16 0.00037 -0.00061 -0.00018
Cl17 0.00016 -0.00068 0.00100
Cl18 0.00043 0.00054 0.00004
Cl19 -0.00049 -0.00096 -0.00061
Cl20 -0.00063 -0.00054 -0.00244
Cl21 0.00074 -0.00059 0.00103
Cl22 -0.00061 0.00085 -0.00062
Cl23 0.00142 -0.00063 0.00254
Cl24 -0.00096 -0.00080 -0.00143
Cl25 -0.00003 -0.00043 0.00072
Cl26 0.00050 0.00013 0.00065
Cl27 -0.00046 0.00014 0.00164
Cl28 -0.00041 0.00049 -0.00096
Cl29 0.00266 0.00707 0.00167
Cl30 -0.00581 0.00232 0.00637
Cl31 -0.00073 -0.00002 0.00049
Cl32 0.00079 0.00124 0.00030

Na5 moved by -0.00303 -0.00504 -0.01380
Na1 0.00079 -0.00020 -0.00074
Na2 0.00111 -0.00032 -0.00246
Na3 0.00011 -0.00014 -0.00150
Na4 -0.00226 -0.00274 -0.00058
Na5 0.01532 0.01482 0.05666
Cu1 -0.00030 -0.00019 -0.00074
Cu2 0.00031 -0.00011 -0.00144
Cu3 0.00017 0.00028 -0.00106
Cu4 -0.00213 0.00010 -0.00149
Li1 -0.00026 0.00002 -0.00040
Li2 -0.00025 0.00091 -0.00048
Li3 0.00092 0.00214 0.00044
Li4 -0.00236 0.00086 -0.00219
Li5 -0.00060 0.00153 0.00112
Li6 0.00118 -0.00020 -0.00483
Li7 0.00006 -0.00060 -0.00168
Li8 -0.00184 -0.00258 -0.00251
Li9 0.00134 -0.00249 -0.00104
Li10 -0.00033 -0.00048 -0.00048
Li11 0.00134 -0.00246 0.00057
Li12 -0.00116 0.00100 0.00259
Li13 -0.00096 -0.00191 -0.00049
Li14 -0.00146 0.00073 0.00322
Li15 0.00049 -0.00036 0.00012
Li16 0.00078 -0.00094 0.00051
Li17 -0.00026 0.00022 0.00112
Li18 -0.00006 0.00153 0.00191
Li19 0.00125 0.00222 0.00129
Ag1 0.00013 -0.00062 -0.00156
Ag2 -0.00022 -0.00051 0.00069
K1 -0.00020 0.00041 -0.00075
K2 0.00029 -0.00030 -0.00035
Cl1 0.00720 -0.00210 -0.00675
Cl2 -0.00173 -0.00657 -0.00134
Cl3 -0.01143 0.00358 -0.01920
Cl4 -0.01177 0.00235 -0.01749
Cl5 0.00140 -0.00056 -0.00046
Cl6 0.00034 0.00048 -0.00027
Cl7 -0.00043 -0.00063 0.00016
Cl8 0.00005 0.00018 -0.00105
Cl9 0.00037 -0.00072 0.00058
Cl10 0.00011 0.00044 -0.00003
Cl11 -0.00090 -0.00040 -0.00060
Cl12 -0.00090 0.00018 -0.00106
Cl13 0.00011 -0.00048 0.00093
Cl14 0.00052 0.00128 0.00076
Cl15 0.00000 0.00102 0.00154
Cl16 0.00049 0.00062 -0.00094
Cl17 0.00122 0.00011 0.00302
Cl18 0.00022 0.00050 0.00157
Cl19 -0.00123 0.00144 0.00195
Cl20 -0.00086 0.00169 0.00001
Cl21 0.00056 -0.00011 0.00110
Cl22 -0.00030 -0.00086 0.00062
Cl23 0.00165 0.00058 0.00186
Cl24 -0.00100 -0.00042 -0.00012
Cl25 0.00018 0.00065 -0.00020
Cl26 0.00150 -0.00099 0.00093
Cl27 -0.00066 -0.00035 -0.00028
Cl28 -0.00056 0.00046 0.00007
Cl29 -0.00148 -0.00755 -0.00217
Cl30 0.00686 -0.00272 -0.00576
Cl31 -0.00016 0.00030 -0.00157
Cl32 -0.00033 -0.00103 0.00068

Cu1 moved by 0.01500 0.00000 0.00000
Na1 0.00190 0.00146 -0.00009
Na2 -0.00078 0.00009 -0.00075
Na3 -0.00063 -0.00197 -0.00059
Na4 0.00009 -0.00023 0.00118
Na5 0.00000 -0.00002 -0.00028
Cu1 -0.06356 0.01030 0.03161
Cu2 0.00016 -0.00018 -0.00068
Cu3 -0.00054 0.00056 -0.00044
Cu4 -0.00049 -0.00041 0.00051
Li1 0.00312 -0.00078 -0.00033
Li2 0.00199 0.00300 -0.00172
Li3 -0.00149 -0.00213 -0.00134
Li4 -0.00083 0.00249 0.00001
Li5 0.00002 0.00005 -0.00051
Li6 -0.00041 -0.00051 -0.00085
Li7 -0.00153 -0.00248 -0.00095
Li8 0.00094 0.00251 -0.00090
Li9 0.00271 -0.00055 -0.00237
Li10 -0.00344 0.00047 -0.00193
Li11 -0.00022 -0.00050 0.00060
Li12 0.00046 0.00026 -0.00045
Li13 0.00116 -0.00042 0.00137
Li14 -0.00028 -0.00023 0.00023
Li15 0.00077 0.00011 -0.00043
Li16 0.00034 -0.00041 0.00146
Li17 -0.00039 -0.00002 0.00082
Li18 0.00013 0.00054 0.00032
Li19 0.00077 -0.00010 0.00025
Ag1 0.00196 -0.00094 0.00173
Ag2 -0.00015 -0.00048 0.00138
K1 0.00037 0.00081 0.00163
K2 0.00037 -0.00040 0.00032
Cl1 0.00030 0.00011 -0.00026
Cl2 -0.00053 -0.00077 -0.00001
Cl3 -0.00025 0.00000 -0.00065
Cl4 0.00004 -0.00047 0.00118
Cl5 0.00093 -0.00006 -0.00045
Cl6 0.00068 -0.00013 -0.00046
Cl7 0.00035 0.00067 -0.00005
Cl8 0.00061 -0.00032 0.00016
Cl9 -0.00002 0.00057 -0.00013
Cl10 0.00032 0.00003 -0.00004
Cl11 -0.00067 -0.00071 -0.00147
Cl12 -0.00102 0.00037 0.00116
Cl13 0.00022 -0.00077 -0.00082
Cl14 -0.00041 0.00067 -0.00036
Cl15 0.00016 0.00183 0.00052
Cl16 0.00017 0.00005 -0.00060
Cl17 0.00083 -0.00129 0.00206
Cl18 0.02850 -0.00117 -0.02803
Cl19 -0.00327 -0.00027 0.00069
Cl20 -0.00059 0.00024 -0.00113
Cl21 0.02944 -0.01335 -0.01402
Cl22 -0.00076 0.00335 0.00150
Cl23 0.00525 0.00066 0.01070
Cl24 -0.00048 -0.00071 -0.00083
Cl25 -0.00154 -0.00011 0.00054
Cl26 0.00074 -0.00077 0.00101
Cl27 0.00030 -0.00039 0.00144
Cl28 -0.00190 -0.00002 -0.00079
Cl29 0.00052 0.00059 -0.00061
Cl30 0.00011 0.00073 0.00071
Cl31 -0.00051 0.00015 -0.00040
Cl32 -0.00005 0.00142 0.00057

Cu1 moved by -0.01500 0.00000 0.00000
Na1 -0.00017 -0.00144 0.00061
Na2 0.00082 -0.00058 0.00171
Na3 0.00049 0.00130 -0.00076
Na4 -0.00027 -0.00019 0.00114
Na5 -0.00016 0.00003 0.00018
Cu1 0.06166 -0.01011 -0.03274
Cu2 0.00026 -0.00029 -0.00091
Cu3 0.00056 0.00024 0.00016
Cu4 -0.00092 -0.00030 0.00061
Li1 -0.00362 0.00111 -0.00045
Li2 -0.00225 -0.00166 0.00041
Li3 0.00197 0.00155 0.00008
Li4 -0.00180 -0.00130 -0.00029
Li5 -0.00076 0.00065 -0.00047
Li6 -0.00069 -0.00008 -0.00095
Li7 0.00069 0.00190 -0.00097
Li8 -0.00049 -0.00213 -0.00170
Li9 -0.00248 0.00034 0.00039
Li10 0.00289 -0.00072 0.00023
Li11 0.00066 -0.00028 0.00084
Li12 0.00042 -0.00011 -0.00003
Li13 -0.00193 0.00056 -0.00262
Li14 -0.00004 0.00015 0.00079
Li15 0.00027 -0.00020 -0.00010
Li16 0.00013 -0.00052 0.00112
Li17 0.00013 -0.00005 0.00104
Li18 0.00049 -0.00001 0.00033
Li19 0.00008 0.00015 0.00039
Ag1 -0.00220 0.00012 -0.00294
Ag2 -0.00015 -0.00045 0.00080
K1 -0.00057 -0.00022 -0.00168
K2 0.00011 -0.00016 -0.00008
Cl1 -0.00004 0.00033 -0.00040
Cl2 0.00091 0.00045 0.00070
Cl3 0.00019 -0.00016 -0.00093
Cl4 -0.00033 0.00061 0.00064
Cl5 0.00100 0.00001 -0.00041
Cl6 -0.00031 0.00002 0.00087
Cl7 -0.00031 0.00004 -0.00036
Cl8 -0.00136 0.00020 -0.00022
Cl9 0.00050 0.00000 -0.00040
Cl10 0.00018 -0.00008 -0.00013
Cl11 -0.00093 -0.00005 -0.00097
Cl12 -0.00072 0.00026 -0.00103
Cl13 -0.00006 -0.00005 -0.00028
Cl14 0.00043 0.00100 -0.00046
Cl15 0.00031 0.00017 0.00114
Cl16 0.00070 -0.00004 -0.00051
Cl17 0.00055 0.00071 0.00196
Cl18 -0.02905 0.00241 0.03167
Cl19 0.00158 0.00077 0.00066
Cl20 -0.00089 0.00090 -0.00131
Cl21 -0.02576 0.01143 0.01462
Cl22 -0.00025 -0.00326 -0.00144
Cl23 -0.00232 -0.00070 -0.00695
Cl24 -0.00151 -0.00050 -0.00070
Cl25 0.00170 0.00034 -0.00002
Cl26 0.00126 -0.00009 0.00057
Cl27 -0.00142 0.00018 -0.00009
Cl28 0.00092 0.00098 -0.00009
Cl29 0.00069 -0.00093 0.00006
Cl30 0.00112 -0.00116 -0.00013
Cl31 -0.00038 0.00013 -0.00067
Cl32 0.00049 -0.00122 0.00041

Cu1 moved by 0.00396 0.01447 0.00000
Na1 0.00238 0.00047 -0.00081
Na2 -0.00018 -0.00041 -0.00006
Na3 -0.00239 -0.00053 0.00108
Na4 -0.00001 -0.00018 0.00104
Na5 -0.00022 0.00007 -0.00026
Cu1 -0.00747 -0.01271 -0.00272
Cu2 0.00042 0.00015 -0.00045
Cu3 -0.00072 0.00116 -0.00206
Cu4 -0.00061 -0.00045 0.00053
Li1 0.00031 -0.00080 -0.00039
Li2 0.00326 -0.00075 -0.00286
Li3 -0.00221 0.00052 -0.00443
Li4 0.00048 0.00746 0.00000
Li5 -0.00034 0.00029 -0.00094
Li6 -0.00090 0.00040 -0.00088
Li7 -0.00192 0.00125 0.00022
Li8 0.00165 0.00100 0.00046
Li9 -0.00034 0.00018 -0.00040
Li10 -0.00051 -0.00083 -0.00016
Li11 -0.00005 -0.00036 0.00031
Li12 0.00065 0.00065 -0.00064
Li13 -0.00006 0.00012 -0.00016
Li14 -0.00028 0.00008 0.00062
Li15 0.00082 -0.00022 -0.00042
Li16 0.00018 -0.00044 0.00101
Li17 -0.00009 -0.00007 0.00100
Li18 0.00049 0.00025 0.00060
Li19 0.00028 0.00002 0.00041
Ag1 -0.00063 -0.00064 -0.00111
Ag2 0.00000 -0.00019 0.00143
K1 0.00137 -0.00023 0.00256
K2 0.00006 -0.00012 0.00013
Cl1 0.00011 0.00013 -0.00015
Cl2 0.00023 -0.00019 0.00029
Cl3 -0.00002 -0.00003 -0.00073
Cl4 -0.00017 -0.00170 0.00147
Cl5 0.00083 0.00004 -0.00071
Cl6 0.00025 0.00002 0.00006
Cl7 0.00029 0.00051 -0.00066
Cl8 -0.00038 -0.00059 -0.00080
Cl9 0.00022 0.00045 -0.00030
Cl10 0.00023 -0.00005 0.00020
Cl11 -0.00115 -0.00147 -0.00128
Cl12 -0.00084 0.00042 -0.00015
Cl13 0.00035 -0.00208 -0.00109
Cl14 -0.00004 0.00080 -0.00037
Cl15 0.00066 0.00024 0.00087
Cl16 0.00043 -0.00002 -0.00059
Cl17 0.00022 -0.00227 0.00250
Cl18 0.00201 0.00180 -0.00079
Cl19 -0.00143 0.00001 0.00062
Cl20 -0.00091 0.00029 -0.00082
Cl21 0.00070 0.00078 0.00107
Cl22 0.00176 0.00724 0.00081
Cl23 0.00386 0.00071 0.00504
Cl24 -0.00080 -0.00005 -0.00074
Cl25 0.00007 0.00065 0.00022
Cl26 -0.00004 -0.00180 0.00117
Cl27 -0.00079 0.00036 0.00211
Cl28 -0.00152 0.00112 -0.00060
Cl29 0.00073 0.00015 -0.00016
Cl30 0.00068 -0.00059 0.00030
Cl31 -0.00052 0.00002 -0.00039
Cl32 0.00151 -0.00007 0.00089

Cu1 moved by -0.00396 -0.01447 0.00000
Na1 -0.00068 -0.00042 0.00135
Na2 0.00022 -0.00007 0.00100
Na3 0.00224 -0.00017 -0.00244
Na4 -0.00017 -0.00024 0.00128
Na5 0.00006 -0.00006 0.00015
Cu1 0.00595 0.01077 0.00140
Cu2 0.00000 -0.00064 -0.00114
Cu3 0.00076 -0.00037 0.00184
Cu4 -0.00080 -0.00025 0.00059
Li1 -0.00078 0.00112 -0.00038
Li2 -0.00352 0.00207 0.00154
Li3 0.00267 -0.00114 0.00316
Li4 -0.00314 -0.00634 -0.00029
Li5 -0.00039 0.00040 -0.00004
Li6 -0.00021 -0.00099 -0.00092
Li7 0.00113 -0.00184 -0.00218
Li8 -0.00123 -0.00058 -0.00311
Li9 0.00056 -0.00038 -0.00158
Li10 -0.00005 0.00060 -0.00151
Li11 0.00049 -0.00042 0.00113
Li12 0.00022 -0.00050 0.00015
Li13 -0.00070 0.00000 -0.00107
Li14 -0.00003 -0.00015 0.00040
Li15 0.00022 0.00013 -0.00010
Li16 0.00029 -0.00048 0.00157
Li17 -0.00016 0.00000 0.00086
Li18 0.00013 0.00028 0.00006
Li19 0.00057 0.00002 0.00023
Ag1 0.00039 -0.00019 -0.00011
Ag2 -0.00031 -0.00074 0.00077
K1 -0.00158 0.00079 -0.00263
K2 0.00042 -0.00044 0.00012
Cl1 0.00016 0.00031 -0.00050
Cl2 0.00014 -0.00014 0.00039
Cl3 -0.00004 -0.00014 -0.00086
Cl4 -0.00011 0.00185 0.00037
Cl5 0.00109 -0.00009 -0.00015
Cl6 0.00013 -0.00014 0.00034
Cl7 -0.00025 0.00021 0.00024
Cl8 -0.00038 0.00045 0.00075
Cl9 0.00025 0.00012 -0.00023
Cl10 0.00027 0.00000 -0.00037
Cl11 -0.00046 0.00073 -0.00118
Cl12 -0.00089 0.00020 0.00027
Cl13 -0.00017 0.00127 -0.00002
Cl14 0.00005 0.00085 -0.00045
Cl15 -0.00022 0.00176 0.00080
Cl16 0.00043 0.00003 -0.00052
Cl17 0.00118 0.00180 0.00150
Cl18 -0.00133 -0.00083 0.00236
Cl19 -0.00027 0.00046 0.00074
Cl20 -0.00057 0.00085 -0.00163
Cl21 0.00057 -0.00155 0.00106
Cl22 -0.00222 -0.00590 -0.00068
Cl23 -0.00070 -0.00077 -0.00053
Cl24 -0.00117 -0.00117 -0.00082
Cl25 0.00009 -0.00043 0.00029
Cl26 0.00201 0.00095 0.00043
Cl27 -0.00033 -0.00055 -0.00076
Cl28 0.00053 -0.00016 -0.00029
Cl29 0.00048 -0.00048 -0.00040
Cl30 0.00055 0.00015 0.00028
Cl31 -0.00038 0.00026 -0.00068
Cl32 -0.00106 0.00030 0.00010

Cu1 moved by 0.00303 0.00504 0.01380
Na1 0.00056 -0.00166 -0.00041
Na2 0.00029 -0.00052 0.00234
Na3 -0.00116 0.00178 -0.00006
Na4 -0.00002 -0.00037 0.00175
Na5 -0.00010 0.00004 0.00001
Cu1 0.02052 -0.01347 -0.04141
Cu2 0.00031 0.00000 -0.00095
Cu3 -0.00043 0.00035 -0.00100
Cu4 -0.00095 -0.00026 0.00103
Li1 0.00129 -0.00067 -0.00374
Li2 0.00109 -0.00037 -0.00240
Li3 -0.00133 -0.00315 -0.00246
Li4 -0.00052 0.00332 -0.00023
Li5 -0.00016 -0.00001 -0.00085
Li6 -0.00071 -0.00005 -0.00121
Li7 -0.00099 0.00072 -0.00108
Li8 0.00158 0.00335 -0.00119
Li9 0.00028 0.00022 -0.00083
Li10 -0.00264 0.00029 0.00161
Li11 0.00000 -0.00064 0.00132
Li12 0.00054 0.00025 -0.00043
Li13 0.00145 -0.00056 0.00256
Li14 -0.00048 0.00008 0.00099
Li15 0.00056 -0.00009 0.00023
Li16 0.00026 -0.00049 0.00198
Li17 -0.00045 0.00009 0.00147
Li18 0.00037 0.00056 0.00124
Li19 0.00046 0.00014 0.00109
Ag1 -0.00037 -0.00040 -0.00182
Ag2 0.00000 -0.00037 0.00166
K1 0.00167 0.00103 0.00188
K2 0.00023 -0.00037 0.00026
Cl1 0.00011 0.00022 -0.00084
Cl2 -0.00063 -0.00110 -0.00062
Cl3 -0.00007 -0.00010 -0.00142
Cl4 -0.00007 -0.00078 0.00162
Cl5 0.00108 -0.00019 -0.00111
Cl6 0.00044 -0.00012 -0.00141
Cl7 -0.00016 -0.00028 -0.00140
Cl8 0.00001 -0.00151 -0.00087
Cl9 0.00049 -0.00006 -0.00070
Cl10 0.00033 0.00014 -0.00051
Cl11 -0.00091 -0.00091 -0.00123
Cl12 -0.00077 0.00022 -0.00028
Cl13 0.00026 -0.00109 -0.00056
Cl14 0.00041 0.00113 -0.00076
Cl15 0.00029 0.00085 0.00120
Cl16 0.00037 0.00001 -0.00122
Cl17 0.00042 -0.00163 0.00292
Cl18 -0.01666 0.00178 0.02028
Cl19 -0.00146 -0.00014 0.00188
Cl20 -0.00072 0.00113 -0.00178
Cl21 -0.01545 0.00704 0.00980
Cl22 0.00193 0.00410 0.00048
Cl23 0.01039 0.00011 0.01225
Cl24 -0.00122 -0.00022 -0.00029
Cl25 -0.00083 0.00062 0.00030
Cl26 0.00056 -0.00092 0.00144
Cl27 0.00010 0.00087 0.00089
Cl28 -0.00061 0.00062 0.00006
Cl29 0.00048 0.00096 -0.00094
Cl30 0.00064 -0.00040 0.00039
Cl31 -0.00043 0.00018 -0.00084
Cl32 0.00049 0.00070 0.00180

Cu1 moved by -0.00303 -0.00504 -0.01380
Na1 0.00118 0.00169 0.00092
Na2 -0.00026 0.00004 -0.00139
Na3 0.00102 -0.00246 -0.00130
Na4 -0.00015 -0.00005 0.00057
Na5 -0.00006 -0.00002 -0.00011
Cu1 -0.02017 0.01254 0.04030
Cu2 0.00011 -0.00047 -0.00064
Cu3 0.00044 0.00045 0.00072
Cu4 -0.00046 -0.00045 0.00010
Li1 -0.00177 0.00099 0.00296
Li2 -0.00135 0.00172 0.00108
Li3 0.00181 0.00255 0.00122
Li4 -0.00211 -0.00215 -0.00005
Li5 -0.00058 0.00070 -0.00013
Li6 -0.00039 -0.00053 -0.00059
Li7 0.00015 -0.00131 -0.00084
Li8 -0.00113 -0.00295 -0.00141
Li9 -0.00004 -0.00042 -0.00116
Li10 0.00208 -0.00052 -0.00331
Li11 0.00044 -0.00015 0.00012
Li12 0.00034 -0.00011 -0.00005
Li13 -0.00221 0.00069 -0.00380
Li14 0.00016 -0.00015 0.00003
Li15 0.00048 0.00000 -0.00075
Li16 0.00021 -0.00044 0.00061
Li17 0.00019 -0.00016 0.00038
Li18 0.00026 -0.00003 -0.00059
Li19 0.00039 -0.00010 -0.00045
Ag1 0.00016 -0.00043 0.00060
Ag2 -0.00030 -0.00056 0.00052
K1 -0.00185 -0.00041 -0.00191
K2 0.00025 -0.00020 -0.00002
Cl1 0.00015 0.00023 0.00018
Cl2 0.00100 0.00077 0.00130
Cl3 0.00000 -0.00007 -0.00017
Cl4 -0.00023 0.00092 0.00020
Cl5 0.00084 0.00014 0.00025
Cl6 -0.00006 0.00001 0.00182
Cl7 0.00020 0.00099 0.00097
Cl8 -0.00076 0.00139 0.00081
Cl9 -0.00001 0.00062 0.00017
Cl10 0.00017 -0.00019 0.00034
Cl11 -0.00069 0.00015 -0.00121
Cl12 -0.00097 0.00041 0.00041
Cl13 -0.00010 0.00027 -0.00054
Cl14 -0.00040 0.00053 -0.00007
Cl15 0.00017 0.00115 0.00046
Cl16 0.00049 0.00000 0.00010
Cl17 0.00097 0.00109 0.00111
Cl18 0.01623 -0.00081 -0.01783
Cl19 -0.00025 0.00063 -0.00054
Cl20 -0.00076 0.00001 -0.00066
Cl21 0.01728 -0.00780 -0.00747
Cl22 -0.00270 -0.00395 -0.00055
Cl23 -0.00832 -0.00001 -0.00890
Cl24 -0.00076 -0.00098 -0.00129
Cl25 0.00099 -0.00040 0.00021
Cl26 0.00144 0.00006 0.00014
Cl27 -0.00122 -0.00108 0.00045
Cl28 -0.00037 0.00034 -0.00094
Cl29 0.00073 -0.00130 0.00039
Cl30 0.00059 -0.00003 0.00019
Cl31 -0.00046 0.00010 -0.00023
Cl32 -0.00004 -0.00049 -0.00082

Cu2 moved by 0.01500 0.00000 0.00000
Na1 0.00147 -0.00022 0.00054
Na2 0.00004 -0.00038 0.00063
Na3 0.00152 -0.00074 0.00028
Na4 -0.00003 -0.00034 0.00117
Na5 0.00019 0.00003 -0.00023
Cu1 -0.00054 -0.00011 -0.00054
Cu2 -0.01368 -0.00531 0.00154
Cu3 -0.00047 -0.00221 0.00085
Cu4 -0.00083 -0.00049 0.00116
Li1 -0.00034 -0.00111 -0.00070
Li2 -0.00007 0.00299 -0.00085
Li3 0.00192 -0.00059 -0.00135
Li4 0.00194 -0.00023 0.00062
Li5 -0.00263 0.00074 -0.00125
Li6 0.00170 0.00051 -0.00190
Li7 -0.00267 -0.00157 -0.00245
Li8 0.00073 -0.00010 -0.00139
Li9 0.00020 0.00005 -0.00145
Li10 -0.00048 -0.00005 -0.00138
Li11 0.00038 -0.00061 0.00045
Li12 0.00191 -0.00033 0.00111
Li13 -0.00026 -0.00006 -0.00094
Li14 -0.00057 -0.00020 0.00039
Li15 0.00035 0.00028 -0.00040
Li16 0.00026 -0.00058 0.00166
Li17 -0.00141 0.00066 -0.00020
Li18 0.00042 0.00040 0.00027
Li19 0.00086 0.00005 0.00057
Ag1 0.00010 0.00119 -0.00006
Ag2 0.00224 -0.00076 0.00013
K1 0.00026 0.00244 -0.00035
K2 0.00037 -0.00005 0.00170
Cl1 0.00001 0.00030 -0.00039
Cl2 0.00000 -0.00018 0.00059
Cl3 -0.00027 0.00012 -0.00096
Cl4 -0.00126 0.00006 0.00107
Cl5 0.00136 -0.00029 -0.00053
Cl6 0.00009 -0.00011 0.00104
Cl7 -0.00058 -0.00014 -0.00010
Cl8 -0.00036 0.00056 -0.00015
Cl9 0.00053 0.00025 -0.00138
Cl10 0.00078 0.00025 0.00013
Cl11 0.00303 -0.00280 -0.00665
Cl12 -0.00066 0.00015 0.00017
Cl13 -0.00164 -0.00028 -0.00134
Cl14 -0.00025 0.00077 -0.00109
Cl15 0.00380 0.00241 0.00120
Cl16 0.00022 -0.00006 -0.00056
Cl17 0.00070 0.00079 0.00151
Cl18 -0.00017 0.00084 0.00071
Cl19 -0.00196 0.00009 0.00132
Cl20 -0.00126 0.00196 -0.00084
Cl21 0.00159 -0.00103 0.00199
Cl22 -0.00144 -0.00074 -0.00017
Cl23 0.00119 0.00037 0.00258
Cl24 -0.00037 -0.00090 -0.00178
Cl25 0.00058 -0.00027 0.00066
Cl26 0.00137 -0.00099 0.00254
Cl27 -0.00100 -0.00065 0.00061
Cl28 0.00180 0.00580 0.00036
Cl29 0.00042 -0.00003 0.00044
Cl30 0.00106 -0.00018 0.00131
Cl31 0.00001 0.00014 -0.00140
Cl32 -0.00018 0.00047 0.00141

Cu2 moved by -0.01500 0.00000 0.00000
Na1 0.00026 0.00024 -0.00003
Na2 0.00002 -0.00012 0.00033
Na3 -0.00162 0.00007 -0.00162
Na4 -0.00014 -0.00008 0.00114
Na5 -0.00034 -0.00001 0.00013
Cu1 -0.00045 -0.00057 -0.00061
Cu2 0.01421 0.00396 -0.00362
Cu3 0.00052 0.00299 -0.00114
Cu4 -0.00058 -0.00022 -0.00003
Li1 -0.00017 0.00141 -0.00008
Li2 -0.00019 -0.00163 -0.00047
Li3 -0.00141 -0.00001 0.00010
Li4 -0.00459 0.00142 -0.00090
Li5 0.00188 -0.00004 0.00025
Li6 -0.00280 -0.00105 0.00011
Li7 0.00183 0.00096 0.00056
Li8 -0.00027 0.00050 -0.00120
Li9 0.00005 -0.00026 -0.00055
Li10 -0.00008 -0.00019 -0.00032
Li11 0.00007 -0.00018 0.00098
Li12 -0.00103 0.00048 -0.00158
Li13 -0.00050 0.00019 -0.00030
Li14 0.00025 0.00013 0.00063
Li15 0.00069 -0.00037 -0.00013
Li16 0.00020 -0.00034 0.00091
Li17 0.00115 -0.00072 0.00205
Li18 0.00020 0.00013 0.00038
Li19 0.00000 0.00000 0.00008
Ag1 -0.00032 -0.00205 -0.00113
Ag2 -0.00253 -0.00017 0.00204
K1 -0.00051 -0.00190 0.00028
K2 0.00010 -0.00051 -0.00146
Cl1 0.00025 0.00014 -0.00026
Cl2 0.00037 -0.00014 0.00009
Cl3 0.00021 -0.00028 -0.00063
Cl4 0.00095 0.00007 0.00075
Cl5 0.00057 0.00023 -0.00033
Cl6 0.00029 0.00000 -0.00062
Cl7 0.00061 0.00085 -0.00032
Cl8 -0.00039 -0.00069 0.00009
Cl9 -0.00006 0.00031 0.00083
Cl10 -0.00028 -0.00030 -0.00029
Cl11 -0.00499 0.00228 0.00487
Cl12 -0.00108 0.00048 -0.00004
Cl13 0.00179 -0.00054 0.00024
Cl14 0.00028 0.00090 0.00027
Cl15 -0.00312 0.00010 0.00043
Cl16 0.00064 0.00007 -0.00055
Cl17 0.00066 -0.00134 0.00250
Cl18 0.00082 0.00020 0.00090
Cl19 0.00025 0.00041 0.00003
Cl20 -0.00023 -0.00081 -0.00159
Cl21 -0.00028 0.00034 0.00013
Cl22 0.00049 0.00072 0.00016
Cl23 0.00188 -0.00041 0.00181
Cl24 -0.00159 -0.00031 0.00023
Cl25 -0.00042 0.00049 -0.00014
Cl26 0.00068 0.00011 -0.00109
Cl27 -0.00013 0.00043 0.00074
Cl28 -0.00273 -0.00466 -0.00125
Cl29 0.00079 -0.00031 -0.00098
Cl30 0.00017 -0.00025 -0.00073
Cl31 -0.00090 0.00014 0.00034
Cl32 0.00062 -0.00028 -0.00043

Cu2 moved by 0.00396 0.01447 0.00000
Na1 0.00059 0.00061 0.00037
Na2 -0.00015 -0.00002 0.00043
Na3 -0.00040 -0.00107 -0.00077
Na4 -0.00018 -0.00012 0.00112
Na5 0.00009 -0.00004 -0.00023
Cu1 -0.00046 0.00011 -0.00047
Cu2 -0.00871 -0.05664 -0.00443
Cu3 -0.00140 0.00146 0.00129
Cu4 -0.00093 -0.00018 -0.00008
Li1 -0.00292 0.00122 0.00165
Li2 0.00211 0.00077 0.00219
Li3 0.00035 -0.00037 -0.00040
Li4 -0.00147 -0.00024 -0.00042
Li5 -0.00055 -0.00048 -0.00047
Li6 0.00221 -0.00084 -0.00255
Li7 -0.00218 0.00103 -0.00371
Li8 0.00001 0.00035 -0.00155
Li9 0.00030 0.00057 -0.00099
Li10 -0.00028 -0.00005 -0.00080
Li11 0.00019 -0.00040 0.00088
Li12 0.00049 0.00008 -0.00029
Li13 -0.00062 0.00013 -0.00040
Li14 -0.00035 0.00002 0.00009
Li15 0.00075 -0.00012 0.00010
Li16 0.00043 -0.00031 0.00142
Li17 0.00002 -0.00031 0.00100
Li18 0.00034 0.00027 0.00020
Li19 0.00033 0.00001 0.00014
Ag1 0.00199 0.00602 -0.00049
Ag2 -0.00028 -0.00066 0.00147
K1 0.00179 0.00093 -0.00194
K2 0.00104 -0.00021 0.00195
Cl1 0.00013 0.00016 -0.00037
Cl2 0.00020 -0.00032 0.00036
Cl3 0.00002 -0.00015 -0.00057
Cl4 -0.00017 0.00027 0.00101
Cl5 0.00089 -0.00008 -0.00017
Cl6 0.00022 0.00000 0.00019
Cl7 -0.00005 0.00048 -0.00008
Cl8 -0.00029 -0.00013 0.00021
Cl9 0.00037 0.00117 -0.00015
Cl10 0.00032 -0.00001 -0.00036
Cl11 -0.00491 -0.00022 0.00383
Cl12 -0.00093 0.00018 0.00012
Cl13 -0.00075 -0.00004 -0.00086
Cl14 0.00001 -0.00025 0.00005
Cl15 0.01413 0.02221 -0.00164
Cl16 0.00045 0.00010 -0.00089
Cl17 0.00149 -0.00055 0.00225
Cl18 0.00088 0.00009 0.00090
Cl19 -0.00118 -0.00173 0.00057
Cl20 -0.00067 0.00049 -0.00141
Cl21 0.00016 -0.00183 0.00099
Cl22 -0.00116 0.00041 -0.00015
Cl23 0.00164 -0.00018 0.00212
Cl24 -0.00100 -0.00190 -0.00139
Cl25 0.00028 -0.00012 -0.00109
Cl26 0.00054 -0.00216 0.00057
Cl27 -0.00063 -0.00001 0.00050
Cl28 -0.00311 0.03121 -0.00015
Cl29 0.00066 -0.00005 -0.00033
Cl30 0.00032 -0.00033 0.00166
Cl31 -0.00045 0.00023 -0.00050
Cl32 0.00042 0.00155 0.00040

Cu2 moved by -0.00396 -0.01447 0.00000
Na1 0.00113 -0.00059 0.00014
Na2 0.00020 -0.00046 0.00053
Na3 0.00027 0.00041 -0.00060
Na4 0.00000 -0.00030 0.00120
Na5 -0.00025 0.00006 0.00013
Cu1 -0.00054 -0.00078 -0.00068
Cu2 0.00761 0.05744 0.00329
Cu3 0.00142 -0.00064 -0.00156
Cu4 -0.00048 -0.00053 0.00120
Li1 0.00243 -0.00089 -0.00244
Li2 -0.00238 0.00058 -0.00351
Li3 0.00012 -0.00022 -0.00084
Li4 -0.00119 0.00142 0.00013
Li5 -0.00019 0.00117 -0.00050
Li6 -0.00330 0.00025 0.00075
Li7 0.00133 -0.00162 0.00177
Li8 0.00044 0.00005 -0.00105
Li9 -0.00005 -0.00077 -0.00101
Li10 -0.00028 -0.00019 -0.00090
Li11 0.00025 -0.00038 0.00057
Li12 0.00039 0.00007 -0.00018
Li13 -0.00014 0.00000 -0.00084
Li14 0.00003 -0.00010 0.00093
Li15 0.00029 0.00003 -0.00063
Li16 0.00004 -0.00062 0.00116
Li17 -0.00027 0.00024 0.00085
Li18 0.00029 0.00026 0.00046
Li19 0.00052 0.00004 0.00049
Ag1 -0.00221 -0.00684 -0.00070
Ag2 -0.00003 -0.00027 0.00071
K1 -0.00206 -0.00041 0.00189
K2 -0.00056 -0.00035 -0.00171
Cl1 0.00013 0.00028 -0.00029
Cl2 0.00018 -0.00001 0.00033
Cl3 -0.00008 -0.00002 -0.00102
Cl4 -0.00013 -0.00013 0.00081
Cl5 0.00104 0.00002 -0.00069
Cl6 0.00016 -0.00011 0.00021
Cl7 0.00009 0.00024 -0.00034
Cl8 -0.00046 0.00000 -0.00027
Cl9 0.00012 -0.00060 -0.00036
Cl10 0.00017 -0.00005 0.00019
Cl11 0.00329 -0.00068 -0.00637
Cl12 -0.00081 0.00045 0.00001
Cl13 0.00091 -0.00077 -0.00024
Cl14 0.00002 0.00191 -0.00087
Cl15 -0.01220 -0.01775 0.00301
Cl16 0.00042 -0.00009 -0.00023
Cl17 -0.00011 -0.00002 0.00177
Cl18 -0.00022 0.00094 0.00071
Cl19 -0.00053 0.00222 0.00078
Cl20 -0.00082 0.00065 -0.00104
Cl21 0.00113 0.00113 0.00113
Cl22 0.00025 -0.00042 0.00015
Cl23 0.00143 0.00012 0.00227
Cl24 -0.00097 0.00067 -0.00016
Cl25 -0.00012 0.00034 0.00161
Cl26 0.00144 0.00131 0.00110
Cl27 -0.00049 -0.00020 0.00085
Cl28 0.00227 -0.03383 -0.00088
Cl29 0.00055 -0.00029 -0.00023
Cl30 0.00090 -0.00009 -0.00107
Cl31 -0.00044 0.00005 -0.00057
Cl32 0.00006 -0.00135 0.00056

Cu2 moved by 0.00303 0.00504 0.01380
Na1 0.00071 0.00043 -0.00018
Na2 0.00005 -0.00013 0.00054
Na3 0.00056 -0.00088 -0.00194
Na4 -0.00049 -0.00009 0.00178
Na5 -0.00003 -0.00009 0.00055
Cu1 -0.00038 0.00014 -0.00082
Cu2 -0.00120 -0.02508 -0.03000
Cu3 -0.00121 0.00360 -0.00060
Cu4 -0.00093 -0.00110 0.00098
Li1 -0.00105 0.00135 -0.00019
Li2 0.00170 0.00429 0.00006
Li3 0.00015 0.00002 -0.00024
Li4 0.00048 -0.00051 -0.00346
Li5 -0.00288 0.00075 0.00193
Li6 0.00031 -0.00123 -0.00239
Li7 -0.00178 -0.00334 -0.00248
Li8 0.00032 -0.00010 -0.00164
Li9 0.00020 0.00011 -0.00095
Li10 -0.00029 -0.00005 -0.00051
Li11 0.00027 -0.00023 0.00171
Li12 0.00273 -0.00061 0.00315
Li13 -0.00072 0.00024 0.00008
Li14 -0.00041 -0.00041 0.00131
Li15 0.00064 0.00035 0.00084
Li16 0.00053 -0.00041 0.00197
Li17 -0.00005 -0.00022 0.00303
Li18 0.00036 0.00007 0.00108
Li19 0.00085 0.00000 0.00149
Ag1 0.00067 0.00186 -0.00103
Ag2 -0.00225 -0.00019 0.00257
K1 -0.00029 -0.00084 -0.00112
K2 0.00159 0.00096 0.00124
Cl1 -0.00006 0.00028 -0.00111
Cl2 0.00022 -0.00015 -0.00016
Cl3 -0.00009 0.00032 -0.00162
Cl4 -0.00110 0.00071 0.00105
Cl5 0.00121 0.00049 -0.00118
Cl6 0.00016 -0.00002 -0.00096
Cl7 0.00006 0.00085 -0.00050
Cl8 -0.00058 0.00114 -0.00078
Cl9 -0.00045 0.00131 -0.00163
Cl10 0.00003 -0.00066 -0.00117
Cl11 -0.00903 0.00355 0.01246
Cl12 -0.00089 0.00028 -0.00081
Cl13 0.00021 -0.00036 0.00042
Cl14 0.00005 0.00034 -0.00029
Cl15 0.00482 0.00557 0.00159
Cl16 0.00048 -0.00024 -0.00141
Cl17 0.00087 -0.00003 0.00405
Cl18 0.00034 0.00028 0.00148
Cl19 -0.00113 -0.00034 0.00115
Cl20 -0.00028 -0.00067 -0.00193
Cl21 0.00070 -0.00102 0.00151
Cl22 -0.00125 -0.00041 0.00115
Cl23 0.00164 -0.00034 0.00221
Cl24 -0.00096 -0.00117 -0.00073
Cl25 0.00050 -0.00130 -0.00081
Cl26 0.00577 -0.00264 0.01277
Cl27 -0.00139 -0.00109 -0.00032
Cl28 -0.00058 0.01562 0.00073
Cl29 0.00076 -0.00028 -0.00098
Cl30 0.00130 0.00077 0.00033
Cl31 -0.00018 0.00010 -0.00251
Cl32 0.00070 0.00043 0.00119

Cu2 moved by -0.00303 -0.00504 -0.01380
Na1 0.00101 -0.00041 0.00069
Na2 0.00001 -0.00036 0.00042
Na3 -0.00067 0.00021 0.00057
Na4 0.00032 -0.00033 0.00054
Na5 -0.00013 0.00010 -0.00064
Cu1 -0.00062 -0.00081 -0.00032
Cu2 0.00281 0.02426 0.02873
Cu3 0.00124 -0.00279 0.00031
Cu4 -0.00049 0.00037 0.00015
Li1 0.00055 -0.00104 -0.00058
Li2 -0.00197 -0.00294 -0.00136
Li3 0.00034 -0.00062 -0.00100
Li4 -0.00310 0.00168 0.00319
Li5 0.00215 -0.00006 -0.00293
Li6 -0.00142 0.00065 0.00061
Li7 0.00093 0.00274 0.00058
Li8 0.00013 0.00050 -0.00095
Li9 0.00005 -0.00032 -0.00104
Li10 -0.00027 -0.00019 -0.00119
Li11 0.00017 -0.00056 -0.00027
Li12 -0.00185 0.00076 -0.00362
Li13 -0.00004 -0.00011 -0.00132
Li14 0.00009 0.00034 -0.00028
Li15 0.00039 -0.00043 -0.00136
Li16 -0.00006 -0.00052 0.00060
Li17 -0.00023 0.00016 -0.00116
Li18 0.00027 0.00046 -0.00043
Li19 0.00003 0.00005 -0.00083
Ag1 -0.00089 -0.00270 -0.00017
Ag2 0.00195 -0.00074 -0.00039
K1 0.00007 0.00141 0.00102
K2 -0.00108 -0.00148 -0.00099
Cl1 0.00032 0.00017 0.00045
Cl2 0.00015 -0.00018 0.00084
Cl3 0.00002 -0.00048 0.00002
Cl4 0.00080 -0.00057 0.00077
Cl5 0.00072 -0.00054 0.00032
Cl6 0.00022 -0.00009 0.00137
Cl7 -0.00003 -0.00014 0.00009
Cl8 -0.00017 -0.00127 0.00072
Cl9 0.00092 -0.00073 0.00104
Cl10 0.00048 0.00060 0.00100
Cl11 0.00657 -0.00405 -0.01401
Cl12 -0.00085 0.00035 0.00093
Cl13 -0.00005 -0.00046 -0.00151
Cl14 -0.00002 0.00132 -0.00052
Cl15 -0.00414 -0.00336 -0.00006
Cl16 0.00037 0.00025 0.00029
Cl17 0.00051 -0.00054 -0.00003
Cl18 0.00031 0.00076 0.00014
Cl19 -0.00057 0.00083 0.00019
Cl20 -0.00121 0.00181 -0.00051
Cl21 0.00060 0.00032 0.00060
Cl22 0.00032 0.00040 -0.00116
Cl23 0.00143 0.00029 0.00218
Cl24 -0.00101 -0.00005 -0.00082
Cl25 -0.00034 0.00153 0.00133
Cl26 -0.00441 0.00214 -0.01254
Cl27 0.00027 0.00088 0.00167
Cl28 -0.00030 -0.01520 -0.00134
Cl29 0.00045 -0.00005 0.00043
Cl30 -0.00007 -0.00120 0.00025
Cl31 -0.00071 0.00018 0.00144
Cl32 -0.00027 -0.00021 -0.00018

Cu3 moved by 0.01500 0.00000 0.00000
Na1 0.00560 -0.00185 0.00192
Na2 -0.00196 -0.00198 0.00090
Na3 0.00017 -0.00030 -0.00066
Na4 0.00181 -0.00091 0.00036
Na5 -0.00004 -0.00022 -0.00015
Cu1 -0.00105 -0.00096 -0.00070
Cu2 -0.00030 -0.00158 -0.00153
Cu3 -0.02273 -0.02345 -0.01180
Cu4 -0.00039 -0.00047 0.00080
Li1 0.00004 0.00001 -0.00055
Li2 -0.00018 0.00075 -0.00094
Li3 0.00013 -0.00020 -0.00097
Li4 -0.00131 0.00218 -0.00009
Li5 -0.00019 0.00018 -0.00078
Li6 0.00094 -0.00051 -0.00139
Li7 -0.00245 0.00015 -0.00150
Li8 0.00135 -0.00028 -0.00036
Li9 0.00028 -0.00005 -0.00115
Li10 -0.00059 -0.00022 -0.00109
Li11 -0.00134 -0.00010 -0.00065
Li12 0.00032 0.00030 -0.00021
Li13 -0.00025 0.00027 -0.00086
Li14 -0.00017 -0.00004 0.00063
Li15 0.00089 -0.00014 -0.00018
Li16 0.00101 -0.00056 0.00355
Li17 -0.00025 -0.00006 0.00143
Li18 0.00027 0.00047 0.00066
Li19 0.00053 0.00013 0.00052
Ag1 0.00214 0.00068 -0.00233
Ag2 0.00072 0.00286 0.00111
K1 -0.00014 0.00112 -0.00025
K2 0.00302 -0.00124 0.00126
Cl1 0.00079 0.00043 -0.00080
Cl2 0.00007 -0.00020 0.00037
Cl3 -0.00047 0.00059 -0.00079
Cl4 -0.00051 -0.00030 0.00065
Cl5 0.00061 -0.00040 -0.00112
Cl6 0.00065 -0.00060 0.00048
Cl7 0.00047 0.00026 -0.00048
Cl8 -0.00001 -0.00014 -0.00082
Cl9 -0.00001 0.00052 -0.00048
Cl10 0.00108 0.00022 -0.00018
Cl11 -0.00035 0.00829 -0.00344
Cl12 -0.00097 0.00033 0.00003
Cl13 -0.00107 -0.00093 -0.00111
Cl14 -0.00164 0.00117 -0.00107
Cl15 0.00018 0.00131 0.00139
Cl16 -0.00045 -0.00043 -0.00023
Cl17 0.00394 -0.00221 0.00738
Cl18 0.00066 0.00116 0.00085
Cl19 -0.00157 0.00031 0.00078
Cl20 -0.00291 -0.00068 0.00041
Cl21 0.00129 -0.00040 0.00176
Cl22 -0.00012 -0.00014 0.00025
Cl23 0.00156 0.00022 0.00226
Cl24 0.01228 0.01787 0.00480
Cl25 -0.00005 0.00009 0.00049
Cl26 0.00161 -0.00076 0.00121
Cl27 -0.00034 -0.00016 0.00071
Cl28 -0.00071 0.00023 -0.00020
Cl29 0.00045 -0.00010 0.00071
Cl30 0.00053 -0.00019 0.00087
Cl31 -0.00068 0.00020 -0.00064
Cl32 -0.00023 0.00044 0.00090

Cu3 moved by -0.01500 0.00000 0.00000
Na1 -0.00398 0.00191 -0.00145
Na2 0.00203 0.00149 0.00005
Na3 -0.00030 -0.00038 -0.00071
Na4 -0.00199 0.00049 0.00195
Na5 -0.00012 0.00023 0.00005
Cu1 0.00005 0.00028 -0.00044
Cu2 0.00069 0.00108 -0.00006
Cu3 0.02215 0.02269 0.01128
Cu4 -0.00102 -0.00023 0.00033
Li1 -0.00053 0.00031 -0.00022
Li2 -0.00009 0.00060 -0.00037
Li3 0.00035 -0.00039 -0.00027
Li4 -0.00132 -0.00100 -0.00019
Li5 -0.00055 0.00052 -0.00020
Li6 -0.00201 -0.00008 -0.00042
Li7 0.00159 -0.00074 -0.00043
Li8 -0.00089 0.00067 -0.00222
Li9 -0.00003 -0.00016 -0.00085
Li10 0.00003 -0.00002 -0.00061
Li11 0.00179 -0.00069 0.00209
Li12 0.00055 -0.00015 -0.00027
Li13 -0.00051 -0.00014 -0.00038
Li14 -0.00016 -0.00003 0.00038
Li15 0.00015 0.00005 -0.00035
Li16 -0.00054 -0.00036 -0.00100
Li17 -0.00001 0.00000 0.00042
Li18 0.00036 0.00006 -0.00001
Li19 0.00032 -0.00008 0.00012
Ag1 -0.00237 -0.00148 0.00115
Ag2 -0.00101 -0.00380 0.00105
K1 -0.00008 -0.00057 0.00017
K2 -0.00248 0.00066 -0.00099
Cl1 -0.00053 0.00001 0.00015
Cl2 0.00030 -0.00012 0.00031
Cl3 0.00041 -0.00076 -0.00080
Cl4 0.00021 0.00043 0.00117
Cl5 0.00133 0.00035 0.00027
Cl6 -0.00028 0.00049 -0.00008
Cl7 -0.00043 0.00046 0.00006
Cl8 -0.00074 0.00001 0.00076
Cl9 0.00049 0.00005 -0.00005
Cl10 -0.00058 -0.00028 0.00003
Cl11 -0.00106 -0.00884 0.00093
Cl12 -0.00077 0.00029 0.00010
Cl13 0.00118 0.00011 0.00002
Cl14 0.00168 0.00049 0.00025
Cl15 0.00025 0.00068 0.00028
Cl16 0.00131 0.00044 -0.00088
Cl17 -0.00251 0.00166 -0.00362
Cl18 -0.00002 -0.00011 0.00077
Cl19 -0.00015 0.00018 0.00057
Cl20 0.00128 0.00190 -0.00261
Cl21 0.00003 -0.00030 0.00035
Cl22 -0.00079 0.00013 -0.00025
Cl23 0.00151 -0.00027 0.00213
Cl24 -0.01366 -0.01783 -0.00598
Cl25 0.00021 0.00012 0.00003
Cl26 0.00040 -0.00011 0.00037
Cl27 -0.00078 -0.00005 0.00064
Cl28 -0.00026 0.00071 -0.00069
Cl29 0.00075 -0.00024 -0.00128
Cl30 0.00070 -0.00024 -0.00027
Cl31 -0.00020 0.00008 -0.00043
Cl32 0.00067 -0.00022 0.00009

Cu3 moved by 0.00396 0.01447 0.00000
Na1 0.00044 -0.00082 0.00027
Na2 -0.00179 0.00098 0.00184
Na3 -0.00008 0.00020 -0.00054
Na4 0.00010 -0.00040 0.00127
Na5 -0.00021 0.00003 0.00004
Cu1 -0.00048 0.00023 -0.00096
Cu2 -0.00243 0.00115 0.00228
Cu3 -0.02950 -0.07610 -0.01232
Cu4 -0.00057 0.00017 0.00056
Li1 -0.00056 0.00040 -0.00047
Li2 0.00003 0.00111 -0.00050
Li3 0.00023 -0.00022 -0.00053
Li4 -0.00012 0.00025 0.00188
Li5 -0.00049 0.00037 -0.00028
Li6 -0.00059 -0.00040 -0.00058
Li7 -0.00027 -0.00083 -0.00095
Li8 0.00011 0.00025 -0.00151
Li9 0.00023 -0.00013 -0.00117
Li10 -0.00044 -0.00005 -0.00124
Li11 0.00006 -0.00078 0.00067
Li12 0.00067 -0.00004 0.00011
Li13 -0.00033 0.00006 -0.00085
Li14 -0.00011 -0.00005 0.00056
Li15 0.00061 -0.00006 -0.00030
Li16 0.00129 -0.00067 0.00410
Li17 -0.00098 0.00041 -0.00100
Li18 0.00029 0.00067 0.00024
Li19 0.00042 0.00012 0.00004
Ag1 0.00226 -0.00014 -0.00283
Ag2 0.00288 -0.00018 -0.00079
K1 0.00059 0.00311 -0.00037
K2 0.00037 -0.00170 0.00002
Cl1 0.00031 0.00011 -0.00113
Cl2 0.00020 -0.00026 0.00045
Cl3 -0.00005 -0.00028 -0.00083
Cl4 -0.00005 0.00026 0.00077
Cl5 0.00066 -0.00107 -0.00053
Cl6 0.00019 -0.00011 0.00089
Cl7 -0.00022 -0.00067 -0.00003
Cl8 -0.00042 -0.00005 0.00006
Cl9 0.00092 -0.00024 0.00000
Cl10 0.00057 0.00125 -0.00020
Cl11 -0.00256 0.03818 -0.00728
Cl12 -0.00090 0.00028 0.00023
Cl13 -0.00054 -0.00001 -0.00087
Cl14 -0.00128 0.00089 -0.00069
Cl15 0.00048 0.00224 0.00068
Cl16 0.00029 0.00008 -0.00040
Cl17 0.00119 -0.00379 0.00569
Cl18 0.00087 0.00026 0.00095
Cl19 -0.00064 0.00031 0.00061
Cl20 -0.00090 -0.00028 -0.00222
Cl21 0.00041 -0.00053 0.00187
Cl22 -0.00085 -0.00078 -0.00034
Cl23 0.00162 -0.00015 0.00246
Cl24 0.02768 0.03883 0.01338
Cl25 0.00006 -0.00001 0.00024
Cl26 0.00109 -0.00043 0.00004
Cl27 -0.00058 -0.00016 0.00065
Cl28 -0.00027 -0.00080 -0.00079
Cl29 0.00065 -0.00009 -0.00027
Cl30 0.00063 -0.00009 0.00021
Cl31 -0.00053 0.00022 -0.00080
Cl32 0.00032 -0.00006 0.00039

Cu3 moved by -0.00396 -0.01447 0.00000
Na1 0.00123 0.00085 0.00025
Na2 0.00184 -0.00144 -0.00086
Na3 -0.00006 -0.00086 -0.00082
Na4 -0.00028 -0.00002 0.00104
Na5 0.00005 -0.00002 -0.00015
Cu1 -0.00051 -0.00089 -0.00019
Cu2 0.00284 -0.00162 -0.00386
Cu3 0.02687 0.07745 0.01001
Cu4 -0.00085 -0.00087 0.00056
Li1 0.00006 -0.00007 -0.00031
Li2 -0.00029 0.00025 -0.00081
Li3 0.00025 -0.00038 -0.00072
Li4 -0.00251 0.00088 -0.00216
Li5 -0.00024 0.00032 -0.00070
Li6 -0.00052 -0.00019 -0.00121
Li7 -0.00055 0.00023 -0.00098
Li8 0.00032 0.00016 -0.00111
Li9 0.00002 -0.00008 -0.00083
Li10 -0.00012 -0.00019 -0.00046
Li11 0.00039 -0.00001 0.00077
Li12 0.00021 0.00018 -0.00059
Li13 -0.00043 0.00007 -0.00040
Li14 -0.00021 -0.00003 0.00045
Li15 0.00042 -0.00002 -0.00024
Li16 -0.00082 -0.00025 -0.00153
Li17 0.00072 -0.00047 0.00284
Li18 0.00033 -0.00014 0.00041
Li19 0.00043 -0.00008 0.00059
Ag1 -0.00249 -0.00069 0.00166
Ag2 -0.00318 -0.00076 0.00297
K1 -0.00080 -0.00253 0.00028
K2 0.00009 0.00113 0.00022
Cl1 -0.00005 0.00033 0.00048
Cl2 0.00018 -0.00007 0.00024
Cl3 -0.00001 0.00011 -0.00076
Cl4 -0.00024 -0.00011 0.00105
Cl5 0.00127 0.00102 -0.00032
Cl6 0.00019 0.00000 -0.00048
Cl7 0.00025 0.00138 -0.00038
Cl8 -0.00034 -0.00008 -0.00010
Cl9 -0.00044 0.00080 -0.00053
Cl10 -0.00006 -0.00131 0.00006
Cl11 0.00109 -0.04289 0.00536
Cl12 -0.00084 0.00035 -0.00010
Cl13 0.00069 -0.00080 -0.00024
Cl14 0.00131 0.00078 -0.00013
Cl15 0.00003 -0.00025 0.00094
Cl16 0.00057 -0.00006 -0.00071
Cl17 0.00026 0.00328 -0.00138
Cl18 -0.00023 0.00078 0.00066
Cl19 -0.00107 0.00018 0.00074
Cl20 -0.00065 0.00151 -0.00022
Cl21 0.00088 -0.00017 0.00024
Cl22 -0.00006 0.00077 0.00034
Cl23 0.00145 0.00009 0.00193
Cl24 -0.02711 -0.03681 -0.01368
Cl25 0.00010 0.00023 0.00028
Cl26 0.00090 -0.00042 0.00153
Cl27 -0.00054 -0.00005 0.00070
Cl28 -0.00070 0.00173 -0.00010
Cl29 0.00056 -0.00025 -0.00029
Cl30 0.00059 -0.00033 0.00037
Cl31 -0.00036 0.00006 -0.00026
Cl32 0.00014 0.00027 0.00059

Cu3 moved by 0.00303 0.00504 0.01380
Na1 0.00282 -0.00097 -0.00301
Na2 -0.00097 0.00224 0.00090
Na3 -0.00011 -0.00017 -0.00115
Na4 -0.00128 0.00020 0.00228
Na5 -0.00011 0.00020 0.00082
Cu1 -0.00083 -0.00200 -0.00086
Cu2 0.00015 0.00121 -0.00087
Cu3 -0.02290 -0.03750 -0.02962
Cu4 -0.00065 -0.00003 0.00049
Li1 -0.00006 -0.00003 -0.00050
Li2 -0.00013 0.00085 -0.00055
Li3 0.00025 -0.00013 -0.00019
Li4 0.00028 0.00387 0.00012
Li5 -0.00068 0.00056 0.00022
Li6 -0.00093 -0.00011 -0.00063
Li7 -0.00288 0.00000 0.00171
Li8 0.00232 -0.00083 0.00196
Li9 0.00011 -0.00023 -0.00041
Li10 -0.00042 -0.00048 -0.00008
Li11 0.00037 -0.00065 0.00281
Li12 0.00055 0.00044 0.00094
Li13 -0.00038 -0.00014 0.00013
Li14 -0.00043 0.00006 0.00127
Li15 0.00086 -0.00015 0.00083
Li16 0.00126 0.00023 0.00306
Li17 -0.00021 -0.00077 0.00060
Li18 0.00043 0.00035 0.00098
Li19 0.00040 -0.00005 0.00049
Ag1 0.00097 -0.00111 -0.00310
Ag2 -0.00097 -0.00277 0.00034
K1 0.00005 0.00133 -0.00067
K2 0.00095 -0.00121 -0.00109
Cl1 -0.00005 -0.00049 -0.00173
Cl2 0.00008 -0.00007 -0.00036
Cl3 0.00020 -0.00064 -0.00121
Cl4 -0.00104 -0.00096 -0.00024
Cl5 0.00075 -0.00046 -0.00089
Cl6 0.00021 0.00063 -0.00069
Cl7 0.00004 -0.00031 -0.00002
Cl8 -0.00010 -0.00004 -0.00202
Cl9 0.00028 0.00027 0.00015
Cl10 -0.00004 0.00058 -0.00012
Cl11 -0.00227 0.01468 -0.00350
Cl12 -0.00086 0.00063 -0.00059
Cl13 -0.00031 -0.00070 0.00122
Cl14 -0.00043 0.00055 0.00001
Cl15 0.00110 0.00092 0.00104
Cl16 0.00074 0.00044 -0.00107
Cl17 0.00799 -0.00320 0.02208
Cl18 0.00020 0.00101 0.00241
Cl19 -0.00169 0.00073 0.00063
Cl20 -0.00288 0.00117 0.00126
Cl21 0.00169 0.00037 0.00096
Cl22 -0.00046 -0.00034 0.00029
Cl23 0.00147 0.00070 0.00164
Cl24 0.01600 0.02444 0.00699
Cl25 0.00011 0.00013 -0.00023
Cl26 0.00147 -0.00168 -0.00012
Cl27 -0.00059 -0.00016 -0.00019
Cl28 -0.00063 0.00044 0.00005
Cl29 0.00070 -0.00021 -0.00144
Cl30 0.00076 -0.00026 -0.00048
Cl31 -0.00057 -0.00015 -0.00141
Cl32 0.00026 -0.00026 0.00032

Cu3 moved by -0.00303 -0.00504 -0.01380
Na1 -0.00108 0.00099 0.00351
Na2 0.00103 -0.00271 0.00005
Na3 -0.00002 -0.00050 -0.00022
Na4 0.00110 -0.00062 0.00004
Na5 -0.00005 -0.00018 -0.00091
Cu1 -0.00017 0.00131 -0.00028
Cu2 0.00027 -0.00168 -0.00072
Cu3 0.02292 0.03643 0.03097
Cu4 -0.00077 -0.00067 0.00064
Li1 -0.00043 0.00036 -0.00027
Li2 -0.00013 0.00051 -0.00075
Li3 0.00023 -0.00047 -0.00105
Li4 -0.00292 -0.00268 -0.00041
Li5 -0.00005 0.00013 -0.00120
Li6 -0.00016 -0.00048 -0.00116
Li7 0.00202 -0.00059 -0.00364
Li8 -0.00186 0.00122 -0.00454
Li9 0.00014 0.00002 -0.00158
Li10 -0.00015 0.00024 -0.00161
Li11 0.00006 -0.00014 -0.00134
Li12 0.00033 -0.00029 -0.00141
Li13 -0.00038 0.00027 -0.00136
Li14 0.00010 -0.00013 -0.00026
Li15 0.00019 0.00006 -0.00134
Li16 -0.00079 -0.00112 -0.00051
Li17 -0.00005 0.00068 0.00126
Li18 0.00020 0.00018 -0.00033
Li19 0.00046 0.00009 0.00015
Ag1 -0.00122 0.00028 0.00192
Ag2 0.00066 0.00183 0.00183
K1 -0.00028 -0.00078 0.00058
K2 -0.00045 0.00064 0.00132
Cl1 0.00031 0.00092 0.00107
Cl2 0.00030 -0.00026 0.00104
Cl3 -0.00026 0.00047 -0.00038
Cl4 0.00074 0.00110 0.00205
Cl5 0.00118 0.00041 0.00004
Cl6 0.00017 -0.00073 0.00109
Cl7 0.00000 0.00102 -0.00039
Cl8 -0.00065 -0.00008 0.00195
Cl9 0.00020 0.00029 -0.00067
Cl10 0.00053 -0.00065 -0.00004
Cl11 0.00077 -0.01544 0.00142
Cl12 -0.00087 0.00000 0.00071
Cl13 0.00046 -0.00012 -0.00232
Cl14 0.00048 0.00111 -0.00082
Cl15 -0.00061 0.00108 0.00064
Cl16 0.00012 -0.00043 -0.00004
Cl17 -0.00763 0.00309 -0.02035
Cl18 0.00044 0.00003 -0.00079
Cl19 -0.00004 -0.00024 0.00072
Cl20 0.00115 -0.00007 -0.00351
Cl21 -0.00038 -0.00107 0.00115
Cl22 -0.00045 0.00033 -0.00029
Cl23 0.00160 -0.00074 0.00274
Cl24 -0.01685 -0.02421 -0.00844
Cl25 0.00005 0.00009 0.00075
Cl26 0.00053 0.00082 0.00170
Cl27 -0.00053 -0.00005 0.00153
Cl28 -0.00034 0.00051 -0.00093
Cl29 0.00050 -0.00013 0.00088
Cl30 0.00046 -0.00016 0.00106
Cl31 -0.00032 0.00042 0.00034
Cl32 0.00019 0.00047 0.00066

Cu4 moved by 0.01500 0.00000 0.00000
Na1 0.00051 -0.00034 0.00030
Na2 0.00267 -0.00098 -0.00010
Na3 0.00071 0.00010 -0.00138
Na4 -0.00103 -0.00186 0.00098
Na5 0.00127 -0.00043 0.00136
Cu1 -0.00029 -0.00029 -0.00091
Cu2 0.00008 -0.00043 -0.00093
Cu3 0.00033 0.00046 -0.00016
Cu4 -0.02903 -0.02374 -0.00740
Li1 -0.00059 0.00023 -0.00047
Li2 0.00002 0.00067 -0.00052
Li3 0.00040 -0.00032 -0.00054
Li4 -0.00122 0.00058 -0.00014
Li5 -0.00070 0.00019 -0.00052
Li6 -0.00044 -0.00029 -0.00079
Li7 -0.00084 -0.00020 -0.00113
Li8 0.00061 0.00007 -0.00133
Li9 0.00005 0.00019 -0.00087
Li10 -0.00048 -0.00041 -0.00110
Li11 0.00035 -0.00058 0.00074
Li12 0.00059 0.00037 -0.00046
Li13 -0.00015 0.00003 -0.00072
Li14 -0.00392 0.00076 -0.00102
Li15 0.00051 0.00013 -0.00015
Li16 0.00134 0.00236 0.00089
Li17 -0.00211 -0.00271 0.00141
Li18 0.00393 -0.00072 -0.00143
Li19 0.00178 0.00260 0.00139
Ag1 -0.00002 -0.00008 -0.00022
Ag2 0.00015 -0.00056 0.00124
K1 0.00316 -0.00068 0.00258
K2 0.00050 0.00038 0.00001
Cl1 -0.00161 -0.00050 0.00007
Cl2 -0.00062 -0.00059 -0.00004
Cl3 0.00840 -0.00360 0.00971
Cl4 -0.00039 0.00005 0.00089
Cl5 0.00810 -0.00161 -0.00382
Cl6 -0.00041 0.00122 0.00057
Cl7 -0.00206 0.00008 -0.00025
Cl8 -0.00051 0.00001 0.00141
Cl9 0.00601 0.01686 -0.00446
Cl10 0.00048 -0.00041 -0.00027
Cl11 -0.00067 0.00011 -0.00136
Cl12 0.00039 0.00023 0.00004
Cl13 -0.00002 -0.00060 -0.00047
Cl14 0.00294 0.01347 0.00390
Cl15 0.00036 0.00086 0.00078
Cl16 0.00033 -0.00022 -0.00067
Cl17 0.00054 -0.00013 0.00206
Cl18 -0.00004 0.00074 0.00139
Cl19 -0.00078 0.00018 0.00055
Cl20 -0.00107 0.00132 -0.00089
Cl21 0.00073 -0.00039 0.00101
Cl22 -0.00077 -0.00012 -0.00013
Cl23 0.00143 0.00008 0.00242
Cl24 -0.00157 -0.00141 -0.00130
Cl25 0.00023 0.00003 0.00016
Cl26 0.00102 -0.00040 0.00082
Cl27 -0.00058 -0.00012 0.00072
Cl28 -0.00020 0.00063 -0.00115
Cl29 0.00035 0.00048 -0.00052
Cl30 0.00110 -0.00032 -0.00047
Cl31 0.00040 -0.00055 0.00007
Cl32 0.00032 0.00013 0.00052

Cu4 moved by -0.01500 0.00000 0.00000
Na1 0.00120 0.00034 0.00022
Na2 -0.00257 0.00047 0.00107
Na3 -0.00084 -0.00074 0.00002
Na4 0.00085 0.00144 0.00133
Na5 -0.00143 0.00044 -0.00147
Cu1 -0.00071 -0.00038 -0.00026
Cu2 0.00034 -0.00003 -0.00065
Cu3 -0.00030 0.00034 -0.00011
Cu4 0.02795 0.02261 0.00761
Li1 0.00010 0.00009 -0.00032
Li2 -0.00029 0.00069 -0.00080
Li3 0.00008 -0.00028 -0.00070
Li4 -0.00142 0.00059 -0.00014
Li5 -0.00003 0.00050 -0.00046
Li6 -0.00065 -0.00030 -0.00100
Li7 -0.00001 -0.00040 -0.00078
Li8 -0.00016 0.00033 -0.00126
Li9 0.00020 -0.00039 -0.00113
Li10 -0.00007 0.00018 -0.00060
Li11 0.00009 -0.00021 0.00069
Li12 0.00028 -0.00023 -0.00002
Li13 -0.00061 0.00011 -0.00053
Li14 0.00361 -0.00083 0.00204
Li15 0.00053 -0.00021 -0.00038
Li16 -0.00087 -0.00330 0.00168
Li17 0.00187 0.00265 0.00043
Li18 -0.00332 0.00125 0.00208
Li19 -0.00094 -0.00255 -0.00076
Ag1 -0.00020 -0.00076 -0.00096
Ag2 -0.00046 -0.00036 0.00093
K1 -0.00349 0.00128 -0.00272
K2 -0.00001 -0.00095 0.00023
Cl1 0.00188 0.00095 -0.00072
Cl2 0.00100 0.00027 0.00073
Cl3 -0.00813 0.00323 -0.01071
Cl4 0.00010 0.00009 0.00092
Cl5 -0.00700 0.00182 0.00356
Cl6 0.00079 -0.00134 -0.00016
Cl7 0.00210 0.00063 -0.00016
Cl8 -0.00024 -0.00014 -0.00148
Cl9 -0.00562 -0.01598 0.00375
Cl10 0.00002 0.00036 0.00011
Cl11 -0.00093 -0.00088 -0.00108
Cl12 -0.00213 0.00039 0.00009
Cl13 0.00018 -0.00022 -0.00063
Cl14 -0.00261 -0.01176 -0.00482
Cl15 0.00010 0.00115 0.00088
Cl16 0.00054 0.00023 -0.00044
Cl17 0.00084 -0.00043 0.00196
Cl18 0.00066 0.00030 0.00026
Cl19 -0.00093 0.00031 0.00079
Cl20 -0.00041 -0.00017 -0.00155
Cl21 0.00057 -0.00031 0.00111
Cl22 -0.00014 0.00010 0.00013
Cl23 0.00164 -0.00013 0.00198
Cl24 -0.00039 0.00020 -0.00025
Cl25 -0.00007 0.00019 0.00036
Cl26 0.00098 -0.00047 0.00076
Cl27 -0.00054 -0.00009 0.00064
Cl28 -0.00076 0.00031 0.00032
Cl29 0.00086 -0.00082 -0.00004
Cl30 0.00013 -0.00010 0.00105
Cl31 -0.00130 0.00083 -0.00114
Cl32 0.00012 0.00007 0.00046

Cu4 moved by 0.00396 0.01447 0.00000
Na1 -0.00064 0.00070 0.00148
Na2 -0.00008 -0.00088 0.00040
Na3 0.00159 -0.00061 -0.00232
Na4 -0.00109 0.00109 -0.00078
Na5 -0.00006 0.00002 -0.00012
Cu1 -0.00050 -0.00041 -0.00052
Cu2 0.00005 -0.00007 -0.00165
Cu3 -0.00002 0.00097 0.00001
Cu4 -0.03105 -0.11580 -0.00796
Li1 -0.00022 -0.00013 -0.00037
Li2 -0.00019 0.00064 -0.00072
Li3 0.00027 -0.00031 -0.00069
Li4 -0.00141 0.00066 -0.00030
Li5 -0.00049 0.00041 -0.00074
Li6 -0.00048 -0.00007 -0.00093
Li7 -0.00046 -0.00023 -0.00096
Li8 0.00014 0.00022 -0.00116
Li9 0.00035 -0.00020 -0.00060
Li10 -0.00050 -0.00009 -0.00064
Li11 0.00004 -0.00025 0.00062
Li12 0.00057 0.00007 -0.00040
Li13 -0.00030 0.00009 -0.00046
Li14 -0.00036 -0.00062 0.00027
Li15 0.00058 0.00042 -0.00011
Li16 0.00179 -0.00008 0.00018
Li17 -0.00257 0.00102 0.00270
Li18 0.00070 0.00011 0.00037
Li19 0.00246 -0.00008 0.00308
Ag1 0.00124 -0.00022 0.00161
Ag2 -0.00005 0.00008 0.00110
K1 0.00002 -0.00062 0.00003
K2 0.00091 0.00219 -0.00018
Cl1 0.00006 0.00024 -0.00025
Cl2 0.00010 -0.00004 0.00011
Cl3 -0.00028 -0.00374 -0.00035
Cl4 -0.00015 0.00000 0.00092
Cl5 0.00064 -0.00250 -0.00080
Cl6 0.00026 -0.00005 0.00013
Cl7 -0.00116 0.00065 -0.00042
Cl8 -0.00034 0.00005 0.00002
Cl9 0.02023 0.06544 -0.01351
Cl10 0.00031 -0.00104 -0.00022
Cl11 -0.00003 -0.00101 -0.00079
Cl12 -0.00065 0.00031 -0.00103
Cl13 -0.00006 -0.00124 -0.00045
Cl14 0.00972 0.05552 0.01959
Cl15 0.00010 0.00037 0.00096
Cl16 -0.00009 -0.00102 -0.00083
Cl17 0.00073 -0.00045 0.00199
Cl18 0.00047 0.00114 0.00075
Cl19 -0.00075 0.00018 0.00009
Cl20 -0.00003 -0.00022 -0.00104
Cl21 0.00072 -0.00034 0.00098
Cl22 -0.00043 0.00010 0.00005
Cl23 0.00154 0.00003 0.00213
Cl24 -0.00222 -0.00087 -0.00089
Cl25 0.00004 0.00005 0.00021
Cl26 0.00095 -0.00047 0.00093
Cl27 -0.00054 -0.00023 0.00064
Cl28 -0.00022 0.00152 -0.00032
Cl29 0.00062 -0.00029 -0.00017
Cl30 0.00060 -0.00012 0.00030
Cl31 -0.00062 -0.00009 0.00026
Cl32 0.00024 0.00007 0.00072

Cu4 moved by -0.00396 -0.01447 0.00000
Na1 0.00235 -0.00070 -0.00097
Na2 0.00015 0.00038 0.00055
Na3 -0.00173 -0.00004 0.00096
Na4 0.00092 -0.00156 0.00310
Na5 -0.00009 -0.00001 0.00003
Cu1 -0.00050 -0.00026 -0.00063
Cu2 0.00038 -0.00039 0.00006
Cu3 0.00005 -0.00017 -0.00029
Cu4 0.02871 0.11445 0.01213
Li1 -0.00027 0.00045 -0.00041
Li2 -0.00007 0.00072 -0.00059
Li3 0.00021 -0.00029 -0.00055
Li4 -0.00122 0.00051 0.00002
Li5 -0.00025 0.00028 -0.00023
Li6 -0.00062 -0.00052 -0.00085
Li7 -0.00038 -0.00037 -0.00094
Li8 0.00031 0.00018 -0.00143
Li9 -0.00010 -0.00001 -0.00139
Li10 -0.00006 -0.00014 -0.00106
Li11 0.00040 -0.00054 0.00081
Li12 0.00031 0.00007 -0.00007
Li13 -0.00047 0.00004 -0.00079
Li14 0.00003 0.00054 0.00079
Li15 0.00046 -0.00051 -0.00043
Li16 -0.00133 -0.00087 0.00239
Li17 0.00232 -0.00106 -0.00085
Li18 -0.00009 0.00043 0.00030
Li19 -0.00161 0.00016 -0.00245
Ag1 -0.00146 -0.00063 -0.00278
Ag2 -0.00026 -0.00100 0.00108
K1 -0.00025 0.00120 -0.00014
K2 -0.00042 -0.00277 0.00042
Cl1 0.00020 0.00021 -0.00041
Cl2 0.00027 -0.00029 0.00056
Cl3 0.00007 0.00360 -0.00136
Cl4 -0.00015 0.00014 0.00089
Cl5 0.00142 0.00243 -0.00009
Cl6 0.00012 -0.00007 0.00029
Cl7 0.00120 0.00005 0.00001
Cl8 -0.00040 -0.00018 -0.00009
Cl9 -0.01801 -0.05934 0.01198
Cl10 0.00019 0.00100 0.00007
Cl11 -0.00158 0.00024 -0.00165
Cl12 -0.00109 0.00031 0.00117
Cl13 0.00023 0.00042 -0.00065
Cl14 -0.01050 -0.05875 -0.02233
Cl15 0.00036 0.00164 0.00070
Cl16 0.00096 0.00103 -0.00027
Cl17 0.00064 -0.00012 0.00203
Cl18 0.00019 -0.00011 0.00087
Cl19 -0.00096 0.00031 0.00125
Cl20 -0.00146 0.00138 -0.00139
Cl21 0.00058 -0.00036 0.00114
Cl22 -0.00048 -0.00011 -0.00005
Cl23 0.00153 -0.00008 0.00226
Cl24 0.00025 -0.00034 -0.00064
Cl25 0.00012 0.00017 0.00031
Cl26 0.00104 -0.00039 0.00064
Cl27 -0.00058 0.00002 0.00071
Cl28 -0.00076 -0.00057 -0.00058
Cl29 0.00059 -0.00004 -0.00039
Cl30 0.00063 -0.00030 0.00026
Cl31 -0.00027 0.00037 -0.00133
Cl32 0.00021 0.00014 0.00025

Cu4 moved by 0.00303 0.00504 0.01380
Na1 -0.00076 0.00081 0.00132
Na2 0.00115 -0.00112 -0.00167
Na3 -0.00051 -0.00052 -0.00097
Na4 -0.00145 -0.00229 -0.00114
Na5 0.00095 -0.00042 0.00209
Cu1 -0.00052 -0.00037 -0.00011
Cu2 0.00068 -0.00095 -0.00053
Cu3 0.00026 0.00055 -0.00019
Cu4 -0.02126 -0.04936 -0.02289
Li1 -0.00078 0.00018 0.00054
Li2 0.00037 0.00057 0.00031
Li3 0.00024 -0.00036 -0.00005
Li4 -0.00132 0.00057 0.00016
Li5 -0.00053 0.00005 0.00022
Li6 -0.00051 -0.00020 -0.00021
Li7 -0.00051 -0.00029 -0.00019
Li8 0.00004 0.00031 -0.00050
Li9 0.00029 0.00021 0.00006
Li10 -0.00051 0.00010 -0.00021
Li11 0.00043 -0.00069 0.00038
Li12 0.00050 -0.00009 0.00048
Li13 -0.00060 0.00022 -0.00052
Li14 -0.00188 0.00009 0.00366
Li15 0.00066 0.00010 -0.00042
Li16 0.00118 -0.00183 -0.00048
Li17 0.00011 0.00170 0.00023
Li18 -0.00053 0.00086 0.00123
Li19 0.00154 0.00350 0.00002
Ag1 0.00158 0.00022 0.00162
Ag2 -0.00025 0.00012 0.00051
K1 0.00204 -0.00057 -0.00082
K2 0.00074 0.00065 -0.00005
Cl1 -0.00046 0.00107 -0.00042
Cl2 -0.00031 -0.00098 -0.00055
Cl3 0.01022 -0.00503 0.01225
Cl4 -0.00019 0.00010 0.00026
Cl5 -0.00284 -0.00078 0.00240
Cl6 0.00035 -0.00073 0.00019
Cl7 -0.00041 -0.00058 0.00086
Cl8 -0.00026 -0.00012 -0.00084
Cl9 0.00768 0.02507 -0.00481
Cl10 -0.00011 -0.00009 0.00064
Cl11 -0.00110 -0.00037 -0.00065
Cl12 -0.00073 -0.00112 -0.00087
Cl13 0.00049 -0.00103 -0.00065
Cl14 0.00489 0.02943 0.01072
Cl15 -0.00007 0.00073 0.00029
Cl16 0.00072 -0.00045 0.00021
Cl17 0.00072 -0.00042 0.00167
Cl18 0.00089 0.00071 0.00084
Cl19 -0.00052 -0.00013 -0.00063
Cl20 -0.00034 0.00089 -0.00017
Cl21 0.00046 -0.00048 0.00045
Cl22 -0.00051 0.00015 -0.00021
Cl23 0.00149 -0.00006 0.00153
Cl24 -0.00229 -0.00048 -0.00016
Cl25 0.00006 0.00004 -0.00052
Cl26 0.00081 -0.00012 -0.00005
Cl27 -0.00060 -0.00008 0.00030
Cl28 -0.00081 0.00105 -0.00109
Cl29 0.00058 0.00064 -0.00081
Cl30 0.00077 -0.00023 -0.00114
Cl31 0.00006 0.00131 -0.00076
Cl32 0.00048 0.00032 -0.00019

Cu4 moved by -0.00303 -0.00504 -0.01380
Na1 0.00248 -0.00081 -0.00080
Na2 -0.00110 0.00062 0.00264
Na3 0.00040 -0.00013 -0.00039
Na4 0.00127 0.00189 0.00345
Na5 -0.00112 0.00044 -0.00220
Cu1 -0.00048 -0.00030 -0.00104
Cu2 -0.00027 0.00050 -0.00106
Cu3 -0.00023 0.00026 -0.00009
Cu4 0.01963 0.05120 0.02392
Li1 0.00030 0.00014 -0.00134
Li2 -0.00065 0.00079 -0.00165
Li3 0.00024 -0.00023 -0.00120
Li4 -0.00132 0.00061 -0.00044
Li5 -0.00021 0.00065 -0.00121
Li6 -0.00059 -0.00039 -0.00158
Li7 -0.00034 -0.00031 -0.00172
Li8 0.00041 0.00009 -0.00210
Li9 -0.00004 -0.00042 -0.00206
Li10 -0.00005 -0.00034 -0.00150
Li11 0.00001 -0.00010 0.00105
Li12 0.00037 0.00024 -0.00096
Li13 -0.00015 -0.00008 -0.00072
Li14 0.00155 -0.00017 -0.00264
Li15 0.00038 -0.00018 -0.00011
Li16 -0.00069 0.00091 0.00305
Li17 -0.00038 -0.00177 0.00163
Li18 0.00117 -0.00033 -0.00058
Li19 -0.00069 -0.00346 0.00062
Ag1 -0.00181 -0.00109 -0.00279
Ag2 -0.00005 -0.00105 0.00167
K1 -0.00232 0.00115 0.00074
K2 -0.00026 -0.00120 0.00029
Cl1 0.00072 -0.00062 -0.00023
Cl2 0.00069 0.00066 0.00124
Cl3 -0.00939 0.00444 -0.01290
Cl4 -0.00010 0.00004 0.00156
Cl5 0.00459 0.00073 -0.00330
Cl6 0.00003 0.00062 0.00023
Cl7 0.00044 0.00129 -0.00128
Cl8 -0.00049 -0.00001 0.00079
Cl9 -0.00729 -0.02451 0.00382
Cl10 0.00061 0.00003 -0.00080
Cl11 -0.00050 -0.00041 -0.00180
Cl12 -0.00101 0.00176 0.00101
Cl13 -0.00033 0.00020 -0.00045
Cl14 -0.00522 -0.02992 -0.01195
Cl15 0.00053 0.00127 0.00137
Cl16 0.00014 0.00046 -0.00132
Cl17 0.00065 -0.00015 0.00235
Cl18 -0.00024 0.00033 0.00078
Cl19 -0.00120 0.00063 0.00198
Cl20 -0.00114 0.00025 -0.00227
Cl21 0.00085 -0.00022 0.00167
Cl22 -0.00039 -0.00016 0.00021
Cl23 0.00158 0.00002 0.00287
Cl24 0.00031 -0.00073 -0.00139
Cl25 0.00010 0.00018 0.00105
Cl26 0.00119 -0.00076 0.00164
Cl27 -0.00052 -0.00014 0.00106
Cl28 -0.00014 -0.00009 0.00026
Cl29 0.00063 -0.00098 0.00026
Cl30 0.00046 -0.00019 0.00173
Cl31 -0.00095 -0.00104 -0.00030
Cl32 -0.00004 -0.00012 0.00117

Li1 moved by 0.01500 0.00000 0.00000
Na1 -0.00038 -0.00103 0.00024
Na2 0.00033 -0.00041 0.00164
Na3 -0.00001 0.00142 0.00097
Na4 -0.00048 -0.00025 0.00108
Na5 -0.00008 0.00021 -0.00011
Cu1 0.00287 -0.00070 0.00049
Cu2 0.00013 -0.00299 -0.00064
Cu3 0.00030 0.00000 0.00015
Cu4 -0.00105 -0.00023 0.00001
Li1 -0.02574 0.00129 0.00712
Li2 0.00376 -0.00017 0.00005
Li3 0.00219 0.00218 -0.00163
Li4 -0.00093 0.00059 -0.00016
Li5 -0.00213 -0.00139 -0.00083
Li6 0.00001 0.00161 -0.00072
Li7 -0.00016 -0.00071 -0.00086
Li8 -0.00119 -0.00222 -0.00121
Li9 0.00097 0.00203 0.00006
Li10 0.00226 -0.00056 -0.00212
Li11 0.00050 -0.00024 0.00057
Li12 0.00080 -0.00018 -0.00007
Li13 -0.00320 0.00060 -0.00182
Li14 -0.00004 -0.00010 0.00028
Li15 0.00197 -0.00036 0.00120
Li16 0.00049 -0.00047 0.00138
Li17 0.00019 -0.00015 0.00075
Li18 0.00027 0.00004 0.00012
Li19 0.00018 0.00028 0.00029
Ag1 0.00173 0.00145 -0.00139
Ag2 -0.00021 -0.00043 0.00094
K1 0.00133 0.00044 -0.00052
K2 0.00022 -0.00025 0.00014
Cl1 0.00001 0.00024 -0.00029
Cl2 0.00121 -0.00025 0.00038
Cl3 0.00026 -0.00018 -0.00073
Cl4 -0.00018 -0.00040 0.00085
Cl5 0.00077 0.00007 -0.00022
Cl6 -0.00005 0.00002 0.00131
Cl7 -0.00021 -0.00004 -0.00049
Cl8 -0.00092 0.00101 0.00038
Cl9 0.00077 0.00039 0.00002
Cl10 -0.00002 0.00002 -0.00008
Cl11 -0.00157 0.00050 -0.00059
Cl12 -0.00149 -0.00012 -0.00016
Cl13 0.00012 -0.00087 -0.00065
Cl14 0.00040 0.00049 0.00007
Cl15 0.00022 0.00045 0.00061
Cl16 0.00095 -0.00012 -0.00135
Cl17 0.00044 0.00066 0.00179
Cl18 -0.00079 0.00146 -0.00233
Cl19 0.00150 -0.00048 0.00082
Cl20 -0.00075 0.00103 -0.00130
Cl21 -0.00141 -0.00055 0.00063
Cl22 -0.00223 -0.00081 -0.00027
Cl23 0.00583 -0.00098 -0.00074
Cl24 -0.00173 -0.00049 -0.00086
Cl25 0.00354 0.00001 0.00160
Cl26 0.00033 0.00073 0.00028
Cl27 -0.00207 -0.00048 0.00091
Cl28 0.00739 -0.00122 -0.00573
Cl29 0.00122 -0.00054 0.00036
Cl30 0.00067 -0.00069 0.00040
Cl31 -0.00061 0.00075 -0.00085
Cl32 0.00347 0.00109 0.00079

Li1 moved by -0.01500 0.00000 0.00000
Na1 0.00209 0.00105 0.00026
Na2 -0.00028 -0.00008 -0.00068
Na3 -0.00013 -0.00207 -0.00234
Na4 0.00031 -0.00016 0.00124
Na5 -0.00008 -0.00020 0.00001
Cu1 -0.00386 0.00002 -0.00163
Cu2 0.00029 0.00252 -0.00095
Cu3 -0.00027 0.00080 -0.00042
Cu4 -0.00036 -0.00047 0.00112
Li1 0.02549 -0.00114 -0.00778
Li2 -0.00405 0.00154 -0.00138
Li3 -0.00171 -0.00275 0.00038
Li4 -0.00171 0.00058 -0.00013
Li5 0.00141 0.00207 -0.00014
Li6 -0.00111 -0.00221 -0.00108
Li7 -0.00069 0.00011 -0.00106
Li8 0.00162 0.00261 -0.00138
Li9 -0.00071 -0.00225 -0.00206
Li10 -0.00282 0.00032 0.00042
Li11 -0.00006 -0.00054 0.00087
Li12 0.00008 0.00032 -0.00041
Li13 0.00244 -0.00046 0.00058
Li14 -0.00029 0.00002 0.00074
Li15 -0.00093 0.00027 -0.00172
Li16 -0.00003 -0.00045 0.00120
Li17 -0.00044 0.00009 0.00110
Li18 0.00035 0.00049 0.00053
Li19 0.00067 -0.00024 0.00035
Ag1 -0.00195 -0.00230 0.00020
Ag2 -0.00010 -0.00050 0.00124
K1 -0.00155 0.00013 0.00044
K2 0.00026 -0.00032 0.00010
Cl1 0.00025 0.00020 -0.00036
Cl2 -0.00084 -0.00007 0.00031
Cl3 -0.00032 0.00001 -0.00086
Cl4 -0.00011 0.00054 0.00097
Cl5 0.00116 -0.00012 -0.00064
Cl6 0.00042 -0.00013 -0.00090
Cl7 0.00024 0.00075 0.00007
Cl8 0.00017 -0.00113 -0.00043
Cl9 -0.00030 0.00017 -0.00055
Cl10 0.00051 -0.00008 -0.00009
Cl11 -0.00002 -0.00126 -0.00185
Cl12 -0.00025 0.00074 0.00029
Cl13 0.00004 0.00006 -0.00044
Cl14 -0.00038 0.00118 -0.00089
Cl15 0.00024 0.00156 0.00105
Cl16 -0.00009 0.00013 0.00023
Cl17 0.00094 -0.00123 0.00223
Cl18 0.00149 -0.00042 0.00395
Cl19 -0.00323 0.00096 0.00053
Cl20 -0.00073 0.00012 -0.00114
Cl21 0.00271 -0.00015 0.00149
Cl22 0.00132 0.00079 0.00027
Cl23 -0.00228 0.00076 0.00476
Cl24 -0.00023 -0.00072 -0.00069
Cl25 -0.00353 0.00024 -0.00131
Cl26 0.00166 -0.00160 0.00130
Cl27 0.00094 0.00027 0.00044
Cl28 -0.00892 0.00242 0.00533
Cl29 -0.00001 0.00020 -0.00092
Cl30 0.00055 0.00027 0.00018
Cl31 -0.00028 -0.00047 -0.00022
Cl32 -0.00303 -0.00085 0.00019

Li1 moved by 0.00396 0.01447 0.00000
Na1 -0.00049 0.00117 -0.00212
Na2 0.00004 -0.00021 0.00041
Na3 0.00162 0.00002 0.00248
Na4 -0.00032 -0.00010 0.00080
Na5 0.00009 0.00073 -0.00020
Cu1 -0.00053 -0.00114 -0.00071
Cu2 -0.00104 0.00042 0.00026
Cu3 -0.00005 0.00057 -0.00034
Cu4 -0.00073 -0.00063 0.00054
Li1 -0.00597 -0.02131 -0.00151
Li2 -0.00012 -0.00006 -0.00108
Li3 0.00353 -0.00092 -0.00260
Li4 -0.00130 0.00115 0.00001
Li5 -0.00272 0.00163 -0.00371
Li6 0.00088 0.00617 -0.00059
Li7 -0.00050 0.00020 -0.00087
Li8 -0.00227 0.00169 0.00041
Li9 0.00222 0.00007 0.00193
Li10 -0.00030 0.00000 -0.00058
Li11 0.00053 -0.00050 0.00051
Li12 0.00040 0.00009 -0.00047
Li13 -0.00063 -0.00084 -0.00047
Li14 -0.00018 -0.00004 0.00049
Li15 0.00067 0.00009 -0.00019
Li16 0.00032 -0.00047 0.00113
Li17 -0.00020 -0.00001 0.00104
Li18 0.00007 0.00035 0.00049
Li19 0.00065 -0.00004 0.00065
Ag1 0.00274 -0.00081 -0.00257
Ag2 -0.00015 -0.00046 0.00116
K1 -0.00011 0.00007 0.00014
K2 0.00031 0.00013 0.00012
Cl1 0.00008 0.00007 -0.00026
Cl2 0.00044 -0.00027 -0.00066
Cl3 -0.00001 -0.00014 -0.00072
Cl4 -0.00070 -0.00183 0.00095
Cl5 0.00093 0.00007 -0.00044
Cl6 0.00022 0.00011 0.00013
Cl7 0.00004 0.00041 -0.00040
Cl8 -0.00035 -0.00015 -0.00002
Cl9 0.00038 0.00024 -0.00062
Cl10 0.00023 -0.00007 -0.00005
Cl11 -0.00103 -0.00038 -0.00099
Cl12 -0.00088 0.00040 0.00000
Cl13 -0.00033 -0.00189 -0.00069
Cl14 -0.00002 0.00102 0.00043
Cl15 -0.00006 -0.00146 0.00062
Cl16 0.00048 0.00011 -0.00061
Cl17 0.00134 -0.00073 0.00221
Cl18 0.00103 0.00283 0.00076
Cl19 -0.00225 0.00020 0.00128
Cl20 -0.00074 0.00050 -0.00103
Cl21 -0.00005 0.00001 0.00096
Cl22 -0.00117 0.00056 -0.00016
Cl23 0.00195 0.00261 0.00233
Cl24 -0.00092 -0.00061 -0.00083
Cl25 0.00103 0.00310 0.00046
Cl26 0.00146 -0.00071 0.00069
Cl27 -0.00064 0.00020 0.00073
Cl28 -0.00013 0.00372 -0.00002
Cl29 0.00032 0.00006 0.00095
Cl30 0.00023 -0.00204 0.00025
Cl31 -0.00038 0.00024 -0.00042
Cl32 0.00309 0.00678 0.00054

Li1 moved by -0.00396 -0.01447 0.00000
Na1 0.00224 -0.00116 0.00266
Na2 0.00001 -0.00027 0.00054
Na3 -0.00174 -0.00070 -0.00381
Na4 0.00015 -0.00031 0.00152
Na5 -0.00025 -0.00072 0.00009
Cu1 -0.00049 0.00047 -0.00044
Cu2 0.00144 -0.00090 -0.00184
Cu3 0.00008 0.00024 0.00006
Cu4 -0.00068 -0.00007 0.00059
Li1 0.00522 0.02119 0.00071
Li2 -0.00013 0.00141 -0.00023
Li3 -0.00302 0.00030 0.00134
Li4 -0.00133 0.00001 -0.00029
Li5 0.00196 -0.00094 0.00269
Li6 -0.00198 -0.00676 -0.00120
Li7 -0.00036 -0.00079 -0.00105
Li8 0.00276 -0.00129 -0.00302
Li9 -0.00199 -0.00026 -0.00396
Li10 -0.00027 -0.00023 -0.00111
Li11 -0.00009 -0.00029 0.00093
Li12 0.00048 0.00005 -0.00001
Li13 -0.00013 0.00097 -0.00075
Li14 -0.00014 -0.00004 0.00053
Li15 0.00038 -0.00017 -0.00033
Li16 0.00015 -0.00045 0.00145
Li17 -0.00006 -0.00006 0.00082
Li18 0.00056 0.00018 0.00016
Li19 0.00021 0.00009 -0.00001
Ag1 -0.00299 -0.00001 0.00140
Ag2 -0.00015 -0.00047 0.00102
K1 -0.00011 0.00050 -0.00023
K2 0.00016 -0.00069 0.00013
Cl1 0.00018 0.00037 -0.00039
Cl2 -0.00007 -0.00007 0.00135
Cl3 -0.00005 -0.00003 -0.00087
Cl4 0.00039 0.00197 0.00087
Cl5 0.00100 -0.00013 -0.00042
Cl6 0.00016 -0.00022 0.00027
Cl7 0.00000 0.00030 -0.00002
Cl8 -0.00040 0.00002 -0.00004
Cl9 0.00010 0.00032 0.00009
Cl10 0.00027 0.00002 -0.00011
Cl11 -0.00056 -0.00037 -0.00145
Cl12 -0.00086 0.00022 0.00013
Cl13 0.00048 0.00108 -0.00043
Cl14 0.00004 0.00064 -0.00126
Cl15 0.00054 0.00346 0.00104
Cl16 0.00039 -0.00010 -0.00051
Cl17 0.00003 0.00015 0.00181
Cl18 -0.00037 -0.00179 0.00087
Cl19 0.00037 -0.00030 0.00008
Cl20 -0.00075 0.00065 -0.00141
Cl21 0.00137 -0.00072 0.00116
Cl22 0.00025 -0.00055 0.00016
Cl23 0.00106 -0.00264 0.00212
Cl24 -0.00104 -0.00061 -0.00072
Cl25 -0.00083 -0.00288 0.00011
Cl26 0.00054 -0.00015 0.00088
Cl27 -0.00049 -0.00041 0.00062
Cl28 -0.00076 -0.00281 -0.00093
Cl29 0.00088 -0.00039 -0.00150
Cl30 0.00101 0.00161 0.00035
Cl31 -0.00051 0.00005 -0.00065
Cl32 -0.00228 -0.00550 0.00041

Li1 moved by 0.00303 0.00504 0.01380
Na1 0.00019 -0.00178 -0.00021
Na2 0.00031 -0.00043 0.00206
Na3 0.00186 0.00234 0.00147
Na4 -0.00023 -0.00053 0.00190
Na5 0.00004 0.00023 -0.00009
Cu1 -0.00009 -0.00067 -0.00387
Cu2 -0.00052 0.00172 -0.00090
Cu3 -0.00013 0.00038 -0.00025
Cu4 -0.00082 -0.00040 0.00144
Li1 0.00208 -0.01013 -0.01925
Li2 0.00128 -0.00029 -0.00407
Li3 0.00085 -0.00170 -0.00238
Li4 -0.00136 0.00092 -0.00045
Li5 -0.00154 -0.00240 -0.00193
Li6 0.00006 0.00195 -0.00083
Li7 -0.00044 -0.00006 -0.00142
Li8 -0.00065 0.00212 -0.00147
Li9 0.00191 0.00288 -0.00014
Li10 -0.00100 0.00034 -0.00023
Li11 0.00021 -0.00049 0.00138
Li12 0.00054 -0.00020 -0.00053
Li13 -0.00203 0.00025 0.00257
Li14 -0.00028 0.00003 0.00079
Li15 0.00201 -0.00040 0.00236
Li16 0.00029 -0.00059 0.00201
Li17 -0.00025 0.00013 0.00176
Li18 -0.00001 0.00047 0.00103
Li19 0.00059 0.00036 0.00140
Ag1 0.00019 -0.00169 -0.00186
Ag2 -0.00040 -0.00038 0.00168
K1 -0.00026 0.00038 0.00067
K2 0.00036 -0.00021 0.00051
Cl1 0.00013 0.00027 -0.00080
Cl2 0.00049 -0.00124 -0.00066
Cl3 -0.00009 -0.00011 -0.00149
Cl4 -0.00043 -0.00059 0.00139
Cl5 0.00107 -0.00006 -0.00115
Cl6 0.00027 -0.00013 -0.00066
Cl7 -0.00010 -0.00023 -0.00119
Cl8 -0.00017 -0.00059 -0.00004
Cl9 0.00036 -0.00022 -0.00125
Cl10 0.00012 0.00005 -0.00072
Cl11 -0.00058 -0.00088 -0.00154
Cl12 -0.00147 -0.00043 -0.00084
Cl13 0.00005 -0.00100 -0.00038
Cl14 0.00023 0.00137 -0.00079
Cl15 0.00009 0.00020 0.00105
Cl16 0.00072 -0.00008 -0.00209
Cl17 0.00082 -0.00007 0.00282
Cl18 -0.00338 0.00253 -0.00108
Cl19 -0.00097 0.00019 0.00399
Cl20 -0.00063 0.00104 -0.00189
Cl21 0.00091 -0.00055 0.00236
Cl22 -0.00064 -0.00027 0.00095
Cl23 0.00165 0.00114 0.00582
Cl24 -0.00124 -0.00017 -0.00111
Cl25 0.00164 0.00100 0.00479
Cl26 0.00104 -0.00026 0.00224
Cl27 -0.00120 0.00058 0.00069
Cl28 -0.00435 0.00310 0.00556
Cl29 0.00108 0.00074 -0.00037
Cl30 0.00061 -0.00096 0.00071
Cl31 -0.00062 0.00105 -0.00121
Cl32 0.00186 0.00242 0.00368

Li1 moved by -0.00303 -0.00504 -0.01380
Na1 0.00153 0.00179 0.00071
Na2 -0.00025 -0.00006 -0.00110
Na3 -0.00196 -0.00296 -0.00281
Na4 0.00006 0.00011 0.00042
Na5 -0.00020 -0.00021 0.00000
Cu1 -0.00092 0.00000 0.00270
Cu2 0.00094 -0.00220 -0.00070
Cu3 0.00016 0.00042 -0.00003
Cu4 -0.00059 -0.00030 -0.00031
Li1 -0.00208 0.01024 0.01897
Li2 -0.00154 0.00165 0.00277
Li3 -0.00039 0.00110 0.00114
Li4 -0.00127 0.00026 0.00016
Li5 0.00081 0.00310 0.00097
Li6 -0.00116 -0.00254 -0.00097
Li7 -0.00041 -0.00054 -0.00049
Li8 0.00111 -0.00172 -0.00112
Li9 -0.00168 -0.00311 -0.00186
Li10 0.00042 -0.00058 -0.00147
Li11 0.00023 -0.00029 0.00006
Li12 0.00033 0.00035 0.00006
Li13 0.00130 -0.00012 -0.00385
Li14 -0.00005 -0.00011 0.00024
Li15 -0.00097 0.00032 -0.00289
Li16 0.00018 -0.00034 0.00056
Li17 -0.00001 -0.00019 0.00009
Li18 0.00064 0.00007 -0.00038
Li19 0.00026 -0.00031 -0.00076
Ag1 -0.00040 0.00086 0.00066
Ag2 0.00010 -0.00055 0.00049
K1 0.00004 0.00019 -0.00076
K2 0.00011 -0.00035 -0.00027
Cl1 0.00013 0.00017 0.00014
Cl2 -0.00012 0.00092 0.00135
Cl3 0.00003 -0.00006 -0.00010
Cl4 0.00014 0.00073 0.00042
Cl5 0.00086 0.00001 0.00029
Cl6 0.00010 0.00002 0.00107
Cl7 0.00013 0.00093 0.00077
Cl8 -0.00057 0.00046 -0.00002
Cl9 0.00013 0.00077 0.00072
Cl10 0.00038 -0.00010 0.00056
Cl11 -0.00102 0.00012 -0.00089
Cl12 -0.00026 0.00106 0.00097
Cl13 0.00011 0.00018 -0.00071
Cl14 -0.00020 0.00030 -0.00003
Cl15 0.00037 0.00181 0.00062
Cl16 0.00014 0.00009 0.00098
Cl17 0.00056 -0.00050 0.00121
Cl18 0.00403 -0.00146 0.00273
Cl19 -0.00077 0.00026 -0.00265
Cl20 -0.00086 0.00011 -0.00055
Cl21 0.00039 -0.00014 -0.00024
Cl22 -0.00027 0.00026 -0.00095
Cl23 0.00153 -0.00122 -0.00149
Cl24 -0.00072 -0.00104 -0.00043
Cl25 -0.00186 -0.00069 -0.00480
Cl26 0.00095 -0.00061 -0.00067
Cl27 0.00009 -0.00080 0.00066
Cl28 0.00313 -0.00209 -0.00635
Cl29 0.00012 -0.00108 -0.00019
Cl30 0.00062 0.00053 -0.00013
Cl31 -0.00027 -0.00078 0.00015
Cl32 -0.00139 -0.00213 -0.00271

Li2 moved by 0.01500 0.00000 0.00000
Na1 0.00122 -0.00008 0.00032
Na2 0.00016 -0.00019 0.00028
Na3 0.00193 -0.00058 -0.00142
Na4 0.00015 -0.00011 0.00109
Na5 0.00021 -0.00023 0.00010
Cu1 0.00162 0.00259 -0.00078
Cu2 0.00026 0.00208 0.00034
Cu3 -0.00003 0.00058 -0.00020
Cu4 -0.00055 -0.00046 0.00113
Li1 0.00368 -0.00091 0.00069
Li2 -0.02273 0.00052 0.00058
Li3 0.00398 -0.00124 0.00048
Li4 -0.00263 -0.00182 -0.00004
Li5 0.00153 0.00309 -0.00140
Li6 -0.00012 -0.00044 -0.00088
Li7 0.00005 0.00146 -0.00085
Li8 0.00059 0.00009 -0.00119
Li9 -0.00103 -0.00250 -0.00102
Li10 0.00044 0.00177 0.00023
Li11 0.00151 -0.00065 0.00220
Li12 -0.00097 -0.00145 -0.00048
Li13 0.00217 -0.00042 -0.00172
Li14 -0.00019 0.00010 0.00058
Li15 -0.00251 0.00057 -0.00159
Li16 -0.00020 -0.00062 0.00125
Li17 -0.00032 0.00029 0.00109
Li18 0.00040 0.00023 0.00018
Li19 0.00050 -0.00021 0.00022
Ag1 -0.00160 -0.00152 -0.00095
Ag2 -0.00007 -0.00057 0.00084
K1 -0.00190 0.00054 -0.00108
K2 0.00021 -0.00022 0.00008
Cl1 0.00008 0.00078 -0.00068
Cl2 -0.00050 0.00072 0.00067
Cl3 -0.00017 -0.00004 -0.00083
Cl4 -0.00047 0.00120 0.00071
Cl5 0.00127 -0.00010 -0.00041
Cl6 -0.00027 -0.00046 -0.00020
Cl7 -0.00011 0.00051 0.00022
Cl8 -0.00033 -0.00055 -0.00007
Cl9 -0.00010 -0.00009 -0.00070
Cl10 0.00078 -0.00021 -0.00096
Cl11 -0.00014 -0.00065 -0.00148
Cl12 0.00009 0.00028 0.00007
Cl13 -0.00050 0.00053 -0.00008
Cl14 -0.00015 0.00134 -0.00073
Cl15 0.00028 0.00048 0.00086
Cl16 0.00014 0.00008 0.00060
Cl17 0.00082 -0.00085 0.00195
Cl18 -0.00093 -0.00006 0.00117
Cl19 -0.00120 0.00133 0.00035
Cl20 -0.00086 0.00046 -0.00121
Cl21 0.00309 -0.00087 0.00142
Cl22 0.00393 -0.00161 -0.00152
Cl23 -0.00043 -0.00038 0.00172
Cl24 -0.00073 -0.00071 -0.00066
Cl25 0.00306 -0.00008 -0.00029
Cl26 0.00380 0.00087 0.00028
Cl27 0.00225 -0.00006 0.00115
Cl28 0.00352 0.00001 0.00047
Cl29 -0.00090 -0.00040 -0.00015
Cl30 0.00069 -0.00052 0.00019
Cl31 0.00019 -0.00023 -0.00004
Cl32 -0.00195 -0.00037 0.00004

Li2 moved by -0.01500 0.00000 0.00000
Na1 0.00051 0.00010 0.00019
Na2 -0.00011 -0.00030 0.00068
Na3 -0.00206 -0.00008 0.00006
Na4 -0.00032 -0.00031 0.00123
Na5 -0.00037 0.00024 -0.00020
Cu1 -0.00262 -0.00329 -0.00037
Cu2 0.00014 -0.00255 -0.00194
Cu3 0.00006 0.00022 -0.00008
Cu4 -0.00086 -0.00024 0.00000
Li1 -0.00414 0.00123 -0.00145
Li2 0.02257 0.00083 -0.00199
Li3 -0.00353 0.00066 -0.00174
Li4 0.00001 0.00300 -0.00025
Li5 -0.00226 -0.00236 0.00041
Li6 -0.00098 -0.00015 -0.00091
Li7 -0.00090 -0.00206 -0.00107
Li8 -0.00013 0.00031 -0.00140
Li9 0.00126 0.00229 -0.00098
Li10 -0.00100 -0.00202 -0.00193
Li11 -0.00107 -0.00014 -0.00075
Li12 0.00186 0.00159 0.00002
Li13 -0.00292 0.00055 0.00048
Li14 -0.00013 -0.00017 0.00044
Li15 0.00354 -0.00065 0.00107
Li16 0.00066 -0.00031 0.00133
Li17 0.00006 -0.00035 0.00077
Li18 0.00023 0.00030 0.00048
Li19 0.00035 0.00025 0.00042
Ag1 0.00136 0.00069 -0.00026
Ag2 -0.00023 -0.00036 0.00134
K1 0.00168 0.00003 0.00098
K2 0.00026 -0.00035 0.00016
Cl1 0.00019 -0.00033 0.00002
Cl2 0.00087 -0.00105 0.00001
Cl3 0.00011 -0.00012 -0.00076
Cl4 0.00018 -0.00106 0.00111
Cl5 0.00066 0.00005 -0.00045
Cl6 0.00065 0.00034 0.00061
Cl7 0.00014 0.00020 -0.00064
Cl8 -0.00043 0.00043 0.00001
Cl9 0.00058 0.00065 0.00017
Cl10 -0.00028 0.00015 0.00080
Cl11 -0.00145 -0.00011 -0.00095
Cl12 -0.00182 0.00035 0.00006
Cl13 0.00066 -0.00134 -0.00102
Cl14 0.00017 0.00033 -0.00009
Cl15 0.00019 0.00153 0.00081
Cl16 0.00072 -0.00007 -0.00171
Cl17 0.00055 0.00028 0.00207
Cl18 0.00159 0.00110 0.00044
Cl19 -0.00052 -0.00083 0.00100
Cl20 -0.00063 0.00069 -0.00123
Cl21 -0.00181 0.00014 0.00071
Cl22 -0.00532 0.00177 0.00185
Cl23 0.00349 0.00033 0.00267
Cl24 -0.00123 -0.00051 -0.00088
Cl25 -0.00252 0.00018 0.00054
Cl26 -0.00182 -0.00175 0.00131
Cl27 -0.00350 -0.00013 0.00001
Cl28 -0.00429 0.00090 -0.00113
Cl29 0.00211 0.00006 -0.00040
Cl30 0.00054 0.00010 0.00039
Cl31 -0.00108 0.00051 -0.00104
Cl32 0.00239 0.00057 0.00094

Li2 moved by 0.00396 0.01447 0.00000
Na1 0.00080 0.00016 0.00008
Na2 0.00010 -0.00027 0.00030
Na3 0.00003 -0.00047 -0.00052
Na4 0.00010 -0.00027 0.00104
Na5 -0.00009 0.00002 -0.00027
Cu1 0.00230 -0.00157 -0.00147
Cu2 0.00246 -0.00016 0.00301
Cu3 0.00007 0.00086 -0.00014
Cu4 -0.00067 -0.00042 0.00061
Li1 -0.00005 -0.00062 -0.00077
Li2 -0.00632 -0.02153 -0.00048
Li3 0.00034 -0.00112 -0.00083
Li4 -0.00376 0.00170 0.00161
Li5 0.00268 -0.00013 -0.00241
Li6 -0.00047 0.00013 -0.00074
Li7 0.00087 0.00560 -0.00049
Li8 0.00017 0.00089 -0.00110
Li9 -0.00168 0.00120 0.00044
Li10 0.00128 0.00007 0.00154
Li11 0.00033 -0.00027 0.00084
Li12 -0.00139 0.00088 -0.00303
Li13 -0.00033 0.00017 -0.00024
Li14 -0.00002 0.00053 0.00038
Li15 0.00030 -0.00081 -0.00004
Li16 -0.00006 -0.00045 0.00089
Li17 0.00006 -0.00010 0.00130
Li18 0.00025 0.00028 0.00031
Li19 0.00027 0.00008 0.00050
Ag1 -0.00188 0.00077 -0.00321
Ag2 -0.00031 -0.00043 0.00125
K1 -0.00038 -0.00049 -0.00042
K2 0.00028 -0.00010 0.00019
Cl1 0.00021 0.00033 -0.00022
Cl2 0.00017 -0.00027 0.00028
Cl3 -0.00007 -0.00018 -0.00076
Cl4 0.00070 -0.00030 0.00099
Cl5 0.00096 -0.00012 -0.00040
Cl6 0.00020 -0.00001 0.00005
Cl7 0.00005 0.00046 -0.00023
Cl8 -0.00062 -0.00173 0.00003
Cl9 0.00019 0.00031 -0.00044
Cl10 0.00030 0.00000 -0.00015
Cl11 -0.00077 -0.00050 -0.00181
Cl12 -0.00074 0.00008 -0.00079
Cl13 0.00001 -0.00042 -0.00056
Cl14 -0.00005 0.00095 -0.00041
Cl15 -0.00068 -0.00102 0.00042
Cl16 0.00045 0.00011 -0.00067
Cl17 0.00048 -0.00221 0.00189
Cl18 0.00041 0.00083 0.00058
Cl19 -0.00021 -0.00020 0.00076
Cl20 -0.00076 0.00040 -0.00122
Cl21 0.00041 0.00021 0.00245
Cl22 0.00066 0.00296 -0.00018
Cl23 0.00063 0.00027 0.00170
Cl24 -0.00111 -0.00081 -0.00012
Cl25 0.00075 0.00318 0.00026
Cl26 0.00271 0.00787 -0.00111
Cl27 0.00023 0.00275 0.00075
Cl28 0.00045 0.00375 -0.00027
Cl29 0.00057 0.00013 -0.00029
Cl30 0.00009 -0.00170 0.00040
Cl31 -0.00059 0.00021 0.00054
Cl32 -0.00032 0.00051 0.00034

Li2 moved by -0.00396 -0.01447 0.00000
Na1 0.00092 -0.00015 0.00044
Na2 -0.00005 -0.00022 0.00066
Na3 -0.00015 -0.00020 -0.00085
Na4 -0.00027 -0.00015 0.00128
Na5 -0.00006 -0.00001 0.00016
Cu1 -0.00332 0.00093 0.00033
Cu2 -0.00203 -0.00034 -0.00457
Cu3 -0.00005 -0.00006 -0.00013
Cu4 -0.00074 -0.00028 0.00051
Li1 -0.00047 0.00096 -0.00002
Li2 0.00596 0.02235 -0.00080
Li3 0.00016 0.00051 -0.00041
Li4 0.00110 -0.00054 -0.00187
Li5 -0.00339 0.00080 0.00141
Li6 -0.00062 -0.00073 -0.00105
Li7 -0.00172 -0.00620 -0.00143
Li8 0.00028 -0.00049 -0.00150
Li9 0.00195 -0.00140 -0.00245
Li10 -0.00186 -0.00030 -0.00327
Li11 0.00011 -0.00052 0.00061
Li12 0.00224 -0.00074 0.00253
Li13 -0.00044 -0.00003 -0.00100
Li14 -0.00030 -0.00060 0.00063
Li15 0.00073 0.00073 -0.00046
Li16 0.00052 -0.00048 0.00169
Li17 -0.00032 0.00004 0.00055
Li18 0.00037 0.00025 0.00034
Li19 0.00058 -0.00003 0.00014
Ag1 0.00167 -0.00160 0.00204
Ag2 0.00001 -0.00050 0.00093
K1 0.00016 0.00107 0.00031
K2 0.00020 -0.00047 0.00006
Cl1 0.00005 0.00012 -0.00044
Cl2 0.00020 -0.00007 0.00040
Cl3 0.00001 0.00001 -0.00083
Cl4 -0.00098 0.00045 0.00083
Cl5 0.00097 0.00006 -0.00045
Cl6 0.00018 -0.00010 0.00036
Cl7 -0.00002 0.00025 -0.00019
Cl8 -0.00012 0.00160 -0.00008
Cl9 0.00029 0.00026 -0.00008
Cl10 0.00020 -0.00005 -0.00003
Cl11 -0.00082 -0.00026 -0.00063
Cl12 -0.00101 0.00054 0.00093
Cl13 0.00015 -0.00039 -0.00054
Cl14 0.00007 0.00072 -0.00041
Cl15 0.00113 0.00303 0.00124
Cl16 0.00041 -0.00010 -0.00045
Cl17 0.00090 0.00163 0.00213
Cl18 0.00025 0.00019 0.00103
Cl19 -0.00152 0.00069 0.00060
Cl20 -0.00073 0.00075 -0.00122
Cl21 0.00071 -0.00146 -0.00031
Cl22 -0.00152 -0.00299 0.00014
Cl23 0.00246 -0.00034 0.00270
Cl24 -0.00085 -0.00041 -0.00144
Cl25 -0.00063 -0.00295 0.00029
Cl26 -0.00044 -0.00764 0.00261
Cl27 -0.00132 -0.00296 0.00065
Cl28 -0.00144 -0.00280 -0.00065
Cl29 0.00063 -0.00047 -0.00027
Cl30 0.00113 0.00128 0.00019
Cl31 -0.00030 0.00008 -0.00160
Cl32 0.00076 -0.00029 0.00064

Li2 moved by 0.00303 0.00504 0.01380
Na1 0.00098 -0.00020 0.00022
Na2 0.00012 -0.00036 0.00107
Na3 -0.00013 -0.00006 0.00003
Na4 -0.00010 -0.00044 0.00192
Na5 0.00012 -0.00031 -0.00022
Cu1 -0.00026 -0.00228 -0.00177
Cu2 0.00082 0.00283 0.00038
Cu3 -0.00023 0.00080 -0.00007
Cu4 -0.00054 -0.00049 0.00163
Li1 0.00091 -0.00081 -0.00376
Li2 -0.00359 -0.00715 -0.02148
Li3 0.00199 -0.00122 -0.00395
Li4 -0.00221 0.00243 -0.00015
Li5 -0.00009 -0.00130 -0.00223
Li6 -0.00036 0.00000 -0.00130
Li7 -0.00006 0.00155 -0.00105
Li8 0.00023 0.00053 -0.00172
Li9 -0.00053 0.00203 -0.00116
Li10 0.00135 0.00262 -0.00021
Li11 0.00155 -0.00064 0.00339
Li12 -0.00063 -0.00251 -0.00141
Li13 -0.00125 0.00062 0.00033
Li14 -0.00009 0.00016 0.00057
Li15 -0.00096 0.00017 0.00325
Li16 0.00002 -0.00080 0.00208
Li17 -0.00008 0.00034 0.00208
Li18 0.00015 0.00032 0.00064
Li19 0.00029 0.00028 0.00116
Ag1 -0.00114 -0.00213 -0.00135
Ag2 -0.00041 -0.00034 0.00199
K1 -0.00114 -0.00012 0.00304
K2 0.00025 -0.00019 0.00080
Cl1 0.00007 0.00110 -0.00109
Cl2 0.00040 -0.00072 0.00021
Cl3 -0.00013 -0.00003 -0.00140
Cl4 -0.00013 0.00030 0.00199
Cl5 0.00105 -0.00004 -0.00125
Cl6 -0.00034 -0.00075 -0.00079
Cl7 0.00012 0.00025 -0.00097
Cl8 -0.00034 -0.00072 0.00040
Cl9 -0.00003 -0.00021 -0.00141
Cl10 0.00050 -0.00014 -0.00168
Cl11 -0.00046 -0.00127 -0.00220
Cl12 -0.00077 -0.00088 -0.00102
Cl13 0.00017 -0.00082 -0.00077
Cl14 -0.00011 0.00147 -0.00120
Cl15 0.00025 0.00033 0.00104
Cl16 0.00066 -0.00014 -0.00154
Cl17 0.00058 -0.00090 0.00240
Cl18 0.00028 0.00118 0.00054
Cl19 -0.00096 0.00030 0.00181
Cl20 -0.00070 0.00052 -0.00194
Cl21 0.00092 -0.00012 0.00435
Cl22 -0.00045 0.00182 0.00373
Cl23 0.00138 -0.00033 0.00332
Cl24 -0.00076 -0.00031 -0.00108
Cl25 0.00082 0.00115 0.00337
Cl26 0.00193 0.00250 0.00299
Cl27 -0.00011 0.00105 0.00396
Cl28 0.00087 0.00122 0.00378
Cl29 -0.00010 0.00048 -0.00044
Cl30 0.00041 -0.00073 0.00083
Cl31 -0.00006 0.00111 -0.00079
Cl32 0.00004 -0.00002 0.00201

Li2 moved by -0.00303 -0.00504 -0.01380
Na1 0.00075 0.00021 0.00029
Na2 -0.00006 -0.00013 -0.00012
Na3 0.00001 -0.00061 -0.00140
Na4 -0.00008 0.00002 0.00040
Na5 -0.00028 0.00032 0.00012
Cu1 -0.00072 0.00162 0.00062
Cu2 -0.00040 -0.00328 -0.00198
Cu3 0.00026 0.00001 -0.00021
Cu4 -0.00087 -0.00022 -0.00050
Li1 -0.00141 0.00114 0.00296
Li2 0.00332 0.00847 0.02025
Li3 -0.00151 0.00063 0.00272
Li4 -0.00043 -0.00126 -0.00015
Li5 -0.00066 0.00198 0.00126
Li6 -0.00074 -0.00058 -0.00049
Li7 -0.00079 -0.00215 -0.00086
Li8 0.00022 -0.00013 -0.00088
Li9 0.00079 -0.00224 -0.00083
Li10 -0.00193 -0.00289 -0.00149
Li11 -0.00111 -0.00015 -0.00196
Li12 0.00151 0.00267 0.00095
Li13 0.00048 -0.00048 -0.00156
Li14 -0.00023 -0.00023 0.00045
Li15 0.00202 -0.00025 -0.00382
Li16 0.00045 -0.00013 0.00049
Li17 -0.00018 -0.00041 -0.00023
Li18 0.00048 0.00021 0.00001
Li19 0.00057 -0.00024 -0.00052
Ag1 0.00091 0.00129 0.00014
Ag2 0.00010 -0.00059 0.00019
K1 0.00090 0.00069 -0.00310
K2 0.00023 -0.00038 -0.00056
Cl1 0.00019 -0.00066 0.00044
Cl2 -0.00002 0.00039 0.00047
Cl3 0.00007 -0.00013 -0.00019
Cl4 -0.00016 -0.00016 -0.00018
Cl5 0.00088 -0.00002 0.00039
Cl6 0.00072 0.00064 0.00120
Cl7 -0.00008 0.00046 0.00056
Cl8 -0.00041 0.00059 -0.00047
Cl9 0.00050 0.00077 0.00088
Cl10 0.00000 0.00008 0.00151
Cl11 -0.00113 0.00050 -0.00024
Cl12 -0.00097 0.00152 0.00115
Cl13 -0.00002 0.00002 -0.00032
Cl14 0.00013 0.00020 0.00038
Cl15 0.00022 0.00168 0.00063
Cl16 0.00020 0.00016 0.00042
Cl17 0.00079 0.00033 0.00163
Cl18 0.00036 -0.00015 0.00107
Cl19 -0.00076 0.00019 -0.00045
Cl20 -0.00079 0.00063 -0.00050
Cl21 0.00037 -0.00061 -0.00223
Cl22 -0.00055 -0.00181 -0.00368
Cl23 0.00169 0.00028 0.00107
Cl24 -0.00120 -0.00090 -0.00046
Cl25 -0.00057 -0.00096 -0.00292
Cl26 0.00008 -0.00333 -0.00143
Cl27 -0.00133 -0.00119 -0.00306
Cl28 -0.00150 -0.00032 -0.00424
Cl29 0.00132 -0.00081 -0.00012
Cl30 0.00082 0.00030 -0.00025
Cl31 -0.00084 -0.00084 -0.00028
Cl32 0.00040 0.00023 -0.00102

Li3 moved by 0.01500 0.00000 0.00000
Na1 0.00085 0.00005 0.00033
Na2 -0.00025 -0.00037 0.00047
Na3 -0.00193 0.00005 -0.00220
Na4 0.00083 -0.00050 0.00212
Na5 -0.00131 -0.00145 0.00001
Cu1 -0.00224 -0.00238 -0.00116
Cu2 0.00187 -0.00057 -0.00114
Cu3 -0.00009 0.00043 -0.00011
Cu4 -0.00055 -0.00037 0.00054
Li1 0.00170 0.00301 -0.00118
Li2 0.00364 -0.00026 0.00077
Li3 -0.03288 0.00499 0.00697
Li4 -0.00063 0.00253 0.00093
Li5 0.00339 -0.00058 0.00082
Li6 -0.00194 -0.00314 -0.00103
Li7 -0.00003 -0.00043 -0.00093
Li8 0.00085 0.00183 -0.00136
Li9 0.00040 -0.00026 -0.00093
Li10 -0.00184 -0.00267 -0.00085
Li11 -0.00291 0.00018 -0.00068
Li12 0.00221 0.00285 -0.00114
Li13 0.00042 0.00195 0.00034
Li14 0.00009 -0.00023 0.00072
Li15 0.00324 -0.00065 -0.00146
Li16 0.00044 -0.00021 0.00114
Li17 -0.00021 -0.00033 0.00072
Li18 0.00033 0.00042 0.00041
Li19 0.00049 0.00001 0.00021
Ag1 0.00020 -0.00059 -0.00043
Ag2 -0.00026 -0.00022 0.00121
K1 0.00044 0.00007 0.00059
K2 0.00040 -0.00043 -0.00018
Cl1 0.00065 -0.00018 0.00023
Cl2 0.00019 -0.00055 0.00032
Cl3 -0.00016 0.00040 -0.00103
Cl4 0.00269 -0.00061 0.00067
Cl5 0.00079 -0.00003 -0.00047
Cl6 0.00110 -0.00012 0.00024
Cl7 0.00023 0.00027 -0.00038
Cl8 -0.00029 -0.00051 -0.00017
Cl9 0.00006 0.00036 0.00004
Cl10 -0.00002 0.00008 0.00126
Cl11 -0.00095 -0.00063 -0.00138
Cl12 -0.00143 0.00124 0.00038
Cl13 0.00096 -0.00048 -0.00053
Cl14 -0.00005 0.00083 -0.00038
Cl15 -0.00038 0.00232 0.00115
Cl16 -0.00010 -0.00037 -0.00086
Cl17 0.00065 -0.00052 0.00190
Cl18 0.00124 0.00047 0.00112
Cl19 -0.00078 -0.00020 0.00057
Cl20 -0.00045 0.00050 -0.00177
Cl21 0.00030 0.00083 0.00074
Cl22 0.00356 0.00027 0.00188
Cl23 0.00420 -0.00095 0.00237
Cl24 -0.00099 -0.00047 -0.00063
Cl25 -0.00218 -0.00036 -0.00024
Cl26 -0.00093 -0.00095 0.00027
Cl27 0.00617 -0.00123 -0.00258
Cl28 -0.00213 -0.00030 -0.00016
Cl29 0.00333 -0.00044 -0.00082
Cl30 0.00014 0.00095 0.00003
Cl31 -0.00172 -0.00021 -0.00039
Cl32 0.01156 -0.00220 -0.00496

Li3 moved by -0.01500 0.00000 0.00000
Na1 0.00088 -0.00004 0.00018
Na2 0.00030 -0.00012 0.00049
Na3 0.00180 -0.00072 0.00084
Na4 -0.00100 0.00007 0.00020
Na5 0.00117 0.00145 -0.00010
Cu1 0.00122 0.00172 0.00000
Cu2 -0.00146 0.00010 -0.00045
Cu3 0.00012 0.00038 -0.00017
Cu4 -0.00086 -0.00034 0.00059
Li1 -0.00220 -0.00271 0.00041
Li2 -0.00387 0.00161 -0.00206
Li3 0.03362 -0.00566 -0.00851
Li4 -0.00202 -0.00135 -0.00122
Li5 -0.00416 0.00129 -0.00182
Li6 0.00086 0.00256 -0.00076
Li7 -0.00082 -0.00016 -0.00099
Li8 -0.00040 -0.00144 -0.00124
Li9 -0.00014 0.00005 -0.00106
Li10 0.00126 0.00242 -0.00085
Li11 0.00334 -0.00096 0.00212
Li12 -0.00133 -0.00268 0.00065
Li13 -0.00117 -0.00182 -0.00158
Li14 -0.00041 0.00015 0.00030
Li15 -0.00219 0.00056 0.00093
Li16 0.00003 -0.00071 0.00144
Li17 -0.00005 0.00027 0.00114
Li18 0.00030 0.00011 0.00025
Li19 0.00037 0.00003 0.00044
Ag1 -0.00043 -0.00025 -0.00076
Ag2 -0.00004 -0.00071 0.00097
K1 -0.00066 0.00050 -0.00068
K2 0.00008 -0.00014 0.00042
Cl1 -0.00038 0.00062 -0.00088
Cl2 0.00017 0.00022 0.00036
Cl3 0.00010 -0.00056 -0.00056
Cl4 -0.00298 0.00076 0.00114
Cl5 0.00114 -0.00003 -0.00039
Cl6 -0.00072 0.00002 0.00017
Cl7 -0.00019 0.00044 -0.00004
Cl8 -0.00045 0.00039 0.00011
Cl9 0.00042 0.00020 -0.00057
Cl10 0.00051 -0.00014 -0.00141
Cl11 -0.00065 -0.00014 -0.00106
Cl12 -0.00031 -0.00061 -0.00024
Cl13 -0.00081 -0.00034 -0.00057
Cl14 0.00007 0.00083 -0.00044
Cl15 0.00085 -0.00032 0.00051
Cl16 0.00096 0.00038 -0.00026
Cl17 0.00073 -0.00006 0.00213
Cl18 -0.00059 0.00057 0.00049
Cl19 -0.00095 0.00069 0.00078
Cl20 -0.00104 0.00065 -0.00066
Cl21 0.00100 -0.00153 0.00138
Cl22 -0.00434 -0.00031 -0.00167
Cl23 -0.00114 0.00089 0.00203
Cl24 -0.00097 -0.00075 -0.00091
Cl25 0.00234 0.00059 0.00076
Cl26 0.00292 0.00007 0.00131
Cl27 -0.00670 0.00083 0.00350
Cl28 0.00116 0.00125 -0.00072
Cl29 -0.00222 0.00012 0.00014
Cl30 0.00108 -0.00138 0.00056
Cl31 0.00083 0.00049 -0.00067
Cl32 -0.01199 0.00267 0.00655

Li3 moved by 0.00396 0.01447 0.00000
Na1 0.00102 0.00061 0.00029
Na2 -0.00016 -0.00018 0.00002
Na3 -0.00022 -0.00100 -0.00070
Na4 -0.00002 -0.00015 0.00119
Na5 -0.00180 0.00141 -0.00297
Cu1 -0.00272 0.00044 -0.00378
Cu2 0.00037 -0.00032 -0.00050
Cu3 0.00008 0.00046 0.00001
Cu4 -0.00068 -0.00036 0.00050
Li1 0.00263 -0.00033 -0.00212
Li2 -0.00007 -0.00013 -0.00085
Li3 -0.00342 -0.01540 -0.00001
Li4 0.00082 0.00049 0.00297
Li5 -0.00028 -0.00031 -0.00069
Li6 -0.00347 0.00080 0.00105
Li7 -0.00039 0.00030 -0.00079
Li8 0.00188 0.00663 -0.00139
Li9 0.00007 0.00047 -0.00087
Li10 -0.00277 0.00120 0.00098
Li11 -0.00002 -0.00114 0.00079
Li12 0.00349 -0.00022 -0.00224
Li13 0.00131 -0.00002 0.00187
Li14 -0.00025 0.00000 0.00027
Li15 0.00065 0.00006 -0.00005
Li16 0.00047 -0.00057 0.00109
Li17 -0.00033 0.00001 0.00106
Li18 0.00043 0.00084 0.00030
Li19 0.00043 0.00002 0.00035
Ag1 -0.00037 -0.00032 -0.00084
Ag2 0.00009 -0.00055 0.00155
K1 -0.00020 0.00019 -0.00013
K2 0.00012 -0.00023 0.00022
Cl1 -0.00010 0.00023 0.00070
Cl2 -0.00029 -0.00169 0.00023
Cl3 0.00001 -0.00005 -0.00069
Cl4 -0.00035 -0.00031 0.00036
Cl5 0.00091 -0.00017 -0.00041
Cl6 0.00036 -0.00018 -0.00077
Cl7 0.00003 0.00038 -0.00021
Cl8 -0.00079 -0.00185 0.00001
Cl9 0.00024 0.00035 -0.00026
Cl10 0.00029 0.00009 -0.00010
Cl11 -0.00082 -0.00036 -0.00132
Cl12 -0.00086 0.00025 0.00004
Cl13 0.00020 -0.00041 -0.00168
Cl14 -0.00004 0.00076 -0.00040
Cl15 0.00019 0.00094 0.00078
Cl16 0.00045 0.00008 -0.00066
Cl17 -0.00002 -0.00161 0.00152
Cl18 0.00046 0.00054 0.00178
Cl19 -0.00112 -0.00151 0.00064
Cl20 -0.00077 0.00051 -0.00127
Cl21 0.00154 -0.00060 0.00144
Cl22 0.00028 0.00312 0.00001
Cl23 0.00190 -0.00033 0.00301
Cl24 -0.00098 -0.00073 -0.00054
Cl25 -0.00068 0.00043 0.00011
Cl26 0.00007 -0.00003 0.00054
Cl27 -0.00008 0.00290 0.00073
Cl28 -0.00043 0.00088 -0.00048
Cl29 0.00158 0.00275 0.00005
Cl30 0.00142 -0.00064 0.00045
Cl31 -0.00049 0.00036 -0.00049
Cl32 0.00123 0.00315 0.00023

Li3 moved by -0.00396 -0.01447 0.00000
Na1 0.00071 -0.00059 0.00023
Na2 0.00022 -0.00031 0.00094
Na3 0.00009 0.00034 -0.00068
Na4 -0.00015 -0.00028 0.00114
Na5 0.00161 -0.00140 0.00283
Cu1 0.00175 -0.00110 0.00268
Cu2 0.00005 -0.00015 -0.00110
Cu3 -0.00005 0.00034 -0.00028
Cu4 -0.00073 -0.00034 0.00063
Li1 -0.00315 0.00068 0.00135
Li2 -0.00022 0.00149 -0.00047
Li3 0.00388 0.01477 -0.00119
Li4 -0.00343 0.00066 -0.00322
Li5 -0.00043 0.00099 -0.00029
Li6 0.00233 -0.00139 -0.00282
Li7 -0.00045 -0.00090 -0.00112
Li8 -0.00142 -0.00623 -0.00120
Li9 0.00017 -0.00067 -0.00113
Li10 0.00224 -0.00144 -0.00270
Li11 0.00046 0.00036 0.00067
Li12 -0.00258 0.00034 0.00175
Li13 -0.00208 0.00017 -0.00314
Li14 -0.00006 -0.00007 0.00074
Li15 0.00037 -0.00014 -0.00047
Li16 0.00000 -0.00036 0.00148
Li17 0.00007 -0.00007 0.00080
Li18 0.00020 -0.00031 0.00034
Li19 0.00043 0.00003 0.00029
Ag1 0.00014 -0.00051 -0.00035
Ag2 -0.00040 -0.00038 0.00064
K1 -0.00003 0.00039 0.00004
K2 0.00036 -0.00034 0.00002
Cl1 0.00036 0.00023 -0.00134
Cl2 0.00067 0.00136 0.00047
Cl3 -0.00007 -0.00012 -0.00090
Cl4 0.00020 0.00101 0.00146
Cl5 0.00102 0.00012 -0.00045
Cl6 0.00002 0.00006 0.00119
Cl7 0.00001 0.00033 -0.00021
Cl8 0.00002 0.00173 -0.00006
Cl9 0.00024 0.00021 -0.00026
Cl10 0.00021 -0.00014 -0.00007
Cl11 -0.00077 -0.00040 -0.00112
Cl12 -0.00087 0.00037 0.00009
Cl13 -0.00004 -0.00039 0.00057
Cl14 0.00007 0.00091 -0.00042
Cl15 0.00028 0.00108 0.00089
Cl16 0.00041 -0.00007 -0.00046
Cl17 0.00139 0.00104 0.00249
Cl18 0.00019 0.00048 -0.00017
Cl19 -0.00058 0.00199 0.00070
Cl20 -0.00072 0.00064 -0.00118
Cl21 -0.00025 -0.00011 0.00068
Cl22 -0.00122 -0.00313 -0.00006
Cl23 0.00100 -0.00027 0.00136
Cl24 -0.00098 -0.00049 -0.00101
Cl25 0.00085 -0.00022 0.00041
Cl26 0.00192 -0.00083 0.00104
Cl27 -0.00111 -0.00310 0.00067
Cl28 -0.00054 0.00005 -0.00041
Cl29 -0.00036 -0.00309 -0.00058
Cl30 -0.00018 0.00022 0.00013
Cl31 -0.00040 -0.00007 -0.00059
Cl32 -0.00065 -0.00297 0.00067

Li3 moved by 0.00303 0.00504 0.01380
Na1 0.00087 0.00011 0.00054
Na2 -0.00007 -0.00051 0.00132
Na3 -0.00136 -0.00029 0.00180
Na4 0.00089 -0.00063 0.00320
Na5 -0.00077 -0.00249 -0.00109
Cu1 -0.00213 -0.00374 -0.00221
Cu2 -0.00022 0.00009 -0.00035
Cu3 -0.00030 0.00061 0.00035
Cu4 -0.00061 -0.00044 0.00112
Li1 0.00006 -0.00132 -0.00205
Li2 0.00133 -0.00018 -0.00396
Li3 0.00234 -0.00632 -0.02468
Li4 0.00044 0.00341 0.00092
Li5 0.00093 -0.00044 -0.00375
Li6 -0.00170 0.00167 -0.00071
Li7 -0.00038 -0.00010 -0.00137
Li8 0.00088 0.00272 -0.00151
Li9 0.00020 0.00027 -0.00149
Li10 -0.00123 0.00210 -0.00089
Li11 -0.00154 -0.00008 0.00416
Li12 0.00077 -0.00151 -0.00193
Li13 0.00128 0.00285 0.00017
Li14 -0.00006 -0.00029 0.00030
Li15 -0.00026 0.00046 0.00059
Li16 0.00019 -0.00062 0.00204
Li17 -0.00038 0.00022 0.00164
Li18 0.00040 0.00045 0.00042
Li19 0.00029 0.00017 0.00068
Ag1 -0.00004 -0.00060 -0.00049
Ag2 -0.00004 -0.00021 0.00245
K1 0.00046 -0.00012 0.00152
K2 0.00014 -0.00019 0.00091
Cl1 0.00057 0.00116 -0.00069
Cl2 0.00012 -0.00083 0.00069
Cl3 -0.00022 0.00068 -0.00150
Cl4 0.00008 -0.00003 0.00378
Cl5 0.00101 -0.00002 -0.00106
Cl6 0.00032 -0.00125 -0.00096
Cl7 0.00009 0.00030 -0.00117
Cl8 -0.00057 -0.00072 0.00050
Cl9 0.00031 0.00031 -0.00095
Cl10 0.00046 -0.00013 -0.00093
Cl11 -0.00099 -0.00084 -0.00195
Cl12 -0.00072 -0.00021 0.00003
Cl13 0.00023 -0.00137 -0.00187
Cl14 -0.00005 0.00089 -0.00101
Cl15 0.00040 0.00044 0.00070
Cl16 0.00000 -0.00075 -0.00148
Cl17 0.00054 -0.00070 0.00207
Cl18 0.00104 0.00149 0.00047
Cl19 -0.00111 -0.00039 0.00116
Cl20 -0.00059 0.00043 -0.00268
Cl21 0.00062 0.00017 0.00235
Cl22 0.00196 0.00159 0.00580
Cl23 0.00201 -0.00032 0.00534
Cl24 -0.00092 -0.00037 -0.00128
Cl25 -0.00004 -0.00011 0.00148
Cl26 0.00055 -0.00049 0.00201
Cl27 -0.00187 0.00134 0.00497
Cl28 -0.00074 0.00116 -0.00058
Cl29 0.00041 0.00067 0.00184
Cl30 0.00069 -0.00007 0.00129
Cl31 -0.00089 0.00079 -0.00060
Cl32 -0.00310 0.00212 0.00647

Li3 moved by -0.00303 -0.00504 -0.01380
Na1 0.00085 -0.00010 -0.00003
Na2 0.00012 0.00002 -0.00037
Na3 0.00121 -0.00038 -0.00315
Na4 -0.00107 0.00021 -0.00089
Na5 0.00061 0.00251 0.00100
Cu1 0.00111 0.00306 0.00105
Cu2 0.00064 -0.00056 -0.00125
Cu3 0.00033 0.00020 -0.00063
Cu4 -0.00081 -0.00026 0.00000
Li1 -0.00054 0.00166 0.00126
Li2 -0.00159 0.00154 0.00263
Li3 -0.00200 0.00576 0.02332
Li4 -0.00306 -0.00221 -0.00121
Li5 -0.00167 0.00114 0.00279
Li6 0.00060 -0.00226 -0.00109
Li7 -0.00046 -0.00050 -0.00054
Li8 -0.00043 -0.00233 -0.00109
Li9 0.00005 -0.00048 -0.00051
Li10 0.00068 -0.00234 -0.00080
Li11 0.00200 -0.00070 -0.00276
Li12 0.00010 0.00165 0.00147
Li13 -0.00206 -0.00274 -0.00142
Li14 -0.00027 0.00022 0.00072
Li15 0.00128 -0.00054 -0.00111
Li16 0.00028 -0.00031 0.00053
Li17 0.00013 -0.00028 0.00021
Li18 0.00023 0.00008 0.00024
Li19 0.00056 -0.00012 -0.00004
Ag1 -0.00019 -0.00024 -0.00070
Ag2 -0.00026 -0.00071 -0.00028
K1 -0.00068 0.00069 -0.00161
K2 0.00033 -0.00038 -0.00067
Cl1 -0.00031 -0.00072 0.00003
Cl2 0.00025 0.00050 -0.00001
Cl3 0.00016 -0.00085 -0.00009
Cl4 -0.00036 0.00023 -0.00195
Cl5 0.00092 -0.00003 0.00020
Cl6 0.00006 0.00115 0.00137
Cl7 -0.00005 0.00042 0.00075
Cl8 -0.00018 0.00059 -0.00056
Cl9 0.00017 0.00025 0.00042
Cl10 0.00003 0.00008 0.00076
Cl11 -0.00061 0.00008 -0.00049
Cl12 -0.00102 0.00084 0.00010
Cl13 -0.00007 0.00055 0.00077
Cl14 0.00008 0.00078 0.00019
Cl15 0.00007 0.00157 0.00097
Cl16 0.00087 0.00076 0.00037
Cl17 0.00084 0.00012 0.00195
Cl18 -0.00038 -0.00046 0.00115
Cl19 -0.00061 0.00088 0.00020
Cl20 -0.00090 0.00071 0.00024
Cl21 0.00068 -0.00086 -0.00023
Cl22 -0.00248 -0.00166 -0.00524
Cl23 0.00104 0.00020 -0.00096
Cl24 -0.00104 -0.00085 -0.00027
Cl25 0.00021 0.00033 -0.00096
Cl26 0.00144 -0.00038 -0.00043
Cl27 0.00086 -0.00158 -0.00367
Cl28 -0.00024 -0.00023 -0.00030
Cl29 0.00054 -0.00096 -0.00282
Cl30 0.00054 -0.00035 -0.00072
Cl31 0.00001 -0.00051 -0.00047
Cl32 0.00344 -0.00190 -0.00547

Li4 moved by 0.01500 0.00000 0.00000
Na1 -0.00036 -0.00209 0.00015
Na2 0.00001 -0.00008 0.00066
Na3 0.00146 0.00171 -0.00128
Na4 0.00010 -0.00041 0.00101
Na5 0.00092 -0.00017 0.00093
Cu1 -0.00001 0.00142 -0.00045
Cu2 0.00350 -0.00129 0.00083
Cu3 0.00001 0.00164 0.00114
Cu4 -0.00061 -0.00048 0.00059
Li1 0.00015 0.00007 -0.00049
Li2 -0.00146 -0.00148 -0.00054
Li3 0.00094 0.00171 0.00039
Li4 -0.02122 -0.00546 -0.00244
Li5 0.00211 -0.00021 -0.00144
Li6 0.00349 -0.00124 0.00019
Li7 0.00128 0.00202 -0.00182
Li8 -0.00119 -0.00133 -0.00176
Li9 0.00041 -0.00029 -0.00090
Li10 -0.00027 0.00000 -0.00086
Li11 0.00006 -0.00015 0.00081
Li12 -0.00244 0.00072 -0.00133
Li13 -0.00036 0.00002 -0.00081
Li14 0.00002 0.00017 0.00040
Li15 0.00054 -0.00030 -0.00044
Li16 0.00000 -0.00037 0.00129
Li17 0.00025 -0.00028 0.00179
Li18 -0.00010 0.00017 0.00022
Li19 0.00073 0.00008 0.00036
Ag1 0.00027 -0.00052 -0.00069
Ag2 -0.00233 -0.00008 -0.00047
K1 -0.00095 -0.00032 0.00007
K2 0.00182 -0.00049 -0.00037
Cl1 0.00055 0.00008 -0.00096
Cl2 0.00004 0.00037 0.00010
Cl3 -0.00023 -0.00009 -0.00081
Cl4 0.00520 -0.00082 0.00525
Cl5 0.00094 0.00008 -0.00039
Cl6 0.00045 -0.00010 0.00004
Cl7 0.00022 -0.00016 0.00017
Cl8 0.00032 -0.00036 0.00048
Cl9 -0.00053 0.00021 -0.00031
Cl10 0.00001 -0.00021 -0.00028
Cl11 -0.00059 -0.00047 -0.00431
Cl12 -0.00096 0.00032 0.00008
Cl13 0.00422 -0.00095 -0.00050
Cl14 -0.00027 0.00138 -0.00034
Cl15 -0.00167 0.00042 0.00040
Cl16 0.00015 0.00013 -0.00009
Cl17 0.00503 0.00495 0.00190
Cl18 0.00042 -0.00017 0.00055
Cl19 -0.00142 0.00137 0.00070
Cl20 0.00016 0.00078 -0.00137
Cl21 0.00085 -0.00104 0.00099
Cl22 0.00200 0.00150 -0.00002
Cl23 0.00165 -0.00033 0.00227
Cl24 -0.00092 -0.00079 -0.00104
Cl25 -0.00040 0.00096 0.00059
Cl26 0.00109 0.00028 0.00164
Cl27 0.00032 -0.00022 0.00062
Cl28 -0.00082 0.00157 -0.00064
Cl29 0.00021 -0.00048 -0.00052
Cl30 -0.00060 -0.00056 0.00044
Cl31 -0.00056 0.00016 0.00048
Cl32 -0.00166 -0.00055 0.00012

Li4 moved by -0.01500 0.00000 0.00000
Na1 0.00210 0.00210 0.00036
Na2 0.00005 -0.00041 0.00029
Na3 -0.00160 -0.00239 -0.00008
Na4 -0.00027 -0.00001 0.00131
Na5 -0.00108 0.00018 -0.00102
Cu1 -0.00098 -0.00207 -0.00069
Cu2 -0.00304 0.00080 -0.00240
Cu3 0.00001 -0.00083 -0.00143
Cu4 -0.00081 -0.00023 0.00054
Li1 -0.00064 0.00025 -0.00029
Li2 0.00118 0.00283 -0.00076
Li3 -0.00045 -0.00231 -0.00164
Li4 0.01886 0.00639 0.00230
Li5 -0.00284 0.00090 0.00045
Li6 -0.00462 0.00067 -0.00201
Li7 -0.00212 -0.00258 -0.00010
Li8 0.00165 0.00172 -0.00082
Li9 -0.00016 0.00008 -0.00110
Li10 -0.00029 -0.00024 -0.00084
Li11 0.00038 -0.00064 0.00063
Li12 0.00331 -0.00057 0.00086
Li13 -0.00040 0.00011 -0.00042
Li14 -0.00034 -0.00024 0.00062
Li15 0.00050 0.00022 -0.00009
Li16 0.00047 -0.00056 0.00129
Li17 -0.00051 0.00022 0.00007
Li18 0.00073 0.00036 0.00043
Li19 0.00012 -0.00003 0.00029
Ag1 -0.00051 -0.00032 -0.00050
Ag2 0.00203 -0.00085 0.00266
K1 0.00071 0.00089 -0.00017
K2 -0.00135 -0.00008 0.00062
Cl1 -0.00028 0.00036 0.00030
Cl2 0.00033 -0.00070 0.00058
Cl3 0.00017 -0.00008 -0.00078
Cl4 -0.00563 0.00102 -0.00371
Cl5 0.00099 -0.00014 -0.00047
Cl6 -0.00007 -0.00001 0.00037
Cl7 -0.00019 0.00088 -0.00059
Cl8 -0.00107 0.00023 -0.00054
Cl9 0.00101 0.00036 -0.00022
Cl10 0.00049 0.00015 0.00012
Cl11 -0.00097 -0.00029 0.00187
Cl12 -0.00078 0.00031 0.00005
Cl13 -0.00451 0.00025 -0.00027
Cl14 0.00029 0.00029 -0.00049
Cl15 0.00214 0.00158 0.00126
Cl16 0.00071 -0.00012 -0.00102
Cl17 -0.00368 -0.00544 0.00213
Cl18 0.00022 0.00121 0.00108
Cl19 -0.00030 -0.00088 0.00066
Cl20 -0.00165 0.00036 -0.00107
Cl21 0.00047 0.00034 0.00112
Cl22 -0.00288 -0.00146 0.00001
Cl23 0.00141 0.00027 0.00211
Cl24 -0.00103 -0.00043 -0.00051
Cl25 0.00056 -0.00074 -0.00007
Cl26 0.00115 -0.00121 -0.00022
Cl27 -0.00144 0.00001 0.00073
Cl28 -0.00015 -0.00062 -0.00025
Cl29 0.00099 0.00014 -0.00003
Cl30 0.00182 0.00013 0.00015
Cl31 -0.00033 0.00011 -0.00154
Cl32 0.00210 0.00077 0.00087

Li4 moved by 0.00396 0.01447 0.00000
Na1 -0.00128 0.00163 0.00199
Na2 -0.00003 0.00020 0.00047
Na3 0.00196 -0.00047 -0.00212
Na4 -0.00021 -0.00018 0.00130
Na5 -0.00009 0.00012 -0.00008
Cu1 0.00145 0.00652 -0.00042
Cu2 0.00026 -0.00112 -0.00112
Cu3 0.00155 -0.00002 0.00358
Cu4 -0.00069 -0.00031 0.00052
Li1 -0.00014 0.00071 -0.00028
Li2 -0.00279 0.00186 0.00117
Li3 0.00229 -0.00036 0.00238
Li4 -0.01250 -0.04033 -0.00027
Li5 -0.00020 0.00035 -0.00020
Li6 -0.00046 -0.00110 -0.00096
Li7 0.00250 -0.00046 -0.00297
Li8 -0.00132 0.00150 -0.00402
Li9 -0.00003 -0.00001 -0.00115
Li10 -0.00016 0.00047 -0.00071
Li11 0.00045 -0.00049 0.00121
Li12 0.00032 -0.00071 -0.00018
Li13 -0.00037 0.00007 -0.00047
Li14 0.00004 -0.00009 0.00037
Li15 0.00030 0.00001 0.00000
Li16 0.00033 -0.00047 0.00154
Li17 -0.00002 -0.00007 0.00112
Li18 0.00009 0.00035 0.00004
Li19 0.00052 0.00000 0.00026
Ag1 -0.00004 0.00012 -0.00074
Ag2 -0.00044 -0.00094 0.00107
K1 -0.00123 0.00142 -0.00223
K2 0.00045 -0.00036 0.00024
Cl1 0.00015 0.00026 -0.00040
Cl2 0.00021 -0.00016 0.00038
Cl3 -0.00004 -0.00017 -0.00081
Cl4 0.00059 0.00277 0.00096
Cl5 0.00100 -0.00007 -0.00017
Cl6 0.00019 -0.00013 0.00007
Cl7 -0.00009 0.00041 0.00026
Cl8 -0.00055 -0.00013 0.00093
Cl9 0.00011 0.00042 -0.00021
Cl10 0.00022 0.00002 -0.00042
Cl11 -0.00029 0.00159 -0.00141
Cl12 -0.00091 0.00018 0.00000
Cl13 0.00111 0.00282 -0.00073
Cl14 -0.00009 0.00072 -0.00045
Cl15 -0.00064 0.00148 0.00086
Cl16 0.00045 0.00008 -0.00063
Cl17 0.00557 0.01548 0.00181
Cl18 -0.00048 -0.00180 0.00114
Cl19 -0.00002 -0.00021 0.00085
Cl20 -0.00044 0.00065 -0.00195
Cl21 0.00054 -0.00272 0.00094
Cl22 0.00190 0.01048 -0.00067
Cl23 0.00105 -0.00128 0.00197
Cl24 -0.00157 -0.00133 -0.00124
Cl25 0.00012 0.00004 0.00017
Cl26 0.00154 0.00210 0.00085
Cl27 -0.00036 -0.00019 -0.00054
Cl28 0.00020 0.00016 -0.00029
Cl29 0.00060 -0.00004 -0.00050
Cl30 0.00062 -0.00003 0.00033
Cl31 -0.00044 0.00025 -0.00062
Cl32 -0.00078 0.00052 0.00012

Li4 moved by -0.00396 -0.01447 0.00000
Na1 0.00299 -0.00161 -0.00146
Na2 0.00008 -0.00069 0.00050
Na3 -0.00211 -0.00019 0.00077
Na4 0.00004 -0.00024 0.00102
Na5 -0.00007 -0.00010 -0.00002
Cu1 -0.00245 -0.00720 -0.00074
Cu2 0.00013 0.00066 -0.00048
Cu3 -0.00151 0.00080 -0.00383
Cu4 -0.00072 -0.00039 0.00060
Li1 -0.00036 -0.00038 -0.00050
Li2 0.00256 -0.00051 -0.00250
Li3 -0.00183 -0.00023 -0.00366
Li4 0.00952 0.04145 -0.00014
Li5 -0.00055 0.00035 -0.00078
Li6 -0.00062 0.00050 -0.00083
Li7 -0.00332 -0.00014 0.00103
Li8 0.00175 -0.00110 0.00139
Li9 0.00028 -0.00020 -0.00085
Li10 -0.00040 -0.00071 -0.00100
Li11 -0.00001 -0.00030 0.00023
Li12 0.00055 0.00086 -0.00028
Li13 -0.00039 0.00006 -0.00077
Li14 -0.00036 0.00002 0.00065
Li15 0.00074 -0.00009 -0.00053
Li16 0.00014 -0.00046 0.00104
Li17 -0.00024 0.00001 0.00073
Li18 0.00053 0.00018 0.00062
Li19 0.00033 0.00005 0.00038
Ag1 -0.00019 -0.00096 -0.00046
Ag2 0.00013 0.00001 0.00109
K1 0.00102 -0.00085 0.00216
K2 0.00003 -0.00021 0.00000
Cl1 0.00012 0.00018 -0.00026
Cl2 0.00017 -0.00016 0.00031
Cl3 -0.00002 0.00000 -0.00078
Cl4 -0.00081 -0.00266 0.00098
Cl5 0.00092 0.00002 -0.00069
Cl6 0.00019 0.00002 0.00034
Cl7 0.00013 0.00030 -0.00068
Cl8 -0.00020 0.00001 -0.00098
Cl9 0.00037 0.00014 -0.00032
Cl10 0.00028 -0.00008 0.00026
Cl11 -0.00130 -0.00234 -0.00102
Cl12 -0.00083 0.00045 0.00013
Cl13 -0.00088 -0.00365 -0.00041
Cl14 0.00011 0.00096 -0.00037
Cl15 0.00109 0.00053 0.00080
Cl16 0.00041 -0.00007 -0.00048
Cl17 -0.00364 -0.01451 0.00225
Cl18 0.00113 0.00284 0.00048
Cl19 -0.00169 0.00071 0.00051
Cl20 -0.00105 0.00051 -0.00049
Cl21 0.00077 0.00202 0.00118
Cl22 -0.00313 -0.01191 0.00065
Cl23 0.00203 0.00123 0.00243
Cl24 -0.00040 0.00011 -0.00031
Cl25 0.00004 0.00018 0.00035
Cl26 0.00043 -0.00296 0.00075
Cl27 -0.00077 -0.00003 0.00190
Cl28 -0.00118 0.00077 -0.00059
Cl29 0.00060 -0.00031 -0.00005
Cl30 0.00060 -0.00039 0.00025
Cl31 -0.00045 0.00003 -0.00045
Cl32 0.00124 -0.00033 0.00087

Li4 moved by 0.00303 0.00504 0.01380
Na1 -0.00015 0.00230 0.00048
Na2 0.00006 0.00000 0.00080
Na3 0.00007 -0.00160 -0.00178
Na4 -0.00029 -0.00001 0.00192
Na5 0.00100 -0.00020 0.00195
Cu1 0.00037 0.00235 -0.00066
Cu2 0.00129 -0.00111 -0.00406
Cu3 0.00059 0.00233 0.00084
Cu4 -0.00069 -0.00051 0.00091
Li1 -0.00018 0.00049 -0.00072
Li2 -0.00111 0.00249 -0.00062
Li3 0.00201 0.00257 0.00041
Li4 -0.00924 -0.01390 -0.01867
Li5 -0.00107 0.00078 0.00029
Li6 0.00138 -0.00103 -0.00416
Li7 0.00016 -0.00158 -0.00279
Li8 -0.00096 -0.00240 -0.00263
Li9 0.00027 -0.00038 -0.00113
Li10 -0.00016 0.00004 -0.00066
Li11 0.00034 -0.00007 0.00191
Li12 -0.00133 0.00032 0.00290
Li13 -0.00049 0.00010 -0.00016
Li14 -0.00020 -0.00015 0.00122
Li15 0.00028 0.00014 0.00055
Li16 0.00016 -0.00030 0.00199
Li17 0.00036 -0.00041 0.00258
Li18 0.00016 -0.00007 0.00115
Li19 0.00045 -0.00010 0.00109
Ag1 0.00011 -0.00008 -0.00116
Ag2 -0.00099 -0.00078 0.00377
K1 -0.00038 -0.00106 -0.00059
K2 0.00013 0.00007 0.00074
Cl1 0.00027 0.00016 -0.00178
Cl2 0.00005 0.00070 -0.00050
Cl3 -0.00011 0.00000 -0.00150
Cl4 0.00481 -0.00034 0.01063
Cl5 0.00108 0.00028 -0.00101
Cl6 0.00016 -0.00001 -0.00084
Cl7 0.00019 0.00108 -0.00079
Cl8 0.00019 0.00086 -0.00024
Cl9 -0.00009 0.00093 -0.00061
Cl10 0.00008 -0.00050 -0.00118
Cl11 -0.00315 0.00008 -0.00390
Cl12 -0.00087 0.00039 -0.00053
Cl13 -0.00060 0.00117 0.00285
Cl14 0.00005 0.00040 -0.00054
Cl15 0.00011 0.00113 0.00214
Cl16 0.00058 0.00001 -0.00144
Cl17 0.00307 0.00628 0.00499
Cl18 -0.00014 -0.00045 0.00137
Cl19 -0.00094 0.00060 0.00181
Cl20 -0.00057 -0.00022 -0.00232
Cl21 0.00045 -0.00125 0.00147
Cl22 0.00086 0.00390 0.00226
Cl23 0.00155 -0.00050 0.00249
Cl24 -0.00101 -0.00087 -0.00080
Cl25 0.00022 -0.00036 0.00011
Cl26 0.00316 -0.00015 0.00274
Cl27 -0.00037 -0.00130 -0.00034
Cl28 -0.00043 0.00033 0.00051
Cl29 0.00019 -0.00079 -0.00115
Cl30 0.00009 0.00041 0.00020
Cl31 -0.00036 0.00004 -0.00138
Cl32 -0.00049 -0.00027 0.00150

Li4 moved by -0.00303 -0.00504 -0.01380
Na1 0.00186 -0.00227 0.00002
Na2 0.00000 -0.00049 0.00015
Na3 -0.00019 0.00093 0.00040
Na4 0.00011 -0.00041 0.00040
Na5 -0.00116 0.00021 -0.00206
Cu1 -0.00137 -0.00301 -0.00049
Cu2 -0.00087 0.00064 0.00244
Cu3 -0.00057 -0.00150 -0.00114
Cu4 -0.00073 -0.00020 0.00022
Li1 -0.00031 -0.00016 -0.00006
Li2 0.00085 -0.00113 -0.00068
Li3 -0.00155 -0.00319 -0.00166
Li4 0.00722 0.01477 0.01920
Li5 0.00032 -0.00009 -0.00126
Li6 -0.00247 0.00044 0.00238
Li7 -0.00102 0.00098 0.00089
Li8 0.00142 0.00281 0.00005
Li9 -0.00002 0.00017 -0.00086
Li10 -0.00040 -0.00029 -0.00104
Li11 0.00010 -0.00072 -0.00047
Li12 0.00222 -0.00017 -0.00340
Li13 -0.00027 0.00003 -0.00107
Li14 -0.00012 0.00008 -0.00020
Li15 0.00077 -0.00022 -0.00108
Li16 0.00031 -0.00062 0.00058
Li17 -0.00061 0.00035 -0.00072
Li18 0.00046 0.00060 -0.00050
Li19 0.00041 0.00015 -0.00045
Ag1 -0.00033 -0.00076 -0.00004
Ag2 0.00066 -0.00015 -0.00158
K1 0.00015 0.00162 0.00049
K2 0.00036 -0.00064 -0.00051
Cl1 -0.00001 0.00028 0.00113
Cl2 0.00032 -0.00103 0.00118
Cl3 0.00005 -0.00017 -0.00009
Cl4 -0.00562 0.00067 -0.00960
Cl5 0.00085 -0.00033 0.00016
Cl6 0.00022 -0.00010 0.00125
Cl7 -0.00015 -0.00037 0.00037
Cl8 -0.00094 -0.00099 0.00018
Cl9 0.00056 -0.00036 0.00008
Cl10 0.00041 0.00045 0.00101
Cl11 0.00155 -0.00083 0.00148
Cl12 -0.00087 0.00024 0.00065
Cl13 0.00062 -0.00195 -0.00386
Cl14 -0.00002 0.00127 -0.00028
Cl15 0.00035 0.00087 -0.00047
Cl16 0.00028 0.00000 0.00033
Cl17 -0.00165 -0.00668 -0.00102
Cl18 0.00078 0.00148 0.00025
Cl19 -0.00078 -0.00011 -0.00046
Cl20 -0.00092 0.00136 -0.00012
Cl21 0.00087 0.00054 0.00064
Cl22 -0.00180 -0.00400 -0.00223
Cl23 0.00152 0.00045 0.00189
Cl24 -0.00095 -0.00035 -0.00074
Cl25 -0.00006 0.00058 0.00040
Cl26 -0.00112 -0.00074 -0.00121
Cl27 -0.00076 0.00109 0.00168
Cl28 -0.00054 0.00062 -0.00139
Cl29 0.00102 0.00046 0.00060
Cl30 0.00115 -0.00084 0.00038
Cl31 -0.00053 0.00024 0.00030
Cl32 0.00094 0.00048 -0.00052

Li5 moved by 0.01500 0.00000 0.00000
Na1 0.00083 0.00004 0.00013
Na2 0.00019 -0.00016 0.00043
Na3 0.00054 -0.00052 0.00070
Na4 -0.00236 0.00031 0.00004
Na5 0.00187 0.00267 -0.00120
Cu1 -0.00011 -0.00041 -0.00040
Cu2 -0.00204 0.00019 -0.00319
Cu3 0.00019 0.00022 -0.00046
Cu4 -0.00104 -0.00038 0.00048
Li1 -0.00202 -0.00177 -0.00058
Li2 0.00176 0.00329 -0.00172
Li3 0.00403 -0.00126 0.00032
Li4 0.00115 0.00009 -0.00126
Li5 -0.02217 0.00073 -0.00349
Li6 0.00029 0.00214 0.00045
Li7 -0.00181 -0.00266 -0.00097
Li8 0.00047 0.00002 -0.00128
Li9 0.00083 0.00149 -0.00099
Li10 0.00007 -0.00027 -0.00083
Li11 0.00295 -0.00094 -0.00044
Li12 0.00391 -0.00088 0.00089
Li13 -0.00190 -0.00237 -0.00060
Li14 -0.00144 -0.00150 0.00011
Li15 0.00138 0.00184 0.00087
Li16 0.00164 -0.00071 0.00250
Li17 -0.00006 -0.00001 0.00073
Li18 0.00054 0.00003 0.00047
Li19 0.00043 0.00014 0.00034
Ag1 -0.00006 -0.00030 -0.00052
Ag2 -0.00004 -0.00064 0.00092
K1 0.00012 0.00037 -0.00012
K2 0.00004 -0.00006 0.00033
Cl1 -0.00117 -0.00007 -0.00021
Cl2 0.00034 -0.00052 0.00022
Cl3 0.00048 -0.00042 -0.00034
Cl4 -0.00233 -0.00042 0.00058
Cl5 0.00086 0.00067 -0.00078
Cl6 -0.00040 0.00094 0.00064
Cl7 -0.00008 0.00034 -0.00024
Cl8 -0.00069 0.00105 -0.00018
Cl9 0.00053 0.00020 -0.00031
Cl10 -0.00038 -0.00053 -0.00028
Cl11 -0.00103 -0.00021 -0.00051
Cl12 -0.00085 -0.00015 0.00017
Cl13 -0.00041 -0.00081 -0.00092
Cl14 0.00029 0.00082 -0.00067
Cl15 0.00141 0.00101 0.00082
Cl16 0.00129 -0.00005 -0.00060
Cl17 0.00015 0.00065 0.00248
Cl18 0.00004 0.00099 0.00056
Cl19 -0.00069 -0.00020 0.00069
Cl20 -0.00096 0.00070 -0.00034
Cl21 0.00061 -0.00060 0.00096
Cl22 -0.00205 -0.00050 0.00016
Cl23 0.00111 0.00116 0.00200
Cl24 -0.00119 -0.00061 -0.00083
Cl25 0.00303 -0.00009 0.00035
Cl26 0.00580 -0.00113 0.00064
Cl27 -0.00280 -0.00055 0.00023
Cl28 0.00050 0.00003 0.00008
Cl29 -0.00001 0.00112 0.00161
Cl30 0.00353 -0.00156 0.00027
Cl31 0.00139 0.00034 -0.00166
Cl32 0.00547 -0.00036 0.00365

Li5 moved by -0.01500 0.00000 0.00000
Na1 0.00089 -0.00002 0.00038
Na2 -0.00014 -0.00033 0.00053
Na3 -0.00066 -0.00015 -0.00207
Na4 0.00218 -0.00073 0.00228
Na5 -0.00202 -0.00262 0.00108
Cu1 -0.00089 -0.00026 -0.00074
Cu2 0.00247 -0.00067 0.00160
Cu3 -0.00016 0.00058 0.00018
Cu4 -0.00037 -0.00032 0.00065
Li1 0.00152 0.00211 -0.00021
Li2 -0.00203 -0.00196 0.00042
Li3 -0.00352 0.00065 -0.00154
Li4 -0.00379 0.00108 0.00098
Li5 0.02159 -0.00008 0.00209
Li6 -0.00139 -0.00272 -0.00224
Li7 0.00098 0.00207 -0.00096
Li8 -0.00002 0.00038 -0.00132
Li9 -0.00058 -0.00170 -0.00101
Li10 -0.00063 0.00002 -0.00087
Li11 -0.00250 0.00015 0.00187
Li12 -0.00306 0.00104 -0.00138
Li13 0.00112 0.00249 -0.00064
Li14 0.00112 0.00142 0.00092
Li15 -0.00033 -0.00194 -0.00140
Li16 -0.00117 -0.00021 0.00008
Li17 -0.00020 -0.00005 0.00113
Li18 0.00008 0.00050 0.00019
Li19 0.00043 -0.00009 0.00030
Ag1 -0.00017 -0.00054 -0.00068
Ag2 -0.00027 -0.00029 0.00126
K1 -0.00034 0.00020 0.00003
K2 0.00043 -0.00050 -0.00009
Cl1 0.00143 0.00051 -0.00044
Cl2 0.00004 0.00020 0.00046
Cl3 -0.00054 0.00024 -0.00125
Cl4 0.00203 0.00055 0.00123
Cl5 0.00107 -0.00072 -0.00008
Cl6 0.00078 -0.00104 -0.00023
Cl7 0.00011 0.00037 -0.00018
Cl8 -0.00007 -0.00118 0.00012
Cl9 -0.00005 0.00036 -0.00022
Cl10 0.00088 0.00047 0.00011
Cl11 -0.00057 -0.00056 -0.00193
Cl12 -0.00090 0.00078 -0.00005
Cl13 0.00057 -0.00001 -0.00017
Cl14 -0.00026 0.00085 -0.00015
Cl15 -0.00095 0.00099 0.00084
Cl16 -0.00042 0.00006 -0.00052
Cl17 0.00122 -0.00123 0.00154
Cl18 0.00061 0.00004 0.00106
Cl19 -0.00102 0.00069 0.00068
Cl20 -0.00053 0.00045 -0.00209
Cl21 0.00069 -0.00009 0.00116
Cl22 0.00115 0.00050 -0.00017
Cl23 0.00196 -0.00121 0.00239
Cl24 -0.00078 -0.00061 -0.00072
Cl25 -0.00288 0.00029 0.00017
Cl26 -0.00436 0.00042 0.00128
Cl27 0.00168 0.00034 0.00113
Cl28 -0.00147 0.00092 -0.00097
Cl29 0.00144 -0.00151 -0.00229
Cl30 -0.00229 0.00114 0.00031
Cl31 -0.00237 -0.00004 0.00047
Cl32 -0.00481 0.00050 -0.00232

Li5 moved by 0.00396 0.01447 0.00000
Na1 0.00085 0.00002 0.00027
Na2 0.00016 -0.00028 0.00035
Na3 -0.00002 -0.00028 -0.00068
Na4 -0.00021 -0.00098 0.00113
Na5 0.00301 0.00010 -0.00195
Cu1 -0.00069 -0.00033 -0.00084
Cu2 -0.00001 -0.00105 -0.00076
Cu3 -0.00010 0.00042 0.00001
Cu4 -0.00095 -0.00025 0.00022
Li1 -0.00237 0.00139 -0.00357
Li2 0.00298 0.00020 -0.00279
Li3 0.00032 -0.00095 -0.00086
Li4 -0.00119 0.00060 0.00008
Li5 -0.00573 -0.01690 -0.00015
Li6 0.00171 -0.00040 0.00212
Li7 -0.00323 0.00086 0.00108
Li8 0.00011 0.00078 -0.00115
Li9 0.00201 0.00662 -0.00103
Li10 -0.00032 0.00054 -0.00071
Li11 0.00029 -0.00031 0.00103
Li12 0.00038 -0.00069 -0.00035
Li13 -0.00299 0.00137 0.00131
Li14 -0.00200 0.00109 -0.00250
Li15 0.00273 -0.00004 0.00282
Li16 0.00024 -0.00036 0.00122
Li17 -0.00016 -0.00001 0.00095
Li18 0.00013 0.00035 0.00010
Li19 0.00060 0.00063 0.00032
Ag1 0.00005 0.00020 -0.00062
Ag2 -0.00037 -0.00042 0.00130
K1 -0.00003 0.00030 -0.00018
K2 0.00038 -0.00034 0.00043
Cl1 0.00018 0.00043 -0.00029
Cl2 0.00007 -0.00181 0.00029
Cl3 -0.00023 -0.00020 0.00026
Cl4 -0.00097 0.00039 0.00068
Cl5 0.00102 0.00003 -0.00035
Cl6 0.00023 -0.00014 0.00017
Cl7 -0.00002 0.00015 -0.00020
Cl8 0.00064 -0.00053 0.00017
Cl9 0.00026 0.00018 -0.00017
Cl10 0.00028 0.00012 -0.00020
Cl11 -0.00070 -0.00023 -0.00129
Cl12 -0.00138 -0.00167 0.00011
Cl13 0.00005 -0.00029 -0.00066
Cl14 0.00006 0.00084 -0.00030
Cl15 0.00046 0.00113 -0.00041
Cl16 0.00066 -0.00017 -0.00177
Cl17 0.00072 -0.00029 0.00196
Cl18 0.00033 0.00056 0.00090
Cl19 -0.00132 -0.00152 0.00073
Cl20 -0.00068 0.00072 -0.00129
Cl21 0.00047 -0.00159 0.00108
Cl22 -0.00043 0.00020 0.00002
Cl23 0.00243 -0.00043 0.00246
Cl24 -0.00096 -0.00072 -0.00083
Cl25 0.00052 0.00175 0.00037
Cl26 0.00148 0.00231 0.00080
Cl27 -0.00151 0.00028 0.00052
Cl28 -0.00067 0.00070 0.00073
Cl29 0.00124 0.00279 -0.00023
Cl30 0.00075 -0.00119 0.00013
Cl31 0.00032 0.00290 -0.00050
Cl32 0.00111 0.00341 0.00046

Li5 moved by -0.00396 -0.01447 0.00000
Na1 0.00088 -0.00001 0.00025
Na2 -0.00011 -0.00021 0.00061
Na3 -0.00011 -0.00039 -0.00070
Na4 0.00004 0.00056 0.00120
Na5 -0.00314 -0.00009 0.00182
Cu1 -0.00032 -0.00033 -0.00030
Cu2 0.00042 0.00058 -0.00086
Cu3 0.00013 0.00038 -0.00029
Cu4 -0.00047 -0.00045 0.00091
Li1 0.00190 -0.00106 0.00283
Li2 -0.00328 0.00118 0.00150
Li3 0.00014 0.00036 -0.00038
Li4 -0.00143 0.00057 -0.00037
Li5 0.00506 0.01783 -0.00074
Li6 -0.00279 -0.00021 -0.00388
Li7 0.00235 -0.00146 -0.00297
Li8 0.00035 -0.00039 -0.00144
Li9 -0.00175 -0.00682 -0.00097
Li10 -0.00024 -0.00078 -0.00100
Li11 0.00014 -0.00047 0.00042
Li12 0.00052 0.00083 -0.00012
Li13 0.00226 -0.00123 -0.00257
Li14 0.00165 -0.00117 0.00348
Li15 -0.00172 -0.00002 -0.00338
Li16 0.00024 -0.00057 0.00137
Li17 -0.00011 -0.00005 0.00090
Li18 0.00050 0.00017 0.00055
Li19 0.00025 -0.00059 0.00031
Ag1 -0.00028 -0.00103 -0.00056
Ag2 0.00007 -0.00051 0.00088
K1 -0.00020 0.00028 0.00009
K2 0.00009 -0.00023 -0.00019
Cl1 0.00008 0.00002 -0.00036
Cl2 0.00029 0.00149 0.00040
Cl3 0.00016 0.00004 -0.00184
Cl4 0.00066 -0.00024 0.00113
Cl5 0.00091 -0.00008 -0.00051
Cl6 0.00015 0.00002 0.00024
Cl7 0.00005 0.00056 -0.00022
Cl8 -0.00138 0.00041 -0.00023
Cl9 0.00022 0.00038 -0.00035
Cl10 0.00022 -0.00019 0.00003
Cl11 -0.00089 -0.00054 -0.00114
Cl12 -0.00035 0.00229 0.00003
Cl13 0.00011 -0.00052 -0.00043
Cl14 -0.00004 0.00083 -0.00053
Cl15 0.00002 0.00089 0.00206
Cl16 0.00020 0.00017 0.00067
Cl17 0.00065 -0.00028 0.00206
Cl18 0.00032 0.00047 0.00072
Cl19 -0.00041 0.00202 0.00061
Cl20 -0.00081 0.00043 -0.00115
Cl21 0.00084 0.00089 0.00103
Cl22 -0.00048 -0.00022 -0.00002
Cl23 0.00063 0.00038 0.00193
Cl24 -0.00100 -0.00049 -0.00072
Cl25 -0.00057 -0.00229 0.00013
Cl26 0.00058 -0.00319 0.00075
Cl27 0.00041 -0.00050 0.00084
Cl28 -0.00031 0.00022 -0.00163
Cl29 -0.00004 -0.00312 -0.00032
Cl30 0.00062 0.00132 0.00045
Cl31 -0.00120 -0.00263 -0.00055
Cl32 -0.00073 -0.00319 0.00045

Li5 moved by 0.00303 0.00504 0.01380
Na1 0.00075 0.00008 0.00066
Na2 0.00002 -0.00032 0.00124
Na3 0.00053 -0.00054 0.00147
Na4 -0.00147 -0.00019 0.00438
Na5 0.00016 -0.00121 -0.00165
Cu1 -0.00054 -0.00077 -0.00085
Cu2 -0.00081 -0.00027 0.00147
Cu3 -0.00028 0.00066 0.00055
Cu4 -0.00085 -0.00056 0.00125
Li1 -0.00150 -0.00259 -0.00183
Li2 0.00034 -0.00079 -0.00250
Li3 0.00190 -0.00115 -0.00396
Li4 -0.00187 0.00105 0.00059
Li5 -0.00735 -0.00458 -0.02052
Li6 0.00147 0.00258 0.00034
Li7 -0.00155 0.00152 -0.00093
Li8 0.00026 0.00055 -0.00173
Li9 0.00088 0.00249 -0.00117
Li10 -0.00021 0.00025 -0.00133
Li11 -0.00057 0.00010 0.00162
Li12 0.00202 -0.00078 -0.00341
Li13 -0.00142 0.00220 -0.00048
Li14 -0.00121 -0.00251 -0.00086
Li15 0.00245 0.00264 0.00080
Li16 0.00182 -0.00072 0.00391
Li17 -0.00026 0.00007 0.00134
Li18 0.00043 0.00000 0.00014
Li19 0.00053 0.00029 0.00048
Ag1 -0.00002 -0.00016 -0.00025
Ag2 -0.00044 -0.00034 0.00211
K1 -0.00014 0.00009 0.00077
K2 0.00034 0.00000 0.00142
Cl1 -0.00056 0.00089 -0.00053
Cl2 0.00013 -0.00078 0.00080
Cl3 0.00023 0.00076 -0.00119
Cl4 -0.00057 -0.00029 0.00195
Cl5 0.00097 0.00097 -0.00126
Cl6 0.00028 -0.00058 0.00006
Cl7 0.00008 0.00038 -0.00083
Cl8 -0.00030 0.00016 0.00110
Cl9 0.00033 0.00037 -0.00112
Cl10 -0.00038 -0.00092 -0.00086
Cl11 -0.00067 -0.00044 -0.00195
Cl12 -0.00093 -0.00051 0.00051
Cl13 -0.00044 -0.00090 -0.00159
Cl14 0.00003 0.00095 -0.00156
Cl15 0.00036 -0.00033 -0.00018
Cl16 0.00066 -0.00118 -0.00175
Cl17 0.00084 -0.00068 0.00180
Cl18 0.00018 0.00115 0.00018
Cl19 -0.00099 -0.00048 0.00119
Cl20 -0.00057 0.00038 -0.00220
Cl21 0.00058 -0.00075 0.00168
Cl22 -0.00099 0.00071 -0.00011
Cl23 0.00159 0.00030 0.00337
Cl24 -0.00095 -0.00073 -0.00157
Cl25 0.00077 0.00082 0.00339
Cl26 0.00005 0.00083 0.00373
Cl27 -0.00081 -0.00027 0.00191
Cl28 0.00017 0.00176 -0.00063
Cl29 0.00306 0.00015 0.00147
Cl30 0.00109 -0.00068 0.00326
Cl31 -0.00142 0.00154 0.00031
Cl32 0.00475 0.00032 0.00753

Li5 moved by -0.00303 -0.00504 -0.01380
Na1 0.00098 -0.00007 -0.00015
Na2 0.00004 -0.00017 -0.00028
Na3 -0.00066 -0.00013 -0.00283
Na4 0.00131 -0.00023 -0.00209
Na5 -0.00033 0.00122 0.00156
Cu1 -0.00046 0.00010 -0.00029
Cu2 0.00121 -0.00020 -0.00306
Cu3 0.00030 0.00014 -0.00083
Cu4 -0.00056 -0.00015 -0.00012
Li1 0.00100 0.00291 0.00103
Li2 -0.00059 0.00216 0.00118
Li3 -0.00142 0.00056 0.00270
Li4 -0.00076 0.00012 -0.00088
Li5 0.00638 0.00542 0.01937
Li6 -0.00254 -0.00314 -0.00212
Li7 0.00070 -0.00211 -0.00100
Li8 0.00019 -0.00015 -0.00087
Li9 -0.00063 -0.00269 -0.00083
Li10 -0.00035 -0.00049 -0.00037
Li11 0.00100 -0.00089 -0.00018
Li12 -0.00115 0.00092 0.00296
Li13 0.00067 -0.00207 -0.00075
Li14 0.00089 0.00245 0.00189
Li15 -0.00143 -0.00276 -0.00133
Li16 -0.00136 -0.00021 -0.00134
Li17 0.00000 -0.00013 0.00052
Li18 0.00020 0.00053 0.00052
Li19 0.00033 -0.00024 0.00017
Ag1 -0.00021 -0.00067 -0.00095
Ag2 0.00014 -0.00058 0.00007
K1 -0.00009 0.00048 -0.00086
K2 0.00014 -0.00057 -0.00118
Cl1 0.00083 -0.00045 -0.00012
Cl2 0.00025 0.00045 -0.00012
Cl3 -0.00029 -0.00093 -0.00040
Cl4 0.00027 0.00043 -0.00014
Cl5 0.00096 -0.00103 0.00041
Cl6 0.00011 0.00046 0.00034
Cl7 -0.00004 0.00033 0.00041
Cl8 -0.00045 -0.00029 -0.00116
Cl9 0.00015 0.00020 0.00059
Cl10 0.00089 0.00087 0.00069
Cl11 -0.00092 -0.00032 -0.00048
Cl12 -0.00081 0.00114 -0.00039
Cl13 0.00059 0.00009 0.00049
Cl14 0.00000 0.00072 0.00074
Cl15 0.00011 0.00233 0.00184
Cl16 0.00019 0.00120 0.00064
Cl17 0.00053 0.00011 0.00222
Cl18 0.00047 -0.00011 0.00143
Cl19 -0.00073 0.00097 0.00017
Cl20 -0.00092 0.00077 -0.00024
Cl21 0.00072 0.00005 0.00045
Cl22 0.00007 -0.00072 0.00011
Cl23 0.00148 -0.00035 0.00102
Cl24 -0.00101 -0.00049 0.00003
Cl25 -0.00064 -0.00069 -0.00288
Cl26 0.00186 -0.00168 -0.00212
Cl27 -0.00031 0.00006 -0.00057
Cl28 -0.00114 -0.00082 -0.00025
Cl29 -0.00181 -0.00051 -0.00208
Cl30 0.00015 0.00031 -0.00267
Cl31 0.00033 -0.00121 -0.00171
Cl32 -0.00383 -0.00025 -0.00600

Li6 moved by 0.01500 0.00000 0.00000
Na1 0.00152 0.00156 0.00126
Na2 -0.00002 -0.00029 0.00032
Na3 -0.00138 -0.00126 -0.00093
Na4 -0.00024 0.00007 0.00130
Na5 -0.00265 0.00045 -0.00154
Cu1 -0.00036 -0.00073 -0.00063
Cu2 0.00246 0.00200 -0.00117
Cu3 0.00149 -0.00004 -0.00071
Cu4 -0.00060 -0.00031 0.00057
Li1 0.00031 0.00149 -0.00034
Li2 0.00030 0.00064 -0.00053
Li3 -0.00117 -0.00293 -0.00060
Li4 0.00276 -0.00045 0.00145
Li5 0.00048 0.00244 0.00073
Li6 -0.02744 0.00126 0.00645
Li7 0.00307 -0.00136 0.00007
Li8 0.00180 0.00295 -0.00189
Li9 -0.00123 -0.00150 -0.00130
Li10 -0.00005 -0.00031 -0.00073
Li11 0.00020 -0.00061 0.00057
Li12 0.00324 -0.00063 -0.00153
Li13 -0.00034 0.00021 -0.00052
Li14 0.00117 -0.00033 0.00189
Li15 0.00056 -0.00008 -0.00037
Li16 0.00050 -0.00058 0.00106
Li17 0.00004 -0.00005 0.00086
Li18 0.00060 0.00042 0.00025
Li19 -0.00005 -0.00011 0.00030
Ag1 -0.00131 -0.00241 -0.00066
Ag2 0.00111 -0.00077 0.00259
K1 0.00029 0.00011 -0.00006
K2 -0.00114 -0.00014 -0.00103
Cl1 -0.00013 0.00031 0.00070
Cl2 0.00074 -0.00060 0.00077
Cl3 0.00039 -0.00015 -0.00134
Cl4 0.00329 0.00000 0.00014
Cl5 0.00074 -0.00002 -0.00042
Cl6 0.00005 -0.00004 0.00026
Cl7 0.00002 0.00093 -0.00049
Cl8 -0.00194 -0.00048 0.00014
Cl9 0.00046 0.00020 -0.00007
Cl10 0.00008 0.00008 0.00012
Cl11 -0.00248 -0.00079 -0.00035
Cl12 -0.00105 0.00101 -0.00031
Cl13 0.00206 0.00004 -0.00251
Cl14 0.00031 0.00068 -0.00047
Cl15 0.01067 -0.00080 -0.00439
Cl16 0.00082 -0.00012 -0.00075
Cl17 -0.00147 -0.00062 0.00134
Cl18 0.00046 0.00037 0.00077
Cl19 0.00188 -0.00127 0.00045
Cl20 -0.00126 0.00011 -0.00139
Cl21 0.00016 0.00057 0.00098
Cl22 -0.00088 0.00136 -0.00017
Cl23 0.00158 -0.00048 0.00200
Cl24 -0.00146 0.00013 -0.00001
Cl25 0.00015 -0.00029 0.00028
Cl26 -0.00122 -0.00078 0.00001
Cl27 -0.00109 0.00081 0.00095
Cl28 -0.00063 0.00011 -0.00057
Cl29 0.00138 -0.00015 -0.00034
Cl30 0.00242 0.00007 -0.00048
Cl31 -0.00098 -0.00022 -0.00087
Cl32 0.00304 0.00138 0.00082

Li6 moved by -0.01500 0.00000 0.00000
Na1 0.00020 -0.00154 -0.00074
Na2 0.00008 -0.00020 0.00064
Na3 0.00124 0.00060 -0.00045
Na4 0.00007 -0.00049 0.00102
Na5 0.00247 -0.00043 0.00145
Cu1 -0.00064 0.00006 -0.00052
Cu2 -0.00205 -0.00249 -0.00042
Cu3 -0.00147 0.00084 0.00044
Cu4 -0.00081 -0.00039 0.00056
Li1 -0.00080 -0.00116 -0.00044
Li2 -0.00056 0.00072 -0.00079
Li3 0.00163 0.00232 -0.00064
Li4 -0.00536 0.00161 -0.00171
Li5 -0.00120 -0.00176 -0.00172
Li6 0.02667 -0.00199 -0.00852
Li7 -0.00393 0.00078 -0.00200
Li8 -0.00134 -0.00253 -0.00071
Li9 0.00149 0.00129 -0.00069
Li10 -0.00051 0.00008 -0.00097
Li11 0.00023 -0.00017 0.00087
Li12 -0.00235 0.00077 0.00105
Li13 -0.00042 -0.00007 -0.00072
Li14 -0.00149 0.00026 -0.00087
Li15 0.00049 0.00000 -0.00015
Li16 -0.00003 -0.00034 0.00151
Li17 -0.00030 -0.00002 0.00100
Li18 0.00003 0.00011 0.00040
Li19 0.00090 0.00016 0.00034
Ag1 0.00110 0.00158 -0.00054
Ag2 -0.00142 -0.00015 -0.00042
K1 -0.00052 0.00046 -0.00003
K2 0.00163 -0.00042 0.00127
Cl1 0.00040 0.00013 -0.00134
Cl2 -0.00036 0.00027 -0.00008
Cl3 -0.00045 -0.00002 -0.00024
Cl4 -0.00308 0.00004 0.00136
Cl5 0.00119 -0.00003 -0.00044
Cl6 0.00033 -0.00007 0.00015
Cl7 0.00002 -0.00022 0.00007
Cl8 0.00119 0.00035 -0.00020
Cl9 0.00002 0.00036 -0.00046
Cl10 0.00042 -0.00013 -0.00028
Cl11 0.00089 0.00003 -0.00209
Cl12 -0.00069 -0.00039 0.00044
Cl13 -0.00181 -0.00087 0.00152
Cl14 -0.00028 0.00099 -0.00035
Cl15 -0.01108 0.00298 0.00663
Cl16 0.00004 0.00014 -0.00037
Cl17 0.00284 0.00004 0.00267
Cl18 0.00019 0.00067 0.00085
Cl19 -0.00358 0.00178 0.00090
Cl20 -0.00023 0.00104 -0.00105
Cl21 0.00114 -0.00128 0.00114
Cl22 -0.00003 -0.00136 0.00017
Cl23 0.00150 0.00043 0.00238
Cl24 -0.00050 -0.00135 -0.00154
Cl25 0.00001 0.00051 0.00023
Cl26 0.00322 -0.00008 0.00157
Cl27 -0.00003 -0.00102 0.00040
Cl28 -0.00035 0.00084 -0.00031
Cl29 -0.00017 -0.00018 -0.00022
Cl30 -0.00129 -0.00046 0.00094
Cl31 0.00009 0.00050 -0.00020
Cl32 -0.00257 -0.00114 0.00016

Li6 moved by 0.00396 0.01447 0.00000
Na1 0.00255 0.00020 0.00258
Na2 0.00002 -0.00025 0.00045
Na3 -0.00124 0.00078 -0.00367
Na4 0.00013 -0.00034 0.00149
Na5 -0.00033 -0.00105 -0.00020
Cu1 -0.00067 0.00031 -0.00056
Cu2 0.00155 -0.00038 -0.00177
Cu3 0.00020 0.00023 -0.00004
Cu4 -0.00067 -0.00012 0.00059
Li1 0.00174 0.00648 -0.00061
Li2 -0.00016 0.00114 -0.00046
Li3 -0.00286 0.00086 0.00136
Li4 -0.00118 -0.00023 -0.00010
Li5 0.00219 0.00017 0.00257
Li6 -0.00609 -0.01894 -0.00108
Li7 -0.00046 -0.00084 -0.00079
Li8 0.00291 0.00016 -0.00287
Li9 -0.00144 0.00105 -0.00366
Li10 -0.00042 -0.00003 -0.00097
Li11 -0.00009 -0.00034 0.00092
Li12 0.00074 0.00006 -0.00019
Li13 -0.00020 0.00074 -0.00053
Li14 -0.00022 0.00013 0.00035
Li15 0.00051 -0.00005 -0.00020
Li16 0.00017 -0.00047 0.00139
Li17 -0.00008 -0.00003 0.00083
Li18 0.00054 0.00023 0.00017
Li19 0.00023 0.00010 0.00003
Ag1 -0.00267 0.00075 0.00134
Ag2 -0.00009 -0.00045 0.00116
K1 -0.00016 0.00049 -0.00021
K2 0.00003 -0.00081 0.00012
Cl1 0.00016 0.00037 -0.00029
Cl2 -0.00012 -0.00035 0.00128
Cl3 -0.00007 -0.00004 -0.00079
Cl4 0.00071 0.00289 0.00080
Cl5 0.00100 -0.00012 -0.00042
Cl6 0.00017 -0.00025 0.00018
Cl7 0.00004 0.00045 -0.00007
Cl8 -0.00032 0.00002 -0.00004
Cl9 0.00010 0.00024 0.00008
Cl10 0.00028 0.00002 -0.00011
Cl11 -0.00054 -0.00037 -0.00148
Cl12 -0.00082 0.00032 0.00012
Cl13 0.00098 0.00267 -0.00054
Cl14 -0.00001 0.00066 -0.00117
Cl15 0.00149 0.00403 0.00048
Cl16 0.00040 -0.00013 -0.00058
Cl17 -0.00013 0.00000 0.00176
Cl18 0.00005 -0.00058 0.00097
Cl19 -0.00042 -0.00258 0.00021
Cl20 -0.00072 0.00069 -0.00136
Cl21 0.00140 -0.00075 0.00117
Cl22 0.00037 -0.00044 0.00017
Cl23 0.00134 -0.00189 0.00219
Cl24 -0.00103 -0.00047 -0.00063
Cl25 -0.00048 -0.00164 0.00023
Cl26 0.00047 -0.00011 0.00086
Cl27 -0.00046 -0.00009 0.00061
Cl28 -0.00136 -0.00172 -0.00017
Cl29 0.00088 -0.00034 -0.00151
Cl30 0.00137 0.00275 0.00025
Cl31 -0.00045 0.00031 -0.00063
Cl32 0.00122 0.00686 0.00090

Li6 moved by -0.00396 -0.01447 0.00000
Na1 -0.00080 -0.00020 -0.00203
Na2 0.00004 -0.00024 0.00051
Na3 0.00113 -0.00145 0.00234
Na4 -0.00031 -0.00007 0.00083
Na5 0.00016 0.00106 0.00012
Cu1 -0.00033 -0.00098 -0.00058
Cu2 -0.00114 -0.00007 0.00018
Cu3 -0.00016 0.00057 -0.00025
Cu4 -0.00074 -0.00058 0.00055
Li1 -0.00223 -0.00614 -0.00018
Li2 -0.00011 0.00022 -0.00085
Li3 0.00338 -0.00145 -0.00262
Li4 -0.00148 0.00141 -0.00019
Li5 -0.00295 0.00054 -0.00358
Li6 0.00507 0.01914 -0.00060
Li7 -0.00037 0.00024 -0.00113
Li8 -0.00243 0.00021 0.00025
Li9 0.00166 -0.00126 0.00163
Li10 -0.00013 -0.00021 -0.00074
Li11 0.00053 -0.00045 0.00052
Li12 0.00013 0.00010 -0.00028
Li13 -0.00056 -0.00061 -0.00072
Li14 -0.00010 -0.00020 0.00069
Li15 0.00053 -0.00004 -0.00034
Li16 0.00030 -0.00045 0.00118
Li17 -0.00018 -0.00003 0.00102
Li18 0.00009 0.00030 0.00048
Li19 0.00063 -0.00006 0.00061
Ag1 0.00241 -0.00159 -0.00251
Ag2 -0.00022 -0.00048 0.00100
K1 -0.00007 0.00008 0.00013
K2 0.00045 0.00024 0.00010
Cl1 0.00010 0.00007 -0.00037
Cl2 0.00049 0.00003 -0.00059
Cl3 0.00001 -0.00013 -0.00080
Cl4 -0.00105 -0.00275 0.00105
Cl5 0.00093 0.00006 -0.00044
Cl6 0.00021 0.00014 0.00023
Cl7 -0.00001 0.00026 -0.00035
Cl8 -0.00043 -0.00014 -0.00002
Cl9 0.00038 0.00031 -0.00061
Cl10 0.00022 -0.00008 -0.00006
Cl11 -0.00105 -0.00040 -0.00096
Cl12 -0.00092 0.00032 0.00001
Cl13 -0.00084 -0.00348 -0.00057
Cl14 0.00003 0.00101 0.00034
Cl15 -0.00092 -0.00204 0.00112
Cl16 0.00046 0.00014 -0.00053
Cl17 0.00150 -0.00057 0.00226
Cl18 0.00060 0.00161 0.00064
Cl19 -0.00119 0.00344 0.00114
Cl20 -0.00077 0.00046 -0.00108
Cl21 -0.00008 0.00006 0.00096
Cl22 -0.00129 0.00042 -0.00017
Cl23 0.00172 0.00184 0.00221
Cl24 -0.00094 -0.00074 -0.00092
Cl25 0.00065 0.00185 0.00030
Cl26 0.00154 -0.00077 0.00071
Cl27 -0.00067 -0.00013 0.00074
Cl28 0.00039 0.00266 -0.00072
Cl29 0.00032 0.00000 0.00097
Cl30 -0.00013 -0.00318 0.00036
Cl31 -0.00044 -0.00004 -0.00044
Cl32 -0.00103 -0.00779 0.00001

Li6 moved by 0.00303 0.00504 0.01380
Na1 0.00245 0.00239 0.00123
Na2 -0.00008 -0.00014 0.00086
Na3 -0.00090 -0.00274 -0.00157
Na4 -0.00008 0.00013 0.00222
Na5 -0.00171 -0.00006 0.00386
Cu1 -0.00050 -0.00015 -0.00090
Cu2 0.00001 -0.00137 -0.00199
Cu3 -0.00020 0.00072 0.00004
Cu4 -0.00059 -0.00033 0.00125
Li1 0.00067 0.00276 -0.00052
Li2 -0.00008 0.00097 -0.00103
Li3 -0.00112 0.00170 -0.00039
Li4 0.00019 -0.00016 -0.00333
Li5 0.00184 0.00302 0.00075
Li6 0.00143 -0.00879 -0.02021
Li7 0.00104 -0.00078 -0.00404
Li8 0.00069 -0.00113 -0.00277
Li9 -0.00103 -0.00246 -0.00213
Li10 -0.00012 -0.00043 -0.00096
Li11 -0.00002 -0.00018 0.00153
Li12 -0.00018 0.00058 0.00055
Li13 -0.00025 0.00030 -0.00033
Li14 0.00116 -0.00032 0.00312
Li15 0.00034 -0.00002 0.00013
Li16 0.00023 -0.00037 0.00206
Li17 0.00002 -0.00016 0.00169
Li18 0.00038 0.00008 0.00115
Li19 0.00013 -0.00024 0.00116
Ag1 -0.00105 0.00124 -0.00029
Ag2 0.00105 -0.00095 0.00411
K1 0.00003 0.00005 -0.00009
K2 -0.00111 -0.00004 0.00265
Cl1 0.00020 0.00018 -0.00117
Cl2 0.00055 0.00061 -0.00004
Cl3 0.00005 -0.00002 -0.00228
Cl4 0.00064 0.00098 0.00398
Cl5 0.00101 0.00002 -0.00116
Cl6 0.00011 -0.00002 -0.00049
Cl7 0.00012 0.00146 -0.00113
Cl8 -0.00099 0.00057 -0.00022
Cl9 0.00052 0.00089 -0.00085
Cl10 0.00032 -0.00010 -0.00080
Cl11 -0.00109 -0.00012 -0.00159
Cl12 -0.00101 0.00132 -0.00087
Cl13 -0.00104 0.00138 -0.00061
Cl14 0.00001 0.00003 -0.00119
Cl15 -0.00270 0.00281 0.00577
Cl16 0.00065 -0.00002 -0.00168
Cl17 0.00042 -0.00051 0.00325
Cl18 0.00034 0.00001 0.00121
Cl19 -0.00041 -0.00092 0.00348
Cl20 -0.00126 -0.00037 -0.00221
Cl21 0.00071 -0.00021 0.00206
Cl22 -0.00035 0.00028 0.00116
Cl23 0.00148 -0.00068 0.00257
Cl24 -0.00089 -0.00087 -0.00100
Cl25 -0.00004 -0.00061 0.00051
Cl26 0.00109 -0.00068 0.00235
Cl27 -0.00037 -0.00053 0.00061
Cl28 -0.00101 -0.00043 0.00011
Cl29 0.00082 -0.00125 -0.00143
Cl30 -0.00065 0.00147 0.00142
Cl31 -0.00098 -0.00047 -0.00139
Cl32 0.00115 0.00263 0.00380

Li6 moved by -0.00303 -0.00504 -0.01380
Na1 -0.00070 -0.00235 -0.00071
Na2 0.00014 -0.00035 0.00009
Na3 0.00077 0.00206 0.00020
Na4 -0.00009 -0.00055 0.00010
Na5 0.00158 0.00008 -0.00401
Cu1 -0.00050 -0.00053 -0.00025
Cu2 0.00042 0.00090 0.00040
Cu3 0.00024 0.00008 -0.00032
Cu4 -0.00083 -0.00037 -0.00013
Li1 -0.00116 -0.00243 -0.00027
Li2 -0.00018 0.00038 -0.00028
Li3 0.00161 -0.00230 -0.00084
Li4 -0.00282 0.00132 0.00303
Li5 -0.00260 -0.00236 -0.00173
Li6 -0.00249 0.00830 0.01842
Li7 -0.00189 0.00018 0.00214
Li8 -0.00024 0.00152 0.00018
Li9 0.00129 0.00226 0.00015
Li10 -0.00044 0.00020 -0.00074
Li11 0.00046 -0.00060 -0.00009
Li12 0.00104 -0.00043 -0.00101
Li13 -0.00051 -0.00017 -0.00090
Li14 -0.00149 0.00024 -0.00211
Li15 0.00070 -0.00006 -0.00065
Li16 0.00023 -0.00056 0.00051
Li17 -0.00028 0.00010 0.00017
Li18 0.00025 0.00045 -0.00050
Li19 0.00073 0.00029 -0.00051
Ag1 0.00082 -0.00208 -0.00091
Ag2 -0.00135 0.00002 -0.00192
K1 -0.00025 0.00052 0.00000
K2 0.00157 -0.00053 -0.00239
Cl1 0.00006 0.00026 0.00051
Cl2 -0.00018 -0.00094 0.00073
Cl3 -0.00011 -0.00015 0.00069
Cl4 -0.00089 -0.00085 -0.00220
Cl5 0.00092 -0.00007 0.00030
Cl6 0.00027 -0.00009 0.00090
Cl7 -0.00008 -0.00075 0.00072
Cl8 0.00025 -0.00069 0.00016
Cl9 -0.00003 -0.00032 0.00032
Cl10 0.00018 0.00004 0.00064
Cl11 -0.00051 -0.00065 -0.00085
Cl12 -0.00072 -0.00070 0.00100
Cl13 0.00139 -0.00222 -0.00015
Cl14 0.00002 0.00163 0.00037
Cl15 0.00309 -0.00081 -0.00411
Cl16 0.00021 0.00003 0.00056
Cl17 0.00094 -0.00007 0.00077
Cl18 0.00031 0.00102 0.00041
Cl19 -0.00129 0.00146 -0.00210
Cl20 -0.00023 0.00152 -0.00023
Cl21 0.00059 -0.00049 0.00005
Cl22 -0.00056 -0.00029 -0.00115
Cl23 0.00159 0.00063 0.00182
Cl24 -0.00107 -0.00034 -0.00054
Cl25 0.00020 0.00083 0.00000
Cl26 0.00091 -0.00018 -0.00078
Cl27 -0.00075 0.00031 0.00074
Cl28 0.00003 0.00137 -0.00099
Cl29 0.00038 0.00092 0.00087
Cl30 0.00168 -0.00183 -0.00114
Cl31 0.00009 0.00075 0.00032
Cl32 -0.00074 -0.00257 -0.00281

Li7 moved by 0.01500 0.00000 0.00000
Na1 0.00260 -0.00049 -0.00044
Na2 0.00017 -0.00043 0.00025
Na3 0.00029 -0.00064 -0.00049
Na4 -0.00002 -0.00044 0.00092
Na5 0.00202 -0.00045 -0.00087
Cu1 -0.00160 -0.00161 -0.00048
Cu2 -0.00205 -0.00143 -0.00135
Cu3 -0.00200 0.00110 -0.00261
Cu4 -0.00112 -0.00028 0.00054
Li1 0.00002 0.00002 -0.00041
Li2 0.00034 0.00190 -0.00081
Li3 0.00064 -0.00038 -0.00064
Li4 0.00038 0.00313 -0.00080
Li5 -0.00177 -0.00217 -0.00049
Li6 0.00296 -0.00131 0.00031
Li7 -0.02875 0.00270 -0.00129
Li8 0.00386 -0.00096 -0.00036
Li9 0.00168 0.00253 -0.00173
Li10 -0.00142 -0.00155 -0.00099
Li11 0.00027 -0.00043 0.00051
Li12 0.00112 0.00195 0.00083
Li13 -0.00015 -0.00011 -0.00052
Li14 -0.00325 0.00063 -0.00098
Li15 0.00051 0.00011 -0.00023
Li16 0.00007 -0.00024 0.00129
Li17 -0.00055 -0.00008 0.00080
Li18 0.00153 -0.00004 0.00167
Li19 0.00067 0.00020 0.00021
Ag1 0.00051 0.00127 0.00066
Ag2 0.00003 -0.00032 0.00108
K1 -0.00023 0.00040 0.00011
K2 0.00043 -0.00025 0.00086
Cl1 -0.00027 -0.00013 -0.00065
Cl2 -0.00115 -0.00040 0.00055
Cl3 -0.00024 -0.00005 0.00021
Cl4 -0.00219 -0.00041 0.00054
Cl5 0.00152 -0.00014 -0.00115
Cl6 0.00006 0.00053 -0.00014
Cl7 -0.00013 0.00040 -0.00018
Cl8 0.00258 -0.00022 0.00023
Cl9 0.00037 0.00044 -0.00037
Cl10 0.00055 -0.00012 -0.00007
Cl11 0.00024 -0.00096 -0.00107
Cl12 -0.00016 -0.00022 0.00062
Cl13 -0.00130 -0.00078 -0.00040
Cl14 -0.00005 0.00070 -0.00053
Cl15 0.00624 -0.00024 0.00546
Cl16 0.00024 0.00003 -0.00057
Cl17 0.00764 -0.00138 -0.00009
Cl18 -0.00017 0.00143 0.00130
Cl19 -0.00269 -0.00023 0.00028
Cl20 -0.00102 0.00056 -0.00052
Cl21 0.00320 -0.00089 0.00062
Cl22 -0.00050 -0.00072 -0.00013
Cl23 0.00129 0.00086 0.00233
Cl24 -0.00017 -0.00075 -0.00090
Cl25 0.00021 -0.00030 0.00017
Cl26 0.00378 -0.00024 0.00121
Cl27 -0.00055 -0.00044 0.00068
Cl28 -0.00023 -0.00012 -0.00027
Cl29 0.00009 0.00057 0.00007
Cl30 0.00548 -0.00057 -0.00173
Cl31 0.00048 0.00016 -0.00045
Cl32 -0.00033 0.00128 0.00034

Li7 moved by -0.01500 0.00000 0.00000
Na1 -0.00088 0.00050 0.00095
Na2 -0.00011 -0.00006 0.00071
Na3 -0.00042 -0.00003 -0.00087
Na4 -0.00016 0.00002 0.00139
Na5 -0.00217 0.00046 0.00076
Cu1 0.00062 0.00094 -0.00067
Cu2 0.00245 0.00097 -0.00026
Cu3 0.00204 -0.00030 0.00234
Cu4 -0.00029 -0.00043 0.00059
Li1 -0.00051 0.00031 -0.00037
Li2 -0.00060 -0.00054 -0.00050
Li3 -0.00016 -0.00022 -0.00061
Li4 -0.00302 -0.00198 0.00053
Li5 0.00102 0.00285 -0.00049
Li6 -0.00404 0.00070 -0.00208
Li7 0.02794 -0.00324 -0.00087
Li8 -0.00344 0.00137 -0.00225
Li9 -0.00142 -0.00272 -0.00028
Li10 0.00087 0.00131 -0.00070
Li11 0.00017 -0.00035 0.00093
Li12 -0.00024 -0.00182 -0.00131
Li13 -0.00061 0.00024 -0.00072
Li14 0.00291 -0.00070 0.00200
Li15 0.00053 -0.00020 -0.00030
Li16 0.00040 -0.00069 0.00129
Li17 0.00029 0.00002 0.00105
Li18 -0.00090 0.00057 -0.00101
Li19 0.00018 -0.00015 0.00043
Ag1 -0.00075 -0.00210 -0.00186
Ag2 -0.00033 -0.00061 0.00110
K1 0.00001 0.00017 -0.00020
K2 0.00005 -0.00032 -0.00062
Cl1 0.00053 0.00057 -0.00001
Cl2 0.00151 0.00007 0.00013
Cl3 0.00018 -0.00012 -0.00179
Cl4 0.00190 0.00056 0.00128
Cl5 0.00041 0.00009 0.00030
Cl6 0.00032 -0.00064 0.00055
Cl7 0.00016 0.00031 -0.00024
Cl8 -0.00344 0.00013 -0.00045
Cl9 0.00011 0.00012 -0.00015
Cl10 -0.00005 0.00007 -0.00010
Cl11 -0.00183 0.00021 -0.00137
Cl12 -0.00158 0.00085 -0.00049
Cl13 0.00146 -0.00004 -0.00070
Cl14 0.00008 0.00097 -0.00029
Cl15 -0.00560 0.00213 -0.00348
Cl16 0.00062 -0.00002 -0.00055
Cl17 -0.00682 0.00094 0.00454
Cl18 0.00082 -0.00040 0.00031
Cl19 0.00097 0.00071 0.00107
Cl20 -0.00047 0.00059 -0.00192
Cl21 -0.00189 0.00019 0.00151
Cl22 -0.00041 0.00071 0.00013
Cl23 0.00178 -0.00092 0.00206
Cl24 -0.00179 -0.00047 -0.00065
Cl25 -0.00005 0.00052 0.00034
Cl26 -0.00178 -0.00062 0.00038
Cl27 -0.00058 0.00023 0.00067
Cl28 -0.00074 0.00107 -0.00061
Cl29 0.00111 -0.00091 -0.00062
Cl30 -0.00377 0.00003 0.00196
Cl31 -0.00136 0.00013 -0.00062
Cl32 0.00078 -0.00107 0.00064

Li7 moved by 0.00396 0.01447 0.00000
Na1 0.00103 -0.00014 0.00036
Na2 -0.00003 -0.00024 0.00064
Na3 -0.00021 -0.00012 -0.00077
Na4 -0.00026 -0.00021 0.00129
Na5 0.00009 0.00001 0.00009
Cu1 -0.00292 0.00145 0.00021
Cu2 -0.00159 0.00111 -0.00445
Cu3 -0.00009 -0.00006 -0.00035
Cu4 -0.00072 -0.00029 0.00054
Li1 -0.00057 0.00073 -0.00028
Li2 0.00169 0.00644 -0.00112
Li3 0.00021 0.00032 -0.00062
Li4 0.00134 0.00050 -0.00185
Li5 -0.00300 0.00147 0.00125
Li6 -0.00067 -0.00081 -0.00077
Li7 -0.00499 -0.01698 0.00041
Li8 0.00010 -0.00062 -0.00133
Li9 0.00220 -0.00013 -0.00235
Li10 -0.00153 0.00089 -0.00329
Li11 0.00023 -0.00041 0.00074
Li12 0.00236 -0.00008 0.00247
Li13 -0.00058 0.00016 -0.00089
Li14 -0.00034 -0.00080 0.00039
Li15 0.00066 0.00050 -0.00021
Li16 0.00050 -0.00053 0.00168
Li17 -0.00032 0.00007 0.00056
Li18 0.00032 0.00041 0.00021
Li19 0.00059 0.00001 0.00014
Ag1 0.00205 -0.00067 0.00208
Ag2 -0.00001 -0.00047 0.00093
K1 0.00011 0.00084 0.00017
K2 0.00023 -0.00042 0.00004
Cl1 0.00013 0.00037 -0.00042
Cl2 0.00026 -0.00004 0.00041
Cl3 -0.00001 0.00000 -0.00076
Cl4 -0.00102 0.00040 0.00079
Cl5 0.00096 0.00004 -0.00040
Cl6 0.00021 -0.00003 0.00035
Cl7 -0.00001 0.00023 -0.00020
Cl8 0.00036 0.00269 0.00000
Cl9 0.00028 0.00020 -0.00007
Cl10 0.00020 -0.00008 -0.00008
Cl11 -0.00083 -0.00034 -0.00067
Cl12 -0.00109 0.00026 0.00091
Cl13 0.00026 -0.00035 -0.00052
Cl14 0.00009 0.00086 -0.00041
Cl15 0.00025 0.00380 -0.00020
Cl16 0.00043 -0.00015 -0.00051
Cl17 0.00101 0.00176 0.00212
Cl18 0.00033 0.00049 0.00097
Cl19 -0.00156 0.00059 0.00060
Cl20 -0.00073 0.00076 -0.00119
Cl21 0.00088 -0.00038 -0.00055
Cl22 -0.00113 -0.00252 0.00005
Cl23 0.00250 -0.00041 0.00270
Cl24 -0.00083 -0.00034 -0.00137
Cl25 0.00001 -0.00142 0.00020
Cl26 0.00262 0.00273 0.00258
Cl27 -0.00114 -0.00172 0.00066
Cl28 -0.00072 -0.00164 -0.00008
Cl29 0.00065 -0.00024 -0.00028
Cl30 0.00133 0.00269 0.00024
Cl31 -0.00029 0.00014 -0.00154
Cl32 0.00077 -0.00028 0.00066

Li7 moved by -0.00396 -0.01447 0.00000
Na1 0.00071 0.00015 0.00015
Na2 0.00009 -0.00025 0.00032
Na3 0.00008 -0.00054 -0.00059
Na4 0.00008 -0.00021 0.00103
Na5 -0.00026 0.00000 -0.00018
Cu1 0.00189 -0.00212 -0.00135
Cu2 0.00203 -0.00157 0.00289
Cu3 0.00012 0.00087 0.00004
Cu4 -0.00070 -0.00041 0.00060
Li1 0.00008 -0.00040 -0.00050
Li2 -0.00195 -0.00508 -0.00019
Li3 0.00027 -0.00091 -0.00063
Li4 -0.00400 0.00069 0.00159
Li5 0.00230 -0.00077 -0.00225
Li6 -0.00045 0.00023 -0.00103
Li7 0.00426 0.01669 -0.00225
Li8 0.00037 0.00101 -0.00127
Li9 -0.00193 -0.00010 0.00033
Li10 0.00095 -0.00113 0.00155
Li11 0.00021 -0.00037 0.00069
Li12 -0.00150 0.00024 -0.00298
Li13 -0.00018 -0.00003 -0.00036
Li14 0.00001 0.00073 0.00065
Li15 0.00038 -0.00058 -0.00033
Li16 -0.00003 -0.00040 0.00090
Li17 0.00006 -0.00014 0.00129
Li18 0.00031 0.00011 0.00046
Li19 0.00027 0.00004 0.00051
Ag1 -0.00226 -0.00019 -0.00324
Ag2 -0.00029 -0.00046 0.00125
K1 -0.00033 -0.00026 -0.00025
K2 0.00025 -0.00014 0.00020
Cl1 0.00013 0.00006 -0.00023
Cl2 0.00011 -0.00027 0.00027
Cl3 -0.00005 -0.00017 -0.00083
Cl4 0.00074 -0.00028 0.00102
Cl5 0.00098 -0.00009 -0.00047
Cl6 0.00017 -0.00008 0.00006
Cl7 0.00005 0.00048 -0.00022
Cl8 -0.00109 -0.00283 -0.00002
Cl9 0.00020 0.00036 -0.00046
Cl10 0.00030 0.00002 -0.00009
Cl11 -0.00077 -0.00044 -0.00177
Cl12 -0.00065 0.00038 -0.00077
Cl13 -0.00010 -0.00047 -0.00058
Cl14 -0.00006 0.00081 -0.00041
Cl15 0.00016 -0.00176 0.00180
Cl16 0.00043 0.00016 -0.00060
Cl17 0.00044 -0.00235 0.00185
Cl18 0.00033 0.00055 0.00064
Cl19 -0.00017 -0.00008 0.00076
Cl20 -0.00076 0.00039 -0.00124
Cl21 0.00054 0.00020 0.00268
Cl22 0.00023 0.00250 -0.00006
Cl23 0.00058 0.00036 0.00169
Cl24 -0.00112 -0.00087 -0.00019
Cl25 0.00014 0.00164 0.00032
Cl26 -0.00085 -0.00442 -0.00106
Cl27 0.00003 0.00151 0.00071
Cl28 -0.00026 0.00258 -0.00082
Cl29 0.00056 -0.00010 -0.00027
Cl30 -0.00016 -0.00311 0.00038
Cl31 -0.00060 0.00013 0.00048
Cl32 -0.00033 0.00048 0.00033

Li7 moved by 0.00303 0.00504 0.01380
Na1 0.00031 0.00043 0.00090
Na2 -0.00013 0.00002 0.00126
Na3 0.00010 -0.00064 -0.00058
Na4 -0.00037 -0.00001 0.00189
Na5 -0.00058 0.00047 0.00061
Cu1 -0.00145 0.00129 -0.00083
Cu2 -0.00206 -0.00214 -0.00255
Cu3 -0.00074 0.00047 0.00225
Cu4 -0.00092 -0.00029 0.00134
Li1 -0.00024 0.00041 -0.00086
Li2 0.00066 0.00324 -0.00110
Li3 0.00030 0.00006 -0.00110
Li4 -0.00098 -0.00085 -0.00187
Li5 -0.00145 0.00239 -0.00055
Li6 0.00075 -0.00068 -0.00399
Li7 -0.00539 -0.00440 -0.02636
Li8 0.00191 -0.00067 -0.00445
Li9 0.00025 -0.00156 -0.00245
Li10 -0.00110 -0.00269 -0.00199
Li11 0.00016 -0.00038 0.00110
Li12 0.00227 0.00277 0.00079
Li13 -0.00030 -0.00023 -0.00076
Li14 -0.00175 0.00006 0.00400
Li15 0.00059 0.00011 -0.00015
Li16 0.00048 -0.00020 0.00256
Li17 -0.00021 -0.00032 0.00185
Li18 0.00160 -0.00011 0.00295
Li19 0.00039 -0.00008 0.00110
Ag1 0.00185 0.00167 0.00073
Ag2 -0.00030 -0.00071 0.00206
K1 -0.00010 0.00046 0.00039
K2 0.00059 -0.00036 0.00168
Cl1 -0.00034 -0.00045 -0.00133
Cl2 -0.00040 0.00053 0.00017
Cl3 0.00001 -0.00012 -0.00179
Cl4 -0.00054 -0.00013 0.00223
Cl5 0.00132 -0.00010 -0.00199
Cl6 0.00000 0.00093 -0.00078
Cl7 0.00000 0.00050 -0.00088
Cl8 0.00020 0.00083 0.00311
Cl9 0.00035 0.00074 -0.00100
Cl10 0.00025 -0.00003 -0.00085
Cl11 -0.00009 0.00028 -0.00207
Cl12 -0.00042 0.00126 -0.00042
Cl13 -0.00028 0.00013 -0.00087
Cl14 -0.00015 0.00039 -0.00114
Cl15 0.00587 -0.00013 0.00906
Cl16 0.00050 0.00010 -0.00122
Cl17 -0.00182 0.00096 0.00621
Cl18 0.00051 -0.00005 0.00073
Cl19 -0.00114 0.00026 0.00197
Cl20 -0.00055 0.00052 -0.00213
Cl21 0.00091 -0.00048 0.00314
Cl22 -0.00082 -0.00088 0.00045
Cl23 0.00170 0.00044 0.00346
Cl24 -0.00089 -0.00125 -0.00197
Cl25 0.00003 -0.00043 0.00073
Cl26 0.00192 0.00045 0.00438
Cl27 -0.00067 -0.00080 0.00105
Cl28 -0.00038 -0.00063 0.00006
Cl29 0.00076 -0.00058 -0.00035
Cl30 0.00037 0.00089 0.00398
Cl31 -0.00038 -0.00093 -0.00163
Cl32 0.00007 0.00028 0.00178

Li7 moved by -0.00303 -0.00504 -0.01380
Na1 0.00143 -0.00042 -0.00039
Na2 0.00018 -0.00051 -0.00030
Na3 -0.00023 -0.00003 -0.00078
Na4 0.00020 -0.00041 0.00043
Na5 0.00042 -0.00045 -0.00071
Cu1 0.00045 -0.00196 -0.00032
Cu2 0.00246 0.00167 0.00094
Cu3 0.00076 0.00034 -0.00253
Cu4 -0.00049 -0.00042 -0.00021
Li1 -0.00025 -0.00008 0.00008
Li2 -0.00092 -0.00188 -0.00021
Li3 0.00018 -0.00066 -0.00014
Li4 -0.00164 0.00203 0.00158
Li5 0.00071 -0.00170 -0.00043
Li6 -0.00185 0.00009 0.00219
Li7 0.00446 0.00399 0.02438
Li8 -0.00145 0.00107 0.00187
Li9 -0.00001 0.00134 0.00046
Li10 0.00055 0.00246 0.00030
Li11 0.00028 -0.00041 0.00034
Li12 -0.00141 -0.00265 -0.00127
Li13 -0.00046 0.00037 -0.00048
Li14 0.00145 -0.00013 -0.00301
Li15 0.00045 -0.00019 -0.00038
Li16 -0.00002 -0.00073 0.00002
Li17 -0.00005 0.00026 0.00000
Li18 -0.00097 0.00064 -0.00231
Li19 0.00047 0.00013 -0.00046
Ag1 -0.00207 -0.00250 -0.00192
Ag2 0.00000 -0.00021 0.00012
K1 -0.00012 0.00011 -0.00049
K2 -0.00011 -0.00021 -0.00143
Cl1 0.00060 0.00090 0.00067
Cl2 0.00078 -0.00086 0.00051
Cl3 -0.00007 -0.00004 0.00020
Cl4 0.00025 0.00028 -0.00042
Cl5 0.00061 0.00004 0.00113
Cl6 0.00038 -0.00104 0.00119
Cl7 0.00004 0.00021 0.00047
Cl8 -0.00124 -0.00086 -0.00362
Cl9 0.00013 -0.00018 0.00048
Cl10 0.00025 -0.00002 0.00069
Cl11 -0.00150 -0.00105 -0.00036
Cl12 -0.00132 -0.00063 0.00055
Cl13 0.00043 -0.00095 -0.00022
Cl14 0.00017 0.00128 0.00032
Cl15 -0.00498 0.00189 -0.00689
Cl16 0.00036 -0.00009 0.00011
Cl17 0.00305 -0.00153 -0.00212
Cl18 0.00014 0.00108 0.00089
Cl19 -0.00058 0.00024 -0.00061
Cl20 -0.00093 0.00062 -0.00031
Cl21 0.00041 -0.00015 -0.00101
Cl22 -0.00009 0.00087 -0.00045
Cl23 0.00137 -0.00049 0.00093
Cl24 -0.00107 0.00004 0.00042
Cl25 0.00013 0.00065 -0.00021
Cl26 0.00006 -0.00142 -0.00280
Cl27 -0.00045 0.00059 0.00030
Cl28 -0.00059 0.00158 -0.00095
Cl29 0.00044 0.00024 -0.00021
Cl30 0.00095 -0.00133 -0.00345
Cl31 -0.00051 0.00122 0.00056
Cl32 0.00037 -0.00007 -0.00079

Li8 moved by 0.01500 0.00000 0.00000
Na1 -0.00120 0.00042 -0.00097
Na2 -0.00009 0.00002 0.00065
Na3 -0.00004 -0.00016 -0.00062
Na4 -0.00012 -0.00021 0.00101
Na5 0.00079 0.00193 0.00132
Cu1 0.00021 0.00097 0.00026
Cu2 0.00071 -0.00059 -0.00068
Cu3 0.00114 -0.00002 0.00203
Cu4 -0.00032 -0.00055 0.00035
Li1 -0.00164 -0.00206 -0.00023
Li2 0.00023 0.00053 -0.00067
Li3 0.00086 0.00124 -0.00061
Li4 -0.00274 -0.00061 -0.00070
Li5 -0.00012 0.00016 -0.00043
Li6 0.00102 0.00203 -0.00159
Li7 0.00325 -0.00145 0.00049
Li8 -0.02165 -0.00061 0.00339
Li9 0.00377 -0.00107 0.00036
Li10 0.00139 0.00265 -0.00169
Li11 0.00025 -0.00028 0.00084
Li12 -0.00104 -0.00233 -0.00004
Li13 -0.00166 -0.00143 -0.00089
Li14 0.00254 -0.00061 -0.00069
Li15 0.00082 -0.00023 -0.00006
Li16 0.00024 -0.00066 0.00116
Li17 0.00011 0.00010 0.00091
Li18 -0.00263 0.00094 -0.00103
Li19 0.00165 -0.00021 0.00158
Ag1 0.00290 -0.00107 -0.00216
Ag2 -0.00064 -0.00064 0.00104
K1 -0.00007 0.00024 -0.00018
K2 0.00054 -0.00018 -0.00005
Cl1 0.00093 0.00025 -0.00028
Cl2 0.00254 0.00026 -0.00080
Cl3 -0.00044 -0.00037 -0.00100
Cl4 0.00292 0.00024 0.00085
Cl5 0.00056 0.00009 0.00078
Cl6 0.00084 -0.00048 0.00073
Cl7 0.00032 0.00028 -0.00082
Cl8 0.00511 -0.00082 -0.00219
Cl9 -0.00002 0.00024 -0.00020
Cl10 0.00013 0.00000 -0.00012
Cl11 -0.00113 0.00051 -0.00159
Cl12 -0.00228 -0.00005 0.00022
Cl13 0.00066 -0.00077 -0.00002
Cl14 0.00004 0.00103 0.00068
Cl15 -0.00104 0.00028 0.00091
Cl16 0.00028 0.00067 -0.00098
Cl17 0.00232 -0.00029 0.00028
Cl18 0.00103 0.00027 0.00053
Cl19 0.00060 0.00044 0.00139
Cl20 -0.00040 0.00056 -0.00160
Cl21 -0.00142 -0.00070 0.00020
Cl22 -0.00035 -0.00052 0.00015
Cl23 0.00417 0.00089 0.00169
Cl24 -0.00133 -0.00077 -0.00122
Cl25 -0.00027 0.00125 0.00000
Cl26 0.00062 0.00065 0.00034
Cl27 -0.00051 -0.00053 0.00054
Cl28 -0.00083 0.00168 -0.00026
Cl29 0.00069 -0.00057 -0.00027
Cl30 -0.00163 -0.00063 -0.00023
Cl31 -0.00094 0.00104 -0.00022
Cl32 0.00035 -0.00044 0.00034

Li8 moved by -0.01500 0.00000 0.00000
Na1 0.00294 -0.00041 0.00147
Na2 0.00014 -0.00052 0.00031
Na3 -0.00009 -0.00051 -0.00074
Na4 -0.00005 -0.00021 0.00131
Na5 -0.00094 -0.00193 -0.00142
Cu1 -0.00122 -0.00163 -0.00142
Cu2 -0.00029 0.00012 -0.00091
Cu3 -0.00111 0.00082 -0.00232
Cu4 -0.00109 -0.00016 0.00077
Li1 0.00117 0.00239 -0.00056
Li2 -0.00050 0.00083 -0.00064
Li3 -0.00038 -0.00184 -0.00063
Li4 0.00010 0.00179 0.00040
Li5 -0.00062 0.00053 -0.00055
Li6 -0.00212 -0.00265 -0.00020
Li7 -0.00406 0.00084 -0.00239
Li8 0.02199 0.00107 -0.00581
Li9 -0.00355 0.00087 -0.00238
Li10 -0.00195 -0.00286 -0.00002
Li11 0.00019 -0.00051 0.00060
Li12 0.00190 0.00247 -0.00043
Li13 0.00091 0.00156 -0.00034
Li14 -0.00286 0.00054 0.00171
Li15 0.00021 0.00015 -0.00047
Li16 0.00023 -0.00027 0.00141
Li17 -0.00038 -0.00016 0.00095
Li18 0.00325 -0.00041 0.00168
Li19 -0.00080 0.00025 -0.00093
Ag1 -0.00314 0.00023 0.00097
Ag2 0.00034 -0.00029 0.00114
K1 -0.00016 0.00033 0.00009
K2 -0.00006 -0.00039 0.00029
Cl1 -0.00066 0.00020 -0.00037
Cl2 -0.00227 -0.00056 0.00136
Cl3 0.00038 0.00020 -0.00059
Cl4 -0.00322 -0.00010 0.00097
Cl5 0.00137 -0.00015 -0.00163
Cl6 -0.00046 0.00036 -0.00032
Cl7 -0.00029 0.00043 0.00041
Cl8 -0.00533 0.00055 0.00174
Cl9 0.00049 0.00032 -0.00032
Cl10 0.00037 -0.00006 -0.00005
Cl11 -0.00046 -0.00128 -0.00084
Cl12 0.00054 0.00067 -0.00009
Cl13 -0.00051 -0.00003 -0.00108
Cl14 -0.00002 0.00064 -0.00150
Cl15 0.00150 0.00173 0.00075
Cl16 0.00058 -0.00066 -0.00013
Cl17 -0.00086 -0.00031 0.00384
Cl18 -0.00038 0.00077 0.00109
Cl19 -0.00274 0.00017 0.00022
Cl20 -0.00109 0.00059 -0.00084
Cl21 0.00272 0.00000 0.00192
Cl22 -0.00055 0.00051 -0.00015
Cl23 -0.00111 -0.00096 0.00271
Cl24 -0.00063 -0.00045 -0.00032
Cl25 0.00043 -0.00104 0.00053
Cl26 0.00138 -0.00151 0.00124
Cl27 -0.00060 0.00031 0.00081
Cl28 -0.00015 -0.00075 -0.00063
Cl29 0.00051 0.00023 -0.00030
Cl30 0.00287 0.00022 0.00081
Cl31 0.00006 -0.00075 -0.00085
Cl32 0.00009 0.00065 0.00064

Li8 moved by 0.00396 0.01447 0.00000
Na1 0.00070 -0.00090 0.00022
Na2 0.00024 -0.00037 0.00097
Na3 0.00000 0.00028 -0.00068
Na4 -0.00010 -0.00020 0.00115
Na5 0.00209 0.00036 0.00285
Cu1 0.00194 0.00018 0.00241
Cu2 0.00005 -0.00010 -0.00110
Cu3 -0.00015 0.00046 -0.00061
Cu4 -0.00073 -0.00035 0.00063
Li1 -0.00296 0.00171 0.00140
Li2 -0.00014 0.00135 -0.00055
Li3 0.00198 0.00610 -0.00051
Li4 -0.00315 0.00197 -0.00330
Li5 -0.00048 0.00093 -0.00031
Li6 0.00249 -0.00042 -0.00277
Li7 -0.00059 -0.00110 -0.00106
Li8 -0.00635 -0.02471 -0.00119
Li9 0.00015 -0.00092 -0.00113
Li10 0.00267 -0.00045 -0.00282
Li11 0.00039 0.00018 0.00065
Li12 -0.00231 0.00148 0.00178
Li13 -0.00199 0.00085 -0.00329
Li14 -0.00003 0.00005 0.00077
Li15 0.00041 0.00000 -0.00051
Li16 -0.00003 -0.00037 0.00147
Li17 0.00008 -0.00007 0.00078
Li18 0.00015 -0.00055 0.00037
Li19 0.00043 0.00014 0.00026
Ag1 0.00014 -0.00048 -0.00030
Ag2 -0.00040 -0.00035 0.00060
K1 0.00001 0.00040 0.00009
K2 0.00035 -0.00034 0.00001
Cl1 0.00034 0.00009 -0.00137
Cl2 0.00085 0.00277 0.00016
Cl3 -0.00002 0.00004 -0.00089
Cl4 0.00105 0.00364 0.00113
Cl5 0.00101 0.00012 -0.00047
Cl6 -0.00003 -0.00002 0.00128
Cl7 0.00000 0.00030 -0.00023
Cl8 0.00032 0.00294 0.00003
Cl9 0.00025 0.00020 -0.00027
Cl10 0.00020 -0.00020 -0.00005
Cl11 -0.00077 -0.00034 -0.00113
Cl12 -0.00081 0.00055 0.00010
Cl13 -0.00009 -0.00055 0.00064
Cl14 0.00009 0.00092 -0.00041
Cl15 0.00032 0.00129 0.00093
Cl16 0.00045 0.00010 -0.00046
Cl17 0.00156 0.00163 0.00260
Cl18 0.00026 0.00049 -0.00039
Cl19 -0.00021 0.00305 0.00069
Cl20 -0.00074 0.00061 -0.00115
Cl21 -0.00044 0.00001 0.00067
Cl22 -0.00079 -0.00222 0.00026
Cl23 0.00247 0.00701 0.00115
Cl24 -0.00085 -0.00034 -0.00091
Cl25 0.00091 -0.00031 0.00045
Cl26 0.00194 -0.00098 0.00105
Cl27 -0.00097 -0.00199 0.00075
Cl28 -0.00044 0.00024 -0.00047
Cl29 0.00027 -0.00185 -0.00013
Cl30 -0.00026 0.00014 0.00011
Cl31 -0.00038 0.00008 -0.00058
Cl32 -0.00032 -0.00225 0.00053

Li8 moved by -0.00396 -0.01447 0.00000
Na1 0.00103 0.00091 0.00027
Na2 -0.00018 -0.00012 -0.00001
Na3 -0.00013 -0.00095 -0.00068
Na4 -0.00007 -0.00022 0.00116
Na5 -0.00227 -0.00034 -0.00299
Cu1 -0.00292 -0.00086 -0.00353
Cu2 0.00036 -0.00037 -0.00049
Cu3 0.00017 0.00034 0.00031
Cu4 -0.00068 -0.00036 0.00050
Li1 0.00244 -0.00138 -0.00217
Li2 -0.00012 0.00000 -0.00076
Li3 -0.00150 -0.00671 -0.00074
Li4 0.00054 -0.00080 0.00305
Li5 -0.00027 -0.00023 -0.00068
Li6 -0.00362 -0.00016 0.00100
Li7 -0.00028 0.00051 -0.00086
Li8 0.00681 0.02497 -0.00140
Li9 0.00012 0.00070 -0.00087
Li10 -0.00320 0.00019 0.00110
Li11 0.00006 -0.00097 0.00078
Li12 0.00322 -0.00133 -0.00227
Li13 0.00121 -0.00073 0.00202
Li14 -0.00031 -0.00012 0.00025
Li15 0.00064 -0.00009 -0.00002
Li16 0.00050 -0.00056 0.00111
Li17 -0.00034 0.00001 0.00107
Li18 0.00047 0.00108 0.00030
Li19 0.00043 -0.00010 0.00039
Ag1 -0.00035 -0.00037 -0.00090
Ag2 0.00010 -0.00058 0.00158
K1 -0.00023 0.00017 -0.00018
K2 0.00013 -0.00023 0.00024
Cl1 -0.00009 0.00034 0.00073
Cl2 -0.00046 -0.00310 0.00056
Cl3 -0.00004 -0.00021 -0.00070
Cl4 -0.00158 -0.00440 0.00069
Cl5 0.00092 -0.00017 -0.00040
Cl6 0.00041 -0.00008 -0.00086
Cl7 0.00003 0.00041 -0.00020
Cl8 -0.00114 -0.00304 -0.00004
Cl9 0.00023 0.00036 -0.00026
Cl10 0.00030 0.00014 -0.00011
Cl11 -0.00082 -0.00043 -0.00131
Cl12 -0.00093 0.00008 0.00003
Cl13 0.00025 -0.00027 -0.00175
Cl14 -0.00006 0.00074 -0.00041
Cl15 0.00015 0.00071 0.00073
Cl16 0.00041 -0.00008 -0.00065
Cl17 -0.00020 -0.00220 0.00141
Cl18 0.00040 0.00055 0.00199
Cl19 -0.00146 -0.00257 0.00063
Cl20 -0.00075 0.00053 -0.00129
Cl21 0.00172 -0.00069 0.00145
Cl22 -0.00013 0.00221 -0.00027
Cl23 0.00085 -0.00604 0.00320
Cl24 -0.00110 -0.00087 -0.00064
Cl25 -0.00074 0.00053 0.00007
Cl26 0.00005 0.00011 0.00053
Cl27 -0.00016 0.00178 0.00061
Cl28 -0.00053 0.00071 -0.00041
Cl29 0.00094 0.00151 -0.00042
Cl30 0.00150 -0.00058 0.00048
Cl31 -0.00051 0.00020 -0.00049
Cl32 0.00078 0.00246 0.00044

Li8 moved by 0.00303 0.00504 0.01380
Na1 -0.00041 0.00001 0.00327
Na2 0.00010 0.00012 0.00167
Na3 -0.00005 -0.00006 -0.00037
Na4 -0.00026 -0.00020 0.00160
Na5 0.00198 0.00269 0.00120
Cu1 0.00079 0.00160 -0.00001
Cu2 0.00012 -0.00045 -0.00114
Cu3 0.00094 -0.00005 0.00315
Cu4 -0.00071 -0.00023 0.00132
Li1 -0.00126 0.00207 -0.00054
Li2 0.00000 0.00106 -0.00112
Li3 0.00086 0.00203 -0.00076
Li4 -0.00255 -0.00153 -0.00166
Li5 -0.00036 0.00066 -0.00090
Li6 0.00015 -0.00142 -0.00250
Li7 0.00079 -0.00097 -0.00410
Li8 -0.00022 -0.00958 -0.01715
Li9 0.00188 -0.00097 -0.00418
Li10 0.00013 -0.00176 -0.00245
Li11 0.00034 -0.00024 0.00088
Li12 -0.00059 0.00225 -0.00013
Li13 -0.00145 -0.00253 -0.00174
Li14 -0.00100 0.00049 0.00150
Li15 0.00069 -0.00034 -0.00045
Li16 0.00000 -0.00025 0.00223
Li17 -0.00010 -0.00019 0.00180
Li18 -0.00136 0.00037 0.00379
Li19 0.00179 -0.00021 0.00288
Ag1 -0.00073 0.00000 0.00033
Ag2 -0.00054 -0.00091 0.00211
K1 -0.00013 0.00041 0.00051
K2 0.00039 -0.00050 0.00085
Cl1 0.00031 -0.00090 -0.00151
Cl2 -0.00047 0.00170 0.00135
Cl3 -0.00061 -0.00068 -0.00178
Cl4 0.00052 0.00105 0.00407
Cl5 0.00124 -0.00016 -0.00136
Cl6 0.00062 0.00093 -0.00028
Cl7 0.00017 0.00039 -0.00167
Cl8 -0.00091 0.00132 0.00365
Cl9 0.00015 0.00040 -0.00093
Cl10 0.00024 0.00003 -0.00062
Cl11 -0.00086 0.00077 -0.00237
Cl12 -0.00136 0.00096 -0.00009
Cl13 0.00046 0.00036 -0.00086
Cl14 -0.00007 0.00061 -0.00131
Cl15 -0.00017 0.00182 0.00101
Cl16 0.00036 0.00109 -0.00152
Cl17 0.00003 0.00069 0.00200
Cl18 0.00032 -0.00049 -0.00020
Cl19 0.00001 0.00120 0.00343
Cl20 -0.00053 0.00065 -0.00239
Cl21 0.00038 -0.00052 0.00219
Cl22 -0.00049 -0.00094 0.00050
Cl23 0.00214 0.00249 0.00447
Cl24 -0.00149 -0.00098 -0.00178
Cl25 0.00007 0.00039 0.00136
Cl26 0.00116 -0.00041 0.00207
Cl27 -0.00076 -0.00074 0.00115
Cl28 -0.00043 -0.00015 -0.00043
Cl29 0.00059 -0.00082 0.00009
Cl30 0.00052 -0.00042 0.00140
Cl31 -0.00029 -0.00033 -0.00064
Cl32 -0.00012 -0.00069 0.00105

Li8 moved by -0.00303 -0.00504 -0.01380
Na1 0.00212 0.00000 -0.00272
Na2 -0.00004 -0.00061 -0.00071
Na3 -0.00008 -0.00060 -0.00100
Na4 0.00009 -0.00022 0.00072
Na5 -0.00217 -0.00272 -0.00131
Cu1 -0.00179 -0.00225 -0.00115
Cu2 0.00029 -0.00003 -0.00045
Cu3 -0.00091 0.00085 -0.00343
Cu4 -0.00071 -0.00047 -0.00020
Li1 0.00077 -0.00174 -0.00025
Li2 -0.00026 0.00029 -0.00019
Li3 -0.00038 -0.00262 -0.00049
Li4 -0.00009 0.00270 0.00136
Li5 -0.00038 0.00003 -0.00008
Li6 -0.00124 0.00083 0.00070
Li7 -0.00164 0.00037 0.00216
Li8 0.00071 0.00999 0.01468
Li9 -0.00163 0.00077 0.00219
Li10 -0.00070 0.00151 0.00076
Li11 0.00010 -0.00054 0.00056
Li12 0.00147 -0.00211 -0.00034
Li13 0.00070 0.00267 0.00052
Li14 0.00066 -0.00056 -0.00048
Li15 0.00035 0.00025 -0.00008
Li16 0.00047 -0.00068 0.00034
Li17 -0.00016 0.00013 0.00006
Li18 0.00201 0.00017 -0.00317
Li19 -0.00094 0.00026 -0.00224
Ag1 0.00052 -0.00084 -0.00153
Ag2 0.00023 -0.00002 0.00007
K1 -0.00010 0.00016 -0.00060
K2 0.00009 -0.00007 -0.00061
Cl1 -0.00005 0.00135 0.00086
Cl2 0.00063 -0.00197 -0.00102
Cl3 0.00055 0.00051 0.00019
Cl4 -0.00083 -0.00097 -0.00226
Cl5 0.00069 0.00010 0.00049
Cl6 -0.00025 -0.00104 0.00069
Cl7 -0.00014 0.00032 0.00126
Cl8 0.00026 -0.00147 -0.00377
Cl9 0.00033 0.00016 0.00040
Cl10 0.00026 -0.00009 0.00045
Cl11 -0.00074 -0.00153 -0.00007
Cl12 -0.00037 -0.00033 0.00022
Cl13 -0.00030 -0.00117 -0.00023
Cl14 0.00010 0.00106 0.00049
Cl15 0.00063 0.00018 0.00066
Cl16 0.00050 -0.00108 0.00041
Cl17 0.00150 -0.00132 0.00228
Cl18 0.00034 0.00151 0.00181
Cl19 -0.00180 -0.00068 -0.00203
Cl20 -0.00096 0.00050 -0.00005
Cl21 0.00092 -0.00018 -0.00007
Cl22 -0.00042 0.00093 -0.00049
Cl23 0.00094 -0.00248 -0.00010
Cl24 -0.00047 -0.00023 0.00024
Cl25 0.00009 -0.00018 -0.00085
Cl26 0.00084 -0.00045 -0.00049
Cl27 -0.00036 0.00053 0.00019
Cl28 -0.00054 0.00109 -0.00045
Cl29 0.00061 0.00049 -0.00065
Cl30 0.00071 0.00000 -0.00082
Cl31 -0.00060 0.00061 -0.00043
Cl32 0.00056 0.00090 -0.00007

Li9 moved by 0.01500 0.00000 0.00000
Na1 0.00169 -0.00011 0.00118
Na2 0.00000 -0.00045 0.00029
Na3 -0.00021 -0.00041 -0.00084
Na4 -0.00007 -0.00005 0.00125
Na5 -0.00144 -0.00244 -0.00018
Cu1 0.00209 -0.00151 -0.00054
Cu2 0.00029 -0.00007 -0.00079
Cu3 0.00017 0.00047 -0.00021
Cu4 -0.00078 -0.00010 0.00067
Li1 0.00058 0.00212 0.00067
Li2 -0.00127 -0.00089 -0.00055
Li3 0.00051 -0.00042 -0.00055
Li4 -0.00103 0.00035 0.00004
Li5 0.00033 0.00210 -0.00047
Li6 -0.00191 -0.00152 -0.00141
Li7 0.00113 0.00140 -0.00178
Li8 0.00390 -0.00079 0.00018
Li9 -0.02064 -0.00010 -0.00469
Li10 0.00308 -0.00099 -0.00041
Li11 0.00051 -0.00055 0.00084
Li12 0.00078 -0.00011 -0.00022
Li13 0.00131 0.00302 -0.00148
Li14 0.00098 0.00199 0.00170
Li15 -0.00087 -0.00176 -0.00052
Li16 0.00032 -0.00058 0.00114
Li17 0.00129 -0.00043 0.00248
Li18 0.00315 -0.00040 -0.00094
Li19 -0.00268 0.00056 -0.00087
Ag1 -0.00268 0.00017 -0.00131
Ag2 0.00011 -0.00026 0.00098
K1 -0.00005 0.00010 -0.00031
K2 -0.00010 -0.00039 0.00022
Cl1 -0.00038 0.00111 0.00001
Cl2 0.00550 -0.00110 -0.00168
Cl3 0.00086 -0.00018 -0.00093
Cl4 -0.00052 0.00121 0.00064
Cl5 0.00043 -0.00047 -0.00079
Cl6 -0.00140 -0.00044 0.00042
Cl7 -0.00011 0.00035 0.00083
Cl8 -0.00256 -0.00036 -0.00035
Cl9 0.00060 0.00014 -0.00090
Cl10 0.00006 0.00076 -0.00040
Cl11 -0.00095 -0.00040 -0.00122
Cl12 0.00307 -0.00003 0.00150
Cl13 -0.00005 0.00008 -0.00078
Cl14 0.00006 0.00071 -0.00102
Cl15 0.00062 0.00093 0.00131
Cl16 0.00118 -0.00048 0.00001
Cl17 -0.00024 -0.00073 0.00207
Cl18 -0.00008 0.00044 0.00046
Cl19 0.00337 -0.00013 0.00141
Cl20 -0.00089 0.00056 -0.00119
Cl21 -0.00192 0.00109 0.00467
Cl22 -0.00071 0.00122 0.00020
Cl23 -0.00064 -0.00058 0.00135
Cl24 -0.00118 -0.00061 -0.00026
Cl25 0.00303 0.00009 0.00038
Cl26 0.00099 -0.00085 0.00077
Cl27 -0.00092 0.00086 0.00063
Cl28 0.00002 0.00021 -0.00066
Cl29 0.00066 -0.00055 -0.00040
Cl30 0.00380 -0.00012 0.00031
Cl31 -0.00052 -0.00031 -0.00057
Cl32 0.00033 -0.00038 0.00062

Li9 moved by -0.01500 0.00000 0.00000
Na1 0.00003 0.00013 -0.00067
Na2 0.00006 -0.00004 0.00067
Na3 0.00008 -0.00026 -0.00052
Na4 -0.00011 -0.00037 0.00107
Na5 0.00127 0.00246 0.00008
Cu1 -0.00311 0.00084 -0.00060
Cu2 0.00013 -0.00040 -0.00081
Cu3 -0.00015 0.00033 -0.00007
Cu4 -0.00063 -0.00060 0.00046
Li1 -0.00109 -0.00178 -0.00145
Li2 0.00103 0.00225 -0.00076
Li3 -0.00003 -0.00017 -0.00069
Li4 -0.00160 0.00082 -0.00032
Li5 -0.00107 -0.00141 -0.00052
Li6 0.00081 0.00094 -0.00039
Li7 -0.00197 -0.00203 -0.00013
Li8 -0.00342 0.00118 -0.00275
Li9 0.02046 0.00008 0.00320
Li10 -0.00367 0.00076 -0.00132
Li11 -0.00007 -0.00023 0.00060
Li12 0.00010 0.00026 -0.00025
Li13 -0.00207 -0.00285 0.00023
Li14 -0.00130 -0.00208 -0.00069
Li15 0.00192 0.00167 0.00001
Li16 0.00015 -0.00034 0.00144
Li17 -0.00155 0.00037 -0.00062
Li18 -0.00251 0.00093 0.00159
Li19 0.00352 -0.00051 0.00151
Ag1 0.00247 -0.00101 0.00012
Ag2 -0.00042 -0.00066 0.00120
K1 -0.00017 0.00047 0.00023
K2 0.00058 -0.00017 0.00002
Cl1 0.00064 -0.00066 -0.00066
Cl2 -0.00458 0.00063 0.00197
Cl3 -0.00092 0.00002 -0.00066
Cl4 0.00023 -0.00107 0.00117
Cl5 0.00149 0.00041 -0.00007
Cl6 0.00178 0.00033 -0.00001
Cl7 0.00014 0.00036 -0.00124
Cl8 0.00181 0.00025 0.00030
Cl9 -0.00012 0.00042 0.00037
Cl10 0.00044 -0.00081 0.00023
Cl11 -0.00065 -0.00037 -0.00122
Cl12 -0.00499 0.00070 -0.00164
Cl13 0.00021 -0.00090 -0.00031
Cl14 -0.00003 0.00096 0.00020
Cl15 -0.00016 0.00108 0.00035
Cl16 -0.00032 0.00049 -0.00112
Cl17 0.00162 0.00016 0.00194
Cl18 0.00074 0.00060 0.00115
Cl19 -0.00498 0.00059 0.00013
Cl20 -0.00059 0.00059 -0.00125
Cl21 0.00318 -0.00179 -0.00255
Cl22 -0.00020 -0.00123 -0.00020
Cl23 0.00371 0.00052 0.00304
Cl24 -0.00078 -0.00060 -0.00129
Cl25 -0.00286 0.00011 0.00014
Cl26 0.00100 -0.00002 0.00082
Cl27 -0.00020 -0.00108 0.00073
Cl28 -0.00099 0.00073 -0.00022
Cl29 0.00056 0.00021 -0.00016
Cl30 -0.00259 -0.00035 0.00027
Cl31 -0.00038 0.00059 -0.00050
Cl32 0.00012 0.00059 0.00037

Li9 moved by 0.00396 0.01447 0.00000
Na1 0.00089 0.00009 0.00023
Na2 -0.00013 -0.00022 0.00062
Na3 -0.00008 -0.00030 -0.00066
Na4 0.00004 0.00038 0.00113
Na5 -0.00281 0.00199 0.00197
Cu1 -0.00024 -0.00026 -0.00028
Cu2 0.00038 0.00043 -0.00082
Cu3 0.00011 0.00038 -0.00029
Cu4 -0.00045 -0.00046 0.00092
Li1 0.00205 0.00027 0.00274
Li2 -0.00276 0.00220 0.00142
Li3 0.00016 0.00028 -0.00040
Li4 -0.00142 0.00067 -0.00040
Li5 0.00135 0.00711 -0.00040
Li6 -0.00225 0.00090 -0.00375
Li7 0.00250 -0.00055 -0.00298
Li8 0.00025 -0.00061 -0.00142
Li9 -0.00535 -0.02141 -0.00128
Li10 -0.00023 -0.00094 -0.00104
Li11 0.00015 -0.00036 0.00042
Li12 0.00041 0.00072 -0.00007
Li13 0.00271 -0.00026 -0.00269
Li14 0.00208 -0.00015 0.00359
Li15 -0.00155 0.00100 -0.00344
Li16 0.00022 -0.00044 0.00129
Li17 -0.00003 0.00006 0.00098
Li18 0.00058 0.00032 0.00053
Li19 0.00014 -0.00082 0.00034
Ag1 -0.00027 -0.00112 -0.00059
Ag2 0.00009 -0.00052 0.00088
K1 -0.00018 0.00027 0.00008
K2 0.00009 -0.00025 -0.00018
Cl1 0.00014 0.00015 -0.00036
Cl2 0.00105 0.00289 0.00010
Cl3 0.00013 -0.00013 -0.00191
Cl4 0.00070 -0.00040 0.00114
Cl5 0.00094 0.00009 -0.00050
Cl6 0.00019 0.00021 0.00023
Cl7 0.00005 0.00055 -0.00020
Cl8 -0.00147 0.00033 -0.00027
Cl9 0.00023 0.00038 -0.00037
Cl10 0.00030 0.00010 0.00002
Cl11 -0.00089 -0.00053 -0.00115
Cl12 -0.00003 0.00314 0.00017
Cl13 0.00013 -0.00038 -0.00041
Cl14 -0.00006 0.00079 -0.00051
Cl15 0.00000 0.00079 0.00211
Cl16 0.00016 0.00008 0.00071
Cl17 0.00066 -0.00012 0.00212
Cl18 0.00038 0.00058 0.00068
Cl19 -0.00011 0.00328 0.00058
Cl20 -0.00081 0.00041 -0.00116
Cl21 0.00101 0.00136 0.00100
Cl22 -0.00039 -0.00002 -0.00005
Cl23 0.00056 0.00035 0.00193
Cl24 -0.00100 -0.00051 -0.00073
Cl25 0.00105 0.00449 0.00039
Cl26 0.00064 -0.00233 0.00081
Cl27 0.00042 -0.00059 0.00088
Cl28 -0.00033 0.00018 -0.00163
Cl29 0.00015 -0.00165 -0.00016
Cl30 0.00091 0.00149 0.00021
Cl31 -0.00093 -0.00166 -0.00059
Cl32 -0.00027 -0.00179 0.00045

Li9 moved by -0.00396 -0.01447 0.00000
Na1 0.00083 -0.00007 0.00027
Na2 0.00019 -0.00027 0.00034
Na3 -0.00004 -0.00037 -0.00070
Na4 -0.00021 -0.00080 0.00118
Na5 0.00268 -0.00199 -0.00210
Cu1 -0.00075 -0.00043 -0.00087
Cu2 0.00003 -0.00091 -0.00076
Cu3 -0.00008 0.00042 0.00001
Cu4 -0.00097 -0.00025 0.00020
Li1 -0.00252 0.00004 -0.00349
Li2 0.00246 -0.00084 -0.00271
Li3 0.00032 -0.00088 -0.00084
Li4 -0.00121 0.00050 0.00012
Li5 -0.00209 -0.00641 -0.00058
Li6 0.00117 -0.00149 0.00199
Li7 -0.00338 -0.00003 0.00109
Li8 0.00018 0.00102 -0.00118
Li9 0.00570 0.02106 -0.00076
Li10 -0.00032 0.00070 -0.00066
Li11 0.00029 -0.00042 0.00101
Li12 0.00046 -0.00057 -0.00040
Li13 -0.00343 0.00037 0.00142
Li14 -0.00243 0.00009 -0.00261
Li15 0.00256 -0.00109 0.00288
Li16 0.00024 -0.00049 0.00128
Li17 -0.00023 -0.00013 0.00089
Li18 0.00003 0.00021 0.00013
Li19 0.00071 0.00086 0.00033
Ag1 0.00005 0.00028 -0.00062
Ag2 -0.00039 -0.00041 0.00130
K1 -0.00005 0.00030 -0.00017
K2 0.00039 -0.00032 0.00043
Cl1 0.00012 0.00028 -0.00030
Cl2 -0.00073 -0.00320 0.00062
Cl3 -0.00019 -0.00005 0.00033
Cl4 -0.00100 0.00054 0.00068
Cl5 0.00099 -0.00015 -0.00036
Cl6 0.00018 -0.00031 0.00018
Cl7 -0.00002 0.00016 -0.00022
Cl8 0.00073 -0.00047 0.00021
Cl9 0.00025 0.00017 -0.00016
Cl10 0.00020 -0.00015 -0.00018
Cl11 -0.00070 -0.00023 -0.00130
Cl12 -0.00165 -0.00253 0.00003
Cl13 0.00002 -0.00043 -0.00069
Cl14 0.00009 0.00088 -0.00030
Cl15 0.00047 0.00121 -0.00046
Cl16 0.00070 -0.00006 -0.00181
Cl17 0.00072 -0.00046 0.00190
Cl18 0.00027 0.00046 0.00094
Cl19 -0.00166 -0.00277 0.00070
Cl20 -0.00068 0.00074 -0.00128
Cl21 0.00029 -0.00205 0.00113
Cl22 -0.00052 0.00002 0.00005
Cl23 0.00250 -0.00039 0.00245
Cl24 -0.00096 -0.00071 -0.00081
Cl25 -0.00069 -0.00336 0.00014
Cl26 0.00136 0.00146 0.00076
Cl27 -0.00153 0.00039 0.00048
Cl28 -0.00064 0.00077 0.00073
Cl29 0.00104 0.00131 -0.00039
Cl30 0.00006 -0.00269 0.00039
Cl31 0.00005 0.00193 -0.00047
Cl32 0.00071 0.00200 0.00052

Li9 moved by 0.00303 0.00504 0.01380
Na1 0.00183 -0.00032 0.00223
Na2 -0.00018 -0.00001 0.00130
Na3 -0.00020 -0.00025 -0.00013
Na4 -0.00002 -0.00007 0.00141
Na5 -0.00129 0.00241 -0.00001
Cu1 -0.00139 0.00047 -0.00036
Cu2 -0.00014 0.00014 -0.00072
Cu3 -0.00007 0.00028 0.00046
Cu4 -0.00051 -0.00002 0.00161
Li1 0.00163 0.00298 0.00053
Li2 -0.00119 0.00242 -0.00060
Li3 0.00030 0.00000 -0.00108
Li4 -0.00123 0.00042 -0.00031
Li5 0.00032 0.00286 -0.00062
Li6 -0.00158 -0.00246 -0.00215
Li7 0.00011 -0.00130 -0.00267
Li8 0.00189 -0.00066 -0.00448
Li9 -0.00776 -0.00674 -0.02319
Li10 0.00157 -0.00112 -0.00369
Li11 0.00044 -0.00071 0.00053
Li12 0.00047 0.00047 -0.00072
Li13 0.00003 -0.00161 -0.00232
Li14 0.00173 0.00273 0.00149
Li15 -0.00064 -0.00265 -0.00169
Li16 0.00009 -0.00046 0.00178
Li17 0.00117 -0.00047 0.00365
Li18 -0.00045 0.00080 0.00131
Li19 -0.00108 0.00010 0.00381
Ag1 -0.00190 -0.00029 0.00258
Ag2 -0.00022 -0.00071 0.00207
K1 -0.00019 0.00053 0.00084
K2 0.00009 -0.00070 0.00109
Cl1 0.00025 -0.00024 -0.00045
Cl2 -0.00029 0.00124 0.00414
Cl3 -0.00007 -0.00119 -0.00218
Cl4 -0.00023 0.00034 0.00205
Cl5 0.00058 -0.00082 -0.00137
Cl6 -0.00047 0.00071 -0.00013
Cl7 0.00020 0.00036 -0.00112
Cl8 -0.00077 -0.00040 0.00112
Cl9 0.00037 0.00022 -0.00167
Cl10 0.00014 0.00118 -0.00077
Cl11 -0.00063 -0.00039 -0.00198
Cl12 0.00095 0.00099 0.00440
Cl13 -0.00008 0.00041 -0.00146
Cl14 -0.00015 0.00057 -0.00186
Cl15 0.00076 0.00207 0.00105
Cl16 0.00097 0.00107 -0.00093
Cl17 0.00021 0.00038 0.00187
Cl18 -0.00016 0.00004 0.00026
Cl19 0.00243 0.00062 0.00566
Cl20 -0.00069 0.00063 -0.00189
Cl21 0.00307 -0.00049 0.00129
Cl22 -0.00043 -0.00069 -0.00001
Cl23 0.00125 -0.00012 0.00368
Cl24 -0.00096 -0.00055 -0.00152
Cl25 0.00093 0.00164 0.00340
Cl26 0.00090 -0.00116 0.00150
Cl27 -0.00049 0.00023 0.00172
Cl28 -0.00038 -0.00095 -0.00127
Cl29 0.00035 -0.00065 0.00026
Cl30 0.00117 0.00014 0.00337
Cl31 -0.00046 -0.00060 -0.00011
Cl32 0.00007 -0.00066 0.00097

Li9 moved by -0.00303 -0.00504 -0.01380
Na1 -0.00010 0.00033 -0.00172
Na2 0.00024 -0.00048 -0.00034
Na3 0.00007 -0.00042 -0.00124
Na4 -0.00016 -0.00035 0.00092
Na5 0.00114 -0.00241 -0.00008
Cu1 0.00040 -0.00115 -0.00079
Cu2 0.00055 -0.00061 -0.00088
Cu3 0.00010 0.00052 -0.00074
Cu4 -0.00091 -0.00068 -0.00048
Li1 -0.00210 -0.00262 -0.00131
Li2 0.00092 -0.00106 -0.00072
Li3 0.00018 -0.00059 -0.00016
Li4 -0.00140 0.00075 0.00002
Li5 -0.00106 -0.00217 -0.00036
Li6 0.00047 0.00186 0.00034
Li7 -0.00095 0.00070 0.00075
Li8 -0.00144 0.00106 0.00186
Li9 0.00790 0.00654 0.02119
Li10 -0.00214 0.00088 0.00200
Li11 0.00000 -0.00007 0.00091
Li12 0.00041 -0.00032 0.00025
Li13 -0.00080 0.00174 0.00108
Li14 -0.00207 -0.00283 -0.00047
Li15 0.00169 0.00258 0.00118
Li16 0.00038 -0.00047 0.00080
Li17 -0.00143 0.00041 -0.00180
Li18 0.00107 -0.00026 -0.00066
Li19 0.00195 -0.00005 -0.00320
Ag1 0.00166 -0.00055 -0.00375
Ag2 -0.00008 -0.00022 0.00011
K1 -0.00004 0.00004 -0.00093
K2 0.00038 0.00013 -0.00084
Cl1 0.00001 0.00068 -0.00021
Cl2 0.00077 -0.00159 -0.00352
Cl3 0.00001 0.00103 0.00060
Cl4 -0.00006 -0.00020 -0.00023
Cl5 0.00135 0.00077 0.00051
Cl6 0.00086 -0.00082 0.00054
Cl7 -0.00017 0.00035 0.00070
Cl8 0.00002 0.00027 -0.00118
Cl9 0.00011 0.00034 0.00115
Cl10 0.00036 -0.00124 0.00061
Cl11 -0.00096 -0.00037 -0.00046
Cl12 -0.00306 -0.00026 -0.00476
Cl13 0.00023 -0.00121 0.00036
Cl14 0.00017 0.00110 0.00104
Cl15 -0.00029 -0.00006 0.00062
Cl16 -0.00011 -0.00106 -0.00019
Cl17 0.00116 -0.00095 0.00216
Cl18 0.00081 0.00099 0.00135
Cl19 -0.00377 -0.00024 -0.00373
Cl20 -0.00080 0.00052 -0.00055
Cl21 -0.00178 -0.00019 0.00086
Cl22 -0.00048 0.00068 0.00001
Cl23 0.00182 0.00007 0.00072
Cl24 -0.00100 -0.00067 -0.00003
Cl25 -0.00075 -0.00134 -0.00289
Cl26 0.00109 0.00030 0.00008
Cl27 -0.00063 -0.00045 -0.00037
Cl28 -0.00059 0.00189 0.00039
Cl29 0.00086 0.00031 -0.00081
Cl30 0.00004 -0.00062 -0.00279
Cl31 -0.00043 0.00088 -0.00097
Cl32 0.00038 0.00086 0.00002

Li10 moved by 0.01500 0.00000 0.00000
Na1 0.00109 0.00012 0.00016
Na2 0.00003 -0.00022 0.00022
Na3 0.00011 -0.00052 -0.00088
Na4 0.00018 -0.00042 0.00126
Na5 0.00022 -0.00015 0.00000
Cu1 -0.00366 0.00029 -0.00268
Cu2 0.00001 -0.00018 -0.00078
Cu3 -0.00030 0.00032 -0.00019
Cu4 -0.00091 -0.00052 0.00042
Li1 0.00229 -0.00055 -0.00146
Li2 0.00058 0.00211 0.00045
Li3 -0.00130 -0.00247 -0.00053
Li4 -0.00130 0.00071 -0.00006
Li5 -0.00002 0.00021 -0.00044
Li6 -0.00032 -0.00051 -0.00070
Li7 -0.00158 -0.00127 -0.00125
Li8 0.00189 0.00277 -0.00215
Li9 0.00351 -0.00099 0.00061
Li10 -0.02236 0.00007 0.00031
Li11 -0.00127 -0.00186 0.00042
Li12 0.00113 0.00174 -0.00021
Li13 0.00305 -0.00085 0.00058
Li14 -0.00172 -0.00264 0.00061
Li15 0.00242 0.00275 -0.00116
Li16 0.00028 -0.00026 0.00135
Li17 -0.00315 0.00058 -0.00079
Li18 0.00114 0.00220 0.00151
Li19 0.00309 -0.00047 -0.00103
Ag1 0.00099 -0.00081 0.00038
Ag2 0.00086 -0.00075 0.00235
K1 -0.00034 0.00056 0.00015
K2 0.00041 -0.00022 -0.00006
Cl1 0.00020 -0.00025 -0.00031
Cl2 -0.00203 -0.00055 -0.00007
Cl3 -0.00055 0.00084 -0.00033
Cl4 -0.00009 -0.00038 0.00076
Cl5 0.00193 -0.00009 -0.00041
Cl6 0.00417 -0.00031 0.00130
Cl7 -0.00054 -0.00012 -0.00038
Cl8 0.00259 -0.00011 -0.00017
Cl9 0.00005 0.00046 0.00066
Cl10 0.00096 -0.00054 0.00052
Cl11 -0.00035 -0.00047 -0.00158
Cl12 0.00293 -0.00001 -0.00042
Cl13 -0.00002 -0.00040 -0.00055
Cl14 -0.00001 0.00084 -0.00029
Cl15 0.00025 0.00154 0.00066
Cl16 -0.00100 -0.00041 -0.00020
Cl17 0.00113 -0.00041 0.00238
Cl18 0.00035 0.00050 0.00199
Cl19 -0.00227 -0.00011 0.00100
Cl20 -0.00075 0.00120 -0.00148
Cl21 0.00235 -0.00041 -0.00091
Cl22 0.00019 -0.00019 -0.00016
Cl23 0.00514 -0.00030 0.00249
Cl24 -0.00057 -0.00065 -0.00112
Cl25 -0.00201 -0.00041 -0.00032
Cl26 0.00108 -0.00091 0.00084
Cl27 0.00264 -0.00002 0.00061
Cl28 -0.00087 0.00008 -0.00051
Cl29 0.00033 0.00093 -0.00044
Cl30 0.00037 0.00095 -0.00014
Cl31 -0.00040 -0.00025 -0.00066
Cl32 -0.00028 0.00118 0.00076

Li10 moved by -0.01500 0.00000 0.00000
Na1 0.00063 -0.00011 0.00035
Na2 0.00003 -0.00027 0.00074
Na3 -0.00024 -0.00014 -0.00049
Na4 -0.00035 0.00000 0.00105
Na5 -0.00038 0.00016 -0.00010
Cu1 0.00267 -0.00097 0.00152
Cu2 0.00040 -0.00029 -0.00081
Cu3 0.00033 0.00048 -0.00009
Cu4 -0.00050 -0.00018 0.00071
Li1 -0.00279 0.00088 0.00068
Li2 -0.00086 -0.00075 -0.00175
Li3 0.00180 0.00188 -0.00072
Li4 -0.00133 0.00046 -0.00023
Li5 -0.00072 0.00048 -0.00054
Li6 -0.00078 -0.00008 -0.00109
Li7 0.00072 0.00068 -0.00067
Li8 -0.00144 -0.00241 -0.00043
Li9 -0.00323 0.00077 -0.00259
Li10 0.02181 -0.00030 -0.00185
Li11 0.00172 0.00106 0.00103
Li12 -0.00025 -0.00159 -0.00027
Li13 -0.00384 0.00100 -0.00184
Li14 0.00137 0.00255 0.00041
Li15 -0.00137 -0.00280 0.00062
Li16 0.00019 -0.00067 0.00123
Li17 0.00287 -0.00064 0.00265
Li18 -0.00050 -0.00168 -0.00086
Li19 -0.00223 0.00052 0.00167
Ag1 -0.00122 -0.00003 -0.00158
Ag2 -0.00116 -0.00018 -0.00017
K1 0.00011 0.00001 -0.00024
K2 0.00007 -0.00035 0.00030
Cl1 0.00006 0.00069 -0.00035
Cl2 0.00241 0.00023 0.00076
Cl3 0.00049 -0.00100 -0.00125
Cl4 -0.00021 0.00053 0.00105
Cl5 0.00001 0.00004 -0.00046
Cl6 -0.00391 0.00023 -0.00109
Cl7 0.00057 0.00083 -0.00004
Cl8 -0.00334 -0.00001 0.00010
Cl9 0.00043 0.00010 -0.00119
Cl10 -0.00045 0.00048 -0.00069
Cl11 -0.00124 -0.00029 -0.00086
Cl12 -0.00418 0.00050 0.00024
Cl13 0.00017 -0.00042 -0.00055
Cl14 0.00004 0.00083 -0.00054
Cl15 0.00021 0.00047 0.00101
Cl16 0.00186 0.00042 -0.00091
Cl17 0.00025 -0.00016 0.00164
Cl18 0.00031 0.00054 -0.00039
Cl19 0.00056 0.00060 0.00035
Cl20 -0.00074 -0.00005 -0.00096
Cl21 -0.00099 -0.00030 0.00311
Cl22 -0.00110 0.00018 0.00017
Cl23 -0.00252 0.00036 0.00220
Cl24 -0.00139 -0.00057 -0.00043
Cl25 0.00216 0.00061 0.00084
Cl26 0.00092 0.00004 0.00075
Cl27 -0.00375 -0.00018 0.00074
Cl28 -0.00010 0.00087 -0.00038
Cl29 0.00087 -0.00127 -0.00011
Cl30 0.00086 -0.00136 0.00072
Cl31 -0.00048 0.00053 -0.00042
Cl32 0.00073 -0.00098 0.00022

Li10 moved by 0.00396 0.01447 0.00000
Na1 0.00097 -0.00004 0.00017
Na2 0.00000 -0.00023 0.00051
Na3 -0.00023 -0.00031 -0.00054
Na4 -0.00018 -0.00012 0.00092
Na5 -0.00010 0.00068 0.00010
Cu1 -0.00076 -0.00105 -0.00052
Cu2 0.00023 -0.00017 -0.00075
Cu3 -0.00017 0.00048 -0.00054
Cu4 -0.00105 -0.00029 0.00078
Li1 0.00000 0.00021 -0.00018
Li2 0.00190 0.00073 0.00225
Li3 -0.00264 0.00112 0.00155
Li4 -0.00120 0.00118 -0.00017
Li5 -0.00042 0.00101 -0.00031
Li6 -0.00068 -0.00021 -0.00118
Li7 -0.00210 0.00083 -0.00392
Li8 0.00331 -0.00015 -0.00343
Li9 0.00017 -0.00092 -0.00123
Li10 -0.00596 -0.02111 -0.00097
Li11 -0.00164 0.00076 -0.00256
Li12 0.00221 0.00674 -0.00024
Li13 -0.00036 -0.00081 -0.00078
Li14 -0.00296 0.00145 0.00254
Li15 0.00364 -0.00039 -0.00228
Li16 0.00039 0.00024 0.00122
Li17 -0.00035 -0.00097 0.00089
Li18 0.00240 0.00027 0.00344
Li19 0.00053 0.00007 0.00060
Ag1 -0.00004 -0.00038 -0.00057
Ag2 -0.00011 -0.00049 0.00112
K1 0.00004 0.00021 0.00026
K2 0.00037 -0.00031 -0.00006
Cl1 -0.00033 -0.00153 -0.00036
Cl2 -0.00078 0.00030 0.00016
Cl3 -0.00001 -0.00013 -0.00082
Cl4 -0.00061 -0.00175 0.00099
Cl5 0.00125 -0.00018 -0.00158
Cl6 0.00107 0.00319 0.00028
Cl7 0.00006 0.00051 -0.00031
Cl8 0.00016 0.00240 -0.00009
Cl9 0.00034 0.00044 -0.00033
Cl10 -0.00010 0.00002 0.00121
Cl11 -0.00075 -0.00045 -0.00114
Cl12 -0.00019 0.00334 0.00008
Cl13 0.00005 -0.00055 -0.00053
Cl14 0.00005 0.00066 -0.00047
Cl15 0.00026 0.00097 0.00097
Cl16 0.00042 0.00032 -0.00052
Cl17 0.00060 -0.00032 0.00306
Cl18 0.00039 0.00067 0.00081
Cl19 -0.00084 0.00049 0.00073
Cl20 -0.00072 0.00067 -0.00108
Cl21 0.00119 0.00197 0.00107
Cl22 -0.00029 -0.00003 -0.00113
Cl23 0.00221 0.00259 0.00219
Cl24 -0.00094 -0.00073 -0.00067
Cl25 -0.00099 0.00051 0.00009
Cl26 0.00048 -0.00230 0.00072
Cl27 0.00049 0.00319 0.00076
Cl28 -0.00050 0.00051 -0.00059
Cl29 0.00168 -0.00056 -0.00002
Cl30 0.00163 -0.00073 0.00050
Cl31 -0.00077 -0.00159 -0.00054
Cl32 0.00029 0.00004 0.00042

Li10 moved by -0.00396 -0.01447 0.00000
Na1 0.00075 0.00006 0.00035
Na2 0.00005 -0.00026 0.00044
Na3 0.00010 -0.00036 -0.00082
Na4 0.00001 -0.00031 0.00139
Na5 -0.00006 -0.00066 -0.00020
Cu1 -0.00024 0.00036 -0.00065
Cu2 0.00019 -0.00031 -0.00084
Cu3 0.00020 0.00033 0.00026
Cu4 -0.00037 -0.00041 0.00035
Li1 -0.00048 0.00011 -0.00061
Li2 -0.00214 0.00061 -0.00353
Li3 0.00308 -0.00172 -0.00277
Li4 -0.00144 -0.00001 -0.00010
Li5 -0.00032 -0.00032 -0.00066
Li6 -0.00042 -0.00038 -0.00061
Li7 0.00127 -0.00143 0.00204
Li8 -0.00288 0.00057 0.00085
Li9 0.00007 0.00072 -0.00077
Li10 0.00537 0.02085 -0.00080
Li11 0.00205 -0.00155 0.00396
Li12 -0.00133 -0.00659 -0.00023
Li13 -0.00038 0.00094 -0.00045
Li14 0.00268 -0.00152 -0.00155
Li15 -0.00257 0.00029 0.00173
Li16 0.00008 -0.00117 0.00134
Li17 0.00009 0.00091 0.00098
Li18 -0.00179 0.00028 -0.00282
Li19 0.00031 -0.00002 0.00005
Ag1 -0.00020 -0.00046 -0.00064
Ag2 -0.00018 -0.00044 0.00108
K1 -0.00026 0.00036 -0.00035
K2 0.00011 -0.00026 0.00030
Cl1 0.00060 0.00197 -0.00028
Cl2 0.00117 -0.00064 0.00053
Cl3 -0.00005 -0.00005 -0.00076
Cl4 0.00033 0.00189 0.00082
Cl5 0.00067 0.00012 0.00074
Cl6 -0.00065 -0.00331 0.00020
Cl7 -0.00003 0.00020 -0.00011
Cl8 -0.00113 -0.00335 0.00005
Cl9 0.00014 0.00012 -0.00020
Cl10 0.00059 -0.00006 -0.00136
Cl11 -0.00084 -0.00031 -0.00130
Cl12 -0.00160 -0.00270 0.00009
Cl13 0.00010 -0.00026 -0.00058
Cl14 -0.00002 0.00101 -0.00034
Cl15 0.00020 0.00103 0.00069
Cl16 0.00044 -0.00030 -0.00060
Cl17 0.00077 -0.00026 0.00095
Cl18 0.00026 0.00037 0.00081
Cl19 -0.00087 -0.00001 0.00062
Cl20 -0.00076 0.00048 -0.00136
Cl21 0.00010 -0.00266 0.00103
Cl22 -0.00062 0.00003 0.00112
Cl23 0.00091 -0.00266 0.00217
Cl24 -0.00102 -0.00049 -0.00086
Cl25 0.00114 -0.00028 0.00043
Cl26 0.00151 0.00143 0.00085
Cl27 -0.00138 -0.00257 0.00062
Cl28 -0.00047 0.00044 -0.00030
Cl29 -0.00046 0.00022 -0.00053
Cl30 -0.00041 0.00030 0.00008
Cl31 -0.00013 0.00188 -0.00052
Cl32 0.00016 0.00018 0.00056

Li10 moved by 0.00303 0.00504 0.01380
Na1 0.00086 -0.00031 0.00096
Na2 -0.00011 -0.00012 0.00108
Na3 -0.00021 -0.00001 0.00018
Na4 0.00003 -0.00049 0.00111
Na5 -0.00012 0.00039 -0.00041
Cu1 -0.00194 0.00040 0.00156
Cu2 -0.00030 -0.00002 -0.00040
Cu3 -0.00030 0.00011 0.00065
Cu4 -0.00107 -0.00009 0.00123
Li1 -0.00105 0.00068 0.00023
Li2 0.00165 0.00289 0.00016
Li3 -0.00093 0.00171 -0.00055
Li4 -0.00128 0.00095 -0.00001
Li5 -0.00033 0.00070 -0.00096
Li6 -0.00045 -0.00043 -0.00106
Li7 -0.00127 -0.00229 -0.00233
Li8 0.00073 -0.00129 -0.00298
Li9 0.00093 -0.00079 -0.00373
Li10 -0.00359 -0.00780 -0.02072
Li11 -0.00080 -0.00312 -0.00067
Li12 0.00117 0.00263 -0.00041
Li13 0.00119 -0.00083 -0.00359
Li14 -0.00120 0.00206 0.00059
Li15 0.00102 -0.00151 -0.00203
Li16 0.00038 -0.00032 0.00157
Li17 -0.00200 0.00001 0.00436
Li18 0.00225 0.00312 0.00138
Li19 -0.00015 0.00045 0.00120
Ag1 0.00163 -0.00109 0.00196
Ag2 0.00097 -0.00093 0.00384
K1 0.00001 0.00078 0.00135
K2 0.00033 -0.00056 0.00090
Cl1 0.00006 -0.00050 0.00003
Cl2 -0.00012 -0.00030 0.00161
Cl3 0.00004 -0.00056 -0.00102
Cl4 -0.00036 -0.00064 0.00138
Cl5 0.00132 -0.00134 -0.00156
Cl6 0.00188 0.00084 0.00464
Cl7 -0.00058 -0.00063 -0.00114
Cl8 0.00011 0.00066 0.00295
Cl9 0.00040 0.00016 -0.00109
Cl10 0.00086 0.00130 -0.00014
Cl11 -0.00037 -0.00036 -0.00247
Cl12 -0.00041 0.00140 0.00321
Cl13 0.00008 -0.00041 -0.00127
Cl14 0.00004 0.00074 -0.00099
Cl15 0.00036 0.00202 0.00040
Cl16 -0.00002 0.00063 -0.00060
Cl17 0.00100 0.00059 0.00174
Cl18 0.00041 0.00045 0.00015
Cl19 -0.00136 0.00093 0.00091
Cl20 -0.00060 0.00172 -0.00217
Cl21 0.00034 0.00044 0.00070
Cl22 -0.00047 -0.00140 -0.00085
Cl23 0.00071 0.00122 0.00504
Cl24 -0.00068 -0.00043 -0.00216
Cl25 -0.00015 0.00011 0.00139
Cl26 0.00091 -0.00124 0.00127
Cl27 0.00023 0.00123 0.00363
Cl28 -0.00091 -0.00051 -0.00102
Cl29 0.00068 0.00019 0.00094
Cl30 0.00081 -0.00026 0.00134
Cl31 -0.00063 -0.00045 0.00001
Cl32 0.00035 -0.00050 0.00062

Li10 moved by -0.00303 -0.00504 -0.01380
Na1 0.00087 0.00033 -0.00045
Na2 0.00016 -0.00037 -0.00012
Na3 0.00007 -0.00066 -0.00154
Na4 -0.00020 0.00007 0.00121
Na5 -0.00004 -0.00038 0.00031
Cu1 0.00092 -0.00107 -0.00271
Cu2 0.00071 -0.00045 -0.00120
Cu3 0.00033 0.00070 -0.00092
Cu4 -0.00033 -0.00062 -0.00010
Li1 0.00057 -0.00035 -0.00102
Li2 -0.00190 -0.00151 -0.00147
Li3 0.00140 -0.00230 -0.00071
Li4 -0.00135 0.00023 -0.00028
Li5 -0.00041 0.00000 -0.00002
Li6 -0.00064 -0.00016 -0.00074
Li7 0.00042 0.00168 0.00039
Li8 -0.00026 0.00170 0.00037
Li9 -0.00068 0.00058 0.00172
Li10 0.00325 0.00745 0.01937
Li11 0.00124 0.00234 0.00213
Li12 -0.00029 -0.00248 -0.00007
Li13 -0.00195 0.00096 0.00236
Li14 0.00088 -0.00214 0.00044
Li15 0.00000 0.00141 0.00151
Li16 0.00009 -0.00061 0.00101
Li17 0.00177 -0.00007 -0.00254
Li18 -0.00164 -0.00262 -0.00073
Li19 0.00099 -0.00040 -0.00055
Ag1 -0.00185 0.00025 -0.00314
Ag2 -0.00128 0.00000 -0.00166
K1 -0.00023 -0.00021 -0.00144
K2 0.00015 -0.00001 -0.00066
Cl1 0.00020 0.00094 -0.00069
Cl2 0.00050 -0.00002 -0.00093
Cl3 -0.00010 0.00039 -0.00057
Cl4 0.00006 0.00078 0.00044
Cl5 0.00060 0.00130 0.00071
Cl6 -0.00188 -0.00085 -0.00483
Cl7 0.00062 0.00134 0.00072
Cl8 -0.00087 -0.00084 -0.00301
Cl9 0.00007 0.00040 0.00056
Cl10 -0.00036 -0.00136 -0.00003
Cl11 -0.00122 -0.00040 0.00004
Cl12 -0.00127 -0.00079 -0.00313
Cl13 0.00008 -0.00041 0.00017
Cl14 -0.00002 0.00093 0.00017
Cl15 0.00010 -0.00001 0.00127
Cl16 0.00089 -0.00062 -0.00051
Cl17 0.00038 -0.00115 0.00228
Cl18 0.00024 0.00058 0.00147
Cl19 -0.00037 -0.00044 0.00045
Cl20 -0.00088 -0.00057 -0.00027
Cl21 0.00112 -0.00117 0.00173
Cl22 -0.00044 0.00138 0.00086
Cl23 0.00227 -0.00126 -0.00060
Cl24 -0.00128 -0.00078 0.00061
Cl25 0.00030 0.00011 -0.00087
Cl26 0.00109 0.00038 0.00032
Cl27 -0.00132 -0.00134 -0.00228
Cl28 -0.00007 0.00145 0.00013
Cl29 0.00052 -0.00053 -0.00150
Cl30 0.00042 -0.00016 -0.00076
Cl31 -0.00026 0.00072 -0.00108
Cl32 0.00010 0.00071 0.00037

Li11 moved by 0.01500 0.00000 0.00000
Na1 0.00135 -0.00020 0.00098
Na2 -0.00096 -0.00110 0.00033
Na3 -0.00009 -0.00029 -0.00090
Na4 0.00349 -0.00127 0.00265
Na5 -0.00123 -0.00241 -0.00013
Cu1 -0.00094 -0.00050 -0.00066
Cu2 0.00036 -0.00030 -0.00075
Cu3 -0.00155 0.00066 0.00028
Cu4 -0.00058 -0.00057 0.00085
Li1 0.00003 0.00041 -0.00055
Li2 0.00116 0.00044 0.00059
Li3 -0.00288 0.00031 -0.00208
Li4 -0.00148 0.00087 -0.00008
Li5 0.00235 -0.00032 -0.00170
Li6 -0.00056 -0.00061 -0.00104
Li7 -0.00038 -0.00030 -0.00104
Li8 0.00026 0.00036 -0.00123
Li9 0.00042 -0.00026 -0.00077
Li10 -0.00178 -0.00162 -0.00109
Li11 -0.03373 0.00370 0.01275
Li12 0.00120 0.00201 0.00097
Li13 0.00164 0.00311 -0.00137
Li14 0.00007 -0.00016 0.00056
Li15 0.00441 -0.00107 0.00140
Li16 0.00200 0.00272 0.00035
Li17 -0.00176 -0.00304 0.00084
Li18 0.00098 0.00191 0.00032
Li19 0.00082 -0.00013 0.00028
Ag1 0.00020 -0.00042 -0.00067
Ag2 0.00046 0.00094 0.00228
K1 -0.00014 0.00043 0.00003
K2 0.00152 -0.00044 -0.00109
Cl1 0.00265 -0.00128 -0.00047
Cl2 0.00019 -0.00055 0.00023
Cl3 -0.00040 0.00090 -0.00110
Cl4 0.00064 0.00002 0.00084
Cl5 0.00103 -0.00054 -0.00053
Cl6 0.00337 0.00081 -0.00018
Cl7 0.00003 0.00000 -0.00015
Cl8 -0.00030 -0.00052 -0.00005
Cl9 -0.00010 0.00100 -0.00001
Cl10 0.01471 -0.00310 -0.00837
Cl11 0.00004 -0.00045 -0.00112
Cl12 -0.00124 0.00157 -0.00032
Cl13 -0.00028 -0.00054 -0.00078
Cl14 -0.00057 0.00076 -0.00044
Cl15 0.00019 0.00115 0.00106
Cl16 -0.00182 -0.00036 -0.00098
Cl17 0.00091 -0.00034 0.00171
Cl18 0.00045 0.00074 0.00074
Cl19 -0.00098 0.00026 0.00070
Cl20 0.00037 0.00045 -0.00464
Cl21 0.00062 0.00013 0.00072
Cl22 -0.00002 -0.00009 -0.00077
Cl23 0.00218 -0.00051 0.00278
Cl24 -0.00047 -0.00105 0.00009
Cl25 -0.00141 -0.00027 0.00039
Cl26 0.00052 -0.00078 0.00044
Cl27 0.00235 -0.00003 0.00083
Cl28 -0.00072 0.00041 -0.00042
Cl29 0.00584 -0.00092 -0.00173
Cl30 0.00009 0.00063 0.00045
Cl31 -0.00262 -0.00051 -0.00124
Cl32 0.00008 0.00014 0.00191

Li11 moved by -0.01500 0.00000 0.00000
Na1 0.00038 0.00021 -0.00047
Na2 0.00103 0.00061 0.00064
Na3 -0.00003 -0.00037 -0.00046
Na4 -0.00371 0.00087 -0.00035
Na5 0.00109 0.00243 0.00003
Cu1 -0.00006 -0.00017 -0.00049
Cu2 0.00005 -0.00017 -0.00084
Cu3 0.00158 0.00014 -0.00056
Cu4 -0.00084 -0.00013 0.00028
Li1 -0.00053 -0.00008 -0.00023
Li2 -0.00142 0.00092 -0.00191
Li3 0.00337 -0.00091 0.00084
Li4 -0.00116 0.00030 -0.00021
Li5 -0.00309 0.00102 0.00072
Li6 -0.00053 0.00002 -0.00075
Li7 -0.00047 -0.00029 -0.00088
Li8 0.00020 0.00004 -0.00137
Li9 -0.00017 0.00005 -0.00123
Li10 0.00121 0.00139 -0.00062
Li11 0.03368 -0.00436 -0.01113
Li12 -0.00033 -0.00185 -0.00144
Li13 -0.00241 -0.00301 0.00014
Li14 -0.00040 0.00009 0.00045
Li15 -0.00335 0.00098 -0.00192
Li16 -0.00153 -0.00362 0.00222
Li17 0.00148 0.00297 0.00102
Li18 -0.00035 -0.00138 0.00033
Li19 0.00004 0.00018 0.00036
Ag1 -0.00042 -0.00041 -0.00052
Ag2 -0.00076 -0.00187 -0.00009
K1 -0.00009 0.00014 -0.00011
K2 -0.00104 -0.00013 0.00132
Cl1 -0.00237 0.00172 -0.00019
Cl2 0.00018 0.00022 0.00045
Cl3 0.00034 -0.00107 -0.00049
Cl4 -0.00094 0.00012 0.00097
Cl5 0.00091 0.00048 -0.00033
Cl6 -0.00298 -0.00092 0.00059
Cl7 0.00000 0.00071 -0.00027
Cl8 -0.00045 0.00039 0.00000
Cl9 0.00058 -0.00043 -0.00052
Cl10 -0.01320 0.00275 0.00751
Cl11 -0.00164 -0.00031 -0.00132
Cl12 -0.00050 -0.00094 0.00045
Cl13 0.00043 -0.00028 -0.00032
Cl14 0.00060 0.00091 -0.00038
Cl15 0.00028 0.00085 0.00061
Cl16 0.00268 0.00038 -0.00013
Cl17 0.00046 -0.00023 0.00231
Cl18 0.00020 0.00029 0.00088
Cl19 -0.00074 0.00023 0.00065
Cl20 -0.00190 0.00070 0.00218
Cl21 0.00068 -0.00083 0.00140
Cl22 -0.00089 0.00008 0.00077
Cl23 0.00088 0.00047 0.00161
Cl24 -0.00149 -0.00017 -0.00163
Cl25 0.00157 0.00049 0.00013
Cl26 0.00148 -0.00008 0.00114
Cl27 -0.00337 -0.00020 0.00066
Cl28 -0.00026 0.00054 -0.00047
Cl29 -0.00522 0.00073 0.00158
Cl30 0.00114 -0.00105 0.00013
Cl31 0.00173 0.00078 0.00016
Cl32 0.00037 0.00007 -0.00094

Li11 moved by 0.00396 0.01447 0.00000
Na1 0.00090 0.00003 0.00024
Na2 -0.00123 0.00073 -0.00201
Na3 -0.00001 -0.00032 -0.00061
Na4 -0.00024 -0.00100 0.00100
Na5 -0.00254 0.00158 0.00177
Cu1 -0.00072 -0.00032 -0.00085
Cu2 0.00004 -0.00020 -0.00058
Cu3 -0.00012 0.00001 -0.00018
Cu4 -0.00085 -0.00022 0.00029
Li1 -0.00003 0.00008 -0.00052
Li2 -0.00004 0.00081 -0.00060
Li3 -0.00003 -0.00104 -0.00049
Li4 -0.00112 0.00050 0.00022
Li5 -0.00017 0.00039 -0.00027
Li6 -0.00077 -0.00027 -0.00071
Li7 -0.00045 -0.00031 -0.00094
Li8 0.00035 0.00078 -0.00134
Li9 0.00005 -0.00007 -0.00126
Li10 -0.00208 0.00103 -0.00401
Li11 -0.00470 -0.01829 0.00061
Li12 0.00259 0.00023 0.00283
Li13 0.00264 -0.00031 -0.00252
Li14 -0.00020 0.00056 0.00065
Li15 0.00062 -0.00077 -0.00044
Li16 0.00364 -0.00093 -0.00080
Li17 -0.00312 0.00111 0.00280
Li18 0.00205 0.00684 0.00034
Li19 0.00049 0.00057 0.00045
Ag1 0.00004 -0.00041 -0.00081
Ag2 0.00148 -0.00059 0.00383
K1 -0.00009 0.00070 -0.00006
K2 0.00040 -0.00040 0.00021
Cl1 -0.00090 -0.00146 -0.00013
Cl2 -0.00026 -0.00171 0.00051
Cl3 0.00074 -0.00065 -0.00059
Cl4 0.00003 -0.00012 -0.00011
Cl5 0.00054 -0.00206 -0.00041
Cl6 0.00111 0.00409 -0.00053
Cl7 -0.00053 -0.00151 -0.00021
Cl8 -0.00080 -0.00177 -0.00001
Cl9 0.00021 0.00007 -0.00023
Cl10 0.00124 0.00297 -0.00014
Cl11 -0.00054 -0.00025 -0.00182
Cl12 0.00001 -0.00004 0.00024
Cl13 0.00012 -0.00032 -0.00069
Cl14 -0.00004 0.00086 -0.00036
Cl15 0.00029 0.00118 0.00078
Cl16 -0.00036 0.00027 -0.00065
Cl17 0.00066 -0.00032 0.00197
Cl18 0.00034 0.00050 0.00100
Cl19 -0.00089 0.00011 0.00070
Cl20 0.00011 0.00331 -0.00089
Cl21 0.00073 -0.00027 0.00114
Cl22 -0.00044 0.00008 -0.00007
Cl23 0.00136 0.00000 0.00319
Cl24 -0.00126 -0.00030 0.00008
Cl25 0.00008 0.00035 0.00028
Cl26 0.00099 -0.00032 0.00065
Cl27 0.00023 0.00296 0.00070
Cl28 -0.00049 0.00038 -0.00045
Cl29 0.00151 0.00303 -0.00030
Cl30 0.00064 -0.00033 0.00025
Cl31 -0.00148 0.00050 -0.00069
Cl32 0.00025 0.00025 0.00049

Li11 moved by -0.00396 -0.01447 0.00000
Na1 0.00083 -0.00002 0.00028
Na2 0.00126 -0.00122 0.00294
Na3 -0.00012 -0.00034 -0.00076
Na4 0.00008 0.00057 0.00132
Na5 0.00235 -0.00156 -0.00185
Cu1 -0.00028 -0.00035 -0.00030
Cu2 0.00038 -0.00027 -0.00101
Cu3 0.00014 0.00080 -0.00009
Cu4 -0.00056 -0.00049 0.00083
Li1 -0.00046 0.00025 -0.00027
Li2 -0.00023 0.00055 -0.00072
Li3 0.00052 0.00044 -0.00078
Li4 -0.00151 0.00067 -0.00050
Li5 -0.00056 0.00029 -0.00072
Li6 -0.00033 -0.00033 -0.00108
Li7 -0.00040 -0.00029 -0.00097
Li8 0.00011 -0.00038 -0.00125
Li9 0.00020 -0.00013 -0.00073
Li10 0.00154 -0.00126 0.00234
Li11 0.00534 0.01796 0.00085
Li12 -0.00169 -0.00010 -0.00327
Li13 -0.00343 0.00047 0.00130
Li14 -0.00012 -0.00064 0.00037
Li15 0.00039 0.00069 -0.00010
Li16 -0.00313 -0.00002 0.00335
Li17 0.00289 -0.00117 -0.00097
Li18 -0.00142 -0.00630 0.00032
Li19 0.00036 -0.00052 0.00019
Ag1 -0.00027 -0.00043 -0.00039
Ag2 -0.00179 -0.00032 -0.00167
K1 -0.00013 -0.00013 -0.00004
K2 0.00007 -0.00017 0.00004
Cl1 0.00129 0.00236 -0.00053
Cl2 0.00065 0.00138 0.00016
Cl3 -0.00079 0.00048 -0.00100
Cl4 -0.00032 0.00027 0.00191
Cl5 0.00138 0.00201 -0.00044
Cl6 -0.00097 -0.00514 0.00093
Cl7 0.00057 0.00222 -0.00019
Cl8 0.00004 0.00165 -0.00006
Cl9 0.00027 0.00049 -0.00030
Cl10 -0.00090 -0.00299 0.00007
Cl11 -0.00106 -0.00053 -0.00061
Cl12 -0.00176 0.00066 -0.00012
Cl13 0.00003 -0.00050 -0.00040
Cl14 0.00007 0.00081 -0.00046
Cl15 0.00017 0.00083 0.00088
Cl16 0.00123 -0.00027 -0.00046
Cl17 0.00072 -0.00025 0.00205
Cl18 0.00031 0.00054 0.00062
Cl19 -0.00082 0.00038 0.00065
Cl20 -0.00160 -0.00216 -0.00156
Cl21 0.00057 -0.00044 0.00099
Cl22 -0.00047 -0.00009 0.00008
Cl23 0.00171 -0.00006 0.00119
Cl24 -0.00070 -0.00091 -0.00162
Cl25 0.00008 -0.00014 0.00024
Cl26 0.00100 -0.00054 0.00093
Cl27 -0.00137 -0.00317 0.00062
Cl28 -0.00049 0.00056 -0.00043
Cl29 -0.00023 -0.00338 -0.00031
Cl30 0.00059 -0.00009 0.00033
Cl31 0.00057 -0.00021 -0.00039
Cl32 0.00020 -0.00004 0.00050

Li11 moved by 0.00303 0.00504 0.01380
Na1 0.00154 -0.00041 0.00195
Na2 -0.00059 -0.00207 -0.00021
Na3 -0.00010 -0.00018 -0.00013
Na4 0.00111 -0.00101 -0.00110
Na5 -0.00110 0.00213 0.00006
Cu1 -0.00074 -0.00071 0.00008
Cu2 -0.00008 -0.00002 0.00025
Cu3 -0.00146 0.00059 0.00212
Cu4 -0.00072 -0.00043 0.00020
Li1 -0.00028 0.00000 0.00030
Li2 0.00140 0.00044 0.00198
Li3 -0.00150 -0.00008 0.00287
Li4 -0.00118 0.00104 0.00100
Li5 -0.00106 0.00087 0.00037
Li6 -0.00077 -0.00009 -0.00009
Li7 -0.00062 -0.00022 -0.00057
Li8 0.00038 0.00033 -0.00114
Li9 0.00024 -0.00042 -0.00117
Li10 -0.00136 -0.00293 -0.00222
Li11 0.00561 -0.00931 -0.01652
Li12 0.00238 0.00295 0.00077
Li13 0.00015 -0.00157 -0.00237
Li14 -0.00019 0.00031 0.00019
Li15 0.00201 -0.00086 -0.00360
Li16 0.00066 -0.00202 -0.00029
Li17 -0.00139 0.00203 0.00109
Li18 0.00102 0.00277 0.00025
Li19 0.00056 0.00038 -0.00005
Ag1 -0.00014 -0.00055 0.00029
Ag2 0.00149 0.00182 0.00254
K1 -0.00006 0.00044 0.00035
K2 0.00001 -0.00013 0.00082
Cl1 -0.00002 -0.00055 0.00288
Cl2 -0.00011 -0.00068 0.00089
Cl3 0.00004 -0.00013 0.00007
Cl4 -0.00002 -0.00112 -0.00027
Cl5 0.00069 -0.00076 -0.00003
Cl6 0.00088 0.00195 0.00288
Cl7 -0.00006 -0.00027 0.00000
Cl8 -0.00041 -0.00077 0.00033
Cl9 0.00031 -0.00017 -0.00027
Cl10 -0.00486 0.00268 0.00558
Cl11 -0.00027 -0.00114 -0.00239
Cl12 -0.00077 0.00049 0.00123
Cl13 -0.00030 -0.00085 -0.00183
Cl14 -0.00041 0.00141 -0.00053
Cl15 0.00033 0.00095 0.00012
Cl16 0.00025 -0.00003 0.00068
Cl17 0.00071 -0.00027 0.00084
Cl18 0.00040 0.00107 0.00002
Cl19 -0.00084 0.00032 0.00015
Cl20 -0.00217 0.00121 -0.00421
Cl21 0.00050 0.00054 0.00011
Cl22 -0.00026 -0.00007 -0.00151
Cl23 0.00189 0.00092 0.00181
Cl24 -0.00038 0.00012 -0.00123
Cl25 -0.00051 0.00080 0.00013
Cl26 0.00041 -0.00117 -0.00029
Cl27 -0.00020 0.00121 0.00389
Cl28 -0.00050 0.00045 -0.00109
Cl29 -0.00015 0.00146 0.00352
Cl30 0.00076 -0.00068 0.00018
Cl31 -0.00061 0.00003 0.00066
Cl32 0.00042 -0.00003 -0.00037

Li11 moved by -0.00303 -0.00504 -0.01380
Na1 0.00018 0.00042 -0.00144
Na2 0.00065 0.00159 0.00118
Na3 -0.00003 -0.00049 -0.00123
Na4 -0.00128 0.00059 0.00344
Na5 0.00093 -0.00211 -0.00017
Cu1 -0.00027 0.00004 -0.00123
Cu2 0.00049 -0.00045 -0.00184
Cu3 0.00150 0.00021 -0.00242
Cu4 -0.00070 -0.00028 0.00093
Li1 -0.00022 0.00033 -0.00108
Li2 -0.00166 0.00092 -0.00328
Li3 0.00195 -0.00052 -0.00409
Li4 -0.00145 0.00014 -0.00128
Li5 0.00033 -0.00018 -0.00136
Li6 -0.00034 -0.00050 -0.00171
Li7 -0.00023 -0.00037 -0.00135
Li8 0.00007 0.00007 -0.00146
Li9 0.00001 0.00021 -0.00083
Li10 0.00079 0.00268 0.00050
Li11 -0.00542 0.00863 0.01751
Li12 -0.00149 -0.00278 -0.00124
Li13 -0.00089 0.00171 0.00112
Li14 -0.00013 -0.00038 0.00083
Li15 -0.00097 0.00077 0.00305
Li16 -0.00020 0.00108 0.00287
Li17 0.00114 -0.00209 0.00077
Li18 -0.00039 -0.00224 0.00040
Li19 0.00029 -0.00033 0.00069
Ag1 -0.00009 -0.00029 -0.00148
Ag2 -0.00181 -0.00277 -0.00036
K1 -0.00017 0.00013 -0.00044
K2 0.00046 -0.00044 -0.00057
Cl1 0.00030 0.00104 -0.00351
Cl2 0.00048 0.00036 -0.00020
Cl3 -0.00010 -0.00004 -0.00167
Cl4 -0.00027 0.00126 0.00208
Cl5 0.00125 0.00071 -0.00084
Cl6 -0.00052 -0.00217 -0.00245
Cl7 0.00009 0.00098 -0.00042
Cl8 -0.00034 0.00065 -0.00038
Cl9 0.00017 0.00073 -0.00026
Cl10 0.00549 -0.00274 -0.00573
Cl11 -0.00133 0.00038 -0.00005
Cl12 -0.00097 0.00014 -0.00109
Cl13 0.00046 0.00004 0.00073
Cl14 0.00044 0.00026 -0.00029
Cl15 0.00013 0.00106 0.00154
Cl16 0.00062 0.00004 -0.00180
Cl17 0.00066 -0.00031 0.00318
Cl18 0.00025 -0.00004 0.00160
Cl19 -0.00087 0.00017 0.00120
Cl20 0.00062 -0.00005 0.00162
Cl21 0.00080 -0.00124 0.00201
Cl22 -0.00065 0.00007 0.00150
Cl23 0.00118 -0.00097 0.00258
Cl24 -0.00158 -0.00134 -0.00032
Cl25 0.00066 -0.00058 0.00039
Cl26 0.00159 0.00031 0.00187
Cl27 -0.00062 -0.00149 -0.00206
Cl28 -0.00048 0.00049 0.00020
Cl29 0.00127 -0.00177 -0.00402
Cl30 0.00046 0.00026 0.00041
Cl31 -0.00028 0.00025 -0.00172
Cl32 0.00003 0.00024 0.00136

Li12 moved by 0.01500 0.00000 0.00000
Na1 0.00092 -0.00025 0.00004
Na2 0.00089 -0.00042 0.00150
Na3 0.00023 -0.00021 -0.00079
Na4 0.00191 -0.00063 0.00026
Na5 0.00407 -0.00115 0.00119
Cu1 -0.00048 -0.00012 -0.00055
Cu2 0.00167 -0.00059 0.00149
Cu3 -0.00010 0.00067 -0.00009
Cu4 -0.00055 -0.00026 0.00057
Li1 0.00012 0.00002 -0.00030
Li2 -0.00156 -0.00081 -0.00097
Li3 0.00201 0.00235 -0.00161
Li4 -0.00419 0.00125 -0.00168
Li5 0.00313 -0.00069 0.00086
Li6 0.00224 -0.00074 -0.00201
Li7 0.00025 0.00152 0.00023
Li8 -0.00124 -0.00226 -0.00120
Li9 0.00047 -0.00022 -0.00099
Li10 0.00041 0.00153 -0.00081
Li11 0.00099 0.00161 0.00192
Li12 -0.02373 0.00200 -0.00334
Li13 -0.00006 -0.00005 -0.00058
Li14 0.00157 0.00280 -0.00029
Li15 -0.00093 -0.00247 -0.00013
Li16 -0.00330 0.00025 -0.00008
Li17 -0.00009 0.00010 0.00105
Li18 -0.00102 -0.00125 0.00004
Li19 0.00071 -0.00016 0.00050
Ag1 -0.00018 -0.00048 -0.00075
Ag2 -0.00030 -0.00048 0.00085
K1 -0.00052 0.00016 0.00004
K2 0.00032 -0.00043 -0.00012
Cl1 0.00405 0.00005 -0.00014
Cl2 -0.00017 0.00091 0.00014
Cl3 -0.00120 -0.00040 -0.00063
Cl4 0.00191 0.00038 0.00178
Cl5 0.00166 -0.00046 0.00012
Cl6 0.00030 -0.00050 0.00018
Cl7 -0.00011 0.00093 -0.00045
Cl8 0.00257 -0.00056 -0.00010
Cl9 0.00010 0.00029 -0.00033
Cl10 0.00135 0.00000 -0.00021
Cl11 -0.00052 -0.00053 -0.00173
Cl12 -0.00079 -0.00012 -0.00007
Cl13 -0.00012 -0.00039 0.00055
Cl14 -0.00013 0.00082 0.00020
Cl15 -0.00053 0.00033 0.00044
Cl16 -0.00014 0.00097 -0.00025
Cl17 0.00163 -0.00040 0.00210
Cl18 0.00018 0.00049 0.00082
Cl19 -0.00161 0.00125 0.00112
Cl20 -0.00102 0.00022 -0.00149
Cl21 0.00079 -0.00079 0.00112
Cl22 0.00029 -0.00047 0.00056
Cl23 0.00162 -0.00045 0.00209
Cl24 -0.00050 -0.00080 -0.00132
Cl25 -0.00022 0.00126 0.00003
Cl26 0.00530 -0.00099 0.00288
Cl27 0.00237 -0.00096 0.00068
Cl28 -0.00077 0.00149 -0.00083
Cl29 -0.00146 -0.00067 -0.00064
Cl30 -0.00139 -0.00080 -0.00025
Cl31 0.00397 -0.00030 -0.00135
Cl32 -0.00108 -0.00043 0.00067

Li12 moved by -0.01500 0.00000 0.00000
Na1 0.00081 0.00026 0.00047
Na2 -0.00084 -0.00007 -0.00054
Na3 -0.00036 -0.00046 -0.00058
Na4 -0.00208 0.00021 0.00205
Na5 -0.00428 0.00119 -0.00131
Cu1 -0.00052 -0.00055 -0.00059
Cu2 -0.00126 0.00012 -0.00309
Cu3 0.00013 0.00013 -0.00019
Cu4 -0.00086 -0.00044 0.00056
Li1 -0.00061 0.00031 -0.00048
Li2 0.00128 0.00217 -0.00035
Li3 -0.00153 -0.00297 0.00038
Li4 0.00156 -0.00009 0.00140
Li5 -0.00384 0.00137 -0.00182
Li6 -0.00335 0.00015 0.00022
Li7 -0.00111 -0.00211 -0.00214
Li8 0.00171 0.00267 -0.00140
Li9 -0.00022 0.00002 -0.00100
Li10 -0.00097 -0.00177 -0.00089
Li11 -0.00054 -0.00241 -0.00048
Li12 0.02452 -0.00182 0.00286
Li13 -0.00069 0.00017 -0.00066
Li14 -0.00189 -0.00284 0.00130
Li15 0.00195 0.00238 -0.00040
Li16 0.00376 -0.00118 0.00266
Li17 -0.00017 -0.00016 0.00081
Li18 0.00166 0.00177 0.00062
Li19 0.00015 0.00021 0.00014
Ag1 -0.00005 -0.00035 -0.00045
Ag2 0.00000 -0.00045 0.00133
K1 0.00029 0.00041 -0.00013
K2 0.00015 -0.00014 0.00036
Cl1 -0.00389 0.00043 -0.00068
Cl2 0.00054 -0.00124 0.00055
Cl3 0.00113 0.00023 -0.00096
Cl4 -0.00256 -0.00014 0.00028
Cl5 0.00027 0.00040 -0.00098
Cl6 0.00008 0.00039 0.00022
Cl7 0.00014 -0.00022 0.00004
Cl8 -0.00331 0.00044 0.00005
Cl9 0.00038 0.00028 -0.00020
Cl10 -0.00084 -0.00005 0.00004
Cl11 -0.00108 -0.00024 -0.00071
Cl12 -0.00094 0.00074 0.00020
Cl13 0.00027 -0.00042 -0.00166
Cl14 0.00015 0.00084 -0.00102
Cl15 0.00100 0.00168 0.00123
Cl16 0.00100 -0.00095 -0.00086
Cl17 -0.00027 -0.00018 0.00193
Cl18 0.00047 0.00055 0.00080
Cl19 -0.00010 -0.00076 0.00023
Cl20 -0.00047 0.00093 -0.00095
Cl21 0.00052 0.00010 0.00101
Cl22 -0.00120 0.00047 -0.00056
Cl23 0.00144 0.00040 0.00230
Cl24 -0.00146 -0.00041 -0.00022
Cl25 0.00038 -0.00104 0.00048
Cl26 -0.00318 0.00007 -0.00105
Cl27 -0.00351 0.00074 0.00067
Cl28 -0.00020 -0.00055 -0.00006
Cl29 0.00267 0.00034 0.00009
Cl30 0.00261 0.00036 0.00083
Cl31 -0.00439 0.00045 -0.00003
Cl32 0.00154 0.00064 0.00031

Li12 moved by 0.00396 0.01447 0.00000
Na1 0.00075 0.00005 0.00035
Na2 0.00007 -0.00017 0.00044
Na3 0.00010 -0.00036 -0.00082
Na4 0.00003 -0.00022 0.00138
Na5 -0.00013 -0.00094 -0.00020
Cu1 -0.00032 0.00025 -0.00061
Cu2 0.00020 -0.00021 -0.00087
Cu3 0.00020 0.00030 0.00027
Cu4 -0.00038 -0.00041 0.00035
Li1 -0.00040 0.00022 -0.00064
Li2 -0.00196 0.00150 -0.00356
Li3 0.00336 -0.00060 -0.00274
Li4 -0.00145 -0.00019 -0.00009
Li5 -0.00039 -0.00042 -0.00064
Li6 -0.00048 -0.00025 -0.00057
Li7 0.00158 -0.00048 0.00205
Li8 -0.00249 0.00158 0.00079
Li9 0.00004 0.00056 -0.00080
Li10 0.00151 0.00654 -0.00079
Li11 0.00227 -0.00020 0.00374
Li12 -0.00408 -0.01633 -0.00029
Li13 -0.00042 0.00076 -0.00045
Li14 0.00295 -0.00026 -0.00152
Li15 -0.00216 0.00140 0.00168
Li16 -0.00001 -0.00140 0.00144
Li17 0.00004 0.00066 0.00093
Li18 -0.00137 0.00139 -0.00264
Li19 0.00032 0.00010 0.00008
Ag1 -0.00016 -0.00041 -0.00062
Ag2 -0.00017 -0.00043 0.00110
K1 -0.00027 0.00036 -0.00035
K2 0.00011 -0.00028 0.00029
Cl1 0.00095 0.00336 -0.00034
Cl2 0.00113 -0.00075 0.00053
Cl3 -0.00003 0.00010 -0.00075
Cl4 0.00055 0.00296 0.00089
Cl5 0.00065 0.00002 0.00069
Cl6 -0.00024 -0.00184 0.00024
Cl7 0.00003 0.00038 -0.00010
Cl8 -0.00003 0.00112 -0.00015
Cl9 0.00014 0.00010 -0.00020
Cl10 0.00054 -0.00024 -0.00132
Cl11 -0.00085 -0.00032 -0.00130
Cl12 -0.00126 -0.00141 0.00010
Cl13 0.00011 -0.00027 -0.00059
Cl14 -0.00002 0.00099 -0.00035
Cl15 0.00036 0.00130 0.00078
Cl16 0.00049 -0.00013 -0.00061
Cl17 0.00077 -0.00027 0.00095
Cl18 0.00024 0.00035 0.00085
Cl19 -0.00083 0.00015 0.00062
Cl20 -0.00072 0.00065 -0.00137
Cl21 0.00030 -0.00190 0.00108
Cl22 -0.00064 0.00000 0.00112
Cl23 0.00122 -0.00184 0.00215
Cl24 -0.00103 -0.00052 -0.00086
Cl25 0.00105 -0.00038 0.00045
Cl26 0.00148 0.00174 0.00073
Cl27 -0.00044 0.00007 0.00084
Cl28 -0.00046 0.00069 -0.00037
Cl29 -0.00048 0.00008 -0.00054
Cl30 -0.00038 0.00017 0.00007
Cl31 0.00027 0.00314 -0.00052
Cl32 0.00023 0.00040 0.00057

Li12 moved by -0.00396 -0.01447 0.00000
Na1 0.00098 -0.00004 0.00016
Na2 -0.00001 -0.00033 0.00053
Na3 -0.00023 -0.00030 -0.00054
Na4 -0.00021 -0.00019 0.00094
Na5 0.00000 0.00095 0.00010
Cu1 -0.00068 -0.00092 -0.00053
Cu2 0.00020 -0.00025 -0.00074
Cu3 -0.00017 0.00050 -0.00055
Cu4 -0.00104 -0.00030 0.00077
Li1 -0.00010 0.00012 -0.00014
Li2 0.00172 -0.00013 0.00228
Li3 -0.00291 0.00002 0.00152
Li4 -0.00118 0.00136 -0.00021
Li5 -0.00037 0.00112 -0.00034
Li6 -0.00060 -0.00034 -0.00123
Li7 -0.00241 -0.00013 -0.00393
Li8 0.00291 -0.00119 -0.00336
Li9 0.00021 -0.00077 -0.00120
Li10 -0.00207 -0.00678 -0.00091
Li11 -0.00185 -0.00057 -0.00234
Li12 0.00499 0.01646 -0.00020
Li13 -0.00034 -0.00062 -0.00079
Li14 -0.00324 0.00017 0.00251
Li15 0.00323 -0.00149 -0.00223
Li16 0.00047 0.00048 0.00116
Li17 -0.00030 -0.00072 0.00092
Li18 0.00197 -0.00086 0.00326
Li19 0.00054 -0.00005 0.00056
Ag1 -0.00006 -0.00043 -0.00056
Ag2 -0.00014 -0.00049 0.00108
K1 0.00004 0.00021 0.00026
K2 0.00037 -0.00029 -0.00005
Cl1 -0.00065 -0.00293 -0.00026
Cl2 -0.00075 0.00043 0.00015
Cl3 -0.00004 -0.00026 -0.00084
Cl4 -0.00081 -0.00283 0.00090
Cl5 0.00128 -0.00006 -0.00154
Cl6 0.00063 0.00173 0.00019
Cl7 0.00000 0.00034 -0.00032
Cl8 -0.00054 -0.00057 0.00011
Cl9 0.00034 0.00046 -0.00032
Cl10 -0.00004 0.00018 0.00117
Cl11 -0.00075 -0.00044 -0.00113
Cl12 -0.00049 0.00204 0.00004
Cl13 0.00005 -0.00054 -0.00050
Cl14 0.00005 0.00068 -0.00047
Cl15 0.00011 0.00071 0.00088
Cl16 0.00037 0.00013 -0.00050
Cl17 0.00061 -0.00030 0.00306
Cl18 0.00041 0.00069 0.00076
Cl19 -0.00089 0.00035 0.00073
Cl20 -0.00077 0.00049 -0.00107
Cl21 0.00100 0.00121 0.00103
Cl22 -0.00027 -0.00002 -0.00113
Cl23 0.00186 0.00178 0.00223
Cl24 -0.00093 -0.00070 -0.00069
Cl25 -0.00090 0.00059 0.00007
Cl26 0.00046 -0.00259 0.00077
Cl27 -0.00086 -0.00094 0.00054
Cl28 -0.00051 0.00025 -0.00051
Cl29 0.00170 -0.00043 -0.00001
Cl30 0.00160 -0.00058 0.00051
Cl31 -0.00120 -0.00285 -0.00051
Cl32 0.00022 -0.00020 0.00042

Li12 moved by 0.00303 0.00504 0.01380
Na1 0.00071 0.00017 0.00097
Na2 0.00099 -0.00044 0.00267
Na3 -0.00002 -0.00045 0.00006
Na4 -0.00059 0.00016 0.00201
Na5 0.00148 -0.00093 -0.00286
Cu1 -0.00063 -0.00043 -0.00061
Cu2 0.00160 -0.00065 0.00269
Cu3 0.00009 0.00072 0.00106
Cu4 -0.00077 -0.00047 0.00129
Li1 -0.00010 -0.00010 -0.00071
Li2 -0.00116 -0.00179 -0.00189
Li3 0.00071 -0.00179 -0.00239
Li4 -0.00270 0.00071 0.00297
Li5 0.00106 -0.00043 -0.00367
Li6 -0.00140 0.00004 0.00000
Li7 0.00134 0.00219 0.00018
Li8 -0.00070 0.00230 -0.00119
Li9 0.00015 0.00027 -0.00147
Li10 0.00045 0.00237 -0.00099
Li11 0.00212 0.00248 0.00172
Li12 -0.00671 -0.00466 -0.02520
Li13 -0.00035 0.00048 -0.00103
Li14 0.00028 -0.00157 -0.00128
Li15 -0.00052 0.00208 -0.00034
Li16 -0.00163 -0.00010 0.00529
Li17 -0.00001 0.00026 0.00114
Li18 -0.00071 -0.00236 -0.00105
Li19 0.00054 -0.00020 0.00017
Ag1 -0.00035 -0.00034 0.00004
Ag2 -0.00037 -0.00050 0.00174
K1 -0.00033 -0.00006 0.00096
K2 0.00012 -0.00010 0.00109
Cl1 0.00165 0.00121 0.00317
Cl2 0.00022 0.00004 0.00147
Cl3 -0.00058 0.00059 -0.00105
Cl4 0.00039 0.00102 0.00379
Cl5 0.00163 0.00101 -0.00074
Cl6 0.00008 -0.00078 0.00064
Cl7 -0.00004 0.00138 -0.00103
Cl8 0.00013 0.00031 0.00299
Cl9 0.00026 0.00042 -0.00090
Cl10 0.00039 -0.00160 -0.00113
Cl11 -0.00071 -0.00044 -0.00248
Cl12 -0.00105 -0.00032 0.00065
Cl13 0.00010 -0.00037 -0.00166
Cl14 0.00002 0.00088 -0.00130
Cl15 -0.00055 -0.00009 -0.00009
Cl16 0.00061 -0.00049 -0.00065
Cl17 0.00073 -0.00123 0.00064
Cl18 0.00042 0.00053 0.00017
Cl19 -0.00075 -0.00027 0.00064
Cl20 -0.00104 -0.00023 -0.00231
Cl21 0.00061 -0.00091 0.00152
Cl22 0.00008 0.00109 -0.00018
Cl23 0.00137 -0.00065 0.00264
Cl24 -0.00075 -0.00093 -0.00226
Cl25 0.00018 0.00029 0.00142
Cl26 0.00445 -0.00033 0.00662
Cl27 -0.00013 -0.00017 0.00372
Cl28 -0.00071 0.00202 -0.00131
Cl29 0.00013 -0.00051 0.00078
Cl30 0.00032 -0.00036 0.00145
Cl31 -0.00011 0.00127 0.00281
Cl32 0.00006 0.00080 0.00057

Li12 moved by -0.00303 -0.00504 -0.01380
Na1 0.00101 -0.00016 -0.00046
Na2 -0.00094 -0.00006 -0.00171
Na3 -0.00011 -0.00021 -0.00143
Na4 0.00041 -0.00058 0.00031
Na5 -0.00163 0.00095 0.00277
Cu1 -0.00037 -0.00024 -0.00054
Cu2 -0.00119 0.00019 -0.00428
Cu3 -0.00007 0.00008 -0.00134
Cu4 -0.00064 -0.00024 -0.00017
Li1 -0.00039 0.00042 -0.00008
Li2 0.00089 0.00314 0.00057
Li3 -0.00022 0.00120 0.00113
Li4 0.00004 0.00046 -0.00323
Li5 -0.00179 0.00112 0.00268
Li6 0.00031 -0.00063 -0.00179
Li7 -0.00217 -0.00275 -0.00209
Li8 0.00114 -0.00189 -0.00142
Li9 0.00010 -0.00047 -0.00052
Li10 -0.00101 -0.00261 -0.00070
Li11 -0.00170 -0.00330 -0.00028
Li12 0.00749 0.00482 0.02466
Li13 -0.00041 -0.00034 -0.00021
Li14 -0.00061 0.00148 0.00231
Li15 0.00156 -0.00216 -0.00017
Li16 0.00212 -0.00082 -0.00275
Li17 -0.00026 -0.00032 0.00072
Li18 0.00134 0.00290 0.00172
Li19 0.00031 0.00025 0.00047
Ag1 0.00012 -0.00049 -0.00124
Ag2 0.00007 -0.00043 0.00044
K1 0.00011 0.00063 -0.00105
K2 0.00036 -0.00046 -0.00085
Cl1 -0.00170 -0.00067 -0.00434
Cl2 0.00015 -0.00036 -0.00079
Cl3 0.00053 -0.00075 -0.00054
Cl4 -0.00077 -0.00085 -0.00191
Cl5 0.00030 -0.00106 -0.00012
Cl6 0.00030 0.00066 -0.00023
Cl7 0.00007 -0.00067 0.00061
Cl8 -0.00086 -0.00037 -0.00304
Cl9 0.00022 0.00014 0.00037
Cl10 0.00010 0.00156 0.00097
Cl11 -0.00089 -0.00032 0.00005
Cl12 -0.00068 0.00094 -0.00053
Cl13 0.00005 -0.00044 0.00057
Cl14 0.00001 0.00079 0.00047
Cl15 0.00101 0.00210 0.00176
Cl16 0.00025 0.00050 -0.00047
Cl17 0.00065 0.00065 0.00337
Cl18 0.00024 0.00050 0.00145
Cl19 -0.00097 0.00077 0.00072
Cl20 -0.00044 0.00138 -0.00012
Cl21 0.00070 0.00021 0.00061
Cl22 -0.00098 -0.00110 0.00018
Cl23 0.00170 0.00060 0.00175
Cl24 -0.00121 -0.00029 0.00072
Cl25 -0.00002 -0.00007 -0.00089
Cl26 -0.00204 -0.00068 -0.00446
Cl27 -0.00100 -0.00009 -0.00237
Cl28 -0.00027 -0.00108 0.00043
Cl29 0.00108 0.00017 -0.00134
Cl30 0.00091 -0.00006 -0.00087
Cl31 -0.00071 -0.00101 -0.00394
Cl32 0.00038 -0.00059 0.00042

Li13 moved by 0.01500 0.00000 0.00000
Na1 0.00050 -0.00015 0.00021
Na2 0.00007 -0.00014 0.00064
Na3 -0.00022 -0.00004 -0.00053
Na4 -0.00141 -0.00156 0.00100
Na5 0.00044 0.00135 -0.00003
Cu1 0.00104 -0.00043 0.00111
Cu2 0.00033 -0.00052 -0.00109
Cu3 0.00014 0.00041 -0.00017
Cu4 -0.00047 -0.00033 0.00026
Li1 -0.00306 0.00068 -0.00177
Li2 0.00241 0.00004 -0.00191
Li3 0.00103 0.00124 0.00046
Li4 -0.00130 0.00059 -0.00027
Li5 -0.00187 -0.00196 -0.00046
Li6 -0.00051 -0.00012 -0.00083
Li7 -0.00020 -0.00057 -0.00082
Li8 -0.00106 -0.00110 -0.00172
Li9 0.00181 0.00260 -0.00191
Li10 0.00318 -0.00106 0.00045
Li11 0.00225 0.00222 -0.00011
Li12 0.00075 -0.00006 -0.00023
Li13 -0.02037 -0.00390 -0.00405
Li14 0.00016 -0.00016 0.00054
Li15 0.00434 -0.00105 0.00089
Li16 0.00049 -0.00064 0.00148
Li17 0.00260 -0.00048 -0.00012
Li18 -0.00127 -0.00220 0.00048
Li19 0.00129 0.00218 0.00148
Ag1 0.00021 -0.00029 -0.00070
Ag2 -0.00263 0.00000 0.00009
K1 0.00006 0.00019 -0.00024
K2 0.00084 -0.00049 0.00091
Cl1 0.00012 -0.00017 -0.00043
Cl2 0.00351 0.00121 0.00017
Cl3 -0.00001 -0.00053 -0.00077
Cl4 -0.00010 -0.00035 0.00093
Cl5 0.00030 0.00104 -0.00011
Cl6 0.00237 0.00009 0.00109
Cl7 0.00088 0.00015 -0.00034
Cl8 -0.00062 0.00100 -0.00022
Cl9 -0.00016 -0.00011 -0.00040
Cl10 -0.00141 -0.00055 0.00009
Cl11 -0.00111 -0.00031 -0.00063
Cl12 -0.00307 -0.00018 -0.00042
Cl13 0.00030 -0.00047 -0.00080
Cl14 0.00002 0.00115 -0.00045
Cl15 0.00006 0.00098 0.00076
Cl16 0.00540 -0.00034 0.00121
Cl17 0.00060 0.00007 0.00187
Cl18 0.00061 0.00045 -0.00018
Cl19 -0.00032 -0.00013 0.00128
Cl20 -0.00025 0.00040 -0.00078
Cl21 -0.00065 -0.00047 0.00117
Cl22 -0.00087 -0.00036 -0.00018
Cl23 0.00338 -0.00003 0.00179
Cl24 -0.00113 -0.00055 -0.00077
Cl25 0.00040 0.00067 0.00157
Cl26 0.00049 0.00041 0.00113
Cl27 -0.00268 -0.00053 0.00022
Cl28 -0.00062 0.00070 0.00064
Cl29 0.00412 0.00181 -0.00039
Cl30 0.00061 -0.00059 0.00024
Cl31 -0.00082 0.00125 -0.00075
Cl32 0.00107 0.00000 0.00036

Li13 moved by -0.01500 0.00000 0.00000
Na1 0.00123 0.00016 0.00030
Na2 -0.00002 -0.00035 0.00032
Na3 0.00009 -0.00063 -0.00083
Na4 0.00125 0.00113 0.00133
Na5 -0.00060 -0.00133 -0.00007
Cu1 -0.00205 -0.00024 -0.00227
Cu2 0.00008 0.00005 -0.00050
Cu3 -0.00012 0.00039 -0.00010
Cu4 -0.00094 -0.00038 0.00087
Li1 0.00258 -0.00035 0.00099
Li2 -0.00268 0.00132 0.00061
Li3 -0.00056 -0.00183 -0.00170
Li4 -0.00134 0.00059 -0.00001
Li5 0.00115 0.00266 -0.00053
Li6 -0.00059 -0.00047 -0.00097
Li7 -0.00065 -0.00003 -0.00109
Li8 0.00151 0.00151 -0.00089
Li9 -0.00156 -0.00284 -0.00008
Li10 -0.00371 0.00081 -0.00213
Li11 -0.00180 -0.00297 0.00154
Li12 0.00012 0.00020 -0.00025
Li13 0.01961 0.00401 0.00303
Li14 -0.00048 0.00008 0.00048
Li15 -0.00333 0.00098 -0.00143
Li16 -0.00003 -0.00028 0.00109
Li17 -0.00285 0.00042 0.00197
Li18 0.00187 0.00272 0.00018
Li19 -0.00042 -0.00214 -0.00084
Ag1 -0.00043 -0.00055 -0.00049
Ag2 0.00231 -0.00092 0.00209
K1 -0.00029 0.00038 0.00015
K2 -0.00037 -0.00008 -0.00067
Cl1 0.00015 0.00061 -0.00023
Cl2 -0.00312 -0.00151 0.00051
Cl3 -0.00005 0.00036 -0.00083
Cl4 -0.00019 0.00049 0.00089
Cl5 0.00163 -0.00109 -0.00074
Cl6 -0.00159 -0.00031 -0.00091
Cl7 -0.00084 0.00057 -0.00008
Cl8 -0.00012 -0.00112 0.00016
Cl9 0.00064 0.00067 -0.00013
Cl10 0.00190 0.00049 -0.00025
Cl11 -0.00048 -0.00045 -0.00181
Cl12 0.00134 0.00081 0.00055
Cl13 -0.00015 -0.00034 -0.00029
Cl14 0.00001 0.00052 -0.00037
Cl15 0.00040 0.00103 0.00091
Cl16 -0.00471 0.00039 -0.00259
Cl17 0.00077 -0.00065 0.00215
Cl18 0.00004 0.00059 0.00179
Cl19 -0.00140 0.00062 0.00007
Cl20 -0.00124 0.00074 -0.00167
Cl21 0.00196 -0.00023 0.00095
Cl22 -0.00004 0.00035 0.00018
Cl23 -0.00022 -0.00004 0.00273
Cl24 -0.00083 -0.00066 -0.00078
Cl25 -0.00053 -0.00039 -0.00088
Cl26 0.00151 -0.00128 0.00045
Cl27 0.00156 0.00030 0.00113
Cl28 -0.00036 0.00024 -0.00154
Cl29 -0.00292 -0.00213 -0.00017
Cl30 0.00061 0.00017 0.00035
Cl31 -0.00008 -0.00097 -0.00032
Cl32 -0.00062 0.00020 0.00062

Li13 moved by 0.00396 0.01447 0.00000
Na1 0.00065 0.00009 -0.00006
Na2 0.00012 0.00027 0.00043
Na3 0.00015 -0.00043 -0.00024
Na4 -0.00178 0.00108 -0.00176
Na5 0.00122 0.00519 0.00001
Cu1 -0.00057 -0.00017 -0.00075
Cu2 0.00012 -0.00021 -0.00070
Cu3 0.00024 0.00035 -0.00038
Cu4 -0.00069 -0.00031 0.00063
Li1 -0.00048 -0.00075 -0.00030
Li2 0.00008 0.00074 -0.00040
Li3 0.00228 -0.00049 0.00242
Li4 -0.00135 0.00060 -0.00014
Li5 -0.00313 0.00168 0.00158
Li6 -0.00041 0.00039 -0.00089
Li7 -0.00054 -0.00022 -0.00125
Li8 -0.00155 0.00104 -0.00424
Li9 0.00339 -0.00046 -0.00321
Li10 -0.00027 -0.00099 -0.00102
Li11 0.00372 -0.00091 -0.00144
Li12 0.00042 0.00076 -0.00004
Li13 -0.00951 -0.03255 -0.00049
Li14 -0.00021 0.00060 0.00069
Li15 0.00059 -0.00086 -0.00049
Li16 0.00011 -0.00044 0.00102
Li17 -0.00001 0.00002 0.00121
Li18 -0.00276 0.00183 0.00244
Li19 0.00262 -0.00002 0.00336
Ag1 0.00015 -0.00049 -0.00079
Ag2 -0.00040 -0.00118 0.00116
K1 -0.00024 0.00030 0.00007
K2 0.00027 -0.00025 0.00012
Cl1 -0.00024 -0.00156 -0.00025
Cl2 0.00250 0.00842 0.00038
Cl3 -0.00051 -0.00168 -0.00093
Cl4 -0.00052 -0.00161 0.00094
Cl5 0.00097 -0.00010 -0.00047
Cl6 0.00087 0.00297 0.00020
Cl7 0.00020 0.00040 -0.00129
Cl8 0.00061 -0.00052 0.00024
Cl9 0.00020 0.00032 -0.00037
Cl10 0.00024 0.00032 0.00001
Cl11 -0.00083 -0.00026 -0.00121
Cl12 -0.00185 0.00069 -0.00011
Cl13 0.00005 -0.00047 -0.00060
Cl14 0.00004 0.00076 -0.00026
Cl15 0.00019 0.00073 0.00083
Cl16 0.00160 0.00353 -0.00033
Cl17 0.00072 -0.00031 0.00217
Cl18 0.00031 0.00049 0.00079
Cl19 -0.00120 0.00032 0.00187
Cl20 -0.00090 0.00070 -0.00017
Cl21 0.00068 -0.00018 0.00108
Cl22 -0.00047 0.00014 -0.00014
Cl23 0.00224 0.00255 0.00216
Cl24 -0.00105 -0.00070 -0.00074
Cl25 0.00082 0.00329 0.00020
Cl26 0.00101 -0.00053 0.00070
Cl27 -0.00173 0.00036 0.00037
Cl28 -0.00038 0.00069 -0.00048
Cl29 0.00310 0.00920 -0.00029
Cl30 0.00026 -0.00187 0.00034
Cl31 0.00046 -0.00032 -0.00029
Cl32 0.00039 0.00002 -0.00095

Li13 moved by -0.00396 -0.01447 0.00000
Na1 0.00108 -0.00007 0.00057
Na2 -0.00007 -0.00076 0.00052
Na3 -0.00028 -0.00024 -0.00112
Na4 0.00159 -0.00150 0.00404
Na5 -0.00138 -0.00518 -0.00011
Cu1 -0.00044 -0.00050 -0.00041
Cu2 0.00030 -0.00026 -0.00089
Cu3 -0.00022 0.00046 0.00011
Cu4 -0.00073 -0.00040 0.00049
Li1 -0.00001 0.00107 -0.00050
Li2 -0.00033 0.00062 -0.00092
Li3 -0.00178 -0.00012 -0.00364
Li4 -0.00128 0.00057 -0.00014
Li5 0.00236 -0.00099 -0.00253
Li6 -0.00069 -0.00098 -0.00089
Li7 -0.00031 -0.00037 -0.00066
Li8 0.00202 -0.00064 0.00167
Li9 -0.00317 0.00027 0.00124
Li10 -0.00031 0.00076 -0.00068
Li11 -0.00325 0.00011 0.00286
Li12 0.00046 -0.00061 -0.00043
Li13 0.00868 0.03269 -0.00083
Li14 -0.00012 -0.00067 0.00033
Li15 0.00047 0.00077 -0.00004
Li16 0.00036 -0.00049 0.00155
Li17 -0.00026 -0.00007 0.00065
Li18 0.00342 -0.00130 -0.00181
Li19 -0.00179 0.00009 -0.00275
Ag1 -0.00038 -0.00034 -0.00040
Ag2 0.00009 0.00025 0.00104
K1 0.00002 0.00027 -0.00016
K2 0.00021 -0.00032 0.00013
Cl1 0.00050 0.00201 -0.00039
Cl2 -0.00244 -0.00994 0.00034
Cl3 0.00046 0.00151 -0.00065
Cl4 0.00022 0.00175 0.00087
Cl5 0.00096 0.00004 -0.00039
Cl6 -0.00054 -0.00307 0.00024
Cl7 -0.00017 0.00030 0.00089
Cl8 -0.00137 0.00039 -0.00030
Cl9 0.00028 0.00024 -0.00016
Cl10 0.00026 -0.00037 -0.00018
Cl11 -0.00077 -0.00050 -0.00123
Cl12 0.00013 -0.00007 0.00024
Cl13 0.00010 -0.00035 -0.00050
Cl14 -0.00001 0.00091 -0.00056
Cl15 0.00028 0.00127 0.00083
Cl16 -0.00067 -0.00353 -0.00070
Cl17 0.00066 -0.00027 0.00185
Cl18 0.00034 0.00054 0.00084
Cl19 -0.00052 0.00017 -0.00053
Cl20 -0.00059 0.00046 -0.00226
Cl21 0.00063 -0.00053 0.00104
Cl22 -0.00044 -0.00014 0.00014
Cl23 0.00080 -0.00259 0.00218
Cl24 -0.00091 -0.00051 -0.00080
Cl25 -0.00063 -0.00308 0.00030
Cl26 0.00099 -0.00033 0.00087
Cl27 0.00060 -0.00056 0.00097
Cl28 -0.00059 0.00025 -0.00040
Cl29 -0.00153 -0.00837 -0.00024
Cl30 0.00098 0.00144 0.00023
Cl31 -0.00134 0.00060 -0.00078
Cl32 0.00007 0.00020 0.00192

Li13 moved by 0.00303 0.00504 0.01380
Na1 0.00070 -0.00044 0.00102
Na2 0.00011 -0.00002 0.00086
Na3 0.00006 0.00010 0.00056
Na4 -0.00100 -0.00253 0.00023
Na5 0.00043 0.00197 -0.00016
Cu1 0.00149 -0.00036 0.00236
Cu2 -0.00010 0.00003 -0.00014
Cu3 -0.00011 0.00023 0.00062
Cu4 -0.00076 -0.00015 0.00061
Li1 -0.00175 0.00034 0.00280
Li2 -0.00078 0.00127 0.00023
Li3 0.00193 0.00196 0.00037
Li4 -0.00151 0.00078 0.00027
Li5 -0.00147 0.00240 -0.00032
Li6 -0.00040 0.00003 -0.00065
Li7 -0.00035 -0.00058 -0.00111
Li8 -0.00080 -0.00212 -0.00255
Li9 0.00068 -0.00168 -0.00277
Li10 0.00122 -0.00099 -0.00383
Li11 0.00096 -0.00192 -0.00112
Li12 0.00050 0.00045 -0.00064
Li13 -0.00891 -0.01071 -0.02049
Li14 -0.00012 0.00031 0.00010
Li15 0.00192 -0.00085 -0.00363
Li16 0.00034 -0.00079 0.00122
Li17 -0.00082 0.00043 0.00175
Li18 -0.00086 0.00239 0.00033
Li19 0.00235 0.00293 0.00134
Ag1 -0.00002 -0.00060 0.00028
Ag2 -0.00169 -0.00052 0.00422
K1 -0.00019 0.00055 0.00085
K2 0.00092 -0.00066 0.00181
Cl1 -0.00011 -0.00042 0.00016
Cl2 0.00117 0.00268 0.00329
Cl3 -0.00014 -0.00081 -0.00049
Cl4 -0.00022 -0.00065 0.00119
Cl5 0.00111 -0.00059 -0.00048
Cl6 0.00088 0.00093 0.00248
Cl7 0.00018 -0.00096 -0.00129
Cl8 -0.00031 0.00021 0.00107
Cl9 -0.00019 -0.00044 -0.00094
Cl10 -0.00031 0.00081 0.00005
Cl11 -0.00056 -0.00035 -0.00207
Cl12 -0.00116 0.00015 0.00139
Cl13 0.00005 -0.00040 -0.00177
Cl14 -0.00001 0.00127 -0.00099
Cl15 0.00027 0.00105 0.00022
Cl16 0.00400 0.00054 0.00490
Cl17 0.00062 0.00037 0.00129
Cl18 0.00043 0.00049 -0.00099
Cl19 -0.00043 0.00118 0.00044
Cl20 -0.00018 0.00161 -0.00165
Cl21 -0.00040 0.00032 0.00077
Cl22 -0.00088 -0.00074 -0.00071
Cl23 0.00124 0.00083 0.00391
Cl24 -0.00099 -0.00044 -0.00138
Cl25 0.00167 0.00097 0.00254
Cl26 0.00110 -0.00095 0.00066
Cl27 -0.00093 -0.00033 0.00173
Cl28 -0.00028 0.00027 -0.00131
Cl29 0.00199 0.00380 0.00270
Cl30 0.00048 -0.00082 0.00073
Cl31 -0.00033 0.00037 0.00063
Cl32 0.00028 -0.00121 -0.00056

Li13 moved by -0.00303 -0.00504 -0.01380
Na1 0.00103 0.00046 -0.00051
Na2 -0.00006 -0.00047 0.00010
Na3 -0.00020 -0.00077 -0.00192
Na4 0.00083 0.00211 0.00210
Na5 -0.00059 -0.00196 0.00006
Cu1 -0.00248 -0.00031 -0.00350
Cu2 0.00051 -0.00050 -0.00145
Cu3 0.00014 0.00057 -0.00090
Cu4 -0.00065 -0.00055 0.00052
Li1 0.00124 -0.00001 -0.00355
Li2 0.00053 0.00009 -0.00155
Li3 -0.00143 -0.00253 -0.00162
Li4 -0.00113 0.00039 -0.00056
Li5 0.00073 -0.00171 -0.00067
Li6 -0.00069 -0.00062 -0.00115
Li7 -0.00050 -0.00002 -0.00081
Li8 0.00124 0.00251 -0.00006
Li9 -0.00041 0.00147 0.00076
Li10 -0.00178 0.00075 0.00211
Li11 -0.00053 0.00113 0.00256
Li12 0.00038 -0.00030 0.00017
Li13 0.00836 0.01073 0.01942
Li14 -0.00020 -0.00038 0.00092
Li15 -0.00088 0.00077 0.00312
Li16 0.00013 -0.00013 0.00136
Li17 0.00055 -0.00049 0.00011
Li18 0.00149 -0.00186 0.00034
Li19 -0.00152 -0.00291 -0.00070
Ag1 -0.00021 -0.00024 -0.00148
Ag2 0.00140 -0.00040 -0.00205
K1 -0.00003 0.00002 -0.00094
K2 -0.00045 0.00009 -0.00157
Cl1 0.00038 0.00086 -0.00082
Cl2 -0.00081 -0.00305 -0.00258
Cl3 0.00008 0.00064 -0.00111
Cl4 -0.00007 0.00079 0.00064
Cl5 0.00082 0.00053 -0.00038
Cl6 -0.00043 -0.00106 -0.00211
Cl7 -0.00015 0.00167 0.00087
Cl8 -0.00044 -0.00033 -0.00113
Cl9 0.00067 0.00100 0.00041
Cl10 0.00082 -0.00086 -0.00022
Cl11 -0.00103 -0.00041 -0.00037
Cl12 -0.00058 0.00048 -0.00126
Cl13 0.00010 -0.00042 0.00068
Cl14 0.00004 0.00039 0.00017
Cl15 0.00020 0.00095 0.00145
Cl16 -0.00358 -0.00042 -0.00659
Cl17 0.00075 -0.00094 0.00273
Cl18 0.00023 0.00055 0.00261
Cl19 -0.00128 -0.00068 0.00091
Cl20 -0.00131 -0.00046 -0.00079
Cl21 0.00170 -0.00101 0.00135
Cl22 -0.00004 0.00073 0.00071
Cl23 0.00206 -0.00095 0.00085
Cl24 -0.00097 -0.00078 -0.00017
Cl25 -0.00157 -0.00073 -0.00197
Cl26 0.00090 0.00008 0.00093
Cl27 -0.00019 0.00011 -0.00037
Cl28 -0.00069 0.00068 0.00043
Cl29 -0.00075 -0.00402 -0.00328
Cl30 0.00074 0.00040 -0.00014
Cl31 -0.00056 -0.00009 -0.00170
Cl32 0.00017 0.00141 0.00154

Li14 moved by 0.01500 0.00000 0.00000
Na1 0.00105 -0.00011 0.00013
Na2 0.00169 -0.00065 -0.00037
Na3 0.00011 -0.00032 -0.00073
Na4 -0.00114 -0.00218 0.00098
Na5 0.00368 -0.00106 0.00093
Cu1 -0.00062 -0.00044 -0.00086
Cu2 -0.00020 -0.00032 -0.00095
Cu3 0.00001 0.00045 -0.00044
Cu4 -0.00448 0.00048 -0.00078
Li1 -0.00012 0.00011 -0.00052
Li2 -0.00016 0.00083 -0.00063
Li3 0.00049 -0.00046 -0.00050
Li4 -0.00114 0.00075 -0.00028
Li5 -0.00165 -0.00119 -0.00079
Li6 0.00078 -0.00072 0.00040
Li7 -0.00350 0.00036 -0.00226
Li8 0.00292 -0.00040 -0.00258
Li9 0.00126 0.00193 0.00008
Li10 -0.00182 -0.00262 -0.00073
Li11 0.00046 -0.00050 0.00067
Li12 0.00217 0.00279 -0.00113
Li13 -0.00006 -0.00006 -0.00060
Li14 -0.02219 0.00010 -0.00511
Li15 0.00120 0.00168 -0.00029
Li16 0.00106 0.00126 0.00224
Li17 -0.00161 -0.00127 0.00053
Li18 0.00383 -0.00079 0.00166
Li19 0.00199 0.00239 -0.00050
Ag1 -0.00035 -0.00017 -0.00051
Ag2 0.00009 -0.00056 0.00126
K1 0.00014 0.00020 0.00069
K2 0.00020 -0.00015 0.00023
Cl1 -0.00171 -0.00035 -0.00082
Cl2 -0.00195 -0.00047 -0.00002
Cl3 0.00125 0.00005 0.00166
Cl4 -0.00150 -0.00033 0.00119
Cl5 0.00596 -0.00052 0.00150
Cl6 -0.00015 0.00112 -0.00009
Cl7 -0.00115 -0.00007 -0.00003
Cl8 0.00264 -0.00008 -0.00039
Cl9 0.00109 -0.00012 0.00025
Cl10 0.00031 -0.00068 0.00002
Cl11 -0.00071 -0.00018 -0.00131
Cl12 0.00226 0.00088 0.00010
Cl13 -0.00010 -0.00041 -0.00050
Cl14 0.00093 0.00074 -0.00024
Cl15 0.00073 0.00108 -0.00013
Cl16 0.00041 -0.00046 -0.00066
Cl17 0.00062 -0.00028 0.00301
Cl18 0.00013 0.00060 0.00114
Cl19 -0.00141 -0.00012 0.00037
Cl20 -0.00110 0.00126 -0.00090
Cl21 0.00143 -0.00035 0.00114
Cl22 -0.00060 -0.00005 -0.00007
Cl23 0.00102 0.00093 0.00263
Cl24 -0.00106 -0.00095 -0.00105
Cl25 0.00006 -0.00038 0.00031
Cl26 0.00165 -0.00084 0.00141
Cl27 -0.00047 -0.00054 0.00059
Cl28 -0.00023 0.00035 -0.00040
Cl29 0.00022 0.00081 -0.00036
Cl30 0.00483 -0.00066 0.00267
Cl31 0.00252 -0.00007 -0.00053
Cl32 0.00000 0.00073 0.00018

Li14 moved by -0.01500 0.00000 0.00000
Na1 0.00067 0.00012 0.00038
Na2 -0.00162 0.00016 0.00132
Na3 -0.00024 -0.00034 -0.00063
Na4 0.00095 0.00175 0.00134
Na5 -0.00380 0.00105 -0.00101
Cu1 -0.00038 -0.00024 -0.00029
Cu2 0.00062 -0.00015 -0.00065
Cu3 0.00002 0.00035 0.00017
Cu4 0.00305 -0.00118 0.00191
Li1 -0.00037 0.00022 -0.00026
Li2 -0.00010 0.00053 -0.00068
Li3 -0.00001 -0.00013 -0.00074
Li4 -0.00150 0.00042 0.00000
Li5 0.00091 0.00189 -0.00020
Li6 -0.00188 0.00013 -0.00220
Li7 0.00267 -0.00096 0.00034
Li8 -0.00248 0.00080 -0.00002
Li9 -0.00102 -0.00212 -0.00207
Li10 0.00127 0.00239 -0.00098
Li11 -0.00001 -0.00029 0.00077
Li12 -0.00130 -0.00267 0.00066
Li13 -0.00070 0.00020 -0.00064
Li14 0.02203 -0.00025 0.00598
Li15 -0.00016 -0.00177 -0.00023
Li16 -0.00058 -0.00220 0.00033
Li17 0.00136 0.00121 0.00134
Li18 -0.00324 0.00134 -0.00103
Li19 -0.00113 -0.00231 0.00113
Ag1 0.00012 -0.00066 -0.00069
Ag2 -0.00040 -0.00037 0.00092
K1 -0.00036 0.00037 -0.00078
K2 0.00028 -0.00042 0.00001
Cl1 0.00197 0.00081 0.00017
Cl2 0.00232 0.00014 0.00070
Cl3 -0.00103 -0.00027 -0.00341
Cl4 0.00121 0.00047 0.00062
Cl5 -0.00416 0.00051 -0.00260
Cl6 0.00053 -0.00124 0.00051
Cl7 0.00117 0.00078 -0.00039
Cl8 -0.00383 0.00007 0.00063
Cl9 -0.00061 0.00067 -0.00078
Cl10 0.00018 0.00062 -0.00019
Cl11 -0.00089 -0.00059 -0.00113
Cl12 -0.00399 -0.00024 0.00004
Cl13 0.00026 -0.00040 -0.00060
Cl14 -0.00090 0.00094 -0.00058
Cl15 -0.00027 0.00092 0.00179
Cl16 0.00046 0.00048 -0.00046
Cl17 0.00076 -0.00029 0.00100
Cl18 0.00052 0.00044 0.00047
Cl19 -0.00030 0.00061 0.00098
Cl20 -0.00039 -0.00011 -0.00154
Cl21 -0.00013 -0.00035 0.00099
Cl22 -0.00031 0.00004 0.00007
Cl23 0.00205 -0.00099 0.00176
Cl24 -0.00090 -0.00026 -0.00050
Cl25 0.00010 0.00060 0.00021
Cl26 0.00035 -0.00002 0.00017
Cl27 -0.00065 0.00033 0.00076
Cl28 -0.00074 0.00059 -0.00049
Cl29 0.00099 -0.00114 -0.00020
Cl30 -0.00346 0.00019 -0.00185
Cl31 -0.00342 0.00035 -0.00054
Cl32 0.00045 -0.00052 0.00080

Li14 moved by 0.00396 0.01447 0.00000
Na1 0.00079 0.00003 0.00033
Na2 0.00018 -0.00027 0.00065
Na3 0.00005 -0.00033 -0.00082
Na4 -0.00242 0.00107 0.00306
Na5 -0.00016 -0.00080 -0.00017
Cu1 -0.00072 -0.00020 -0.00055
Cu2 -0.00006 -0.00016 -0.00123
Cu3 0.00001 0.00041 -0.00012
Cu4 -0.00094 -0.00092 0.00049
Li1 -0.00027 0.00016 -0.00034
Li2 -0.00001 0.00125 -0.00066
Li3 0.00012 -0.00026 -0.00084
Li4 -0.00108 0.00052 -0.00030
Li5 -0.00210 0.00146 -0.00340
Li6 -0.00049 -0.00016 -0.00088
Li7 -0.00060 -0.00106 -0.00101
Li8 0.00039 0.00028 -0.00106
Li9 0.00240 -0.00023 0.00202
Li10 -0.00321 0.00139 0.00115
Li11 0.00016 0.00022 0.00086
Li12 0.00360 -0.00016 -0.00231
Li13 -0.00041 0.00070 -0.00047
Li14 -0.00588 -0.02175 0.00034
Li15 0.00224 0.00665 -0.00039
Li16 0.00249 -0.00046 0.00418
Li17 -0.00192 0.00119 -0.00215
Li18 0.00035 -0.00053 0.00014
Li19 0.00317 -0.00029 -0.00168
Ag1 0.00010 -0.00048 -0.00029
Ag2 -0.00019 -0.00039 0.00085
K1 -0.00007 0.00031 -0.00003
K2 0.00030 0.00012 0.00021
Cl1 -0.00091 0.00061 -0.00065
Cl2 -0.00080 0.00013 0.00019
Cl3 0.00070 0.00283 -0.00083
Cl4 -0.00015 0.00029 0.00093
Cl5 0.00189 0.00293 -0.00030
Cl6 0.00113 -0.00054 0.00055
Cl7 0.00001 0.00056 -0.00017
Cl8 0.00037 0.00288 -0.00006
Cl9 0.00008 0.00050 0.00064
Cl10 -0.00043 -0.00244 -0.00010
Cl11 -0.00079 -0.00040 -0.00107
Cl12 0.00045 0.00507 0.00005
Cl13 0.00006 -0.00046 -0.00052
Cl14 0.00018 0.00100 -0.00102
Cl15 0.00033 0.00110 0.00085
Cl16 -0.00003 -0.00183 -0.00041
Cl17 0.00068 -0.00013 0.00201
Cl18 0.00034 0.00055 0.00083
Cl19 -0.00081 0.00037 0.00057
Cl20 -0.00075 0.00044 -0.00127
Cl21 0.00085 -0.00048 0.00017
Cl22 -0.00054 -0.00023 0.00003
Cl23 0.00154 -0.00006 0.00219
Cl24 -0.00102 -0.00060 -0.00094
Cl25 -0.00050 -0.00179 0.00017
Cl26 0.00081 -0.00048 0.00204
Cl27 -0.00083 -0.00186 0.00072
Cl28 -0.00045 0.00033 -0.00038
Cl29 0.00145 -0.00071 -0.00017
Cl30 0.00138 0.00297 0.00032
Cl31 -0.00033 0.00193 -0.00060
Cl32 0.00026 0.00016 0.00059

Li14 moved by -0.00396 -0.01447 0.00000
Na1 0.00094 -0.00002 0.00018
Na2 -0.00013 -0.00021 0.00031
Na3 -0.00017 -0.00034 -0.00054
Na4 0.00228 -0.00149 -0.00077
Na5 -0.00001 0.00082 0.00007
Cu1 -0.00029 -0.00048 -0.00060
Cu2 0.00048 -0.00032 -0.00036
Cu3 0.00002 0.00039 -0.00017
Cu4 -0.00048 0.00022 0.00067
Li1 -0.00022 0.00016 -0.00043
Li2 -0.00025 0.00011 -0.00064
Li3 0.00035 -0.00034 -0.00040
Li4 -0.00156 0.00065 0.00002
Li5 0.00139 -0.00076 0.00245
Li6 -0.00062 -0.00042 -0.00093
Li7 -0.00024 0.00047 -0.00093
Li8 0.00008 0.00011 -0.00155
Li9 -0.00213 0.00001 -0.00399
Li10 0.00261 -0.00163 -0.00283
Li11 0.00028 -0.00100 0.00057
Li12 -0.00275 0.00032 0.00186
Li13 -0.00035 -0.00057 -0.00077
Li14 0.00547 0.02153 0.00073
Li15 -0.00120 -0.00673 -0.00014
Li16 -0.00205 -0.00045 -0.00164
Li17 0.00164 -0.00126 0.00397
Li18 0.00030 0.00105 0.00051
Li19 -0.00229 0.00032 0.00230
Ag1 -0.00032 -0.00036 -0.00090
Ag2 -0.00011 -0.00055 0.00132
K1 -0.00015 0.00025 -0.00005
K2 0.00018 -0.00068 0.00002
Cl1 0.00119 -0.00018 0.00000
Cl2 0.00116 -0.00044 0.00049
Cl3 -0.00079 -0.00299 -0.00075
Cl4 -0.00014 -0.00016 0.00088
Cl5 0.00010 -0.00300 -0.00047
Cl6 -0.00074 0.00043 -0.00013
Cl7 0.00003 0.00016 -0.00024
Cl8 -0.00107 -0.00302 -0.00004
Cl9 0.00040 0.00007 -0.00116
Cl10 0.00094 0.00239 -0.00005
Cl11 -0.00081 -0.00036 -0.00137
Cl12 -0.00193 -0.00354 0.00009
Cl13 0.00009 -0.00036 -0.00058
Cl14 -0.00015 0.00066 0.00020
Cl15 0.00013 0.00091 0.00083
Cl16 0.00088 0.00185 -0.00069
Cl17 0.00069 -0.00045 0.00202
Cl18 0.00032 0.00048 0.00079
Cl19 -0.00091 0.00013 0.00079
Cl20 -0.00074 0.00070 -0.00117
Cl21 0.00046 -0.00021 0.00194
Cl22 -0.00037 0.00022 -0.00003
Cl23 0.00153 0.00001 0.00220
Cl24 -0.00094 -0.00062 -0.00060
Cl25 0.00065 0.00201 0.00034
Cl26 0.00119 -0.00040 -0.00048
Cl27 -0.00028 0.00164 0.00063
Cl28 -0.00053 0.00061 -0.00051
Cl29 -0.00025 0.00037 -0.00039
Cl30 -0.00020 -0.00338 0.00018
Cl31 -0.00076 -0.00242 -0.00049
Cl32 0.00018 0.00004 0.00040

Li14 moved by 0.00303 0.00504 0.01380
Na1 0.00064 0.00020 0.00104
Na2 -0.00043 0.00020 0.00126
Na3 -0.00017 -0.00046 0.00020
Na4 -0.00119 0.00177 0.00142
Na5 0.00141 -0.00083 -0.00278
Cu1 -0.00085 -0.00012 -0.00012
Cu2 -0.00004 -0.00059 -0.00001
Cu3 0.00013 0.00043 0.00057
Cu4 -0.00259 -0.00032 0.00378
Li1 -0.00045 0.00020 -0.00008
Li2 -0.00003 0.00076 -0.00056
Li3 0.00042 -0.00058 -0.00084
Li4 -0.00132 0.00048 0.00056
Li5 -0.00149 -0.00219 -0.00184
Li6 0.00089 -0.00081 0.00178
Li7 -0.00220 -0.00024 0.00261
Li8 -0.00052 0.00071 -0.00033
Li9 0.00215 0.00274 -0.00007
Li10 -0.00138 0.00206 -0.00079
Li11 0.00028 -0.00007 0.00039
Li12 0.00101 -0.00143 -0.00207
Li13 -0.00033 0.00044 -0.00104
Li14 -0.00966 -0.00632 -0.02527
Li15 0.00126 0.00263 -0.00039
Li16 0.00209 0.00205 0.00222
Li17 -0.00121 -0.00242 -0.00048
Li18 0.00192 -0.00062 -0.00286
Li19 0.00080 -0.00144 -0.00139
Ag1 0.00015 -0.00008 0.00081
Ag2 -0.00011 -0.00079 0.00119
K1 0.00042 0.00010 0.00174
K2 0.00033 -0.00018 0.00051
Cl1 -0.00042 -0.00006 0.00082
Cl2 -0.00011 -0.00043 0.00155
Cl3 0.00090 0.00091 0.00096
Cl4 -0.00064 0.00071 0.00068
Cl5 0.00498 0.00017 0.00556
Cl6 0.00020 0.00030 0.00147
Cl7 -0.00025 0.00118 -0.00044
Cl8 0.00003 0.00099 0.00315
Cl9 0.00084 0.00132 -0.00070
Cl10 0.00013 -0.00098 0.00028
Cl11 -0.00070 0.00015 -0.00196
Cl12 -0.00001 0.00176 0.00328
Cl13 -0.00002 -0.00033 -0.00134
Cl14 0.00015 0.00000 -0.00180
Cl15 0.00053 0.00114 -0.00083
Cl16 0.00016 -0.00063 -0.00001
Cl17 0.00074 -0.00029 0.00101
Cl18 0.00046 0.00045 0.00006
Cl19 -0.00126 -0.00049 -0.00039
Cl20 -0.00063 0.00004 -0.00142
Cl21 0.00083 -0.00126 -0.00003
Cl22 -0.00053 -0.00001 -0.00060
Cl23 0.00164 -0.00050 0.00207
Cl24 -0.00134 -0.00125 -0.00158
Cl25 0.00005 -0.00067 0.00061
Cl26 0.00139 0.00054 0.00050
Cl27 -0.00074 -0.00072 0.00114
Cl28 -0.00041 0.00052 -0.00124
Cl29 0.00062 0.00001 0.00068
Cl30 0.00337 0.00027 0.00673
Cl31 0.00003 0.00076 0.00277
Cl32 0.00011 0.00110 -0.00023

Li14 moved by -0.00303 -0.00504 -0.01380
Na1 0.00109 -0.00018 -0.00053
Na2 0.00048 -0.00069 -0.00030
Na3 0.00004 -0.00021 -0.00156
Na4 0.00102 -0.00220 0.00091
Na5 -0.00157 0.00085 0.00267
Cu1 -0.00015 -0.00055 -0.00103
Cu2 0.00045 0.00012 -0.00158
Cu3 -0.00010 0.00037 -0.00085
Cu4 0.00120 -0.00038 -0.00267
Li1 -0.00004 0.00013 -0.00070
Li2 -0.00023 0.00060 -0.00076
Li3 0.00006 -0.00002 -0.00041
Li4 -0.00132 0.00069 -0.00084
Li5 0.00074 0.00288 0.00084
Li6 -0.00199 0.00022 -0.00356
Li7 0.00133 -0.00035 -0.00450
Li8 0.00098 -0.00031 -0.00228
Li9 -0.00188 -0.00293 -0.00193
Li10 0.00081 -0.00230 -0.00092
Li11 0.00017 -0.00072 0.00105
Li12 -0.00012 0.00158 0.00159
Li13 -0.00043 -0.00030 -0.00020
Li14 0.00938 0.00625 0.02629
Li15 -0.00022 -0.00271 -0.00014
Li16 -0.00163 -0.00300 0.00035
Li17 0.00095 0.00236 0.00234
Li18 -0.00129 0.00115 0.00353
Li19 0.00005 0.00148 0.00204
Ag1 -0.00037 -0.00075 -0.00201
Ag2 -0.00020 -0.00014 0.00099
K1 -0.00064 0.00048 -0.00184
K2 0.00015 -0.00039 -0.00027
Cl1 0.00068 0.00051 -0.00148
Cl2 0.00048 0.00010 -0.00086
Cl3 -0.00091 -0.00109 -0.00261
Cl4 0.00033 -0.00057 0.00114
Cl5 -0.00347 -0.00010 -0.00701
Cl6 0.00018 -0.00041 -0.00106
Cl7 0.00029 -0.00047 0.00002
Cl8 -0.00086 -0.00110 -0.00315
Cl9 -0.00036 -0.00076 0.00017
Cl10 0.00037 0.00093 -0.00045
Cl11 -0.00089 -0.00091 -0.00048
Cl12 -0.00171 -0.00106 -0.00315
Cl13 0.00017 -0.00048 0.00024
Cl14 -0.00012 0.00167 0.00098
Cl15 -0.00007 0.00086 0.00249
Cl16 0.00071 0.00064 -0.00111
Cl17 0.00064 -0.00029 0.00301
Cl18 0.00019 0.00059 0.00155
Cl19 -0.00046 0.00099 0.00175
Cl20 -0.00086 0.00111 -0.00102
Cl21 0.00048 0.00055 0.00214
Cl22 -0.00038 0.00000 0.00060
Cl23 0.00143 0.00045 0.00233
Cl24 -0.00062 0.00003 0.00003
Cl25 0.00011 0.00089 -0.00008
Cl26 0.00061 -0.00141 0.00108
Cl27 -0.00038 0.00051 0.00022
Cl28 -0.00056 0.00043 0.00036
Cl29 0.00058 -0.00035 -0.00124
Cl30 -0.00173 -0.00082 -0.00555
Cl31 -0.00094 -0.00056 -0.00385
Cl32 0.00034 -0.00088 0.00121

Li15 moved by 0.01500 0.00000 0.00000
Na1 0.00106 0.00008 0.00023
Na2 0.00027 -0.00050 0.00057
Na3 0.00002 -0.00050 -0.00089
Na4 0.00146 0.00200 0.00020
Na5 0.00022 -0.00018 -0.00001
Cu1 -0.00025 -0.00010 -0.00067
Cu2 0.00003 0.00005 -0.00073
Cu3 0.00038 0.00040 0.00015
Cu4 -0.00071 -0.00029 0.00070
Li1 0.00120 -0.00009 0.00100
Li2 -0.00315 0.00128 -0.00183
Li3 0.00295 -0.00090 -0.00183
Li4 -0.00130 0.00036 -0.00033
Li5 0.00048 0.00242 0.00067
Li6 -0.00052 -0.00031 -0.00109
Li7 -0.00044 -0.00015 -0.00093
Li8 0.00053 0.00000 -0.00111
Li9 -0.00127 -0.00185 -0.00133
Li10 0.00161 0.00257 -0.00169
Li11 0.00409 -0.00133 0.00182
Li12 -0.00099 -0.00232 -0.00018
Li13 0.00347 -0.00093 0.00042
Li14 0.00052 0.00157 0.00058
Li15 -0.02539 0.00201 -0.00929
Li16 -0.00118 -0.00232 0.00102
Li17 0.00076 0.00227 0.00222
Li18 0.00071 0.00011 0.00037
Li19 -0.00100 -0.00237 0.00042
Ag1 -0.00065 -0.00052 -0.00052
Ag2 0.00225 -0.00082 -0.00022
K1 -0.00014 0.00020 -0.00020
K2 -0.00154 0.00009 -0.00033
Cl1 -0.00011 0.00148 -0.00051
Cl2 -0.00030 0.00098 0.00009
Cl3 0.00010 -0.00044 -0.00096
Cl4 -0.00062 0.00095 0.00130
Cl5 0.00107 -0.00049 -0.00040
Cl6 -0.00195 -0.00066 -0.00037
Cl7 -0.00045 0.00168 0.00011
Cl8 -0.00037 -0.00044 -0.00013
Cl9 0.00087 0.00025 -0.00042
Cl10 0.00813 -0.00125 0.00650
Cl11 -0.00111 -0.00075 -0.00160
Cl12 0.00203 -0.00001 0.00012
Cl13 0.00001 -0.00039 0.00001
Cl14 0.00018 0.00064 -0.00018
Cl15 0.00044 0.00093 0.00087
Cl16 0.00313 0.00005 -0.00019
Cl17 0.00060 -0.00030 0.00204
Cl18 0.00011 0.00054 0.00089
Cl19 -0.00099 0.00087 0.00026
Cl20 -0.00195 -0.00007 -0.00109
Cl21 0.00114 -0.00072 0.00155
Cl22 -0.00061 0.00006 0.00117
Cl23 0.00020 -0.00037 0.00235
Cl24 -0.00101 0.00004 -0.00139
Cl25 0.00429 -0.00019 0.00272
Cl26 0.00189 -0.00051 0.00079
Cl27 0.00081 0.00021 0.00096
Cl28 -0.00012 0.00024 -0.00126
Cl29 -0.00173 -0.00059 -0.00069
Cl30 0.00071 -0.00070 0.00042
Cl31 0.00248 -0.00071 -0.00043
Cl32 -0.00038 -0.00025 0.00020

Li15 moved by -0.01500 0.00000 0.00000
Na1 0.00066 -0.00006 0.00028
Na2 -0.00022 0.00001 0.00038
Na3 -0.00015 -0.00017 -0.00047
Na4 -0.00162 -0.00240 0.00211
Na5 -0.00038 0.00020 -0.00009
Cu1 -0.00075 -0.00058 -0.00047
Cu2 0.00038 -0.00052 -0.00087
Cu3 -0.00035 0.00041 -0.00043
Cu4 -0.00070 -0.00042 0.00043
Li1 -0.00170 0.00042 -0.00179
Li2 0.00290 0.00007 0.00052
Li3 -0.00248 0.00030 0.00059
Li4 -0.00134 0.00082 0.00005
Li5 -0.00123 -0.00172 -0.00165
Li6 -0.00059 -0.00027 -0.00070
Li7 -0.00041 -0.00045 -0.00099
Li8 -0.00008 0.00040 -0.00149
Li9 0.00151 0.00165 -0.00068
Li10 -0.00218 -0.00284 0.00000
Li11 -0.00367 0.00056 -0.00041
Li12 0.00188 0.00248 -0.00030
Li13 -0.00420 0.00104 -0.00165
Li14 -0.00084 -0.00164 0.00044
Li15 0.02647 -0.00212 0.00900
Li16 0.00166 0.00139 0.00157
Li17 -0.00101 -0.00234 -0.00037
Li18 -0.00008 0.00042 0.00028
Li19 0.00184 0.00241 0.00022
Ag1 0.00043 -0.00032 -0.00068
Ag2 -0.00255 -0.00011 0.00239
K1 -0.00008 0.00037 0.00011
K2 0.00201 -0.00065 0.00058
Cl1 0.00037 -0.00104 -0.00014
Cl2 0.00067 -0.00130 0.00059
Cl3 -0.00016 0.00027 -0.00063
Cl4 0.00033 -0.00081 0.00051
Cl5 0.00086 0.00044 -0.00047
Cl6 0.00233 0.00056 0.00079
Cl7 0.00048 -0.00096 -0.00052
Cl8 -0.00038 0.00032 0.00007
Cl9 -0.00039 0.00032 -0.00011
Cl10 -0.00787 0.00128 -0.00709
Cl11 -0.00049 -0.00001 -0.00083
Cl12 -0.00377 0.00063 0.00001
Cl13 0.00014 -0.00042 -0.00110
Cl14 -0.00015 0.00102 -0.00064
Cl15 0.00002 0.00107 0.00079
Cl16 -0.00187 -0.00015 -0.00119
Cl17 0.00077 -0.00027 0.00199
Cl18 0.00055 0.00050 0.00072
Cl19 -0.00072 -0.00038 0.00109
Cl20 0.00046 0.00122 -0.00135
Cl21 0.00016 0.00003 0.00057
Cl22 -0.00030 -0.00007 -0.00118
Cl23 0.00288 0.00032 0.00203
Cl24 -0.00095 -0.00125 -0.00016
Cl25 -0.00399 0.00036 -0.00196
Cl26 0.00010 -0.00036 0.00079
Cl27 -0.00228 -0.00033 0.00061
Cl28 -0.00086 0.00071 0.00037
Cl29 0.00294 0.00025 0.00013
Cl30 0.00053 0.00028 0.00017
Cl31 -0.00336 0.00099 -0.00064
Cl32 0.00083 0.00046 0.00078

Li15 moved by 0.00396 0.01447 0.00000
Na1 0.00093 -0.00002 0.00019
Na2 -0.00008 -0.00018 0.00029
Na3 -0.00017 -0.00034 -0.00055
Na4 0.00254 -0.00031 -0.00071
Na5 -0.00012 0.00060 0.00009
Cu1 -0.00029 -0.00049 -0.00060
Cu2 0.00048 -0.00032 -0.00038
Cu3 0.00002 0.00041 -0.00015
Cu4 -0.00055 0.00009 0.00055
Li1 -0.00017 0.00031 -0.00042
Li2 -0.00034 -0.00009 -0.00054
Li3 0.00038 -0.00020 -0.00039
Li4 -0.00156 0.00064 0.00001
Li5 0.00169 0.00038 0.00245
Li6 -0.00058 -0.00030 -0.00092
Li7 -0.00028 0.00024 -0.00100
Li8 0.00012 0.00024 -0.00155
Li9 -0.00188 0.00093 -0.00399
Li10 0.00288 -0.00047 -0.00279
Li11 0.00027 -0.00111 0.00055
Li12 -0.00230 0.00152 0.00177
Li13 -0.00035 -0.00074 -0.00079
Li14 0.00168 0.00662 0.00068
Li15 -0.00433 -0.01760 -0.00015
Li16 -0.00189 0.00045 -0.00168
Li17 0.00207 -0.00018 0.00406
Li18 0.00023 0.00087 0.00052
Li19 -0.00214 0.00119 0.00234
Ag1 -0.00033 -0.00037 -0.00089
Ag2 -0.00016 -0.00052 0.00134
K1 -0.00014 0.00029 -0.00005
K2 0.00015 -0.00082 -0.00006
Cl1 0.00109 -0.00021 -0.00002
Cl2 0.00112 -0.00050 0.00049
Cl3 -0.00026 -0.00175 -0.00088
Cl4 -0.00008 0.00000 0.00087
Cl5 0.00048 -0.00195 -0.00037
Cl6 -0.00070 0.00035 -0.00013
Cl7 0.00004 0.00031 -0.00023
Cl8 -0.00079 -0.00177 0.00000
Cl9 0.00039 0.00000 -0.00118
Cl10 0.00127 0.00351 0.00001
Cl11 -0.00077 -0.00030 -0.00130
Cl12 -0.00045 0.00228 -0.00005
Cl13 0.00009 -0.00036 -0.00059
Cl14 -0.00015 0.00064 0.00020
Cl15 0.00013 0.00086 0.00080
Cl16 0.00111 0.00333 -0.00060
Cl17 0.00069 -0.00046 0.00201
Cl18 0.00031 0.00049 0.00080
Cl19 -0.00085 0.00036 0.00078
Cl20 -0.00069 0.00083 -0.00118
Cl21 0.00044 -0.00027 0.00192
Cl22 -0.00038 0.00019 -0.00002
Cl23 0.00155 0.00020 0.00221
Cl24 -0.00092 -0.00047 -0.00071
Cl25 0.00088 0.00305 0.00022
Cl26 0.00116 -0.00055 -0.00044
Cl27 0.00008 0.00287 0.00061
Cl28 -0.00053 0.00059 -0.00050
Cl29 -0.00026 0.00023 -0.00038
Cl30 0.00020 -0.00220 0.00038
Cl31 -0.00023 -0.00028 -0.00042
Cl32 0.00024 0.00022 0.00040

Li15 moved by -0.00396 -0.01447 0.00000
Na1 0.00080 0.00003 0.00032
Na2 0.00013 -0.00031 0.00066
Na3 0.00004 -0.00033 -0.00082
Na4 -0.00268 -0.00013 0.00301
Na5 -0.00003 -0.00059 -0.00019
Cu1 -0.00071 -0.00018 -0.00055
Cu2 -0.00006 -0.00015 -0.00121
Cu3 0.00001 0.00040 -0.00012
Cu4 -0.00087 -0.00079 0.00056
Li1 -0.00033 0.00002 -0.00038
Li2 0.00008 0.00144 -0.00079
Li3 0.00012 -0.00040 -0.00086
Li4 -0.00108 0.00053 -0.00029
Li5 -0.00241 0.00030 -0.00339
Li6 -0.00052 -0.00030 -0.00087
Li7 -0.00057 -0.00083 -0.00090
Li8 0.00033 0.00016 -0.00104
Li9 0.00216 -0.00114 0.00203
Li10 -0.00348 0.00025 0.00111
Li11 0.00019 0.00031 0.00089
Li12 0.00314 -0.00138 -0.00222
Li13 -0.00043 0.00088 -0.00046
Li14 -0.00200 -0.00669 0.00033
Li15 0.00539 0.01774 -0.00043
Li16 0.00233 -0.00138 0.00422
Li17 -0.00236 0.00014 -0.00224
Li18 0.00039 -0.00034 0.00013
Li19 0.00303 -0.00113 -0.00172
Ag1 0.00010 -0.00047 -0.00030
Ag2 -0.00016 -0.00041 0.00085
K1 -0.00009 0.00028 -0.00004
K2 0.00033 0.00025 0.00031
Cl1 -0.00082 0.00066 -0.00063
Cl2 -0.00075 0.00016 0.00019
Cl3 0.00018 0.00159 -0.00070
Cl4 -0.00021 0.00015 0.00094
Cl5 0.00145 0.00189 -0.00047
Cl6 0.00109 -0.00048 0.00054
Cl7 0.00000 0.00039 -0.00018
Cl8 0.00005 0.00164 -0.00007
Cl9 0.00008 0.00055 0.00066
Cl10 -0.00067 -0.00360 -0.00004
Cl11 -0.00083 -0.00047 -0.00114
Cl12 -0.00150 -0.00243 0.00019
Cl13 0.00006 -0.00045 -0.00051
Cl14 0.00017 0.00103 -0.00101
Cl15 0.00034 0.00114 0.00086
Cl16 -0.00028 -0.00331 -0.00049
Cl17 0.00069 -0.00011 0.00201
Cl18 0.00034 0.00055 0.00082
Cl19 -0.00087 0.00013 0.00058
Cl20 -0.00080 0.00033 -0.00126
Cl21 0.00086 -0.00044 0.00019
Cl22 -0.00053 -0.00020 0.00003
Cl23 0.00152 -0.00026 0.00218
Cl24 -0.00104 -0.00074 -0.00083
Cl25 -0.00077 -0.00282 0.00022
Cl26 0.00084 -0.00031 0.00200
Cl27 -0.00117 -0.00310 0.00072
Cl28 -0.00044 0.00036 -0.00038
Cl29 0.00145 -0.00055 -0.00017
Cl30 0.00102 0.00178 0.00018
Cl31 -0.00051 0.00112 -0.00066
Cl32 0.00021 0.00000 0.00058

Li15 moved by 0.00303 0.00504 0.01380
Na1 0.00098 -0.00021 0.00095
Na2 0.00016 -0.00047 0.00054
Na3 -0.00016 -0.00015 0.00017
Na4 0.00004 -0.00149 -0.00010
Na5 -0.00006 0.00036 -0.00045
Cu1 -0.00055 -0.00048 -0.00003
Cu2 0.00015 0.00015 0.00035
Cu3 0.00014 0.00035 0.00097
Cu4 -0.00055 -0.00007 0.00036
Li1 0.00129 -0.00011 0.00220
Li2 -0.00177 0.00101 0.00288
Li3 -0.00051 0.00018 0.00024
Li4 -0.00157 0.00088 0.00063
Li5 0.00149 0.00328 0.00051
Li6 -0.00066 -0.00020 -0.00055
Li7 -0.00034 -0.00005 -0.00088
Li8 0.00042 -0.00009 -0.00149
Li9 -0.00098 -0.00289 -0.00240
Li10 0.00022 -0.00163 -0.00260
Li11 0.00218 -0.00132 -0.00266
Li12 -0.00054 0.00215 -0.00032
Li13 0.00112 -0.00083 -0.00399
Li14 0.00053 0.00235 0.00050
Li15 -0.01234 -0.00355 -0.03144
Li16 -0.00089 -0.00327 0.00023
Li17 0.00184 0.00305 0.00227
Li18 0.00036 0.00062 -0.00006
Li19 -0.00052 0.00213 0.00052
Ag1 -0.00043 -0.00069 0.00041
Ag2 -0.00091 -0.00008 0.00221
K1 -0.00020 0.00032 0.00055
K2 -0.00059 -0.00047 0.00312
Cl1 0.00016 0.00070 0.00084
Cl2 0.00012 0.00011 0.00160
Cl3 -0.00018 -0.00071 -0.00040
Cl4 -0.00004 -0.00044 0.00079
Cl5 0.00089 -0.00084 -0.00005
Cl6 -0.00039 -0.00040 0.00144
Cl7 0.00018 -0.00034 -0.00044
Cl8 -0.00061 -0.00065 0.00047
Cl9 0.00026 -0.00079 -0.00118
Cl10 0.00690 -0.00032 0.01158
Cl11 -0.00097 -0.00087 -0.00233
Cl12 -0.00022 0.00094 0.00327
Cl13 0.00013 -0.00047 -0.00153
Cl14 0.00009 0.00133 -0.00071
Cl15 0.00017 0.00091 0.00006
Cl16 0.00146 0.00094 0.00237
Cl17 0.00070 -0.00025 0.00138
Cl18 0.00024 0.00063 0.00018
Cl19 -0.00095 0.00124 -0.00016
Cl20 -0.00101 0.00118 -0.00171
Cl21 0.00097 0.00039 0.00059
Cl22 -0.00031 -0.00011 -0.00078
Cl23 0.00091 0.00066 0.00204
Cl24 -0.00089 0.00028 -0.00191
Cl25 0.00292 0.00064 0.00651
Cl26 0.00113 -0.00162 -0.00045
Cl27 0.00049 0.00074 0.00354
Cl28 -0.00031 0.00027 -0.00200
Cl29 0.00030 -0.00027 0.00102
Cl30 0.00065 -0.00106 0.00073
Cl31 0.00016 0.00008 0.00282
Cl32 -0.00031 -0.00065 -0.00029

Li15 moved by -0.00303 -0.00504 -0.01380
Na1 0.00074 0.00022 -0.00044
Na2 -0.00010 -0.00002 0.00042
Na3 0.00003 -0.00052 -0.00153
Na4 -0.00023 0.00107 0.00243
Na5 -0.00010 -0.00035 0.00034
Cu1 -0.00045 -0.00020 -0.00112
Cu2 0.00026 -0.00062 -0.00194
Cu3 -0.00011 0.00045 -0.00125
Cu4 -0.00087 -0.00064 0.00077
Li1 -0.00178 0.00044 -0.00298
Li2 0.00149 0.00035 -0.00416
Li3 0.00100 -0.00077 -0.00148
Li4 -0.00107 0.00029 -0.00091
Li5 -0.00221 -0.00255 -0.00149
Li6 -0.00044 -0.00039 -0.00124
Li7 -0.00050 -0.00055 -0.00104
Li8 0.00004 0.00049 -0.00111
Li9 0.00122 0.00267 0.00038
Li10 -0.00077 0.00140 0.00089
Li11 -0.00175 0.00054 0.00411
Li12 0.00142 -0.00200 -0.00016
Li13 -0.00188 0.00096 0.00274
Li14 -0.00085 -0.00242 0.00052
Li15 0.01360 0.00338 0.03111
Li16 0.00137 0.00235 0.00236
Li17 -0.00213 -0.00314 -0.00042
Li18 0.00027 -0.00009 0.00071
Li19 0.00138 -0.00208 0.00012
Ag1 0.00021 -0.00015 -0.00160
Ag2 0.00059 -0.00084 -0.00002
K1 -0.00003 0.00025 -0.00064
K2 0.00108 -0.00010 -0.00290
Cl1 0.00010 -0.00026 -0.00150
Cl2 0.00025 -0.00044 -0.00091
Cl3 0.00013 0.00054 -0.00119
Cl4 -0.00025 0.00059 0.00103
Cl5 0.00104 0.00079 -0.00082
Cl6 0.00077 0.00030 -0.00103
Cl7 -0.00015 0.00104 0.00002
Cl8 -0.00014 0.00052 -0.00052
Cl9 0.00022 0.00136 0.00065
Cl10 -0.00702 0.00047 -0.01252
Cl11 -0.00062 0.00011 -0.00011
Cl12 -0.00153 -0.00036 -0.00315
Cl13 0.00002 -0.00035 0.00043
Cl14 -0.00006 0.00033 -0.00011
Cl15 0.00029 0.00110 0.00161
Cl16 -0.00052 -0.00095 -0.00355
Cl17 0.00067 -0.00032 0.00264
Cl18 0.00041 0.00041 0.00144
Cl19 -0.00077 -0.00074 0.00151
Cl20 -0.00048 -0.00003 -0.00073
Cl21 0.00033 -0.00109 0.00153
Cl22 -0.00060 0.00011 0.00078
Cl23 0.00215 -0.00071 0.00235
Cl24 -0.00107 -0.00150 0.00037
Cl25 -0.00235 -0.00055 -0.00542
Cl26 0.00088 0.00074 0.00202
Cl27 -0.00168 -0.00093 -0.00214
Cl28 -0.00066 0.00067 0.00111
Cl29 0.00090 -0.00007 -0.00158
Cl30 0.00058 0.00064 -0.00015
Cl31 -0.00104 0.00025 -0.00387
Cl32 0.00076 0.00086 0.00127

Li16 moved by 0.01500 0.00000 0.00000
Na1 0.00197 -0.00055 -0.00020
Na2 0.00357 -0.00140 0.00242
Na3 0.00020 -0.00036 -0.00067
Na4 0.00412 -0.00133 0.00159
Na5 0.00214 -0.00040 -0.00098
Cu1 -0.00040 -0.00042 -0.00054
Cu2 0.00023 -0.00004 -0.00055
Cu3 0.00079 0.00129 0.00048
Cu4 0.00039 0.00097 0.00087
Li1 0.00001 0.00018 -0.00040
Li2 -0.00056 0.00050 -0.00073
Li3 0.00045 -0.00011 -0.00079
Li4 -0.00155 0.00075 -0.00023
Li5 0.00103 -0.00004 0.00107
Li6 -0.00029 -0.00044 -0.00090
Li7 -0.00059 0.00002 -0.00077
Li8 0.00023 -0.00007 -0.00146
Li9 0.00021 -0.00014 -0.00117
Li10 -0.00023 0.00003 -0.00076
Li11 0.00198 0.00262 -0.00030
Li12 -0.00309 0.00079 -0.00177
Li13 -0.00012 -0.00014 -0.00049
Li14 0.00065 0.00210 0.00158
Li15 -0.00091 -0.00184 -0.00053
Li16 -0.03006 0.00692 0.00381
Li17 0.00045 0.00161 0.00106
Li18 -0.00129 -0.00229 0.00052
Li19 0.00078 -0.00008 0.00048
Ag1 -0.00209 -0.00063 -0.00099
Ag2 0.00006 -0.00045 0.00101
K1 -0.00109 -0.00019 -0.00008
K2 -0.00049 -0.00223 -0.00105
Cl1 0.01513 -0.00396 -0.00783
Cl2 -0.00040 0.00074 0.00068
Cl3 -0.00182 -0.00032 -0.00116
Cl4 -0.00034 0.00014 0.00192
Cl5 0.00322 -0.00081 -0.00031
Cl6 0.00037 -0.00055 0.00007
Cl7 -0.00024 0.00139 -0.00054
Cl8 0.00064 -0.00013 -0.00006
Cl9 0.00017 0.00003 -0.00043
Cl10 0.00366 0.00042 -0.00050
Cl11 -0.00074 -0.00077 -0.00138
Cl12 -0.00081 -0.00022 0.00010
Cl13 -0.00024 -0.00016 -0.00050
Cl14 -0.00207 0.00030 0.00390
Cl15 0.00050 0.00066 0.00064
Cl16 -0.00002 0.00107 -0.00050
Cl17 0.00053 -0.00037 0.00173
Cl18 -0.00039 0.00053 0.00089
Cl19 -0.00123 0.00047 0.00121
Cl20 -0.00207 0.00003 -0.00173
Cl21 0.00072 -0.00033 0.00060
Cl22 -0.00040 -0.00003 0.00009
Cl23 0.00145 -0.00002 0.00225
Cl24 0.00271 -0.00118 -0.00118
Cl25 -0.00007 0.00079 -0.00005
Cl26 0.00144 -0.00058 -0.00012
Cl27 0.00010 -0.00054 0.00121
Cl28 -0.00030 0.00029 -0.00025
Cl29 -0.00084 -0.00049 -0.00001
Cl30 0.00007 -0.00070 -0.00014
Cl31 0.00474 -0.00039 0.00135
Cl32 -0.00001 0.00005 0.00046

Li16 moved by -0.01500 0.00000 0.00000
Na1 -0.00023 0.00056 0.00070
Na2 -0.00355 0.00093 -0.00149
Na3 -0.00033 -0.00031 -0.00069
Na4 -0.00424 0.00089 0.00075
Na5 -0.00230 0.00042 0.00088
Cu1 -0.00060 -0.00025 -0.00061
Cu2 0.00018 -0.00043 -0.00104
Cu3 -0.00076 -0.00048 -0.00076
Cu4 -0.00182 -0.00166 0.00028
Li1 -0.00051 0.00015 -0.00039
Li2 0.00030 0.00086 -0.00058
Li3 0.00003 -0.00049 -0.00046
Li4 -0.00108 0.00042 -0.00006
Li5 -0.00177 0.00074 -0.00206
Li6 -0.00081 -0.00016 -0.00089
Li7 -0.00026 -0.00062 -0.00115
Li8 0.00022 0.00047 -0.00114
Li9 0.00004 -0.00007 -0.00083
Li10 -0.00033 -0.00027 -0.00094
Li11 -0.00155 -0.00344 0.00175
Li12 0.00397 -0.00065 0.00129
Li13 -0.00064 0.00027 -0.00075
Li14 -0.00098 -0.00216 -0.00055
Li15 0.00193 0.00176 -0.00001
Li16 0.03134 -0.00820 -0.00227
Li17 -0.00071 -0.00167 0.00080
Li18 0.00193 0.00282 0.00013
Li19 0.00007 0.00013 0.00017
Ag1 0.00185 -0.00021 -0.00021
Ag2 -0.00036 -0.00049 0.00117
K1 0.00087 0.00076 0.00000
K2 0.00094 0.00167 0.00130
Cl1 -0.01583 0.00478 0.00792
Cl2 0.00077 -0.00107 0.00001
Cl3 0.00176 0.00015 -0.00043
Cl4 0.00005 0.00000 -0.00011
Cl5 -0.00127 0.00079 -0.00055
Cl6 -0.00001 0.00043 0.00035
Cl7 0.00027 -0.00069 0.00013
Cl8 -0.00139 0.00000 0.00000
Cl9 0.00031 0.00053 -0.00011
Cl10 -0.00316 -0.00047 0.00034
Cl11 -0.00086 0.00000 -0.00106
Cl12 -0.00093 0.00085 0.00004
Cl13 0.00040 -0.00065 -0.00060
Cl14 0.00209 0.00136 -0.00467
Cl15 -0.00003 0.00135 0.00102
Cl16 0.00089 -0.00105 -0.00062
Cl17 0.00084 -0.00020 0.00229
Cl18 0.00104 0.00050 0.00073
Cl19 -0.00049 0.00003 0.00015
Cl20 0.00058 0.00113 -0.00070
Cl21 0.00058 -0.00037 0.00152
Cl22 -0.00051 0.00002 -0.00009
Cl23 0.00162 -0.00003 0.00214
Cl24 -0.00471 -0.00005 -0.00044
Cl25 0.00023 -0.00057 0.00057
Cl26 0.00055 -0.00029 0.00170
Cl27 -0.00123 0.00033 0.00015
Cl28 -0.00067 0.00065 -0.00064
Cl29 0.00205 0.00015 -0.00055
Cl30 0.00116 0.00028 0.00073
Cl31 -0.00543 0.00063 -0.00212
Cl32 0.00046 0.00016 0.00052

Li16 moved by 0.00396 0.01447 0.00000
Na1 0.00123 -0.00025 0.00021
Na2 0.00002 -0.00116 0.00013
Na3 -0.00001 -0.00020 -0.00094
Na4 -0.00010 -0.00130 0.00116
Na5 -0.00002 0.00008 0.00025
Cu1 -0.00042 -0.00035 -0.00060
Cu2 0.00010 0.00000 -0.00072
Cu3 0.00013 0.00046 0.00082
Cu4 0.00233 -0.00036 -0.00127
Li1 -0.00019 0.00016 -0.00052
Li2 -0.00040 0.00069 -0.00101
Li3 0.00053 -0.00042 -0.00082
Li4 -0.00129 0.00060 -0.00001
Li5 -0.00024 0.00042 -0.00036
Li6 -0.00060 -0.00031 -0.00078
Li7 -0.00025 -0.00034 -0.00063
Li8 0.00004 0.00027 -0.00113
Li9 0.00003 -0.00006 -0.00103
Li10 -0.00007 0.00057 -0.00095
Li11 0.00372 -0.00087 -0.00137
Li12 0.00020 -0.00087 -0.00002
Li13 -0.00049 0.00009 -0.00092
Li14 0.00173 0.00005 0.00325
Li15 -0.00163 0.00089 -0.00338
Li16 -0.00059 -0.01629 -0.00028
Li17 0.00151 0.00646 0.00131
Li18 -0.00211 0.00176 0.00208
Li19 0.00043 0.00080 0.00062
Ag1 -0.00079 -0.00062 -0.00070
Ag2 -0.00009 0.00015 0.00123
K1 -0.00092 0.00123 -0.00262
K2 -0.00197 0.00146 0.00307
Cl1 -0.00029 0.00308 0.00018
Cl2 0.00020 -0.00035 0.00034
Cl3 -0.00081 0.00005 -0.00103
Cl4 -0.00013 0.00020 0.00081
Cl5 -0.00078 -0.00161 -0.00016
Cl6 -0.00046 -0.00214 0.00023
Cl7 0.00061 -0.00038 -0.00007
Cl8 -0.00020 -0.00029 -0.00103
Cl9 -0.00050 -0.00131 0.00001
Cl10 0.00100 0.00348 0.00008
Cl11 -0.00110 -0.00138 -0.00159
Cl12 -0.00122 -0.00165 0.00013
Cl13 0.00019 -0.00047 -0.00070
Cl14 -0.00019 0.00269 0.00051
Cl15 0.00018 0.00100 0.00054
Cl16 0.00148 -0.00058 -0.00038
Cl17 0.00076 -0.00024 0.00193
Cl18 0.00002 0.00065 0.00097
Cl19 -0.00091 0.00030 0.00082
Cl20 -0.00140 0.00090 -0.00162
Cl21 0.00064 -0.00045 0.00090
Cl22 -0.00041 -0.00007 0.00038
Cl23 0.00147 -0.00018 0.00225
Cl24 0.00021 0.00264 -0.00073
Cl25 0.00019 0.00022 0.00038
Cl26 0.00106 -0.00036 0.00071
Cl27 -0.00082 0.00002 0.00191
Cl28 -0.00051 0.00041 -0.00014
Cl29 0.00052 0.00015 -0.00025
Cl30 0.00062 -0.00017 0.00017
Cl31 0.00055 0.00305 -0.00023
Cl32 0.00020 0.00007 0.00052

Li16 moved by -0.00396 -0.01447 0.00000
Na1 0.00050 0.00026 0.00030
Na2 0.00006 0.00066 0.00084
Na3 -0.00012 -0.00047 -0.00043
Na4 -0.00009 0.00089 0.00116
Na5 -0.00013 -0.00007 -0.00036
Cu1 -0.00058 -0.00032 -0.00054
Cu2 0.00032 -0.00047 -0.00088
Cu3 -0.00009 0.00036 -0.00111
Cu4 -0.00371 -0.00036 0.00238
Li1 -0.00031 0.00017 -0.00026
Li2 0.00014 0.00067 -0.00030
Li3 -0.00006 -0.00017 -0.00043
Li4 -0.00135 0.00057 -0.00028
Li5 -0.00050 0.00028 -0.00064
Li6 -0.00050 -0.00028 -0.00101
Li7 -0.00060 -0.00026 -0.00129
Li8 0.00041 0.00013 -0.00147
Li9 0.00022 -0.00015 -0.00096
Li10 -0.00049 -0.00081 -0.00074
Li11 -0.00332 0.00011 0.00283
Li12 0.00068 0.00101 -0.00049
Li13 -0.00028 0.00005 -0.00031
Li14 -0.00204 -0.00015 -0.00220
Li15 0.00270 -0.00097 0.00289
Li16 0.00105 0.01594 0.00293
Li17 -0.00177 -0.00652 0.00055
Li18 0.00270 -0.00124 -0.00141
Li19 0.00043 -0.00076 0.00003
Ag1 0.00056 -0.00022 -0.00048
Ag2 -0.00022 -0.00108 0.00094
K1 0.00069 -0.00066 0.00250
K2 0.00247 -0.00202 -0.00286
Cl1 0.00070 -0.00270 -0.00093
Cl2 0.00017 0.00003 0.00034
Cl3 0.00074 -0.00020 -0.00056
Cl4 -0.00017 -0.00006 0.00101
Cl5 0.00282 0.00201 -0.00068
Cl6 0.00085 0.00202 0.00017
Cl7 -0.00057 0.00109 -0.00035
Cl8 -0.00055 0.00017 0.00096
Cl9 0.00096 0.00187 -0.00053
Cl10 -0.00074 -0.00448 -0.00020
Cl11 -0.00049 0.00061 -0.00084
Cl12 -0.00053 0.00228 -0.00001
Cl13 -0.00004 -0.00034 -0.00040
Cl14 0.00024 -0.00101 -0.00135
Cl15 0.00028 0.00100 0.00112
Cl16 -0.00063 0.00059 -0.00074
Cl17 0.00061 -0.00033 0.00208
Cl18 0.00063 0.00038 0.00064
Cl19 -0.00081 0.00020 0.00053
Cl20 -0.00008 0.00024 -0.00082
Cl21 0.00067 -0.00025 0.00122
Cl22 -0.00050 0.00006 -0.00037
Cl23 0.00160 0.00013 0.00214
Cl24 -0.00215 -0.00386 -0.00077
Cl25 -0.00003 0.00000 0.00013
Cl26 0.00094 -0.00051 0.00088
Cl27 -0.00030 -0.00024 -0.00057
Cl28 -0.00046 0.00054 -0.00074
Cl29 0.00069 -0.00050 -0.00030
Cl30 0.00061 -0.00025 0.00042
Cl31 -0.00149 -0.00277 -0.00091
Cl32 0.00025 0.00014 0.00046

Li16 moved by 0.00303 0.00504 0.01380
Na1 0.00085 0.00028 0.00069
Na2 0.00170 -0.00141 -0.00170
Na3 -0.00003 -0.00047 -0.00075
Na4 0.00135 -0.00099 -0.00131
Na5 -0.00054 0.00042 0.00074
Cu1 -0.00030 -0.00066 0.00018
Cu2 0.00052 -0.00010 -0.00014
Cu3 0.00222 0.00262 0.00082
Cu4 0.00010 -0.00116 -0.00138
Li1 -0.00012 -0.00001 0.00033
Li2 -0.00031 0.00029 0.00015
Li3 0.00023 -0.00047 0.00013
Li4 -0.00133 0.00085 0.00051
Li5 0.00095 -0.00005 0.00225
Li6 -0.00074 -0.00016 -0.00010
Li7 -0.00038 0.00009 0.00031
Li8 0.00004 0.00040 -0.00036
Li9 -0.00004 -0.00005 -0.00053
Li10 -0.00015 0.00007 -0.00058
Li11 0.00079 -0.00197 -0.00088
Li12 -0.00131 0.00030 0.00382
Li13 -0.00021 -0.00026 -0.00071
Li14 0.00147 0.00278 0.00139
Li15 -0.00065 -0.00267 -0.00140
Li16 -0.00060 -0.00747 -0.02437
Li17 0.00047 0.00214 0.00087
Li18 -0.00040 0.00232 0.00042
Li19 0.00038 0.00035 0.00000
Ag1 -0.00191 -0.00058 0.00208
Ag2 0.00012 0.00000 0.00062
K1 -0.00042 -0.00168 -0.00028
K2 -0.00166 0.00284 0.00111
Cl1 -0.00615 0.00323 0.00671
Cl2 0.00034 -0.00063 0.00012
Cl3 -0.00009 -0.00053 0.00044
Cl4 -0.00004 -0.00010 0.00000
Cl5 0.00059 -0.00092 0.00263
Cl6 -0.00005 -0.00076 0.00063
Cl7 0.00001 0.00026 0.00066
Cl8 -0.00024 -0.00128 -0.00124
Cl9 -0.00016 -0.00047 0.00039
Cl10 0.00069 0.00190 0.00277
Cl11 -0.00111 -0.00079 -0.00117
Cl12 -0.00085 -0.00045 0.00035
Cl13 0.00019 -0.00071 -0.00079
Cl14 0.00240 0.00193 -0.00016
Cl15 0.00034 -0.00002 -0.00019
Cl16 0.00044 0.00042 0.00044
Cl17 0.00012 -0.00069 0.00055
Cl18 -0.00024 0.00105 0.00043
Cl19 -0.00088 0.00020 -0.00006
Cl20 -0.00159 0.00032 0.00007
Cl21 0.00055 -0.00025 -0.00036
Cl22 -0.00040 0.00030 -0.00046
Cl23 0.00143 0.00003 0.00152
Cl24 0.00116 -0.00071 0.00335
Cl25 -0.00002 0.00108 -0.00059
Cl26 0.00104 -0.00047 -0.00106
Cl27 -0.00017 0.00096 0.00038
Cl28 -0.00030 0.00112 -0.00093
Cl29 0.00005 0.00056 -0.00045
Cl30 0.00008 -0.00102 -0.00077
Cl31 0.00255 0.00070 0.00507
Cl32 0.00023 0.00015 -0.00024

Li16 moved by -0.00303 -0.00504 -0.01380
Na1 0.00088 -0.00027 -0.00017
Na2 -0.00164 0.00093 0.00267
Na3 -0.00010 -0.00020 -0.00061
Na4 -0.00153 0.00057 0.00362
Na5 0.00039 -0.00040 -0.00084
Cu1 -0.00070 -0.00001 -0.00133
Cu2 -0.00011 -0.00037 -0.00145
Cu3 -0.00221 -0.00184 -0.00110
Cu4 -0.00152 0.00046 0.00251
Li1 -0.00038 0.00034 -0.00112
Li2 0.00004 0.00107 -0.00146
Li3 0.00025 -0.00013 -0.00138
Li4 -0.00130 0.00033 -0.00080
Li5 -0.00168 0.00075 -0.00323
Li6 -0.00035 -0.00043 -0.00170
Li7 -0.00046 -0.00069 -0.00223
Li8 0.00041 0.00000 -0.00224
Li9 0.00029 -0.00016 -0.00148
Li10 -0.00041 -0.00031 -0.00112
Li11 -0.00033 0.00119 0.00231
Li12 0.00216 -0.00015 -0.00426
Li13 -0.00055 0.00039 -0.00053
Li14 -0.00178 -0.00283 -0.00038
Li15 0.00167 0.00258 0.00086
Li16 0.00116 0.00665 0.02705
Li17 -0.00073 -0.00220 0.00099
Li18 0.00103 -0.00179 0.00023
Li19 0.00047 -0.00030 0.00064
Ag1 0.00170 -0.00025 -0.00329
Ag2 -0.00042 -0.00093 0.00156
K1 0.00020 0.00226 0.00020
K2 0.00216 -0.00344 -0.00087
Cl1 0.00621 -0.00276 -0.00731
Cl2 0.00003 0.00030 0.00056
Cl3 0.00002 0.00036 -0.00202
Cl4 -0.00025 0.00024 0.00183
Cl5 0.00136 0.00090 -0.00347
Cl6 0.00042 0.00065 -0.00022
Cl7 0.00002 0.00045 -0.00108
Cl8 -0.00051 0.00114 0.00118
Cl9 0.00064 0.00103 -0.00093
Cl10 -0.00020 -0.00200 -0.00292
Cl11 -0.00049 0.00003 -0.00127
Cl12 -0.00088 0.00108 -0.00021
Cl13 -0.00004 -0.00010 -0.00031
Cl14 -0.00238 -0.00027 -0.00068
Cl15 0.00013 0.00203 0.00186
Cl16 0.00042 -0.00041 -0.00155
Cl17 0.00126 0.00012 0.00347
Cl18 0.00090 -0.00002 0.00119
Cl19 -0.00084 0.00029 0.00142
Cl20 0.00011 0.00083 -0.00252
Cl21 0.00075 -0.00045 0.00249
Cl22 -0.00051 -0.00031 0.00047
Cl23 0.00164 -0.00009 0.00287
Cl24 -0.00345 -0.00052 -0.00564
Cl25 0.00018 -0.00086 0.00111
Cl26 0.00096 -0.00040 0.00264
Cl27 -0.00095 -0.00117 0.00098
Cl28 -0.00068 -0.00018 0.00005
Cl29 0.00115 -0.00090 -0.00010
Cl30 0.00115 0.00060 0.00135
Cl31 -0.00302 -0.00051 -0.00557
Cl32 0.00022 0.00006 0.00123

Li17 moved by 0.01500 0.00000 0.00000
Na1 0.00114 -0.00020 0.00035
Na2 0.00038 -0.00043 0.00043
Na3 0.00143 -0.00036 -0.00160
Na4 0.00027 -0.00046 0.00123
Na5 0.00021 -0.00021 0.00011
Cu1 -0.00076 -0.00023 -0.00091
Cu2 -0.00107 0.00027 -0.00060
Cu3 -0.00010 -0.00045 0.00011
Cu4 -0.00270 -0.00234 0.00200
Li1 0.00007 0.00001 -0.00054
Li2 -0.00032 0.00093 -0.00065
Li3 0.00016 -0.00049 -0.00081
Li4 -0.00093 0.00059 0.00030
Li5 -0.00030 0.00030 -0.00063
Li6 -0.00038 -0.00029 -0.00077
Li7 -0.00084 -0.00038 -0.00092
Li8 0.00047 0.00035 -0.00138
Li9 0.00154 -0.00039 0.00020
Li10 -0.00328 0.00048 -0.00246
Li11 -0.00139 -0.00306 0.00067
Li12 0.00047 0.00024 -0.00017
Li13 0.00235 -0.00055 -0.00173
Li14 -0.00165 -0.00147 0.00018
Li15 0.00140 0.00202 0.00095
Li16 0.00081 0.00108 0.00125
Li17 -0.02097 -0.00147 0.00311
Li18 0.00198 0.00296 -0.00044
Li19 0.00449 -0.00101 0.00129
Ag1 -0.00019 -0.00051 -0.00059
Ag2 0.00272 -0.00109 0.00275
K1 0.00001 0.00147 0.00131
K2 0.00157 0.00191 -0.00156
Cl1 0.00017 -0.00036 -0.00043
Cl2 -0.00130 -0.00054 0.00061
Cl3 -0.00043 0.00100 -0.00121
Cl4 -0.00025 0.00005 0.00091
Cl5 0.00391 -0.00155 -0.00065
Cl6 0.00483 -0.00042 -0.00166
Cl7 -0.00181 -0.00027 -0.00066
Cl8 0.00028 -0.00046 0.00046
Cl9 0.00207 0.00155 0.00026
Cl10 0.00341 0.00089 -0.00054
Cl11 0.00036 0.00045 -0.00373
Cl12 0.00266 -0.00007 0.00084
Cl13 -0.00059 -0.00051 -0.00060
Cl14 0.00026 0.00056 -0.00074
Cl15 0.00078 0.00108 0.00082
Cl16 -0.00179 -0.00051 -0.00072
Cl17 0.00055 0.00007 0.00162
Cl18 -0.00007 0.00085 0.00117
Cl19 -0.00109 0.00030 0.00068
Cl20 -0.00092 0.00159 -0.00143
Cl21 0.00107 -0.00044 0.00057
Cl22 -0.00057 -0.00019 -0.00015
Cl23 0.00139 0.00004 0.00330
Cl24 -0.00086 -0.00094 -0.00072
Cl25 -0.00048 -0.00029 0.00001
Cl26 0.00117 -0.00055 0.00059
Cl27 0.00033 -0.00014 0.00063
Cl28 0.00007 0.00043 -0.00014
Cl29 0.00002 0.00084 0.00014
Cl30 0.00049 0.00050 -0.00014
Cl31 -0.00034 -0.00033 -0.00042
Cl32 0.00010 0.00014 0.00076

Li17 moved by -0.01500 0.00000 0.00000
Na1 0.00058 0.00021 0.00016
Na2 -0.00032 -0.00006 0.00053
Na3 -0.00156 -0.00031 0.00023
Na4 -0.00044 0.00005 0.00109
Na5 -0.00037 0.00022 -0.00021
Cu1 -0.00024 -0.00045 -0.00024
Cu2 0.00148 -0.00074 -0.00099
Cu3 0.00014 0.00125 -0.00039
Cu4 0.00127 0.00164 -0.00086
Li1 -0.00056 0.00032 -0.00025
Li2 0.00006 0.00043 -0.00066
Li3 0.00032 -0.00011 -0.00043
Li4 -0.00170 0.00058 -0.00058
Li5 -0.00044 0.00039 -0.00035
Li6 -0.00072 -0.00030 -0.00102
Li7 0.00000 -0.00022 -0.00100
Li8 -0.00002 0.00005 -0.00122
Li9 -0.00130 0.00018 -0.00221
Li10 0.00273 -0.00072 0.00076
Li11 0.00185 0.00229 0.00076
Li12 0.00040 -0.00009 -0.00031
Li13 -0.00311 0.00068 0.00050
Li14 0.00132 0.00140 0.00083
Li15 -0.00038 -0.00209 -0.00147
Li16 -0.00035 -0.00201 0.00132
Li17 0.02098 0.00143 -0.00161
Li18 -0.00136 -0.00245 0.00110
Li19 -0.00360 0.00104 -0.00062
Ag1 -0.00004 -0.00033 -0.00060
Ag2 -0.00304 0.00017 -0.00059
K1 -0.00023 -0.00090 -0.00140
K2 -0.00109 -0.00245 0.00179
Cl1 0.00009 0.00081 -0.00022
Cl2 0.00168 0.00021 0.00007
Cl3 0.00037 -0.00116 -0.00039
Cl4 -0.00005 0.00009 0.00091
Cl5 -0.00200 0.00148 -0.00022
Cl6 -0.00503 0.00045 0.00246
Cl7 0.00185 0.00099 0.00025
Cl8 -0.00103 0.00034 -0.00052
Cl9 -0.00132 -0.00109 -0.00099
Cl10 -0.00292 -0.00097 0.00038
Cl11 -0.00199 -0.00121 0.00127
Cl12 -0.00429 0.00066 -0.00053
Cl13 0.00074 -0.00031 -0.00050
Cl14 -0.00023 0.00111 -0.00008
Cl15 -0.00031 0.00092 0.00085
Cl16 0.00264 0.00051 -0.00040
Cl17 0.00082 -0.00064 0.00240
Cl18 0.00073 0.00019 0.00045
Cl19 -0.00062 0.00019 0.00068
Cl20 -0.00057 -0.00045 -0.00100
Cl21 0.00023 -0.00026 0.00156
Cl22 -0.00034 0.00019 0.00015
Cl23 0.00168 -0.00009 0.00109
Cl24 -0.00110 -0.00028 -0.00083
Cl25 0.00064 0.00051 0.00051
Cl26 0.00083 -0.00031 0.00099
Cl27 -0.00145 -0.00008 0.00072
Cl28 -0.00104 0.00052 -0.00074
Cl29 0.00119 -0.00118 -0.00070
Cl30 0.00074 -0.00092 0.00072
Cl31 -0.00054 0.00061 -0.00064
Cl32 0.00035 0.00006 0.00022

Li17 moved by 0.00396 0.01447 0.00000
Na1 0.00063 0.00022 0.00020
Na2 -0.00018 0.00043 0.00060
Na3 -0.00025 -0.00041 -0.00027
Na4 -0.00001 0.00055 0.00113
Na5 -0.00025 0.00012 -0.00028
Cu1 -0.00056 -0.00035 -0.00052
Cu2 0.00053 -0.00056 -0.00092
Cu3 -0.00005 0.00062 -0.00100
Cu4 -0.00379 0.00087 0.00268
Li1 -0.00028 0.00018 -0.00026
Li2 0.00013 0.00059 -0.00027
Li3 -0.00007 -0.00023 -0.00039
Li4 -0.00145 0.00061 -0.00038
Li5 -0.00033 0.00035 -0.00043
Li6 -0.00052 -0.00029 -0.00100
Li7 -0.00058 -0.00020 -0.00128
Li8 0.00042 0.00017 -0.00149
Li9 0.00011 0.00002 -0.00114
Li10 -0.00049 -0.00107 -0.00097
Li11 -0.00312 0.00083 0.00280
Li12 0.00058 0.00077 -0.00018
Li13 -0.00009 0.00007 -0.00040
Li14 -0.00174 0.00114 -0.00237
Li15 0.00299 -0.00027 0.00311
Li16 0.00197 0.00600 0.00099
Li17 -0.00715 -0.02312 -0.00054
Li18 0.00305 0.00000 -0.00144
Li19 0.00021 -0.00097 -0.00004
Ag1 0.00022 -0.00022 -0.00052
Ag2 -0.00028 -0.00125 0.00112
K1 0.00113 0.00068 0.00254
K2 0.00284 0.00024 -0.00253
Cl1 -0.00022 -0.00203 -0.00027
Cl2 0.00027 0.00007 0.00037
Cl3 0.00076 -0.00044 -0.00056
Cl4 -0.00015 -0.00009 0.00093
Cl5 0.00182 -0.00148 -0.00077
Cl6 0.00126 0.00287 -0.00003
Cl7 -0.00049 0.00084 -0.00030
Cl8 -0.00062 -0.00010 0.00098
Cl9 0.00075 0.00346 -0.00009
Cl10 0.00240 0.00929 -0.00002
Cl11 -0.00007 0.00170 -0.00054
Cl12 -0.00030 0.00320 -0.00015
Cl13 0.00006 -0.00026 -0.00043
Cl14 0.00020 -0.00039 -0.00094
Cl15 0.00023 0.00097 0.00111
Cl16 -0.00074 0.00053 -0.00070
Cl17 0.00062 -0.00033 0.00209
Cl18 0.00050 0.00036 0.00065
Cl19 -0.00083 0.00019 0.00062
Cl20 -0.00015 0.00024 -0.00084
Cl21 0.00064 -0.00025 0.00114
Cl22 -0.00045 0.00016 -0.00037
Cl23 0.00157 0.00013 0.00219
Cl24 -0.00135 -0.00222 -0.00019
Cl25 0.00006 0.00032 0.00012
Cl26 0.00094 -0.00052 0.00083
Cl27 -0.00027 -0.00013 -0.00065
Cl28 -0.00047 0.00056 -0.00076
Cl29 0.00069 -0.00019 -0.00031
Cl30 0.00063 -0.00017 0.00041
Cl31 -0.00115 -0.00200 -0.00061
Cl32 0.00024 0.00017 0.00041

Li17 moved by -0.00396 -0.01447 0.00000
Na1 0.00110 -0.00021 0.00031
Na2 0.00023 -0.00091 0.00035
Na3 0.00012 -0.00026 -0.00109
Na4 -0.00016 -0.00097 0.00119
Na5 0.00009 -0.00011 0.00018
Cu1 -0.00044 -0.00033 -0.00063
Cu2 -0.00013 0.00009 -0.00066
Cu3 0.00007 0.00017 0.00071
Cu4 0.00242 -0.00157 -0.00157
Li1 -0.00021 0.00015 -0.00053
Li2 -0.00039 0.00076 -0.00104
Li3 0.00055 -0.00037 -0.00085
Li4 -0.00118 0.00056 0.00010
Li5 -0.00041 0.00034 -0.00055
Li6 -0.00058 -0.00030 -0.00079
Li7 -0.00027 -0.00039 -0.00063
Li8 0.00003 0.00023 -0.00111
Li9 0.00013 -0.00023 -0.00088
Li10 -0.00007 0.00083 -0.00076
Li11 0.00353 -0.00162 -0.00135
Li12 0.00030 -0.00063 -0.00029
Li13 -0.00066 0.00006 -0.00085
Li14 0.00144 -0.00121 0.00342
Li15 -0.00193 0.00017 -0.00360
Li16 -0.00150 -0.00693 0.00158
Li17 0.00673 0.02227 0.00238
Li18 -0.00245 0.00055 0.00211
Li19 0.00062 0.00103 0.00068
Ag1 -0.00044 -0.00062 -0.00068
Ag2 -0.00001 0.00032 0.00107
K1 -0.00136 -0.00010 -0.00266
K2 -0.00233 -0.00081 0.00275
Cl1 0.00049 0.00248 -0.00039
Cl2 0.00010 -0.00041 0.00032
Cl3 -0.00083 0.00026 -0.00103
Cl4 -0.00015 0.00023 0.00088
Cl5 -0.00006 0.00091 -0.00007
Cl6 -0.00081 -0.00299 0.00039
Cl7 0.00054 -0.00014 -0.00012
Cl8 -0.00013 -0.00004 -0.00105
Cl9 -0.00029 -0.00289 -0.00043
Cl10 -0.00161 -0.00809 -0.00004
Cl11 -0.00153 -0.00245 -0.00192
Cl12 -0.00147 -0.00256 0.00022
Cl13 0.00009 -0.00055 -0.00067
Cl14 -0.00018 0.00207 0.00012
Cl15 0.00024 0.00104 0.00055
Cl16 0.00159 -0.00051 -0.00042
Cl17 0.00075 -0.00024 0.00192
Cl18 0.00015 0.00067 0.00097
Cl19 -0.00089 0.00030 0.00074
Cl20 -0.00133 0.00092 -0.00160
Cl21 0.00066 -0.00045 0.00098
Cl22 -0.00046 -0.00016 0.00037
Cl23 0.00150 -0.00018 0.00221
Cl24 -0.00060 0.00100 -0.00135
Cl25 0.00010 -0.00009 0.00039
Cl26 0.00106 -0.00034 0.00074
Cl27 -0.00085 -0.00008 0.00199
Cl28 -0.00050 0.00037 -0.00012
Cl29 0.00052 -0.00014 -0.00024
Cl30 0.00059 -0.00026 0.00017
Cl31 0.00025 0.00228 -0.00047
Cl32 0.00021 0.00003 0.00057

Li17 moved by 0.00303 0.00504 0.01380
Na1 0.00094 -0.00010 0.00035
Na2 -0.00009 0.00006 0.00014
Na3 -0.00076 -0.00020 0.00022
Na4 0.00000 0.00026 0.00065
Na5 0.00000 -0.00024 -0.00023
Cu1 -0.00065 -0.00023 -0.00006
Cu2 -0.00085 0.00006 0.00136
Cu3 0.00044 -0.00156 -0.00012
Cu4 -0.00156 0.00143 0.00009
Li1 -0.00039 0.00030 0.00045
Li2 0.00009 0.00099 0.00048
Li3 -0.00007 -0.00012 0.00013
Li4 -0.00053 0.00056 0.00131
Li5 -0.00053 0.00041 -0.00006
Li6 -0.00058 -0.00036 -0.00012
Li7 -0.00064 -0.00059 0.00000
Li8 0.00030 0.00007 -0.00045
Li9 0.00171 -0.00044 0.00163
Li10 -0.00228 0.00001 0.00261
Li11 -0.00120 0.00156 0.00094
Li12 0.00060 0.00031 -0.00002
Li13 -0.00094 0.00053 0.00017
Li14 -0.00125 -0.00260 -0.00084
Li15 0.00268 0.00280 0.00115
Li16 0.00102 0.00229 0.00098
Li17 -0.00285 -0.01003 -0.01423
Li18 0.00090 -0.00110 -0.00122
Li19 0.00181 -0.00102 -0.00288
Ag1 0.00009 -0.00041 -0.00011
Ag2 0.00118 -0.00097 -0.00106
K1 0.00156 0.00230 0.00168
K2 -0.00016 -0.00160 -0.00113
Cl1 -0.00003 -0.00066 0.00007
Cl2 -0.00037 0.00043 0.00017
Cl3 0.00023 0.00009 0.00074
Cl4 -0.00017 0.00005 0.00033
Cl5 0.00161 -0.00043 0.00239
Cl6 0.00018 0.00109 0.00364
Cl7 0.00015 0.00055 0.00078
Cl8 0.00011 0.00082 -0.00039
Cl9 0.00028 0.00096 0.00234
Cl10 0.00095 0.00317 0.00239
Cl11 -0.00224 0.00227 -0.00453
Cl12 0.00065 0.00090 0.00425
Cl13 -0.00019 -0.00015 -0.00084
Cl14 0.00006 0.00047 -0.00019
Cl15 0.00082 0.00165 0.00006
Cl16 -0.00028 -0.00023 0.00061
Cl17 0.00035 0.00050 0.00066
Cl18 0.00051 0.00033 0.00045
Cl19 -0.00084 0.00029 -0.00010
Cl20 -0.00091 0.00065 -0.00004
Cl21 0.00077 -0.00037 -0.00027
Cl22 -0.00071 -0.00040 -0.00091
Cl23 0.00160 -0.00005 0.00137
Cl24 -0.00117 -0.00126 -0.00021
Cl25 -0.00053 -0.00063 -0.00074
Cl26 0.00096 -0.00049 -0.00036
Cl27 -0.00034 -0.00123 -0.00048
Cl28 -0.00040 -0.00027 -0.00145
Cl29 0.00079 -0.00066 -0.00043
Cl30 0.00046 0.00093 -0.00064
Cl31 -0.00059 -0.00079 -0.00031
Cl32 0.00028 0.00006 -0.00027

Li17 moved by -0.00303 -0.00504 -0.01380
Na1 0.00078 0.00012 0.00016
Na2 0.00015 -0.00055 0.00082
Na3 0.00062 -0.00047 -0.00158
Na4 -0.00017 -0.00068 0.00167
Na5 -0.00016 0.00025 0.00013
Cu1 -0.00035 -0.00044 -0.00109
Cu2 0.00127 -0.00053 -0.00297
Cu3 -0.00042 0.00238 -0.00015
Cu4 0.00014 -0.00213 0.00104
Li1 -0.00011 0.00003 -0.00124
Li2 -0.00035 0.00036 -0.00180
Li3 0.00055 -0.00048 -0.00138
Li4 -0.00211 0.00061 -0.00160
Li5 -0.00020 0.00028 -0.00093
Li6 -0.00051 -0.00023 -0.00167
Li7 -0.00021 0.00000 -0.00192
Li8 0.00015 0.00033 -0.00215
Li9 -0.00146 0.00024 -0.00363
Li10 0.00169 -0.00025 -0.00428
Li11 0.00164 -0.00235 0.00048
Li12 0.00027 -0.00016 -0.00046
Li13 0.00019 -0.00040 -0.00142
Li14 0.00092 0.00252 0.00185
Li15 -0.00162 -0.00285 -0.00167
Li16 -0.00055 -0.00322 0.00161
Li17 0.00227 0.01003 0.01569
Li18 -0.00026 0.00164 0.00186
Li19 -0.00096 0.00107 0.00350
Ag1 -0.00031 -0.00042 -0.00108
Ag2 -0.00148 0.00004 0.00326
K1 -0.00181 -0.00176 -0.00179
K2 0.00063 0.00102 0.00139
Cl1 0.00029 0.00111 -0.00072
Cl2 0.00073 -0.00076 0.00052
Cl3 -0.00029 -0.00026 -0.00232
Cl4 -0.00012 0.00009 0.00148
Cl5 0.00031 0.00032 -0.00326
Cl6 0.00014 -0.00119 -0.00319
Cl7 -0.00012 0.00017 -0.00120
Cl8 -0.00086 -0.00095 0.00033
Cl9 0.00032 -0.00046 -0.00296
Cl10 -0.00042 -0.00307 -0.00257
Cl11 0.00063 -0.00306 0.00203
Cl12 -0.00207 -0.00038 -0.00362
Cl13 0.00035 -0.00067 -0.00026
Cl14 -0.00004 0.00120 -0.00064
Cl15 -0.00036 0.00035 0.00160
Cl16 0.00114 0.00024 -0.00172
Cl17 0.00103 -0.00108 0.00337
Cl18 0.00015 0.00070 0.00116
Cl19 -0.00088 0.00020 0.00146
Cl20 -0.00058 0.00049 -0.00241
Cl21 0.00053 -0.00033 0.00239
Cl22 -0.00019 0.00040 0.00091
Cl23 0.00148 0.00000 0.00303
Cl24 -0.00078 0.00005 -0.00134
Cl25 0.00069 0.00085 0.00126
Cl26 0.00103 -0.00038 0.00194
Cl27 -0.00078 0.00100 0.00183
Cl28 -0.00058 0.00122 0.00056
Cl29 0.00041 0.00032 -0.00012
Cl30 0.00077 -0.00135 0.00122
Cl31 -0.00029 0.00107 -0.00075
Cl32 0.00017 0.00015 0.00125

Li18 moved by 0.01500 0.00000 0.00000
Na1 0.00085 -0.00006 0.00000
Na2 0.00066 0.00125 0.00156
Na3 0.00077 -0.00046 0.00008
Na4 0.00021 -0.00051 0.00126
Na5 0.00180 0.00264 -0.00102
Cu1 -0.00068 -0.00010 -0.00056
Cu2 0.00032 -0.00024 -0.00077
Cu3 -0.00004 0.00039 0.00000
Cu4 0.00292 -0.00093 -0.00094
Li1 -0.00028 -0.00008 -0.00064
Li2 -0.00005 0.00059 -0.00082
Li3 0.00026 -0.00019 -0.00058
Li4 -0.00173 0.00047 -0.00017
Li5 -0.00014 0.00009 -0.00032
Li6 -0.00026 -0.00014 -0.00094
Li7 0.00079 -0.00063 0.00029
Li8 -0.00271 0.00083 -0.00272
Li9 0.00295 -0.00059 -0.00227
Li10 0.00053 0.00184 0.00037
Li11 0.00089 0.00122 0.00075
Li12 -0.00091 -0.00128 -0.00057
Li13 -0.00194 -0.00270 -0.00054
Li14 0.00339 -0.00099 0.00183
Li15 0.00091 -0.00023 -0.00023
Li16 -0.00138 -0.00252 0.00162
Li17 0.00155 0.00238 0.00031
Li18 -0.02364 0.00038 0.00617
Li19 0.00414 -0.00080 0.00181
Ag1 0.00007 -0.00057 -0.00096
Ag2 -0.00148 -0.00194 0.00095
K1 -0.00158 0.00062 -0.00108
K2 0.00047 -0.00046 0.00022
Cl1 0.00314 -0.00057 -0.00047
Cl2 0.00433 -0.00045 -0.00073
Cl3 -0.00223 -0.00050 -0.00146
Cl4 0.00049 -0.00029 0.00136
Cl5 0.00544 -0.00101 -0.00213
Cl6 0.00341 0.00087 0.00033
Cl7 0.00174 0.00158 -0.00251
Cl8 0.00233 -0.00008 -0.00022
Cl9 -0.00145 -0.00042 0.00014
Cl10 0.00025 -0.00059 -0.00024
Cl11 -0.00046 -0.00055 -0.00108
Cl12 -0.00306 -0.00019 -0.00048
Cl13 -0.00006 -0.00001 -0.00093
Cl14 -0.00057 0.00200 0.00042
Cl15 0.00002 0.00100 0.00083
Cl16 -0.00002 0.00124 -0.00086
Cl17 0.00103 -0.00034 0.00144
Cl18 0.00009 0.00018 0.00057
Cl19 -0.00123 0.00034 0.00194
Cl20 -0.00070 0.00011 -0.00128
Cl21 0.00032 -0.00069 0.00074
Cl22 -0.00018 -0.00013 -0.00006
Cl23 0.00253 -0.00002 0.00228
Cl24 -0.00048 -0.00048 -0.00080
Cl25 -0.00053 0.00113 0.00063
Cl26 0.00088 0.00014 0.00047
Cl27 -0.00054 -0.00050 0.00064
Cl28 -0.00058 0.00058 -0.00019
Cl29 0.00075 -0.00057 -0.00047
Cl30 -0.00073 -0.00052 0.00035
Cl31 -0.00068 0.00132 -0.00087
Cl32 0.00012 0.00012 0.00051

Li18 moved by -0.01500 0.00000 0.00000
Na1 0.00088 0.00007 0.00051
Na2 -0.00059 -0.00175 -0.00061
Na3 -0.00090 -0.00021 -0.00144
Na4 -0.00038 0.00009 0.00106
Na5 -0.00197 -0.00266 0.00093
Cu1 -0.00032 -0.00057 -0.00059
Cu2 0.00010 -0.00023 -0.00082
Cu3 0.00006 0.00041 -0.00027
Cu4 -0.00433 0.00023 0.00207
Li1 -0.00021 0.00041 -0.00014
Li2 -0.00022 0.00076 -0.00049
Li3 0.00023 -0.00041 -0.00067
Li4 -0.00090 0.00070 -0.00011
Li5 -0.00060 0.00060 -0.00066
Li6 -0.00083 -0.00045 -0.00085
Li7 -0.00164 0.00003 -0.00221
Li8 0.00317 -0.00044 0.00012
Li9 -0.00271 0.00038 0.00027
Li10 -0.00110 -0.00206 -0.00207
Li11 -0.00045 -0.00201 0.00069
Li12 0.00177 0.00144 0.00008
Li13 0.00120 0.00285 -0.00070
Li14 -0.00368 0.00090 -0.00080
Li15 0.00013 0.00015 -0.00030
Li16 0.00183 0.00158 0.00097
Li17 -0.00180 -0.00241 0.00154
Li18 0.02428 0.00016 -0.00560
Li19 -0.00331 0.00087 -0.00119
Ag1 -0.00030 -0.00027 -0.00023
Ag2 0.00119 0.00101 0.00124
K1 0.00135 -0.00005 0.00100
K2 0.00000 -0.00010 0.00002
Cl1 -0.00288 0.00101 -0.00019
Cl2 -0.00446 0.00028 0.00177
Cl3 0.00217 0.00034 -0.00012
Cl4 -0.00078 0.00044 0.00046
Cl5 -0.00298 0.00078 0.00091
Cl6 -0.00304 -0.00097 0.00007
Cl7 -0.00179 -0.00086 0.00201
Cl8 -0.00297 -0.00008 0.00030
Cl9 0.00192 0.00098 -0.00067
Cl10 0.00026 0.00053 0.00007
Cl11 -0.00113 -0.00021 -0.00136
Cl12 0.00132 0.00080 0.00060
Cl13 0.00022 -0.00080 -0.00017
Cl14 0.00060 -0.00033 -0.00123
Cl15 0.00045 0.00101 0.00084
Cl16 0.00088 -0.00123 -0.00025
Cl17 0.00035 -0.00024 0.00258
Cl18 0.00056 0.00085 0.00105
Cl19 -0.00049 0.00015 -0.00059
Cl20 -0.00079 0.00104 -0.00116
Cl21 0.00098 -0.00001 0.00139
Cl22 -0.00073 0.00012 0.00007
Cl23 0.00054 -0.00004 0.00211
Cl24 -0.00148 -0.00074 -0.00075
Cl25 0.00069 -0.00092 -0.00011
Cl26 0.00112 -0.00101 0.00111
Cl27 -0.00057 0.00029 0.00071
Cl28 -0.00039 0.00037 -0.00069
Cl29 0.00045 0.00024 -0.00009
Cl30 0.00197 0.00010 0.00023
Cl31 -0.00021 -0.00104 -0.00021
Cl32 0.00032 0.00009 0.00048

Li18 moved by 0.00396 0.01447 0.00000
Na1 0.00082 0.00004 0.00023
Na2 0.00165 -0.00012 0.00309
Na3 -0.00010 -0.00029 -0.00071
Na4 -0.00014 0.00040 0.00133
Na5 0.00290 0.00008 -0.00194
Cu1 -0.00028 -0.00037 -0.00029
Cu2 0.00037 -0.00027 -0.00101
Cu3 0.00020 0.00075 -0.00019
Cu4 -0.00071 -0.00040 0.00096
Li1 -0.00047 0.00024 -0.00025
Li2 -0.00014 0.00068 -0.00064
Li3 0.00040 0.00026 -0.00064
Li4 -0.00152 0.00066 -0.00052
Li5 -0.00053 0.00043 -0.00073
Li6 -0.00033 -0.00033 -0.00110
Li7 -0.00040 -0.00015 -0.00105
Li8 0.00010 -0.00063 -0.00136
Li9 0.00024 0.00000 -0.00073
Li10 0.00182 -0.00013 0.00228
Li11 0.00198 0.00616 0.00077
Li12 -0.00136 0.00124 -0.00330
Li13 -0.00319 0.00155 0.00135
Li14 -0.00026 -0.00079 0.00034
Li15 0.00048 0.00055 -0.00008
Li16 -0.00264 0.00117 0.00326
Li17 0.00293 -0.00040 -0.00089
Li18 -0.00597 -0.02194 0.00013
Li19 0.00039 -0.00075 0.00017
Ag1 -0.00025 -0.00043 -0.00040
Ag2 -0.00160 0.00038 -0.00178
K1 -0.00019 -0.00028 0.00006
K2 0.00012 -0.00015 -0.00001
Cl1 0.00084 0.00007 -0.00041
Cl2 0.00078 0.00282 0.00026
Cl3 -0.00085 0.00031 -0.00102
Cl4 -0.00038 0.00008 0.00196
Cl5 0.00135 0.00256 -0.00034
Cl6 0.00255 0.00687 0.00096
Cl7 0.00076 0.00360 -0.00040
Cl8 0.00041 0.00294 -0.00007
Cl9 0.00042 0.00073 -0.00036
Cl10 -0.00039 -0.00247 -0.00009
Cl11 -0.00106 -0.00047 -0.00058
Cl12 -0.00176 0.00070 -0.00014
Cl13 0.00006 -0.00039 -0.00040
Cl14 0.00004 0.00089 -0.00042
Cl15 0.00018 0.00084 0.00089
Cl16 0.00119 -0.00031 -0.00043
Cl17 0.00070 -0.00026 0.00209
Cl18 0.00033 0.00058 0.00063
Cl19 -0.00083 0.00038 0.00065
Cl20 -0.00118 -0.00116 -0.00121
Cl21 0.00062 -0.00023 0.00098
Cl22 -0.00048 -0.00012 0.00004
Cl23 0.00169 -0.00009 0.00118
Cl24 -0.00076 -0.00100 -0.00164
Cl25 0.00009 0.00005 0.00024
Cl26 0.00105 -0.00039 0.00095
Cl27 -0.00101 -0.00181 0.00065
Cl28 -0.00049 0.00055 -0.00045
Cl29 0.00035 -0.00203 -0.00040
Cl30 0.00066 0.00002 0.00035
Cl31 0.00057 -0.00035 -0.00035
Cl32 0.00020 -0.00008 0.00050

Li18 moved by -0.00396 -0.01447 0.00000
Na1 0.00090 -0.00002 0.00028
Na2 -0.00161 -0.00035 -0.00216
Na3 -0.00003 -0.00038 -0.00064
Na4 -0.00004 -0.00082 0.00099
Na5 -0.00309 -0.00005 0.00187
Cu1 -0.00072 -0.00031 -0.00086
Cu2 0.00005 -0.00020 -0.00058
Cu3 -0.00017 0.00006 -0.00010
Cu4 -0.00073 -0.00030 0.00018
Li1 -0.00002 0.00009 -0.00053
Li2 -0.00012 0.00067 -0.00066
Li3 0.00008 -0.00086 -0.00060
Li4 -0.00112 0.00051 0.00024
Li5 -0.00021 0.00026 -0.00025
Li6 -0.00077 -0.00026 -0.00069
Li7 -0.00046 -0.00044 -0.00089
Li8 0.00035 0.00103 -0.00126
Li9 0.00002 -0.00021 -0.00128
Li10 -0.00236 -0.00013 -0.00394
Li11 -0.00154 -0.00696 0.00067
Li12 0.00226 -0.00109 0.00286
Li13 0.00239 -0.00141 -0.00257
Li14 -0.00008 0.00072 0.00068
Li15 0.00057 -0.00064 -0.00044
Li16 0.00314 -0.00210 -0.00071
Li17 -0.00317 0.00032 0.00272
Li18 0.00648 0.02207 0.00058
Li19 0.00048 0.00079 0.00048
Ag1 0.00003 -0.00041 -0.00080
Ag2 0.00128 -0.00132 0.00394
K1 -0.00004 0.00085 -0.00014
K2 0.00036 -0.00042 0.00025
Cl1 -0.00074 -0.00026 -0.00026
Cl2 -0.00035 -0.00316 0.00037
Cl3 0.00080 -0.00049 -0.00057
Cl4 0.00008 0.00005 -0.00015
Cl5 0.00051 -0.00259 -0.00047
Cl6 -0.00185 -0.00594 -0.00055
Cl7 -0.00072 -0.00289 -0.00001
Cl8 -0.00118 -0.00306 -0.00003
Cl9 0.00006 -0.00016 -0.00017
Cl10 0.00088 0.00242 -0.00007
Cl11 -0.00053 -0.00028 -0.00185
Cl12 0.00001 -0.00006 0.00026
Cl13 0.00009 -0.00042 -0.00070
Cl14 -0.00001 0.00077 -0.00041
Cl15 0.00029 0.00116 0.00077
Cl16 -0.00033 0.00033 -0.00068
Cl17 0.00067 -0.00032 0.00194
Cl18 0.00032 0.00045 0.00099
Cl19 -0.00089 0.00012 0.00071
Cl20 -0.00030 0.00230 -0.00122
Cl21 0.00068 -0.00046 0.00114
Cl22 -0.00043 0.00011 -0.00004
Cl23 0.00139 0.00004 0.00320
Cl24 -0.00121 -0.00022 0.00011
Cl25 0.00007 0.00017 0.00028
Cl26 0.00095 -0.00048 0.00063
Cl27 -0.00012 0.00160 0.00069
Cl28 -0.00049 0.00039 -0.00044
Cl29 0.00087 0.00169 -0.00017
Cl30 0.00057 -0.00045 0.00024
Cl31 -0.00147 0.00063 -0.00072
Cl32 0.00025 0.00029 0.00048

Li18 moved by 0.00303 0.00504 0.01380
Na1 0.00072 0.00003 0.00076
Na2 0.00152 0.00206 0.00188
Na3 0.00066 -0.00051 0.00120
Na4 -0.00005 0.00012 0.00082
Na5 0.00023 -0.00126 -0.00162
Cu1 -0.00044 -0.00006 0.00035
Cu2 0.00022 -0.00036 -0.00006
Cu3 0.00038 0.00035 0.00051
Cu4 -0.00193 0.00004 0.00163
Li1 -0.00052 0.00037 0.00030
Li2 -0.00026 0.00070 -0.00034
Li3 0.00037 -0.00013 -0.00054
Li4 -0.00153 0.00035 0.00066
Li5 -0.00027 0.00010 -0.00068
Li6 -0.00051 -0.00042 -0.00008
Li7 0.00096 -0.00074 0.00168
Li8 -0.00140 0.00036 0.00216
Li9 -0.00069 0.00039 0.00001
Li10 0.00164 0.00280 0.00020
Li11 0.00090 0.00208 0.00066
Li12 -0.00061 -0.00242 -0.00168
Li13 -0.00139 0.00227 -0.00070
Li14 0.00143 -0.00092 -0.00269
Li15 0.00059 0.00032 -0.00066
Li16 -0.00077 0.00150 0.00149
Li17 0.00040 -0.00139 -0.00060
Li18 0.00087 -0.00904 -0.01666
Li19 0.00180 -0.00078 -0.00273
Ag1 -0.00015 -0.00036 0.00032
Ag2 -0.00127 -0.00299 0.00050
K1 -0.00119 0.00044 0.00264
K2 0.00039 -0.00051 0.00016
Cl1 0.00076 0.00020 0.00288
Cl2 -0.00022 0.00093 0.00375
Cl3 -0.00016 -0.00019 0.00031
Cl4 0.00033 0.00099 0.00046
Cl5 0.00041 0.00124 0.00288
Cl6 0.00123 0.00190 0.00345
Cl7 -0.00096 0.00345 -0.00097
Cl8 -0.00028 0.00105 0.00231
Cl9 -0.00021 0.00087 -0.00044
Cl10 -0.00010 -0.00092 0.00027
Cl11 -0.00047 0.00018 -0.00177
Cl12 -0.00113 0.00011 0.00127
Cl13 -0.00007 0.00022 -0.00173
Cl14 0.00016 0.00046 -0.00084
Cl15 0.00018 0.00111 0.00018
Cl16 0.00021 0.00019 0.00080
Cl17 0.00075 -0.00023 0.00046
Cl18 0.00017 0.00000 -0.00038
Cl19 -0.00065 0.00019 -0.00023
Cl20 -0.00084 -0.00033 -0.00108
Cl21 0.00017 -0.00091 0.00013
Cl22 -0.00044 -0.00008 -0.00088
Cl23 0.00157 -0.00113 0.00098
Cl24 -0.00092 -0.00141 -0.00167
Cl25 0.00026 -0.00040 0.00017
Cl26 0.00084 0.00049 -0.00004
Cl27 -0.00060 -0.00081 0.00102
Cl28 -0.00039 0.00044 -0.00115
Cl29 0.00041 -0.00083 0.00013
Cl30 -0.00005 0.00045 0.00016
Cl31 -0.00028 0.00028 0.00061
Cl32 0.00025 0.00010 -0.00001

Li18 moved by -0.00303 -0.00504 -0.01380
Na1 0.00100 -0.00001 -0.00025
Na2 -0.00148 -0.00258 -0.00093
Na3 -0.00080 -0.00016 -0.00257
Na4 -0.00012 -0.00054 0.00150
Na5 -0.00037 0.00128 0.00151
Cu1 -0.00056 -0.00061 -0.00150
Cu2 0.00019 -0.00011 -0.00153
Cu3 -0.00035 0.00045 -0.00078
Cu4 0.00050 -0.00075 -0.00049
Li1 0.00002 -0.00004 -0.00108
Li2 0.00000 0.00066 -0.00098
Li3 0.00011 -0.00046 -0.00071
Li4 -0.00110 0.00082 -0.00094
Li5 -0.00046 0.00059 -0.00030
Li6 -0.00059 -0.00017 -0.00171
Li7 -0.00180 0.00015 -0.00359
Li8 0.00183 0.00004 -0.00473
Li9 0.00095 -0.00060 -0.00201
Li10 -0.00218 -0.00300 -0.00190
Li11 -0.00046 -0.00287 0.00077
Li12 0.00148 0.00255 0.00119
Li13 0.00062 -0.00213 -0.00055
Li14 -0.00175 0.00084 0.00369
Li15 0.00045 -0.00040 0.00013
Li16 0.00124 -0.00243 0.00110
Li17 -0.00067 0.00133 0.00246
Li18 -0.00034 0.00963 0.01718
Li19 -0.00095 0.00083 0.00339
Ag1 -0.00007 -0.00047 -0.00151
Ag2 0.00098 0.00207 0.00170
K1 0.00099 0.00013 -0.00276
K2 0.00008 -0.00006 0.00008
Cl1 -0.00051 0.00017 -0.00355
Cl2 0.00050 -0.00124 -0.00302
Cl3 0.00010 0.00003 -0.00190
Cl4 -0.00062 -0.00085 0.00136
Cl5 0.00162 -0.00131 -0.00378
Cl6 -0.00083 -0.00194 -0.00306
Cl7 0.00086 -0.00273 0.00030
Cl8 -0.00022 -0.00125 -0.00196
Cl9 0.00070 -0.00031 -0.00009
Cl10 0.00061 0.00086 -0.00044
Cl11 -0.00113 -0.00095 -0.00067
Cl12 -0.00061 0.00052 -0.00113
Cl13 0.00022 -0.00104 0.00064
Cl14 -0.00013 0.00120 0.00001
Cl15 0.00029 0.00090 0.00148
Cl16 0.00065 -0.00019 -0.00193
Cl17 0.00063 -0.00034 0.00356
Cl18 0.00048 0.00104 0.00199
Cl19 -0.00107 0.00030 0.00159
Cl20 -0.00065 0.00148 -0.00137
Cl21 0.00113 0.00021 0.00199
Cl22 -0.00047 0.00008 0.00088
Cl23 0.00150 0.00107 0.00341
Cl24 -0.00104 0.00020 0.00012
Cl25 -0.00011 0.00063 0.00036
Cl26 0.00116 -0.00136 0.00161
Cl27 -0.00052 0.00060 0.00033
Cl28 -0.00059 0.00050 0.00027
Cl29 0.00079 0.00049 -0.00068
Cl30 0.00127 -0.00087 0.00043
Cl31 -0.00061 0.00000 -0.00168
Cl32 0.00020 0.00011 0.00100

Li19 moved by 0.01500 0.00000 0.00000
Na1 0.00076 0.00019 0.00038
Na2 -0.00106 -0.00221 0.00043
Na3 -0.00214 -0.00010 -0.00134
Na4 0.00029 0.00108 0.00113
Na5 -0.00131 -0.00125 -0.00022
Cu1 -0.00016 -0.00058 -0.00052
Cu2 0.00063 -0.00045 -0.00037
Cu3 0.00012 0.00037 -0.00018
Cu4 0.00066 0.00138 0.00085
Li1 -0.00049 0.00046 -0.00027
Li2 -0.00005 0.00050 -0.00076
Li3 0.00030 -0.00031 -0.00078
Li4 -0.00101 0.00060 -0.00019
Li5 -0.00037 0.00053 -0.00045
Li6 -0.00102 -0.00037 -0.00109
Li7 -0.00018 -0.00020 -0.00109
Li8 0.00145 -0.00013 0.00004
Li9 -0.00297 0.00045 -0.00217
Li10 0.00238 -0.00073 -0.00183
Li11 0.00061 -0.00044 0.00079
Li12 0.00072 -0.00012 -0.00010
Li13 0.00047 0.00213 0.00055
Li14 0.00140 0.00235 -0.00030
Li15 -0.00089 -0.00233 -0.00015
Li16 0.00059 -0.00057 0.00120
Li17 0.00389 -0.00134 0.00202
Li18 0.00405 -0.00081 0.00140
Li19 -0.01955 -0.00328 0.00062
Ag1 -0.00019 -0.00028 -0.00054
Ag2 0.00176 0.00226 -0.00011
K1 0.00147 -0.00003 -0.00065
K2 -0.00056 -0.00123 0.00025
Cl1 -0.00029 0.00123 -0.00047
Cl2 0.00238 -0.00005 -0.00094
Cl3 0.00272 0.00171 -0.00123
Cl4 -0.00030 0.00057 0.00070
Cl5 -0.00107 -0.00046 -0.00061
Cl6 -0.00200 -0.00039 -0.00041
Cl7 0.00415 -0.00126 -0.00131
Cl8 -0.00180 -0.00035 0.00015
Cl9 0.00354 -0.00039 -0.00011
Cl10 -0.00004 0.00119 -0.00022
Cl11 -0.00192 -0.00035 -0.00101
Cl12 -0.00051 0.00090 0.00190
Cl13 0.00055 -0.00079 0.00013
Cl14 -0.00013 0.00053 -0.00051
Cl15 0.00022 0.00119 0.00085
Cl16 0.00349 0.00202 -0.00037
Cl17 0.00048 -0.00029 0.00202
Cl18 0.00088 0.00074 0.00103
Cl19 -0.00028 0.00008 -0.00008
Cl20 -0.00077 0.00034 -0.00124
Cl21 0.00037 -0.00022 0.00189
Cl22 -0.00064 0.00018 0.00042
Cl23 0.00097 -0.00040 0.00183
Cl24 -0.00140 -0.00023 -0.00060
Cl25 0.00102 0.00009 0.00018
Cl26 0.00088 -0.00041 0.00081
Cl27 -0.00108 0.00071 0.00098
Cl28 -0.00092 0.00016 -0.00085
Cl29 0.00063 -0.00061 -0.00029
Cl30 0.00117 -0.00071 0.00089
Cl31 -0.00043 -0.00031 -0.00060
Cl32 0.00047 0.00005 0.00043

Li19 moved by -0.01500 0.00000 0.00000
Na1 0.00097 -0.00017 0.00013
Na2 0.00110 0.00171 0.00053
Na3 0.00201 -0.00057 -0.00002
Na4 -0.00047 -0.00150 0.00119
Na5 0.00114 0.00127 0.00011
Cu1 -0.00084 -0.00009 -0.00063
Cu2 -0.00022 -0.00002 -0.00122
Cu3 -0.00009 0.00043 -0.00010
Cu4 -0.00206 -0.00209 0.00028
Li1 0.00000 -0.00013 -0.00051
Li2 -0.00021 0.00086 -0.00055
Li3 0.00018 -0.00028 -0.00047
Li4 -0.00162 0.00057 -0.00009
Li5 -0.00037 0.00016 -0.00054
Li6 -0.00007 -0.00022 -0.00070
Li7 -0.00067 -0.00040 -0.00082
Li8 -0.00100 0.00054 -0.00264
Li9 0.00323 -0.00066 0.00017
Li10 -0.00295 0.00050 0.00013
Li11 -0.00017 -0.00035 0.00064
Li12 0.00016 0.00026 -0.00037
Li13 -0.00124 -0.00198 -0.00179
Li14 -0.00172 -0.00245 0.00132
Li15 0.00195 0.00225 -0.00038
Li16 -0.00012 -0.00036 0.00138
Li17 -0.00420 0.00130 -0.00019
Li18 -0.00340 0.00133 -0.00073
Li19 0.02026 0.00341 0.00024
Ag1 -0.00003 -0.00056 -0.00065
Ag2 -0.00206 -0.00317 0.00228
K1 -0.00169 0.00060 0.00056
K2 0.00105 0.00066 0.00001
Cl1 0.00055 -0.00078 -0.00019
Cl2 -0.00189 -0.00030 0.00175
Cl3 -0.00277 -0.00187 -0.00037
Cl4 0.00000 -0.00043 0.00111
Cl5 0.00299 0.00041 -0.00025
Cl6 0.00238 0.00027 0.00081
Cl7 -0.00368 0.00184 0.00057
Cl8 0.00105 0.00023 -0.00021
Cl9 -0.00320 0.00096 -0.00060
Cl10 0.00053 -0.00125 0.00006
Cl11 0.00032 -0.00042 -0.00143
Cl12 -0.00151 -0.00021 -0.00160
Cl13 -0.00040 -0.00002 -0.00122
Cl14 0.00015 0.00113 -0.00032
Cl15 0.00025 0.00082 0.00081
Cl16 -0.00266 -0.00202 -0.00074
Cl17 0.00090 -0.00028 0.00200
Cl18 -0.00022 0.00030 0.00058
Cl19 -0.00143 0.00041 0.00143
Cl20 -0.00071 0.00080 -0.00120
Cl21 0.00093 -0.00048 0.00023
Cl22 -0.00027 -0.00019 -0.00042
Cl23 0.00210 0.00035 0.00256
Cl24 -0.00056 -0.00099 -0.00095
Cl25 -0.00087 0.00013 0.00034
Cl26 0.00111 -0.00046 0.00076
Cl27 -0.00004 -0.00093 0.00037
Cl28 -0.00005 0.00078 -0.00004
Cl29 0.00058 0.00027 -0.00026
Cl30 0.00006 0.00030 -0.00031
Cl31 -0.00047 0.00059 -0.00047
Cl32 -0.00002 0.00016 0.00055

Li19 moved by 0.00396 0.01447 0.00000
Na1 0.00077 0.00040 0.00029
Na2 -0.00206 0.00088 0.00218
Na3 -0.00040 -0.00077 -0.00064
Na4 0.00120 0.00464 0.00112
Na5 -0.00162 0.00115 -0.00264
Cu1 -0.00053 -0.00037 -0.00042
Cu2 0.00034 -0.00032 -0.00071
Cu3 0.00014 0.00047 -0.00028
Cu4 0.00213 -0.00068 0.00402
Li1 -0.00006 0.00011 -0.00001
Li2 -0.00034 0.00075 -0.00040
Li3 0.00025 -0.00030 -0.00051
Li4 -0.00118 0.00055 -0.00028
Li5 -0.00026 0.00097 -0.00043
Li6 -0.00080 -0.00020 -0.00124
Li7 -0.00019 -0.00033 -0.00112
Li8 0.00032 0.00029 -0.00121
Li9 -0.00017 -0.00094 -0.00099
Li10 -0.00005 -0.00011 -0.00062
Li11 0.00017 0.00018 0.00093
Li12 0.00034 0.00015 -0.00044
Li13 0.00194 -0.00002 0.00254
Li14 0.00250 -0.00032 -0.00138
Li15 -0.00218 0.00114 0.00183
Li16 0.00022 0.00032 0.00134
Li17 -0.00004 -0.00112 0.00061
Li18 0.00048 -0.00057 0.00014
Li19 -0.00807 -0.03189 -0.00006
Ag1 0.00006 -0.00038 -0.00035
Ag2 0.00270 -0.00075 -0.00115
K1 0.00018 0.00013 0.00013
K2 -0.00095 0.00061 -0.00219
Cl1 0.00085 -0.00027 -0.00015
Cl2 0.00092 0.00275 0.00022
Cl3 0.00076 0.00736 -0.00235
Cl4 -0.00012 0.00013 0.00101
Cl5 -0.00008 0.00035 -0.00042
Cl6 -0.00064 0.00040 0.00006
Cl7 0.00077 0.00376 -0.00030
Cl8 -0.00044 0.00015 0.00003
Cl9 0.00142 0.00349 0.00001
Cl10 0.00125 -0.00050 -0.00009
Cl11 -0.00098 -0.00022 -0.00115
Cl12 -0.00018 0.00316 0.00006
Cl13 0.00000 -0.00043 0.00003
Cl14 -0.00070 -0.00035 -0.00121
Cl15 0.00028 0.00096 0.00117
Cl16 0.00221 0.01096 0.00043
Cl17 0.00063 -0.00037 0.00204
Cl18 0.00056 0.00049 0.00045
Cl19 -0.00074 0.00029 0.00051
Cl20 -0.00125 -0.00119 -0.00108
Cl21 0.00064 -0.00025 0.00105
Cl22 -0.00045 0.00013 -0.00004
Cl23 0.00150 0.00011 0.00203
Cl24 -0.00119 -0.00084 -0.00070
Cl25 0.00032 0.00005 -0.00089
Cl26 0.00096 -0.00056 0.00076
Cl27 -0.00054 -0.00014 0.00057
Cl28 -0.00051 0.00050 -0.00076
Cl29 0.00003 -0.00178 -0.00052
Cl30 0.00040 -0.00019 0.00126
Cl31 -0.00075 -0.00163 -0.00055
Cl32 0.00024 0.00003 0.00041

Li19 moved by -0.00396 -0.01447 0.00000
Na1 0.00096 -0.00038 0.00021
Na2 0.00214 -0.00137 -0.00124
Na3 0.00027 0.00010 -0.00071
Na4 -0.00137 -0.00506 0.00120
Na5 0.00148 -0.00113 0.00257
Cu1 -0.00047 -0.00030 -0.00073
Cu2 0.00007 -0.00016 -0.00088
Cu3 -0.00011 0.00034 -0.00001
Cu4 -0.00356 0.00000 -0.00292
Li1 -0.00043 0.00022 -0.00077
Li2 0.00007 0.00061 -0.00091
Li3 0.00024 -0.00029 -0.00073
Li4 -0.00145 0.00062 -0.00001
Li5 -0.00048 -0.00028 -0.00054
Li6 -0.00029 -0.00039 -0.00055
Li7 -0.00066 -0.00026 -0.00080
Li8 0.00012 0.00011 -0.00140
Li9 0.00043 0.00073 -0.00103
Li10 -0.00050 -0.00013 -0.00109
Li11 0.00027 -0.00097 0.00051
Li12 0.00054 0.00000 -0.00003
Li13 -0.00268 0.00014 -0.00375
Li14 -0.00285 0.00026 0.00242
Li15 0.00319 -0.00123 -0.00234
Li16 0.00024 -0.00124 0.00124
Li17 -0.00020 0.00105 0.00125
Li18 0.00012 0.00110 0.00051
Li19 0.00891 0.03170 0.00061
Ag1 -0.00028 -0.00046 -0.00085
Ag2 -0.00298 -0.00019 0.00332
K1 -0.00041 0.00044 -0.00021
K2 0.00141 -0.00118 0.00241
Cl1 -0.00059 0.00071 -0.00051
Cl2 -0.00057 -0.00307 0.00043
Cl3 -0.00110 -0.00860 0.00080
Cl4 -0.00018 0.00001 0.00081
Cl5 0.00202 -0.00041 -0.00043
Cl6 0.00101 -0.00050 0.00035
Cl7 -0.00079 -0.00303 -0.00008
Cl8 -0.00030 -0.00028 -0.00009
Cl9 -0.00091 -0.00293 -0.00051
Cl10 -0.00074 0.00045 -0.00007
Cl11 -0.00062 -0.00054 -0.00129
Cl12 -0.00153 -0.00254 0.00005
Cl13 0.00016 -0.00038 -0.00112
Cl14 0.00073 0.00202 0.00040
Cl15 0.00018 0.00105 0.00050
Cl16 -0.00103 -0.00967 -0.00150
Cl17 0.00075 -0.00021 0.00198
Cl18 0.00009 0.00054 0.00116
Cl19 -0.00098 0.00020 0.00085
Cl20 -0.00025 0.00234 -0.00135
Cl21 0.00067 -0.00045 0.00108
Cl22 -0.00046 -0.00014 0.00004
Cl23 0.00157 -0.00015 0.00236
Cl24 -0.00077 -0.00038 -0.00084
Cl25 -0.00016 0.00017 0.00140
Cl26 0.00104 -0.00031 0.00082
Cl27 -0.00058 -0.00007 0.00077
Cl28 -0.00046 0.00044 -0.00013
Cl29 0.00117 0.00145 -0.00004
Cl30 0.00083 -0.00024 -0.00068
Cl31 -0.00013 0.00191 -0.00053
Cl32 0.00021 0.00018 0.00057

Li19 moved by 0.00303 0.00504 0.01380
Na1 0.00085 0.00012 0.00065
Na2 -0.00092 0.00163 0.00077
Na3 -0.00114 -0.00036 0.00188
Na4 0.00040 0.00170 0.00091
Na5 -0.00091 -0.00220 -0.00102
Cu1 -0.00054 -0.00027 0.00024
Cu2 0.00053 -0.00052 0.00047
Cu3 0.00025 0.00011 0.00005
Cu4 0.00142 0.00208 0.00043
Li1 -0.00023 0.00050 0.00072
Li2 -0.00029 0.00088 0.00021
Li3 0.00014 -0.00024 -0.00024
Li4 -0.00120 0.00050 0.00059
Li5 -0.00031 0.00059 -0.00032
Li6 -0.00071 -0.00054 -0.00010
Li7 -0.00042 -0.00045 -0.00017
Li8 0.00156 -0.00018 0.00133
Li9 -0.00143 -0.00003 0.00254
Li10 -0.00115 0.00042 0.00005
Li11 0.00021 -0.00006 0.00039
Li12 0.00060 -0.00020 -0.00038
Li13 0.00159 0.00290 0.00043
Li14 0.00020 -0.00156 -0.00118
Li15 -0.00048 0.00203 -0.00005
Li16 0.00041 0.00004 0.00085
Li17 0.00122 -0.00113 -0.00223
Li18 0.00217 -0.00067 -0.00280
Li19 -0.00454 -0.01180 -0.01667
Ag1 -0.00012 -0.00028 0.00017
Ag2 0.00020 -0.00207 -0.00024
K1 -0.00003 0.00058 0.00070
K2 -0.00012 -0.00204 -0.00038
Cl1 0.00012 0.00037 0.00068
Cl2 -0.00043 0.00106 0.00156
Cl3 0.00068 0.00294 0.00140
Cl4 -0.00027 0.00086 0.00012
Cl5 0.00017 -0.00008 0.00116
Cl6 0.00000 -0.00025 0.00164
Cl7 -0.00005 0.00243 0.00307
Cl8 -0.00097 0.00063 -0.00021
Cl9 0.00094 0.00021 0.00335
Cl10 0.00043 -0.00013 0.00083
Cl11 -0.00133 0.00036 -0.00166
Cl12 0.00094 0.00101 0.00224
Cl13 0.00026 0.00013 -0.00122
Cl14 -0.00018 0.00042 -0.00036
Cl15 0.00033 0.00150 0.00021
Cl16 0.00142 0.00407 0.00288
Cl17 0.00057 -0.00020 0.00129
Cl18 0.00059 0.00000 -0.00023
Cl19 -0.00049 0.00018 -0.00093
Cl20 -0.00105 -0.00018 -0.00078
Cl21 0.00064 -0.00041 0.00023
Cl22 -0.00049 -0.00004 -0.00073
Cl23 0.00084 -0.00069 0.00110
Cl24 -0.00112 -0.00093 -0.00082
Cl25 0.00025 -0.00106 -0.00091
Cl26 0.00099 -0.00038 0.00017
Cl27 -0.00040 -0.00060 0.00052
Cl28 -0.00076 -0.00017 -0.00175
Cl29 0.00049 -0.00087 -0.00008
Cl30 0.00100 0.00075 -0.00001
Cl31 -0.00059 -0.00054 -0.00011
Cl32 0.00025 0.00009 -0.00032

Li19 moved by -0.00303 -0.00504 -0.01380
Na1 0.00088 -0.00010 -0.00014
Na2 0.00098 -0.00213 0.00020
Na3 0.00102 -0.00030 -0.00327
Na4 -0.00058 -0.00212 0.00142
Na5 0.00074 0.00220 0.00090
Cu1 -0.00046 -0.00040 -0.00138
Cu2 -0.00011 0.00005 -0.00207
Cu3 -0.00023 0.00070 -0.00033
Cu4 -0.00284 -0.00280 0.00071
Li1 -0.00026 -0.00017 -0.00150
Li2 0.00002 0.00048 -0.00152
Li3 0.00034 -0.00035 -0.00101
Li4 -0.00143 0.00067 -0.00087
Li5 -0.00042 0.00011 -0.00066
Li6 -0.00039 -0.00005 -0.00169
Li7 -0.00043 -0.00015 -0.00174
Li8 -0.00110 0.00058 -0.00392
Li9 0.00165 -0.00018 -0.00450
Li10 0.00059 -0.00066 -0.00175
Li11 0.00023 -0.00073 0.00105
Li12 0.00028 0.00034 -0.00010
Li13 -0.00233 -0.00273 -0.00167
Li14 -0.00051 0.00149 0.00219
Li15 0.00152 -0.00211 -0.00049
Li16 0.00005 -0.00097 0.00172
Li17 -0.00148 0.00107 0.00410
Li18 -0.00154 0.00120 0.00343
Li19 0.00543 0.01179 0.01742
Ag1 -0.00011 -0.00056 -0.00136
Ag2 -0.00052 0.00114 0.00244
K1 -0.00020 -0.00001 -0.00079
K2 0.00060 0.00148 0.00064
Cl1 0.00015 0.00008 -0.00133
Cl2 0.00102 -0.00142 -0.00052
Cl3 -0.00076 -0.00317 -0.00297
Cl4 -0.00003 -0.00071 0.00169
Cl5 0.00176 0.00003 -0.00202
Cl6 0.00038 0.00013 -0.00123
Cl7 0.00018 -0.00174 -0.00355
Cl8 0.00021 -0.00076 0.00015
Cl9 -0.00078 0.00038 -0.00436
Cl10 0.00007 0.00007 -0.00100
Cl11 -0.00026 -0.00112 -0.00078
Cl12 -0.00274 -0.00036 -0.00204
Cl13 -0.00011 -0.00094 0.00012
Cl14 0.00021 0.00125 -0.00047
Cl15 0.00013 0.00051 0.00145
Cl16 -0.00053 -0.00395 -0.00402
Cl17 0.00081 -0.00038 0.00273
Cl18 0.00006 0.00103 0.00184
Cl19 -0.00123 0.00031 0.00228
Cl20 -0.00043 0.00132 -0.00166
Cl21 0.00067 -0.00029 0.00190
Cl22 -0.00042 0.00004 0.00072
Cl23 0.00222 0.00063 0.00329
Cl24 -0.00084 -0.00028 -0.00073
Cl25 -0.00009 0.00127 0.00143
Cl26 0.00100 -0.00049 0.00141
Cl27 -0.00072 0.00039 0.00083
Cl28 -0.00021 0.00111 0.00086
Cl29 0.00072 0.00053 -0.00047
Cl30 0.00024 -0.00117 0.00060
Cl31 -0.00030 0.00082 -0.00096
Cl32 0.00020 0.00012 0.00130

Ag1 moved by 0.01500 0.00000 0.00000
Na1 0.00489 -0.00125 0.00154
Na2 0.00180 -0.00099 -0.00010
Na3 0.00023 -0.00045 -0.00079
Na4 0.00060 -0.00079 0.00214
Na5 0.00005 -0.00032 -0.00022
Cu1 0.00158 -0.00143 -0.00091
Cu2 0.00042 0.00189 -0.00077
Cu3 0.00227 0.00224 -0.00012
Cu4 -0.00062 0.00102 0.00188
Li1 0.00159 0.00264 -0.00138
Li2 -0.00161 -0.00075 -0.00092
Li3 0.00055 -0.00065 -0.00048
Li4 -0.00093 0.00055 0.00002
Li5 -0.00032 0.00050 -0.00045
Li6 -0.00177 -0.00260 -0.00081
Li7 0.00021 0.00176 0.00028
Li8 0.00325 -0.00038 -0.00243
Li9 -0.00246 0.00044 -0.00257
Li10 0.00083 -0.00034 0.00088
Li11 0.00053 -0.00032 0.00060
Li12 0.00038 0.00003 -0.00047
Li13 -0.00006 0.00025 -0.00066
Li14 -0.00040 0.00024 0.00074
Li15 -0.00002 -0.00012 -0.00047
Li16 -0.00174 -0.00062 -0.00018
Li17 -0.00020 0.00033 0.00103
Li18 0.00050 0.00007 0.00031
Li19 0.00034 0.00022 0.00026
Ag1 -0.03513 0.00200 0.00119
Ag2 0.00021 -0.00043 0.00121
K1 -0.00089 -0.00211 -0.00087
K2 -0.00138 -0.00065 0.00010
Cl1 -0.00010 0.00051 0.00046
Cl2 -0.00019 -0.00020 0.00140
Cl3 -0.00061 -0.00035 -0.00149
Cl4 -0.00083 0.00103 0.00122
Cl5 0.00189 -0.00023 -0.00075
Cl6 -0.00002 -0.00019 0.00019
Cl7 -0.00027 0.00071 0.00000
Cl8 -0.00086 -0.00049 -0.00048
Cl9 0.00029 0.00000 -0.00052
Cl10 0.00054 -0.00062 0.00041
Cl11 -0.00087 -0.00092 -0.00135
Cl12 -0.00040 0.00008 -0.00045
Cl13 -0.00045 0.00071 -0.00094
Cl14 0.00421 0.00134 0.00558
Cl15 0.00111 0.00284 0.00121
Cl16 0.00040 0.00012 -0.00051
Cl17 -0.00122 -0.00076 0.00144
Cl18 -0.00171 0.00045 0.00063
Cl19 0.01085 -0.00269 -0.00879
Cl20 -0.00224 0.00036 -0.00083
Cl21 0.00703 -0.00257 0.01190
Cl22 -0.00069 0.00110 0.00015
Cl23 -0.00024 -0.00039 0.00222
Cl24 0.00732 0.00005 -0.00975
Cl25 0.00068 -0.00043 0.00090
Cl26 0.00123 -0.00095 0.00095
Cl27 -0.00067 0.00056 0.00037
Cl28 0.00111 0.00127 -0.00053
Cl29 0.00039 -0.00008 -0.00024
Cl30 0.00160 -0.00017 0.00023
Cl31 -0.00005 0.00014 -0.00076
Cl32 0.00006 -0.00023 0.00048

Ag1 moved by -0.01500 0.00000 0.00000
Na1 -0.00312 0.00124 -0.00101
Na2 -0.00175 0.00050 0.00107
Na3 -0.00036 -0.00022 -0.00058
Na4 -0.00078 0.00038 0.00017
Na5 -0.00022 0.00033 0.00012
Cu1 -0.00258 0.00077 -0.00023
Cu2 0.00001 -0.00236 -0.00083
Cu3 -0.00225 -0.00145 -0.00016
Cu4 -0.00080 -0.00172 -0.00075
Li1 -0.00208 -0.00229 0.00059
Li2 0.00135 0.00211 -0.00038
Li3 -0.00008 0.00006 -0.00076
Li4 -0.00171 0.00061 -0.00031
Li5 -0.00042 0.00019 -0.00053
Li6 0.00065 0.00201 -0.00098
Li7 -0.00105 -0.00236 -0.00220
Li8 -0.00279 0.00078 -0.00017
Li9 0.00270 -0.00065 0.00057
Li10 -0.00138 0.00010 -0.00258
Li11 -0.00009 -0.00047 0.00084
Li12 0.00050 0.00011 -0.00001
Li13 -0.00070 -0.00012 -0.00058
Li14 0.00007 -0.00032 0.00028
Li15 0.00106 0.00003 -0.00006
Li16 0.00221 -0.00030 0.00277
Li17 -0.00006 -0.00039 0.00082
Li18 0.00013 0.00046 0.00034
Li19 0.00051 -0.00018 0.00038
Ag1 0.03465 -0.00276 -0.00210
Ag2 -0.00051 -0.00050 0.00097
K1 0.00068 0.00269 0.00078
K2 0.00185 0.00009 0.00012
Cl1 0.00036 -0.00007 -0.00111
Cl2 0.00056 -0.00013 -0.00071
Cl3 0.00055 0.00018 -0.00009
Cl4 0.00054 -0.00088 0.00060
Cl5 0.00003 0.00017 -0.00011
Cl6 0.00040 0.00008 0.00022
Cl7 0.00030 0.00000 -0.00041
Cl8 0.00011 0.00037 0.00042
Cl9 0.00019 0.00056 0.00000
Cl10 -0.00004 0.00057 -0.00058
Cl11 -0.00074 0.00017 -0.00108
Cl12 -0.00134 0.00055 0.00058
Cl13 0.00061 -0.00151 -0.00016
Cl14 -0.00410 0.00034 -0.00602
Cl15 -0.00062 -0.00091 0.00044
Cl16 0.00047 -0.00011 -0.00061
Cl17 0.00260 0.00019 0.00259
Cl18 0.00236 0.00057 0.00098
Cl19 -0.01189 0.00296 0.00939
Cl20 0.00076 0.00079 -0.00161
Cl21 -0.00590 0.00200 -0.01036
Cl22 -0.00022 -0.00111 -0.00015
Cl23 0.00331 0.00034 0.00217
Cl24 -0.00968 -0.00129 0.00887
Cl25 -0.00051 0.00064 -0.00039
Cl26 0.00076 0.00009 0.00062
Cl27 -0.00045 -0.00077 0.00098
Cl28 -0.00208 -0.00023 -0.00037
Cl29 0.00082 -0.00025 -0.00032
Cl30 -0.00037 -0.00025 0.00035
Cl31 -0.00084 0.00013 -0.00031
Cl32 0.00039 0.00044 0.00050

Ag1 moved by 0.00396 0.01447 0.00000
Na1 0.00141 -0.00096 -0.00002
Na2 0.00072 -0.00059 0.00037
Na3 0.00016 0.00029 -0.00061
Na4 0.00022 -0.00045 0.00159
Na5 -0.00017 0.00003 0.00010
Cu1 -0.00045 -0.00072 -0.00051
Cu2 0.00180 0.00634 -0.00093
Cu3 0.00164 0.00089 -0.00107
Cu4 -0.00035 0.00012 0.00149
Li1 0.00206 -0.00009 -0.00207
Li2 -0.00161 0.00177 -0.00285
Li3 0.00016 -0.00025 -0.00079
Li4 -0.00132 0.00114 0.00007
Li5 -0.00024 0.00097 -0.00046
Li6 -0.00277 0.00080 0.00066
Li7 0.00136 -0.00042 0.00143
Li8 0.00038 0.00017 -0.00106
Li9 0.00002 -0.00081 -0.00107
Li10 -0.00036 -0.00003 -0.00105
Li11 0.00030 -0.00036 0.00055
Li12 0.00035 0.00010 -0.00022
Li13 -0.00017 0.00000 -0.00081
Li14 0.00001 -0.00009 0.00091
Li15 0.00028 0.00001 -0.00061
Li16 -0.00049 -0.00065 0.00081
Li17 -0.00023 0.00029 0.00090
Li18 0.00022 0.00024 0.00040
Li19 0.00054 0.00008 0.00042
Ag1 -0.00701 -0.01442 0.00104
Ag2 -0.00007 -0.00034 0.00077
K1 -0.00277 0.00288 0.00259
K2 -0.00094 0.00168 -0.00318
Cl1 0.00011 0.00032 -0.00005
Cl2 0.00015 -0.00004 0.00032
Cl3 -0.00014 -0.00013 -0.00101
Cl4 -0.00016 -0.00004 0.00085
Cl5 0.00120 -0.00008 -0.00078
Cl6 0.00019 -0.00015 0.00030
Cl7 0.00004 0.00024 -0.00028
Cl8 -0.00036 0.00007 -0.00016
Cl9 -0.00007 -0.00057 -0.00051
Cl10 0.00019 -0.00018 0.00027
Cl11 -0.00138 -0.00177 -0.00083
Cl12 -0.00083 0.00038 0.00007
Cl13 0.00087 -0.00083 -0.00030
Cl14 0.00143 0.00162 0.00127
Cl15 0.00057 0.00537 0.00200
Cl16 0.00043 0.00000 -0.00025
Cl17 -0.00014 -0.00003 0.00166
Cl18 -0.00050 0.00081 0.00073
Cl19 0.00022 0.00017 -0.00024
Cl20 -0.00111 0.00067 -0.00106
Cl21 0.00095 -0.00084 0.00163
Cl22 0.00023 -0.00047 0.00019
Cl23 0.00156 0.00011 0.00223
Cl24 0.00224 0.00005 -0.00383
Cl25 -0.00014 0.00004 0.00130
Cl26 0.00054 -0.00210 0.00067
Cl27 -0.00050 -0.00017 0.00081
Cl28 0.00096 0.00198 -0.00069
Cl29 0.00052 -0.00027 -0.00024
Cl30 0.00076 -0.00030 -0.00085
Cl31 -0.00037 0.00007 -0.00067
Cl32 -0.00016 -0.00155 0.00061

Ag1 moved by -0.00396 -0.01447 0.00000
Na1 0.00029 0.00099 0.00053
Na2 -0.00065 0.00009 0.00059
Na3 -0.00028 -0.00097 -0.00074
Na4 -0.00040 0.00004 0.00071
Na5 0.00002 -0.00001 -0.00021
Cu1 -0.00053 0.00003 -0.00064
Cu2 -0.00144 -0.00679 -0.00065
Cu3 -0.00163 -0.00006 0.00081
Cu4 -0.00106 -0.00084 -0.00036
Li1 -0.00252 0.00039 0.00126
Li2 0.00131 -0.00043 0.00149
Li3 0.00033 -0.00035 -0.00046
Li4 -0.00133 0.00003 -0.00036
Li5 -0.00050 -0.00028 -0.00054
Li6 0.00171 -0.00138 -0.00247
Li7 -0.00223 -0.00014 -0.00338
Li8 0.00005 0.00024 -0.00153
Li9 0.00023 0.00061 -0.00090
Li10 -0.00019 -0.00021 -0.00063
Li11 0.00014 -0.00042 0.00089
Li12 0.00051 0.00005 -0.00027
Li13 -0.00058 0.00013 -0.00043
Li14 -0.00034 0.00001 0.00010
Li15 0.00076 -0.00010 0.00008
Li16 0.00096 -0.00028 0.00174
Li17 -0.00003 -0.00035 0.00096
Li18 0.00041 0.00029 0.00025
Li19 0.00032 -0.00003 0.00023
Ag1 0.00683 0.01378 -0.00225
Ag2 -0.00024 -0.00058 0.00142
K1 0.00248 -0.00228 -0.00263
K2 0.00144 -0.00227 0.00349
Cl1 0.00015 0.00012 -0.00059
Cl2 0.00022 -0.00028 0.00035
Cl3 0.00008 -0.00003 -0.00057
Cl4 -0.00014 0.00017 0.00097
Cl5 0.00073 0.00004 -0.00008
Cl6 0.00019 0.00004 0.00011
Cl7 -0.00001 0.00048 -0.00014
Cl8 -0.00039 -0.00020 0.00010
Cl9 0.00054 0.00113 -0.00003
Cl10 0.00031 0.00011 -0.00044
Cl11 -0.00019 0.00100 -0.00163
Cl12 -0.00090 0.00025 0.00006
Cl13 -0.00073 0.00001 -0.00080
Cl14 -0.00142 0.00001 -0.00208
Cl15 -0.00024 -0.00406 -0.00046
Cl16 0.00043 0.00001 -0.00086
Cl17 0.00152 -0.00056 0.00236
Cl18 0.00114 0.00023 0.00088
Cl19 -0.00196 0.00032 0.00161
Cl20 -0.00038 0.00046 -0.00138
Cl21 0.00039 0.00013 0.00055
Cl22 -0.00113 0.00047 -0.00018
Cl23 0.00150 -0.00015 0.00216
Cl24 -0.00421 -0.00119 0.00232
Cl25 0.00030 0.00020 -0.00076
Cl26 0.00148 0.00122 0.00094
Cl27 -0.00062 -0.00004 0.00054
Cl28 -0.00175 -0.00057 -0.00025
Cl29 0.00068 -0.00007 -0.00031
Cl30 0.00046 -0.00013 0.00145
Cl31 -0.00051 0.00021 -0.00039
Cl32 0.00058 0.00176 0.00040

Ag1 moved by 0.00303 0.00504 0.01380
Na1 0.00232 -0.00095 -0.00244
Na2 -0.00036 0.00037 0.00082
Na3 0.00021 -0.00010 -0.00133
Na4 0.00068 -0.00102 0.00332
Na5 -0.00021 0.00019 0.00090
Cu1 0.00189 -0.00165 -0.00188
Cu2 0.00128 0.00225 -0.00137
Cu3 -0.00076 -0.00093 -0.00201
Cu4 -0.00023 0.00198 0.00244
Li1 0.00001 -0.00135 -0.00156
Li2 -0.00112 -0.00151 -0.00123
Li3 0.00040 -0.00060 -0.00049
Li4 -0.00136 0.00067 -0.00055
Li5 -0.00024 0.00053 -0.00012
Li6 -0.00151 0.00168 -0.00070
Li7 0.00142 0.00209 0.00027
Li8 -0.00083 0.00080 -0.00034
Li9 -0.00084 -0.00010 0.00203
Li10 0.00072 -0.00033 0.00169
Li11 0.00021 -0.00055 0.00161
Li12 0.00026 0.00009 0.00041
Li13 -0.00037 -0.00010 0.00027
Li14 -0.00004 0.00025 0.00197
Li15 0.00045 -0.00033 0.00069
Li16 -0.00061 -0.00055 0.00374
Li17 -0.00017 0.00019 0.00138
Li18 -0.00004 0.00052 0.00123
Li19 0.00051 0.00029 0.00103
Ag1 -0.00477 -0.00394 -0.04595
Ag2 -0.00011 -0.00075 0.00088
K1 -0.00226 0.00393 0.00013
K2 0.00001 -0.00309 -0.00028
Cl1 0.00026 0.00016 -0.00140
Cl2 0.00028 -0.00029 -0.00081
Cl3 -0.00078 -0.00073 -0.00246
Cl4 0.00009 -0.00040 0.00062
Cl5 0.00158 -0.00104 -0.00185
Cl6 0.00021 -0.00006 -0.00059
Cl7 0.00008 -0.00014 -0.00033
Cl8 -0.00080 -0.00069 -0.00111
Cl9 0.00018 -0.00005 -0.00036
Cl10 0.00044 0.00061 -0.00093
Cl11 -0.00118 -0.00087 -0.00027
Cl12 -0.00081 0.00024 -0.00145
Cl13 0.00021 -0.00031 0.00073
Cl14 0.00842 0.00123 0.01123
Cl15 0.00056 0.00399 0.00249
Cl16 0.00041 0.00046 -0.00131
Cl17 0.00037 -0.00083 0.00346
Cl18 0.00004 0.00044 0.00199
Cl19 -0.00909 0.00225 0.00674
Cl20 -0.00081 0.00159 -0.00163
Cl21 0.01187 -0.00393 0.01618
Cl22 -0.00043 0.00107 0.00088
Cl23 0.00097 0.00057 0.00164
Cl24 -0.00790 -0.00059 0.00649
Cl25 0.00045 0.00110 -0.00039
Cl26 0.00090 -0.00107 0.00086
Cl27 -0.00066 0.00075 -0.00031
Cl28 -0.00025 0.00025 0.00065
Cl29 0.00058 -0.00002 -0.00100
Cl30 0.00061 -0.00142 -0.00124
Cl31 -0.00043 0.00020 -0.00191
Cl32 0.00009 -0.00046 0.00074

Ag1 moved by -0.00303 -0.00504 -0.01380
Na1 -0.00058 0.00096 0.00293
Na2 0.00042 -0.00086 0.00013
Na3 -0.00034 -0.00057 -0.00004
Na4 -0.00085 0.00059 -0.00099
Na5 0.00006 -0.00017 -0.00100
Cu1 -0.00290 0.00099 0.00074
Cu2 -0.00087 -0.00273 -0.00022
Cu3 0.00080 0.00174 0.00172
Cu4 -0.00118 -0.00266 -0.00129
Li1 -0.00052 0.00167 0.00078
Li2 0.00086 0.00287 -0.00007
Li3 0.00008 0.00000 -0.00075
Li4 -0.00127 0.00050 0.00027
Li5 -0.00050 0.00016 -0.00085
Li6 0.00042 -0.00227 -0.00109
Li7 -0.00229 -0.00271 -0.00220
Li8 0.00127 -0.00040 -0.00225
Li9 0.00111 -0.00011 -0.00404
Li10 -0.00128 0.00009 -0.00340
Li11 0.00023 -0.00023 -0.00017
Li12 0.00061 0.00006 -0.00089
Li13 -0.00039 0.00023 -0.00151
Li14 -0.00028 -0.00032 -0.00095
Li15 0.00059 0.00025 -0.00122
Li16 0.00105 -0.00038 -0.00115
Li17 -0.00009 -0.00025 0.00047
Li18 0.00066 0.00001 -0.00058
Li19 0.00035 -0.00024 -0.00038
Ag1 0.00475 0.00300 0.04456
Ag2 -0.00019 -0.00018 0.00130
K1 0.00199 -0.00331 -0.00021
K2 0.00046 0.00251 0.00051
Cl1 0.00001 0.00029 0.00075
Cl2 0.00010 -0.00004 0.00148
Cl3 0.00071 0.00055 0.00087
Cl4 -0.00039 0.00053 0.00119
Cl5 0.00036 0.00098 0.00098
Cl6 0.00017 -0.00005 0.00100
Cl7 -0.00005 0.00085 -0.00009
Cl8 0.00006 0.00056 0.00105
Cl9 0.00030 0.00060 -0.00016
Cl10 0.00007 -0.00067 0.00076
Cl11 -0.00042 0.00011 -0.00217
Cl12 -0.00093 0.00038 0.00158
Cl13 -0.00006 -0.00050 -0.00182
Cl14 -0.00769 0.00038 -0.01115
Cl15 -0.00013 -0.00218 -0.00078
Cl16 0.00045 -0.00045 0.00019
Cl17 0.00101 0.00026 0.00056
Cl18 0.00061 0.00059 -0.00036
Cl19 0.00776 -0.00179 -0.00549
Cl20 -0.00069 -0.00044 -0.00080
Cl21 -0.01137 0.00360 -0.01490
Cl22 -0.00048 -0.00108 -0.00088
Cl23 0.00210 -0.00062 0.00275
Cl24 0.00553 -0.00068 -0.00781
Cl25 -0.00029 -0.00089 0.00090
Cl26 0.00110 0.00020 0.00071
Cl27 -0.00046 -0.00096 0.00166
Cl28 -0.00071 0.00073 -0.00157
Cl29 0.00062 -0.00031 0.00045
Cl30 0.00061 0.00101 0.00183
Cl31 -0.00046 0.00008 0.00083
Cl32 0.00037 0.00067 0.00023

Ag2 moved by 0.01500 0.00000 0.00000
Na1 -0.00014 -0.00100 0.00002
Na2 0.00046 0.00127 0.00071
Na3 0.00101 0.00120 0.00067
Na4 -0.00102 -0.00217 0.00114
Na5 0.00001 0.00016 -0.00005
Cu1 -0.00050 -0.00018 -0.00047
Cu2 0.00260 -0.00102 -0.00333
Cu3 0.00087 0.00333 -0.00228
Cu4 -0.00040 -0.00033 0.00038
Li1 -0.00030 0.00018 -0.00066
Li2 -0.00005 0.00049 -0.00088
Li3 0.00013 -0.00001 -0.00058
Li4 -0.00350 0.00089 -0.00067
Li5 -0.00025 0.00008 -0.00073
Li6 0.00072 -0.00057 0.00023
Li7 -0.00025 -0.00020 -0.00119
Li8 -0.00027 0.00008 -0.00157
Li9 0.00039 0.00007 -0.00120
Li10 0.00073 -0.00036 0.00024
Li11 0.00082 0.00114 0.00182
Li12 0.00029 0.00010 -0.00046
Li13 -0.00284 0.00049 -0.00191
Li14 0.00009 -0.00014 0.00054
Li15 0.00291 -0.00070 -0.00136
Li16 0.00044 -0.00045 0.00153
Li17 0.00276 -0.00097 0.00210
Li18 -0.00103 -0.00086 -0.00021
Li19 0.00234 0.00242 -0.00059
Ag1 0.00025 -0.00043 -0.00063
Ag2 -0.02438 -0.02399 0.00380
K1 -0.00078 -0.00149 -0.00020
K2 0.00351 -0.00114 0.00118
Cl1 0.00026 -0.00027 -0.00029
Cl2 0.00073 -0.00055 0.00105
Cl3 -0.00021 -0.00046 -0.00082
Cl4 0.00026 0.00001 0.00043
Cl5 0.00056 0.00085 -0.00046
Cl6 0.00218 -0.00065 0.00281
Cl7 0.00345 0.01400 -0.00202
Cl8 -0.00041 0.00034 -0.00011
Cl9 -0.00167 -0.00010 -0.00060
Cl10 -0.00181 -0.00055 -0.00056
Cl11 0.00611 -0.00157 -0.00401
Cl12 -0.00213 0.00004 0.00028
Cl13 0.00182 -0.00112 0.00155
Cl14 -0.00013 0.00151 -0.00058
Cl15 -0.00160 0.00012 0.00135
Cl16 0.00413 -0.00104 -0.00294
Cl17 0.00145 -0.00068 0.00287
Cl18 0.00035 0.00005 0.00058
Cl19 -0.00108 0.00063 0.00068
Cl20 0.00171 0.01405 -0.00022
Cl21 0.00059 -0.00043 0.00122
Cl22 0.00018 -0.00021 -0.00007
Cl23 0.00190 -0.00012 0.00180
Cl24 -0.00095 -0.00082 -0.00078
Cl25 -0.00014 0.00022 0.00130
Cl26 0.00090 -0.00031 0.00141
Cl27 -0.00088 -0.00040 0.00045
Cl28 -0.00091 0.00134 0.00001
Cl29 0.00140 -0.00022 -0.00030
Cl30 0.00043 -0.00022 0.00045
Cl31 -0.00090 0.00079 -0.00026
Cl32 -0.00019 -0.00014 0.00030

Ag2 moved by -0.01500 0.00000 0.00000
Na1 0.00187 0.00101 0.00051
Na2 -0.00041 -0.00176 0.00025
Na3 -0.00113 -0.00188 -0.00203
Na4 0.00087 0.00176 0.00116
Na5 -0.00016 -0.00014 -0.00005
Cu1 -0.00050 -0.00050 -0.00067
Cu2 -0.00217 0.00054 0.00171
Cu3 -0.00086 -0.00248 0.00199
Cu4 -0.00101 -0.00038 0.00075
Li1 -0.00019 0.00015 -0.00012
Li2 -0.00021 0.00087 -0.00043
Li3 0.00035 -0.00058 -0.00066
Li4 0.00086 0.00028 0.00039
Li5 -0.00048 0.00061 -0.00025
Li6 -0.00181 -0.00002 -0.00202
Li7 -0.00060 -0.00039 -0.00072
Li8 0.00072 0.00032 -0.00103
Li9 -0.00014 -0.00028 -0.00080
Li10 -0.00129 0.00012 -0.00194
Li11 -0.00040 -0.00191 -0.00039
Li12 0.00058 0.00005 -0.00002
Li13 0.00210 -0.00036 0.00068
Li14 -0.00041 0.00007 0.00048
Li15 -0.00189 0.00062 0.00084
Li16 0.00002 -0.00047 0.00104
Li17 -0.00300 0.00089 -0.00022
Li18 0.00164 0.00139 0.00084
Li19 -0.00148 -0.00242 0.00123
Ag1 -0.00047 -0.00040 -0.00056
Ag2 0.02385 0.02305 -0.00157
K1 0.00053 0.00205 0.00012
K2 -0.00306 0.00060 -0.00096
Cl1 0.00001 0.00070 -0.00035
Cl2 -0.00037 0.00024 -0.00036
Cl3 0.00013 0.00030 -0.00076
Cl4 -0.00055 0.00013 0.00139
Cl5 0.00138 -0.00090 -0.00040
Cl6 -0.00179 0.00051 -0.00227
Cl7 -0.00330 -0.01355 0.00165
Cl8 -0.00033 -0.00047 0.00006
Cl9 0.00215 0.00068 0.00007
Cl10 0.00231 0.00048 0.00039
Cl11 -0.00721 0.00073 0.00120
Cl12 0.00040 0.00060 -0.00016
Cl13 -0.00167 0.00035 -0.00276
Cl14 0.00015 0.00015 -0.00025
Cl15 0.00205 0.00187 0.00032
Cl16 -0.00351 0.00114 0.00208
Cl17 -0.00007 0.00010 0.00115
Cl18 0.00030 0.00098 0.00102
Cl19 -0.00064 -0.00014 0.00067
Cl20 -0.00333 -0.01266 -0.00220
Cl21 0.00072 -0.00026 0.00090
Cl22 -0.00109 0.00021 0.00006
Cl23 0.00117 0.00007 0.00259
Cl24 -0.00099 -0.00040 -0.00077
Cl25 0.00030 0.00000 -0.00080
Cl26 0.00110 -0.00055 0.00017
Cl27 -0.00024 0.00018 0.00090
Cl28 -0.00006 -0.00039 -0.00090
Cl29 -0.00020 -0.00012 -0.00025
Cl30 0.00080 -0.00020 0.00013
Cl31 0.00001 -0.00052 -0.00081
Cl32 0.00063 0.00035 0.00068

Ag2 moved by 0.00396 0.01447 0.00000
Na1 -0.00022 0.00108 -0.00201
Na2 0.00115 0.00497 0.00081
Na3 0.00148 -0.00040 0.00190
Na4 -0.00224 0.00103 0.00289
Na5 0.00003 0.00056 -0.00021
Cu1 -0.00051 -0.00001 -0.00055
Cu2 0.00054 -0.00056 -0.00107
Cu3 0.00347 0.00058 -0.00363
Cu4 -0.00072 0.00022 0.00095
Li1 -0.00023 0.00017 -0.00038
Li2 -0.00021 0.00069 -0.00058
Li3 0.00045 -0.00037 -0.00035
Li4 -0.00153 0.00009 -0.00048
Li5 -0.00051 0.00037 -0.00042
Li6 -0.00051 -0.00027 -0.00107
Li7 -0.00024 -0.00032 -0.00130
Li8 -0.00007 0.00033 -0.00186
Li9 0.00039 -0.00016 -0.00131
Li10 -0.00029 -0.00013 -0.00102
Li11 0.00174 -0.00050 0.00331
Li12 0.00039 0.00011 -0.00034
Li13 -0.00059 -0.00066 -0.00082
Li14 -0.00019 0.00004 0.00016
Li15 0.00081 -0.00018 -0.00010
Li16 0.00031 0.00015 0.00161
Li17 0.00002 -0.00090 0.00106
Li18 -0.00146 0.00121 -0.00260
Li19 0.00354 -0.00033 -0.00180
Ag1 0.00002 -0.00031 -0.00096
Ag2 -0.02913 -0.08440 0.00817
K1 -0.00224 0.00161 0.00173
K2 0.00032 -0.00102 0.00022
Cl1 -0.00011 -0.00137 -0.00023
Cl2 -0.00006 -0.00015 0.00167
Cl3 -0.00069 -0.00159 -0.00062
Cl4 -0.00011 0.00006 0.00106
Cl5 0.00194 -0.00061 -0.00019
Cl6 0.00014 0.00003 -0.00001
Cl7 0.01313 0.04015 -0.00534
Cl8 -0.00030 -0.00013 0.00033
Cl9 -0.00114 0.00050 -0.00044
Cl10 -0.00069 0.00021 -0.00051
Cl11 0.00234 -0.00096 -0.00312
Cl12 -0.00101 0.00051 0.00022
Cl13 -0.00062 -0.00055 -0.00177
Cl14 0.00071 -0.00004 -0.00033
Cl15 0.00001 0.00115 0.00101
Cl16 0.00079 0.00024 -0.00099
Cl17 0.00057 -0.00043 0.00299
Cl18 -0.00001 -0.00080 0.00049
Cl19 -0.00087 0.00020 0.00099
Cl20 0.01104 0.04306 0.00222
Cl21 0.00063 -0.00047 0.00122
Cl22 -0.00036 -0.00002 -0.00065
Cl23 0.00159 0.00004 0.00227
Cl24 -0.00188 -0.00168 -0.00054
Cl25 0.00007 0.00027 0.00036
Cl26 0.00102 -0.00031 0.00093
Cl27 -0.00059 -0.00006 0.00052
Cl28 -0.00041 0.00046 -0.00056
Cl29 0.00081 -0.00025 -0.00124
Cl30 0.00056 -0.00034 0.00046
Cl31 -0.00045 -0.00004 -0.00054
Cl32 0.00018 0.00023 0.00033

Ag2 moved by -0.00396 -0.01447 0.00000
Na1 0.00193 -0.00107 0.00250
Na2 -0.00110 -0.00546 0.00015
Na3 -0.00162 -0.00026 -0.00329
Na4 0.00205 -0.00145 -0.00056
Na5 -0.00019 -0.00055 0.00011
Cu1 -0.00049 -0.00066 -0.00060
Cu2 -0.00014 0.00009 -0.00052
Cu3 -0.00341 0.00022 0.00331
Cu4 -0.00069 -0.00093 0.00018
Li1 -0.00026 0.00016 -0.00040
Li2 -0.00005 0.00067 -0.00073
Li3 0.00003 -0.00023 -0.00090
Li4 -0.00111 0.00108 0.00020
Li5 -0.00023 0.00032 -0.00055
Li6 -0.00058 -0.00032 -0.00071
Li7 -0.00061 -0.00028 -0.00062
Li8 0.00053 0.00007 -0.00074
Li9 -0.00014 -0.00005 -0.00069
Li10 -0.00028 -0.00011 -0.00070
Li11 -0.00129 -0.00030 -0.00185
Li12 0.00049 0.00003 -0.00013
Li13 -0.00017 0.00079 -0.00043
Li14 -0.00013 -0.00011 0.00086
Li15 0.00024 0.00009 -0.00043
Li16 0.00016 -0.00108 0.00097
Li17 -0.00029 0.00084 0.00079
Li18 0.00210 -0.00068 0.00327
Li19 -0.00271 0.00039 0.00246
Ag1 -0.00024 -0.00053 -0.00024
Ag2 0.02896 0.08366 -0.00658
K1 0.00204 -0.00105 -0.00184
K2 0.00017 0.00045 0.00002
Cl1 0.00037 0.00182 -0.00043
Cl2 0.00043 -0.00018 -0.00100
Cl3 0.00063 0.00142 -0.00097
Cl4 -0.00019 0.00009 0.00076
Cl5 -0.00002 0.00055 -0.00067
Cl6 0.00026 -0.00014 0.00043
Cl7 -0.01411 -0.04254 0.00536
Cl8 -0.00045 0.00000 -0.00038
Cl9 0.00163 0.00006 -0.00008
Cl10 0.00118 -0.00026 0.00034
Cl11 -0.00393 0.00014 0.00066
Cl12 -0.00073 0.00011 -0.00009
Cl13 0.00078 -0.00027 0.00068
Cl14 -0.00067 0.00171 -0.00049
Cl15 0.00045 0.00086 0.00065
Cl16 0.00005 -0.00022 -0.00011
Cl17 0.00081 -0.00014 0.00104
Cl18 0.00066 0.00183 0.00114
Cl19 -0.00085 0.00030 0.00036
Cl20 -0.01168 -0.03892 -0.00448
Cl21 0.00067 -0.00023 0.00091
Cl22 -0.00055 0.00001 0.00065
Cl23 0.00148 -0.00010 0.00213
Cl24 -0.00009 0.00047 -0.00100
Cl25 0.00009 -0.00005 0.00017
Cl26 0.00098 -0.00055 0.00065
Cl27 -0.00053 -0.00015 0.00083
Cl28 -0.00056 0.00047 -0.00033
Cl29 0.00040 -0.00008 0.00068
Cl30 0.00067 -0.00008 0.00012
Cl31 -0.00044 0.00033 -0.00053
Cl32 0.00026 -0.00002 0.00065

Ag2 moved by 0.00303 0.00504 0.01380
Na1 0.00005 -0.00226 -0.00072
Na2 0.00051 0.00148 0.00037
Na3 0.00179 0.00219 0.00019
Na4 -0.00107 0.00182 0.00131
Na5 0.00004 0.00018 0.00029
Cu1 -0.00024 0.00003 -0.00012
Cu2 -0.00029 0.00017 0.00029
Cu3 0.00132 -0.00102 -0.00166
Cu4 -0.00054 -0.00018 0.00008
Li1 -0.00039 0.00027 0.00017
Li2 -0.00038 0.00087 0.00022
Li3 0.00042 0.00011 0.00067
Li4 -0.00306 0.00083 0.00252
Li5 -0.00056 0.00057 0.00047
Li6 0.00098 -0.00061 0.00197
Li7 -0.00035 -0.00044 -0.00008
Li8 0.00002 -0.00023 -0.00033
Li9 0.00015 -0.00028 -0.00006
Li10 0.00100 -0.00045 0.00183
Li11 0.00191 0.00208 0.00209
Li12 0.00019 0.00016 0.00038
Li13 -0.00165 0.00017 0.00241
Li14 0.00002 -0.00029 0.00055
Li15 -0.00031 0.00041 0.00084
Li16 0.00021 -0.00009 0.00091
Li17 0.00178 -0.00084 -0.00126
Li18 -0.00059 -0.00223 -0.00035
Li19 0.00064 -0.00167 -0.00096
Ag1 0.00008 -0.00072 -0.00083
Ag2 -0.01045 -0.02612 -0.01530
K1 -0.00121 0.00212 -0.00011
K2 0.00131 -0.00098 -0.00218
Cl1 0.00009 -0.00039 -0.00024
Cl2 0.00065 0.00080 -0.00035
Cl3 -0.00015 -0.00060 -0.00033
Cl4 0.00012 0.00003 -0.00071
Cl5 0.00070 0.00060 0.00050
Cl6 0.00352 -0.00096 0.00647
Cl7 0.00331 0.01072 -0.00231
Cl8 -0.00046 0.00078 -0.00097
Cl9 -0.00020 0.00003 0.00082
Cl10 -0.00051 -0.00059 0.00069
Cl11 -0.00237 0.00015 -0.00016
Cl12 -0.00133 0.00093 -0.00032
Cl13 0.00279 -0.00152 0.00516
Cl14 0.00020 0.00101 0.00043
Cl15 -0.00022 0.00171 0.00030
Cl16 -0.00261 0.00085 0.00273
Cl17 0.00125 0.00054 0.00133
Cl18 0.00020 0.00001 0.00099
Cl19 -0.00095 0.00110 -0.00021
Cl20 0.00357 0.01621 -0.00099
Cl21 0.00066 -0.00037 0.00036
Cl22 -0.00023 -0.00136 -0.00141
Cl23 0.00163 -0.00006 0.00072
Cl24 -0.00159 -0.00102 -0.00020
Cl25 0.00016 0.00005 -0.00081
Cl26 0.00109 -0.00053 -0.00008
Cl27 -0.00101 -0.00076 -0.00041
Cl28 -0.00034 0.00006 -0.00075
Cl29 0.00076 -0.00142 -0.00183
Cl30 0.00050 -0.00011 -0.00042
Cl31 -0.00031 -0.00036 -0.00090
Cl32 -0.00026 -0.00060 -0.00074

Ag2 moved by -0.00303 -0.00504 -0.01380
Na1 0.00169 0.00229 0.00126
Na2 -0.00046 -0.00197 0.00059
Na3 -0.00194 -0.00290 -0.00155
Na4 0.00090 -0.00223 0.00099
Na5 -0.00020 -0.00016 -0.00040
Cu1 -0.00076 -0.00071 -0.00102
Cu2 0.00070 -0.00064 -0.00187
Cu3 -0.00133 0.00182 0.00142
Cu4 -0.00087 -0.00053 0.00105
Li1 -0.00011 0.00006 -0.00095
Li2 0.00012 0.00048 -0.00153
Li3 0.00007 -0.00071 -0.00192
Li4 0.00045 0.00034 -0.00283
Li5 -0.00018 0.00013 -0.00145
Li6 -0.00209 0.00003 -0.00379
Li7 -0.00050 -0.00016 -0.00184
Li8 0.00043 0.00062 -0.00226
Li9 0.00010 0.00007 -0.00193
Li10 -0.00154 0.00021 -0.00351
Li11 -0.00146 -0.00283 -0.00066
Li12 0.00069 -0.00001 -0.00086
Li13 0.00087 -0.00004 -0.00362
Li14 -0.00034 0.00021 0.00046
Li15 0.00136 -0.00049 -0.00137
Li16 0.00026 -0.00083 0.00166
Li17 -0.00203 0.00077 0.00309
Li18 0.00120 0.00274 0.00098
Li19 0.00024 0.00171 0.00158
Ag1 -0.00031 -0.00011 -0.00036
Ag2 0.01017 0.02480 0.01751
K1 0.00099 -0.00157 0.00003
K2 -0.00084 0.00042 0.00243
Cl1 0.00018 0.00083 -0.00040
Cl2 -0.00027 -0.00112 0.00104
Cl3 0.00008 0.00043 -0.00125
Cl4 -0.00042 0.00011 0.00253
Cl5 0.00124 -0.00065 -0.00135
Cl6 -0.00286 0.00069 -0.00563
Cl7 -0.00327 -0.01007 0.00209
Cl8 -0.00029 -0.00090 0.00091
Cl9 0.00068 0.00053 -0.00135
Cl10 0.00100 0.00052 -0.00085
Cl11 0.00083 -0.00090 -0.00227
Cl12 -0.00042 -0.00030 0.00045
Cl13 -0.00293 0.00090 -0.00679
Cl14 -0.00018 0.00066 -0.00126
Cl15 0.00069 0.00029 0.00136
Cl16 0.00331 -0.00085 -0.00378
Cl17 0.00012 -0.00112 0.00269
Cl18 0.00045 0.00103 0.00061
Cl19 -0.00077 -0.00062 0.00156
Cl20 -0.00495 -0.01461 -0.00166
Cl21 0.00064 -0.00032 0.00175
Cl22 -0.00069 0.00137 0.00141
Cl23 0.00145 0.00001 0.00366
Cl24 -0.00036 -0.00020 -0.00135
Cl25 0.00000 0.00017 0.00133
Cl26 0.00090 -0.00034 0.00166
Cl27 -0.00012 0.00054 0.00176
Cl28 -0.00063 0.00088 -0.00014
Cl29 0.00045 0.00106 0.00127
Cl30 0.00073 -0.00031 0.00101
Cl31 -0.00058 0.00064 -0.00016
Cl32 0.00071 0.00081 0.00172

K1 moved by 0.01500 0.00000 0.00000
Na1 0.00152 0.00009 0.00000
Na2 0.00271 0.00236 -0.00147
Na3 0.00376 -0.00158 0.00006
Na4 0.00023 -0.00061 0.00149
Na5 0.00018 0.00004 -0.00002
Cu1 -0.00003 0.00106 0.00071
Cu2 0.00059 0.00167 -0.00178
Cu3 -0.00001 0.00113 -0.00022
Cu4 0.00266 -0.00113 0.00251
Li1 0.00119 -0.00023 -0.00073
Li2 -0.00192 0.00089 -0.00145
Li3 0.00079 -0.00054 -0.00004
Li4 -0.00214 -0.00036 0.00009
Li5 -0.00014 0.00037 -0.00058
Li6 -0.00014 -0.00046 -0.00078
Li7 -0.00055 -0.00003 -0.00102
Li8 0.00027 0.00031 -0.00137
Li9 0.00018 -0.00019 -0.00106
Li10 -0.00050 0.00010 -0.00075
Li11 0.00020 -0.00037 0.00078
Li12 0.00003 0.00002 -0.00037
Li13 -0.00021 -0.00011 -0.00068
Li14 0.00008 -0.00006 0.00104
Li15 0.00049 -0.00006 -0.00034
Li16 -0.00075 -0.00102 0.00137
Li17 -0.00002 0.00123 0.00228
Li18 -0.00115 0.00059 -0.00066
Li19 0.00201 -0.00010 0.00012
Ag1 -0.00091 -0.00293 -0.00182
Ag2 -0.00080 -0.00250 0.00078
K1 -0.04362 0.00191 0.00486
K2 0.00047 -0.00029 0.00020
Cl1 0.00050 -0.00003 0.00005
Cl2 -0.00009 -0.00016 0.00083
Cl3 -0.00096 -0.00016 -0.00111
Cl4 -0.00021 0.00032 0.00072
Cl5 0.00497 -0.00106 0.00867
Cl6 0.00085 -0.00013 0.00037
Cl7 0.01112 -0.00219 -0.00803
Cl8 -0.00014 -0.00021 -0.00024
Cl9 -0.00177 -0.00067 -0.00062
Cl10 0.00035 -0.00031 -0.00024
Cl11 0.00132 0.00362 -0.00173
Cl12 -0.00098 0.00013 -0.00024
Cl13 -0.00049 0.00059 -0.00087
Cl14 -0.00056 0.00248 -0.00047
Cl15 0.00034 0.00090 0.00084
Cl16 -0.00023 0.00048 -0.00022
Cl17 0.00094 -0.00073 0.00213
Cl18 -0.00220 -0.00055 0.00015
Cl19 -0.00146 0.00057 0.00103
Cl20 -0.00078 0.00019 -0.00135
Cl21 0.00157 -0.00071 0.00108
Cl22 0.00525 -0.00341 0.00971
Cl23 0.00122 -0.00013 0.00180
Cl24 0.00039 0.00233 -0.00164
Cl25 -0.00008 0.00024 0.00080
Cl26 0.00166 -0.00069 0.00129
Cl27 -0.00028 -0.00012 0.00033
Cl28 0.01536 -0.00005 -0.01408
Cl29 0.00045 -0.00006 -0.00029
Cl30 0.00053 -0.00026 0.00027
Cl31 -0.00042 0.00039 -0.00074
Cl32 -0.00067 0.00018 0.00056

K1 moved by -0.01500 0.00000 0.00000
Na1 0.00021 -0.00008 0.00051
Na2 -0.00267 -0.00288 0.00247
Na3 -0.00394 0.00093 -0.00145
Na4 -0.00040 0.00019 0.00084
Na5 -0.00033 -0.00003 -0.00008
Cu1 -0.00097 -0.00174 -0.00189
Cu2 -0.00017 -0.00211 0.00017
Cu3 0.00005 -0.00033 -0.00006
Cu4 -0.00399 0.00040 -0.00132
Li1 -0.00169 0.00056 -0.00006
Li2 0.00165 0.00047 0.00014
Li3 -0.00031 -0.00006 -0.00120
Li4 -0.00049 0.00152 -0.00037
Li5 -0.00060 0.00032 -0.00040
Li6 -0.00096 -0.00014 -0.00102
Li7 -0.00030 -0.00056 -0.00090
Li8 0.00018 0.00009 -0.00123
Li9 0.00007 -0.00002 -0.00093
Li10 -0.00006 -0.00034 -0.00095
Li11 0.00025 -0.00042 0.00066
Li12 0.00084 0.00012 -0.00011
Li13 -0.00055 0.00025 -0.00056
Li14 -0.00041 -0.00001 -0.00002
Li15 0.00055 -0.00002 -0.00019
Li16 0.00121 0.00011 0.00119
Li17 -0.00026 -0.00129 -0.00041
Li18 0.00179 -0.00006 0.00131
Li19 -0.00115 0.00015 0.00053
Ag1 0.00066 0.00208 0.00062
Ag2 0.00051 0.00158 0.00140
K1 0.04330 -0.00160 -0.00469
K2 0.00000 -0.00027 0.00005
Cl1 -0.00024 0.00048 -0.00070
Cl2 0.00046 -0.00017 -0.00014
Cl3 0.00090 -0.00001 -0.00048
Cl4 -0.00009 -0.00018 0.00109
Cl5 -0.00305 0.00098 -0.00936
Cl6 -0.00048 0.00002 0.00004
Cl7 -0.01163 0.00310 0.00811
Cl8 -0.00061 0.00009 0.00018
Cl9 0.00224 0.00121 0.00008
Cl10 0.00015 0.00025 0.00007
Cl11 -0.00296 -0.00438 -0.00072
Cl12 -0.00076 0.00050 0.00037
Cl13 0.00064 -0.00141 -0.00022
Cl14 0.00060 -0.00079 -0.00035
Cl15 0.00013 0.00110 0.00082
Cl16 0.00109 -0.00047 -0.00090
Cl17 0.00043 0.00016 0.00189
Cl18 0.00287 0.00160 0.00149
Cl19 -0.00025 -0.00008 0.00033
Cl20 -0.00072 0.00096 -0.00108
Cl21 -0.00026 0.00001 0.00104
Cl22 -0.00619 0.00347 -0.00997
Cl23 0.00185 0.00008 0.00259
Cl24 -0.00231 -0.00351 0.00009
Cl25 0.00024 -0.00002 -0.00029
Cl26 0.00034 -0.00018 0.00029
Cl27 -0.00084 -0.00010 0.00102
Cl28 -0.01568 0.00096 0.01250
Cl29 0.00076 -0.00028 -0.00026
Cl30 0.00070 -0.00017 0.00031
Cl31 -0.00047 -0.00011 -0.00033
Cl32 0.00112 0.00003 0.00042

K1 moved by 0.00396 0.01447 0.00000
Na1 0.00077 0.00077 0.00032
Na2 0.00300 0.00049 -0.00141
Na3 -0.00014 -0.00124 -0.00080
Na4 -0.00025 0.00002 0.00092
Na5 0.00003 0.00000 -0.00018
Cu1 0.00011 -0.00061 0.00064
Cu2 0.00242 0.00037 -0.00275
Cu3 0.00084 0.00318 -0.00018
Cu4 -0.00078 -0.00121 0.00062
Li1 0.00028 -0.00020 -0.00032
Li2 -0.00036 -0.00011 -0.00103
Li3 0.00018 -0.00040 -0.00083
Li4 -0.00213 0.00163 -0.00184
Li5 -0.00023 0.00034 -0.00073
Li6 -0.00061 -0.00009 -0.00117
Li7 -0.00034 0.00029 -0.00101
Li8 0.00019 0.00036 -0.00122
Li9 -0.00003 -0.00009 -0.00073
Li10 -0.00007 -0.00021 -0.00031
Li11 0.00036 -0.00001 0.00073
Li12 0.00021 0.00016 -0.00065
Li13 -0.00042 0.00006 -0.00036
Li14 -0.00018 0.00001 0.00045
Li15 0.00043 -0.00002 -0.00024
Li16 -0.00048 0.00046 -0.00103
Li17 0.00105 0.00038 0.00314
Li18 0.00025 -0.00030 0.00039
Li19 0.00054 -0.00008 0.00066
Ag1 -0.00261 0.00211 0.00218
Ag2 -0.00205 0.00080 0.00268
K1 -0.00996 -0.03890 0.00697
K2 0.00017 0.00086 0.00017
Cl1 -0.00002 0.00017 0.00043
Cl2 0.00019 -0.00008 0.00024
Cl3 0.00001 0.00015 -0.00075
Cl4 -0.00013 -0.00004 0.00112
Cl5 0.00121 0.00034 -0.00010
Cl6 0.00022 -0.00010 -0.00047
Cl7 -0.00045 0.00165 0.00004
Cl8 -0.00041 -0.00015 -0.00004
Cl9 -0.00064 0.00046 -0.00055
Cl10 0.00001 -0.00102 -0.00004
Cl11 0.00394 0.01524 -0.00126
Cl12 -0.00082 0.00039 -0.00016
Cl13 0.00069 -0.00099 -0.00025
Cl14 0.00098 0.00048 0.00001
Cl15 -0.00021 -0.00042 0.00097
Cl16 0.00051 -0.00006 -0.00067
Cl17 0.00057 -0.00130 0.00222
Cl18 -0.00107 0.00063 0.00024
Cl19 -0.00094 0.00017 0.00062
Cl20 -0.00097 -0.00068 -0.00114
Cl21 0.00067 -0.00039 0.00006
Cl22 -0.00154 0.00099 -0.00206
Cl23 0.00143 0.00013 0.00186
Cl24 0.00277 0.01506 -0.00321
Cl25 0.00008 0.00029 0.00034
Cl26 0.00089 -0.00053 0.00130
Cl27 -0.00055 -0.00002 0.00075
Cl28 0.00240 0.00108 -0.00299
Cl29 0.00057 -0.00025 -0.00027
Cl30 0.00060 -0.00039 0.00033
Cl31 -0.00039 0.00010 -0.00028
Cl32 0.00020 0.00026 0.00059

K1 moved by -0.00396 -0.01447 0.00000
Na1 0.00096 -0.00076 0.00019
Na2 -0.00298 -0.00097 0.00239
Na3 0.00003 0.00057 -0.00056
Na4 0.00007 -0.00044 0.00141
Na5 -0.00019 0.00002 0.00007
Cu1 -0.00112 -0.00006 -0.00180
Cu2 -0.00196 -0.00083 0.00111
Cu3 -0.00078 -0.00240 -0.00008
Cu4 -0.00066 0.00051 0.00051
Li1 -0.00078 0.00053 -0.00046
Li2 0.00009 0.00147 -0.00027
Li3 0.00031 -0.00019 -0.00041
Li4 -0.00052 -0.00046 0.00154
Li5 -0.00051 0.00035 -0.00025
Li6 -0.00049 -0.00050 -0.00063
Li7 -0.00050 -0.00089 -0.00091
Li8 0.00026 0.00004 -0.00138
Li9 0.00029 -0.00011 -0.00127
Li10 -0.00049 -0.00002 -0.00139
Li11 0.00008 -0.00078 0.00072
Li12 0.00066 -0.00002 0.00017
Li13 -0.00034 0.00008 -0.00088
Li14 -0.00014 -0.00008 0.00056
Li15 0.00061 -0.00006 -0.00029
Li16 0.00096 -0.00139 0.00363
Li17 -0.00130 -0.00044 -0.00126
Li18 0.00038 0.00083 0.00025
Li19 0.00032 0.00012 -0.00002
Ag1 0.00244 -0.00300 -0.00342
Ag2 0.00171 -0.00172 -0.00047
K1 0.00961 0.03964 -0.00715
K2 0.00031 -0.00143 0.00008
Cl1 0.00029 0.00026 -0.00109
Cl2 0.00018 -0.00025 0.00045
Cl3 -0.00007 -0.00032 -0.00084
Cl4 -0.00017 0.00018 0.00070
Cl5 0.00067 -0.00038 -0.00089
Cl6 0.00016 -0.00001 0.00088
Cl7 0.00056 -0.00096 -0.00051
Cl8 -0.00034 0.00003 -0.00002
Cl9 0.00111 0.00011 0.00001
Cl10 0.00049 0.00097 -0.00012
Cl11 -0.00521 -0.01488 -0.00119
Cl12 -0.00092 0.00024 0.00030
Cl13 -0.00053 0.00018 -0.00084
Cl14 -0.00096 0.00117 -0.00084
Cl15 0.00068 0.00243 0.00070
Cl16 0.00035 0.00008 -0.00044
Cl17 0.00081 0.00072 0.00180
Cl18 0.00173 0.00039 0.00138
Cl19 -0.00078 0.00033 0.00073
Cl20 -0.00052 0.00182 -0.00130
Cl21 0.00064 -0.00032 0.00207
Cl22 0.00067 -0.00105 0.00215
Cl23 0.00164 -0.00018 0.00253
Cl24 -0.00497 -0.01744 0.00180
Cl25 0.00008 -0.00007 0.00018
Cl26 0.00110 -0.00033 0.00029
Cl27 -0.00057 -0.00019 0.00060
Cl28 -0.00347 -0.00016 0.00218
Cl29 0.00064 -0.00008 -0.00029
Cl30 0.00063 -0.00003 0.00025
Cl31 -0.00050 0.00017 -0.00079
Cl32 0.00025 -0.00005 0.00039

K1 moved by 0.00303 0.00504 0.01380
Na1 0.00098 0.00051 -0.00034
Na2 -0.00029 -0.00122 -0.00095
Na3 0.00113 -0.00119 -0.00257
Na4 -0.00002 -0.00036 0.00119
Na5 -0.00013 -0.00007 0.00066
Cu1 0.00126 0.00176 0.00079
Cu2 0.00072 -0.00157 -0.00194
Cu3 0.00011 0.00119 -0.00065
Cu4 0.00209 -0.00133 -0.00031
Li1 -0.00035 0.00030 0.00030
Li2 -0.00135 0.00035 0.00241
Li3 0.00087 -0.00060 0.00090
Li4 -0.00158 -0.00127 -0.00049
Li5 -0.00036 0.00024 0.00029
Li6 -0.00054 -0.00040 -0.00096
Li7 -0.00027 0.00010 -0.00063
Li8 0.00009 0.00043 -0.00076
Li9 -0.00017 0.00008 -0.00004
Li10 -0.00006 0.00011 0.00062
Li11 0.00033 -0.00028 0.00112
Li12 0.00039 -0.00021 0.00070
Li13 -0.00055 0.00020 0.00034
Li14 0.00053 -0.00020 0.00225
Li15 0.00035 0.00000 0.00035
Li16 -0.00016 -0.00265 0.00113
Li17 0.00156 0.00240 0.00253
Li18 -0.00084 0.00046 0.00304
Li19 0.00009 0.00029 0.00116
Ag1 -0.00182 0.00287 -0.00040
Ag2 -0.00103 0.00150 0.00093
K1 -0.00400 -0.00776 -0.05429
K2 0.00016 0.00023 -0.00045
Cl1 0.00055 0.00103 -0.00108
Cl2 0.00030 -0.00030 -0.00058
Cl3 -0.00035 0.00030 -0.00119
Cl4 -0.00021 0.00058 0.00027
Cl5 0.00870 -0.00199 0.01908
Cl6 0.00034 -0.00102 -0.00107
Cl7 -0.00632 0.00206 0.00539
Cl8 -0.00042 -0.00018 -0.00127
Cl9 -0.00068 -0.00023 0.00062
Cl10 0.00018 -0.00042 -0.00010
Cl11 0.00077 0.00583 0.00015
Cl12 -0.00120 -0.00011 -0.00104
Cl13 0.00007 -0.00018 0.00067
Cl14 0.00002 0.00141 0.00102
Cl15 -0.00017 0.00042 0.00131
Cl16 0.00067 -0.00035 -0.00103
Cl17 0.00075 -0.00086 0.00258
Cl18 -0.00119 -0.00002 0.00183
Cl19 -0.00072 -0.00012 0.00045
Cl20 -0.00084 0.00036 -0.00079
Cl21 0.00087 -0.00157 -0.00052
Cl22 0.00798 -0.00520 0.01582
Cl23 0.00107 -0.00031 0.00113
Cl24 0.00007 0.00460 -0.00046
Cl25 0.00019 0.00010 -0.00062
Cl26 0.00126 0.00021 0.00010
Cl27 -0.00059 0.00000 -0.00056
Cl28 -0.00888 0.00111 0.00666
Cl29 0.00063 -0.00013 -0.00095
Cl30 0.00061 -0.00026 -0.00035
Cl31 -0.00057 0.00077 -0.00144
Cl32 -0.00001 0.00056 0.00001

K1 moved by -0.00303 -0.00504 -0.01380
Na1 0.00074 -0.00050 0.00085
Na2 0.00037 0.00073 0.00189
Na3 -0.00125 0.00053 0.00122
Na4 -0.00016 -0.00006 0.00112
Na5 -0.00003 0.00009 -0.00077
Cu1 -0.00231 -0.00246 -0.00197
Cu2 -0.00031 0.00109 0.00036
Cu3 -0.00007 -0.00040 0.00038
Cu4 -0.00348 0.00062 0.00143
Li1 -0.00015 0.00004 -0.00108
Li2 0.00110 0.00102 -0.00376
Li3 -0.00038 0.00001 -0.00213
Li4 -0.00106 0.00245 0.00022
Li5 -0.00037 0.00046 -0.00126
Li6 -0.00056 -0.00019 -0.00083
Li7 -0.00058 -0.00070 -0.00128
Li8 0.00036 -0.00003 -0.00184
Li9 0.00043 -0.00029 -0.00195
Li10 -0.00051 -0.00035 -0.00232
Li11 0.00011 -0.00050 0.00032
Li12 0.00048 0.00036 -0.00118
Li13 -0.00021 -0.00007 -0.00158
Li14 -0.00086 0.00013 -0.00124
Li15 0.00069 -0.00008 -0.00088
Li16 0.00062 0.00171 0.00143
Li17 -0.00178 -0.00243 -0.00065
Li18 0.00145 0.00007 -0.00236
Li19 0.00077 -0.00024 -0.00053
Ag1 0.00163 -0.00376 -0.00078
Ag2 0.00071 -0.00241 0.00125
K1 0.00364 0.00808 0.05394
K2 0.00032 -0.00079 0.00069
Cl1 -0.00028 -0.00058 0.00043
Cl2 0.00008 -0.00003 0.00126
Cl3 0.00028 -0.00047 -0.00040
Cl4 -0.00008 -0.00043 0.00154
Cl5 -0.00628 0.00173 -0.01889
Cl6 0.00004 0.00090 0.00148
Cl7 0.00618 -0.00132 -0.00573
Cl8 -0.00033 0.00005 0.00122
Cl9 0.00115 0.00079 -0.00114
Cl10 0.00032 0.00036 -0.00006
Cl11 -0.00235 -0.00649 -0.00264
Cl12 -0.00054 0.00074 0.00118
Cl13 0.00008 -0.00063 -0.00177
Cl14 0.00001 0.00025 -0.00183
Cl15 0.00064 0.00158 0.00034
Cl16 0.00020 0.00036 -0.00008
Cl17 0.00062 0.00029 0.00144
Cl18 0.00186 0.00105 -0.00023
Cl19 -0.00100 0.00062 0.00090
Cl20 -0.00065 0.00078 -0.00165
Cl21 0.00043 0.00089 0.00266
Cl22 -0.00935 0.00552 -0.01657
Cl23 0.00200 0.00026 0.00326
Cl24 -0.00202 -0.00582 -0.00104
Cl25 -0.00004 0.00011 0.00114
Cl26 0.00073 -0.00108 0.00147
Cl27 -0.00053 -0.00021 0.00191
Cl28 0.00811 -0.00014 -0.00760
Cl29 0.00058 -0.00021 0.00039
Cl30 0.00062 -0.00016 0.00094
Cl31 -0.00032 -0.00049 0.00037
Cl32 0.00046 -0.00035 0.00097

K2 moved by 0.01500 0.00000 0.00000
Na1 0.00328 0.00199 -0.00107
Na2 0.00068 -0.00051 0.00024
Na3 -0.00054 -0.00265 -0.00141
Na4 0.00104 0.00164 0.00324
Na5 -0.00006 -0.00002 -0.00010
Cu1 -0.00037 -0.00056 -0.00053
Cu2 0.00035 0.00055 0.00033
Cu3 0.00274 -0.00020 0.00023
Cu4 -0.00045 0.00027 0.00082
Li1 -0.00027 0.00025 -0.00028
Li2 -0.00016 0.00073 -0.00066
Li3 0.00040 -0.00047 -0.00070
Li4 0.00027 0.00036 -0.00054
Li5 -0.00056 0.00055 -0.00041
Li6 -0.00194 -0.00014 -0.00211
Li7 -0.00023 -0.00037 -0.00060
Li8 0.00053 0.00023 -0.00121
Li9 -0.00021 -0.00016 -0.00106
Li10 -0.00011 -0.00003 -0.00082
Li11 0.00150 -0.00057 0.00027
Li12 0.00053 -0.00008 -0.00033
Li13 0.00022 -0.00007 0.00004
Li14 -0.00020 0.00003 0.00059
Li15 -0.00125 0.00035 -0.00093
Li16 -0.00047 -0.00257 0.00014
Li17 0.00120 0.00228 -0.00063
Li18 0.00055 0.00008 0.00051
Li19 -0.00038 -0.00097 0.00047
Ag1 -0.00172 -0.00122 -0.00019
Ag2 0.00315 -0.00130 0.00185
K1 0.00012 0.00014 -0.00013
K2 -0.04008 -0.00196 0.00679
Cl1 -0.00027 0.00081 0.00001
Cl2 0.00006 0.00010 0.00012
Cl3 0.00000 -0.00033 -0.00090
Cl4 -0.00043 0.00013 0.00140
Cl5 0.00130 -0.00021 -0.00057
Cl6 -0.00066 -0.00024 0.00025
Cl7 -0.00035 0.00142 -0.00039
Cl8 -0.00047 -0.00004 -0.00010
Cl9 0.00130 0.00394 -0.00115
Cl10 0.01427 -0.00231 -0.01594
Cl11 -0.00322 -0.00154 -0.00151
Cl12 -0.00040 0.00003 0.00034
Cl13 0.01037 -0.00330 -0.00815
Cl14 0.00268 0.00566 -0.00007
Cl15 0.00448 0.00101 0.01324
Cl16 0.00500 -0.00150 0.00606
Cl17 -0.00011 -0.00036 0.00183
Cl18 -0.00001 0.00062 0.00087
Cl19 -0.00061 -0.00008 0.00109
Cl20 -0.00280 -0.00001 -0.00117
Cl21 0.00055 -0.00017 0.00077
Cl22 -0.00091 0.00045 0.00026
Cl23 0.00136 0.00000 0.00216
Cl24 -0.00082 0.00097 -0.00106
Cl25 0.00034 0.00002 -0.00007
Cl26 0.00087 -0.00049 0.00048
Cl27 -0.00077 -0.00006 0.00118
Cl28 -0.00036 0.00010 -0.00054
Cl29 0.00030 -0.00031 -0.00048
Cl30 0.00081 -0.00024 0.00010
Cl31 0.00023 0.00015 -0.00055
Cl32 0.00072 0.00017 0.00066

K2 moved by -0.01500 0.00000 0.00000
Na1 -0.00154 -0.00194 0.00156
Na2 -0.00062 0.00003 0.00072
Na3 0.00039 0.00198 0.00005
Na4 -0.00122 -0.00205 -0.00089
Na5 -0.00010 0.00003 0.00000
Cu1 -0.00063 -0.00012 -0.00061
Cu2 0.00008 -0.00103 -0.00194
Cu3 -0.00276 0.00102 -0.00053
Cu4 -0.00096 -0.00097 0.00030
Li1 -0.00022 0.00008 -0.00050
Li2 -0.00010 0.00063 -0.00065
Li3 0.00008 -0.00013 -0.00054
Li4 -0.00291 0.00081 0.00025
Li5 -0.00017 0.00014 -0.00057
Li6 0.00083 -0.00045 0.00032
Li7 -0.00061 -0.00023 -0.00131
Li8 -0.00008 0.00017 -0.00139
Li9 0.00046 -0.00004 -0.00094
Li10 -0.00045 -0.00021 -0.00088
Li11 -0.00105 -0.00022 0.00118
Li12 0.00035 0.00023 -0.00015
Li13 -0.00099 0.00020 -0.00128
Li14 -0.00012 -0.00011 0.00043
Li15 0.00229 -0.00044 0.00040
Li16 0.00096 0.00164 0.00244
Li17 -0.00146 -0.00236 0.00251
Li18 0.00008 0.00045 0.00014
Li19 0.00123 0.00103 0.00017
Ag1 0.00151 0.00036 -0.00099
Ag2 -0.00342 0.00035 0.00035
K1 -0.00034 0.00042 0.00004
K2 0.04037 0.00136 -0.00684
Cl1 0.00053 -0.00036 -0.00067
Cl2 0.00032 -0.00043 0.00057
Cl3 -0.00006 0.00016 -0.00068
Cl4 0.00013 0.00001 0.00041
Cl5 0.00062 0.00016 -0.00029
Cl6 0.00104 0.00013 0.00015
Cl7 0.00039 -0.00069 -0.00003
Cl8 -0.00028 -0.00009 0.00004
Cl9 -0.00078 -0.00333 0.00062
Cl10 -0.01421 0.00236 0.01646
Cl11 0.00164 0.00080 -0.00091
Cl12 -0.00134 0.00060 -0.00020
Cl13 -0.00968 0.00230 0.00660
Cl14 -0.00267 -0.00390 -0.00075
Cl15 -0.00396 0.00099 -0.01173
Cl16 -0.00407 0.00146 -0.00696
Cl17 0.00148 -0.00022 0.00219
Cl18 0.00067 0.00042 0.00075
Cl19 -0.00110 0.00057 0.00027
Cl20 0.00129 0.00114 -0.00128
Cl21 0.00075 -0.00053 0.00136
Cl22 0.00000 -0.00046 -0.00025
Cl23 0.00171 -0.00005 0.00224
Cl24 -0.00119 -0.00217 -0.00048
Cl25 -0.00018 0.00020 0.00059
Cl26 0.00113 -0.00037 0.00110
Cl27 -0.00035 -0.00016 0.00018
Cl28 -0.00062 0.00085 -0.00035
Cl29 0.00091 -0.00002 -0.00008
Cl30 0.00042 -0.00018 0.00048
Cl31 -0.00112 0.00013 -0.00052
Cl32 -0.00027 0.00003 0.00033

K2 moved by 0.00396 0.01447 0.00000
Na1 0.00315 0.00015 -0.00115
Na2 -0.00023 0.00042 0.00080
Na3 -0.00220 0.00198 0.00129
Na4 0.00192 0.00038 0.00378
Na5 -0.00012 0.00003 -0.00005
Cu1 -0.00058 -0.00021 -0.00069
Cu2 0.00047 -0.00001 0.00072
Cu3 -0.00017 -0.00092 -0.00038
Cu4 0.00001 0.00212 0.00061
Li1 -0.00022 0.00059 -0.00044
Li2 -0.00008 0.00086 -0.00064
Li3 0.00015 -0.00025 -0.00055
Li4 -0.00110 0.00051 0.00018
Li5 -0.00021 0.00029 -0.00018
Li6 -0.00078 -0.00081 -0.00077
Li7 -0.00034 -0.00046 -0.00089
Li8 0.00041 0.00012 -0.00149
Li9 -0.00007 -0.00005 -0.00145
Li10 -0.00018 -0.00013 -0.00113
Li11 0.00041 -0.00052 0.00082
Li12 0.00032 0.00008 -0.00006
Li13 -0.00042 0.00012 -0.00083
Li14 -0.00004 0.00035 0.00048
Li15 0.00041 -0.00057 -0.00049
Li16 -0.00185 0.00124 0.00388
Li17 0.00231 0.00053 -0.00129
Li18 0.00020 0.00040 0.00011
Li19 -0.00069 0.00090 -0.00169
Ag1 -0.00091 0.00146 -0.00414
Ag2 -0.00013 -0.00118 0.00092
K1 -0.00006 0.00140 0.00005
K2 -0.01211 -0.04129 0.00161
Cl1 0.00023 0.00015 -0.00052
Cl2 0.00021 -0.00019 0.00059
Cl3 -0.00024 -0.00115 -0.00078
Cl4 -0.00014 0.00019 0.00089
Cl5 0.00071 -0.00119 -0.00046
Cl6 0.00016 0.00004 0.00037
Cl7 0.00070 -0.00020 0.00003
Cl8 -0.00040 -0.00013 0.00002
Cl9 0.00340 0.01785 -0.00236
Cl10 0.00168 0.00006 -0.00176
Cl11 -0.00208 -0.00022 -0.00170
Cl12 -0.00099 0.00026 0.00083
Cl13 -0.00003 0.00070 -0.00052
Cl14 0.00629 0.01556 0.00027
Cl15 0.00152 0.00087 0.00421
Cl16 0.00015 0.00130 -0.00162
Cl17 0.00067 0.00004 0.00206
Cl18 0.00035 -0.00011 0.00091
Cl19 -0.00111 0.00030 0.00145
Cl20 -0.00135 0.00124 -0.00148
Cl21 0.00066 -0.00032 0.00127
Cl22 -0.00051 -0.00022 -0.00007
Cl23 0.00154 -0.00014 0.00232
Cl24 0.00037 -0.00077 -0.00060
Cl25 0.00009 0.00007 0.00035
Cl26 0.00111 -0.00040 0.00065
Cl27 -0.00057 -0.00006 0.00074
Cl28 -0.00081 -0.00084 -0.00065
Cl29 0.00061 -0.00007 -0.00038
Cl30 0.00063 -0.00021 0.00027
Cl31 -0.00033 0.00005 -0.00145
Cl32 0.00020 0.00003 0.00012

K2 moved by -0.00396 -0.01447 0.00000
Na1 -0.00140 -0.00014 0.00165
Na2 0.00029 -0.00091 0.00016
Na3 0.00210 -0.00266 -0.00267
Na4 -0.00207 -0.00080 -0.00144
Na5 -0.00004 -0.00001 -0.00005
Cu1 -0.00042 -0.00047 -0.00046
Cu2 -0.00006 -0.00045 -0.00233
Cu3 0.00021 0.00172 0.00010
Cu4 -0.00141 -0.00282 0.00049
Li1 -0.00027 -0.00026 -0.00034
Li2 -0.00019 0.00050 -0.00068
Li3 0.00034 -0.00035 -0.00070
Li4 -0.00154 0.00067 -0.00046
Li5 -0.00053 0.00040 -0.00080
Li6 -0.00032 0.00022 -0.00100
Li7 -0.00050 -0.00013 -0.00102
Li8 0.00005 0.00027 -0.00110
Li9 0.00032 -0.00015 -0.00055
Li10 -0.00039 -0.00010 -0.00057
Li11 0.00004 -0.00027 0.00062
Li12 0.00055 0.00007 -0.00042
Li13 -0.00034 0.00002 -0.00042
Li14 -0.00028 -0.00042 0.00054
Li15 0.00063 0.00049 -0.00006
Li16 0.00229 -0.00216 -0.00128
Li17 -0.00260 -0.00059 0.00317
Li18 0.00042 0.00014 0.00054
Li19 0.00156 -0.00086 0.00235
Ag1 0.00066 -0.00226 0.00288
Ag2 -0.00019 0.00026 0.00126
K1 -0.00017 -0.00083 -0.00014
K2 0.01234 0.04083 -0.00154
Cl1 0.00003 0.00029 -0.00014
Cl2 0.00016 -0.00014 0.00010
Cl3 0.00018 0.00098 -0.00080
Cl4 -0.00016 -0.00005 0.00092
Cl5 0.00121 0.00113 -0.00040
Cl6 0.00023 -0.00015 0.00004
Cl7 -0.00068 0.00090 -0.00045
Cl8 -0.00035 0.00001 -0.00008
Cl9 -0.00318 -0.01858 0.00202
Cl10 -0.00106 -0.00012 0.00146
Cl11 0.00050 -0.00056 -0.00074
Cl12 -0.00075 0.00036 -0.00071
Cl13 0.00012 -0.00149 -0.00053
Cl14 -0.00584 -0.01283 -0.00107
Cl15 -0.00100 0.00117 -0.00239
Cl16 0.00068 -0.00126 0.00043
Cl17 0.00071 -0.00061 0.00196
Cl18 0.00031 0.00115 0.00071
Cl19 -0.00061 0.00020 -0.00008
Cl20 -0.00014 -0.00009 -0.00097
Cl21 0.00065 -0.00038 0.00085
Cl22 -0.00040 0.00021 0.00007
Cl23 0.00153 0.00008 0.00207
Cl24 -0.00233 -0.00041 -0.00095
Cl25 0.00007 0.00014 0.00018
Cl26 0.00089 -0.00047 0.00093
Cl27 -0.00055 -0.00016 0.00061
Cl28 -0.00016 0.00179 -0.00023
Cl29 0.00059 -0.00026 -0.00018
Cl30 0.00060 -0.00021 0.00031
Cl31 -0.00056 0.00023 0.00037
Cl32 0.00025 0.00018 0.00087

K2 moved by 0.00303 0.00504 0.01380
Na1 0.00076 -0.00094 -0.00085
Na2 0.00010 -0.00009 0.00009
Na3 -0.00141 0.00235 -0.00064
Na4 0.00289 0.00243 0.00310
Na5 -0.00020 0.00006 0.00042
Cu1 -0.00033 -0.00036 -0.00049
Cu2 0.00175 0.00127 0.00015
Cu3 0.00128 -0.00051 -0.00147
Cu4 -0.00053 0.00032 0.00055
Li1 -0.00022 0.00031 -0.00001
Li2 -0.00015 0.00082 0.00001
Li3 -0.00005 -0.00013 0.00019
Li4 -0.00153 0.00078 0.00056
Li5 -0.00014 0.00059 0.00080
Li6 -0.00183 -0.00016 0.00164
Li7 0.00031 -0.00063 0.00061
Li8 0.00017 0.00011 -0.00057
Li9 0.00011 -0.00041 -0.00010
Li10 -0.00039 -0.00024 -0.00008
Li11 -0.00068 -0.00007 0.00150
Li12 0.00018 0.00028 0.00075
Li13 0.00040 -0.00014 0.00098
Li14 -0.00002 0.00017 0.00085
Li15 -0.00014 -0.00025 0.00273
Li16 -0.00166 0.00304 0.00215
Li17 -0.00066 -0.00168 -0.00019
Li18 0.00039 0.00014 0.00035
Li19 0.00006 -0.00201 -0.00009
Ag1 -0.00057 -0.00303 -0.00100
Ag2 0.00120 -0.00098 -0.00135
K1 0.00000 0.00068 -0.00062
K2 -0.00191 -0.01497 -0.06284
Cl1 0.00044 -0.00036 -0.00058
Cl2 0.00006 0.00039 -0.00045
Cl3 -0.00001 -0.00047 -0.00056
Cl4 0.00000 0.00001 0.00016
Cl5 0.00088 -0.00040 -0.00011
Cl6 0.00028 0.00043 -0.00001
Cl7 -0.00014 0.00061 0.00066
Cl8 -0.00038 -0.00004 -0.00068
Cl9 0.00090 0.00566 -0.00005
Cl10 -0.01185 0.00197 0.01253
Cl11 -0.00198 -0.00067 0.00007
Cl12 -0.00060 0.00114 -0.00062
Cl13 -0.00423 0.00120 0.00424
Cl14 0.00255 0.00647 0.00118
Cl15 0.01097 0.00094 0.02849
Cl16 0.00576 -0.00175 0.01019
Cl17 0.00044 0.00013 0.00182
Cl18 0.00029 0.00035 0.00116
Cl19 -0.00041 0.00085 0.00002
Cl20 -0.00137 0.00063 -0.00010
Cl21 0.00043 0.00009 0.00033
Cl22 -0.00041 -0.00041 -0.00032
Cl23 0.00153 -0.00003 0.00161
Cl24 -0.00067 -0.00036 0.00111
Cl25 0.00003 0.00013 -0.00094
Cl26 0.00055 -0.00076 -0.00057
Cl27 -0.00041 -0.00018 -0.00032
Cl28 -0.00062 0.00006 -0.00041
Cl29 0.00028 -0.00055 -0.00114
Cl30 0.00052 -0.00016 -0.00093
Cl31 -0.00047 -0.00099 -0.00233
Cl32 0.00041 -0.00072 -0.00062

K2 moved by -0.00303 -0.00504 -0.01380
Na1 0.00095 0.00095 0.00137
Na2 -0.00004 -0.00040 0.00087
Na3 0.00129 -0.00304 -0.00071
Na4 -0.00302 -0.00281 -0.00076
Na5 0.00004 -0.00005 -0.00053
Cu1 -0.00067 -0.00031 -0.00065
Cu2 -0.00137 -0.00175 -0.00176
Cu3 -0.00126 0.00132 0.00120
Cu4 -0.00088 -0.00102 0.00056
Li1 -0.00028 0.00001 -0.00077
Li2 -0.00012 0.00054 -0.00132
Li3 0.00053 -0.00047 -0.00143
Li4 -0.00112 0.00040 -0.00084
Li5 -0.00060 0.00010 -0.00178
Li6 0.00075 -0.00043 -0.00346
Li7 -0.00116 0.00003 -0.00252
Li8 0.00029 0.00029 -0.00203
Li9 0.00014 0.00020 -0.00190
Li10 -0.00017 0.00000 -0.00162
Li11 0.00113 -0.00072 -0.00006
Li12 0.00069 -0.00013 -0.00123
Li13 -0.00116 0.00027 -0.00223
Li14 -0.00030 -0.00024 0.00017
Li15 0.00116 0.00016 -0.00323
Li16 0.00210 -0.00393 0.00043
Li17 0.00041 0.00162 0.00203
Li18 0.00024 0.00039 0.00030
Li19 0.00079 0.00205 0.00072
Ag1 0.00035 0.00220 -0.00018
Ag2 -0.00151 0.00005 0.00352
K1 -0.00023 -0.00011 0.00053
K2 0.00296 0.01436 0.06384
Cl1 -0.00017 0.00080 -0.00007
Cl2 0.00031 -0.00072 0.00114
Cl3 -0.00005 0.00030 -0.00101
Cl4 -0.00029 0.00013 0.00165
Cl5 0.00104 0.00034 -0.00074
Cl6 0.00010 -0.00054 0.00043
Cl7 0.00018 0.00011 -0.00107
Cl8 -0.00037 -0.00009 0.00062
Cl9 -0.00041 -0.00509 -0.00044
Cl10 0.01190 -0.00201 -0.01240
Cl11 0.00039 -0.00010 -0.00252
Cl12 -0.00113 -0.00051 0.00076
Cl13 0.00451 -0.00203 -0.00538
Cl14 -0.00249 -0.00470 -0.00204
Cl15 -0.01118 0.00117 -0.02838
Cl16 -0.00454 0.00156 -0.01074
Cl17 0.00094 -0.00071 0.00220
Cl18 0.00037 0.00068 0.00045
Cl19 -0.00131 -0.00036 0.00134
Cl20 -0.00012 0.00051 -0.00234
Cl21 0.00087 -0.00079 0.00179
Cl22 -0.00050 0.00040 0.00031
Cl23 0.00154 -0.00002 0.00279
Cl24 -0.00129 -0.00086 -0.00265
Cl25 0.00013 0.00009 0.00146
Cl26 0.00145 -0.00011 0.00214
Cl27 -0.00071 -0.00003 0.00167
Cl28 -0.00036 0.00089 -0.00048
Cl29 0.00092 0.00021 0.00059
Cl30 0.00071 -0.00026 0.00151
Cl31 -0.00042 0.00126 0.00124
Cl32 0.00003 0.00093 0.00161

Cl1 moved by 0.01500 0.00000 0.00000
Na1 0.00068 0.00015 -0.00001
Na2 0.00354 -0.00075 0.00362
Na3 -0.00022 -0.00034 -0.00073
Na4 -0.00205 -0.00043 0.00133
Na5 0.01381 -0.00338 -0.00914
Cu1 -0.00033 -0.00041 -0.00060
Cu2 0.00008 -0.00020 -0.00098
Cu3 0.00067 0.00041 -0.00048
Cu4 -0.00245 0.00005 0.00017
Li1 -0.00037 0.00014 -0.00036
Li2 -0.00018 0.00078 -0.00074
Li3 0.00075 -0.00068 -0.00012
Li4 -0.00090 0.00049 -0.00004
Li5 -0.00167 0.00075 -0.00112
Li6 -0.00082 -0.00019 -0.00080
Li7 -0.00082 -0.00019 -0.00142
Li8 0.00102 0.00021 -0.00128
Li9 -0.00039 0.00004 -0.00081
Li10 -0.00021 -0.00062 -0.00076
Li11 0.00272 -0.00223 0.00066
Li12 0.00446 -0.00021 0.00091
Li13 -0.00040 -0.00031 -0.00074
Li14 -0.00200 -0.00062 0.00053
Li15 0.00028 0.00101 -0.00057
Li16 0.01618 -0.00542 -0.00748
Li17 -0.00009 -0.00042 0.00088
Li18 0.00332 0.00027 0.00036
Li19 0.00000 0.00088 0.00008
Ag1 -0.00034 -0.00037 -0.00043
Ag2 -0.00003 -0.00074 0.00112
K1 0.00026 0.00002 0.00042
K2 -0.00016 -0.00007 0.00046
Cl1 -0.06689 0.01066 0.01406
Cl2 0.00057 -0.00266 -0.00076
Cl3 0.00612 -0.00201 0.00048
Cl4 -0.00084 -0.00001 -0.00071
Cl5 0.00777 0.00515 -0.00381
Cl6 -0.00045 0.00064 0.00019
Cl7 -0.00042 -0.00110 0.00067
Cl8 0.00136 0.00289 0.00288
Cl9 0.00100 0.00019 -0.00037
Cl10 0.00033 -0.00378 -0.00121
Cl11 -0.00120 -0.00016 -0.00117
Cl12 -0.00025 0.00015 0.00021
Cl13 0.00031 -0.00042 -0.00033
Cl14 0.00069 0.00080 -0.00058
Cl15 0.00036 0.00093 0.00079
Cl16 0.00111 -0.00034 -0.00062
Cl17 0.00041 -0.00031 0.00219
Cl18 0.00033 0.00050 0.00104
Cl19 -0.00071 0.00015 0.00051
Cl20 0.00050 0.00292 0.00126
Cl21 0.00078 -0.00023 0.00124
Cl22 -0.00066 0.00011 0.00002
Cl23 0.00114 0.00026 0.00208
Cl24 -0.00142 -0.00097 -0.00208
Cl25 0.00065 -0.00022 0.00024
Cl26 0.00110 -0.00056 0.00148
Cl27 -0.00136 -0.00101 0.00128
Cl28 -0.00037 0.00046 -0.00046
Cl29 0.00480 0.00305 -0.00255
Cl30 0.00152 -0.00024 0.00018
Cl31 0.00891 -0.00255 0.00164
Cl32 0.00041 0.00012 0.00020

Cl1 moved by -0.01500 0.00000 0.00000
Na1 0.00105 -0.00013 0.00053
Na2 -0.00356 0.00029 -0.00286
Na3 0.00008 -0.00033 -0.00063
Na4 0.00188 0.00002 0.00100
Na5 -0.01478 0.00365 0.00973
Cu1 -0.00067 -0.00026 -0.00054
Cu2 0.00033 -0.00027 -0.00061
Cu3 -0.00066 0.00039 0.00020
Cu4 0.00104 -0.00076 0.00098
Li1 -0.00013 0.00019 -0.00043
Li2 -0.00007 0.00058 -0.00057
Li3 -0.00028 0.00008 -0.00113
Li4 -0.00173 0.00068 -0.00024
Li5 0.00093 -0.00006 0.00012
Li6 -0.00029 -0.00040 -0.00099
Li7 -0.00002 -0.00040 -0.00049
Li8 -0.00057 0.00020 -0.00131
Li9 0.00063 -0.00025 -0.00118
Li10 -0.00035 0.00038 -0.00094
Li11 -0.00230 0.00142 0.00078
Li12 -0.00348 0.00031 -0.00117
Li13 -0.00036 0.00045 -0.00050
Li14 0.00169 0.00054 0.00048
Li15 0.00077 -0.00109 0.00004
Li16 -0.01478 0.00409 0.00929
Li17 -0.00017 0.00034 0.00097
Li18 -0.00269 0.00030 0.00029
Li19 0.00084 -0.00084 0.00056
Ag1 0.00012 -0.00046 -0.00076
Ag2 -0.00027 -0.00018 0.00106
K1 -0.00048 0.00055 -0.00051
K2 0.00064 -0.00049 -0.00022
Cl1 0.06684 -0.01012 -0.01466
Cl2 -0.00018 0.00233 0.00144
Cl3 -0.00633 0.00190 -0.00210
Cl4 0.00056 0.00015 0.00249
Cl5 -0.00573 -0.00508 0.00287
Cl6 0.00083 -0.00075 0.00022
Cl7 0.00047 0.00179 -0.00107
Cl8 -0.00210 -0.00298 -0.00291
Cl9 -0.00052 0.00038 -0.00016
Cl10 0.00015 0.00374 0.00104
Cl11 -0.00039 -0.00060 -0.00127
Cl12 -0.00149 0.00049 -0.00007
Cl13 -0.00016 -0.00040 -0.00077
Cl14 -0.00067 0.00086 -0.00025
Cl15 0.00010 0.00108 0.00087
Cl16 -0.00024 0.00035 -0.00050
Cl17 0.00097 -0.00027 0.00184
Cl18 0.00032 0.00054 0.00057
Cl19 -0.00100 0.00035 0.00084
Cl20 -0.00200 -0.00180 -0.00373
Cl21 0.00052 -0.00047 0.00088
Cl22 -0.00025 -0.00012 -0.00003
Cl23 0.00193 -0.00032 0.00232
Cl24 -0.00056 -0.00024 0.00056
Cl25 -0.00049 0.00043 0.00028
Cl26 0.00089 -0.00030 0.00010
Cl27 0.00023 0.00083 0.00005
Cl28 -0.00061 0.00049 -0.00043
Cl29 -0.00366 -0.00346 0.00204
Cl30 -0.00029 -0.00018 0.00041
Cl31 -0.00955 0.00275 -0.00265
Cl32 0.00004 0.00009 0.00078

Cl1 moved by 0.00396 0.01447 0.00000
Na1 0.00062 0.00019 -0.00017
Na2 0.00044 0.00164 0.00054
Na3 0.00013 -0.00042 -0.00006
Na4 -0.00093 0.00015 0.00079
Na5 0.00035 0.00134 -0.00023
Cu1 -0.00056 -0.00042 -0.00054
Cu2 0.00025 -0.00031 -0.00077
Cu3 0.00038 0.00023 -0.00095
Cu4 -0.00188 -0.00003 0.00142
Li1 -0.00026 0.00000 -0.00028
Li2 0.00039 0.00066 0.00014
Li3 -0.00001 -0.00030 0.00054
Li4 -0.00134 0.00063 -0.00017
Li5 -0.00099 0.00073 0.00001
Li6 -0.00054 -0.00014 -0.00097
Li7 -0.00087 -0.00002 -0.00181
Li8 0.00046 0.00007 -0.00243
Li9 0.00085 -0.00036 -0.00151
Li10 -0.00071 -0.00188 -0.00089
Li11 -0.00063 -0.00264 0.00075
Li12 0.00130 0.00320 -0.00010
Li13 -0.00076 -0.00172 -0.00062
Li14 -0.00121 0.00036 0.00014
Li15 0.00167 -0.00054 0.00017
Li16 0.00007 0.00235 0.00169
Li17 -0.00068 -0.00223 0.00088
Li18 0.00043 0.00097 0.00039
Li19 0.00129 -0.00050 0.00047
Ag1 0.00011 -0.00038 -0.00070
Ag2 -0.00059 -0.00201 0.00110
K1 -0.00026 0.00024 0.00096
K2 0.00070 -0.00045 -0.00044
Cl1 -0.00760 -0.03289 -0.00131
Cl2 -0.00233 0.00382 0.00261
Cl3 0.00000 -0.00101 -0.00071
Cl4 -0.00036 -0.00090 0.00091
Cl5 0.00845 0.00380 -0.00394
Cl6 0.00081 0.00224 0.00023
Cl7 -0.00120 0.00405 -0.00332
Cl8 0.00323 0.00287 0.00417
Cl9 0.00049 0.00113 -0.00049
Cl10 -0.00367 0.00790 0.00287
Cl11 -0.00074 0.00012 -0.00109
Cl12 -0.00090 0.00128 0.00000
Cl13 0.00013 -0.00010 -0.00055
Cl14 0.00014 0.00028 -0.00058
Cl15 0.00023 0.00096 0.00094
Cl16 0.00017 0.00083 -0.00052
Cl17 0.00063 -0.00033 0.00244
Cl18 0.00034 0.00032 0.00068
Cl19 -0.00092 0.00027 0.00095
Cl20 0.00137 0.00255 0.00189
Cl21 0.00079 0.00021 0.00112
Cl22 -0.00041 0.00001 -0.00047
Cl23 0.00169 0.00072 0.00219
Cl24 -0.00144 -0.00137 -0.00020
Cl25 -0.00005 0.00080 0.00018
Cl26 0.00091 -0.00080 0.00075
Cl27 -0.00192 0.00387 -0.00288
Cl28 -0.00046 0.00052 -0.00060
Cl29 0.00499 0.00221 -0.00266
Cl30 0.00079 -0.00066 0.00038
Cl31 -0.00067 -0.00121 -0.00049
Cl32 0.00026 0.00007 0.00009

Cl1 moved by -0.00396 -0.01447 0.00000
Na1 0.00111 -0.00018 0.00069
Na2 -0.00037 -0.00213 0.00045
Na3 -0.00026 -0.00025 -0.00130
Na4 0.00076 -0.00057 0.00152
Na5 -0.00042 -0.00134 0.00007
Cu1 -0.00044 -0.00025 -0.00061
Cu2 0.00016 -0.00016 -0.00081
Cu3 -0.00037 0.00057 0.00067
Cu4 0.00045 -0.00066 -0.00029
Li1 -0.00023 0.00032 -0.00051
Li2 -0.00065 0.00069 -0.00145
Li3 0.00049 -0.00031 -0.00179
Li4 -0.00129 0.00054 -0.00011
Li5 0.00026 -0.00004 -0.00098
Li6 -0.00057 -0.00045 -0.00081
Li7 0.00002 -0.00057 -0.00011
Li8 -0.00001 0.00033 -0.00017
Li9 -0.00059 0.00016 -0.00049
Li10 0.00015 0.00164 -0.00081
Li11 0.00093 0.00136 0.00071
Li12 -0.00043 -0.00305 -0.00038
Li13 0.00000 0.00185 -0.00062
Li14 0.00088 -0.00042 0.00088
Li15 -0.00063 0.00044 -0.00070
Li16 0.00031 -0.00323 0.00094
Li17 0.00042 0.00217 0.00098
Li18 0.00036 0.00023 0.00028
Li19 -0.00043 0.00055 0.00017
Ag1 -0.00033 -0.00046 -0.00050
Ag2 0.00028 0.00108 0.00108
K1 0.00004 0.00033 -0.00105
K2 -0.00022 -0.00012 0.00068
Cl1 0.00769 0.03317 0.00064
Cl2 0.00266 -0.00410 -0.00189
Cl3 -0.00004 0.00083 -0.00087
Cl4 0.00007 0.00104 0.00087
Cl5 -0.00638 -0.00381 0.00301
Cl6 -0.00043 -0.00235 0.00018
Cl7 0.00121 -0.00330 0.00286
Cl8 -0.00392 -0.00297 -0.00415
Cl9 -0.00001 -0.00057 -0.00004
Cl10 0.00427 -0.00809 -0.00310
Cl11 -0.00086 -0.00088 -0.00136
Cl12 -0.00084 -0.00065 0.00013
Cl13 0.00002 -0.00072 -0.00056
Cl14 -0.00012 0.00139 -0.00024
Cl15 0.00024 0.00105 0.00072
Cl16 0.00069 -0.00081 -0.00059
Cl17 0.00075 -0.00024 0.00158
Cl18 0.00031 0.00072 0.00093
Cl19 -0.00080 0.00022 0.00041
Cl20 -0.00289 -0.00142 -0.00438
Cl21 0.00052 -0.00091 0.00100
Cl22 -0.00050 -0.00001 0.00047
Cl23 0.00138 -0.00077 0.00221
Cl24 -0.00053 0.00017 -0.00131
Cl25 0.00020 -0.00058 0.00034
Cl26 0.00109 -0.00006 0.00082
Cl27 0.00083 -0.00413 0.00429
Cl28 -0.00051 0.00042 -0.00028
Cl29 -0.00386 -0.00258 0.00215
Cl30 0.00044 0.00023 0.00020
Cl31 -0.00028 0.00151 -0.00059
Cl32 0.00019 0.00014 0.00089

Cl1 moved by 0.00303 0.00504 0.01380
Na1 0.00062 0.00001 -0.00064
Na2 0.00336 -0.00047 0.00747
Na3 -0.00010 -0.00023 -0.00120
Na4 -0.00092 -0.00023 0.00207
Na5 -0.00698 0.00227 0.00636
Cu1 -0.00044 -0.00022 -0.00114
Cu2 0.00015 -0.00028 -0.00157
Cu3 -0.00022 -0.00030 -0.00152
Cu4 -0.00094 -0.00022 0.00065
Li1 -0.00023 0.00016 -0.00084
Li2 -0.00028 0.00088 -0.00115
Li3 0.00072 0.00050 -0.00093
Li4 -0.00186 0.00068 -0.00151
Li5 -0.00062 0.00053 -0.00061
Li6 0.00037 -0.00045 -0.00188
Li7 -0.00092 -0.00020 -0.00224
Li8 0.00044 -0.00086 -0.00252
Li9 0.00063 -0.00029 -0.00130
Li10 -0.00041 -0.00084 -0.00048
Li11 0.00009 -0.00110 0.00386
Li12 0.00160 0.00096 0.00393
Li13 -0.00060 -0.00051 -0.00016
Li14 -0.00119 -0.00014 0.00171
Li15 0.00072 0.00024 0.00094
Li16 -0.00522 0.00248 0.00815
Li17 -0.00041 -0.00075 0.00129
Li18 0.00054 0.00041 0.00361
Li19 0.00055 0.00015 0.00131
Ag1 0.00065 -0.00034 -0.00187
Ag2 -0.00026 -0.00094 0.00114
K1 0.00022 0.00087 -0.00071
K2 0.00067 -0.00058 -0.00026
Cl1 0.00329 -0.01467 -0.04709
Cl2 -0.00171 0.00328 0.00098
Cl3 0.00177 -0.00091 -0.00169
Cl4 -0.00182 0.00032 0.00744
Cl5 0.00087 -0.00067 -0.00197
Cl6 0.00033 0.00079 -0.00087
Cl7 0.00026 -0.00212 0.00023
Cl8 0.00410 0.00461 0.00387
Cl9 0.00030 0.00048 -0.00020
Cl10 -0.00234 0.00562 0.00052
Cl11 -0.00094 -0.00017 -0.00063
Cl12 -0.00081 0.00061 -0.00083
Cl13 0.00024 -0.00034 0.00086
Cl14 -0.00022 0.00059 -0.00045
Cl15 0.00017 0.00140 0.00154
Cl16 0.00053 0.00011 -0.00147
Cl17 0.00100 -0.00006 0.00334
Cl18 0.00047 0.00032 0.00162
Cl19 -0.00105 0.00055 0.00134
Cl20 0.00202 0.00399 0.00157
Cl21 0.00104 -0.00027 0.00206
Cl22 -0.00044 -0.00037 0.00064
Cl23 0.00150 0.00028 0.00264
Cl24 -0.00307 0.00059 0.00466
Cl25 0.00005 0.00023 0.00034
Cl26 0.00163 -0.00077 0.00191
Cl27 -0.00030 -0.00277 0.00124
Cl28 -0.00056 0.00028 0.00005
Cl29 0.00067 -0.00059 -0.00140
Cl30 0.00057 -0.00020 0.00037
Cl31 0.00273 -0.00119 -0.00147
Cl32 -0.00005 -0.00013 0.00088

Cl1 moved by -0.00303 -0.00504 -0.01380
Na1 0.00111 0.00000 0.00115
Na2 -0.00368 0.00011 -0.00710
Na3 -0.00003 -0.00043 -0.00017
Na4 0.00074 -0.00020 0.00024
Na5 0.00660 -0.00224 -0.00641
Cu1 -0.00056 -0.00045 0.00000
Cu2 0.00027 -0.00019 -0.00002
Cu3 0.00025 0.00111 0.00125
Cu4 -0.00047 -0.00048 0.00047
Li1 -0.00026 0.00017 0.00006
Li2 0.00002 0.00048 -0.00015
Li3 -0.00024 -0.00109 -0.00030
Li4 -0.00078 0.00049 0.00122
Li5 -0.00012 0.00016 -0.00036
Li6 -0.00146 -0.00014 0.00009
Li7 0.00007 -0.00040 0.00032
Li8 0.00002 0.00125 -0.00008
Li9 -0.00038 0.00008 -0.00069
Li10 -0.00015 0.00059 -0.00122
Li11 0.00034 0.00024 -0.00242
Li12 -0.00038 -0.00094 -0.00387
Li13 -0.00016 0.00063 -0.00108
Li14 0.00086 0.00008 -0.00068
Li15 0.00032 -0.00033 -0.00147
Li16 0.00594 -0.00344 -0.00563
Li17 0.00015 0.00069 0.00056
Li18 0.00011 0.00023 -0.00296
Li19 0.00030 -0.00009 -0.00066
Ag1 -0.00089 -0.00050 0.00068
Ag2 -0.00004 0.00002 0.00104
K1 -0.00045 -0.00030 0.00061
K2 -0.00019 0.00002 0.00050
Cl1 -0.00307 0.01510 0.04642
Cl2 0.00206 -0.00357 -0.00030
Cl3 -0.00182 0.00074 0.00011
Cl4 0.00148 -0.00018 -0.00547
Cl5 0.00101 0.00058 0.00113
Cl6 0.00005 -0.00090 0.00128
Cl7 -0.00022 0.00283 -0.00062
Cl8 -0.00474 -0.00462 -0.00384
Cl9 0.00018 0.00007 -0.00032
Cl10 0.00287 -0.00573 -0.00067
Cl11 -0.00065 -0.00060 -0.00180
Cl12 -0.00093 0.00002 0.00096
Cl13 -0.00009 -0.00048 -0.00196
Cl14 0.00025 0.00108 -0.00036
Cl15 0.00030 0.00060 0.00012
Cl16 0.00033 -0.00009 0.00036
Cl17 0.00037 -0.00052 0.00069
Cl18 0.00018 0.00072 0.00000
Cl19 -0.00067 -0.00005 0.00002
Cl20 -0.00358 -0.00291 -0.00407
Cl21 0.00027 -0.00042 0.00005
Cl22 -0.00047 0.00036 -0.00064
Cl23 0.00157 -0.00033 0.00174
Cl24 0.00116 -0.00183 -0.00633
Cl25 0.00011 0.00000 0.00017
Cl26 0.00037 -0.00010 -0.00033
Cl27 -0.00083 0.00257 0.00009
Cl28 -0.00042 0.00067 -0.00093
Cl29 0.00056 0.00028 0.00083
Cl30 0.00066 -0.00023 0.00021
Cl31 -0.00364 0.00147 0.00038
Cl32 0.00049 0.00034 0.00010

Cl2 moved by 0.01500 0.00000 0.00000
Na1 0.00124 -0.00007 0.00034
Na2 0.00065 -0.00025 0.00046
Na3 0.00024 -0.00045 -0.00066
Na4 0.00004 -0.00052 0.00121
Na5 0.00292 0.00448 -0.00025
Cu1 -0.00122 -0.00009 -0.00139
Cu2 0.00002 -0.00017 -0.00074
Cu3 -0.00010 0.00044 -0.00025
Cu4 -0.00152 -0.00022 0.00015
Li1 0.00078 0.00016 -0.00027
Li2 -0.00081 0.00085 -0.00034
Li3 0.00025 -0.00080 -0.00052
Li4 -0.00146 0.00065 -0.00027
Li5 -0.00022 0.00020 -0.00053
Li6 -0.00001 -0.00076 -0.00045
Li7 -0.00175 0.00015 -0.00148
Li8 0.00268 0.00020 -0.00235
Li9 0.00488 -0.00049 -0.00231
Li10 -0.00250 -0.00053 -0.00056
Li11 0.00023 -0.00087 0.00057
Li12 0.00009 0.00115 -0.00051
Li13 0.00292 0.00174 -0.00087
Li14 -0.00230 -0.00046 0.00082
Li15 0.00003 0.00106 -0.00063
Li16 -0.00035 -0.00029 0.00152
Li17 -0.00162 0.00046 0.00049
Li18 0.00497 -0.00044 -0.00100
Li19 0.00251 0.00023 -0.00109
Ag1 -0.00050 -0.00035 -0.00044
Ag2 0.00040 -0.00087 0.00162
K1 -0.00038 0.00036 0.00010
K2 0.00011 -0.00022 -0.00001
Cl1 0.00050 -0.00247 -0.00147
Cl2 -0.04662 -0.00569 0.00440
Cl3 0.00225 0.00298 0.00245
Cl4 -0.00078 -0.00110 0.00180
Cl5 0.00226 -0.00022 -0.00094
Cl6 0.00634 0.00422 -0.00317
Cl7 -0.00090 0.00047 -0.00184
Cl8 0.00800 -0.00241 0.00200
Cl9 0.00045 0.00024 0.00026
Cl10 0.00110 -0.00027 -0.00016
Cl11 -0.00056 -0.00044 -0.00140
Cl12 0.00705 -0.00167 0.00140
Cl13 -0.00013 -0.00025 -0.00053
Cl14 0.00030 0.00095 -0.00019
Cl15 0.00044 0.00108 0.00056
Cl16 -0.00026 -0.00245 0.00135
Cl17 0.00082 -0.00039 0.00251
Cl18 0.00004 0.00045 0.00119
Cl19 -0.00163 0.00023 -0.00168
Cl20 -0.00106 0.00078 -0.00130
Cl21 0.00161 -0.00047 0.00084
Cl22 -0.00019 0.00008 0.00016
Cl23 0.00473 0.00412 0.00677
Cl24 -0.00078 -0.00070 -0.00092
Cl25 0.00085 -0.00380 -0.00145
Cl26 0.00162 -0.00080 0.00073
Cl27 0.00013 -0.00034 0.00072
Cl28 -0.00036 0.00032 -0.00060
Cl29 0.00003 0.00046 -0.00023
Cl30 0.00456 0.00257 -0.00156
Cl31 0.00022 -0.00016 -0.00047
Cl32 -0.00027 0.00041 0.00038

Cl2 moved by -0.01500 0.00000 0.00000
Na1 0.00049 0.00008 0.00017
Na2 -0.00060 -0.00024 0.00050
Na3 -0.00038 -0.00022 -0.00071
Na4 -0.00022 0.00011 0.00111
Na5 -0.00303 -0.00450 0.00015
Cu1 0.00022 -0.00058 0.00024
Cu2 0.00039 -0.00030 -0.00085
Cu3 0.00012 0.00036 -0.00003
Cu4 0.00010 -0.00048 0.00098
Li1 -0.00127 0.00018 -0.00050
Li2 0.00055 0.00051 -0.00097
Li3 0.00023 0.00020 -0.00073
Li4 -0.00117 0.00053 -0.00001
Li5 -0.00052 0.00050 -0.00045
Li6 -0.00110 0.00017 -0.00134
Li7 0.00091 -0.00074 -0.00045
Li8 -0.00212 0.00017 -0.00009
Li9 -0.00519 0.00042 0.00073
Li10 0.00195 0.00028 -0.00115
Li11 0.00022 0.00008 0.00086
Li12 0.00080 -0.00100 0.00004
Li13 -0.00370 -0.00156 -0.00037
Li14 0.00197 0.00040 0.00021
Li15 0.00100 -0.00115 0.00010
Li16 0.00082 -0.00064 0.00106
Li17 0.00136 -0.00053 0.00138
Li18 -0.00382 0.00080 0.00127
Li19 -0.00176 -0.00015 0.00157
Ag1 0.00026 -0.00049 -0.00075
Ag2 -0.00070 -0.00005 0.00056
K1 0.00016 0.00021 -0.00020
K2 0.00037 -0.00034 0.00025
Cl1 -0.00025 0.00292 0.00082
Cl2 0.04692 0.00533 -0.00376
Cl3 -0.00233 -0.00320 -0.00409
Cl4 0.00048 0.00126 0.00000
Cl5 -0.00033 0.00016 0.00007
Cl6 -0.00586 -0.00423 0.00350
Cl7 0.00092 0.00024 0.00147
Cl8 -0.00855 0.00221 -0.00200
Cl9 0.00003 0.00032 -0.00080
Cl10 -0.00059 0.00022 -0.00001
Cl11 -0.00104 -0.00032 -0.00104
Cl12 -0.00899 0.00235 -0.00131
Cl13 0.00028 -0.00056 -0.00057
Cl14 -0.00027 0.00071 -0.00063
Cl15 0.00003 0.00093 0.00111
Cl16 0.00115 0.00243 -0.00244
Cl17 0.00055 -0.00019 0.00152
Cl18 0.00061 0.00059 0.00043
Cl19 -0.00006 0.00026 0.00298
Cl20 -0.00043 0.00037 -0.00114
Cl21 -0.00031 -0.00023 0.00129
Cl22 -0.00073 -0.00008 -0.00016
Cl23 -0.00164 -0.00411 -0.00231
Cl24 -0.00118 -0.00052 -0.00063
Cl25 -0.00067 0.00403 0.00198
Cl26 0.00038 -0.00007 0.00085
Cl27 -0.00126 0.00013 0.00064
Cl28 -0.00061 0.00062 -0.00029
Cl29 0.00117 -0.00080 -0.00032
Cl30 -0.00339 -0.00305 0.00219
Cl31 -0.00111 0.00043 -0.00060
Cl32 0.00072 -0.00021 0.00061

Cl2 moved by 0.00396 0.01447 0.00000
Na1 0.00097 0.00004 0.00031
Na2 0.00013 -0.00036 -0.00047
Na3 -0.00003 -0.00041 -0.00073
Na4 -0.00041 -0.00162 0.00116
Na5 0.00480 0.01758 -0.00053
Cu1 -0.00128 -0.00013 -0.00170
Cu2 0.00014 -0.00037 -0.00070
Cu3 -0.00005 0.00033 -0.00003
Cu4 -0.00133 -0.00008 -0.00040
Li1 -0.00006 0.00008 -0.00145
Li2 0.00054 0.00039 -0.00122
Li3 -0.00013 -0.00185 -0.00069
Li4 -0.00084 0.00046 0.00066
Li5 -0.00068 -0.00125 -0.00050
Li6 -0.00083 -0.00049 0.00015
Li7 -0.00100 -0.00001 -0.00038
Li8 0.00126 0.00303 -0.00080
Li9 0.00064 0.00305 -0.00094
Li10 -0.00124 0.00035 -0.00104
Li11 -0.00015 -0.00196 0.00075
Li12 0.00138 -0.00052 -0.00001
Li13 0.00196 0.00992 -0.00121
Li14 -0.00102 0.00021 0.00024
Li15 0.00149 -0.00038 -0.00008
Li16 0.00095 -0.00085 0.00083
Li17 -0.00089 0.00044 0.00138
Li18 0.00110 0.00320 0.00013
Li19 0.00111 0.00295 0.00020
Ag1 -0.00025 -0.00027 -0.00072
Ag2 -0.00039 -0.00045 0.00227
K1 -0.00018 0.00039 -0.00018
K2 0.00046 -0.00036 0.00065
Cl1 -0.00216 0.00410 0.00179
Cl2 -0.01743 -0.06285 0.00030
Cl3 0.00361 0.00252 0.00319
Cl4 -0.00143 0.00355 -0.00237
Cl5 0.00111 -0.00052 -0.00037
Cl6 0.00572 0.00237 -0.00284
Cl7 -0.00026 -0.00084 0.00003
Cl8 -0.00080 -0.00107 -0.00009
Cl9 0.00020 -0.00019 -0.00013
Cl10 0.00026 0.00082 -0.00012
Cl11 -0.00072 -0.00036 -0.00142
Cl12 -0.00058 -0.00085 0.00020
Cl13 0.00012 -0.00038 -0.00097
Cl14 0.00026 0.00132 -0.00007
Cl15 0.00028 0.00107 0.00043
Cl16 -0.00165 0.00546 -0.00570
Cl17 0.00056 -0.00054 0.00184
Cl18 0.00022 0.00047 0.00134
Cl19 -0.00100 -0.00091 0.00023
Cl20 -0.00055 0.00126 -0.00128
Cl21 0.00103 -0.00079 0.00116
Cl22 -0.00032 0.00072 0.00000
Cl23 0.00652 0.00346 0.00778
Cl24 -0.00097 -0.00054 -0.00056
Cl25 -0.00321 0.00496 0.00312
Cl26 0.00088 0.00028 0.00073
Cl27 -0.00061 0.00064 0.00062
Cl28 -0.00051 0.00049 -0.00008
Cl29 0.00115 0.00186 -0.00021
Cl30 0.00423 0.00156 -0.00152
Cl31 -0.00056 0.00095 -0.00055
Cl32 0.00039 0.00092 0.00052

Cl2 moved by -0.00396 -0.01447 0.00000
Na1 0.00075 -0.00002 0.00020
Na2 -0.00007 -0.00014 0.00143
Na3 -0.00010 -0.00026 -0.00064
Na4 0.00023 0.00120 0.00116
Na5 -0.00539 -0.01912 0.00047
Cu1 0.00028 -0.00054 0.00054
Cu2 0.00027 -0.00010 -0.00089
Cu3 0.00008 0.00048 -0.00025
Cu4 -0.00008 -0.00063 0.00153
Li1 -0.00043 0.00025 0.00066
Li2 -0.00080 0.00097 -0.00010
Li3 0.00061 0.00125 -0.00056
Li4 -0.00180 0.00071 -0.00095
Li5 -0.00006 0.00194 -0.00048
Li6 -0.00027 -0.00010 -0.00194
Li7 0.00015 -0.00059 -0.00153
Li8 -0.00081 -0.00263 -0.00180
Li9 -0.00035 -0.00325 -0.00108
Li10 0.00068 -0.00058 -0.00065
Li11 0.00059 0.00118 0.00069
Li12 -0.00050 0.00066 -0.00047
Li13 -0.00242 -0.00859 -0.00008
Li14 0.00070 -0.00029 0.00077
Li15 -0.00045 0.00030 -0.00045
Li16 -0.00049 -0.00008 0.00175
Li17 0.00063 -0.00050 0.00047
Li18 -0.00051 -0.00265 0.00055
Li19 -0.00025 -0.00290 0.00045
Ag1 0.00002 -0.00056 -0.00047
Ag2 0.00008 -0.00047 -0.00009
K1 -0.00004 0.00018 0.00009
K2 0.00001 -0.00020 -0.00041
Cl1 0.00247 -0.00371 -0.00247
Cl2 0.01790 0.06276 0.00042
Cl3 -0.00374 -0.00272 -0.00484
Cl4 0.00116 -0.00345 0.00423
Cl5 0.00081 0.00047 -0.00049
Cl6 -0.00524 -0.00245 0.00320
Cl7 0.00029 0.00154 -0.00040
Cl8 0.00001 0.00095 0.00002
Cl9 0.00028 0.00076 -0.00040
Cl10 0.00024 -0.00087 -0.00005
Cl11 -0.00088 -0.00041 -0.00102
Cl12 -0.00113 0.00147 -0.00006
Cl13 0.00004 -0.00044 -0.00012
Cl14 -0.00024 0.00034 -0.00075
Cl15 0.00019 0.00094 0.00123
Cl16 0.00246 -0.00537 0.00449
Cl17 0.00082 -0.00003 0.00218
Cl18 0.00043 0.00056 0.00028
Cl19 -0.00071 0.00140 0.00108
Cl20 -0.00094 -0.00011 -0.00116
Cl21 0.00028 0.00008 0.00096
Cl22 -0.00059 -0.00072 0.00001
Cl23 -0.00336 -0.00346 -0.00327
Cl24 -0.00099 -0.00068 -0.00099
Cl25 0.00330 -0.00467 -0.00255
Cl26 0.00112 -0.00114 0.00085
Cl27 -0.00050 -0.00085 0.00073
Cl28 -0.00047 0.00045 -0.00080
Cl29 0.00006 -0.00219 -0.00034
Cl30 -0.00306 -0.00200 0.00213
Cl31 -0.00033 -0.00066 -0.00052
Cl32 0.00005 -0.00071 0.00047

Cl2 moved by 0.00303 0.00504 0.01380
Na1 0.00053 0.00021 -0.00087
Na2 0.00013 -0.00117 -0.00066
Na3 -0.00034 -0.00034 -0.00191
Na4 -0.00012 -0.00057 0.00133
Na5 0.00181 0.00664 0.00155
Cu1 -0.00118 -0.00019 -0.00196
Cu2 0.00039 -0.00032 -0.00129
Cu3 0.00001 0.00047 -0.00085
Cu4 -0.00136 -0.00036 -0.00059
Li1 -0.00004 -0.00084 -0.00140
Li2 0.00033 0.00045 -0.00096
Li3 0.00009 -0.00101 -0.00024
Li4 -0.00138 0.00064 -0.00070
Li5 -0.00057 -0.00025 0.00000
Li6 -0.00020 0.00038 -0.00123
Li7 -0.00058 -0.00013 -0.00103
Li8 -0.00002 0.00122 0.00031
Li9 -0.00090 0.00117 0.00301
Li10 -0.00124 -0.00007 0.00050
Li11 -0.00001 -0.00079 0.00121
Li12 0.00054 0.00021 0.00089
Li13 0.00060 0.00358 0.00208
Li14 -0.00103 -0.00006 0.00174
Li15 0.00058 0.00017 0.00100
Li16 0.00073 -0.00066 0.00089
Li17 -0.00031 0.00014 0.00082
Li18 0.00000 0.00146 0.00364
Li19 -0.00045 0.00133 0.00117
Ag1 0.00077 -0.00064 -0.00188
Ag2 0.00048 0.00059 0.00032
K1 0.00028 0.00010 -0.00101
K2 0.00009 -0.00002 -0.00057
Cl1 -0.00163 0.00369 0.00027
Cl2 -0.00737 -0.02371 -0.03791
Cl3 0.00453 0.00406 0.00292
Cl4 0.00016 -0.00218 0.00140
Cl5 0.00076 0.00002 -0.00042
Cl6 -0.00045 -0.00094 -0.00086
Cl7 -0.00154 -0.00004 0.00741
Cl8 0.00206 -0.00107 -0.00100
Cl9 0.00077 0.00007 0.00058
Cl10 0.00023 0.00010 -0.00004
Cl11 -0.00105 -0.00055 -0.00055
Cl12 0.00134 -0.00054 -0.00111
Cl13 0.00021 -0.00088 0.00051
Cl14 0.00040 0.00121 0.00097
Cl15 -0.00002 0.00061 0.00121
Cl16 0.00115 -0.00404 0.00068
Cl17 0.00107 -0.00058 0.00284
Cl18 0.00047 0.00082 0.00207
Cl19 -0.00353 0.00041 0.00917
Cl20 -0.00086 0.00085 -0.00073
Cl21 0.00075 -0.00045 0.00107
Cl22 -0.00017 0.00032 0.00072
Cl23 0.00792 0.00577 0.00775
Cl24 -0.00098 -0.00043 -0.00016
Cl25 -0.00254 0.00469 0.00131
Cl26 0.00093 -0.00023 0.00083
Cl27 -0.00049 0.00010 -0.00013
Cl28 -0.00063 0.00096 0.00027
Cl29 0.00073 0.00051 -0.00118
Cl30 0.00040 -0.00070 -0.00060
Cl31 -0.00042 0.00030 -0.00139
Cl32 0.00014 0.00049 0.00075

Cl2 moved by -0.00303 -0.00504 -0.01380
Na1 0.00119 -0.00019 0.00138
Na2 -0.00008 0.00068 0.00162
Na3 0.00021 -0.00033 0.00055
Na4 -0.00005 0.00016 0.00099
Na5 -0.00199 -0.00674 -0.00158
Cu1 0.00017 -0.00048 0.00080
Cu2 0.00002 -0.00015 -0.00030
Cu3 0.00002 0.00033 0.00057
Cu4 -0.00004 -0.00035 0.00173
Li1 -0.00045 0.00116 0.00063
Li2 -0.00060 0.00090 -0.00035
Li3 0.00039 0.00040 -0.00100
Li4 -0.00125 0.00053 0.00042
Li5 -0.00017 0.00094 -0.00097
Li6 -0.00090 -0.00096 -0.00055
Li7 -0.00027 -0.00046 -0.00088
Li8 0.00072 -0.00091 -0.00254
Li9 0.00100 -0.00135 -0.00494
Li10 0.00068 -0.00017 -0.00219
Li11 0.00045 0.00001 0.00023
Li12 0.00034 -0.00008 -0.00137
Li13 -0.00134 -0.00334 -0.00337
Li14 0.00071 -0.00003 -0.00074
Li15 0.00046 -0.00024 -0.00152
Li16 -0.00026 -0.00026 0.00168
Li17 0.00005 -0.00021 0.00103
Li18 0.00076 -0.00096 -0.00305
Li19 0.00107 -0.00123 -0.00089
Ag1 -0.00099 -0.00020 0.00069
Ag2 -0.00078 -0.00152 0.00185
K1 -0.00051 0.00047 0.00092
K2 0.00038 -0.00055 0.00080
Cl1 0.00192 -0.00329 -0.00092
Cl2 0.00774 0.02336 0.03849
Cl3 -0.00471 -0.00433 -0.00460
Cl4 -0.00046 0.00233 0.00040
Cl5 0.00117 -0.00007 -0.00043
Cl6 0.00080 0.00081 0.00130
Cl7 0.00162 0.00076 -0.00803
Cl8 -0.00284 0.00095 0.00092
Cl9 -0.00030 0.00049 -0.00111
Cl10 0.00027 -0.00017 -0.00012
Cl11 -0.00055 -0.00022 -0.00189
Cl12 -0.00305 0.00116 0.00126
Cl13 -0.00005 0.00006 -0.00161
Cl14 -0.00038 0.00046 -0.00178
Cl15 0.00048 0.00140 0.00045
Cl16 -0.00028 0.00405 -0.00176
Cl17 0.00031 0.00000 0.00118
Cl18 0.00018 0.00022 -0.00046
Cl19 0.00174 0.00008 -0.00762
Cl20 -0.00063 0.00030 -0.00171
Cl21 0.00056 -0.00026 0.00104
Cl22 -0.00073 -0.00032 -0.00072
Cl23 -0.00468 -0.00567 -0.00322
Cl24 -0.00098 -0.00078 -0.00139
Cl25 0.00266 -0.00441 -0.00079
Cl26 0.00106 -0.00063 0.00074
Cl27 -0.00063 -0.00031 0.00147
Cl28 -0.00034 -0.00001 -0.00116
Cl29 0.00047 -0.00085 0.00063
Cl30 0.00085 0.00030 0.00117
Cl31 -0.00047 -0.00002 0.00033
Cl32 0.00031 -0.00028 0.00023

Cl3 moved by 0.01500 0.00000 0.00000
Na1 0.00160 -0.00014 0.00024
Na2 0.00568 -0.00166 -0.00275
Na3 0.00064 -0.00059 -0.00047
Na4 0.00276 0.00539 0.00148
Na5 0.00783 -0.00276 0.01143
Cu1 -0.00072 -0.00027 -0.00059
Cu2 -0.00004 -0.00012 -0.00085
Cu3 -0.00043 0.00050 0.00017
Cu4 0.00738 -0.00270 0.00989
Li1 0.00004 0.00011 -0.00050
Li2 -0.00027 0.00068 -0.00073
Li3 0.00012 -0.00023 -0.00083
Li4 -0.00152 0.00063 -0.00020
Li5 0.00014 0.00000 -0.00019
Li6 -0.00013 -0.00045 -0.00085
Li7 -0.00064 -0.00022 -0.00090
Li8 -0.00018 0.00033 -0.00189
Li9 0.00102 -0.00018 -0.00121
Li10 -0.00081 0.00005 -0.00072
Li11 -0.00015 0.00051 0.00055
Li12 -0.00073 0.00040 -0.00071
Li13 -0.00036 -0.00045 -0.00056
Li14 0.00083 0.00045 0.00118
Li15 0.00065 -0.00030 -0.00036
Li16 -0.00156 -0.00077 0.00174
Li17 -0.00054 0.00091 0.00096
Li18 -0.00189 0.00001 0.00075
Li19 0.00316 0.00025 0.00043
Ag1 -0.00069 -0.00038 -0.00130
Ag2 -0.00032 -0.00111 0.00123
K1 -0.00104 0.00058 -0.00029
K2 0.00027 -0.00050 0.00021
Cl1 0.00643 -0.00149 0.00089
Cl2 0.00248 0.00304 0.00372
Cl3 -0.05451 0.00034 -0.02645
Cl4 -0.00001 -0.00001 0.00140
Cl5 0.01079 -0.00250 0.00022
Cl6 0.00096 -0.00037 0.00034
Cl7 0.00515 0.00508 -0.00334
Cl8 0.00055 -0.00018 -0.00031
Cl9 -0.00070 -0.00566 0.00379
Cl10 0.00076 -0.00033 -0.00013
Cl11 -0.00008 -0.00064 -0.00154
Cl12 -0.00036 -0.00302 -0.00153
Cl13 -0.00040 -0.00010 -0.00090
Cl14 0.00366 0.00664 0.00695
Cl15 0.00042 0.00114 0.00081
Cl16 -0.00020 0.00073 -0.00049
Cl17 0.00083 -0.00033 0.00197
Cl18 0.00006 0.00050 0.00035
Cl19 -0.00137 0.00032 0.00133
Cl20 -0.00063 -0.00156 -0.00234
Cl21 0.00078 -0.00042 0.00096
Cl22 -0.00028 -0.00004 -0.00003
Cl23 0.00183 0.00007 0.00249
Cl24 0.00001 -0.00073 -0.00122
Cl25 -0.00034 0.00036 0.00029
Cl26 0.00120 -0.00046 0.00066
Cl27 -0.00003 -0.00037 0.00064
Cl28 -0.00041 0.00032 -0.00017
Cl29 0.00009 -0.00126 0.00048
Cl30 -0.00018 -0.00025 -0.00149
Cl31 0.00338 0.00300 -0.00244
Cl32 0.00000 0.00020 0.00065

Cl3 moved by -0.01500 0.00000 0.00000
Na1 0.00013 0.00015 0.00027
Na2 -0.00525 0.00103 0.00335
Na3 -0.00076 -0.00007 -0.00090
Na4 -0.00288 -0.00583 0.00085
Na5 -0.00786 0.00268 -0.01108
Cu1 -0.00028 -0.00040 -0.00056
Cu2 0.00045 -0.00035 -0.00075
Cu3 0.00046 0.00030 -0.00045
Cu4 -0.00915 0.00220 -0.00956
Li1 -0.00053 0.00022 -0.00028
Li2 0.00001 0.00068 -0.00058
Li3 0.00037 -0.00037 -0.00042
Li4 -0.00111 0.00054 -0.00008
Li5 -0.00088 0.00069 -0.00079
Li6 -0.00097 -0.00014 -0.00094
Li7 -0.00021 -0.00037 -0.00102
Li8 0.00064 0.00007 -0.00072
Li9 -0.00076 -0.00003 -0.00079
Li10 0.00024 -0.00029 -0.00098
Li11 0.00059 -0.00129 0.00089
Li12 0.00161 -0.00026 0.00022
Li13 -0.00040 0.00057 -0.00068
Li14 -0.00144 -0.00046 0.00005
Li15 0.00039 0.00023 -0.00016
Li16 0.00202 -0.00014 0.00085
Li17 0.00026 -0.00097 0.00090
Li18 0.00252 0.00051 -0.00011
Li19 -0.00232 -0.00017 0.00022
Ag1 0.00046 -0.00046 0.00010
Ag2 0.00002 0.00017 0.00095
K1 0.00081 -0.00001 0.00021
K2 0.00021 -0.00006 0.00003
Cl1 -0.00602 0.00188 -0.00151
Cl2 -0.00209 -0.00332 -0.00299
Cl3 0.05460 -0.00059 0.02543
Cl4 -0.00029 0.00015 0.00042
Cl5 -0.00913 0.00253 -0.00111
Cl6 -0.00058 0.00027 0.00007
Cl7 -0.00503 -0.00426 0.00285
Cl8 -0.00130 0.00006 0.00026
Cl9 0.00121 0.00619 -0.00430
Cl10 -0.00026 0.00027 -0.00004
Cl11 -0.00151 -0.00013 -0.00090
Cl12 -0.00136 0.00366 0.00167
Cl13 0.00055 -0.00071 -0.00020
Cl14 -0.00364 -0.00503 -0.00786
Cl15 0.00004 0.00086 0.00085
Cl16 0.00106 -0.00072 -0.00062
Cl17 0.00055 -0.00024 0.00206
Cl18 0.00059 0.00053 0.00127
Cl19 -0.00035 0.00017 0.00003
Cl20 -0.00086 0.00270 -0.00010
Cl21 0.00053 -0.00028 0.00116
Cl22 -0.00063 0.00003 0.00003
Cl23 0.00124 -0.00012 0.00191
Cl24 -0.00197 -0.00049 -0.00033
Cl25 0.00050 -0.00014 0.00023
Cl26 0.00080 -0.00041 0.00092
Cl27 -0.00109 0.00015 0.00071
Cl28 -0.00056 0.00062 -0.00071
Cl29 0.00110 0.00094 -0.00104
Cl30 0.00143 -0.00018 0.00204
Cl31 -0.00433 -0.00279 0.00142
Cl32 0.00045 0.00001 0.00033

Cl3 moved by 0.00396 0.01447 0.00000
Na1 0.00105 -0.00013 -0.00040
Na2 0.00044 0.00165 0.00041
Na3 -0.00027 -0.00029 0.00020
Na4 0.00471 0.01825 0.00182
Na5 -0.00049 0.00099 -0.00087
Cu1 -0.00048 -0.00029 -0.00062
Cu2 0.00034 -0.00032 -0.00039
Cu3 0.00055 0.00005 -0.00065
Cu4 -0.00175 -0.00379 -0.00003
Li1 -0.00027 0.00012 -0.00042
Li2 -0.00013 0.00057 -0.00059
Li3 0.00067 -0.00037 0.00006
Li4 -0.00138 0.00051 -0.00004
Li5 -0.00055 0.00022 0.00055
Li6 -0.00050 -0.00028 -0.00082
Li7 -0.00045 -0.00021 -0.00102
Li8 -0.00016 0.00043 -0.00209
Li9 0.00026 -0.00013 -0.00220
Li10 0.00047 -0.00036 -0.00141
Li11 0.00107 -0.00098 0.00073
Li12 -0.00017 0.00042 0.00031
Li13 -0.00080 -0.00155 -0.00073
Li14 0.00029 0.00296 0.00063
Li15 0.00021 -0.00169 -0.00030
Li16 -0.00047 -0.00036 0.00093
Li17 0.00080 -0.00042 0.00113
Li18 -0.00068 0.00071 0.00023
Li19 0.00303 0.00812 0.00042
Ag1 -0.00052 -0.00039 -0.00140
Ag2 -0.00056 -0.00204 0.00118
K1 -0.00043 0.00062 0.00021
K2 0.00001 -0.00134 0.00016
Cl1 -0.00012 -0.00062 -0.00032
Cl2 0.00380 0.00250 0.00435
Cl3 -0.01392 -0.05615 0.00046
Cl4 -0.00021 -0.00020 0.00087
Cl5 0.00120 -0.00122 -0.00032
Cl6 0.00015 0.00058 0.00023
Cl7 0.00489 0.00337 -0.00309
Cl8 -0.00022 -0.00056 0.00004
Cl9 -0.00190 0.00878 -0.00727
Cl10 0.00024 0.00079 -0.00006
Cl11 -0.00107 0.00022 -0.00132
Cl12 -0.00436 0.00536 0.00333
Cl13 0.00015 0.00004 -0.00068
Cl14 0.00373 0.00475 0.00563
Cl15 0.00028 0.00132 0.00074
Cl16 0.00092 0.00209 -0.00054
Cl17 0.00067 -0.00029 0.00215
Cl18 0.00024 0.00016 0.00080
Cl19 -0.00109 0.00027 0.00125
Cl20 -0.00222 0.00345 0.00063
Cl21 0.00060 -0.00035 0.00129
Cl22 -0.00045 0.00001 -0.00015
Cl23 0.00172 0.00055 0.00231
Cl24 -0.00074 -0.00079 -0.00081
Cl25 0.00024 0.00081 0.00031
Cl26 0.00106 -0.00044 0.00049
Cl27 -0.00071 0.00060 0.00062
Cl28 -0.00055 0.00015 -0.00055
Cl29 -0.00053 0.00303 -0.00284
Cl30 0.00044 -0.00135 -0.00004
Cl31 0.00367 0.00230 -0.00266
Cl32 0.00024 0.00013 0.00009

Cl3 moved by -0.00396 -0.01447 0.00000
Na1 0.00068 0.00014 0.00092
Na2 -0.00042 -0.00213 0.00058
Na3 0.00015 -0.00037 -0.00157
Na4 -0.00532 -0.02027 0.00039
Na5 0.00025 -0.00093 0.00063
Cu1 -0.00052 -0.00038 -0.00053
Cu2 0.00008 -0.00015 -0.00120
Cu3 -0.00052 0.00075 0.00037
Cu4 0.00046 0.00305 0.00128
Li1 -0.00023 0.00021 -0.00037
Li2 -0.00013 0.00079 -0.00072
Li3 -0.00019 -0.00023 -0.00131
Li4 -0.00126 0.00066 -0.00024
Li5 -0.00019 0.00047 -0.00153
Li6 -0.00059 -0.00032 -0.00097
Li7 -0.00040 -0.00039 -0.00090
Li8 0.00061 -0.00003 -0.00051
Li9 -0.00001 -0.00007 0.00020
Li10 -0.00103 0.00012 -0.00030
Li11 -0.00063 0.00019 0.00071
Li12 0.00105 -0.00028 -0.00079
Li13 0.00004 0.00168 -0.00051
Li14 -0.00062 -0.00302 0.00039
Li15 0.00083 0.00160 -0.00023
Li16 0.00094 -0.00057 0.00165
Li17 -0.00106 0.00036 0.00073
Li18 0.00130 -0.00017 0.00043
Li19 -0.00188 -0.00700 0.00018
Ag1 0.00030 -0.00045 0.00021
Ag2 0.00026 0.00111 0.00100
K1 0.00020 -0.00005 -0.00031
K2 0.00047 0.00077 0.00009
Cl1 0.00036 0.00107 -0.00034
Cl2 -0.00337 -0.00279 -0.00359
Cl3 0.01402 0.05632 -0.00187
Cl4 -0.00009 0.00034 0.00095
Cl5 0.00078 0.00115 -0.00053
Cl6 0.00023 -0.00069 0.00018
Cl7 -0.00476 -0.00261 0.00261
Cl8 -0.00053 0.00043 -0.00011
Cl9 0.00232 -0.00817 0.00663
Cl10 0.00026 -0.00085 -0.00011
Cl11 -0.00052 -0.00098 -0.00112
Cl12 0.00255 -0.00465 -0.00313
Cl13 0.00001 -0.00085 -0.00042
Cl14 -0.00374 -0.00306 -0.00651
Cl15 0.00019 0.00068 0.00092
Cl16 -0.00006 -0.00206 -0.00058
Cl17 0.00071 -0.00029 0.00187
Cl18 0.00041 0.00087 0.00082
Cl19 -0.00063 0.00022 0.00010
Cl20 0.00075 -0.00233 -0.00309
Cl21 0.00070 -0.00035 0.00084
Cl22 -0.00046 -0.00002 0.00015
Cl23 0.00135 -0.00061 0.00208
Cl24 -0.00122 -0.00042 -0.00074
Cl25 -0.00008 -0.00059 0.00021
Cl26 0.00093 -0.00042 0.00109
Cl27 -0.00041 -0.00081 0.00073
Cl28 -0.00043 0.00080 -0.00033
Cl29 0.00176 -0.00341 0.00232
Cl30 0.00079 0.00093 0.00059
Cl31 -0.00464 -0.00205 0.00163
Cl32 0.00021 0.00008 0.00090

Cl3 moved by 0.00303 0.00504 0.01380
Na1 0.00150 -0.00040 -0.00079
Na2 -0.00336 0.00163 0.00473
Na3 0.00044 -0.00028 -0.00129
Na4 0.00239 0.00885 0.00318
Na5 0.01141 -0.00404 0.01847
Cu1 -0.00039 -0.00029 -0.00126
Cu2 0.00007 0.00000 -0.00154
Cu3 0.00016 0.00025 -0.00068
Cu4 0.00874 -0.00368 0.01216
Li1 -0.00016 0.00019 -0.00114
Li2 -0.00018 0.00068 -0.00126
Li3 0.00016 -0.00016 -0.00112
Li4 -0.00138 0.00056 -0.00082
Li5 0.00004 0.00116 -0.00090
Li6 -0.00100 -0.00016 -0.00230
Li7 0.00047 -0.00048 -0.00209
Li8 -0.00015 0.00026 -0.00257
Li9 0.00015 -0.00116 -0.00242
Li10 0.00035 -0.00033 -0.00129
Li11 0.00020 -0.00023 0.00154
Li12 0.00025 0.00023 -0.00038
Li13 -0.00050 -0.00070 -0.00030
Li14 0.00242 0.00038 0.00216
Li15 0.00027 -0.00069 0.00016
Li16 -0.00054 -0.00060 0.00256
Li17 -0.00023 0.00027 0.00250
Li18 -0.00089 0.00035 0.00160
Li19 0.00120 0.00132 0.00314
Ag1 -0.00096 -0.00044 -0.00246
Ag2 -0.00034 -0.00090 0.00154
K1 -0.00062 0.00056 -0.00036
K2 0.00006 -0.00063 0.00037
Cl1 0.00191 -0.00051 -0.00127
Cl2 0.00475 0.00417 0.00414
Cl3 -0.03459 -0.01191 -0.06628
Cl4 0.00026 -0.00015 0.00173
Cl5 0.00446 -0.00117 -0.00181
Cl6 0.00022 0.00004 -0.00071
Cl7 -0.00027 -0.00029 -0.00124
Cl8 -0.00061 -0.00009 0.00010
Cl9 0.00118 -0.01015 0.00409
Cl10 0.00033 0.00004 -0.00094
Cl11 -0.00071 -0.00036 -0.00096
Cl12 -0.00388 0.00557 0.00162
Cl13 -0.00007 -0.00016 0.00004
Cl14 0.00831 0.01086 0.01072
Cl15 0.00027 0.00114 0.00216
Cl16 0.00060 0.00079 -0.00163
Cl17 0.00069 -0.00019 0.00271
Cl18 -0.00006 0.00040 0.00181
Cl19 -0.00116 0.00058 0.00227
Cl20 -0.00182 0.00310 -0.00074
Cl21 0.00061 -0.00015 0.00176
Cl22 -0.00047 -0.00013 0.00049
Cl23 0.00195 0.00020 0.00311
Cl24 -0.00024 -0.00061 -0.00101
Cl25 0.00004 0.00044 0.00074
Cl26 0.00091 -0.00068 0.00147
Cl27 -0.00063 0.00011 0.00085
Cl28 -0.00045 0.00024 0.00031
Cl29 0.00079 -0.00186 -0.00019
Cl30 -0.00127 -0.00012 0.00764
Cl31 -0.00084 -0.00050 -0.00144
Cl32 0.00019 -0.00019 0.00127

Cl3 moved by -0.00303 -0.00504 -0.01380
Na1 0.00023 0.00042 0.00130
Na2 0.00359 -0.00215 -0.00385
Na3 -0.00056 -0.00038 -0.00009
Na4 -0.00260 -0.00948 -0.00078
Na5 -0.01085 0.00369 -0.01760
Cu1 -0.00061 -0.00039 0.00011
Cu2 0.00034 -0.00047 -0.00005
Cu3 -0.00013 0.00055 0.00040
Cu4 -0.01111 0.00345 -0.01208
Li1 -0.00033 0.00013 0.00036
Li2 -0.00008 0.00067 -0.00006
Li3 0.00032 -0.00044 -0.00012
Li4 -0.00126 0.00062 0.00053
Li5 -0.00078 -0.00046 -0.00007
Li6 -0.00011 -0.00043 0.00050
Li7 -0.00131 -0.00012 0.00017
Li8 0.00059 0.00014 -0.00003
Li9 0.00011 0.00094 0.00042
Li10 -0.00091 0.00009 -0.00041
Li11 0.00025 -0.00056 -0.00010
Li12 0.00062 -0.00008 -0.00008
Li13 -0.00026 0.00082 -0.00094
Li14 -0.00281 -0.00044 -0.00109
Li15 0.00076 0.00060 -0.00069
Li16 0.00101 -0.00033 0.00001
Li17 -0.00003 -0.00032 -0.00063
Li18 0.00151 0.00019 -0.00094
Li19 -0.00032 -0.00120 -0.00252
Ag1 0.00074 -0.00041 0.00127
Ag2 0.00004 -0.00002 0.00064
K1 0.00039 0.00001 0.00026
K2 0.00041 0.00007 -0.00014
Cl1 -0.00166 0.00095 0.00060
Cl2 -0.00426 -0.00438 -0.00337
Cl3 0.03491 0.01177 0.06473
Cl4 -0.00055 0.00029 0.00009
Cl5 -0.00253 0.00111 0.00096
Cl6 0.00016 -0.00015 0.00112
Cl7 0.00028 0.00098 0.00084
Cl8 -0.00014 -0.00004 -0.00016
Cl9 -0.00071 0.01080 -0.00461
Cl10 0.00017 -0.00010 0.00077
Cl11 -0.00088 -0.00041 -0.00148
Cl12 0.00209 -0.00487 -0.00148
Cl13 0.00023 -0.00066 -0.00113
Cl14 -0.00852 -0.00944 -0.01181
Cl15 0.00019 0.00086 -0.00049
Cl16 0.00026 -0.00078 0.00051
Cl17 0.00069 -0.00038 0.00132
Cl18 0.00071 0.00064 -0.00020
Cl19 -0.00056 -0.00009 -0.00092
Cl20 0.00035 -0.00199 -0.00171
Cl21 0.00070 -0.00055 0.00037
Cl22 -0.00043 0.00012 -0.00049
Cl23 0.00112 -0.00024 0.00128
Cl24 -0.00173 -0.00060 -0.00053
Cl25 0.00012 -0.00022 -0.00022
Cl26 0.00109 -0.00019 0.00011
Cl27 -0.00049 -0.00032 0.00050
Cl28 -0.00052 0.00071 -0.00118
Cl29 0.00041 0.00153 -0.00038
Cl30 0.00244 -0.00031 -0.00688
Cl31 -0.00002 0.00080 0.00035
Cl32 0.00026 0.00039 -0.00028

Cl4 moved by 0.01500 0.00000 0.00000
Na1 0.00161 0.00001 0.00034
Na2 0.00029 -0.00035 0.00050
Na3 0.00031 -0.00069 -0.00010
Na4 -0.00040 -0.00013 0.00085
Na5 0.00885 -0.00184 0.01146
Cu1 -0.00032 -0.00042 -0.00050
Cu2 -0.00090 0.00005 -0.00170
Cu3 -0.00034 0.00060 -0.00110
Cu4 -0.00095 -0.00029 0.00054
Li1 -0.00028 -0.00039 -0.00049
Li2 -0.00045 0.00164 -0.00092
Li3 0.00307 -0.00138 -0.00061
Li4 0.00416 -0.00021 0.00478
Li5 -0.00255 0.00010 -0.00037
Li6 0.00238 -0.00021 -0.00062
Li7 -0.00246 -0.00065 -0.00081
Li8 0.00330 0.00074 -0.00143
Li9 -0.00025 0.00088 -0.00137
Li10 -0.00022 -0.00063 -0.00090
Li11 0.00101 -0.00043 0.00069
Li12 0.00286 0.00011 -0.00028
Li13 -0.00034 -0.00033 -0.00056
Li14 -0.00152 0.00034 0.00015
Li15 0.00005 0.00016 -0.00012
Li16 0.00004 -0.00039 0.00142
Li17 -0.00023 0.00000 0.00092
Li18 0.00095 -0.00014 0.00085
Li19 0.00028 0.00009 0.00020
Ag1 -0.00080 -0.00024 -0.00025
Ag2 0.00025 -0.00053 0.00132
K1 -0.00017 0.00032 -0.00012
K2 -0.00004 -0.00020 0.00031
Cl1 -0.00058 0.00019 -0.00194
Cl2 -0.00044 -0.00135 0.00125
Cl3 0.00011 -0.00018 -0.00035
Cl4 -0.05232 0.00133 -0.01408
Cl5 0.00120 -0.00002 -0.00074
Cl6 -0.00023 0.00025 0.00008
Cl7 -0.00013 0.00057 -0.00021
Cl8 0.00529 0.00441 -0.00305
Cl9 0.00042 0.00025 -0.00033
Cl10 0.00036 -0.00014 -0.00021
Cl11 -0.00068 -0.00051 -0.00090
Cl12 -0.00019 0.00011 0.00001
Cl13 -0.00074 -0.00034 -0.00315
Cl14 0.00012 0.00077 -0.00057
Cl15 0.00160 0.00105 0.00042
Cl16 0.00068 0.00003 -0.00041
Cl17 0.00392 0.00306 0.00690
Cl18 -0.00024 0.00081 0.00087
Cl19 -0.00012 -0.00366 -0.00102
Cl20 -0.00106 0.00044 -0.00098
Cl21 0.00133 -0.00052 0.00112
Cl22 -0.00119 -0.00201 0.00125
Cl23 0.00095 0.00067 0.00228
Cl24 -0.00069 -0.00048 -0.00064
Cl25 0.00074 -0.00017 0.00039
Cl26 0.01028 -0.00335 0.00262
Cl27 -0.00047 -0.00287 -0.00031
Cl28 0.00033 0.00003 -0.00052
Cl29 0.00170 0.00202 0.00173
Cl30 0.00642 -0.00178 0.00166
Cl31 0.00050 0.00000 -0.00091
Cl32 0.00597 0.00577 -0.00239

Cl4 moved by -0.01500 0.00000 0.00000
Na1 0.00012 0.00000 0.00018
Na2 -0.00024 -0.00014 0.00045
Na3 -0.00044 0.00002 -0.00127
Na4 0.00023 -0.00029 0.00147
Na5 -0.00918 0.00193 -0.01206
Cu1 -0.00068 -0.00026 -0.00065
Cu2 0.00131 -0.00052 0.00009
Cu3 0.00037 0.00020 0.00082
Cu4 -0.00046 -0.00042 0.00059
Li1 -0.00021 0.00073 -0.00029
Li2 0.00020 -0.00028 -0.00039
Li3 -0.00260 0.00074 -0.00063
Li4 -0.00668 0.00131 -0.00473
Li5 0.00181 0.00060 -0.00060
Li6 -0.00398 -0.00029 -0.00084
Li7 0.00162 0.00005 -0.00111
Li8 -0.00285 -0.00029 -0.00116
Li9 0.00050 -0.00109 -0.00063
Li10 -0.00034 0.00038 -0.00080
Li11 -0.00057 -0.00036 0.00075
Li12 -0.00162 -0.00008 -0.00048
Li13 -0.00042 0.00047 -0.00068
Li14 0.00120 -0.00041 0.00088
Li15 0.00099 -0.00024 -0.00041
Li16 0.00044 -0.00054 0.00116
Li17 -0.00003 -0.00006 0.00094
Li18 -0.00032 0.00068 -0.00020
Li19 0.00057 -0.00005 0.00044
Ag1 0.00057 -0.00060 -0.00094
Ag2 -0.00055 -0.00040 0.00086
K1 -0.00005 0.00025 0.00003
K2 0.00052 -0.00037 -0.00007
Cl1 0.00083 0.00025 0.00133
Cl2 0.00082 0.00100 -0.00055
Cl3 -0.00017 0.00001 -0.00124
Cl4 0.05209 -0.00120 0.01596
Cl5 0.00073 -0.00004 -0.00012
Cl6 0.00061 -0.00036 0.00033
Cl7 0.00016 0.00014 -0.00020
Cl8 -0.00595 -0.00443 0.00292
Cl9 0.00006 0.00031 -0.00020
Cl10 0.00013 0.00009 0.00004
Cl11 -0.00092 -0.00026 -0.00154
Cl12 -0.00154 0.00053 0.00012
Cl13 0.00091 -0.00047 0.00201
Cl14 -0.00009 0.00090 -0.00025
Cl15 -0.00114 0.00097 0.00125
Cl16 0.00018 -0.00002 -0.00071
Cl17 -0.00252 -0.00358 -0.00281
Cl18 0.00090 0.00023 0.00075
Cl19 -0.00157 0.00417 0.00238
Cl20 -0.00043 0.00071 -0.00146
Cl21 -0.00002 -0.00018 0.00100
Cl22 0.00026 0.00204 -0.00128
Cl23 0.00212 -0.00072 0.00211
Cl24 -0.00127 -0.00073 -0.00090
Cl25 -0.00058 0.00038 0.00013
Cl26 -0.00803 0.00239 -0.00098
Cl27 -0.00067 0.00267 0.00167
Cl28 -0.00131 0.00091 -0.00036
Cl29 -0.00050 -0.00238 -0.00231
Cl30 -0.00532 0.00140 -0.00111
Cl31 -0.00139 0.00028 -0.00017
Cl32 -0.00562 -0.00569 0.00345

Cl4 moved by 0.00396 0.01447 0.00000
Na1 0.00098 -0.00014 -0.00066
Na2 0.00005 -0.00028 0.00046
Na3 -0.00021 -0.00035 0.00033
Na4 -0.00039 -0.00003 0.00056
Na5 0.00045 0.00107 0.00044
Cu1 -0.00097 -0.00199 -0.00073
Cu2 -0.00009 0.00003 -0.00043
Cu3 -0.00043 0.00074 -0.00150
Cu4 -0.00079 -0.00040 0.00062
Li1 -0.00071 -0.00176 -0.00036
Li2 0.00087 0.00026 -0.00048
Li3 0.00025 -0.00135 -0.00044
Li4 -0.00079 0.00335 -0.00032
Li5 -0.00141 0.00072 -0.00089
Li6 0.00028 0.00255 -0.00093
Li7 -0.00144 0.00008 -0.00120
Li8 0.00133 0.00477 -0.00178
Li9 0.00113 -0.00061 -0.00078
Li10 -0.00071 -0.00196 -0.00089
Li11 0.00038 -0.00059 -0.00046
Li12 0.00128 0.00293 -0.00031
Li13 -0.00077 -0.00161 -0.00069
Li14 -0.00091 0.00039 0.00104
Li15 0.00124 -0.00030 -0.00084
Li16 0.00025 -0.00034 0.00108
Li17 -0.00017 -0.00018 0.00097
Li18 0.00013 0.00027 0.00147
Li19 0.00087 -0.00003 0.00104
Ag1 0.00063 -0.00073 -0.00107
Ag2 -0.00010 -0.00048 0.00113
K1 0.00012 0.00012 0.00048
K2 0.00022 -0.00016 0.00006
Cl1 -0.00013 -0.00073 -0.00012
Cl2 -0.00113 0.00336 -0.00295
Cl3 -0.00007 -0.00036 -0.00080
Cl4 -0.01281 -0.04041 0.00259
Cl5 0.00099 -0.00006 -0.00079
Cl6 0.00034 0.00070 0.00021
Cl7 0.00008 0.00034 -0.00060
Cl8 0.00538 0.00293 -0.00307
Cl9 0.00030 0.00028 -0.00039
Cl10 0.00018 0.00000 0.00033
Cl11 -0.00086 -0.00074 -0.00104
Cl12 -0.00088 0.00102 0.00003
Cl13 -0.00016 -0.00149 -0.00085
Cl14 0.00010 0.00085 -0.00012
Cl15 0.00040 0.00018 0.00075
Cl16 0.00053 0.00064 -0.00058
Cl17 0.00565 0.00254 0.00794
Cl18 0.00063 0.00129 0.00065
Cl19 -0.00454 0.00568 0.00376
Cl20 -0.00085 0.00053 -0.00078
Cl21 0.00044 0.00059 0.00103
Cl22 -0.00265 0.00651 -0.00519
Cl23 0.00203 0.00206 0.00224
Cl24 -0.00064 -0.00029 -0.00049
Cl25 0.00001 0.00096 0.00026
Cl26 0.00064 -0.00145 0.00069
Cl27 -0.00328 0.00479 0.00302
Cl28 -0.00022 0.00144 -0.00066
Cl29 0.00299 0.00201 0.00249
Cl30 0.00075 -0.00124 0.00037
Cl31 -0.00036 -0.00031 -0.00042
Cl32 0.00654 0.00437 -0.00249

Cl4 moved by -0.00396 -0.01447 0.00000
Na1 0.00075 0.00016 0.00117
Na2 0.00000 -0.00021 0.00049
Na3 0.00008 -0.00032 -0.00169
Na4 0.00021 -0.00039 0.00176
Na5 -0.00053 -0.00107 -0.00043
Cu1 -0.00003 0.00132 -0.00041
Cu2 0.00051 -0.00051 -0.00115
Cu3 0.00046 0.00007 0.00121
Cu4 -0.00063 -0.00030 0.00051
Li1 0.00021 0.00209 -0.00042
Li2 -0.00113 0.00109 -0.00083
Li3 0.00007 0.00017 -0.00082
Li4 -0.00188 -0.00217 -0.00002
Li5 0.00068 -0.00004 -0.00009
Li6 -0.00137 -0.00313 -0.00086
Li7 0.00059 -0.00067 -0.00072
Li8 -0.00063 -0.00345 -0.00085
Li9 -0.00087 0.00041 -0.00122
Li10 0.00014 0.00172 -0.00081
Li11 0.00006 -0.00020 0.00190
Li12 -0.00041 -0.00277 -0.00016
Li13 0.00001 0.00174 -0.00054
Li14 0.00058 -0.00046 -0.00003
Li15 -0.00020 0.00021 0.00031
Li16 0.00022 -0.00059 0.00149
Li17 -0.00009 0.00012 0.00089
Li18 0.00050 0.00027 -0.00081
Li19 -0.00002 0.00008 -0.00039
Ag1 -0.00085 -0.00011 -0.00013
Ag2 -0.00020 -0.00045 0.00106
K1 -0.00034 0.00045 -0.00057
K2 0.00025 -0.00041 0.00019
Cl1 0.00039 0.00118 -0.00050
Cl2 0.00148 -0.00364 0.00358
Cl3 0.00001 0.00019 -0.00079
Cl4 0.01234 0.04025 -0.00091
Cl5 0.00094 0.00001 -0.00007
Cl6 0.00004 -0.00081 0.00019
Cl7 -0.00005 0.00037 0.00018
Cl8 -0.00602 -0.00302 0.00295
Cl9 0.00018 0.00028 -0.00014
Cl10 0.00032 -0.00005 -0.00050
Cl11 -0.00073 -0.00002 -0.00140
Cl12 -0.00086 -0.00040 0.00010
Cl13 0.00032 0.00068 -0.00030
Cl14 -0.00007 0.00081 -0.00070
Cl15 0.00007 0.00182 0.00091
Cl16 0.00033 -0.00063 -0.00054
Cl17 -0.00419 -0.00308 -0.00382
Cl18 0.00003 -0.00026 0.00096
Cl19 0.00275 -0.00511 -0.00236
Cl20 -0.00063 0.00061 -0.00166
Cl21 0.00086 -0.00129 0.00109
Cl22 0.00179 -0.00663 0.00530
Cl23 0.00104 -0.00211 0.00215
Cl24 -0.00132 -0.00093 -0.00106
Cl25 0.00015 -0.00074 0.00026
Cl26 0.00132 0.00060 0.00088
Cl27 0.00221 -0.00507 -0.00171
Cl28 -0.00075 -0.00049 -0.00022
Cl29 -0.00183 -0.00237 -0.00309
Cl30 0.00050 0.00081 0.00022
Cl31 -0.00053 0.00059 -0.00065
Cl32 -0.00622 -0.00422 0.00353

Cl4 moved by 0.00303 0.00504 0.01380
Na1 0.00103 -0.00091 -0.00075
Na2 -0.00031 -0.00023 -0.00069
Na3 0.00037 0.00030 -0.00086
Na4 -0.00035 -0.00023 0.00015
Na5 0.01151 -0.00219 0.01832
Cu1 -0.00040 -0.00047 -0.00013
Cu2 0.00013 -0.00006 -0.00067
Cu3 -0.00042 0.00047 -0.00179
Cu4 -0.00077 -0.00034 -0.00007
Li1 -0.00047 -0.00052 0.00009
Li2 0.00000 0.00076 0.00046
Li3 0.00036 -0.00119 0.00253
Li4 0.00386 0.00021 0.01034
Li5 -0.00127 0.00031 0.00054
Li6 -0.00052 0.00073 0.00233
Li7 -0.00134 -0.00022 0.00039
Li8 0.00086 0.00196 0.00161
Li9 0.00019 0.00011 0.00013
Li10 -0.00055 -0.00069 -0.00041
Li11 0.00030 -0.00141 -0.00051
Li12 0.00173 0.00086 0.00248
Li13 -0.00049 -0.00052 -0.00038
Li14 -0.00031 0.00011 0.00038
Li15 0.00108 -0.00024 -0.00061
Li16 0.00115 -0.00076 0.00024
Li17 -0.00016 -0.00005 0.00035
Li18 0.00074 0.00111 -0.00009
Li19 0.00038 0.00016 -0.00024
Ag1 0.00035 -0.00064 -0.00102
Ag2 -0.00053 -0.00021 -0.00050
K1 -0.00021 0.00048 -0.00056
K2 0.00066 -0.00037 -0.00068
Cl1 -0.00148 0.00030 0.00611
Cl2 0.00049 -0.00246 0.00087
Cl3 0.00042 -0.00035 0.00003
Cl4 -0.02402 -0.00841 -0.05985
Cl5 0.00064 -0.00024 0.00006
Cl6 0.00017 0.00021 0.00070
Cl7 0.00002 -0.00031 0.00063
Cl8 -0.00093 -0.00099 -0.00108
Cl9 0.00014 0.00002 0.00026
Cl10 0.00007 0.00034 0.00066
Cl11 -0.00054 -0.00059 -0.00052
Cl12 -0.00095 0.00047 0.00019
Cl13 -0.00149 -0.00088 0.00766
Cl14 0.00004 0.00111 0.00026
Cl15 0.00003 0.00079 0.00069
Cl16 0.00052 0.00014 0.00029
Cl17 0.00701 0.00433 0.00790
Cl18 0.00006 0.00084 0.00118
Cl19 -0.00350 0.00487 0.00164
Cl20 -0.00054 0.00112 -0.00002
Cl21 0.00085 -0.00023 0.00010
Cl22 -0.00005 -0.00331 0.00045
Cl23 0.00164 0.00071 0.00129
Cl24 -0.00072 -0.00017 0.00026
Cl25 0.00008 0.00034 -0.00048
Cl26 0.00293 -0.00139 -0.00050
Cl27 -0.00270 0.00435 0.00146
Cl28 -0.00040 0.00082 -0.00046
Cl29 0.00348 0.00306 0.00205
Cl30 0.00231 -0.00101 -0.00049
Cl31 -0.00077 0.00017 -0.00044
Cl32 0.00057 0.00000 -0.00129

Cl4 moved by -0.00303 -0.00504 -0.01380
Na1 0.00070 0.00091 0.00127
Na2 0.00037 -0.00026 0.00165
Na3 -0.00050 -0.00097 -0.00050
Na4 0.00018 -0.00019 0.00217
Na5 -0.01248 0.00248 -0.01950
Cu1 -0.00061 -0.00021 -0.00102
Cu2 0.00028 -0.00041 -0.00091
Cu3 0.00045 0.00033 0.00150
Cu4 -0.00064 -0.00036 0.00120
Li1 -0.00003 0.00084 -0.00087
Li2 -0.00026 0.00059 -0.00177
Li3 0.00010 0.00051 -0.00377
Li4 -0.00597 0.00074 -0.00985
Li5 0.00053 0.00037 -0.00153
Li6 -0.00068 -0.00131 -0.00407
Li7 0.00049 -0.00037 -0.00229
Li8 -0.00038 -0.00146 -0.00422
Li9 0.00006 -0.00031 -0.00212
Li10 0.00000 0.00046 -0.00129
Li11 0.00013 0.00063 0.00195
Li12 -0.00073 -0.00075 -0.00303
Li13 -0.00026 0.00067 -0.00086
Li14 -0.00001 -0.00018 0.00063
Li15 -0.00004 0.00016 0.00007
Li16 -0.00069 -0.00016 0.00233
Li17 -0.00010 -0.00001 0.00150
Li18 -0.00011 -0.00059 0.00073
Li19 0.00048 -0.00011 0.00088
Ag1 -0.00058 -0.00019 -0.00017
Ag2 0.00022 -0.00071 0.00267
K1 -0.00001 0.00009 0.00047
K2 -0.00018 -0.00020 0.00092
Cl1 0.00178 0.00014 -0.00691
Cl2 -0.00012 0.00212 -0.00016
Cl3 -0.00048 0.00019 -0.00162
Cl4 0.02390 0.00842 0.06190
Cl5 0.00129 0.00019 -0.00092
Cl6 0.00021 -0.00032 -0.00028
Cl7 0.00002 0.00102 -0.00104
Cl8 0.00014 0.00084 0.00105
Cl9 0.00033 0.00054 -0.00079
Cl10 0.00044 -0.00040 -0.00082
Cl11 -0.00106 -0.00017 -0.00191
Cl12 -0.00079 0.00015 -0.00006
Cl13 0.00160 0.00005 -0.00856
Cl14 -0.00002 0.00056 -0.00109
Cl15 0.00044 0.00121 0.00097
Cl16 0.00033 -0.00013 -0.00140
Cl17 -0.00547 -0.00478 -0.00373
Cl18 0.00059 0.00020 0.00043
Cl19 0.00175 -0.00432 -0.00029
Cl20 -0.00094 0.00003 -0.00242
Cl21 0.00046 -0.00047 0.00202
Cl22 -0.00087 0.00332 -0.00048
Cl23 0.00143 -0.00076 0.00310
Cl24 -0.00123 -0.00105 -0.00181
Cl25 0.00008 -0.00013 0.00100
Cl26 -0.00097 0.00053 0.00206
Cl27 0.00161 -0.00462 -0.00011
Cl28 -0.00057 0.00013 -0.00043
Cl29 -0.00235 -0.00346 -0.00266
Cl30 -0.00106 0.00058 0.00109
Cl31 -0.00011 0.00011 -0.00062
Cl32 -0.00008 0.00025 0.00226

Cl5 moved by 0.01500 0.00000 0.00000
Na1 0.00004 0.00027 0.00071
Na2 -0.00210 -0.00054 0.00030
Na3 -0.00134 -0.00005 -0.00036
Na4 -0.00041 0.00083 0.00062
Na5 -0.00140 0.00044 -0.00039
Cu1 -0.00053 -0.00046 -0.00039
Cu2 0.00060 -0.00042 -0.00055
Cu3 -0.00035 0.00019 -0.00022
Cu4 0.00736 -0.00297 -0.00465
Li1 -0.00044 0.00018 -0.00024
Li2 0.00017 0.00059 -0.00060
Li3 0.00007 -0.00031 -0.00054
Li4 -0.00135 0.00064 -0.00003
Li5 -0.00047 0.00043 -0.00049
Li6 -0.00078 -0.00020 -0.00083
Li7 0.00013 -0.00046 -0.00063
Li8 -0.00018 0.00035 -0.00097
Li9 -0.00040 0.00002 -0.00135
Li10 0.00068 -0.00008 -0.00069
Li11 0.00028 -0.00084 0.00056
Li12 0.00113 -0.00045 0.00052
Li13 -0.00104 0.00025 -0.00038
Li14 0.00496 -0.00052 0.00431
Li15 0.00062 -0.00058 -0.00017
Li16 0.00246 -0.00296 0.00128
Li17 0.00282 0.00016 0.00093
Li18 0.00426 -0.00036 -0.00081
Li19 -0.00159 -0.00052 0.00010
Ag1 0.00082 -0.00043 -0.00014
Ag2 -0.00057 0.00066 0.00048
K1 0.00390 -0.00052 0.00743
K2 0.00058 -0.00064 0.00009
Cl1 0.00681 0.00599 -0.00397
Cl2 0.00148 -0.00036 -0.00008
Cl3 0.01008 -0.00264 0.00177
Cl4 0.00009 0.00003 0.00052
Cl5 -0.05750 0.00560 0.00361
Cl6 0.00075 -0.00453 -0.00153
Cl7 0.00567 -0.00165 0.00156
Cl8 -0.00127 -0.00019 -0.00317
Cl9 0.00997 0.00907 -0.00612
Cl10 -0.00034 0.00082 0.00011
Cl11 -0.00128 -0.00067 -0.00095
Cl12 0.00141 0.00371 0.00356
Cl13 0.00064 -0.00071 -0.00061
Cl14 0.00217 -0.00706 -0.00591
Cl15 -0.00012 0.00110 0.00078
Cl16 0.00116 -0.00011 -0.00047
Cl17 0.00086 -0.00031 0.00194
Cl18 0.00101 0.00052 0.00051
Cl19 -0.00056 0.00017 0.00023
Cl20 -0.00010 0.00034 -0.00101
Cl21 0.00038 -0.00033 0.00118
Cl22 -0.00015 -0.00003 0.00043
Cl23 0.00167 -0.00011 0.00186
Cl24 -0.00088 0.00103 0.00075
Cl25 0.00037 0.00026 0.00040
Cl26 0.00076 -0.00029 0.00067
Cl27 -0.00104 0.00024 0.00048
Cl28 -0.00101 0.00058 -0.00063
Cl29 0.00136 -0.00044 -0.00047
Cl30 0.00071 -0.00036 0.00083
Cl31 -0.00145 -0.00143 0.00050
Cl32 0.00039 0.00007 0.00030

Cl5 moved by -0.01500 0.00000 0.00000
Na1 0.00169 -0.00027 -0.00020
Na2 0.00217 0.00006 0.00068
Na3 0.00122 -0.00061 -0.00099
Na4 0.00025 -0.00126 0.00170
Na5 0.00125 -0.00042 0.00028
Cu1 -0.00047 -0.00021 -0.00076
Cu2 -0.00019 -0.00005 -0.00104
Cu3 0.00037 0.00062 -0.00006
Cu4 -0.00774 0.00197 0.00495
Li1 -0.00005 0.00015 -0.00054
Li2 -0.00044 0.00077 -0.00072
Li3 0.00041 -0.00029 -0.00071
Li4 -0.00129 0.00054 -0.00025
Li5 -0.00026 0.00026 -0.00048
Li6 -0.00032 -0.00039 -0.00096
Li7 -0.00097 -0.00014 -0.00128
Li8 0.00063 0.00005 -0.00163
Li9 0.00066 -0.00023 -0.00065
Li10 -0.00124 -0.00016 -0.00101
Li11 0.00016 0.00007 0.00088
Li12 -0.00026 0.00059 -0.00100
Li13 0.00028 -0.00012 -0.00086
Li14 -0.00516 0.00040 -0.00298
Li15 0.00041 0.00049 -0.00035
Li16 -0.00203 0.00201 0.00130
Li17 -0.00309 -0.00016 0.00094
Li18 -0.00415 0.00107 0.00184
Li19 0.00246 0.00056 0.00054
Ag1 -0.00105 -0.00041 -0.00106
Ag2 0.00025 -0.00160 0.00171
K1 -0.00411 0.00111 -0.00767
K2 -0.00010 0.00007 0.00015
Cl1 -0.00668 -0.00569 0.00341
Cl2 -0.00111 0.00004 0.00078
Cl3 -0.00985 0.00239 -0.00329
Cl4 -0.00038 0.00011 0.00130
Cl5 0.05854 -0.00553 -0.00413
Cl6 -0.00034 0.00442 0.00194
Cl7 -0.00578 0.00242 -0.00203
Cl8 0.00055 0.00006 0.00307
Cl9 -0.00935 -0.00834 0.00547
Cl10 0.00084 -0.00087 -0.00028
Cl11 -0.00031 -0.00010 -0.00149
Cl12 -0.00312 -0.00303 -0.00337
Cl13 -0.00048 -0.00010 -0.00049
Cl14 -0.00214 0.00866 0.00504
Cl15 0.00058 0.00090 0.00088
Cl16 -0.00030 0.00013 -0.00064
Cl17 0.00051 -0.00026 0.00208
Cl18 -0.00037 0.00051 0.00111
Cl19 -0.00116 0.00033 0.00113
Cl20 -0.00139 0.00081 -0.00144
Cl21 0.00092 -0.00036 0.00094
Cl22 -0.00076 0.00002 -0.00043
Cl23 0.00140 0.00006 0.00253
Cl24 -0.00108 -0.00226 -0.00231
Cl25 -0.00021 -0.00004 0.00013
Cl26 0.00124 -0.00058 0.00091
Cl27 -0.00008 -0.00045 0.00087
Cl28 0.00004 0.00036 -0.00025
Cl29 -0.00016 0.00010 -0.00008
Cl30 0.00051 -0.00006 -0.00024
Cl31 0.00055 0.00174 -0.00159
Cl32 0.00006 0.00014 0.00069

Cl5 moved by 0.00396 0.01447 0.00000
Na1 0.00122 -0.00019 -0.00002
Na2 -0.00091 0.00007 -0.00001
Na3 -0.00055 -0.00013 -0.00011
Na4 0.00078 -0.00072 0.00107
Na5 -0.00071 0.00041 0.00037
Cu1 -0.00054 -0.00030 -0.00072
Cu2 0.00006 -0.00027 -0.00014
Cu3 -0.00044 -0.00060 -0.00019
Cu4 -0.00043 -0.00302 -0.00036
Li1 -0.00021 0.00024 -0.00044
Li2 -0.00012 0.00058 -0.00061
Li3 0.00020 -0.00045 -0.00054
Li4 -0.00122 0.00053 0.00021
Li5 0.00027 0.00024 0.00046
Li6 -0.00061 -0.00036 -0.00080
Li7 -0.00038 -0.00025 -0.00096
Li8 0.00023 0.00035 -0.00141
Li9 -0.00044 0.00017 -0.00192
Li10 -0.00009 -0.00023 -0.00213
Li11 -0.00026 -0.00241 0.00071
Li12 0.00021 0.00008 0.00108
Li13 0.00047 -0.00024 -0.00124
Li14 0.00068 0.00294 0.00058
Li15 0.00010 -0.00198 -0.00034
Li16 -0.00001 -0.00295 0.00109
Li17 -0.00072 -0.00051 0.00115
Li18 0.00058 0.00288 0.00046
Li19 -0.00053 0.00038 0.00012
Ag1 -0.00006 -0.00043 -0.00149
Ag2 0.00059 -0.00097 0.00169
K1 -0.00001 0.00069 0.00005
K2 0.00015 -0.00149 0.00017
Cl1 0.00678 0.00420 -0.00390
Cl2 0.00035 -0.00067 0.00048
Cl3 0.00016 -0.00127 -0.00060
Cl4 -0.00008 0.00003 0.00059
Cl5 -0.00899 -0.02861 0.00028
Cl6 -0.00403 0.00690 0.00389
Cl7 0.00011 -0.00067 -0.00010
Cl8 -0.00069 -0.00136 -0.00008
Cl9 0.00699 0.00456 -0.00431
Cl10 0.00080 0.00238 -0.00004
Cl11 -0.00101 0.00075 -0.00254
Cl12 0.00351 0.00372 0.00490
Cl13 0.00012 -0.00008 -0.00070
Cl14 -0.00259 0.00505 0.00332
Cl15 0.00029 0.00146 0.00078
Cl16 0.00040 0.00074 -0.00052
Cl17 0.00077 -0.00008 0.00204
Cl18 0.00041 0.00027 0.00088
Cl19 -0.00089 0.00023 0.00090
Cl20 -0.00064 0.00135 -0.00132
Cl21 0.00060 -0.00037 0.00142
Cl22 -0.00044 -0.00002 -0.00004
Cl23 0.00151 -0.00003 0.00255
Cl24 0.00031 0.00140 0.00132
Cl25 0.00027 0.00093 0.00028
Cl26 0.00108 -0.00044 0.00029
Cl27 -0.00037 0.00073 0.00066
Cl28 -0.00058 0.00008 -0.00057
Cl29 0.00049 0.00076 -0.00025
Cl30 0.00051 -0.00070 0.00028
Cl31 -0.00264 0.00649 -0.00610
Cl32 0.00021 0.00017 0.00036

Cl5 moved by -0.00396 -0.01447 0.00000
Na1 0.00051 0.00020 0.00053
Na2 0.00097 -0.00057 0.00096
Na3 0.00042 -0.00054 -0.00126
Na4 -0.00096 0.00029 0.00125
Na5 0.00056 -0.00040 -0.00047
Cu1 -0.00046 -0.00038 -0.00043
Cu2 0.00035 -0.00020 -0.00145
Cu3 0.00048 0.00141 -0.00009
Cu4 -0.00111 0.00231 0.00156
Li1 -0.00028 0.00008 -0.00035
Li2 -0.00014 0.00077 -0.00070
Li3 0.00028 -0.00015 -0.00071
Li4 -0.00142 0.00065 -0.00050
Li5 -0.00101 0.00045 -0.00144
Li6 -0.00049 -0.00023 -0.00099
Li7 -0.00046 -0.00035 -0.00095
Li8 0.00021 0.00005 -0.00118
Li9 0.00069 -0.00037 -0.00008
Li10 -0.00047 0.00000 0.00043
Li11 0.00070 0.00162 0.00073
Li12 0.00067 0.00005 -0.00156
Li13 -0.00123 0.00037 0.00000
Li14 -0.00101 -0.00302 0.00041
Li15 0.00094 0.00190 -0.00019
Li16 0.00034 0.00156 0.00149
Li17 0.00063 0.00099 0.00070
Li18 0.00008 -0.00237 0.00016
Li19 0.00138 -0.00033 0.00053
Ag1 -0.00017 -0.00041 0.00030
Ag2 -0.00089 0.00005 0.00049
K1 -0.00016 -0.00013 -0.00003
K2 0.00032 0.00093 0.00008
Cl1 -0.00665 -0.00380 0.00332
Cl2 0.00003 0.00033 0.00020
Cl3 -0.00026 0.00111 -0.00099
Cl4 -0.00022 0.00012 0.00122
Cl5 0.01093 0.02854 -0.00143
Cl6 0.00432 -0.00691 -0.00341
Cl7 -0.00006 0.00137 -0.00031
Cl8 -0.00004 0.00123 -0.00003
Cl9 -0.00642 -0.00400 0.00373
Cl10 -0.00030 -0.00243 -0.00012
Cl11 -0.00059 -0.00150 0.00009
Cl12 -0.00516 -0.00304 -0.00467
Cl13 0.00004 -0.00074 -0.00040
Cl14 0.00267 -0.00338 -0.00417
Cl15 0.00018 0.00054 0.00088
Cl16 0.00046 -0.00073 -0.00060
Cl17 0.00060 -0.00049 0.00197
Cl18 0.00024 0.00077 0.00074
Cl19 -0.00083 0.00026 0.00046
Cl20 -0.00085 -0.00020 -0.00112
Cl21 0.00070 -0.00033 0.00070
Cl22 -0.00047 0.00001 0.00004
Cl23 0.00156 -0.00002 0.00185
Cl24 -0.00230 -0.00265 -0.00290
Cl25 -0.00011 -0.00071 0.00024
Cl26 0.00092 -0.00042 0.00129
Cl27 -0.00075 -0.00094 0.00070
Cl28 -0.00039 0.00087 -0.00032
Cl29 0.00071 -0.00110 -0.00031
Cl30 0.00072 0.00028 0.00029
Cl31 0.00181 -0.00633 0.00515
Cl32 0.00024 0.00004 0.00062

Cl5 moved by 0.00303 0.00504 0.01380
Na1 0.00150 -0.00023 -0.00035
Na2 -0.00058 -0.00042 0.00112
Na3 -0.00003 -0.00028 -0.00108
Na4 0.00003 -0.00029 0.00231
Na5 -0.00025 0.00019 0.00005
Cu1 -0.00054 -0.00059 -0.00118
Cu2 0.00011 0.00001 -0.00137
Cu3 -0.00082 0.00011 -0.00051
Cu4 -0.00306 -0.00095 0.00308
Li1 -0.00006 0.00013 -0.00113
Li2 -0.00008 0.00065 -0.00146
Li3 0.00017 -0.00032 -0.00121
Li4 -0.00125 0.00080 -0.00069
Li5 -0.00047 0.00048 -0.00098
Li6 -0.00059 -0.00030 -0.00159
Li7 -0.00102 -0.00008 -0.00242
Li8 0.00130 -0.00007 -0.00235
Li9 -0.00047 0.00003 -0.00224
Li10 -0.00008 -0.00127 -0.00201
Li11 -0.00003 -0.00111 0.00111
Li12 0.00094 0.00095 -0.00044
Li13 0.00013 -0.00013 -0.00088
Li14 0.00280 0.00044 0.00727
Li15 0.00042 -0.00075 0.00009
Li16 0.00052 -0.00134 0.00416
Li17 -0.00022 -0.00052 0.00398
Li18 -0.00059 0.00155 0.00373
Li19 -0.00029 0.00014 0.00184
Ag1 -0.00029 -0.00067 -0.00211
Ag2 0.00003 -0.00028 0.00207
K1 0.00841 -0.00146 0.01813
K2 0.00012 -0.00073 0.00047
Cl1 0.00016 -0.00019 -0.00198
Cl2 -0.00008 -0.00018 0.00038
Cl3 0.00173 -0.00084 -0.00196
Cl4 -0.00038 -0.00021 0.00140
Cl5 -0.00538 -0.00958 -0.05648
Cl6 -0.00278 0.00554 0.00124
Cl7 0.00152 -0.00062 -0.00088
Cl8 -0.00290 0.00018 0.00974
Cl9 -0.00269 -0.00290 -0.00028
Cl10 0.00047 0.00083 -0.00092
Cl11 -0.00069 -0.00115 -0.00114
Cl12 0.00424 0.00523 0.00419
Cl13 -0.00006 -0.00028 -0.00022
Cl14 -0.00372 0.00910 0.00407
Cl15 0.00025 0.00122 0.00147
Cl16 0.00059 0.00010 -0.00145
Cl17 0.00082 -0.00026 0.00337
Cl18 0.00025 0.00054 0.00127
Cl19 -0.00099 0.00035 0.00154
Cl20 -0.00072 0.00096 -0.00197
Cl21 0.00080 -0.00006 0.00209
Cl22 0.00003 -0.00020 0.00131
Cl23 0.00146 0.00033 0.00296
Cl24 0.00054 0.00172 0.00076
Cl25 0.00045 0.00038 0.00101
Cl26 0.00109 -0.00081 0.00163
Cl27 -0.00068 0.00024 0.00106
Cl28 -0.00088 0.00029 0.00036
Cl29 0.00053 0.00015 -0.00017
Cl30 0.00129 -0.00060 0.00123
Cl31 -0.00023 -0.00296 -0.00015
Cl32 0.00020 0.00002 0.00107

Cl5 moved by -0.00303 -0.00504 -0.01380
Na1 0.00023 0.00024 0.00086
Na2 0.00065 -0.00008 -0.00017
Na3 -0.00009 -0.00039 -0.00030
Na4 -0.00020 -0.00013 0.00000
Na5 0.00008 -0.00017 -0.00014
Cu1 -0.00046 -0.00008 0.00003
Cu2 0.00031 -0.00048 -0.00022
Cu3 0.00085 0.00071 0.00023
Cu4 0.00182 0.00028 -0.00196
Li1 -0.00043 0.00020 0.00034
Li2 -0.00019 0.00070 0.00016
Li3 0.00031 -0.00027 -0.00003
Li4 -0.00139 0.00037 0.00040
Li5 -0.00026 0.00021 0.00001
Li6 -0.00051 -0.00029 -0.00020
Li7 0.00017 -0.00051 0.00049
Li8 -0.00083 0.00046 -0.00025
Li9 0.00071 -0.00023 0.00024
Li10 -0.00047 0.00102 0.00031
Li11 0.00047 0.00032 0.00033
Li12 -0.00006 -0.00080 -0.00002
Li13 -0.00090 0.00027 -0.00036
Li14 -0.00268 -0.00066 -0.00566
Li15 0.00062 0.00065 -0.00061
Li16 -0.00007 0.00035 -0.00160
Li17 -0.00001 0.00053 -0.00212
Li18 0.00109 -0.00100 -0.00303
Li19 0.00115 -0.00009 -0.00118
Ag1 0.00006 -0.00016 0.00092
Ag2 -0.00033 -0.00064 0.00010
K1 -0.00913 0.00223 -0.01926
K2 0.00036 0.00017 -0.00023
Cl1 0.00015 0.00068 0.00130
Cl2 0.00045 -0.00015 0.00029
Cl3 -0.00183 0.00068 0.00034
Cl4 0.00008 0.00035 0.00041
Cl5 0.00726 0.00936 0.05579
Cl6 0.00312 -0.00559 -0.00084
Cl7 -0.00147 0.00132 0.00048
Cl8 0.00208 -0.00030 -0.00954
Cl9 0.00313 0.00344 -0.00020
Cl10 0.00003 -0.00088 0.00076
Cl11 -0.00091 0.00038 -0.00128
Cl12 -0.00584 -0.00448 -0.00396
Cl13 0.00022 -0.00053 -0.00087
Cl14 0.00382 -0.00755 -0.00493
Cl15 0.00022 0.00078 0.00020
Cl16 0.00028 -0.00009 0.00033
Cl17 0.00055 -0.00031 0.00066
Cl18 0.00040 0.00049 0.00035
Cl19 -0.00072 0.00015 -0.00018
Cl20 -0.00077 0.00019 -0.00046
Cl21 0.00050 -0.00063 0.00003
Cl22 -0.00095 0.00020 -0.00133
Cl23 0.00161 -0.00038 0.00143
Cl24 -0.00254 -0.00299 -0.00234
Cl25 -0.00028 -0.00016 -0.00049
Cl26 0.00091 -0.00006 -0.00005
Cl27 -0.00045 -0.00045 0.00029
Cl28 -0.00009 0.00066 -0.00125
Cl29 0.00068 -0.00048 -0.00039
Cl30 -0.00005 0.00017 -0.00065
Cl31 -0.00067 0.00326 -0.00095
Cl32 0.00024 0.00019 -0.00009

Cl6 moved by 0.01500 0.00000 0.00000
Na1 0.00073 0.00007 0.00012
Na2 0.00014 -0.00069 0.00056
Na3 -0.00047 -0.00025 -0.00104
Na4 -0.00062 0.00062 0.00098
Na5 -0.00007 -0.00030 -0.00010
Cu1 0.00000 -0.00041 -0.00038
Cu2 0.00011 -0.00018 -0.00083
Cu3 0.00048 0.00027 -0.00018
Cu4 -0.00130 -0.00011 0.00078
Li1 -0.00049 0.00026 -0.00028
Li2 -0.00059 0.00081 -0.00118
Li3 0.00115 -0.00037 -0.00066
Li4 -0.00106 0.00051 -0.00020
Li5 -0.00096 0.00055 -0.00034
Li6 -0.00069 -0.00027 -0.00096
Li7 -0.00055 -0.00025 -0.00116
Li8 0.00087 -0.00020 -0.00082
Li9 -0.00147 0.00034 -0.00154
Li10 0.00382 -0.00035 0.00050
Li11 0.00340 -0.00017 0.00071
Li12 0.00055 -0.00041 -0.00020
Li13 0.00140 0.00031 -0.00029
Li14 -0.00050 0.00103 0.00021
Li15 -0.00162 -0.00039 -0.00031
Li16 0.00042 -0.00121 0.00126
Li17 0.00510 -0.00038 -0.00023
Li18 0.00355 0.00163 0.00023
Li19 -0.00176 -0.00022 0.00069
Ag1 -0.00033 -0.00036 -0.00055
Ag2 0.00182 -0.00105 0.00426
K1 0.00055 0.00013 0.00002
K2 -0.00061 -0.00009 0.00034
Cl1 -0.00051 0.00104 -0.00033
Cl2 0.00624 0.00379 -0.00310
Cl3 0.00074 -0.00034 -0.00084
Cl4 -0.00057 0.00034 0.00088
Cl5 0.00149 -0.00450 -0.00212
Cl6 -0.04731 -0.00294 -0.00031
Cl7 0.00298 0.00531 0.00264
Cl8 -0.00120 -0.00145 0.00101
Cl9 0.00123 0.00002 -0.00083
Cl10 0.00814 0.00688 -0.00336
Cl11 -0.00167 -0.00020 -0.00154
Cl12 0.00777 -0.00211 0.00222
Cl13 0.00013 -0.00048 -0.00042
Cl14 0.00035 0.00058 -0.00063
Cl15 0.00033 0.00095 0.00085
Cl16 0.00676 -0.00157 -0.00021
Cl17 0.00049 -0.00018 0.00208
Cl18 0.00045 0.00061 0.00088
Cl19 -0.00061 0.00021 0.00038
Cl20 -0.00161 -0.00255 -0.00014
Cl21 0.00067 -0.00040 0.00164
Cl22 -0.00072 0.00001 0.00033
Cl23 0.00068 -0.00007 -0.00008
Cl24 -0.00141 -0.00037 -0.00110
Cl25 0.00114 0.00001 0.00001
Cl26 0.00124 -0.00034 0.00109
Cl27 0.00119 0.00289 0.00361
Cl28 -0.00040 0.00045 -0.00048
Cl29 0.00116 -0.00402 -0.00208
Cl30 0.00123 -0.00053 0.00038
Cl31 0.00026 0.00004 -0.00020
Cl32 0.00034 0.00003 0.00032

Cl6 moved by -0.01500 0.00000 0.00000
Na1 0.00099 -0.00005 0.00039
Na2 -0.00008 0.00020 0.00039
Na3 0.00034 -0.00042 -0.00032
Na4 0.00044 -0.00104 0.00134
Na5 -0.00009 0.00032 0.00000
Cu1 -0.00099 -0.00026 -0.00076
Cu2 0.00031 -0.00029 -0.00076
Cu3 -0.00045 0.00053 -0.00011
Cu4 -0.00010 -0.00059 0.00035
Li1 -0.00001 0.00007 -0.00050
Li2 0.00033 0.00054 -0.00014
Li3 -0.00067 -0.00023 -0.00059
Li4 -0.00158 0.00066 -0.00008
Li5 0.00022 0.00015 -0.00064
Li6 -0.00041 -0.00032 -0.00084
Li7 -0.00029 -0.00035 -0.00076
Li8 -0.00043 0.00060 -0.00178
Li9 0.00172 -0.00055 -0.00047
Li10 -0.00426 0.00007 -0.00196
Li11 -0.00296 -0.00058 0.00073
Li12 0.00033 0.00055 -0.00027
Li13 -0.00256 -0.00006 -0.00070
Li14 0.00019 -0.00110 0.00081
Li15 0.00266 0.00029 -0.00023
Li16 0.00004 0.00027 0.00132
Li17 -0.00476 0.00018 0.00169
Li18 -0.00291 -0.00116 0.00043
Li19 0.00261 0.00028 -0.00004
Ag1 0.00010 -0.00048 -0.00064
Ag2 -0.00215 0.00016 -0.00223
K1 -0.00078 0.00043 -0.00012
K2 0.00109 -0.00048 -0.00008
Cl1 0.00077 -0.00059 -0.00032
Cl2 -0.00597 -0.00422 0.00387
Cl3 -0.00080 0.00017 -0.00075
Cl4 0.00027 -0.00020 0.00094
Cl5 0.00041 0.00445 0.00126
Cl6 0.04734 0.00286 0.00078
Cl7 -0.00298 -0.00466 -0.00311
Cl8 0.00043 0.00136 -0.00109
Cl9 -0.00075 0.00054 0.00029
Cl10 -0.00750 -0.00678 0.00312
Cl11 0.00006 -0.00057 -0.00088
Cl12 -0.00929 0.00266 -0.00203
Cl13 0.00003 -0.00033 -0.00067
Cl14 -0.00032 0.00109 -0.00019
Cl15 0.00014 0.00105 0.00081
Cl16 -0.00606 0.00163 -0.00093
Cl17 0.00089 -0.00040 0.00194
Cl18 0.00020 0.00042 0.00073
Cl19 -0.00110 0.00028 0.00098
Cl20 0.00014 0.00370 -0.00229
Cl21 0.00063 -0.00030 0.00048
Cl22 -0.00019 -0.00001 -0.00033
Cl23 0.00242 0.00002 0.00443
Cl24 -0.00055 -0.00084 -0.00045
Cl25 -0.00099 0.00021 0.00051
Cl26 0.00076 -0.00052 0.00049
Cl27 -0.00230 -0.00307 -0.00223
Cl28 -0.00057 0.00050 -0.00040
Cl29 0.00007 0.00368 0.00153
Cl30 -0.00001 0.00010 0.00021
Cl31 -0.00115 0.00024 -0.00086
Cl32 0.00011 0.00018 0.00066

Cl6 moved by 0.00396 0.01447 0.00000
Na1 0.00115 -0.00011 0.00070
Na2 -0.00014 -0.00147 0.00041
Na3 -0.00025 -0.00014 -0.00130
Na4 0.00065 -0.00078 0.00159
Na5 -0.00042 -0.00160 0.00001
Cu1 -0.00044 -0.00026 -0.00061
Cu2 0.00013 -0.00016 -0.00078
Cu3 -0.00039 0.00046 0.00065
Cu4 0.00037 -0.00062 -0.00024
Li1 -0.00024 0.00034 -0.00051
Li2 -0.00064 0.00087 -0.00149
Li3 0.00041 -0.00041 -0.00184
Li4 -0.00130 0.00051 -0.00008
Li5 0.00043 0.00006 -0.00108
Li6 -0.00058 -0.00049 -0.00081
Li7 0.00011 -0.00042 -0.00006
Li8 -0.00001 0.00023 -0.00010
Li9 -0.00066 0.00037 -0.00039
Li10 0.00051 0.00315 -0.00080
Li11 0.00203 0.00452 0.00111
Li12 0.00004 -0.00172 -0.00028
Li13 0.00034 0.00308 -0.00065
Li14 0.00088 -0.00056 0.00084
Li15 -0.00064 0.00045 -0.00072
Li16 -0.00019 -0.00261 0.00136
Li17 0.00074 0.00294 0.00085
Li18 0.00189 0.00627 -0.00011
Li19 -0.00047 0.00049 0.00009
Ag1 -0.00030 -0.00046 -0.00054
Ag2 -0.00017 -0.00039 0.00115
K1 -0.00001 0.00022 -0.00101
K2 -0.00017 -0.00008 0.00067
Cl1 0.00063 0.00255 -0.00036
Cl2 0.00582 0.00218 -0.00283
Cl3 -0.00014 0.00057 -0.00090
Cl4 0.00004 0.00081 0.00087
Cl5 -0.00317 0.00682 0.00292
Cl6 -0.01512 -0.04893 0.00037
Cl7 0.00321 0.00273 0.00319
Cl8 -0.00201 0.00458 -0.00447
Cl9 0.00027 -0.00024 -0.00014
Cl10 0.00861 0.00514 -0.00339
Cl11 -0.00081 -0.00096 -0.00148
Cl12 -0.00094 -0.00090 0.00009
Cl13 0.00008 -0.00054 -0.00057
Cl14 -0.00024 0.00167 -0.00012
Cl15 0.00025 0.00110 0.00071
Cl16 0.00056 -0.00109 -0.00052
Cl17 0.00073 -0.00025 0.00154
Cl18 0.00034 0.00082 0.00097
Cl19 -0.00080 0.00018 0.00036
Cl20 -0.00148 0.00362 -0.00428
Cl21 0.00060 -0.00070 0.00102
Cl22 -0.00051 -0.00005 0.00049
Cl23 0.00127 -0.00114 0.00218
Cl24 -0.00078 0.00003 -0.00099
Cl25 0.00024 -0.00045 0.00035
Cl26 0.00116 0.00027 0.00082
Cl27 0.00290 0.00273 0.00462
Cl28 -0.00052 0.00040 -0.00029
Cl29 -0.00316 0.00562 0.00318
Cl30 0.00050 0.00047 0.00019
Cl31 -0.00043 0.00119 -0.00054
Cl32 0.00018 0.00009 0.00096

Cl6 moved by -0.00396 -0.01447 0.00000
Na1 0.00058 0.00012 -0.00019
Na2 0.00019 0.00098 0.00055
Na3 0.00012 -0.00053 -0.00006
Na4 -0.00082 0.00036 0.00073
Na5 0.00026 0.00161 -0.00011
Cu1 -0.00056 -0.00042 -0.00053
Cu2 0.00029 -0.00032 -0.00081
Cu3 0.00041 0.00035 -0.00092
Cu4 -0.00179 -0.00009 0.00137
Li1 -0.00026 -0.00001 -0.00027
Li2 0.00038 0.00049 0.00018
Li3 0.00007 -0.00018 0.00059
Li4 -0.00134 0.00067 -0.00020
Li5 -0.00116 0.00064 0.00010
Li6 -0.00052 -0.00010 -0.00099
Li7 -0.00096 -0.00018 -0.00186
Li8 0.00046 0.00016 -0.00250
Li9 0.00092 -0.00058 -0.00160
Li10 -0.00109 -0.00338 -0.00092
Li11 -0.00132 -0.00436 0.00035
Li12 0.00083 0.00187 -0.00019
Li13 -0.00109 -0.00296 -0.00060
Li14 -0.00121 0.00047 0.00018
Li15 0.00167 -0.00052 0.00019
Li16 0.00065 0.00168 0.00122
Li17 -0.00103 -0.00300 0.00101
Li18 -0.00159 -0.00679 0.00079
Li19 0.00133 -0.00045 0.00055
Ag1 0.00007 -0.00038 -0.00065
Ag2 -0.00011 -0.00054 0.00109
K1 -0.00022 0.00035 0.00092
K2 0.00064 -0.00048 -0.00043
Cl1 -0.00037 -0.00211 -0.00029
Cl2 -0.00554 -0.00253 0.00357
Cl3 0.00007 -0.00074 -0.00069
Cl4 -0.00033 -0.00067 0.00095
Cl5 0.00518 -0.00698 -0.00384
Cl6 0.01548 0.04895 -0.00001
Cl7 -0.00322 -0.00202 -0.00367
Cl8 0.00130 -0.00477 0.00449
Cl9 0.00020 0.00080 -0.00038
Cl10 -0.00795 -0.00512 0.00315
Cl11 -0.00079 0.00019 -0.00094
Cl12 -0.00084 0.00155 0.00003
Cl13 0.00008 -0.00027 -0.00053
Cl14 0.00027 0.00000 -0.00071
Cl15 0.00021 0.00091 0.00096
Cl16 0.00033 0.00109 -0.00059
Cl17 0.00064 -0.00032 0.00248
Cl18 0.00031 0.00021 0.00064
Cl19 -0.00092 0.00031 0.00100
Cl20 -0.00003 -0.00246 0.00179
Cl21 0.00070 0.00000 0.00110
Cl22 -0.00040 0.00004 -0.00049
Cl23 0.00181 0.00109 0.00217
Cl24 -0.00118 -0.00124 -0.00056
Cl25 -0.00008 0.00066 0.00017
Cl26 0.00084 -0.00113 0.00077
Cl27 -0.00397 -0.00291 -0.00320
Cl28 -0.00046 0.00055 -0.00059
Cl29 0.00429 -0.00587 -0.00367
Cl30 0.00073 -0.00089 0.00039
Cl31 -0.00046 -0.00091 -0.00053
Cl32 0.00027 0.00012 0.00002

Cl6 moved by 0.00303 0.00504 0.01380
Na1 0.00076 0.00028 -0.00051
Na2 0.00003 -0.00083 0.00054
Na3 -0.00039 -0.00043 -0.00193
Na4 -0.00006 -0.00012 0.00233
Na5 -0.00025 -0.00057 0.00044
Cu1 -0.00104 -0.00028 -0.00206
Cu2 0.00093 -0.00042 -0.00204
Cu3 0.00018 0.00099 -0.00103
Cu4 -0.00006 -0.00059 0.00027
Li1 0.00075 -0.00011 -0.00138
Li2 -0.00073 0.00071 -0.00190
Li3 0.00043 -0.00130 -0.00187
Li4 -0.00143 0.00046 -0.00110
Li5 0.00024 0.00013 -0.00085
Li6 -0.00052 -0.00040 -0.00156
Li7 -0.00057 -0.00011 -0.00166
Li8 0.00070 0.00106 -0.00174
Li9 -0.00013 0.00008 -0.00120
Li10 0.00175 0.00067 0.00421
Li11 0.00082 0.00064 0.00380
Li12 0.00030 -0.00058 0.00018
Li13 0.00096 0.00088 0.00162
Li14 -0.00011 0.00030 0.00177
Li15 -0.00065 -0.00008 0.00099
Li16 -0.00002 -0.00122 0.00174
Li17 -0.00111 0.00128 0.00448
Li18 0.00138 0.00331 0.00315
Li19 -0.00068 0.00017 0.00182
Ag1 -0.00021 -0.00033 -0.00140
Ag2 0.00226 -0.00128 0.00706
K1 0.00015 -0.00044 -0.00143
K2 0.00005 -0.00005 0.00005
Cl1 0.00022 0.00115 -0.00142
Cl2 -0.00021 -0.00093 -0.00083
Cl3 0.00014 0.00010 -0.00177
Cl4 -0.00025 0.00040 0.00139
Cl5 -0.00201 0.00576 0.00052
Cl6 -0.01089 -0.01707 -0.03960
Cl7 0.00570 0.00788 0.00304
Cl8 -0.00004 -0.00322 0.00087
Cl9 0.00023 0.00031 -0.00025
Cl10 0.00067 -0.00028 -0.00188
Cl11 -0.00277 -0.00063 0.00248
Cl12 0.00200 -0.00085 -0.00088
Cl13 0.00012 -0.00047 0.00012
Cl14 -0.00003 0.00104 -0.00008
Cl15 -0.00014 0.00063 0.00153
Cl16 0.00308 -0.00091 -0.00240
Cl17 0.00079 -0.00068 0.00305
Cl18 0.00034 0.00062 0.00245
Cl19 -0.00116 -0.00003 0.00124
Cl20 -0.00106 -0.00504 -0.00029
Cl21 0.00121 -0.00065 0.00212
Cl22 -0.00032 0.00038 0.00113
Cl23 -0.00059 0.00009 0.01091
Cl24 -0.00112 -0.00043 -0.00038
Cl25 -0.00006 0.00008 0.00031
Cl26 0.00137 -0.00021 0.00178
Cl27 0.00382 0.00449 0.00441
Cl28 -0.00066 0.00079 0.00029
Cl29 -0.00229 0.00499 0.00106
Cl30 0.00060 -0.00011 0.00043
Cl31 -0.00044 0.00043 -0.00144
Cl32 0.00002 0.00053 0.00127

Cl6 moved by -0.00303 -0.00504 -0.01380
Na1 0.00097 -0.00026 0.00102
Na2 0.00003 0.00035 0.00042
Na3 0.00027 -0.00025 0.00057
Na4 -0.00011 -0.00029 -0.00001
Na5 0.00009 0.00058 -0.00055
Cu1 0.00004 -0.00039 0.00091
Cu2 -0.00052 -0.00005 0.00046
Cu3 -0.00016 -0.00019 0.00075
Cu4 -0.00135 -0.00012 0.00085
Li1 -0.00123 0.00044 0.00060
Li2 0.00046 0.00065 0.00059
Li3 0.00005 0.00069 0.00063
Li4 -0.00120 0.00071 0.00082
Li5 -0.00098 0.00057 -0.00012
Li6 -0.00058 -0.00019 -0.00023
Li7 -0.00027 -0.00049 -0.00025
Li8 -0.00025 -0.00065 -0.00085
Li9 0.00038 -0.00028 -0.00078
Li10 -0.00190 -0.00103 -0.00529
Li11 -0.00034 -0.00129 -0.00238
Li12 0.00058 0.00071 -0.00065
Li13 -0.00182 -0.00072 -0.00280
Li14 -0.00021 -0.00038 -0.00076
Li15 0.00169 0.00000 -0.00150
Li16 0.00049 0.00030 0.00083
Li17 0.00096 -0.00136 -0.00267
Li18 -0.00078 -0.00290 -0.00247
Li19 0.00154 -0.00013 -0.00120
Ag1 -0.00001 -0.00051 0.00020
Ag2 -0.00284 0.00050 -0.00538
K1 -0.00038 0.00101 0.00134
K2 0.00042 -0.00052 0.00018
Cl1 0.00004 -0.00071 0.00077
Cl2 0.00063 0.00063 0.00149
Cl3 -0.00021 -0.00027 0.00019
Cl4 -0.00005 -0.00026 0.00042
Cl5 0.00398 -0.00589 -0.00138
Cl6 0.01122 0.01695 0.03971
Cl7 -0.00583 -0.00736 -0.00354
Cl8 -0.00072 0.00311 -0.00096
Cl9 0.00024 0.00026 -0.00027
Cl10 -0.00023 0.00018 0.00174
Cl11 0.00122 -0.00013 -0.00500
Cl12 -0.00377 0.00148 0.00099
Cl13 0.00005 -0.00034 -0.00119
Cl14 0.00006 0.00063 -0.00074
Cl15 0.00061 0.00138 0.00013
Cl16 -0.00222 0.00093 0.00131
Cl17 0.00058 0.00011 0.00096
Cl18 0.00031 0.00041 -0.00083
Cl19 -0.00056 0.00052 0.00011
Cl20 -0.00042 0.00625 -0.00214
Cl21 0.00010 -0.00005 0.00000
Cl22 -0.00059 -0.00038 -0.00113
Cl23 0.00360 -0.00014 -0.00631
Cl24 -0.00084 -0.00079 -0.00116
Cl25 0.00022 0.00013 0.00020
Cl26 0.00063 -0.00065 -0.00020
Cl27 -0.00483 -0.00459 -0.00297
Cl28 -0.00031 0.00015 -0.00118
Cl29 0.00346 -0.00527 -0.00161
Cl30 0.00063 -0.00031 0.00015
Cl31 -0.00045 -0.00015 0.00037
Cl32 0.00042 -0.00032 -0.00029

Cl7 moved by 0.01500 0.00000 0.00000
Na1 0.00083 -0.00028 0.00022
Na2 0.00177 0.00507 0.00087
Na3 0.00149 -0.00007 -0.00111
Na4 -0.00008 -0.00054 0.00107
Na5 0.00041 -0.00032 0.00045
Cu1 -0.00017 -0.00015 -0.00091
Cu2 -0.00039 -0.00015 -0.00064
Cu3 0.00046 0.00003 -0.00008
Cu4 -0.00278 -0.00100 0.00080
Li1 -0.00048 0.00025 -0.00050
Li2 -0.00025 0.00075 -0.00054
Li3 0.00045 -0.00035 -0.00058
Li4 -0.00111 0.00042 0.00006
Li5 -0.00047 0.00034 -0.00040
Li6 -0.00055 -0.00027 -0.00080
Li7 -0.00057 -0.00029 -0.00095
Li8 0.00054 0.00010 -0.00116
Li9 0.00000 -0.00003 -0.00080
Li10 -0.00083 0.00008 -0.00145
Li11 0.00023 -0.00097 0.00085
Li12 0.00032 0.00012 -0.00029
Li13 0.00048 0.00002 -0.00062
Li14 -0.00132 0.00027 0.00035
Li15 0.00005 0.00010 -0.00004
Li16 -0.00002 0.00022 0.00108
Li17 -0.00195 -0.00007 0.00148
Li18 0.00212 0.00055 -0.00110
Li19 0.00412 -0.00017 -0.00039
Ag1 -0.00039 -0.00031 -0.00050
Ag2 0.00315 0.01278 -0.00089
K1 0.01153 -0.00346 -0.00826
K2 -0.00014 0.00053 -0.00027
Cl1 -0.00032 -0.00089 0.00043
Cl2 -0.00071 -0.00020 -0.00118
Cl3 0.00502 0.00349 -0.00349
Cl4 -0.00029 0.00018 0.00090
Cl5 0.00675 -0.00153 0.00050
Cl6 0.00318 0.00248 0.00492
Cl7 -0.04406 -0.01411 0.01097
Cl8 -0.00024 -0.00020 0.00037
Cl9 0.00907 -0.00114 0.00079
Cl10 0.00075 -0.00015 -0.00015
Cl11 0.00224 0.00041 -0.00297
Cl12 0.00009 0.00012 -0.00038
Cl13 -0.00081 -0.00045 -0.00080
Cl14 0.00046 0.00071 -0.00031
Cl15 0.00065 0.00115 0.00065
Cl16 0.00041 -0.00313 -0.00187
Cl17 0.00047 -0.00002 0.00192
Cl18 0.00042 0.00197 0.00288
Cl19 -0.00074 0.00028 0.00060
Cl20 -0.00166 -0.00020 -0.00122
Cl21 0.00074 -0.00042 0.00096
Cl22 -0.00093 -0.00013 -0.00036
Cl23 0.00133 -0.00006 0.00260
Cl24 -0.00106 -0.00128 -0.00105
Cl25 0.00016 0.00003 0.00004
Cl26 0.00108 -0.00043 0.00066
Cl27 -0.00030 0.00000 0.00083
Cl28 0.00050 0.00039 -0.00086
Cl29 0.00019 0.00012 -0.00036
Cl30 0.00076 -0.00021 -0.00002
Cl31 0.00008 -0.00005 -0.00064
Cl32 0.00031 0.00006 0.00063

Cl7 moved by -0.01500 0.00000 0.00000
Na1 0.00089 0.00030 0.00030
Na2 -0.00165 -0.00553 0.00009
Na3 -0.00168 -0.00057 -0.00035
Na4 -0.00010 0.00013 0.00125
Na5 -0.00058 0.00033 -0.00055
Cu1 -0.00083 -0.00053 -0.00024
Cu2 0.00080 -0.00033 -0.00094
Cu3 -0.00044 0.00076 -0.00020
Cu4 0.00137 0.00031 0.00034
Li1 -0.00002 0.00008 -0.00028
Li2 0.00000 0.00061 -0.00076
Li3 0.00003 -0.00025 -0.00067
Li4 -0.00152 0.00076 -0.00034
Li5 -0.00027 0.00036 -0.00058
Li6 -0.00055 -0.00032 -0.00100
Li7 -0.00028 -0.00030 -0.00097
Li8 -0.00008 0.00030 -0.00144
Li9 0.00024 -0.00017 -0.00120
Li10 0.00027 -0.00032 -0.00025
Li11 0.00021 0.00018 0.00059
Li12 0.00056 0.00003 -0.00018
Li13 -0.00124 0.00012 -0.00062
Li14 0.00100 -0.00034 0.00065
Li15 0.00098 -0.00019 -0.00049
Li16 0.00050 -0.00115 0.00149
Li17 0.00170 0.00000 0.00036
Li18 -0.00141 -0.00003 0.00187
Li19 -0.00370 0.00036 0.00138
Ag1 0.00017 -0.00052 -0.00069
Ag2 -0.00360 -0.01361 0.00306
K1 -0.01123 0.00382 0.00768
K2 0.00061 -0.00110 0.00051
Cl1 0.00057 0.00135 -0.00110
Cl2 0.00110 -0.00013 0.00183
Cl3 -0.00516 -0.00374 0.00197
Cl4 -0.00001 -0.00003 0.00092
Cl5 -0.00469 0.00143 -0.00132
Cl6 -0.00278 -0.00255 -0.00447
Cl7 0.04418 0.01472 -0.01134
Cl8 -0.00051 0.00007 -0.00042
Cl9 -0.00884 0.00175 -0.00137
Cl10 -0.00025 0.00010 -0.00001
Cl11 -0.00383 -0.00116 0.00051
Cl12 -0.00183 0.00052 0.00052
Cl13 0.00098 -0.00038 -0.00026
Cl14 -0.00044 0.00095 -0.00051
Cl15 -0.00018 0.00085 0.00101
Cl16 0.00049 0.00315 0.00074
Cl17 0.00091 -0.00056 0.00210
Cl18 0.00025 -0.00093 -0.00127
Cl19 -0.00097 0.00021 0.00076
Cl20 0.00017 0.00137 -0.00122
Cl21 0.00057 -0.00028 0.00116
Cl22 0.00002 0.00013 0.00036
Cl23 0.00174 0.00001 0.00179
Cl24 -0.00091 0.00007 -0.00049
Cl25 0.00000 0.00018 0.00048
Cl26 0.00092 -0.00044 0.00092
Cl27 -0.00082 -0.00021 0.00052
Cl28 -0.00147 0.00056 -0.00004
Cl29 0.00102 -0.00046 -0.00020
Cl30 0.00047 -0.00021 0.00061
Cl31 -0.00098 0.00033 -0.00043
Cl32 0.00014 0.00015 0.00035

Cl7 moved by 0.00396 0.01447 0.00000
Na1 0.00038 -0.00139 0.00001
Na2 0.00526 0.02318 0.00236
Na3 0.00008 0.00224 -0.00146
Na4 -0.00064 -0.00201 0.00129
Na5 -0.00026 -0.00016 0.00120
Cu1 -0.00011 -0.00022 -0.00142
Cu2 -0.00043 0.00004 -0.00022
Cu3 0.00004 -0.00069 -0.00044
Cu4 -0.00152 -0.00016 -0.00043
Li1 -0.00069 0.00035 -0.00100
Li2 -0.00001 0.00076 -0.00079
Li3 0.00021 -0.00026 -0.00067
Li4 -0.00176 0.00073 0.00071
Li5 -0.00040 0.00014 -0.00037
Li6 0.00001 -0.00034 0.00019
Li7 -0.00042 -0.00044 -0.00076
Li8 0.00024 0.00013 -0.00119
Li9 0.00008 0.00011 -0.00101
Li10 -0.00089 0.00022 -0.00205
Li11 -0.00011 -0.00232 0.00083
Li12 0.00096 -0.00005 0.00075
Li13 -0.00035 0.00017 -0.00199
Li14 -0.00087 0.00036 0.00131
Li15 0.00167 -0.00039 -0.00107
Li16 0.00117 -0.00129 0.00128
Li17 -0.00122 0.00062 0.00117
Li18 0.00196 0.00326 0.00186
Li19 -0.00003 0.00375 0.00121
Ag1 0.00016 -0.00061 -0.00108
Ag2 0.01457 0.04235 -0.00544
K1 0.00030 0.00134 -0.00052
K2 0.00116 -0.00089 0.00036
Cl1 -0.00137 0.00395 -0.00386
Cl2 0.00006 -0.00140 -0.00008
Cl3 0.00576 0.00260 -0.00378
Cl4 0.00002 0.00003 0.00019
Cl5 0.00050 -0.00090 -0.00060
Cl6 0.00584 0.00168 0.00807
Cl7 -0.02579 -0.08888 0.00073
Cl8 -0.00049 -0.00049 -0.00016
Cl9 0.00097 -0.00143 0.00005
Cl10 -0.00002 0.00085 -0.00011
Cl11 0.00380 0.00056 -0.00400
Cl12 -0.00065 -0.00042 0.00004
Cl13 -0.00238 0.00294 -0.00702
Cl14 0.00016 0.00143 -0.00016
Cl15 0.00037 0.00179 0.00045
Cl16 -0.00663 0.00624 0.00618
Cl17 0.00080 0.00037 0.00192
Cl18 0.00182 0.00237 0.00473
Cl19 -0.00073 0.00069 0.00057
Cl20 -0.00145 -0.00169 -0.00151
Cl21 0.00068 -0.00039 0.00119
Cl22 -0.00060 -0.00073 0.00006
Cl23 0.00149 -0.00009 0.00303
Cl24 -0.00196 0.00086 0.00014
Cl25 0.00004 0.00006 0.00077
Cl26 0.00100 -0.00043 0.00061
Cl27 -0.00042 0.00055 0.00077
Cl28 -0.00044 0.00008 -0.00026
Cl29 0.00083 0.00067 -0.00027
Cl30 0.00066 -0.00023 -0.00016
Cl31 -0.00059 0.00107 -0.00068
Cl32 0.00018 -0.00023 0.00046

Cl7 moved by -0.00396 -0.01447 0.00000
Na1 0.00134 0.00141 0.00049
Na2 -0.00562 -0.02557 -0.00159
Na3 -0.00020 -0.00292 0.00011
Na4 0.00046 0.00160 0.00104
Na5 0.00010 0.00017 -0.00131
Cu1 -0.00090 -0.00046 0.00028
Cu2 0.00084 -0.00051 -0.00137
Cu3 0.00000 0.00150 0.00015
Cu4 0.00011 -0.00055 0.00156
Li1 0.00020 -0.00002 0.00022
Li2 -0.00025 0.00060 -0.00052
Li3 0.00027 -0.00033 -0.00057
Li4 -0.00087 0.00044 -0.00100
Li5 -0.00033 0.00055 -0.00061
Li6 -0.00110 -0.00024 -0.00198
Li7 -0.00042 -0.00016 -0.00116
Li8 0.00022 0.00026 -0.00140
Li9 0.00016 -0.00032 -0.00098
Li10 0.00032 -0.00045 0.00034
Li11 0.00056 0.00153 0.00062
Li12 -0.00008 0.00019 -0.00123
Li13 -0.00041 -0.00003 0.00075
Li14 0.00055 -0.00044 -0.00029
Li15 -0.00063 0.00031 0.00053
Li16 -0.00070 0.00036 0.00130
Li17 0.00096 -0.00068 0.00069
Li18 -0.00133 -0.00274 -0.00120
Li19 0.00090 -0.00371 -0.00058
Ag1 -0.00039 -0.00023 -0.00011
Ag2 -0.01378 -0.04003 0.00716
K1 -0.00061 -0.00074 0.00049
K2 -0.00068 0.00033 -0.00012
Cl1 0.00166 -0.00357 0.00327
Cl2 0.00032 0.00107 0.00072
Cl3 -0.00594 -0.00282 0.00226
Cl4 -0.00032 0.00011 0.00162
Cl5 0.00140 0.00085 -0.00026
Cl6 -0.00536 -0.00177 -0.00751
Cl7 0.02531 0.08828 -0.00073
Cl8 -0.00026 0.00036 0.00010
Cl9 -0.00045 0.00199 -0.00057
Cl10 0.00052 -0.00090 -0.00006
Cl11 -0.00533 -0.00131 0.00152
Cl12 -0.00108 0.00105 0.00009
Cl13 0.00249 -0.00370 0.00582
Cl14 -0.00013 0.00024 -0.00066
Cl15 0.00010 0.00021 0.00121
Cl16 0.00735 -0.00612 -0.00717
Cl17 0.00058 -0.00094 0.00210
Cl18 -0.00119 -0.00136 -0.00316
Cl19 -0.00099 -0.00020 0.00078
Cl20 -0.00007 0.00273 -0.00094
Cl21 0.00063 -0.00031 0.00093
Cl22 -0.00031 0.00073 -0.00005
Cl23 0.00157 0.00004 0.00136
Cl24 0.00001 -0.00209 -0.00169
Cl25 0.00012 0.00016 -0.00025
Cl26 0.00100 -0.00044 0.00097
Cl27 -0.00070 -0.00077 0.00058
Cl28 -0.00054 0.00087 -0.00062
Cl29 0.00038 -0.00101 -0.00028
Cl30 0.00057 -0.00019 0.00075
Cl31 -0.00030 -0.00079 -0.00039
Cl32 0.00027 0.00044 0.00053

Cl7 moved by 0.00303 0.00504 0.01380
Na1 0.00052 -0.00052 0.00040
Na2 0.00241 0.01055 0.00254
Na3 -0.00043 0.00089 0.00018
Na4 -0.00039 -0.00080 0.00163
Na5 0.00030 0.00072 -0.00030
Cu1 -0.00019 -0.00074 -0.00195
Cu2 0.00003 -0.00004 -0.00093
Cu3 -0.00018 0.00022 -0.00009
Cu4 -0.00126 -0.00055 0.00139
Li1 -0.00068 0.00013 -0.00150
Li2 0.00029 0.00059 -0.00150
Li3 0.00010 -0.00025 -0.00157
Li4 -0.00110 0.00097 -0.00061
Li5 -0.00042 0.00029 -0.00106
Li6 -0.00062 -0.00010 -0.00145
Li7 -0.00041 -0.00034 -0.00157
Li8 -0.00030 0.00031 -0.00264
Li9 0.00106 -0.00027 -0.00201
Li10 -0.00071 -0.00004 -0.00221
Li11 0.00016 -0.00115 0.00097
Li12 0.00038 0.00021 -0.00073
Li13 -0.00039 -0.00091 -0.00178
Li14 -0.00037 0.00013 0.00052
Li15 0.00115 -0.00025 -0.00077
Li16 0.00023 -0.00046 0.00212
Li17 -0.00113 0.00022 0.00215
Li18 -0.00091 0.00171 0.00052
Li19 -0.00024 0.00144 0.00402
Ag1 0.00014 -0.00059 -0.00088
Ag2 0.00345 0.01067 -0.00153
K1 -0.00602 0.00252 0.00522
K2 0.00035 -0.00013 0.00097
Cl1 0.00035 -0.00176 -0.00009
Cl2 -0.00151 0.00002 0.00796
Cl3 -0.00027 -0.00067 -0.00186
Cl4 -0.00011 -0.00030 0.00163
Cl5 0.00308 -0.00085 -0.00131
Cl6 0.00516 0.00342 0.00525
Cl7 -0.00347 -0.03409 -0.02706
Cl8 0.00007 -0.00036 0.00078
Cl9 0.00349 -0.00058 -0.00145
Cl10 0.00032 0.00021 -0.00067
Cl11 -0.00032 -0.00061 -0.00199
Cl12 -0.00105 0.00019 0.00019
Cl13 0.00019 -0.00173 -0.00018
Cl14 0.00008 0.00084 -0.00096
Cl15 0.00030 0.00107 0.00099
Cl16 -0.00341 0.00504 0.00190
Cl17 0.00057 0.00008 0.00248
Cl18 0.00267 0.00410 0.00518
Cl19 -0.00078 0.00039 0.00179
Cl20 -0.00083 0.00037 -0.00229
Cl21 0.00061 -0.00019 0.00167
Cl22 -0.00098 -0.00016 0.00171
Cl23 0.00184 0.00025 0.00365
Cl24 -0.00152 0.00042 -0.00080
Cl25 -0.00004 0.00041 0.00106
Cl26 0.00090 -0.00056 0.00136
Cl27 -0.00035 0.00013 0.00152
Cl28 -0.00084 0.00048 0.00015
Cl29 0.00056 0.00018 0.00014
Cl30 0.00049 -0.00043 0.00071
Cl31 -0.00049 0.00041 -0.00035
Cl32 0.00046 -0.00013 0.00131

Cl7 moved by -0.00303 -0.00504 -0.01380
Na1 0.00121 0.00055 0.00011
Na2 -0.00240 -0.01130 -0.00148
Na3 0.00014 -0.00152 -0.00182
Na4 0.00021 0.00038 0.00069
Na5 -0.00046 -0.00070 0.00021
Cu1 -0.00082 0.00007 0.00081
Cu2 0.00039 -0.00044 -0.00067
Cu3 0.00021 0.00059 -0.00019
Cu4 -0.00016 -0.00016 -0.00027
Li1 0.00020 0.00020 0.00072
Li2 -0.00055 0.00077 0.00019
Li3 0.00038 -0.00035 0.00033
Li4 -0.00153 0.00020 0.00032
Li5 -0.00032 0.00040 0.00008
Li6 -0.00048 -0.00049 -0.00034
Li7 -0.00044 -0.00025 -0.00035
Li8 0.00075 0.00010 0.00004
Li9 -0.00080 0.00006 0.00001
Li10 0.00015 -0.00020 0.00051
Li11 0.00028 0.00036 0.00047
Li12 0.00050 -0.00006 0.00026
Li13 -0.00036 0.00104 0.00055
Li14 0.00005 -0.00020 0.00051
Li15 -0.00012 0.00016 0.00024
Li16 0.00024 -0.00047 0.00045
Li17 0.00087 -0.00028 -0.00028
Li18 0.00171 -0.00121 0.00041
Li19 0.00095 -0.00136 -0.00331
Ag1 -0.00037 -0.00025 -0.00032
Ag2 -0.00378 -0.01162 0.00356
K1 0.00600 -0.00198 -0.00538
K2 0.00012 -0.00043 -0.00072
Cl1 -0.00010 0.00221 -0.00058
Cl2 0.00183 -0.00035 -0.00708
Cl3 0.00024 0.00052 0.00026
Cl4 -0.00019 0.00044 0.00019
Cl5 -0.00116 0.00079 0.00044
Cl6 -0.00468 -0.00344 -0.00477
Cl7 0.00351 0.03496 0.02650
Cl8 -0.00082 0.00023 -0.00084
Cl9 -0.00300 0.00115 0.00094
Cl10 0.00018 -0.00026 0.00050
Cl11 -0.00131 -0.00016 -0.00042
Cl12 -0.00069 0.00044 -0.00007
Cl13 -0.00001 0.00092 -0.00088
Cl14 -0.00006 0.00082 0.00014
Cl15 0.00016 0.00093 0.00068
Cl16 0.00424 -0.00497 -0.00301
Cl17 0.00081 -0.00066 0.00155
Cl18 -0.00207 -0.00316 -0.00366
Cl19 -0.00095 0.00010 -0.00043
Cl20 -0.00065 0.00080 -0.00016
Cl21 0.00070 -0.00051 0.00045
Cl22 0.00008 0.00016 -0.00172
Cl23 0.00123 -0.00030 0.00074
Cl24 -0.00043 -0.00164 -0.00074
Cl25 0.00020 -0.00019 -0.00054
Cl26 0.00109 -0.00031 0.00022
Cl27 -0.00076 -0.00034 -0.00017
Cl28 -0.00014 0.00047 -0.00103
Cl29 0.00064 -0.00052 -0.00070
Cl30 0.00074 0.00001 -0.00013
Cl31 -0.00040 -0.00012 -0.00072
Cl32 -0.00001 0.00034 -0.00033

Cl8 moved by 0.01500 0.00000 0.00000
Na1 0.00071 0.00011 0.00040
Na2 -0.00031 -0.00016 0.00011
Na3 -0.00025 -0.00034 -0.00066
Na4 -0.00054 -0.00001 0.00135
Na5 -0.00219 -0.00038 0.00010
Cu1 0.00049 -0.00060 -0.00027
Cu2 0.00023 -0.00015 -0.00105
Cu3 0.00038 0.00026 0.00013
Cu4 -0.00083 -0.00029 0.00069
Li1 -0.00080 0.00034 -0.00012
Li2 -0.00008 0.00040 -0.00053
Li3 0.00032 -0.00074 -0.00069
Li4 -0.00062 0.00021 0.00045
Li5 -0.00068 0.00148 -0.00075
Li6 -0.00212 0.00019 -0.00141
Li7 0.00265 -0.00040 -0.00071
Li8 0.00518 -0.00039 -0.00263
Li9 -0.00205 -0.00065 -0.00076
Li10 0.00269 -0.00024 -0.00092
Li11 0.00029 -0.00085 0.00084
Li12 0.00338 -0.00049 -0.00015
Li13 -0.00063 0.00115 -0.00090
Li14 0.00330 -0.00024 0.00016
Li15 0.00053 -0.00049 -0.00036
Li16 0.00125 -0.00056 0.00125
Li17 0.00053 -0.00047 0.00147
Li18 0.00291 0.00038 -0.00042
Li19 -0.00100 0.00034 -0.00011
Ag1 -0.00060 -0.00027 -0.00101
Ag2 -0.00019 -0.00038 0.00097
K1 0.00012 0.00019 -0.00011
K2 0.00014 -0.00028 0.00014
Cl1 0.00186 0.00343 0.00290
Cl2 0.00836 -0.00281 0.00214
Cl3 0.00090 -0.00018 -0.00122
Cl4 0.00543 0.00439 -0.00246
Cl5 0.00004 -0.00011 -0.00288
Cl6 -0.00062 -0.00156 0.00131
Cl7 0.00016 0.00020 0.00030
Cl8 -0.04719 0.00226 0.00350
Cl9 0.00041 0.00028 -0.00048
Cl10 -0.00028 0.00034 -0.00020
Cl11 -0.00106 -0.00017 -0.00117
Cl12 0.00461 0.00429 -0.00295
Cl13 0.00024 -0.00042 -0.00082
Cl14 0.00006 0.00074 -0.00059
Cl15 0.00040 0.00078 0.00151
Cl16 0.00112 -0.00029 -0.00061
Cl17 -0.00036 -0.00020 0.00029
Cl18 0.00041 0.00049 0.00057
Cl19 0.00037 0.00010 0.00016
Cl20 -0.00059 0.00065 -0.00106
Cl21 0.00228 0.00258 0.00434
Cl22 -0.00088 0.00048 -0.00014
Cl23 0.00199 -0.00392 0.00040
Cl24 -0.00135 -0.00061 -0.00049
Cl25 0.00073 -0.00016 0.00032
Cl26 0.00029 -0.00216 0.00190
Cl27 -0.00111 0.00062 0.00068
Cl28 -0.00024 0.00054 -0.00036
Cl29 0.00119 -0.00041 -0.00026
Cl30 0.00995 -0.00286 0.00232
Cl31 -0.00028 -0.00282 -0.00191
Cl32 0.00096 -0.00019 0.00041

Cl8 moved by -0.01500 0.00000 0.00000
Na1 0.00101 -0.00010 0.00011
Na2 0.00036 -0.00033 0.00085
Na3 0.00012 -0.00033 -0.00070
Na4 0.00036 -0.00041 0.00097
Na5 0.00203 0.00041 -0.00019
Cu1 -0.00148 -0.00006 -0.00087
Cu2 0.00019 -0.00032 -0.00054
Cu3 -0.00035 0.00054 -0.00041
Cu4 -0.00057 -0.00042 0.00044
Li1 0.00030 -0.00002 -0.00066
Li2 -0.00018 0.00095 -0.00079
Li3 0.00016 0.00015 -0.00056
Li4 -0.00202 0.00096 -0.00074
Li5 -0.00005 -0.00078 -0.00023
Li6 0.00102 -0.00078 -0.00040
Li7 -0.00338 -0.00025 -0.00100
Li8 -0.00527 0.00096 0.00045
Li9 0.00231 0.00043 -0.00125
Li10 -0.00324 0.00005 -0.00078
Li11 0.00015 0.00007 0.00060
Li12 -0.00251 0.00059 -0.00032
Li13 -0.00014 -0.00103 -0.00035
Li14 -0.00317 0.00003 0.00053
Li15 0.00051 0.00039 -0.00017
Li16 -0.00078 -0.00037 0.00133
Li17 -0.00078 0.00041 0.00039
Li18 -0.00239 0.00019 0.00089
Li19 0.00185 -0.00029 0.00077
Ag1 0.00038 -0.00057 -0.00019
Ag2 -0.00012 -0.00055 0.00120
K1 -0.00035 0.00038 0.00001
K2 0.00033 -0.00029 0.00010
Cl1 -0.00161 -0.00303 -0.00359
Cl2 -0.00819 0.00256 -0.00151
Cl3 -0.00096 0.00000 -0.00037
Cl4 -0.00581 -0.00435 0.00435
Cl5 0.00185 0.00006 0.00208
Cl6 0.00101 0.00142 -0.00087
Cl7 -0.00012 0.00051 -0.00072
Cl8 0.04649 -0.00240 -0.00368
Cl9 0.00007 0.00028 -0.00005
Cl10 0.00078 -0.00039 0.00003
Cl11 -0.00054 -0.00059 -0.00127
Cl12 -0.00626 -0.00357 0.00301
Cl13 -0.00008 -0.00039 -0.00028
Cl14 -0.00004 0.00093 -0.00023
Cl15 0.00006 0.00122 0.00016
Cl16 -0.00025 0.00031 -0.00051
Cl17 0.00175 -0.00037 0.00368
Cl18 0.00024 0.00054 0.00105
Cl19 -0.00209 0.00040 0.00121
Cl20 -0.00089 0.00049 -0.00138
Cl21 -0.00097 -0.00324 -0.00218
Cl22 -0.00002 -0.00049 0.00014
Cl23 0.00111 0.00386 0.00399
Cl24 -0.00061 -0.00060 -0.00105
Cl25 -0.00057 0.00039 0.00020
Cl26 0.00169 0.00132 -0.00034
Cl27 -0.00001 -0.00083 0.00067
Cl28 -0.00074 0.00041 -0.00053
Cl29 0.00002 0.00007 -0.00030
Cl30 -0.00848 0.00236 -0.00167
Cl31 -0.00063 0.00311 0.00084
Cl32 -0.00052 0.00038 0.00058

Cl8 moved by 0.00396 0.01447 0.00000
Na1 0.00089 0.00017 0.00023
Na2 -0.00031 -0.00006 -0.00024
Na3 -0.00006 -0.00051 -0.00061
Na4 0.00044 -0.00044 0.00074
Na5 -0.00112 0.00030 -0.00031
Cu1 -0.00049 -0.00086 -0.00180
Cu2 0.00081 -0.00045 0.00035
Cu3 0.00004 0.00040 -0.00004
Cu4 -0.00066 -0.00024 0.00049
Li1 0.00064 -0.00015 -0.00097
Li2 -0.00059 -0.00093 -0.00065
Li3 -0.00017 -0.00208 -0.00062
Li4 -0.00142 0.00049 0.00105
Li5 0.00062 -0.00012 -0.00028
Li6 -0.00136 0.00002 -0.00035
Li7 0.00020 0.00249 -0.00102
Li8 0.00096 0.00319 -0.00126
Li9 -0.00075 0.00024 -0.00139
Li10 0.00057 0.00315 -0.00114
Li11 -0.00020 -0.00210 0.00068
Li12 0.00065 0.00055 -0.00012
Li13 0.00058 -0.00038 -0.00036
Li14 0.00061 0.00290 0.00049
Li15 0.00015 -0.00176 -0.00024
Li16 0.00044 -0.00070 0.00010
Li17 -0.00035 -0.00007 0.00206
Li18 0.00101 0.00329 0.00027
Li19 -0.00023 0.00040 0.00088
Ag1 -0.00066 -0.00013 -0.00136
Ag2 0.00023 -0.00061 0.00192
K1 -0.00020 0.00021 -0.00013
K2 0.00024 -0.00036 0.00017
Cl1 0.00339 0.00320 0.00393
Cl2 0.00017 -0.00128 0.00040
Cl3 0.00010 -0.00057 -0.00074
Cl4 0.00555 0.00301 -0.00251
Cl5 0.00059 -0.00131 -0.00032
Cl6 -0.00140 0.00463 -0.00441
Cl7 -0.00008 -0.00007 -0.00021
Cl8 -0.01050 -0.04196 0.00181
Cl9 0.00022 0.00017 -0.00052
Cl10 0.00051 0.00096 -0.00009
Cl11 -0.00072 -0.00038 -0.00159
Cl12 0.00443 0.00283 -0.00286
Cl13 0.00009 -0.00039 -0.00093
Cl14 -0.00007 0.00078 -0.00029
Cl15 0.00002 0.00053 0.00069
Cl16 0.00043 0.00070 -0.00065
Cl17 0.00048 -0.00123 0.00153
Cl18 0.00034 0.00052 0.00110
Cl19 -0.00075 -0.00029 0.00068
Cl20 -0.00060 0.00119 -0.00123
Cl21 0.00383 0.00239 0.00550
Cl22 -0.00023 0.00100 -0.00008
Cl23 -0.00217 0.00590 0.00555
Cl24 -0.00113 -0.00063 -0.00029
Cl25 -0.00002 0.00092 0.00026
Cl26 -0.00085 0.00488 -0.00393
Cl27 -0.00001 0.00216 0.00066
Cl28 -0.00045 0.00152 -0.00064
Cl29 0.00054 0.00069 -0.00031
Cl30 0.00058 -0.00147 0.00033
Cl31 -0.00311 0.00462 0.00211
Cl32 0.00030 0.00112 0.00044

Cl8 moved by -0.00396 -0.01447 0.00000
Na1 0.00084 -0.00016 0.00029
Na2 0.00037 -0.00044 0.00120
Na3 -0.00007 -0.00016 -0.00076
Na4 -0.00062 0.00002 0.00158
Na5 0.00097 -0.00030 0.00021
Cu1 -0.00051 0.00019 0.00064
Cu2 -0.00040 -0.00003 -0.00195
Cu3 -0.00001 0.00040 -0.00023
Cu4 -0.00074 -0.00047 0.00064
Li1 -0.00113 0.00049 0.00018
Li2 0.00033 0.00229 -0.00067
Li3 0.00066 0.00149 -0.00063
Li4 -0.00122 0.00067 -0.00134
Li5 -0.00136 0.00081 -0.00070
Li6 0.00027 -0.00062 -0.00144
Li7 -0.00106 -0.00308 -0.00090
Li8 -0.00048 -0.00280 -0.00135
Li9 0.00099 -0.00043 -0.00060
Li10 -0.00090 -0.00255 -0.00059
Li11 0.00064 0.00132 0.00076
Li12 0.00005 -0.00111 -0.00038
Li13 -0.00134 0.00052 -0.00088
Li14 -0.00095 -0.00297 0.00054
Li15 0.00088 0.00168 -0.00029
Li16 0.00002 -0.00023 0.00248
Li17 0.00009 0.00001 -0.00020
Li18 -0.00038 -0.00276 0.00038
Li19 0.00108 -0.00035 -0.00025
Ag1 0.00043 -0.00070 0.00016
Ag2 -0.00053 -0.00032 0.00027
K1 -0.00003 0.00036 0.00004
K2 0.00024 -0.00021 0.00007
Cl1 -0.00319 -0.00279 -0.00466
Cl2 0.00024 0.00094 0.00029
Cl3 -0.00016 0.00040 -0.00085
Cl4 -0.00595 -0.00291 0.00439
Cl5 0.00132 0.00126 -0.00049
Cl6 0.00175 -0.00467 0.00474
Cl7 0.00011 0.00078 -0.00020
Cl8 0.00975 0.04170 -0.00184
Cl9 0.00026 0.00039 -0.00001
Cl10 -0.00001 -0.00102 -0.00008
Cl11 -0.00087 -0.00038 -0.00085
Cl12 -0.00607 -0.00218 0.00294
Cl13 0.00006 -0.00042 -0.00017
Cl14 0.00009 0.00089 -0.00053
Cl15 0.00044 0.00148 0.00097
Cl16 0.00044 -0.00069 -0.00046
Cl17 0.00090 0.00066 0.00244
Cl18 0.00032 0.00052 0.00051
Cl19 -0.00097 0.00078 0.00067
Cl20 -0.00089 -0.00004 -0.00122
Cl21 -0.00248 -0.00306 -0.00330
Cl22 -0.00068 -0.00101 0.00008
Cl23 0.00516 -0.00586 -0.00110
Cl24 -0.00083 -0.00059 -0.00126
Cl25 0.00018 -0.00071 0.00026
Cl26 0.00289 -0.00584 0.00560
Cl27 -0.00111 -0.00238 0.00069
Cl28 -0.00052 -0.00058 -0.00024
Cl29 0.00066 -0.00102 -0.00024
Cl30 0.00061 0.00106 0.00025
Cl31 0.00227 -0.00441 -0.00323
Cl32 0.00014 -0.00091 0.00054

Cl8 moved by 0.00303 0.00504 0.01380
Na1 0.00154 -0.00016 -0.00055
Na2 -0.00027 -0.00034 -0.00071
Na3 -0.00002 -0.00041 -0.00133
Na4 0.00035 -0.00042 0.00084
Na5 -0.00103 -0.00007 0.00102
Cu1 -0.00021 -0.00134 -0.00155
Cu2 0.00031 -0.00004 -0.00124
Cu3 -0.00067 0.00067 -0.00201
Cu4 0.00061 -0.00061 -0.00044
Li1 0.00037 -0.00002 -0.00062
Li2 -0.00032 0.00014 -0.00021
Li3 -0.00002 -0.00091 -0.00010
Li4 -0.00081 0.00130 -0.00025
Li5 -0.00020 0.00053 0.00063
Li6 -0.00085 -0.00019 -0.00096
Li7 0.00060 0.00052 0.00259
Li8 -0.00083 0.00171 0.00249
Li9 -0.00072 -0.00019 0.00017
Li10 0.00019 0.00087 0.00206
Li11 0.00006 -0.00100 0.00107
Li12 0.00078 0.00014 0.00289
Li13 -0.00025 0.00034 0.00047
Li14 0.00006 0.00107 0.00366
Li15 0.00030 -0.00063 0.00023
Li16 0.00039 -0.00150 0.00001
Li17 0.00032 0.00075 0.00061
Li18 0.00047 0.00142 0.00219
Li19 0.00021 0.00020 0.00024
Ag1 -0.00077 -0.00031 -0.00190
Ag2 -0.00010 -0.00014 0.00031
K1 -0.00031 0.00029 -0.00130
K2 0.00016 -0.00025 -0.00052
Cl1 0.00408 0.00480 0.00356
Cl2 0.00294 -0.00140 -0.00059
Cl3 -0.00014 -0.00012 -0.00069
Cl4 -0.00026 -0.00052 -0.00037
Cl5 -0.00208 0.00027 0.00919
Cl6 0.00052 -0.00315 0.00111
Cl7 0.00036 -0.00003 0.00065
Cl8 -0.00577 -0.01349 -0.04279
Cl9 -0.00017 -0.00018 0.00032
Cl10 0.00016 0.00036 0.00024
Cl11 -0.00081 -0.00101 -0.00026
Cl12 -0.00099 -0.00026 -0.00115
Cl13 -0.00012 -0.00062 0.00004
Cl14 -0.00016 0.00137 0.00045
Cl15 0.00068 0.00057 0.00156
Cl16 0.00037 0.00012 -0.00045
Cl17 -0.00052 -0.00084 0.01038
Cl18 0.00015 0.00085 0.00152
Cl19 -0.00106 0.00020 0.00065
Cl20 -0.00075 0.00076 -0.00014
Cl21 0.00451 0.00387 0.00522
Cl22 -0.00050 0.00044 0.00029
Cl23 -0.00119 0.00495 0.00344
Cl24 -0.00081 -0.00025 0.00050
Cl25 0.00007 0.00023 -0.00055
Cl26 0.00124 -0.00314 0.00109
Cl27 -0.00043 0.00075 -0.00025
Cl28 -0.00026 0.00072 0.00008
Cl29 0.00072 0.00006 -0.00107
Cl30 0.00328 -0.00135 -0.00071
Cl31 -0.00256 0.00419 0.00040
Cl32 0.00015 0.00040 0.00047

Cl8 moved by -0.00303 -0.00504 -0.01380
Na1 0.00019 0.00017 0.00107
Na2 0.00033 -0.00015 0.00167
Na3 -0.00012 -0.00026 -0.00003
Na4 -0.00052 0.00000 0.00147
Na5 0.00088 0.00008 -0.00113
Cu1 -0.00078 0.00066 0.00041
Cu2 0.00010 -0.00043 -0.00035
Cu3 0.00069 0.00014 0.00172
Cu4 -0.00204 -0.00009 0.00158
Li1 -0.00087 0.00034 -0.00016
Li2 0.00006 0.00120 -0.00109
Li3 0.00050 0.00030 -0.00115
Li4 -0.00182 -0.00013 -0.00002
Li5 -0.00054 0.00015 -0.00161
Li6 -0.00025 -0.00040 -0.00082
Li7 -0.00113 -0.00124 -0.00405
Li8 0.00113 -0.00128 -0.00502
Li9 0.00097 -0.00001 -0.00215
Li10 -0.00073 -0.00102 -0.00377
Li11 0.00038 0.00023 0.00037
Li12 0.00007 -0.00010 -0.00336
Li13 -0.00051 -0.00020 -0.00170
Li14 -0.00026 -0.00118 -0.00271
Li15 0.00074 0.00055 -0.00076
Li16 0.00007 0.00058 0.00256
Li17 -0.00058 -0.00081 0.00123
Li18 -0.00012 -0.00079 -0.00196
Li19 0.00065 -0.00015 0.00039
Ag1 0.00054 -0.00053 0.00070
Ag2 -0.00020 -0.00078 0.00187
K1 0.00009 0.00027 0.00121
K2 0.00031 -0.00032 0.00076
Cl1 -0.00392 -0.00447 -0.00431
Cl2 -0.00254 0.00107 0.00129
Cl3 0.00008 -0.00005 -0.00090
Cl4 0.00000 0.00069 0.00216
Cl5 0.00410 -0.00033 -0.01031
Cl6 -0.00014 0.00302 -0.00066
Cl7 -0.00033 0.00075 -0.00107
Cl8 0.00500 0.01341 0.04277
Cl9 0.00065 0.00075 -0.00084
Cl10 0.00034 -0.00042 -0.00041
Cl11 -0.00079 0.00025 -0.00218
Cl12 -0.00079 0.00086 0.00131
Cl13 0.00027 -0.00019 -0.00114
Cl14 0.00019 0.00030 -0.00127
Cl15 -0.00021 0.00143 0.00010
Cl16 0.00049 -0.00012 -0.00066
Cl17 0.00186 0.00025 -0.00616
Cl18 0.00051 0.00019 0.00009
Cl19 -0.00066 0.00029 0.00070
Cl20 -0.00074 0.00038 -0.00230
Cl21 -0.00311 -0.00446 -0.00300
Cl22 -0.00041 -0.00044 -0.00030
Cl23 0.00422 -0.00494 0.00095
Cl24 -0.00115 -0.00097 -0.00205
Cl25 0.00009 -0.00001 0.00106
Cl26 0.00075 0.00230 0.00045
Cl27 -0.00069 -0.00097 0.00160
Cl28 -0.00071 0.00024 -0.00097
Cl29 0.00049 -0.00039 0.00052
Cl30 -0.00209 0.00094 0.00127
Cl31 0.00170 -0.00396 -0.00148
Cl32 0.00030 -0.00019 0.00051

Cl9 moved by 0.01500 0.00000 0.00000
Na1 0.00081 -0.00010 0.00023
Na2 -0.00027 0.00083 0.00030
Na3 0.00684 -0.00088 -0.00601
Na4 -0.00004 -0.00048 0.00122
Na5 -0.00024 0.00011 -0.00019
Cu1 -0.00076 -0.00028 -0.00027
Cu2 0.00050 -0.00018 -0.00162
Cu3 -0.00024 0.00117 -0.00032
Cu4 0.00521 0.01779 0.00084
Li1 0.00029 0.00016 -0.00038
Li2 -0.00047 0.00072 -0.00088
Li3 0.00007 -0.00025 -0.00052
Li4 -0.00208 0.00066 -0.00034
Li5 -0.00008 0.00029 -0.00043
Li6 -0.00032 -0.00050 -0.00057
Li7 -0.00030 -0.00029 -0.00087
Li8 -0.00003 0.00028 -0.00137
Li9 0.00048 -0.00021 -0.00090
Li10 -0.00047 0.00003 -0.00069
Li11 -0.00012 -0.00034 0.00085
Li12 0.00030 0.00000 -0.00016
Li13 -0.00078 0.00014 -0.00102
Li14 0.00068 -0.00043 0.00112
Li15 0.00115 -0.00006 -0.00037
Li16 0.00016 -0.00120 0.00113
Li17 0.00143 0.00010 0.00063
Li18 -0.00137 0.00091 -0.00004
Li19 0.00386 0.00030 0.00052
Ag1 -0.00007 -0.00075 -0.00055
Ag2 -0.00206 -0.00138 0.00136
K1 -0.00212 -0.00007 -0.00046
K2 0.00126 0.00283 -0.00053
Cl1 0.00089 0.00027 -0.00045
Cl2 0.00039 -0.00026 0.00092
Cl3 -0.00102 -0.00198 0.00110
Cl4 0.00003 0.00009 0.00076
Cl5 0.01058 0.00423 -0.00724
Cl6 0.00118 -0.00029 0.00007
Cl7 0.00910 -0.00139 0.00201
Cl8 -0.00020 -0.00013 -0.00049
Cl9 -0.04207 -0.01920 0.00609
Cl10 0.00010 -0.00138 -0.00058
Cl11 0.00644 -0.00442 0.00176
Cl12 -0.00164 0.00021 -0.00151
Cl13 0.00133 0.00063 -0.00130
Cl14 -0.00102 0.00131 -0.00141
Cl15 -0.00030 0.00069 0.00087
Cl16 0.00170 0.00221 0.00155
Cl17 0.00107 -0.00067 0.00229
Cl18 0.00068 -0.00051 0.00007
Cl19 -0.00107 0.00042 0.00068
Cl20 -0.00029 0.00027 -0.00145
Cl21 0.00078 -0.00034 0.00103
Cl22 0.00006 -0.00001 -0.00018
Cl23 0.00163 -0.00010 0.00204
Cl24 -0.00073 -0.00055 -0.00060
Cl25 -0.00020 0.00011 0.00059
Cl26 0.00101 -0.00049 0.00091
Cl27 -0.00043 -0.00015 0.00054
Cl28 0.00048 0.00208 0.00274
Cl29 0.00086 -0.00012 -0.00020
Cl30 0.00041 -0.00008 0.00030
Cl31 -0.00085 0.00051 -0.00068
Cl32 -0.00013 0.00012 0.00000

Cl9 moved by -0.01500 0.00000 0.00000
Na1 0.00092 0.00011 0.00028
Na2 0.00033 -0.00131 0.00066
Na3 -0.00661 0.00016 0.00422
Na4 -0.00013 0.00005 0.00110
Na5 0.00009 -0.00010 0.00009
Cu1 -0.00024 -0.00039 -0.00088
Cu2 -0.00009 -0.00028 0.00003
Cu3 0.00026 -0.00038 0.00004
Cu4 -0.00643 -0.01867 0.00040
Li1 -0.00078 0.00016 -0.00040
Li2 0.00021 0.00064 -0.00043
Li3 0.00042 -0.00034 -0.00072
Li4 -0.00055 0.00051 0.00007
Li5 -0.00066 0.00040 -0.00055
Li6 -0.00077 -0.00009 -0.00122
Li7 -0.00055 -0.00031 -0.00104
Li8 0.00048 0.00012 -0.00123
Li9 -0.00023 0.00000 -0.00110
Li10 -0.00009 -0.00027 -0.00102
Li11 0.00056 -0.00045 0.00059
Li12 0.00058 0.00014 -0.00032
Li13 0.00002 0.00000 -0.00022
Li14 -0.00102 0.00036 -0.00010
Li15 -0.00011 -0.00003 -0.00016
Li16 0.00030 0.00028 0.00144
Li17 -0.00195 -0.00005 0.00147
Li18 0.00200 -0.00038 0.00068
Li19 -0.00288 -0.00027 0.00035
Ag1 -0.00016 -0.00009 -0.00064
Ag2 0.00176 0.00044 0.00081
K1 0.00189 0.00065 0.00038
K2 -0.00082 -0.00343 0.00078
Cl1 -0.00063 0.00017 -0.00020
Cl2 -0.00002 -0.00007 -0.00023
Cl3 0.00090 0.00186 -0.00277
Cl4 -0.00033 0.00006 0.00105
Cl5 -0.00875 -0.00439 0.00648
Cl6 -0.00080 0.00018 0.00035
Cl7 -0.00881 0.00204 -0.00236
Cl8 -0.00055 0.00000 0.00043
Cl9 0.04220 0.01992 -0.00670
Cl10 0.00041 0.00132 0.00042
Cl11 -0.00823 0.00381 -0.00429
Cl12 -0.00008 0.00041 0.00161
Cl13 -0.00117 -0.00143 0.00019
Cl14 0.00107 0.00033 0.00057
Cl15 0.00077 0.00131 0.00079
Cl16 -0.00084 -0.00217 -0.00264
Cl17 0.00030 0.00010 0.00172
Cl18 -0.00004 0.00154 0.00154
Cl19 -0.00065 0.00008 0.00067
Cl20 -0.00120 0.00089 -0.00098
Cl21 0.00053 -0.00036 0.00109
Cl22 -0.00097 0.00000 0.00017
Cl23 0.00144 0.00005 0.00235
Cl24 -0.00122 -0.00067 -0.00095
Cl25 0.00036 0.00010 -0.00007
Cl26 0.00099 -0.00038 0.00067
Cl27 -0.00068 -0.00007 0.00081
Cl28 -0.00145 -0.00116 -0.00364
Cl29 0.00035 -0.00021 -0.00035
Cl30 0.00082 -0.00035 0.00028
Cl31 -0.00003 -0.00023 -0.00039
Cl32 0.00058 0.00009 0.00098

Cl9 moved by 0.00396 0.01447 0.00000
Na1 0.00074 -0.00088 0.00022
Na2 0.00104 -0.00068 0.00018
Na3 0.00055 0.00151 -0.00074
Na4 -0.00055 -0.00188 0.00094
Na5 0.00048 0.00000 0.00085
Cu1 -0.00030 -0.00023 -0.00094
Cu2 0.00026 0.00067 -0.00026
Cu3 0.00017 0.00002 -0.00004
Cu4 0.01579 0.05967 0.00236
Li1 0.00000 0.00010 -0.00091
Li2 -0.00058 0.00081 -0.00120
Li3 0.00027 -0.00024 -0.00060
Li4 -0.00159 0.00077 0.00044
Li5 -0.00037 0.00025 -0.00034
Li6 -0.00057 -0.00036 -0.00015
Li7 -0.00024 -0.00042 -0.00044
Li8 0.00012 0.00015 -0.00116
Li9 0.00009 0.00001 -0.00105
Li10 -0.00016 0.00004 -0.00101
Li11 0.00082 -0.00078 0.00027
Li12 0.00041 -0.00013 0.00000
Li13 -0.00087 0.00023 -0.00145
Li14 -0.00032 0.00018 0.00174
Li15 0.00065 -0.00031 -0.00132
Li16 -0.00003 -0.00219 0.00107
Li17 0.00160 0.00283 0.00024
Li18 -0.00081 0.00106 0.00077
Li19 0.00067 0.00350 -0.00085
Ag1 -0.00038 -0.00129 -0.00059
Ag2 -0.00104 -0.00038 0.00086
K1 -0.00155 0.00061 -0.00065
K2 0.00413 0.01840 -0.00156
Cl1 0.00024 0.00111 -0.00044
Cl2 0.00020 -0.00066 0.00045
Cl3 -0.00596 0.00938 -0.01357
Cl4 -0.00013 0.00008 0.00059
Cl5 0.01182 0.00307 -0.00807
Cl6 0.00020 -0.00058 0.00041
Cl7 0.00097 -0.00143 0.00025
Cl8 -0.00033 -0.00020 -0.00060
Cl9 -0.02891 -0.10534 0.01666
Cl10 -0.00102 0.00239 0.00146
Cl11 -0.00289 -0.00066 -0.00195
Cl12 -0.00121 -0.00064 0.00073
Cl13 0.00133 0.00010 -0.00146
Cl14 0.00146 0.00447 -0.00275
Cl15 -0.00005 0.00182 -0.00028
Cl16 0.00325 0.00240 0.00247
Cl17 0.00077 0.00012 0.00178
Cl18 -0.00090 0.00108 0.00192
Cl19 -0.00080 0.00056 0.00057
Cl20 -0.00071 0.00138 -0.00110
Cl21 0.00073 -0.00024 0.00106
Cl22 -0.00035 -0.00050 -0.00001
Cl23 0.00158 -0.00007 0.00240
Cl24 -0.00097 0.00006 -0.00075
Cl25 -0.00002 0.00016 0.00084
Cl26 0.00101 -0.00064 0.00069
Cl27 -0.00062 -0.00004 0.00095
Cl28 0.00151 0.00070 0.00406
Cl29 0.00073 0.00061 -0.00034
Cl30 0.00075 -0.00033 -0.00040
Cl31 -0.00027 0.00099 -0.00061
Cl32 0.00011 -0.00024 0.00027

Cl9 moved by -0.00396 -0.01447 0.00000
Na1 0.00099 0.00089 0.00028
Na2 -0.00098 0.00019 0.00077
Na3 -0.00076 -0.00217 -0.00057
Na4 0.00038 0.00143 0.00139
Na5 -0.00063 0.00001 -0.00094
Cu1 -0.00070 -0.00044 -0.00021
Cu2 0.00017 -0.00114 -0.00131
Cu3 -0.00015 0.00078 -0.00024
Cu4 -0.01897 -0.06606 -0.00042
Li1 -0.00050 0.00023 0.00012
Li2 0.00032 0.00055 -0.00012
Li3 0.00021 -0.00036 -0.00065
Li4 -0.00105 0.00041 -0.00072
Li5 -0.00037 0.00044 -0.00064
Li6 -0.00053 -0.00023 -0.00163
Li7 -0.00061 -0.00018 -0.00147
Li8 0.00033 0.00025 -0.00144
Li9 0.00017 -0.00022 -0.00094
Li10 -0.00040 -0.00027 -0.00069
Li11 -0.00038 -0.00001 0.00116
Li12 0.00047 0.00027 -0.00047
Li13 0.00010 -0.00009 0.00021
Li14 0.00000 -0.00025 -0.00070
Li15 0.00039 0.00023 0.00078
Li16 0.00049 0.00125 0.00150
Li17 -0.00184 -0.00287 0.00159
Li18 0.00143 -0.00053 -0.00011
Li19 0.00018 -0.00342 0.00147
Ag1 0.00014 0.00044 -0.00062
Ag2 0.00072 -0.00054 0.00131
K1 0.00133 -0.00004 0.00055
K2 -0.00343 -0.01775 0.00164
Cl1 0.00002 -0.00067 -0.00021
Cl2 0.00017 0.00032 0.00023
Cl3 0.00599 -0.00968 0.01219
Cl4 -0.00017 0.00006 0.00122
Cl5 -0.01006 -0.00316 0.00733
Cl6 0.00018 0.00045 0.00000
Cl7 -0.00097 0.00213 -0.00067
Cl8 -0.00042 0.00007 0.00053
Cl9 0.03106 0.11062 -0.01823
Cl10 0.00150 -0.00240 -0.00160
Cl11 0.00130 -0.00012 -0.00048
Cl12 -0.00053 0.00125 -0.00062
Cl13 -0.00115 -0.00090 0.00035
Cl14 -0.00146 -0.00296 0.00195
Cl15 0.00051 0.00020 0.00193
Cl16 -0.00233 -0.00234 -0.00352
Cl17 0.00061 -0.00069 0.00224
Cl18 0.00156 -0.00006 -0.00031
Cl19 -0.00092 -0.00006 0.00078
Cl20 -0.00078 -0.00022 -0.00134
Cl21 0.00057 -0.00046 0.00106
Cl22 -0.00056 0.00048 0.00001
Cl23 0.00149 0.00002 0.00199
Cl24 -0.00098 -0.00127 -0.00080
Cl25 0.00018 0.00006 -0.00032
Cl26 0.00098 -0.00023 0.00089
Cl27 -0.00050 -0.00017 0.00041
Cl28 -0.00250 0.00024 -0.00498
Cl29 0.00048 -0.00095 -0.00022
Cl30 0.00048 -0.00009 0.00098
Cl31 -0.00062 -0.00070 -0.00046
Cl32 0.00034 0.00045 0.00071

Cl9 moved by 0.00303 0.00504 0.01380
Na1 0.00093 -0.00032 0.00040
Na2 0.00013 -0.00017 0.00137
Na3 -0.00393 0.00077 0.00400
Na4 -0.00005 -0.00053 0.00170
Na5 -0.00023 0.00017 -0.00058
Cu1 -0.00033 -0.00036 -0.00110
Cu2 -0.00075 0.00046 -0.00195
Cu3 -0.00016 0.00067 0.00022
Cu4 0.00223 0.01245 0.00180
Li1 0.00016 -0.00027 -0.00146
Li2 -0.00072 0.00066 -0.00190
Li3 0.00051 -0.00035 -0.00132
Li4 -0.00154 0.00072 -0.00033
Li5 -0.00038 0.00040 -0.00131
Li6 -0.00035 -0.00007 -0.00133
Li7 -0.00044 -0.00013 -0.00156
Li8 0.00022 0.00017 -0.00193
Li9 -0.00043 -0.00001 -0.00231
Li10 0.00060 -0.00035 -0.00179
Li11 0.00063 -0.00055 0.00053
Li12 0.00036 0.00007 -0.00080
Li13 -0.00072 0.00007 -0.00158
Li14 0.00035 0.00073 0.00020
Li15 0.00049 -0.00098 -0.00122
Li16 -0.00001 -0.00085 0.00178
Li17 0.00117 0.00100 0.00321
Li18 0.00011 0.00042 0.00026
Li19 0.00129 0.00142 0.00390
Ag1 -0.00044 -0.00092 -0.00058
Ag2 -0.00097 -0.00062 0.00223
K1 -0.00115 0.00018 0.00071
K2 0.00085 0.00449 0.00052
Cl1 0.00016 0.00035 -0.00024
Cl2 0.00071 -0.00035 0.00118
Cl3 0.00149 -0.00462 0.00122
Cl4 -0.00018 -0.00003 0.00136
Cl5 0.00054 -0.00083 -0.00190
Cl6 -0.00022 -0.00001 0.00029
Cl7 0.00232 -0.00043 -0.00124
Cl8 -0.00054 -0.00031 0.00041
Cl9 -0.00916 -0.02443 -0.02526
Cl10 -0.00062 0.00227 0.00042
Cl11 0.00222 -0.00228 -0.00202
Cl12 -0.00228 0.00057 0.00654
Cl13 -0.00019 -0.00078 -0.00090
Cl14 0.00075 0.00459 -0.00198
Cl15 -0.00002 -0.00048 0.00130
Cl16 0.00337 0.00308 0.00149
Cl17 0.00073 -0.00022 0.00224
Cl18 -0.00073 0.00152 0.00142
Cl19 -0.00107 0.00051 0.00131
Cl20 -0.00058 0.00053 -0.00197
Cl21 0.00088 -0.00022 0.00207
Cl22 -0.00042 -0.00008 0.00028
Cl23 0.00156 0.00008 0.00290
Cl24 -0.00079 -0.00044 -0.00136
Cl25 0.00020 0.00045 0.00148
Cl26 0.00109 -0.00066 0.00152
Cl27 -0.00064 0.00018 0.00135
Cl28 0.00311 0.00410 0.00529
Cl29 0.00078 -0.00007 0.00040
Cl30 0.00066 -0.00061 0.00104
Cl31 -0.00052 0.00033 -0.00014
Cl32 0.00000 -0.00009 0.00167

Cl9 moved by -0.00303 -0.00504 -0.01380
Na1 0.00080 0.00033 0.00011
Na2 -0.00007 -0.00033 -0.00041
Na3 0.00402 -0.00145 -0.00548
Na4 -0.00013 0.00010 0.00062
Na5 0.00008 -0.00016 0.00049
Cu1 -0.00067 -0.00031 -0.00004
Cu2 0.00118 -0.00094 0.00037
Cu3 0.00018 0.00014 -0.00050
Cu4 -0.00359 -0.01307 -0.00036
Li1 -0.00066 0.00060 0.00068
Li2 0.00046 0.00069 0.00059
Li3 -0.00003 -0.00025 0.00007
Li4 -0.00110 0.00045 0.00004
Li5 -0.00036 0.00029 0.00033
Li6 -0.00075 -0.00052 -0.00046
Li7 -0.00040 -0.00047 -0.00035
Li8 0.00023 0.00023 -0.00067
Li9 0.00068 -0.00019 0.00031
Li10 -0.00115 0.00010 0.00009
Li11 -0.00019 -0.00024 0.00091
Li12 0.00052 0.00008 0.00033
Li13 -0.00004 0.00007 0.00034
Li14 -0.00067 -0.00080 0.00084
Li15 0.00055 0.00088 0.00069
Li16 0.00048 -0.00008 0.00079
Li17 -0.00156 -0.00101 -0.00127
Li18 0.00051 0.00012 0.00040
Li19 -0.00009 -0.00142 -0.00278
Ag1 0.00021 0.00009 -0.00062
Ag2 0.00067 -0.00030 -0.00004
K1 0.00093 0.00039 -0.00081
K2 -0.00038 -0.00505 -0.00033
Cl1 0.00011 0.00010 -0.00042
Cl2 -0.00033 0.00002 -0.00049
Cl3 -0.00159 0.00446 -0.00289
Cl4 -0.00012 0.00017 0.00045
Cl5 0.00146 0.00080 0.00098
Cl6 0.00059 -0.00011 0.00011
Cl7 -0.00231 0.00114 0.00081
Cl8 -0.00021 0.00018 -0.00048
Cl9 0.00924 0.02497 0.02413
Cl10 0.00110 -0.00230 -0.00058
Cl11 -0.00382 0.00153 -0.00037
Cl12 0.00050 0.00007 -0.00626
Cl13 0.00034 -0.00004 -0.00019
Cl14 -0.00073 -0.00298 0.00114
Cl15 0.00048 0.00250 0.00036
Cl16 -0.00244 -0.00301 -0.00255
Cl17 0.00065 -0.00036 0.00179
Cl18 0.00139 -0.00049 0.00020
Cl19 -0.00064 -0.00002 0.00004
Cl20 -0.00091 0.00063 -0.00047
Cl21 0.00041 -0.00048 0.00006
Cl22 -0.00049 0.00007 -0.00027
Cl23 0.00151 -0.00013 0.00149
Cl24 -0.00117 -0.00078 -0.00018
Cl25 -0.00004 -0.00023 -0.00097
Cl26 0.00091 -0.00020 0.00006
Cl27 -0.00048 -0.00039 0.00000
Cl28 -0.00420 -0.00329 -0.00635
Cl29 0.00043 -0.00026 -0.00096
Cl30 0.00057 0.00019 -0.00046
Cl31 -0.00037 -0.00004 -0.00093
Cl32 0.00045 0.00030 -0.00070

Cl10 moved by 0.01500 0.00000 0.00000
Na1 0.00028 0.00009 -0.00006
Na2 -0.00017 0.00044 0.00019
Na3 -0.00035 -0.00010 -0.00048
Na4 -0.00207 -0.00073 0.00143
Na5 -0.00060 0.00021 0.00015
Cu1 -0.00043 -0.00038 -0.00048
Cu2 0.00073 -0.00030 -0.00113
Cu3 0.00084 0.00051 -0.00066
Cu4 -0.00048 -0.00036 0.00013
Li1 -0.00051 0.00021 -0.00049
Li2 0.00040 0.00059 -0.00047
Li3 -0.00003 -0.00018 -0.00037
Li4 -0.00156 0.00062 -0.00028
Li5 -0.00100 0.00055 -0.00112
Li6 -0.00072 -0.00022 -0.00081
Li7 -0.00013 -0.00044 -0.00097
Li8 0.00010 0.00018 -0.00128
Li9 -0.00006 0.00000 -0.00111
Li10 0.00042 -0.00067 -0.00014
Li11 0.01367 -0.00295 -0.00662
Li12 0.00153 0.00008 -0.00032
Li13 -0.00203 0.00051 -0.00104
Li14 -0.00010 -0.00077 0.00063
Li15 0.00864 -0.00128 0.00622
Li16 0.00364 -0.00048 0.00104
Li17 0.00304 0.00117 0.00054
Li18 0.00031 -0.00038 0.00018
Li19 0.00015 0.00114 0.00017
Ag1 0.00018 -0.00056 -0.00041
Ag2 -0.00222 -0.00087 0.00088
K1 -0.00001 0.00001 -0.00004
K2 0.01469 -0.00281 -0.01537
Cl1 0.00023 -0.00392 -0.00166
Cl2 0.00103 -0.00039 0.00022
Cl3 0.00048 -0.00023 -0.00077
Cl4 -0.00003 -0.00003 0.00072
Cl5 0.00038 0.00071 -0.00033
Cl6 0.00794 0.00631 -0.00332
Cl7 0.00051 -0.00006 -0.00009
Cl8 -0.00091 0.00035 -0.00016
Cl9 0.00008 -0.00098 -0.00070
Cl10 -0.06275 0.00413 0.01591
Cl11 -0.00009 0.00131 0.00149
Cl12 -0.00177 -0.00149 0.00131
Cl13 0.00112 -0.00055 -0.00090
Cl14 0.00055 0.00146 -0.00094
Cl15 -0.00033 0.00099 0.00041
Cl16 0.00909 -0.00281 0.00032
Cl17 0.00067 -0.00030 0.00216
Cl18 0.00048 0.00038 0.00076
Cl19 -0.00067 0.00023 0.00061
Cl20 0.00413 -0.00050 0.00128
Cl21 0.00048 -0.00021 0.00110
Cl22 -0.00036 -0.00001 -0.00019
Cl23 0.00171 -0.00001 0.00186
Cl24 -0.00265 -0.00162 -0.00005
Cl25 0.00035 -0.00009 0.00100
Cl26 0.00067 -0.00047 0.00115
Cl27 -0.00181 -0.00029 -0.00292
Cl28 -0.00068 0.00067 -0.00043
Cl29 0.00201 -0.00044 -0.00076
Cl30 0.00096 -0.00006 0.00060
Cl31 0.00265 0.00507 0.00396
Cl32 0.00037 0.00003 0.00042

Cl10 moved by -0.01500 0.00000 0.00000
Na1 0.00145 -0.00008 0.00058
Na2 0.00021 -0.00093 0.00077
Na3 0.00023 -0.00057 -0.00088
Na4 0.00190 0.00030 0.00088
Na5 0.00044 -0.00019 -0.00025
Cu1 -0.00057 -0.00029 -0.00067
Cu2 -0.00032 -0.00017 -0.00046
Cu3 -0.00082 0.00030 0.00039
Cu4 -0.00094 -0.00035 0.00100
Li1 0.00002 0.00012 -0.00029
Li2 -0.00066 0.00077 -0.00084
Li3 0.00050 -0.00041 -0.00087
Li4 -0.00108 0.00055 0.00000
Li5 0.00026 0.00014 0.00014
Li6 -0.00038 -0.00037 -0.00098
Li7 -0.00072 -0.00016 -0.00094
Li8 0.00035 0.00022 -0.00132
Li9 0.00032 -0.00021 -0.00088
Li10 -0.00099 0.00043 -0.00156
Li11 -0.01424 0.00247 0.00879
Li12 -0.00065 0.00007 -0.00016
Li13 0.00128 -0.00038 -0.00021
Li14 -0.00023 0.00069 0.00039
Li15 -0.00736 0.00110 -0.00625
Li16 -0.00318 -0.00041 0.00154
Li17 -0.00329 -0.00125 0.00132
Li18 0.00032 0.00093 0.00047
Li19 0.00072 -0.00109 0.00047
Ag1 -0.00040 -0.00027 -0.00079
Ag2 0.00191 -0.00005 0.00132
K1 -0.00021 0.00056 -0.00005
K2 -0.01379 0.00214 0.01491
Cl1 0.00005 0.00436 0.00101
Cl2 -0.00066 0.00005 0.00047
Cl3 -0.00054 0.00007 -0.00082
Cl4 -0.00026 0.00017 0.00110
Cl5 0.00156 -0.00076 -0.00053
Cl6 -0.00770 -0.00658 0.00383
Cl7 -0.00048 0.00077 -0.00033
Cl8 0.00016 -0.00048 0.00010
Cl9 0.00039 0.00155 0.00018
Cl10 0.06361 -0.00419 -0.01667
Cl11 -0.00149 -0.00210 -0.00396
Cl12 0.00002 0.00216 -0.00121
Cl13 -0.00097 -0.00026 -0.00021
Cl14 -0.00053 0.00021 0.00012
Cl15 0.00079 0.00102 0.00125
Cl16 -0.00800 0.00274 -0.00140
Cl17 0.00071 -0.00027 0.00186
Cl18 0.00018 0.00066 0.00086
Cl19 -0.00104 0.00027 0.00074
Cl20 -0.00577 0.00170 -0.00380
Cl21 0.00083 -0.00048 0.00103
Cl22 -0.00055 0.00000 0.00018
Cl23 0.00136 -0.00004 0.00253
Cl24 0.00071 0.00037 -0.00146
Cl25 -0.00020 0.00030 -0.00048
Cl26 0.00133 -0.00039 0.00043
Cl27 0.00073 0.00007 0.00421
Cl28 -0.00029 0.00027 -0.00045
Cl29 -0.00081 0.00011 0.00022
Cl30 0.00026 -0.00036 -0.00002
Cl31 -0.00352 -0.00472 -0.00496
Cl32 0.00007 0.00018 0.00056

Cl10 moved by 0.00396 0.01447 0.00000
Na1 0.00072 0.00018 0.00037
Na2 0.00095 -0.00071 0.00095
Na3 0.00024 -0.00040 -0.00105
Na4 -0.00134 0.00009 0.00143
Na5 0.00064 -0.00031 -0.00055
Cu1 -0.00043 -0.00039 -0.00037
Cu2 0.00061 -0.00031 -0.00158
Cu3 0.00048 0.00164 -0.00013
Cu4 -0.00102 -0.00127 0.00080
Li1 -0.00027 0.00012 -0.00033
Li2 -0.00016 0.00072 -0.00071
Li3 0.00027 -0.00018 -0.00072
Li4 -0.00155 0.00069 -0.00067
Li5 -0.00102 0.00069 -0.00160
Li6 -0.00050 -0.00025 -0.00098
Li7 -0.00044 -0.00036 -0.00094
Li8 0.00022 0.00002 -0.00117
Li9 0.00083 -0.00016 0.00010
Li10 -0.00059 -0.00010 0.00078
Li11 0.00112 0.00264 0.00075
Li12 0.00075 -0.00014 -0.00185
Li13 -0.00132 0.00066 0.00008
Li14 -0.00077 -0.00247 0.00050
Li15 0.00140 0.00354 -0.00020
Li16 0.00168 0.00387 0.00174
Li17 0.00146 0.00810 0.00078
Li18 -0.00023 -0.00220 0.00031
Li19 0.00153 -0.00049 0.00021
Ag1 -0.00061 -0.00044 0.00025
Ag2 -0.00119 -0.00021 0.00042
K1 -0.00035 -0.00071 -0.00005
K2 0.00169 -0.00023 -0.00150
Cl1 -0.00352 0.00819 0.00282
Cl2 0.00017 0.00069 0.00017
Cl3 -0.00019 0.00078 -0.00098
Cl4 -0.00022 0.00010 0.00125
Cl5 0.00162 0.00235 -0.00048
Cl6 0.00875 0.00493 -0.00359
Cl7 0.00003 0.00115 -0.00024
Cl8 -0.00017 0.00094 -0.00006
Cl9 -0.00109 0.00268 0.00129
Cl10 -0.01229 -0.04805 0.00409
Cl11 0.00099 0.00059 0.00251
Cl12 -0.00324 0.00693 -0.00554
Cl13 0.00025 -0.00059 -0.00046
Cl14 0.00074 0.00129 -0.00104
Cl15 0.00009 0.00054 0.00083
Cl16 0.00041 -0.00140 -0.00049
Cl17 0.00063 -0.00047 0.00202
Cl18 0.00007 0.00075 0.00073
Cl19 -0.00086 0.00029 0.00056
Cl20 -0.00096 -0.00052 -0.00118
Cl21 0.00070 -0.00038 0.00049
Cl22 -0.00040 0.00011 0.00011
Cl23 0.00154 -0.00010 0.00179
Cl24 -0.00246 0.00415 -0.00804
Cl25 -0.00003 -0.00045 0.00024
Cl26 0.00088 -0.00047 0.00144
Cl27 -0.00109 -0.00206 0.00083
Cl28 -0.00041 0.00090 -0.00030
Cl29 0.00081 -0.00085 -0.00030
Cl30 0.00086 0.00086 0.00028
Cl31 0.00533 0.00539 0.00553
Cl32 0.00024 0.00005 0.00059

Cl10 moved by -0.00396 -0.01447 0.00000
Na1 0.00101 -0.00016 0.00014
Na2 -0.00089 0.00022 0.00001
Na3 -0.00037 -0.00027 -0.00031
Na4 0.00116 -0.00050 0.00089
Na5 -0.00080 0.00033 0.00044
Cu1 -0.00057 -0.00029 -0.00077
Cu2 -0.00020 -0.00016 -0.00001
Cu3 -0.00044 -0.00084 -0.00015
Cu4 -0.00040 0.00057 0.00033
Li1 -0.00023 0.00021 -0.00045
Li2 -0.00009 0.00063 -0.00059
Li3 0.00020 -0.00041 -0.00052
Li4 -0.00108 0.00048 0.00039
Li5 0.00028 0.00001 0.00061
Li6 -0.00060 -0.00034 -0.00081
Li7 -0.00041 -0.00024 -0.00098
Li8 0.00023 0.00038 -0.00143
Li9 -0.00058 -0.00005 -0.00210
Li10 0.00002 -0.00016 -0.00248
Li11 -0.00061 -0.00344 0.00063
Li12 0.00013 0.00030 0.00137
Li13 0.00056 -0.00054 -0.00132
Li14 0.00045 0.00240 0.00052
Li15 -0.00039 -0.00361 -0.00038
Li16 -0.00098 -0.00383 0.00078
Li17 -0.00201 -0.00942 0.00098
Li18 0.00086 0.00273 0.00034
Li19 -0.00068 0.00053 0.00043
Ag1 0.00039 -0.00039 -0.00144
Ag2 0.00090 -0.00073 0.00176
K1 0.00013 0.00128 -0.00003
K2 -0.00133 -0.00034 0.00184
Cl1 0.00369 -0.00760 -0.00341
Cl2 0.00020 -0.00101 0.00051
Cl3 0.00013 -0.00095 -0.00061
Cl4 -0.00007 0.00004 0.00057
Cl5 0.00031 -0.00241 -0.00038
Cl6 -0.00855 -0.00512 0.00409
Cl7 0.00000 -0.00044 -0.00018
Cl8 -0.00058 -0.00107 0.00000
Cl9 0.00159 -0.00215 -0.00184
Cl10 0.01305 0.04824 -0.00421
Cl11 -0.00260 -0.00136 -0.00500
Cl12 0.00156 -0.00640 0.00578
Cl13 -0.00010 -0.00023 -0.00063
Cl14 -0.00071 0.00038 0.00021
Cl15 0.00038 0.00146 0.00083
Cl16 0.00041 0.00142 -0.00063
Cl17 0.00075 -0.00011 0.00200
Cl18 0.00058 0.00029 0.00088
Cl19 -0.00086 0.00021 0.00080
Cl20 -0.00050 0.00166 -0.00124
Cl21 0.00060 -0.00032 0.00163
Cl22 -0.00051 -0.00012 -0.00012
Cl23 0.00153 0.00005 0.00260
Cl24 0.00046 -0.00531 0.00637
Cl25 0.00018 0.00067 0.00027
Cl26 0.00111 -0.00041 0.00014
Cl27 -0.00002 0.00184 0.00043
Cl28 -0.00057 0.00004 -0.00059
Cl29 0.00040 0.00051 -0.00026
Cl30 0.00037 -0.00129 0.00031
Cl31 -0.00611 -0.00504 -0.00648
Cl32 0.00021 0.00015 0.00039

Cl10 moved by 0.00303 0.00504 0.01380
Na1 0.00072 0.00024 -0.00006
Na2 0.00010 0.00002 0.00135
Na3 0.00028 -0.00055 -0.00110
Na4 -0.00089 -0.00004 0.00235
Na5 0.00029 -0.00023 -0.00024
Cu1 -0.00043 -0.00010 -0.00102
Cu2 0.00060 -0.00058 -0.00212
Cu3 0.00016 0.00074 -0.00018
Cu4 -0.00096 -0.00076 0.00139
Li1 -0.00028 0.00018 -0.00103
Li2 -0.00090 0.00085 -0.00213
Li3 0.00146 -0.00060 -0.00161
Li4 -0.00161 0.00035 -0.00129
Li5 -0.00085 0.00043 -0.00165
Li6 -0.00036 -0.00035 -0.00165
Li7 -0.00038 -0.00033 -0.00173
Li8 0.00018 0.00017 -0.00179
Li9 0.00006 0.00006 -0.00131
Li10 0.00024 0.00090 -0.00076
Li11 -0.00534 0.00227 0.00646
Li12 0.00056 -0.00116 -0.00140
Li13 -0.00073 0.00037 -0.00034
Li14 -0.00027 -0.00102 0.00088
Li15 0.00831 -0.00075 0.01214
Li16 0.00069 0.00115 0.00425
Li17 0.00039 0.00318 0.00339
Li18 -0.00002 -0.00064 0.00069
Li19 0.00065 -0.00001 0.00119
Ag1 0.00020 -0.00023 -0.00131
Ag2 -0.00118 -0.00071 0.00180
K1 -0.00033 -0.00001 -0.00007
K2 -0.01234 0.00200 0.01254
Cl1 -0.00217 0.00567 0.00028
Cl2 0.00021 0.00010 0.00033
Cl3 -0.00007 0.00023 -0.00171
Cl4 -0.00028 0.00050 0.00161
Cl5 0.00131 0.00087 -0.00131
Cl6 0.00110 0.00012 -0.00185
Cl7 0.00001 0.00058 -0.00077
Cl8 -0.00046 0.00036 0.00028
Cl9 -0.00070 0.00255 0.00025
Cl10 0.00343 -0.01637 -0.06009
Cl11 0.00231 0.00284 0.00363
Cl12 -0.00069 -0.00216 -0.00002
Cl13 -0.00035 -0.00017 0.00012
Cl14 -0.00001 0.00047 -0.00093
Cl15 0.00016 0.00090 0.00178
Cl16 0.00199 -0.00090 -0.00180
Cl17 0.00077 -0.00046 0.00275
Cl18 0.00036 0.00039 0.00109
Cl19 -0.00089 0.00016 0.00119
Cl20 0.00149 -0.00032 -0.00130
Cl21 0.00073 -0.00074 0.00187
Cl22 -0.00047 0.00022 0.00135
Cl23 0.00136 -0.00034 0.00258
Cl24 -0.00101 -0.00579 0.00221
Cl25 0.00075 -0.00033 0.00114
Cl26 0.00122 -0.00011 0.00210
Cl27 -0.00409 0.00004 0.01402
Cl28 -0.00053 0.00068 0.00019
Cl29 0.00029 -0.00031 -0.00033
Cl30 0.00094 0.00012 0.00100
Cl31 0.00509 0.00610 0.00359
Cl32 0.00014 0.00022 0.00111

Cl10 moved by -0.00303 -0.00504 -0.01380
Na1 0.00101 -0.00023 0.00057
Na2 -0.00005 -0.00050 -0.00040
Na3 -0.00041 -0.00011 -0.00026
Na4 0.00072 -0.00037 -0.00003
Na5 -0.00046 0.00024 0.00014
Cu1 -0.00058 -0.00058 -0.00012
Cu2 -0.00019 0.00012 0.00054
Cu3 -0.00014 0.00005 -0.00011
Cu4 -0.00045 0.00006 -0.00027
Li1 -0.00022 0.00015 0.00025
Li2 0.00063 0.00051 0.00082
Li3 -0.00097 0.00000 0.00037
Li4 -0.00102 0.00082 0.00102
Li5 0.00010 0.00027 0.00068
Li6 -0.00074 -0.00024 -0.00014
Li7 -0.00046 -0.00026 -0.00019
Li8 0.00027 0.00023 -0.00080
Li9 0.00019 -0.00027 -0.00068
Li10 -0.00081 -0.00114 -0.00092
Li11 0.00559 -0.00305 -0.00502
Li12 0.00032 0.00131 0.00093
Li13 -0.00003 -0.00024 -0.00089
Li14 -0.00005 0.00094 0.00014
Li15 -0.00659 0.00041 -0.01189
Li16 -0.00021 -0.00199 -0.00171
Li17 -0.00067 -0.00342 -0.00150
Li18 0.00064 0.00116 -0.00004
Li19 0.00020 0.00005 -0.00056
Ag1 -0.00043 -0.00061 0.00011
Ag2 0.00088 -0.00022 0.00037
K1 0.00010 0.00059 -0.00003
K2 0.01328 -0.00258 -0.01258
Cl1 0.00240 -0.00518 -0.00095
Cl2 0.00017 -0.00042 0.00035
Cl3 0.00001 -0.00040 0.00013
Cl4 -0.00002 -0.00036 0.00020
Cl5 0.00062 -0.00093 0.00046
Cl6 -0.00068 -0.00019 0.00225
Cl7 0.00002 0.00013 0.00036
Cl8 -0.00029 -0.00049 -0.00035
Cl9 0.00119 -0.00202 -0.00078
Cl10 -0.00378 0.01648 0.05918
Cl11 -0.00402 -0.00373 -0.00623
Cl12 -0.00105 0.00282 0.00012
Cl13 0.00051 -0.00064 -0.00122
Cl14 0.00003 0.00119 0.00011
Cl15 0.00030 0.00111 -0.00012
Cl16 -0.00117 0.00093 0.00068
Cl17 0.00060 -0.00011 0.00128
Cl18 0.00029 0.00065 0.00053
Cl19 -0.00083 0.00033 0.00016
Cl20 -0.00299 0.00148 -0.00112
Cl21 0.00057 0.00003 0.00025
Cl22 -0.00044 -0.00023 -0.00134
Cl23 0.00170 0.00029 0.00180
Cl24 -0.00093 0.00466 -0.00375
Cl25 -0.00059 0.00054 -0.00062
Cl26 0.00078 -0.00076 -0.00053
Cl27 0.00286 -0.00026 -0.01230
Cl28 -0.00044 0.00025 -0.00108
Cl29 0.00092 -0.00003 -0.00023
Cl30 0.00029 -0.00053 -0.00042
Cl31 -0.00585 -0.00568 -0.00458
Cl32 0.00031 -0.00002 -0.00013

Cl11 moved by 0.01500 0.00000 0.00000
Na1 0.00042 0.00081 -0.00027
Na2 0.00030 -0.00019 0.00023
Na3 -0.00138 -0.00075 -0.00064
Na4 -0.00084 0.00010 0.00149
Na5 -0.00029 0.00009 0.00007
Cu1 -0.00037 -0.00073 -0.00057
Cu2 0.00443 -0.00576 -0.00861
Cu3 0.00033 -0.00172 -0.00115
Cu4 -0.00057 0.00042 -0.00007
Li1 -0.00102 0.00013 0.00003
Li2 0.00052 0.00052 -0.00038
Li3 0.00009 -0.00028 -0.00080
Li4 -0.00114 0.00105 -0.00291
Li5 -0.00059 0.00050 -0.00036
Li6 -0.00223 0.00043 -0.00110
Li7 0.00062 -0.00061 -0.00030
Li8 -0.00011 0.00032 -0.00134
Li9 -0.00002 -0.00016 -0.00076
Li10 0.00017 -0.00020 -0.00046
Li11 0.00106 -0.00035 0.00109
Li12 0.00071 -0.00005 -0.00016
Li13 -0.00069 0.00012 -0.00032
Li14 -0.00007 -0.00005 0.00060
Li15 0.00021 0.00007 -0.00043
Li16 0.00029 -0.00079 0.00106
Li17 0.00106 0.00040 -0.00103
Li18 0.00065 -0.00010 0.00074
Li19 -0.00069 0.00014 -0.00007
Ag1 -0.00018 -0.00103 -0.00078
Ag2 0.00625 0.00098 -0.00244
K1 0.00204 0.00444 -0.00034
K2 -0.00219 -0.00096 -0.00039
Cl1 -0.00027 0.00039 -0.00046
Cl2 0.00042 -0.00015 0.00002
Cl3 0.00068 -0.00057 -0.00068
Cl4 -0.00003 -0.00003 0.00120
Cl5 0.00048 -0.00010 -0.00017
Cl6 -0.00067 0.00017 -0.00185
Cl7 0.00302 0.00422 -0.00174
Cl8 -0.00063 0.00008 -0.00004
Cl9 0.00767 -0.00397 0.00298
Cl10 0.00094 0.00165 0.00260
Cl11 -0.04147 0.00428 0.01973
Cl12 -0.00089 0.00029 0.00028
Cl13 0.00545 -0.00200 0.00247
Cl14 0.00049 0.00065 0.00003
Cl15 0.01037 0.01006 -0.00642
Cl16 0.00101 0.00006 -0.00067
Cl17 0.00056 -0.00247 0.00555
Cl18 0.00072 0.00045 0.00090
Cl19 0.00017 -0.00001 0.00023
Cl20 0.00118 -0.00735 -0.00471
Cl21 -0.00007 0.00004 0.00070
Cl22 0.00005 0.00142 0.00130
Cl23 0.00171 0.00000 0.00206
Cl24 -0.00088 0.00254 0.00043
Cl25 0.00022 0.00013 -0.00009
Cl26 0.00126 -0.00072 0.00018
Cl27 -0.00089 -0.00010 0.00085
Cl28 0.00090 -0.00551 -0.00343
Cl29 0.00076 -0.00029 -0.00060
Cl30 0.00071 -0.00030 -0.00033
Cl31 -0.00032 0.00021 -0.00056
Cl32 0.00056 0.00007 0.00057

Cl11 moved by -0.01500 0.00000 0.00000
Na1 0.00130 -0.00080 0.00078
Na2 -0.00024 -0.00030 0.00073
Na3 0.00126 0.00008 -0.00072
Na4 0.00067 -0.00051 0.00082
Na5 0.00013 -0.00008 -0.00017
Cu1 -0.00063 0.00006 -0.00057
Cu2 -0.00358 0.00495 0.00620
Cu3 -0.00039 0.00223 0.00086
Cu4 -0.00083 -0.00112 0.00120
Li1 0.00053 0.00019 -0.00081
Li2 -0.00079 0.00082 -0.00093
Li3 0.00039 -0.00032 -0.00044
Li4 -0.00153 0.00012 0.00263
Li5 -0.00014 0.00019 -0.00062
Li6 0.00114 -0.00102 -0.00068
Li7 -0.00146 0.00002 -0.00161
Li8 0.00056 0.00008 -0.00126
Li9 0.00027 -0.00005 -0.00123
Li10 -0.00073 -0.00004 -0.00124
Li11 -0.00062 -0.00043 0.00034
Li12 0.00016 0.00020 -0.00033
Li13 -0.00006 0.00001 -0.00092
Li14 -0.00025 -0.00002 0.00042
Li15 0.00083 -0.00016 -0.00010
Li16 0.00018 -0.00013 0.00152
Li17 -0.00129 -0.00047 0.00292
Li18 -0.00003 0.00063 -0.00009
Li19 0.00155 -0.00011 0.00070
Ag1 -0.00005 0.00017 -0.00042
Ag2 -0.00707 -0.00188 0.00501
K1 -0.00224 -0.00389 0.00025
K2 0.00267 0.00039 0.00063
Cl1 0.00054 0.00005 -0.00019
Cl2 -0.00005 -0.00018 0.00067
Cl3 -0.00075 0.00039 -0.00090
Cl4 -0.00026 0.00017 0.00061
Cl5 0.00145 0.00006 -0.00068
Cl6 0.00106 -0.00028 0.00228
Cl7 -0.00304 -0.00359 0.00136
Cl8 -0.00012 -0.00021 -0.00002
Cl9 -0.00700 0.00439 -0.00342
Cl10 -0.00045 -0.00169 -0.00275
Cl11 0.03976 -0.00449 -0.02176
Cl12 -0.00085 0.00033 -0.00015
Cl13 -0.00544 0.00122 -0.00365
Cl14 -0.00046 0.00102 -0.00085
Cl15 -0.00977 -0.00787 0.00793
Cl16 -0.00013 -0.00005 -0.00046
Cl17 0.00086 0.00187 -0.00148
Cl18 -0.00007 0.00058 0.00070
Cl19 -0.00189 0.00051 0.00112
Cl20 -0.00263 0.00863 0.00229
Cl21 0.00137 -0.00074 0.00142
Cl22 -0.00096 -0.00145 -0.00132
Cl23 0.00136 -0.00005 0.00233
Cl24 -0.00106 -0.00375 -0.00196
Cl25 -0.00006 0.00010 0.00061
Cl26 0.00075 -0.00016 0.00144
Cl27 -0.00023 -0.00011 0.00051
Cl28 -0.00189 0.00643 0.00253
Cl29 0.00044 -0.00005 0.00005
Cl30 0.00051 -0.00013 0.00091
Cl31 -0.00057 0.00007 -0.00051
Cl32 -0.00012 0.00013 0.00042

Cl11 moved by 0.00396 0.01447 0.00000
Na1 0.00159 -0.00037 0.00025
Na2 -0.00017 -0.00138 0.00056
Na3 -0.00044 -0.00021 -0.00102
Na4 0.00043 -0.00034 0.00087
Na5 -0.00011 -0.00010 0.00004
Cu1 -0.00078 -0.00144 -0.00069
Cu2 -0.00120 -0.00069 0.00150
Cu3 0.00837 0.04014 -0.00062
Cu4 -0.00020 -0.00090 0.00059
Li1 0.00039 -0.00008 -0.00090
Li2 -0.00022 0.00059 -0.00143
Li3 -0.00003 -0.00021 -0.00113
Li4 -0.00136 0.00268 -0.00111
Li5 -0.00026 0.00050 -0.00059
Li6 -0.00139 0.00002 -0.00064
Li7 -0.00071 -0.00018 -0.00005
Li8 0.00100 0.00004 -0.00022
Li9 0.00007 -0.00027 -0.00089
Li10 -0.00025 -0.00018 -0.00069
Li11 0.00037 -0.00022 -0.00002
Li12 0.00037 0.00013 -0.00029
Li13 -0.00040 0.00019 -0.00057
Li14 0.00006 -0.00011 0.00107
Li15 0.00008 0.00017 -0.00081
Li16 -0.00012 -0.00144 0.00121
Li17 0.00098 0.00194 0.00234
Li18 0.00024 0.00012 0.00108
Li19 0.00017 0.00020 0.00093
Ag1 -0.00065 -0.00181 -0.00060
Ag2 0.00053 -0.00033 0.00098
K1 0.00415 0.01485 0.00037
K2 -0.00153 0.00002 -0.00024
Cl1 0.00024 0.00071 -0.00034
Cl2 0.00019 -0.00012 0.00008
Cl3 -0.00009 0.00046 -0.00093
Cl4 -0.00024 -0.00028 0.00091
Cl5 0.00056 0.00114 -0.00153
Cl6 0.00014 -0.00062 -0.00041
Cl7 0.00157 0.00211 -0.00128
Cl8 -0.00024 -0.00008 -0.00071
Cl9 -0.00180 0.00001 -0.00085
Cl10 0.00209 0.00095 0.00354
Cl11 -0.00711 -0.08453 0.00257
Cl12 -0.00092 0.00014 -0.00009
Cl13 0.00093 -0.00145 0.00005
Cl14 -0.00026 0.00142 -0.00056
Cl15 0.00723 0.00347 -0.00445
Cl16 0.00053 -0.00040 -0.00053
Cl17 -0.00412 0.00655 -0.00903
Cl18 0.00029 0.00116 0.00092
Cl19 -0.00112 0.00084 0.00077
Cl20 -0.00760 0.00581 0.00447
Cl21 0.00092 0.00024 0.00109
Cl22 0.00078 0.00104 0.00173
Cl23 0.00157 0.00038 0.00209
Cl24 -0.00151 0.00473 -0.00155
Cl25 0.00005 0.00012 0.00054
Cl26 0.00074 -0.00106 0.00120
Cl27 -0.00065 -0.00014 0.00113
Cl28 -0.00232 0.00638 0.00188
Cl29 0.00055 -0.00024 -0.00002
Cl30 0.00064 -0.00021 -0.00017
Cl31 -0.00034 0.00047 -0.00049
Cl32 0.00029 -0.00035 0.00065

Cl11 moved by -0.00396 -0.01447 0.00000
Na1 0.00012 0.00039 0.00026
Na2 0.00023 0.00091 0.00041
Na3 0.00031 -0.00046 -0.00034
Na4 -0.00061 -0.00007 0.00146
Na5 -0.00005 0.00011 -0.00014
Cu1 -0.00022 0.00079 -0.00046
Cu2 0.00157 0.00034 -0.00299
Cu3 -0.00831 -0.03536 -0.00012
Cu4 -0.00122 0.00020 0.00054
Li1 -0.00089 0.00041 0.00012
Li2 -0.00004 0.00077 0.00013
Li3 0.00052 -0.00039 -0.00011
Li4 -0.00128 -0.00154 0.00082
Li5 -0.00048 0.00019 -0.00039
Li6 0.00029 -0.00062 -0.00116
Li7 -0.00013 -0.00042 -0.00188
Li8 -0.00055 0.00037 -0.00238
Li9 0.00018 0.00006 -0.00111
Li10 -0.00031 -0.00005 -0.00101
Li11 0.00007 -0.00056 0.00146
Li12 0.00051 0.00001 -0.00019
Li13 -0.00036 -0.00005 -0.00068
Li14 -0.00038 0.00004 -0.00006
Li15 0.00096 -0.00026 0.00029
Li16 0.00059 0.00052 0.00137
Li17 -0.00124 -0.00201 -0.00049
Li18 0.00039 0.00041 -0.00043
Li19 0.00069 -0.00016 -0.00029
Ag1 0.00043 0.00098 -0.00060
Ag2 -0.00076 -0.00059 0.00117
K1 -0.00469 -0.01535 -0.00048
K2 0.00201 -0.00059 0.00048
Cl1 0.00002 -0.00027 -0.00031
Cl2 0.00018 -0.00021 0.00061
Cl3 0.00003 -0.00063 -0.00066
Cl4 -0.00006 0.00043 0.00091
Cl5 0.00137 -0.00122 0.00070
Cl6 0.00024 0.00051 0.00082
Cl7 -0.00155 -0.00141 0.00088
Cl8 -0.00051 -0.00005 0.00066
Cl9 0.00226 0.00058 0.00031
Cl10 -0.00157 -0.00099 -0.00367
Cl11 0.00584 0.08045 -0.00445
Cl12 -0.00082 0.00049 0.00023
Cl13 -0.00075 0.00064 -0.00114
Cl14 0.00028 0.00024 -0.00026
Cl15 -0.00669 -0.00148 0.00603
Cl16 0.00033 0.00042 -0.00059
Cl17 0.00542 -0.00704 0.01290
Cl18 0.00037 -0.00014 0.00070
Cl19 -0.00060 -0.00035 0.00059
Cl20 0.00602 -0.00459 -0.00685
Cl21 0.00038 -0.00094 0.00103
Cl22 -0.00172 -0.00107 -0.00176
Cl23 0.00150 -0.00044 0.00230
Cl24 -0.00042 -0.00581 0.00002
Cl25 0.00011 0.00010 -0.00002
Cl26 0.00125 0.00020 0.00039
Cl27 -0.00047 -0.00007 0.00022
Cl28 0.00138 -0.00547 -0.00279
Cl29 0.00065 -0.00010 -0.00054
Cl30 0.00058 -0.00021 0.00075
Cl31 -0.00055 -0.00020 -0.00057
Cl32 0.00016 0.00056 0.00033

Cl11 moved by 0.00303 0.00504 0.01380
Na1 0.00099 0.00000 0.00140
Na2 -0.00017 -0.00072 0.00091
Na3 -0.00035 -0.00036 0.00024
Na4 0.00047 -0.00043 0.00078
Na5 -0.00004 -0.00006 -0.00063
Cu1 -0.00082 -0.00075 -0.00058
Cu2 -0.00466 0.00515 0.01083
Cu3 0.00090 0.00782 -0.00045
Cu4 -0.00064 -0.00001 0.00094
Li1 0.00048 0.00013 -0.00099
Li2 -0.00034 0.00014 -0.00165
Li3 -0.00002 -0.00032 -0.00149
Li4 -0.00415 0.00196 -0.00307
Li5 0.00029 0.00017 -0.00130
Li6 -0.00022 -0.00057 -0.00121
Li7 -0.00028 0.00020 -0.00164
Li8 0.00011 0.00034 -0.00207
Li9 0.00009 -0.00009 -0.00172
Li10 -0.00055 0.00002 -0.00200
Li11 0.00046 -0.00093 -0.00047
Li12 -0.00002 0.00012 -0.00142
Li13 0.00013 -0.00002 -0.00149
Li14 -0.00015 0.00010 -0.00006
Li15 -0.00003 0.00007 -0.00152
Li16 -0.00003 -0.00116 0.00143
Li17 -0.00190 0.00200 -0.00200
Li18 0.00045 0.00075 -0.00015
Li19 0.00041 0.00011 0.00001
Ag1 -0.00043 -0.00055 0.00021
Ag2 -0.00160 -0.00141 0.00264
K1 0.00119 0.00605 0.00156
K2 -0.00092 -0.00063 0.00144
Cl1 0.00017 0.00053 0.00018
Cl2 0.00005 -0.00029 0.00098
Cl3 -0.00026 0.00004 -0.00050
Cl4 0.00013 0.00003 0.00154
Cl5 0.00102 -0.00095 -0.00029
Cl6 -0.00023 -0.00040 0.00366
Cl7 -0.00070 -0.00079 -0.00039
Cl8 -0.00031 -0.00041 0.00081
Cl9 0.00312 -0.00174 -0.00103
Cl10 0.00352 0.00344 0.00486
Cl11 0.01111 -0.03031 -0.03287
Cl12 -0.00057 0.00002 0.00092
Cl13 0.00120 -0.00078 -0.00179
Cl14 -0.00024 0.00109 -0.00116
Cl15 -0.00452 -0.00352 0.00219
Cl16 0.00044 -0.00009 -0.00026
Cl17 0.00230 -0.00356 0.00535
Cl18 0.00046 0.00063 -0.00001
Cl19 -0.00131 0.00042 0.00116
Cl20 -0.00519 0.00776 0.00171
Cl21 0.00067 -0.00025 0.00163
Cl22 0.00127 0.00185 0.00154
Cl23 0.00159 -0.00004 0.00301
Cl24 0.00008 0.00215 -0.00210
Cl25 0.00000 0.00026 0.00109
Cl26 0.00049 -0.00032 0.00650
Cl27 -0.00041 0.00015 0.00187
Cl28 -0.00353 0.00775 0.00217
Cl29 0.00044 0.00002 0.00048
Cl30 0.00052 -0.00031 0.00094
Cl31 -0.00021 0.00045 0.00062
Cl32 0.00025 0.00006 0.00067

Cl11 moved by -0.00303 -0.00504 -0.01380
Na1 0.00074 0.00002 -0.00089
Na2 0.00023 0.00023 0.00005
Na3 0.00023 -0.00031 -0.00160
Na4 -0.00064 0.00001 0.00154
Na5 -0.00011 0.00007 0.00052
Cu1 -0.00018 0.00009 -0.00057
Cu2 0.00603 -0.00595 -0.01329
Cu3 -0.00098 -0.00707 -0.00002
Cu4 -0.00077 -0.00069 0.00019
Li1 -0.00097 0.00019 0.00021
Li2 0.00007 0.00122 0.00033
Li3 0.00051 -0.00028 0.00025
Li4 0.00151 -0.00080 0.00277
Li5 -0.00104 0.00053 0.00031
Li6 -0.00086 -0.00002 -0.00059
Li7 -0.00057 -0.00080 -0.00029
Li8 0.00034 0.00006 -0.00054
Li9 0.00016 -0.00011 -0.00028
Li10 -0.00001 -0.00026 0.00029
Li11 -0.00001 0.00014 0.00190
Li12 0.00090 0.00002 0.00095
Li13 -0.00088 0.00016 0.00024
Li14 -0.00017 -0.00017 0.00108
Li15 0.00106 -0.00015 0.00098
Li16 0.00050 0.00022 0.00115
Li17 0.00166 -0.00205 0.00393
Li18 0.00018 -0.00021 0.00081
Li19 0.00045 -0.00006 0.00064
Ag1 0.00021 -0.00028 -0.00140
Ag2 0.00127 0.00047 -0.00047
K1 -0.00143 -0.00556 -0.00160
K2 0.00140 0.00007 -0.00118
Cl1 0.00009 -0.00008 -0.00084
Cl2 0.00032 -0.00004 -0.00029
Cl3 0.00020 -0.00021 -0.00109
Cl4 -0.00043 0.00012 0.00028
Cl5 0.00091 0.00090 -0.00057
Cl6 0.00060 0.00028 -0.00319
Cl7 0.00074 0.00151 -0.00003
Cl8 -0.00044 0.00029 -0.00087
Cl9 -0.00264 0.00229 0.00047
Cl10 -0.00292 -0.00338 -0.00488
Cl11 -0.01361 0.02990 0.03124
Cl12 -0.00117 0.00060 -0.00078
Cl13 -0.00105 -0.00003 0.00071
Cl14 0.00026 0.00058 0.00034
Cl15 0.00497 0.00552 -0.00048
Cl16 0.00043 0.00010 -0.00085
Cl17 -0.00089 0.00301 -0.00126
Cl18 0.00019 0.00040 0.00163
Cl19 -0.00041 0.00007 0.00020
Cl20 0.00364 -0.00652 -0.00414
Cl21 0.00063 -0.00045 0.00050
Cl22 -0.00222 -0.00191 -0.00158
Cl23 0.00148 -0.00001 0.00138
Cl24 -0.00200 -0.00334 0.00056
Cl25 0.00016 -0.00005 -0.00056
Cl26 0.00151 -0.00054 -0.00507
Cl27 -0.00071 -0.00037 -0.00051
Cl28 0.00259 -0.00690 -0.00307
Cl29 0.00076 -0.00036 -0.00103
Cl30 0.00071 -0.00012 -0.00035
Cl31 -0.00067 -0.00016 -0.00169
Cl32 0.00018 0.00016 0.00032

Cl12 moved by 0.01500 0.00000 0.00000
Na1 0.00069 0.00002 0.00020
Na2 -0.00042 -0.00008 0.00070
Na3 -0.00020 -0.00027 -0.00059
Na4 -0.00006 -0.00050 0.00116
Na5 -0.00052 0.00102 -0.00029
Cu1 -0.00065 -0.00027 -0.00046
Cu2 0.00041 -0.00035 -0.00082
Cu3 -0.00009 0.00040 -0.00011
Cu4 0.00055 -0.00047 0.00048
Li1 -0.00087 0.00032 -0.00097
Li2 0.00083 0.00056 -0.00071
Li3 -0.00033 -0.00014 -0.00039
Li4 -0.00141 0.00057 -0.00012
Li5 -0.00034 -0.00020 -0.00036
Li6 -0.00072 -0.00019 -0.00105
Li7 0.00028 -0.00072 -0.00047
Li8 -0.00119 0.00065 -0.00170
Li9 0.00425 -0.00040 0.00053
Li10 0.00303 -0.00029 -0.00091
Li11 -0.00016 0.00062 0.00054
Li12 0.00051 -0.00034 -0.00030
Li13 -0.00258 -0.00036 -0.00030
Li14 0.00296 0.00031 0.00061
Li15 0.00342 -0.00028 -0.00009
Li16 0.00029 -0.00083 0.00142
Li17 0.00329 -0.00035 0.00166
Li18 -0.00188 -0.00005 0.00065
Li19 0.00107 0.00056 0.00190
Ag1 0.00036 -0.00051 -0.00060
Ag2 -0.00142 -0.00026 0.00081
K1 -0.00022 0.00036 -0.00041
K2 0.00072 -0.00054 0.00040
Cl1 0.00075 0.00002 -0.00032
Cl2 0.00831 -0.00211 0.00169
Cl3 0.00046 -0.00381 -0.00279
Cl4 0.00052 -0.00013 0.00074
Cl5 0.00322 0.00382 0.00311
Cl6 0.00861 -0.00241 0.00231
Cl7 0.00097 0.00031 -0.00060
Cl8 0.00502 0.00384 -0.00274
Cl9 -0.00055 0.00014 -0.00153
Cl10 -0.00063 -0.00228 0.00114
Cl11 -0.00081 -0.00043 -0.00087
Cl12 -0.04604 -0.00008 -0.00481
Cl13 0.00020 -0.00041 -0.00068
Cl14 -0.00031 0.00102 -0.00041
Cl15 0.00003 0.00109 0.00093
Cl16 0.00587 0.00421 -0.00396
Cl17 0.00081 -0.00028 0.00179
Cl18 0.00048 0.00046 0.00073
Cl19 -0.00068 0.00011 0.00144
Cl20 -0.00024 0.00037 -0.00132
Cl21 0.00003 -0.00041 -0.00056
Cl22 -0.00036 -0.00009 -0.00013
Cl23 0.00262 -0.00015 0.00182
Cl24 -0.00085 -0.00054 -0.00058
Cl25 0.00285 0.00424 0.00389
Cl26 0.00052 -0.00012 0.00067
Cl27 -0.00020 -0.00318 -0.00058
Cl28 -0.00076 0.00049 -0.00018
Cl29 0.00134 -0.00042 -0.00031
Cl30 -0.00036 -0.00234 0.00157
Cl31 -0.00102 0.00086 -0.00065
Cl32 0.00058 0.00020 0.00075

Cl12 moved by -0.01500 0.00000 0.00000
Na1 0.00103 -0.00001 0.00031
Na2 0.00048 -0.00041 0.00026
Na3 0.00008 -0.00040 -0.00077
Na4 -0.00011 0.00007 0.00116
Na5 0.00037 -0.00099 0.00018
Cu1 -0.00036 -0.00040 -0.00069
Cu2 0.00000 -0.00012 -0.00077
Cu3 0.00011 0.00041 -0.00017
Cu4 -0.00197 -0.00024 0.00065
Li1 0.00038 0.00001 0.00018
Li2 -0.00108 0.00080 -0.00060
Li3 0.00080 -0.00046 -0.00085
Li4 -0.00123 0.00060 -0.00017
Li5 -0.00040 0.00089 -0.00062
Li6 -0.00037 -0.00040 -0.00074
Li7 -0.00114 0.00012 -0.00145
Li8 0.00164 -0.00025 -0.00092
Li9 -0.00382 0.00013 -0.00224
Li10 -0.00409 0.00020 -0.00046
Li11 0.00058 -0.00141 0.00090
Li12 0.00036 0.00050 -0.00017
Li13 0.00183 0.00048 -0.00095
Li14 -0.00329 -0.00044 0.00041
Li15 -0.00238 0.00023 -0.00043
Li16 0.00017 -0.00009 0.00115
Li17 -0.00366 0.00034 -0.00002
Li18 0.00250 0.00059 0.00002
Li19 0.00007 -0.00058 -0.00146
Ag1 -0.00058 -0.00033 -0.00059
Ag2 0.00111 -0.00067 0.00139
K1 0.00000 0.00021 0.00032
K2 -0.00023 -0.00003 -0.00016
Cl1 -0.00049 0.00042 -0.00033
Cl2 -0.00773 0.00172 -0.00095
Cl3 -0.00054 0.00363 0.00120
Cl4 -0.00082 0.00026 0.00107
Cl5 -0.00131 -0.00392 -0.00402
Cl6 -0.00845 0.00237 -0.00196
Cl7 -0.00094 0.00039 0.00018
Cl8 -0.00585 -0.00406 0.00275
Cl9 0.00101 0.00042 0.00104
Cl10 0.00116 0.00219 -0.00128
Cl11 -0.00078 -0.00033 -0.00157
Cl12 0.04446 0.00064 0.00475
Cl13 -0.00004 -0.00040 -0.00042
Cl14 0.00034 0.00065 -0.00041
Cl15 0.00044 0.00092 0.00073
Cl16 -0.00492 -0.00411 0.00277
Cl17 0.00056 -0.00029 0.00223
Cl18 0.00017 0.00057 0.00089
Cl19 -0.00104 0.00039 -0.00008
Cl20 -0.00124 0.00079 -0.00113
Cl21 0.00129 -0.00030 0.00265
Cl22 -0.00055 0.00008 0.00013
Cl23 0.00045 0.00010 0.00258
Cl24 -0.00110 -0.00068 -0.00097
Cl25 -0.00267 -0.00397 -0.00331
Cl26 0.00148 -0.00075 0.00090
Cl27 -0.00090 0.00296 0.00193
Cl28 -0.00021 0.00045 -0.00070
Cl29 -0.00013 0.00009 -0.00024
Cl30 0.00156 0.00196 -0.00102
Cl31 0.00013 -0.00058 -0.00042
Cl32 -0.00013 0.00001 0.00023

Cl12 moved by 0.00396 0.01447 0.00000
Na1 0.00091 -0.00010 0.00029
Na2 0.00055 -0.00050 0.00005
Na3 0.00005 -0.00026 -0.00078
Na4 -0.00039 -0.00167 0.00120
Na5 0.00089 -0.00050 0.00007
Cu1 -0.00049 -0.00022 -0.00069
Cu2 0.00011 -0.00036 -0.00078
Cu3 0.00001 0.00036 0.00021
Cu4 -0.00045 -0.00036 -0.00096
Li1 -0.00083 0.00042 -0.00132
Li2 0.00008 0.00043 -0.00184
Li3 0.00099 -0.00056 -0.00120
Li4 -0.00134 0.00045 -0.00001
Li5 -0.00081 -0.00165 -0.00055
Li6 0.00008 -0.00045 0.00004
Li7 -0.00075 -0.00033 0.00024
Li8 -0.00049 0.00065 -0.00077
Li9 0.00083 0.00276 -0.00098
Li10 0.00042 0.00290 -0.00084
Li11 0.00134 -0.00081 0.00084
Li12 0.00004 -0.00165 -0.00024
Li13 -0.00144 0.00047 -0.00079
Li14 0.00107 0.00376 0.00038
Li15 0.00108 0.00273 -0.00037
Li16 -0.00027 -0.00239 0.00131
Li17 0.00044 0.00285 0.00082
Li18 -0.00074 0.00069 0.00011
Li19 0.00109 0.00288 0.00037
Ag1 -0.00022 -0.00031 -0.00067
Ag2 -0.00076 -0.00014 0.00162
K1 -0.00032 0.00043 -0.00060
K2 0.00009 -0.00032 0.00111
Cl1 0.00013 0.00118 -0.00035
Cl2 0.00035 -0.00129 0.00045
Cl3 -0.00309 0.00479 0.00268
Cl4 -0.00017 0.00078 0.00080
Cl5 0.00478 0.00346 0.00395
Cl6 0.00016 -0.00129 0.00027
Cl7 0.00008 -0.00034 -0.00015
Cl8 0.00480 0.00243 -0.00268
Cl9 -0.00007 -0.00067 0.00003
Cl10 -0.00177 0.00658 -0.00465
Cl11 -0.00082 -0.00057 -0.00137
Cl12 -0.01315 -0.04776 0.00161
Cl13 0.00008 -0.00038 -0.00078
Cl14 0.00012 0.00139 -0.00008
Cl15 0.00031 0.00106 0.00028
Cl16 0.00577 0.00268 -0.00380
Cl17 0.00073 -0.00030 0.00169
Cl18 0.00023 0.00051 0.00096
Cl19 -0.00097 -0.00019 0.00071
Cl20 -0.00072 0.00127 -0.00140
Cl21 0.00049 -0.00108 0.00111
Cl22 -0.00048 -0.00004 0.00037
Cl23 0.00171 -0.00052 0.00229
Cl24 -0.00083 0.00000 -0.00108
Cl25 0.00477 0.00395 0.00506
Cl26 0.00118 0.00034 0.00078
Cl27 -0.00344 0.00454 0.00309
Cl28 -0.00055 0.00051 0.00003
Cl29 0.00053 0.00057 -0.00031
Cl30 -0.00147 0.00587 -0.00493
Cl31 0.00013 0.00242 -0.00050
Cl32 0.00039 0.00089 0.00055

Cl12 moved by -0.00396 -0.01447 0.00000
Na1 0.00081 0.00012 0.00022
Na2 -0.00050 0.00000 0.00091
Na3 -0.00017 -0.00041 -0.00058
Na4 0.00021 0.00125 0.00112
Na5 -0.00105 0.00050 -0.00017
Cu1 -0.00052 -0.00045 -0.00046
Cu2 0.00031 -0.00011 -0.00082
Cu3 0.00002 0.00044 -0.00049
Cu4 -0.00096 -0.00035 0.00209
Li1 0.00033 -0.00008 0.00053
Li2 -0.00035 0.00094 0.00053
Li3 -0.00050 -0.00004 -0.00005
Li4 -0.00130 0.00072 -0.00028
Li5 0.00007 0.00235 -0.00044
Li6 -0.00118 -0.00014 -0.00183
Li7 -0.00010 -0.00027 -0.00216
Li8 0.00095 -0.00025 -0.00183
Li9 -0.00060 -0.00297 -0.00105
Li10 -0.00097 -0.00315 -0.00087
Li11 -0.00089 0.00003 0.00060
Li12 0.00083 0.00180 -0.00024
Li13 0.00068 -0.00033 -0.00045
Li14 -0.00167 -0.00475 0.00063
Li15 0.00016 -0.00202 -0.00018
Li16 0.00074 0.00146 0.00127
Li17 -0.00069 -0.00292 0.00105
Li18 0.00137 -0.00017 0.00054
Li19 -0.00024 -0.00283 0.00026
Ag1 -0.00001 -0.00052 -0.00052
Ag2 0.00045 -0.00079 0.00056
K1 0.00010 0.00014 0.00051
K2 0.00039 -0.00024 -0.00087
Cl1 0.00013 -0.00074 -0.00030
Cl2 -0.00001 0.00097 0.00023
Cl3 0.00309 -0.00503 -0.00432
Cl4 -0.00012 -0.00064 0.00102
Cl5 -0.00292 -0.00356 -0.00488
Cl6 0.00025 0.00116 0.00015
Cl7 -0.00004 0.00105 -0.00027
Cl8 -0.00564 -0.00259 0.00267
Cl9 0.00054 0.00124 -0.00053
Cl10 0.00222 -0.00653 0.00439
Cl11 -0.00077 -0.00020 -0.00107
Cl12 0.01145 0.04853 -0.00145
Cl13 0.00008 -0.00044 -0.00032
Cl14 -0.00009 0.00028 -0.00074
Cl15 0.00015 0.00095 0.00139
Cl16 -0.00482 -0.00264 0.00263
Cl17 0.00065 -0.00027 0.00233
Cl18 0.00042 0.00052 0.00066
Cl19 -0.00075 0.00068 0.00064
Cl20 -0.00076 -0.00012 -0.00104
Cl21 0.00082 0.00038 0.00099
Cl22 -0.00043 0.00003 -0.00037
Cl23 0.00136 0.00046 0.00210
Cl24 -0.00113 -0.00121 -0.00047
Cl25 -0.00453 -0.00368 -0.00445
Cl26 0.00082 -0.00121 0.00080
Cl27 0.00227 -0.00469 -0.00170
Cl28 -0.00042 0.00043 -0.00091
Cl29 0.00068 -0.00091 -0.00025
Cl30 0.00274 -0.00639 0.00561
Cl31 -0.00103 -0.00214 -0.00057
Cl32 0.00006 -0.00069 0.00044

Cl12 moved by 0.00303 0.00504 0.01380
Na1 0.00089 0.00003 -0.00038
Na2 0.00044 -0.00048 0.00000
Na3 0.00056 -0.00043 -0.00176
Na4 -0.00021 -0.00076 0.00155
Na5 -0.00002 0.00015 0.00107
Cu1 0.00050 -0.00077 -0.00099
Cu2 0.00029 -0.00027 -0.00169
Cu3 -0.00003 0.00055 -0.00072
Cu4 -0.00050 -0.00141 -0.00053
Li1 -0.00073 0.00026 -0.00163
Li2 0.00006 -0.00025 -0.00186
Li3 0.00072 -0.00047 -0.00086
Li4 -0.00132 0.00047 -0.00066
Li5 -0.00042 -0.00041 -0.00007
Li6 -0.00069 -0.00019 -0.00149
Li7 0.00005 0.00031 -0.00131
Li8 -0.00004 0.00040 -0.00133
Li9 0.00247 0.00047 0.00380
Li10 -0.00001 0.00100 0.00237
Li11 0.00021 -0.00015 0.00188
Li12 0.00019 -0.00051 0.00035
Li13 -0.00144 0.00012 0.00080
Li14 0.00067 0.00139 0.00371
Li15 0.00106 0.00067 0.00296
Li16 0.00010 -0.00111 0.00155
Li17 0.00091 0.00066 0.00465
Li18 -0.00079 0.00032 0.00161
Li19 0.00238 0.00063 0.00244
Ag1 -0.00057 -0.00025 -0.00208
Ag2 -0.00029 -0.00024 0.00077
K1 -0.00048 0.00020 -0.00127
K2 0.00048 0.00034 -0.00050
Cl1 0.00033 0.00043 -0.00122
Cl2 0.00236 -0.00099 -0.00086
Cl3 -0.00250 0.00467 0.00080
Cl4 -0.00013 0.00028 0.00099
Cl5 0.00568 0.00524 0.00348
Cl6 0.00308 -0.00126 -0.00070
Cl7 -0.00027 0.00020 -0.00004
Cl8 -0.00068 -0.00076 -0.00117
Cl9 -0.00136 0.00096 0.00595
Cl10 0.00063 -0.00372 0.00025
Cl11 -0.00061 -0.00066 -0.00035
Cl12 -0.01458 -0.01380 -0.03963
Cl13 0.00000 -0.00051 0.00011
Cl14 0.00003 0.00114 0.00021
Cl15 0.00015 0.00063 0.00151
Cl16 -0.00011 -0.00087 -0.00164
Cl17 0.00059 -0.00060 0.00258
Cl18 0.00012 0.00068 0.00145
Cl19 -0.00042 -0.00007 0.00168
Cl20 -0.00080 0.00076 -0.00099
Cl21 -0.00111 0.00005 0.00682
Cl22 -0.00049 0.00047 0.00066
Cl23 0.00143 -0.00010 0.00219
Cl24 -0.00087 -0.00050 0.00018
Cl25 0.00562 0.00586 0.00448
Cl26 0.00089 -0.00011 0.00119
Cl27 -0.00284 0.00415 0.00143
Cl28 -0.00033 0.00096 0.00070
Cl29 0.00072 -0.00003 -0.00117
Cl30 0.00091 -0.00417 0.00113
Cl31 -0.00044 0.00102 -0.00166
Cl32 0.00058 0.00033 0.00121

Cl12 moved by -0.00303 -0.00504 -0.01380
Na1 0.00084 -0.00001 0.00089
Na2 -0.00038 -0.00002 0.00095
Na3 -0.00070 -0.00024 0.00040
Na4 0.00004 0.00035 0.00077
Na5 -0.00013 -0.00014 -0.00117
Cu1 -0.00149 0.00009 -0.00015
Cu2 0.00012 -0.00021 0.00011
Cu3 0.00006 0.00025 0.00044
Cu4 -0.00091 0.00071 0.00165
Li1 0.00023 0.00007 0.00085
Li2 -0.00031 0.00160 0.00055
Li3 -0.00024 -0.00013 -0.00039
Li4 -0.00131 0.00070 0.00038
Li5 -0.00032 0.00108 -0.00091
Li6 -0.00040 -0.00040 -0.00029
Li7 -0.00090 -0.00090 -0.00059
Li8 0.00049 0.00000 -0.00125
Li9 -0.00181 -0.00081 -0.00529
Li10 -0.00067 -0.00121 -0.00401
Li11 0.00022 -0.00062 -0.00044
Li12 0.00069 0.00065 -0.00083
Li13 0.00067 0.00002 -0.00203
Li14 -0.00103 -0.00159 -0.00267
Li15 0.00001 -0.00066 -0.00350
Li16 0.00038 0.00020 0.00102
Li17 -0.00151 -0.00057 -0.00331
Li18 0.00142 0.00020 -0.00097
Li19 -0.00143 -0.00060 -0.00187
Ag1 0.00034 -0.00058 0.00089
Ag2 0.00000 -0.00069 0.00140
K1 0.00026 0.00036 0.00119
K2 -0.00001 -0.00091 0.00073
Cl1 -0.00006 0.00001 0.00057
Cl2 -0.00202 0.00066 0.00153
Cl3 0.00249 -0.00491 -0.00240
Cl4 -0.00016 -0.00013 0.00082
Cl5 -0.00388 -0.00543 -0.00444
Cl6 -0.00267 0.00114 0.00114
Cl7 0.00030 0.00052 -0.00037
Cl8 -0.00003 0.00066 0.00109
Cl9 0.00188 -0.00041 -0.00663
Cl10 -0.00012 0.00363 -0.00038
Cl11 -0.00099 -0.00010 -0.00209
Cl12 0.01277 0.01445 0.03980
Cl13 0.00015 -0.00030 -0.00121
Cl14 0.00000 0.00052 -0.00103
Cl15 0.00032 0.00138 0.00016
Cl16 0.00093 0.00085 0.00055
Cl17 0.00078 0.00002 0.00144
Cl18 0.00054 0.00036 0.00016
Cl19 -0.00129 0.00056 -0.00033
Cl20 -0.00069 0.00038 -0.00145
Cl21 0.00237 -0.00074 -0.00456
Cl22 -0.00042 -0.00048 -0.00066
Cl23 0.00164 0.00004 0.00219
Cl24 -0.00109 -0.00072 -0.00172
Cl25 -0.00532 -0.00551 -0.00386
Cl26 0.00111 -0.00075 0.00039
Cl27 0.00168 -0.00431 -0.00008
Cl28 -0.00064 -0.00002 -0.00159
Cl29 0.00048 -0.00031 0.00061
Cl30 0.00031 0.00377 -0.00058
Cl31 -0.00045 -0.00074 0.00059
Cl32 -0.00013 -0.00012 -0.00022

Cl13 moved by 0.01500 0.00000 0.00000
Na1 0.00368 0.00656 0.00041
Na2 0.00006 -0.00055 0.00055
Na3 0.00393 0.00656 -0.00111
Na4 0.00053 -0.00027 0.00113
Na5 0.00023 -0.00005 -0.00013
Cu1 -0.00036 -0.00011 -0.00049
Cu2 -0.00151 -0.00062 -0.00013
Cu3 -0.00111 0.00007 -0.00020
Cu4 -0.00080 -0.00047 0.00108
Li1 -0.00021 -0.00027 -0.00028
Li2 -0.00071 0.00076 -0.00045
Li3 0.00113 -0.00042 -0.00061
Li4 0.00327 0.00036 -0.00189
Li5 -0.00086 0.00045 -0.00098
Li6 0.00134 0.00013 -0.00287
Li7 -0.00180 0.00027 -0.00124
Li8 0.00081 -0.00014 -0.00089
Li9 0.00000 -0.00001 -0.00117
Li10 -0.00037 -0.00012 -0.00082
Li11 -0.00013 -0.00025 0.00033
Li12 0.00025 0.00016 -0.00020
Li13 -0.00016 -0.00002 -0.00066
Li14 -0.00034 0.00000 0.00044
Li15 0.00045 -0.00001 -0.00020
Li16 -0.00009 -0.00026 0.00140
Li17 -0.00080 0.00014 0.00072
Li18 0.00017 0.00029 0.00019
Li19 0.00090 -0.00019 0.00050
Ag1 -0.00065 0.00056 -0.00069
Ag2 0.00161 -0.00170 0.00434
K1 -0.00068 0.00108 -0.00022
K2 0.01000 -0.00301 -0.00558
Cl1 0.00036 0.00022 -0.00019
Cl2 -0.00002 -0.00007 0.00049
Cl3 -0.00050 0.00012 -0.00093
Cl4 -0.00098 0.00005 -0.00056
Cl5 0.00153 -0.00014 -0.00067
Cl6 0.00024 -0.00007 0.00023
Cl7 -0.00088 -0.00192 0.00092
Cl8 -0.00021 -0.00009 -0.00027
Cl9 0.00149 0.00122 -0.00117
Cl10 0.00129 -0.00013 -0.00074
Cl11 0.00471 -0.00101 -0.00094
Cl12 -0.00075 0.00028 -0.00003
Cl13 -0.04368 -0.01120 0.00465
Cl14 -0.00015 -0.00017 -0.00079
Cl15 0.00746 -0.00035 0.00284
Cl16 -0.00029 0.00016 -0.00064
Cl17 0.00619 0.00319 -0.00106
Cl18 -0.00020 0.00103 0.00091
Cl19 -0.00136 -0.00106 0.00161
Cl20 0.00118 0.00448 0.00133
Cl21 0.00147 -0.00068 0.00087
Cl22 0.00015 -0.00401 -0.00223
Cl23 0.00112 0.00020 0.00214
Cl24 -0.00036 -0.00085 -0.00095
Cl25 0.00035 0.00018 0.00047
Cl26 0.00195 -0.00052 0.00074
Cl27 -0.00045 -0.00015 0.00044
Cl28 0.00005 0.00019 -0.00052
Cl29 0.00032 -0.00014 0.00015
Cl30 0.00082 -0.00038 0.00082
Cl31 -0.00033 0.00010 -0.00059
Cl32 0.00173 0.00257 0.00337

Cl13 moved by -0.01500 0.00000 0.00000
Na1 -0.00201 -0.00652 0.00010
Na2 0.00000 0.00006 0.00041
Na3 -0.00402 -0.00737 -0.00024
Na4 -0.00070 -0.00014 0.00119
Na5 -0.00039 0.00006 0.00003
Cu1 -0.00064 -0.00057 -0.00066
Cu2 0.00192 0.00016 -0.00145
Cu3 0.00115 0.00072 -0.00009
Cu4 -0.00061 -0.00023 0.00005
Li1 -0.00029 0.00060 -0.00050
Li2 0.00045 0.00059 -0.00086
Li3 -0.00065 -0.00019 -0.00063
Li4 -0.00547 0.00069 0.00124
Li5 0.00012 0.00025 0.00000
Li6 -0.00253 -0.00070 0.00093
Li7 0.00096 -0.00087 -0.00066
Li8 -0.00035 0.00054 -0.00171
Li9 0.00025 -0.00020 -0.00083
Li10 -0.00019 -0.00012 -0.00087
Li11 0.00058 -0.00054 0.00111
Li12 0.00064 -0.00001 -0.00028
Li13 -0.00060 0.00015 -0.00057
Li14 0.00002 -0.00007 0.00058
Li15 0.00058 -0.00007 -0.00033
Li16 0.00055 -0.00067 0.00117
Li17 0.00054 -0.00020 0.00113
Li18 0.00046 0.00024 0.00046
Li19 -0.00005 0.00024 0.00014
Ag1 0.00041 -0.00140 -0.00050
Ag2 -0.00189 0.00072 -0.00198
K1 0.00046 -0.00051 0.00013
K2 -0.01005 0.00263 0.00626
Cl1 -0.00010 0.00023 -0.00046
Cl2 0.00039 -0.00026 0.00019
Cl3 0.00044 -0.00029 -0.00066
Cl4 0.00067 0.00009 0.00242
Cl5 0.00040 0.00008 -0.00019
Cl6 0.00013 -0.00004 0.00017
Cl7 0.00090 0.00264 -0.00134
Cl8 -0.00054 -0.00004 0.00021
Cl9 -0.00101 -0.00067 0.00065
Cl10 -0.00080 0.00008 0.00058
Cl11 -0.00618 0.00023 -0.00147
Cl12 -0.00099 0.00034 0.00016
Cl13 0.04400 0.01039 -0.00577
Cl14 0.00018 0.00183 -0.00003
Cl15 -0.00716 0.00240 -0.00123
Cl16 0.00117 -0.00015 -0.00048
Cl17 -0.00472 -0.00368 0.00500
Cl18 0.00085 0.00000 0.00071
Cl19 -0.00034 0.00154 -0.00025
Cl20 -0.00267 -0.00330 -0.00374
Cl21 -0.00016 -0.00001 0.00125
Cl22 -0.00108 0.00398 0.00222
Cl23 0.00195 -0.00025 0.00225
Cl24 -0.00160 -0.00036 -0.00059
Cl25 -0.00018 0.00004 0.00005
Cl26 0.00005 -0.00036 0.00082
Cl27 -0.00068 -0.00007 0.00091
Cl28 -0.00103 0.00075 -0.00037
Cl29 0.00088 -0.00020 -0.00071
Cl30 0.00041 -0.00004 -0.00024
Cl31 -0.00056 0.00018 -0.00048
Cl32 -0.00129 -0.00239 -0.00242

Cl13 moved by 0.00396 0.01447 0.00000
Na1 0.00724 0.02416 0.00094
Na2 -0.00017 -0.00132 0.00042
Na3 0.00853 0.02112 -0.00213
Na4 0.00008 -0.00024 0.00046
Na5 -0.00003 0.00005 -0.00001
Cu1 -0.00081 -0.00186 -0.00061
Cu2 -0.00012 -0.00001 -0.00072
Cu3 -0.00078 0.00085 -0.00054
Cu4 -0.00092 -0.00117 0.00038
Li1 -0.00068 -0.00131 -0.00038
Li2 0.00062 0.00044 -0.00114
Li3 0.00041 -0.00032 -0.00161
Li4 -0.00075 0.00393 -0.00002
Li5 -0.00088 0.00059 -0.00113
Li6 0.00040 0.00277 -0.00069
Li7 -0.00115 0.00001 -0.00045
Li8 0.00002 0.00008 -0.00030
Li9 0.00057 -0.00018 -0.00026
Li10 -0.00030 -0.00027 -0.00079
Li11 0.00000 -0.00023 0.00013
Li12 0.00040 0.00022 -0.00025
Li13 -0.00038 0.00000 -0.00059
Li14 -0.00022 -0.00008 0.00059
Li15 0.00051 0.00001 -0.00033
Li16 0.00038 -0.00054 0.00100
Li17 -0.00040 0.00018 0.00111
Li18 0.00066 0.00018 0.00090
Li19 0.00018 0.00004 0.00098
Ag1 0.00082 -0.00087 -0.00050
Ag2 -0.00042 -0.00071 0.00076
K1 0.00070 -0.00035 0.00024
K2 0.00022 0.00079 0.00015
Cl1 0.00018 0.00053 -0.00033
Cl2 0.00028 -0.00015 -0.00014
Cl3 0.00014 0.00033 -0.00076
Cl4 -0.00031 -0.00104 0.00044
Cl5 0.00082 0.00035 -0.00044
Cl6 0.00013 -0.00017 0.00020
Cl7 -0.00025 0.00308 -0.00249
Cl8 -0.00035 -0.00006 -0.00032
Cl9 0.00155 0.00076 -0.00119
Cl10 0.00039 -0.00020 0.00007
Cl11 -0.00092 -0.00117 -0.00098
Cl12 -0.00085 0.00034 -0.00008
Cl13 -0.02189 -0.06888 -0.00150
Cl14 -0.00074 0.00256 0.00052
Cl15 0.00059 -0.00033 0.00105
Cl16 0.00043 -0.00043 -0.00069
Cl17 0.00608 0.00202 -0.00076
Cl18 0.00075 0.00218 0.00079
Cl19 -0.00221 0.00357 -0.00238
Cl20 0.00149 0.00222 0.00151
Cl21 0.00052 0.00049 0.00105
Cl22 -0.00393 0.00548 0.00375
Cl23 0.00169 0.00056 0.00220
Cl24 -0.00092 -0.00036 -0.00073
Cl25 0.00021 0.00066 0.00022
Cl26 0.00099 -0.00087 0.00071
Cl27 -0.00061 -0.00013 0.00104
Cl28 -0.00048 0.00112 -0.00050
Cl29 0.00047 -0.00019 0.00020
Cl30 0.00054 -0.00054 0.00024
Cl31 -0.00044 0.00011 -0.00041
Cl32 0.00290 0.00214 0.00410

Cl13 moved by -0.00396 -0.01447 0.00000
Na1 -0.00502 -0.02236 -0.00035
Na2 0.00023 0.00083 0.00053
Na3 -0.00935 -0.02347 0.00091
Na4 -0.00025 -0.00018 0.00186
Na5 -0.00013 -0.00004 -0.00010
Cu1 -0.00019 0.00118 -0.00054
Cu2 0.00053 -0.00047 -0.00088
Cu3 0.00081 -0.00004 0.00026
Cu4 -0.00050 0.00046 0.00075
Li1 0.00019 0.00164 -0.00040
Li2 -0.00088 0.00092 -0.00016
Li3 0.00007 -0.00028 0.00037
Li4 -0.00190 -0.00276 -0.00025
Li5 0.00015 0.00010 0.00016
Li6 -0.00150 -0.00336 -0.00110
Li7 0.00029 -0.00060 -0.00147
Li8 0.00043 0.00033 -0.00230
Li9 -0.00031 -0.00002 -0.00173
Li10 -0.00026 0.00003 -0.00091
Li11 0.00044 -0.00055 0.00131
Li12 0.00048 -0.00008 -0.00023
Li13 -0.00038 0.00013 -0.00065
Li14 -0.00011 0.00000 0.00043
Li15 0.00052 -0.00009 -0.00020
Li16 0.00008 -0.00039 0.00158
Li17 0.00014 -0.00025 0.00075
Li18 -0.00003 0.00035 -0.00025
Li19 0.00067 0.00001 -0.00034
Ag1 -0.00104 0.00004 -0.00069
Ag2 0.00008 -0.00019 0.00134
K1 -0.00093 0.00092 -0.00033
K2 0.00033 -0.00138 0.00004
Cl1 0.00008 -0.00009 -0.00032
Cl2 0.00009 -0.00018 0.00082
Cl3 -0.00020 -0.00050 -0.00082
Cl4 0.00000 0.00118 0.00142
Cl5 0.00111 -0.00041 -0.00041
Cl6 0.00025 0.00006 0.00021
Cl7 0.00029 -0.00237 0.00211
Cl8 -0.00041 -0.00007 0.00026
Cl9 -0.00109 -0.00020 0.00067
Cl10 0.00012 0.00014 -0.00024
Cl11 -0.00070 0.00041 -0.00147
Cl12 -0.00089 0.00029 0.00021
Cl13 0.02208 0.06798 0.00040
Cl14 0.00076 -0.00087 -0.00132
Cl15 -0.00010 0.00233 0.00062
Cl16 0.00044 0.00045 -0.00043
Cl17 -0.00461 -0.00257 0.00472
Cl18 -0.00010 -0.00115 0.00083
Cl19 0.00047 -0.00303 0.00368
Cl20 -0.00295 -0.00108 -0.00390
Cl21 0.00078 -0.00119 0.00108
Cl22 0.00310 -0.00556 -0.00383
Cl23 0.00138 -0.00061 0.00219
Cl24 -0.00104 -0.00086 -0.00082
Cl25 -0.00005 -0.00044 0.00030
Cl26 0.00101 0.00000 0.00087
Cl27 -0.00051 -0.00008 0.00031
Cl28 -0.00049 -0.00018 -0.00038
Cl29 0.00074 -0.00015 -0.00076
Cl30 0.00069 0.00011 0.00034
Cl31 -0.00045 0.00017 -0.00066
Cl32 -0.00249 -0.00196 -0.00317

Cl13 moved by 0.00303 0.00504 0.01380
Na1 0.00369 0.01044 0.00203
Na2 -0.00009 -0.00064 0.00087
Na3 0.00280 0.00647 0.00053
Na4 0.00035 -0.00090 0.00001
Na5 -0.00049 0.00016 -0.00147
Cu1 -0.00084 -0.00128 -0.00037
Cu2 -0.00082 -0.00030 0.00047
Cu3 -0.00091 0.00037 0.00166
Cu4 -0.00072 -0.00058 0.00042
Li1 -0.00049 -0.00049 -0.00016
Li2 0.00050 0.00047 -0.00108
Li3 0.00041 -0.00139 -0.00190
Li4 -0.00066 0.00159 0.00310
Li5 -0.00094 0.00043 -0.00173
Li6 -0.00197 0.00136 -0.00122
Li7 -0.00068 -0.00014 -0.00117
Li8 0.00071 0.00113 -0.00170
Li9 0.00005 0.00007 -0.00170
Li10 -0.00029 -0.00015 -0.00156
Li11 -0.00011 -0.00040 -0.00074
Li12 0.00142 -0.00019 -0.00145
Li13 -0.00059 0.00005 -0.00179
Li14 -0.00015 -0.00003 -0.00028
Li15 0.00102 -0.00020 -0.00131
Li16 0.00030 -0.00063 0.00101
Li17 -0.00034 0.00019 0.00064
Li18 0.00007 0.00048 -0.00069
Li19 0.00102 0.00039 -0.00037
Ag1 -0.00021 -0.00013 0.00066
Ag2 0.00211 -0.00252 0.00782
K1 -0.00018 0.00051 0.00119
K2 -0.00554 0.00166 0.00513
Cl1 0.00038 0.00028 0.00107
Cl2 0.00021 -0.00056 0.00140
Cl3 -0.00034 0.00005 -0.00013
Cl4 -0.00263 0.00007 0.00896
Cl5 0.00092 -0.00003 -0.00008
Cl6 0.00028 -0.00015 0.00085
Cl7 -0.00043 -0.00503 0.00174
Cl8 -0.00059 -0.00036 0.00060
Cl9 0.00016 -0.00012 -0.00065
Cl10 0.00009 0.00007 0.00057
Cl11 0.00258 -0.00093 -0.00291
Cl12 -0.00097 0.00013 0.00076
Cl13 -0.00773 -0.02757 -0.03703
Cl14 -0.00060 0.00235 -0.00052
Cl15 0.00370 0.00025 0.00040
Cl16 -0.00091 0.00008 0.00227
Cl17 0.00008 -0.00091 0.00079
Cl18 0.00051 0.00117 -0.00030
Cl19 -0.00045 -0.00219 0.00122
Cl20 0.00434 0.00787 0.00258
Cl21 0.00040 0.00004 0.00130
Cl22 -0.00335 0.00536 0.00178
Cl23 0.00139 0.00031 0.00263
Cl24 -0.00071 -0.00054 -0.00149
Cl25 0.00035 0.00031 0.00123
Cl26 0.00067 -0.00036 0.00092
Cl27 -0.00070 0.00025 0.00157
Cl28 -0.00023 0.00048 -0.00120
Cl29 0.00066 0.00018 0.00109
Cl30 0.00115 -0.00056 0.00119
Cl31 -0.00048 0.00034 0.00022
Cl32 0.00385 0.00391 0.00426

Cl13 moved by -0.00303 -0.00504 -0.01380
Na1 -0.00192 -0.01021 -0.00161
Na2 0.00015 0.00014 0.00010
Na3 -0.00296 -0.00722 -0.00180
Na4 -0.00052 0.00047 0.00231
Na5 0.00034 -0.00015 0.00137
Cu1 -0.00016 0.00061 -0.00078
Cu2 0.00123 -0.00018 -0.00206
Cu3 0.00093 0.00044 -0.00193
Cu4 -0.00070 -0.00013 0.00071
Li1 0.00000 0.00083 -0.00063
Li2 -0.00076 0.00088 -0.00024
Li3 0.00006 0.00080 0.00065
Li4 -0.00182 -0.00045 -0.00348
Li5 0.00021 0.00026 0.00075
Li6 0.00065 -0.00190 -0.00092
Li7 -0.00016 -0.00046 -0.00075
Li8 -0.00025 -0.00073 -0.00090
Li9 0.00020 -0.00028 -0.00030
Li10 -0.00026 -0.00009 -0.00014
Li11 0.00055 -0.00038 0.00217
Li12 -0.00055 0.00034 0.00098
Li13 -0.00017 0.00008 0.00055
Li14 -0.00017 -0.00004 0.00130
Li15 0.00002 0.00011 0.00078
Li16 0.00017 -0.00030 0.00157
Li17 0.00008 -0.00025 0.00122
Li18 0.00056 0.00005 0.00134
Li19 -0.00016 -0.00034 0.00102
Ag1 -0.00002 -0.00070 -0.00185
Ag2 -0.00207 0.00136 -0.00500
K1 -0.00004 0.00006 -0.00127
K2 0.00586 -0.00220 -0.00484
Cl1 -0.00011 0.00017 -0.00173
Cl2 0.00016 0.00023 -0.00072
Cl3 0.00028 -0.00021 -0.00146
Cl4 0.00240 0.00008 -0.00735
Cl5 0.00101 -0.00002 -0.00078
Cl6 0.00008 0.00004 -0.00046
Cl7 0.00045 0.00568 -0.00214
Cl8 -0.00015 0.00023 -0.00065
Cl9 0.00033 0.00069 0.00011
Cl10 0.00041 -0.00013 -0.00074
Cl11 -0.00416 0.00016 0.00045
Cl12 -0.00077 0.00049 -0.00063
Cl13 0.00766 0.02685 0.03583
Cl14 0.00062 -0.00067 -0.00030
Cl15 -0.00323 0.00176 0.00127
Cl16 0.00175 -0.00007 -0.00334
Cl17 0.00125 0.00031 0.00325
Cl18 0.00014 -0.00014 0.00191
Cl19 -0.00126 0.00268 0.00015
Cl20 -0.00570 -0.00655 -0.00492
Cl21 0.00090 -0.00074 0.00082
Cl22 0.00248 -0.00542 -0.00179
Cl23 0.00168 -0.00036 0.00176
Cl24 -0.00125 -0.00067 -0.00006
Cl25 -0.00019 -0.00010 -0.00071
Cl26 0.00132 -0.00050 0.00067
Cl27 -0.00042 -0.00047 -0.00022
Cl28 -0.00075 0.00047 0.00032
Cl29 0.00054 -0.00052 -0.00164
Cl30 0.00007 0.00014 -0.00061
Cl31 -0.00041 -0.00006 -0.00129
Cl32 -0.00349 -0.00380 -0.00336

Cl14 moved by 0.01500 0.00000 0.00000
Na1 0.01044 -0.00415 -0.00667
Na2 -0.00234 -0.00028 0.00065
Na3 0.00001 -0.00066 -0.00061
Na4 0.00262 -0.00110 0.00385
Na5 -0.00052 0.00018 -0.00057
Cu1 -0.00092 -0.00027 -0.00006
Cu2 -0.00006 -0.00017 -0.00072
Cu3 -0.00165 -0.00048 0.00006
Cu4 0.00195 0.00926 0.00191
Li1 0.00014 0.00003 -0.00019
Li2 -0.00029 0.00066 -0.00074
Li3 0.00018 -0.00034 -0.00066
Li4 -0.00160 0.00056 -0.00003
Li5 -0.00009 0.00032 -0.00052
Li6 -0.00025 -0.00040 -0.00093
Li7 -0.00049 -0.00020 -0.00115
Li8 0.00026 0.00027 -0.00142
Li9 0.00017 -0.00019 -0.00115
Li10 -0.00030 -0.00008 -0.00083
Li11 -0.00036 -0.00029 0.00034
Li12 0.00029 0.00008 -0.00020
Li13 -0.00037 0.00009 -0.00066
Li14 0.00076 -0.00012 0.00049
Li15 0.00069 -0.00026 -0.00014
Li16 -0.00186 -0.00012 0.00421
Li17 0.00011 0.00010 0.00088
Li18 -0.00027 0.00045 0.00054
Li19 0.00029 -0.00068 0.00039
Ag1 0.00400 -0.00009 0.00693
Ag2 -0.00029 0.00029 0.00105
K1 -0.00070 0.00145 -0.00034
K2 0.00292 0.00522 0.00025
Cl1 0.00081 0.00017 -0.00071
Cl2 0.00047 0.00001 0.00064
Cl3 0.00361 0.00280 0.00653
Cl4 -0.00005 0.00013 0.00089
Cl5 0.00315 -0.00333 -0.00380
Cl6 0.00053 -0.00041 0.00021
Cl7 0.00047 0.00038 -0.00024
Cl8 -0.00033 -0.00016 -0.00019
Cl9 -0.00081 0.00210 0.00010
Cl10 0.00079 0.00057 -0.00044
Cl11 -0.00032 -0.00080 -0.00145
Cl12 -0.00119 0.00051 0.00008
Cl13 -0.00009 -0.00113 -0.00091
Cl14 -0.04482 -0.00979 -0.01106
Cl15 0.00051 0.00214 0.00142
Cl16 0.00012 -0.00017 -0.00042
Cl17 0.00128 -0.00043 0.00223
Cl18 0.00351 0.00147 -0.00119
Cl19 -0.00251 0.00058 0.00161
Cl20 0.00552 -0.00234 -0.00028
Cl21 0.00001 -0.00013 0.00052
Cl22 -0.00002 0.00036 -0.00012
Cl23 0.00148 -0.00008 0.00198
Cl24 0.01582 0.00046 -0.00143
Cl25 -0.00001 0.00019 0.00036
Cl26 0.00127 -0.00047 0.00103
Cl27 -0.00044 -0.00005 0.00060
Cl28 -0.00130 -0.00152 0.00014
Cl29 0.00068 -0.00032 0.00004
Cl30 0.00040 -0.00023 0.00070
Cl31 -0.00091 0.00016 -0.00143
Cl32 -0.00012 0.00022 0.00059

Cl14 moved by -0.01500 0.00000 0.00000
Na1 -0.00827 0.00389 0.00672
Na2 0.00239 -0.00022 0.00029
Na3 -0.00014 -0.00001 -0.00075
Na4 -0.00277 0.00064 -0.00142
Na5 0.00036 -0.00017 0.00046
Cu1 -0.00009 -0.00041 -0.00108
Cu2 0.00047 -0.00030 -0.00087
Cu3 0.00167 0.00130 -0.00033
Cu4 -0.00360 -0.01017 -0.00077
Li1 -0.00063 0.00030 -0.00059
Li2 0.00003 0.00070 -0.00057
Li3 0.00030 -0.00026 -0.00058
Li4 -0.00104 0.00061 -0.00025
Li5 -0.00064 0.00037 -0.00046
Li6 -0.00084 -0.00020 -0.00087
Li7 -0.00036 -0.00039 -0.00076
Li8 0.00020 0.00013 -0.00118
Li9 0.00008 -0.00002 -0.00085
Li10 -0.00026 -0.00016 -0.00087
Li11 0.00080 -0.00050 0.00109
Li12 0.00058 0.00007 -0.00027
Li13 -0.00038 0.00004 -0.00058
Li14 -0.00108 0.00004 0.00054
Li15 0.00035 0.00017 -0.00039
Li16 0.00231 -0.00081 -0.00164
Li17 -0.00037 -0.00016 0.00097
Li18 0.00089 0.00008 0.00011
Li19 0.00056 0.00072 0.00025
Ag1 -0.00432 -0.00076 -0.00848
Ag2 -0.00001 -0.00121 0.00113
K1 0.00046 -0.00088 0.00025
K2 -0.00243 -0.00589 -0.00001
Cl1 -0.00055 0.00028 0.00006
Cl2 -0.00010 -0.00034 0.00005
Cl3 -0.00368 -0.00294 -0.00807
Cl4 -0.00025 0.00001 0.00092
Cl5 -0.00116 0.00330 0.00293
Cl6 -0.00015 0.00030 0.00020
Cl7 -0.00043 0.00033 -0.00017
Cl8 -0.00042 0.00003 0.00013
Cl9 0.00129 -0.00151 -0.00066
Cl10 -0.00029 -0.00063 0.00028
Cl11 -0.00127 0.00003 -0.00100
Cl12 -0.00055 0.00012 0.00005
Cl13 0.00024 0.00033 -0.00019
Cl14 0.04501 0.01209 0.01098
Cl15 -0.00004 -0.00014 0.00024
Cl16 0.00074 0.00019 -0.00070
Cl17 0.00010 -0.00015 0.00178
Cl18 -0.00281 -0.00040 0.00276
Cl19 0.00077 -0.00008 -0.00024
Cl20 -0.00689 0.00339 -0.00211
Cl21 0.00130 -0.00057 0.00161
Cl22 -0.00089 -0.00036 0.00012
Cl23 0.00159 0.00003 0.00241
Cl24 -0.01830 -0.00172 -0.00016
Cl25 0.00017 0.00003 0.00016
Cl26 0.00073 -0.00039 0.00055
Cl27 -0.00068 -0.00016 0.00076
Cl28 0.00034 0.00246 -0.00101
Cl29 0.00053 -0.00001 -0.00059
Cl30 0.00083 -0.00019 -0.00011
Cl31 0.00003 0.00012 0.00035
Cl32 0.00057 -0.00002 0.00040

Cl14 moved by 0.00396 0.01447 0.00000
Na1 -0.00005 0.00222 0.00103
Na2 -0.00127 0.00048 0.00066
Na3 -0.00041 -0.00141 -0.00060
Na4 -0.00006 0.00224 0.00049
Na5 -0.00049 0.00036 -0.00069
Cu1 -0.00077 -0.00030 -0.00010
Cu2 0.00008 -0.00128 -0.00089
Cu3 -0.00009 0.00013 -0.00044
Cu4 0.01262 0.05853 0.01064
Li1 -0.00048 0.00040 0.00020
Li2 0.00031 0.00066 -0.00012
Li3 0.00022 -0.00038 -0.00055
Li4 -0.00087 0.00032 -0.00059
Li5 -0.00031 0.00034 -0.00037
Li6 -0.00062 -0.00046 -0.00165
Li7 -0.00057 -0.00021 -0.00146
Li8 0.00042 0.00025 -0.00162
Li9 0.00001 -0.00014 -0.00129
Li10 -0.00028 -0.00028 -0.00088
Li11 0.00000 -0.00032 0.00122
Li12 0.00039 0.00024 -0.00024
Li13 -0.00008 -0.00009 -0.00018
Li14 -0.00002 0.00014 -0.00041
Li15 0.00038 -0.00024 0.00038
Li16 -0.00083 0.00160 0.00260
Li17 -0.00033 -0.00114 0.00102
Li18 0.00128 0.00007 -0.00016
Li19 0.00011 -0.00125 0.00038
Ag1 0.00150 0.00036 0.00158
Ag2 0.00046 -0.00132 0.00150
K1 0.00131 -0.00019 0.00042
K2 0.00535 0.01363 0.00027
Cl1 0.00028 -0.00034 -0.00048
Cl2 0.00038 0.00034 0.00062
Cl3 0.00660 0.00305 0.00974
Cl4 -0.00018 0.00012 0.00119
Cl5 -0.00609 0.00542 0.00682
Cl6 0.00003 0.00075 0.00014
Cl7 0.00002 0.00098 -0.00041
Cl8 -0.00045 -0.00012 0.00052
Cl9 0.00045 0.00442 0.00241
Cl10 0.00099 0.00042 -0.00079
Cl11 -0.00085 0.00014 -0.00121
Cl12 -0.00077 0.00087 0.00017
Cl13 -0.00092 0.00136 0.00042
Cl14 -0.02264 -0.09379 -0.02928
Cl15 0.00093 0.00195 0.00179
Cl16 0.00017 0.00133 -0.00162
Cl17 0.00059 -0.00055 0.00237
Cl18 0.00288 0.00053 -0.00089
Cl19 -0.00148 -0.00023 0.00174
Cl20 -0.00226 0.00031 -0.00177
Cl21 0.00031 -0.00039 0.00089
Cl22 -0.00052 0.00068 -0.00004
Cl23 0.00145 -0.00002 0.00202
Cl24 0.00417 -0.00249 -0.00085
Cl25 0.00016 0.00009 -0.00014
Cl26 0.00101 -0.00005 0.00064
Cl27 -0.00053 -0.00005 0.00049
Cl28 -0.00164 0.00298 -0.00438
Cl29 0.00052 -0.00038 -0.00040
Cl30 0.00051 -0.00025 0.00088
Cl31 -0.00043 -0.00055 -0.00134
Cl32 0.00039 0.00052 0.00053

Cl14 moved by -0.00396 -0.01447 0.00000
Na1 0.00171 -0.00217 -0.00047
Na2 0.00134 -0.00097 0.00029
Na3 0.00028 0.00075 -0.00078
Na4 -0.00013 -0.00266 0.00181
Na5 0.00034 -0.00034 0.00060
Cu1 -0.00023 -0.00037 -0.00105
Cu2 0.00034 0.00081 -0.00070
Cu3 0.00012 0.00067 0.00016
Cu4 -0.01317 -0.05422 -0.00772
Li1 -0.00002 -0.00008 -0.00098
Li2 -0.00057 0.00070 -0.00119
Li3 0.00026 -0.00021 -0.00069
Li4 -0.00177 0.00086 0.00031
Li5 -0.00043 0.00035 -0.00060
Li6 -0.00047 -0.00013 -0.00013
Li7 -0.00027 -0.00039 -0.00044
Li8 0.00003 0.00014 -0.00097
Li9 0.00024 -0.00007 -0.00071
Li10 -0.00028 0.00004 -0.00082
Li11 0.00045 -0.00047 0.00021
Li12 0.00048 -0.00009 -0.00023
Li13 -0.00069 0.00022 -0.00106
Li14 -0.00031 -0.00021 0.00146
Li15 0.00066 0.00016 -0.00092
Li16 0.00129 -0.00256 -0.00003
Li17 0.00007 0.00110 0.00084
Li18 -0.00066 0.00047 0.00082
Li19 0.00076 0.00132 0.00027
Ag1 -0.00167 -0.00117 -0.00269
Ag2 -0.00078 0.00040 0.00067
K1 -0.00154 0.00075 -0.00052
K2 -0.00528 -0.01518 -0.00004
Cl1 -0.00002 0.00079 -0.00018
Cl2 -0.00001 -0.00067 0.00006
Cl3 -0.00660 -0.00319 -0.01121
Cl4 -0.00011 0.00002 0.00062
Cl5 0.00794 -0.00542 -0.00759
Cl6 0.00035 -0.00087 0.00027
Cl7 0.00001 -0.00028 0.00000
Cl8 -0.00029 -0.00001 -0.00058
Cl9 0.00006 -0.00370 -0.00290
Cl10 -0.00050 -0.00048 0.00064
Cl11 -0.00075 -0.00091 -0.00123
Cl12 -0.00097 -0.00025 -0.00004
Cl13 0.00110 -0.00221 -0.00153
Cl14 0.02219 0.09105 0.02638
Cl15 -0.00047 0.00004 -0.00014
Cl16 0.00069 -0.00134 0.00052
Cl17 0.00079 -0.00002 0.00165
Cl18 -0.00221 0.00051 0.00249
Cl19 -0.00024 0.00073 -0.00038
Cl20 0.00076 0.00086 -0.00067
Cl21 0.00099 -0.00030 0.00122
Cl22 -0.00039 -0.00069 0.00004
Cl23 0.00162 -0.00003 0.00237
Cl24 -0.00613 0.00132 -0.00070
Cl25 0.00000 0.00013 0.00066
Cl26 0.00099 -0.00082 0.00093
Cl27 -0.00059 -0.00016 0.00087
Cl28 0.00065 -0.00199 0.00346
Cl29 0.00068 0.00005 -0.00016
Cl30 0.00072 -0.00017 -0.00031
Cl31 -0.00045 0.00084 0.00026
Cl32 0.00006 -0.00031 0.00045

Cl14 moved by 0.00303 0.00504 0.01380
Na1 -0.00483 0.00343 0.00622
Na2 -0.00169 0.00024 0.00172
Na3 -0.00011 -0.00076 -0.00022
Na4 0.00242 -0.00124 0.00774
Na5 -0.00071 0.00022 -0.00144
Cu1 -0.00060 -0.00029 -0.00072
Cu2 -0.00049 0.00002 -0.00079
Cu3 -0.00081 0.00011 0.00036
Cu4 0.00826 0.04034 0.00759
Li1 0.00015 0.00091 -0.00089
Li2 -0.00029 0.00075 -0.00124
Li3 0.00026 -0.00033 -0.00121
Li4 -0.00112 0.00043 -0.00042
Li5 -0.00056 0.00052 -0.00162
Li6 -0.00060 -0.00106 -0.00167
Li7 -0.00059 -0.00023 -0.00187
Li8 0.00129 -0.00005 -0.00244
Li9 -0.00047 -0.00007 -0.00246
Li10 -0.00017 -0.00027 -0.00143
Li11 0.00005 -0.00030 0.00072
Li12 0.00097 0.00003 -0.00121
Li13 -0.00031 0.00017 -0.00109
Li14 0.00015 -0.00061 -0.00101
Li15 0.00070 0.00039 -0.00056
Li16 0.00357 0.00011 0.00154
Li17 -0.00048 -0.00083 0.00141
Li18 0.00134 0.00001 -0.00033
Li19 0.00022 -0.00125 0.00070
Ag1 0.00592 0.00003 0.01053
Ag2 -0.00010 -0.00057 0.00207
K1 0.00026 0.00067 0.00136
K2 0.00267 0.00585 0.00155
Cl1 0.00011 -0.00010 -0.00039
Cl2 0.00049 0.00030 0.00170
Cl3 0.00959 0.00531 0.01212
Cl4 -0.00029 0.00041 0.00160
Cl5 -0.00632 0.00649 0.00553
Cl6 -0.00004 0.00053 0.00043
Cl7 0.00016 0.00079 -0.00093
Cl8 -0.00056 0.00007 0.00098
Cl9 -0.00072 -0.00010 0.00006
Cl10 0.00008 -0.00027 -0.00062
Cl11 -0.00036 -0.00050 -0.00198
Cl12 -0.00087 0.00085 0.00061
Cl13 -0.00064 0.00110 -0.00064
Cl14 -0.02300 -0.05733 -0.05506
Cl15 0.00141 0.00311 0.00168
Cl16 0.00042 -0.00072 -0.00070
Cl17 0.00046 -0.00024 0.00223
Cl18 0.00021 -0.00012 0.00016
Cl19 -0.00455 0.00140 0.00750
Cl20 0.00158 -0.00079 -0.00248
Cl21 -0.00017 -0.00001 0.00023
Cl22 -0.00049 0.00013 0.00014
Cl23 0.00126 -0.00021 0.00276
Cl24 0.00775 -0.00109 -0.00585
Cl25 0.00019 -0.00027 0.00103
Cl26 0.00140 -0.00055 0.00221
Cl27 -0.00062 -0.00018 0.00115
Cl28 -0.00106 -0.00389 -0.00016
Cl29 0.00088 -0.00055 0.00045
Cl30 0.00079 0.00007 0.00165
Cl31 -0.00129 -0.00025 0.00249
Cl32 -0.00011 0.00023 0.00114

Cl14 moved by -0.00303 -0.00504 -0.01380
Na1 0.00680 -0.00351 -0.00583
Na2 0.00175 -0.00073 -0.00076
Na3 -0.00001 0.00010 -0.00116
Na4 -0.00237 0.00060 -0.00498
Na5 0.00055 -0.00021 0.00134
Cu1 -0.00041 -0.00039 -0.00043
Cu2 0.00091 -0.00049 -0.00081
Cu3 0.00084 0.00070 -0.00064
Cu4 -0.00935 -0.03879 -0.00621
Li1 -0.00065 -0.00059 0.00011
Li2 0.00003 0.00061 -0.00008
Li3 0.00022 -0.00026 -0.00004
Li4 -0.00151 0.00074 0.00013
Li5 -0.00018 0.00017 0.00064
Li6 -0.00050 0.00048 -0.00012
Li7 -0.00025 -0.00037 -0.00004
Li8 -0.00086 0.00045 -0.00015
Li9 0.00073 -0.00014 0.00047
Li10 -0.00040 0.00003 -0.00028
Li11 0.00039 -0.00048 0.00072
Li12 -0.00009 0.00011 0.00073
Li13 -0.00045 -0.00004 -0.00014
Li14 -0.00047 0.00053 0.00204
Li15 0.00034 -0.00047 0.00004
Li16 -0.00311 -0.00103 0.00105
Li17 0.00021 0.00077 0.00046
Li18 -0.00072 0.00053 0.00099
Li19 0.00065 0.00129 -0.00004
Ag1 -0.00679 -0.00084 -0.01259
Ag2 -0.00020 -0.00036 0.00011
K1 -0.00049 -0.00010 -0.00146
K2 -0.00223 -0.00650 -0.00127
Cl1 0.00015 0.00054 -0.00026
Cl2 -0.00011 -0.00063 -0.00102
Cl3 -0.00944 -0.00533 -0.01346
Cl4 0.00000 -0.00028 0.00022
Cl5 0.00816 -0.00645 -0.00635
Cl6 0.00042 -0.00063 -0.00002
Cl7 -0.00013 -0.00008 0.00051
Cl8 -0.00018 -0.00019 -0.00105
Cl9 0.00119 0.00066 -0.00061
Cl10 0.00042 0.00021 0.00045
Cl11 -0.00124 -0.00026 -0.00045
Cl12 -0.00087 -0.00022 -0.00048
Cl13 0.00080 -0.00193 -0.00046
Cl14 0.02278 0.05688 0.05419
Cl15 -0.00098 -0.00115 -0.00002
Cl16 0.00044 0.00073 -0.00043
Cl17 0.00092 -0.00033 0.00180
Cl18 0.00043 0.00116 0.00147
Cl19 0.00292 -0.00093 -0.00631
Cl20 -0.00309 0.00194 0.00003
Cl21 0.00151 -0.00070 0.00195
Cl22 -0.00042 -0.00015 -0.00014
Cl23 0.00182 0.00016 0.00163
Cl24 -0.00978 -0.00011 0.00440
Cl25 -0.00004 0.00048 -0.00051
Cl26 0.00059 -0.00031 -0.00064
Cl27 -0.00050 -0.00004 0.00020
Cl28 0.00010 0.00491 -0.00072
Cl29 0.00033 0.00021 -0.00101
Cl30 0.00044 -0.00049 -0.00107
Cl31 0.00038 0.00053 -0.00351
Cl32 0.00056 -0.00002 -0.00016

Cl15 moved by 0.01500 0.00000 0.00000
Na1 -0.00076 -0.00030 0.00011
Na2 -0.00022 -0.00004 0.00059
Na3 -0.00030 0.00076 -0.00110
Na4 -0.00029 -0.00019 0.00102
Na5 -0.00031 0.00011 0.00021
Cu1 -0.00058 0.00014 -0.00067
Cu2 0.00359 0.01216 -0.00130
Cu3 -0.00002 0.00065 0.00071
Cu4 -0.00058 -0.00052 0.00028
Li1 -0.00025 -0.00015 -0.00043
Li2 -0.00009 -0.00027 -0.00030
Li3 -0.00037 -0.00018 -0.00035
Li4 -0.00323 0.00022 0.00029
Li5 0.00081 0.00025 -0.00058
Li6 0.01076 -0.00211 -0.00612
Li7 0.00541 -0.00181 0.00402
Li8 -0.00104 0.00064 -0.00160
Li9 0.00052 -0.00045 -0.00038
Li10 -0.00026 -0.00009 -0.00073
Li11 0.00018 -0.00032 0.00081
Li12 -0.00033 0.00041 -0.00104
Li13 -0.00055 0.00007 -0.00055
Li14 0.00034 -0.00007 0.00074
Li15 0.00073 -0.00021 -0.00032
Li16 0.00050 -0.00059 0.00139
Li17 0.00041 -0.00018 0.00151
Li18 0.00010 0.00027 0.00031
Li19 0.00042 0.00008 0.00041
Ag1 0.00074 -0.00025 -0.00048
Ag2 -0.00198 -0.00019 0.00089
K1 -0.00001 -0.00020 -0.00033
K2 0.00443 -0.00014 0.01124
Cl1 0.00026 0.00018 -0.00041
Cl2 0.00039 -0.00018 0.00003
Cl3 0.00016 -0.00009 -0.00079
Cl4 0.00122 -0.00013 0.00045
Cl5 0.00062 0.00013 -0.00039
Cl6 0.00028 -0.00006 -0.00022
Cl7 0.00043 0.00038 -0.00024
Cl8 -0.00020 -0.00033 0.00051
Cl9 -0.00030 0.00014 -0.00037
Cl10 -0.00031 -0.00002 -0.00004
Cl11 0.00921 0.00401 -0.01013
Cl12 -0.00108 0.00045 -0.00003
Cl13 0.00748 -0.00208 0.00225
Cl14 0.00029 0.00149 0.00060
Cl15 -0.05552 -0.00725 -0.00664
Cl16 0.00072 -0.00010 -0.00020
Cl17 0.00856 -0.00270 0.00364
Cl18 0.00079 0.00020 0.00085
Cl19 0.00324 0.00291 -0.00178
Cl20 -0.00014 0.00027 -0.00154
Cl21 -0.00017 -0.00092 0.00096
Cl22 0.00009 -0.00002 -0.00013
Cl23 0.00212 -0.00023 0.00195
Cl24 -0.00230 -0.00340 -0.00192
Cl25 -0.00034 0.00055 0.00009
Cl26 0.00785 0.00466 0.01024
Cl27 -0.00012 0.00028 0.00093
Cl28 -0.00066 -0.00099 -0.00065
Cl29 0.00075 -0.00024 -0.00056
Cl30 -0.00098 -0.00013 -0.00305
Cl31 -0.00077 0.00012 -0.00017
Cl32 0.00069 -0.00440 -0.00153

Cl15 moved by -0.01500 0.00000 0.00000
Na1 0.00249 0.00030 0.00039
Na2 0.00028 -0.00045 0.00037
Na3 0.00018 -0.00142 -0.00026
Na4 0.00012 -0.00023 0.00130
Na5 0.00016 -0.00010 -0.00031
Cu1 -0.00043 -0.00081 -0.00048
Cu2 -0.00332 -0.01321 -0.00026
Cu3 0.00005 0.00017 -0.00099
Cu4 -0.00084 -0.00018 0.00085
Li1 -0.00024 0.00047 -0.00036
Li2 -0.00018 0.00163 -0.00102
Li3 0.00086 -0.00042 -0.00089
Li4 0.00058 0.00097 -0.00057
Li5 -0.00155 0.00044 -0.00040
Li6 -0.01099 0.00134 0.00371
Li7 -0.00643 0.00134 -0.00631
Li8 0.00150 -0.00024 -0.00098
Li9 -0.00026 0.00025 -0.00162
Li10 -0.00030 -0.00015 -0.00098
Li11 0.00026 -0.00047 0.00062
Li12 0.00121 -0.00027 0.00057
Li13 -0.00021 0.00007 -0.00069
Li14 -0.00067 0.00000 0.00028
Li15 0.00031 0.00012 -0.00021
Li16 -0.00003 -0.00034 0.00119
Li17 -0.00068 0.00012 0.00035
Li18 0.00053 0.00026 0.00034
Li19 0.00044 -0.00003 0.00023
Ag1 -0.00099 -0.00062 -0.00072
Ag2 0.00168 -0.00074 0.00127
K1 -0.00022 0.00077 0.00024
K2 -0.00401 -0.00043 -0.01084
Cl1 0.00000 0.00026 -0.00024
Cl2 -0.00002 -0.00015 0.00066
Cl3 -0.00022 -0.00008 -0.00080
Cl4 -0.00151 0.00027 0.00135
Cl5 0.00131 -0.00018 -0.00046
Cl6 0.00010 -0.00005 0.00063
Cl7 -0.00040 0.00032 -0.00018
Cl8 -0.00054 0.00020 -0.00057
Cl9 0.00077 0.00043 -0.00017
Cl10 0.00081 -0.00003 -0.00013
Cl11 -0.01093 -0.00491 0.00786
Cl12 -0.00066 0.00017 0.00016
Cl13 -0.00714 0.00122 -0.00327
Cl14 -0.00026 0.00019 -0.00141
Cl15 0.05574 0.01003 0.00905
Cl16 0.00014 0.00011 -0.00092
Cl17 -0.00746 0.00222 0.00032
Cl18 -0.00013 0.00084 0.00077
Cl19 -0.00491 -0.00235 0.00309
Cl20 -0.00134 0.00088 -0.00089
Cl21 0.00149 0.00020 0.00118
Cl22 -0.00099 0.00000 0.00013
Cl23 0.00096 0.00018 0.00244
Cl24 0.00037 0.00222 0.00038
Cl25 0.00050 -0.00033 0.00043
Cl26 -0.00591 -0.00563 -0.00879
Cl27 -0.00100 -0.00050 0.00042
Cl28 -0.00030 0.00195 -0.00023
Cl29 0.00045 -0.00009 0.00000
Cl30 0.00217 -0.00030 0.00371
Cl31 -0.00011 0.00016 -0.00090
Cl32 -0.00028 0.00459 0.00250

Cl15 moved by 0.00396 0.01447 0.00000
Na1 -0.00008 0.00037 -0.00039
Na2 0.00055 -0.00055 0.00015
Na3 0.00102 -0.00105 -0.00006
Na4 -0.00029 0.00002 0.00072
Na5 -0.00019 0.00030 -0.00008
Cu1 0.00028 -0.00119 -0.00057
Cu2 0.00157 0.02147 -0.00351
Cu3 0.00032 0.00163 -0.00049
Cu4 -0.00081 -0.00100 0.00045
Li1 -0.00078 -0.00224 -0.00029
Li2 -0.00063 -0.00147 -0.00047
Li3 0.00135 -0.00069 -0.00127
Li4 -0.00239 0.00112 0.00000
Li5 -0.00005 0.00044 -0.00196
Li6 0.00047 0.00278 -0.00116
Li7 0.00001 0.00237 -0.00150
Li8 -0.00082 0.00080 -0.00054
Li9 0.00016 -0.00038 0.00037
Li10 0.00024 -0.00029 0.00020
Li11 0.00035 -0.00024 0.00061
Li12 -0.00042 0.00063 -0.00163
Li13 -0.00045 -0.00020 -0.00045
Li14 0.00004 0.00003 0.00067
Li15 0.00051 -0.00021 -0.00032
Li16 -0.00003 -0.00040 0.00028
Li17 0.00009 -0.00013 0.00177
Li18 0.00025 0.00011 0.00049
Li19 0.00060 -0.00006 0.00086
Ag1 0.00203 0.00420 0.00080
Ag2 -0.00147 -0.00002 0.00184
K1 -0.00019 -0.00125 -0.00019
K2 0.00133 -0.00040 0.00290
Cl1 0.00009 0.00019 0.00009
Cl2 0.00031 -0.00013 -0.00019
Cl3 0.00016 0.00020 -0.00077
Cl4 0.00025 -0.00082 0.00086
Cl5 0.00097 0.00045 -0.00037
Cl6 0.00016 0.00005 -0.00033
Cl7 0.00027 0.00111 -0.00044
Cl8 -0.00054 -0.00056 -0.00014
Cl9 -0.00020 0.00113 -0.00211
Cl10 0.00008 -0.00048 -0.00001
Cl11 0.01043 0.00090 -0.01021
Cl12 -0.00084 0.00038 -0.00039
Cl13 0.00067 -0.00181 0.00003
Cl14 0.00120 0.00167 0.00163
Cl15 -0.02206 -0.04815 -0.00277
Cl16 0.00055 -0.00006 -0.00053
Cl17 0.00025 -0.00142 0.00212
Cl18 0.00038 0.00108 0.00065
Cl19 0.00599 0.00265 -0.00365
Cl20 -0.00080 -0.00060 -0.00113
Cl21 -0.00240 0.00465 -0.00366
Cl22 -0.00042 0.00107 -0.00007
Cl23 0.00139 0.00108 0.00183
Cl24 -0.00486 0.00218 0.00443
Cl25 0.00018 0.00114 0.00020
Cl26 0.01130 0.00397 0.01310
Cl27 -0.00022 0.00092 0.00080
Cl28 0.00128 0.00012 -0.00078
Cl29 0.00056 -0.00019 0.00020
Cl30 0.00031 -0.00227 -0.00186
Cl31 -0.00064 0.00002 0.00011
Cl32 -0.00640 0.00695 0.00606

Cl15 moved by -0.00396 -0.01447 0.00000
Na1 0.00180 -0.00035 0.00090
Na2 -0.00049 0.00006 0.00080
Na3 -0.00115 0.00038 -0.00131
Na4 0.00011 -0.00044 0.00160
Na5 0.00004 -0.00029 -0.00002
Cu1 -0.00128 0.00051 -0.00058
Cu2 -0.00250 -0.02459 0.00223
Cu3 -0.00027 -0.00082 0.00021
Cu4 -0.00060 0.00029 0.00068
Li1 0.00029 0.00255 -0.00050
Li2 0.00035 0.00281 -0.00085
Li3 -0.00087 0.00008 0.00002
Li4 -0.00026 0.00006 -0.00029
Li5 -0.00069 0.00024 0.00097
Li6 -0.00162 -0.00337 -0.00060
Li7 -0.00084 -0.00298 -0.00038
Li8 0.00126 -0.00039 -0.00205
Li9 0.00010 0.00018 -0.00236
Li10 -0.00080 0.00005 -0.00189
Li11 0.00009 -0.00055 0.00083
Li12 0.00129 -0.00049 0.00115
Li13 -0.00031 0.00033 -0.00079
Li14 -0.00037 -0.00010 0.00034
Li15 0.00053 0.00012 -0.00021
Li16 0.00049 -0.00052 0.00229
Li17 -0.00035 0.00007 0.00009
Li18 0.00038 0.00042 0.00016
Li19 0.00025 0.00010 -0.00022
Ag1 -0.00205 -0.00433 -0.00185
Ag2 0.00118 -0.00091 0.00035
K1 -0.00005 0.00180 0.00011
K2 -0.00093 -0.00018 -0.00281
Cl1 0.00017 0.00025 -0.00074
Cl2 0.00006 -0.00020 0.00087
Cl3 -0.00022 -0.00036 -0.00081
Cl4 -0.00055 0.00096 0.00096
Cl5 0.00096 -0.00050 -0.00049
Cl6 0.00022 -0.00017 0.00074
Cl7 -0.00024 -0.00040 0.00003
Cl8 -0.00020 0.00042 0.00008
Cl9 0.00068 -0.00058 0.00159
Cl10 0.00042 0.00042 -0.00016
Cl11 -0.01218 -0.00167 0.00789
Cl12 -0.00089 0.00024 0.00052
Cl13 -0.00055 0.00100 -0.00114
Cl14 -0.00115 0.00003 -0.00241
Cl15 0.02402 0.05217 0.00426
Cl16 0.00031 0.00007 -0.00059
Cl17 0.00116 0.00082 0.00190
Cl18 0.00027 -0.00004 0.00096
Cl19 -0.00753 -0.00211 0.00489
Cl20 -0.00068 0.00174 -0.00132
Cl21 0.00362 -0.00523 0.00566
Cl22 -0.00048 -0.00107 0.00007
Cl23 0.00168 -0.00113 0.00256
Cl24 0.00280 -0.00334 -0.00586
Cl25 -0.00002 -0.00091 0.00032
Cl26 -0.00949 -0.00489 -0.01175
Cl27 -0.00090 -0.00113 0.00054
Cl28 -0.00230 0.00077 -0.00009
Cl29 0.00065 -0.00015 -0.00076
Cl30 0.00090 0.00182 0.00253
Cl31 -0.00025 0.00026 -0.00118
Cl32 0.00697 -0.00684 -0.00516

Cl15 moved by 0.00303 0.00504 0.01380
Na1 0.00026 -0.00024 0.00072
Na2 0.00056 -0.00056 0.00013
Na3 -0.00001 0.00017 0.00023
Na4 -0.00024 -0.00047 0.00028
Na5 0.00078 -0.00015 -0.00084
Cu1 -0.00052 -0.00047 -0.00019
Cu2 0.00157 0.00679 -0.00018
Cu3 0.00063 0.00060 0.00001
Cu4 -0.00077 -0.00046 -0.00008
Li1 -0.00063 -0.00085 -0.00005
Li2 -0.00027 -0.00057 -0.00021
Li3 0.00086 -0.00056 -0.00097
Li4 -0.00229 0.00087 0.00129
Li5 -0.00014 -0.00081 -0.00160
Li6 -0.00398 0.00167 0.00412
Li7 0.00427 -0.00150 0.00700
Li8 -0.00020 0.00053 -0.00094
Li9 0.00062 0.00086 -0.00075
Li10 -0.00026 0.00000 -0.00094
Li11 0.00047 -0.00044 -0.00003
Li12 -0.00030 0.00035 -0.00168
Li13 -0.00049 -0.00001 -0.00116
Li14 -0.00092 0.00023 -0.00097
Li15 0.00058 -0.00015 -0.00106
Li16 0.00000 -0.00069 0.00004
Li17 0.00000 0.00019 0.00042
Li18 0.00026 0.00027 -0.00029
Li19 0.00051 0.00032 -0.00022
Ag1 0.00106 0.00222 0.00103
Ag2 -0.00035 -0.00024 0.00069
K1 -0.00012 -0.00018 0.00031
K2 0.01293 -0.00036 0.02901
Cl1 0.00009 0.00032 0.00049
Cl2 0.00000 -0.00046 0.00067
Cl3 0.00004 -0.00007 0.00057
Cl4 -0.00024 -0.00023 0.00078
Cl5 0.00088 0.00013 0.00025
Cl6 0.00021 -0.00014 0.00071
Cl7 -0.00001 0.00031 0.00001
Cl8 0.00020 -0.00056 0.00070
Cl9 0.00006 -0.00050 -0.00008
Cl10 -0.00026 -0.00008 0.00095
Cl11 -0.00233 -0.00265 -0.00144
Cl12 -0.00079 -0.00020 0.00075
Cl13 0.00296 -0.00139 -0.00079
Cl14 0.00100 0.00197 0.00086
Cl15 -0.02126 -0.01874 -0.06917
Cl16 0.00094 -0.00032 0.00080
Cl17 0.00203 -0.00094 0.00055
Cl18 0.00029 0.00076 0.00025
Cl19 0.00088 0.00029 -0.00154
Cl20 -0.00087 0.00048 -0.00082
Cl21 0.00008 -0.00076 -0.00028
Cl22 -0.00034 0.00019 -0.00069
Cl23 0.00146 0.00045 0.00215
Cl24 -0.00346 0.00390 0.00313
Cl25 0.00000 0.00065 0.00051
Cl26 0.01072 0.00568 0.01039
Cl27 -0.00014 0.00049 0.00136
Cl28 0.00003 0.00026 -0.00158
Cl29 0.00046 0.00018 0.00042
Cl30 -0.00218 -0.00167 0.01369
Cl31 -0.00027 0.00047 0.00063
Cl32 -0.00403 0.00580 0.00263

Cl15 moved by -0.00303 -0.00504 -0.01380
Na1 0.00146 0.00025 -0.00020
Na2 -0.00050 0.00006 0.00083
Na3 -0.00012 -0.00085 -0.00159
Na4 0.00006 0.00005 0.00204
Na5 -0.00094 0.00017 0.00074
Cu1 -0.00048 -0.00020 -0.00096
Cu2 -0.00130 -0.00739 -0.00126
Cu3 -0.00059 0.00021 -0.00030
Cu4 -0.00064 -0.00025 0.00121
Li1 0.00014 0.00118 -0.00074
Li2 0.00001 0.00193 -0.00111
Li3 -0.00037 -0.00004 -0.00028
Li4 -0.00034 0.00030 -0.00158
Li5 -0.00060 0.00150 0.00060
Li6 0.00303 -0.00225 -0.00592
Li7 -0.00556 0.00116 -0.00941
Li8 0.00066 -0.00013 -0.00166
Li9 -0.00037 -0.00107 -0.00126
Li10 -0.00030 -0.00024 -0.00077
Li11 -0.00003 -0.00035 0.00146
Li12 0.00118 -0.00021 0.00120
Li13 -0.00027 0.00014 -0.00009
Li14 0.00060 -0.00031 0.00199
Li15 0.00046 0.00007 0.00053
Li16 0.00047 -0.00024 0.00253
Li17 -0.00025 -0.00025 0.00144
Li18 0.00036 0.00026 0.00094
Li19 0.00035 -0.00027 0.00086
Ag1 -0.00126 -0.00294 -0.00225
Ag2 0.00003 -0.00069 0.00151
K1 -0.00011 0.00074 -0.00039
K2 -0.01178 -0.00030 -0.02723
Cl1 0.00017 0.00012 -0.00114
Cl2 0.00037 0.00014 0.00002
Cl3 -0.00010 -0.00010 -0.00216
Cl4 -0.00006 0.00037 0.00104
Cl5 0.00105 -0.00018 -0.00111
Cl6 0.00017 0.00003 -0.00030
Cl7 0.00005 0.00041 -0.00043
Cl8 -0.00096 0.00044 -0.00076
Cl9 0.00041 0.00106 -0.00046
Cl10 0.00075 0.00003 -0.00111
Cl11 0.00078 0.00185 -0.00106
Cl12 -0.00095 0.00083 -0.00062
Cl13 -0.00281 0.00057 -0.00033
Cl14 -0.00096 -0.00029 -0.00166
Cl15 0.02150 0.02077 0.07019
Cl16 -0.00006 0.00033 -0.00189
Cl17 -0.00062 0.00036 0.00348
Cl18 0.00036 0.00028 0.00136
Cl19 -0.00261 0.00019 0.00289
Cl20 -0.00062 0.00066 -0.00163
Cl21 0.00123 0.00005 0.00242
Cl22 -0.00057 -0.00019 0.00070
Cl23 0.00161 -0.00050 0.00225
Cl24 0.00144 -0.00501 -0.00461
Cl25 0.00016 -0.00043 0.00002
Cl26 -0.00894 -0.00671 -0.00897
Cl27 -0.00098 -0.00071 0.00000
Cl28 -0.00099 0.00066 0.00070
Cl29 0.00074 -0.00052 -0.00097
Cl30 0.00351 0.00131 -0.01347
Cl31 -0.00062 -0.00019 -0.00169
Cl32 0.00453 -0.00565 -0.00164

Cl16 moved by 0.01500 0.00000 0.00000
Na1 0.00127 -0.00027 0.00068
Na2 0.00009 -0.00032 0.00040
Na3 0.00068 -0.00038 -0.00063
Na4 0.00301 0.00551 0.00087
Na5 0.00005 -0.00040 0.00000
Cu1 -0.00077 -0.00026 -0.00061
Cu2 0.00000 -0.00016 -0.00072
Cu3 -0.00087 0.00050 0.00036
Cu4 -0.00081 -0.00087 0.00109
Li1 0.00028 0.00007 -0.00016
Li2 -0.00042 0.00078 -0.00038
Li3 -0.00029 -0.00013 -0.00104
Li4 -0.00160 0.00068 0.00005
Li5 0.00049 0.00035 -0.00042
Li6 -0.00016 -0.00043 -0.00070
Li7 -0.00061 -0.00025 -0.00086
Li8 0.00008 0.00026 -0.00136
Li9 0.00087 -0.00060 -0.00039
Li10 -0.00171 0.00026 -0.00117
Li11 -0.00203 -0.00061 0.00108
Li12 -0.00013 0.00029 0.00001
Li13 0.00476 -0.00017 0.00263
Li14 -0.00019 -0.00049 0.00039
Li15 0.00282 0.00005 0.00040
Li16 -0.00022 0.00075 0.00095
Li17 -0.00235 -0.00063 0.00086
Li18 -0.00013 0.00118 -0.00015
Li19 0.00351 0.00083 0.00040
Ag1 -0.00015 -0.00041 -0.00061
Ag2 0.00382 -0.00117 -0.00289
K1 -0.00077 0.00055 0.00026
K2 0.00474 -0.00177 0.00517
Cl1 0.00081 -0.00023 -0.00020
Cl2 -0.00053 -0.00209 0.00197
Cl3 -0.00066 0.00060 -0.00072
Cl4 0.00010 0.00011 0.00094
Cl5 0.00170 -0.00026 -0.00034
Cl6 0.00668 -0.00172 0.00230
Cl7 -0.00003 -0.00691 -0.00172
Cl8 0.00031 -0.00026 -0.00017
Cl9 0.00151 0.00281 0.00167
Cl10 0.00868 -0.00233 0.00060
Cl11 -0.00023 -0.00044 -0.00132
Cl12 0.00448 0.00428 -0.00311
Cl13 -0.00065 -0.00021 -0.00191
Cl14 -0.00030 0.00065 -0.00028
Cl15 0.00052 0.00104 0.00130
Cl16 -0.04449 -0.00332 -0.00487
Cl17 0.00088 -0.00029 0.00177
Cl18 0.00010 0.00059 0.00058
Cl19 -0.00113 0.00044 0.00066
Cl20 0.00358 0.00608 -0.00323
Cl21 0.00088 -0.00038 0.00075
Cl22 -0.00028 -0.00010 -0.00022
Cl23 0.00172 -0.00015 0.00267
Cl24 -0.00025 -0.00083 -0.00074
Cl25 -0.00091 0.00003 -0.00223
Cl26 0.00115 -0.00053 0.00054
Cl27 0.00055 -0.00032 0.00018
Cl28 -0.00032 0.00044 -0.00050
Cl29 0.00302 0.00297 0.00303
Cl30 0.00018 0.00012 0.00008
Cl31 -0.00021 -0.00259 -0.00174
Cl32 -0.00010 0.00006 0.00068

Cl16 moved by -0.01500 0.00000 0.00000
Na1 0.00046 0.00029 -0.00017
Na2 -0.00004 -0.00018 0.00055
Na3 -0.00081 -0.00029 -0.00074
Na4 -0.00323 -0.00587 0.00145
Na5 -0.00021 0.00041 -0.00010
Cu1 -0.00024 -0.00041 -0.00054
Cu2 0.00041 -0.00031 -0.00087
Cu3 0.00089 0.00031 -0.00063
Cu4 -0.00060 0.00017 0.00004
Li1 -0.00077 0.00026 -0.00062
Li2 0.00015 0.00058 -0.00093
Li3 0.00077 -0.00047 -0.00020
Li4 -0.00104 0.00049 -0.00033
Li5 -0.00122 0.00035 -0.00056
Li6 -0.00094 -0.00016 -0.00110
Li7 -0.00023 -0.00035 -0.00106
Li8 0.00038 0.00014 -0.00123
Li9 -0.00063 0.00038 -0.00160
Li10 0.00115 -0.00050 -0.00054
Li11 0.00247 -0.00019 0.00035
Li12 0.00101 -0.00015 -0.00048
Li13 -0.00535 0.00025 -0.00354
Li14 -0.00014 0.00043 0.00063
Li15 -0.00218 -0.00002 -0.00063
Li16 0.00068 -0.00168 0.00162
Li17 0.00208 0.00057 0.00101
Li18 0.00077 -0.00064 0.00080
Li19 -0.00264 -0.00083 0.00024
Ag1 -0.00008 -0.00043 -0.00058
Ag2 -0.00381 0.00015 0.00473
K1 0.00055 0.00002 -0.00035
K2 -0.00433 0.00126 -0.00514
Cl1 -0.00054 0.00068 -0.00045
Cl2 0.00088 0.00179 -0.00131
Cl3 0.00060 -0.00077 -0.00087
Cl4 -0.00040 0.00004 0.00087
Cl5 0.00023 0.00020 -0.00052
Cl6 -0.00614 0.00156 -0.00183
Cl7 0.00004 0.00756 0.00130
Cl8 -0.00106 0.00013 0.00012
Cl9 -0.00103 -0.00227 -0.00223
Cl10 -0.00841 0.00236 -0.00080
Cl11 -0.00138 -0.00033 -0.00112
Cl12 -0.00631 -0.00375 0.00332
Cl13 0.00081 -0.00060 0.00081
Cl14 0.00032 0.00101 -0.00053
Cl15 -0.00006 0.00096 0.00037
Cl16 0.04545 0.00328 0.00366
Cl17 0.00050 -0.00028 0.00225
Cl18 0.00056 0.00044 0.00104
Cl19 -0.00059 0.00005 0.00069
Cl20 -0.00500 -0.00482 0.00074
Cl21 0.00043 -0.00032 0.00138
Cl22 -0.00063 0.00010 0.00022
Cl23 0.00135 0.00010 0.00172
Cl24 -0.00170 -0.00038 -0.00081
Cl25 0.00109 0.00018 0.00270
Cl26 0.00085 -0.00034 0.00104
Cl27 -0.00167 0.00011 0.00118
Cl28 -0.00065 0.00050 -0.00039
Cl29 -0.00179 -0.00326 -0.00353
Cl30 0.00105 -0.00054 0.00050
Cl31 -0.00066 0.00286 0.00066
Cl32 0.00055 0.00015 0.00031

Cl16 moved by 0.00396 0.01447 0.00000
Na1 0.00085 -0.00012 0.00092
Na2 -0.00021 -0.00155 0.00047
Na3 0.00001 -0.00024 -0.00156
Na4 0.00551 0.01929 0.00023
Na5 -0.00043 -0.00161 -0.00004
Cu1 -0.00053 -0.00035 -0.00058
Cu2 0.00009 -0.00010 -0.00106
Cu3 -0.00064 0.00061 0.00047
Cu4 -0.00095 -0.00145 0.00063
Li1 -0.00023 0.00028 -0.00044
Li2 -0.00014 0.00079 -0.00079
Li3 -0.00027 -0.00008 -0.00151
Li4 -0.00127 0.00066 -0.00013
Li5 -0.00020 0.00019 -0.00165
Li6 -0.00057 -0.00043 -0.00081
Li7 -0.00045 -0.00045 -0.00078
Li8 0.00083 0.00013 -0.00029
Li9 -0.00014 -0.00004 0.00031
Li10 -0.00106 0.00040 -0.00035
Li11 -0.00074 -0.00008 0.00073
Li12 0.00121 -0.00025 -0.00076
Li13 0.00060 0.00364 -0.00056
Li14 -0.00062 -0.00187 0.00054
Li15 0.00128 0.00325 -0.00036
Li16 0.00114 -0.00100 0.00173
Li17 -0.00120 0.00046 0.00053
Li18 0.00138 -0.00014 0.00038
Li19 0.00303 0.00939 0.00053
Ag1 -0.00001 -0.00045 -0.00014
Ag2 -0.00022 -0.00012 0.00104
K1 0.00017 0.00016 -0.00036
K2 0.00003 0.00097 -0.00052
Cl1 -0.00002 0.00101 -0.00045
Cl2 -0.00233 0.00534 -0.00511
Cl3 0.00050 0.00198 -0.00079
Cl4 -0.00006 0.00071 0.00083
Cl5 0.00104 0.00068 -0.00056
Cl6 0.00032 -0.00115 0.00037
Cl7 -0.00299 0.00543 0.00272
Cl8 -0.00049 0.00066 -0.00016
Cl9 0.00267 0.00272 0.00230
Cl10 -0.00015 -0.00133 -0.00002
Cl11 -0.00059 -0.00082 -0.00120
Cl12 0.00451 0.00292 -0.00310
Cl13 0.00003 -0.00084 -0.00068
Cl14 -0.00024 0.00217 -0.00161
Cl15 0.00021 0.00097 0.00066
Cl16 -0.01472 -0.05897 -0.00028
Cl17 0.00071 -0.00023 0.00180
Cl18 0.00040 0.00087 0.00093
Cl19 -0.00071 0.00020 0.00018
Cl20 0.00234 0.00246 -0.00316
Cl21 0.00071 -0.00041 0.00079
Cl22 -0.00046 -0.00008 0.00015
Cl23 0.00143 -0.00047 0.00218
Cl24 -0.00082 -0.00020 -0.00086
Cl25 -0.00028 -0.00125 0.00043
Cl26 0.00094 -0.00043 0.00112
Cl27 -0.00034 -0.00062 0.00080
Cl28 -0.00042 0.00064 -0.00024
Cl29 0.00469 0.00272 0.00389
Cl30 0.00080 0.00061 0.00020
Cl31 -0.00310 0.00477 0.00208
Cl32 0.00016 0.00005 0.00094

Cl16 moved by -0.00396 -0.01447 0.00000
Na1 0.00087 0.00014 -0.00041
Na2 0.00026 0.00106 0.00049
Na3 -0.00015 -0.00043 0.00020
Na4 -0.00521 -0.01814 0.00198
Na5 0.00027 0.00163 -0.00006
Cu1 -0.00047 -0.00032 -0.00057
Cu2 0.00033 -0.00037 -0.00053
Cu3 0.00067 0.00019 -0.00075
Cu4 -0.00046 0.00075 0.00050
Li1 -0.00026 0.00005 -0.00033
Li2 -0.00013 0.00056 -0.00052
Li3 0.00075 -0.00052 0.00026
Li4 -0.00136 0.00051 -0.00016
Li5 -0.00054 0.00051 0.00067
Li6 -0.00053 -0.00016 -0.00099
Li7 -0.00040 -0.00015 -0.00114
Li8 -0.00038 0.00027 -0.00231
Li9 0.00039 -0.00017 -0.00231
Li10 0.00050 -0.00064 -0.00135
Li11 0.00117 -0.00070 0.00072
Li12 -0.00034 0.00040 0.00028
Li13 -0.00137 -0.00351 -0.00070
Li14 0.00030 0.00180 0.00048
Li15 -0.00024 -0.00335 -0.00017
Li16 -0.00067 0.00008 0.00085
Li17 0.00095 -0.00053 0.00132
Li18 -0.00076 0.00067 0.00028
Li19 -0.00249 -0.01061 0.00006
Ag1 -0.00021 -0.00039 -0.00105
Ag2 -0.00013 -0.00080 0.00118
K1 -0.00039 0.00041 0.00027
K2 0.00048 -0.00157 0.00081
Cl1 0.00029 -0.00057 -0.00021
Cl2 0.00276 -0.00576 0.00590
Cl3 -0.00056 -0.00215 -0.00080
Cl4 -0.00023 -0.00057 0.00099
Cl5 0.00089 -0.00073 -0.00029
Cl6 0.00002 0.00105 0.00004
Cl7 0.00309 -0.00477 -0.00319
Cl8 -0.00027 -0.00079 0.00010
Cl9 -0.00223 -0.00220 -0.00288
Cl10 0.00068 0.00126 -0.00014
Cl11 -0.00100 0.00006 -0.00124
Cl12 -0.00635 -0.00233 0.00330
Cl13 0.00012 0.00002 -0.00041
Cl14 0.00026 -0.00050 0.00078
Cl15 0.00026 0.00103 0.00101
Cl16 0.01540 0.05884 -0.00084
Cl17 0.00067 -0.00035 0.00222
Cl18 0.00026 0.00017 0.00069
Cl19 -0.00101 0.00030 0.00118
Cl20 -0.00379 -0.00132 0.00070
Cl21 0.00060 -0.00029 0.00133
Cl22 -0.00045 0.00007 -0.00015
Cl23 0.00163 0.00042 0.00221
Cl24 -0.00114 -0.00102 -0.00069
Cl25 0.00045 0.00147 0.00003
Cl26 0.00106 -0.00044 0.00046
Cl27 -0.00078 0.00040 0.00055
Cl28 -0.00056 0.00030 -0.00066
Cl29 -0.00341 -0.00302 -0.00437
Cl30 0.00043 -0.00104 0.00038
Cl31 0.00217 -0.00443 -0.00310
Cl32 0.00028 0.00016 0.00005

Cl16 moved by 0.00303 0.00504 0.01380
Na1 0.00099 0.00047 -0.00029
Na2 -0.00013 -0.00076 0.00072
Na3 -0.00011 -0.00089 -0.00200
Na4 0.00173 0.00578 0.00262
Na5 -0.00014 -0.00055 0.00031
Cu1 -0.00058 -0.00036 -0.00122
Cu2 0.00014 -0.00049 -0.00162
Cu3 -0.00001 0.00055 -0.00048
Cu4 -0.00091 -0.00103 0.00151
Li1 -0.00091 0.00034 -0.00181
Li2 0.00090 0.00033 -0.00174
Li3 -0.00027 -0.00022 -0.00184
Li4 -0.00091 0.00043 -0.00102
Li5 -0.00025 -0.00087 -0.00165
Li6 -0.00069 -0.00034 -0.00193
Li7 -0.00046 -0.00030 -0.00156
Li8 0.00003 0.00038 -0.00191
Li9 0.00063 0.00093 -0.00134
Li10 -0.00038 0.00005 -0.00080
Li11 -0.00075 -0.00029 0.00208
Li12 0.00093 -0.00014 -0.00050
Li13 0.00250 0.00092 0.00550
Li14 -0.00042 -0.00057 0.00102
Li15 0.00146 0.00095 0.00273
Li16 0.00056 -0.00036 0.00233
Li17 -0.00089 -0.00002 0.00201
Li18 0.00035 0.00042 0.00164
Li19 0.00188 0.00438 0.00353
Ag1 -0.00004 -0.00015 -0.00130
Ag2 -0.00198 -0.00021 0.00430
K1 0.00023 0.00007 -0.00059
K2 0.00647 -0.00253 0.01029
Cl1 0.00010 0.00049 -0.00128
Cl2 0.00096 -0.00378 0.00138
Cl3 0.00014 0.00071 -0.00186
Cl4 0.00005 0.00024 0.00172
Cl5 0.00115 0.00021 -0.00138
Cl6 0.00127 -0.00067 -0.00142
Cl7 -0.00223 0.00798 0.00093
Cl8 -0.00038 0.00009 0.00005
Cl9 0.00312 0.00371 0.00157
Cl10 0.00186 -0.00089 -0.00134
Cl11 -0.00077 -0.00049 -0.00092
Cl12 -0.00146 -0.00053 -0.00102
Cl13 -0.00009 -0.00064 0.00210
Cl14 0.00002 0.00022 -0.00058
Cl15 0.00059 0.00093 0.00211
Cl16 -0.01375 -0.01950 -0.04440
Cl17 0.00064 -0.00042 0.00264
Cl18 0.00037 0.00063 0.00155
Cl19 -0.00087 -0.00022 0.00153
Cl20 -0.00222 -0.00199 -0.00176
Cl21 0.00053 -0.00058 0.00159
Cl22 -0.00052 0.00020 0.00068
Cl23 0.00220 -0.00036 0.00313
Cl24 -0.00104 -0.00065 -0.00061
Cl25 -0.00219 0.00018 0.00963
Cl26 0.00088 -0.00005 0.00161
Cl27 -0.00076 -0.00014 0.00072
Cl28 -0.00055 0.00071 0.00095
Cl29 0.00543 0.00406 0.00326
Cl30 0.00053 0.00005 0.00067
Cl31 -0.00239 0.00402 0.00012
Cl32 0.00042 0.00049 0.00161

Cl16 moved by -0.00303 -0.00504 -0.01380
Na1 0.00074 -0.00046 0.00080
Na2 0.00019 0.00027 0.00024
Na3 -0.00002 0.00023 0.00064
Na4 -0.00188 -0.00612 -0.00038
Na5 -0.00002 0.00055 -0.00041
Cu1 -0.00042 -0.00031 0.00008
Cu2 0.00028 0.00002 0.00002
Cu3 0.00004 0.00025 0.00019
Cu4 -0.00050 0.00033 -0.00039
Li1 0.00041 -0.00001 0.00103
Li2 -0.00115 0.00102 0.00043
Li3 0.00075 -0.00037 0.00059
Li4 -0.00173 0.00074 0.00074
Li5 -0.00049 0.00155 0.00067
Li6 -0.00041 -0.00026 0.00014
Li7 -0.00038 -0.00030 -0.00035
Li8 0.00043 0.00002 -0.00068
Li9 -0.00038 -0.00113 -0.00064
Li10 -0.00018 -0.00029 -0.00089
Li11 0.00119 -0.00049 -0.00063
Li12 -0.00005 0.00029 0.00003
Li13 -0.00280 -0.00092 -0.00617
Li14 0.00009 0.00049 0.00000
Li15 -0.00055 -0.00100 -0.00317
Li16 -0.00009 -0.00056 0.00025
Li17 0.00063 -0.00005 -0.00017
Li18 0.00028 0.00011 -0.00100
Li19 -0.00105 -0.00450 -0.00284
Ag1 -0.00019 -0.00069 0.00010
Ag2 0.00182 -0.00072 -0.00218
K1 -0.00045 0.00050 0.00050
K2 -0.00636 0.00217 -0.01060
Cl1 0.00017 -0.00005 0.00062
Cl2 -0.00060 0.00346 -0.00072
Cl3 -0.00021 -0.00088 0.00028
Cl4 -0.00034 -0.00010 0.00009
Cl5 0.00078 -0.00026 0.00053
Cl6 -0.00091 0.00056 0.00182
Cl7 0.00231 -0.00737 -0.00135
Cl8 -0.00037 -0.00021 -0.00011
Cl9 -0.00272 -0.00322 -0.00215
Cl10 -0.00131 0.00083 0.00119
Cl11 -0.00084 -0.00027 -0.00151
Cl12 -0.00024 0.00119 0.00113
Cl13 0.00025 -0.00017 -0.00323
Cl14 0.00001 0.00144 -0.00023
Cl15 -0.00013 0.00108 -0.00046
Cl16 0.01450 0.01952 0.04306
Cl17 0.00074 -0.00015 0.00138
Cl18 0.00029 0.00040 0.00007
Cl19 -0.00085 0.00072 -0.00018
Cl20 0.00072 0.00313 -0.00066
Cl21 0.00077 -0.00012 0.00053
Cl22 -0.00039 -0.00021 -0.00068
Cl23 0.00087 0.00031 0.00126
Cl24 -0.00092 -0.00057 -0.00093
Cl25 0.00228 0.00003 -0.00888
Cl26 0.00111 -0.00082 -0.00003
Cl27 -0.00036 -0.00008 0.00062
Cl28 -0.00043 0.00023 -0.00183
Cl29 -0.00411 -0.00431 -0.00374
Cl30 0.00070 -0.00047 -0.00009
Cl31 0.00148 -0.00370 -0.00119
Cl32 0.00002 -0.00028 -0.00063

Cl17 moved by 0.01500 0.00000 0.00000
Na1 0.01111 -0.00287 -0.00584
Na2 0.00047 -0.00033 0.00048
Na3 -0.00041 -0.00075 -0.00069
Na4 -0.00026 -0.00011 0.00123
Na5 -0.00054 0.00015 -0.00057
Cu1 -0.00037 -0.00088 -0.00071
Cu2 0.00024 0.00059 -0.00091
Cu3 0.00324 -0.00005 0.00796
Cu4 -0.00085 -0.00026 0.00060
Li1 -0.00050 0.00091 -0.00047
Li2 0.00000 0.00042 -0.00070
Li3 0.00020 -0.00102 -0.00051
Li4 0.00305 0.00411 0.00016
Li5 -0.00090 0.00053 -0.00027
Li6 -0.00271 -0.00055 -0.00061
Li7 0.00708 -0.00205 -0.00481
Li8 0.00179 0.00070 -0.00268
Li9 -0.00081 0.00012 -0.00139
Li10 0.00016 -0.00033 -0.00053
Li11 0.00045 -0.00048 0.00074
Li12 0.00139 -0.00010 -0.00034
Li13 -0.00046 0.00012 -0.00069
Li14 -0.00023 -0.00002 0.00057
Li15 0.00044 -0.00002 -0.00024
Li16 0.00008 -0.00034 0.00066
Li17 -0.00027 -0.00006 0.00060
Li18 0.00065 0.00019 0.00034
Li19 0.00022 0.00002 0.00024
Ag1 -0.00202 -0.00076 -0.00041
Ag2 0.00060 -0.00080 0.00166
K1 0.00014 0.00009 0.00004
K2 -0.00055 -0.00008 -0.00005
Cl1 -0.00015 0.00024 0.00007
Cl2 0.00032 -0.00033 0.00079
Cl3 0.00011 -0.00015 -0.00080
Cl4 0.00306 0.00425 0.00541
Cl5 0.00114 0.00001 -0.00033
Cl6 -0.00001 0.00005 0.00032
Cl7 -0.00020 0.00053 -0.00035
Cl8 -0.00143 0.00001 -0.00110
Cl9 0.00062 0.00026 -0.00030
Cl10 0.00023 -0.00008 0.00003
Cl11 -0.00096 -0.00527 0.00232
Cl12 -0.00075 0.00032 -0.00007
Cl13 0.00548 0.00359 -0.00382
Cl14 0.00060 0.00057 -0.00069
Cl15 0.00836 -0.00171 0.00150
Cl16 0.00062 -0.00003 -0.00064
Cl17 -0.05347 0.00218 0.00116
Cl18 -0.00053 -0.00197 0.00022
Cl19 0.00451 -0.00150 0.00162
Cl20 -0.00038 0.00039 -0.00213
Cl21 0.00586 0.00373 -0.00152
Cl22 -0.00092 0.00069 0.00010
Cl23 0.00110 -0.00086 0.00266
Cl24 0.00245 0.00308 0.00384
Cl25 0.00057 -0.00020 0.00016
Cl26 0.00156 -0.00398 -0.00105
Cl27 -0.00101 0.00021 0.00059
Cl28 -0.00015 0.00021 -0.00044
Cl29 0.00084 -0.00005 -0.00010
Cl30 0.00158 -0.00030 -0.00011
Cl31 -0.00037 0.00008 -0.00066
Cl32 0.00089 -0.00003 0.00039

Cl17 moved by -0.01500 0.00000 0.00000
Na1 -0.00997 0.00314 0.00686
Na2 -0.00041 -0.00015 0.00048
Na3 0.00028 0.00010 -0.00068
Na4 0.00008 -0.00031 0.00110
Na5 0.00038 -0.00013 0.00048
Cu1 -0.00064 0.00018 -0.00043
Cu2 0.00020 -0.00106 -0.00069
Cu3 -0.00321 0.00077 -0.00785
Cu4 -0.00056 -0.00044 0.00052
Li1 0.00000 -0.00059 -0.00032
Li2 -0.00026 0.00093 -0.00061
Li3 0.00028 0.00042 -0.00073
Li4 -0.00566 -0.00305 -0.00045
Li5 0.00017 0.00016 -0.00071
Li6 0.00161 -0.00004 -0.00117
Li7 -0.00738 0.00132 0.00244
Li8 -0.00139 -0.00027 -0.00002
Li9 0.00106 -0.00033 -0.00060
Li10 -0.00072 0.00009 -0.00117
Li11 -0.00001 -0.00030 0.00071
Li12 -0.00051 0.00025 -0.00013
Li13 -0.00030 0.00001 -0.00055
Li14 -0.00009 -0.00005 0.00045
Li15 0.00060 -0.00007 -0.00029
Li16 0.00039 -0.00058 0.00192
Li17 0.00001 0.00000 0.00126
Li18 -0.00003 0.00034 0.00031
Li19 0.00064 0.00003 0.00041
Ag1 0.00180 -0.00009 -0.00080
Ag2 -0.00091 -0.00013 0.00052
K1 -0.00037 0.00048 -0.00013
K2 0.00104 -0.00048 0.00028
Cl1 0.00041 0.00021 -0.00073
Cl2 0.00005 0.00001 -0.00011
Cl3 -0.00017 -0.00002 -0.00079
Cl4 -0.00339 -0.00419 -0.00367
Cl5 0.00079 -0.00006 -0.00053
Cl6 0.00039 -0.00016 0.00009
Cl7 0.00024 0.00018 -0.00006
Cl8 0.00067 -0.00014 0.00108
Cl9 -0.00015 0.00030 -0.00023
Cl10 0.00027 0.00003 -0.00020
Cl11 -0.00067 0.00454 -0.00478
Cl12 -0.00099 0.00031 0.00020
Cl13 -0.00542 -0.00450 0.00280
Cl14 -0.00058 0.00110 -0.00013
Cl15 -0.00766 0.00362 0.00019
Cl16 0.00024 0.00004 -0.00047
Cl17 0.05482 -0.00263 0.00259
Cl18 0.00121 0.00298 0.00138
Cl19 -0.00635 0.00205 -0.00029
Cl20 -0.00108 0.00076 -0.00035
Cl21 -0.00447 -0.00431 0.00357
Cl22 0.00001 -0.00069 -0.00010
Cl23 0.00197 0.00080 0.00174
Cl24 -0.00439 -0.00424 -0.00534
Cl25 -0.00041 0.00043 0.00036
Cl26 0.00041 0.00311 0.00262
Cl27 -0.00011 -0.00042 0.00075
Cl28 -0.00083 0.00074 -0.00044
Cl29 0.00036 -0.00029 -0.00046
Cl30 -0.00035 -0.00013 0.00069
Cl31 -0.00052 0.00020 -0.00041
Cl32 -0.00044 0.00023 0.00059

Cl17 moved by 0.00396 0.01447 0.00000
Na1 -0.00002 0.00163 0.00099
Na2 -0.00007 -0.00011 -0.00043
Na3 -0.00024 -0.00199 -0.00071
Na4 -0.00009 -0.00009 0.00109
Na5 -0.00042 0.00021 -0.00062
Cu1 -0.00143 -0.00223 -0.00118
Cu2 0.00124 -0.00057 -0.00058
Cu3 -0.00104 -0.00275 0.00008
Cu4 -0.00060 -0.00053 0.00047
Li1 0.00060 -0.00033 -0.00013
Li2 -0.00064 -0.00116 -0.00054
Li3 0.00001 -0.00175 -0.00051
Li4 0.00455 0.01438 0.00063
Li5 0.00039 0.00014 -0.00095
Li6 -0.00144 0.00001 -0.00112
Li7 0.00035 0.00162 -0.00121
Li8 0.00066 0.00223 -0.00129
Li9 -0.00055 0.00025 -0.00042
Li10 -0.00028 -0.00017 0.00017
Li11 0.00023 -0.00044 0.00076
Li12 0.00059 0.00006 -0.00124
Li13 -0.00005 -0.00003 0.00002
Li14 -0.00017 0.00013 0.00047
Li15 0.00048 -0.00021 -0.00015
Li16 0.00011 -0.00037 0.00069
Li17 0.00018 -0.00018 0.00164
Li18 0.00035 0.00029 0.00038
Li19 0.00037 -0.00006 0.00042
Ag1 -0.00108 -0.00011 -0.00116
Ag2 -0.00033 -0.00059 0.00221
K1 -0.00048 -0.00065 -0.00021
K2 -0.00004 0.00012 0.00041
Cl1 0.00004 0.00019 0.00004
Cl2 0.00012 -0.00044 0.00027
Cl3 -0.00004 -0.00009 -0.00069
Cl4 0.00388 0.00310 0.00544
Cl5 0.00098 0.00019 -0.00045
Cl6 0.00024 -0.00002 -0.00020
Cl7 0.00022 0.00098 -0.00013
Cl8 -0.00058 -0.00102 -0.00053
Cl9 -0.00003 0.00079 -0.00031
Cl10 0.00023 -0.00022 -0.00017
Cl11 -0.00291 0.00568 -0.00592
Cl12 -0.00083 0.00030 -0.00029
Cl13 0.00479 0.00204 -0.00328
Cl14 0.00003 0.00054 -0.00033
Cl15 -0.00004 -0.00017 0.00102
Cl16 0.00048 0.00006 -0.00074
Cl17 -0.01096 -0.04492 -0.00145
Cl18 -0.00462 0.00889 0.00703
Cl19 -0.00103 -0.00052 0.00066
Cl20 -0.00080 -0.00020 -0.00128
Cl21 0.00946 0.00320 -0.00314
Cl22 0.00017 0.00225 0.00010
Cl23 0.00036 0.00217 -0.00028
Cl24 0.00197 0.00192 0.00190
Cl25 0.00011 0.00087 0.00014
Cl26 -0.00261 0.00511 0.00416
Cl27 -0.00045 0.00065 0.00059
Cl28 -0.00058 0.00140 -0.00042
Cl29 0.00072 0.00030 -0.00028
Cl30 0.00077 -0.00076 0.00032
Cl31 -0.00048 0.00010 -0.00018
Cl32 0.00025 0.00088 0.00037

Cl17 moved by -0.00396 -0.01447 0.00000
Na1 0.00180 -0.00165 -0.00052
Na2 0.00012 -0.00037 0.00138
Na3 0.00011 0.00131 -0.00066
Na4 -0.00009 -0.00032 0.00123
Na5 0.00026 -0.00019 0.00052
Cu1 0.00043 0.00159 0.00002
Cu2 -0.00083 0.00009 -0.00101
Cu3 0.00099 0.00351 -0.00055
Cu4 -0.00081 -0.00017 0.00065
Li1 -0.00109 0.00066 -0.00065
Li2 0.00038 0.00251 -0.00077
Li3 0.00047 0.00115 -0.00073
Li4 -0.00779 -0.01476 -0.00098
Li5 -0.00113 0.00055 -0.00003
Li6 0.00034 -0.00060 -0.00068
Li7 -0.00123 -0.00221 -0.00068
Li8 -0.00020 -0.00184 -0.00130
Li9 0.00079 -0.00045 -0.00158
Li10 -0.00028 -0.00007 -0.00187
Li11 0.00021 -0.00035 0.00068
Li12 0.00029 0.00007 0.00077
Li13 -0.00070 0.00017 -0.00125
Li14 -0.00015 -0.00020 0.00055
Li15 0.00055 0.00012 -0.00037
Li16 0.00036 -0.00056 0.00189
Li17 -0.00044 0.00012 0.00021
Li18 0.00027 0.00025 0.00027
Li19 0.00049 0.00010 0.00022
Ag1 0.00085 -0.00071 -0.00004
Ag2 0.00002 -0.00034 -0.00003
K1 0.00025 0.00123 0.00011
K2 0.00052 -0.00068 -0.00016
Cl1 0.00022 0.00026 -0.00069
Cl2 0.00025 0.00011 0.00042
Cl3 -0.00003 -0.00008 -0.00089
Cl4 -0.00423 -0.00299 -0.00369
Cl5 0.00094 -0.00025 -0.00041
Cl6 0.00014 -0.00009 0.00061
Cl7 -0.00018 -0.00027 -0.00028
Cl8 -0.00018 0.00089 0.00050
Cl9 0.00051 -0.00022 -0.00022
Cl10 0.00027 0.00017 0.00000
Cl11 0.00136 -0.00645 0.00355
Cl12 -0.00091 0.00033 0.00042
Cl13 -0.00472 -0.00288 0.00222
Cl14 -0.00001 0.00113 -0.00049
Cl15 0.00047 0.00219 0.00065
Cl16 0.00039 -0.00004 -0.00037
Cl17 0.01301 0.04580 0.00578
Cl18 0.00509 -0.00762 -0.00522
Cl19 -0.00066 0.00100 0.00070
Cl20 -0.00068 0.00135 -0.00118
Cl21 -0.00789 -0.00383 0.00511
Cl22 -0.00108 -0.00228 -0.00010
Cl23 0.00268 -0.00218 0.00461
Cl24 -0.00394 -0.00315 -0.00344
Cl25 0.00006 -0.00065 0.00037
Cl26 0.00467 -0.00606 -0.00266
Cl27 -0.00068 -0.00086 0.00076
Cl28 -0.00039 -0.00046 -0.00046
Cl29 0.00049 -0.00064 -0.00028
Cl30 0.00046 0.00034 0.00026
Cl31 -0.00041 0.00018 -0.00089
Cl32 0.00020 -0.00067 0.00061

Cl17 moved by 0.00303 0.00504 0.01380
Na1 -0.00467 0.00221 0.00598
Na2 0.00025 -0.00094 -0.00051
Na3 -0.00016 -0.00079 -0.00028
Na4 0.00041 -0.00034 0.00036
Na5 -0.00056 0.00006 -0.00123
Cu1 -0.00076 -0.00062 -0.00008
Cu2 0.00012 0.00009 0.00127
Cu3 0.00561 0.00102 0.02141
Cu4 -0.00064 -0.00044 0.00020
Li1 -0.00018 0.00032 0.00045
Li2 -0.00035 -0.00009 -0.00019
Li3 0.00005 -0.00131 -0.00033
Li4 0.00117 0.00578 0.00329
Li5 0.00027 0.00013 -0.00087
Li6 -0.00170 -0.00029 0.00045
Li7 -0.00140 0.00089 0.00289
Li8 -0.00116 0.00201 -0.00172
Li9 -0.00015 0.00013 -0.00103
Li10 0.00011 0.00075 -0.00114
Li11 -0.00003 -0.00038 -0.00039
Li12 0.00067 -0.00097 -0.00160
Li13 -0.00040 0.00023 -0.00117
Li14 0.00074 -0.00024 -0.00060
Li15 0.00052 -0.00010 -0.00086
Li16 -0.00008 -0.00041 -0.00040
Li17 -0.00039 0.00009 -0.00019
Li18 -0.00016 0.00048 -0.00116
Li19 0.00039 0.00002 -0.00038
Ag1 -0.00119 -0.00054 0.00087
Ag2 0.00066 0.00017 0.00043
K1 -0.00010 0.00010 0.00039
K2 -0.00011 -0.00003 0.00002
Cl1 0.00023 0.00057 0.00100
Cl2 0.00063 -0.00056 0.00120
Cl3 -0.00006 0.00006 -0.00011
Cl4 0.00599 0.00589 0.00616
Cl5 0.00093 0.00010 0.00092
Cl6 0.00026 -0.00050 0.00127
Cl7 -0.00002 0.00053 0.00030
Cl8 -0.00209 -0.00039 0.00817
Cl9 0.00045 0.00017 -0.00001
Cl10 0.00037 -0.00013 0.00061
Cl11 0.00169 -0.01020 0.00427
Cl12 -0.00104 0.00006 0.00063
Cl13 -0.00044 -0.00095 -0.00182
Cl14 0.00030 0.00099 -0.00035
Cl15 0.00254 -0.00001 -0.00072
Cl16 0.00024 -0.00012 0.00009
Cl17 -0.01054 -0.01874 -0.06256
Cl18 -0.00227 0.00654 0.00265
Cl19 0.00110 -0.00064 -0.00018
Cl20 -0.00191 0.00025 0.00372
Cl21 0.00153 -0.00086 -0.00066
Cl22 -0.00024 0.00080 -0.00083
Cl23 0.00157 -0.00165 0.00232
Cl24 0.00619 0.00443 0.00622
Cl25 0.00002 0.00040 0.00041
Cl26 -0.00224 0.00542 0.00241
Cl27 -0.00062 0.00033 0.00111
Cl28 -0.00046 0.00056 -0.00123
Cl29 0.00080 0.00010 0.00064
Cl30 0.00034 -0.00026 0.00040
Cl31 -0.00052 0.00042 0.00032
Cl32 0.00049 0.00036 -0.00029

Cl17 moved by -0.00303 -0.00504 -0.01380
Na1 0.00621 -0.00216 -0.00542
Na2 -0.00020 0.00045 0.00147
Na3 0.00002 0.00012 -0.00109
Na4 -0.00059 -0.00007 0.00196
Na5 0.00040 -0.00005 0.00114
Cu1 -0.00024 -0.00009 -0.00107
Cu2 0.00030 -0.00057 -0.00288
Cu3 -0.00455 -0.00064 -0.01930
Cu4 -0.00077 -0.00027 0.00093
Li1 -0.00031 0.00001 -0.00123
Li2 0.00009 0.00145 -0.00112
Li3 0.00043 0.00073 -0.00092
Li4 -0.00387 -0.00479 -0.00352
Li5 -0.00101 0.00057 -0.00011
Li6 0.00061 -0.00030 -0.00226
Li7 0.00071 -0.00150 -0.00488
Li8 0.00146 -0.00155 -0.00112
Li9 0.00040 -0.00034 -0.00097
Li10 -0.00067 -0.00100 -0.00056
Li11 0.00046 -0.00040 0.00183
Li12 0.00020 0.00113 0.00113
Li13 -0.00035 -0.00010 -0.00007
Li14 -0.00108 0.00017 0.00163
Li15 0.00052 0.00002 0.00034
Li16 0.00055 -0.00050 0.00297
Li17 0.00014 -0.00016 0.00206
Li18 0.00079 0.00005 0.00182
Li19 0.00046 0.00002 0.00103
Ag1 0.00096 -0.00029 -0.00206
Ag2 -0.00097 -0.00109 0.00176
K1 -0.00012 0.00046 -0.00048
K2 0.00060 -0.00053 0.00023
Cl1 0.00003 -0.00014 -0.00166
Cl2 -0.00027 0.00024 -0.00052
Cl3 0.00000 -0.00023 -0.00148
Cl4 -0.00647 -0.00592 -0.00448
Cl5 0.00101 -0.00015 -0.00179
Cl6 0.00013 0.00040 -0.00087
Cl7 0.00005 0.00018 -0.00073
Cl8 0.00140 0.00028 -0.00846
Cl9 0.00003 0.00040 -0.00052
Cl10 0.00012 0.00007 -0.00079
Cl11 -0.00327 0.00935 -0.00668
Cl12 -0.00069 0.00057 -0.00050
Cl13 0.00063 0.00015 0.00070
Cl14 -0.00027 0.00067 -0.00047
Cl15 -0.00210 0.00202 0.00238
Cl16 0.00062 0.00013 -0.00122
Cl17 0.01109 0.01879 0.06447
Cl18 0.00287 -0.00539 -0.00100
Cl19 -0.00281 0.00113 0.00155
Cl20 0.00038 0.00089 -0.00604
Cl21 -0.00024 0.00014 0.00279
Cl22 -0.00067 -0.00081 0.00084
Cl23 0.00151 0.00160 0.00208
Cl24 -0.00797 -0.00550 -0.00761
Cl25 0.00014 -0.00019 0.00011
Cl26 0.00429 -0.00638 -0.00085
Cl27 -0.00050 -0.00054 0.00024
Cl28 -0.00052 0.00038 0.00035
Cl29 0.00040 -0.00044 -0.00120
Cl30 0.00089 -0.00016 0.00018
Cl31 -0.00036 -0.00015 -0.00139
Cl32 -0.00004 -0.00016 0.00128

Cl18 moved by 0.01500 0.00000 0.00000
Na1 0.00644 0.01044 -0.00052
Na2 0.00290 -0.00072 0.00454
Na3 0.00027 -0.00059 -0.00067
Na4 0.00012 -0.00051 0.00153
Na5 0.00018 -0.00006 0.00003
Cu1 0.02894 -0.00659 -0.02349
Cu2 -0.00029 0.00046 -0.00092
Cu3 0.00036 0.00087 -0.00051
Cu4 -0.00106 -0.00011 0.00116
Li1 -0.00141 0.00120 -0.00455
Li2 -0.00139 0.00111 -0.00058
Li3 0.00116 -0.00040 -0.00001
Li4 -0.00122 -0.00028 -0.00035
Li5 -0.00065 0.00043 -0.00061
Li6 -0.00041 -0.00062 -0.00079
Li7 -0.00091 -0.00017 -0.00070
Li8 0.00093 -0.00007 -0.00137
Li9 -0.00029 0.00007 -0.00149
Li10 -0.00025 -0.00006 -0.00079
Li11 0.00035 -0.00041 0.00078
Li12 0.00030 0.00003 -0.00009
Li13 -0.00010 -0.00002 -0.00055
Li14 -0.00036 0.00003 0.00068
Li15 0.00030 0.00000 -0.00033
Li16 -0.00048 -0.00058 0.00086
Li17 -0.00053 0.00026 0.00111
Li18 0.00008 0.00034 0.00018
Li19 0.00098 0.00011 0.00046
Ag1 -0.00214 -0.00071 -0.00034
Ag2 -0.00013 -0.00082 0.00108
K1 -0.00265 -0.00048 -0.00087
K2 -0.00010 -0.00017 0.00011
Cl1 0.00014 0.00024 -0.00017
Cl2 -0.00010 -0.00019 0.00057
Cl3 -0.00029 -0.00010 -0.00114
Cl4 -0.00072 0.00054 0.00058
Cl5 0.00165 -0.00013 -0.00062
Cl6 0.00031 -0.00007 0.00021
Cl7 0.00010 0.00189 0.00179
Cl8 -0.00029 -0.00007 -0.00024
Cl9 0.00060 -0.00108 -0.00099
Cl10 0.00040 -0.00034 0.00004
Cl11 -0.00040 -0.00053 -0.00110
Cl12 -0.00072 0.00018 -0.00014
Cl13 -0.00045 0.00018 -0.00045
Cl14 0.00314 0.00258 -0.00184
Cl15 0.00069 0.00093 0.00072
Cl16 0.00020 0.00014 -0.00051
Cl17 -0.00019 -0.00507 0.00116
Cl18 -0.04881 -0.00968 0.02942
Cl19 0.00105 0.00234 0.00287
Cl20 -0.00137 0.00066 -0.00118
Cl21 0.00091 -0.00002 -0.00092
Cl22 0.00640 0.01148 -0.00460
Cl23 -0.00026 0.00017 -0.00066
Cl24 0.00362 -0.00326 0.00148
Cl25 0.00035 -0.00003 0.00066
Cl26 0.00193 -0.00053 0.00060
Cl27 -0.00047 -0.00019 0.00032
Cl28 0.00262 -0.00070 0.00009
Cl29 0.00041 -0.00003 -0.00024
Cl30 0.00091 -0.00013 0.00041
Cl31 -0.00026 0.00018 -0.00070
Cl32 -0.00002 -0.00136 0.00156

Cl18 moved by -0.01500 0.00000 0.00000
Na1 -0.00470 -0.01070 0.00106
Na2 -0.00287 0.00022 -0.00353
Na3 -0.00040 -0.00027 -0.00072
Na4 -0.00030 0.00009 0.00078
Na5 -0.00034 0.00008 -0.00013
Cu1 -0.02862 0.00570 0.02044
Cu2 0.00070 -0.00094 -0.00067
Cu3 -0.00033 -0.00007 0.00024
Cu4 -0.00035 -0.00060 -0.00004
Li1 0.00088 -0.00087 0.00377
Li2 0.00114 0.00025 -0.00073
Li3 -0.00068 -0.00018 -0.00124
Li4 -0.00142 0.00145 0.00006
Li5 -0.00009 0.00027 -0.00037
Li6 -0.00068 0.00003 -0.00100
Li7 0.00007 -0.00043 -0.00122
Li8 -0.00049 0.00046 -0.00123
Li9 0.00054 -0.00028 -0.00050
Li10 -0.00030 -0.00018 -0.00092
Li11 0.00009 -0.00037 0.00066
Li12 0.00058 0.00012 -0.00038
Li13 -0.00067 0.00016 -0.00071
Li14 0.00004 -0.00010 0.00034
Li15 0.00074 -0.00009 -0.00020
Li16 0.00095 -0.00034 0.00170
Li17 0.00027 -0.00032 0.00075
Li18 0.00055 0.00019 0.00047
Li19 -0.00012 -0.00007 0.00018
Ag1 0.00193 -0.00012 -0.00083
Ag2 -0.00018 -0.00011 0.00110
K1 0.00242 0.00104 0.00078
K2 0.00058 -0.00039 0.00013
Cl1 0.00012 0.00020 -0.00048
Cl2 0.00047 -0.00013 0.00011
Cl3 0.00024 -0.00007 -0.00044
Cl4 0.00043 -0.00040 0.00124
Cl5 0.00027 0.00008 -0.00023
Cl6 0.00007 -0.00004 0.00021
Cl7 -0.00008 -0.00118 -0.00220
Cl8 -0.00046 -0.00005 0.00018
Cl9 -0.00012 0.00167 0.00047
Cl10 0.00010 0.00028 -0.00020
Cl11 -0.00120 -0.00023 -0.00134
Cl12 -0.00102 0.00045 0.00028
Cl13 0.00061 -0.00100 -0.00065
Cl14 -0.00318 -0.00097 0.00107
Cl15 -0.00023 0.00107 0.00094
Cl16 0.00066 -0.00013 -0.00060
Cl17 0.00155 0.00452 0.00286
Cl18 0.04812 0.01136 -0.02588
Cl19 -0.00280 -0.00188 -0.00156
Cl20 -0.00011 0.00050 -0.00126
Cl21 0.00046 -0.00071 0.00297
Cl22 -0.00724 -0.01134 0.00451
Cl23 0.00336 -0.00022 0.00511
Cl24 -0.00548 0.00198 -0.00298
Cl25 -0.00019 0.00024 -0.00014
Cl26 0.00006 -0.00033 0.00097
Cl27 -0.00065 -0.00003 0.00104
Cl28 -0.00367 0.00168 -0.00099
Cl29 0.00080 -0.00031 -0.00031
Cl30 0.00031 -0.00029 0.00018
Cl31 -0.00063 0.00009 -0.00037
Cl32 0.00048 0.00156 -0.00058

Cl18 moved by 0.00396 0.01447 0.00000
Na1 0.01275 0.02452 -0.00158
Na2 0.00039 0.00162 -0.00001
Na3 -0.00085 0.03095 0.00234
Na4 -0.00027 -0.00025 0.00172
Na5 -0.00005 -0.00003 0.00001
Cu1 0.00525 -0.00017 -0.00521
Cu2 0.00038 -0.00056 -0.00096
Cu3 0.00072 0.00009 0.00030
Cu4 -0.00059 0.00028 0.00067
Li1 0.00035 0.00250 -0.00036
Li2 -0.00102 0.00127 0.00001
Li3 0.00044 -0.00028 0.00056
Li4 -0.00195 -0.00178 -0.00028
Li5 0.00002 0.00029 0.00006
Li6 -0.00066 -0.00144 -0.00098
Li7 0.00032 -0.00054 -0.00157
Li8 0.00017 0.00016 -0.00232
Li9 -0.00006 0.00002 -0.00164
Li10 -0.00029 0.00005 -0.00096
Li11 0.00047 -0.00048 0.00130
Li12 0.00037 -0.00010 -0.00012
Li13 -0.00037 0.00003 -0.00062
Li14 -0.00014 0.00000 0.00046
Li15 0.00048 -0.00006 -0.00016
Li16 0.00006 -0.00036 0.00169
Li17 0.00008 -0.00019 0.00080
Li18 -0.00007 0.00044 -0.00025
Li19 0.00078 -0.00004 -0.00020
Ag1 -0.00071 -0.00019 -0.00071
Ag2 -0.00060 -0.00175 0.00109
K1 -0.00182 0.00050 -0.00074
K2 0.00025 -0.00091 0.00016
Cl1 0.00011 0.00003 -0.00042
Cl2 0.00004 -0.00020 0.00074
Cl3 -0.00012 -0.00044 -0.00088
Cl4 -0.00002 0.00089 0.00084
Cl5 0.00115 -0.00030 -0.00036
Cl6 0.00032 0.00022 0.00020
Cl7 0.00145 0.00225 0.00330
Cl8 -0.00038 -0.00006 0.00026
Cl9 -0.00066 0.00076 0.00051
Cl10 0.00016 0.00016 -0.00025
Cl11 -0.00076 0.00025 -0.00130
Cl12 -0.00088 0.00029 0.00019
Cl13 0.00044 0.00128 -0.00050
Cl14 0.00174 0.00106 -0.00157
Cl15 0.00004 0.00163 0.00089
Cl16 0.00044 0.00037 -0.00056
Cl17 -0.00188 0.00728 0.00526
Cl18 -0.02202 -0.08091 0.00596
Cl19 0.00133 0.00146 0.00273
Cl20 -0.00102 0.00273 -0.00326
Cl21 -0.00051 -0.00114 0.00147
Cl22 0.00744 0.00896 -0.00462
Cl23 0.00109 -0.00135 0.00183
Cl24 -0.00167 -0.00108 -0.00100
Cl25 0.00002 -0.00019 0.00026
Cl26 0.00133 0.00041 0.00076
Cl27 -0.00048 -0.00020 0.00021
Cl28 -0.00050 -0.00016 -0.00045
Cl29 0.00066 -0.00022 -0.00069
Cl30 0.00068 0.00024 0.00035
Cl31 -0.00043 0.00017 -0.00070
Cl32 -0.00093 0.00222 -0.00173

Cl18 moved by -0.00396 -0.01447 0.00000
Na1 -0.01195 -0.02627 0.00225
Na2 -0.00036 -0.00209 0.00089
Na3 0.00055 -0.02961 -0.00347
Na4 0.00010 -0.00017 0.00060
Na5 -0.00011 0.00004 -0.00011
Cu1 -0.00650 -0.00051 0.00420
Cu2 0.00003 0.00009 -0.00063
Cu3 -0.00069 0.00070 -0.00057
Cu4 -0.00082 -0.00098 0.00046
Li1 -0.00086 -0.00217 -0.00044
Li2 0.00076 0.00010 -0.00132
Li3 0.00004 -0.00031 -0.00180
Li4 -0.00068 0.00295 0.00000
Li5 -0.00075 0.00040 -0.00104
Li6 -0.00044 0.00085 -0.00081
Li7 -0.00118 -0.00006 -0.00034
Li8 0.00028 0.00023 -0.00027
Li9 0.00031 -0.00023 -0.00036
Li10 -0.00027 -0.00029 -0.00075
Li11 -0.00003 -0.00031 0.00014
Li12 0.00050 0.00025 -0.00036
Li13 -0.00039 0.00010 -0.00063
Li14 -0.00019 -0.00007 0.00056
Li15 0.00056 -0.00002 -0.00037
Li16 0.00041 -0.00056 0.00089
Li17 -0.00034 0.00013 0.00106
Li18 0.00070 0.00009 0.00089
Li19 0.00007 0.00009 0.00084
Ag1 0.00049 -0.00065 -0.00048
Ag2 0.00029 0.00082 0.00109
K1 0.00159 0.00008 0.00066
K2 0.00023 0.00034 0.00008
Cl1 0.00015 0.00041 -0.00023
Cl2 0.00033 -0.00013 -0.00006
Cl3 0.00006 0.00027 -0.00071
Cl4 -0.00028 -0.00075 0.00098
Cl5 0.00078 0.00025 -0.00049
Cl6 0.00006 -0.00033 0.00022
Cl7 -0.00140 -0.00152 -0.00367
Cl8 -0.00037 -0.00007 -0.00032
Cl9 0.00113 -0.00020 -0.00103
Cl10 0.00034 -0.00021 0.00009
Cl11 -0.00084 -0.00101 -0.00114
Cl12 -0.00085 0.00034 -0.00005
Cl13 -0.00028 -0.00209 -0.00060
Cl14 -0.00173 0.00060 0.00076
Cl15 0.00042 0.00038 0.00078
Cl16 0.00042 -0.00036 -0.00055
Cl17 0.00335 -0.00801 -0.00134
Cl18 0.02383 0.08178 -0.00469
Cl19 -0.00307 -0.00098 -0.00141
Cl20 -0.00047 -0.00161 0.00085
Cl21 0.00183 0.00042 0.00065
Cl22 -0.00819 -0.00890 0.00450
Cl23 0.00199 0.00130 0.00265
Cl24 -0.00031 -0.00011 -0.00056
Cl25 0.00014 0.00040 0.00026
Cl26 0.00068 -0.00128 0.00081
Cl27 -0.00064 -0.00002 0.00114
Cl28 -0.00046 0.00110 -0.00044
Cl29 0.00055 -0.00012 0.00014
Cl30 0.00054 -0.00066 0.00023
Cl31 -0.00046 0.00011 -0.00037
Cl32 0.00136 -0.00199 0.00268

Cl18 moved by 0.00303 0.00504 0.01380
Na1 0.00524 0.00921 0.00059
Na2 0.00359 -0.00099 0.01150
Na3 -0.00035 0.01247 0.00143
Na4 0.00007 0.00006 0.00062
Na5 -0.00014 0.00007 -0.00080
Cu1 -0.02217 0.00508 0.01790
Cu2 0.00012 -0.00016 -0.00022
Cu3 0.00033 0.00048 0.00152
Cu4 -0.00018 -0.00031 0.00066
Li1 -0.00307 0.00183 -0.00240
Li2 -0.00024 0.00062 -0.00065
Li3 0.00070 0.00055 -0.00087
Li4 -0.00177 0.00005 0.00026
Li5 -0.00050 0.00048 -0.00094
Li6 -0.00061 -0.00056 -0.00056
Li7 0.00024 -0.00034 -0.00134
Li8 0.00002 -0.00090 -0.00223
Li9 -0.00030 -0.00008 -0.00174
Li10 0.00081 -0.00035 -0.00167
Li11 0.00026 -0.00023 0.00008
Li12 0.00041 0.00005 -0.00084
Li13 -0.00125 0.00027 -0.00229
Li14 0.00013 -0.00008 -0.00028
Li15 0.00056 -0.00008 -0.00087
Li16 0.00016 -0.00030 0.00093
Li17 0.00023 -0.00030 0.00056
Li18 -0.00007 0.00022 -0.00099
Li19 0.00082 -0.00039 -0.00078
Ag1 -0.00071 -0.00040 0.00061
Ag2 -0.00051 -0.00121 0.00142
K1 -0.00160 -0.00010 0.00094
K2 0.00026 -0.00041 0.00045
Cl1 0.00034 -0.00002 0.00049
Cl2 0.00045 0.00023 0.00155
Cl3 -0.00052 -0.00010 0.00020
Cl4 -0.00011 0.00024 0.00127
Cl5 0.00083 0.00001 0.00004
Cl6 0.00032 0.00018 0.00177
Cl7 0.00246 0.00447 0.00409
Cl8 -0.00058 0.00028 0.00069
Cl9 -0.00072 0.00156 0.00023
Cl10 0.00019 -0.00005 0.00018
Cl11 -0.00065 -0.00009 -0.00211
Cl12 -0.00093 0.00045 0.00069
Cl13 0.00024 0.00020 -0.00164
Cl14 -0.00085 -0.00001 -0.00083
Cl15 0.00025 0.00106 0.00033
Cl16 0.00020 0.00032 0.00017
Cl17 -0.00084 0.00779 0.00282
Cl18 0.01176 -0.03078 -0.05064
Cl19 0.00216 0.00241 0.00224
Cl20 -0.00072 -0.00140 -0.00076
Cl21 0.00168 -0.00174 0.00069
Cl22 -0.00219 -0.00354 -0.00106
Cl23 0.00327 -0.00059 0.01679
Cl24 0.00103 -0.00213 -0.00133
Cl25 0.00055 -0.00005 0.00082
Cl26 0.00073 -0.00018 0.00104
Cl27 -0.00081 -0.00031 0.00110
Cl28 0.00042 0.00000 -0.00111
Cl29 0.00066 -0.00066 0.00050
Cl30 0.00083 -0.00020 0.00084
Cl31 -0.00046 0.00004 0.00002
Cl32 0.00052 -0.00163 0.00085

Cl18 moved by -0.00303 -0.00504 -0.01380
Na1 -0.00353 -0.00926 0.00004
Na2 -0.00327 0.00032 -0.00972
Na3 0.00017 -0.01290 -0.00289
Na4 -0.00024 -0.00048 0.00170
Na5 -0.00002 -0.00005 0.00069
Cu1 0.02231 -0.00571 -0.01976
Cu2 0.00029 -0.00031 -0.00137
Cu3 -0.00031 0.00033 -0.00179
Cu4 -0.00122 -0.00040 0.00047
Li1 0.00254 -0.00150 0.00156
Li2 -0.00001 0.00074 -0.00068
Li3 -0.00022 -0.00114 -0.00039
Li4 -0.00086 0.00113 -0.00055
Li5 -0.00024 0.00021 -0.00004
Li6 -0.00049 -0.00002 -0.00123
Li7 -0.00109 -0.00027 -0.00058
Li8 0.00043 0.00131 -0.00038
Li9 0.00056 -0.00013 -0.00026
Li10 -0.00138 0.00012 -0.00004
Li11 0.00018 -0.00056 0.00136
Li12 0.00047 0.00010 0.00036
Li13 0.00050 -0.00014 0.00105
Li14 -0.00045 0.00001 0.00129
Li15 0.00048 -0.00001 0.00034
Li16 0.00030 -0.00062 0.00165
Li17 -0.00049 0.00024 0.00129
Li18 0.00069 0.00031 0.00163
Li19 0.00004 0.00043 0.00142
Ag1 0.00049 -0.00044 -0.00180
Ag2 0.00020 0.00027 0.00077
K1 0.00137 0.00067 -0.00101
K2 0.00022 -0.00016 -0.00020
Cl1 -0.00008 0.00046 -0.00114
Cl2 -0.00008 -0.00056 -0.00086
Cl3 0.00045 -0.00007 -0.00178
Cl4 -0.00018 -0.00011 0.00055
Cl5 0.00110 -0.00006 -0.00090
Cl6 0.00006 -0.00029 -0.00136
Cl7 -0.00236 -0.00366 -0.00441
Cl8 -0.00016 -0.00040 -0.00074
Cl9 0.00118 -0.00097 -0.00075
Cl10 0.00031 0.00000 -0.00035
Cl11 -0.00095 -0.00067 -0.00034
Cl12 -0.00081 0.00018 -0.00055
Cl13 -0.00008 -0.00102 0.00053
Cl14 0.00088 0.00167 0.00000
Cl15 0.00021 0.00095 0.00133
Cl16 0.00066 -0.00031 -0.00129
Cl17 0.00225 -0.00846 0.00120
Cl18 -0.01244 0.03189 0.05241
Cl19 -0.00394 -0.00197 -0.00093
Cl20 -0.00077 0.00254 -0.00169
Cl21 -0.00035 0.00105 0.00144
Cl22 0.00123 0.00345 0.00109
Cl23 -0.00020 0.00056 -0.01271
Cl24 -0.00298 0.00090 -0.00024
Cl25 -0.00039 0.00027 -0.00030
Cl26 0.00127 -0.00069 0.00054
Cl27 -0.00031 0.00009 0.00026
Cl28 -0.00139 0.00094 0.00023
Cl29 0.00055 0.00033 -0.00105
Cl30 0.00040 -0.00022 -0.00025
Cl31 -0.00043 0.00024 -0.00109
Cl32 -0.00006 0.00185 0.00014

Cl19 moved by 0.01500 0.00000 0.00000
Na1 0.00526 -0.00074 0.00450
Na2 0.00004 -0.00018 0.00002
Na3 0.00035 -0.00074 -0.00068
Na4 0.00023 -0.00047 0.00136
Na5 0.00081 0.00005 0.00014
Cu1 -0.00292 -0.00028 -0.00073
Cu2 -0.00089 -0.00026 -0.00085
Cu3 -0.00070 0.00082 -0.00104
Cu4 -0.00063 -0.00026 0.00089
Li1 0.00213 -0.00182 -0.00029
Li2 -0.00048 0.00145 -0.00097
Li3 0.00033 -0.00061 -0.00080
Li4 -0.00187 0.00161 -0.00048
Li5 -0.00020 -0.00017 -0.00047
Li6 0.00217 -0.00067 -0.00089
Li7 -0.00226 -0.00051 -0.00078
Li8 0.00211 0.00033 -0.00090
Li9 0.00425 -0.00043 0.00146
Li10 -0.00170 0.00028 -0.00122
Li11 0.00010 -0.00040 0.00077
Li12 -0.00032 0.00031 -0.00004
Li13 0.00017 -0.00044 -0.00009
Li14 -0.00072 0.00017 0.00013
Li15 0.00038 0.00001 -0.00035
Li16 -0.00013 -0.00042 0.00133
Li17 -0.00036 0.00006 0.00096
Li18 -0.00006 0.00040 0.00059
Li19 0.00100 -0.00001 0.00061
Ag1 0.01089 -0.00230 -0.01114
Ag2 -0.00037 -0.00042 0.00103
K1 -0.00072 0.00037 0.00021
K2 0.00048 -0.00061 0.00068
Cl1 0.00028 0.00012 -0.00052
Cl2 -0.00061 -0.00010 -0.00235
Cl3 -0.00054 -0.00018 -0.00097
Cl4 0.00057 -0.00391 -0.00065
Cl5 0.00127 -0.00015 -0.00060
Cl6 0.00043 -0.00006 -0.00018
Cl7 0.00013 0.00046 -0.00018
Cl8 0.00085 -0.00029 -0.00044
Cl9 0.00003 0.00040 -0.00050
Cl10 0.00044 -0.00008 -0.00014
Cl11 0.00023 -0.00093 -0.00173
Cl12 -0.00069 0.00015 0.00056
Cl13 -0.00044 -0.00164 0.00045
Cl14 -0.00162 0.00064 -0.00403
Cl15 0.00428 0.00684 -0.00030
Cl16 0.00016 0.00023 -0.00059
Cl17 0.00617 -0.00199 0.00358
Cl18 0.00226 0.00228 0.00308
Cl19 -0.04740 0.00523 0.00328
Cl20 -0.00076 0.00044 -0.00095
Cl21 0.00912 -0.00295 0.00461
Cl22 0.00012 -0.00044 -0.00001
Cl23 0.00811 0.00437 -0.00071
Cl24 -0.00156 -0.00078 0.00036
Cl25 -0.00073 -0.00139 0.00133
Cl26 0.00209 -0.00071 0.00151
Cl27 0.00019 -0.00035 0.00060
Cl28 -0.00107 -0.00365 -0.00088
Cl29 0.00016 0.00014 -0.00043
Cl30 0.00291 0.00301 0.00342
Cl31 -0.00012 0.00025 -0.00037
Cl32 -0.00065 0.00090 0.00077

Cl19 moved by -0.01500 0.00000 0.00000
Na1 -0.00344 0.00071 -0.00373
Na2 0.00002 -0.00031 0.00094
Na3 -0.00049 0.00007 -0.00068
Na4 -0.00041 0.00005 0.00096
Na5 -0.00097 -0.00004 -0.00024
Cu1 0.00193 -0.00041 -0.00043
Cu2 0.00132 -0.00019 -0.00075
Cu3 0.00072 -0.00002 0.00074
Cu4 -0.00078 -0.00044 0.00025
Li1 -0.00260 0.00219 -0.00049
Li2 0.00020 -0.00010 -0.00034
Li3 0.00016 0.00000 -0.00045
Li4 -0.00076 -0.00043 0.00019
Li5 -0.00053 0.00087 -0.00051
Li6 -0.00328 0.00003 -0.00090
Li7 0.00141 -0.00007 -0.00113
Li8 -0.00124 -0.00005 -0.00199
Li9 -0.00410 0.00026 -0.00370
Li10 0.00113 -0.00052 -0.00046
Li11 0.00034 -0.00039 0.00068
Li12 0.00120 -0.00016 -0.00044
Li13 -0.00092 0.00057 -0.00115
Li14 0.00039 -0.00024 0.00090
Li15 0.00065 -0.00009 -0.00018
Li16 0.00060 -0.00051 0.00125
Li17 0.00010 -0.00012 0.00089
Li18 0.00069 0.00013 0.00006
Li19 -0.00015 0.00006 0.00003
Ag1 -0.01185 0.00167 0.01074
Ag2 0.00007 -0.00051 0.00116
K1 0.00049 0.00021 -0.00030
K2 -0.00001 0.00004 -0.00044
Cl1 -0.00002 0.00033 -0.00013
Cl2 0.00096 -0.00023 0.00308
Cl3 0.00048 0.00002 -0.00062
Cl4 -0.00088 0.00405 0.00246
Cl5 0.00066 0.00009 -0.00026
Cl6 -0.00005 -0.00005 0.00058
Cl7 -0.00010 0.00025 -0.00024
Cl8 -0.00160 0.00016 0.00037
Cl9 0.00045 0.00016 -0.00003
Cl10 0.00007 0.00003 -0.00003
Cl11 -0.00183 0.00016 -0.00070
Cl12 -0.00105 0.00048 -0.00043
Cl13 0.00058 0.00085 -0.00156
Cl14 0.00166 0.00103 0.00322
Cl15 -0.00387 -0.00495 0.00199
Cl16 0.00070 -0.00022 -0.00052
Cl17 -0.00468 0.00137 0.00049
Cl18 -0.00158 -0.00122 -0.00143
Cl19 0.04602 -0.00482 -0.00234
Cl20 -0.00073 0.00071 -0.00149
Cl21 -0.00801 0.00232 -0.00256
Cl22 -0.00103 0.00044 0.00001
Cl23 -0.00495 -0.00431 0.00503
Cl24 -0.00036 -0.00043 -0.00193
Cl25 0.00091 0.00158 -0.00080
Cl26 -0.00009 -0.00017 0.00006
Cl27 -0.00130 0.00015 0.00075
Cl28 0.00012 0.00460 0.00000
Cl29 0.00104 -0.00047 -0.00013
Cl30 -0.00170 -0.00349 -0.00288
Cl31 -0.00077 0.00003 -0.00071
Cl32 0.00110 -0.00069 0.00021

Cl19 moved by 0.00396 0.01447 0.00000
Na1 0.00125 0.00177 0.00014
Na2 -0.00010 -0.00011 -0.00008
Na3 -0.00034 -0.00152 -0.00080
Na4 -0.00015 -0.00026 0.00116
Na5 0.00007 -0.00020 -0.00116
Cu1 -0.00165 -0.00040 -0.00087
Cu2 -0.00024 -0.00218 -0.00068
Cu3 -0.00011 0.00056 0.00011
Cu4 -0.00075 -0.00037 0.00028
Li1 -0.00024 0.00039 -0.00041
Li2 0.00082 0.00015 -0.00064
Li3 -0.00017 -0.00201 -0.00064
Li4 -0.00038 0.00009 0.00018
Li5 -0.00075 -0.00144 -0.00055
Li6 -0.00135 -0.00320 -0.00086
Li7 -0.00136 0.00010 -0.00097
Li8 0.00079 0.00303 -0.00121
Li9 0.00089 0.00292 -0.00092
Li10 -0.00100 0.00033 -0.00028
Li11 0.00020 -0.00054 0.00086
Li12 0.00121 -0.00023 -0.00081
Li13 -0.00060 0.00011 0.00051
Li14 -0.00066 0.00023 -0.00037
Li15 0.00109 -0.00008 0.00064
Li16 0.00035 -0.00046 0.00121
Li17 -0.00014 -0.00007 0.00100
Li18 0.00031 0.00040 0.00028
Li19 0.00042 0.00010 0.00033
Ag1 0.00023 -0.00028 -0.00106
Ag2 0.00016 -0.00061 0.00195
K1 0.00004 0.00014 -0.00038
K2 -0.00001 -0.00023 0.00092
Cl1 0.00007 0.00025 -0.00006
Cl2 -0.00005 -0.00129 0.00025
Cl3 -0.00010 -0.00011 -0.00051
Cl4 -0.00370 0.00541 0.00377
Cl5 0.00097 -0.00005 -0.00035
Cl6 0.00022 -0.00011 -0.00016
Cl7 0.00008 0.00082 -0.00021
Cl8 -0.00019 -0.00061 0.00003
Cl9 0.00035 0.00058 -0.00018
Cl10 0.00028 0.00000 -0.00020
Cl11 -0.00078 0.00014 -0.00135
Cl12 -0.00095 -0.00013 0.00004
Cl13 -0.00130 0.00288 -0.00386
Cl14 -0.00010 0.00021 -0.00002
Cl15 0.00381 0.00423 -0.00058
Cl16 0.00055 -0.00004 -0.00106
Cl17 0.00040 -0.00102 0.00197
Cl18 0.00289 0.00165 0.00302
Cl19 -0.00841 -0.02900 0.00198
Cl20 -0.00085 0.00028 -0.00129
Cl21 0.00072 -0.00117 0.00112
Cl22 -0.00047 0.00091 -0.00005
Cl23 0.00735 0.00269 -0.00093
Cl24 -0.00086 -0.00099 -0.00080
Cl25 -0.00181 0.00506 -0.00421
Cl26 0.00091 0.00047 0.00072
Cl27 -0.00063 0.00070 0.00060
Cl28 -0.00232 0.00557 0.00134
Cl29 0.00077 0.00051 -0.00036
Cl30 0.00477 0.00277 0.00444
Cl31 -0.00030 0.00082 -0.00048
Cl32 0.00081 0.00241 0.00049

Cl19 moved by -0.00396 -0.01447 0.00000
Na1 0.00044 -0.00174 0.00032
Na2 0.00015 -0.00038 0.00103
Na3 0.00020 0.00085 -0.00057
Na4 -0.00003 -0.00016 0.00116
Na5 -0.00023 0.00020 0.00106
Cu1 0.00064 -0.00026 -0.00027
Cu2 0.00065 0.00171 -0.00091
Cu3 0.00014 0.00024 -0.00038
Cu4 -0.00066 -0.00033 0.00085
Li1 -0.00010 0.00057 -0.00038
Li2 -0.00108 0.00121 -0.00067
Li3 0.00064 0.00142 -0.00060
Li4 -0.00226 0.00107 -0.00047
Li5 0.00002 0.00214 -0.00043
Li6 0.00014 0.00220 -0.00092
Li7 0.00052 -0.00071 -0.00095
Li8 -0.00035 -0.00263 -0.00138
Li9 -0.00063 -0.00313 -0.00106
Li10 0.00044 -0.00057 -0.00142
Li11 0.00024 -0.00025 0.00058
Li12 -0.00033 0.00037 0.00034
Li13 -0.00016 0.00003 -0.00175
Li14 0.00034 -0.00031 0.00139
Li15 -0.00005 0.00000 -0.00116
Li16 0.00012 -0.00047 0.00137
Li17 -0.00012 0.00001 0.00086
Li18 0.00032 0.00013 0.00037
Li19 0.00043 -0.00005 0.00030
Ag1 -0.00034 -0.00058 -0.00023
Ag2 -0.00047 -0.00032 0.00023
K1 -0.00027 0.00043 0.00028
K2 0.00049 -0.00034 -0.00068
Cl1 0.00019 0.00020 -0.00059
Cl2 0.00041 0.00097 0.00048
Cl3 0.00003 -0.00006 -0.00108
Cl4 0.00347 -0.00534 -0.00201
Cl5 0.00096 0.00000 -0.00050
Cl6 0.00016 0.00000 0.00057
Cl7 -0.00005 -0.00011 -0.00020
Cl8 -0.00056 0.00049 -0.00008
Cl9 0.00013 -0.00002 -0.00035
Cl10 0.00022 -0.00006 0.00003
Cl11 -0.00082 -0.00090 -0.00108
Cl12 -0.00078 0.00075 0.00009
Cl13 0.00148 -0.00374 0.00282
Cl14 0.00012 0.00145 -0.00083
Cl15 -0.00341 -0.00226 0.00227
Cl16 0.00032 0.00005 -0.00005
Cl17 0.00095 0.00046 0.00204
Cl18 -0.00220 -0.00061 -0.00137
Cl19 0.00658 0.02929 -0.00041
Cl20 -0.00064 0.00087 -0.00115
Cl21 0.00062 0.00045 0.00102
Cl22 -0.00044 -0.00092 0.00005
Cl23 -0.00419 -0.00271 0.00527
Cl24 -0.00111 -0.00022 -0.00074
Cl25 0.00193 -0.00477 0.00465
Cl26 0.00108 -0.00133 0.00086
Cl27 -0.00049 -0.00091 0.00076
Cl28 0.00130 -0.00456 -0.00219
Cl29 0.00044 -0.00085 -0.00020
Cl30 -0.00362 -0.00323 -0.00394
Cl31 -0.00059 -0.00054 -0.00060
Cl32 -0.00036 -0.00220 0.00049

Cl19 moved by 0.00303 0.00504 0.01380
Na1 0.00650 -0.00087 0.01046
Na2 -0.00023 -0.00034 -0.00044
Na3 -0.00015 -0.00072 -0.00065
Na4 -0.00029 0.00004 0.00006
Na5 0.00002 -0.00111 -0.00130
Cu1 -0.00115 -0.00041 0.00054
Cu2 0.00052 -0.00118 -0.00031
Cu3 -0.00001 0.00041 -0.00018
Cu4 -0.00082 -0.00088 -0.00059
Li1 0.00013 0.00048 0.00271
Li2 -0.00014 0.00074 0.00045
Li3 0.00001 -0.00093 -0.00015
Li4 -0.00103 0.00068 0.00101
Li5 -0.00048 -0.00027 -0.00002
Li6 -0.00073 -0.00170 0.00209
Li7 -0.00131 -0.00016 0.00041
Li8 0.00120 0.00107 0.00142
Li9 0.00125 0.00075 0.00367
Li10 -0.00038 0.00005 -0.00053
Li11 0.00022 -0.00042 0.00024
Li12 0.00103 -0.00017 -0.00049
Li13 0.00016 0.00101 -0.00089
Li14 -0.00067 0.00005 -0.00083
Li15 0.00032 0.00015 -0.00078
Li16 0.00073 -0.00045 0.00042
Li17 -0.00016 -0.00010 0.00020
Li18 0.00143 -0.00002 -0.00070
Li19 -0.00021 0.00008 -0.00110
Ag1 -0.00727 0.00083 0.00553
Ag2 -0.00006 -0.00021 0.00039
K1 0.00020 0.00010 -0.00037
K2 0.00056 0.00033 -0.00051
Cl1 -0.00002 0.00051 0.00033
Cl2 -0.00209 -0.00037 0.00870
Cl3 0.00049 0.00028 0.00061
Cl4 -0.00286 0.00483 0.00183
Cl5 0.00058 0.00028 0.00041
Cl6 -0.00005 -0.00030 0.00074
Cl7 -0.00002 0.00045 0.00094
Cl8 -0.00066 -0.00014 -0.00002
Cl9 0.00026 0.00030 0.00041
Cl10 0.00022 -0.00012 0.00044
Cl11 -0.00109 -0.00006 -0.00083
Cl12 -0.00018 -0.00001 0.00102
Cl13 0.00039 -0.00251 -0.00013
Cl14 0.00065 0.00138 0.00582
Cl15 -0.00029 -0.00067 -0.00026
Cl16 0.00043 -0.00046 0.00029
Cl17 0.00205 -0.00099 0.00120
Cl18 0.00350 0.00254 0.00246
Cl19 -0.00598 -0.00885 -0.04559
Cl20 -0.00051 0.00034 -0.00052
Cl21 0.00045 -0.00054 -0.00128
Cl22 -0.00043 0.00032 -0.00074
Cl23 0.00085 -0.00084 0.00101
Cl24 -0.00056 -0.00067 -0.00134
Cl25 0.00048 -0.00312 0.00101
Cl26 0.00073 -0.00008 -0.00062
Cl27 -0.00061 0.00015 0.00066
Cl28 -0.00156 0.00580 -0.00018
Cl29 0.00049 0.00006 0.00003
Cl30 0.00563 0.00448 0.00401
Cl31 -0.00013 0.00029 0.00032
Cl32 0.00061 0.00090 -0.00055

Cl19 moved by -0.00303 -0.00504 -0.01380
Na1 -0.00433 0.00072 -0.00927
Na2 0.00028 -0.00014 0.00139
Na3 0.00002 0.00004 -0.00072
Na4 0.00011 -0.00046 0.00225
Na5 -0.00018 0.00114 0.00119
Cu1 0.00015 -0.00026 -0.00168
Cu2 -0.00011 0.00070 -0.00128
Cu3 0.00004 0.00039 -0.00009
Cu4 -0.00059 0.00016 0.00172
Li1 -0.00061 -0.00008 -0.00350
Li2 -0.00013 0.00062 -0.00176
Li3 0.00047 0.00034 -0.00110
Li4 -0.00161 0.00048 -0.00129
Li5 -0.00026 0.00098 -0.00096
Li6 -0.00039 0.00104 -0.00389
Li7 0.00047 -0.00044 -0.00234
Li8 -0.00065 -0.00070 -0.00407
Li9 -0.00137 -0.00083 -0.00624
Li10 -0.00017 -0.00030 -0.00119
Li11 0.00022 -0.00036 0.00120
Li12 -0.00016 0.00032 0.00001
Li13 -0.00092 -0.00089 -0.00036
Li14 0.00035 -0.00012 0.00186
Li15 0.00072 -0.00023 0.00025
Li16 -0.00025 -0.00047 0.00216
Li17 -0.00010 0.00003 0.00166
Li18 -0.00081 0.00056 0.00135
Li19 0.00107 -0.00003 0.00175
Ag1 0.00675 -0.00165 -0.00665
Ag2 -0.00024 -0.00072 0.00179
K1 -0.00042 0.00047 0.00029
K2 -0.00008 -0.00089 0.00076
Cl1 0.00028 -0.00007 -0.00098
Cl2 0.00252 0.00005 -0.00823
Cl3 -0.00055 -0.00045 -0.00220
Cl4 0.00260 -0.00474 -0.00001
Cl5 0.00135 -0.00033 -0.00127
Cl6 0.00043 0.00020 -0.00033
Cl7 0.00006 0.00026 -0.00136
Cl8 -0.00009 0.00002 -0.00003
Cl9 0.00022 0.00027 -0.00094
Cl10 0.00028 0.00007 -0.00060
Cl11 -0.00051 -0.00070 -0.00162
Cl12 -0.00156 0.00065 -0.00089
Cl13 -0.00024 0.00171 -0.00100
Cl14 -0.00062 0.00030 -0.00654
Cl15 0.00077 0.00270 0.00191
Cl16 0.00043 0.00047 -0.00141
Cl17 -0.00070 0.00042 0.00281
Cl18 -0.00278 -0.00146 -0.00081
Cl19 0.00439 0.00944 0.04698
Cl20 -0.00098 0.00081 -0.00192
Cl21 0.00087 -0.00017 0.00342
Cl22 -0.00048 -0.00033 0.00074
Cl23 0.00217 0.00076 0.00341
Cl24 -0.00141 -0.00055 -0.00022
Cl25 -0.00031 0.00333 -0.00046
Cl26 0.00127 -0.00079 0.00220
Cl27 -0.00051 -0.00037 0.00070
Cl28 0.00057 -0.00480 -0.00071
Cl29 0.00072 -0.00040 -0.00059
Cl30 -0.00453 -0.00502 -0.00351
Cl31 -0.00076 -0.00002 -0.00139
Cl32 -0.00016 -0.00069 0.00154

Cl20 moved by 0.01500 0.00000 0.00000
Na1 0.00395 -0.00048 0.00227
Na2 0.00209 0.00740 0.00029
Na3 -0.00017 -0.00085 -0.00067
Na4 0.01152 -0.00327 -0.00645
Na5 0.00042 0.00001 -0.00004
Cu1 -0.00035 -0.00056 -0.00050
Cu2 -0.00031 -0.00002 -0.00026
Cu3 -0.00195 0.00079 -0.00225
Cu4 -0.00104 0.00047 0.00076
Li1 -0.00026 0.00017 -0.00027
Li2 -0.00025 0.00069 -0.00059
Li3 0.00054 -0.00040 -0.00048
Li4 -0.00042 0.00065 -0.00018
Li5 -0.00058 0.00047 -0.00030
Li6 -0.00106 -0.00013 -0.00141
Li7 -0.00070 -0.00021 -0.00073
Li8 0.00057 0.00011 -0.00111
Li9 -0.00002 -0.00013 -0.00090
Li10 -0.00028 -0.00010 -0.00070
Li11 0.00138 0.00017 -0.00123
Li12 0.00016 0.00017 -0.00054
Li13 0.00011 -0.00023 0.00000
Li14 -0.00052 0.00006 0.00068
Li15 -0.00068 0.00034 -0.00043
Li16 -0.00109 -0.00078 0.00077
Li17 -0.00030 0.00063 0.00055
Li18 0.00036 -0.00020 0.00038
Li19 0.00040 -0.00048 0.00018
Ag1 -0.00161 -0.00038 -0.00033
Ag2 0.00245 0.01062 0.00112
K1 -0.00014 0.00005 -0.00006
K2 -0.00180 -0.00035 -0.00008
Cl1 0.00139 0.00209 0.00178
Cl2 -0.00013 0.00012 0.00018
Cl3 0.00009 -0.00166 -0.00142
Cl4 -0.00046 0.00004 0.00121
Cl5 0.00160 -0.00009 -0.00051
Cl6 -0.00069 -0.00056 0.00022
Cl7 -0.00090 -0.00012 0.00007
Cl8 -0.00022 0.00004 -0.00011
Cl9 0.00069 0.00019 -0.00015
Cl10 0.00527 -0.00165 0.00188
Cl11 0.00110 -0.00802 -0.00368
Cl12 -0.00037 0.00020 -0.00006
Cl13 0.00200 0.00135 0.00382
Cl14 0.00616 -0.00239 0.00193
Cl15 0.00082 0.00077 0.00065
Cl16 0.00470 0.00199 -0.00381
Cl17 0.00104 -0.00045 0.00075
Cl18 -0.00030 0.00040 0.00102
Cl19 -0.00087 0.00014 0.00098
Cl20 -0.04591 -0.01266 0.01000
Cl21 0.00064 -0.00027 0.00064
Cl22 -0.00078 0.00014 0.00001
Cl23 0.00136 0.00009 0.00211
Cl24 0.01124 0.00693 -0.00435
Cl25 0.00025 0.00008 -0.00011
Cl26 0.00109 -0.00054 0.00057
Cl27 -0.00054 -0.00019 0.00097
Cl28 -0.00017 -0.00001 -0.00055
Cl29 -0.00008 -0.00020 -0.00145
Cl30 0.00075 -0.00027 0.00012
Cl31 0.00031 0.00001 -0.00076
Cl32 0.00046 0.00023 0.00048

Cl20 moved by -0.01500 0.00000 0.00000
Na1 -0.00226 0.00052 -0.00189
Na2 -0.00212 -0.00788 0.00067
Na3 0.00004 0.00018 -0.00069
Na4 -0.01236 0.00308 0.00935
Na5 -0.00058 0.00001 -0.00007
Cu1 -0.00065 -0.00011 -0.00065
Cu2 0.00072 -0.00046 -0.00134
Cu3 0.00223 -0.00010 0.00155
Cu4 -0.00038 -0.00118 0.00036
Li1 -0.00024 0.00015 -0.00052
Li2 -0.00001 0.00066 -0.00073
Li3 -0.00006 -0.00019 -0.00077
Li4 -0.00222 0.00051 -0.00011
Li5 -0.00016 0.00022 -0.00068
Li6 -0.00004 -0.00046 -0.00039
Li7 -0.00014 -0.00039 -0.00120
Li8 -0.00012 0.00029 -0.00149
Li9 0.00028 -0.00008 -0.00110
Li10 -0.00028 -0.00014 -0.00100
Li11 -0.00089 -0.00098 0.00272
Li12 0.00071 -0.00003 0.00006
Li13 -0.00088 0.00036 -0.00124
Li14 0.00020 -0.00013 0.00034
Li15 0.00172 -0.00043 -0.00011
Li16 0.00156 -0.00015 0.00180
Li17 0.00005 -0.00069 0.00131
Li18 0.00027 0.00073 0.00027
Li19 0.00046 0.00054 0.00046
Ag1 0.00139 -0.00045 -0.00084
Ag2 -0.00259 -0.01156 0.00105
K1 -0.00008 0.00051 -0.00003
K2 0.00229 -0.00021 0.00033
Cl1 -0.00112 -0.00162 -0.00240
Cl2 0.00050 -0.00045 0.00050
Cl3 -0.00014 0.00149 -0.00016
Cl4 0.00017 0.00010 0.00061
Cl5 0.00032 0.00005 -0.00034
Cl6 0.00105 0.00046 0.00017
Cl7 0.00093 0.00081 -0.00048
Cl8 -0.00053 -0.00017 0.00005
Cl9 -0.00021 0.00037 -0.00038
Cl10 -0.00462 0.00154 -0.00198
Cl11 -0.00271 0.00715 0.00121
Cl12 -0.00137 0.00042 0.00019
Cl13 -0.00185 -0.00219 -0.00495
Cl14 -0.00626 0.00415 -0.00280
Cl15 -0.00037 0.00123 0.00102
Cl16 -0.00388 -0.00202 0.00273
Cl17 0.00035 -0.00013 0.00329
Cl18 0.00096 0.00062 0.00060
Cl19 -0.00084 0.00035 0.00038
Cl20 0.04449 0.01363 -0.01246
Cl21 0.00066 -0.00043 0.00148
Cl22 -0.00014 -0.00015 -0.00001
Cl23 0.00171 -0.00015 0.00228
Cl24 -0.01296 -0.00796 0.00270
Cl25 -0.00009 0.00014 0.00063
Cl26 0.00091 -0.00032 0.00101
Cl27 -0.00058 -0.00002 0.00038
Cl28 -0.00081 0.00096 -0.00034
Cl29 0.00130 -0.00013 0.00087
Cl30 0.00048 -0.00015 0.00047
Cl31 -0.00120 0.00028 -0.00031
Cl32 -0.00002 -0.00002 0.00051

Cl20 moved by 0.00396 0.01447 0.00000
Na1 0.00178 0.00214 0.00115
Na2 0.00696 0.02725 0.00010
Na3 -0.00022 -0.00176 -0.00055
Na4 0.00111 0.00137 0.00046
Na5 0.00005 -0.00018 -0.00115
Cu1 -0.00078 -0.00058 0.00017
Cu2 0.00140 -0.00062 -0.00208
Cu3 -0.00180 -0.00004 0.00052
Cu4 -0.00007 -0.00113 0.00116
Li1 0.00019 -0.00003 0.00011
Li2 -0.00027 0.00054 -0.00061
Li3 0.00025 -0.00037 -0.00070
Li4 -0.00087 0.00062 -0.00103
Li5 -0.00031 0.00049 -0.00071
Li6 -0.00113 -0.00002 -0.00200
Li7 -0.00051 -0.00009 -0.00102
Li8 0.00031 0.00022 -0.00118
Li9 0.00007 -0.00027 -0.00085
Li10 0.00032 -0.00019 0.00028
Li11 0.00041 0.00253 -0.00012
Li12 0.00002 0.00028 -0.00115
Li13 -0.00042 0.00015 0.00060
Li14 0.00041 -0.00032 -0.00004
Li15 -0.00042 0.00048 0.00031
Li16 -0.00065 -0.00007 0.00083
Li17 0.00080 -0.00046 0.00092
Li18 -0.00012 -0.00147 0.00008
Li19 0.00019 -0.00182 0.00017
Ag1 -0.00072 -0.00025 0.00052
Ag2 0.01294 0.03839 0.00071
K1 -0.00049 -0.00093 0.00023
K2 -0.00085 0.00051 -0.00005
Cl1 0.00276 0.00209 0.00287
Cl2 0.00030 0.00054 0.00031
Cl3 -0.00207 0.00298 0.00091
Cl4 -0.00036 0.00006 0.00158
Cl5 0.00090 0.00080 -0.00031
Cl6 -0.00303 0.00365 -0.00639
Cl7 -0.00096 -0.00172 0.00052
Cl8 -0.00026 0.00055 -0.00008
Cl9 0.00006 0.00114 -0.00054
Cl10 0.00049 -0.00124 0.00000
Cl11 -0.00792 0.00490 0.00458
Cl12 -0.00094 0.00103 0.00000
Cl13 0.00430 0.00068 0.00704
Cl14 -0.00110 0.00044 -0.00078
Cl15 0.00010 -0.00014 0.00115
Cl16 0.00676 0.00098 -0.00538
Cl17 0.00060 -0.00105 0.00165
Cl18 0.00024 0.00265 -0.00202
Cl19 -0.00100 -0.00004 0.00063
Cl20 -0.02528 -0.08491 -0.00186
Cl21 0.00060 -0.00026 0.00078
Cl22 -0.00024 0.00080 0.00006
Cl23 0.00150 -0.00003 0.00142
Cl24 0.00619 0.00222 -0.00338
Cl25 0.00012 0.00008 -0.00013
Cl26 0.00097 -0.00046 0.00100
Cl27 -0.00059 -0.00047 0.00068
Cl28 -0.00067 0.00150 -0.00037
Cl29 0.00031 -0.00114 -0.00006
Cl30 0.00059 -0.00020 0.00063
Cl31 -0.00028 -0.00038 -0.00031
Cl32 0.00034 0.00055 0.00066

Cl20 moved by -0.00396 -0.01447 0.00000
Na1 -0.00003 -0.00213 -0.00061
Na2 -0.00637 -0.02573 0.00081
Na3 0.00009 0.00109 -0.00082
Na4 -0.00119 -0.00182 0.00180
Na5 -0.00021 0.00019 0.00105
Cu1 -0.00022 -0.00009 -0.00132
Cu2 -0.00100 0.00015 0.00050
Cu3 0.00180 0.00083 -0.00074
Cu4 -0.00134 0.00043 -0.00003
Li1 -0.00068 0.00036 -0.00089
Li2 0.00001 0.00082 -0.00070
Li3 0.00023 -0.00023 -0.00055
Li4 -0.00177 0.00055 0.00075
Li5 -0.00043 0.00020 -0.00027
Li6 0.00004 -0.00058 0.00022
Li7 -0.00033 -0.00051 -0.00090
Li8 0.00015 0.00018 -0.00142
Li9 0.00018 0.00007 -0.00115
Li10 -0.00088 -0.00005 -0.00198
Li11 0.00004 -0.00332 0.00157
Li12 0.00085 -0.00013 0.00067
Li13 -0.00034 -0.00002 -0.00184
Li14 -0.00073 0.00025 0.00106
Li15 0.00146 -0.00057 -0.00083
Li16 0.00112 -0.00085 0.00175
Li17 -0.00107 0.00040 0.00094
Li18 0.00075 0.00200 0.00058
Li19 0.00065 0.00187 0.00048
Ag1 0.00049 -0.00059 -0.00171
Ag2 -0.01416 -0.04240 0.00136
K1 0.00027 0.00149 -0.00033
K2 0.00133 -0.00108 0.00028
Cl1 -0.00246 -0.00162 -0.00348
Cl2 0.00007 -0.00087 0.00037
Cl3 0.00198 -0.00310 -0.00247
Cl4 0.00007 0.00008 0.00023
Cl5 0.00102 -0.00085 -0.00055
Cl6 0.00347 -0.00382 0.00693
Cl7 0.00103 0.00254 -0.00096
Cl8 -0.00049 -0.00068 0.00002
Cl9 0.00042 -0.00058 0.00002
Cl10 -0.00001 0.00120 -0.00017
Cl11 0.00647 -0.00570 -0.00714
Cl12 -0.00080 -0.00040 0.00013
Cl13 -0.00423 -0.00150 -0.00829
Cl14 0.00115 0.00121 -0.00003
Cl15 0.00037 0.00216 0.00051
Cl16 -0.00601 -0.00098 0.00435
Cl17 0.00077 0.00048 0.00238
Cl18 0.00042 -0.00159 0.00360
Cl19 -0.00072 0.00053 0.00072
Cl20 0.02394 0.08711 -0.00038
Cl21 0.00071 -0.00044 0.00135
Cl22 -0.00066 -0.00081 -0.00005
Cl23 0.00157 -0.00002 0.00297
Cl24 -0.00808 -0.00344 0.00178
Cl25 0.00004 0.00013 0.00066
Cl26 0.00103 -0.00041 0.00057
Cl27 -0.00053 0.00026 0.00067
Cl28 -0.00031 -0.00056 -0.00052
Cl29 0.00090 0.00081 -0.00052
Cl30 0.00064 -0.00023 -0.00005
Cl31 -0.00061 0.00066 -0.00076
Cl32 0.00010 -0.00034 0.00032

Cl20 moved by 0.00303 0.00504 0.01380
Na1 0.00357 -0.00037 0.00631
Na2 0.00213 0.00883 0.00128
Na3 -0.00027 -0.00094 -0.00033
Na4 -0.00470 0.00182 0.00622
Na5 0.00003 -0.00096 -0.00133
Cu1 -0.00050 -0.00008 -0.00102
Cu2 0.00091 -0.00062 -0.00187
Cu3 0.00068 -0.00104 0.00235
Cu4 -0.00022 -0.00045 0.00175
Li1 -0.00017 0.00030 -0.00093
Li2 -0.00018 0.00063 -0.00135
Li3 -0.00024 -0.00024 -0.00202
Li4 -0.00120 -0.00005 -0.00129
Li5 0.00044 0.00012 -0.00160
Li6 -0.00097 -0.00027 -0.00226
Li7 0.00016 -0.00036 -0.00195
Li8 -0.00006 0.00036 -0.00239
Li9 0.00012 -0.00012 -0.00163
Li10 -0.00031 0.00006 -0.00141
Li11 -0.00270 0.00186 -0.00238
Li12 0.00001 0.00008 -0.00161
Li13 0.00007 0.00096 -0.00097
Li14 0.00029 -0.00026 0.00012
Li15 0.00018 0.00019 -0.00060
Li16 -0.00069 -0.00061 0.00257
Li17 -0.00002 0.00031 0.00196
Li18 0.00012 -0.00038 0.00040
Li19 0.00033 -0.00054 0.00065
Ag1 -0.00013 -0.00030 -0.00070
Ag2 0.00572 0.01760 0.00015
K1 -0.00037 -0.00005 0.00047
K2 -0.00031 -0.00027 0.00124
Cl1 0.00351 0.00347 0.00249
Cl2 0.00011 0.00008 0.00083
Cl3 -0.00177 0.00288 -0.00031
Cl4 -0.00003 0.00042 0.00220
Cl5 0.00121 0.00010 -0.00114
Cl6 -0.00006 -0.00198 -0.00026
Cl7 -0.00043 -0.00070 -0.00088
Cl8 -0.00017 0.00012 0.00101
Cl9 0.00001 0.00075 -0.00112
Cl10 0.00323 -0.00124 -0.00023
Cl11 -0.00628 0.00687 0.00189
Cl12 -0.00093 0.00041 0.00033
Cl13 0.00406 0.00207 0.00508
Cl14 0.00115 -0.00041 -0.00144
Cl15 -0.00005 0.00075 0.00133
Cl16 0.00132 -0.00077 -0.00229
Cl17 -0.00012 -0.00040 0.00669
Cl18 0.00026 -0.00073 0.00103
Cl19 -0.00066 0.00000 0.00140
Cl20 -0.00390 -0.03425 -0.02992
Cl21 0.00058 -0.00049 0.00163
Cl22 -0.00049 0.00031 0.00055
Cl23 0.00166 -0.00040 0.00298
Cl24 -0.00346 -0.00256 -0.00178
Cl25 -0.00009 -0.00011 0.00079
Cl26 0.00092 -0.00019 0.00165
Cl27 -0.00008 -0.00040 0.00160
Cl28 -0.00069 0.00097 -0.00010
Cl29 -0.00083 -0.00040 0.00547
Cl30 0.00051 0.00004 0.00108
Cl31 -0.00055 0.00018 -0.00021
Cl32 0.00030 0.00040 0.00181

Cl20 moved by -0.00303 -0.00504 -0.01380
Na1 -0.00211 0.00052 -0.00628
Na2 -0.00205 -0.00921 -0.00041
Na3 0.00014 0.00028 -0.00104
Na4 0.00433 -0.00221 -0.00383
Na5 -0.00019 0.00097 0.00122
Cu1 -0.00050 -0.00059 -0.00013
Cu2 -0.00050 0.00014 0.00028
Cu3 -0.00039 0.00184 -0.00280
Cu4 -0.00120 -0.00025 -0.00061
Li1 -0.00032 0.00003 0.00014
Li2 -0.00008 0.00073 0.00004
Li3 0.00071 -0.00036 0.00077
Li4 -0.00144 0.00123 0.00100
Li5 -0.00117 0.00057 0.00062
Li6 -0.00013 -0.00033 0.00047
Li7 -0.00101 -0.00023 0.00003
Li8 0.00052 0.00004 -0.00021
Li9 0.00013 -0.00009 -0.00037
Li10 -0.00025 -0.00030 -0.00029
Li11 0.00320 -0.00266 0.00396
Li12 0.00086 0.00007 0.00112
Li13 -0.00083 -0.00081 -0.00026
Li14 -0.00062 0.00018 0.00090
Li15 0.00086 -0.00027 0.00007
Li16 0.00115 -0.00031 0.00002
Li17 -0.00024 -0.00037 -0.00010
Li18 0.00051 0.00090 0.00026
Li19 0.00052 0.00058 0.00000
Ag1 -0.00010 -0.00054 -0.00050
Ag2 -0.00608 -0.01884 0.00224
K1 0.00015 0.00062 -0.00056
K2 0.00079 -0.00030 -0.00101
Cl1 -0.00317 -0.00295 -0.00308
Cl2 0.00026 -0.00040 -0.00015
Cl3 0.00169 -0.00301 -0.00128
Cl4 -0.00026 -0.00028 -0.00038
Cl5 0.00072 -0.00016 0.00028
Cl6 0.00042 0.00186 0.00064
Cl7 0.00046 0.00142 0.00047
Cl8 -0.00057 -0.00024 -0.00107
Cl9 0.00047 -0.00019 0.00059
Cl10 -0.00271 0.00118 0.00005
Cl11 0.00476 -0.00772 -0.00434
Cl12 -0.00081 0.00022 -0.00020
Cl13 -0.00400 -0.00296 -0.00628
Cl14 -0.00111 0.00207 0.00063
Cl15 0.00051 0.00126 0.00034
Cl16 -0.00043 0.00079 0.00115
Cl17 0.00150 -0.00017 -0.00277
Cl18 0.00039 0.00176 0.00060
Cl19 -0.00106 0.00050 -0.00004
Cl20 0.00255 0.03556 0.02785
Cl21 0.00073 -0.00021 0.00050
Cl22 -0.00042 -0.00032 -0.00055
Cl23 0.00141 0.00035 0.00142
Cl24 0.00145 0.00131 0.00024
Cl25 0.00025 0.00032 -0.00028
Cl26 0.00108 -0.00068 -0.00007
Cl27 -0.00104 0.00018 -0.00025
Cl28 -0.00029 -0.00003 -0.00078
Cl29 0.00200 0.00006 -0.00589
Cl30 0.00071 -0.00046 -0.00049
Cl31 -0.00034 0.00010 -0.00086
Cl32 0.00015 -0.00019 -0.00082

Cl21 moved by 0.01500 0.00000 0.00000
Na1 -0.00014 0.00041 0.00006
Na2 0.00000 -0.00027 0.00055
Na3 -0.00073 -0.00027 -0.00049
Na4 -0.00020 -0.00017 0.00114
Na5 -0.00053 0.00017 0.00009
Cu1 0.02589 -0.00725 -0.02089
Cu2 0.00114 -0.00100 -0.00067
Cu3 0.00064 -0.00002 0.00100
Cu4 -0.00063 -0.00030 0.00032
Li1 -0.00231 -0.00002 0.00039
Li2 0.00233 -0.00014 -0.00060
Li3 -0.00012 0.00073 -0.00096
Li4 -0.00113 0.00043 -0.00035
Li5 -0.00041 0.00016 -0.00050
Li6 -0.00104 0.00061 -0.00105
Li7 0.00212 -0.00083 -0.00105
Li8 -0.00186 -0.00035 -0.00093
Li9 -0.00241 0.00097 0.00181
Li10 0.00137 -0.00001 -0.00173
Li11 0.00019 -0.00030 0.00053
Li12 0.00058 -0.00033 -0.00017
Li13 -0.00169 0.00045 -0.00161
Li14 0.00061 -0.00005 0.00053
Li15 0.00101 -0.00039 0.00011
Li16 0.00031 -0.00050 0.00118
Li17 0.00029 -0.00016 0.00101
Li18 -0.00002 0.00032 -0.00014
Li19 0.00015 0.00009 0.00035
Ag1 0.00644 -0.00195 0.01142
Ag2 -0.00022 -0.00047 0.00111
K1 0.00081 0.00005 0.00009
K2 0.00014 -0.00025 -0.00011
Cl1 0.00026 0.00032 0.00002
Cl2 0.00115 -0.00004 0.00018
Cl3 0.00009 -0.00017 -0.00084
Cl4 0.00053 -0.00034 0.00112
Cl5 0.00069 0.00000 -0.00022
Cl6 0.00021 -0.00012 0.00082
Cl7 0.00010 0.00036 -0.00028
Cl8 0.00124 0.00274 0.00270
Cl9 0.00037 0.00033 -0.00006
Cl10 0.00007 0.00007 0.00000
Cl11 -0.00152 0.00010 -0.00121
Cl12 -0.00151 0.00032 -0.00168
Cl13 0.00089 -0.00077 -0.00087
Cl14 -0.00064 0.00066 -0.00112
Cl15 -0.00061 -0.00189 0.00144
Cl16 0.00066 0.00000 -0.00074
Cl17 0.00581 0.00724 -0.00090
Cl18 0.00054 -0.00075 0.00235
Cl19 0.00781 -0.00208 -0.00059
Cl20 -0.00075 0.00052 -0.00128
Cl21 -0.06519 0.01457 0.00287
Cl22 -0.00094 -0.00964 -0.00182
Cl23 0.01584 -0.00355 0.00940
Cl24 -0.00279 -0.00050 0.00052
Cl25 0.00401 0.00260 -0.00191
Cl26 0.00013 0.00030 0.00050
Cl27 -0.00136 -0.00143 0.00157
Cl28 0.00182 0.00518 0.00107
Cl29 0.00111 -0.00060 -0.00021
Cl30 0.00095 -0.00285 -0.00095
Cl31 -0.00079 0.00033 -0.00062
Cl32 0.00120 -0.00030 0.00022

Cl21 moved by -0.01500 0.00000 0.00000
Na1 0.00185 -0.00040 0.00044
Na2 0.00006 -0.00023 0.00042
Na3 0.00059 -0.00038 -0.00087
Na4 0.00003 -0.00025 0.00118
Na5 0.00037 -0.00015 -0.00019
Cu1 -0.02930 0.00774 0.02136
Cu2 -0.00072 0.00052 -0.00093
Cu3 -0.00062 0.00082 -0.00128
Cu4 -0.00079 -0.00040 0.00081
Li1 0.00180 0.00033 -0.00120
Li2 -0.00257 0.00152 -0.00072
Li3 0.00058 -0.00132 -0.00030
Li4 -0.00150 0.00077 0.00006
Li5 -0.00033 0.00052 -0.00049
Li6 -0.00006 -0.00119 -0.00074
Li7 -0.00297 0.00022 -0.00086
Li8 0.00229 0.00075 -0.00166
Li9 0.00269 -0.00117 -0.00380
Li10 -0.00197 -0.00022 -0.00007
Li11 0.00025 -0.00048 0.00091
Li12 0.00030 0.00048 -0.00031
Li13 0.00092 -0.00031 0.00038
Li14 -0.00094 -0.00003 0.00049
Li15 0.00004 0.00031 -0.00063
Li16 0.00016 -0.00043 0.00140
Li17 -0.00055 0.00009 0.00085
Li18 0.00064 0.00021 0.00080
Li19 0.00071 -0.00004 0.00030
Ag1 -0.00649 0.00101 -0.01207
Ag2 -0.00008 -0.00046 0.00107
K1 -0.00102 0.00052 -0.00017
K2 0.00034 -0.00032 0.00035
Cl1 0.00000 0.00012 -0.00068
Cl2 -0.00077 -0.00029 0.00049
Cl3 -0.00015 0.00000 -0.00076
Cl4 -0.00082 0.00047 0.00070
Cl5 0.00124 -0.00005 -0.00065
Cl6 0.00017 0.00001 -0.00042
Cl7 -0.00007 0.00035 -0.00014
Cl8 -0.00200 -0.00291 -0.00280
Cl9 0.00011 0.00023 -0.00047
Cl10 0.00042 -0.00012 -0.00017
Cl11 -0.00008 -0.00086 -0.00122
Cl12 -0.00025 0.00031 0.00183
Cl13 -0.00073 -0.00006 -0.00023
Cl14 0.00065 0.00101 0.00028
Cl15 0.00105 0.00389 0.00022
Cl16 0.00021 0.00001 -0.00039
Cl17 -0.00451 -0.00793 0.00498
Cl18 0.00009 0.00181 -0.00069
Cl19 -0.00931 0.00251 0.00194
Cl20 -0.00074 0.00063 -0.00116
Cl21 0.06890 -0.01635 -0.00268
Cl22 0.00004 0.00962 0.00183
Cl23 -0.01308 0.00359 -0.00517
Cl24 0.00083 -0.00071 -0.00207
Cl25 -0.00378 -0.00231 0.00237
Cl26 0.00186 -0.00117 0.00108
Cl27 0.00024 0.00119 -0.00020
Cl28 -0.00276 -0.00415 -0.00192
Cl29 0.00010 0.00027 -0.00035
Cl30 0.00027 0.00240 0.00152
Cl31 -0.00010 -0.00005 -0.00045
Cl32 -0.00075 0.00051 0.00077

Cl21 moved by 0.00396 0.01447 0.00000
Na1 0.00038 0.00026 0.00061
Na2 0.00003 -0.00013 0.00049
Na3 0.00047 -0.00044 -0.00112
Na4 -0.00012 -0.00030 0.00122
Na5 0.00033 -0.00022 -0.00029
Cu1 -0.00506 0.00207 0.00256
Cu2 -0.00021 -0.00173 -0.00085
Cu3 0.00013 0.00012 0.00098
Cu4 -0.00073 -0.00031 0.00036
Li1 -0.00099 0.00054 -0.00050
Li2 0.00013 0.00171 -0.00064
Li3 0.00129 -0.00058 -0.00022
Li4 -0.00193 -0.00164 -0.00019
Li5 -0.00063 -0.00087 -0.00043
Li6 0.00021 -0.00071 -0.00075
Li7 -0.00033 -0.00085 -0.00099
Li8 -0.00066 0.00049 -0.00147
Li9 0.00084 0.00149 -0.00120
Li10 0.00011 0.00224 -0.00106
Li11 0.00068 -0.00041 0.00152
Li12 0.00005 -0.00147 -0.00019
Li13 -0.00084 0.00038 -0.00024
Li14 0.00004 -0.00017 -0.00038
Li15 0.00029 0.00005 0.00062
Li16 0.00028 -0.00058 0.00140
Li17 -0.00011 0.00006 0.00090
Li18 -0.00010 0.00049 -0.00039
Li19 0.00048 0.00011 0.00021
Ag1 -0.00065 -0.00068 -0.00106
Ag2 -0.00025 -0.00056 0.00112
K1 -0.00022 0.00029 -0.00125
K2 0.00039 -0.00030 0.00049
Cl1 0.00028 0.00078 -0.00037
Cl2 0.00032 -0.00053 0.00038
Cl3 -0.00006 -0.00009 -0.00059
Cl4 -0.00014 0.00095 0.00076
Cl5 0.00091 -0.00004 -0.00007
Cl6 0.00015 -0.00040 0.00019
Cl7 -0.00003 0.00033 -0.00004
Cl8 0.00284 0.00262 0.00370
Cl9 0.00028 0.00040 -0.00011
Cl10 0.00033 -0.00007 -0.00047
Cl11 -0.00061 0.00023 -0.00137
Cl12 -0.00109 -0.00040 0.00030
Cl13 -0.00003 0.00043 -0.00049
Cl14 0.00006 0.00068 -0.00024
Cl15 -0.00052 0.00530 -0.00115
Cl16 0.00046 -0.00005 -0.00081
Cl17 0.00586 0.00414 -0.00100
Cl18 0.00071 -0.00070 0.00000
Cl19 -0.00115 -0.00047 0.00075
Cl20 -0.00067 0.00063 -0.00143
Cl21 -0.00217 -0.03505 -0.00001
Cl22 -0.00304 0.01082 0.00326
Cl23 0.00116 -0.00133 0.00207
Cl24 -0.00086 -0.00102 -0.00132
Cl25 0.00304 0.00123 -0.00152
Cl26 0.00155 0.00146 0.00076
Cl27 -0.00213 0.00415 -0.00349
Cl28 0.00236 0.00317 0.00151
Cl29 0.00046 0.00020 -0.00040
Cl30 -0.00128 0.00276 0.00202
Cl31 -0.00032 0.00071 -0.00055
Cl32 0.00002 0.00079 0.00038

Cl21 moved by -0.00396 -0.01447 0.00000
Na1 0.00135 -0.00025 -0.00010
Na2 0.00002 -0.00036 0.00048
Na3 -0.00060 -0.00022 -0.00025
Na4 -0.00005 -0.00012 0.00109
Na5 -0.00049 0.00023 0.00019
Cu1 0.00424 -0.00286 -0.00385
Cu2 0.00062 0.00126 -0.00075
Cu3 -0.00011 0.00068 -0.00127
Cu4 -0.00069 -0.00039 0.00077
Li1 0.00049 -0.00021 -0.00027
Li2 -0.00020 0.00022 -0.00070
Li3 -0.00080 -0.00001 -0.00103
Li4 -0.00070 0.00282 -0.00009
Li5 -0.00012 0.00157 -0.00055
Li6 -0.00131 0.00011 -0.00104
Li7 -0.00063 -0.00028 -0.00094
Li8 0.00111 -0.00010 -0.00113
Li9 -0.00060 -0.00171 -0.00079
Li10 -0.00067 -0.00248 -0.00064
Li11 -0.00023 -0.00037 -0.00008
Li12 0.00083 0.00162 -0.00029
Li13 0.00008 -0.00024 -0.00101
Li14 -0.00037 0.00010 0.00140
Li15 0.00075 -0.00013 -0.00115
Li16 0.00019 -0.00035 0.00118
Li17 -0.00016 -0.00012 0.00095
Li18 0.00073 0.00004 0.00104
Li19 0.00038 -0.00006 0.00043
Ag1 0.00033 -0.00013 -0.00028
Ag2 -0.00005 -0.00037 0.00106
K1 0.00000 0.00029 0.00116
K2 0.00009 -0.00027 -0.00025
Cl1 -0.00002 -0.00033 -0.00029
Cl2 0.00005 0.00021 0.00031
Cl3 0.00000 -0.00008 -0.00100
Cl4 -0.00016 -0.00081 0.00105
Cl5 0.00102 -0.00001 -0.00079
Cl6 0.00023 0.00029 0.00022
Cl7 0.00006 0.00038 -0.00038
Cl8 -0.00364 -0.00279 -0.00383
Cl9 0.00020 0.00016 -0.00041
Cl10 0.00017 0.00001 0.00030
Cl11 -0.00098 -0.00100 -0.00106
Cl12 -0.00065 0.00103 -0.00016
Cl13 0.00019 -0.00124 -0.00061
Cl14 -0.00003 0.00098 -0.00057
Cl15 0.00101 -0.00335 0.00285
Cl16 0.00040 0.00006 -0.00030
Cl17 -0.00461 -0.00477 0.00510
Cl18 -0.00007 0.00172 0.00164
Cl19 -0.00060 0.00097 0.00061
Cl20 -0.00082 0.00052 -0.00101
Cl21 0.00345 0.03440 0.00236
Cl22 0.00203 -0.01073 -0.00319
Cl23 0.00199 0.00125 0.00236
Cl24 -0.00110 -0.00019 -0.00025
Cl25 -0.00284 -0.00101 0.00201
Cl26 0.00045 -0.00233 0.00082
Cl27 0.00098 -0.00430 0.00476
Cl28 -0.00329 -0.00220 -0.00236
Cl29 0.00074 -0.00055 -0.00015
Cl30 0.00254 -0.00322 -0.00146
Cl31 -0.00057 -0.00043 -0.00053
Cl32 0.00043 -0.00059 0.00060

Cl21 moved by 0.00303 0.00504 0.01380
Na1 0.00071 0.00014 0.00009
Na2 0.00057 -0.00052 -0.00024
Na3 0.00012 -0.00043 -0.00107
Na4 -0.00001 -0.00025 0.00068
Na5 0.00028 -0.00014 -0.00018
Cu1 -0.01241 0.00332 0.00837
Cu2 0.00103 -0.00115 -0.00042
Cu3 0.00078 0.00086 -0.00007
Cu4 -0.00075 -0.00040 -0.00011
Li1 -0.00113 0.00029 0.00104
Li2 0.00053 0.00211 0.00212
Li3 0.00027 0.00017 0.00067
Li4 -0.00157 -0.00031 0.00028
Li5 -0.00055 -0.00004 0.00015
Li6 -0.00041 -0.00022 0.00011
Li7 -0.00051 -0.00193 0.00170
Li8 -0.00110 0.00008 0.00004
Li9 0.00341 -0.00040 -0.00093
Li10 -0.00189 0.00126 -0.00146
Li11 0.00006 -0.00023 0.00003
Li12 0.00037 -0.00049 0.00022
Li13 -0.00058 0.00020 -0.00092
Li14 0.00006 -0.00094 -0.00058
Li15 0.00094 0.00065 -0.00075
Li16 -0.00017 -0.00054 0.00000
Li17 -0.00053 0.00019 -0.00037
Li18 -0.00016 0.00035 -0.00083
Li19 0.00117 -0.00016 -0.00063
Ag1 0.01106 -0.00313 0.01513
Ag2 -0.00005 -0.00039 0.00034
K1 -0.00003 -0.00071 -0.00170
K2 0.00001 -0.00001 -0.00054
Cl1 0.00036 0.00044 0.00066
Cl2 0.00013 -0.00012 0.00034
Cl3 -0.00012 0.00014 -0.00010
Cl4 -0.00001 0.00029 -0.00007
Cl5 0.00103 0.00028 0.00061
Cl6 0.00071 -0.00036 0.00128
Cl7 -0.00008 0.00050 0.00042
Cl8 0.00387 0.00450 0.00375
Cl9 0.00024 0.00033 0.00082
Cl10 0.00029 -0.00058 0.00079
Cl11 -0.00114 0.00000 -0.00068
Cl12 -0.00246 0.00052 0.00573
Cl13 -0.00005 -0.00012 -0.00030
Cl14 -0.00055 0.00074 -0.00119
Cl15 -0.00023 -0.00222 0.00048
Cl16 0.00018 -0.00019 -0.00001
Cl17 0.00076 -0.00117 0.00061
Cl18 -0.00133 0.00084 0.00041
Cl19 0.00329 -0.00112 -0.00221
Cl20 -0.00110 0.00042 -0.00059
Cl21 -0.00528 -0.01242 -0.04046
Cl22 -0.00233 0.00912 0.00078
Cl23 0.00513 -0.00117 0.00223
Cl24 -0.00360 -0.00142 0.00505
Cl25 -0.00063 -0.00078 -0.00034
Cl26 0.00088 0.00037 -0.00063
Cl27 -0.00016 -0.00369 0.00180
Cl28 0.00321 0.00615 0.00067
Cl29 0.00060 -0.00020 -0.00021
Cl30 -0.00119 0.00315 0.00100
Cl31 -0.00049 0.00038 -0.00019
Cl32 0.00058 0.00014 -0.00065

Cl21 moved by -0.00303 -0.00504 -0.01380
Na1 0.00102 -0.00013 0.00043
Na2 -0.00051 0.00003 0.00120
Na3 -0.00025 -0.00024 -0.00029
Na4 -0.00016 -0.00018 0.00165
Na5 -0.00044 0.00015 0.00008
Cu1 0.01109 -0.00395 -0.00963
Cu2 -0.00061 0.00067 -0.00117
Cu3 -0.00074 -0.00006 -0.00019
Cu4 -0.00066 -0.00030 0.00124
Li1 0.00063 0.00004 -0.00182
Li2 -0.00077 -0.00069 -0.00345
Li3 0.00021 -0.00075 -0.00192
Li4 -0.00107 0.00148 -0.00057
Li5 -0.00018 0.00074 -0.00113
Li6 -0.00069 -0.00037 -0.00191
Li7 -0.00035 0.00125 -0.00363
Li8 0.00155 0.00031 -0.00265
Li9 -0.00317 0.00019 -0.00109
Li10 0.00117 -0.00146 -0.00053
Li11 0.00038 -0.00055 0.00140
Li12 0.00051 0.00065 -0.00070
Li13 -0.00018 -0.00007 -0.00034
Li14 -0.00039 0.00088 0.00161
Li15 0.00009 -0.00074 0.00021
Li16 0.00063 -0.00039 0.00258
Li17 0.00027 -0.00025 0.00223
Li18 0.00080 0.00017 0.00150
Li19 -0.00033 0.00021 0.00128
Ag1 -0.01051 0.00198 -0.01543
Ag2 -0.00025 -0.00054 0.00185
K1 -0.00019 0.00127 0.00160
K2 0.00047 -0.00056 0.00079
Cl1 -0.00011 0.00000 -0.00131
Cl2 0.00024 -0.00020 0.00035
Cl3 0.00006 -0.00032 -0.00149
Cl4 -0.00028 -0.00014 0.00189
Cl5 0.00090 -0.00034 -0.00147
Cl6 -0.00034 0.00026 -0.00087
Cl7 0.00012 0.00021 -0.00084
Cl8 -0.00474 -0.00475 -0.00391
Cl9 0.00024 0.00023 -0.00135
Cl10 0.00021 0.00053 -0.00096
Cl11 -0.00046 -0.00076 -0.00176
Cl12 0.00077 0.00010 -0.00574
Cl13 0.00020 -0.00069 -0.00080
Cl14 0.00056 0.00092 0.00033
Cl15 0.00069 0.00423 0.00117
Cl16 0.00069 0.00020 -0.00110
Cl17 0.00065 0.00065 0.00339
Cl18 0.00193 0.00019 0.00124
Cl19 -0.00500 0.00160 0.00355
Cl20 -0.00039 0.00073 -0.00185
Cl21 0.00636 0.01198 0.04218
Cl22 0.00138 -0.00908 -0.00080
Cl23 -0.00201 0.00112 0.00226
Cl24 0.00157 0.00019 -0.00649
Cl25 0.00078 0.00099 0.00087
Cl26 0.00112 -0.00124 0.00221
Cl27 -0.00095 0.00348 -0.00042
Cl28 -0.00410 -0.00509 -0.00153
Cl29 0.00060 -0.00015 -0.00034
Cl30 0.00245 -0.00363 -0.00042
Cl31 -0.00040 -0.00011 -0.00088
Cl32 -0.00012 0.00007 0.00164

Cl22 moved by 0.01500 0.00000 0.00000
Na1 0.00072 -0.00041 0.00021
Na2 0.00043 -0.00038 0.00114
Na3 0.00119 -0.00031 -0.00074
Na4 -0.00028 -0.00015 0.00117
Na5 -0.00020 0.00010 -0.00023
Cu1 -0.00071 0.00175 0.00122
Cu2 -0.00076 -0.00070 -0.00127
Cu3 0.00035 -0.00010 -0.00004
Cu4 -0.00103 -0.00023 0.00052
Li1 -0.00203 -0.00008 -0.00011
Li2 0.00474 0.00046 -0.00175
Li3 0.00412 -0.00059 0.00090
Li4 0.00111 0.00252 0.00006
Li5 -0.00197 0.00081 -0.00087
Li6 -0.00098 0.00068 -0.00105
Li7 -0.00047 -0.00100 -0.00109
Li8 0.00033 -0.00017 -0.00122
Li9 -0.00013 0.00003 -0.00097
Li10 0.00036 -0.00013 -0.00101
Li11 0.00065 -0.00049 0.00087
Li12 0.00119 -0.00032 0.00032
Li13 -0.00080 0.00017 -0.00102
Li14 -0.00031 -0.00009 0.00048
Li15 0.00037 0.00008 -0.00012
Li16 0.00029 -0.00043 0.00132
Li17 -0.00025 0.00000 0.00066
Li18 0.00059 0.00017 0.00032
Li19 0.00024 0.00007 0.00030
Ag1 -0.00035 0.00035 -0.00079
Ag2 0.00048 -0.00054 0.00123
K1 0.00563 -0.00247 0.00922
K2 -0.00022 -0.00022 0.00024
Cl1 -0.00007 0.00032 -0.00030
Cl2 0.00046 -0.00010 0.00056
Cl3 0.00014 -0.00013 -0.00084
Cl4 -0.00087 -0.00204 0.00229
Cl5 0.00127 -0.00009 0.00006
Cl6 -0.00008 -0.00004 0.00041
Cl7 -0.00046 0.00033 -0.00068
Cl8 -0.00081 0.00029 -0.00011
Cl9 0.00076 0.00025 -0.00033
Cl10 0.00034 0.00001 -0.00013
Cl11 -0.00029 0.00078 0.00016
Cl12 -0.00078 0.00026 0.00002
Cl13 0.00071 -0.00422 -0.00246
Cl14 0.00045 0.00065 -0.00048
Cl15 0.00077 0.00089 0.00088
Cl16 0.00061 -0.00004 -0.00065
Cl17 0.00022 0.00049 0.00206
Cl18 0.00712 0.00670 -0.00479
Cl19 -0.00028 0.00007 0.00064
Cl20 -0.00106 0.00088 -0.00130
Cl21 0.00013 -0.00282 0.00008
Cl22 -0.04481 -0.00337 -0.00534
Cl23 0.00358 0.00236 0.00489
Cl24 -0.00133 -0.00074 -0.00078
Cl25 0.00108 -0.00012 -0.00013
Cl26 0.00747 0.00430 -0.00316
Cl27 -0.00186 -0.00028 -0.00161
Cl28 0.00498 -0.00072 0.00036
Cl29 0.00073 -0.00021 0.00027
Cl30 0.00125 -0.00024 0.00023
Cl31 -0.00030 0.00011 -0.00088
Cl32 0.00858 -0.00190 0.00309

Cl22 moved by -0.01500 0.00000 0.00000
Na1 0.00101 0.00043 0.00030
Na2 -0.00038 -0.00011 -0.00018
Na3 -0.00158 -0.00032 -0.00045
Na4 0.00010 -0.00027 0.00115
Na5 0.00003 -0.00009 0.00013
Cu1 -0.00020 -0.00251 -0.00238
Cu2 0.00118 0.00022 -0.00033
Cu3 -0.00032 0.00090 -0.00024
Cu4 -0.00039 -0.00047 0.00060
Li1 0.00153 0.00042 -0.00067
Li2 -0.00451 0.00073 0.00008
Li3 -0.00378 0.00002 -0.00240
Li4 -0.00378 -0.00135 -0.00035
Li5 0.00123 -0.00012 -0.00009
Li6 -0.00013 -0.00128 -0.00075
Li7 -0.00038 0.00039 -0.00083
Li8 0.00013 0.00057 -0.00138
Li9 0.00038 -0.00024 -0.00103
Li10 -0.00093 -0.00012 -0.00070
Li11 -0.00021 -0.00029 0.00056
Li12 -0.00030 0.00047 -0.00080
Li13 0.00004 -0.00003 -0.00022
Li14 -0.00002 0.00001 0.00054
Li15 0.00067 -0.00016 -0.00041
Li16 0.00018 -0.00049 0.00126
Li17 -0.00001 -0.00007 0.00120
Li18 0.00004 0.00036 0.00033
Li19 0.00061 -0.00003 0.00034
Ag1 0.00013 -0.00118 -0.00040
Ag2 -0.00078 -0.00039 0.00095
K1 -0.00582 0.00296 -0.00907
K2 0.00069 -0.00035 0.00000
Cl1 0.00033 0.00012 -0.00035
Cl2 -0.00008 -0.00023 0.00012
Cl3 -0.00020 -0.00004 -0.00075
Cl4 0.00059 0.00215 -0.00045
Cl5 0.00066 0.00004 -0.00092
Cl6 0.00046 -0.00007 0.00001
Cl7 0.00049 0.00038 0.00026
Cl8 0.00006 -0.00042 0.00005
Cl9 -0.00028 0.00031 -0.00020
Cl10 0.00016 -0.00006 -0.00003
Cl11 -0.00130 -0.00153 -0.00258
Cl12 -0.00096 0.00037 0.00011
Cl13 -0.00053 0.00341 0.00136
Cl14 -0.00042 0.00102 -0.00034
Cl15 -0.00031 0.00113 0.00078
Cl16 0.00026 0.00006 -0.00047
Cl17 0.00115 -0.00106 0.00196
Cl18 -0.00653 -0.00578 0.00648
Cl19 -0.00143 0.00042 0.00071
Cl20 -0.00042 0.00027 -0.00114
Cl21 0.00111 0.00216 0.00207
Cl22 0.04381 0.00362 0.00556
Cl23 -0.00053 -0.00244 -0.00053
Cl24 -0.00063 -0.00048 -0.00077
Cl25 -0.00092 0.00033 0.00064
Cl26 -0.00536 -0.00505 0.00464
Cl27 0.00072 0.00007 0.00302
Cl28 -0.00582 0.00162 -0.00121
Cl29 0.00048 -0.00012 -0.00083
Cl30 -0.00002 -0.00018 0.00035
Cl31 -0.00059 0.00017 -0.00020
Cl32 -0.00838 0.00218 -0.00219

Cl22 moved by 0.00396 0.01447 0.00000
Na1 0.00031 -0.00225 0.00025
Na2 0.00048 -0.00040 0.00174
Na3 0.00125 0.00192 -0.00125
Na4 -0.00012 -0.00036 0.00125
Na5 0.00048 -0.00007 0.00071
Cu1 0.00236 0.00510 0.00128
Cu2 -0.00076 0.00026 -0.00141
Cu3 -0.00003 -0.00048 -0.00016
Cu4 -0.00089 -0.00019 0.00069
Li1 -0.00149 0.00086 -0.00070
Li2 -0.00054 0.00408 0.00012
Li3 0.00157 0.00268 0.00035
Li4 0.00090 0.01260 -0.00019
Li5 -0.00128 0.00081 0.00013
Li6 0.00066 -0.00082 -0.00064
Li7 -0.00112 -0.00281 -0.00091
Li8 -0.00024 -0.00198 -0.00139
Li9 0.00124 -0.00041 -0.00184
Li10 -0.00029 -0.00011 -0.00232
Li11 0.00025 -0.00031 0.00066
Li12 0.00019 0.00010 0.00111
Li13 -0.00084 0.00032 -0.00151
Li14 -0.00024 -0.00026 0.00059
Li15 0.00055 0.00017 -0.00042
Li16 0.00023 -0.00051 0.00164
Li17 -0.00034 0.00019 0.00040
Li18 0.00027 0.00016 0.00030
Li19 0.00056 0.00012 0.00020
Ag1 0.00089 -0.00098 0.00052
Ag2 -0.00019 -0.00044 -0.00028
K1 -0.00193 0.00153 -0.00325
K2 0.00056 -0.00060 -0.00025
Cl1 0.00019 0.00023 -0.00072
Cl2 0.00033 0.00055 0.00046
Cl3 -0.00002 -0.00007 -0.00093
Cl4 -0.00232 0.00668 -0.00443
Cl5 0.00102 -0.00005 -0.00050
Cl6 0.00013 -0.00010 0.00067
Cl7 -0.00023 -0.00035 -0.00022
Cl8 -0.00002 0.00091 -0.00001
Cl9 0.00038 -0.00022 -0.00018
Cl10 0.00027 0.00010 0.00010
Cl11 0.00073 0.00061 0.00058
Cl12 -0.00093 0.00029 0.00057
Cl13 -0.00365 0.00520 0.00307
Cl14 0.00047 0.00137 -0.00057
Cl15 0.00037 0.00204 0.00065
Cl16 0.00038 -0.00006 -0.00033
Cl17 0.00124 0.00203 0.00196
Cl18 0.01298 0.00801 -0.00881
Cl19 -0.00113 0.00124 0.00073
Cl20 -0.00069 0.00142 -0.00122
Cl21 -0.00866 0.01219 0.00743
Cl22 -0.01532 -0.06142 0.00371
Cl23 0.00521 0.00285 0.00612
Cl24 -0.00112 -0.00023 -0.00122
Cl25 0.00016 -0.00057 0.00036
Cl26 0.00807 0.00275 -0.00311
Cl27 -0.00095 -0.00167 0.00110
Cl28 -0.00016 -0.00092 -0.00044
Cl29 0.00052 -0.00056 -0.00028
Cl30 0.00048 0.00098 0.00031
Cl31 -0.00037 0.00013 -0.00097
Cl32 0.00021 -0.00130 0.00062

Cl22 moved by -0.00396 -0.01447 0.00000
Na1 0.00141 0.00226 0.00026
Na2 -0.00043 -0.00009 -0.00078
Na3 -0.00137 -0.00257 -0.00012
Na4 -0.00006 -0.00005 0.00106
Na5 -0.00064 0.00009 -0.00081
Cu1 -0.00390 -0.00742 -0.00257
Cu2 0.00116 -0.00072 -0.00018
Cu3 0.00006 0.00127 -0.00011
Cu4 -0.00052 -0.00052 0.00044
Li1 0.00100 -0.00054 -0.00008
Li2 0.00027 -0.00269 -0.00142
Li3 -0.00108 -0.00325 -0.00158
Li4 -0.00325 -0.01002 -0.00008
Li5 0.00053 -0.00011 -0.00111
Li6 -0.00175 0.00024 -0.00116
Li7 0.00028 0.00220 -0.00101
Li8 0.00069 0.00237 -0.00121
Li9 -0.00099 0.00020 -0.00015
Li10 -0.00027 -0.00014 0.00061
Li11 0.00018 -0.00047 0.00077
Li12 0.00069 0.00005 -0.00158
Li13 0.00007 -0.00019 0.00026
Li14 -0.00008 0.00019 0.00043
Li15 0.00050 -0.00025 -0.00011
Li16 0.00024 -0.00041 0.00094
Li17 0.00008 -0.00025 0.00145
Li18 0.00036 0.00038 0.00036
Li19 0.00030 -0.00008 0.00044
Ag1 -0.00111 0.00014 -0.00172
Ag2 -0.00012 -0.00048 0.00245
K1 0.00167 -0.00089 0.00308
K2 -0.00008 0.00003 0.00049
Cl1 0.00008 0.00021 0.00006
Cl2 0.00004 -0.00088 0.00022
Cl3 -0.00004 -0.00010 -0.00065
Cl4 0.00198 -0.00643 0.00613
Cl5 0.00091 -0.00001 -0.00036
Cl6 0.00025 -0.00001 -0.00026
Cl7 0.00027 0.00105 -0.00020
Cl8 -0.00073 -0.00103 -0.00005
Cl9 0.00010 0.00078 -0.00035
Cl10 0.00023 -0.00015 -0.00026
Cl11 -0.00230 -0.00135 -0.00299
Cl12 -0.00081 0.00034 -0.00044
Cl13 0.00373 -0.00593 -0.00411
Cl14 -0.00045 0.00029 -0.00025
Cl15 0.00010 -0.00004 0.00101
Cl16 0.00048 0.00007 -0.00078
Cl17 0.00015 -0.00254 0.00206
Cl18 -0.01263 -0.00711 0.01065
Cl19 -0.00058 -0.00074 0.00062
Cl20 -0.00080 -0.00027 -0.00122
Cl21 0.01018 -0.01313 -0.00547
Cl22 0.01482 0.06168 -0.00343
Cl23 -0.00223 -0.00297 -0.00182
Cl24 -0.00085 -0.00099 -0.00033
Cl25 -0.00001 0.00079 0.00016
Cl26 -0.00593 -0.00357 0.00460
Cl27 -0.00019 0.00146 0.00032
Cl28 -0.00083 0.00187 -0.00045
Cl29 0.00069 0.00022 -0.00026
Cl30 0.00075 -0.00141 0.00026
Cl31 -0.00052 0.00015 -0.00010
Cl32 0.00028 0.00148 0.00037

Cl22 moved by 0.00303 0.00504 0.01380
Na1 0.00061 -0.00087 0.00053
Na2 0.00033 0.00016 0.00032
Na3 0.00101 0.00049 0.00071
Na4 -0.00009 -0.00023 0.00063
Na5 -0.00017 0.00018 -0.00044
Cu1 0.00186 0.00227 0.00044
Cu2 -0.00039 -0.00022 0.00017
Cu3 0.00027 -0.00035 0.00025
Cu4 -0.00093 -0.00021 0.00039
Li1 -0.00113 0.00029 0.00056
Li2 -0.00124 0.00209 0.00342
Li3 0.00257 0.00033 0.00492
Li4 -0.00034 0.00417 0.00232
Li5 -0.00071 0.00054 -0.00046
Li6 -0.00034 -0.00016 0.00030
Li7 -0.00079 -0.00116 -0.00051
Li8 0.00021 -0.00038 -0.00094
Li9 0.00067 -0.00030 -0.00130
Li10 -0.00037 -0.00114 -0.00183
Li11 -0.00042 -0.00026 -0.00068
Li12 0.00095 0.00097 -0.00035
Li13 -0.00074 0.00008 -0.00162
Li14 -0.00027 -0.00008 -0.00008
Li15 0.00158 -0.00027 -0.00120
Li16 0.00032 -0.00014 0.00081
Li17 -0.00036 -0.00026 -0.00005
Li18 0.00027 0.00027 -0.00058
Li19 0.00084 -0.00008 -0.00048
Ag1 0.00035 -0.00039 0.00057
Ag2 -0.00015 -0.00107 -0.00055
K1 0.00918 -0.00426 0.01607
K2 0.00053 -0.00052 -0.00031
Cl1 0.00015 -0.00022 0.00034
Cl2 0.00042 0.00004 0.00111
Cl3 -0.00003 -0.00022 -0.00030
Cl4 0.00020 -0.00321 0.00139
Cl5 0.00142 -0.00019 0.00089
Cl6 0.00044 0.00031 0.00131
Cl7 -0.00046 0.00025 0.00148
Cl8 -0.00043 0.00027 0.00031
Cl9 0.00018 0.00014 0.00005
Cl10 0.00010 0.00018 0.00129
Cl11 0.00101 0.00144 0.00038
Cl12 -0.00100 0.00068 0.00079
Cl13 -0.00321 0.00533 0.00121
Cl14 0.00012 0.00099 -0.00031
Cl15 0.00022 0.00132 0.00012
Cl16 0.00023 0.00018 0.00016
Cl17 0.00092 0.00067 0.00112
Cl18 0.00138 0.00065 -0.00221
Cl19 -0.00090 0.00053 -0.00003
Cl20 -0.00075 0.00095 -0.00070
Cl21 -0.00434 0.00729 0.00307
Cl22 -0.01566 -0.01678 -0.04692
Cl23 0.00520 0.00323 0.00526
Cl24 -0.00108 -0.00108 -0.00107
Cl25 -0.00021 0.00007 0.00028
Cl26 0.00073 -0.00118 -0.00063
Cl27 -0.00282 0.00050 0.01126
Cl28 0.00111 -0.00030 -0.00131
Cl29 0.00113 -0.00038 0.00046
Cl30 0.00055 0.00009 0.00038
Cl31 -0.00060 -0.00014 -0.00018
Cl32 0.00285 -0.00094 -0.00007

Cl22 moved by -0.00303 -0.00504 -0.01380
Na1 0.00111 0.00087 -0.00001
Na2 -0.00027 -0.00064 0.00064
Na3 -0.00118 -0.00114 -0.00204
Na4 -0.00009 -0.00019 0.00169
Na5 0.00001 -0.00017 0.00033
Cu1 -0.00297 -0.00321 -0.00148
Cu2 0.00080 -0.00025 -0.00175
Cu3 -0.00024 0.00114 -0.00051
Cu4 -0.00049 -0.00050 0.00074
Li1 0.00063 0.00003 -0.00135
Li2 0.00112 -0.00077 -0.00480
Li3 -0.00251 -0.00083 -0.00673
Li4 -0.00228 -0.00287 -0.00265
Li5 -0.00003 0.00015 -0.00053
Li6 -0.00077 -0.00042 -0.00208
Li7 -0.00006 0.00057 -0.00140
Li8 0.00024 0.00079 -0.00167
Li9 -0.00042 0.00009 -0.00070
Li10 -0.00020 0.00091 0.00012
Li11 0.00087 -0.00053 0.00212
Li12 -0.00007 -0.00083 -0.00014
Li13 -0.00001 0.00006 0.00038
Li14 -0.00006 0.00000 0.00109
Li15 -0.00056 0.00019 0.00067
Li16 0.00015 -0.00078 0.00177
Li17 0.00010 0.00020 0.00190
Li18 0.00036 0.00026 0.00122
Li19 0.00002 0.00012 0.00112
Ag1 -0.00057 -0.00045 -0.00176
Ag2 -0.00015 0.00013 0.00273
K1 -0.00894 0.00449 -0.01543
K2 -0.00006 -0.00005 0.00056
Cl1 0.00011 0.00066 -0.00099
Cl2 -0.00005 -0.00038 -0.00042
Cl3 -0.00003 0.00005 -0.00129
Cl4 -0.00048 0.00334 0.00046
Cl5 0.00052 0.00014 -0.00174
Cl6 -0.00006 -0.00042 -0.00090
Cl7 0.00048 0.00046 -0.00188
Cl8 -0.00032 -0.00040 -0.00036
Cl9 0.00030 0.00042 -0.00058
Cl10 0.00040 -0.00023 -0.00147
Cl11 -0.00257 -0.00216 -0.00278
Cl12 -0.00074 -0.00006 -0.00065
Cl13 0.00331 -0.00606 -0.00230
Cl14 -0.00009 0.00068 -0.00051
Cl15 0.00024 0.00069 0.00154
Cl16 0.00063 -0.00017 -0.00128
Cl17 0.00046 -0.00124 0.00290
Cl18 -0.00066 0.00042 0.00378
Cl19 -0.00082 -0.00003 0.00139
Cl20 -0.00074 0.00020 -0.00174
Cl21 0.00569 -0.00806 -0.00094
Cl22 0.01465 0.01723 0.04705
Cl23 -0.00221 -0.00336 -0.00094
Cl24 -0.00089 -0.00014 -0.00048
Cl25 0.00036 0.00015 0.00025
Cl26 0.00121 0.00027 0.00224
Cl27 0.00178 -0.00073 -0.01023
Cl28 -0.00211 0.00125 0.00041
Cl29 0.00007 0.00004 -0.00102
Cl30 0.00068 -0.00051 0.00021
Cl31 -0.00028 0.00043 -0.00088
Cl32 -0.00239 0.00115 0.00108

Cl23 moved by 0.01500 0.00000 0.00000
Na1 0.00140 -0.00001 0.00081
Na2 0.00007 -0.00029 0.00020
Na3 0.00044 -0.00062 -0.00048
Na4 -0.00019 -0.00010 0.00093
Na5 -0.00005 -0.00045 -0.00002
Cu1 0.00340 0.00098 0.00864
Cu2 -0.00014 -0.00004 -0.00068
Cu3 0.00004 0.00048 -0.00024
Cu4 -0.00081 -0.00032 0.00053
Li1 0.00357 -0.00039 -0.00081
Li2 -0.00208 0.00026 -0.00025
Li3 0.00291 -0.00055 -0.00059
Li4 -0.00120 0.00004 0.00005
Li5 -0.00079 0.00139 -0.00072
Li6 -0.00051 -0.00050 -0.00088
Li7 -0.00066 0.00077 -0.00112
Li8 0.00287 0.00030 -0.00127
Li9 -0.00205 -0.00051 -0.00068
Li10 0.00378 -0.00056 -0.00258
Li11 0.00088 -0.00075 0.00110
Li12 0.00053 -0.00029 -0.00031
Li13 0.00138 0.00033 -0.00163
Li14 -0.00068 0.00011 0.00068
Li15 -0.00082 0.00034 -0.00077
Li16 0.00015 -0.00051 0.00121
Li17 -0.00027 0.00005 0.00100
Li18 0.00131 0.00014 0.00019
Li19 -0.00014 0.00015 -0.00035
Ag1 -0.00189 0.00010 -0.00102
Ag2 0.00021 -0.00051 0.00112
K1 -0.00042 0.00026 -0.00047
K2 0.00007 -0.00023 0.00014
Cl1 -0.00027 0.00049 -0.00038
Cl2 0.00335 0.00405 0.00490
Cl3 0.00026 0.00003 -0.00045
Cl4 -0.00073 0.00075 0.00090
Cl5 0.00109 -0.00009 -0.00052
Cl6 -0.00069 -0.00010 -0.00184
Cl7 -0.00019 0.00037 0.00016
Cl8 0.00005 -0.00399 -0.00164
Cl9 0.00033 0.00030 -0.00027
Cl10 0.00043 -0.00008 -0.00029
Cl11 -0.00063 -0.00039 -0.00119
Cl12 0.00022 0.00020 -0.00025
Cl13 -0.00034 -0.00014 -0.00071
Cl14 -0.00004 0.00076 -0.00068
Cl15 0.00081 0.00069 0.00074
Cl16 0.00062 -0.00015 0.00018
Cl17 0.00025 -0.00137 0.00253
Cl18 -0.00147 0.00054 0.00304
Cl19 0.00563 0.00439 -0.00297
Cl20 -0.00091 0.00058 -0.00105
Cl21 0.01527 -0.00479 0.00341
Cl22 0.00161 0.00332 0.00239
Cl23 -0.04995 0.00132 -0.00660
Cl24 -0.00103 -0.00071 -0.00047
Cl25 0.00761 -0.00196 0.00167
Cl26 0.00162 -0.00066 0.00084
Cl27 0.00459 0.00395 -0.00182
Cl28 0.00059 0.00035 -0.00101
Cl29 -0.00022 -0.00198 0.00097
Cl30 0.00133 -0.00050 0.00032
Cl31 0.00014 -0.00013 -0.00059
Cl32 0.00040 -0.00416 -0.00112

Cl23 moved by -0.01500 0.00000 0.00000
Na1 0.00032 0.00002 -0.00030
Na2 -0.00001 -0.00021 0.00077
Na3 -0.00057 -0.00004 -0.00088
Na4 0.00001 -0.00032 0.00139
Na5 -0.00011 0.00046 -0.00008
Cu1 -0.00417 -0.00167 -0.00905
Cu2 0.00055 -0.00044 -0.00091
Cu3 -0.00001 0.00032 -0.00004
Cu4 -0.00060 -0.00039 0.00060
Li1 -0.00454 0.00090 0.00038
Li2 0.00183 0.00109 -0.00108
Li3 -0.00242 -0.00001 -0.00066
Li4 -0.00144 0.00113 -0.00033
Li5 0.00005 -0.00070 -0.00026
Li6 -0.00059 -0.00008 -0.00091
Li7 -0.00018 -0.00136 -0.00080
Li8 -0.00242 0.00007 -0.00133
Li9 0.00230 0.00031 -0.00131
Li10 -0.00388 0.00019 0.00053
Li11 -0.00043 -0.00003 0.00035
Li12 0.00035 0.00042 -0.00017
Li13 -0.00222 -0.00017 0.00025
Li14 0.00036 -0.00018 0.00034
Li15 0.00186 -0.00042 0.00026
Li16 0.00032 -0.00042 0.00137
Li17 0.00002 -0.00011 0.00086
Li18 -0.00068 0.00038 0.00046
Li19 0.00100 -0.00010 0.00099
Ag1 0.00167 -0.00094 -0.00020
Ag2 -0.00052 -0.00042 0.00105
K1 0.00021 0.00031 0.00038
K2 0.00041 -0.00033 0.00010
Cl1 0.00053 -0.00005 -0.00028
Cl2 -0.00301 -0.00445 -0.00430
Cl3 -0.00032 -0.00020 -0.00114
Cl4 0.00043 -0.00060 0.00092
Cl5 0.00083 0.00004 -0.00034
Cl6 0.00105 -0.00001 0.00230
Cl7 0.00023 0.00034 -0.00058
Cl8 -0.00083 0.00385 0.00158
Cl9 0.00015 0.00026 -0.00026
Cl10 0.00007 0.00002 0.00012
Cl11 -0.00097 -0.00037 -0.00124
Cl12 -0.00195 0.00042 0.00037
Cl13 0.00050 -0.00068 -0.00038
Cl14 0.00007 0.00091 -0.00014
Cl15 -0.00035 0.00130 0.00093
Cl16 0.00025 0.00016 -0.00130
Cl17 0.00112 0.00080 0.00148
Cl18 0.00215 0.00049 -0.00150
Cl19 -0.00744 -0.00400 0.00440
Cl20 -0.00057 0.00056 -0.00139
Cl21 -0.01365 0.00399 -0.00121
Cl22 -0.00250 -0.00328 -0.00235
Cl23 0.05275 -0.00136 0.01039
Cl24 -0.00094 -0.00050 -0.00108
Cl25 -0.00765 0.00225 -0.00119
Cl26 0.00038 -0.00020 0.00075
Cl27 -0.00561 -0.00406 0.00311
Cl28 -0.00157 0.00060 0.00014
Cl29 0.00144 0.00161 -0.00151
Cl30 -0.00010 0.00007 0.00026
Cl31 -0.00103 0.00042 -0.00049
Cl32 0.00008 0.00436 0.00210

Cl23 moved by 0.00396 0.01447 0.00000
Na1 0.00092 -0.00001 0.00108
Na2 -0.00001 -0.00032 0.00041
Na3 -0.00002 -0.00032 -0.00159
Na4 0.00032 -0.00031 0.00180
Na5 -0.00045 -0.00153 -0.00007
Cu1 0.00112 0.00054 0.00143
Cu2 0.00050 -0.00044 -0.00109
Cu3 0.00025 0.00024 0.00060
Cu4 -0.00063 -0.00032 0.00048
Li1 0.00000 0.00284 -0.00017
Li2 -0.00100 0.00098 -0.00093
Li3 0.00015 0.00013 -0.00075
Li4 -0.00158 -0.00074 -0.00010
Li5 0.00067 -0.00009 -0.00019
Li6 -0.00097 -0.00210 -0.00085
Li7 0.00037 -0.00064 -0.00048
Li8 0.00170 0.00599 -0.00115
Li9 -0.00098 0.00030 -0.00109
Li10 0.00040 0.00249 -0.00087
Li11 -0.00008 -0.00032 0.00185
Li12 0.00005 -0.00172 -0.00020
Li13 0.00010 0.00269 -0.00087
Li14 0.00062 -0.00029 -0.00004
Li15 -0.00017 0.00038 0.00027
Li16 0.00022 -0.00063 0.00139
Li17 -0.00010 0.00012 0.00085
Li18 0.00058 0.00016 -0.00084
Li19 -0.00009 0.00028 -0.00055
Ag1 -0.00093 -0.00006 -0.00009
Ag2 -0.00015 -0.00038 0.00104
K1 -0.00029 0.00046 -0.00050
K2 0.00021 -0.00039 0.00016
Cl1 0.00031 0.00096 -0.00032
Cl2 0.00495 0.00331 0.00577
Cl3 0.00013 0.00050 -0.00070
Cl4 0.00037 0.00215 0.00084
Cl5 0.00091 -0.00002 -0.00007
Cl6 -0.00009 -0.00117 0.00021
Cl7 -0.00007 0.00031 0.00021
Cl8 -0.00397 0.00577 0.00300
Cl9 0.00019 0.00026 -0.00013
Cl10 0.00031 -0.00012 -0.00044
Cl11 -0.00073 0.00002 -0.00138
Cl12 -0.00070 -0.00017 0.00011
Cl13 0.00018 0.00019 -0.00048
Cl14 -0.00005 0.00083 -0.00067
Cl15 0.00019 0.00208 0.00093
Cl16 0.00036 -0.00045 -0.00054
Cl17 -0.00022 0.00180 -0.00023
Cl18 0.00004 -0.00086 0.00124
Cl19 0.00500 0.00289 -0.00260
Cl20 -0.00067 0.00054 -0.00158
Cl21 0.00100 -0.00185 0.00135
Cl22 0.00242 0.00316 0.00277
Cl23 -0.01061 -0.04215 -0.00253
Cl24 -0.00105 -0.00066 -0.00078
Cl25 0.00016 -0.00097 0.00031
Cl26 0.00107 0.00025 0.00077
Cl27 0.00483 0.00274 -0.00191
Cl28 -0.00058 -0.00014 -0.00033
Cl29 -0.00121 0.00502 -0.00513
Cl30 0.00051 0.00060 0.00018
Cl31 -0.00054 0.00086 -0.00061
Cl32 -0.00320 0.00728 0.00374

Cl23 moved by -0.00396 -0.01447 0.00000
Na1 0.00080 0.00001 -0.00057
Na2 0.00007 -0.00017 0.00055
Na3 -0.00011 -0.00035 0.00022
Na4 -0.00050 -0.00011 0.00052
Na5 0.00029 0.00155 -0.00003
Cu1 -0.00220 -0.00128 -0.00268
Cu2 -0.00008 -0.00003 -0.00051
Cu3 -0.00023 0.00057 -0.00089
Cu4 -0.00078 -0.00039 0.00065
Li1 -0.00047 -0.00253 -0.00062
Li2 0.00073 0.00039 -0.00037
Li3 0.00051 -0.00015 -0.00047
Li4 -0.00106 0.00191 -0.00019
Li5 -0.00140 0.00079 -0.00078
Li6 -0.00012 0.00150 -0.00095
Li7 -0.00122 0.00004 -0.00144
Li8 -0.00149 -0.00663 -0.00141
Li9 0.00123 -0.00051 -0.00091
Li10 -0.00098 -0.00273 -0.00081
Li11 0.00052 -0.00045 -0.00041
Li12 0.00082 0.00186 -0.00027
Li13 -0.00086 -0.00257 -0.00036
Li14 -0.00095 0.00021 0.00106
Li15 0.00120 -0.00046 -0.00080
Li16 0.00025 -0.00030 0.00119
Li17 -0.00015 -0.00019 0.00100
Li18 0.00004 0.00036 0.00150
Li19 0.00094 -0.00024 0.00120
Ag1 0.00071 -0.00078 -0.00110
Ag2 -0.00016 -0.00055 0.00113
K1 0.00007 0.00011 0.00041
K2 0.00026 -0.00018 0.00008
Cl1 -0.00004 -0.00052 -0.00033
Cl2 -0.00467 -0.00368 -0.00519
Cl3 -0.00020 -0.00067 -0.00089
Cl4 -0.00067 -0.00201 0.00098
Cl5 0.00101 -0.00003 -0.00079
Cl6 0.00046 0.00106 0.00024
Cl7 0.00010 0.00041 -0.00063
Cl8 0.00330 -0.00598 -0.00312
Cl9 0.00029 0.00030 -0.00040
Cl10 0.00019 0.00006 0.00027
Cl11 -0.00087 -0.00079 -0.00106
Cl12 -0.00104 0.00080 0.00003
Cl13 -0.00003 -0.00100 -0.00061
Cl14 0.00008 0.00084 -0.00015
Cl15 0.00028 -0.00007 0.00074
Cl16 0.00050 0.00046 -0.00057
Cl17 0.00161 -0.00241 0.00429
Cl18 0.00062 0.00189 0.00030
Cl19 -0.00682 -0.00243 0.00401
Cl20 -0.00081 0.00061 -0.00086
Cl21 0.00024 0.00117 0.00076
Cl22 -0.00329 -0.00314 -0.00272
Cl23 0.01394 0.04259 0.00708
Cl24 -0.00091 -0.00055 -0.00077
Cl25 0.00004 0.00118 0.00022
Cl26 0.00093 -0.00112 0.00080
Cl27 -0.00584 -0.00291 0.00321
Cl28 -0.00040 0.00107 -0.00056
Cl29 0.00238 -0.00528 0.00447
Cl30 0.00072 -0.00102 0.00041
Cl31 -0.00035 -0.00058 -0.00047
Cl32 0.00356 -0.00695 -0.00269

Cl23 moved by 0.00303 0.00504 0.01380
Na1 0.00139 0.00106 0.00003
Na2 -0.00040 -0.00010 -0.00122
Na3 0.00011 -0.00151 -0.00159
Na4 -0.00019 0.00002 0.00050
Na5 -0.00026 -0.00059 0.00030
Cu1 0.00919 0.00046 0.01037
Cu2 0.00062 -0.00045 -0.00089
Cu3 0.00016 0.00058 -0.00054
Cu4 -0.00049 -0.00045 -0.00014
Li1 -0.00231 0.00184 0.00356
Li2 -0.00108 0.00038 0.00065
Li3 0.00064 0.00050 0.00217
Li4 -0.00132 -0.00018 0.00027
Li5 -0.00023 0.00061 0.00069
Li6 -0.00087 -0.00091 -0.00048
Li7 -0.00005 0.00014 0.00026
Li8 0.00059 0.00152 0.00145
Li9 -0.00127 -0.00005 0.00066
Li10 0.00056 0.00071 0.00174
Li11 0.00072 0.00039 0.00036
Li12 0.00022 -0.00060 0.00023
Li13 -0.00056 0.00116 0.00059
Li14 0.00046 -0.00023 0.00016
Li15 0.00028 0.00012 -0.00031
Li16 0.00027 -0.00049 0.00062
Li17 0.00087 -0.00026 -0.00003
Li18 0.00059 -0.00076 -0.00097
Li19 -0.00015 0.00006 -0.00105
Ag1 -0.00057 -0.00021 -0.00103
Ag2 -0.00047 -0.00028 -0.00037
K1 -0.00057 0.00013 -0.00115
K2 0.00018 -0.00019 -0.00049
Cl1 0.00004 0.00052 0.00014
Cl2 0.00629 0.00556 0.00575
Cl3 0.00033 0.00016 0.00012
Cl4 0.00005 0.00089 -0.00004
Cl5 0.00065 0.00038 0.00037
Cl6 -0.00204 0.00012 0.00871
Cl7 0.00034 0.00103 0.00110
Cl8 -0.00322 0.00514 0.00115
Cl9 0.00009 0.00051 0.00043
Cl10 -0.00002 -0.00036 0.00034
Cl11 -0.00088 -0.00031 -0.00041
Cl12 -0.00105 0.00032 0.00006
Cl13 0.00002 -0.00015 -0.00010
Cl14 -0.00022 0.00071 0.00012
Cl15 0.00005 0.00106 0.00096
Cl16 0.00086 -0.00030 0.00042
Cl17 0.00075 -0.00212 0.00220
Cl18 -0.00266 0.00037 0.01662
Cl19 -0.00070 -0.00059 -0.00069
Cl20 -0.00082 -0.00015 -0.00027
Cl21 0.00909 -0.00334 0.00065
Cl22 0.00331 0.00461 0.00267
Cl23 -0.01663 -0.01697 -0.05376
Cl24 -0.00081 -0.00088 -0.00016
Cl25 0.00261 -0.00080 -0.00073
Cl26 0.00108 -0.00021 -0.00016
Cl27 -0.00084 -0.00071 -0.00038
Cl28 -0.00073 0.00065 -0.00039
Cl29 0.00097 -0.00366 0.00074
Cl30 0.00062 -0.00009 -0.00058
Cl31 -0.00050 0.00031 -0.00044
Cl32 -0.00210 0.00582 0.00119

Cl23 moved by -0.00303 -0.00504 -0.01380
Na1 0.00033 -0.00104 0.00049
Na2 0.00045 -0.00039 0.00218
Na3 -0.00024 0.00084 0.00023
Na4 0.00001 -0.00044 0.00182
Na5 0.00010 0.00062 -0.00040
Cu1 -0.00906 -0.00132 -0.01027
Cu2 -0.00021 -0.00002 -0.00070
Cu3 -0.00014 0.00021 0.00027
Cu4 -0.00092 -0.00025 0.00127
Li1 0.00167 -0.00148 -0.00430
Li2 0.00082 0.00099 -0.00196
Li3 -0.00014 -0.00102 -0.00343
Li4 -0.00131 0.00134 -0.00055
Li5 -0.00051 0.00009 -0.00167
Li6 -0.00023 0.00031 -0.00132
Li7 -0.00080 -0.00075 -0.00218
Li8 -0.00016 -0.00120 -0.00403
Li9 0.00153 -0.00017 -0.00268
Li10 -0.00104 -0.00096 -0.00349
Li11 -0.00029 -0.00118 0.00107
Li12 0.00066 0.00075 -0.00071
Li13 -0.00043 -0.00094 -0.00219
Li14 -0.00078 0.00015 0.00086
Li15 0.00076 -0.00020 -0.00022
Li16 0.00020 -0.00044 0.00196
Li17 -0.00115 0.00020 0.00189
Li18 0.00003 0.00130 0.00162
Li19 0.00101 -0.00002 0.00171
Ag1 0.00035 -0.00063 -0.00015
Ag2 0.00017 -0.00066 0.00256
K1 0.00035 0.00045 0.00107
K2 0.00030 -0.00038 0.00074
Cl1 0.00022 -0.00009 -0.00079
Cl2 -0.00611 -0.00606 -0.00521
Cl3 -0.00039 -0.00034 -0.00171
Cl4 -0.00034 -0.00075 0.00186
Cl5 0.00128 -0.00044 -0.00123
Cl6 0.00249 -0.00023 -0.00853
Cl7 -0.00030 -0.00032 -0.00152
Cl8 0.00252 -0.00533 -0.00120
Cl9 0.00039 0.00005 -0.00096
Cl10 0.00052 0.00032 -0.00050
Cl11 -0.00072 -0.00045 -0.00204
Cl12 -0.00070 0.00031 0.00008
Cl13 0.00014 -0.00066 -0.00100
Cl14 0.00024 0.00096 -0.00094
Cl15 0.00041 0.00095 0.00070
Cl16 -0.00001 0.00032 -0.00154
Cl17 0.00063 0.00155 0.00181
Cl18 0.00324 0.00066 -0.01463
Cl19 -0.00098 0.00110 0.00203
Cl20 -0.00067 0.00130 -0.00217
Cl21 -0.00775 0.00262 0.00147
Cl22 -0.00412 -0.00451 -0.00260
Cl23 0.01889 0.01707 0.05716
Cl24 -0.00115 -0.00034 -0.00140
Cl25 -0.00243 0.00101 0.00127
Cl26 0.00092 -0.00066 0.00174
Cl27 -0.00031 0.00047 0.00176
Cl28 -0.00025 0.00029 -0.00049
Cl29 0.00025 0.00333 -0.00127
Cl30 0.00060 -0.00033 0.00117
Cl31 -0.00039 -0.00003 -0.00062
Cl32 0.00251 -0.00553 -0.00020

Cl24 moved by 0.01500 0.00000 0.00000
Na1 -0.00100 0.00019 0.00059
Na2 0.00466 -0.00192 -0.00157
Na3 -0.00044 0.00026 -0.00068
Na4 -0.00139 0.00064 0.00063
Na5 -0.00045 0.00017 -0.00001
Cu1 0.00001 -0.00029 -0.00095
Cu2 0.00082 -0.00042 -0.00084
Cu3 0.01274 0.02458 0.00560
Cu4 -0.00129 -0.00148 -0.00032
Li1 -0.00100 0.00043 -0.00060
Li2 0.00012 0.00048 -0.00039
Li3 0.00023 -0.00029 -0.00056
Li4 -0.00127 -0.00003 0.00004
Li5 -0.00057 0.00042 -0.00045
Li6 -0.00102 -0.00021 -0.00073
Li7 0.00038 -0.00037 -0.00101
Li8 -0.00012 0.00042 -0.00186
Li9 -0.00007 -0.00007 -0.00095
Li10 0.00013 -0.00019 -0.00059
Li11 0.00073 -0.00083 0.00142
Li12 0.00092 -0.00011 -0.00003
Li13 -0.00053 0.00004 -0.00058
Li14 -0.00024 -0.00006 0.00014
Li15 0.00049 0.00003 -0.00018
Li16 0.00396 -0.00025 0.00296
Li17 -0.00001 -0.00046 0.00085
Li18 0.00081 0.00037 0.00025
Li19 0.00001 -0.00008 0.00029
Ag1 0.00861 0.00062 -0.01047
Ag2 -0.00013 -0.00139 0.00076
K1 0.00122 0.00391 -0.00053
K2 0.00045 0.00105 -0.00008
Cl1 -0.00029 -0.00013 -0.00241
Cl2 0.00038 -0.00020 0.00032
Cl3 0.00096 -0.00011 -0.00019
Cl4 0.00014 0.00035 0.00102
Cl5 0.00106 0.00131 0.00074
Cl6 -0.00023 0.00027 0.00003
Cl7 -0.00005 -0.00065 -0.00042
Cl8 -0.00074 -0.00012 0.00025
Cl9 0.00048 0.00022 -0.00009
Cl10 -0.00144 -0.00106 0.00060
Cl11 -0.00069 -0.00097 0.00010
Cl12 -0.00074 0.00044 0.00011
Cl13 0.00070 -0.00051 -0.00035
Cl14 0.01734 0.00152 0.00520
Cl15 -0.00112 -0.00262 -0.00022
Cl16 0.00115 -0.00003 -0.00076
Cl17 0.00410 0.00183 0.00813
Cl18 0.00482 -0.00140 0.00267
Cl19 -0.00147 0.00054 0.00117
Cl20 0.01125 0.00460 -0.00796
Cl21 -0.00115 0.00027 -0.00159
Cl22 -0.00081 -0.00005 -0.00001
Cl23 0.00149 -0.00008 0.00241
Cl24 -0.06387 -0.02981 0.00121
Cl25 0.00023 0.00007 0.00011
Cl26 0.00043 -0.00019 0.00041
Cl27 -0.00077 0.00009 0.00059
Cl28 0.00019 0.00188 -0.00109
Cl29 0.00081 -0.00022 -0.00062
Cl30 0.00073 -0.00023 0.00024
Cl31 -0.00046 0.00001 -0.00006
Cl32 0.00075 -0.00017 0.00029

Cl24 moved by -0.01500 0.00000 0.00000
Na1 0.00272 -0.00017 -0.00005
Na2 -0.00504 0.00165 0.00278
Na3 0.00031 -0.00094 -0.00069
Na4 0.00122 -0.00106 0.00168
Na5 0.00029 -0.00016 -0.00009
Cu1 -0.00101 -0.00039 -0.00019
Cu2 -0.00040 -0.00006 -0.00076
Cu3 -0.01319 -0.02509 -0.00628
Cu4 -0.00012 0.00075 0.00144
Li1 0.00051 -0.00010 -0.00017
Li2 -0.00038 0.00088 -0.00092
Li3 0.00025 -0.00030 -0.00069
Li4 -0.00137 0.00120 -0.00033
Li5 -0.00016 0.00027 -0.00054
Li6 -0.00007 -0.00038 -0.00107
Li7 -0.00123 -0.00023 -0.00091
Li8 0.00058 -0.00003 -0.00074
Li9 0.00033 -0.00014 -0.00106
Li10 -0.00069 -0.00005 -0.00111
Li11 -0.00030 0.00004 0.00002
Li12 -0.00005 0.00026 -0.00045
Li13 -0.00023 0.00010 -0.00066
Li14 -0.00008 -0.00002 0.00087
Li15 0.00055 -0.00011 -0.00034
Li16 -0.00346 -0.00067 -0.00026
Li17 -0.00025 0.00039 0.00101
Li18 -0.00018 0.00017 0.00040
Li19 0.00085 0.00012 0.00035
Ag1 -0.00839 -0.00142 0.00861
Ag2 -0.00018 0.00048 0.00142
K1 -0.00148 -0.00338 0.00044
K2 0.00007 -0.00165 0.00033
Cl1 0.00057 0.00057 0.00174
Cl2 -0.00001 -0.00012 0.00037
Cl3 -0.00102 -0.00005 -0.00139
Cl4 -0.00044 -0.00020 0.00079
Cl5 0.00086 -0.00135 -0.00159
Cl6 0.00062 -0.00038 0.00038
Cl7 0.00010 0.00136 0.00000
Cl8 -0.00001 -0.00001 -0.00031
Cl9 -0.00001 0.00035 -0.00044
Cl10 0.00192 0.00105 -0.00081
Cl11 -0.00087 0.00021 -0.00255
Cl12 -0.00100 0.00019 0.00002
Cl13 -0.00054 -0.00030 -0.00075
Cl14 -0.01679 0.00019 -0.00588
Cl15 0.00155 0.00460 0.00188
Cl16 -0.00030 0.00003 -0.00034
Cl17 -0.00274 -0.00243 -0.00420
Cl18 -0.00428 0.00250 -0.00112
Cl19 -0.00027 -0.00004 0.00019
Cl20 -0.01295 -0.00358 0.00567
Cl21 0.00246 -0.00097 0.00370
Cl22 -0.00010 0.00004 0.00001
Cl23 0.00158 0.00003 0.00198
Cl24 0.06218 0.02972 -0.00213
Cl25 -0.00007 0.00015 0.00041
Cl26 0.00156 -0.00068 0.00117
Cl27 -0.00035 -0.00030 0.00076
Cl28 -0.00117 -0.00092 0.00020
Cl29 0.00040 -0.00012 0.00007
Cl30 0.00049 -0.00019 0.00035
Cl31 -0.00043 0.00027 -0.00101
Cl32 -0.00030 0.00038 0.00069

Cl24 moved by 0.00396 0.01447 0.00000
Na1 0.00009 0.00063 0.00027
Na2 0.00015 0.00188 0.00071
Na3 0.00021 -0.00087 -0.00046
Na4 -0.00071 0.00044 0.00120
Na5 0.00003 0.00008 -0.00030
Cu1 -0.00046 0.00027 -0.00046
Cu2 0.00009 -0.00149 -0.00089
Cu3 0.01940 0.03840 0.01045
Cu4 -0.00164 -0.00070 0.00065
Li1 -0.00034 0.00020 -0.00001
Li2 -0.00016 0.00045 -0.00019
Li3 0.00037 -0.00045 -0.00033
Li4 -0.00148 -0.00026 -0.00009
Li5 -0.00042 0.00025 -0.00056
Li6 0.00003 -0.00033 -0.00127
Li7 -0.00034 -0.00001 -0.00173
Li8 -0.00002 0.00057 -0.00192
Li9 0.00007 0.00001 -0.00096
Li10 -0.00021 -0.00025 -0.00055
Li11 -0.00007 -0.00009 0.00161
Li12 0.00038 0.00017 -0.00053
Li13 -0.00037 -0.00005 -0.00041
Li14 -0.00052 0.00006 -0.00023
Li15 0.00113 -0.00006 0.00057
Li16 0.00067 0.00300 0.00048
Li17 -0.00042 -0.00167 0.00085
Li18 0.00057 -0.00013 -0.00042
Li19 0.00069 -0.00034 0.00001
Ag1 0.00274 0.00027 -0.00334
Ag2 -0.00035 -0.00174 0.00099
K1 0.00316 0.01727 -0.00104
K2 0.00181 -0.00053 0.00022
Cl1 -0.00034 -0.00055 0.00071
Cl2 0.00015 -0.00008 0.00051
Cl3 0.00012 -0.00025 -0.00056
Cl4 0.00005 0.00043 0.00127
Cl5 0.00260 0.00193 0.00144
Cl6 0.00030 0.00060 0.00009
Cl7 -0.00066 0.00175 0.00036
Cl8 -0.00048 -0.00010 0.00044
Cl9 0.00036 0.00091 -0.00029
Cl10 -0.00114 0.00466 -0.00693
Cl11 0.00224 0.00383 -0.00028
Cl12 -0.00077 0.00094 -0.00004
Cl13 0.00001 -0.00012 -0.00049
Cl14 0.00557 -0.00121 0.00111
Cl15 -0.00281 0.00354 0.00452
Cl16 0.00040 0.00047 -0.00078
Cl17 0.00510 0.00183 0.00747
Cl18 -0.00100 0.00020 0.00020
Cl19 -0.00118 -0.00002 0.00090
Cl20 0.00956 0.00251 -0.00691
Cl21 0.00027 -0.00063 -0.00034
Cl22 -0.00068 0.00040 -0.00062
Cl23 0.00142 -0.00007 0.00200
Cl24 -0.04508 -0.07728 -0.00651
Cl25 0.00009 0.00017 0.00006
Cl26 0.00104 -0.00003 0.00087
Cl27 -0.00045 -0.00013 0.00016
Cl28 0.00025 0.00152 -0.00106
Cl29 0.00062 -0.00024 -0.00053
Cl30 0.00061 -0.00031 0.00068
Cl31 -0.00043 -0.00032 -0.00031
Cl32 0.00017 0.00065 0.00042

Cl24 moved by -0.00396 -0.01447 0.00000
Na1 0.00161 -0.00060 0.00024
Na2 -0.00007 -0.00238 0.00023
Na3 -0.00033 0.00020 -0.00090
Na4 0.00053 -0.00086 0.00112
Na5 -0.00019 -0.00007 0.00020
Cu1 -0.00053 -0.00093 -0.00067
Cu2 0.00033 0.00102 -0.00070
Cu3 -0.02192 -0.04094 -0.01201
Cu4 0.00022 0.00000 0.00048
Li1 -0.00016 0.00013 -0.00077
Li2 -0.00010 0.00091 -0.00112
Li3 0.00011 -0.00015 -0.00091
Li4 -0.00116 0.00141 -0.00021
Li5 -0.00031 0.00044 -0.00042
Li6 -0.00114 -0.00026 -0.00053
Li7 -0.00050 -0.00059 -0.00019
Li8 0.00047 -0.00016 -0.00068
Li9 0.00018 -0.00022 -0.00104
Li10 -0.00035 0.00001 -0.00115
Li11 0.00051 -0.00070 -0.00017
Li12 0.00050 -0.00002 0.00005
Li13 -0.00039 0.00019 -0.00083
Li14 0.00019 -0.00013 0.00124
Li15 -0.00010 -0.00003 -0.00109
Li16 -0.00020 -0.00391 0.00207
Li17 0.00016 0.00160 0.00101
Li18 0.00006 0.00066 0.00106
Li19 0.00017 0.00038 0.00062
Ag1 -0.00304 -0.00116 0.00220
Ag2 0.00004 0.00080 0.00119
K1 -0.00317 -0.01560 0.00082
K2 -0.00131 -0.00006 0.00003
Cl1 0.00060 0.00098 -0.00138
Cl2 0.00022 -0.00025 0.00018
Cl3 -0.00018 0.00008 -0.00103
Cl4 -0.00034 -0.00029 0.00055
Cl5 -0.00063 -0.00194 -0.00226
Cl6 0.00007 -0.00071 0.00032
Cl7 0.00068 -0.00102 -0.00077
Cl8 -0.00027 -0.00003 -0.00049
Cl9 0.00012 -0.00035 -0.00024
Cl10 0.00167 -0.00478 0.00688
Cl11 -0.00388 -0.00474 -0.00217
Cl12 -0.00097 -0.00031 0.00017
Cl13 0.00016 -0.00069 -0.00061
Cl14 -0.00555 0.00283 -0.00193
Cl15 0.00331 -0.00156 -0.00290
Cl16 0.00046 -0.00045 -0.00033
Cl17 -0.00377 -0.00243 -0.00349
Cl18 0.00165 0.00082 0.00141
Cl19 -0.00053 0.00051 0.00045
Cl20 -0.01118 -0.00138 0.00454
Cl21 0.00103 -0.00007 0.00246
Cl22 -0.00024 -0.00040 0.00061
Cl23 0.00165 0.00001 0.00239
Cl24 0.04565 0.07868 0.00625
Cl25 0.00007 0.00005 0.00045
Cl26 0.00096 -0.00083 0.00071
Cl27 -0.00067 -0.00009 0.00119
Cl28 -0.00122 -0.00056 0.00017
Cl29 0.00058 -0.00010 -0.00003
Cl30 0.00062 -0.00012 -0.00010
Cl31 -0.00046 0.00060 -0.00076
Cl32 0.00028 -0.00044 0.00056

Cl24 moved by 0.00303 0.00504 0.01380
Na1 0.00026 0.00007 0.00109
Na2 -0.00023 0.00093 0.00268
Na3 0.00013 -0.00027 0.00000
Na4 -0.00039 -0.00004 0.00123
Na5 0.00062 -0.00015 -0.00087
Cu1 -0.00049 -0.00007 -0.00009
Cu2 -0.00069 -0.00102 -0.00047
Cu3 0.01307 0.02772 0.00683
Cu4 -0.00158 -0.00059 0.00122
Li1 -0.00043 0.00017 -0.00059
Li2 -0.00002 0.00118 -0.00102
Li3 0.00041 -0.00016 -0.00112
Li4 -0.00161 -0.00015 0.00006
Li5 -0.00046 0.00029 -0.00129
Li6 0.00031 -0.00035 -0.00137
Li7 -0.00042 -0.00074 -0.00221
Li8 -0.00031 0.00034 -0.00249
Li9 0.00055 -0.00015 -0.00179
Li10 -0.00052 0.00000 -0.00210
Li11 0.00097 0.00026 0.00026
Li12 -0.00004 0.00015 -0.00172
Li13 -0.00039 0.00005 -0.00115
Li14 -0.00055 -0.00009 -0.00051
Li15 0.00016 0.00017 -0.00106
Li16 0.00060 0.00088 0.00607
Li17 -0.00016 -0.00011 0.00125
Li18 0.00044 -0.00070 -0.00053
Li19 0.00063 -0.00009 0.00012
Ag1 -0.00657 -0.00063 0.00656
Ag2 -0.00023 -0.00080 0.00152
K1 0.00034 0.00422 0.00082
K2 0.00054 0.00002 0.00198
Cl1 -0.00131 0.00078 0.00532
Cl2 0.00006 0.00011 0.00095
Cl3 -0.00028 -0.00007 -0.00083
Cl4 0.00007 0.00046 0.00197
Cl5 0.00297 0.00245 0.00100
Cl6 -0.00012 0.00009 0.00064
Cl7 -0.00049 0.00168 -0.00035
Cl8 -0.00019 0.00032 0.00124
Cl9 0.00047 0.00047 -0.00087
Cl10 0.00023 -0.00559 0.00300
Cl11 0.00137 -0.00001 -0.00193
Cl12 -0.00064 0.00021 0.00107
Cl13 -0.00005 -0.00023 -0.00122
Cl14 0.00324 0.00029 -0.00433
Cl15 -0.00202 0.00664 0.00419
Cl16 0.00054 0.00007 -0.00048
Cl17 0.00677 0.00205 0.01000
Cl18 0.00241 -0.00057 0.00010
Cl19 0.00001 -0.00013 0.00014
Cl20 0.00100 0.00013 -0.00372
Cl21 0.00151 -0.00121 0.00605
Cl22 -0.00058 -0.00029 -0.00035
Cl23 0.00177 -0.00013 0.00275
Cl24 -0.02193 -0.03671 -0.04194
Cl25 0.00004 -0.00002 0.00080
Cl26 0.00127 -0.00013 0.00162
Cl27 -0.00052 -0.00057 0.00157
Cl28 -0.00067 -0.00040 -0.00073
Cl29 0.00040 -0.00036 0.00019
Cl30 0.00056 -0.00009 0.00117
Cl31 0.00030 -0.00006 0.00064
Cl32 -0.00011 0.00044 0.00094

Cl24 moved by -0.00303 -0.00504 -0.01380
Na1 0.00146 -0.00006 -0.00059
Na2 0.00024 -0.00139 -0.00170
Na3 -0.00026 -0.00039 -0.00136
Na4 0.00020 -0.00038 0.00110
Na5 -0.00077 0.00016 0.00076
Cu1 -0.00050 -0.00061 -0.00106
Cu2 0.00111 0.00056 -0.00113
Cu3 -0.01406 -0.02842 -0.00712
Cu4 0.00016 -0.00012 -0.00008
Li1 -0.00006 0.00016 -0.00019
Li2 -0.00025 0.00018 -0.00030
Li3 0.00007 -0.00044 -0.00013
Li4 -0.00103 0.00132 -0.00036
Li5 -0.00028 0.00041 0.00030
Li6 -0.00141 -0.00024 -0.00042
Li7 -0.00042 0.00014 0.00029
Li8 0.00077 0.00006 -0.00011
Li9 -0.00031 -0.00005 -0.00021
Li10 -0.00003 -0.00025 0.00040
Li11 -0.00052 -0.00104 0.00119
Li12 0.00091 0.00000 0.00123
Li13 -0.00037 0.00008 -0.00008
Li14 0.00022 0.00002 0.00152
Li15 0.00088 -0.00026 0.00053
Li16 0.00015 -0.00179 -0.00278
Li17 -0.00009 0.00004 0.00062
Li18 0.00019 0.00122 0.00118
Li19 0.00022 0.00014 0.00052
Ag1 0.00667 -0.00017 -0.00790
Ag2 -0.00008 -0.00015 0.00067
K1 -0.00057 -0.00368 -0.00094
K2 -0.00006 -0.00058 -0.00174
Cl1 0.00154 -0.00033 -0.00585
Cl2 0.00031 -0.00043 -0.00026
Cl3 0.00022 -0.00010 -0.00076
Cl4 -0.00037 -0.00032 -0.00015
Cl5 -0.00100 -0.00244 -0.00183
Cl6 0.00049 -0.00019 -0.00024
Cl7 0.00052 -0.00095 -0.00007
Cl8 -0.00055 -0.00044 -0.00129
Cl9 0.00001 0.00009 0.00034
Cl10 0.00027 0.00547 -0.00317
Cl11 -0.00298 -0.00077 -0.00049
Cl12 -0.00110 0.00042 -0.00094
Cl13 0.00021 -0.00058 0.00012
Cl14 -0.00321 0.00137 0.00345
Cl15 0.00252 -0.00474 -0.00257
Cl16 0.00033 -0.00006 -0.00064
Cl17 -0.00552 -0.00267 -0.00614
Cl18 -0.00178 0.00161 0.00153
Cl19 -0.00173 0.00063 0.00122
Cl20 -0.00240 0.00102 0.00121
Cl21 -0.00021 0.00053 -0.00402
Cl22 -0.00033 0.00029 0.00036
Cl23 0.00130 0.00008 0.00165
Cl24 0.02047 0.03709 0.04007
Cl25 0.00012 0.00024 -0.00028
Cl26 0.00073 -0.00074 -0.00003
Cl27 -0.00060 0.00035 -0.00022
Cl28 -0.00031 0.00133 -0.00015
Cl29 0.00080 0.00002 -0.00075
Cl30 0.00068 -0.00034 -0.00059
Cl31 -0.00118 0.00033 -0.00170
Cl32 0.00056 -0.00024 0.00004

Cl25 moved by 0.01500 0.00000 0.00000
Na1 0.00078 0.00005 0.00012
Na2 -0.00005 -0.00022 0.00045
Na3 -0.00025 -0.00024 -0.00119
Na4 0.00043 -0.00059 0.00161
Na5 -0.00003 -0.00027 -0.00007
Cu1 -0.00212 0.00009 -0.00138
Cu2 0.00071 -0.00016 -0.00048
Cu3 -0.00011 0.00042 -0.00008
Cu4 -0.00056 -0.00044 0.00054
Li1 0.00337 0.00014 0.00087
Li2 0.00246 0.00070 -0.00034
Li3 -0.00201 -0.00048 -0.00020
Li4 -0.00180 0.00076 0.00005
Li5 0.00259 0.00013 -0.00028
Li6 -0.00048 -0.00091 -0.00082
Li7 -0.00029 -0.00040 -0.00100
Li8 -0.00012 0.00115 -0.00158
Li9 0.00307 -0.00003 -0.00076
Li10 -0.00237 -0.00064 -0.00044
Li11 -0.00127 0.00002 0.00027
Li12 0.00013 0.00116 -0.00046
Li13 0.00024 0.00065 0.00070
Li14 -0.00018 -0.00062 0.00069
Li15 0.00459 -0.00030 0.00164
Li16 0.00008 -0.00031 0.00116
Li17 -0.00069 0.00010 0.00034
Li18 -0.00030 0.00044 0.00060
Li19 0.00137 0.00001 0.00030
Ag1 0.00047 -0.00081 -0.00018
Ag2 -0.00037 -0.00041 0.00121
K1 -0.00028 0.00033 0.00010
K2 0.00050 -0.00035 0.00003
Cl1 0.00070 -0.00006 -0.00039
Cl2 0.00093 -0.00375 -0.00134
Cl3 -0.00046 0.00020 -0.00085
Cl4 0.00051 -0.00018 0.00086
Cl5 0.00126 0.00009 -0.00014
Cl6 0.00126 -0.00019 -0.00013
Cl7 0.00010 0.00030 -0.00033
Cl8 0.00027 -0.00035 -0.00008
Cl9 -0.00004 0.00026 -0.00007
Cl10 0.00053 -0.00021 0.00065
Cl11 -0.00065 -0.00045 -0.00131
Cl12 0.00188 0.00435 0.00390
Cl13 0.00034 -0.00034 -0.00033
Cl14 -0.00008 0.00095 -0.00031
Cl15 -0.00019 0.00122 0.00076
Cl16 -0.00058 -0.00010 -0.00270
Cl17 0.00117 -0.00040 0.00187
Cl18 0.00060 0.00038 0.00131
Cl19 -0.00168 -0.00145 0.00190
Cl20 -0.00057 0.00056 -0.00144
Cl21 0.00452 0.00160 -0.00126
Cl22 0.00055 -0.00019 -0.00046
Cl23 0.00926 -0.00209 0.00403
Cl24 -0.00083 -0.00063 -0.00084
Cl25 -0.04170 0.00143 -0.00533
Cl26 0.00139 -0.00364 -0.00068
Cl27 0.00794 -0.00253 0.00213
Cl28 -0.00189 0.00028 -0.00226
Cl29 0.00596 0.00302 -0.00292
Cl30 0.00011 0.00048 0.00015
Cl31 -0.00113 -0.00130 0.00032
Cl32 0.00303 0.00374 0.00381

Cl25 moved by -0.01500 0.00000 0.00000
Na1 0.00095 -0.00004 0.00040
Na2 0.00011 -0.00027 0.00051
Na3 0.00012 -0.00043 -0.00018
Na4 -0.00059 0.00017 0.00071
Na5 -0.00012 0.00028 -0.00003
Cu1 0.00112 -0.00077 0.00021
Cu2 -0.00029 -0.00030 -0.00111
Cu3 0.00014 0.00038 -0.00020
Cu4 -0.00085 -0.00027 0.00059
Li1 -0.00370 0.00015 -0.00138
Li2 -0.00313 0.00080 -0.00065
Li3 0.00250 -0.00013 -0.00105
Li4 -0.00084 0.00041 -0.00033
Li5 -0.00332 0.00062 -0.00070
Li6 -0.00062 0.00031 -0.00097
Li7 -0.00055 -0.00019 -0.00091
Li8 0.00058 -0.00075 -0.00102
Li9 -0.00282 -0.00021 -0.00124
Li10 0.00180 0.00042 -0.00125
Li11 0.00171 -0.00080 0.00118
Li12 0.00073 -0.00103 -0.00002
Li13 -0.00069 -0.00059 -0.00216
Li14 -0.00014 0.00056 0.00033
Li15 -0.00370 0.00026 -0.00246
Li16 0.00038 -0.00062 0.00141
Li17 0.00043 -0.00016 0.00151
Li18 0.00093 0.00009 0.00005
Li19 -0.00052 0.00003 0.00034
Ag1 -0.00071 -0.00003 -0.00101
Ag2 0.00007 -0.00052 0.00097
K1 0.00005 0.00024 -0.00019
K2 -0.00002 -0.00022 0.00021
Cl1 -0.00044 0.00051 -0.00027
Cl2 -0.00058 0.00342 0.00202
Cl3 0.00039 -0.00037 -0.00074
Cl4 -0.00081 0.00033 0.00096
Cl5 0.00067 -0.00015 -0.00072
Cl6 -0.00087 0.00007 0.00054
Cl7 -0.00007 0.00042 -0.00008
Cl8 -0.00102 0.00021 0.00002
Cl9 0.00052 0.00030 -0.00047
Cl10 -0.00002 0.00016 -0.00082
Cl11 -0.00094 -0.00032 -0.00113
Cl12 -0.00364 -0.00378 -0.00382
Cl13 -0.00019 -0.00047 -0.00076
Cl14 0.00011 0.00072 -0.00051
Cl15 0.00065 0.00078 0.00091
Cl16 0.00142 0.00011 0.00165
Cl17 0.00020 -0.00018 0.00215
Cl18 0.00005 0.00066 0.00031
Cl19 -0.00005 0.00197 -0.00057
Cl20 -0.00092 0.00058 -0.00100
Cl21 -0.00327 -0.00235 0.00343
Cl22 -0.00146 0.00019 0.00047
Cl23 -0.00600 0.00197 0.00042
Cl24 -0.00113 -0.00058 -0.00071
Cl25 0.04194 -0.00133 0.00582
Cl26 0.00063 0.00277 0.00225
Cl27 -0.00928 0.00240 -0.00083
Cl28 0.00093 0.00065 0.00129
Cl29 -0.00467 -0.00328 0.00230
Cl30 0.00111 -0.00090 0.00044
Cl31 0.00026 0.00155 -0.00137
Cl32 -0.00255 -0.00347 -0.00278

Cl25 moved by 0.00396 0.01447 0.00000
Na1 0.00126 -0.00008 0.00090
Na2 0.00003 -0.00037 0.00056
Na3 -0.00030 -0.00013 -0.00143
Na4 -0.00031 -0.00027 0.00224
Na5 -0.00040 -0.00152 -0.00001
Cu1 -0.00114 0.00037 -0.00042
Cu2 -0.00003 -0.00034 -0.00207
Cu3 -0.00003 0.00029 -0.00006
Cu4 -0.00075 -0.00041 0.00052
Li1 0.00057 0.00318 -0.00029
Li2 0.00048 0.00376 -0.00061
Li3 -0.00082 0.00011 -0.00081
Li4 -0.00062 0.00034 -0.00066
Li5 0.00034 0.00274 -0.00034
Li6 -0.00091 -0.00209 -0.00095
Li7 -0.00078 -0.00175 -0.00093
Li8 0.00124 -0.00028 -0.00105
Li9 0.00080 0.00338 -0.00081
Li10 -0.00132 0.00026 -0.00083
Li11 -0.00054 0.00006 0.00128
Li12 0.00147 -0.00042 -0.00006
Li13 0.00026 0.00328 -0.00058
Li14 -0.00064 -0.00196 0.00049
Li15 0.00136 0.00289 -0.00012
Li16 0.00085 -0.00049 0.00216
Li17 -0.00066 0.00031 -0.00003
Li18 0.00114 -0.00002 -0.00024
Li19 0.00066 -0.00004 -0.00088
Ag1 -0.00047 -0.00046 0.00065
Ag2 -0.00010 -0.00032 0.00098
K1 -0.00003 0.00044 -0.00009
K2 0.00022 -0.00031 0.00014
Cl1 -0.00003 0.00092 -0.00044
Cl2 -0.00336 0.00471 0.00333
Cl3 0.00010 0.00063 -0.00075
Cl4 -0.00024 0.00092 0.00086
Cl5 0.00119 0.00079 -0.00039
Cl6 0.00037 -0.00062 0.00031
Cl7 -0.00003 0.00031 0.00010
Cl8 -0.00047 0.00075 -0.00018
Cl9 0.00017 0.00032 0.00012
Cl10 0.00014 -0.00059 -0.00011
Cl11 -0.00075 -0.00039 -0.00108
Cl12 0.00378 0.00409 0.00513
Cl13 0.00021 0.00014 -0.00049
Cl14 0.00007 0.00082 -0.00078
Cl15 0.00054 0.00197 0.00096
Cl16 0.00009 -0.00136 -0.00052
Cl17 0.00051 0.00053 0.00204
Cl18 0.00027 0.00022 0.00089
Cl19 -0.00249 0.00507 -0.00396
Cl20 -0.00073 0.00055 -0.00149
Cl21 0.00402 0.00064 -0.00116
Cl22 -0.00041 -0.00067 0.00011
Cl23 0.00151 -0.00107 0.00235
Cl24 -0.00098 -0.00055 -0.00094
Cl25 -0.00967 -0.04235 -0.00334
Cl26 -0.00206 0.00478 0.00400
Cl27 -0.00050 -0.00133 0.00077
Cl28 -0.00099 -0.00113 0.00055
Cl29 0.00556 0.00168 -0.00288
Cl30 0.00123 0.00214 0.00023
Cl31 -0.00224 0.00465 -0.00461
Cl32 0.00435 0.00327 0.00463

Cl25 moved by -0.00396 -0.01447 0.00000
Na1 0.00047 0.00010 -0.00039
Na2 0.00003 -0.00012 0.00040
Na3 0.00018 -0.00054 0.00006
Na4 0.00013 -0.00014 0.00008
Na5 0.00024 0.00154 -0.00008
Cu1 0.00015 -0.00105 -0.00072
Cu2 0.00044 -0.00012 0.00048
Cu3 0.00006 0.00052 -0.00022
Cu4 -0.00067 -0.00029 0.00061
Li1 -0.00108 -0.00286 -0.00051
Li2 -0.00074 -0.00241 -0.00070
Li3 0.00129 -0.00070 -0.00043
Li4 -0.00201 0.00084 0.00037
Li5 -0.00085 -0.00126 -0.00061
Li6 -0.00019 0.00150 -0.00085
Li7 -0.00006 0.00115 -0.00099
Li8 -0.00079 0.00067 -0.00155
Li9 -0.00074 -0.00452 -0.00121
Li10 0.00076 -0.00051 -0.00087
Li11 0.00098 -0.00084 0.00016
Li12 -0.00059 0.00057 -0.00042
Li13 -0.00101 -0.00315 -0.00067
Li14 0.00032 0.00189 0.00053
Li15 -0.00030 -0.00298 -0.00038
Li16 -0.00038 -0.00043 0.00042
Li17 0.00040 -0.00038 0.00189
Li18 -0.00052 0.00055 0.00089
Li19 0.00020 0.00008 0.00152
Ag1 0.00025 -0.00038 -0.00184
Ag2 -0.00020 -0.00061 0.00119
K1 -0.00020 0.00013 0.00001
K2 0.00025 -0.00025 0.00010
Cl1 0.00029 -0.00048 -0.00022
Cl2 0.00379 -0.00510 -0.00270
Cl3 -0.00016 -0.00080 -0.00084
Cl4 -0.00006 -0.00078 0.00095
Cl5 0.00074 -0.00084 -0.00047
Cl6 0.00000 0.00051 0.00011
Cl7 0.00007 0.00040 -0.00052
Cl8 -0.00028 -0.00088 0.00013
Cl9 0.00031 0.00024 -0.00065
Cl10 0.00037 0.00053 -0.00005
Cl11 -0.00085 -0.00037 -0.00135
Cl12 -0.00560 -0.00351 -0.00510
Cl13 -0.00006 -0.00096 -0.00061
Cl14 -0.00004 0.00085 -0.00004
Cl15 -0.00008 0.00003 0.00071
Cl16 0.00076 0.00137 -0.00054
Cl17 0.00086 -0.00111 0.00198
Cl18 0.00038 0.00081 0.00072
Cl19 0.00081 -0.00465 0.00539
Cl20 -0.00076 0.00059 -0.00095
Cl21 -0.00277 -0.00134 0.00332
Cl22 -0.00050 0.00066 -0.00011
Cl23 0.00153 0.00103 0.00203
Cl24 -0.00098 -0.00067 -0.00061
Cl25 0.00976 0.04274 0.00388
Cl26 0.00399 -0.00557 -0.00236
Cl27 -0.00058 0.00110 0.00059
Cl28 0.00003 0.00206 -0.00149
Cl29 -0.00427 -0.00200 0.00228
Cl30 0.00000 -0.00256 0.00035
Cl31 0.00131 -0.00430 0.00346
Cl32 -0.00383 -0.00302 -0.00357

Cl25 moved by 0.00303 0.00504 0.01380
Na1 0.00075 0.00020 -0.00028
Na2 0.00003 -0.00031 -0.00007
Na3 -0.00044 -0.00039 -0.00188
Na4 0.00033 0.00056 0.00079
Na5 -0.00027 -0.00053 0.00043
Cu1 -0.00065 -0.00014 -0.00058
Cu2 0.00055 -0.00166 -0.00185
Cu3 0.00019 0.00029 -0.00061
Cu4 -0.00080 -0.00041 -0.00021
Li1 0.00197 0.00096 0.00461
Li2 -0.00006 0.00186 0.00261
Li3 -0.00084 -0.00019 0.00069
Li4 -0.00083 0.00035 -0.00045
Li5 0.00026 0.00116 0.00266
Li6 -0.00065 -0.00103 -0.00064
Li7 -0.00061 -0.00085 -0.00045
Li8 0.00030 0.00038 -0.00018
Li9 0.00081 0.00131 0.00219
Li10 -0.00140 -0.00007 0.00045
Li11 -0.00009 -0.00021 0.00070
Li12 0.00055 0.00026 0.00092
Li13 0.00107 0.00088 0.00166
Li14 -0.00028 -0.00086 0.00089
Li15 0.00321 0.00043 0.00542
Li16 0.00014 -0.00026 0.00071
Li17 -0.00060 0.00004 -0.00039
Li18 0.00087 0.00007 0.00003
Li19 0.00053 -0.00107 -0.00086
Ag1 0.00042 0.00034 -0.00118
Ag2 0.00080 -0.00058 -0.00015
K1 0.00040 0.00028 -0.00101
K2 -0.00004 -0.00014 -0.00107
Cl1 0.00012 0.00036 -0.00025
Cl2 -0.00254 0.00426 0.00145
Cl3 0.00000 0.00023 -0.00033
Cl4 0.00001 0.00031 0.00013
Cl5 0.00120 0.00025 0.00035
Cl6 0.00014 -0.00011 0.00026
Cl7 -0.00019 0.00087 0.00053
Cl8 -0.00028 0.00018 -0.00090
Cl9 0.00049 0.00077 0.00088
Cl10 0.00092 -0.00044 0.00079
Cl11 -0.00109 -0.00004 -0.00042
Cl12 0.00431 0.00565 0.00434
Cl13 0.00035 -0.00030 0.00045
Cl14 0.00011 0.00043 0.00037
Cl15 0.00014 0.00135 0.00115
Cl16 -0.00203 0.00033 0.00854
Cl17 0.00059 -0.00009 0.00221
Cl18 0.00071 0.00030 0.00140
Cl19 -0.00054 -0.00274 0.00133
Cl20 -0.00106 0.00028 -0.00062
Cl21 0.00030 -0.00092 0.00026
Cl22 -0.00068 -0.00007 0.00001
Cl23 0.00367 -0.00093 0.00127
Cl24 -0.00110 -0.00074 -0.00021
Cl25 -0.01300 -0.01658 -0.04976
Cl26 -0.00127 0.00390 0.00169
Cl27 0.00185 -0.00114 -0.00042
Cl28 -0.00246 0.00180 0.01092
Cl29 0.00033 -0.00084 -0.00125
Cl30 0.00066 0.00075 -0.00066
Cl31 -0.00022 -0.00240 -0.00016
Cl32 0.00489 0.00460 0.00370

Cl25 moved by -0.00303 -0.00504 -0.01380
Na1 0.00097 -0.00019 0.00080
Na2 0.00002 -0.00018 0.00103
Na3 0.00031 -0.00027 0.00051
Na4 -0.00050 -0.00099 0.00152
Na5 0.00011 0.00055 -0.00053
Cu1 -0.00036 -0.00053 -0.00056
Cu2 -0.00014 0.00117 0.00026
Cu3 -0.00017 0.00051 0.00034
Cu4 -0.00062 -0.00030 0.00134
Li1 -0.00207 -0.00074 -0.00486
Li2 -0.00034 -0.00046 -0.00384
Li3 0.00131 -0.00040 -0.00192
Li4 -0.00181 0.00082 0.00017
Li5 -0.00097 -0.00036 -0.00365
Li6 -0.00045 0.00043 -0.00115
Li7 -0.00024 0.00025 -0.00147
Li8 0.00016 0.00001 -0.00242
Li9 -0.00059 -0.00164 -0.00417
Li10 0.00085 -0.00018 -0.00217
Li11 0.00053 -0.00058 0.00072
Li12 0.00032 -0.00011 -0.00139
Li13 -0.00173 -0.00077 -0.00296
Li14 -0.00004 0.00080 0.00012
Li15 -0.00260 -0.00037 -0.00654
Li16 0.00032 -0.00067 0.00186
Li17 0.00035 -0.00010 0.00225
Li18 -0.00025 0.00046 0.00062
Li19 0.00032 0.00112 0.00150
Ag1 -0.00065 -0.00118 0.00000
Ag2 -0.00112 -0.00034 0.00234
K1 -0.00062 0.00029 0.00092
K2 0.00052 -0.00043 0.00132
Cl1 0.00014 0.00007 -0.00039
Cl2 0.00295 -0.00465 -0.00077
Cl3 -0.00006 -0.00040 -0.00126
Cl4 -0.00031 -0.00017 0.00168
Cl5 0.00073 -0.00031 -0.00121
Cl6 0.00024 0.00001 0.00016
Cl7 0.00023 -0.00017 -0.00095
Cl8 -0.00047 -0.00030 0.00084
Cl9 -0.00001 -0.00020 -0.00140
Cl10 -0.00043 0.00039 -0.00096
Cl11 -0.00051 -0.00072 -0.00202
Cl12 -0.00618 -0.00516 -0.00431
Cl13 -0.00019 -0.00051 -0.00156
Cl14 -0.00009 0.00123 -0.00119
Cl15 0.00033 0.00066 0.00051
Cl16 0.00296 -0.00032 -0.00990
Cl17 0.00079 -0.00048 0.00181
Cl18 -0.00005 0.00073 0.00021
Cl19 -0.00118 0.00325 -0.00001
Cl20 -0.00043 0.00087 -0.00181
Cl21 0.00102 0.00024 0.00185
Cl22 -0.00023 0.00005 -0.00001
Cl23 -0.00063 0.00089 0.00311
Cl24 -0.00086 -0.00048 -0.00134
Cl25 0.01325 0.01678 0.05027
Cl26 0.00324 -0.00472 -0.00011
Cl27 -0.00294 0.00092 0.00179
Cl28 0.00144 -0.00083 -0.01148
Cl29 0.00084 0.00048 0.00072
Cl30 0.00057 -0.00118 0.00125
Cl31 -0.00066 0.00266 -0.00089
Cl32 -0.00433 -0.00430 -0.00264

Cl26 moved by 0.01500 0.00000 0.00000
Na1 0.00028 0.00015 0.00044
Na2 -0.00004 -0.00027 0.00051
Na3 -0.00092 -0.00007 -0.00078
Na4 -0.00031 -0.00011 0.00122
Na5 -0.00121 0.00031 -0.00045
Cu1 -0.00076 -0.00132 -0.00063
Cu2 0.00055 -0.00082 0.00499
Cu3 0.00062 0.00034 0.00026
Cu4 -0.00069 -0.00041 0.00038
Li1 -0.00090 0.00083 -0.00044
Li2 0.00268 0.00153 -0.00058
Li3 -0.00169 -0.00072 -0.00052
Li4 -0.00147 0.00120 0.00206
Li5 0.00498 -0.00067 -0.00243
Li6 -0.00276 -0.00024 -0.00034
Li7 0.00235 0.00075 -0.00094
Li8 -0.00016 0.00128 -0.00144
Li9 0.00012 -0.00048 -0.00097
Li10 -0.00020 -0.00068 -0.00076
Li11 -0.00026 -0.00027 0.00014
Li12 0.00462 -0.00054 0.00244
Li13 -0.00089 0.00022 -0.00045
Li14 0.00049 -0.00041 0.00093
Li15 0.00141 -0.00013 -0.00029
Li16 0.00068 -0.00052 0.00126
Li17 0.00004 -0.00014 0.00090
Li18 0.00019 0.00035 0.00014
Li19 0.00031 0.00002 0.00035
Ag1 0.00012 -0.00098 -0.00056
Ag2 -0.00026 -0.00042 0.00120
K1 0.00055 -0.00001 0.00020
K2 0.00011 -0.00013 -0.00039
Cl1 0.00024 0.00010 0.00038
Cl2 0.00081 -0.00045 0.00024
Cl3 0.00016 -0.00007 -0.00094
Cl4 0.00888 -0.00274 0.00205
Cl5 0.00072 0.00012 -0.00033
Cl6 0.00043 0.00004 0.00052
Cl7 0.00010 0.00034 -0.00032
Cl8 -0.00106 -0.00182 0.00103
Cl9 0.00025 0.00029 -0.00017
Cl10 -0.00008 -0.00006 0.00024
Cl11 -0.00053 -0.00072 -0.00173
Cl12 -0.00135 0.00064 -0.00007
Cl13 0.00102 -0.00067 -0.00101
Cl14 0.00029 0.00077 0.00000
Cl15 0.00714 0.00995 0.00681
Cl16 0.00058 -0.00010 -0.00068
Cl17 0.00127 -0.00422 -0.00023
Cl18 0.00126 0.00059 0.00028
Cl19 0.00023 -0.00014 0.00029
Cl20 -0.00065 0.00052 -0.00131
Cl21 -0.00021 0.00046 0.00083
Cl22 0.00590 0.00544 -0.00363
Cl23 0.00216 -0.00012 0.00218
Cl24 -0.00154 -0.00041 -0.00043
Cl25 0.00045 -0.00313 -0.00109
Cl26 -0.04642 -0.00323 -0.01080
Cl27 0.00233 0.00409 0.00427
Cl28 -0.00060 -0.00598 0.00235
Cl29 0.00161 -0.00033 -0.00056
Cl30 0.00560 0.00410 -0.00217
Cl31 -0.00158 0.00017 -0.00273
Cl32 0.00497 -0.00107 0.00123

Cl26 moved by -0.01500 0.00000 0.00000
Na1 0.00145 -0.00014 0.00007
Na2 0.00009 -0.00022 0.00045
Na3 0.00080 -0.00059 -0.00060
Na4 0.00014 -0.00031 0.00110
Na5 0.00105 -0.00029 0.00036
Cu1 -0.00024 0.00066 -0.00051
Cu2 -0.00014 0.00031 -0.00631
Cu3 -0.00059 0.00047 -0.00054
Cu4 -0.00073 -0.00030 0.00075
Li1 0.00042 -0.00049 -0.00035
Li2 -0.00293 -0.00019 -0.00073
Li3 0.00216 0.00014 -0.00071
Li4 -0.00141 0.00004 -0.00218
Li5 -0.00517 0.00119 0.00109
Li6 0.00167 -0.00035 -0.00147
Li7 -0.00321 -0.00132 -0.00098
Li8 0.00060 -0.00089 -0.00116
Li9 0.00013 0.00026 -0.00103
Li10 -0.00036 0.00044 -0.00094
Li11 0.00070 -0.00052 0.00131
Li12 -0.00385 0.00074 -0.00320
Li13 0.00013 -0.00008 -0.00079
Li14 -0.00081 0.00034 0.00009
Li15 -0.00038 0.00004 -0.00023
Li16 -0.00021 -0.00040 0.00131
Li17 -0.00030 0.00008 0.00097
Li18 0.00043 0.00018 0.00051
Li19 0.00054 0.00003 0.00030
Ag1 -0.00035 0.00013 -0.00064
Ag2 -0.00005 -0.00051 0.00098
K1 -0.00078 0.00057 -0.00030
K2 0.00037 -0.00043 0.00063
Cl1 0.00003 0.00034 -0.00103
Cl2 -0.00043 0.00013 0.00044
Cl3 -0.00023 -0.00010 -0.00065
Cl4 -0.00943 0.00298 -0.00027
Cl5 0.00121 -0.00018 -0.00053
Cl6 -0.00005 -0.00016 -0.00011
Cl7 -0.00006 0.00038 -0.00009
Cl8 0.00033 0.00167 -0.00108
Cl9 0.00023 0.00027 -0.00036
Cl10 0.00058 0.00000 -0.00041
Cl11 -0.00104 -0.00006 -0.00075
Cl12 -0.00039 -0.00001 0.00019
Cl13 -0.00087 -0.00014 -0.00008
Cl14 -0.00026 0.00090 -0.00082
Cl15 -0.00662 -0.00782 -0.00504
Cl16 0.00028 0.00011 -0.00044
Cl17 0.00013 0.00364 0.00425
Cl18 -0.00061 0.00043 0.00134
Cl19 -0.00195 0.00064 0.00107
Cl20 -0.00084 0.00062 -0.00113
Cl21 0.00152 -0.00116 0.00130
Cl22 -0.00693 -0.00557 0.00373
Cl23 0.00091 0.00007 0.00221
Cl24 -0.00042 -0.00080 -0.00111
Cl25 -0.00031 0.00335 0.00161
Cl26 0.04836 0.00238 0.01253
Cl27 -0.00348 -0.00437 -0.00298
Cl28 -0.00041 0.00693 -0.00325
Cl29 -0.00040 -0.00001 0.00000
Cl30 -0.00428 -0.00441 0.00268
Cl31 0.00066 0.00011 0.00172
Cl32 -0.00441 0.00124 -0.00022

Cl26 moved by 0.00396 0.01447 0.00000
Na1 0.00135 -0.00031 -0.00009
Na2 0.00005 -0.00037 0.00055
Na3 -0.00044 -0.00001 -0.00031
Na4 -0.00006 -0.00011 0.00110
Na5 -0.00057 0.00038 0.00036
Cu1 -0.00090 -0.00188 -0.00056
Cu2 -0.00025 -0.00197 -0.00118
Cu3 -0.00015 0.00047 -0.00130
Cu4 -0.00067 -0.00041 0.00086
Li1 0.00070 -0.00025 -0.00025
Li2 0.00174 0.00777 -0.00052
Li3 -0.00076 0.00012 -0.00075
Li4 -0.00060 0.00307 -0.00028
Li5 0.00021 0.00306 -0.00054
Li6 -0.00148 0.00014 -0.00108
Li7 0.00062 0.00392 -0.00126
Li8 0.00117 -0.00034 -0.00124
Li9 -0.00027 -0.00199 -0.00102
Li10 -0.00072 -0.00201 -0.00094
Li11 -0.00024 -0.00016 -0.00021
Li12 0.00107 0.00221 -0.00001
Li13 0.00030 -0.00022 -0.00117
Li14 -0.00038 -0.00006 0.00170
Li15 0.00068 -0.00016 -0.00146
Li16 0.00021 -0.00037 0.00123
Li17 -0.00020 -0.00012 0.00091
Li18 0.00084 0.00018 0.00117
Li19 0.00042 -0.00011 0.00043
Ag1 -0.00055 -0.00209 -0.00059
Ag2 -0.00006 -0.00036 0.00096
K1 -0.00018 0.00017 0.00076
K2 0.00015 -0.00020 -0.00036
Cl1 0.00004 -0.00014 -0.00034
Cl2 0.00000 0.00056 0.00031
Cl3 0.00000 -0.00009 -0.00108
Cl4 -0.00048 -0.00096 0.00092
Cl5 0.00104 -0.00004 -0.00081
Cl6 0.00034 0.00065 0.00025
Cl7 0.00004 0.00035 -0.00037
Cl8 -0.00226 0.00534 -0.00440
Cl9 0.00019 0.00009 -0.00040
Cl10 0.00012 -0.00005 0.00036
Cl11 -0.00100 -0.00102 -0.00098
Cl12 -0.00069 0.00109 0.00005
Cl13 0.00025 -0.00089 -0.00043
Cl14 0.00005 0.00121 -0.00056
Cl15 0.00706 0.00643 0.00674
Cl16 0.00038 0.00001 -0.00018
Cl17 -0.00262 0.00524 0.00601
Cl18 0.00048 0.00141 0.00064
Cl19 -0.00083 0.00111 0.00065
Cl20 -0.00083 0.00056 -0.00096
Cl21 0.00113 0.00156 0.00107
Cl22 0.00568 0.00336 -0.00339
Cl23 0.00147 0.00070 0.00220
Cl24 -0.00089 -0.00022 -0.00054
Cl25 -0.00288 0.00524 0.00288
Cl26 -0.01419 -0.05132 -0.00016
Cl27 0.00418 0.00372 0.00533
Cl28 -0.00311 0.00753 -0.00526
Cl29 0.00079 -0.00059 -0.00015
Cl30 0.00593 0.00301 -0.00225
Cl31 -0.00067 -0.00105 -0.00070
Cl32 0.00025 -0.00081 0.00060

Cl26 moved by -0.00396 -0.01447 0.00000
Na1 0.00038 0.00032 0.00060
Na2 0.00001 -0.00012 0.00041
Na3 0.00032 -0.00067 -0.00106
Na4 -0.00011 -0.00031 0.00122
Na5 0.00041 -0.00036 -0.00047
Cu1 -0.00010 0.00121 -0.00058
Cu2 0.00062 0.00151 -0.00057
Cu3 0.00017 0.00034 0.00102
Cu4 -0.00074 -0.00029 0.00027
Li1 -0.00120 0.00058 -0.00054
Li2 -0.00228 -0.00751 -0.00071
Li3 0.00124 -0.00072 -0.00050
Li4 -0.00203 -0.00190 0.00000
Li5 -0.00098 -0.00236 -0.00042
Li6 0.00037 -0.00073 -0.00071
Li7 -0.00123 -0.00368 -0.00059
Li8 -0.00071 0.00075 -0.00136
Li9 0.00052 0.00178 -0.00098
Li10 0.00016 0.00177 -0.00076
Li11 0.00068 -0.00063 0.00165
Li12 -0.00015 -0.00207 -0.00041
Li13 -0.00106 0.00035 -0.00006
Li14 0.00006 0.00000 -0.00068
Li15 0.00036 0.00007 0.00093
Li16 0.00025 -0.00056 0.00134
Li17 -0.00006 0.00006 0.00095
Li18 -0.00021 0.00035 -0.00051
Li19 0.00043 0.00016 0.00022
Ag1 0.00032 0.00125 -0.00061
Ag2 -0.00024 -0.00056 0.00122
K1 -0.00005 0.00039 -0.00085
K2 0.00033 -0.00037 0.00060
Cl1 0.00023 0.00059 -0.00031
Cl2 0.00037 -0.00089 0.00037
Cl3 -0.00006 -0.00008 -0.00051
Cl4 0.00022 0.00109 0.00090
Cl5 0.00089 -0.00002 -0.00005
Cl6 0.00004 -0.00076 0.00015
Cl7 -0.00001 0.00036 -0.00005
Cl8 0.00147 -0.00538 0.00426
Cl9 0.00029 0.00047 -0.00013
Cl10 0.00038 0.00000 -0.00052
Cl11 -0.00060 0.00026 -0.00148
Cl12 -0.00105 -0.00047 0.00008
Cl13 -0.00010 0.00008 -0.00067
Cl14 -0.00002 0.00045 -0.00026
Cl15 -0.00651 -0.00440 -0.00497
Cl16 0.00049 0.00000 -0.00094
Cl17 0.00393 -0.00573 -0.00191
Cl18 0.00017 -0.00038 0.00098
Cl19 -0.00089 -0.00062 0.00071
Cl20 -0.00066 0.00058 -0.00148
Cl21 0.00017 -0.00226 0.00106
Cl22 -0.00671 -0.00341 0.00346
Cl23 0.00159 -0.00075 0.00219
Cl24 -0.00106 -0.00099 -0.00101
Cl25 0.00310 -0.00510 -0.00241
Cl26 0.01625 0.05068 0.00160
Cl27 -0.00539 -0.00399 -0.00407
Cl28 0.00218 -0.00662 0.00445
Cl29 0.00041 0.00026 -0.00041
Cl30 -0.00460 -0.00338 0.00278
Cl31 -0.00022 0.00133 -0.00033
Cl32 0.00018 0.00102 0.00038

Cl26 moved by 0.00303 0.00504 0.01380
Na1 0.00107 -0.00011 -0.00007
Na2 0.00004 -0.00037 -0.00021
Na3 -0.00033 -0.00020 -0.00078
Na4 0.00077 -0.00038 0.00004
Na5 -0.00029 0.00022 -0.00013
Cu1 -0.00047 -0.00069 -0.00008
Cu2 0.00212 -0.00181 0.01302
Cu3 0.00041 -0.00040 -0.00119
Cu4 -0.00066 -0.00026 -0.00024
Li1 -0.00045 0.00012 0.00119
Li2 0.00039 0.00176 0.00231
Li3 -0.00079 -0.00031 0.00070
Li4 -0.00025 0.00133 0.00192
Li5 0.00015 0.00128 0.00222
Li6 -0.00184 0.00014 0.00073
Li7 0.00059 0.00283 0.00182
Li8 0.00010 0.00049 -0.00005
Li9 -0.00004 -0.00077 -0.00030
Li10 -0.00038 -0.00090 -0.00038
Li11 -0.00031 -0.00034 -0.00066
Li12 0.00272 0.00030 0.00519
Li13 0.00011 -0.00018 -0.00094
Li14 0.00040 0.00096 0.00017
Li15 0.00067 -0.00125 -0.00149
Li16 -0.00056 -0.00029 -0.00045
Li17 -0.00033 0.00003 -0.00023
Li18 0.00018 0.00048 -0.00025
Li19 0.00044 -0.00006 -0.00025
Ag1 -0.00009 -0.00124 -0.00048
Ag2 0.00044 -0.00044 0.00007
K1 0.00040 0.00057 -0.00065
K2 -0.00009 -0.00029 -0.00137
Cl1 0.00074 -0.00013 0.00080
Cl2 0.00013 0.00001 0.00040
Cl3 -0.00012 -0.00034 -0.00011
Cl4 0.00241 -0.00114 -0.00040
Cl5 0.00086 -0.00046 0.00048
Cl6 0.00055 0.00014 0.00121
Cl7 -0.00009 0.00022 0.00037
Cl8 -0.00006 -0.00322 0.00045
Cl9 0.00034 0.00009 0.00044
Cl10 0.00050 0.00049 0.00115
Cl11 -0.00143 -0.00009 0.00461
Cl12 -0.00096 0.00064 0.00046
Cl13 0.00021 -0.00067 -0.00040
Cl14 0.00028 0.00076 0.00103
Cl15 0.01225 0.01347 0.00791
Cl16 0.00020 0.00037 0.00029
Cl17 -0.00210 0.00496 0.00381
Cl18 0.00031 0.00086 0.00097
Cl19 -0.00006 0.00026 -0.00085
Cl20 -0.00096 0.00082 -0.00033
Cl21 0.00045 0.00046 -0.00034
Cl22 -0.00116 -0.00090 -0.00128
Cl23 0.00162 0.00019 0.00125
Cl24 -0.00136 -0.00028 0.00019
Cl25 -0.00225 0.00493 0.00098
Cl26 -0.02053 -0.01634 -0.05750
Cl27 0.00513 0.00578 0.00481
Cl28 0.00143 -0.00967 0.00228
Cl29 0.00047 -0.00013 -0.00016
Cl30 0.00020 -0.00106 -0.00094
Cl31 -0.00262 0.00017 0.00996
Cl32 0.00149 -0.00041 -0.00076

Cl26 moved by -0.00303 -0.00504 -0.01380
Na1 0.00065 0.00012 0.00058
Na2 0.00002 -0.00013 0.00117
Na3 0.00021 -0.00047 -0.00058
Na4 -0.00096 -0.00004 0.00228
Na5 0.00013 -0.00021 0.00003
Cu1 -0.00054 0.00001 -0.00107
Cu2 -0.00102 0.00096 -0.01312
Cu3 -0.00039 0.00120 0.00091
Cu4 -0.00075 -0.00046 0.00138
Li1 -0.00004 0.00019 -0.00198
Li2 -0.00068 -0.00046 -0.00360
Li3 0.00128 -0.00029 -0.00196
Li4 -0.00245 -0.00014 -0.00217
Li5 -0.00080 -0.00060 -0.00325
Li6 0.00074 -0.00071 -0.00251
Li7 -0.00142 -0.00330 -0.00377
Li8 0.00035 -0.00009 -0.00254
Li9 0.00029 0.00057 -0.00170
Li10 -0.00018 0.00068 -0.00132
Li11 0.00076 -0.00044 0.00210
Li12 -0.00226 0.00000 -0.00624
Li13 -0.00087 0.00031 -0.00030
Li14 -0.00073 -0.00104 0.00084
Li15 0.00036 0.00118 0.00096
Li16 0.00103 -0.00064 0.00304
Li17 0.00006 -0.00008 0.00208
Li18 0.00044 0.00005 0.00089
Li19 0.00042 0.00011 0.00089
Ag1 -0.00014 0.00038 -0.00071
Ag2 -0.00074 -0.00049 0.00211
K1 -0.00063 0.00000 0.00056
K2 0.00057 -0.00027 0.00162
Cl1 -0.00048 0.00057 -0.00146
Cl2 0.00024 -0.00034 0.00029
Cl3 0.00006 0.00017 -0.00148
Cl4 -0.00267 0.00128 0.00223
Cl5 0.00107 0.00041 -0.00134
Cl6 -0.00017 -0.00026 -0.00080
Cl7 0.00012 0.00049 -0.00079
Cl8 -0.00068 0.00308 -0.00047
Cl9 0.00014 0.00047 -0.00099
Cl10 0.00000 -0.00055 -0.00132
Cl11 -0.00020 -0.00066 -0.00688
Cl12 -0.00077 -0.00001 -0.00033
Cl13 -0.00005 -0.00014 -0.00070
Cl14 -0.00025 0.00091 -0.00185
Cl15 -0.01149 -0.01117 -0.00608
Cl16 0.00067 -0.00036 -0.00141
Cl17 0.00343 -0.00544 0.00025
Cl18 0.00034 0.00018 0.00065
Cl19 -0.00165 0.00023 0.00219
Cl20 -0.00052 0.00032 -0.00211
Cl21 0.00085 -0.00115 0.00246
Cl22 0.00029 0.00092 0.00125
Cl23 0.00144 -0.00024 0.00315
Cl24 -0.00060 -0.00093 -0.00173
Cl25 0.00245 -0.00477 -0.00047
Cl26 0.02201 0.01553 0.05821
Cl27 -0.00640 -0.00615 -0.00356
Cl28 -0.00240 0.01054 -0.00317
Cl29 0.00074 -0.00020 -0.00039
Cl30 0.00100 0.00061 0.00154
Cl31 0.00181 0.00011 -0.01133
Cl32 -0.00106 0.00062 0.00174

Cl27 moved by 0.01500 0.00000 0.00000
Na1 0.00074 0.00001 0.00026
Na2 -0.00003 -0.00021 0.00040
Na3 -0.00028 -0.00027 -0.00052
Na4 -0.00118 0.00013 0.00071
Na5 -0.00044 0.00115 -0.00028
Cu1 0.00035 -0.00082 0.00013
Cu2 -0.00023 -0.00018 -0.00163
Cu3 0.00024 0.00032 -0.00019
Cu4 -0.00073 -0.00033 0.00052
Li1 -0.00175 0.00050 -0.00089
Li2 0.00281 0.00068 -0.00052
Li3 0.00637 -0.00143 -0.00284
Li4 -0.00044 0.00056 -0.00011
Li5 -0.00261 -0.00004 -0.00014
Li6 -0.00108 -0.00004 -0.00067
Li7 -0.00041 -0.00092 -0.00086
Li8 0.00027 -0.00023 -0.00137
Li9 -0.00023 0.00101 -0.00125
Li10 0.00291 -0.00005 -0.00074
Li11 0.00303 -0.00033 0.00020
Li12 0.00338 -0.00050 -0.00019
Li13 -0.00250 -0.00055 -0.00032
Li14 -0.00007 -0.00035 0.00041
Li15 0.00225 0.00013 0.00036
Li16 0.00091 -0.00092 0.00173
Li17 0.00076 0.00002 0.00095
Li18 0.00033 -0.00020 0.00045
Li19 -0.00009 0.00019 0.00055
Ag1 -0.00022 -0.00032 -0.00072
Ag2 -0.00048 -0.00041 0.00066
K1 0.00017 0.00022 -0.00011
K2 0.00003 -0.00023 0.00031
Cl1 -0.00065 -0.00100 0.00058
Cl2 0.00088 -0.00041 0.00035
Cl3 0.00050 -0.00038 -0.00088
Cl4 -0.00004 -0.00281 -0.00041
Cl5 0.00049 0.00030 -0.00057
Cl6 0.00193 0.00301 0.00338
Cl7 0.00028 0.00043 -0.00007
Cl8 -0.00092 0.00066 -0.00003
Cl9 0.00036 0.00019 -0.00034
Cl10 -0.00104 -0.00023 -0.00346
Cl11 -0.00113 -0.00039 -0.00098
Cl12 -0.00053 -0.00274 -0.00135
Cl13 0.00019 -0.00049 -0.00070
Cl14 0.00013 0.00083 -0.00051
Cl15 0.00067 0.00124 0.00111
Cl16 0.00154 -0.00007 -0.00099
Cl17 0.00024 -0.00004 0.00196
Cl18 0.00042 0.00058 0.00049
Cl19 -0.00012 -0.00003 0.00056
Cl20 -0.00072 0.00053 -0.00069
Cl21 -0.00016 -0.00173 0.00216
Cl22 -0.00173 -0.00005 -0.00225
Cl23 0.00659 0.00406 -0.00069
Cl24 -0.00119 -0.00044 -0.00075
Cl25 0.00880 -0.00225 0.00184
Cl26 0.00392 0.00377 0.00493
Cl27 -0.04655 -0.00014 0.00363
Cl28 -0.00020 0.00038 0.00017
Cl29 0.00987 -0.00237 0.00187
Cl30 0.00122 -0.00044 0.00037
Cl31 0.00369 0.00349 -0.00298
Cl32 0.00149 -0.00006 -0.00011

Cl27 moved by -0.01500 0.00000 0.00000
Na1 0.00099 0.00000 0.00025
Na2 0.00008 -0.00027 0.00056
Na3 0.00014 -0.00040 -0.00084
Na4 0.00101 -0.00055 0.00162
Na5 0.00027 -0.00114 0.00018
Cu1 -0.00137 0.00013 -0.00128
Cu2 0.00064 -0.00029 0.00003
Cu3 -0.00021 0.00048 -0.00009
Cu4 -0.00068 -0.00038 0.00061
Li1 0.00126 -0.00017 0.00009
Li2 -0.00294 0.00065 -0.00056
Li3 -0.00650 0.00103 0.00206
Li4 -0.00219 0.00062 -0.00017
Li5 0.00188 0.00072 -0.00086
Li6 -0.00002 -0.00055 -0.00112
Li7 -0.00044 0.00031 -0.00106
Li8 0.00018 0.00064 -0.00123
Li9 0.00049 -0.00120 -0.00075
Li10 -0.00348 -0.00024 -0.00096
Li11 -0.00270 -0.00043 0.00104
Li12 -0.00249 0.00069 -0.00028
Li13 0.00173 0.00070 -0.00091
Li14 -0.00025 0.00027 0.00061
Li15 -0.00084 -0.00032 -0.00116
Li16 -0.00043 0.00000 0.00085
Li17 -0.00102 -0.00009 0.00090
Li18 0.00030 0.00073 0.00020
Li19 0.00095 -0.00014 0.00009
Ag1 0.00000 -0.00051 -0.00047
Ag2 0.00017 -0.00052 0.00153
K1 -0.00039 0.00035 0.00003
K2 0.00045 -0.00033 -0.00007
Cl1 0.00093 0.00141 -0.00122
Cl2 -0.00051 0.00008 0.00033
Cl3 -0.00056 0.00022 -0.00071
Cl4 -0.00024 0.00294 0.00222
Cl5 0.00144 -0.00035 -0.00029
Cl6 -0.00156 -0.00316 -0.00301
Cl7 -0.00024 0.00027 -0.00035
Cl8 0.00017 -0.00078 -0.00003
Cl9 0.00011 0.00038 -0.00019
Cl10 0.00150 0.00018 0.00338
Cl11 -0.00047 -0.00038 -0.00146
Cl12 -0.00123 0.00337 0.00148
Cl13 -0.00004 -0.00032 -0.00040
Cl14 -0.00010 0.00083 -0.00032
Cl15 -0.00020 0.00077 0.00056
Cl16 -0.00068 0.00008 -0.00013
Cl17 0.00114 -0.00053 0.00206
Cl18 0.00024 0.00046 0.00112
Cl19 -0.00160 0.00052 0.00080
Cl20 -0.00076 0.00061 -0.00176
Cl21 0.00144 0.00105 -0.00006
Cl22 0.00084 0.00003 0.00216
Cl23 -0.00361 -0.00421 0.00514
Cl24 -0.00077 -0.00078 -0.00080
Cl25 -0.00841 0.00239 -0.00128
Cl26 -0.00189 -0.00457 -0.00328
Cl27 0.04568 -0.00016 -0.00252
Cl28 -0.00078 0.00056 -0.00105
Cl29 -0.00891 0.00211 -0.00250
Cl30 0.00001 0.00002 0.00021
Cl31 -0.00451 -0.00313 0.00185
Cl32 -0.00104 0.00027 0.00110

Cl27 moved by 0.00396 0.01447 0.00000
Na1 0.00083 -0.00017 0.00030
Na2 0.00039 -0.00032 0.00118
Na3 -0.00005 -0.00017 -0.00077
Na4 -0.00057 0.00009 0.00158
Na5 0.00091 -0.00054 0.00022
Cu1 -0.00055 0.00006 0.00050
Cu2 -0.00043 0.00002 -0.00202
Cu3 0.00002 0.00034 -0.00019
Cu4 -0.00073 -0.00047 0.00063
Li1 -0.00101 0.00066 0.00014
Li2 0.00066 0.00353 -0.00053
Li3 0.00097 0.00264 -0.00072
Li4 -0.00119 0.00053 -0.00134
Li5 -0.00139 0.00076 -0.00066
Li6 0.00019 -0.00045 -0.00139
Li7 -0.00074 -0.00199 -0.00103
Li8 -0.00017 -0.00169 -0.00125
Li9 0.00097 -0.00056 -0.00064
Li10 0.00052 0.00234 -0.00056
Li11 0.00106 0.00267 0.00090
Li12 0.00049 0.00099 -0.00036
Li13 -0.00134 0.00047 -0.00089
Li14 -0.00056 -0.00175 0.00053
Li15 0.00119 0.00293 -0.00031
Li16 -0.00001 -0.00033 0.00252
Li17 0.00008 -0.00004 -0.00022
Li18 -0.00006 -0.00146 0.00029
Li19 0.00108 -0.00018 -0.00022
Ag1 0.00050 -0.00064 0.00021
Ag2 -0.00052 -0.00033 0.00031
K1 -0.00005 0.00036 0.00002
K2 0.00023 -0.00023 0.00007
Cl1 -0.00098 0.00417 -0.00427
Cl2 0.00014 0.00058 0.00031
Cl3 -0.00014 0.00061 -0.00082
Cl4 -0.00282 0.00501 0.00381
Cl5 0.00117 0.00080 -0.00045
Cl6 0.00350 0.00277 0.00440
Cl7 0.00019 0.00101 -0.00018
Cl8 0.00018 0.00221 -0.00004
Cl9 0.00023 0.00033 0.00000
Cl10 -0.00027 -0.00198 -0.00005
Cl11 -0.00088 -0.00042 -0.00087
Cl12 -0.00371 0.00490 0.00277
Cl13 0.00007 -0.00044 -0.00020
Cl14 0.00010 0.00088 -0.00054
Cl15 0.00072 0.00199 0.00112
Cl16 0.00052 -0.00047 -0.00049
Cl17 0.00087 0.00045 0.00214
Cl18 0.00028 0.00046 0.00056
Cl19 -0.00090 0.00105 0.00065
Cl20 -0.00082 0.00022 -0.00124
Cl21 -0.00081 0.00382 -0.00375
Cl22 -0.00096 -0.00154 0.00062
Cl23 0.00669 0.00281 -0.00066
Cl24 -0.00085 -0.00064 -0.00126
Cl25 -0.00004 -0.00106 0.00031
Cl26 0.00589 0.00343 0.00629
Cl27 -0.01273 -0.03893 -0.00164
Cl28 -0.00050 -0.00016 -0.00035
Cl29 0.00050 -0.00152 -0.00027
Cl30 0.00061 0.00064 0.00019
Cl31 0.00379 0.00243 -0.00302
Cl32 0.00024 -0.00050 0.00057

Cl27 moved by -0.00396 -0.01447 0.00000
Na1 0.00090 0.00018 0.00021
Na2 -0.00033 -0.00017 -0.00022
Na3 -0.00009 -0.00050 -0.00059
Na4 0.00039 -0.00051 0.00073
Na5 -0.00107 0.00057 -0.00032
Cu1 -0.00045 -0.00075 -0.00165
Cu2 0.00084 -0.00049 0.00042
Cu3 0.00001 0.00046 -0.00010
Cu4 -0.00068 -0.00024 0.00050
Li1 0.00052 -0.00033 -0.00092
Li2 -0.00092 -0.00217 -0.00079
Li3 -0.00045 -0.00325 -0.00054
Li4 -0.00144 0.00065 0.00106
Li5 0.00065 -0.00006 -0.00032
Li6 -0.00129 -0.00014 -0.00041
Li7 -0.00011 0.00139 -0.00088
Li8 0.00062 0.00208 -0.00135
Li9 -0.00072 0.00035 -0.00136
Li10 -0.00133 -0.00343 -0.00119
Li11 -0.00061 -0.00345 0.00055
Li12 0.00058 -0.00016 -0.00014
Li13 0.00058 -0.00035 -0.00035
Li14 0.00023 0.00168 0.00049
Li15 -0.00015 -0.00301 -0.00022
Li16 0.00048 -0.00058 0.00006
Li17 -0.00034 -0.00003 0.00208
Li18 0.00069 0.00199 0.00037
Li19 -0.00023 0.00023 0.00087
Ag1 -0.00073 -0.00020 -0.00141
Ag2 0.00022 -0.00060 0.00187
K1 -0.00017 0.00021 -0.00010
K2 0.00025 -0.00033 0.00017
Cl1 0.00122 -0.00368 0.00355
Cl2 0.00023 -0.00090 0.00037
Cl3 0.00008 -0.00078 -0.00077
Cl4 0.00247 -0.00479 -0.00194
Cl5 0.00076 -0.00085 -0.00041
Cl6 -0.00317 -0.00292 -0.00406
Cl7 -0.00016 -0.00030 -0.00024
Cl8 -0.00093 -0.00233 -0.00002
Cl9 0.00025 0.00023 -0.00053
Cl10 0.00075 0.00193 -0.00004
Cl11 -0.00072 -0.00035 -0.00157
Cl12 0.00203 -0.00434 -0.00269
Cl13 0.00009 -0.00037 -0.00090
Cl14 -0.00007 0.00079 -0.00028
Cl15 -0.00026 0.00002 0.00055
Cl16 0.00034 0.00048 -0.00062
Cl17 0.00050 -0.00102 0.00188
Cl18 0.00038 0.00057 0.00106
Cl19 -0.00082 -0.00055 0.00070
Cl20 -0.00067 0.00093 -0.00120
Cl21 0.00215 -0.00458 0.00596
Cl22 0.00006 0.00153 -0.00069
Cl23 -0.00373 -0.00290 0.00510
Cl24 -0.00112 -0.00058 -0.00028
Cl25 0.00016 0.00129 0.00020
Cl26 -0.00380 -0.00424 -0.00460
Cl27 0.01161 0.03889 0.00299
Cl28 -0.00047 0.00111 -0.00054
Cl29 0.00075 0.00117 -0.00028
Cl30 0.00062 -0.00106 0.00039
Cl31 -0.00460 -0.00212 0.00190
Cl32 0.00021 0.00071 0.00041

Cl27 moved by 0.00303 0.00504 0.01380
Na1 0.00086 0.00006 -0.00027
Na2 -0.00007 -0.00009 -0.00011
Na3 0.00064 -0.00049 -0.00159
Na4 -0.00024 0.00000 0.00093
Na5 0.00006 0.00024 0.00091
Cu1 0.00029 0.00093 -0.00048
Cu2 -0.00013 -0.00029 -0.00224
Cu3 0.00007 0.00034 -0.00102
Cu4 -0.00068 -0.00043 0.00021
Li1 -0.00046 0.00037 -0.00029
Li2 0.00116 0.00153 0.00306
Li3 -0.00168 0.00140 0.00375
Li4 -0.00123 -0.00059 -0.00113
Li5 -0.00139 0.00041 0.00084
Li6 -0.00010 -0.00046 -0.00112
Li7 -0.00053 -0.00098 -0.00059
Li8 -0.00003 -0.00041 -0.00082
Li9 0.00033 0.00006 0.00008
Li10 0.00032 0.00091 0.00222
Li11 0.00076 0.00073 0.00344
Li12 0.00076 0.00039 0.00272
Li13 -0.00136 -0.00004 0.00052
Li14 -0.00037 -0.00060 0.00096
Li15 0.00114 0.00091 0.00261
Li16 0.00071 0.00057 0.00097
Li17 0.00000 -0.00127 -0.00016
Li18 0.00015 -0.00039 0.00068
Li19 0.00087 -0.00020 0.00000
Ag1 -0.00020 -0.00027 -0.00133
Ag2 -0.00052 -0.00050 -0.00024
K1 -0.00038 0.00046 -0.00125
K2 0.00067 -0.00032 -0.00095
Cl1 0.00023 -0.00212 0.00017
Cl2 0.00028 0.00001 -0.00045
Cl3 -0.00004 0.00008 -0.00061
Cl4 -0.00198 0.00399 0.00184
Cl5 0.00080 0.00032 -0.00004
Cl6 0.00418 0.00421 0.00399
Cl7 0.00025 0.00064 0.00062
Cl8 -0.00024 0.00079 -0.00096
Cl9 0.00013 0.00058 0.00041
Cl10 -0.00329 0.00035 0.01283
Cl11 -0.00071 0.00000 -0.00006
Cl12 -0.00297 0.00416 0.00092
Cl13 -0.00013 -0.00002 0.00035
Cl14 -0.00002 0.00069 0.00009
Cl15 0.00069 0.00144 0.00157
Cl16 0.00012 0.00008 -0.00052
Cl17 0.00063 -0.00006 0.00252
Cl18 -0.00002 0.00015 0.00131
Cl19 -0.00086 0.00044 0.00067
Cl20 -0.00050 0.00037 -0.00028
Cl21 0.00086 -0.00319 0.00192
Cl22 -0.00294 0.00042 0.01101
Cl23 0.00165 -0.00038 0.00095
Cl24 -0.00103 -0.00106 0.00014
Cl25 0.00233 -0.00084 -0.00086
Cl26 0.00641 0.00500 0.00533
Cl27 -0.00708 -0.01662 -0.05072
Cl28 0.00005 0.00018 0.00034
Cl29 0.00390 -0.00138 -0.00113
Cl30 0.00069 0.00007 -0.00050
Cl31 -0.00065 -0.00042 -0.00154
Cl32 -0.00018 0.00012 0.00031

Cl27 moved by -0.00303 -0.00504 -0.01380
Na1 0.00087 -0.00004 0.00079
Na2 0.00013 -0.00040 0.00107
Na3 -0.00076 -0.00018 0.00023
Na4 0.00007 -0.00043 0.00138
Na5 -0.00022 -0.00022 -0.00101
Cu1 -0.00128 -0.00160 -0.00065
Cu2 0.00054 -0.00018 0.00065
Cu3 -0.00005 0.00046 0.00074
Cu4 -0.00074 -0.00027 0.00092
Li1 -0.00003 -0.00004 -0.00048
Li2 -0.00108 -0.00026 -0.00390
Li3 0.00200 -0.00197 -0.00494
Li4 -0.00140 0.00176 0.00085
Li5 0.00064 0.00029 -0.00181
Li6 -0.00100 -0.00013 -0.00067
Li7 -0.00032 0.00038 -0.00133
Li8 0.00048 0.00080 -0.00178
Li9 -0.00008 -0.00027 -0.00208
Li10 -0.00091 -0.00128 -0.00390
Li11 -0.00062 -0.00144 -0.00249
Li12 0.00014 -0.00016 -0.00320
Li13 0.00061 0.00016 -0.00177
Li14 0.00005 0.00053 0.00006
Li15 0.00001 -0.00102 -0.00320
Li16 -0.00024 -0.00151 0.00159
Li17 -0.00026 0.00121 0.00201
Li18 0.00048 0.00093 -0.00003
Li19 -0.00002 0.00025 0.00064
Ag1 -0.00003 -0.00056 0.00014
Ag2 0.00022 -0.00043 0.00242
K1 0.00015 0.00011 0.00116
K2 -0.00020 -0.00025 0.00119
Cl1 0.00004 0.00255 -0.00080
Cl2 0.00009 -0.00033 0.00114
Cl3 -0.00002 -0.00025 -0.00097
Cl4 0.00166 -0.00380 -0.00002
Cl5 0.00113 -0.00038 -0.00082
Cl6 -0.00390 -0.00443 -0.00367
Cl7 -0.00022 0.00006 -0.00103
Cl8 -0.00051 -0.00092 0.00090
Cl9 0.00035 -0.00002 -0.00094
Cl10 0.00390 -0.00040 -0.01337
Cl11 -0.00089 -0.00076 -0.00238
Cl12 0.00126 -0.00358 -0.00079
Cl13 0.00028 -0.00079 -0.00145
Cl14 0.00004 0.00098 -0.00090
Cl15 -0.00022 0.00058 0.00010
Cl16 0.00074 -0.00006 -0.00059
Cl17 0.00075 -0.00051 0.00150
Cl18 0.00066 0.00088 0.00030
Cl19 -0.00086 0.00006 0.00068
Cl20 -0.00099 0.00078 -0.00216
Cl21 0.00043 0.00250 0.00017
Cl22 0.00195 -0.00041 -0.01069
Cl23 0.00144 0.00036 0.00342
Cl24 -0.00093 -0.00015 -0.00169
Cl25 -0.00221 0.00106 0.00136
Cl26 -0.00427 -0.00573 -0.00365
Cl27 0.00592 0.01639 0.05212
Cl28 -0.00102 0.00075 -0.00122
Cl29 -0.00267 0.00104 0.00060
Cl30 0.00054 -0.00049 0.00108
Cl31 -0.00027 0.00068 0.00049
Cl32 0.00063 0.00008 0.00066

Cl28 moved by 0.01500 0.00000 0.00000
Na1 0.00066 0.00063 0.00001
Na2 -0.00043 -0.00021 0.00027
Na3 -0.00229 -0.00097 -0.00136
Na4 -0.00009 -0.00019 0.00123
Na5 -0.00021 -0.00009 0.00010
Cu1 -0.00191 -0.00101 -0.00014
Cu2 0.00247 -0.00373 -0.00021
Cu3 -0.00021 0.00069 -0.00035
Cu4 -0.00042 -0.00015 0.00006
Li1 0.00818 -0.00187 -0.00581
Li2 0.00367 0.00060 -0.00033
Li3 -0.00141 0.00021 -0.00071
Li4 -0.00166 0.00139 -0.00031
Li5 0.00062 -0.00011 0.00017
Li6 -0.00068 -0.00117 -0.00112
Li7 -0.00017 -0.00060 -0.00079
Li8 -0.00011 0.00034 -0.00121
Li9 0.00063 -0.00009 -0.00100
Li10 -0.00067 -0.00003 -0.00125
Li11 -0.00001 -0.00033 0.00074
Li12 0.00015 0.00017 -0.00045
Li13 -0.00051 0.00021 -0.00042
Li14 0.00009 -0.00006 0.00055
Li15 0.00089 -0.00019 -0.00010
Li16 0.00042 -0.00054 0.00148
Li17 0.00043 -0.00017 0.00096
Li18 0.00021 0.00029 0.00045
Li19 -0.00001 0.00012 0.00009
Ag1 0.00149 0.00053 -0.00105
Ag2 -0.00058 -0.00027 0.00127
K1 0.01509 -0.00090 -0.01192
K2 0.00037 -0.00065 0.00009
Cl1 0.00025 0.00022 -0.00043
Cl2 0.00031 -0.00022 0.00018
Cl3 0.00004 -0.00017 -0.00074
Cl4 0.00068 0.00012 0.00080
Cl5 0.00044 0.00002 -0.00076
Cl6 0.00028 -0.00011 0.00001
Cl7 0.00100 0.00014 -0.00072
Cl8 -0.00013 -0.00010 0.00018
Cl9 0.00120 0.00210 0.00284
Cl10 0.00006 0.00011 -0.00014
Cl11 0.00062 -0.00270 -0.00403
Cl12 -0.00114 0.00032 0.00029
Cl13 0.00062 -0.00055 -0.00033
Cl14 -0.00081 -0.00012 -0.00051
Cl15 0.00006 0.00292 0.00073
Cl16 0.00060 0.00003 -0.00067
Cl17 0.00103 -0.00048 0.00204
Cl18 0.00350 -0.00038 0.00143
Cl19 -0.00146 -0.00146 0.00028
Cl20 -0.00042 0.00030 -0.00141
Cl21 0.00293 0.00194 0.00367
Cl22 0.00488 -0.00112 0.00097
Cl23 0.00261 -0.00042 0.00184
Cl24 -0.00030 -0.00004 -0.00133
Cl25 -0.00134 -0.00003 -0.00147
Cl26 0.00093 -0.00317 0.00391
Cl27 -0.00027 -0.00020 0.00123
Cl28 -0.04939 0.00516 0.01966
Cl29 0.00079 -0.00027 -0.00079
Cl30 0.00016 0.00011 0.00014
Cl31 -0.00065 0.00025 -0.00045
Cl32 0.00892 0.00593 -0.00539

Cl28 moved by -0.01500 0.00000 0.00000
Na1 0.00108 -0.00061 0.00050
Na2 0.00049 -0.00028 0.00068
Na3 0.00215 0.00029 -0.00002
Na4 -0.00008 -0.00023 0.00109
Na5 0.00005 0.00010 -0.00020
Cu1 0.00091 0.00035 -0.00100
Cu2 -0.00207 0.00305 -0.00141
Cu3 0.00024 0.00012 0.00007
Cu4 -0.00099 -0.00055 0.00106
Li1 -0.00814 0.00195 0.00452
Li2 -0.00414 0.00078 -0.00125
Li3 0.00189 -0.00080 -0.00052
Li4 -0.00099 -0.00022 0.00002
Li5 -0.00134 0.00080 -0.00115
Li6 -0.00041 0.00057 -0.00068
Li7 -0.00068 0.00002 -0.00112
Li8 0.00057 0.00006 -0.00138
Li9 -0.00038 -0.00013 -0.00100
Li10 0.00010 -0.00021 -0.00045
Li11 0.00045 -0.00046 0.00070
Li12 0.00072 -0.00003 -0.00003
Li13 -0.00024 -0.00008 -0.00082
Li14 -0.00042 -0.00001 0.00047
Li15 0.00015 0.00010 -0.00043
Li16 0.00005 -0.00038 0.00109
Li17 -0.00069 0.00011 0.00090
Li18 0.00041 0.00024 0.00020
Li19 0.00087 -0.00007 0.00056
Ag1 -0.00170 -0.00140 -0.00015
Ag2 0.00027 -0.00066 0.00091
K1 -0.01596 0.00151 0.01250
K2 0.00011 0.00009 0.00015
Cl1 0.00001 0.00023 -0.00023
Cl2 0.00006 -0.00011 0.00051
Cl3 -0.00011 0.00000 -0.00085
Cl4 -0.00096 0.00003 0.00101
Cl5 0.00150 -0.00007 -0.00010
Cl6 0.00011 0.00000 0.00040
Cl7 -0.00097 0.00058 0.00031
Cl8 -0.00062 -0.00003 -0.00023
Cl9 -0.00073 -0.00152 -0.00335
Cl10 0.00044 -0.00016 -0.00003
Cl11 -0.00217 0.00190 0.00155
Cl12 -0.00060 0.00031 -0.00016
Cl13 -0.00046 -0.00026 -0.00076
Cl14 0.00083 0.00180 -0.00032
Cl15 0.00043 -0.00089 0.00093
Cl16 0.00026 -0.00002 -0.00044
Cl17 0.00035 -0.00010 0.00198
Cl18 -0.00278 0.00138 0.00020
Cl19 -0.00027 0.00196 0.00107
Cl20 -0.00106 0.00084 -0.00103
Cl21 -0.00165 -0.00266 -0.00158
Cl22 -0.00592 0.00115 -0.00099
Cl23 0.00046 0.00036 0.00255
Cl24 -0.00166 -0.00119 -0.00021
Cl25 0.00148 0.00026 0.00205
Cl26 0.00112 0.00225 -0.00226
Cl27 -0.00085 -0.00001 0.00012
Cl28 0.04857 -0.00392 -0.02032
Cl29 0.00041 -0.00007 0.00023
Cl30 0.00107 -0.00053 0.00044
Cl31 -0.00024 0.00002 -0.00061
Cl32 -0.00831 -0.00555 0.00622

Cl28 moved by 0.00396 0.01447 0.00000
Na1 0.00189 -0.00068 0.00071
Na2 -0.00018 -0.00010 0.00077
Na3 -0.00148 0.00002 -0.00131
Na4 0.00027 -0.00044 0.00185
Na5 -0.00011 -0.00028 0.00010
Cu1 -0.00135 0.00025 -0.00049
Cu2 0.00581 0.03188 0.00317
Cu3 -0.00028 -0.00071 0.00026
Cu4 -0.00048 0.00070 0.00062
Li1 0.00014 0.00341 0.00000
Li2 0.00047 0.00404 -0.00087
Li3 -0.00094 0.00046 0.00002
Li4 -0.00036 0.00021 -0.00035
Li5 -0.00054 0.00059 0.00099
Li6 -0.00093 -0.00261 -0.00106
Li7 -0.00093 -0.00232 -0.00124
Li8 0.00130 -0.00032 -0.00198
Li9 0.00000 -0.00033 -0.00234
Li10 -0.00076 0.00004 -0.00195
Li11 0.00010 -0.00045 0.00074
Li12 0.00134 0.00005 0.00113
Li13 -0.00019 0.00026 -0.00089
Li14 -0.00021 -0.00015 0.00063
Li15 0.00039 0.00009 -0.00045
Li16 0.00011 -0.00050 0.00206
Li17 -0.00002 0.00004 0.00013
Li18 0.00039 0.00033 0.00029
Li19 0.00001 0.00016 -0.00038
Ag1 0.00094 0.00068 -0.00147
Ag2 0.00057 -0.00064 0.00061
K1 0.00354 0.00073 -0.00281
K2 -0.00009 -0.00159 0.00021
Cl1 0.00015 0.00027 -0.00057
Cl2 0.00007 -0.00011 0.00081
Cl3 -0.00016 -0.00039 -0.00089
Cl4 -0.00035 0.00116 0.00094
Cl5 0.00093 -0.00044 -0.00058
Cl6 0.00019 -0.00014 0.00052
Cl7 0.00020 -0.00007 -0.00019
Cl8 -0.00025 0.00096 -0.00011
Cl9 0.00207 0.00056 0.00418
Cl10 0.00039 0.00038 -0.00005
Cl11 -0.00623 0.00656 0.00428
Cl12 -0.00092 0.00035 0.00062
Cl13 -0.00005 0.00028 -0.00069
Cl14 -0.00210 0.00356 -0.00566
Cl15 -0.00123 0.00161 0.00088
Cl16 0.00045 0.00019 -0.00039
Cl17 0.00052 0.00066 0.00181
Cl18 0.00001 -0.00002 0.00084
Cl19 -0.00493 0.00588 0.00470
Cl20 -0.00113 0.00166 -0.00107
Cl21 0.00569 0.00169 0.00607
Cl22 -0.00014 -0.00139 0.00009
Cl23 0.00170 -0.00070 0.00253
Cl24 0.00053 0.00020 -0.00235
Cl25 -0.00047 -0.00147 0.00180
Cl26 -0.00531 0.00768 -0.01091
Cl27 -0.00057 -0.00074 0.00077
Cl28 -0.00893 -0.06431 0.00358
Cl29 0.00061 -0.00035 -0.00078
Cl30 0.00091 0.00075 0.00032
Cl31 -0.00027 0.00005 -0.00128
Cl32 0.01022 0.00284 -0.00598

Cl28 moved by -0.00396 -0.01447 0.00000
Na1 -0.00017 0.00070 -0.00020
Na2 0.00024 -0.00039 0.00019
Na3 0.00135 -0.00069 -0.00005
Na4 -0.00045 0.00002 0.00046
Na5 -0.00004 0.00029 -0.00020
Cu1 0.00036 -0.00094 -0.00066
Cu2 -0.00545 -0.02860 -0.00454
Cu3 0.00030 0.00153 -0.00053
Cu4 -0.00094 -0.00141 0.00049
Li1 -0.00067 -0.00307 -0.00075
Li2 -0.00074 -0.00270 -0.00044
Li3 0.00142 -0.00105 -0.00126
Li4 -0.00230 0.00097 0.00006
Li5 -0.00019 0.00011 -0.00199
Li6 -0.00016 0.00203 -0.00074
Li7 0.00008 0.00175 -0.00069
Li8 -0.00086 0.00072 -0.00061
Li9 0.00025 0.00011 0.00036
Li10 0.00021 -0.00029 0.00026
Li11 0.00034 -0.00034 0.00069
Li12 -0.00047 0.00010 -0.00161
Li13 -0.00057 -0.00013 -0.00035
Li14 -0.00011 0.00008 0.00039
Li15 0.00065 -0.00018 -0.00008
Li16 0.00036 -0.00042 0.00051
Li17 -0.00023 -0.00010 0.00173
Li18 0.00024 0.00020 0.00037
Li19 0.00084 -0.00011 0.00103
Ag1 -0.00136 -0.00198 0.00036
Ag2 -0.00088 -0.00028 0.00158
K1 -0.00367 -0.00014 0.00266
K2 0.00057 0.00104 0.00005
Cl1 0.00011 0.00017 -0.00008
Cl2 0.00030 -0.00021 -0.00014
Cl3 0.00010 0.00022 -0.00069
Cl4 0.00006 -0.00103 0.00088
Cl5 0.00100 0.00039 -0.00028
Cl6 0.00019 0.00003 -0.00011
Cl7 -0.00016 0.00079 -0.00023
Cl8 -0.00050 -0.00109 0.00005
Cl9 -0.00157 0.00000 -0.00466
Cl10 0.00011 -0.00044 -0.00011
Cl11 0.00456 -0.00723 -0.00665
Cl12 -0.00082 0.00028 -0.00049
Cl13 0.00020 -0.00109 -0.00040
Cl14 0.00218 -0.00195 0.00497
Cl15 0.00170 0.00048 0.00078
Cl16 0.00042 -0.00018 -0.00072
Cl17 0.00086 -0.00124 0.00222
Cl18 0.00064 0.00107 0.00077
Cl19 0.00333 -0.00553 -0.00346
Cl20 -0.00036 -0.00052 -0.00137
Cl21 -0.00452 -0.00243 -0.00408
Cl22 -0.00074 0.00138 -0.00009
Cl23 0.00136 0.00065 0.00186
Cl24 -0.00253 -0.00144 0.00084
Cl25 0.00062 0.00170 -0.00123
Cl26 0.00721 -0.00845 0.01232
Cl27 -0.00055 0.00053 0.00059
Cl28 0.00814 0.06186 -0.00455
Cl29 0.00059 0.00001 0.00023
Cl30 0.00032 -0.00118 0.00026
Cl31 -0.00062 0.00022 0.00021
Cl32 -0.00961 -0.00260 0.00685

Cl28 moved by 0.00303 0.00504 0.01380
Na1 0.00100 -0.00005 0.00113
Na2 -0.00016 -0.00004 0.00048
Na3 -0.00141 -0.00041 0.00008
Na4 -0.00003 0.00004 0.00060
Na5 -0.00017 -0.00002 -0.00051
Cu1 -0.00127 -0.00027 0.00009
Cu2 0.00314 0.01022 0.00134
Cu3 0.00011 -0.00035 0.00056
Cu4 -0.00129 0.00036 -0.00011
Li1 -0.00416 0.00287 0.00553
Li2 0.00106 0.00186 0.00296
Li3 -0.00009 -0.00009 -0.00057
Li4 -0.00120 0.00074 0.00069
Li5 0.00016 0.00137 -0.00057
Li6 -0.00082 -0.00090 -0.00051
Li7 -0.00041 -0.00073 -0.00068
Li8 0.00074 -0.00004 -0.00153
Li9 -0.00006 -0.00125 -0.00187
Li10 -0.00055 -0.00017 -0.00180
Li11 0.00018 -0.00042 0.00008
Li12 0.00037 0.00024 -0.00064
Li13 0.00067 -0.00016 -0.00167
Li14 -0.00011 -0.00003 -0.00028
Li15 -0.00023 0.00013 -0.00175
Li16 0.00039 -0.00025 0.00097
Li17 0.00025 -0.00040 -0.00028
Li18 0.00056 0.00022 -0.00041
Li19 -0.00014 -0.00012 -0.00111
Ag1 0.00039 -0.00005 0.00024
Ag2 0.00047 -0.00073 0.00063
K1 -0.00948 0.00116 0.00719
K2 0.00005 -0.00096 0.00027
Cl1 0.00014 0.00009 0.00012
Cl2 0.00002 0.00023 0.00110
Cl3 0.00018 -0.00037 -0.00007
Cl4 -0.00020 0.00026 0.00097
Cl5 0.00072 -0.00024 0.00035
Cl6 0.00016 0.00006 0.00099
Cl7 -0.00019 0.00046 0.00031
Cl8 -0.00022 0.00008 0.00055
Cl9 0.00398 0.00415 0.00561
Cl10 0.00029 0.00027 0.00050
Cl11 -0.00528 0.00477 0.00252
Cl12 -0.00068 0.00071 0.00124
Cl13 0.00002 -0.00022 -0.00131
Cl14 -0.00030 -0.00222 -0.00070
Cl15 -0.00049 0.00115 -0.00017
Cl16 0.00041 0.00029 0.00081
Cl17 0.00067 0.00004 0.00114
Cl18 0.00105 0.00009 0.00015
Cl19 -0.00275 0.00381 0.00175
Cl20 -0.00094 0.00102 -0.00086
Cl21 0.00403 0.00207 0.00336
Cl22 0.00098 -0.00080 -0.00081
Cl23 0.00118 -0.00004 0.00235
Cl24 -0.00096 -0.00069 -0.00140
Cl25 -0.00186 0.00095 0.01147
Cl26 0.00141 -0.00327 0.00123
Cl27 0.00003 -0.00040 0.00145
Cl28 0.00967 -0.02227 -0.04065
Cl29 0.00039 -0.00045 0.00008
Cl30 0.00061 0.00003 0.00057
Cl31 -0.00038 -0.00028 0.00014
Cl32 0.00037 -0.00106 -0.00141

Cl28 moved by -0.00303 -0.00504 -0.01380
Na1 0.00072 0.00006 -0.00062
Na2 0.00022 -0.00045 0.00049
Na3 0.00128 -0.00026 -0.00143
Na4 -0.00014 -0.00046 0.00172
Na5 0.00001 0.00004 0.00041
Cu1 0.00028 -0.00041 -0.00124
Cu2 -0.00277 -0.01035 -0.00312
Cu3 -0.00008 0.00115 -0.00084
Cu4 -0.00015 -0.00105 0.00123
Li1 0.00394 -0.00262 -0.00641
Li2 -0.00170 -0.00043 -0.00471
Li3 0.00058 -0.00051 -0.00068
Li4 -0.00144 0.00044 -0.00097
Li5 -0.00090 -0.00068 -0.00043
Li6 -0.00028 0.00032 -0.00128
Li7 -0.00043 0.00014 -0.00124
Li8 -0.00029 0.00044 -0.00107
Li9 0.00031 0.00105 -0.00013
Li10 -0.00001 -0.00007 0.00009
Li11 0.00027 -0.00037 0.00135
Li12 0.00050 -0.00009 0.00015
Li13 -0.00144 0.00030 0.00043
Li14 -0.00022 -0.00004 0.00129
Li15 0.00128 -0.00022 0.00123
Li16 0.00008 -0.00068 0.00161
Li17 -0.00050 0.00034 0.00213
Li18 0.00007 0.00031 0.00106
Li19 0.00099 0.00017 0.00174
Ag1 -0.00062 -0.00080 -0.00141
Ag2 -0.00077 -0.00020 0.00156
K1 0.00902 -0.00063 -0.00721
K2 0.00043 0.00039 -0.00002
Cl1 0.00012 0.00035 -0.00078
Cl2 0.00035 -0.00056 -0.00041
Cl3 -0.00024 0.00020 -0.00152
Cl4 -0.00009 -0.00013 0.00084
Cl5 0.00120 0.00018 -0.00121
Cl6 0.00022 -0.00017 -0.00057
Cl7 0.00022 0.00025 -0.00073
Cl8 -0.00053 -0.00021 -0.00061
Cl9 -0.00337 -0.00345 -0.00595
Cl10 0.00021 -0.00032 -0.00067
Cl11 0.00365 -0.00549 -0.00494
Cl12 -0.00106 -0.00009 -0.00110
Cl13 0.00013 -0.00059 0.00020
Cl14 0.00031 0.00384 -0.00014
Cl15 0.00096 0.00088 0.00182
Cl16 0.00046 -0.00027 -0.00193
Cl17 0.00071 -0.00062 0.00288
Cl18 -0.00041 0.00094 0.00145
Cl19 0.00107 -0.00337 -0.00040
Cl20 -0.00054 0.00013 -0.00158
Cl21 -0.00278 -0.00281 -0.00127
Cl22 -0.00187 0.00079 0.00082
Cl23 0.00189 0.00000 0.00205
Cl24 -0.00099 -0.00053 -0.00015
Cl25 0.00209 -0.00075 -0.01128
Cl26 0.00063 0.00239 0.00043
Cl27 -0.00115 0.00019 -0.00009
Cl28 -0.01035 0.02292 0.04050
Cl29 0.00082 0.00011 -0.00063
Cl30 0.00061 -0.00046 0.00002
Cl31 -0.00051 0.00056 -0.00120
Cl32 0.00002 0.00124 0.00243

Cl29 moved by 0.01500 0.00000 0.00000
Na1 0.00110 -0.00008 0.00031
Na2 0.00047 -0.00056 0.00092
Na3 0.00024 -0.00043 -0.00055
Na4 0.00581 -0.00170 0.00751
Na5 0.00275 0.00428 0.00002
Cu1 -0.00058 -0.00018 -0.00075
Cu2 0.00002 -0.00013 -0.00063
Cu3 -0.00013 0.00049 -0.00003
Cu4 -0.00096 -0.00027 0.00056
Li1 0.00036 -0.00030 0.00016
Li2 -0.00164 0.00106 -0.00125
Li3 0.00306 -0.00006 -0.00131
Li4 -0.00171 0.00069 -0.00054
Li5 -0.00122 0.00124 0.00208
Li6 0.00022 -0.00021 -0.00086
Li7 -0.00093 -0.00011 -0.00074
Li8 0.00032 -0.00018 -0.00119
Li9 0.00018 -0.00057 -0.00111
Li10 -0.00054 0.00106 -0.00113
Li11 0.00605 -0.00109 -0.00126
Li12 -0.00163 -0.00050 -0.00010
Li13 0.00315 0.00146 -0.00042
Li14 -0.00055 0.00095 0.00026
Li15 -0.00182 -0.00028 0.00002
Li16 -0.00121 -0.00015 0.00090
Li17 -0.00071 0.00022 0.00117
Li18 0.00046 -0.00005 0.00020
Li19 0.00045 -0.00057 0.00041
Ag1 -0.00032 -0.00044 -0.00056
Ag2 0.00065 -0.00047 0.00109
K1 -0.00027 0.00029 0.00002
K2 -0.00007 -0.00019 -0.00019
Cl1 0.00439 0.00369 -0.00247
Cl2 -0.00038 0.00056 0.00034
Cl3 -0.00053 -0.00114 -0.00009
Cl4 0.00096 0.00228 0.00304
Cl5 0.00173 -0.00034 -0.00056
Cl6 0.00072 -0.00407 -0.00158
Cl7 -0.00040 0.00070 -0.00029
Cl8 0.00021 -0.00028 0.00005
Cl9 0.00049 0.00034 -0.00016
Cl10 0.00166 -0.00021 -0.00068
Cl11 -0.00064 -0.00048 -0.00139
Cl12 -0.00013 0.00003 0.00013
Cl13 -0.00020 -0.00047 -0.00040
Cl14 0.00009 0.00073 -0.00009
Cl15 0.00038 0.00091 0.00068
Cl16 0.00282 0.00352 0.00278
Cl17 0.00093 -0.00023 0.00215
Cl18 0.00013 0.00063 0.00087
Cl19 -0.00130 0.00054 0.00054
Cl20 -0.00144 0.00046 -0.00254
Cl21 0.00115 -0.00063 0.00105
Cl22 -0.00034 -0.00013 0.00060
Cl23 0.00070 -0.00164 0.00335
Cl24 -0.00077 -0.00064 -0.00103
Cl25 0.00535 0.00371 -0.00248
Cl26 0.00200 -0.00051 0.00045
Cl27 0.00895 -0.00285 0.00321
Cl28 -0.00029 0.00043 -0.00070
Cl29 -0.04277 -0.00416 -0.00548
Cl30 0.00083 -0.00241 -0.00064
Cl31 0.00575 -0.00159 0.00084
Cl32 -0.00108 0.00003 -0.00257

Cl29 moved by -0.01500 0.00000 0.00000
Na1 0.00062 0.00010 0.00019
Na2 -0.00041 0.00007 0.00004
Na3 -0.00037 -0.00024 -0.00081
Na4 -0.00612 0.00136 -0.00552
Na5 -0.00295 -0.00425 -0.00011
Cu1 -0.00042 -0.00049 -0.00040
Cu2 0.00039 -0.00034 -0.00097
Cu3 0.00017 0.00031 -0.00025
Cu4 -0.00046 -0.00044 0.00056
Li1 -0.00087 0.00062 -0.00095
Li2 0.00137 0.00030 -0.00008
Li3 -0.00248 -0.00056 0.00025
Li4 -0.00092 0.00048 0.00026
Li5 0.00024 -0.00048 -0.00289
Li6 -0.00132 -0.00037 -0.00094
Li7 0.00008 -0.00048 -0.00117
Li8 0.00014 0.00057 -0.00141
Li9 0.00007 0.00038 -0.00089
Li10 -0.00001 -0.00129 -0.00057
Li11 -0.00501 0.00013 0.00227
Li12 0.00251 0.00063 -0.00038
Li13 -0.00390 -0.00140 -0.00082
Li14 0.00022 -0.00103 0.00076
Li15 0.00285 0.00021 -0.00053
Li16 0.00168 -0.00077 0.00169
Li17 0.00046 -0.00028 0.00068
Li18 0.00016 0.00057 0.00046
Li19 0.00040 0.00063 0.00024
Ag1 0.00010 -0.00039 -0.00063
Ag2 -0.00095 -0.00046 0.00109
K1 0.00004 0.00028 -0.00011
K2 0.00055 -0.00038 0.00044
Cl1 -0.00407 -0.00317 0.00177
Cl2 0.00076 -0.00089 0.00034
Cl3 0.00048 0.00095 -0.00149
Cl4 -0.00125 -0.00211 -0.00120
Cl5 0.00021 0.00030 -0.00030
Cl6 -0.00037 0.00396 0.00199
Cl7 0.00043 0.00001 -0.00013
Cl8 -0.00096 0.00017 -0.00011
Cl9 -0.00001 0.00022 -0.00037
Cl10 -0.00116 0.00014 0.00051
Cl11 -0.00096 -0.00028 -0.00105
Cl12 -0.00161 0.00059 -0.00001
Cl13 0.00036 -0.00034 -0.00070
Cl14 -0.00006 0.00094 -0.00073
Cl15 0.00008 0.00109 0.00099
Cl16 -0.00198 -0.00356 -0.00395
Cl17 0.00045 -0.00034 0.00187
Cl18 0.00052 0.00041 0.00075
Cl19 -0.00042 -0.00005 0.00082
Cl20 -0.00006 0.00069 0.00014
Cl21 0.00014 -0.00007 0.00107
Cl22 -0.00058 0.00012 -0.00059
Cl23 0.00235 0.00162 0.00102
Cl24 -0.00119 -0.00057 -0.00052
Cl25 -0.00528 -0.00358 0.00306
Cl26 -0.00001 -0.00035 0.00113
Cl27 -0.00983 0.00256 -0.00178
Cl28 -0.00068 0.00051 -0.00018
Cl29 0.04363 0.00400 0.00535
Cl30 0.00041 0.00199 0.00122
Cl31 -0.00678 0.00192 -0.00195
Cl32 0.00156 0.00017 0.00349

Cl29 moved by 0.00396 0.01447 0.00000
Na1 0.00082 -0.00007 0.00029
Na2 -0.00007 -0.00037 0.00152
Na3 -0.00015 -0.00028 -0.00077
Na4 0.00009 0.00172 0.00084
Na5 0.00489 0.01955 0.00035
Cu1 0.00020 -0.00019 0.00035
Cu2 0.00029 -0.00012 -0.00093
Cu3 0.00004 0.00049 -0.00020
Cu4 -0.00015 -0.00063 0.00139
Li1 -0.00044 0.00037 0.00067
Li2 -0.00075 0.00114 -0.00022
Li3 0.00070 0.00276 -0.00101
Li4 -0.00172 0.00083 -0.00092
Li5 0.00070 0.00318 -0.00072
Li6 -0.00033 -0.00044 -0.00196
Li7 0.00016 -0.00051 -0.00140
Li8 -0.00014 -0.00147 -0.00130
Li9 -0.00023 -0.00161 -0.00094
Li10 0.00071 -0.00049 -0.00054
Li11 0.00087 0.00287 0.00088
Li12 -0.00059 0.00032 -0.00059
Li13 0.00226 0.00813 0.00008
Li14 0.00068 -0.00057 0.00072
Li15 -0.00050 0.00039 -0.00039
Li16 -0.00046 0.00003 0.00186
Li17 0.00069 -0.00026 0.00037
Li18 -0.00004 -0.00157 0.00033
Li19 0.00001 -0.00163 0.00026
Ag1 -0.00009 -0.00055 -0.00041
Ag2 0.00001 -0.00054 -0.00017
K1 -0.00004 0.00017 0.00003
K2 0.00002 -0.00013 -0.00038
Cl1 0.00442 0.00268 -0.00261
Cl2 0.00064 0.00188 0.00025
Cl3 -0.00124 0.00317 -0.00346
Cl4 0.00228 0.00227 0.00386
Cl5 0.00091 0.00089 -0.00044
Cl6 -0.00334 0.00560 0.00343
Cl7 0.00019 0.00121 -0.00020
Cl8 -0.00045 0.00079 -0.00006
Cl9 0.00035 0.00107 -0.00043
Cl10 0.00036 -0.00068 -0.00010
Cl11 -0.00087 -0.00044 -0.00102
Cl12 -0.00092 0.00104 -0.00001
Cl13 0.00003 -0.00045 -0.00014
Cl14 -0.00012 0.00063 -0.00063
Cl15 0.00020 0.00098 0.00117
Cl16 0.00404 0.00297 0.00328
Cl17 0.00087 0.00017 0.00215
Cl18 0.00041 0.00046 0.00031
Cl19 -0.00068 0.00093 0.00060
Cl20 -0.00096 -0.00042 -0.00144
Cl21 0.00037 0.00007 0.00095
Cl22 -0.00047 -0.00041 0.00008
Cl23 -0.00039 0.00512 -0.00278
Cl24 -0.00097 -0.00068 -0.00101
Cl25 0.00448 0.00207 -0.00218
Cl26 0.00111 -0.00084 0.00091
Cl27 -0.00026 -0.00157 0.00081
Cl28 -0.00053 0.00031 -0.00073
Cl29 -0.01476 -0.05989 -0.00010
Cl30 -0.00119 0.00278 0.00186
Cl31 -0.00068 -0.00073 -0.00058
Cl32 -0.00027 -0.00150 0.00111

Cl29 moved by -0.00396 -0.01447 0.00000
Na1 0.00091 0.00008 0.00021
Na2 0.00013 -0.00011 -0.00056
Na3 0.00003 -0.00039 -0.00059
Na4 -0.00023 -0.00217 0.00156
Na5 -0.00466 -0.01794 -0.00040
Cu1 -0.00121 -0.00049 -0.00151
Cu2 0.00012 -0.00035 -0.00066
Cu3 -0.00001 0.00031 -0.00009
Cu4 -0.00126 -0.00007 -0.00026
Li1 -0.00005 -0.00004 -0.00146
Li2 0.00049 0.00021 -0.00109
Li3 -0.00022 -0.00336 -0.00024
Li4 -0.00092 0.00034 0.00063
Li5 -0.00144 -0.00249 -0.00026
Li6 -0.00077 -0.00014 0.00017
Li7 -0.00100 -0.00008 -0.00052
Li8 0.00059 0.00187 -0.00130
Li9 0.00048 0.00140 -0.00105
Li10 -0.00127 0.00025 -0.00117
Li11 -0.00046 -0.00365 0.00057
Li12 0.00147 -0.00016 0.00012
Li13 -0.00340 -0.00916 -0.00137
Li14 -0.00100 0.00051 0.00030
Li15 0.00155 -0.00048 -0.00014
Li16 0.00092 -0.00095 0.00071
Li17 -0.00095 0.00019 0.00149
Li18 0.00066 0.00210 0.00033
Li19 0.00085 0.00168 0.00039
Ag1 -0.00014 -0.00029 -0.00079
Ag2 -0.00031 -0.00040 0.00236
K1 -0.00018 0.00040 -0.00012
K2 0.00046 -0.00044 0.00062
Cl1 -0.00409 -0.00221 0.00192
Cl2 -0.00027 -0.00222 0.00044
Cl3 0.00116 -0.00330 0.00183
Cl4 -0.00254 -0.00211 -0.00199
Cl5 0.00102 -0.00095 -0.00042
Cl6 0.00380 -0.00580 -0.00308
Cl7 -0.00015 -0.00050 -0.00022
Cl8 -0.00030 -0.00092 0.00000
Cl9 0.00013 -0.00050 -0.00010
Cl10 0.00014 0.00063 -0.00006
Cl11 -0.00072 -0.00032 -0.00141
Cl12 -0.00082 -0.00042 0.00014
Cl13 0.00012 -0.00036 -0.00096
Cl14 0.00014 0.00103 -0.00019
Cl15 0.00026 0.00102 0.00049
Cl16 -0.00324 -0.00300 -0.00446
Cl17 0.00051 -0.00074 0.00188
Cl18 0.00024 0.00057 0.00131
Cl19 -0.00104 -0.00043 0.00075
Cl20 -0.00053 0.00157 -0.00097
Cl21 0.00094 -0.00076 0.00118
Cl22 -0.00045 0.00041 -0.00009
Cl23 0.00351 -0.00526 0.00727
Cl24 -0.00099 -0.00054 -0.00054
Cl25 -0.00440 -0.00188 0.00274
Cl26 0.00089 -0.00003 0.00067
Cl27 -0.00091 0.00137 0.00053
Cl28 -0.00044 0.00063 -0.00015
Cl29 0.01593 0.05929 -0.00052
Cl30 0.00239 -0.00317 -0.00125
Cl31 -0.00019 0.00100 -0.00049
Cl32 0.00073 0.00170 -0.00019

Cl29 moved by 0.00303 0.00504 0.01380
Na1 0.00064 0.00015 -0.00072
Na2 0.00035 0.00033 0.00005
Na3 -0.00046 -0.00026 -0.00213
Na4 0.00644 -0.00175 0.01249
Na5 0.00193 0.00754 0.00180
Cu1 -0.00057 -0.00007 -0.00093
Cu2 0.00088 -0.00042 -0.00159
Cu3 0.00092 0.00020 -0.00142
Cu4 -0.00076 -0.00027 0.00030
Li1 0.00034 0.00120 -0.00054
Li2 -0.00040 0.00084 -0.00073
Li3 0.00040 0.00118 0.00164
Li4 -0.00173 0.00053 -0.00123
Li5 0.00169 0.00099 0.00127
Li6 -0.00044 -0.00151 -0.00197
Li7 0.00004 -0.00045 -0.00119
Li8 0.00012 -0.00030 -0.00097
Li9 -0.00010 -0.00055 -0.00048
Li10 -0.00011 0.00016 0.00037
Li11 -0.00039 0.00108 0.00451
Li12 -0.00049 -0.00006 0.00086
Li13 0.00087 0.00315 0.00268
Li14 0.00001 0.00002 0.00148
Li15 -0.00047 0.00008 0.00110
Li16 0.00008 -0.00030 0.00123
Li17 0.00048 -0.00022 0.00057
Li18 0.00003 -0.00047 0.00078
Li19 0.00027 -0.00084 0.00059
Ag1 -0.00009 -0.00044 -0.00127
Ag2 -0.00003 -0.00139 -0.00057
K1 -0.00012 0.00026 -0.00069
K2 -0.00005 -0.00026 -0.00090
Cl1 -0.00004 -0.00028 -0.00137
Cl2 0.00032 0.00068 -0.00062
Cl3 0.00020 -0.00174 -0.00072
Cl4 0.00271 0.00326 0.00335
Cl5 0.00085 0.00033 -0.00032
Cl6 -0.00264 0.00518 0.00148
Cl7 -0.00004 0.00071 0.00022
Cl8 -0.00032 0.00017 -0.00081
Cl9 0.00037 0.00048 0.00039
Cl10 -0.00001 -0.00017 -0.00014
Cl11 -0.00111 -0.00009 -0.00047
Cl12 -0.00083 0.00052 -0.00082
Cl13 0.00043 -0.00008 0.00076
Cl14 0.00026 0.00056 0.00028
Cl15 -0.00002 0.00152 0.00149
Cl16 0.00492 0.00450 0.00282
Cl17 0.00094 -0.00016 0.00297
Cl18 0.00037 0.00010 0.00155
Cl19 -0.00098 0.00048 0.00099
Cl20 -0.00195 0.00072 0.00422
Cl21 0.00068 -0.00037 0.00112
Cl22 0.00007 -0.00031 0.00078
Cl23 0.00190 -0.00329 0.00310
Cl24 -0.00127 -0.00078 -0.00029
Cl25 -0.00017 -0.00059 -0.00072
Cl26 0.00089 -0.00039 0.00089
Cl27 0.00258 -0.00146 -0.00012
Cl28 -0.00095 0.00005 0.00002
Cl29 -0.01436 -0.01983 -0.04617
Cl30 -0.00080 0.00245 0.00064
Cl31 0.00094 -0.00056 -0.00160
Cl32 -0.00223 0.00019 0.01265

Cl29 moved by -0.00303 -0.00504 -0.01380
Na1 0.00109 -0.00014 0.00124
Na2 -0.00029 -0.00083 0.00090
Na3 0.00033 -0.00040 0.00075
Na4 -0.00713 0.00158 -0.01089
Na5 -0.00206 -0.00736 -0.00197
Cu1 -0.00043 -0.00060 -0.00021
Cu2 -0.00045 -0.00006 0.00000
Cu3 -0.00090 0.00060 0.00114
Cu4 -0.00065 -0.00043 0.00082
Li1 -0.00083 -0.00086 -0.00023
Li2 0.00013 0.00052 -0.00057
Li3 0.00035 -0.00184 -0.00246
Li4 -0.00091 0.00064 0.00094
Li5 -0.00250 -0.00027 -0.00219
Li6 -0.00065 0.00091 0.00018
Li7 -0.00089 -0.00015 -0.00073
Li8 0.00033 0.00068 -0.00163
Li9 0.00035 0.00033 -0.00151
Li10 -0.00045 -0.00041 -0.00207
Li11 0.00097 -0.00189 -0.00312
Li12 0.00136 0.00021 -0.00132
Li13 -0.00167 -0.00318 -0.00388
Li14 -0.00034 -0.00008 -0.00046
Li15 0.00151 -0.00017 -0.00164
Li16 0.00039 -0.00063 0.00134
Li17 -0.00074 0.00016 0.00128
Li18 0.00059 0.00100 -0.00013
Li19 0.00058 0.00090 0.00005
Ag1 -0.00014 -0.00040 0.00008
Ag2 -0.00028 0.00048 0.00275
K1 -0.00010 0.00031 0.00059
K2 0.00053 -0.00030 0.00114
Cl1 0.00028 0.00070 0.00073
Cl2 0.00005 -0.00101 0.00131
Cl3 -0.00026 0.00155 -0.00085
Cl4 -0.00294 -0.00304 -0.00148
Cl5 0.00108 -0.00039 -0.00053
Cl6 0.00306 -0.00536 -0.00107
Cl7 0.00008 -0.00001 -0.00063
Cl8 -0.00043 -0.00030 0.00075
Cl9 0.00010 0.00008 -0.00091
Cl10 0.00051 0.00012 -0.00002
Cl11 -0.00049 -0.00068 -0.00197
Cl12 -0.00090 0.00011 0.00096
Cl13 -0.00027 -0.00074 -0.00186
Cl14 -0.00024 0.00111 -0.00110
Cl15 0.00048 0.00049 0.00017
Cl16 -0.00418 -0.00459 -0.00401
Cl17 0.00044 -0.00041 0.00105
Cl18 0.00029 0.00093 0.00006
Cl19 -0.00074 0.00002 0.00036
Cl20 0.00049 0.00043 -0.00677
Cl21 0.00063 -0.00032 0.00100
Cl22 -0.00097 0.00030 -0.00078
Cl23 0.00115 0.00324 0.00127
Cl24 -0.00069 -0.00043 -0.00126
Cl25 0.00036 0.00083 0.00121
Cl26 0.00110 -0.00048 0.00068
Cl27 -0.00372 0.00125 0.00145
Cl28 -0.00003 0.00088 -0.00090
Cl29 0.01582 0.01939 0.04574
Cl30 0.00201 -0.00284 -0.00005
Cl31 -0.00180 0.00083 0.00054
Cl32 0.00260 0.00002 -0.01134

Cl30 moved by 0.01500 0.00000 0.00000
Na1 0.00047 0.00011 -0.00020
Na2 -0.00013 -0.00016 0.00057
Na3 -0.00011 -0.00028 -0.00089
Na4 0.00061 -0.00023 0.00112
Na5 0.01531 -0.00414 -0.00910
Cu1 -0.00101 -0.00013 -0.00051
Cu2 0.00064 -0.00066 0.00000
Cu3 -0.00007 0.00045 0.00002
Cu4 -0.00022 -0.00050 0.00068
Li1 -0.00019 -0.00026 -0.00025
Li2 -0.00006 0.00012 -0.00069
Li3 -0.00023 0.00066 -0.00078
Li4 -0.00253 0.00093 -0.00059
Li5 0.00253 -0.00040 -0.00035
Li6 0.00136 -0.00005 -0.00259
Li7 0.00396 -0.00073 -0.00192
Li8 -0.00202 -0.00010 -0.00081
Li9 0.00333 -0.00050 -0.00093
Li10 -0.00053 0.00100 -0.00099
Li11 -0.00030 -0.00022 0.00093
Li12 -0.00156 -0.00040 0.00006
Li13 -0.00038 -0.00031 -0.00062
Li14 0.00391 -0.00033 0.00234
Li15 0.00061 -0.00049 -0.00008
Li16 -0.00032 -0.00031 0.00077
Li17 -0.00026 0.00002 0.00077
Li18 -0.00104 0.00068 -0.00024
Li19 0.00099 -0.00035 0.00075
Ag1 0.00087 -0.00053 -0.00077
Ag2 -0.00033 -0.00047 0.00101
K1 -0.00020 0.00029 -0.00003
K2 0.00044 -0.00032 -0.00001
Cl1 0.00104 0.00016 -0.00056
Cl2 0.00419 0.00256 -0.00178
Cl3 -0.00085 -0.00005 -0.00263
Cl4 0.00578 -0.00143 0.00200
Cl5 0.00107 -0.00016 0.00032
Cl6 0.00081 -0.00034 0.00016
Cl7 0.00016 0.00037 -0.00038
Cl8 0.00872 -0.00257 0.00177
Cl9 0.00004 0.00047 -0.00024
Cl10 0.00060 0.00013 0.00014
Cl11 -0.00070 -0.00038 -0.00134
Cl12 -0.00182 -0.00162 0.00131
Cl13 0.00029 -0.00054 0.00005
Cl14 -0.00020 0.00079 -0.00015
Cl15 -0.00133 0.00113 -0.00201
Cl16 -0.00001 0.00032 -0.00067
Cl17 0.00166 -0.00039 0.00154
Cl18 0.00063 0.00051 0.00098
Cl19 0.00146 0.00399 0.00436
Cl20 -0.00060 0.00051 -0.00133
Cl21 0.00099 -0.00242 -0.00024
Cl22 0.00018 -0.00032 -0.00009
Cl23 0.00225 -0.00032 0.00216
Cl24 -0.00086 -0.00064 -0.00085
Cl25 -0.00042 0.00088 0.00013
Cl26 0.00589 0.00362 -0.00220
Cl27 0.00004 -0.00028 0.00068
Cl28 -0.00094 0.00090 -0.00050
Cl29 0.00081 -0.00208 -0.00115
Cl30 -0.05397 0.00340 0.00945
Cl31 0.00173 0.00333 0.00263
Cl32 -0.00021 -0.00194 0.00172

Cl30 moved by -0.01500 0.00000 0.00000
Na1 0.00126 -0.00010 0.00071
Na2 0.00019 -0.00033 0.00038
Na3 -0.00002 -0.00039 -0.00047
Na4 -0.00079 -0.00019 0.00119
Na5 -0.01459 0.00385 0.00833
Cu1 0.00001 -0.00054 -0.00064
Cu2 -0.00024 0.00018 -0.00160
Cu3 0.00010 0.00036 -0.00031
Cu4 -0.00120 -0.00020 0.00045
Li1 -0.00031 0.00058 -0.00053
Li2 -0.00021 0.00125 -0.00062
Li3 0.00072 -0.00125 -0.00046
Li4 -0.00011 0.00024 0.00029
Li5 -0.00328 0.00106 -0.00063
Li6 -0.00235 -0.00058 0.00095
Li7 -0.00528 0.00025 0.00039
Li8 0.00248 0.00049 -0.00180
Li9 -0.00306 0.00037 -0.00107
Li10 -0.00004 -0.00125 -0.00070
Li11 0.00074 -0.00057 0.00050
Li12 0.00243 0.00056 -0.00052
Li13 -0.00038 0.00044 -0.00062
Li14 -0.00438 0.00031 -0.00160
Li15 0.00043 0.00041 -0.00045
Li16 0.00078 -0.00062 0.00181
Li17 -0.00001 -0.00008 0.00109
Li18 0.00166 -0.00015 0.00091
Li19 -0.00012 0.00040 -0.00011
Ag1 -0.00110 -0.00030 -0.00042
Ag2 0.00003 -0.00046 0.00117
K1 -0.00002 0.00028 -0.00006
K2 0.00004 -0.00025 0.00026
Cl1 -0.00078 0.00028 -0.00010
Cl2 -0.00376 -0.00283 0.00242
Cl3 0.00077 -0.00012 0.00109
Cl4 -0.00595 0.00152 -0.00016
Cl5 0.00087 0.00011 -0.00119
Cl6 -0.00043 0.00023 0.00025
Cl7 -0.00013 0.00034 -0.00004
Cl8 -0.00971 0.00252 -0.00189
Cl9 0.00044 0.00009 -0.00028
Cl10 -0.00010 -0.00019 -0.00030
Cl11 -0.00090 -0.00038 -0.00109
Cl12 0.00010 0.00221 -0.00115
Cl13 -0.00013 -0.00027 -0.00114
Cl14 0.00023 0.00088 -0.00066
Cl15 0.00183 0.00088 0.00359
Cl16 0.00087 -0.00031 -0.00045
Cl17 -0.00028 -0.00018 0.00249
Cl18 0.00002 0.00053 0.00064
Cl19 -0.00316 -0.00344 -0.00296
Cl20 -0.00088 0.00064 -0.00110
Cl21 0.00032 0.00172 0.00236
Cl22 -0.00110 0.00030 0.00010
Cl23 0.00082 0.00028 0.00223
Cl24 -0.00110 -0.00057 -0.00069
Cl25 0.00058 -0.00066 0.00038
Cl26 -0.00398 -0.00459 0.00384
Cl27 -0.00116 0.00006 0.00067
Cl28 -0.00003 0.00004 -0.00038
Cl29 0.00038 0.00174 0.00060
Cl30 0.05498 -0.00369 -0.00843
Cl31 -0.00263 -0.00309 -0.00374
Cl32 0.00064 0.00217 -0.00076

Cl30 moved by 0.00396 0.01447 0.00000
Na1 0.00052 0.00024 -0.00039
Na2 0.00003 -0.00015 0.00037
Na3 0.00020 -0.00042 0.00005
Na4 0.00016 -0.00039 0.00007
Na5 0.00010 0.00180 0.00011
Cu1 0.00028 -0.00090 -0.00072
Cu2 0.00036 -0.00048 0.00049
Cu3 0.00001 0.00053 -0.00019
Cu4 -0.00069 -0.00027 0.00055
Li1 -0.00069 -0.00164 -0.00042
Li2 -0.00041 -0.00088 -0.00063
Li3 0.00124 -0.00079 -0.00049
Li4 -0.00197 0.00095 0.00037
Li5 -0.00096 -0.00104 -0.00035
Li6 0.00019 0.00267 -0.00074
Li7 0.00051 0.00255 -0.00113
Li8 -0.00078 0.00060 -0.00147
Li9 0.00123 0.00223 -0.00137
Li10 0.00077 -0.00064 -0.00089
Li11 0.00089 -0.00069 0.00023
Li12 -0.00065 0.00047 -0.00039
Li13 -0.00074 -0.00159 -0.00061
Li14 0.00053 0.00317 0.00051
Li15 0.00007 -0.00202 -0.00032
Li16 -0.00038 -0.00025 0.00034
Li17 0.00052 -0.00016 0.00199
Li18 -0.00034 0.00069 0.00081
Li19 0.00009 0.00009 0.00149
Ag1 0.00019 -0.00054 -0.00189
Ag2 -0.00021 -0.00059 0.00122
K1 -0.00018 0.00012 -0.00003
K2 0.00026 -0.00029 0.00014
Cl1 0.00034 -0.00023 -0.00020
Cl2 0.00397 0.00160 -0.00172
Cl3 -0.00028 -0.00121 -0.00074
Cl4 -0.00014 -0.00092 0.00091
Cl5 0.00085 -0.00051 -0.00044
Cl6 0.00005 0.00063 0.00009
Cl7 0.00005 0.00034 -0.00047
Cl8 -0.00043 -0.00132 0.00002
Cl9 0.00032 0.00018 -0.00065
Cl10 0.00049 0.00105 -0.00009
Cl11 -0.00085 -0.00036 -0.00134
Cl12 -0.00322 0.00655 -0.00582
Cl13 -0.00004 -0.00072 -0.00062
Cl14 -0.00006 0.00079 -0.00003
Cl15 -0.00009 -0.00102 -0.00077
Cl16 0.00063 0.00083 -0.00065
Cl17 0.00086 -0.00085 0.00204
Cl18 0.00048 0.00095 0.00069
Cl19 0.00292 0.00339 0.00519
Cl20 -0.00076 0.00059 -0.00099
Cl21 -0.00182 0.00281 0.00350
Cl22 -0.00032 0.00112 -0.00014
Cl23 0.00145 0.00078 0.00205
Cl24 -0.00097 -0.00071 -0.00063
Cl25 0.00061 0.00248 0.00030
Cl26 0.00635 0.00270 -0.00251
Cl27 -0.00063 0.00076 0.00068
Cl28 -0.00030 0.00147 -0.00059
Cl29 -0.00145 0.00287 0.00142
Cl30 -0.01037 -0.03428 0.00407
Cl31 0.00369 0.00318 0.00398
Cl32 -0.00148 0.00470 -0.00331

Cl30 moved by -0.00396 -0.01447 0.00000
Na1 0.00121 -0.00023 0.00090
Na2 0.00003 -0.00034 0.00058
Na3 -0.00033 -0.00025 -0.00142
Na4 -0.00033 -0.00004 0.00225
Na5 -0.00035 -0.00175 -0.00015
Cu1 -0.00127 0.00023 -0.00042
Cu2 0.00005 0.00000 -0.00208
Cu3 0.00001 0.00028 -0.00008
Cu4 -0.00073 -0.00043 0.00057
Li1 0.00020 0.00197 -0.00037
Li2 0.00015 0.00223 -0.00069
Li3 -0.00076 0.00019 -0.00075
Li4 -0.00066 0.00022 -0.00065
Li5 0.00009 0.00115 -0.00062
Li6 -0.00129 -0.00326 -0.00105
Li7 -0.00135 -0.00315 -0.00079
Li8 0.00123 -0.00019 -0.00112
Li9 -0.00069 -0.00166 -0.00066
Li10 -0.00133 0.00041 -0.00081
Li11 -0.00045 -0.00010 0.00121
Li12 0.00153 -0.00033 -0.00009
Li13 -0.00002 0.00172 -0.00063
Li14 -0.00084 -0.00324 0.00054
Li15 0.00097 0.00194 -0.00021
Li16 0.00085 -0.00068 0.00224
Li17 -0.00078 0.00010 -0.00013
Li18 0.00096 -0.00016 -0.00016
Li19 0.00077 -0.00003 -0.00084
Ag1 -0.00041 -0.00029 0.00069
Ag2 -0.00010 -0.00034 0.00096
K1 -0.00005 0.00045 -0.00006
K2 0.00022 -0.00028 0.00010
Cl1 -0.00008 0.00068 -0.00045
Cl2 -0.00354 -0.00191 0.00238
Cl3 0.00021 0.00104 -0.00081
Cl4 -0.00018 0.00107 0.00090
Cl5 0.00109 0.00046 -0.00042
Cl6 0.00033 -0.00075 0.00032
Cl7 -0.00002 0.00037 0.00006
Cl8 -0.00027 0.00118 -0.00007
Cl9 0.00016 0.00038 0.00012
Cl10 0.00001 -0.00110 -0.00008
Cl11 -0.00074 -0.00040 -0.00110
Cl12 0.00144 -0.00583 0.00583
Cl13 0.00019 -0.00009 -0.00048
Cl14 0.00009 0.00088 -0.00079
Cl15 0.00057 0.00304 0.00235
Cl16 0.00023 -0.00082 -0.00046
Cl17 0.00052 0.00027 0.00198
Cl18 0.00017 0.00009 0.00093
Cl19 -0.00457 -0.00286 -0.00376
Cl20 -0.00072 0.00056 -0.00145
Cl21 0.00308 -0.00347 -0.00134
Cl22 -0.00060 -0.00112 0.00015
Cl23 0.00162 -0.00083 0.00234
Cl24 -0.00099 -0.00051 -0.00092
Cl25 -0.00046 -0.00226 0.00022
Cl26 -0.00447 -0.00361 0.00415
Cl27 -0.00050 -0.00097 0.00067
Cl28 -0.00067 -0.00053 -0.00029
Cl29 0.00269 -0.00324 -0.00200
Cl30 0.01157 0.03360 -0.00350
Cl31 -0.00465 -0.00294 -0.00514
Cl32 0.00196 -0.00455 0.00436

Cl30 moved by 0.00303 0.00504 0.01380
Na1 0.00058 0.00002 -0.00076
Na2 0.00065 -0.00049 -0.00043
Na3 -0.00008 -0.00015 -0.00125
Na4 0.00020 -0.00114 -0.00004
Na5 -0.00668 0.00264 0.00603
Cu1 0.00010 -0.00061 -0.00057
Cu2 0.00125 0.00068 -0.00080
Cu3 0.00053 0.00023 -0.00095
Cu4 -0.00134 -0.00013 -0.00079
Li1 -0.00030 -0.00059 0.00004
Li2 -0.00031 0.00019 -0.00013
Li3 0.00029 -0.00015 0.00038
Li4 -0.00155 0.00075 -0.00012
Li5 -0.00026 -0.00030 0.00259
Li6 -0.00062 0.00084 0.00050
Li7 -0.00136 0.00105 0.00283
Li8 -0.00085 0.00026 -0.00007
Li9 0.00084 0.00048 0.00198
Li10 -0.00034 0.00013 0.00015
Li11 0.00054 -0.00056 0.00045
Li12 -0.00065 0.00008 0.00103
Li13 -0.00056 -0.00048 -0.00019
Li14 0.00240 0.00061 0.00628
Li15 0.00049 -0.00071 0.00013
Li16 -0.00044 -0.00038 -0.00007
Li17 -0.00031 0.00015 0.00035
Li18 -0.00001 0.00050 0.00027
Li19 0.00092 0.00077 0.00006
Ag1 0.00005 -0.00156 -0.00219
Ag2 -0.00004 -0.00039 0.00033
K1 -0.00016 0.00027 -0.00069
K2 0.00009 -0.00026 -0.00108
Cl1 0.00020 0.00017 -0.00024
Cl2 0.00020 -0.00054 -0.00064
Cl3 -0.00180 -0.00033 0.00649
Cl4 0.00177 -0.00071 0.00005
Cl5 0.00142 -0.00035 0.00053
Cl6 0.00029 0.00003 0.00032
Cl7 -0.00024 0.00000 0.00029
Cl8 0.00246 -0.00124 -0.00103
Cl9 0.00026 -0.00039 0.00059
Cl10 0.00065 0.00027 0.00062
Cl11 -0.00138 -0.00066 -0.00040
Cl12 -0.00059 -0.00311 0.00074
Cl13 0.00055 -0.00072 0.00035
Cl14 0.00034 0.00128 0.00086
Cl15 -0.00322 -0.00097 0.01488
Cl16 0.00026 0.00029 -0.00016
Cl17 0.00049 -0.00037 0.00211
Cl18 0.00052 0.00070 0.00129
Cl19 0.00366 0.00501 0.00463
Cl20 -0.00090 0.00094 -0.00047
Cl21 -0.00131 0.00250 0.00201
Cl22 -0.00039 0.00039 0.00002
Cl23 0.00161 0.00011 0.00130
Cl24 -0.00102 -0.00026 0.00002
Cl25 0.00008 0.00100 -0.00066
Cl26 0.00121 -0.00065 -0.00081
Cl27 -0.00045 0.00006 -0.00008
Cl28 -0.00061 0.00094 -0.00023
Cl29 -0.00094 0.00239 0.00013
Cl30 -0.00090 -0.01027 -0.04967
Cl31 0.00429 0.00467 0.00338
Cl32 0.00041 -0.00197 0.00042

Cl30 moved by -0.00303 -0.00504 -0.01380
Na1 0.00114 -0.00001 0.00127
Na2 -0.00060 0.00001 0.00139
Na3 -0.00005 -0.00052 -0.00011
Na4 -0.00038 0.00073 0.00236
Na5 0.00672 -0.00264 -0.00617
Cu1 -0.00110 -0.00007 -0.00057
Cu2 -0.00083 -0.00115 -0.00078
Cu3 -0.00050 0.00057 0.00067
Cu4 -0.00007 -0.00058 0.00192
Li1 -0.00020 0.00091 -0.00082
Li2 0.00005 0.00116 -0.00118
Li3 0.00019 -0.00046 -0.00163
Li4 -0.00109 0.00042 -0.00015
Li5 -0.00050 0.00092 -0.00357
Li6 -0.00025 -0.00153 -0.00196
Li7 0.00036 -0.00162 -0.00468
Li8 0.00130 0.00014 -0.00252
Li9 -0.00056 -0.00059 -0.00400
Li10 -0.00022 -0.00036 -0.00185
Li11 -0.00010 -0.00023 0.00098
Li12 0.00153 0.00006 -0.00152
Li13 -0.00020 0.00062 -0.00105
Li14 -0.00316 -0.00053 -0.00588
Li15 0.00056 0.00064 -0.00066
Li16 0.00091 -0.00055 0.00265
Li17 0.00005 -0.00021 0.00150
Li18 0.00064 0.00003 0.00037
Li19 -0.00007 -0.00073 0.00057
Ag1 -0.00027 0.00071 0.00100
Ag2 -0.00026 -0.00054 0.00185
K1 -0.00006 0.00030 0.00061
K2 0.00038 -0.00031 0.00132
Cl1 0.00006 0.00027 -0.00040
Cl2 0.00015 0.00019 0.00134
Cl3 0.00179 0.00017 -0.00825
Cl4 -0.00208 0.00086 0.00175
Cl5 0.00050 0.00030 -0.00139
Cl6 0.00009 -0.00015 0.00009
Cl7 0.00028 0.00072 -0.00071
Cl8 -0.00318 0.00111 0.00099
Cl9 0.00022 0.00096 -0.00112
Cl10 -0.00016 -0.00033 -0.00078
Cl11 -0.00022 -0.00011 -0.00204
Cl12 -0.00114 0.00371 -0.00057
Cl13 -0.00040 -0.00010 -0.00145
Cl14 -0.00031 0.00039 -0.00168
Cl15 0.00357 0.00291 -0.01285
Cl16 0.00061 -0.00028 -0.00095
Cl17 0.00089 -0.00021 0.00190
Cl18 0.00013 0.00034 0.00032
Cl19 -0.00525 -0.00440 -0.00319
Cl20 -0.00059 0.00021 -0.00197
Cl21 0.00259 -0.00317 0.00012
Cl22 -0.00052 -0.00040 -0.00003
Cl23 0.00146 -0.00016 0.00308
Cl24 -0.00094 -0.00095 -0.00157
Cl25 0.00008 -0.00078 0.00118
Cl26 0.00082 -0.00019 0.00237
Cl27 -0.00068 -0.00028 0.00144
Cl28 -0.00036 0.00001 -0.00066
Cl29 0.00216 -0.00275 -0.00068
Cl30 0.00232 0.00981 0.05031
Cl31 -0.00530 -0.00451 -0.00454
Cl32 0.00003 0.00221 0.00053

Cl31 moved by 0.01500 0.00000 0.00000
Na1 0.00068 0.00008 0.00032
Na2 -0.00098 0.00005 0.00004
Na3 -0.00019 -0.00031 -0.00074
Na4 0.01203 -0.00324 -0.00679
Na5 -0.00223 -0.00034 0.00023
Cu1 -0.00056 -0.00039 -0.00052
Cu2 0.00067 -0.00036 -0.00055
Cu3 -0.00023 0.00038 -0.00021
Cu4 0.00015 -0.00077 0.00108
Li1 -0.00041 0.00028 -0.00058
Li2 0.00050 0.00036 -0.00025
Li3 -0.00104 0.00001 -0.00095
Li4 -0.00143 0.00062 -0.00004
Li5 0.00155 0.00061 -0.00188
Li6 -0.00109 -0.00015 -0.00142
Li7 0.00050 -0.00039 -0.00105
Li8 -0.00027 0.00040 -0.00109
Li9 0.00006 -0.00059 -0.00082
Li10 -0.00024 -0.00046 -0.00093
Li11 -0.00196 -0.00085 0.00119
Li12 0.00439 -0.00024 -0.00052
Li13 -0.00074 0.00111 -0.00079
Li14 0.00281 -0.00061 0.00060
Li15 0.00344 -0.00073 -0.00001
Li16 0.00521 -0.00077 0.00316
Li17 -0.00003 -0.00078 0.00102
Li18 0.00008 0.00139 0.00014
Li19 0.00045 -0.00031 0.00028
Ag1 0.00028 -0.00045 -0.00066
Ag2 -0.00060 -0.00034 0.00129
K1 -0.00009 0.00034 -0.00021
K2 0.00091 -0.00035 -0.00004
Cl1 0.00924 -0.00247 0.00207
Cl2 0.00085 -0.00046 0.00033
Cl3 0.00385 0.00321 -0.00330
Cl4 0.00080 -0.00010 0.00041
Cl5 -0.00003 -0.00207 0.00078
Cl6 0.00090 -0.00024 0.00012
Cl7 0.00055 0.00006 -0.00027
Cl8 -0.00019 -0.00290 -0.00135
Cl9 -0.00017 0.00058 -0.00036
Cl10 0.00332 0.00503 0.00330
Cl11 -0.00067 -0.00031 -0.00102
Cl12 -0.00145 0.00107 -0.00008
Cl13 0.00019 -0.00043 -0.00060
Cl14 -0.00046 0.00097 -0.00126
Cl15 -0.00010 0.00089 0.00114
Cl16 0.00064 -0.00278 -0.00169
Cl17 0.00076 -0.00035 0.00193
Cl18 0.00051 0.00048 0.00077
Cl19 -0.00054 0.00031 0.00093
Cl20 0.00002 0.00053 -0.00149
Cl21 0.00030 -0.00012 0.00101
Cl22 -0.00031 0.00004 -0.00022
Cl23 0.00212 -0.00029 0.00210
Cl24 -0.00099 -0.00059 0.00003
Cl25 -0.00062 -0.00153 0.00124
Cl26 -0.00011 -0.00036 -0.00143
Cl27 0.00351 0.00308 -0.00159
Cl28 -0.00070 0.00071 -0.00042
Cl29 0.00694 -0.00217 0.00057
Cl30 0.00280 0.00354 0.00368
Cl31 -0.05311 0.00356 0.00414
Cl32 0.00053 -0.00006 0.00116

Cl31 moved by -0.01500 0.00000 0.00000
Na1 0.00105 -0.00007 0.00019
Na2 0.00104 -0.00054 0.00093
Na3 0.00007 -0.00036 -0.00063
Na4 -0.01153 0.00260 0.00850
Na5 0.00207 0.00034 -0.00034
Cu1 -0.00044 -0.00028 -0.00063
Cu2 -0.00025 -0.00011 -0.00103
Cu3 0.00025 0.00043 -0.00006
Cu4 -0.00155 0.00007 0.00005
Li1 -0.00007 0.00005 -0.00020
Li2 -0.00077 0.00100 -0.00106
Li3 0.00152 -0.00060 -0.00031
Li4 -0.00121 0.00055 -0.00024
Li5 -0.00220 0.00006 0.00105
Li6 -0.00001 -0.00044 -0.00038
Li7 -0.00134 -0.00020 -0.00086
Li8 0.00072 0.00000 -0.00150
Li9 0.00019 0.00038 -0.00118
Li10 -0.00032 0.00023 -0.00077
Li11 0.00239 0.00008 0.00026
Li12 -0.00397 0.00052 0.00039
Li13 -0.00001 -0.00097 -0.00045
Li14 -0.00313 0.00058 0.00042
Li15 -0.00241 0.00060 -0.00052
Li16 -0.00495 -0.00010 -0.00090
Li17 -0.00023 0.00073 0.00084
Li18 0.00054 -0.00086 0.00051
Li19 0.00040 0.00035 0.00036
Ag1 -0.00051 -0.00038 -0.00054
Ag2 0.00030 -0.00058 0.00089
K1 -0.00014 0.00023 0.00012
K2 -0.00043 -0.00022 0.00027
Cl1 -0.00923 0.00300 -0.00280
Cl2 -0.00048 0.00014 0.00035
Cl3 -0.00386 -0.00331 0.00166
Cl4 -0.00110 0.00024 0.00142
Cl5 0.00197 0.00198 -0.00162
Cl6 -0.00052 0.00012 0.00028
Cl7 -0.00051 0.00065 -0.00015
Cl8 -0.00054 0.00277 0.00129
Cl9 0.00065 -0.00001 -0.00017
Cl10 -0.00284 -0.00515 -0.00352
Cl11 -0.00092 -0.00045 -0.00142
Cl12 -0.00029 -0.00045 0.00020
Cl13 -0.00003 -0.00038 -0.00050
Cl14 0.00048 0.00069 0.00046
Cl15 0.00056 0.00111 0.00053
Cl16 0.00020 0.00280 0.00058
Cl17 0.00061 -0.00023 0.00209
Cl18 0.00014 0.00055 0.00085
Cl19 -0.00118 0.00019 0.00043
Cl20 -0.00150 0.00061 -0.00095
Cl21 0.00100 -0.00058 0.00112
Cl22 -0.00060 -0.00004 0.00022
Cl23 0.00095 0.00023 0.00229
Cl24 -0.00096 -0.00063 -0.00157
Cl25 0.00076 0.00177 -0.00074
Cl26 0.00213 -0.00051 0.00295
Cl27 -0.00469 -0.00337 0.00299
Cl28 -0.00028 0.00024 -0.00047
Cl29 -0.00559 0.00177 -0.00110
Cl30 -0.00156 -0.00391 -0.00305
Cl31 0.05224 -0.00320 -0.00471
Cl32 -0.00008 0.00027 -0.00018

Cl31 moved by 0.00396 0.01447 0.00000
Na1 0.00079 0.00013 0.00022
Na2 -0.00043 0.00009 0.00085
Na3 -0.00016 -0.00042 -0.00058
Na4 0.00023 0.00143 0.00121
Na5 -0.00109 0.00036 -0.00020
Cu1 -0.00051 -0.00047 -0.00048
Cu2 0.00033 -0.00018 -0.00081
Cu3 0.00001 0.00045 -0.00049
Cu4 -0.00115 -0.00051 0.00210
Li1 0.00030 0.00012 0.00041
Li2 -0.00032 0.00076 0.00049
Li3 -0.00043 0.00009 -0.00006
Li4 -0.00132 0.00070 -0.00027
Li5 0.00031 0.00314 -0.00047
Li6 -0.00104 0.00002 -0.00170
Li7 -0.00017 -0.00031 -0.00212
Li8 0.00096 -0.00004 -0.00182
Li9 -0.00033 -0.00191 -0.00102
Li10 -0.00064 -0.00184 -0.00081
Li11 -0.00097 0.00000 0.00067
Li12 0.00119 0.00307 -0.00021
Li13 0.00059 -0.00042 -0.00038
Li14 0.00053 0.00243 0.00047
Li15 0.00040 -0.00099 0.00008
Li16 0.00110 0.00250 0.00147
Li17 -0.00056 -0.00225 0.00082
Li18 0.00139 -0.00024 0.00047
Li19 0.00000 -0.00172 0.00030
Ag1 -0.00001 -0.00050 -0.00053
Ag2 0.00036 -0.00079 0.00062
K1 0.00013 0.00020 0.00056
K2 0.00042 -0.00040 -0.00106
Cl1 0.00004 -0.00117 -0.00027
Cl2 0.00008 0.00064 0.00025
Cl3 0.00381 0.00220 -0.00328
Cl4 -0.00003 -0.00039 0.00099
Cl5 -0.00086 0.00632 -0.00558
Cl6 0.00028 0.00097 0.00012
Cl7 -0.00003 0.00126 -0.00026
Cl8 -0.00322 0.00452 0.00261
Cl9 0.00049 0.00111 -0.00045
Cl10 0.00573 0.00520 0.00447
Cl11 -0.00070 -0.00005 -0.00098
Cl12 -0.00033 0.00260 0.00003
Cl13 0.00007 -0.00043 -0.00034
Cl14 -0.00010 0.00017 -0.00078
Cl15 0.00013 0.00086 0.00130
Cl16 -0.00212 0.00456 0.00180
Cl17 0.00065 -0.00033 0.00231
Cl18 0.00042 0.00052 0.00068
Cl19 -0.00067 0.00091 0.00065
Cl20 -0.00067 0.00008 -0.00104
Cl21 0.00074 0.00023 0.00108
Cl22 -0.00045 0.00001 -0.00035
Cl23 0.00142 0.00070 0.00212
Cl24 -0.00111 -0.00103 -0.00058
Cl25 -0.00147 0.00450 -0.00357
Cl26 0.00074 -0.00161 0.00065
Cl27 0.00367 0.00213 -0.00170
Cl28 -0.00043 0.00042 -0.00085
Cl29 0.00055 -0.00108 -0.00027
Cl30 0.00432 0.00300 0.00454
Cl31 -0.01108 -0.03905 -0.00148
Cl32 0.00016 -0.00029 0.00044

Cl31 moved by -0.00396 -0.01447 0.00000
Na1 0.00093 -0.00012 0.00029
Na2 0.00048 -0.00058 0.00010
Na3 0.00003 -0.00024 -0.00078
Na4 -0.00048 -0.00183 0.00117
Na5 0.00092 -0.00034 0.00011
Cu1 -0.00049 -0.00020 -0.00067
Cu2 0.00009 -0.00030 -0.00077
Cu3 0.00002 0.00035 0.00021
Cu4 -0.00026 -0.00019 -0.00097
Li1 -0.00080 0.00020 -0.00119
Li2 0.00006 0.00059 -0.00180
Li3 0.00092 -0.00069 -0.00118
Li4 -0.00132 0.00047 -0.00001
Li5 -0.00105 -0.00244 -0.00052
Li6 -0.00006 -0.00060 -0.00009
Li7 -0.00068 -0.00028 0.00020
Li8 -0.00050 0.00044 -0.00078
Li9 0.00058 0.00170 -0.00098
Li10 0.00008 0.00160 -0.00089
Li11 0.00142 -0.00080 0.00076
Li12 -0.00030 -0.00292 -0.00027
Li13 -0.00135 0.00055 -0.00086
Li14 -0.00064 -0.00171 0.00057
Li15 0.00048 0.00031 -0.00060
Li16 -0.00061 -0.00342 0.00113
Li17 0.00030 0.00219 0.00104
Li18 -0.00076 0.00078 0.00018
Li19 0.00086 0.00176 0.00035
Ag1 -0.00022 -0.00034 -0.00067
Ag2 -0.00066 -0.00014 0.00157
K1 -0.00036 0.00037 -0.00064
K2 0.00005 -0.00017 0.00131
Cl1 0.00027 0.00160 -0.00037
Cl2 0.00029 -0.00097 0.00044
Cl3 -0.00381 -0.00234 0.00165
Cl4 -0.00026 0.00053 0.00082
Cl5 0.00274 -0.00627 0.00462
Cl6 0.00010 -0.00108 0.00029
Cl7 0.00006 -0.00055 -0.00015
Cl8 0.00241 -0.00458 -0.00262
Cl9 -0.00001 -0.00055 -0.00008
Cl10 -0.00534 -0.00533 -0.00474
Cl11 -0.00090 -0.00072 -0.00147
Cl12 -0.00141 -0.00197 0.00010
Cl13 0.00009 -0.00038 -0.00076
Cl14 0.00012 0.00149 -0.00002
Cl15 0.00033 0.00114 0.00036
Cl16 0.00303 -0.00461 -0.00296
Cl17 0.00072 -0.00025 0.00171
Cl18 0.00023 0.00051 0.00094
Cl19 -0.00105 -0.00042 0.00071
Cl20 -0.00081 0.00107 -0.00140
Cl21 0.00056 -0.00093 0.00105
Cl22 -0.00046 -0.00001 0.00035
Cl23 0.00165 -0.00075 0.00227
Cl24 -0.00085 -0.00019 -0.00096
Cl25 0.00166 -0.00434 0.00416
Cl26 0.00127 0.00074 0.00087
Cl27 -0.00487 -0.00237 0.00309
Cl28 -0.00054 0.00053 -0.00003
Cl29 0.00063 0.00076 -0.00029
Cl30 -0.00303 -0.00339 -0.00389
Cl31 0.01023 0.03911 0.00039
Cl32 0.00029 0.00050 0.00054

Cl31 moved by 0.00303 0.00504 0.01380
Na1 0.00120 -0.00014 -0.00052
Na2 -0.00016 -0.00009 0.00022
Na3 -0.00006 -0.00034 -0.00136
Na4 -0.00546 0.00195 0.00726
Na5 -0.00111 0.00000 0.00109
Cu1 -0.00038 -0.00028 -0.00091
Cu2 -0.00051 0.00003 -0.00267
Cu3 -0.00011 0.00019 -0.00104
Cu4 -0.00021 0.00015 0.00057
Li1 -0.00036 0.00035 -0.00081
Li2 0.00033 0.00157 -0.00089
Li3 -0.00001 -0.00012 -0.00056
Li4 -0.00039 0.00029 -0.00110
Li5 -0.00078 0.00160 0.00065
Li6 -0.00109 -0.00017 -0.00202
Li7 -0.00016 -0.00130 -0.00212
Li8 0.00072 0.00001 -0.00158
Li9 -0.00007 -0.00084 -0.00053
Li10 -0.00051 -0.00074 -0.00028
Li11 -0.00108 -0.00028 0.00207
Li12 0.00048 0.00125 0.00320
Li13 -0.00028 0.00030 0.00054
Li14 0.00039 0.00062 0.00383
Li15 0.00091 -0.00030 0.00317
Li16 0.00246 0.00047 0.00630
Li17 -0.00016 -0.00097 0.00113
Li18 0.00036 0.00047 0.00147
Li19 0.00022 -0.00061 0.00074
Ag1 -0.00024 -0.00053 -0.00187
Ag2 0.00023 -0.00063 0.00055
K1 -0.00021 0.00056 -0.00083
K2 0.00036 -0.00119 -0.00176
Cl1 0.00310 -0.00106 -0.00121
Cl2 0.00028 0.00006 -0.00056
Cl3 -0.00007 -0.00050 -0.00185
Cl4 -0.00034 0.00009 0.00097
Cl5 0.00120 -0.00370 0.00019
Cl6 0.00060 0.00019 -0.00077
Cl7 -0.00004 0.00053 0.00001
Cl8 -0.00262 0.00413 0.00090
Cl9 0.00015 0.00056 0.00010
Cl10 0.00654 0.00689 0.00336
Cl11 -0.00078 -0.00021 0.00003
Cl12 -0.00085 0.00125 -0.00108
Cl13 0.00004 -0.00029 0.00023
Cl14 -0.00088 0.00009 0.00271
Cl15 0.00050 0.00146 0.00192
Cl16 -0.00153 0.00404 0.00003
Cl17 0.00057 0.00006 0.00285
Cl18 0.00023 0.00040 0.00139
Cl19 -0.00060 0.00050 0.00151
Cl20 -0.00084 0.00067 -0.00092
Cl21 0.00056 -0.00011 0.00141
Cl22 -0.00075 -0.00032 0.00039
Cl23 0.00151 0.00015 0.00227
Cl24 -0.00060 -0.00066 0.00042
Cl25 0.00023 -0.00258 0.00068
Cl26 -0.00130 -0.00046 0.01160
Cl27 -0.00082 -0.00069 -0.00031
Cl28 -0.00042 -0.00025 0.00034
Cl29 0.00255 -0.00110 -0.00139
Cl30 0.00512 0.00492 0.00419
Cl31 -0.00579 -0.01512 -0.04272
Cl32 0.00071 -0.00023 0.00127

Cl31 moved by -0.00303 -0.00504 -0.01380
Na1 0.00052 0.00016 0.00103
Na2 0.00022 -0.00041 0.00073
Na3 -0.00007 -0.00033 -0.00001
Na4 0.00552 -0.00240 -0.00503
Na5 0.00094 0.00002 -0.00118
Cu1 -0.00062 -0.00039 -0.00024
Cu2 0.00091 -0.00050 0.00107
Cu3 0.00014 0.00062 0.00076
Cu4 -0.00120 -0.00086 0.00054
Li1 -0.00013 -0.00002 0.00004
Li2 -0.00060 -0.00020 -0.00041
Li3 0.00049 -0.00048 -0.00067
Li4 -0.00223 0.00088 0.00081
Li5 0.00028 -0.00098 -0.00128
Li6 -0.00002 -0.00042 0.00023
Li7 -0.00069 0.00070 0.00021
Li8 -0.00027 0.00039 -0.00102
Li9 0.00032 0.00062 -0.00146
Li10 -0.00005 0.00049 -0.00142
Li11 0.00152 -0.00052 -0.00064
Li12 0.00026 -0.00107 -0.00361
Li13 -0.00048 -0.00017 -0.00179
Li14 -0.00068 -0.00057 -0.00282
Li15 0.00010 0.00013 -0.00370
Li16 -0.00245 -0.00128 -0.00430
Li17 -0.00009 0.00093 0.00072
Li18 0.00027 0.00006 -0.00082
Li19 0.00064 0.00066 -0.00010
Ag1 0.00002 -0.00031 0.00068
Ag2 -0.00053 -0.00029 0.00163
K1 -0.00001 0.00001 0.00073
K2 0.00011 0.00064 0.00202
Cl1 -0.00280 0.00149 0.00058
Cl2 0.00009 -0.00038 0.00124
Cl3 -0.00002 0.00031 0.00028
Cl4 0.00005 0.00005 0.00084
Cl5 0.00074 0.00362 -0.00101
Cl6 -0.00022 -0.00031 0.00118
Cl7 0.00007 0.00018 -0.00043
Cl8 0.00184 -0.00421 -0.00096
Cl9 0.00033 -0.00001 -0.00062
Cl10 -0.00620 -0.00710 -0.00360
Cl11 -0.00082 -0.00055 -0.00247
Cl12 -0.00089 -0.00063 0.00121
Cl13 0.00012 -0.00053 -0.00133
Cl14 0.00093 0.00160 -0.00358
Cl15 -0.00003 0.00054 -0.00026
Cl16 0.00242 -0.00408 -0.00115
Cl17 0.00080 -0.00063 0.00117
Cl18 0.00043 0.00064 0.00023
Cl19 -0.00112 0.00000 -0.00016
Cl20 -0.00065 0.00048 -0.00152
Cl21 0.00074 -0.00059 0.00070
Cl22 -0.00016 0.00031 -0.00039
Cl23 0.00155 -0.00019 0.00211
Cl24 -0.00137 -0.00056 -0.00197
Cl25 -0.00009 0.00282 -0.00020
Cl26 0.00322 -0.00041 -0.00975
Cl27 -0.00026 0.00050 0.00164
Cl28 -0.00056 0.00119 -0.00122
Cl29 -0.00137 0.00077 0.00083
Cl30 -0.00378 -0.00522 -0.00352
Cl31 0.00511 0.01534 0.04162
Cl32 -0.00026 0.00044 -0.00028

Cl32 moved by 0.01500 0.00000 0.00000
Na1 0.00107 -0.00035 0.00027
Na2 -0.00004 -0.00018 0.00034
Na3 0.00274 -0.00075 0.00325
Na4 0.00025 -0.00035 0.00125
Na5 0.00058 -0.00039 0.00056
Cu1 -0.00077 0.00107 -0.00074
Cu2 -0.00020 0.00006 -0.00028
Cu3 -0.00044 0.00062 -0.00009
Cu4 -0.00061 -0.00037 0.00083
Li1 0.00300 0.00202 -0.00003
Li2 -0.00230 0.00071 -0.00038
Li3 0.01246 -0.00269 -0.00628
Li4 -0.00319 0.00005 -0.00032
Li5 0.00467 -0.00007 0.00302
Li6 0.00225 0.00011 -0.00063
Li7 -0.00098 0.00042 -0.00126
Li8 0.00036 -0.00042 -0.00147
Li9 0.00023 -0.00064 -0.00099
Li10 -0.00078 0.00008 -0.00068
Li11 0.00007 -0.00033 0.00094
Li12 -0.00087 0.00043 -0.00025
Li13 0.00046 0.00000 -0.00072
Li14 -0.00039 0.00007 0.00039
Li15 -0.00009 0.00014 -0.00078
Li16 0.00000 -0.00042 0.00133
Li17 -0.00026 0.00002 0.00100
Li18 0.00021 0.00026 0.00038
Li19 0.00068 -0.00003 0.00031
Ag1 -0.00028 -0.00075 -0.00059
Ag2 -0.00056 -0.00039 0.00063
K1 -0.00100 0.00050 -0.00019
K2 0.00073 -0.00044 0.00028
Cl1 0.00031 0.00021 -0.00065
Cl2 -0.00031 0.00015 0.00025
Cl3 -0.00025 -0.00001 -0.00081
Cl4 0.00570 0.00516 -0.00188
Cl5 0.00113 -0.00009 -0.00046
Cl6 0.00030 -0.00013 -0.00001
Cl7 0.00010 0.00028 0.00006
Cl8 0.00037 -0.00018 -0.00023
Cl9 -0.00011 0.00026 -0.00042
Cl10 0.00040 -0.00005 -0.00020
Cl11 -0.00045 -0.00041 -0.00125
Cl12 -0.00051 0.00038 0.00035
Cl13 0.00159 0.00198 0.00225
Cl14 -0.00033 0.00109 -0.00079
Cl15 0.00074 -0.00601 -0.00134
Cl16 0.00011 0.00003 -0.00028
Cl17 0.00135 -0.00044 0.00221
Cl18 0.00007 -0.00059 0.00158
Cl19 -0.00173 0.00109 0.00098
Cl20 -0.00050 0.00063 -0.00121
Cl21 0.00162 -0.00083 0.00140
Cl22 0.00814 -0.00240 0.00188
Cl23 0.00168 -0.00356 0.00095
Cl24 -0.00046 -0.00081 -0.00118
Cl25 0.00285 0.00355 0.00336
Cl26 0.00562 -0.00166 0.00158
Cl27 0.00070 -0.00044 0.00008
Cl28 0.00803 0.00828 -0.00496
Cl29 -0.00072 -0.00032 -0.00253
Cl30 0.00020 -0.00188 0.00121
Cl31 -0.00014 -0.00001 -0.00002
Cl32 -0.05250 -0.00129 0.00096

Cl32 moved by -0.01500 0.00000 0.00000
Na1 0.00065 0.00036 0.00024
Na2 0.00010 -0.00031 0.00062
Na3 -0.00287 0.00007 -0.00449
Na4 -0.00043 -0.00007 0.00107
Na5 -0.00073 0.00041 -0.00066
Cu1 -0.00022 -0.00174 -0.00040
Cu2 0.00060 -0.00053 -0.00130
Cu3 0.00046 0.00018 -0.00019
Cu4 -0.00081 -0.00034 0.00030
Li1 -0.00349 -0.00177 -0.00076
Li2 0.00203 0.00065 -0.00092
Li3 -0.01109 0.00181 0.00438
Li4 0.00056 0.00111 0.00003
Li5 -0.00562 0.00084 -0.00437
Li6 -0.00336 -0.00068 -0.00117
Li7 0.00012 -0.00102 -0.00065
Li8 0.00009 0.00081 -0.00113
Li9 0.00002 0.00044 -0.00101
Li10 0.00023 -0.00032 -0.00102
Li11 0.00037 -0.00046 0.00050
Li12 0.00175 -0.00029 -0.00021
Li13 -0.00123 0.00013 -0.00052
Li14 0.00006 -0.00014 0.00062
Li15 0.00112 -0.00022 0.00025
Li16 0.00047 -0.00050 0.00125
Li17 0.00000 -0.00008 0.00086
Li18 0.00041 0.00027 0.00027
Li19 0.00018 0.00008 0.00033
Ag1 0.00005 -0.00007 -0.00060
Ag2 0.00026 -0.00053 0.00156
K1 0.00078 0.00007 0.00009
K2 -0.00025 -0.00012 -0.00004
Cl1 -0.00005 0.00023 0.00000
Cl2 0.00068 -0.00048 0.00044
Cl3 0.00019 -0.00016 -0.00078
Cl4 -0.00590 -0.00491 0.00364
Cl5 0.00080 0.00004 -0.00039
Cl6 0.00008 0.00002 0.00042
Cl7 -0.00007 0.00043 -0.00047
Cl8 -0.00112 0.00006 0.00017
Cl9 0.00060 0.00030 -0.00011
Cl10 0.00010 0.00000 0.00003
Cl11 -0.00113 -0.00036 -0.00119
Cl12 -0.00122 0.00024 -0.00022
Cl13 -0.00143 -0.00277 -0.00332
Cl14 0.00036 0.00057 -0.00003
Cl15 -0.00023 0.00811 0.00302
Cl16 0.00076 -0.00002 -0.00084
Cl17 0.00002 -0.00013 0.00181
Cl18 0.00057 0.00164 0.00003
Cl19 0.00002 -0.00060 0.00037
Cl20 -0.00098 0.00052 -0.00122
Cl21 -0.00033 0.00012 0.00072
Cl22 -0.00882 0.00232 -0.00182
Cl23 0.00136 0.00353 0.00345
Cl24 -0.00151 -0.00041 -0.00036
Cl25 -0.00272 -0.00339 -0.00290
Cl26 -0.00376 0.00084 -0.00004
Cl27 -0.00182 0.00022 0.00127
Cl28 -0.00919 -0.00757 0.00422
Cl29 0.00191 -0.00001 0.00203
Cl30 0.00105 0.00144 -0.00061
Cl31 -0.00075 0.00029 -0.00105
Cl32 0.05230 0.00183 0.00078

Cl32 moved by 0.00396 0.01447 0.00000
Na1 0.00058 -0.00122 0.00029
Na2 0.00019 -0.00037 0.00108
Na3 0.00029 0.00175 -0.00086
Na4 -0.00004 -0.00019 0.00115
Na5 -0.00028 -0.00018 0.00142
Cu1 0.00070 -0.00050 -0.00008
Cu2 0.00047 0.00119 -0.00089
Cu3 0.00022 0.00021 -0.00049
Cu4 -0.00065 -0.00040 0.00087
Li1 0.00136 0.00601 -0.00024
Li2 -0.00115 0.00120 -0.00081
Li3 0.00097 0.00281 -0.00074
Li4 -0.00245 0.00105 -0.00066
Li5 0.00059 0.00364 -0.00035
Li6 0.00153 0.00737 -0.00087
Li7 0.00056 -0.00080 -0.00086
Li8 -0.00026 -0.00217 -0.00126
Li9 -0.00032 -0.00201 -0.00105
Li10 0.00063 -0.00043 -0.00154
Li11 0.00022 -0.00024 0.00058
Li12 -0.00043 0.00061 0.00044
Li13 -0.00026 -0.00002 -0.00197
Li14 0.00038 -0.00012 0.00143
Li15 0.00002 0.00021 -0.00119
Li16 0.00012 -0.00048 0.00136
Li17 -0.00013 0.00004 0.00087
Li18 0.00030 0.00007 0.00040
Li19 0.00044 -0.00006 0.00034
Ag1 -0.00048 -0.00208 -0.00054
Ag2 -0.00050 -0.00026 0.00021
K1 -0.00028 0.00048 0.00033
K2 0.00044 -0.00042 -0.00068
Cl1 0.00019 0.00018 -0.00065
Cl2 0.00035 0.00065 0.00039
Cl3 0.00000 -0.00006 -0.00112
Cl4 0.00698 0.00421 -0.00221
Cl5 0.00097 0.00003 -0.00054
Cl6 0.00014 -0.00007 0.00061
Cl7 -0.00001 0.00002 -0.00026
Cl8 -0.00045 0.00099 -0.00011
Cl9 0.00016 -0.00007 -0.00039
Cl10 0.00022 -0.00006 0.00004
Cl11 -0.00074 -0.00083 -0.00111
Cl12 -0.00069 0.00110 0.00007
Cl13 0.00289 0.00163 0.00323
Cl14 0.00004 0.00128 -0.00054
Cl15 -0.00402 0.00726 0.00429
Cl16 0.00030 -0.00003 -0.00005
Cl17 0.00074 0.00048 0.00207
Cl18 -0.00114 0.00270 -0.00140
Cl19 -0.00032 0.00256 0.00066
Cl20 -0.00056 0.00100 -0.00108
Cl21 0.00052 0.00032 0.00098
Cl22 -0.00020 -0.00147 0.00013
Cl23 -0.00249 0.00722 0.00567
Cl24 -0.00110 -0.00004 -0.00069
Cl25 0.00426 0.00320 0.00415
Cl26 0.00114 -0.00138 0.00093
Cl27 -0.00039 -0.00075 0.00078
Cl28 0.00726 0.00376 -0.00448
Cl29 0.00018 -0.00179 -0.00016
Cl30 -0.00150 0.00455 -0.00314
Cl31 -0.00052 -0.00025 -0.00058
Cl32 -0.01498 -0.05105 -0.00123

Cl32 moved by -0.00396 -0.01447 0.00000
Na1 0.00114 0.00124 0.00021
Na2 -0.00014 -0.00012 -0.00013
Na3 -0.00044 -0.00240 -0.00056
Na4 -0.00014 -0.00023 0.00116
Na5 0.00013 0.00020 -0.00152
Cu1 -0.00170 -0.00018 -0.00107
Cu2 -0.00005 -0.00167 -0.00070
Cu3 -0.00019 0.00060 0.00020
Cu4 -0.00076 -0.00031 0.00026
Li1 -0.00223 -0.00675 -0.00051
Li2 0.00090 0.00015 -0.00051
Li3 -0.00056 -0.00340 -0.00047
Li4 -0.00019 0.00013 0.00037
Li5 -0.00130 -0.00295 -0.00060
Li6 -0.00239 -0.00682 -0.00084
Li7 -0.00141 0.00021 -0.00106
Li8 0.00072 0.00257 -0.00134
Li9 0.00057 0.00180 -0.00095
Li10 -0.00119 0.00018 -0.00016
Li11 0.00023 -0.00054 0.00086
Li12 0.00130 -0.00046 -0.00091
Li13 -0.00051 0.00014 0.00073
Li14 -0.00071 0.00005 -0.00040
Li15 0.00103 -0.00030 0.00066
Li16 0.00035 -0.00045 0.00121
Li17 -0.00013 -0.00010 0.00099
Li18 0.00032 0.00046 0.00026
Li19 0.00041 0.00010 0.00031
Ag1 0.00025 0.00124 -0.00066
Ag2 0.00019 -0.00067 0.00197
K1 0.00005 0.00009 -0.00042
K2 0.00004 -0.00015 0.00092
Cl1 0.00007 0.00027 -0.00001
Cl2 0.00002 -0.00098 0.00029
Cl3 -0.00006 -0.00011 -0.00046
Cl4 -0.00713 -0.00401 0.00396
Cl5 0.00095 -0.00008 -0.00032
Cl6 0.00023 -0.00004 -0.00020
Cl7 0.00004 0.00070 -0.00016
Cl8 -0.00029 -0.00112 0.00005
Cl9 0.00032 0.00064 -0.00015
Cl10 0.00028 0.00001 -0.00020
Cl11 -0.00086 0.00007 -0.00133
Cl12 -0.00105 -0.00047 0.00006
Cl13 -0.00269 -0.00242 -0.00427
Cl14 -0.00001 0.00038 -0.00027
Cl15 0.00440 -0.00518 -0.00256
Cl16 0.00056 0.00004 -0.00106
Cl17 0.00064 -0.00105 0.00195
Cl18 0.00181 -0.00169 0.00304
Cl19 -0.00140 -0.00207 0.00070
Cl20 -0.00093 0.00015 -0.00135
Cl21 0.00078 -0.00102 0.00114
Cl22 -0.00075 0.00148 -0.00014
Cl23 0.00565 -0.00739 -0.00136
Cl24 -0.00086 -0.00117 -0.00085
Cl25 -0.00417 -0.00302 -0.00370
Cl26 0.00088 0.00050 0.00065
Cl27 -0.00074 0.00054 0.00058
Cl28 -0.00836 -0.00284 0.00367
Cl29 0.00101 0.00146 -0.00033
Cl30 0.00269 -0.00490 0.00366
Cl31 -0.00037 0.00053 -0.00048
Cl32 0.01571 0.05114 0.00207

Cl32 moved by 0.00303 0.00504 0.01380
Na1 0.00078 -0.00056 0.00032
Na2 0.00005 -0.00011 -0.00014
Na3 0.00475 -0.00124 0.01064
Na4 -0.00059 0.00003 -0.00020
Na5 0.00047 0.00106 -0.00022
Cu1 -0.00004 0.00012 0.00075
Cu2 0.00111 -0.00002 -0.00016
Cu3 0.00041 0.00016 -0.00043
Cu4 -0.00065 -0.00015 -0.00007
Li1 0.00099 0.00252 0.00285
Li2 -0.00114 0.00084 0.00093
Li3 -0.00339 0.00176 0.00541
Li4 -0.00226 0.00043 0.00085
Li5 0.00303 0.00078 0.00613
Li6 0.00075 0.00264 0.00223
Li7 -0.00028 -0.00020 0.00029
Li8 -0.00007 -0.00061 -0.00074
Li9 0.00010 -0.00088 -0.00054
Li10 0.00023 -0.00034 -0.00095
Li11 0.00151 -0.00070 -0.00032
Li12 0.00016 0.00032 0.00002
Li13 -0.00036 -0.00130 -0.00164
Li14 -0.00028 0.00012 0.00009
Li15 0.00002 0.00005 -0.00136
Li16 0.00014 -0.00043 0.00058
Li17 0.00011 -0.00014 0.00015
Li18 0.00031 0.00021 -0.00016
Li19 0.00040 -0.00007 -0.00045
Ag1 -0.00027 -0.00094 -0.00035
Ag2 -0.00050 -0.00048 -0.00042
K1 -0.00020 0.00046 -0.00045
K2 0.00051 -0.00075 -0.00115
Cl1 -0.00009 -0.00010 0.00009
Cl2 0.00008 0.00021 0.00061
Cl3 0.00010 -0.00049 -0.00001
Cl4 0.00023 -0.00010 -0.00087
Cl5 0.00081 -0.00009 0.00018
Cl6 0.00003 0.00042 0.00096
Cl7 0.00015 0.00016 0.00062
Cl8 -0.00040 0.00026 -0.00007
Cl9 -0.00028 0.00006 0.00100
Cl10 0.00019 0.00007 0.00054
Cl11 -0.00067 -0.00041 -0.00108
Cl12 -0.00053 0.00057 0.00077
Cl13 0.00393 0.00335 0.00334
Cl14 0.00007 0.00103 0.00013
Cl15 -0.00307 0.00831 0.00219
Cl16 0.00052 0.00037 0.00059
Cl17 0.00069 -0.00013 0.00131
Cl18 0.00077 -0.00121 0.00112
Cl19 -0.00051 0.00108 -0.00037
Cl20 -0.00066 0.00090 0.00008
Cl21 0.00046 -0.00020 -0.00001
Cl22 0.00300 -0.00133 -0.00067
Cl23 -0.00133 0.00557 0.00303
Cl24 -0.00115 -0.00044 -0.00029
Cl25 0.00483 0.00460 0.00332
Cl26 0.00223 -0.00098 -0.00044
Cl27 -0.00092 -0.00014 0.00051
Cl28 -0.00214 -0.00216 -0.00144
Cl29 -0.00242 0.00062 0.01144
Cl30 0.00099 -0.00273 0.00037
Cl31 0.00018 -0.00023 0.00022
Cl32 -0.01088 -0.01943 -0.04872

Cl32 moved by -0.00303 -0.00504 -0.01380
Na1 0.00095 0.00056 0.00020
Na2 0.00000 -0.00038 0.00110
Na3 -0.00452 0.00040 -0.01116
Na4 0.00042 -0.00045 0.00252
Na5 -0.00063 -0.00105 0.00010
Cu1 -0.00096 -0.00080 -0.00189
Cu2 -0.00067 -0.00046 -0.00143
Cu3 -0.00038 0.00064 0.00016
Cu4 -0.00076 -0.00055 0.00119
Li1 -0.00152 -0.00230 -0.00359
Li2 0.00088 0.00051 -0.00225
Li3 0.00407 -0.00238 -0.00669
Li4 -0.00038 0.00075 -0.00111
Li5 -0.00426 0.00008 -0.00765
Li6 -0.00183 -0.00306 -0.00404
Li7 -0.00057 -0.00040 -0.00220
Li8 0.00052 0.00101 -0.00185
Li9 0.00015 0.00069 -0.00146
Li10 -0.00079 0.00010 -0.00075
Li11 -0.00108 -0.00009 0.00176
Li12 0.00072 -0.00018 -0.00051
Li13 -0.00040 0.00144 0.00039
Li14 -0.00004 -0.00019 0.00092
Li15 0.00103 -0.00014 0.00084
Li16 0.00032 -0.00050 0.00200
Li17 -0.00036 0.00008 0.00170
Li18 0.00031 0.00032 0.00080
Li19 0.00045 0.00012 0.00109
Ag1 0.00004 0.00009 -0.00084
Ag2 0.00019 -0.00044 0.00259
K1 -0.00002 0.00011 0.00037
K2 -0.00003 0.00018 0.00138
Cl1 0.00036 0.00055 -0.00074
Cl2 0.00029 -0.00054 0.00008
Cl3 -0.00017 0.00033 -0.00157
Cl4 -0.00058 0.00020 0.00270
Cl5 0.00112 0.00003 -0.00103
Cl6 0.00035 -0.00053 -0.00055
Cl7 -0.00011 0.00055 -0.00103
Cl8 -0.00035 -0.00039 0.00001
Cl9 0.00075 0.00049 -0.00152
Cl10 0.00031 -0.00012 -0.00070
Cl11 -0.00092 -0.00036 -0.00137
Cl12 -0.00121 0.00005 -0.00064
Cl13 -0.00367 -0.00406 -0.00434
Cl14 -0.00005 0.00064 -0.00095
Cl15 0.00347 -0.00619 -0.00052
Cl16 0.00034 -0.00036 -0.00171
Cl17 0.00068 -0.00044 0.00270
Cl18 -0.00012 0.00225 0.00048
Cl19 -0.00120 -0.00058 0.00172
Cl20 -0.00082 0.00025 -0.00252
Cl21 0.00084 -0.00050 0.00213
Cl22 -0.00391 0.00131 0.00065
Cl23 0.00443 -0.00568 0.00136
Cl24 -0.00081 -0.00077 -0.00125
Cl25 -0.00478 -0.00449 -0.00287
Cl26 -0.00022 0.00011 0.00202
Cl27 -0.00021 -0.00007 0.00085
Cl28 0.00121 0.00311 0.00051
Cl29 0.00373 -0.00096 -0.01232
Cl30 0.00025 0.00229 0.00024
Cl31 -0.00107 0.00051 -0.00129
Cl32 0.01120 0.01964 0.04976
```

### The stretched cell

Its vectors, as rows in Å, are:

```
 9.8250  -0.0114   0.0003
 2.7448  10.0353  -0.0053
 2.6830   4.4395  12.2394
```

It returned this stress in GPa, positive in tension:

```
0.3638  0.0005  0.0000
0.0005  0.3656  0.0002
0.0000  0.0002  0.3647
```

So its pressure is -0.3648 GPa from the relaxed cell's 0.0001, at a volume +1.20% from it. The largest force left on an atom is 2.7 meV/Å. Its displaced cells returned these forces in eV/Å, with the shifts in Å:

```
at rest
Na1 0.00085 0.00003 0.00025
Na2 0.00001 -0.00025 0.00051
Na3 -0.00003 -0.00025 -0.00058
Na4 -0.00010 -0.00021 0.00114
Na5 -0.00009 0.00001 -0.00005
Cu1 -0.00052 -0.00034 -0.00056
Cu2 0.00018 -0.00016 -0.00074
Cu3 0.00005 0.00050 -0.00015
Cu4 -0.00069 -0.00037 0.00059
Li1 -0.00006 0.00015 -0.00013
Li2 -0.00010 0.00068 -0.00065
Li3 0.00021 -0.00030 -0.00062
Li4 -0.00116 0.00058 -0.00018
Li5 -0.00032 0.00034 -0.00050
Li6 -0.00056 -0.00029 -0.00087
Li7 -0.00039 -0.00031 -0.00095
Li8 0.00024 0.00020 -0.00126
Li9 0.00004 -0.00009 -0.00094
Li10 -0.00026 -0.00013 -0.00083
Li11 0.00015 -0.00038 0.00053
Li12 0.00045 0.00007 -0.00023
Li13 -0.00037 0.00009 -0.00058
Li14 -0.00014 -0.00005 0.00049
Li15 0.00049 -0.00002 -0.00026
Li16 0.00023 -0.00044 0.00133
Li17 -0.00015 -0.00004 0.00080
Li18 0.00031 0.00027 0.00031
Li19 0.00036 0.00006 0.00037
Ag1 -0.00009 -0.00036 -0.00056
Ag2 -0.00016 -0.00048 0.00108
K1 -0.00013 0.00027 -0.00006
K2 0.00029 -0.00023 0.00019
Cl1 0.00014 0.00021 -0.00038
Cl2 0.00019 -0.00015 0.00032
Cl3 -0.00006 -0.00006 -0.00085
Cl4 -0.00017 0.00009 0.00090
Cl5 0.00100 -0.00005 -0.00050
Cl6 0.00017 -0.00004 0.00012
Cl7 0.00002 0.00035 -0.00030
Cl8 -0.00038 -0.00006 0.00000
Cl9 0.00021 0.00024 -0.00030
Cl10 0.00022 -0.00001 -0.00011
Cl11 -0.00071 -0.00042 -0.00122
Cl12 -0.00080 0.00028 0.00006
Cl13 0.00007 -0.00042 -0.00046
Cl14 0.00005 0.00087 -0.00034
Cl15 0.00018 0.00088 0.00083
Cl16 0.00046 -0.00001 -0.00063
Cl17 0.00067 -0.00032 0.00205
Cl18 0.00011 0.00050 0.00045
Cl19 -0.00086 0.00019 0.00071
Cl20 -0.00059 0.00054 -0.00100
Cl21 0.00066 -0.00036 0.00100
Cl22 -0.00044 0.00002 0.00009
Cl23 0.00155 -0.00005 0.00222
Cl24 -0.00106 -0.00069 -0.00084
Cl25 0.00004 0.00010 0.00026
Cl26 0.00086 -0.00039 0.00093
Cl27 -0.00056 -0.00010 0.00068
Cl28 -0.00042 0.00043 -0.00039
Cl29 0.00055 -0.00018 -0.00028
Cl30 0.00060 -0.00019 0.00028
Cl31 -0.00041 0.00013 -0.00059
Cl32 0.00021 0.00009 0.00048

Na1 moved by 0.01500 -0.00002 0.00000
Na1 -0.03960 -0.00775 0.00577
Na2 0.00057 0.00117 0.00237
Na3 -0.00007 0.00099 -0.00041
Na4 -0.00137 0.00031 0.00028
Na5 -0.00025 0.00027 -0.00004
Cu1 0.00051 0.00091 -0.00164
Cu2 0.00081 -0.00061 -0.00088
Cu3 0.00462 -0.00118 0.00156
Cu4 -0.00104 -0.00185 -0.00062
Li1 -0.00121 -0.00094 -0.00013
Li2 0.00026 0.00052 -0.00055
Li3 0.00019 -0.00012 -0.00068
Li4 -0.00246 -0.00128 -0.00030
Li5 -0.00034 0.00033 -0.00062
Li6 0.00009 0.00124 0.00010
Li7 0.00136 -0.00062 -0.00183
Li8 -0.00180 0.00060 -0.00232
Li9 0.00086 -0.00028 0.00003
Li10 -0.00003 -0.00008 -0.00092
Li11 0.00060 -0.00047 0.00116
Li12 0.00050 -0.00006 -0.00037
Li13 -0.00074 -0.00003 -0.00064
Li14 0.00005 -0.00017 0.00025
Li15 0.00068 -0.00001 -0.00018
Li16 0.00128 -0.00035 0.00106
Li17 0.00012 -0.00036 0.00093
Li18 0.00030 0.00022 0.00017
Li19 0.00024 -0.00001 0.00041
Ag1 0.00385 -0.00082 0.00029
Ag2 -0.00116 -0.00132 0.00070
K1 0.00055 -0.00001 0.00004
K2 0.00256 0.00134 -0.00095
Cl1 -0.00003 0.00001 -0.00052
Cl2 0.00056 -0.00014 -0.00011
Cl3 0.00068 -0.00008 -0.00033
Cl4 0.00059 0.00000 0.00096
Cl5 0.00017 0.00055 0.00015
Cl6 0.00004 0.00027 -0.00008
Cl7 -0.00001 -0.00014 -0.00050
Cl8 -0.00053 0.00001 0.00073
Cl9 0.00017 0.00017 -0.00017
Cl10 -0.00033 0.00000 -0.00013
Cl11 -0.00116 0.00048 -0.00132
Cl12 -0.00097 0.00038 0.00009
Cl13 0.00302 0.00436 -0.00016
Cl14 0.00849 -0.00208 -0.00650
Cl15 -0.00142 0.00036 0.00073
Cl16 0.00086 -0.00013 -0.00055
Cl17 0.01070 -0.00405 -0.00429
Cl18 0.00576 0.01106 0.00003
Cl19 0.00312 -0.00045 0.00499
Cl20 0.00240 0.00069 0.00100
Cl21 -0.00034 -0.00059 0.00112
Cl22 -0.00060 -0.00055 0.00006
Cl23 0.00211 -0.00014 0.00272
Cl24 -0.00292 -0.00098 -0.00098
Cl25 -0.00005 0.00055 -0.00001
Cl26 0.00028 0.00027 0.00105
Cl27 -0.00068 -0.00011 0.00071
Cl28 -0.00067 0.00154 -0.00059
Cl29 0.00079 -0.00029 -0.00052
Cl30 0.00021 -0.00045 0.00015
Cl31 -0.00059 0.00011 -0.00018
Cl32 0.00041 -0.00025 0.00047

Na1 moved by -0.01500 0.00002 0.00000
Na1 0.04109 0.00756 -0.00515
Na2 -0.00056 -0.00165 -0.00135
Na3 0.00001 -0.00149 -0.00074
Na4 0.00116 -0.00074 0.00199
Na5 0.00007 -0.00025 -0.00007
Cu1 -0.00155 -0.00158 0.00052
Cu2 -0.00045 0.00029 -0.00060
Cu3 -0.00441 0.00214 -0.00183
Cu4 -0.00033 0.00112 0.00181
Li1 0.00109 0.00124 -0.00013
Li2 -0.00047 0.00084 -0.00075
Li3 0.00023 -0.00047 -0.00056
Li4 0.00012 0.00245 -0.00006
Li5 -0.00030 0.00035 -0.00038
Li6 -0.00120 -0.00182 -0.00185
Li7 -0.00215 0.00000 -0.00006
Li8 0.00227 -0.00020 -0.00020
Li9 -0.00078 0.00009 -0.00191
Li10 -0.00049 -0.00018 -0.00075
Li11 -0.00031 -0.00029 -0.00010
Li12 0.00040 0.00020 -0.00010
Li13 -0.00001 0.00021 -0.00053
Li14 -0.00034 0.00008 0.00073
Li15 0.00029 -0.00004 -0.00034
Li16 -0.00081 -0.00053 0.00160
Li17 -0.00042 0.00029 0.00067
Li18 0.00031 0.00031 0.00044
Li19 0.00048 0.00013 0.00034
Ag1 -0.00408 0.00011 -0.00142
Ag2 0.00083 0.00036 0.00145
K1 -0.00082 0.00055 -0.00016
K2 -0.00199 -0.00182 0.00136
Cl1 0.00032 0.00041 -0.00024
Cl2 -0.00019 -0.00016 0.00076
Cl3 -0.00081 -0.00005 -0.00138
Cl4 -0.00092 0.00018 0.00084
Cl5 0.00183 -0.00064 -0.00115
Cl6 0.00030 -0.00036 0.00031
Cl7 0.00005 0.00084 -0.00009
Cl8 -0.00023 -0.00012 -0.00074
Cl9 0.00024 0.00031 -0.00043
Cl10 0.00078 -0.00002 -0.00009
Cl11 -0.00025 -0.00132 -0.00113
Cl12 -0.00062 0.00018 0.00003
Cl13 -0.00282 -0.00522 -0.00076
Cl14 -0.00883 0.00408 0.00625
Cl15 0.00178 0.00142 0.00095
Cl16 0.00005 0.00011 -0.00071
Cl17 -0.00879 0.00314 0.00793
Cl18 -0.00552 -0.00977 0.00085
Cl19 -0.00493 0.00088 -0.00380
Cl20 -0.00353 0.00035 -0.00289
Cl21 0.00165 -0.00013 0.00088
Cl22 -0.00028 0.00058 0.00012
Cl23 0.00099 0.00004 0.00172
Cl24 0.00080 -0.00042 -0.00071
Cl25 0.00013 -0.00035 0.00053
Cl26 0.00146 -0.00105 0.00081
Cl27 -0.00043 -0.00010 0.00064
Cl28 -0.00017 -0.00068 -0.00019
Cl29 0.00031 -0.00006 -0.00003
Cl30 0.00099 0.00007 0.00041
Cl31 -0.00022 0.00015 -0.00100
Cl32 0.00001 0.00043 0.00049

Na1 moved by 0.00396 0.01447 -0.00001
Na1 -0.01749 -0.05293 -0.00088
Na2 0.00161 0.00009 0.00345
Na3 0.00055 0.00344 -0.00042
Na4 0.00006 -0.00083 0.00106
Na5 0.00009 -0.00007 0.00018
Cu1 0.00110 0.00010 -0.00298
Cu2 0.00013 0.00038 -0.00053
Cu3 -0.00053 -0.00025 -0.00023
Cu4 -0.00108 0.00003 0.00087
Li1 -0.00131 0.00123 -0.00216
Li2 -0.00009 0.00083 -0.00087
Li3 0.00024 0.00034 -0.00074
Li4 -0.00350 0.00233 0.00185
Li5 -0.00029 0.00035 -0.00046
Li6 0.00108 -0.00009 0.00158
Li7 -0.00044 -0.00042 -0.00060
Li8 0.00010 -0.00073 -0.00124
Li9 0.00014 -0.00004 -0.00106
Li10 -0.00009 -0.00021 -0.00119
Li11 0.00007 -0.00032 0.00028
Li12 0.00022 0.00015 -0.00008
Li13 -0.00061 0.00018 -0.00107
Li14 -0.00021 -0.00003 0.00063
Li15 0.00060 -0.00006 -0.00046
Li16 0.00000 -0.00053 0.00168
Li17 -0.00026 0.00015 0.00068
Li18 0.00024 0.00030 0.00030
Li19 0.00050 0.00038 0.00034
Ag1 -0.00022 -0.00113 -0.00081
Ag2 -0.00139 0.00060 -0.00159
K1 0.00015 0.00093 0.00020
K2 0.00267 -0.00022 -0.00133
Cl1 0.00023 0.00030 -0.00050
Cl2 0.00021 -0.00009 0.00042
Cl3 -0.00001 -0.00015 -0.00108
Cl4 0.00004 -0.00009 0.00000
Cl5 0.00104 -0.00016 -0.00054
Cl6 0.00020 -0.00010 0.00038
Cl7 -0.00026 -0.00109 -0.00037
Cl8 -0.00032 0.00011 -0.00006
Cl9 0.00008 -0.00063 -0.00026
Cl10 0.00016 0.00013 0.00006
Cl11 -0.00008 -0.00078 -0.00121
Cl12 -0.00083 0.00019 0.00013
Cl13 0.00617 0.01866 0.00088
Cl14 -0.00113 0.00322 0.00094
Cl15 -0.00053 0.00118 0.00045
Cl16 0.00030 -0.00011 -0.00005
Cl17 0.00052 0.00124 0.00236
Cl18 0.01146 0.02414 -0.00009
Cl19 -0.00038 0.00204 0.00071
Cl20 -0.00020 0.00291 -0.00153
Cl21 0.00075 -0.00026 0.00107
Cl22 -0.00086 -0.00228 0.00005
Cl23 0.00169 -0.00009 0.00345
Cl24 -0.00136 -0.00018 -0.00104
Cl25 0.00005 0.00011 0.00042
Cl26 0.00084 -0.00057 0.00094
Cl27 -0.00059 -0.00029 0.00080
Cl28 0.00010 -0.00013 -0.00031
Cl29 0.00053 -0.00026 -0.00015
Cl30 0.00060 -0.00004 0.00016
Cl31 -0.00038 0.00022 -0.00069
Cl32 -0.00008 -0.00112 0.00036

Na1 moved by -0.00396 -0.01447 0.00001
Na1 0.01873 0.05302 0.00150
Na2 -0.00157 -0.00059 -0.00241
Na3 -0.00061 -0.00394 -0.00073
Na4 -0.00026 0.00041 0.00121
Na5 -0.00028 0.00009 -0.00029
Cu1 -0.00213 -0.00078 0.00185
Cu2 0.00023 -0.00070 -0.00095
Cu3 0.00060 0.00127 -0.00008
Cu4 -0.00030 -0.00077 0.00031
Li1 0.00118 -0.00092 0.00188
Li2 -0.00011 0.00053 -0.00043
Li3 0.00018 -0.00093 -0.00050
Li4 0.00120 -0.00117 -0.00223
Li5 -0.00034 0.00033 -0.00054
Li6 -0.00222 -0.00048 -0.00334
Li7 -0.00035 -0.00020 -0.00129
Li8 0.00037 0.00112 -0.00127
Li9 -0.00005 -0.00016 -0.00082
Li10 -0.00043 -0.00006 -0.00048
Li11 0.00022 -0.00044 0.00079
Li12 0.00068 -0.00001 -0.00038
Li13 -0.00013 0.00000 -0.00010
Li14 -0.00008 -0.00007 0.00035
Li15 0.00037 0.00002 -0.00006
Li16 0.00047 -0.00034 0.00097
Li17 -0.00004 -0.00022 0.00093
Li18 0.00037 0.00023 0.00032
Li19 0.00022 -0.00026 0.00041
Ag1 0.00005 0.00041 -0.00030
Ag2 0.00108 -0.00157 0.00376
K1 -0.00042 -0.00039 -0.00032
K2 -0.00211 -0.00024 0.00172
Cl1 0.00006 0.00012 -0.00026
Cl2 0.00016 -0.00021 0.00023
Cl3 -0.00011 0.00003 -0.00063
Cl4 -0.00037 0.00026 0.00181
Cl5 0.00095 0.00007 -0.00046
Cl6 0.00015 0.00002 -0.00015
Cl7 0.00029 0.00180 -0.00023
Cl8 -0.00044 -0.00022 0.00005
Cl9 0.00033 0.00111 -0.00034
Cl10 0.00029 -0.00016 -0.00027
Cl11 -0.00134 -0.00007 -0.00123
Cl12 -0.00077 0.00036 -0.00001
Cl13 -0.00648 -0.02113 -0.00187
Cl14 0.00127 -0.00152 -0.00166
Cl15 0.00090 0.00059 0.00121
Cl16 0.00061 0.00008 -0.00121
Cl17 0.00074 -0.00185 0.00181
Cl18 -0.01035 -0.02152 0.00088
Cl19 -0.00130 -0.00167 0.00077
Cl20 -0.00100 -0.00182 -0.00051
Cl21 0.00056 -0.00046 0.00092
Cl22 -0.00002 0.00231 0.00013
Cl23 0.00142 -0.00001 0.00100
Cl24 -0.00077 -0.00121 -0.00064
Cl25 0.00002 0.00010 0.00011
Cl26 0.00088 -0.00020 0.00092
Cl27 -0.00052 0.00008 0.00055
Cl28 -0.00093 0.00100 -0.00047
Cl29 0.00057 -0.00009 -0.00040
Cl30 0.00060 -0.00033 0.00040
Cl31 -0.00043 0.00003 -0.00049
Cl32 0.00051 0.00129 0.00061

Na1 moved by 0.00303 0.00501 0.01381
Na1 -0.00477 -0.02166 -0.02891
Na2 0.00233 0.00218 0.00240
Na3 0.00025 0.00104 -0.00086
Na4 -0.00101 -0.00025 0.00341
Na5 0.00007 0.00027 0.00090
Cu1 -0.00015 -0.00096 -0.00180
Cu2 0.00051 0.00000 -0.00118
Cu3 0.00185 -0.00035 -0.00342
Cu4 -0.00082 0.00077 0.00123
Li1 -0.00060 -0.00181 -0.00044
Li2 0.00000 0.00053 -0.00070
Li3 0.00028 -0.00005 -0.00041
Li4 -0.00219 0.00267 0.00015
Li5 -0.00042 0.00038 -0.00009
Li6 0.00096 0.00183 0.00012
Li7 -0.00086 -0.00012 -0.00025
Li8 -0.00114 0.00021 0.00172
Li9 0.00099 -0.00033 0.00102
Li10 -0.00027 -0.00021 -0.00022
Li11 0.00080 -0.00056 0.00206
Li12 0.00018 0.00022 0.00050
Li13 -0.00054 -0.00018 0.00011
Li14 -0.00026 0.00005 0.00128
Li15 0.00052 -0.00009 0.00040
Li16 -0.00012 -0.00040 0.00190
Li17 -0.00008 -0.00007 0.00090
Li18 0.00006 0.00031 0.00083
Li19 0.00051 0.00017 0.00073
Ag1 0.00145 -0.00124 -0.00331
Ag2 -0.00092 -0.00228 -0.00008
K1 -0.00019 0.00060 -0.00054
K2 0.00025 -0.00100 -0.00093
Cl1 -0.00008 -0.00011 -0.00115
Cl2 0.00032 -0.00010 -0.00084
Cl3 0.00003 -0.00072 -0.00169
Cl4 0.00006 -0.00088 -0.00012
Cl5 0.00134 -0.00039 -0.00100
Cl6 0.00005 0.00041 -0.00070
Cl7 -0.00012 -0.00040 -0.00012
Cl8 -0.00024 -0.00006 -0.00075
Cl9 0.00013 -0.00013 -0.00014
Cl10 -0.00014 0.00022 -0.00037
Cl11 -0.00104 -0.00032 -0.00001
Cl12 -0.00088 0.00030 -0.00055
Cl13 0.00264 0.00724 0.00187
Cl14 -0.00506 0.00353 0.00557
Cl15 -0.00038 0.00037 0.00138
Cl16 0.00084 0.00046 -0.00124
Cl17 -0.00334 0.00193 0.00718
Cl18 0.00391 0.00838 0.00139
Cl19 0.00261 -0.00011 0.00917
Cl20 0.00151 0.00178 0.00437
Cl21 0.00040 0.00003 0.00080
Cl22 -0.00065 -0.00084 0.00035
Cl23 0.00219 0.00058 0.00212
Cl24 -0.00109 -0.00060 -0.00014
Cl25 -0.00010 0.00080 -0.00047
Cl26 0.00095 -0.00074 0.00072
Cl27 -0.00058 -0.00013 0.00019
Cl28 -0.00051 0.00086 0.00033
Cl29 0.00062 -0.00019 -0.00125
Cl30 0.00015 -0.00066 -0.00052
Cl31 -0.00036 0.00011 -0.00134
Cl32 0.00015 -0.00032 0.00048

Na1 moved by -0.00303 -0.00501 -0.01381
Na1 0.00665 0.02174 0.02954
Na2 -0.00225 -0.00264 -0.00136
Na3 -0.00031 -0.00154 -0.00029
Na4 0.00079 -0.00018 -0.00112
Na5 -0.00026 -0.00025 -0.00101
Cu1 -0.00089 0.00027 0.00070
Cu2 -0.00015 -0.00033 -0.00029
Cu3 -0.00176 0.00136 0.00310
Cu4 -0.00057 -0.00151 -0.00006
Li1 0.00049 0.00212 0.00018
Li2 -0.00021 0.00083 -0.00060
Li3 0.00014 -0.00054 -0.00082
Li4 -0.00012 -0.00152 -0.00050
Li5 -0.00021 0.00030 -0.00091
Li6 -0.00211 -0.00243 -0.00186
Li7 0.00006 -0.00051 -0.00164
Li8 0.00163 0.00019 -0.00429
Li9 -0.00091 0.00014 -0.00290
Li10 -0.00024 -0.00006 -0.00144
Li11 -0.00050 -0.00020 -0.00100
Li12 0.00072 -0.00008 -0.00097
Li13 -0.00020 0.00036 -0.00128
Li14 -0.00004 -0.00014 -0.00030
Li15 0.00045 0.00005 -0.00092
Li16 0.00059 -0.00048 0.00075
Li17 -0.00022 0.00000 0.00071
Li18 0.00056 0.00022 -0.00021
Li19 0.00020 -0.00005 0.00001
Ag1 -0.00163 0.00052 0.00220
Ag2 0.00059 0.00130 0.00223
K1 -0.00008 -0.00005 0.00042
K2 0.00035 0.00054 0.00131
Cl1 0.00037 0.00053 0.00039
Cl2 0.00006 -0.00020 0.00148
Cl3 -0.00014 0.00059 -0.00002
Cl4 -0.00039 0.00107 0.00193
Cl5 0.00065 0.00030 0.00000
Cl6 0.00030 -0.00050 0.00093
Cl7 0.00015 0.00110 -0.00047
Cl8 -0.00052 -0.00005 0.00074
Cl9 0.00028 0.00062 -0.00046
Cl10 0.00058 -0.00025 0.00015
Cl11 -0.00038 -0.00051 -0.00242
Cl12 -0.00071 0.00025 0.00067
Cl13 -0.00252 -0.00824 -0.00273
Cl14 0.00492 -0.00170 -0.00615
Cl15 0.00074 0.00141 0.00028
Cl16 0.00008 -0.00048 -0.00002
Cl17 0.00486 -0.00262 -0.00314
Cl18 -0.00367 -0.00732 -0.00058
Cl19 -0.00473 0.00063 -0.00837
Cl20 -0.00246 -0.00081 -0.00595
Cl21 0.00092 -0.00076 0.00120
Cl22 -0.00023 0.00087 -0.00018
Cl23 0.00091 -0.00068 0.00232
Cl24 -0.00103 -0.00079 -0.00153
Cl25 0.00018 -0.00060 0.00099
Cl26 0.00077 -0.00003 0.00114
Cl27 -0.00054 -0.00008 0.00116
Cl28 -0.00033 0.00000 -0.00111
Cl29 0.00048 -0.00016 0.00070
Cl30 0.00106 0.00029 0.00107
Cl31 -0.00045 0.00015 0.00016
Cl32 0.00028 0.00050 0.00047

Na2 moved by 0.01500 -0.00002 0.00000
Na1 0.00142 0.00152 0.00205
Na2 -0.02431 -0.00982 -0.00108
Na3 -0.00058 -0.00105 -0.00031
Na4 0.00179 0.00203 -0.00012
Na5 -0.00181 0.00036 -0.00098
Cu1 -0.00128 -0.00036 -0.00002
Cu2 0.00017 -0.00034 -0.00067
Cu3 -0.00201 -0.00083 -0.00029
Cu4 0.00183 -0.00116 0.00156
Li1 0.00021 0.00009 0.00009
Li2 0.00002 0.00072 -0.00060
Li3 -0.00006 -0.00042 -0.00061
Li4 -0.00119 0.00053 -0.00012
Li5 -0.00015 0.00043 -0.00058
Li6 -0.00060 -0.00028 -0.00098
Li7 -0.00026 -0.00041 -0.00111
Li8 0.00012 0.00044 -0.00126
Li9 0.00000 -0.00025 -0.00111
Li10 -0.00026 -0.00016 -0.00096
Li11 -0.00082 -0.00137 0.00047
Li12 0.00131 -0.00012 0.00069
Li13 -0.00033 0.00018 -0.00054
Li14 0.00151 -0.00034 -0.00025
Li15 0.00073 -0.00020 -0.00011
Li16 0.00377 -0.00147 0.00278
Li17 0.00020 -0.00033 0.00071
Li18 0.00091 0.00177 0.00124
Li19 -0.00070 -0.00183 0.00027
Ag1 0.00166 -0.00013 -0.00147
Ag2 0.00029 0.00061 0.00113
K1 0.00246 0.00260 -0.00187
K2 0.00096 -0.00071 0.00029
Cl1 0.00347 -0.00027 0.00236
Cl2 0.00080 -0.00022 0.00033
Cl3 0.00438 -0.00076 -0.00447
Cl4 0.00010 0.00004 0.00050
Cl5 -0.00115 -0.00045 -0.00059
Cl6 0.00029 -0.00025 0.00017
Cl7 0.00179 0.00465 -0.00004
Cl8 -0.00071 -0.00032 -0.00017
Cl9 -0.00012 0.00137 -0.00054
Cl10 0.00002 0.00099 -0.00036
Cl11 -0.00040 -0.00067 -0.00140
Cl12 -0.00124 0.00093 0.00035
Cl13 0.00009 -0.00063 -0.00054
Cl14 -0.00228 0.00019 -0.00145
Cl15 -0.00006 0.00147 0.00123
Cl16 0.00050 -0.00027 -0.00071
Cl17 0.00111 -0.00053 0.00226
Cl18 0.00297 0.00014 0.00328
Cl19 -0.00085 0.00007 0.00049
Cl20 0.00170 0.00625 -0.00145
Cl21 0.00066 -0.00036 0.00156
Cl22 -0.00004 0.00037 0.00018
Cl23 0.00159 -0.00010 0.00178
Cl24 0.00294 -0.00148 -0.00120
Cl25 -0.00004 0.00012 0.00028
Cl26 0.00080 -0.00035 0.00095
Cl27 -0.00060 0.00029 0.00043
Cl28 -0.00085 0.00035 -0.00044
Cl29 0.00100 -0.00041 0.00006
Cl30 0.00044 -0.00015 0.00098
Cl31 -0.00142 -0.00006 -0.00052
Cl32 0.00015 0.00026 0.00046

Na2 moved by -0.01500 0.00002 0.00000
Na1 0.00028 -0.00147 -0.00158
Na2 0.02418 0.00948 0.00181
Na3 0.00053 0.00054 -0.00084
Na4 -0.00201 -0.00249 0.00242
Na5 0.00164 -0.00034 0.00087
Cu1 0.00024 -0.00033 -0.00109
Cu2 0.00019 0.00001 -0.00081
Cu3 0.00208 0.00183 -0.00001
Cu4 -0.00323 0.00044 -0.00038
Li1 -0.00032 0.00021 -0.00035
Li2 -0.00023 0.00064 -0.00070
Li3 0.00048 -0.00017 -0.00062
Li4 -0.00114 0.00064 -0.00025
Li5 -0.00048 0.00025 -0.00041
Li6 -0.00051 -0.00029 -0.00076
Li7 -0.00053 -0.00022 -0.00079
Li8 0.00035 -0.00005 -0.00127
Li9 0.00008 0.00006 -0.00078
Li10 -0.00026 -0.00011 -0.00070
Li11 0.00111 0.00061 0.00059
Li12 -0.00041 0.00026 -0.00116
Li13 -0.00041 0.00000 -0.00063
Li14 -0.00179 0.00024 0.00124
Li15 0.00024 0.00015 -0.00041
Li16 -0.00327 0.00057 -0.00010
Li17 -0.00050 0.00027 0.00089
Li18 -0.00030 -0.00123 -0.00062
Li19 0.00143 0.00195 0.00048
Ag1 -0.00184 -0.00060 0.00034
Ag2 -0.00062 -0.00158 0.00103
K1 -0.00271 -0.00202 0.00172
K2 -0.00037 0.00024 0.00009
Cl1 -0.00310 0.00066 -0.00294
Cl2 -0.00044 -0.00009 0.00032
Cl3 -0.00486 0.00075 0.00310
Cl4 -0.00043 0.00013 0.00130
Cl5 0.00314 0.00034 -0.00043
Cl6 0.00006 0.00016 0.00007
Cl7 -0.00182 -0.00398 -0.00056
Cl8 -0.00005 0.00021 0.00016
Cl9 0.00053 -0.00089 -0.00006
Cl10 0.00043 -0.00102 0.00014
Cl11 -0.00101 -0.00017 -0.00104
Cl12 -0.00035 -0.00038 -0.00024
Cl13 0.00005 -0.00021 -0.00040
Cl14 0.00240 0.00156 0.00078
Cl15 0.00041 0.00030 0.00043
Cl16 0.00040 0.00025 -0.00055
Cl17 0.00023 -0.00012 0.00185
Cl18 -0.00273 0.00087 -0.00242
Cl19 -0.00087 0.00031 0.00093
Cl20 -0.00281 -0.00519 -0.00056
Cl21 0.00066 -0.00036 0.00044
Cl22 -0.00084 -0.00034 0.00000
Cl23 0.00152 0.00000 0.00265
Cl24 -0.00467 -0.00010 -0.00069
Cl25 0.00011 0.00008 0.00024
Cl26 0.00093 -0.00042 0.00091
Cl27 -0.00051 -0.00049 0.00092
Cl28 0.00001 0.00051 -0.00034
Cl29 0.00010 0.00006 -0.00062
Cl30 0.00076 -0.00022 -0.00042
Cl31 0.00061 0.00032 -0.00067
Cl32 0.00028 -0.00008 0.00050

Na2 moved by 0.00396 0.01447 -0.00001
Na1 0.00235 0.00040 0.00295
Na2 -0.01570 -0.05901 -0.00062
Na3 -0.00107 0.00095 -0.00276
Na4 0.00249 0.00012 -0.00062
Na5 -0.00022 -0.00064 -0.00002
Cu1 -0.00040 -0.00056 -0.00072
Cu2 0.00007 0.00004 -0.00064
Cu3 -0.00211 0.00180 0.00214
Cu4 -0.00068 -0.00101 0.00024
Li1 -0.00014 0.00020 -0.00024
Li2 -0.00002 0.00065 -0.00075
Li3 0.00002 -0.00023 -0.00089
Li4 -0.00101 0.00097 -0.00009
Li5 -0.00020 0.00031 -0.00059
Li6 -0.00062 -0.00028 -0.00078
Li7 -0.00053 -0.00029 -0.00069
Li8 0.00046 0.00006 -0.00087
Li9 -0.00016 -0.00006 -0.00073
Li10 -0.00023 -0.00013 -0.00074
Li11 -0.00087 0.00051 -0.00154
Li12 0.00050 0.00014 -0.00020
Li13 -0.00026 0.00060 -0.00053
Li14 -0.00009 -0.00006 0.00081
Li15 0.00030 0.00006 -0.00045
Li16 0.00000 -0.00130 0.00093
Li17 -0.00022 0.00059 0.00087
Li18 0.00189 0.00038 0.00275
Li19 -0.00183 0.00121 0.00212
Ag1 -0.00035 -0.00044 0.00007
Ag2 0.00142 0.00473 0.00079
K1 0.00303 0.00090 -0.00212
K2 0.00020 0.00037 0.00016
Cl1 0.00058 0.00217 -0.00048
Cl2 0.00035 -0.00028 -0.00060
Cl3 0.00019 0.00199 -0.00067
Cl4 -0.00020 0.00007 0.00083
Cl5 0.00012 0.00025 -0.00078
Cl6 -0.00023 -0.00118 0.00000
Cl7 0.00501 0.02223 0.00149
Cl8 -0.00039 0.00004 -0.00022
Cl9 0.00115 -0.00016 -0.00026
Cl10 0.00081 -0.00041 0.00019
Cl11 -0.00059 -0.00165 -0.00136
Cl12 -0.00076 0.00016 -0.00003
Cl13 -0.00022 -0.00146 -0.00048
Cl14 -0.00056 0.00143 -0.00038
Cl15 0.00031 0.00069 0.00070
Cl16 0.00041 -0.00137 -0.00071
Cl17 0.00069 -0.00023 0.00134
Cl18 0.00044 0.00242 0.00003
Cl19 -0.00080 0.00027 0.00048
Cl20 0.00658 0.02292 -0.00187
Cl21 0.00062 -0.00023 0.00083
Cl22 -0.00046 -0.00001 0.00059
Cl23 0.00153 -0.00013 0.00229
Cl24 -0.00129 0.00158 -0.00052
Cl25 0.00004 -0.00003 0.00024
Cl26 0.00083 -0.00049 0.00085
Cl27 -0.00054 -0.00008 0.00079
Cl28 -0.00051 0.00051 -0.00026
Cl29 0.00036 -0.00030 0.00050
Cl30 0.00064 -0.00010 0.00016
Cl31 -0.00039 0.00033 -0.00056
Cl32 0.00026 -0.00001 0.00065

Na2 moved by -0.00396 -0.01447 0.00001
Na1 -0.00067 -0.00033 -0.00249
Na2 0.01587 0.05867 0.00150
Na3 0.00099 -0.00143 0.00158
Na4 -0.00272 -0.00055 0.00292
Na5 0.00003 0.00066 -0.00010
Cu1 -0.00064 -0.00012 -0.00039
Cu2 0.00029 -0.00037 -0.00084
Cu3 0.00223 -0.00080 -0.00247
Cu4 -0.00069 0.00028 0.00095
Li1 0.00003 0.00011 -0.00002
Li2 -0.00019 0.00071 -0.00056
Li3 0.00040 -0.00037 -0.00034
Li4 -0.00131 0.00020 -0.00028
Li5 -0.00044 0.00037 -0.00040
Li6 -0.00050 -0.00030 -0.00096
Li7 -0.00025 -0.00034 -0.00120
Li8 0.00001 0.00033 -0.00166
Li9 0.00024 -0.00013 -0.00116
Li10 -0.00029 -0.00014 -0.00092
Li11 0.00117 -0.00128 0.00263
Li12 0.00039 0.00000 -0.00027
Li13 -0.00048 -0.00042 -0.00064
Li14 -0.00019 -0.00004 0.00016
Li15 0.00067 -0.00011 -0.00007
Li16 0.00045 0.00043 0.00172
Li17 -0.00008 -0.00067 0.00073
Li18 -0.00126 0.00015 -0.00211
Li19 0.00252 -0.00109 -0.00135
Ag1 0.00016 -0.00028 -0.00118
Ag2 -0.00174 -0.00570 0.00137
K1 -0.00327 -0.00035 0.00198
K2 0.00039 -0.00083 0.00022
Cl1 -0.00032 -0.00174 -0.00033
Cl2 0.00002 -0.00003 0.00124
Cl3 -0.00026 -0.00213 -0.00108
Cl4 -0.00013 0.00011 0.00097
Cl5 0.00186 -0.00034 -0.00023
Cl6 0.00058 0.00109 0.00024
Cl7 -0.00460 -0.01978 -0.00194
Cl8 -0.00037 -0.00015 0.00022
Cl9 -0.00072 0.00065 -0.00034
Cl10 -0.00037 0.00038 -0.00041
Cl11 -0.00083 0.00081 -0.00108
Cl12 -0.00083 0.00040 0.00015
Cl13 0.00036 0.00062 -0.00045
Cl14 0.00067 0.00030 -0.00030
Cl15 0.00005 0.00108 0.00097
Cl16 0.00049 0.00135 -0.00055
Cl17 0.00064 -0.00042 0.00277
Cl18 -0.00020 -0.00143 0.00095
Cl19 -0.00092 0.00011 0.00093
Cl20 -0.00829 -0.02372 -0.00013
Cl21 0.00070 -0.00049 0.00117
Cl22 -0.00042 0.00005 -0.00041
Cl23 0.00158 0.00003 0.00214
Cl24 -0.00085 -0.00296 -0.00116
Cl25 0.00004 0.00023 0.00028
Cl26 0.00090 -0.00028 0.00101
Cl27 -0.00057 -0.00012 0.00056
Cl28 -0.00033 0.00035 -0.00052
Cl29 0.00073 -0.00006 -0.00106
Cl30 0.00056 -0.00027 0.00040
Cl31 -0.00042 -0.00007 -0.00062
Cl32 0.00017 0.00019 0.00031

Na2 moved by 0.00303 0.00501 0.01381
Na1 0.00313 0.00263 0.00203
Na2 -0.00945 -0.02240 -0.02782
Na3 -0.00008 -0.00221 -0.00138
Na4 -0.00013 -0.00123 -0.00018
Na5 -0.00129 0.00009 0.00286
Cu1 -0.00168 -0.00064 0.00166
Cu2 0.00028 -0.00019 -0.00061
Cu3 -0.00054 0.00198 0.00058
Cu4 -0.00097 -0.00059 -0.00144
Li1 0.00091 -0.00016 0.00120
Li2 -0.00025 0.00055 0.00000
Li3 0.00011 -0.00073 0.00029
Li4 -0.00093 0.00064 0.00018
Li5 -0.00030 0.00023 0.00026
Li6 -0.00073 -0.00028 -0.00043
Li7 -0.00063 -0.00010 -0.00013
Li8 0.00046 0.00061 -0.00013
Li9 -0.00021 0.00009 -0.00010
Li10 -0.00048 -0.00004 -0.00020
Li11 -0.00044 -0.00246 0.00000
Li12 0.00151 -0.00022 0.00198
Li13 -0.00019 0.00020 -0.00020
Li14 -0.00070 0.00029 0.00131
Li15 0.00054 -0.00021 -0.00019
Li16 0.00238 -0.00170 -0.00092
Li17 -0.00019 0.00028 0.00045
Li18 0.00192 0.00271 0.00162
Li19 -0.00056 0.00188 0.00063
Ag1 -0.00054 -0.00033 0.00000
Ag2 0.00066 0.00173 0.00075
K1 -0.00057 -0.00056 -0.00148
K2 0.00012 0.00029 -0.00029
Cl1 0.00328 0.00015 0.00632
Cl2 0.00030 -0.00112 -0.00080
Cl3 -0.00161 0.00105 0.00301
Cl4 -0.00012 0.00006 -0.00035
Cl5 0.00026 -0.00041 0.00022
Cl6 0.00013 -0.00054 0.00017
Cl7 0.00216 0.00964 0.00176
Cl8 -0.00077 -0.00065 -0.00100
Cl9 0.00032 -0.00003 0.00070
Cl10 0.00013 0.00050 0.00069
Cl11 -0.00086 -0.00077 -0.00087
Cl12 -0.00064 -0.00014 -0.00028
Cl13 0.00003 -0.00086 -0.00011
Cl14 -0.00027 0.00114 0.00066
Cl15 0.00029 0.00055 0.00057
Cl16 0.00036 -0.00050 -0.00039
Cl17 0.00073 -0.00117 0.00116
Cl18 0.00384 -0.00016 0.00993
Cl19 -0.00124 -0.00018 -0.00006
Cl20 0.00211 0.00919 -0.00016
Cl21 0.00072 -0.00033 0.00026
Cl22 0.00019 0.00109 -0.00040
Cl23 0.00126 -0.00008 0.00055
Cl24 -0.00213 0.00054 0.00140
Cl25 0.00000 0.00015 -0.00031
Cl26 0.00087 -0.00036 0.00019
Cl27 -0.00063 0.00064 -0.00014
Cl28 -0.00065 0.00076 -0.00045
Cl29 0.00095 0.00066 -0.00081
Cl30 0.00069 -0.00028 -0.00056
Cl31 -0.00093 0.00064 -0.00090
Cl32 0.00009 0.00066 -0.00027

Na2 moved by -0.00303 -0.00501 -0.01381
Na1 -0.00148 -0.00261 -0.00157
Na2 0.00950 0.02177 0.02902
Na3 0.00002 0.00172 0.00024
Na4 -0.00007 0.00081 0.00245
Na5 0.00109 -0.00007 -0.00293
Cu1 0.00065 -0.00005 -0.00279
Cu2 0.00008 -0.00013 -0.00086
Cu3 0.00065 -0.00099 -0.00088
Cu4 -0.00040 -0.00014 0.00262
Li1 -0.00103 0.00047 -0.00147
Li2 0.00004 0.00081 -0.00130
Li3 0.00031 0.00013 -0.00153
Li4 -0.00139 0.00052 -0.00054
Li5 -0.00033 0.00046 -0.00126
Li6 -0.00039 -0.00029 -0.00131
Li7 -0.00015 -0.00053 -0.00177
Li8 0.00002 -0.00021 -0.00240
Li9 0.00029 -0.00028 -0.00178
Li10 -0.00003 -0.00023 -0.00147
Li11 0.00073 0.00168 0.00106
Li12 -0.00061 0.00036 -0.00245
Li13 -0.00055 -0.00001 -0.00098
Li14 0.00042 -0.00038 -0.00034
Li15 0.00043 0.00017 -0.00033
Li16 -0.00191 0.00082 0.00355
Li17 -0.00012 -0.00035 0.00115
Li18 -0.00129 -0.00215 -0.00099
Li19 0.00127 -0.00176 0.00011
Ag1 0.00034 -0.00040 -0.00111
Ag2 -0.00098 -0.00270 0.00141
K1 0.00029 0.00109 0.00138
K2 0.00047 -0.00076 0.00067
Cl1 -0.00266 0.00016 -0.00653
Cl2 0.00008 0.00080 0.00145
Cl3 0.00135 -0.00114 -0.00463
Cl4 -0.00021 0.00012 0.00214
Cl5 0.00173 0.00031 -0.00122
Cl6 0.00022 0.00046 0.00007
Cl7 -0.00209 -0.00871 -0.00243
Cl8 0.00000 0.00053 0.00099
Cl9 0.00009 0.00052 -0.00130
Cl10 0.00032 -0.00052 -0.00091
Cl11 -0.00056 -0.00007 -0.00157
Cl12 -0.00095 0.00070 0.00040
Cl13 0.00012 0.00002 -0.00083
Cl14 0.00037 0.00060 -0.00135
Cl15 0.00006 0.00122 0.00109
Cl16 0.00054 0.00048 -0.00086
Cl17 0.00061 0.00052 0.00295
Cl18 -0.00389 0.00134 -0.00985
Cl19 -0.00048 0.00057 0.00147
Cl20 -0.00331 -0.00824 -0.00176
Cl21 0.00059 -0.00039 0.00173
Cl22 -0.00108 -0.00106 0.00058
Cl23 0.00184 -0.00002 0.00389
Cl24 0.00007 -0.00196 -0.00310
Cl25 0.00007 0.00006 0.00084
Cl26 0.00086 -0.00042 0.00167
Cl27 -0.00048 -0.00084 0.00149
Cl28 -0.00019 0.00010 -0.00033
Cl29 0.00015 -0.00100 0.00025
Cl30 0.00051 -0.00010 0.00112
Cl31 0.00011 -0.00038 -0.00028
Cl32 0.00034 -0.00048 0.00123

Na3 moved by 0.01500 -0.00002 0.00000
Na1 0.00081 0.00064 0.00034
Na2 -0.00054 -0.00116 0.00091
Na3 -0.01636 -0.00368 0.00078
Na4 -0.00023 0.00006 0.00118
Na5 -0.00045 -0.00011 -0.00013
Cu1 -0.00102 -0.00256 -0.00085
Cu2 0.00159 -0.00090 -0.00022
Cu3 0.00028 0.00043 -0.00021
Cu4 0.00006 0.00115 -0.00058
Li1 0.00003 0.00180 0.00131
Li2 0.00191 0.00022 -0.00099
Li3 -0.00164 0.00005 -0.00174
Li4 0.00032 0.00230 -0.00100
Li5 0.00028 0.00022 0.00005
Li6 -0.00185 -0.00116 -0.00116
Li7 -0.00003 -0.00056 -0.00077
Li8 0.00025 0.00025 -0.00129
Li9 -0.00011 -0.00007 -0.00106
Li10 -0.00008 -0.00035 -0.00095
Li11 0.00012 -0.00032 0.00048
Li12 0.00074 0.00016 -0.00029
Li13 -0.00053 0.00035 -0.00051
Li14 0.00003 0.00002 0.00030
Li15 0.00057 -0.00016 -0.00034
Li16 0.00049 -0.00045 0.00131
Li17 0.00132 -0.00063 -0.00007
Li18 0.00113 0.00000 0.00100
Li19 -0.00172 0.00027 -0.00041
Ag1 0.00020 -0.00023 -0.00037
Ag2 0.00087 0.00079 0.00231
K1 0.00352 -0.00080 0.00075
K2 -0.00014 -0.00228 -0.00038
Cl1 0.00000 0.00045 -0.00047
Cl2 0.00049 -0.00020 -0.00001
Cl3 0.00065 -0.00049 -0.00032
Cl4 0.00021 -0.00016 0.00139
Cl5 -0.00028 -0.00020 -0.00013
Cl6 -0.00024 -0.00012 -0.00012
Cl7 0.00123 0.00020 -0.00152
Cl8 -0.00057 0.00000 0.00008
Cl9 0.00556 -0.00071 -0.00425
Cl10 -0.00006 0.00038 0.00019
Cl11 -0.00200 -0.00044 -0.00123
Cl12 -0.00094 0.00043 0.00072
Cl13 0.00389 0.00686 -0.00107
Cl14 0.00011 0.00044 -0.00030
Cl15 -0.00007 0.00205 0.00050
Cl16 0.00120 -0.00012 -0.00079
Cl17 0.00031 -0.00037 0.00208
Cl18 0.00071 -0.00108 0.00031
Cl19 -0.00045 -0.00021 0.00067
Cl20 -0.00070 0.00041 -0.00117
Cl21 0.00002 0.00036 0.00105
Cl22 0.00036 0.00107 0.00104
Cl23 0.00207 -0.00015 0.00236
Cl24 -0.00144 -0.00033 -0.00070
Cl25 -0.00014 -0.00009 -0.00003
Cl26 0.00000 -0.00053 0.00088
Cl27 -0.00076 -0.00002 0.00145
Cl28 -0.00271 -0.00036 -0.00108
Cl29 0.00085 -0.00035 -0.00070
Cl30 0.00056 0.00009 0.00017
Cl31 -0.00054 0.00007 -0.00053
Cl32 0.00284 -0.00019 0.00419

Na3 moved by -0.01500 0.00002 0.00000
Na1 0.00089 -0.00058 0.00015
Na2 0.00056 0.00067 0.00010
Na3 0.01634 0.00288 -0.00216
Na4 0.00003 -0.00049 0.00110
Na5 0.00027 0.00012 0.00002
Cu1 -0.00004 0.00186 -0.00026
Cu2 -0.00123 0.00059 -0.00127
Cu3 -0.00019 0.00059 -0.00010
Cu4 -0.00144 -0.00189 0.00177
Li1 -0.00013 -0.00150 -0.00159
Li2 -0.00211 0.00114 -0.00032
Li3 0.00204 -0.00064 0.00051
Li4 -0.00265 -0.00111 0.00063
Li5 -0.00090 0.00046 -0.00103
Li6 0.00074 0.00057 -0.00056
Li7 -0.00076 -0.00006 -0.00113
Li8 0.00022 0.00014 -0.00124
Li9 0.00019 -0.00012 -0.00082
Li10 -0.00044 0.00008 -0.00071
Li11 0.00018 -0.00044 0.00059
Li12 0.00016 -0.00002 -0.00017
Li13 -0.00022 -0.00017 -0.00066
Li14 -0.00032 -0.00011 0.00068
Li15 0.00040 0.00011 -0.00019
Li16 -0.00003 -0.00043 0.00134
Li17 -0.00162 0.00056 0.00167
Li18 -0.00052 0.00053 -0.00039
Li19 0.00244 -0.00015 0.00116
Ag1 -0.00039 -0.00050 -0.00074
Ag2 -0.00120 -0.00175 -0.00015
K1 -0.00375 0.00133 -0.00084
K2 0.00074 0.00182 0.00076
Cl1 0.00029 -0.00003 -0.00029
Cl2 -0.00012 -0.00011 0.00066
Cl3 -0.00077 0.00036 -0.00139
Cl4 -0.00054 0.00033 0.00041
Cl5 0.00227 0.00010 -0.00088
Cl6 0.00058 0.00003 0.00035
Cl7 -0.00114 0.00049 0.00099
Cl8 -0.00019 -0.00011 -0.00009
Cl9 -0.00547 0.00125 0.00404
Cl10 0.00051 -0.00041 -0.00040
Cl11 0.00059 -0.00041 -0.00122
Cl12 -0.00065 0.00013 -0.00060
Cl13 -0.00377 -0.00758 0.00013
Cl14 -0.00002 0.00130 -0.00039
Cl15 0.00042 -0.00029 0.00117
Cl16 -0.00029 0.00010 -0.00047
Cl17 0.00103 -0.00028 0.00203
Cl18 -0.00051 0.00226 0.00060
Cl19 -0.00128 0.00059 0.00074
Cl20 -0.00048 0.00066 -0.00084
Cl21 0.00130 -0.00108 0.00095
Cl22 -0.00103 -0.00106 -0.00099
Cl23 0.00104 0.00005 0.00207
Cl24 -0.00068 -0.00105 -0.00098
Cl25 0.00021 0.00029 0.00056
Cl26 0.00172 -0.00025 0.00099
Cl27 -0.00035 -0.00018 -0.00009
Cl28 0.00189 0.00124 0.00032
Cl29 0.00025 0.00000 0.00014
Cl30 0.00064 -0.00046 0.00038
Cl31 -0.00028 0.00019 -0.00065
Cl32 -0.00240 0.00038 -0.00334

Na3 moved by 0.00396 0.01447 -0.00001
Na1 0.00204 0.00355 0.00014
Na2 -0.00089 0.00091 -0.00177
Na3 -0.00803 -0.05918 -0.00165
Na4 -0.00013 0.00022 0.00120
Na5 -0.00026 0.00007 -0.00030
Cu1 -0.00220 -0.00076 0.00190
Cu2 0.00019 -0.00101 -0.00084
Cu3 0.00015 0.00100 -0.00019
Cu4 -0.00013 -0.00035 0.00019
Li1 0.00153 0.00046 0.00256
Li2 0.00020 0.00047 -0.00038
Li3 0.00009 -0.00098 -0.00067
Li4 0.00126 0.00037 -0.00194
Li5 -0.00034 0.00041 -0.00057
Li6 -0.00180 0.00083 -0.00378
Li7 -0.00060 -0.00007 -0.00127
Li8 0.00042 0.00079 -0.00123
Li9 -0.00007 -0.00003 -0.00089
Li10 -0.00039 -0.00011 -0.00051
Li11 0.00018 -0.00037 0.00067
Li12 0.00065 0.00003 -0.00037
Li13 -0.00013 -0.00001 -0.00011
Li14 -0.00009 -0.00003 0.00031
Li15 0.00036 -0.00002 -0.00007
Li16 0.00027 -0.00030 0.00114
Li17 0.00021 -0.00026 0.00073
Li18 0.00041 0.00027 0.00031
Li19 0.00002 -0.00038 0.00026
Ag1 -0.00014 0.00034 -0.00048
Ag2 0.00157 -0.00064 0.00385
K1 -0.00032 -0.00056 -0.00026
K2 -0.00202 0.00205 0.00223
Cl1 0.00010 0.00019 -0.00027
Cl2 0.00015 -0.00021 0.00026
Cl3 -0.00012 -0.00007 -0.00064
Cl4 -0.00041 0.00009 0.00175
Cl5 0.00093 0.00004 -0.00046
Cl6 0.00014 0.00010 -0.00012
Cl7 0.00066 0.00279 -0.00019
Cl8 -0.00043 -0.00022 0.00000
Cl9 0.00136 0.00208 -0.00103
Cl10 0.00036 -0.00003 -0.00026
Cl11 -0.00142 -0.00020 -0.00124
Cl12 -0.00077 0.00037 0.00010
Cl13 0.00721 0.02072 -0.00211
Cl14 -0.00025 -0.00023 -0.00036
Cl15 0.00120 0.00019 0.00143
Cl16 0.00061 0.00006 -0.00128
Cl17 0.00014 -0.00184 0.00222
Cl18 -0.00057 0.02735 0.00203
Cl19 -0.00112 -0.00097 0.00078
Cl20 -0.00114 -0.00080 -0.00111
Cl21 0.00058 -0.00030 0.00092
Cl22 -0.00018 0.00258 0.00033
Cl23 0.00139 0.00002 0.00106
Cl24 -0.00059 -0.00128 -0.00063
Cl25 0.00008 0.00022 0.00004
Cl26 0.00089 -0.00017 0.00091
Cl27 -0.00054 0.00007 0.00065
Cl28 -0.00165 0.00075 -0.00073
Cl29 0.00054 -0.00014 -0.00033
Cl30 0.00064 -0.00022 0.00048
Cl31 -0.00042 0.00002 -0.00055
Cl32 0.00063 0.00230 0.00017

Na3 moved by -0.00396 -0.01447 0.00001
Na1 -0.00034 -0.00349 0.00035
Na2 0.00093 -0.00141 0.00280
Na3 0.00707 0.05898 0.00077
Na4 -0.00008 -0.00065 0.00109
Na5 0.00008 -0.00005 0.00019
Cu1 0.00117 0.00008 -0.00304
Cu2 0.00017 0.00068 -0.00064
Cu3 -0.00006 0.00001 -0.00011
Cu4 -0.00125 -0.00037 0.00099
Li1 -0.00166 -0.00015 -0.00285
Li2 -0.00041 0.00089 -0.00092
Li3 0.00033 0.00039 -0.00055
Li4 -0.00356 0.00080 0.00156
Li5 -0.00029 0.00027 -0.00042
Li6 0.00067 -0.00140 0.00201
Li7 -0.00019 -0.00055 -0.00063
Li8 0.00006 -0.00039 -0.00130
Li9 0.00015 -0.00016 -0.00099
Li10 -0.00012 -0.00016 -0.00116
Li11 0.00012 -0.00040 0.00040
Li12 0.00025 0.00011 -0.00009
Li13 -0.00061 0.00019 -0.00106
Li14 -0.00020 -0.00007 0.00067
Li15 0.00062 -0.00002 -0.00045
Li16 0.00019 -0.00057 0.00151
Li17 -0.00051 0.00019 0.00087
Li18 0.00020 0.00026 0.00030
Li19 0.00069 0.00050 0.00048
Ag1 -0.00005 -0.00106 -0.00064
Ag2 -0.00188 -0.00033 -0.00167
K1 0.00004 0.00111 0.00014
K2 0.00258 -0.00250 -0.00183
Cl1 0.00019 0.00023 -0.00049
Cl2 0.00022 -0.00009 0.00039
Cl3 0.00000 -0.00006 -0.00107
Cl4 0.00008 0.00009 0.00005
Cl5 0.00107 -0.00014 -0.00055
Cl6 0.00020 -0.00019 0.00035
Cl7 -0.00063 -0.00208 -0.00041
Cl8 -0.00033 0.00011 -0.00001
Cl9 -0.00092 -0.00159 0.00040
Cl10 0.00008 0.00000 0.00004
Cl11 0.00000 -0.00064 -0.00120
Cl12 -0.00082 0.00018 0.00001
Cl13 -0.00644 -0.01997 0.00105
Cl14 0.00034 0.00197 -0.00033
Cl15 -0.00083 0.00158 0.00024
Cl16 0.00031 -0.00008 0.00002
Cl17 0.00120 0.00119 0.00188
Cl18 0.00099 -0.02822 -0.00131
Cl19 -0.00059 0.00136 0.00064
Cl20 -0.00004 0.00188 -0.00090
Cl21 0.00073 -0.00042 0.00108
Cl22 -0.00072 -0.00255 -0.00014
Cl23 0.00171 -0.00012 0.00339
Cl24 -0.00153 -0.00011 -0.00105
Cl25 -0.00001 -0.00003 0.00049
Cl26 0.00084 -0.00060 0.00095
Cl27 -0.00057 -0.00028 0.00069
Cl28 0.00083 0.00010 -0.00004
Cl29 0.00056 -0.00021 -0.00023
Cl30 0.00056 -0.00015 0.00008
Cl31 -0.00040 0.00024 -0.00063
Cl32 -0.00017 -0.00213 0.00086

Na3 moved by 0.00303 0.00501 0.01381
Na1 0.00140 0.00142 -0.00014
Na2 -0.00012 -0.00209 -0.00033
Na3 -0.00295 -0.02258 -0.02299
Na4 -0.00001 -0.00010 0.00149
Na5 -0.00023 -0.00039 0.00084
Cu1 -0.00107 0.00090 0.00020
Cu2 0.00113 -0.00085 -0.00193
Cu3 0.00013 0.00079 -0.00068
Cu4 -0.00105 -0.00163 0.00073
Li1 0.00204 0.00296 0.00184
Li2 -0.00044 0.00089 0.00014
Li3 -0.00147 -0.00011 0.00184
Li4 -0.00071 -0.00054 -0.00139
Li5 0.00106 -0.00001 0.00153
Li6 -0.00135 -0.00282 -0.00173
Li7 -0.00025 -0.00039 -0.00093
Li8 0.00035 0.00040 -0.00095
Li9 -0.00015 -0.00001 -0.00038
Li10 -0.00048 0.00004 0.00009
Li11 -0.00005 -0.00023 0.00113
Li12 0.00045 -0.00004 0.00051
Li13 -0.00017 0.00047 0.00065
Li14 -0.00015 -0.00016 0.00135
Li15 0.00027 0.00014 0.00063
Li16 0.00028 -0.00063 0.00129
Li17 -0.00072 0.00045 0.00158
Li18 0.00110 0.00002 0.00216
Li19 -0.00052 0.00012 0.00290
Ag1 -0.00018 -0.00003 -0.00118
Ag2 0.00175 0.00167 0.00196
K1 0.00084 -0.00042 -0.00193
K2 -0.00121 0.00236 0.00025
Cl1 0.00007 0.00081 -0.00107
Cl2 0.00023 -0.00022 -0.00094
Cl3 0.00017 0.00069 -0.00166
Cl4 0.00034 0.00088 0.00065
Cl5 0.00116 0.00044 -0.00109
Cl6 -0.00020 -0.00050 -0.00098
Cl7 -0.00057 0.00075 -0.00007
Cl8 -0.00039 -0.00004 -0.00067
Cl9 -0.00255 0.00183 0.00363
Cl10 0.00043 -0.00038 -0.00046
Cl11 -0.00110 -0.00065 -0.00020
Cl12 -0.00073 0.00021 -0.00092
Cl13 0.00254 0.00638 0.00080
Cl14 0.00004 0.00056 0.00009
Cl15 0.00011 0.00146 0.00173
Cl16 0.00062 -0.00086 -0.00190
Cl17 0.00044 -0.00086 0.00254
Cl18 -0.00016 0.01205 0.00231
Cl19 -0.00091 -0.00038 0.00082
Cl20 -0.00080 0.00018 -0.00075
Cl21 0.00072 -0.00072 0.00075
Cl22 0.00007 0.00044 0.00158
Cl23 0.00176 -0.00097 0.00122
Cl24 -0.00092 -0.00066 -0.00017
Cl25 -0.00045 -0.00047 -0.00074
Cl26 0.00069 0.00005 0.00070
Cl27 -0.00042 -0.00016 -0.00014
Cl28 -0.00176 0.00005 0.00042
Cl29 0.00071 -0.00031 -0.00177
Cl30 0.00041 0.00060 -0.00047
Cl31 -0.00048 0.00019 -0.00128
Cl32 0.00340 -0.00002 0.00954

Na3 moved by -0.00303 -0.00501 -0.01381
Na1 0.00029 -0.00136 0.00063
Na2 0.00014 0.00159 0.00133
Na3 0.00319 0.02210 0.02235
Na4 -0.00020 -0.00032 0.00079
Na5 0.00005 0.00041 -0.00094
Cu1 0.00003 -0.00159 -0.00131
Cu2 -0.00076 0.00053 0.00045
Cu3 -0.00003 0.00022 0.00037
Cu4 -0.00033 0.00090 0.00044
Li1 -0.00219 -0.00269 -0.00214
Li2 0.00022 0.00047 -0.00144
Li3 0.00191 -0.00048 -0.00309
Li4 -0.00162 0.00171 0.00104
Li5 -0.00170 0.00069 -0.00253
Li6 0.00023 0.00225 0.00001
Li7 -0.00054 -0.00023 -0.00096
Li8 0.00012 -0.00001 -0.00157
Li9 0.00022 -0.00018 -0.00150
Li10 -0.00004 -0.00031 -0.00176
Li11 0.00035 -0.00053 -0.00006
Li12 0.00045 0.00018 -0.00097
Li13 -0.00058 -0.00029 -0.00182
Li14 -0.00014 0.00006 -0.00037
Li15 0.00070 -0.00019 -0.00115
Li16 0.00019 -0.00024 0.00136
Li17 0.00043 -0.00052 0.00001
Li18 -0.00048 0.00051 -0.00154
Li19 0.00122 0.00000 -0.00213
Ag1 0.00000 -0.00070 0.00007
Ag2 -0.00205 -0.00261 0.00020
K1 -0.00112 0.00096 0.00180
K2 0.00178 -0.00281 0.00011
Cl1 0.00021 -0.00039 0.00031
Cl2 0.00014 -0.00008 0.00158
Cl3 -0.00028 -0.00082 -0.00004
Cl4 -0.00067 -0.00071 0.00115
Cl5 0.00083 -0.00053 0.00008
Cl6 0.00054 0.00041 0.00121
Cl7 0.00071 -0.00007 -0.00032
Cl8 -0.00037 -0.00007 0.00066
Cl9 0.00277 -0.00133 -0.00410
Cl10 0.00002 0.00036 0.00024
Cl11 -0.00032 -0.00019 -0.00223
Cl12 -0.00086 0.00035 0.00104
Cl13 -0.00238 -0.00716 -0.00180
Cl14 0.00005 0.00118 -0.00078
Cl15 0.00025 0.00031 -0.00007
Cl16 0.00029 0.00083 0.00063
Cl17 0.00090 0.00021 0.00156
Cl18 0.00042 -0.01124 -0.00132
Cl19 -0.00081 0.00076 0.00059
Cl20 -0.00038 0.00090 -0.00125
Cl21 0.00059 0.00000 0.00125
Cl22 -0.00092 -0.00042 -0.00144
Cl23 0.00134 0.00088 0.00322
Cl24 -0.00120 -0.00073 -0.00151
Cl25 0.00052 0.00067 0.00127
Cl26 0.00104 -0.00082 0.00116
Cl27 -0.00069 -0.00004 0.00148
Cl28 0.00093 0.00081 -0.00121
Cl29 0.00039 -0.00005 0.00122
Cl30 0.00079 -0.00097 0.00102
Cl31 -0.00034 0.00006 0.00009
Cl32 -0.00329 0.00035 -0.00936

Na4 moved by 0.01500 -0.00002 0.00000
Na1 -0.00042 0.00054 -0.00064
Na2 0.00192 0.00195 -0.00074
Na3 -0.00016 -0.00024 -0.00044
Na4 -0.04006 -0.00293 0.00616
Na5 0.00064 0.00187 0.00141
Cu1 -0.00034 -0.00031 -0.00055
Cu2 0.00025 -0.00027 -0.00117
Cu3 0.00195 0.00019 -0.00174
Cu4 -0.00163 -0.00114 -0.00040
Li1 -0.00045 0.00001 -0.00015
Li2 0.00013 0.00080 -0.00076
Li3 0.00111 -0.00048 0.00031
Li4 -0.00099 0.00041 -0.00037
Li5 -0.00252 0.00082 -0.00168
Li6 -0.00072 -0.00002 -0.00093
Li7 -0.00032 -0.00051 -0.00120
Li8 0.00020 0.00019 -0.00145
Li9 0.00005 0.00003 -0.00092
Li10 0.00001 -0.00031 -0.00071
Li11 0.00360 -0.00150 0.00142
Li12 0.00244 -0.00035 -0.00107
Li13 -0.00171 -0.00129 -0.00080
Li14 -0.00117 -0.00217 0.00031
Li15 0.00199 0.00221 -0.00127
Li16 0.00426 -0.00152 0.00235
Li17 0.00020 -0.00006 0.00081
Li18 0.00060 0.00013 0.00033
Li19 0.00073 0.00131 0.00037
Ag1 0.00060 -0.00022 0.00007
Ag2 -0.00111 -0.00246 0.00095
K1 0.00018 0.00002 0.00004
K2 0.00142 0.00144 0.00242
Cl1 -0.00182 -0.00012 -0.00073
Cl2 0.00032 -0.00052 0.00039
Cl3 0.00277 0.00394 -0.00039
Cl4 -0.00047 -0.00014 0.00076
Cl5 0.00066 0.00094 -0.00067
Cl6 -0.00037 0.00086 -0.00007
Cl7 0.00003 -0.00022 -0.00042
Cl8 -0.00083 0.00061 0.00032
Cl9 0.00026 -0.00024 -0.00009
Cl10 -0.00173 -0.00075 -0.00025
Cl11 -0.00147 0.00033 -0.00072
Cl12 -0.00078 -0.00003 0.00004
Cl13 0.00069 -0.00042 -0.00014
Cl14 0.00238 0.00051 0.00094
Cl15 -0.00002 0.00074 0.00077
Cl16 0.00362 0.00416 -0.00101
Cl17 0.00049 -0.00027 0.00263
Cl18 0.00029 0.00024 0.00067
Cl19 -0.00054 0.00004 0.00047
Cl20 0.01028 -0.00124 -0.00712
Cl21 0.00054 -0.00036 0.00110
Cl22 -0.00064 0.00004 0.00013
Cl23 0.00145 0.00040 0.00198
Cl24 -0.00237 -0.00098 -0.00078
Cl25 0.00055 -0.00026 0.00075
Cl26 0.00065 -0.00030 0.00189
Cl27 -0.00165 -0.00029 0.00082
Cl28 -0.00043 0.00079 -0.00045
Cl29 0.00607 -0.00144 0.00547
Cl30 0.00130 -0.00012 0.00042
Cl31 0.00950 -0.00214 -0.00655
Cl32 0.00054 0.00005 -0.00011

Na4 moved by -0.01500 0.00002 0.00000
Na1 0.00211 -0.00048 0.00113
Na2 -0.00187 -0.00241 0.00173
Na3 0.00010 -0.00025 -0.00071
Na4 0.03976 0.00256 -0.00408
Na5 -0.00083 -0.00183 -0.00150
Cu1 -0.00070 -0.00037 -0.00057
Cu2 0.00011 -0.00005 -0.00031
Cu3 -0.00187 0.00082 0.00144
Cu4 0.00027 0.00040 0.00159
Li1 0.00034 0.00029 -0.00011
Li2 -0.00034 0.00056 -0.00054
Li3 -0.00069 -0.00011 -0.00155
Li4 -0.00133 0.00076 0.00001
Li5 0.00189 -0.00014 0.00068
Li6 -0.00040 -0.00056 -0.00081
Li7 -0.00047 -0.00012 -0.00069
Li8 0.00027 0.00020 -0.00108
Li9 0.00003 -0.00022 -0.00097
Li10 -0.00052 0.00004 -0.00095
Li11 -0.00327 0.00072 -0.00033
Li12 -0.00153 0.00049 0.00061
Li13 0.00096 0.00148 -0.00038
Li14 0.00089 0.00208 0.00067
Li15 -0.00102 -0.00228 0.00076
Li16 -0.00385 0.00067 0.00029
Li17 -0.00050 -0.00002 0.00079
Li18 0.00001 0.00040 0.00029
Li19 -0.00001 -0.00120 0.00038
Ag1 -0.00078 -0.00050 -0.00119
Ag2 0.00077 0.00149 0.00121
K1 -0.00045 0.00052 -0.00016
K2 -0.00083 -0.00192 -0.00206
Cl1 0.00210 0.00053 -0.00003
Cl2 0.00006 0.00021 0.00026
Cl3 -0.00294 -0.00406 -0.00132
Cl4 0.00014 0.00031 0.00103
Cl5 0.00133 -0.00104 -0.00033
Cl6 0.00071 -0.00094 0.00030
Cl7 0.00000 0.00091 -0.00018
Cl8 0.00007 -0.00072 -0.00033
Cl9 0.00015 0.00073 -0.00052
Cl10 0.00218 0.00074 0.00003
Cl11 0.00005 -0.00117 -0.00172
Cl12 -0.00082 0.00059 0.00008
Cl13 -0.00055 -0.00042 -0.00079
Cl14 -0.00231 0.00126 -0.00172
Cl15 0.00037 0.00103 0.00089
Cl16 -0.00266 -0.00422 -0.00025
Cl17 0.00084 -0.00038 0.00148
Cl18 -0.00007 0.00076 0.00023
Cl19 -0.00118 0.00034 0.00094
Cl20 -0.01085 0.00211 0.00458
Cl21 0.00077 -0.00036 0.00090
Cl22 -0.00025 0.00000 0.00005
Cl23 0.00165 -0.00050 0.00246
Cl24 0.00025 -0.00041 -0.00089
Cl25 -0.00047 0.00047 -0.00022
Cl26 0.00108 -0.00047 -0.00003
Cl27 0.00054 0.00009 0.00053
Cl28 -0.00041 0.00008 -0.00034
Cl29 -0.00485 0.00103 -0.00574
Cl30 -0.00010 -0.00025 0.00014
Cl31 -0.01093 0.00260 0.00590
Cl32 -0.00011 0.00012 0.00108

Na4 moved by 0.00396 0.01447 -0.00001
Na1 0.00101 -0.00059 0.00014
Na2 0.00271 0.00007 -0.00128
Na3 0.00020 0.00011 -0.00062
Na4 -0.01332 -0.04711 0.00168
Na5 0.00182 0.00041 0.00259
Cu1 -0.00049 -0.00030 -0.00074
Cu2 0.00007 -0.00006 -0.00073
Cu3 -0.00015 0.00042 0.00002
Cu4 -0.00257 0.00122 -0.00213
Li1 -0.00021 0.00024 -0.00050
Li2 0.00005 0.00062 -0.00090
Li3 0.00017 -0.00021 -0.00081
Li4 -0.00130 0.00062 -0.00001
Li5 -0.00041 -0.00042 -0.00057
Li6 -0.00034 -0.00043 -0.00052
Li7 -0.00060 -0.00031 -0.00078
Li8 0.00023 0.00020 -0.00130
Li9 0.00020 0.00049 -0.00102
Li10 -0.00039 -0.00003 -0.00109
Li11 0.00005 -0.00114 0.00035
Li12 0.00057 0.00005 -0.00001
Li13 -0.00202 0.00136 -0.00336
Li14 -0.00228 0.00113 0.00225
Li15 0.00297 -0.00010 -0.00207
Li16 0.00029 -0.00152 0.00131
Li17 -0.00030 0.00078 0.00105
Li18 0.00010 0.00091 0.00047
Li19 0.00170 0.00494 0.00046
Ag1 -0.00048 -0.00042 -0.00108
Ag2 -0.00228 0.00071 0.00289
K1 -0.00044 0.00053 -0.00022
K2 0.00230 0.00028 0.00298
Cl1 -0.00059 0.00054 -0.00060
Cl2 -0.00008 -0.00157 0.00051
Cl3 0.00594 0.01823 0.00118
Cl4 -0.00017 0.00019 0.00077
Cl5 0.00193 -0.00056 -0.00058
Cl6 0.00082 -0.00060 0.00027
Cl7 -0.00029 -0.00152 -0.00025
Cl8 -0.00031 -0.00016 -0.00008
Cl9 -0.00004 -0.00150 0.00005
Cl10 -0.00079 0.00022 -0.00002
Cl11 -0.00061 -0.00044 -0.00131
Cl12 -0.00106 -0.00117 0.00004
Cl13 0.00017 -0.00043 -0.00108
Cl14 0.00017 0.00334 -0.00105
Cl15 0.00015 0.00106 0.00047
Cl16 0.00609 0.01605 -0.00179
Cl17 0.00072 -0.00023 0.00200
Cl18 -0.00014 0.00048 0.00083
Cl19 -0.00103 0.00017 0.00096
Cl20 -0.00046 0.00262 -0.00087
Cl21 0.00067 -0.00046 0.00102
Cl22 -0.00044 -0.00015 0.00013
Cl23 0.00163 -0.00007 0.00241
Cl24 -0.00059 -0.00033 -0.00098
Cl25 -0.00019 0.00003 0.00126
Cl26 0.00090 -0.00029 0.00096
Cl27 -0.00052 0.00005 0.00079
Cl28 -0.00040 0.00029 -0.00007
Cl29 0.00071 0.00196 -0.00079
Cl30 0.00077 -0.00033 -0.00060
Cl31 -0.00003 0.00195 -0.00056
Cl32 0.00018 0.00013 0.00059

Na4 moved by -0.00396 -0.01447 0.00001
Na1 0.00068 0.00065 0.00036
Na2 -0.00265 -0.00057 0.00228
Na3 -0.00026 -0.00061 -0.00054
Na4 0.01318 0.04663 0.00047
Na5 -0.00199 -0.00039 -0.00267
Cu1 -0.00055 -0.00039 -0.00038
Cu2 0.00029 -0.00026 -0.00075
Cu3 0.00023 0.00059 -0.00031
Cu4 0.00117 -0.00194 0.00328
Li1 0.00009 0.00007 0.00024
Li2 -0.00026 0.00074 -0.00040
Li3 0.00024 -0.00038 -0.00043
Li4 -0.00102 0.00055 -0.00036
Li5 -0.00022 0.00110 -0.00044
Li6 -0.00079 -0.00015 -0.00122
Li7 -0.00019 -0.00032 -0.00111
Li8 0.00024 0.00019 -0.00122
Li9 -0.00012 -0.00068 -0.00085
Li10 -0.00013 -0.00024 -0.00057
Li11 0.00023 0.00038 0.00072
Li12 0.00034 0.00009 -0.00045
Li13 0.00129 -0.00119 0.00221
Li14 0.00197 -0.00122 -0.00125
Li15 -0.00202 0.00006 0.00157
Li16 0.00019 0.00064 0.00134
Li17 -0.00001 -0.00086 0.00055
Li18 0.00052 -0.00038 0.00015
Li19 -0.00099 -0.00482 0.00029
Ag1 0.00030 -0.00030 -0.00003
Ag2 0.00198 -0.00168 -0.00075
K1 0.00017 0.00001 0.00011
K2 -0.00173 -0.00074 -0.00263
Cl1 0.00087 -0.00012 -0.00016
Cl2 0.00045 0.00126 0.00014
Cl3 -0.00564 -0.01686 -0.00279
Cl4 -0.00016 -0.00001 0.00103
Cl5 0.00008 0.00047 -0.00042
Cl6 -0.00048 0.00051 -0.00005
Cl7 0.00032 0.00223 -0.00034
Cl8 -0.00045 0.00005 0.00007
Cl9 0.00045 0.00199 -0.00065
Cl10 0.00124 -0.00025 -0.00020
Cl11 -0.00080 -0.00040 -0.00113
Cl12 -0.00053 0.00172 0.00008
Cl13 -0.00003 -0.00041 0.00015
Cl14 -0.00007 -0.00160 0.00038
Cl15 0.00020 0.00070 0.00119
Cl16 -0.00563 -0.01755 0.00064
Cl17 0.00062 -0.00042 0.00210
Cl18 0.00035 0.00053 0.00007
Cl19 -0.00069 0.00022 0.00045
Cl20 -0.00080 -0.00152 -0.00108
Cl21 0.00065 -0.00026 0.00097
Cl22 -0.00045 0.00018 0.00006
Cl23 0.00148 -0.00003 0.00203
Cl24 -0.00153 -0.00105 -0.00069
Cl25 0.00026 0.00017 -0.00075
Cl26 0.00083 -0.00048 0.00090
Cl27 -0.00059 -0.00026 0.00056
Cl28 -0.00044 0.00057 -0.00071
Cl29 0.00034 -0.00229 0.00015
Cl30 0.00044 -0.00003 0.00115
Cl31 -0.00070 -0.00172 -0.00068
Cl32 0.00025 0.00004 0.00038

Na4 moved by 0.00303 0.00501 0.01381
Na1 -0.00002 0.00002 0.00248
Na2 -0.00003 -0.00127 -0.00080
Na3 0.00007 -0.00008 -0.00025
Na4 -0.00454 -0.01750 -0.03160
Na5 0.00205 0.00265 0.00161
Cu1 -0.00046 -0.00044 0.00001
Cu2 0.00018 -0.00018 -0.00015
Cu3 -0.00058 0.00076 0.00093
Cu4 -0.00161 -0.00170 -0.00208
Li1 -0.00024 -0.00016 0.00060
Li2 -0.00009 0.00058 0.00006
Li3 0.00117 -0.00050 0.00133
Li4 -0.00132 0.00075 0.00058
Li5 -0.00161 0.00038 0.00262
Li6 -0.00038 -0.00002 0.00017
Li7 -0.00067 -0.00015 -0.00020
Li8 0.00010 0.00023 -0.00084
Li9 0.00019 0.00007 -0.00072
Li10 -0.00018 -0.00037 -0.00087
Li11 0.00190 -0.00131 -0.00172
Li12 -0.00010 0.00045 0.00063
Li13 -0.00126 -0.00233 -0.00149
Li14 -0.00116 0.00197 0.00069
Li15 0.00066 -0.00131 -0.00151
Li16 0.00100 -0.00103 -0.00103
Li17 -0.00009 0.00019 0.00037
Li18 0.00035 0.00061 -0.00005
Li19 0.00084 0.00186 0.00016
Ag1 0.00076 -0.00017 0.00122
Ag2 -0.00100 0.00137 0.00125
K1 0.00009 0.00002 -0.00002
K2 0.00292 0.00199 0.00211
Cl1 -0.00019 -0.00011 0.00052
Cl2 0.00015 -0.00070 0.00056
Cl3 0.00257 0.00709 0.00165
Cl4 -0.00048 -0.00039 0.00007
Cl5 0.00079 -0.00007 0.00069
Cl6 0.00016 0.00034 0.00117
Cl7 -0.00017 -0.00023 0.00014
Cl8 -0.00023 -0.00046 -0.00019
Cl9 0.00020 -0.00061 0.00046
Cl10 -0.00011 0.00018 0.00096
Cl11 -0.00044 -0.00073 -0.00153
Cl12 -0.00088 -0.00022 0.00042
Cl13 0.00014 -0.00109 -0.00155
Cl14 0.00183 0.00108 0.00401
Cl15 0.00003 0.00056 -0.00001
Cl16 0.00259 0.00554 0.00090
Cl17 0.00073 -0.00038 0.00131
Cl18 0.00039 0.00091 -0.00016
Cl19 -0.00070 0.00012 -0.00036
Cl20 -0.00565 0.00218 0.00402
Cl21 0.00061 -0.00032 0.00051
Cl22 -0.00045 0.00005 -0.00046
Cl23 0.00135 0.00066 0.00140
Cl24 -0.00149 -0.00043 -0.00076
Cl25 0.00042 0.00095 -0.00013
Cl26 0.00091 -0.00042 -0.00006
Cl27 -0.00109 0.00044 0.00040
Cl28 -0.00035 0.00103 -0.00107
Cl29 0.00651 -0.00133 0.01030
Cl30 0.00070 -0.00126 -0.00084
Cl31 -0.00510 0.00214 0.00504
Cl32 0.00030 0.00007 -0.00090

Na4 moved by -0.00303 -0.00501 -0.01381
Na1 0.00172 0.00005 -0.00202
Na2 0.00004 0.00077 0.00183
Na3 -0.00014 -0.00042 -0.00090
Na4 0.00404 0.01701 0.03356
Na5 -0.00220 -0.00260 -0.00169
Cu1 -0.00058 -0.00025 -0.00113
Cu2 0.00018 -0.00014 -0.00133
Cu3 0.00066 0.00025 -0.00122
Cu4 0.00024 0.00097 0.00328
Li1 0.00012 0.00047 -0.00087
Li2 -0.00012 0.00078 -0.00136
Li3 -0.00075 -0.00009 -0.00257
Li4 -0.00100 0.00042 -0.00095
Li5 0.00095 0.00030 -0.00359
Li6 -0.00074 -0.00055 -0.00191
Li7 -0.00012 -0.00047 -0.00169
Li8 0.00037 0.00017 -0.00169
Li9 -0.00011 -0.00026 -0.00117
Li10 -0.00034 0.00010 -0.00079
Li11 -0.00160 0.00055 0.00277
Li12 0.00101 -0.00031 -0.00110
Li13 0.00051 0.00251 0.00031
Li14 0.00086 -0.00206 0.00028
Li15 0.00032 0.00127 0.00098
Li16 -0.00053 0.00015 0.00369
Li17 -0.00021 -0.00026 0.00123
Li18 0.00026 -0.00008 0.00066
Li19 -0.00013 -0.00174 0.00059
Ag1 -0.00095 -0.00055 -0.00234
Ag2 0.00068 -0.00234 0.00092
K1 -0.00036 0.00052 -0.00009
K2 -0.00238 -0.00249 -0.00175
Cl1 0.00047 0.00053 -0.00128
Cl2 0.00022 0.00039 0.00009
Cl3 -0.00265 -0.00703 -0.00342
Cl4 0.00015 0.00056 0.00173
Cl5 0.00120 -0.00002 -0.00170
Cl6 0.00018 -0.00043 -0.00094
Cl7 0.00020 0.00093 -0.00074
Cl8 -0.00053 0.00035 0.00018
Cl9 0.00021 0.00109 -0.00107
Cl10 0.00055 -0.00021 -0.00118
Cl11 -0.00097 -0.00011 -0.00091
Cl12 -0.00071 0.00077 -0.00030
Cl13 0.00000 0.00026 0.00063
Cl14 -0.00192 0.00081 -0.00506
Cl15 0.00033 0.00121 0.00167
Cl16 -0.00168 -0.00563 -0.00210
Cl17 0.00061 -0.00027 0.00280
Cl18 -0.00018 0.00010 0.00106
Cl19 -0.00102 0.00026 0.00178
Cl20 0.00466 -0.00114 -0.00610
Cl21 0.00070 -0.00040 0.00149
Cl22 -0.00043 -0.00001 0.00064
Cl23 0.00175 -0.00075 0.00304
Cl24 -0.00062 -0.00096 -0.00092
Cl25 -0.00034 -0.00074 0.00066
Cl26 0.00082 -0.00035 0.00192
Cl27 -0.00002 -0.00065 0.00095
Cl28 -0.00049 -0.00017 0.00029
Cl29 -0.00495 0.00078 -0.01021
Cl30 0.00050 0.00088 0.00138
Cl31 0.00410 -0.00186 -0.00614
Cl32 0.00013 0.00011 0.00186

Na5 moved by 0.01500 -0.00002 0.00000
Na1 0.00069 0.00026 0.00037
Na2 -0.00171 0.00010 -0.00053
Na3 -0.00039 -0.00032 -0.00062
Na4 0.00063 0.00156 0.00263
Na5 -0.05318 0.00289 -0.00518
Cu1 -0.00044 -0.00051 -0.00053
Cu2 0.00044 -0.00006 -0.00079
Cu3 0.00008 0.00035 -0.00012
Cu4 0.00068 -0.00073 0.00155
Li1 -0.00006 0.00032 -0.00007
Li2 0.00019 0.00059 -0.00046
Li3 -0.00100 -0.00169 -0.00056
Li4 -0.00018 0.00030 0.00090
Li5 0.00159 0.00295 -0.00161
Li6 -0.00308 0.00016 -0.00225
Li7 0.00169 -0.00070 -0.00182
Li8 0.00107 0.00219 0.00003
Li9 -0.00134 -0.00257 -0.00105
Li10 0.00004 -0.00024 -0.00090
Li11 -0.00099 -0.00257 0.00052
Li12 0.00453 -0.00110 0.00098
Li13 0.00014 0.00129 -0.00059
Li14 0.00350 -0.00111 0.00167
Li15 0.00078 -0.00015 -0.00025
Li16 0.00247 -0.00101 0.00052
Li17 0.00014 -0.00029 0.00092
Li18 0.00216 0.00282 -0.00070
Li19 -0.00085 -0.00119 0.00021
Ag1 0.00005 -0.00049 -0.00068
Ag2 -0.00008 -0.00039 0.00115
K1 0.00012 0.00032 -0.00018
K2 0.00032 -0.00028 0.00007
Cl1 0.01345 -0.00300 -0.00879
Cl2 0.00315 0.00378 0.00011
Cl3 0.00712 -0.00227 0.00906
Cl4 0.00827 -0.00167 0.01164
Cl5 -0.00033 -0.00035 -0.00028
Cl6 0.00018 -0.00040 0.00006
Cl7 0.00050 0.00002 0.00012
Cl8 -0.00249 -0.00057 -0.00040
Cl9 0.00004 0.00088 -0.00066
Cl10 -0.00030 0.00088 0.00008
Cl11 -0.00092 -0.00038 -0.00115
Cl12 -0.00125 0.00140 -0.00021
Cl13 0.00038 -0.00045 -0.00097
Cl14 -0.00039 0.00056 -0.00083
Cl15 -0.00005 0.00082 0.00183
Cl16 0.00058 -0.00040 -0.00057
Cl17 0.00020 -0.00054 0.00171
Cl18 0.00036 0.00046 0.00034
Cl19 0.00002 0.00011 0.00066
Cl20 -0.00010 0.00053 -0.00101
Cl21 0.00023 0.00016 0.00127
Cl22 -0.00057 0.00062 -0.00021
Cl23 0.00158 -0.00043 0.00216
Cl24 -0.00143 -0.00047 -0.00008
Cl25 0.00008 -0.00023 0.00017
Cl26 -0.00027 -0.00060 0.00102
Cl27 -0.00091 0.00102 0.00049
Cl28 -0.00055 0.00043 -0.00045
Cl29 0.00342 0.00347 -0.00025
Cl30 0.01363 -0.00346 -0.00747
Cl31 -0.00257 -0.00032 -0.00107
Cl32 0.00088 -0.00031 0.00108

Na5 moved by -0.01500 0.00002 0.00000
Na1 0.00100 -0.00020 0.00012
Na2 0.00173 -0.00059 0.00155
Na3 0.00033 -0.00017 -0.00053
Na4 -0.00083 -0.00200 -0.00037
Na5 0.05298 -0.00297 0.00504
Cu1 -0.00060 -0.00017 -0.00059
Cu2 -0.00008 -0.00027 -0.00069
Cu3 0.00002 0.00065 -0.00018
Cu4 -0.00205 0.00000 -0.00036
Li1 -0.00006 -0.00002 -0.00020
Li2 -0.00040 0.00077 -0.00084
Li3 0.00141 0.00111 -0.00068
Li4 -0.00215 0.00087 -0.00128
Li5 -0.00224 -0.00229 0.00064
Li6 0.00197 -0.00073 0.00050
Li7 -0.00247 0.00007 -0.00007
Li8 -0.00061 -0.00178 -0.00255
Li9 0.00144 0.00239 -0.00084
Li10 -0.00056 -0.00003 -0.00076
Li11 0.00127 0.00180 0.00055
Li12 -0.00358 0.00122 -0.00143
Li13 -0.00088 -0.00111 -0.00058
Li14 -0.00383 0.00104 -0.00071
Li15 0.00019 0.00010 -0.00027
Li16 -0.00201 0.00014 0.00213
Li17 -0.00045 0.00022 0.00068
Li18 -0.00154 -0.00226 0.00129
Li19 0.00157 0.00130 0.00054
Ag1 -0.00023 -0.00023 -0.00043
Ag2 -0.00025 -0.00057 0.00101
K1 -0.00039 0.00023 0.00006
K2 0.00027 -0.00018 0.00031
Cl1 -0.01239 0.00318 0.00741
Cl2 -0.00282 -0.00408 0.00054
Cl3 -0.00736 0.00224 -0.01117
Cl4 -0.00843 0.00178 -0.00940
Cl5 0.00232 0.00025 -0.00072
Cl6 0.00017 0.00031 0.00017
Cl7 -0.00046 0.00068 -0.00072
Cl8 0.00172 0.00044 0.00039
Cl9 0.00038 -0.00039 0.00006
Cl10 0.00075 -0.00090 -0.00030
Cl11 -0.00050 -0.00046 -0.00129
Cl12 -0.00034 -0.00085 0.00033
Cl13 -0.00024 -0.00039 0.00004
Cl14 0.00048 0.00118 0.00014
Cl15 0.00041 0.00095 -0.00017
Cl16 0.00032 0.00038 -0.00069
Cl17 0.00114 -0.00010 0.00240
Cl18 -0.00015 0.00054 0.00056
Cl19 -0.00175 0.00027 0.00076
Cl20 -0.00108 0.00055 -0.00100
Cl21 0.00109 -0.00088 0.00073
Cl22 -0.00032 -0.00059 0.00039
Cl23 0.00153 0.00033 0.00229
Cl24 -0.00069 -0.00091 -0.00159
Cl25 -0.00002 0.00044 0.00035
Cl26 0.00200 -0.00018 0.00084
Cl27 -0.00020 -0.00122 0.00086
Cl28 -0.00029 0.00043 -0.00033
Cl29 -0.00228 -0.00380 -0.00030
Cl30 -0.01324 0.00337 0.00863
Cl31 0.00176 0.00058 -0.00010
Cl32 -0.00045 0.00049 -0.00012

Na5 moved by 0.00396 0.01447 -0.00001
Na1 0.00105 -0.00006 0.00055
Na2 -0.00010 -0.00090 0.00052
Na3 -0.00024 -0.00018 -0.00101
Na4 0.00187 0.00017 0.00391
Na5 -0.01134 -0.04408 -0.00026
Cu1 -0.00052 -0.00031 -0.00054
Cu2 0.00025 -0.00018 -0.00082
Cu3 -0.00015 0.00055 0.00006
Cu4 -0.00075 -0.00033 0.00044
Li1 0.00015 0.00087 -0.00017
Li2 -0.00025 0.00073 -0.00090
Li3 -0.00147 0.00105 -0.00348
Li4 -0.00107 0.00066 -0.00013
Li5 0.00266 0.00042 -0.00236
Li6 -0.00080 -0.00131 -0.00099
Li7 -0.00028 -0.00030 -0.00065
Li8 0.00228 0.00054 0.00153
Li9 -0.00271 0.00193 0.00113
Li10 -0.00033 0.00054 -0.00068
Li11 -0.00247 0.00120 0.00236
Li12 0.00043 -0.00086 -0.00042
Li13 0.00107 0.00528 -0.00059
Li14 -0.00017 -0.00086 0.00035
Li15 0.00039 0.00058 -0.00009
Li16 0.00042 -0.00040 0.00156
Li17 -0.00028 0.00007 0.00056
Li18 0.00332 0.00029 -0.00158
Li19 -0.00114 0.00115 -0.00221
Ag1 -0.00037 -0.00030 -0.00038
Ag2 0.00000 0.00005 0.00106
K1 -0.00003 0.00026 -0.00017
K2 0.00027 -0.00022 0.00021
Cl1 0.00051 0.00172 -0.00050
Cl2 0.00498 0.01695 0.00010
Cl3 -0.00045 0.00113 -0.00182
Cl4 0.00040 0.00133 0.00132
Cl5 0.00106 0.00016 -0.00046
Cl6 -0.00013 -0.00167 0.00011
Cl7 -0.00018 0.00017 0.00065
Cl8 -0.00131 0.00022 -0.00025
Cl9 0.00026 0.00038 -0.00024
Cl10 0.00028 -0.00016 -0.00021
Cl11 -0.00068 -0.00053 -0.00124
Cl12 0.00005 -0.00019 0.00021
Cl13 0.00010 -0.00037 -0.00045
Cl14 0.00010 0.00108 -0.00039
Cl15 0.00021 0.00113 0.00081
Cl16 0.00010 -0.00162 -0.00055
Cl17 0.00068 -0.00023 0.00193
Cl18 0.00011 0.00048 0.00050
Cl19 -0.00058 -0.00005 -0.00042
Cl20 -0.00046 0.00036 -0.00192
Cl21 0.00069 -0.00048 0.00099
Cl22 -0.00038 0.00007 0.00021
Cl23 0.00112 -0.00155 0.00218
Cl24 -0.00099 -0.00061 -0.00085
Cl25 -0.00021 -0.00144 0.00026
Cl26 0.00086 -0.00015 0.00101
Cl27 0.00045 -0.00066 0.00095
Cl28 -0.00054 0.00019 -0.00033
Cl29 0.00478 0.01610 0.00018
Cl30 0.00081 0.00181 0.00041
Cl31 -0.00130 0.00044 -0.00081
Cl32 0.00002 -0.00012 0.00185

Na5 moved by -0.00396 -0.01447 0.00001
Na1 0.00064 0.00012 -0.00005
Na2 0.00013 0.00041 0.00051
Na3 0.00017 -0.00032 -0.00014
Na4 -0.00209 -0.00060 -0.00166
Na5 0.01113 0.04419 0.00024
Cu1 -0.00052 -0.00037 -0.00058
Cu2 0.00011 -0.00014 -0.00066
Cu3 0.00025 0.00046 -0.00037
Cu4 -0.00061 -0.00041 0.00075
Li1 -0.00026 -0.00057 -0.00009
Li2 0.00004 0.00063 -0.00040
Li3 0.00191 -0.00165 0.00228
Li4 -0.00126 0.00051 -0.00024
Li5 -0.00333 0.00027 0.00139
Li6 -0.00032 0.00074 -0.00077
Li7 -0.00050 -0.00033 -0.00125
Li8 -0.00179 -0.00015 -0.00403
Li9 0.00276 -0.00210 -0.00299
Li10 -0.00019 -0.00081 -0.00098
Li11 0.00280 -0.00198 -0.00131
Li12 0.00046 0.00100 -0.00005
Li13 -0.00182 -0.00510 -0.00058
Li14 -0.00010 0.00076 0.00064
Li15 0.00058 -0.00062 -0.00043
Li16 0.00003 -0.00047 0.00109
Li17 -0.00002 -0.00014 0.00104
Li18 -0.00267 0.00023 0.00218
Li19 0.00184 -0.00103 0.00293
Ag1 0.00019 -0.00043 -0.00074
Ag2 -0.00032 -0.00102 0.00109
K1 -0.00023 0.00028 0.00006
K2 0.00031 -0.00024 0.00017
Cl1 -0.00033 -0.00127 -0.00019
Cl2 -0.00421 -0.01582 0.00052
Cl3 0.00042 -0.00130 0.00025
Cl4 -0.00082 -0.00115 0.00034
Cl5 0.00093 -0.00026 -0.00055
Cl6 0.00047 0.00159 0.00012
Cl7 0.00021 0.00054 -0.00124
Cl8 0.00054 -0.00032 0.00023
Cl9 0.00015 0.00012 -0.00036
Cl10 0.00016 0.00013 -0.00001
Cl11 -0.00073 -0.00031 -0.00120
Cl12 -0.00164 0.00075 -0.00009
Cl13 0.00004 -0.00048 -0.00048
Cl14 0.00000 0.00065 -0.00030
Cl15 0.00014 0.00064 0.00086
Cl16 0.00082 0.00160 -0.00071
Cl17 0.00066 -0.00042 0.00218
Cl18 0.00010 0.00052 0.00039
Cl19 -0.00113 0.00043 0.00182
Cl20 -0.00072 0.00072 -0.00008
Cl21 0.00062 -0.00024 0.00101
Cl22 -0.00050 -0.00004 -0.00003
Cl23 0.00198 0.00145 0.00226
Cl24 -0.00113 -0.00078 -0.00083
Cl25 0.00029 0.00164 0.00026
Cl26 0.00088 -0.00063 0.00085
Cl27 -0.00157 0.00045 0.00040
Cl28 -0.00030 0.00067 -0.00046
Cl29 -0.00404 -0.01795 -0.00079
Cl30 0.00049 -0.00221 0.00008
Cl31 0.00049 -0.00019 -0.00037
Cl32 0.00041 0.00029 -0.00091

Na5 moved by 0.00303 0.00501 0.01381
Na1 0.00091 0.00025 0.00123
Na2 -0.00106 -0.00016 0.00336
Na3 -0.00021 -0.00045 0.00025
Na4 0.00198 0.00224 0.00283
Na5 -0.01460 -0.01392 -0.05290
Cu1 -0.00072 -0.00050 -0.00039
Cu2 0.00007 -0.00028 -0.00013
Cu3 -0.00010 0.00062 0.00076
Cu4 0.00080 -0.00084 0.00267
Li1 -0.00007 0.00029 -0.00015
Li2 0.00001 0.00044 -0.00083
Li3 -0.00045 -0.00271 -0.00167
Li4 -0.00013 0.00030 0.00190
Li5 -0.00011 -0.00083 -0.00209
Li6 -0.00230 -0.00040 0.00300
Li7 -0.00087 -0.00003 -0.00024
Li8 0.00228 0.00297 -0.00008
Li9 -0.00118 0.00232 -0.00092
Li10 -0.00021 0.00022 -0.00120
Li11 -0.00095 0.00160 0.00064
Li12 0.00203 -0.00084 -0.00303
Li13 0.00021 0.00208 -0.00073
Li14 0.00111 -0.00080 -0.00219
Li15 0.00052 0.00029 -0.00065
Li16 -0.00032 0.00005 0.00210
Li17 -0.00002 -0.00029 0.00059
Li18 0.00068 -0.00098 -0.00125
Li19 -0.00046 -0.00211 -0.00056
Ag1 -0.00033 -0.00017 0.00042
Ag2 -0.00010 -0.00044 0.00148
K1 -0.00004 0.00015 0.00064
K2 0.00024 -0.00022 0.00067
Cl1 -0.00580 0.00231 0.00548
Cl2 0.00192 0.00557 0.00210
Cl3 0.00949 -0.00292 0.01509
Cl4 0.01104 -0.00203 0.01872
Cl5 0.00057 0.00048 -0.00046
Cl6 0.00002 -0.00058 0.00058
Cl7 0.00047 0.00132 -0.00067
Cl8 -0.00081 -0.00030 0.00102
Cl9 0.00008 0.00129 -0.00115
Cl10 0.00036 -0.00048 -0.00016
Cl11 -0.00060 -0.00040 -0.00184
Cl12 -0.00076 0.00040 0.00118
Cl13 0.00006 -0.00035 -0.00194
Cl14 -0.00047 0.00041 -0.00154
Cl15 0.00041 0.00087 0.00012
Cl16 0.00039 -0.00062 -0.00026
Cl17 0.00012 -0.00072 0.00103
Cl18 0.00023 0.00052 -0.00031
Cl19 -0.00048 -0.00100 -0.00057
Cl20 -0.00047 -0.00056 -0.00221
Cl21 0.00074 -0.00059 0.00096
Cl22 -0.00061 0.00088 -0.00054
Cl23 0.00143 -0.00064 0.00255
Cl24 -0.00105 -0.00089 -0.00149
Cl25 -0.00006 -0.00043 0.00073
Cl26 0.00039 0.00017 0.00080
Cl27 -0.00045 0.00015 0.00163
Cl28 -0.00034 0.00045 -0.00089
Cl29 0.00244 0.00639 0.00178
Cl30 -0.00493 0.00219 0.00599
Cl31 -0.00070 -0.00003 0.00043
Cl32 0.00078 0.00124 0.00029

Na5 moved by -0.00303 -0.00501 -0.01381
Na1 0.00078 -0.00019 -0.00074
Na2 0.00110 -0.00033 -0.00238
Na3 0.00014 -0.00005 -0.00140
Na4 -0.00223 -0.00271 -0.00058
Na5 0.01434 0.01393 0.05273
Cu1 -0.00031 -0.00019 -0.00073
Cu2 0.00029 -0.00004 -0.00135
Cu3 0.00020 0.00039 -0.00107
Cu4 -0.00216 0.00011 -0.00148
Li1 -0.00005 0.00002 -0.00011
Li2 -0.00022 0.00091 -0.00048
Li3 0.00086 0.00211 0.00043
Li4 -0.00219 0.00087 -0.00227
Li5 -0.00051 0.00152 0.00109
Li6 0.00115 -0.00018 -0.00468
Li7 0.00009 -0.00060 -0.00166
Li8 -0.00178 -0.00254 -0.00243
Li9 0.00124 -0.00250 -0.00097
Li10 -0.00031 -0.00049 -0.00046
Li11 0.00126 -0.00237 0.00043
Li12 -0.00113 0.00098 0.00256
Li13 -0.00095 -0.00190 -0.00044
Li14 -0.00139 0.00071 0.00317
Li15 0.00045 -0.00034 0.00013
Li16 0.00078 -0.00092 0.00055
Li17 -0.00028 0.00022 0.00101
Li18 -0.00007 0.00151 0.00187
Li19 0.00118 0.00223 0.00131
Ag1 0.00014 -0.00055 -0.00153
Ag2 -0.00022 -0.00053 0.00068
K1 -0.00023 0.00040 -0.00076
K2 0.00034 -0.00024 -0.00028
Cl1 0.00627 -0.00191 -0.00628
Cl2 -0.00153 -0.00580 -0.00150
Cl3 -0.01027 0.00311 -0.01772
Cl4 -0.01062 0.00196 -0.01591
Cl5 0.00143 -0.00057 -0.00054
Cl6 0.00033 0.00049 -0.00035
Cl7 -0.00044 -0.00062 0.00007
Cl8 0.00005 0.00019 -0.00103
Cl9 0.00033 -0.00079 0.00055
Cl10 0.00008 0.00045 -0.00006
Cl11 -0.00082 -0.00044 -0.00060
Cl12 -0.00083 0.00016 -0.00107
Cl13 0.00009 -0.00049 0.00101
Cl14 0.00056 0.00132 0.00084
Cl15 -0.00005 0.00090 0.00154
Cl16 0.00052 0.00059 -0.00101
Cl17 0.00121 0.00007 0.00308
Cl18 -0.00001 0.00048 0.00121
Cl19 -0.00123 0.00137 0.00198
Cl20 -0.00071 0.00165 0.00021
Cl21 0.00057 -0.00013 0.00104
Cl22 -0.00027 -0.00085 0.00072
Cl23 0.00168 0.00054 0.00189
Cl24 -0.00107 -0.00050 -0.00019
Cl25 0.00013 0.00063 -0.00020
Cl26 0.00133 -0.00094 0.00106
Cl27 -0.00066 -0.00035 -0.00028
Cl28 -0.00050 0.00041 0.00011
Cl29 -0.00137 -0.00688 -0.00228
Cl30 0.00598 -0.00254 -0.00541
Cl31 -0.00011 0.00028 -0.00162
Cl32 -0.00035 -0.00106 0.00067

Cu1 moved by 0.01500 -0.00002 0.00000
Na1 0.00188 0.00142 -0.00008
Na2 -0.00075 0.00009 -0.00072
Na3 -0.00053 -0.00186 -0.00048
Na4 0.00008 -0.00024 0.00117
Na5 -0.00001 -0.00001 -0.00029
Cu1 -0.06410 0.01108 0.03418
Cu2 0.00011 -0.00009 -0.00062
Cu3 -0.00047 0.00070 -0.00043
Cu4 -0.00050 -0.00041 0.00056
Li1 0.00315 -0.00074 -0.00017
Li2 0.00197 0.00301 -0.00173
Li3 -0.00151 -0.00215 -0.00133
Li4 -0.00072 0.00246 -0.00004
Li5 0.00007 0.00004 -0.00053
Li6 -0.00042 -0.00052 -0.00083
Li7 -0.00149 -0.00251 -0.00095
Li8 0.00094 0.00253 -0.00091
Li9 0.00249 -0.00050 -0.00226
Li10 -0.00341 0.00046 -0.00188
Li11 -0.00029 -0.00049 0.00042
Li12 0.00046 0.00025 -0.00045
Li13 0.00113 -0.00040 0.00141
Li14 -0.00026 -0.00023 0.00021
Li15 0.00072 0.00012 -0.00042
Li16 0.00031 -0.00038 0.00148
Li17 -0.00041 -0.00002 0.00070
Li18 0.00012 0.00055 0.00031
Li19 0.00069 -0.00006 0.00031
Ag1 0.00199 -0.00094 0.00178
Ag2 -0.00017 -0.00050 0.00138
K1 0.00030 0.00076 0.00158
K2 0.00042 -0.00035 0.00040
Cl1 0.00032 0.00011 -0.00031
Cl2 -0.00053 -0.00077 -0.00004
Cl3 -0.00028 0.00001 -0.00072
Cl4 0.00002 -0.00044 0.00117
Cl5 0.00098 -0.00009 -0.00053
Cl6 0.00067 -0.00011 -0.00055
Cl7 0.00034 0.00068 -0.00015
Cl8 0.00061 -0.00033 0.00019
Cl9 -0.00005 0.00050 -0.00017
Cl10 0.00029 0.00003 -0.00006
Cl11 -0.00058 -0.00075 -0.00148
Cl12 -0.00093 0.00033 0.00110
Cl13 0.00021 -0.00076 -0.00073
Cl14 -0.00034 0.00073 -0.00032
Cl15 0.00010 0.00169 0.00052
Cl16 0.00020 0.00004 -0.00068
Cl17 0.00086 -0.00138 0.00209
Cl18 0.02804 -0.00095 -0.02928
Cl19 -0.00327 -0.00031 0.00076
Cl20 -0.00045 0.00020 -0.00092
Cl21 0.03094 -0.01377 -0.01421
Cl22 -0.00067 0.00276 0.00146
Cl23 0.00459 0.00070 0.00941
Cl24 -0.00049 -0.00083 -0.00093
Cl25 -0.00155 -0.00010 0.00054
Cl26 0.00061 -0.00071 0.00116
Cl27 0.00032 -0.00036 0.00144
Cl28 -0.00179 -0.00006 -0.00072
Cl29 0.00047 0.00058 -0.00061
Cl30 0.00010 0.00073 0.00070
Cl31 -0.00046 0.00014 -0.00045
Cl32 -0.00005 0.00140 0.00057

Cu1 moved by -0.01500 0.00002 0.00000
Na1 -0.00019 -0.00136 0.00057
Na2 0.00077 -0.00058 0.00173
Na3 0.00045 0.00136 -0.00066
Na4 -0.00029 -0.00019 0.00111
Na5 -0.00018 0.00004 0.00018
Cu1 0.06189 -0.01080 -0.03528
Cu2 0.00026 -0.00024 -0.00086
Cu3 0.00056 0.00031 0.00013
Cu4 -0.00087 -0.00032 0.00061
Li1 -0.00328 0.00105 -0.00009
Li2 -0.00217 -0.00166 0.00043
Li3 0.00193 0.00158 0.00008
Li4 -0.00160 -0.00128 -0.00032
Li5 -0.00071 0.00064 -0.00047
Li6 -0.00071 -0.00005 -0.00091
Li7 0.00071 0.00190 -0.00094
Li8 -0.00048 -0.00215 -0.00162
Li9 -0.00243 0.00032 0.00040
Li10 0.00290 -0.00074 0.00022
Li11 0.00058 -0.00027 0.00065
Li12 0.00044 -0.00011 -0.00002
Li13 -0.00189 0.00058 -0.00259
Li14 -0.00003 0.00014 0.00077
Li15 0.00025 -0.00017 -0.00010
Li16 0.00015 -0.00049 0.00118
Li17 0.00012 -0.00006 0.00091
Li18 0.00049 -0.00002 0.00031
Li19 0.00002 0.00018 0.00043
Ag1 -0.00219 0.00024 -0.00292
Ag2 -0.00016 -0.00047 0.00078
K1 -0.00054 -0.00020 -0.00166
K2 0.00017 -0.00012 -0.00002
Cl1 -0.00003 0.00031 -0.00045
Cl2 0.00091 0.00047 0.00069
Cl3 0.00017 -0.00014 -0.00099
Cl4 -0.00035 0.00060 0.00063
Cl5 0.00102 -0.00001 -0.00048
Cl6 -0.00033 0.00003 0.00078
Cl7 -0.00031 0.00003 -0.00045
Cl8 -0.00137 0.00022 -0.00021
Cl9 0.00046 -0.00001 -0.00043
Cl10 0.00015 -0.00006 -0.00016
Cl11 -0.00085 -0.00009 -0.00096
Cl12 -0.00066 0.00023 -0.00099
Cl13 -0.00007 -0.00008 -0.00020
Cl14 0.00043 0.00101 -0.00037
Cl15 0.00026 0.00007 0.00114
Cl16 0.00072 -0.00006 -0.00059
Cl17 0.00048 0.00072 0.00202
Cl18 -0.02892 0.00214 0.03219
Cl19 0.00157 0.00070 0.00066
Cl20 -0.00073 0.00088 -0.00108
Cl21 -0.02711 0.01176 0.01466
Cl22 -0.00031 -0.00265 -0.00122
Cl23 -0.00162 -0.00079 -0.00555
Cl24 -0.00165 -0.00056 -0.00073
Cl25 0.00163 0.00031 -0.00002
Cl26 0.00111 -0.00006 0.00070
Cl27 -0.00143 0.00017 -0.00009
Cl28 0.00095 0.00094 -0.00006
Cl29 0.00063 -0.00093 0.00006
Cl30 0.00111 -0.00111 -0.00015
Cl31 -0.00035 0.00012 -0.00073
Cl32 0.00048 -0.00123 0.00039

Cu1 moved by 0.00396 0.01447 -0.00001
Na1 0.00231 0.00053 -0.00078
Na2 -0.00021 -0.00037 -0.00006
Na3 -0.00230 -0.00053 0.00117
Na4 -0.00003 -0.00018 0.00103
Na5 -0.00024 0.00008 -0.00027
Cu1 -0.00685 -0.01148 -0.00235
Cu2 0.00042 0.00022 -0.00041
Cu3 -0.00063 0.00122 -0.00193
Cu4 -0.00059 -0.00046 0.00056
Li1 0.00050 -0.00079 -0.00017
Li2 0.00325 -0.00080 -0.00284
Li3 -0.00223 0.00043 -0.00440
Li4 0.00052 0.00732 -0.00004
Li5 -0.00028 0.00028 -0.00095
Li6 -0.00091 0.00039 -0.00086
Li7 -0.00180 0.00120 0.00016
Li8 0.00160 0.00103 0.00040
Li9 -0.00041 0.00018 -0.00036
Li10 -0.00050 -0.00082 -0.00012
Li11 -0.00012 -0.00036 0.00014
Li12 0.00066 0.00063 -0.00064
Li13 -0.00004 0.00013 -0.00010
Li14 -0.00026 0.00007 0.00059
Li15 0.00078 -0.00020 -0.00041
Li16 0.00019 -0.00042 0.00106
Li17 -0.00011 -0.00008 0.00088
Li18 0.00047 0.00026 0.00056
Li19 0.00022 0.00005 0.00046
Ag1 -0.00060 -0.00053 -0.00110
Ag2 -0.00002 -0.00022 0.00143
K1 0.00129 -0.00027 0.00246
K2 0.00012 -0.00007 0.00021
Cl1 0.00012 0.00012 -0.00020
Cl2 0.00022 -0.00020 0.00028
Cl3 -0.00006 -0.00002 -0.00078
Cl4 -0.00016 -0.00164 0.00148
Cl5 0.00087 0.00001 -0.00076
Cl6 0.00024 0.00004 -0.00004
Cl7 0.00030 0.00054 -0.00071
Cl8 -0.00039 -0.00060 -0.00074
Cl9 0.00018 0.00042 -0.00033
Cl10 0.00020 -0.00003 0.00016
Cl11 -0.00106 -0.00150 -0.00131
Cl12 -0.00077 0.00039 -0.00016
Cl13 0.00037 -0.00205 -0.00102
Cl14 -0.00001 0.00083 -0.00030
Cl15 0.00057 0.00015 0.00086
Cl16 0.00046 -0.00003 -0.00067
Cl17 0.00021 -0.00235 0.00257
Cl18 0.00196 0.00215 -0.00114
Cl19 -0.00138 -0.00006 0.00065
Cl20 -0.00076 0.00025 -0.00063
Cl21 0.00076 0.00124 0.00113
Cl22 0.00109 0.00500 0.00068
Cl23 0.00377 0.00111 0.00474
Cl24 -0.00088 -0.00020 -0.00076
Cl25 0.00002 0.00064 0.00022
Cl26 -0.00016 -0.00167 0.00131
Cl27 -0.00077 0.00038 0.00210
Cl28 -0.00144 0.00107 -0.00052
Cl29 0.00067 0.00014 -0.00017
Cl30 0.00066 -0.00057 0.00030
Cl31 -0.00048 0.00002 -0.00044
Cl32 0.00147 -0.00005 0.00091

Cu1 moved by -0.00396 -0.01447 0.00001
Na1 -0.00064 -0.00042 0.00130
Na2 0.00022 -0.00011 0.00105
Na3 0.00222 0.00000 -0.00231
Na4 -0.00018 -0.00024 0.00125
Na5 0.00005 -0.00005 0.00016
Cu1 0.00537 0.00973 0.00110
Cu2 -0.00005 -0.00055 -0.00107
Cu3 0.00075 -0.00023 0.00169
Cu4 -0.00078 -0.00027 0.00062
Li1 -0.00059 0.00108 -0.00009
Li2 -0.00346 0.00212 0.00153
Li3 0.00263 -0.00104 0.00314
Li4 -0.00286 -0.00620 -0.00033
Li5 -0.00035 0.00040 -0.00005
Li6 -0.00022 -0.00096 -0.00089
Li7 0.00107 -0.00181 -0.00209
Li8 -0.00116 -0.00061 -0.00298
Li9 0.00046 -0.00036 -0.00151
Li10 -0.00002 0.00055 -0.00152
Li11 0.00042 -0.00041 0.00093
Li12 0.00024 -0.00049 0.00017
Li13 -0.00069 0.00004 -0.00105
Li14 -0.00002 -0.00016 0.00039
Li15 0.00020 0.00015 -0.00011
Li16 0.00028 -0.00046 0.00160
Li17 -0.00019 0.00000 0.00073
Li18 0.00014 0.00028 0.00005
Li19 0.00049 0.00006 0.00029
Ag1 0.00041 -0.00018 -0.00005
Ag2 -0.00031 -0.00075 0.00074
K1 -0.00155 0.00081 -0.00256
K2 0.00047 -0.00039 0.00017
Cl1 0.00017 0.00030 -0.00056
Cl2 0.00014 -0.00012 0.00037
Cl3 -0.00006 -0.00011 -0.00092
Cl4 -0.00015 0.00182 0.00034
Cl5 0.00112 -0.00011 -0.00024
Cl6 0.00011 -0.00013 0.00026
Cl7 -0.00027 0.00017 0.00012
Cl8 -0.00038 0.00047 0.00074
Cl9 0.00023 0.00008 -0.00027
Cl10 0.00025 0.00001 -0.00038
Cl11 -0.00037 0.00067 -0.00114
Cl12 -0.00082 0.00017 0.00026
Cl13 -0.00020 0.00121 0.00008
Cl14 0.00009 0.00090 -0.00038
Cl15 -0.00023 0.00162 0.00081
Cl16 0.00046 0.00001 -0.00059
Cl17 0.00116 0.00181 0.00152
Cl18 -0.00171 -0.00122 0.00198
Cl19 -0.00032 0.00042 0.00076
Cl20 -0.00041 0.00082 -0.00139
Cl21 0.00052 -0.00203 0.00088
Cl22 -0.00158 -0.00381 -0.00039
Cl23 -0.00059 -0.00123 -0.00019
Cl24 -0.00125 -0.00119 -0.00093
Cl25 0.00005 -0.00043 0.00030
Cl26 0.00187 0.00092 0.00056
Cl27 -0.00034 -0.00057 -0.00075
Cl28 0.00059 -0.00020 -0.00026
Cl29 0.00043 -0.00049 -0.00039
Cl30 0.00054 0.00018 0.00026
Cl31 -0.00034 0.00024 -0.00074
Cl32 -0.00104 0.00025 0.00005

Cu1 moved by 0.00303 0.00501 0.01381
Na1 0.00048 -0.00168 -0.00044
Na2 0.00034 -0.00054 0.00240
Na3 -0.00115 0.00191 -0.00002
Na4 -0.00004 -0.00038 0.00173
Na5 -0.00010 0.00004 0.00001
Cu1 0.02305 -0.01331 -0.04151
Cu2 0.00029 0.00006 -0.00090
Cu3 -0.00034 0.00049 -0.00099
Cu4 -0.00091 -0.00027 0.00103
Li1 0.00157 -0.00070 -0.00325
Li2 0.00112 -0.00033 -0.00235
Li3 -0.00136 -0.00317 -0.00241
Li4 -0.00043 0.00326 -0.00028
Li5 -0.00011 -0.00001 -0.00084
Li6 -0.00071 -0.00007 -0.00118
Li7 -0.00095 0.00063 -0.00108
Li8 0.00156 0.00336 -0.00118
Li9 0.00027 0.00021 -0.00084
Li10 -0.00263 0.00028 0.00155
Li11 -0.00008 -0.00062 0.00113
Li12 0.00054 0.00025 -0.00042
Li13 0.00143 -0.00053 0.00258
Li14 -0.00046 0.00007 0.00096
Li15 0.00052 -0.00006 0.00022
Li16 0.00024 -0.00047 0.00196
Li17 -0.00048 0.00010 0.00134
Li18 0.00036 0.00056 0.00122
Li19 0.00040 0.00018 0.00115
Ag1 -0.00037 -0.00033 -0.00172
Ag2 -0.00001 -0.00039 0.00164
K1 0.00162 0.00095 0.00177
K2 0.00027 -0.00030 0.00033
Cl1 0.00013 0.00021 -0.00088
Cl2 -0.00064 -0.00110 -0.00065
Cl3 -0.00009 -0.00008 -0.00148
Cl4 -0.00008 -0.00074 0.00160
Cl5 0.00112 -0.00021 -0.00116
Cl6 0.00043 -0.00012 -0.00148
Cl7 -0.00017 -0.00029 -0.00147
Cl8 0.00003 -0.00150 -0.00082
Cl9 0.00046 -0.00009 -0.00074
Cl10 0.00031 0.00013 -0.00052
Cl11 -0.00082 -0.00092 -0.00123
Cl12 -0.00070 0.00018 -0.00028
Cl13 0.00026 -0.00108 -0.00046
Cl14 0.00048 0.00116 -0.00067
Cl15 0.00023 0.00075 0.00119
Cl16 0.00040 -0.00001 -0.00129
Cl17 0.00037 -0.00171 0.00301
Cl18 -0.01764 0.00195 0.02153
Cl19 -0.00150 -0.00021 0.00192
Cl20 -0.00057 0.00112 -0.00156
Cl21 -0.01573 0.00740 0.00975
Cl22 0.00166 0.00334 0.00063
Cl23 0.00925 0.00025 0.01065
Cl24 -0.00126 -0.00036 -0.00032
Cl25 -0.00089 0.00059 0.00030
Cl26 0.00044 -0.00084 0.00157
Cl27 0.00013 0.00086 0.00089
Cl28 -0.00059 0.00057 0.00010
Cl29 0.00042 0.00094 -0.00095
Cl30 0.00061 -0.00034 0.00038
Cl31 -0.00039 0.00017 -0.00089
Cl32 0.00046 0.00075 0.00178

Cu1 moved by -0.00303 -0.00501 -0.01381
Na1 0.00122 0.00176 0.00094
Na2 -0.00033 0.00005 -0.00139
Na3 0.00107 -0.00242 -0.00112
Na4 -0.00016 -0.00005 0.00054
Na5 -0.00008 -0.00002 -0.00012
Cu1 -0.02269 0.01241 0.04018
Cu2 0.00008 -0.00038 -0.00058
Cu3 0.00042 0.00051 0.00069
Cu4 -0.00046 -0.00046 0.00014
Li1 -0.00168 0.00100 0.00300
Li2 -0.00132 0.00168 0.00104
Li3 0.00178 0.00257 0.00117
Li4 -0.00189 -0.00209 -0.00008
Li5 -0.00053 0.00069 -0.00015
Li6 -0.00041 -0.00050 -0.00055
Li7 0.00017 -0.00125 -0.00082
Li8 -0.00110 -0.00297 -0.00135
Li9 -0.00020 -0.00039 -0.00103
Li10 0.00211 -0.00055 -0.00321
Li11 0.00038 -0.00014 -0.00006
Li12 0.00036 -0.00011 -0.00005
Li13 -0.00217 0.00071 -0.00375
Li14 0.00017 -0.00016 0.00002
Li15 0.00045 0.00001 -0.00074
Li16 0.00023 -0.00040 0.00070
Li17 0.00018 -0.00017 0.00026
Li18 0.00026 -0.00003 -0.00060
Li19 0.00032 -0.00007 -0.00040
Ag1 0.00019 -0.00039 0.00058
Ag2 -0.00031 -0.00058 0.00052
K1 -0.00184 -0.00037 -0.00183
K2 0.00032 -0.00016 0.00005
Cl1 0.00017 0.00021 0.00012
Cl2 0.00101 0.00079 0.00129
Cl3 -0.00003 -0.00005 -0.00022
Cl4 -0.00024 0.00090 0.00020
Cl5 0.00087 0.00011 0.00016
Cl6 -0.00009 0.00003 0.00171
Cl7 0.00021 0.00099 0.00087
Cl8 -0.00079 0.00139 0.00082
Cl9 -0.00005 0.00058 0.00015
Cl10 0.00013 -0.00015 0.00030
Cl11 -0.00060 0.00008 -0.00121
Cl12 -0.00090 0.00037 0.00039
Cl13 -0.00011 0.00024 -0.00047
Cl14 -0.00040 0.00057 -0.00002
Cl15 0.00012 0.00101 0.00048
Cl16 0.00051 -0.00001 0.00003
Cl17 0.00098 0.00109 0.00110
Cl18 0.01670 -0.00102 -0.01967
Cl19 -0.00020 0.00058 -0.00051
Cl20 -0.00060 -0.00005 -0.00045
Cl21 0.01755 -0.00816 -0.00751
Cl22 -0.00241 -0.00318 -0.00051
Cl23 -0.00707 -0.00022 -0.00718
Cl24 -0.00087 -0.00102 -0.00137
Cl25 0.00096 -0.00038 0.00022
Cl26 0.00129 0.00007 0.00029
Cl27 -0.00124 -0.00106 0.00046
Cl28 -0.00025 0.00030 -0.00088
Cl29 0.00068 -0.00130 0.00040
Cl30 0.00059 -0.00003 0.00017
Cl31 -0.00043 0.00009 -0.00029
Cl32 -0.00003 -0.00057 -0.00082

Cu2 moved by 0.01500 -0.00002 0.00000
Na1 0.00147 -0.00020 0.00055
Na2 0.00001 -0.00036 0.00066
Na3 0.00139 -0.00062 0.00029
Na4 -0.00004 -0.00034 0.00117
Na5 0.00017 0.00001 -0.00023
Cu1 -0.00060 -0.00008 -0.00052
Cu2 -0.01342 -0.00464 0.00249
Cu3 -0.00044 -0.00212 0.00085
Cu4 -0.00080 -0.00044 0.00115
Li1 -0.00005 -0.00092 -0.00051
Li2 -0.00012 0.00299 -0.00093
Li3 0.00171 -0.00054 -0.00124
Li4 0.00192 -0.00019 0.00052
Li5 -0.00248 0.00071 -0.00116
Li6 0.00172 0.00027 -0.00193
Li7 -0.00271 -0.00153 -0.00253
Li8 0.00075 -0.00011 -0.00137
Li9 0.00011 0.00006 -0.00143
Li10 -0.00046 -0.00006 -0.00138
Li11 0.00029 -0.00059 0.00028
Li12 0.00189 -0.00033 0.00106
Li13 -0.00024 -0.00002 -0.00090
Li14 -0.00055 -0.00021 0.00036
Li15 0.00031 0.00029 -0.00040
Li16 0.00027 -0.00056 0.00171
Li17 -0.00133 0.00062 -0.00027
Li18 0.00041 0.00040 0.00024
Li19 0.00075 0.00008 0.00056
Ag1 0.00011 0.00134 0.00003
Ag2 0.00221 -0.00078 0.00015
K1 0.00015 0.00240 -0.00028
K2 0.00041 -0.00007 0.00182
Cl1 0.00003 0.00029 -0.00045
Cl2 0.00000 -0.00017 0.00059
Cl3 -0.00030 0.00011 -0.00100
Cl4 -0.00122 0.00012 0.00105
Cl5 0.00138 -0.00032 -0.00060
Cl6 0.00007 -0.00010 0.00090
Cl7 -0.00056 -0.00016 -0.00017
Cl8 -0.00035 0.00056 -0.00011
Cl9 0.00050 0.00020 -0.00127
Cl10 0.00074 0.00026 0.00009
Cl11 0.00325 -0.00284 -0.00669
Cl12 -0.00059 0.00012 0.00019
Cl13 -0.00161 -0.00025 -0.00123
Cl14 -0.00024 0.00081 -0.00107
Cl15 0.00359 0.00148 0.00127
Cl16 0.00025 -0.00007 -0.00063
Cl17 0.00071 0.00070 0.00156
Cl18 -0.00035 0.00076 0.00036
Cl19 -0.00204 0.00004 0.00141
Cl20 -0.00111 0.00192 -0.00066
Cl21 0.00164 -0.00106 0.00197
Cl22 -0.00133 -0.00073 -0.00008
Cl23 0.00123 0.00029 0.00260
Cl24 -0.00041 -0.00094 -0.00188
Cl25 0.00049 -0.00029 0.00071
Cl26 0.00095 -0.00077 0.00165
Cl27 -0.00097 -0.00064 0.00062
Cl28 0.00211 0.00573 0.00055
Cl29 0.00037 -0.00004 0.00036
Cl30 0.00102 -0.00011 0.00134
Cl31 0.00004 0.00013 -0.00146
Cl32 -0.00012 0.00046 0.00130

Cu2 moved by -0.01500 0.00002 0.00000
Na1 0.00022 0.00026 -0.00006
Na2 0.00002 -0.00013 0.00036
Na3 -0.00143 0.00013 -0.00142
Na4 -0.00017 -0.00008 0.00110
Na5 -0.00035 0.00001 0.00012
Cu1 -0.00044 -0.00061 -0.00059
Cu2 0.01386 0.00344 -0.00451
Cu3 0.00055 0.00311 -0.00117
Cu4 -0.00058 -0.00029 0.00003
Li1 -0.00007 0.00120 0.00024
Li2 -0.00009 -0.00164 -0.00038
Li3 -0.00126 -0.00006 -0.00001
Li4 -0.00426 0.00137 -0.00088
Li5 0.00183 -0.00002 0.00015
Li6 -0.00284 -0.00081 0.00020
Li7 0.00193 0.00089 0.00066
Li8 -0.00028 0.00050 -0.00115
Li9 -0.00003 -0.00025 -0.00045
Li10 -0.00006 -0.00021 -0.00029
Li11 0.00001 -0.00017 0.00078
Li12 -0.00099 0.00047 -0.00152
Li13 -0.00051 0.00020 -0.00028
Li14 0.00026 0.00012 0.00061
Li15 0.00066 -0.00034 -0.00012
Li16 0.00020 -0.00032 0.00094
Li17 0.00102 -0.00069 0.00187
Li18 0.00020 0.00013 0.00037
Li19 -0.00003 0.00003 0.00019
Ag1 -0.00029 -0.00208 -0.00115
Ag2 -0.00252 -0.00019 0.00199
K1 -0.00044 -0.00189 0.00019
K2 0.00018 -0.00038 -0.00144
Cl1 0.00026 0.00013 -0.00031
Cl2 0.00037 -0.00014 0.00006
Cl3 0.00018 -0.00024 -0.00071
Cl4 0.00088 0.00004 0.00075
Cl5 0.00062 0.00022 -0.00040
Cl6 0.00027 0.00001 -0.00067
Cl7 0.00059 0.00086 -0.00042
Cl8 -0.00041 -0.00068 0.00010
Cl9 -0.00010 0.00028 0.00065
Cl10 -0.00030 -0.00029 -0.00031
Cl11 -0.00502 0.00224 0.00492
Cl12 -0.00100 0.00044 -0.00008
Cl13 0.00175 -0.00060 0.00029
Cl14 0.00034 0.00093 0.00039
Cl15 -0.00300 0.00080 0.00036
Cl16 0.00066 0.00005 -0.00063
Cl17 0.00061 -0.00132 0.00254
Cl18 0.00056 0.00025 0.00054
Cl19 0.00033 0.00035 -0.00001
Cl20 -0.00007 -0.00084 -0.00135
Cl21 -0.00033 0.00034 0.00003
Cl22 0.00040 0.00074 0.00025
Cl23 0.00187 -0.00038 0.00184
Cl24 -0.00171 -0.00044 0.00020
Cl25 -0.00041 0.00050 -0.00018
Cl26 0.00083 -0.00003 0.00013
Cl27 -0.00014 0.00043 0.00073
Cl28 -0.00290 -0.00466 -0.00133
Cl29 0.00072 -0.00031 -0.00091
Cl30 0.00018 -0.00027 -0.00079
Cl31 -0.00086 0.00013 0.00028
Cl32 0.00054 -0.00029 -0.00034

Cu2 moved by 0.00396 0.01447 -0.00001
Na1 0.00057 0.00063 0.00035
Na2 -0.00016 -0.00002 0.00046
Na3 -0.00038 -0.00099 -0.00068
Na4 -0.00019 -0.00012 0.00111
Na5 0.00008 -0.00004 -0.00023
Cu1 -0.00047 0.00009 -0.00047
Cu2 -0.00817 -0.05413 -0.00497
Cu3 -0.00126 0.00147 0.00119
Cu4 -0.00088 -0.00023 0.00006
Li1 -0.00274 0.00120 0.00199
Li2 0.00219 0.00077 0.00225
Li3 0.00032 -0.00037 -0.00039
Li4 -0.00130 -0.00025 -0.00046
Li5 -0.00049 -0.00050 -0.00047
Li6 0.00220 -0.00090 -0.00255
Li7 -0.00216 0.00104 -0.00371
Li8 0.00002 0.00036 -0.00152
Li9 0.00021 0.00058 -0.00093
Li10 -0.00026 -0.00006 -0.00077
Li11 0.00012 -0.00039 0.00069
Li12 0.00050 0.00008 -0.00028
Li13 -0.00061 0.00015 -0.00036
Li14 -0.00034 0.00001 0.00008
Li15 0.00071 -0.00010 0.00011
Li16 0.00042 -0.00029 0.00147
Li17 -0.00001 -0.00031 0.00087
Li18 0.00033 0.00027 0.00018
Li19 0.00027 0.00004 0.00021
Ag1 0.00193 0.00596 -0.00046
Ag2 -0.00028 -0.00068 0.00145
K1 0.00177 0.00095 -0.00199
K2 0.00107 -0.00017 0.00203
Cl1 0.00014 0.00015 -0.00042
Cl2 0.00020 -0.00031 0.00034
Cl3 -0.00002 -0.00013 -0.00064
Cl4 -0.00018 0.00029 0.00100
Cl5 0.00093 -0.00010 -0.00025
Cl6 0.00020 0.00001 0.00010
Cl7 -0.00006 0.00047 -0.00017
Cl8 -0.00030 -0.00012 0.00023
Cl9 0.00037 0.00110 -0.00014
Cl10 0.00030 0.00001 -0.00038
Cl11 -0.00484 -0.00016 0.00411
Cl12 -0.00086 0.00014 0.00011
Cl13 -0.00077 -0.00004 -0.00077
Cl14 0.00003 -0.00018 0.00009
Cl15 0.01369 0.02027 -0.00154
Cl16 0.00047 0.00009 -0.00096
Cl17 0.00143 -0.00054 0.00228
Cl18 0.00060 0.00008 0.00055
Cl19 -0.00119 -0.00181 0.00061
Cl20 -0.00051 0.00047 -0.00119
Cl21 0.00016 -0.00185 0.00092
Cl22 -0.00117 0.00043 -0.00007
Cl23 0.00165 -0.00020 0.00215
Cl24 -0.00108 -0.00197 -0.00146
Cl25 0.00024 -0.00012 -0.00109
Cl26 0.00056 -0.00184 0.00081
Cl27 -0.00062 0.00000 0.00050
Cl28 -0.00340 0.03024 -0.00004
Cl29 0.00060 -0.00005 -0.00034
Cl30 0.00031 -0.00030 0.00164
Cl31 -0.00041 0.00022 -0.00056
Cl32 0.00046 0.00165 0.00037

Cu2 moved by -0.00396 -0.01447 0.00001
Na1 0.00111 -0.00057 0.00014
Na2 0.00018 -0.00047 0.00056
Na3 0.00031 0.00050 -0.00048
Na4 -0.00002 -0.00030 0.00117
Na5 -0.00026 0.00006 0.00012
Cu1 -0.00057 -0.00078 -0.00065
Cu2 0.00698 0.05514 0.00397
Cu3 0.00135 -0.00046 -0.00150
Cu4 -0.00050 -0.00051 0.00111
Li1 0.00263 -0.00090 -0.00226
Li2 -0.00240 0.00058 -0.00357
Li3 0.00009 -0.00022 -0.00084
Li4 -0.00105 0.00143 0.00008
Li5 -0.00014 0.00118 -0.00052
Li6 -0.00332 0.00032 0.00080
Li7 0.00137 -0.00166 0.00180
Li8 0.00044 0.00004 -0.00102
Li9 -0.00014 -0.00076 -0.00095
Li10 -0.00026 -0.00021 -0.00089
Li11 0.00017 -0.00037 0.00038
Li12 0.00041 0.00006 -0.00017
Li13 -0.00014 0.00003 -0.00081
Li14 0.00005 -0.00011 0.00090
Li15 0.00026 0.00005 -0.00063
Li16 0.00005 -0.00059 0.00118
Li17 -0.00029 0.00023 0.00074
Li18 0.00029 0.00026 0.00043
Li19 0.00045 0.00007 0.00054
Ag1 -0.00211 -0.00667 -0.00065
Ag2 -0.00005 -0.00029 0.00070
K1 -0.00208 -0.00045 0.00192
K2 -0.00048 -0.00029 -0.00164
Cl1 0.00015 0.00027 -0.00034
Cl2 0.00018 0.00001 0.00031
Cl3 -0.00010 0.00000 -0.00106
Cl4 -0.00015 -0.00012 0.00080
Cl5 0.00106 0.00000 -0.00076
Cl6 0.00014 -0.00009 0.00013
Cl7 0.00009 0.00023 -0.00042
Cl8 -0.00047 0.00001 -0.00024
Cl9 0.00005 -0.00061 -0.00044
Cl10 0.00014 -0.00004 0.00016
Cl11 0.00339 -0.00082 -0.00665
Cl12 -0.00074 0.00042 0.00001
Cl13 0.00092 -0.00080 -0.00015
Cl14 0.00006 0.00191 -0.00077
Cl15 -0.01187 -0.01618 0.00293
Cl16 0.00044 -0.00011 -0.00031
Cl17 -0.00010 -0.00011 0.00183
Cl18 -0.00038 0.00092 0.00035
Cl19 -0.00053 0.00219 0.00080
Cl20 -0.00066 0.00060 -0.00082
Cl21 0.00114 0.00113 0.00108
Cl22 0.00028 -0.00040 0.00025
Cl23 0.00145 0.00010 0.00229
Cl24 -0.00105 0.00057 -0.00022
Cl25 -0.00017 0.00033 0.00162
Cl26 0.00114 0.00108 0.00112
Cl27 -0.00049 -0.00021 0.00085
Cl28 0.00275 -0.03287 -0.00090
Cl29 0.00050 -0.00030 -0.00022
Cl30 0.00088 -0.00007 -0.00108
Cl31 -0.00040 0.00003 -0.00062
Cl32 0.00000 -0.00148 0.00056

Cu2 moved by 0.00303 0.00501 0.01381
Na1 0.00069 0.00045 -0.00019
Na2 0.00003 -0.00011 0.00059
Na3 0.00050 -0.00078 -0.00173
Na4 -0.00052 -0.00008 0.00176
Na5 -0.00005 -0.00007 0.00051
Cu1 -0.00040 0.00012 -0.00081
Cu2 -0.00014 -0.02484 -0.03065
Cu3 -0.00114 0.00375 -0.00067
Cu4 -0.00088 -0.00101 0.00098
Li1 -0.00086 0.00126 0.00009
Li2 0.00175 0.00432 0.00002
Li3 0.00019 0.00000 -0.00030
Li4 0.00054 -0.00047 -0.00337
Li5 -0.00290 0.00077 0.00181
Li6 0.00033 -0.00117 -0.00236
Li7 -0.00176 -0.00336 -0.00252
Li8 0.00033 -0.00009 -0.00162
Li9 0.00010 0.00012 -0.00091
Li10 -0.00026 -0.00007 -0.00051
Li11 0.00021 -0.00022 0.00152
Li12 0.00280 -0.00063 0.00314
Li13 -0.00071 0.00025 0.00009
Li14 -0.00039 -0.00042 0.00126
Li15 0.00061 0.00036 0.00082
Li16 0.00054 -0.00037 0.00203
Li17 0.00000 -0.00026 0.00277
Li18 0.00036 0.00007 0.00105
Li19 0.00070 0.00004 0.00143
Ag1 0.00067 0.00186 -0.00098
Ag2 -0.00232 -0.00023 0.00260
K1 -0.00028 -0.00085 -0.00111
K2 0.00161 0.00090 0.00131
Cl1 -0.00005 0.00026 -0.00115
Cl2 0.00022 -0.00013 -0.00016
Cl3 -0.00010 0.00029 -0.00163
Cl4 -0.00110 0.00070 0.00106
Cl5 0.00120 0.00045 -0.00124
Cl6 0.00013 0.00000 -0.00102
Cl7 0.00012 0.00087 -0.00061
Cl8 -0.00060 0.00116 -0.00074
Cl9 -0.00046 0.00123 -0.00148
Cl10 -0.00001 -0.00062 -0.00118
Cl11 -0.00922 0.00382 0.01356
Cl12 -0.00082 0.00025 -0.00076
Cl13 0.00018 -0.00036 0.00046
Cl14 0.00007 0.00041 -0.00024
Cl15 0.00469 0.00494 0.00174
Cl16 0.00054 -0.00024 -0.00147
Cl17 0.00084 -0.00008 0.00414
Cl18 0.00012 0.00026 0.00109
Cl19 -0.00114 -0.00041 0.00119
Cl20 -0.00010 -0.00075 -0.00171
Cl21 0.00071 -0.00103 0.00146
Cl22 -0.00126 -0.00037 0.00124
Cl23 0.00164 -0.00033 0.00225
Cl24 -0.00106 -0.00131 -0.00082
Cl25 0.00047 -0.00129 -0.00076
Cl26 0.00504 -0.00234 0.01209
Cl27 -0.00141 -0.00108 -0.00030
Cl28 -0.00059 0.01543 0.00100
Cl29 0.00070 -0.00029 -0.00094
Cl30 0.00131 0.00077 0.00034
Cl31 -0.00013 0.00007 -0.00257
Cl32 0.00072 0.00046 0.00117

Cu2 moved by -0.00303 -0.00501 -0.01381
Na1 0.00100 -0.00038 0.00068
Na2 0.00001 -0.00039 0.00042
Na3 -0.00054 0.00028 0.00058
Na4 0.00032 -0.00035 0.00051
Na5 -0.00013 0.00009 -0.00062
Cu1 -0.00064 -0.00081 -0.00031
Cu2 0.00168 0.02417 0.02939
Cu3 0.00124 -0.00274 0.00036
Cu4 -0.00050 0.00026 0.00020
Li1 0.00072 -0.00097 -0.00035
Li2 -0.00195 -0.00298 -0.00131
Li3 0.00024 -0.00059 -0.00093
Li4 -0.00285 0.00164 0.00302
Li5 0.00227 -0.00008 -0.00282
Li6 -0.00146 0.00061 0.00063
Li7 0.00098 0.00273 0.00065
Li8 0.00014 0.00049 -0.00090
Li9 -0.00002 -0.00031 -0.00096
Li10 -0.00026 -0.00020 -0.00115
Li11 0.00009 -0.00054 -0.00045
Li12 -0.00190 0.00077 -0.00360
Li13 -0.00003 -0.00007 -0.00126
Li14 0.00010 0.00032 -0.00028
Li15 0.00036 -0.00041 -0.00134
Li16 -0.00008 -0.00050 0.00062
Li17 -0.00032 0.00019 -0.00116
Li18 0.00026 0.00046 -0.00044
Li19 0.00003 0.00008 -0.00066
Ag1 -0.00085 -0.00258 -0.00014
Ag2 0.00201 -0.00074 -0.00044
K1 0.00001 0.00140 0.00098
K2 -0.00100 -0.00133 -0.00091
Cl1 0.00034 0.00016 0.00039
Cl2 0.00014 -0.00017 0.00080
Cl3 -0.00002 -0.00041 -0.00008
Cl4 0.00077 -0.00053 0.00074
Cl5 0.00080 -0.00054 0.00023
Cl6 0.00021 -0.00009 0.00125
Cl7 -0.00010 -0.00017 0.00001
Cl8 -0.00017 -0.00127 0.00072
Cl9 0.00086 -0.00072 0.00082
Cl10 0.00046 0.00058 0.00096
Cl11 0.00689 -0.00437 -0.01503
Cl12 -0.00077 0.00031 0.00087
Cl13 -0.00004 -0.00049 -0.00138
Cl14 0.00002 0.00132 -0.00043
Cl15 -0.00411 -0.00297 -0.00021
Cl16 0.00037 0.00021 0.00020
Cl17 0.00049 -0.00057 -0.00003
Cl18 0.00010 0.00075 -0.00018
Cl19 -0.00057 0.00079 0.00021
Cl20 -0.00108 0.00183 -0.00029
Cl21 0.00059 0.00031 0.00053
Cl22 0.00036 0.00039 -0.00107
Cl23 0.00146 0.00024 0.00218
Cl24 -0.00107 -0.00009 -0.00085
Cl25 -0.00040 0.00150 0.00129
Cl26 -0.00391 0.00192 -0.01156
Cl27 0.00030 0.00088 0.00165
Cl28 -0.00014 -0.01508 -0.00151
Cl29 0.00040 -0.00006 0.00039
Cl30 -0.00011 -0.00115 0.00021
Cl31 -0.00069 0.00018 0.00139
Cl32 -0.00030 -0.00027 -0.00019

Cu3 moved by 0.01500 -0.00002 0.00000
Na1 0.00531 -0.00176 0.00186
Na2 -0.00202 -0.00194 0.00091
Na3 0.00021 -0.00021 -0.00056
Na4 0.00180 -0.00093 0.00031
Na5 -0.00006 -0.00021 -0.00014
Cu1 -0.00104 -0.00092 -0.00065
Cu2 -0.00033 -0.00140 -0.00148
Cu3 -0.02243 -0.02258 -0.01173
Cu4 -0.00036 -0.00048 0.00082
Li1 0.00022 0.00002 -0.00031
Li2 -0.00015 0.00076 -0.00093
Li3 0.00010 -0.00020 -0.00095
Li4 -0.00112 0.00215 -0.00014
Li5 -0.00015 0.00018 -0.00077
Li6 0.00085 -0.00050 -0.00132
Li7 -0.00238 0.00010 -0.00144
Li8 0.00131 -0.00029 -0.00034
Li9 0.00019 -0.00004 -0.00109
Li10 -0.00056 -0.00023 -0.00107
Li11 -0.00131 -0.00011 -0.00073
Li12 0.00034 0.00029 -0.00019
Li13 -0.00025 0.00029 -0.00083
Li14 -0.00014 -0.00005 0.00063
Li15 0.00084 -0.00012 -0.00019
Li16 0.00098 -0.00058 0.00366
Li17 -0.00025 -0.00004 0.00130
Li18 0.00025 0.00047 0.00064
Li19 0.00046 0.00017 0.00057
Ag1 0.00212 0.00064 -0.00232
Ag2 0.00062 0.00285 0.00112
K1 -0.00017 0.00116 -0.00030
K2 0.00299 -0.00120 0.00128
Cl1 0.00080 0.00041 -0.00088
Cl2 0.00008 -0.00019 0.00035
Cl3 -0.00050 0.00061 -0.00085
Cl4 -0.00053 -0.00028 0.00062
Cl5 0.00062 -0.00044 -0.00121
Cl6 0.00063 -0.00057 0.00038
Cl7 0.00047 0.00024 -0.00056
Cl8 -0.00003 -0.00013 -0.00077
Cl9 -0.00006 0.00046 -0.00050
Cl10 0.00099 0.00027 -0.00031
Cl11 -0.00007 0.00799 -0.00346
Cl12 -0.00090 0.00029 0.00002
Cl13 -0.00110 -0.00097 -0.00103
Cl14 -0.00163 0.00122 -0.00100
Cl15 0.00014 0.00123 0.00140
Cl16 -0.00042 -0.00045 -0.00030
Cl17 0.00407 -0.00219 0.00716
Cl18 0.00048 0.00115 0.00048
Cl19 -0.00155 0.00027 0.00081
Cl20 -0.00308 -0.00061 0.00102
Cl21 0.00129 -0.00041 0.00170
Cl22 -0.00010 -0.00012 0.00034
Cl23 0.00158 0.00019 0.00228
Cl24 0.01246 0.01695 0.00467
Cl25 -0.00009 0.00009 0.00049
Cl26 0.00145 -0.00072 0.00134
Cl27 -0.00034 -0.00016 0.00071
Cl28 -0.00063 0.00021 -0.00013
Cl29 0.00042 -0.00011 0.00068
Cl30 0.00051 -0.00016 0.00081
Cl31 -0.00065 0.00020 -0.00071
Cl32 -0.00021 0.00039 0.00085

Cu3 moved by -0.01500 0.00002 0.00000
Na1 -0.00372 0.00187 -0.00140
Na2 0.00206 0.00145 0.00009
Na3 -0.00027 -0.00030 -0.00059
Na4 -0.00202 0.00051 0.00197
Na5 -0.00012 0.00023 0.00003
Cu1 0.00000 0.00023 -0.00047
Cu2 0.00067 0.00104 0.00000
Cu3 0.02185 0.02201 0.01118
Cu4 -0.00102 -0.00025 0.00036
Li1 -0.00034 0.00029 0.00005
Li2 -0.00005 0.00060 -0.00037
Li3 0.00032 -0.00039 -0.00028
Li4 -0.00120 -0.00097 -0.00022
Li5 -0.00049 0.00050 -0.00022
Li6 -0.00195 -0.00007 -0.00043
Li7 0.00157 -0.00072 -0.00046
Li8 -0.00083 0.00068 -0.00218
Li9 -0.00011 -0.00014 -0.00080
Li10 0.00004 -0.00004 -0.00060
Li11 0.00162 -0.00065 0.00181
Li12 0.00056 -0.00015 -0.00028
Li13 -0.00049 -0.00011 -0.00034
Li14 -0.00016 -0.00004 0.00035
Li15 0.00013 0.00007 -0.00033
Li16 -0.00052 -0.00029 -0.00103
Li17 -0.00005 -0.00004 0.00030
Li18 0.00037 0.00005 -0.00003
Li19 0.00026 -0.00005 0.00018
Ag1 -0.00231 -0.00133 0.00122
Ag2 -0.00093 -0.00382 0.00102
K1 -0.00009 -0.00064 0.00019
K2 -0.00234 0.00073 -0.00087
Cl1 -0.00051 0.00001 0.00012
Cl2 0.00029 -0.00011 0.00029
Cl3 0.00038 -0.00074 -0.00086
Cl4 0.00019 0.00045 0.00117
Cl5 0.00138 0.00035 0.00021
Cl6 -0.00029 0.00049 -0.00015
Cl7 -0.00044 0.00047 -0.00003
Cl8 -0.00073 0.00001 0.00076
Cl9 0.00047 0.00003 -0.00010
Cl10 -0.00054 -0.00031 0.00011
Cl11 -0.00118 -0.00862 0.00094
Cl12 -0.00069 0.00026 0.00010
Cl13 0.00121 0.00011 0.00010
Cl14 0.00175 0.00051 0.00032
Cl15 0.00018 0.00052 0.00027
Cl16 0.00134 0.00043 -0.00097
Cl17 -0.00267 0.00157 -0.00332
Cl18 -0.00028 -0.00013 0.00042
Cl19 -0.00018 0.00011 0.00061
Cl20 0.00176 0.00176 -0.00280
Cl21 0.00003 -0.00031 0.00028
Cl22 -0.00079 0.00015 -0.00016
Cl23 0.00152 -0.00028 0.00215
Cl24 -0.01394 -0.01706 -0.00596
Cl25 0.00016 0.00012 0.00003
Cl26 0.00029 -0.00005 0.00052
Cl27 -0.00077 -0.00005 0.00064
Cl28 -0.00020 0.00064 -0.00066
Cl29 0.00068 -0.00024 -0.00124
Cl30 0.00069 -0.00021 -0.00025
Cl31 -0.00016 0.00006 -0.00047
Cl32 0.00064 -0.00020 0.00011

Cu3 moved by 0.00396 0.01447 -0.00001
Na1 0.00041 -0.00077 0.00025
Na2 -0.00180 0.00097 0.00187
Na3 -0.00005 0.00029 -0.00044
Na4 0.00010 -0.00041 0.00125
Na5 -0.00023 0.00004 0.00004
Cu1 -0.00046 0.00018 -0.00088
Cu2 -0.00247 0.00117 0.00242
Cu3 -0.02871 -0.07127 -0.01281
Cu4 -0.00054 0.00017 0.00060
Li1 -0.00037 0.00039 -0.00018
Li2 0.00007 0.00111 -0.00047
Li3 0.00021 -0.00022 -0.00051
Li4 0.00002 0.00020 0.00180
Li5 -0.00044 0.00036 -0.00028
Li6 -0.00062 -0.00039 -0.00055
Li7 -0.00022 -0.00085 -0.00093
Li8 0.00012 0.00025 -0.00147
Li9 0.00014 -0.00011 -0.00110
Li10 -0.00041 -0.00006 -0.00122
Li11 -0.00002 -0.00076 0.00049
Li12 0.00068 -0.00004 0.00012
Li13 -0.00033 0.00009 -0.00080
Li14 -0.00009 -0.00006 0.00055
Li15 0.00058 -0.00004 -0.00029
Li16 0.00125 -0.00065 0.00418
Li17 -0.00095 0.00038 -0.00103
Li18 0.00028 0.00067 0.00022
Li19 0.00036 0.00015 0.00010
Ag1 0.00222 -0.00012 -0.00283
Ag2 0.00285 -0.00023 -0.00082
K1 0.00059 0.00323 -0.00040
K2 0.00042 -0.00168 0.00007
Cl1 0.00033 0.00009 -0.00118
Cl2 0.00020 -0.00025 0.00043
Cl3 -0.00009 -0.00026 -0.00089
Cl4 -0.00005 0.00029 0.00077
Cl5 0.00069 -0.00111 -0.00061
Cl6 0.00018 -0.00010 0.00077
Cl7 -0.00024 -0.00070 -0.00010
Cl8 -0.00043 -0.00004 0.00009
Cl9 0.00086 -0.00027 -0.00003
Cl10 0.00055 0.00129 -0.00023
Cl11 -0.00263 0.03558 -0.00702
Cl12 -0.00083 0.00025 0.00021
Cl13 -0.00054 -0.00004 -0.00078
Cl14 -0.00128 0.00090 -0.00061
Cl15 0.00050 0.00219 0.00066
Cl16 0.00031 0.00007 -0.00048
Cl17 0.00150 -0.00344 0.00631
Cl18 0.00061 0.00024 0.00061
Cl19 -0.00064 0.00024 0.00065
Cl20 -0.00066 -0.00002 -0.00204
Cl21 0.00044 -0.00057 0.00179
Cl22 -0.00087 -0.00078 -0.00028
Cl23 0.00164 -0.00018 0.00248
Cl24 0.02663 0.03602 0.01285
Cl25 0.00002 -0.00002 0.00023
Cl26 0.00094 -0.00037 0.00019
Cl27 -0.00058 -0.00015 0.00064
Cl28 -0.00017 -0.00087 -0.00078
Cl29 0.00060 -0.00009 -0.00027
Cl30 0.00062 -0.00007 0.00019
Cl31 -0.00050 0.00021 -0.00087
Cl32 0.00031 -0.00007 0.00038

Cu3 moved by -0.00396 -0.01447 0.00001
Na1 0.00123 0.00084 0.00024
Na2 0.00183 -0.00144 -0.00083
Na3 -0.00002 -0.00078 -0.00071
Na4 -0.00031 -0.00002 0.00102
Na5 0.00004 -0.00001 -0.00015
Cu1 -0.00056 -0.00086 -0.00024
Cu2 0.00283 -0.00150 -0.00389
Cu3 0.02618 0.07285 0.01052
Cu4 -0.00084 -0.00090 0.00058
Li1 0.00025 -0.00008 -0.00009
Li2 -0.00027 0.00025 -0.00082
Li3 0.00021 -0.00038 -0.00072
Li4 -0.00235 0.00094 -0.00216
Li5 -0.00019 0.00032 -0.00071
Li6 -0.00052 -0.00018 -0.00118
Li7 -0.00053 0.00022 -0.00097
Li8 0.00033 0.00016 -0.00108
Li9 -0.00006 -0.00008 -0.00078
Li10 -0.00011 -0.00020 -0.00045
Li11 0.00032 -0.00001 0.00058
Li12 0.00022 0.00018 -0.00059
Li13 -0.00042 0.00009 -0.00037
Li14 -0.00020 -0.00004 0.00042
Li15 0.00039 0.00000 -0.00024
Li16 -0.00078 -0.00022 -0.00154
Li17 0.00065 -0.00045 0.00262
Li18 0.00033 -0.00014 0.00039
Li19 0.00036 -0.00004 0.00065
Ag1 -0.00241 -0.00060 0.00172
Ag2 -0.00317 -0.00075 0.00297
K1 -0.00085 -0.00268 0.00029
K2 0.00016 0.00122 0.00031
Cl1 -0.00004 0.00033 0.00043
Cl2 0.00018 -0.00006 0.00022
Cl3 -0.00003 0.00013 -0.00081
Cl4 -0.00027 -0.00011 0.00103
Cl5 0.00131 0.00101 -0.00039
Cl6 0.00016 0.00002 -0.00054
Cl7 0.00027 0.00140 -0.00049
Cl8 -0.00034 -0.00007 -0.00008
Cl9 -0.00044 0.00075 -0.00057
Cl10 -0.00010 -0.00131 0.00003
Cl11 0.00135 -0.04021 0.00509
Cl12 -0.00076 0.00031 -0.00009
Cl13 0.00068 -0.00080 -0.00016
Cl14 0.00138 0.00084 -0.00007
Cl15 -0.00010 -0.00043 0.00096
Cl16 0.00060 -0.00009 -0.00078
Cl17 -0.00008 0.00287 -0.00192
Cl18 -0.00040 0.00077 0.00028
Cl19 -0.00107 0.00013 0.00076
Cl20 -0.00058 0.00119 0.00003
Cl21 0.00086 -0.00016 0.00020
Cl22 -0.00002 0.00081 0.00045
Cl23 0.00146 0.00008 0.00196
Cl24 -0.02628 -0.03437 -0.01330
Cl25 0.00005 0.00022 0.00029
Cl26 0.00078 -0.00039 0.00167
Cl27 -0.00053 -0.00005 0.00071
Cl28 -0.00066 0.00172 -0.00001
Cl29 0.00050 -0.00026 -0.00029
Cl30 0.00058 -0.00030 0.00036
Cl31 -0.00031 0.00005 -0.00031
Cl32 0.00012 0.00024 0.00058

Cu3 moved by 0.00303 0.00501 0.01381
Na1 0.00277 -0.00095 -0.00300
Na2 -0.00096 0.00223 0.00096
Na3 -0.00006 -0.00009 -0.00103
Na4 -0.00129 0.00020 0.00228
Na5 -0.00011 0.00019 0.00081
Cu1 -0.00082 -0.00189 -0.00086
Cu2 0.00014 0.00120 -0.00082
Cu3 -0.02250 -0.03604 -0.02877
Cu4 -0.00063 -0.00004 0.00054
Li1 0.00013 -0.00004 -0.00023
Li2 -0.00011 0.00085 -0.00055
Li3 0.00023 -0.00012 -0.00019
Li4 0.00050 0.00387 0.00006
Li5 -0.00063 0.00055 0.00020
Li6 -0.00088 -0.00011 -0.00064
Li7 -0.00288 -0.00002 0.00166
Li8 0.00229 -0.00087 0.00196
Li9 0.00004 -0.00022 -0.00037
Li10 -0.00040 -0.00048 -0.00008
Li11 0.00031 -0.00063 0.00249
Li12 0.00055 0.00043 0.00094
Li13 -0.00037 -0.00011 0.00015
Li14 -0.00041 0.00005 0.00125
Li15 0.00079 -0.00012 0.00077
Li16 0.00121 0.00018 0.00313
Li17 -0.00022 -0.00069 0.00051
Li18 0.00042 0.00035 0.00096
Li19 0.00033 -0.00001 0.00054
Ag1 0.00101 -0.00100 -0.00309
Ag2 -0.00094 -0.00280 0.00035
K1 0.00003 0.00139 -0.00069
K2 0.00098 -0.00117 -0.00096
Cl1 -0.00003 -0.00047 -0.00177
Cl2 0.00008 -0.00005 -0.00037
Cl3 0.00017 -0.00062 -0.00127
Cl4 -0.00110 -0.00095 -0.00029
Cl5 0.00078 -0.00049 -0.00097
Cl6 0.00018 0.00061 -0.00076
Cl7 0.00003 -0.00031 -0.00011
Cl8 -0.00010 -0.00003 -0.00196
Cl9 0.00024 0.00022 0.00009
Cl10 -0.00009 0.00063 -0.00027
Cl11 -0.00232 0.01405 -0.00313
Cl12 -0.00079 0.00058 -0.00058
Cl13 -0.00036 -0.00072 0.00129
Cl14 -0.00043 0.00060 0.00007
Cl15 0.00104 0.00083 0.00108
Cl16 0.00078 0.00042 -0.00115
Cl17 0.00749 -0.00290 0.02115
Cl18 0.00001 0.00097 0.00206
Cl19 -0.00167 0.00067 0.00068
Cl20 -0.00216 0.00109 0.00100
Cl21 0.00168 0.00035 0.00096
Cl22 -0.00045 -0.00032 0.00037
Cl23 0.00149 0.00066 0.00169
Cl24 0.01569 0.02315 0.00723
Cl25 0.00007 0.00011 -0.00022
Cl26 0.00134 -0.00160 0.00004
Cl27 -0.00059 -0.00016 -0.00016
Cl28 -0.00056 0.00040 0.00010
Cl29 0.00064 -0.00022 -0.00141
Cl30 0.00075 -0.00023 -0.00046
Cl31 -0.00052 -0.00014 -0.00146
Cl32 0.00023 -0.00025 0.00032

Cu3 moved by -0.00303 -0.00501 -0.01381
Na1 -0.00106 0.00102 0.00348
Na2 0.00100 -0.00270 0.00005
Na3 0.00000 -0.00041 -0.00012
Na4 0.00107 -0.00062 0.00000
Na5 -0.00008 -0.00017 -0.00092
Cu1 -0.00022 0.00118 -0.00025
Cu2 0.00023 -0.00152 -0.00066
Cu3 0.02253 0.03525 0.03005
Cu4 -0.00075 -0.00069 0.00064
Li1 -0.00024 0.00034 -0.00003
Li2 -0.00009 0.00050 -0.00075
Li3 0.00019 -0.00047 -0.00104
Li4 -0.00282 -0.00269 -0.00043
Li5 0.00000 0.00013 -0.00119
Li6 -0.00023 -0.00046 -0.00110
Li7 0.00208 -0.00060 -0.00356
Li8 -0.00181 0.00126 -0.00448
Li9 0.00004 0.00003 -0.00150
Li10 -0.00012 0.00021 -0.00157
Li11 -0.00003 -0.00013 -0.00140
Li12 0.00035 -0.00029 -0.00140
Li13 -0.00037 0.00029 -0.00131
Li14 0.00011 -0.00014 -0.00027
Li15 0.00019 0.00007 -0.00128
Li16 -0.00074 -0.00102 -0.00050
Li17 -0.00009 0.00059 0.00109
Li18 0.00020 0.00018 -0.00034
Li19 0.00039 0.00012 0.00020
Ag1 -0.00122 0.00028 0.00200
Ag2 0.00061 0.00182 0.00180
K1 -0.00030 -0.00086 0.00058
K2 -0.00037 0.00070 0.00133
Cl1 0.00031 0.00087 0.00101
Cl2 0.00029 -0.00025 0.00101
Cl3 -0.00028 0.00049 -0.00044
Cl4 0.00076 0.00112 0.00208
Cl5 0.00122 0.00040 -0.00003
Cl6 0.00016 -0.00068 0.00098
Cl7 0.00000 0.00101 -0.00048
Cl8 -0.00066 -0.00009 0.00193
Cl9 0.00017 0.00027 -0.00068
Cl10 0.00053 -0.00068 0.00005
Cl11 0.00100 -0.01489 0.00104
Cl12 -0.00080 -0.00002 0.00069
Cl13 0.00049 -0.00013 -0.00222
Cl14 0.00055 0.00113 -0.00074
Cl15 -0.00066 0.00093 0.00060
Cl16 0.00013 -0.00044 -0.00011
Cl17 -0.00715 0.00268 -0.01930
Cl18 0.00019 0.00005 -0.00115
Cl19 -0.00005 -0.00029 0.00074
Cl20 0.00076 -0.00007 -0.00283
Cl21 -0.00036 -0.00106 0.00102
Cl22 -0.00043 0.00036 -0.00019
Cl23 0.00161 -0.00075 0.00274
Cl24 -0.01666 -0.02312 -0.00879
Cl25 0.00001 0.00009 0.00074
Cl26 0.00039 0.00083 0.00183
Cl27 -0.00052 -0.00004 0.00150
Cl28 -0.00028 0.00047 -0.00088
Cl29 0.00046 -0.00013 0.00085
Cl30 0.00046 -0.00014 0.00102
Cl31 -0.00030 0.00039 0.00027
Cl32 0.00020 0.00043 0.00063

Cu4 moved by 0.01500 -0.00002 0.00000
Na1 0.00049 -0.00028 0.00030
Na2 0.00256 -0.00094 -0.00010
Na3 0.00071 0.00014 -0.00126
Na4 -0.00106 -0.00190 0.00095
Na5 0.00128 -0.00043 0.00142
Cu1 -0.00033 -0.00029 -0.00087
Cu2 0.00007 -0.00033 -0.00086
Cu3 0.00038 0.00056 -0.00018
Cu4 -0.02765 -0.02266 -0.00755
Li1 -0.00035 0.00020 -0.00018
Li2 0.00002 0.00068 -0.00053
Li3 0.00037 -0.00032 -0.00054
Li4 -0.00107 0.00058 -0.00018
Li5 -0.00065 0.00019 -0.00053
Li6 -0.00046 -0.00028 -0.00076
Li7 -0.00080 -0.00021 -0.00112
Li8 0.00062 0.00007 -0.00129
Li9 -0.00004 0.00020 -0.00081
Li10 -0.00046 -0.00043 -0.00109
Li11 0.00028 -0.00058 0.00055
Li12 0.00060 0.00037 -0.00045
Li13 -0.00013 0.00004 -0.00068
Li14 -0.00388 0.00075 -0.00105
Li15 0.00047 0.00015 -0.00015
Li16 0.00134 0.00234 0.00091
Li17 -0.00215 -0.00273 0.00125
Li18 0.00393 -0.00072 -0.00149
Li19 0.00175 0.00266 0.00140
Ag1 -0.00002 -0.00006 -0.00021
Ag2 0.00013 -0.00059 0.00123
K1 0.00283 -0.00062 0.00247
K2 0.00055 0.00046 0.00007
Cl1 -0.00161 -0.00051 0.00002
Cl2 -0.00063 -0.00059 -0.00006
Cl3 0.00807 -0.00335 0.00884
Cl4 -0.00041 0.00007 0.00088
Cl5 0.00719 -0.00140 -0.00313
Cl6 -0.00043 0.00125 0.00050
Cl7 -0.00206 0.00008 -0.00033
Cl8 -0.00051 0.00002 0.00141
Cl9 0.00606 0.01587 -0.00433
Cl10 0.00045 -0.00039 -0.00029
Cl11 -0.00059 0.00005 -0.00135
Cl12 0.00047 0.00021 0.00006
Cl13 -0.00002 -0.00062 -0.00039
Cl14 0.00317 0.01287 0.00411
Cl15 0.00031 0.00076 0.00078
Cl16 0.00035 -0.00024 -0.00074
Cl17 0.00053 -0.00020 0.00210
Cl18 -0.00027 0.00072 0.00101
Cl19 -0.00079 0.00013 0.00057
Cl20 -0.00091 0.00129 -0.00066
Cl21 0.00073 -0.00040 0.00096
Cl22 -0.00073 -0.00008 -0.00003
Cl23 0.00144 0.00006 0.00242
Cl24 -0.00162 -0.00149 -0.00137
Cl25 0.00018 0.00002 0.00019
Cl26 0.00090 -0.00037 0.00097
Cl27 -0.00058 -0.00011 0.00072
Cl28 -0.00013 0.00058 -0.00098
Cl29 0.00028 0.00049 -0.00052
Cl30 0.00109 -0.00030 -0.00048
Cl31 0.00047 -0.00057 0.00002
Cl32 0.00030 0.00012 0.00050

Cu4 moved by -0.01500 0.00002 0.00000
Na1 0.00119 0.00033 0.00020
Na2 -0.00249 0.00043 0.00113
Na3 -0.00078 -0.00061 0.00012
Na4 0.00084 0.00147 0.00132
Na5 -0.00146 0.00046 -0.00153
Cu1 -0.00070 -0.00039 -0.00026
Cu2 0.00030 0.00001 -0.00061
Cu3 -0.00028 0.00044 -0.00012
Cu4 0.02654 0.02151 0.00788
Li1 0.00023 0.00010 -0.00009
Li2 -0.00023 0.00068 -0.00077
Li3 0.00005 -0.00027 -0.00070
Li4 -0.00126 0.00059 -0.00018
Li5 0.00001 0.00049 -0.00047
Li6 -0.00066 -0.00030 -0.00097
Li7 0.00002 -0.00042 -0.00077
Li8 -0.00015 0.00032 -0.00124
Li9 0.00012 -0.00038 -0.00108
Li10 -0.00005 0.00016 -0.00058
Li11 0.00002 -0.00019 0.00052
Li12 0.00030 -0.00023 -0.00001
Li13 -0.00062 0.00014 -0.00050
Li14 0.00360 -0.00084 0.00203
Li15 0.00050 -0.00019 -0.00037
Li16 -0.00087 -0.00322 0.00174
Li17 0.00186 0.00266 0.00034
Li18 -0.00334 0.00126 0.00210
Li19 -0.00105 -0.00254 -0.00067
Ag1 -0.00015 -0.00066 -0.00089
Ag2 -0.00046 -0.00037 0.00093
K1 -0.00319 0.00119 -0.00263
K2 0.00004 -0.00093 0.00031
Cl1 0.00191 0.00093 -0.00078
Cl2 0.00101 0.00029 0.00071
Cl3 -0.00784 0.00302 -0.00997
Cl4 0.00008 0.00010 0.00092
Cl5 -0.00599 0.00156 0.00268
Cl6 0.00078 -0.00134 -0.00027
Cl7 0.00210 0.00062 -0.00026
Cl8 -0.00025 -0.00013 -0.00143
Cl9 -0.00572 -0.01507 0.00354
Cl10 -0.00001 0.00037 0.00008
Cl11 -0.00083 -0.00089 -0.00108
Cl12 -0.00207 0.00034 0.00007
Cl13 0.00018 -0.00022 -0.00054
Cl14 -0.00277 -0.01107 -0.00490
Cl15 0.00005 0.00102 0.00088
Cl16 0.00057 0.00022 -0.00051
Cl17 0.00081 -0.00045 0.00201
Cl18 0.00046 0.00029 -0.00009
Cl19 -0.00093 0.00026 0.00083
Cl20 -0.00027 -0.00021 -0.00135
Cl21 0.00058 -0.00032 0.00104
Cl22 -0.00015 0.00010 0.00021
Cl23 0.00167 -0.00016 0.00202
Cl24 -0.00050 0.00011 -0.00030
Cl25 -0.00011 0.00018 0.00034
Cl26 0.00083 -0.00041 0.00089
Cl27 -0.00053 -0.00009 0.00063
Cl28 -0.00070 0.00027 0.00024
Cl29 0.00082 -0.00084 -0.00003
Cl30 0.00011 -0.00007 0.00103
Cl31 -0.00129 0.00083 -0.00120
Cl32 0.00013 0.00005 0.00046

Cu4 moved by 0.00396 0.01447 -0.00001
Na1 -0.00068 0.00074 0.00148
Na2 -0.00008 -0.00086 0.00043
Na3 0.00163 -0.00053 -0.00226
Na4 -0.00109 0.00110 -0.00079
Na5 -0.00008 0.00003 -0.00013
Cu1 -0.00051 -0.00041 -0.00050
Cu2 0.00009 -0.00005 -0.00147
Cu3 0.00003 0.00108 0.00000
Cu4 -0.02975 -0.11108 -0.00914
Li1 -0.00004 -0.00014 -0.00011
Li2 -0.00017 0.00064 -0.00071
Li3 0.00024 -0.00031 -0.00068
Li4 -0.00125 0.00066 -0.00033
Li5 -0.00043 0.00041 -0.00074
Li6 -0.00049 -0.00006 -0.00090
Li7 -0.00043 -0.00024 -0.00095
Li8 0.00014 0.00022 -0.00112
Li9 0.00027 -0.00019 -0.00054
Li10 -0.00048 -0.00011 -0.00062
Li11 -0.00003 -0.00023 0.00045
Li12 0.00057 0.00007 -0.00039
Li13 -0.00028 0.00011 -0.00041
Li14 -0.00033 -0.00062 0.00025
Li15 0.00054 0.00044 -0.00009
Li16 0.00170 -0.00005 0.00026
Li17 -0.00260 0.00098 0.00262
Li18 0.00069 0.00011 0.00034
Li19 0.00246 -0.00008 0.00318
Ag1 0.00128 -0.00016 0.00164
Ag2 -0.00005 0.00006 0.00107
K1 -0.00001 -0.00062 0.00000
K2 0.00099 0.00241 -0.00016
Cl1 0.00008 0.00022 -0.00030
Cl2 0.00010 -0.00002 0.00009
Cl3 0.00000 -0.00347 -0.00018
Cl4 -0.00017 0.00001 0.00091
Cl5 0.00046 -0.00219 -0.00072
Cl6 0.00025 -0.00003 0.00004
Cl7 -0.00116 0.00064 -0.00050
Cl8 -0.00035 0.00006 0.00004
Cl9 0.01920 0.06228 -0.01319
Cl10 0.00029 -0.00104 -0.00026
Cl11 0.00002 -0.00103 -0.00079
Cl12 -0.00057 0.00028 -0.00104
Cl13 -0.00009 -0.00129 -0.00036
Cl14 0.00934 0.05336 0.02004
Cl15 0.00005 0.00026 0.00096
Cl16 -0.00010 -0.00106 -0.00093
Cl17 0.00072 -0.00049 0.00203
Cl18 0.00026 0.00113 0.00039
Cl19 -0.00074 0.00013 0.00008
Cl20 0.00011 -0.00027 -0.00083
Cl21 0.00071 -0.00034 0.00091
Cl22 -0.00041 0.00012 0.00013
Cl23 0.00156 0.00001 0.00215
Cl24 -0.00229 -0.00098 -0.00094
Cl25 -0.00001 0.00004 0.00020
Cl26 0.00082 -0.00042 0.00106
Cl27 -0.00054 -0.00022 0.00063
Cl28 -0.00016 0.00144 -0.00025
Cl29 0.00056 -0.00031 -0.00017
Cl30 0.00058 -0.00010 0.00029
Cl31 -0.00058 -0.00009 0.00017
Cl32 0.00022 0.00005 0.00071

Cu4 moved by -0.00396 -0.01447 0.00001
Na1 0.00236 -0.00069 -0.00099
Na2 0.00013 0.00036 0.00057
Na3 -0.00170 0.00005 0.00111
Na4 0.00089 -0.00158 0.00308
Na5 -0.00010 -0.00001 0.00004
Cu1 -0.00052 -0.00027 -0.00062
Cu2 0.00029 -0.00027 0.00000
Cu3 0.00007 -0.00008 -0.00031
Cu4 0.02747 0.10971 0.01339
Li1 -0.00008 0.00045 -0.00015
Li2 -0.00004 0.00072 -0.00059
Li3 0.00019 -0.00028 -0.00055
Li4 -0.00107 0.00051 -0.00003
Li5 -0.00020 0.00027 -0.00025
Li6 -0.00063 -0.00051 -0.00083
Li7 -0.00036 -0.00038 -0.00094
Li8 0.00033 0.00017 -0.00140
Li9 -0.00019 0.00001 -0.00134
Li10 -0.00004 -0.00016 -0.00104
Li11 0.00033 -0.00053 0.00061
Li12 0.00033 0.00006 -0.00007
Li13 -0.00047 0.00007 -0.00076
Li14 0.00004 0.00053 0.00076
Li15 0.00043 -0.00049 -0.00044
Li16 -0.00123 -0.00084 0.00238
Li17 0.00231 -0.00103 -0.00103
Li18 -0.00009 0.00043 0.00028
Li19 -0.00174 0.00022 -0.00244
Ag1 -0.00145 -0.00056 -0.00274
Ag2 -0.00028 -0.00102 0.00108
K1 -0.00026 0.00116 -0.00013
K2 -0.00040 -0.00288 0.00054
Cl1 0.00020 0.00021 -0.00046
Cl2 0.00027 -0.00029 0.00055
Cl3 -0.00026 0.00336 -0.00163
Cl4 -0.00016 0.00016 0.00088
Cl5 0.00167 0.00207 -0.00031
Cl6 0.00009 -0.00006 0.00020
Cl7 0.00120 0.00005 -0.00008
Cl8 -0.00041 -0.00017 -0.00006
Cl9 -0.01710 -0.05644 0.01161
Cl10 0.00014 0.00102 0.00005
Cl11 -0.00145 0.00019 -0.00164
Cl12 -0.00102 0.00027 0.00117
Cl13 0.00024 0.00045 -0.00058
Cl14 -0.01002 -0.05632 -0.02272
Cl15 0.00030 0.00152 0.00070
Cl16 0.00102 0.00104 -0.00032
Cl17 0.00062 -0.00016 0.00207
Cl18 -0.00004 -0.00013 0.00051
Cl19 -0.00097 0.00025 0.00131
Cl20 -0.00129 0.00135 -0.00117
Cl21 0.00060 -0.00038 0.00108
Cl22 -0.00047 -0.00009 0.00004
Cl23 0.00154 -0.00011 0.00229
Cl24 0.00016 -0.00040 -0.00072
Cl25 0.00008 0.00016 0.00032
Cl26 0.00091 -0.00035 0.00080
Cl27 -0.00058 0.00002 0.00072
Cl28 -0.00068 -0.00057 -0.00054
Cl29 0.00054 -0.00004 -0.00039
Cl30 0.00062 -0.00027 0.00025
Cl31 -0.00024 0.00036 -0.00135
Cl32 0.00021 0.00012 0.00024

Cu4 moved by 0.00303 0.00501 0.01381
Na1 -0.00085 0.00081 0.00137
Na2 0.00115 -0.00112 -0.00160
Na3 -0.00045 -0.00039 -0.00082
Na4 -0.00148 -0.00226 -0.00119
Na5 0.00093 -0.00042 0.00210
Cu1 -0.00052 -0.00039 -0.00012
Cu2 0.00065 -0.00077 -0.00050
Cu3 0.00029 0.00067 -0.00018
Cu4 -0.02079 -0.04852 -0.02236
Li1 -0.00052 0.00013 0.00073
Li2 0.00033 0.00058 0.00023
Li3 0.00022 -0.00036 -0.00007
Li4 -0.00118 0.00058 0.00014
Li5 -0.00047 0.00006 0.00019
Li6 -0.00052 -0.00018 -0.00018
Li7 -0.00047 -0.00030 -0.00019
Li8 0.00005 0.00031 -0.00047
Li9 0.00021 0.00021 0.00010
Li10 -0.00048 0.00008 -0.00021
Li11 0.00037 -0.00066 0.00021
Li12 0.00051 -0.00009 0.00046
Li13 -0.00060 0.00024 -0.00051
Li14 -0.00182 0.00009 0.00353
Li15 0.00062 0.00011 -0.00043
Li16 0.00114 -0.00175 -0.00041
Li17 0.00012 0.00165 0.00012
Li18 -0.00051 0.00084 0.00120
Li19 0.00142 0.00350 0.00001
Ag1 0.00159 0.00017 0.00170
Ag2 -0.00027 0.00011 0.00051
K1 0.00183 -0.00055 -0.00080
K2 0.00087 0.00080 0.00001
Cl1 -0.00045 0.00104 -0.00047
Cl2 -0.00031 -0.00096 -0.00056
Cl3 0.00930 -0.00462 0.01104
Cl4 -0.00021 0.00011 0.00025
Cl5 -0.00211 -0.00085 0.00200
Cl6 0.00032 -0.00071 0.00010
Cl7 -0.00039 -0.00059 0.00074
Cl8 -0.00027 -0.00011 -0.00080
Cl9 0.00757 0.02438 -0.00446
Cl10 -0.00014 -0.00007 0.00062
Cl11 -0.00101 -0.00042 -0.00070
Cl12 -0.00066 -0.00113 -0.00084
Cl13 0.00050 -0.00108 -0.00060
Cl14 0.00484 0.02880 0.01143
Cl15 -0.00012 0.00060 0.00028
Cl16 0.00076 -0.00046 0.00015
Cl17 0.00071 -0.00045 0.00171
Cl18 0.00067 0.00072 0.00046
Cl19 -0.00051 -0.00016 -0.00063
Cl20 -0.00017 0.00084 0.00002
Cl21 0.00047 -0.00047 0.00041
Cl22 -0.00049 0.00014 -0.00012
Cl23 0.00151 -0.00008 0.00158
Cl24 -0.00240 -0.00057 -0.00023
Cl25 0.00001 0.00004 -0.00045
Cl26 0.00069 -0.00010 0.00012
Cl27 -0.00060 -0.00007 0.00031
Cl28 -0.00072 0.00103 -0.00101
Cl29 0.00052 0.00063 -0.00079
Cl30 0.00076 -0.00021 -0.00114
Cl31 0.00010 0.00129 -0.00078
Cl32 0.00043 0.00027 -0.00016

Cu4 moved by -0.00303 -0.00501 -0.01381
Na1 0.00252 -0.00076 -0.00087
Na2 -0.00112 0.00062 0.00262
Na3 0.00040 -0.00009 -0.00033
Na4 0.00126 0.00185 0.00346
Na5 -0.00113 0.00045 -0.00222
Cu1 -0.00052 -0.00030 -0.00101
Cu2 -0.00029 0.00047 -0.00098
Cu3 -0.00020 0.00034 -0.00012
Cu4 0.01924 0.05039 0.02361
Li1 0.00042 0.00016 -0.00101
Li2 -0.00055 0.00078 -0.00155
Li3 0.00020 -0.00023 -0.00117
Li4 -0.00114 0.00059 -0.00050
Li5 -0.00016 0.00063 -0.00119
Li6 -0.00060 -0.00039 -0.00156
Li7 -0.00032 -0.00033 -0.00171
Li8 0.00042 0.00009 -0.00206
Li9 -0.00013 -0.00040 -0.00198
Li10 -0.00004 -0.00035 -0.00146
Li11 -0.00007 -0.00010 0.00086
Li12 0.00039 0.00023 -0.00093
Li13 -0.00015 -0.00006 -0.00066
Li14 0.00153 -0.00019 -0.00255
Li15 0.00035 -0.00016 -0.00009
Li16 -0.00066 0.00089 0.00305
Li17 -0.00043 -0.00173 0.00148
Li18 0.00114 -0.00031 -0.00058
Li19 -0.00070 -0.00340 0.00074
Ag1 -0.00177 -0.00092 -0.00280
Ag2 -0.00006 -0.00107 0.00165
K1 -0.00215 0.00110 0.00069
K2 -0.00028 -0.00125 0.00036
Cl1 0.00073 -0.00062 -0.00029
Cl2 0.00068 0.00066 0.00121
Cl3 -0.00857 0.00409 -0.01188
Cl4 -0.00012 0.00007 0.00155
Cl5 0.00394 0.00076 -0.00304
Cl6 0.00002 0.00062 0.00013
Cl7 0.00041 0.00129 -0.00134
Cl8 -0.00049 0.00000 0.00080
Cl9 -0.00725 -0.02392 0.00341
Cl10 0.00058 0.00004 -0.00083
Cl11 -0.00041 -0.00043 -0.00174
Cl12 -0.00093 0.00169 0.00097
Cl13 -0.00036 0.00023 -0.00033
Cl14 -0.00511 -0.02927 -0.01262
Cl15 0.00048 0.00116 0.00138
Cl16 0.00015 0.00043 -0.00141
Cl17 0.00063 -0.00020 0.00240
Cl18 -0.00046 0.00030 0.00044
Cl19 -0.00120 0.00054 0.00203
Cl20 -0.00100 0.00023 -0.00203
Cl21 0.00084 -0.00025 0.00159
Cl22 -0.00039 -0.00012 0.00030
Cl23 0.00160 -0.00001 0.00287
Cl24 0.00026 -0.00082 -0.00145
Cl25 0.00006 0.00016 0.00099
Cl26 0.00104 -0.00068 0.00174
Cl27 -0.00051 -0.00013 0.00104
Cl28 -0.00010 -0.00015 0.00027
Cl29 0.00057 -0.00099 0.00024
Cl30 0.00045 -0.00016 0.00170
Cl31 -0.00091 -0.00103 -0.00038
Cl32 -0.00001 -0.00011 0.00113

Li1 moved by 0.01500 -0.00002 0.00000
Na1 -0.00031 -0.00094 0.00026
Na2 0.00028 -0.00040 0.00157
Na3 0.00004 0.00139 0.00111
Na4 -0.00050 -0.00026 0.00105
Na5 -0.00009 0.00022 -0.00014
Cu1 0.00270 -0.00066 0.00062
Cu2 0.00019 -0.00295 -0.00059
Cu3 0.00032 0.00010 0.00013
Cu4 -0.00098 -0.00026 0.00011
Li1 -0.02382 0.00073 0.00471
Li2 0.00383 -0.00019 0.00003
Li3 0.00224 0.00213 -0.00160
Li4 -0.00077 0.00060 -0.00018
Li5 -0.00216 -0.00141 -0.00087
Li6 -0.00003 0.00167 -0.00066
Li7 -0.00015 -0.00073 -0.00084
Li8 -0.00113 -0.00224 -0.00118
Li9 0.00081 0.00210 0.00012
Li10 0.00230 -0.00058 -0.00215
Li11 0.00044 -0.00023 0.00037
Li12 0.00083 -0.00019 -0.00007
Li13 -0.00315 0.00060 -0.00181
Li14 -0.00002 -0.00010 0.00025
Li15 0.00195 -0.00033 0.00121
Li16 0.00049 -0.00045 0.00140
Li17 0.00016 -0.00016 0.00063
Li18 0.00027 0.00004 0.00009
Li19 0.00012 0.00032 0.00034
Ag1 0.00161 0.00140 -0.00130
Ag2 -0.00020 -0.00046 0.00093
K1 0.00129 0.00043 -0.00055
K2 0.00027 -0.00020 0.00022
Cl1 0.00002 0.00023 -0.00033
Cl2 0.00122 -0.00026 0.00038
Cl3 0.00022 -0.00016 -0.00077
Cl4 -0.00025 -0.00038 0.00085
Cl5 0.00080 0.00004 -0.00029
Cl6 -0.00006 0.00003 0.00120
Cl7 -0.00019 -0.00002 -0.00055
Cl8 -0.00094 0.00103 0.00041
Cl9 0.00070 0.00033 -0.00005
Cl10 -0.00004 0.00004 -0.00010
Cl11 -0.00148 0.00047 -0.00059
Cl12 -0.00144 -0.00016 -0.00018
Cl13 0.00009 -0.00089 -0.00061
Cl14 0.00042 0.00055 0.00011
Cl15 0.00022 0.00040 0.00060
Cl16 0.00097 -0.00014 -0.00142
Cl17 0.00041 0.00056 0.00182
Cl18 -0.00130 0.00145 -0.00277
Cl19 0.00160 -0.00067 0.00087
Cl20 -0.00060 0.00097 -0.00107
Cl21 -0.00142 -0.00055 0.00055
Cl22 -0.00221 -0.00075 -0.00020
Cl23 0.00466 -0.00058 0.00028
Cl24 -0.00176 -0.00059 -0.00090
Cl25 0.00412 -0.00011 0.00239
Cl26 0.00021 0.00080 0.00041
Cl27 -0.00208 -0.00049 0.00092
Cl28 0.00646 -0.00081 -0.00494
Cl29 0.00116 -0.00054 0.00040
Cl30 0.00069 -0.00068 0.00040
Cl31 -0.00058 0.00075 -0.00090
Cl32 0.00354 0.00107 0.00087

Li1 moved by -0.01500 0.00002 0.00000
Na1 0.00199 0.00101 0.00022
Na2 -0.00025 -0.00009 -0.00055
Na3 -0.00011 -0.00188 -0.00226
Na4 0.00029 -0.00017 0.00123
Na5 -0.00009 -0.00020 0.00003
Cu1 -0.00373 -0.00003 -0.00174
Cu2 0.00017 0.00263 -0.00089
Cu3 -0.00023 0.00090 -0.00044
Cu4 -0.00040 -0.00047 0.00107
Li1 0.02392 -0.00061 -0.00483
Li2 -0.00407 0.00156 -0.00135
Li3 -0.00181 -0.00269 0.00036
Li4 -0.00156 0.00057 -0.00018
Li5 0.00154 0.00209 -0.00012
Li6 -0.00109 -0.00224 -0.00108
Li7 -0.00063 0.00010 -0.00106
Li8 0.00158 0.00262 -0.00135
Li9 -0.00072 -0.00230 -0.00200
Li10 -0.00281 0.00031 0.00048
Li11 -0.00014 -0.00053 0.00070
Li12 0.00007 0.00033 -0.00040
Li13 0.00239 -0.00041 0.00064
Li14 -0.00027 0.00001 0.00073
Li15 -0.00098 0.00029 -0.00172
Li16 -0.00002 -0.00042 0.00125
Li17 -0.00047 0.00008 0.00097
Li18 0.00035 0.00049 0.00053
Li19 0.00060 -0.00020 0.00041
Ag1 -0.00179 -0.00214 0.00018
Ag2 -0.00012 -0.00051 0.00123
K1 -0.00156 0.00011 0.00044
K2 0.00032 -0.00026 0.00016
Cl1 0.00027 0.00019 -0.00043
Cl2 -0.00084 -0.00005 0.00026
Cl3 -0.00034 0.00003 -0.00094
Cl4 -0.00007 0.00055 0.00094
Cl5 0.00119 -0.00014 -0.00072
Cl6 0.00041 -0.00012 -0.00097
Cl7 0.00022 0.00072 -0.00005
Cl8 0.00018 -0.00114 -0.00042
Cl9 -0.00029 0.00015 -0.00055
Cl10 0.00049 -0.00006 -0.00012
Cl11 0.00006 -0.00131 -0.00185
Cl12 -0.00016 0.00072 0.00029
Cl13 0.00006 0.00005 -0.00032
Cl14 -0.00032 0.00119 -0.00080
Cl15 0.00013 0.00137 0.00107
Cl16 -0.00006 0.00011 0.00016
Cl17 0.00093 -0.00121 0.00229
Cl18 0.00155 -0.00044 0.00366
Cl19 -0.00333 0.00104 0.00054
Cl20 -0.00058 0.00011 -0.00094
Cl21 0.00274 -0.00017 0.00144
Cl22 0.00132 0.00077 0.00038
Cl23 -0.00111 0.00033 0.00384
Cl24 -0.00036 -0.00080 -0.00078
Cl25 -0.00422 0.00035 -0.00213
Cl26 0.00151 -0.00157 0.00145
Cl27 0.00096 0.00028 0.00044
Cl28 -0.00780 0.00190 0.00460
Cl29 -0.00006 0.00018 -0.00096
Cl30 0.00051 0.00031 0.00015
Cl31 -0.00024 -0.00049 -0.00028
Cl32 -0.00311 -0.00084 0.00010

Li1 moved by 0.00396 0.01447 -0.00001
Na1 -0.00050 0.00113 -0.00206
Na2 0.00002 -0.00023 0.00044
Na3 0.00159 0.00005 0.00254
Na4 -0.00034 -0.00011 0.00077
Na5 0.00008 0.00074 -0.00022
Cu1 -0.00054 -0.00112 -0.00070
Cu2 -0.00084 0.00042 0.00021
Cu3 -0.00001 0.00067 -0.00034
Cu4 -0.00072 -0.00064 0.00055
Li1 -0.00589 -0.02054 -0.00132
Li2 -0.00010 -0.00007 -0.00109
Li3 0.00351 -0.00099 -0.00256
Li4 -0.00112 0.00116 -0.00003
Li5 -0.00272 0.00173 -0.00377
Li6 0.00081 0.00616 -0.00052
Li7 -0.00046 0.00019 -0.00085
Li8 -0.00223 0.00166 0.00038
Li9 0.00213 0.00017 0.00206
Li10 -0.00029 -0.00002 -0.00056
Li11 0.00047 -0.00050 0.00033
Li12 0.00042 0.00009 -0.00047
Li13 -0.00063 -0.00083 -0.00043
Li14 -0.00017 -0.00004 0.00047
Li15 0.00064 0.00011 -0.00018
Li16 0.00031 -0.00045 0.00116
Li17 -0.00021 -0.00001 0.00091
Li18 0.00006 0.00035 0.00047
Li19 0.00057 0.00000 0.00070
Ag1 0.00275 -0.00073 -0.00255
Ag2 -0.00016 -0.00048 0.00115
K1 -0.00014 0.00005 0.00014
K2 0.00036 0.00017 0.00019
Cl1 0.00009 0.00006 -0.00031
Cl2 0.00045 -0.00028 -0.00069
Cl3 -0.00003 -0.00012 -0.00078
Cl4 -0.00074 -0.00183 0.00095
Cl5 0.00096 0.00005 -0.00051
Cl6 0.00020 0.00013 0.00004
Cl7 0.00004 0.00040 -0.00049
Cl8 -0.00035 -0.00016 0.00001
Cl9 0.00034 0.00021 -0.00065
Cl10 0.00020 -0.00005 -0.00008
Cl11 -0.00094 -0.00043 -0.00100
Cl12 -0.00081 0.00037 -0.00001
Cl13 -0.00034 -0.00192 -0.00062
Cl14 0.00003 0.00105 0.00052
Cl15 -0.00012 -0.00150 0.00061
Cl16 0.00051 0.00009 -0.00069
Cl17 0.00130 -0.00078 0.00224
Cl18 0.00074 0.00254 0.00042
Cl19 -0.00226 -0.00018 0.00136
Cl20 -0.00058 0.00045 -0.00081
Cl21 -0.00006 0.00001 0.00090
Cl22 -0.00116 0.00058 -0.00007
Cl23 0.00209 0.00269 0.00228
Cl24 -0.00102 -0.00070 -0.00088
Cl25 0.00105 0.00319 0.00053
Cl26 0.00133 -0.00067 0.00084
Cl27 -0.00065 0.00021 0.00074
Cl28 0.00005 0.00376 -0.00001
Cl29 0.00027 0.00006 0.00097
Cl30 0.00023 -0.00201 0.00024
Cl31 -0.00034 0.00023 -0.00047
Cl32 0.00294 0.00640 0.00065

Li1 moved by -0.00396 -0.01447 0.00001
Na1 0.00221 -0.00107 0.00258
Na2 0.00000 -0.00026 0.00057
Na3 -0.00164 -0.00055 -0.00366
Na4 0.00014 -0.00033 0.00151
Na5 -0.00026 -0.00072 0.00010
Cu1 -0.00051 0.00044 -0.00043
Cu2 0.00120 -0.00076 -0.00168
Cu3 0.00010 0.00034 0.00004
Cu4 -0.00066 -0.00008 0.00063
Li1 0.00548 0.02041 0.00101
Li2 -0.00009 0.00143 -0.00021
Li3 -0.00306 0.00038 0.00131
Li4 -0.00119 0.00001 -0.00033
Li5 0.00206 -0.00105 0.00274
Li6 -0.00193 -0.00674 -0.00121
Li7 -0.00034 -0.00081 -0.00104
Li8 0.00274 -0.00127 -0.00293
Li9 -0.00208 -0.00034 -0.00398
Li10 -0.00024 -0.00024 -0.00110
Li11 -0.00017 -0.00027 0.00074
Li12 0.00049 0.00004 0.00000
Li13 -0.00012 0.00101 -0.00072
Li14 -0.00013 -0.00005 0.00051
Li15 0.00034 -0.00016 -0.00033
Li16 0.00015 -0.00043 0.00149
Li17 -0.00009 -0.00006 0.00069
Li18 0.00056 0.00018 0.00014
Li19 0.00014 0.00012 0.00005
Ag1 -0.00296 0.00003 0.00145
Ag2 -0.00016 -0.00049 0.00101
K1 -0.00013 0.00049 -0.00026
K2 0.00022 -0.00063 0.00019
Cl1 0.00020 0.00036 -0.00045
Cl2 -0.00008 -0.00003 0.00134
Cl3 -0.00009 -0.00001 -0.00093
Cl4 0.00040 0.00201 0.00085
Cl5 0.00104 -0.00015 -0.00050
Cl6 0.00014 -0.00022 0.00018
Cl7 -0.00001 0.00030 -0.00010
Cl8 -0.00041 0.00004 -0.00002
Cl9 0.00007 0.00028 0.00005
Cl10 0.00025 0.00003 -0.00014
Cl11 -0.00048 -0.00040 -0.00143
Cl12 -0.00079 0.00018 0.00012
Cl13 0.00048 0.00108 -0.00032
Cl14 0.00006 0.00068 -0.00122
Cl15 0.00049 0.00327 0.00104
Cl16 0.00041 -0.00011 -0.00058
Cl17 0.00003 0.00012 0.00187
Cl18 -0.00051 -0.00154 0.00050
Cl19 0.00040 -0.00003 0.00007
Cl20 -0.00060 0.00062 -0.00120
Cl21 0.00138 -0.00074 0.00111
Cl22 0.00027 -0.00054 0.00025
Cl23 0.00096 -0.00277 0.00220
Cl24 -0.00110 -0.00069 -0.00080
Cl25 -0.00093 -0.00299 0.00005
Cl26 0.00041 -0.00009 0.00102
Cl27 -0.00047 -0.00041 0.00061
Cl28 -0.00081 -0.00293 -0.00083
Cl29 0.00083 -0.00040 -0.00151
Cl30 0.00099 0.00164 0.00033
Cl31 -0.00047 0.00003 -0.00071
Cl32 -0.00214 -0.00519 0.00029

Li1 moved by 0.00303 0.00501 0.01381
Na1 0.00024 -0.00163 -0.00017
Na2 0.00025 -0.00042 0.00196
Na3 0.00189 0.00228 0.00159
Na4 -0.00025 -0.00053 0.00187
Na5 0.00002 0.00023 -0.00013
Cu1 -0.00021 -0.00068 -0.00359
Cu2 -0.00052 0.00185 -0.00087
Cu3 -0.00010 0.00052 -0.00025
Cu4 -0.00077 -0.00042 0.00139
Li1 0.00002 -0.00930 -0.01969
Li2 0.00125 -0.00031 -0.00411
Li3 0.00090 -0.00165 -0.00237
Li4 -0.00120 0.00091 -0.00047
Li5 -0.00153 -0.00246 -0.00200
Li6 0.00002 0.00192 -0.00078
Li7 -0.00042 -0.00008 -0.00141
Li8 -0.00059 0.00200 -0.00148
Li9 0.00180 0.00302 -0.00010
Li10 -0.00088 0.00031 -0.00028
Li11 0.00013 -0.00047 0.00116
Li12 0.00056 -0.00021 -0.00055
Li13 -0.00211 0.00030 0.00257
Li14 -0.00025 0.00003 0.00074
Li15 0.00201 -0.00039 0.00239
Li16 0.00029 -0.00056 0.00203
Li17 -0.00025 0.00012 0.00163
Li18 -0.00002 0.00046 0.00098
Li19 0.00052 0.00039 0.00143
Ag1 0.00017 -0.00159 -0.00174
Ag2 -0.00043 -0.00041 0.00168
K1 -0.00034 0.00034 0.00068
K2 0.00042 -0.00016 0.00060
Cl1 0.00015 0.00026 -0.00082
Cl2 0.00053 -0.00126 -0.00066
Cl3 -0.00013 -0.00009 -0.00153
Cl4 -0.00048 -0.00057 0.00140
Cl5 0.00109 -0.00008 -0.00121
Cl6 0.00026 -0.00012 -0.00069
Cl7 -0.00007 -0.00018 -0.00123
Cl8 -0.00020 -0.00056 0.00001
Cl9 0.00031 -0.00022 -0.00130
Cl10 0.00009 0.00005 -0.00074
Cl11 -0.00047 -0.00094 -0.00157
Cl12 -0.00143 -0.00049 -0.00085
Cl13 0.00001 -0.00101 -0.00035
Cl14 0.00024 0.00139 -0.00073
Cl15 0.00007 0.00007 0.00103
Cl16 0.00075 -0.00010 -0.00217
Cl17 0.00080 -0.00017 0.00280
Cl18 -0.00364 0.00242 -0.00164
Cl19 -0.00092 0.00004 0.00416
Cl20 -0.00046 0.00095 -0.00164
Cl21 0.00092 -0.00054 0.00229
Cl22 -0.00058 -0.00018 0.00099
Cl23 0.00237 0.00093 0.00542
Cl24 -0.00128 -0.00030 -0.00117
Cl25 0.00240 0.00087 0.00599
Cl26 0.00092 -0.00020 0.00242
Cl27 -0.00123 0.00057 0.00071
Cl28 -0.00358 0.00283 0.00550
Cl29 0.00106 0.00074 -0.00035
Cl30 0.00061 -0.00093 0.00073
Cl31 -0.00059 0.00106 -0.00126
Cl32 0.00188 0.00231 0.00380

Li1 moved by -0.00303 -0.00501 -0.01381
Na1 0.00144 0.00168 0.00065
Na2 -0.00022 -0.00008 -0.00093
Na3 -0.00192 -0.00272 -0.00272
Na4 0.00004 0.00010 0.00041
Na5 -0.00021 -0.00021 0.00003
Cu1 -0.00084 -0.00001 0.00245
Cu2 0.00088 -0.00218 -0.00061
Cu3 0.00020 0.00049 -0.00006
Cu4 -0.00060 -0.00031 -0.00021
Li1 0.00046 0.00936 0.01999
Li2 -0.00146 0.00167 0.00282
Li3 -0.00050 0.00106 0.00115
Li4 -0.00112 0.00026 0.00011
Li5 0.00091 0.00315 0.00102
Li6 -0.00114 -0.00249 -0.00095
Li7 -0.00036 -0.00055 -0.00048
Li8 0.00107 -0.00160 -0.00104
Li9 -0.00174 -0.00324 -0.00179
Li10 0.00035 -0.00057 -0.00138
Li11 0.00016 -0.00029 -0.00009
Li12 0.00034 0.00035 0.00009
Li13 0.00139 -0.00012 -0.00377
Li14 -0.00004 -0.00012 0.00025
Li15 -0.00104 0.00034 -0.00292
Li16 0.00017 -0.00031 0.00062
Li17 -0.00005 -0.00019 -0.00003
Li18 0.00064 0.00007 -0.00036
Li19 0.00019 -0.00028 -0.00068
Ag1 -0.00034 0.00087 0.00061
Ag2 0.00011 -0.00056 0.00048
K1 0.00008 0.00020 -0.00080
K2 0.00017 -0.00030 -0.00022
Cl1 0.00014 0.00016 0.00006
Cl2 -0.00016 0.00097 0.00131
Cl3 0.00001 -0.00004 -0.00018
Cl4 0.00016 0.00075 0.00039
Cl5 0.00090 -0.00001 0.00021
Cl6 0.00008 0.00004 0.00092
Cl7 0.00010 0.00088 0.00064
Cl8 -0.00056 0.00044 -0.00003
Cl9 0.00011 0.00070 0.00069
Cl10 0.00036 -0.00008 0.00052
Cl11 -0.00096 0.00010 -0.00086
Cl12 -0.00016 0.00105 0.00096
Cl13 0.00013 0.00016 -0.00058
Cl14 -0.00014 0.00035 0.00005
Cl15 0.00028 0.00170 0.00064
Cl16 0.00017 0.00008 0.00091
Cl17 0.00054 -0.00048 0.00131
Cl18 0.00383 -0.00139 0.00255
Cl19 -0.00082 0.00030 -0.00276
Cl20 -0.00072 0.00013 -0.00037
Cl21 0.00039 -0.00017 -0.00030
Cl22 -0.00031 0.00021 -0.00080
Cl23 0.00081 -0.00105 -0.00102
Cl24 -0.00085 -0.00108 -0.00051
Cl25 -0.00277 -0.00056 -0.00606
Cl26 0.00080 -0.00057 -0.00057
Cl27 0.00013 -0.00078 0.00064
Cl28 0.00251 -0.00189 -0.00617
Cl29 0.00003 -0.00109 -0.00021
Cl30 0.00059 0.00056 -0.00018
Cl31 -0.00023 -0.00080 0.00008
Cl32 -0.00142 -0.00204 -0.00286

Li2 moved by 0.01500 -0.00002 0.00000
Na1 0.00120 -0.00006 0.00031
Na2 0.00014 -0.00019 0.00030
Na3 0.00198 -0.00048 -0.00129
Na4 0.00013 -0.00012 0.00107
Na5 0.00020 -0.00022 0.00009
Cu1 0.00156 0.00256 -0.00074
Cu2 0.00016 0.00223 0.00039
Cu3 0.00000 0.00069 -0.00022
Cu4 -0.00056 -0.00047 0.00108
Li1 0.00391 -0.00094 0.00088
Li2 -0.02095 0.00032 -0.00026
Li3 0.00393 -0.00122 0.00048
Li4 -0.00240 -0.00185 -0.00009
Li5 0.00156 0.00301 -0.00140
Li6 -0.00012 -0.00043 -0.00085
Li7 0.00006 0.00146 -0.00081
Li8 0.00059 0.00010 -0.00116
Li9 -0.00101 -0.00243 -0.00099
Li10 0.00044 0.00175 0.00023
Li11 0.00143 -0.00063 0.00203
Li12 -0.00097 -0.00143 -0.00049
Li13 0.00211 -0.00038 -0.00166
Li14 -0.00018 0.00009 0.00055
Li15 -0.00247 0.00057 -0.00157
Li16 -0.00019 -0.00059 0.00129
Li17 -0.00034 0.00028 0.00096
Li18 0.00039 0.00023 0.00016
Li19 0.00044 -0.00017 0.00027
Ag1 -0.00156 -0.00140 -0.00091
Ag2 -0.00010 -0.00059 0.00084
K1 -0.00193 0.00052 -0.00105
K2 0.00027 -0.00017 0.00016
Cl1 0.00009 0.00075 -0.00073
Cl2 -0.00049 0.00072 0.00065
Cl3 -0.00020 -0.00002 -0.00089
Cl4 -0.00051 0.00121 0.00069
Cl5 0.00130 -0.00012 -0.00049
Cl6 -0.00028 -0.00045 -0.00029
Cl7 -0.00010 0.00051 0.00012
Cl8 -0.00032 -0.00056 -0.00004
Cl9 -0.00011 -0.00008 -0.00071
Cl10 0.00076 -0.00020 -0.00098
Cl11 -0.00004 -0.00071 -0.00149
Cl12 0.00016 0.00024 0.00008
Cl13 -0.00052 0.00051 0.00001
Cl14 -0.00011 0.00134 -0.00066
Cl15 0.00020 0.00032 0.00085
Cl16 0.00018 0.00006 0.00049
Cl17 0.00081 -0.00088 0.00200
Cl18 -0.00111 -0.00010 0.00085
Cl19 -0.00121 0.00128 0.00038
Cl20 -0.00070 0.00041 -0.00099
Cl21 0.00305 -0.00119 0.00140
Cl22 0.00369 -0.00145 -0.00124
Cl23 -0.00039 -0.00041 0.00175
Cl24 -0.00082 -0.00079 -0.00074
Cl25 0.00169 0.00035 0.00074
Cl26 0.00369 0.00074 0.00045
Cl27 0.00195 0.00002 0.00069
Cl28 0.00366 -0.00009 0.00053
Cl29 -0.00094 -0.00039 -0.00016
Cl30 0.00066 -0.00047 0.00019
Cl31 0.00022 -0.00024 -0.00009
Cl32 -0.00196 -0.00039 0.00003

Li2 moved by -0.01500 0.00002 0.00000
Na1 0.00048 0.00012 0.00018
Na2 -0.00011 -0.00030 0.00071
Na3 -0.00205 -0.00002 0.00014
Na4 -0.00034 -0.00031 0.00121
Na5 -0.00039 0.00024 -0.00020
Cu1 -0.00259 -0.00327 -0.00038
Cu2 0.00019 -0.00255 -0.00189
Cu3 0.00010 0.00032 -0.00008
Cu4 -0.00082 -0.00027 0.00010
Li1 -0.00399 0.00123 -0.00113
Li2 0.02088 0.00099 -0.00120
Li3 -0.00354 0.00064 -0.00173
Li4 0.00010 0.00303 -0.00028
Li5 -0.00219 -0.00230 0.00039
Li6 -0.00101 -0.00014 -0.00089
Li7 -0.00085 -0.00209 -0.00108
Li8 -0.00012 0.00030 -0.00137
Li9 0.00107 0.00223 -0.00089
Li10 -0.00095 -0.00202 -0.00189
Li11 -0.00114 -0.00013 -0.00095
Li12 0.00188 0.00157 0.00003
Li13 -0.00285 0.00056 0.00048
Li14 -0.00011 -0.00018 0.00043
Li15 0.00343 -0.00061 0.00105
Li16 0.00066 -0.00028 0.00136
Li17 0.00004 -0.00036 0.00064
Li18 0.00023 0.00030 0.00045
Li19 0.00027 0.00028 0.00048
Ag1 0.00136 0.00069 -0.00022
Ag2 -0.00022 -0.00038 0.00132
K1 0.00167 0.00002 0.00092
K2 0.00032 -0.00030 0.00022
Cl1 0.00020 -0.00033 -0.00003
Cl2 0.00086 -0.00102 0.00000
Cl3 0.00009 -0.00011 -0.00082
Cl4 0.00017 -0.00105 0.00111
Cl5 0.00070 0.00002 -0.00051
Cl6 0.00062 0.00036 0.00052
Cl7 0.00013 0.00020 -0.00072
Cl8 -0.00045 0.00045 0.00003
Cl9 0.00053 0.00057 0.00011
Cl10 -0.00031 0.00017 0.00076
Cl11 -0.00138 -0.00013 -0.00095
Cl12 -0.00174 0.00032 0.00004
Cl13 0.00066 -0.00136 -0.00094
Cl14 0.00021 0.00040 -0.00003
Cl15 0.00016 0.00145 0.00082
Cl16 0.00073 -0.00008 -0.00175
Cl17 0.00052 0.00023 0.00211
Cl18 0.00132 0.00111 0.00005
Cl19 -0.00050 -0.00089 0.00103
Cl20 -0.00048 0.00066 -0.00102
Cl21 -0.00176 0.00044 0.00060
Cl22 -0.00505 0.00164 0.00174
Cl23 0.00349 0.00032 0.00269
Cl24 -0.00130 -0.00059 -0.00094
Cl25 -0.00130 -0.00024 -0.00043
Cl26 -0.00198 -0.00153 0.00141
Cl27 -0.00319 -0.00020 0.00049
Cl28 -0.00430 0.00092 -0.00108
Cl29 0.00203 0.00004 -0.00039
Cl30 0.00055 0.00011 0.00036
Cl31 -0.00103 0.00049 -0.00109
Cl32 0.00239 0.00055 0.00093

Li2 moved by 0.00396 0.01447 -0.00001
Na1 0.00079 0.00020 0.00007
Na2 0.00009 -0.00027 0.00032
Na3 0.00006 -0.00040 -0.00042
Na4 0.00008 -0.00028 0.00102
Na5 -0.00010 0.00002 -0.00027
Cu1 0.00227 -0.00163 -0.00139
Cu2 0.00242 -0.00006 0.00310
Cu3 0.00011 0.00096 -0.00015
Cu4 -0.00066 -0.00043 0.00062
Li1 0.00013 -0.00065 -0.00053
Li2 -0.00604 -0.02010 -0.00042
Li3 0.00032 -0.00112 -0.00083
Li4 -0.00350 0.00163 0.00147
Li5 0.00271 -0.00017 -0.00240
Li6 -0.00047 0.00012 -0.00072
Li7 0.00087 0.00554 -0.00041
Li8 0.00018 0.00089 -0.00106
Li9 -0.00163 0.00114 0.00040
Li10 0.00127 0.00009 0.00151
Li11 0.00027 -0.00026 0.00067
Li12 -0.00138 0.00085 -0.00302
Li13 -0.00034 0.00019 -0.00020
Li14 -0.00001 0.00052 0.00034
Li15 0.00027 -0.00076 -0.00002
Li16 -0.00006 -0.00043 0.00093
Li17 0.00003 -0.00010 0.00117
Li18 0.00024 0.00029 0.00028
Li19 0.00021 0.00011 0.00055
Ag1 -0.00187 0.00082 -0.00310
Ag2 -0.00033 -0.00045 0.00124
K1 -0.00041 -0.00050 -0.00044
K2 0.00033 -0.00005 0.00027
Cl1 0.00023 0.00032 -0.00027
Cl2 0.00017 -0.00027 0.00026
Cl3 -0.00010 -0.00016 -0.00081
Cl4 0.00066 -0.00028 0.00097
Cl5 0.00099 -0.00014 -0.00047
Cl6 0.00018 -0.00001 -0.00004
Cl7 0.00006 0.00046 -0.00031
Cl8 -0.00060 -0.00172 0.00007
Cl9 0.00015 0.00027 -0.00048
Cl10 0.00028 0.00001 -0.00018
Cl11 -0.00068 -0.00054 -0.00180
Cl12 -0.00067 0.00003 -0.00078
Cl13 0.00000 -0.00043 -0.00048
Cl14 -0.00001 0.00097 -0.00033
Cl15 -0.00074 -0.00112 0.00040
Cl16 0.00047 0.00010 -0.00075
Cl17 0.00048 -0.00219 0.00191
Cl18 0.00013 0.00083 0.00026
Cl19 -0.00021 -0.00026 0.00079
Cl20 -0.00060 0.00036 -0.00101
Cl21 0.00017 -0.00057 0.00242
Cl22 0.00071 0.00306 -0.00010
Cl23 0.00064 0.00025 0.00172
Cl24 -0.00119 -0.00090 -0.00019
Cl25 0.00081 0.00318 0.00021
Cl26 0.00242 0.00722 -0.00098
Cl27 0.00021 0.00281 0.00070
Cl28 0.00052 0.00380 -0.00021
Cl29 0.00051 0.00013 -0.00029
Cl30 0.00005 -0.00164 0.00040
Cl31 -0.00055 0.00021 0.00048
Cl32 -0.00033 0.00049 0.00035

Li2 moved by -0.00396 -0.01447 0.00001
Na1 0.00090 -0.00013 0.00042
Na2 -0.00006 -0.00022 0.00069
Na3 -0.00012 -0.00010 -0.00074
Na4 -0.00028 -0.00015 0.00126
Na5 -0.00008 0.00000 0.00016
Cu1 -0.00333 0.00099 0.00028
Cu2 -0.00204 -0.00029 -0.00454
Cu3 -0.00002 0.00005 -0.00015
Cu4 -0.00072 -0.00030 0.00055
Li1 -0.00027 0.00096 0.00026
Li2 0.00571 0.02090 -0.00083
Li3 0.00012 0.00052 -0.00040
Li4 0.00115 -0.00047 -0.00182
Li5 -0.00331 0.00083 0.00139
Li6 -0.00065 -0.00070 -0.00102
Li7 -0.00165 -0.00618 -0.00148
Li8 0.00029 -0.00049 -0.00147
Li9 0.00173 -0.00133 -0.00230
Li10 -0.00180 -0.00035 -0.00320
Li11 0.00003 -0.00051 0.00041
Li12 0.00226 -0.00072 0.00253
Li13 -0.00042 0.00000 -0.00096
Li14 -0.00028 -0.00061 0.00063
Li15 0.00070 0.00072 -0.00047
Li16 0.00052 -0.00045 0.00172
Li17 -0.00033 0.00002 0.00044
Li18 0.00037 0.00025 0.00033
Li19 0.00050 0.00001 0.00020
Ag1 0.00171 -0.00154 0.00201
Ag2 0.00000 -0.00052 0.00092
K1 0.00014 0.00105 0.00031
K2 0.00025 -0.00041 0.00012
Cl1 0.00006 0.00011 -0.00049
Cl2 0.00020 -0.00004 0.00039
Cl3 -0.00002 0.00003 -0.00089
Cl4 -0.00098 0.00046 0.00083
Cl5 0.00101 0.00004 -0.00053
Cl6 0.00016 -0.00008 0.00027
Cl7 -0.00002 0.00024 -0.00028
Cl8 -0.00015 0.00161 -0.00007
Cl9 0.00026 0.00022 -0.00012
Cl10 0.00017 -0.00004 -0.00005
Cl11 -0.00074 -0.00029 -0.00064
Cl12 -0.00092 0.00052 0.00090
Cl13 0.00015 -0.00040 -0.00045
Cl14 0.00010 0.00076 -0.00035
Cl15 0.00109 0.00289 0.00125
Cl16 0.00044 -0.00012 -0.00052
Cl17 0.00087 0.00154 0.00219
Cl18 0.00008 0.00016 0.00065
Cl19 -0.00152 0.00064 0.00063
Cl20 -0.00057 0.00072 -0.00100
Cl21 0.00097 -0.00065 -0.00041
Cl22 -0.00154 -0.00305 0.00025
Cl23 0.00248 -0.00036 0.00273
Cl24 -0.00092 -0.00048 -0.00150
Cl25 -0.00075 -0.00297 0.00034
Cl26 -0.00043 -0.00695 0.00276
Cl27 -0.00130 -0.00301 0.00069
Cl28 -0.00138 -0.00293 -0.00060
Cl29 0.00058 -0.00047 -0.00027
Cl30 0.00115 0.00127 0.00016
Cl31 -0.00027 0.00006 -0.00165
Cl32 0.00075 -0.00031 0.00061

Li2 moved by 0.00303 0.00501 0.01381
Na1 0.00096 -0.00016 0.00021
Na2 0.00010 -0.00035 0.00110
Na3 -0.00008 0.00002 0.00013
Na4 -0.00012 -0.00044 0.00190
Na5 0.00011 -0.00030 -0.00022
Cu1 -0.00031 -0.00228 -0.00169
Cu2 0.00071 0.00300 0.00040
Cu3 -0.00020 0.00092 -0.00009
Cu4 -0.00055 -0.00048 0.00155
Li1 0.00108 -0.00084 -0.00356
Li2 -0.00403 -0.00639 -0.02034
Li3 0.00197 -0.00122 -0.00393
Li4 -0.00201 0.00238 -0.00023
Li5 -0.00006 -0.00128 -0.00221
Li6 -0.00036 0.00000 -0.00128
Li7 -0.00006 0.00144 -0.00105
Li8 0.00024 0.00052 -0.00169
Li9 -0.00058 0.00196 -0.00113
Li10 0.00136 0.00260 -0.00023
Li11 0.00149 -0.00061 0.00321
Li12 -0.00062 -0.00250 -0.00137
Li13 -0.00123 0.00063 0.00034
Li14 -0.00008 0.00015 0.00054
Li15 -0.00095 0.00020 0.00314
Li16 0.00003 -0.00077 0.00211
Li17 -0.00010 0.00034 0.00194
Li18 0.00015 0.00032 0.00062
Li19 0.00022 0.00032 0.00120
Ag1 -0.00109 -0.00196 -0.00128
Ag2 -0.00043 -0.00036 0.00197
K1 -0.00116 -0.00016 0.00299
K2 0.00030 -0.00014 0.00088
Cl1 0.00008 0.00108 -0.00114
Cl2 0.00039 -0.00071 0.00020
Cl3 -0.00016 -0.00001 -0.00145
Cl4 -0.00017 0.00031 0.00198
Cl5 0.00108 -0.00006 -0.00132
Cl6 -0.00036 -0.00074 -0.00087
Cl7 0.00013 0.00026 -0.00105
Cl8 -0.00034 -0.00070 0.00043
Cl9 -0.00003 -0.00020 -0.00142
Cl10 0.00048 -0.00013 -0.00169
Cl11 -0.00036 -0.00132 -0.00220
Cl12 -0.00070 -0.00093 -0.00101
Cl13 0.00017 -0.00084 -0.00069
Cl14 -0.00008 0.00145 -0.00111
Cl15 0.00019 0.00018 0.00105
Cl16 0.00068 -0.00016 -0.00161
Cl17 0.00058 -0.00091 0.00243
Cl18 0.00008 0.00116 0.00019
Cl19 -0.00096 0.00026 0.00184
Cl20 -0.00053 0.00047 -0.00171
Cl21 0.00089 -0.00034 0.00432
Cl22 -0.00024 0.00178 0.00381
Cl23 0.00137 -0.00035 0.00334
Cl24 -0.00085 -0.00042 -0.00115
Cl25 0.00156 0.00091 0.00292
Cl26 0.00178 0.00225 0.00324
Cl27 -0.00053 0.00116 0.00338
Cl28 0.00091 0.00115 0.00389
Cl29 -0.00016 0.00046 -0.00045
Cl30 0.00040 -0.00069 0.00083
Cl31 -0.00002 0.00109 -0.00084
Cl32 0.00004 -0.00005 0.00199

Li2 moved by -0.00303 -0.00501 -0.01381
Na1 0.00074 0.00022 0.00028
Na2 -0.00007 -0.00014 -0.00009
Na3 0.00003 -0.00051 -0.00128
Na4 -0.00009 0.00001 0.00038
Na5 -0.00030 0.00032 0.00011
Cu1 -0.00071 0.00160 0.00057
Cu2 -0.00034 -0.00330 -0.00188
Cu3 0.00029 0.00009 -0.00022
Cu4 -0.00082 -0.00025 -0.00037
Li1 -0.00120 0.00114 0.00328
Li2 0.00380 0.00773 0.01907
Li3 -0.00155 0.00063 0.00271
Li4 -0.00032 -0.00122 -0.00014
Li5 -0.00059 0.00196 0.00123
Li6 -0.00076 -0.00057 -0.00046
Li7 -0.00072 -0.00207 -0.00085
Li8 0.00023 -0.00013 -0.00084
Li9 0.00067 -0.00215 -0.00074
Li10 -0.00189 -0.00290 -0.00143
Li11 -0.00119 -0.00015 -0.00215
Li12 0.00152 0.00265 0.00092
Li13 0.00047 -0.00045 -0.00150
Li14 -0.00021 -0.00025 0.00044
Li15 0.00195 -0.00024 -0.00370
Li16 0.00044 -0.00010 0.00054
Li17 -0.00020 -0.00041 -0.00034
Li18 0.00047 0.00021 0.00000
Li19 0.00050 -0.00020 -0.00045
Ag1 0.00090 0.00124 0.00015
Ag2 0.00010 -0.00061 0.00018
K1 0.00087 0.00070 -0.00307
K2 0.00029 -0.00033 -0.00050
Cl1 0.00021 -0.00066 0.00038
Cl2 -0.00002 0.00040 0.00045
Cl3 0.00004 -0.00012 -0.00025
Cl4 -0.00017 -0.00014 -0.00019
Cl5 0.00091 -0.00003 0.00031
Cl6 0.00071 0.00066 0.00110
Cl7 -0.00009 0.00044 0.00046
Cl8 -0.00042 0.00059 -0.00045
Cl9 0.00045 0.00068 0.00082
Cl10 -0.00003 0.00010 0.00148
Cl11 -0.00106 0.00048 -0.00024
Cl12 -0.00090 0.00149 0.00113
Cl13 -0.00003 0.00000 -0.00023
Cl14 0.00017 0.00029 0.00042
Cl15 0.00017 0.00158 0.00063
Cl16 0.00023 0.00014 0.00035
Cl17 0.00075 0.00026 0.00168
Cl18 0.00013 -0.00016 0.00072
Cl19 -0.00076 0.00013 -0.00042
Cl20 -0.00065 0.00060 -0.00030
Cl21 0.00041 -0.00040 -0.00234
Cl22 -0.00073 -0.00173 -0.00357
Cl23 0.00173 0.00026 0.00109
Cl24 -0.00127 -0.00097 -0.00052
Cl25 -0.00140 -0.00074 -0.00247
Cl26 -0.00004 -0.00299 -0.00139
Cl27 -0.00088 -0.00130 -0.00246
Cl28 -0.00141 -0.00033 -0.00424
Cl29 0.00127 -0.00081 -0.00010
Cl30 0.00081 0.00032 -0.00028
Cl31 -0.00080 -0.00084 -0.00034
Cl32 0.00039 0.00022 -0.00103

Li3 moved by 0.01500 -0.00002 0.00000
Na1 0.00082 0.00007 0.00031
Na2 -0.00025 -0.00037 0.00050
Na3 -0.00187 0.00013 -0.00215
Na4 0.00080 -0.00050 0.00209
Na5 -0.00129 -0.00142 0.00002
Cu1 -0.00224 -0.00238 -0.00115
Cu2 0.00167 -0.00045 -0.00099
Cu3 -0.00006 0.00053 -0.00012
Cu4 -0.00053 -0.00038 0.00057
Li1 0.00196 0.00299 -0.00084
Li2 0.00365 -0.00024 0.00078
Li3 -0.03129 0.00493 0.00757
Li4 -0.00055 0.00256 0.00088
Li5 0.00338 -0.00058 0.00084
Li6 -0.00191 -0.00318 -0.00104
Li7 0.00000 -0.00044 -0.00092
Li8 0.00085 0.00180 -0.00132
Li9 0.00030 -0.00025 -0.00087
Li10 -0.00181 -0.00268 -0.00082
Li11 -0.00297 0.00018 -0.00093
Li12 0.00217 0.00282 -0.00111
Li13 0.00040 0.00193 0.00037
Li14 0.00010 -0.00023 0.00070
Li15 0.00316 -0.00063 -0.00144
Li16 0.00043 -0.00018 0.00117
Li17 -0.00023 -0.00034 0.00059
Li18 0.00032 0.00042 0.00039
Li19 0.00041 0.00005 0.00027
Ag1 0.00023 -0.00054 -0.00040
Ag2 -0.00027 -0.00024 0.00119
K1 0.00042 0.00004 0.00059
K2 0.00046 -0.00037 -0.00011
Cl1 0.00066 -0.00020 0.00017
Cl2 0.00019 -0.00053 0.00029
Cl3 -0.00018 0.00040 -0.00109
Cl4 0.00266 -0.00084 0.00066
Cl5 0.00083 -0.00005 -0.00053
Cl6 0.00109 -0.00010 0.00016
Cl7 0.00022 0.00027 -0.00047
Cl8 -0.00029 -0.00050 -0.00015
Cl9 0.00003 0.00033 -0.00001
Cl10 -0.00005 0.00010 0.00122
Cl11 -0.00087 -0.00066 -0.00137
Cl12 -0.00136 0.00120 0.00035
Cl13 0.00097 -0.00048 -0.00042
Cl14 -0.00001 0.00087 -0.00031
Cl15 -0.00045 0.00213 0.00116
Cl16 -0.00007 -0.00038 -0.00093
Cl17 0.00064 -0.00055 0.00195
Cl18 0.00101 0.00049 0.00074
Cl19 -0.00080 -0.00024 0.00063
Cl20 -0.00030 0.00047 -0.00154
Cl21 0.00032 0.00082 0.00067
Cl22 0.00327 0.00037 0.00139
Cl23 0.00426 -0.00109 0.00239
Cl24 -0.00107 -0.00057 -0.00070
Cl25 -0.00221 -0.00037 -0.00026
Cl26 -0.00105 -0.00091 0.00041
Cl27 0.00557 -0.00100 -0.00205
Cl28 -0.00208 -0.00026 -0.00011
Cl29 0.00284 -0.00035 -0.00156
Cl30 0.00013 0.00098 0.00000
Cl31 -0.00166 -0.00021 -0.00045
Cl32 0.01154 -0.00220 -0.00487

Li3 moved by -0.01500 0.00002 0.00000
Na1 0.00087 -0.00001 0.00018
Na2 0.00028 -0.00012 0.00051
Na3 0.00181 -0.00063 0.00100
Na4 -0.00101 0.00007 0.00019
Na5 0.00111 0.00143 -0.00012
Cu1 0.00119 0.00171 0.00002
Cu2 -0.00131 0.00013 -0.00049
Cu3 0.00016 0.00048 -0.00019
Cu4 -0.00085 -0.00035 0.00061
Li1 -0.00209 -0.00271 0.00059
Li2 -0.00383 0.00159 -0.00206
Li3 0.03200 -0.00560 -0.00913
Li4 -0.00178 -0.00138 -0.00125
Li5 -0.00404 0.00128 -0.00185
Li6 0.00080 0.00262 -0.00070
Li7 -0.00079 -0.00018 -0.00097
Li8 -0.00038 -0.00141 -0.00121
Li9 -0.00022 0.00005 -0.00102
Li10 0.00128 0.00240 -0.00084
Li11 0.00326 -0.00094 0.00200
Li12 -0.00127 -0.00266 0.00063
Li13 -0.00114 -0.00176 -0.00154
Li14 -0.00039 0.00014 0.00028
Li15 -0.00219 0.00058 0.00092
Li16 0.00003 -0.00069 0.00148
Li17 -0.00007 0.00027 0.00101
Li18 0.00030 0.00011 0.00023
Li19 0.00030 0.00007 0.00048
Ag1 -0.00041 -0.00018 -0.00072
Ag2 -0.00005 -0.00073 0.00096
K1 -0.00069 0.00050 -0.00070
K2 0.00012 -0.00009 0.00049
Cl1 -0.00037 0.00062 -0.00093
Cl2 0.00017 0.00022 0.00035
Cl3 0.00006 -0.00053 -0.00062
Cl4 -0.00297 0.00102 0.00114
Cl5 0.00116 -0.00005 -0.00047
Cl6 -0.00074 0.00002 0.00007
Cl7 -0.00019 0.00044 -0.00013
Cl8 -0.00047 0.00039 0.00013
Cl9 0.00038 0.00016 -0.00059
Cl10 0.00049 -0.00012 -0.00143
Cl11 -0.00054 -0.00018 -0.00107
Cl12 -0.00023 -0.00064 -0.00024
Cl13 -0.00083 -0.00037 -0.00051
Cl14 0.00011 0.00087 -0.00037
Cl15 0.00081 -0.00036 0.00050
Cl16 0.00098 0.00036 -0.00033
Cl17 0.00071 -0.00010 0.00217
Cl18 -0.00079 0.00052 0.00016
Cl19 -0.00092 0.00062 0.00079
Cl20 -0.00088 0.00061 -0.00047
Cl21 0.00099 -0.00153 0.00132
Cl22 -0.00403 -0.00036 -0.00102
Cl23 -0.00117 0.00099 0.00205
Cl24 -0.00105 -0.00082 -0.00098
Cl25 0.00229 0.00058 0.00079
Cl26 0.00278 0.00013 0.00144
Cl27 -0.00611 0.00062 0.00300
Cl28 0.00124 0.00112 -0.00068
Cl29 -0.00184 0.00002 0.00091
Cl30 0.00108 -0.00135 0.00056
Cl31 0.00084 0.00047 -0.00073
Cl32 -0.01199 0.00264 0.00644

Li3 moved by 0.00396 0.01447 -0.00001
Na1 0.00101 0.00063 0.00027
Na2 -0.00017 -0.00018 0.00005
Na3 -0.00019 -0.00092 -0.00060
Na4 -0.00004 -0.00016 0.00117
Na5 -0.00177 0.00135 -0.00290
Cu1 -0.00275 0.00035 -0.00375
Cu2 0.00034 -0.00025 -0.00045
Cu3 0.00011 0.00056 0.00000
Cu4 -0.00067 -0.00038 0.00053
Li1 0.00279 -0.00041 -0.00176
Li2 -0.00003 -0.00013 -0.00084
Li3 -0.00308 -0.01423 0.00000
Li4 0.00095 0.00054 0.00296
Li5 -0.00024 -0.00029 -0.00069
Li6 -0.00345 0.00074 0.00103
Li7 -0.00036 0.00028 -0.00078
Li8 0.00190 0.00661 -0.00134
Li9 0.00000 0.00047 -0.00082
Li10 -0.00274 0.00118 0.00099
Li11 -0.00009 -0.00113 0.00061
Li12 0.00344 -0.00021 -0.00218
Li13 0.00126 0.00000 0.00185
Li14 -0.00024 -0.00001 0.00026
Li15 0.00061 0.00007 -0.00005
Li16 0.00047 -0.00055 0.00113
Li17 -0.00035 0.00001 0.00092
Li18 0.00042 0.00084 0.00029
Li19 0.00036 0.00006 0.00040
Ag1 -0.00035 -0.00026 -0.00081
Ag2 0.00008 -0.00056 0.00152
K1 -0.00021 0.00017 -0.00013
K2 0.00017 -0.00017 0.00029
Cl1 -0.00009 0.00021 0.00063
Cl2 -0.00028 -0.00167 0.00022
Cl3 -0.00002 -0.00003 -0.00074
Cl4 -0.00059 -0.00131 0.00033
Cl5 0.00094 -0.00019 -0.00049
Cl6 0.00035 -0.00017 -0.00085
Cl7 0.00003 0.00038 -0.00030
Cl8 -0.00078 -0.00182 0.00002
Cl9 0.00020 0.00031 -0.00030
Cl10 0.00026 0.00010 -0.00013
Cl11 -0.00073 -0.00040 -0.00132
Cl12 -0.00079 0.00021 0.00004
Cl13 0.00021 -0.00043 -0.00159
Cl14 -0.00001 0.00080 -0.00033
Cl15 0.00013 0.00081 0.00077
Cl16 0.00048 0.00006 -0.00073
Cl17 -0.00004 -0.00160 0.00155
Cl18 0.00025 0.00053 0.00142
Cl19 -0.00114 -0.00153 0.00069
Cl20 -0.00061 0.00047 -0.00105
Cl21 0.00156 -0.00060 0.00140
Cl22 0.00027 0.00327 0.00005
Cl23 0.00180 -0.00072 0.00302
Cl24 -0.00106 -0.00081 -0.00061
Cl25 -0.00071 0.00042 0.00011
Cl26 -0.00004 0.00000 0.00069
Cl27 0.00000 0.00302 0.00071
Cl28 -0.00037 0.00083 -0.00043
Cl29 0.00148 0.00282 -0.00004
Cl30 0.00140 -0.00061 0.00044
Cl31 -0.00045 0.00034 -0.00054
Cl32 0.00123 0.00325 0.00024

Li3 moved by -0.00396 -0.01447 0.00001
Na1 0.00069 -0.00057 0.00023
Na2 0.00020 -0.00032 0.00097
Na3 0.00012 0.00042 -0.00057
Na4 -0.00016 -0.00028 0.00112
Na5 0.00156 -0.00133 0.00276
Cu1 0.00175 -0.00103 0.00267
Cu2 0.00003 -0.00008 -0.00104
Cu3 -0.00002 0.00044 -0.00030
Cu4 -0.00071 -0.00035 0.00065
Li1 -0.00294 0.00073 0.00152
Li2 -0.00020 0.00150 -0.00046
Li3 0.00351 0.01369 -0.00119
Li4 -0.00325 0.00061 -0.00328
Li5 -0.00037 0.00096 -0.00030
Li6 0.00229 -0.00132 -0.00274
Li7 -0.00042 -0.00091 -0.00111
Li8 -0.00143 -0.00621 -0.00119
Li9 0.00007 -0.00065 -0.00107
Li10 0.00225 -0.00145 -0.00268
Li11 0.00039 0.00037 0.00048
Li12 -0.00251 0.00033 0.00170
Li13 -0.00202 0.00020 -0.00305
Li14 -0.00004 -0.00009 0.00071
Li15 0.00034 -0.00011 -0.00046
Li16 0.00000 -0.00033 0.00152
Li17 0.00005 -0.00008 0.00068
Li18 0.00019 -0.00030 0.00032
Li19 0.00035 0.00006 0.00034
Ag1 0.00016 -0.00046 -0.00030
Ag2 -0.00040 -0.00040 0.00064
K1 -0.00006 0.00038 0.00001
K2 0.00041 -0.00029 0.00009
Cl1 0.00038 0.00022 -0.00138
Cl2 0.00066 0.00135 0.00044
Cl3 -0.00010 -0.00009 -0.00096
Cl4 0.00039 0.00197 0.00148
Cl5 0.00105 0.00010 -0.00052
Cl6 -0.00001 0.00007 0.00109
Cl7 0.00001 0.00033 -0.00030
Cl8 0.00001 0.00172 -0.00002
Cl9 0.00021 0.00018 -0.00030
Cl10 0.00018 -0.00013 -0.00010
Cl11 -0.00068 -0.00044 -0.00112
Cl12 -0.00081 0.00034 0.00008
Cl13 -0.00006 -0.00040 0.00065
Cl14 0.00010 0.00094 -0.00036
Cl15 0.00022 0.00097 0.00089
Cl16 0.00044 -0.00009 -0.00053
Cl17 0.00137 0.00095 0.00254
Cl18 -0.00003 0.00046 -0.00053
Cl19 -0.00056 0.00190 0.00072
Cl20 -0.00056 0.00061 -0.00096
Cl21 -0.00026 -0.00012 0.00059
Cl22 -0.00119 -0.00324 0.00009
Cl23 0.00114 0.00009 0.00140
Cl24 -0.00106 -0.00058 -0.00107
Cl25 0.00080 -0.00023 0.00041
Cl26 0.00176 -0.00076 0.00117
Cl27 -0.00117 -0.00320 0.00069
Cl28 -0.00046 0.00002 -0.00035
Cl29 -0.00037 -0.00317 -0.00050
Cl30 -0.00019 0.00025 0.00012
Cl31 -0.00037 -0.00008 -0.00064
Cl32 -0.00068 -0.00310 0.00064

Li3 moved by 0.00303 0.00501 0.01381
Na1 0.00084 0.00014 0.00052
Na2 -0.00008 -0.00050 0.00135
Na3 -0.00134 -0.00021 0.00187
Na4 0.00087 -0.00064 0.00316
Na5 -0.00075 -0.00244 -0.00108
Cu1 -0.00215 -0.00375 -0.00215
Cu2 -0.00016 0.00015 -0.00036
Cu3 -0.00025 0.00071 0.00032
Cu4 -0.00059 -0.00045 0.00113
Li1 0.00026 -0.00132 -0.00176
Li2 0.00136 -0.00019 -0.00393
Li3 0.00317 -0.00606 -0.02256
Li4 0.00056 0.00348 0.00089
Li5 0.00088 -0.00040 -0.00368
Li6 -0.00169 0.00163 -0.00070
Li7 -0.00036 -0.00012 -0.00136
Li8 0.00088 0.00267 -0.00147
Li9 0.00011 0.00027 -0.00143
Li10 -0.00119 0.00206 -0.00089
Li11 -0.00162 -0.00005 0.00394
Li12 0.00075 -0.00148 -0.00189
Li13 0.00127 0.00283 0.00019
Li14 -0.00004 -0.00028 0.00028
Li15 -0.00028 0.00046 0.00057
Li16 0.00018 -0.00059 0.00207
Li17 -0.00041 0.00022 0.00150
Li18 0.00039 0.00045 0.00040
Li19 0.00022 0.00020 0.00073
Ag1 -0.00001 -0.00052 -0.00045
Ag2 -0.00006 -0.00024 0.00242
K1 0.00045 -0.00016 0.00152
K2 0.00019 -0.00014 0.00098
Cl1 0.00058 0.00114 -0.00074
Cl2 0.00011 -0.00081 0.00067
Cl3 -0.00025 0.00069 -0.00155
Cl4 -0.00003 -0.00042 0.00381
Cl5 0.00105 -0.00005 -0.00111
Cl6 0.00030 -0.00125 -0.00104
Cl7 0.00009 0.00029 -0.00124
Cl8 -0.00056 -0.00070 0.00052
Cl9 0.00028 0.00028 -0.00097
Cl10 0.00044 -0.00012 -0.00095
Cl11 -0.00090 -0.00089 -0.00194
Cl12 -0.00064 -0.00025 0.00002
Cl13 0.00024 -0.00140 -0.00179
Cl14 -0.00002 0.00091 -0.00093
Cl15 0.00035 0.00036 0.00071
Cl16 0.00002 -0.00076 -0.00155
Cl17 0.00052 -0.00072 0.00211
Cl18 0.00081 0.00149 0.00008
Cl19 -0.00111 -0.00042 0.00119
Cl20 -0.00043 0.00040 -0.00243
Cl21 0.00065 0.00018 0.00225
Cl22 0.00137 0.00177 0.00511
Cl23 0.00199 -0.00048 0.00540
Cl24 -0.00101 -0.00047 -0.00134
Cl25 -0.00007 -0.00010 0.00147
Cl26 0.00043 -0.00044 0.00214
Cl27 -0.00144 0.00126 0.00481
Cl28 -0.00069 0.00108 -0.00051
Cl29 -0.00041 0.00084 0.00069
Cl30 0.00068 -0.00006 0.00127
Cl31 -0.00083 0.00076 -0.00065
Cl32 -0.00291 0.00210 0.00642

Li3 moved by -0.00303 -0.00501 -0.01381
Na1 0.00085 -0.00008 -0.00003
Na2 0.00011 0.00001 -0.00034
Na3 0.00125 -0.00028 -0.00300
Na4 -0.00108 0.00021 -0.00089
Na5 0.00057 0.00247 0.00099
Cu1 0.00110 0.00306 0.00101
Cu2 0.00053 -0.00048 -0.00112
Cu3 0.00035 0.00029 -0.00063
Cu4 -0.00079 -0.00028 0.00005
Li1 -0.00036 0.00164 0.00149
Li2 -0.00157 0.00155 0.00262
Li3 -0.00290 0.00552 0.02119
Li4 -0.00286 -0.00228 -0.00125
Li5 -0.00152 0.00109 0.00271
Li6 0.00056 -0.00221 -0.00104
Li7 -0.00043 -0.00050 -0.00053
Li8 -0.00041 -0.00228 -0.00106
Li9 -0.00003 -0.00046 -0.00045
Li10 0.00068 -0.00234 -0.00077
Li11 0.00195 -0.00071 -0.00291
Li12 0.00014 0.00161 0.00143
Li13 -0.00203 -0.00268 -0.00137
Li14 -0.00025 0.00019 0.00070
Li15 0.00124 -0.00051 -0.00108
Li16 0.00028 -0.00028 0.00058
Li17 0.00011 -0.00029 0.00011
Li18 0.00022 0.00008 0.00022
Li19 0.00049 -0.00008 0.00002
Ag1 -0.00017 -0.00020 -0.00067
Ag2 -0.00026 -0.00073 -0.00026
K1 -0.00072 0.00070 -0.00163
K2 0.00039 -0.00033 -0.00060
Cl1 -0.00030 -0.00072 -0.00002
Cl2 0.00025 0.00050 -0.00003
Cl3 0.00013 -0.00082 -0.00016
Cl4 -0.00029 0.00065 -0.00199
Cl5 0.00095 -0.00005 0.00011
Cl6 0.00004 0.00117 0.00127
Cl7 -0.00005 0.00041 0.00065
Cl8 -0.00020 0.00058 -0.00053
Cl9 0.00013 0.00021 0.00037
Cl10 0.00000 0.00009 0.00073
Cl11 -0.00053 0.00004 -0.00049
Cl12 -0.00095 0.00080 0.00009
Cl13 -0.00009 0.00055 0.00085
Cl14 0.00011 0.00083 0.00024
Cl15 0.00001 0.00142 0.00096
Cl16 0.00090 0.00073 0.00028
Cl17 0.00082 0.00007 0.00201
Cl18 -0.00059 -0.00048 0.00082
Cl19 -0.00061 0.00080 0.00023
Cl20 -0.00075 0.00068 0.00042
Cl21 0.00067 -0.00089 -0.00025
Cl22 -0.00189 -0.00179 -0.00439
Cl23 0.00110 0.00032 -0.00097
Cl24 -0.00111 -0.00091 -0.00034
Cl25 0.00015 0.00031 -0.00095
Cl26 0.00130 -0.00034 -0.00028
Cl27 0.00043 -0.00149 -0.00351
Cl28 -0.00016 -0.00022 -0.00027
Cl29 0.00130 -0.00116 -0.00160
Cl30 0.00053 -0.00031 -0.00072
Cl31 0.00002 -0.00051 -0.00054
Cl32 0.00324 -0.00192 -0.00544

Li4 moved by 0.01500 -0.00002 0.00000
Na1 -0.00044 -0.00205 0.00016
Na2 -0.00001 -0.00008 0.00070
Na3 0.00145 0.00184 -0.00116
Na4 0.00007 -0.00041 0.00100
Na5 0.00089 -0.00016 0.00092
Cu1 -0.00008 0.00129 -0.00046
Cu2 0.00330 -0.00114 0.00079
Cu3 0.00008 0.00173 0.00118
Cu4 -0.00059 -0.00049 0.00059
Li1 0.00034 0.00008 -0.00024
Li2 -0.00136 -0.00140 -0.00054
Li3 0.00083 0.00171 0.00037
Li4 -0.01952 -0.00601 -0.00311
Li5 0.00210 -0.00021 -0.00139
Li6 0.00352 -0.00124 0.00027
Li7 0.00131 0.00187 -0.00178
Li8 -0.00120 -0.00129 -0.00177
Li9 0.00033 -0.00028 -0.00085
Li10 -0.00025 -0.00001 -0.00085
Li11 -0.00001 -0.00014 0.00063
Li12 -0.00233 0.00070 -0.00132
Li13 -0.00036 0.00005 -0.00078
Li14 0.00003 0.00014 0.00038
Li15 0.00051 -0.00027 -0.00044
Li16 0.00000 -0.00034 0.00134
Li17 0.00021 -0.00027 0.00160
Li18 -0.00010 0.00017 0.00020
Li19 0.00065 0.00012 0.00040
Ag1 0.00032 -0.00046 -0.00065
Ag2 -0.00234 -0.00011 -0.00042
K1 -0.00091 -0.00033 0.00007
K2 0.00191 -0.00045 -0.00031
Cl1 0.00055 0.00007 -0.00100
Cl2 0.00005 0.00037 0.00009
Cl3 -0.00025 -0.00007 -0.00087
Cl4 0.00496 -0.00070 0.00478
Cl5 0.00096 0.00006 -0.00046
Cl6 0.00043 -0.00009 -0.00003
Cl7 0.00024 -0.00015 0.00006
Cl8 0.00030 -0.00034 0.00051
Cl9 -0.00054 0.00016 -0.00032
Cl10 -0.00001 -0.00018 -0.00030
Cl11 -0.00065 -0.00053 -0.00435
Cl12 -0.00089 0.00028 0.00008
Cl13 0.00411 -0.00092 -0.00030
Cl14 -0.00022 0.00141 -0.00026
Cl15 -0.00174 0.00032 0.00041
Cl16 0.00020 0.00011 -0.00018
Cl17 0.00534 0.00531 0.00196
Cl18 0.00024 -0.00020 0.00017
Cl19 -0.00140 0.00131 0.00072
Cl20 0.00033 0.00076 -0.00117
Cl21 0.00080 -0.00104 0.00096
Cl22 0.00203 0.00126 0.00010
Cl23 0.00169 -0.00035 0.00231
Cl24 -0.00104 -0.00088 -0.00112
Cl25 -0.00044 0.00091 0.00057
Cl26 -0.00037 0.00067 0.00270
Cl27 0.00029 -0.00022 0.00063
Cl28 -0.00076 0.00151 -0.00056
Cl29 0.00018 -0.00048 -0.00052
Cl30 -0.00058 -0.00051 0.00041
Cl31 -0.00052 0.00016 0.00038
Cl32 -0.00162 -0.00061 0.00007

Li4 moved by -0.01500 0.00002 0.00000
Na1 0.00214 0.00212 0.00033
Na2 0.00004 -0.00041 0.00031
Na3 -0.00152 -0.00235 0.00002
Na4 -0.00027 -0.00002 0.00128
Na5 -0.00108 0.00018 -0.00102
Cu1 -0.00095 -0.00195 -0.00066
Cu2 -0.00289 0.00081 -0.00225
Cu3 0.00001 -0.00071 -0.00150
Cu4 -0.00078 -0.00025 0.00059
Li1 -0.00045 0.00022 -0.00003
Li2 0.00113 0.00275 -0.00075
Li3 -0.00040 -0.00231 -0.00161
Li4 0.01755 0.00687 0.00277
Li5 -0.00273 0.00089 0.00039
Li6 -0.00467 0.00069 -0.00203
Li7 -0.00209 -0.00246 -0.00012
Li8 0.00167 0.00167 -0.00075
Li9 -0.00025 0.00009 -0.00103
Li10 -0.00027 -0.00025 -0.00081
Li11 0.00031 -0.00062 0.00044
Li12 0.00321 -0.00056 0.00085
Li13 -0.00038 0.00013 -0.00039
Li14 -0.00032 -0.00024 0.00060
Li15 0.00045 0.00022 -0.00009
Li16 0.00046 -0.00053 0.00131
Li17 -0.00051 0.00020 0.00001
Li18 0.00071 0.00036 0.00041
Li19 0.00007 0.00000 0.00035
Ag1 -0.00051 -0.00026 -0.00047
Ag2 0.00203 -0.00086 0.00257
K1 0.00063 0.00087 -0.00020
K2 -0.00133 -0.00001 0.00070
Cl1 -0.00026 0.00035 0.00024
Cl2 0.00032 -0.00068 0.00056
Cl3 0.00014 -0.00006 -0.00084
Cl4 -0.00541 0.00093 -0.00324
Cl5 0.00103 -0.00015 -0.00054
Cl6 -0.00008 0.00001 0.00025
Cl7 -0.00021 0.00086 -0.00066
Cl8 -0.00106 0.00022 -0.00052
Cl9 0.00095 0.00032 -0.00029
Cl10 0.00045 0.00015 0.00008
Cl11 -0.00074 -0.00032 0.00190
Cl12 -0.00070 0.00027 0.00004
Cl13 -0.00440 0.00018 -0.00031
Cl14 0.00032 0.00032 -0.00042
Cl15 0.00209 0.00143 0.00125
Cl16 0.00072 -0.00013 -0.00109
Cl17 -0.00402 -0.00584 0.00215
Cl18 -0.00004 0.00120 0.00075
Cl19 -0.00032 -0.00093 0.00070
Cl20 -0.00152 0.00031 -0.00084
Cl21 0.00053 0.00031 0.00103
Cl22 -0.00288 -0.00117 0.00008
Cl23 0.00141 0.00025 0.00212
Cl24 -0.00107 -0.00050 -0.00056
Cl25 0.00051 -0.00070 -0.00005
Cl26 0.00227 -0.00148 -0.00093
Cl27 -0.00140 0.00002 0.00072
Cl28 -0.00007 -0.00064 -0.00022
Cl29 0.00091 0.00013 -0.00003
Cl30 0.00178 0.00014 0.00015
Cl31 -0.00030 0.00010 -0.00155
Cl32 0.00205 0.00080 0.00090

Li4 moved by 0.00396 0.01447 -0.00001
Na1 -0.00130 0.00173 0.00201
Na2 -0.00004 0.00020 0.00049
Na3 0.00199 -0.00035 -0.00202
Na4 -0.00023 -0.00018 0.00129
Na5 -0.00011 0.00012 -0.00009
Cu1 0.00141 0.00635 -0.00040
Cu2 0.00024 -0.00105 -0.00105
Cu3 0.00157 0.00004 0.00361
Cu4 -0.00067 -0.00032 0.00056
Li1 0.00006 0.00070 -0.00003
Li2 -0.00277 0.00182 0.00115
Li3 0.00226 -0.00031 0.00243
Li4 -0.01252 -0.04089 -0.00039
Li5 -0.00013 0.00032 -0.00020
Li6 -0.00048 -0.00112 -0.00092
Li7 0.00249 -0.00050 -0.00292
Li8 -0.00126 0.00153 -0.00397
Li9 -0.00011 0.00001 -0.00109
Li10 -0.00014 0.00046 -0.00068
Li11 0.00038 -0.00047 0.00103
Li12 0.00034 -0.00071 -0.00019
Li13 -0.00037 0.00010 -0.00043
Li14 0.00006 -0.00010 0.00035
Li15 0.00028 0.00003 0.00001
Li16 0.00032 -0.00044 0.00158
Li17 -0.00005 -0.00008 0.00098
Li18 0.00009 0.00035 0.00002
Li19 0.00045 0.00003 0.00031
Ag1 -0.00003 0.00015 -0.00071
Ag2 -0.00044 -0.00096 0.00106
K1 -0.00124 0.00134 -0.00216
K2 0.00051 -0.00031 0.00031
Cl1 0.00016 0.00025 -0.00045
Cl2 0.00020 -0.00016 0.00036
Cl3 -0.00007 -0.00015 -0.00087
Cl4 0.00058 0.00295 0.00090
Cl5 0.00104 -0.00010 -0.00026
Cl6 0.00017 -0.00012 -0.00002
Cl7 -0.00009 0.00039 0.00017
Cl8 -0.00056 -0.00014 0.00095
Cl9 0.00008 0.00037 -0.00024
Cl10 0.00019 0.00004 -0.00045
Cl11 -0.00024 0.00154 -0.00144
Cl12 -0.00083 0.00014 -0.00001
Cl13 0.00112 0.00296 -0.00064
Cl14 -0.00005 0.00075 -0.00039
Cl15 -0.00068 0.00135 0.00086
Cl16 0.00048 0.00007 -0.00071
Cl17 0.00587 0.01562 0.00188
Cl18 -0.00072 -0.00183 0.00081
Cl19 -0.00002 -0.00029 0.00089
Cl20 -0.00026 0.00061 -0.00175
Cl21 0.00057 -0.00277 0.00088
Cl22 0.00178 0.01093 -0.00058
Cl23 0.00105 -0.00130 0.00198
Cl24 -0.00165 -0.00139 -0.00132
Cl25 0.00007 0.00002 0.00017
Cl26 0.00141 0.00208 0.00098
Cl27 -0.00036 -0.00018 -0.00056
Cl28 0.00027 0.00015 -0.00024
Cl29 0.00055 -0.00004 -0.00051
Cl30 0.00061 -0.00001 0.00032
Cl31 -0.00040 0.00024 -0.00068
Cl32 -0.00080 0.00050 0.00007

Li4 moved by -0.00396 -0.01447 0.00001
Na1 0.00297 -0.00166 -0.00150
Na2 0.00007 -0.00069 0.00053
Na3 -0.00208 -0.00013 0.00089
Na4 0.00002 -0.00025 0.00099
Na5 -0.00007 -0.00010 -0.00001
Cu1 -0.00245 -0.00704 -0.00072
Cu2 0.00011 0.00073 -0.00043
Cu3 -0.00146 0.00095 -0.00388
Cu4 -0.00071 -0.00041 0.00062
Li1 -0.00018 -0.00040 -0.00024
Li2 0.00259 -0.00047 -0.00248
Li3 -0.00186 -0.00027 -0.00370
Li4 0.00979 0.04202 -0.00011
Li5 -0.00051 0.00037 -0.00079
Li6 -0.00062 0.00054 -0.00082
Li7 -0.00325 -0.00014 0.00101
Li8 0.00171 -0.00113 0.00142
Li9 0.00019 -0.00020 -0.00079
Li10 -0.00038 -0.00073 -0.00099
Li11 -0.00008 -0.00029 0.00004
Li12 0.00055 0.00085 -0.00026
Li13 -0.00038 0.00008 -0.00074
Li14 -0.00034 0.00000 0.00063
Li15 0.00070 -0.00007 -0.00053
Li16 0.00014 -0.00043 0.00107
Li17 -0.00025 0.00001 0.00062
Li18 0.00052 0.00018 0.00059
Li19 0.00026 0.00009 0.00044
Ag1 -0.00015 -0.00088 -0.00041
Ag2 0.00012 -0.00001 0.00109
K1 0.00099 -0.00080 0.00206
K2 0.00008 -0.00016 0.00007
Cl1 0.00013 0.00017 -0.00032
Cl2 0.00017 -0.00014 0.00029
Cl3 -0.00005 0.00002 -0.00084
Cl4 -0.00084 -0.00280 0.00101
Cl5 0.00096 0.00000 -0.00075
Cl6 0.00017 0.00003 0.00025
Cl7 0.00012 0.00030 -0.00076
Cl8 -0.00020 0.00003 -0.00095
Cl9 0.00033 0.00011 -0.00036
Cl10 0.00025 -0.00006 0.00023
Cl11 -0.00117 -0.00238 -0.00099
Cl12 -0.00076 0.00042 0.00013
Cl13 -0.00091 -0.00382 -0.00033
Cl14 0.00014 0.00099 -0.00030
Cl15 0.00103 0.00043 0.00080
Cl16 0.00043 -0.00009 -0.00055
Cl17 -0.00394 -0.01474 0.00228
Cl18 0.00094 0.00283 0.00009
Cl19 -0.00169 0.00068 0.00053
Cl20 -0.00091 0.00047 -0.00026
Cl21 0.00074 0.00205 0.00111
Cl22 -0.00296 -0.01236 0.00073
Cl23 0.00206 0.00120 0.00247
Cl24 -0.00047 0.00001 -0.00036
Cl25 0.00000 0.00018 0.00035
Cl26 0.00030 -0.00285 0.00090
Cl27 -0.00076 -0.00003 0.00192
Cl28 -0.00112 0.00071 -0.00054
Cl29 0.00055 -0.00032 -0.00005
Cl30 0.00059 -0.00036 0.00023
Cl31 -0.00041 0.00001 -0.00051
Cl32 0.00124 -0.00033 0.00089

Li4 moved by 0.00303 0.00501 0.01381
Na1 -0.00015 0.00237 0.00047
Na2 0.00005 0.00000 0.00084
Na3 0.00009 -0.00152 -0.00167
Na4 -0.00030 -0.00001 0.00190
Na5 0.00101 -0.00019 0.00198
Cu1 0.00033 0.00227 -0.00066
Cu2 0.00119 -0.00101 -0.00388
Cu3 0.00062 0.00237 0.00084
Cu4 -0.00067 -0.00051 0.00095
Li1 0.00003 0.00048 -0.00045
Li2 -0.00108 0.00240 -0.00063
Li3 0.00197 0.00261 0.00043
Li4 -0.00948 -0.01403 -0.01809
Li5 -0.00096 0.00076 0.00023
Li6 0.00140 -0.00102 -0.00413
Li7 0.00022 -0.00153 -0.00278
Li8 -0.00097 -0.00241 -0.00259
Li9 0.00019 -0.00038 -0.00108
Li10 -0.00015 0.00003 -0.00065
Li11 0.00026 -0.00006 0.00170
Li12 -0.00136 0.00033 0.00280
Li13 -0.00047 0.00012 -0.00013
Li14 -0.00018 -0.00015 0.00119
Li15 0.00024 0.00015 0.00053
Li16 0.00015 -0.00027 0.00203
Li17 0.00028 -0.00038 0.00233
Li18 0.00015 -0.00006 0.00112
Li19 0.00037 -0.00006 0.00114
Ag1 0.00012 -0.00002 -0.00112
Ag2 -0.00092 -0.00081 0.00372
K1 -0.00040 -0.00099 -0.00061
K2 0.00015 0.00012 0.00083
Cl1 0.00029 0.00015 -0.00184
Cl2 0.00005 0.00072 -0.00052
Cl3 -0.00015 0.00002 -0.00156
Cl4 0.00443 -0.00018 0.01030
Cl5 0.00112 0.00024 -0.00108
Cl6 0.00014 0.00000 -0.00090
Cl7 0.00019 0.00109 -0.00089
Cl8 0.00021 0.00085 -0.00020
Cl9 -0.00006 0.00086 -0.00066
Cl10 0.00008 -0.00046 -0.00117
Cl11 -0.00316 0.00003 -0.00386
Cl12 -0.00079 0.00035 -0.00052
Cl13 -0.00046 0.00119 0.00301
Cl14 0.00009 0.00043 -0.00048
Cl15 0.00008 0.00099 0.00211
Cl16 0.00061 0.00000 -0.00151
Cl17 0.00321 0.00630 0.00513
Cl18 -0.00035 -0.00047 0.00102
Cl19 -0.00095 0.00054 0.00184
Cl20 -0.00043 -0.00026 -0.00210
Cl21 0.00047 -0.00128 0.00141
Cl22 0.00084 0.00403 0.00245
Cl23 0.00156 -0.00052 0.00252
Cl24 -0.00110 -0.00098 -0.00089
Cl25 0.00016 -0.00034 0.00013
Cl26 0.00361 -0.00027 0.00242
Cl27 -0.00035 -0.00129 -0.00031
Cl28 -0.00036 0.00032 0.00055
Cl29 0.00013 -0.00080 -0.00115
Cl30 0.00004 0.00042 0.00020
Cl31 -0.00032 0.00002 -0.00141
Cl32 -0.00054 -0.00030 0.00146

Li4 moved by -0.00303 -0.00501 -0.01381
Na1 0.00183 -0.00230 0.00001
Na2 -0.00002 -0.00049 0.00017
Na3 -0.00014 0.00103 0.00051
Na4 0.00009 -0.00042 0.00038
Na5 -0.00120 0.00021 -0.00209
Cu1 -0.00136 -0.00293 -0.00046
Cu2 -0.00082 0.00069 0.00237
Cu3 -0.00053 -0.00134 -0.00116
Cu4 -0.00071 -0.00022 0.00023
Li1 -0.00014 -0.00018 0.00019
Li2 0.00088 -0.00104 -0.00066
Li3 -0.00156 -0.00324 -0.00166
Li4 0.00777 0.01487 0.01851
Li5 0.00031 -0.00007 -0.00122
Li6 -0.00252 0.00045 0.00241
Li7 -0.00102 0.00090 0.00090
Li8 0.00145 0.00282 0.00008
Li9 -0.00011 0.00019 -0.00080
Li10 -0.00037 -0.00030 -0.00101
Li11 0.00003 -0.00070 -0.00063
Li12 0.00228 -0.00018 -0.00329
Li13 -0.00027 0.00006 -0.00103
Li14 -0.00011 0.00006 -0.00021
Li15 0.00073 -0.00020 -0.00105
Li16 0.00031 -0.00060 0.00062
Li17 -0.00058 0.00031 -0.00071
Li18 0.00046 0.00060 -0.00051
Li19 0.00034 0.00018 -0.00039
Ag1 -0.00031 -0.00070 0.00000
Ag2 0.00057 -0.00016 -0.00155
K1 0.00012 0.00152 0.00048
K2 0.00044 -0.00058 -0.00045
Cl1 0.00000 0.00027 0.00108
Cl2 0.00032 -0.00103 0.00117
Cl3 0.00003 -0.00014 -0.00015
Cl4 -0.00526 0.00054 -0.00928
Cl5 0.00088 -0.00033 0.00008
Cl6 0.00021 -0.00008 0.00112
Cl7 -0.00015 -0.00038 0.00030
Cl8 -0.00097 -0.00097 0.00019
Cl9 0.00047 -0.00037 0.00006
Cl10 0.00036 0.00043 0.00095
Cl11 0.00173 -0.00086 0.00142
Cl12 -0.00080 0.00021 0.00063
Cl13 0.00047 -0.00199 -0.00384
Cl14 0.00001 0.00131 -0.00020
Cl15 0.00028 0.00077 -0.00044
Cl16 0.00030 -0.00002 0.00025
Cl17 -0.00181 -0.00677 -0.00107
Cl18 0.00056 0.00147 -0.00011
Cl19 -0.00077 -0.00016 -0.00044
Cl20 -0.00075 0.00134 0.00009
Cl21 0.00086 0.00055 0.00058
Cl22 -0.00175 -0.00410 -0.00225
Cl23 0.00154 0.00042 0.00192
Cl24 -0.00101 -0.00040 -0.00078
Cl25 -0.00008 0.00054 0.00039
Cl26 -0.00186 -0.00051 -0.00061
Cl27 -0.00077 0.00109 0.00166
Cl28 -0.00047 0.00055 -0.00132
Cl29 0.00097 0.00045 0.00059
Cl30 0.00116 -0.00079 0.00036
Cl31 -0.00049 0.00023 0.00022
Cl32 0.00097 0.00049 -0.00050

Li5 moved by 0.01500 -0.00002 0.00000
Na1 0.00082 0.00007 0.00012
Na2 0.00018 -0.00017 0.00046
Na3 0.00056 -0.00044 0.00086
Na4 -0.00231 0.00029 0.00005
Na5 0.00183 0.00261 -0.00120
Cu1 -0.00013 -0.00041 -0.00039
Cu2 -0.00196 0.00024 -0.00322
Cu3 0.00022 0.00033 -0.00047
Cu4 -0.00102 -0.00039 0.00050
Li1 -0.00192 -0.00181 -0.00034
Li2 0.00177 0.00328 -0.00172
Li3 0.00393 -0.00125 0.00023
Li4 0.00125 0.00012 -0.00123
Li5 -0.02045 0.00061 -0.00315
Li6 0.00027 0.00219 0.00052
Li7 -0.00177 -0.00269 -0.00097
Li8 0.00049 0.00002 -0.00124
Li9 0.00073 0.00150 -0.00094
Li10 0.00009 -0.00028 -0.00081
Li11 0.00285 -0.00093 -0.00054
Li12 0.00389 -0.00089 0.00093
Li13 -0.00185 -0.00228 -0.00058
Li14 -0.00141 -0.00148 0.00009
Li15 0.00131 0.00182 0.00085
Li16 0.00163 -0.00068 0.00250
Li17 -0.00008 -0.00002 0.00060
Li18 0.00054 0.00003 0.00044
Li19 0.00035 0.00017 0.00039
Ag1 -0.00005 -0.00024 -0.00048
Ag2 -0.00004 -0.00066 0.00092
K1 0.00010 0.00035 -0.00013
K2 0.00010 -0.00002 0.00039
Cl1 -0.00114 -0.00007 -0.00026
Cl2 0.00033 -0.00051 0.00021
Cl3 0.00045 -0.00039 -0.00040
Cl4 -0.00233 -0.00041 0.00059
Cl5 0.00090 0.00063 -0.00084
Cl6 -0.00042 0.00094 0.00053
Cl7 -0.00008 0.00034 -0.00032
Cl8 -0.00070 0.00106 -0.00017
Cl9 0.00050 0.00016 -0.00034
Cl10 -0.00040 -0.00051 -0.00029
Cl11 -0.00092 -0.00025 -0.00053
Cl12 -0.00077 -0.00019 0.00017
Cl13 -0.00042 -0.00084 -0.00085
Cl14 0.00031 0.00086 -0.00058
Cl15 0.00139 0.00094 0.00082
Cl16 0.00130 -0.00007 -0.00066
Cl17 0.00012 0.00060 0.00253
Cl18 -0.00017 0.00096 0.00021
Cl19 -0.00069 -0.00025 0.00070
Cl20 -0.00080 0.00066 -0.00017
Cl21 0.00060 -0.00059 0.00091
Cl22 -0.00206 -0.00047 0.00026
Cl23 0.00111 0.00114 0.00205
Cl24 -0.00126 -0.00069 -0.00089
Cl25 0.00300 -0.00034 0.00038
Cl26 0.00566 -0.00104 0.00086
Cl27 -0.00277 -0.00055 0.00022
Cl28 0.00058 -0.00009 0.00015
Cl29 -0.00093 0.00140 0.00220
Cl30 0.00355 -0.00166 0.00027
Cl31 0.00111 0.00043 -0.00223
Cl32 0.00507 -0.00024 0.00307

Li5 moved by -0.01500 0.00002 0.00000
Na1 0.00087 0.00000 0.00037
Na2 -0.00015 -0.00033 0.00056
Na3 -0.00062 -0.00005 -0.00201
Na4 0.00210 -0.00072 0.00223
Na5 -0.00200 -0.00255 0.00108
Cu1 -0.00091 -0.00027 -0.00073
Cu2 0.00234 -0.00057 0.00175
Cu3 -0.00012 0.00068 0.00016
Cu4 -0.00036 -0.00034 0.00067
Li1 0.00179 0.00213 0.00006
Li2 -0.00198 -0.00195 0.00043
Li3 -0.00349 0.00064 -0.00144
Li4 -0.00358 0.00105 0.00087
Li5 0.02003 0.00001 0.00167
Li6 -0.00140 -0.00275 -0.00225
Li7 0.00100 0.00207 -0.00093
Li8 -0.00002 0.00038 -0.00129
Li9 -0.00065 -0.00169 -0.00095
Li10 -0.00060 0.00001 -0.00085
Li11 -0.00254 0.00017 0.00161
Li12 -0.00301 0.00104 -0.00141
Li13 0.00109 0.00245 -0.00059
Li14 0.00113 0.00138 0.00090
Li15 -0.00032 -0.00188 -0.00137
Li16 -0.00116 -0.00020 0.00016
Li17 -0.00022 -0.00006 0.00100
Li18 0.00008 0.00050 0.00017
Li19 0.00036 -0.00005 0.00036
Ag1 -0.00014 -0.00048 -0.00064
Ag2 -0.00029 -0.00031 0.00124
K1 -0.00037 0.00019 0.00001
K2 0.00049 -0.00045 -0.00001
Cl1 0.00142 0.00049 -0.00049
Cl2 0.00005 0.00020 0.00044
Cl3 -0.00056 0.00026 -0.00131
Cl4 0.00200 0.00057 0.00120
Cl5 0.00109 -0.00072 -0.00017
Cl6 0.00076 -0.00102 -0.00030
Cl7 0.00012 0.00036 -0.00027
Cl8 -0.00006 -0.00118 0.00016
Cl9 -0.00008 0.00033 -0.00026
Cl10 0.00084 0.00048 0.00008
Cl11 -0.00049 -0.00059 -0.00191
Cl12 -0.00083 0.00074 -0.00006
Cl13 0.00056 -0.00001 -0.00008
Cl14 -0.00022 0.00088 -0.00011
Cl15 -0.00104 0.00083 0.00085
Cl16 -0.00038 0.00005 -0.00060
Cl17 0.00122 -0.00126 0.00157
Cl18 0.00039 0.00005 0.00069
Cl19 -0.00103 0.00063 0.00072
Cl20 -0.00038 0.00042 -0.00183
Cl21 0.00070 -0.00013 0.00109
Cl22 0.00119 0.00051 -0.00008
Cl23 0.00200 -0.00124 0.00239
Cl24 -0.00086 -0.00070 -0.00079
Cl25 -0.00294 0.00053 0.00015
Cl26 -0.00449 0.00043 0.00134
Cl27 0.00166 0.00035 0.00113
Cl28 -0.00142 0.00096 -0.00093
Cl29 0.00221 -0.00179 -0.00284
Cl30 -0.00233 0.00129 0.00029
Cl31 -0.00202 -0.00016 0.00095
Cl32 -0.00442 0.00035 -0.00179

Li5 moved by 0.00396 0.01447 -0.00001
Na1 0.00083 0.00005 0.00026
Na2 0.00015 -0.00028 0.00038
Na3 0.00000 -0.00020 -0.00058
Na4 -0.00022 -0.00097 0.00112
Na5 0.00296 0.00007 -0.00193
Cu1 -0.00071 -0.00034 -0.00082
Cu2 -0.00004 -0.00099 -0.00070
Cu3 -0.00006 0.00052 0.00000
Cu4 -0.00092 -0.00026 0.00026
Li1 -0.00222 0.00149 -0.00341
Li2 0.00293 0.00018 -0.00274
Li3 0.00028 -0.00092 -0.00085
Li4 -0.00105 0.00058 0.00004
Li5 -0.00538 -0.01586 -0.00005
Li6 0.00170 -0.00042 0.00215
Li7 -0.00317 0.00080 0.00107
Li8 0.00012 0.00077 -0.00112
Li9 0.00191 0.00661 -0.00099
Li10 -0.00030 0.00052 -0.00070
Li11 0.00021 -0.00030 0.00084
Li12 0.00039 -0.00068 -0.00034
Li13 -0.00292 0.00135 0.00130
Li14 -0.00198 0.00108 -0.00250
Li15 0.00268 -0.00002 0.00280
Li16 0.00023 -0.00034 0.00125
Li17 -0.00018 -0.00001 0.00082
Li18 0.00013 0.00036 0.00008
Li19 0.00053 0.00066 0.00038
Ag1 0.00006 0.00025 -0.00058
Ag2 -0.00038 -0.00044 0.00128
K1 -0.00004 0.00028 -0.00020
K2 0.00044 -0.00028 0.00050
Cl1 0.00019 0.00042 -0.00034
Cl2 0.00007 -0.00180 0.00028
Cl3 -0.00025 -0.00018 0.00020
Cl4 -0.00098 0.00041 0.00066
Cl5 0.00106 0.00000 -0.00042
Cl6 0.00021 -0.00014 0.00008
Cl7 -0.00002 0.00015 -0.00029
Cl8 0.00062 -0.00052 0.00019
Cl9 0.00022 0.00013 -0.00021
Cl10 0.00025 0.00013 -0.00023
Cl11 -0.00062 -0.00026 -0.00129
Cl12 -0.00131 -0.00172 0.00011
Cl13 0.00004 -0.00030 -0.00058
Cl14 0.00010 0.00087 -0.00023
Cl15 0.00041 0.00102 -0.00043
Cl16 0.00068 -0.00019 -0.00184
Cl17 0.00070 -0.00032 0.00200
Cl18 0.00011 0.00054 0.00054
Cl19 -0.00131 -0.00157 0.00077
Cl20 -0.00053 0.00069 -0.00108
Cl21 0.00050 -0.00154 0.00103
Cl22 -0.00041 0.00022 0.00011
Cl23 0.00243 -0.00046 0.00249
Cl24 -0.00104 -0.00080 -0.00089
Cl25 0.00029 0.00093 0.00036
Cl26 0.00139 0.00248 0.00093
Cl27 -0.00150 0.00028 0.00052
Cl28 -0.00062 0.00068 0.00080
Cl29 0.00123 0.00275 -0.00026
Cl30 0.00059 -0.00165 0.00015
Cl31 0.00040 0.00294 -0.00052
Cl32 0.00113 0.00355 0.00042

Li5 moved by -0.00396 -0.01447 0.00001
Na1 0.00086 0.00001 0.00024
Na2 -0.00012 -0.00022 0.00064
Na3 -0.00007 -0.00030 -0.00058
Na4 0.00001 0.00054 0.00118
Na5 -0.00311 -0.00006 0.00180
Cu1 -0.00033 -0.00034 -0.00029
Cu2 0.00040 0.00067 -0.00080
Cu3 0.00016 0.00049 -0.00030
Cu4 -0.00046 -0.00047 0.00092
Li1 0.00213 -0.00118 0.00318
Li2 -0.00317 0.00120 0.00146
Li3 0.00012 0.00034 -0.00039
Li4 -0.00126 0.00058 -0.00042
Li5 0.00478 0.01675 -0.00085
Li6 -0.00280 -0.00017 -0.00385
Li7 0.00234 -0.00142 -0.00294
Li8 0.00035 -0.00038 -0.00140
Li9 -0.00182 -0.00680 -0.00089
Li10 -0.00023 -0.00079 -0.00097
Li11 0.00007 -0.00046 0.00023
Li12 0.00053 0.00082 -0.00012
Li13 0.00221 -0.00117 -0.00249
Li14 0.00166 -0.00118 0.00344
Li15 -0.00173 -0.00001 -0.00336
Li16 0.00025 -0.00054 0.00141
Li17 -0.00013 -0.00006 0.00078
Li18 0.00049 0.00017 0.00053
Li19 0.00019 -0.00055 0.00037
Ag1 -0.00025 -0.00097 -0.00053
Ag2 0.00006 -0.00053 0.00087
K1 -0.00022 0.00026 0.00008
K2 0.00015 -0.00018 -0.00012
Cl1 0.00010 0.00001 -0.00042
Cl2 0.00029 0.00150 0.00038
Cl3 0.00014 0.00006 -0.00190
Cl4 0.00064 -0.00023 0.00113
Cl5 0.00094 -0.00009 -0.00058
Cl6 0.00013 0.00005 0.00015
Cl7 0.00005 0.00056 -0.00031
Cl8 -0.00137 0.00041 -0.00020
Cl9 0.00019 0.00036 -0.00038
Cl10 0.00020 -0.00017 0.00001
Cl11 -0.00080 -0.00058 -0.00115
Cl12 -0.00027 0.00227 0.00002
Cl13 0.00011 -0.00053 -0.00035
Cl14 0.00000 0.00087 -0.00046
Cl15 -0.00004 0.00076 0.00208
Cl16 0.00023 0.00016 0.00059
Cl17 0.00063 -0.00032 0.00211
Cl18 0.00011 0.00046 0.00036
Cl19 -0.00042 0.00196 0.00062
Cl20 -0.00065 0.00039 -0.00094
Cl21 0.00082 0.00082 0.00096
Cl22 -0.00047 -0.00020 0.00007
Cl23 0.00067 0.00035 0.00195
Cl24 -0.00108 -0.00058 -0.00079
Cl25 -0.00042 -0.00144 0.00015
Cl26 0.00039 -0.00328 0.00090
Cl27 0.00040 -0.00049 0.00083
Cl28 -0.00022 0.00017 -0.00160
Cl29 -0.00013 -0.00310 -0.00029
Cl30 0.00074 0.00180 0.00040
Cl31 -0.00120 -0.00269 -0.00064
Cl32 -0.00076 -0.00336 0.00047

Li5 moved by 0.00303 0.00501 0.01381
Na1 0.00073 0.00011 0.00064
Na2 0.00000 -0.00032 0.00126
Na3 0.00054 -0.00045 0.00158
Na4 -0.00147 -0.00019 0.00425
Na5 0.00012 -0.00119 -0.00163
Cu1 -0.00057 -0.00078 -0.00082
Cu2 -0.00074 -0.00021 0.00138
Cu3 -0.00023 0.00076 0.00051
Cu4 -0.00083 -0.00056 0.00124
Li1 -0.00137 -0.00262 -0.00164
Li2 0.00034 -0.00078 -0.00247
Li3 0.00189 -0.00114 -0.00389
Li4 -0.00167 0.00104 0.00050
Li5 -0.00664 -0.00422 -0.01861
Li6 0.00146 0.00259 0.00038
Li7 -0.00150 0.00148 -0.00092
Li8 0.00027 0.00053 -0.00169
Li9 0.00077 0.00249 -0.00112
Li10 -0.00018 0.00022 -0.00132
Li11 -0.00065 0.00011 0.00137
Li12 0.00200 -0.00076 -0.00338
Li13 -0.00140 0.00216 -0.00045
Li14 -0.00117 -0.00250 -0.00086
Li15 0.00238 0.00262 0.00078
Li16 0.00186 -0.00068 0.00390
Li17 -0.00028 0.00006 0.00119
Li18 0.00042 0.00001 0.00012
Li19 0.00045 0.00032 0.00053
Ag1 0.00001 -0.00009 -0.00020
Ag2 -0.00045 -0.00037 0.00208
K1 -0.00016 0.00008 0.00075
K2 0.00039 0.00004 0.00149
Cl1 -0.00054 0.00087 -0.00057
Cl2 0.00014 -0.00077 0.00078
Cl3 0.00021 0.00077 -0.00125
Cl4 -0.00061 -0.00029 0.00193
Cl5 0.00100 0.00094 -0.00133
Cl6 0.00025 -0.00057 -0.00001
Cl7 0.00008 0.00037 -0.00091
Cl8 -0.00032 0.00016 0.00112
Cl9 0.00030 0.00033 -0.00113
Cl10 -0.00041 -0.00091 -0.00086
Cl11 -0.00056 -0.00048 -0.00194
Cl12 -0.00086 -0.00055 0.00050
Cl13 -0.00044 -0.00092 -0.00150
Cl14 0.00005 0.00097 -0.00147
Cl15 0.00030 -0.00043 -0.00021
Cl16 0.00069 -0.00119 -0.00181
Cl17 0.00082 -0.00071 0.00183
Cl18 -0.00003 0.00109 -0.00015
Cl19 -0.00097 -0.00052 0.00122
Cl20 -0.00041 0.00034 -0.00197
Cl21 0.00059 -0.00073 0.00160
Cl22 -0.00097 0.00071 -0.00003
Cl23 0.00159 0.00032 0.00338
Cl24 -0.00104 -0.00082 -0.00164
Cl25 0.00069 0.00051 0.00348
Cl26 0.00006 0.00089 0.00396
Cl27 -0.00082 -0.00024 0.00191
Cl28 0.00024 0.00169 -0.00058
Cl29 0.00348 -0.00004 0.00112
Cl30 0.00104 -0.00083 0.00332
Cl31 -0.00191 0.00170 -0.00048
Cl32 0.00400 0.00052 0.00675

Li5 moved by -0.00303 -0.00501 -0.01381
Na1 0.00096 -0.00005 -0.00015
Na2 0.00003 -0.00018 -0.00024
Na3 -0.00061 -0.00004 -0.00273
Na4 0.00128 -0.00024 -0.00201
Na5 -0.00032 0.00120 0.00154
Cu1 -0.00047 0.00009 -0.00030
Cu2 0.00109 -0.00011 -0.00286
Cu3 0.00032 0.00024 -0.00082
Cu4 -0.00054 -0.00017 -0.00006
Li1 0.00125 0.00292 0.00136
Li2 -0.00054 0.00215 0.00116
Li3 -0.00147 0.00055 0.00264
Li4 -0.00064 0.00013 -0.00088
Li5 0.00579 0.00504 0.01744
Li6 -0.00256 -0.00314 -0.00211
Li7 0.00071 -0.00210 -0.00099
Li8 0.00020 -0.00014 -0.00084
Li9 -0.00070 -0.00268 -0.00076
Li10 -0.00034 -0.00049 -0.00034
Li11 0.00094 -0.00087 -0.00030
Li12 -0.00110 0.00090 0.00294
Li13 0.00066 -0.00199 -0.00071
Li14 0.00089 0.00242 0.00185
Li15 -0.00143 -0.00270 -0.00131
Li16 -0.00140 -0.00020 -0.00126
Li17 -0.00003 -0.00014 0.00041
Li18 0.00019 0.00053 0.00050
Li19 0.00027 -0.00021 0.00022
Ag1 -0.00020 -0.00063 -0.00092
Ag2 0.00013 -0.00060 0.00008
K1 -0.00011 0.00046 -0.00087
K2 0.00019 -0.00050 -0.00111
Cl1 0.00084 -0.00045 -0.00019
Cl2 0.00024 0.00046 -0.00014
Cl3 -0.00033 -0.00090 -0.00046
Cl4 0.00027 0.00046 -0.00013
Cl5 0.00100 -0.00104 0.00032
Cl6 0.00009 0.00048 0.00024
Cl7 -0.00005 0.00033 0.00031
Cl8 -0.00044 -0.00027 -0.00114
Cl9 0.00011 0.00015 0.00053
Cl10 0.00086 0.00088 0.00064
Cl11 -0.00085 -0.00036 -0.00049
Cl12 -0.00073 0.00110 -0.00039
Cl13 0.00058 0.00008 0.00057
Cl14 0.00004 0.00077 0.00078
Cl15 0.00006 0.00219 0.00187
Cl16 0.00022 0.00118 0.00055
Cl17 0.00051 0.00006 0.00228
Cl18 0.00024 -0.00009 0.00106
Cl19 -0.00075 0.00090 0.00020
Cl20 -0.00077 0.00073 -0.00004
Cl21 0.00072 0.00001 0.00041
Cl22 0.00008 -0.00068 0.00021
Cl23 0.00151 -0.00041 0.00106
Cl24 -0.00108 -0.00057 -0.00004
Cl25 -0.00065 -0.00039 -0.00297
Cl26 0.00158 -0.00165 -0.00206
Cl27 -0.00029 0.00004 -0.00056
Cl28 -0.00107 -0.00083 -0.00019
Cl29 -0.00234 -0.00033 -0.00173
Cl30 0.00018 0.00051 -0.00276
Cl31 0.00092 -0.00140 -0.00100
Cl32 -0.00313 -0.00048 -0.00529

Li6 moved by 0.01500 -0.00002 0.00000
Na1 0.00149 0.00157 0.00121
Na2 -0.00003 -0.00029 0.00035
Na3 -0.00133 -0.00117 -0.00082
Na4 -0.00026 0.00006 0.00127
Na5 -0.00262 0.00045 -0.00153
Cu1 -0.00038 -0.00074 -0.00061
Cu2 0.00246 0.00207 -0.00108
Cu3 0.00145 0.00007 -0.00065
Cu4 -0.00058 -0.00033 0.00060
Li1 0.00048 0.00142 -0.00008
Li2 0.00034 0.00065 -0.00052
Li3 -0.00116 -0.00290 -0.00060
Li4 0.00295 -0.00047 0.00144
Li5 0.00052 0.00244 0.00073
Li6 -0.02567 0.00125 0.00638
Li7 0.00306 -0.00138 0.00009
Li8 0.00176 0.00292 -0.00183
Li9 -0.00130 -0.00146 -0.00123
Li10 -0.00003 -0.00032 -0.00071
Li11 0.00014 -0.00060 0.00038
Li12 0.00323 -0.00064 -0.00149
Li13 -0.00033 0.00023 -0.00049
Li14 0.00117 -0.00034 0.00184
Li15 0.00052 -0.00007 -0.00036
Li16 0.00050 -0.00056 0.00110
Li17 0.00001 -0.00005 0.00074
Li18 0.00059 0.00042 0.00023
Li19 -0.00010 -0.00007 0.00035
Ag1 -0.00129 -0.00236 -0.00062
Ag2 0.00110 -0.00079 0.00251
K1 0.00027 0.00011 -0.00007
K2 -0.00108 -0.00009 -0.00095
Cl1 -0.00012 0.00030 0.00064
Cl2 0.00073 -0.00060 0.00074
Cl3 0.00036 -0.00013 -0.00138
Cl4 0.00231 0.00023 0.00083
Cl5 0.00077 -0.00004 -0.00049
Cl6 0.00003 -0.00003 0.00017
Cl7 0.00000 0.00089 -0.00057
Cl8 -0.00194 -0.00047 0.00017
Cl9 0.00043 0.00017 -0.00013
Cl10 0.00005 0.00009 0.00009
Cl11 -0.00237 -0.00080 -0.00034
Cl12 -0.00098 0.00097 -0.00032
Cl13 0.00186 0.00010 -0.00289
Cl14 0.00034 0.00071 -0.00040
Cl15 0.01030 -0.00087 -0.00419
Cl16 0.00083 -0.00014 -0.00082
Cl17 -0.00150 -0.00065 0.00139
Cl18 0.00023 0.00038 0.00040
Cl19 0.00180 -0.00159 0.00050
Cl20 -0.00110 0.00009 -0.00117
Cl21 0.00017 0.00056 0.00090
Cl22 -0.00091 0.00139 -0.00009
Cl23 0.00159 -0.00051 0.00203
Cl24 -0.00153 0.00002 -0.00008
Cl25 0.00011 -0.00028 0.00028
Cl26 -0.00133 -0.00075 0.00013
Cl27 -0.00108 0.00079 0.00094
Cl28 -0.00057 0.00005 -0.00052
Cl29 0.00131 -0.00015 -0.00033
Cl30 0.00220 0.00021 -0.00093
Cl31 -0.00094 -0.00022 -0.00092
Cl32 0.00308 0.00124 0.00083

Li6 moved by -0.01500 0.00002 0.00000
Na1 0.00019 -0.00150 -0.00072
Na2 0.00006 -0.00020 0.00067
Na3 0.00126 0.00068 -0.00035
Na4 0.00005 -0.00049 0.00101
Na5 0.00243 -0.00043 0.00143
Cu1 -0.00066 0.00006 -0.00051
Cu2 -0.00211 -0.00241 -0.00040
Cu3 -0.00135 0.00094 0.00035
Cu4 -0.00079 -0.00041 0.00058
Li1 -0.00059 -0.00111 -0.00019
Li2 -0.00055 0.00071 -0.00078
Li3 0.00156 0.00230 -0.00063
Li4 -0.00523 0.00162 -0.00179
Li5 -0.00114 -0.00177 -0.00173
Li6 0.02492 -0.00195 -0.00840
Li7 -0.00387 0.00077 -0.00200
Li8 -0.00129 -0.00250 -0.00071
Li9 0.00139 0.00126 -0.00064
Li10 -0.00049 0.00005 -0.00095
Li11 0.00016 -0.00016 0.00069
Li12 -0.00232 0.00078 0.00102
Li13 -0.00041 -0.00004 -0.00068
Li14 -0.00146 0.00024 -0.00086
Li15 0.00046 0.00002 -0.00016
Li16 -0.00003 -0.00031 0.00155
Li17 -0.00032 -0.00002 0.00087
Li18 0.00003 0.00011 0.00039
Li19 0.00082 0.00019 0.00039
Ag1 0.00112 0.00164 -0.00050
Ag2 -0.00142 -0.00018 -0.00036
K1 -0.00054 0.00044 -0.00004
K2 0.00167 -0.00038 0.00133
Cl1 0.00041 0.00012 -0.00139
Cl2 -0.00036 0.00029 -0.00010
Cl3 -0.00047 0.00001 -0.00032
Cl4 -0.00219 -0.00014 0.00070
Cl5 0.00122 -0.00005 -0.00051
Cl6 0.00032 -0.00006 0.00006
Cl7 0.00003 -0.00019 -0.00003
Cl8 0.00117 0.00036 -0.00018
Cl9 -0.00002 0.00032 -0.00047
Cl10 0.00039 -0.00012 -0.00031
Cl11 0.00096 -0.00004 -0.00210
Cl12 -0.00061 -0.00042 0.00043
Cl13 -0.00163 -0.00095 0.00206
Cl14 -0.00025 0.00103 -0.00028
Cl15 -0.01081 0.00282 0.00643
Cl16 0.00008 0.00011 -0.00045
Cl17 0.00283 -0.00001 0.00272
Cl18 -0.00001 0.00062 0.00050
Cl19 -0.00350 0.00198 0.00091
Cl20 -0.00007 0.00099 -0.00083
Cl21 0.00115 -0.00128 0.00110
Cl22 0.00003 -0.00135 0.00027
Cl23 0.00152 0.00041 0.00241
Cl24 -0.00059 -0.00140 -0.00160
Cl25 -0.00004 0.00049 0.00024
Cl26 0.00306 -0.00002 0.00173
Cl27 -0.00003 -0.00099 0.00041
Cl28 -0.00028 0.00081 -0.00026
Cl29 -0.00021 -0.00020 -0.00023
Cl30 -0.00109 -0.00055 0.00138
Cl31 0.00012 0.00048 -0.00026
Cl32 -0.00264 -0.00103 0.00014

Li6 moved by 0.00396 0.01447 -0.00001
Na1 0.00250 0.00022 0.00250
Na2 0.00001 -0.00025 0.00047
Na3 -0.00120 0.00086 -0.00358
Na4 0.00012 -0.00035 0.00147
Na5 -0.00033 -0.00102 -0.00022
Cu1 -0.00070 0.00029 -0.00057
Cu2 0.00130 -0.00031 -0.00160
Cu3 0.00021 0.00034 -0.00004
Cu4 -0.00065 -0.00013 0.00062
Li1 0.00198 0.00642 -0.00038
Li2 -0.00013 0.00112 -0.00046
Li3 -0.00293 0.00081 0.00135
Li4 -0.00102 -0.00026 -0.00011
Li5 0.00228 0.00012 0.00257
Li6 -0.00567 -0.01787 -0.00119
Li7 -0.00045 -0.00084 -0.00076
Li8 0.00283 0.00021 -0.00277
Li9 -0.00144 0.00104 -0.00355
Li10 -0.00041 -0.00004 -0.00093
Li11 -0.00016 -0.00033 0.00073
Li12 0.00077 0.00003 -0.00020
Li13 -0.00019 0.00076 -0.00047
Li14 -0.00022 0.00011 0.00031
Li15 0.00048 -0.00003 -0.00018
Li16 0.00017 -0.00045 0.00143
Li17 -0.00011 -0.00003 0.00071
Li18 0.00052 0.00023 0.00016
Li19 0.00017 0.00014 0.00009
Ag1 -0.00263 0.00073 0.00135
Ag2 -0.00009 -0.00047 0.00116
K1 -0.00018 0.00047 -0.00023
K2 0.00009 -0.00073 0.00019
Cl1 0.00018 0.00036 -0.00033
Cl2 -0.00012 -0.00035 0.00124
Cl3 -0.00010 -0.00002 -0.00085
Cl4 0.00064 0.00303 0.00083
Cl5 0.00104 -0.00014 -0.00050
Cl6 0.00016 -0.00024 0.00009
Cl7 0.00003 0.00044 -0.00016
Cl8 -0.00032 0.00001 -0.00002
Cl9 0.00007 0.00020 0.00004
Cl10 0.00025 0.00003 -0.00013
Cl11 -0.00046 -0.00039 -0.00148
Cl12 -0.00075 0.00027 0.00011
Cl13 0.00100 0.00276 -0.00048
Cl14 0.00002 0.00069 -0.00111
Cl15 0.00140 0.00398 0.00052
Cl16 0.00043 -0.00015 -0.00066
Cl17 -0.00013 -0.00005 0.00181
Cl18 -0.00014 -0.00053 0.00062
Cl19 -0.00071 -0.00374 0.00031
Cl20 -0.00057 0.00065 -0.00114
Cl21 0.00139 -0.00077 0.00111
Cl22 0.00040 -0.00040 0.00026
Cl23 0.00139 -0.00194 0.00220
Cl24 -0.00109 -0.00056 -0.00071
Cl25 -0.00055 -0.00163 0.00022
Cl26 0.00034 -0.00006 0.00100
Cl27 -0.00044 -0.00008 0.00060
Cl28 -0.00127 -0.00164 -0.00011
Cl29 0.00083 -0.00033 -0.00152
Cl30 0.00141 0.00283 0.00027
Cl31 -0.00041 0.00031 -0.00068
Cl32 0.00121 0.00663 0.00082

Li6 moved by -0.00396 -0.01447 0.00001
Na1 -0.00079 -0.00017 -0.00198
Na2 0.00002 -0.00024 0.00055
Na3 0.00115 -0.00135 0.00247
Na4 -0.00032 -0.00008 0.00081
Na5 0.00014 0.00104 0.00014
Cu1 -0.00033 -0.00098 -0.00055
Cu2 -0.00094 0.00001 0.00012
Cu3 -0.00011 0.00066 -0.00026
Cu4 -0.00072 -0.00060 0.00056
Li1 -0.00209 -0.00611 0.00011
Li2 -0.00009 0.00024 -0.00085
Li3 0.00338 -0.00140 -0.00260
Li4 -0.00132 0.00144 -0.00026
Li5 -0.00293 0.00058 -0.00360
Li6 0.00465 0.01817 -0.00043
Li7 -0.00032 0.00020 -0.00113
Li8 -0.00233 0.00017 0.00022
Li9 0.00149 -0.00124 0.00164
Li10 -0.00010 -0.00023 -0.00074
Li11 0.00046 -0.00043 0.00033
Li12 0.00012 0.00012 -0.00025
Li13 -0.00055 -0.00058 -0.00071
Li14 -0.00006 -0.00021 0.00069
Li15 0.00049 -0.00002 -0.00035
Li16 0.00029 -0.00042 0.00123
Li17 -0.00019 -0.00004 0.00089
Li18 0.00009 0.00029 0.00046
Li19 0.00055 -0.00002 0.00065
Ag1 0.00241 -0.00146 -0.00244
Ag2 -0.00024 -0.00050 0.00098
K1 -0.00009 0.00007 0.00012
K2 0.00050 0.00027 0.00018
Cl1 0.00011 0.00006 -0.00043
Cl2 0.00049 0.00005 -0.00058
Cl3 -0.00001 -0.00011 -0.00087
Cl4 -0.00100 -0.00286 0.00099
Cl5 0.00096 0.00004 -0.00051
Cl6 0.00019 0.00016 0.00015
Cl7 0.00000 0.00026 -0.00043
Cl8 -0.00044 -0.00011 0.00001
Cl9 0.00034 0.00028 -0.00064
Cl10 0.00020 -0.00006 -0.00008
Cl11 -0.00096 -0.00045 -0.00096
Cl12 -0.00084 0.00030 0.00000
Cl13 -0.00086 -0.00360 -0.00045
Cl14 0.00007 0.00105 0.00041
Cl15 -0.00094 -0.00223 0.00109
Cl16 0.00048 0.00012 -0.00059
Cl17 0.00146 -0.00059 0.00230
Cl18 0.00035 0.00153 0.00027
Cl19 -0.00092 0.00441 0.00110
Cl20 -0.00061 0.00044 -0.00087
Cl21 -0.00007 0.00005 0.00089
Cl22 -0.00130 0.00042 -0.00009
Cl23 0.00170 0.00184 0.00225
Cl24 -0.00103 -0.00082 -0.00097
Cl25 0.00063 0.00182 0.00032
Cl26 0.00140 -0.00073 0.00086
Cl27 -0.00067 -0.00013 0.00075
Cl28 0.00045 0.00250 -0.00068
Cl29 0.00026 -0.00002 0.00098
Cl30 -0.00020 -0.00321 0.00029
Cl31 -0.00041 -0.00006 -0.00050
Cl32 -0.00102 -0.00758 0.00006

Li6 moved by 0.00303 0.00501 0.01381
Na1 0.00240 0.00238 0.00116
Na2 -0.00009 -0.00014 0.00090
Na3 -0.00086 -0.00266 -0.00149
Na4 -0.00010 0.00012 0.00220
Na5 -0.00171 -0.00005 0.00373
Cu1 -0.00053 -0.00016 -0.00090
Cu2 -0.00015 -0.00130 -0.00187
Cu3 -0.00015 0.00081 0.00000
Cu4 -0.00057 -0.00034 0.00129
Li1 0.00090 0.00274 -0.00027
Li2 -0.00004 0.00097 -0.00104
Li3 -0.00118 0.00164 -0.00039
Li4 0.00040 -0.00017 -0.00337
Li5 0.00194 0.00299 0.00076
Li6 0.00169 -0.00851 -0.01863
Li7 0.00101 -0.00076 -0.00400
Li8 0.00067 -0.00109 -0.00269
Li9 -0.00111 -0.00242 -0.00204
Li10 -0.00011 -0.00044 -0.00094
Li11 -0.00010 -0.00017 0.00132
Li12 -0.00016 0.00057 0.00052
Li13 -0.00024 0.00032 -0.00029
Li14 0.00118 -0.00032 0.00307
Li15 0.00031 -0.00001 0.00013
Li16 0.00024 -0.00034 0.00209
Li17 -0.00001 -0.00016 0.00155
Li18 0.00037 0.00009 0.00113
Li19 0.00006 -0.00020 0.00121
Ag1 -0.00101 0.00126 -0.00027
Ag2 0.00105 -0.00096 0.00403
K1 0.00000 0.00005 -0.00010
K2 -0.00104 0.00002 0.00264
Cl1 0.00022 0.00018 -0.00121
Cl2 0.00055 0.00061 -0.00008
Cl3 0.00001 0.00000 -0.00233
Cl4 0.00104 0.00094 0.00381
Cl5 0.00105 -0.00001 -0.00123
Cl6 0.00009 -0.00001 -0.00058
Cl7 0.00011 0.00143 -0.00121
Cl8 -0.00097 0.00056 -0.00018
Cl9 0.00049 0.00084 -0.00090
Cl10 0.00029 -0.00008 -0.00082
Cl11 -0.00095 -0.00017 -0.00158
Cl12 -0.00095 0.00129 -0.00088
Cl13 -0.00148 0.00149 -0.00113
Cl14 0.00004 0.00007 -0.00112
Cl15 -0.00259 0.00270 0.00578
Cl16 0.00067 -0.00004 -0.00174
Cl17 0.00039 -0.00053 0.00328
Cl18 0.00012 0.00003 0.00085
Cl19 -0.00052 -0.00137 0.00353
Cl20 -0.00111 -0.00041 -0.00198
Cl21 0.00074 -0.00025 0.00198
Cl22 -0.00034 0.00031 0.00125
Cl23 0.00153 -0.00072 0.00258
Cl24 -0.00097 -0.00096 -0.00108
Cl25 -0.00010 -0.00060 0.00050
Cl26 0.00092 -0.00062 0.00249
Cl27 -0.00037 -0.00051 0.00061
Cl28 -0.00093 -0.00040 0.00016
Cl29 0.00077 -0.00124 -0.00143
Cl30 -0.00102 0.00167 0.00085
Cl31 -0.00094 -0.00047 -0.00144
Cl32 0.00118 0.00253 0.00382

Li6 moved by -0.00303 -0.00501 -0.01381
Na1 -0.00069 -0.00229 -0.00067
Na2 0.00012 -0.00036 0.00012
Na3 0.00079 0.00216 0.00033
Na4 -0.00011 -0.00055 0.00008
Na5 0.00155 0.00008 -0.00388
Cu1 -0.00051 -0.00052 -0.00023
Cu2 0.00053 0.00098 0.00039
Cu3 0.00025 0.00019 -0.00031
Cu4 -0.00081 -0.00039 -0.00011
Li1 -0.00101 -0.00243 0.00000
Li2 -0.00017 0.00039 -0.00026
Li3 0.00160 -0.00223 -0.00083
Li4 -0.00272 0.00133 0.00298
Li5 -0.00260 -0.00234 -0.00176
Li6 -0.00274 0.00806 0.01688
Li7 -0.00180 0.00013 0.00212
Li8 -0.00021 0.00148 0.00017
Li9 0.00120 0.00224 0.00017
Li10 -0.00041 0.00018 -0.00072
Li11 0.00040 -0.00059 -0.00025
Li12 0.00105 -0.00043 -0.00098
Li13 -0.00050 -0.00014 -0.00088
Li14 -0.00148 0.00023 -0.00210
Li15 0.00066 -0.00003 -0.00065
Li16 0.00022 -0.00053 0.00056
Li17 -0.00030 0.00009 0.00005
Li18 0.00025 0.00044 -0.00051
Li19 0.00065 0.00032 -0.00046
Ag1 0.00083 -0.00199 -0.00086
Ag2 -0.00136 -0.00001 -0.00186
K1 -0.00026 0.00049 -0.00001
K2 0.00160 -0.00048 -0.00224
Cl1 0.00007 0.00025 0.00045
Cl2 -0.00019 -0.00092 0.00072
Cl3 -0.00013 -0.00013 0.00062
Cl4 -0.00133 -0.00078 -0.00205
Cl5 0.00095 -0.00009 0.00023
Cl6 0.00025 -0.00008 0.00081
Cl7 -0.00008 -0.00073 0.00062
Cl8 0.00022 -0.00067 0.00017
Cl9 -0.00007 -0.00035 0.00030
Cl10 0.00016 0.00005 0.00060
Cl11 -0.00048 -0.00068 -0.00085
Cl12 -0.00064 -0.00074 0.00100
Cl13 0.00179 -0.00236 0.00050
Cl14 0.00006 0.00166 0.00044
Cl15 0.00287 -0.00094 -0.00412
Cl16 0.00025 0.00001 0.00048
Cl17 0.00094 -0.00012 0.00083
Cl18 0.00010 0.00097 0.00005
Cl19 -0.00119 0.00180 -0.00210
Cl20 -0.00007 0.00149 -0.00003
Cl21 0.00057 -0.00047 0.00002
Cl22 -0.00055 -0.00027 -0.00107
Cl23 0.00158 0.00062 0.00185
Cl24 -0.00115 -0.00042 -0.00059
Cl25 0.00017 0.00080 0.00001
Cl26 0.00081 -0.00015 -0.00064
Cl27 -0.00074 0.00030 0.00073
Cl28 0.00009 0.00126 -0.00094
Cl29 0.00032 0.00090 0.00088
Cl30 0.00205 -0.00199 -0.00057
Cl31 0.00013 0.00073 0.00026
Cl32 -0.00078 -0.00250 -0.00286

Li7 moved by 0.01500 -0.00002 0.00000
Na1 0.00260 -0.00049 -0.00045
Na2 0.00015 -0.00043 0.00028
Na3 0.00033 -0.00056 -0.00038
Na4 -0.00003 -0.00045 0.00091
Na5 0.00199 -0.00045 -0.00086
Cu1 -0.00161 -0.00153 -0.00050
Cu2 -0.00214 -0.00136 -0.00129
Cu3 -0.00192 0.00120 -0.00266
Cu4 -0.00110 -0.00029 0.00057
Li1 0.00018 0.00002 -0.00017
Li2 0.00035 0.00186 -0.00082
Li3 0.00061 -0.00037 -0.00064
Li4 0.00053 0.00309 -0.00079
Li5 -0.00171 -0.00214 -0.00050
Li6 0.00292 -0.00131 0.00028
Li7 -0.02581 0.00216 -0.00193
Li8 0.00379 -0.00095 -0.00033
Li9 0.00156 0.00247 -0.00167
Li10 -0.00137 -0.00155 -0.00095
Li11 0.00020 -0.00042 0.00034
Li12 0.00112 0.00192 0.00083
Li13 -0.00015 -0.00008 -0.00050
Li14 -0.00317 0.00060 -0.00095
Li15 0.00047 0.00013 -0.00023
Li16 0.00007 -0.00022 0.00133
Li17 -0.00057 -0.00008 0.00068
Li18 0.00150 -0.00004 0.00164
Li19 0.00060 0.00023 0.00026
Ag1 0.00053 0.00133 0.00068
Ag2 0.00001 -0.00034 0.00107
K1 -0.00026 0.00039 0.00010
K2 0.00049 -0.00020 0.00097
Cl1 -0.00025 -0.00013 -0.00070
Cl2 -0.00113 -0.00039 0.00054
Cl3 -0.00027 -0.00003 0.00012
Cl4 -0.00221 -0.00039 0.00052
Cl5 0.00154 -0.00016 -0.00120
Cl6 0.00005 0.00054 -0.00022
Cl7 -0.00013 0.00039 -0.00026
Cl8 0.00218 -0.00007 -0.00046
Cl9 0.00033 0.00039 -0.00040
Cl10 0.00051 -0.00011 -0.00011
Cl11 0.00033 -0.00104 -0.00108
Cl12 -0.00008 -0.00026 0.00061
Cl13 -0.00134 -0.00079 -0.00031
Cl14 -0.00002 0.00074 -0.00047
Cl15 0.00598 -0.00023 0.00499
Cl16 0.00027 0.00001 -0.00064
Cl17 0.00678 -0.00126 0.00061
Cl18 -0.00032 0.00139 0.00094
Cl19 -0.00267 -0.00028 0.00032
Cl20 -0.00088 0.00052 -0.00030
Cl21 0.00321 -0.00104 0.00061
Cl22 -0.00049 -0.00068 -0.00003
Cl23 0.00130 0.00084 0.00236
Cl24 -0.00026 -0.00084 -0.00097
Cl25 0.00017 -0.00031 0.00018
Cl26 0.00368 -0.00026 0.00137
Cl27 -0.00054 -0.00042 0.00067
Cl28 -0.00014 -0.00013 -0.00021
Cl29 0.00005 0.00055 0.00006
Cl30 0.00401 -0.00016 -0.00063
Cl31 0.00050 0.00015 -0.00051
Cl32 -0.00034 0.00125 0.00033

Li7 moved by -0.01500 0.00002 0.00000
Na1 -0.00091 0.00056 0.00094
Na2 -0.00012 -0.00007 0.00074
Na3 -0.00040 0.00006 -0.00077
Na4 -0.00018 0.00002 0.00137
Na5 -0.00217 0.00047 0.00075
Cu1 0.00059 0.00084 -0.00063
Cu2 0.00250 0.00104 -0.00021
Cu3 0.00203 -0.00020 0.00237
Cu4 -0.00028 -0.00044 0.00061
Li1 -0.00030 0.00028 -0.00009
Li2 -0.00056 -0.00050 -0.00048
Li3 -0.00018 -0.00022 -0.00060
Li4 -0.00286 -0.00194 0.00043
Li5 0.00106 0.00282 -0.00049
Li6 -0.00402 0.00072 -0.00200
Li7 0.02504 -0.00271 -0.00024
Li8 -0.00335 0.00137 -0.00222
Li9 -0.00148 -0.00264 -0.00023
Li10 0.00086 0.00128 -0.00070
Li11 0.00010 -0.00034 0.00073
Li12 -0.00021 -0.00179 -0.00129
Li13 -0.00059 0.00026 -0.00067
Li14 0.00287 -0.00070 0.00193
Li15 0.00050 -0.00018 -0.00029
Li16 0.00040 -0.00065 0.00133
Li17 0.00026 0.00001 0.00092
Li18 -0.00088 0.00057 -0.00102
Li19 0.00012 -0.00011 0.00048
Ag1 -0.00072 -0.00205 -0.00180
Ag2 -0.00034 -0.00063 0.00109
K1 -0.00001 0.00015 -0.00022
K2 0.00010 -0.00027 -0.00059
Cl1 0.00054 0.00055 -0.00006
Cl2 0.00150 0.00008 0.00011
Cl3 0.00015 -0.00010 -0.00182
Cl4 0.00188 0.00058 0.00128
Cl5 0.00046 0.00006 0.00020
Cl6 0.00030 -0.00062 0.00045
Cl7 0.00016 0.00031 -0.00033
Cl8 -0.00305 -0.00001 0.00030
Cl9 0.00008 0.00009 -0.00020
Cl10 -0.00007 0.00008 -0.00011
Cl11 -0.00175 0.00020 -0.00137
Cl12 -0.00151 0.00081 -0.00050
Cl13 0.00148 -0.00005 -0.00062
Cl14 0.00012 0.00100 -0.00022
Cl15 -0.00544 0.00189 -0.00302
Cl16 0.00064 -0.00004 -0.00063
Cl17 -0.00597 0.00073 0.00390
Cl18 0.00054 -0.00039 -0.00004
Cl19 0.00095 0.00065 0.00109
Cl20 -0.00030 0.00056 -0.00172
Cl21 -0.00189 0.00032 0.00139
Cl22 -0.00040 0.00071 0.00021
Cl23 0.00180 -0.00094 0.00208
Cl24 -0.00186 -0.00055 -0.00071
Cl25 -0.00009 0.00050 0.00034
Cl26 -0.00195 -0.00051 0.00050
Cl27 -0.00058 0.00022 0.00068
Cl28 -0.00070 0.00099 -0.00057
Cl29 0.00105 -0.00089 -0.00061
Cl30 -0.00240 -0.00031 0.00090
Cl31 -0.00131 0.00011 -0.00067
Cl32 0.00077 -0.00107 0.00063

Li7 moved by 0.00396 0.01447 -0.00001
Na1 0.00102 -0.00014 0.00034
Na2 -0.00004 -0.00025 0.00068
Na3 -0.00018 -0.00002 -0.00066
Na4 -0.00027 -0.00022 0.00127
Na5 0.00008 0.00001 0.00008
Cu1 -0.00295 0.00144 0.00015
Cu2 -0.00158 0.00120 -0.00441
Cu3 -0.00008 0.00004 -0.00038
Cu4 -0.00070 -0.00030 0.00056
Li1 -0.00039 0.00073 -0.00003
Li2 0.00173 0.00638 -0.00119
Li3 0.00018 0.00032 -0.00063
Li4 0.00136 0.00051 -0.00179
Li5 -0.00296 0.00143 0.00124
Li6 -0.00069 -0.00079 -0.00072
Li7 -0.00472 -0.01621 0.00031
Li8 0.00010 -0.00061 -0.00127
Li9 0.00198 -0.00010 -0.00222
Li10 -0.00147 0.00087 -0.00322
Li11 0.00016 -0.00040 0.00056
Li12 0.00237 -0.00012 0.00248
Li13 -0.00058 0.00019 -0.00084
Li14 -0.00031 -0.00080 0.00036
Li15 0.00062 0.00051 -0.00019
Li16 0.00050 -0.00050 0.00171
Li17 -0.00033 0.00007 0.00044
Li18 0.00031 0.00041 0.00017
Li19 0.00051 0.00005 0.00019
Ag1 0.00208 -0.00068 0.00208
Ag2 -0.00002 -0.00049 0.00092
K1 0.00009 0.00083 0.00017
K2 0.00027 -0.00037 0.00009
Cl1 0.00014 0.00037 -0.00047
Cl2 0.00026 -0.00004 0.00040
Cl3 -0.00004 0.00002 -0.00082
Cl4 -0.00103 0.00042 0.00079
Cl5 0.00099 0.00002 -0.00047
Cl6 0.00019 -0.00003 0.00026
Cl7 -0.00002 0.00021 -0.00029
Cl8 0.00040 0.00277 0.00007
Cl9 0.00025 0.00016 -0.00011
Cl10 0.00017 -0.00007 -0.00010
Cl11 -0.00075 -0.00037 -0.00067
Cl12 -0.00101 0.00021 0.00088
Cl13 0.00026 -0.00038 -0.00043
Cl14 0.00011 0.00091 -0.00036
Cl15 0.00028 0.00379 -0.00014
Cl16 0.00046 -0.00017 -0.00059
Cl17 0.00102 0.00181 0.00219
Cl18 0.00016 0.00046 0.00059
Cl19 -0.00157 0.00052 0.00063
Cl20 -0.00058 0.00073 -0.00097
Cl21 0.00074 -0.00119 -0.00062
Cl22 -0.00112 -0.00249 0.00015
Cl23 0.00253 -0.00044 0.00274
Cl24 -0.00090 -0.00042 -0.00143
Cl25 0.00000 -0.00140 0.00019
Cl26 0.00239 0.00255 0.00269
Cl27 -0.00116 -0.00169 0.00065
Cl28 -0.00064 -0.00168 -0.00001
Cl29 0.00059 -0.00025 -0.00028
Cl30 0.00128 0.00284 0.00027
Cl31 -0.00025 0.00014 -0.00160
Cl32 0.00076 -0.00030 0.00064

Li7 moved by -0.00396 -0.01447 0.00001
Na1 0.00068 0.00019 0.00015
Na2 0.00007 -0.00025 0.00034
Na3 0.00011 -0.00047 -0.00048
Na4 0.00006 -0.00021 0.00101
Na5 -0.00028 0.00002 -0.00018
Cu1 0.00189 -0.00212 -0.00127
Cu2 0.00197 -0.00151 0.00296
Cu3 0.00017 0.00097 0.00005
Cu4 -0.00068 -0.00043 0.00062
Li1 0.00028 -0.00042 -0.00024
Li2 -0.00194 -0.00502 -0.00011
Li3 0.00023 -0.00090 -0.00061
Li4 -0.00371 0.00068 0.00144
Li5 0.00236 -0.00074 -0.00225
Li6 -0.00045 0.00022 -0.00102
Li7 0.00405 0.01593 -0.00213
Li8 0.00040 0.00100 -0.00126
Li9 -0.00188 -0.00010 0.00032
Li10 0.00093 -0.00115 0.00152
Li11 0.00013 -0.00036 0.00050
Li12 -0.00148 0.00028 -0.00297
Li13 -0.00017 -0.00002 -0.00034
Li14 0.00002 0.00071 0.00065
Li15 0.00035 -0.00056 -0.00034
Li16 -0.00003 -0.00037 0.00094
Li17 0.00003 -0.00014 0.00116
Li18 0.00032 0.00012 0.00046
Li19 0.00021 0.00006 0.00056
Ag1 -0.00225 -0.00006 -0.00317
Ag2 -0.00030 -0.00048 0.00124
K1 -0.00036 -0.00028 -0.00028
K2 0.00031 -0.00009 0.00029
Cl1 0.00015 0.00005 -0.00029
Cl2 0.00010 -0.00025 0.00025
Cl3 -0.00007 -0.00014 -0.00090
Cl4 0.00071 -0.00026 0.00102
Cl5 0.00101 -0.00011 -0.00055
Cl6 0.00016 -0.00005 -0.00003
Cl7 0.00005 0.00049 -0.00031
Cl8 -0.00114 -0.00289 -0.00005
Cl9 0.00016 0.00033 -0.00049
Cl10 0.00028 0.00004 -0.00011
Cl11 -0.00067 -0.00048 -0.00177
Cl12 -0.00058 0.00036 -0.00076
Cl13 -0.00011 -0.00047 -0.00050
Cl14 -0.00002 0.00083 -0.00033
Cl15 0.00003 -0.00199 0.00174
Cl16 0.00046 0.00014 -0.00067
Cl17 0.00039 -0.00248 0.00188
Cl18 0.00005 0.00055 0.00031
Cl19 -0.00016 -0.00013 0.00079
Cl20 -0.00060 0.00034 -0.00104
Cl21 0.00067 0.00093 0.00263
Cl22 0.00024 0.00251 0.00002
Cl23 0.00059 0.00035 0.00171
Cl24 -0.00121 -0.00096 -0.00025
Cl25 0.00006 0.00161 0.00034
Cl26 -0.00089 -0.00413 -0.00090
Cl27 0.00006 0.00149 0.00072
Cl28 -0.00021 0.00254 -0.00078
Cl29 0.00050 -0.00011 -0.00027
Cl30 -0.00011 -0.00320 0.00031
Cl31 -0.00057 0.00011 0.00043
Cl32 -0.00034 0.00047 0.00032

Li7 moved by 0.00303 0.00501 0.01381
Na1 0.00028 0.00046 0.00088
Na2 -0.00014 0.00002 0.00129
Na3 0.00012 -0.00056 -0.00048
Na4 -0.00038 -0.00002 0.00188
Na5 -0.00061 0.00047 0.00060
Cu1 -0.00148 0.00121 -0.00082
Cu2 -0.00217 -0.00205 -0.00254
Cu3 -0.00067 0.00057 0.00215
Cu4 -0.00089 -0.00030 0.00136
Li1 -0.00005 0.00040 -0.00061
Li2 0.00070 0.00326 -0.00116
Li3 0.00027 0.00006 -0.00110
Li4 -0.00085 -0.00083 -0.00188
Li5 -0.00141 0.00236 -0.00055
Li6 0.00074 -0.00066 -0.00393
Li7 -0.00556 -0.00413 -0.02400
Li8 0.00191 -0.00065 -0.00435
Li9 0.00010 -0.00151 -0.00234
Li10 -0.00104 -0.00268 -0.00196
Li11 0.00008 -0.00037 0.00090
Li12 0.00227 0.00272 0.00081
Li13 -0.00029 -0.00020 -0.00072
Li14 -0.00169 0.00005 0.00389
Li15 0.00055 0.00011 -0.00013
Li16 0.00048 -0.00017 0.00259
Li17 -0.00023 -0.00032 0.00172
Li18 0.00157 -0.00011 0.00291
Li19 0.00031 -0.00004 0.00114
Ag1 0.00188 0.00170 0.00075
Ag2 -0.00032 -0.00073 0.00204
K1 -0.00012 0.00044 0.00038
K2 0.00064 -0.00031 0.00176
Cl1 -0.00032 -0.00045 -0.00138
Cl2 -0.00038 0.00052 0.00016
Cl3 -0.00002 -0.00011 -0.00185
Cl4 -0.00056 -0.00010 0.00223
Cl5 0.00135 -0.00013 -0.00204
Cl6 -0.00002 0.00093 -0.00086
Cl7 0.00000 0.00050 -0.00097
Cl8 -0.00045 0.00106 0.00218
Cl9 0.00032 0.00069 -0.00102
Cl10 0.00022 -0.00001 -0.00087
Cl11 0.00001 0.00023 -0.00206
Cl12 -0.00034 0.00122 -0.00044
Cl13 -0.00029 0.00011 -0.00079
Cl14 -0.00013 0.00043 -0.00108
Cl15 0.00533 -0.00002 0.00843
Cl16 0.00053 0.00008 -0.00129
Cl17 -0.00125 0.00087 0.00598
Cl18 0.00029 -0.00006 0.00036
Cl19 -0.00117 0.00019 0.00199
Cl20 -0.00039 0.00048 -0.00191
Cl21 0.00089 -0.00086 0.00311
Cl22 -0.00080 -0.00087 0.00055
Cl23 0.00172 0.00041 0.00348
Cl24 -0.00097 -0.00133 -0.00205
Cl25 0.00002 -0.00043 0.00073
Cl26 0.00178 0.00038 0.00460
Cl27 -0.00068 -0.00078 0.00104
Cl28 -0.00030 -0.00064 0.00015
Cl29 0.00070 -0.00058 -0.00035
Cl30 0.00114 0.00074 0.00349
Cl31 -0.00034 -0.00093 -0.00169
Cl32 0.00010 0.00025 0.00174

Li7 moved by -0.00303 -0.00501 -0.01381
Na1 0.00141 -0.00040 -0.00039
Na2 0.00017 -0.00051 -0.00027
Na3 -0.00018 0.00006 -0.00067
Na4 0.00018 -0.00041 0.00040
Na5 0.00042 -0.00044 -0.00071
Cu1 0.00045 -0.00190 -0.00030
Cu2 0.00252 0.00173 0.00104
Cu3 0.00075 0.00044 -0.00245
Cu4 -0.00048 -0.00044 -0.00018
Li1 -0.00007 -0.00009 0.00034
Li2 -0.00091 -0.00190 -0.00015
Li3 0.00015 -0.00065 -0.00013
Li4 -0.00146 0.00201 0.00151
Li5 0.00078 -0.00168 -0.00044
Li6 -0.00187 0.00009 0.00219
Li7 0.00466 0.00370 0.02202
Li8 -0.00144 0.00105 0.00184
Li9 -0.00003 0.00132 0.00046
Li10 0.00053 0.00242 0.00030
Li11 0.00022 -0.00039 0.00017
Li12 -0.00139 -0.00261 -0.00128
Li13 -0.00045 0.00039 -0.00045
Li14 0.00142 -0.00014 -0.00295
Li15 0.00042 -0.00016 -0.00039
Li16 -0.00002 -0.00070 0.00006
Li17 -0.00007 0.00025 -0.00011
Li18 -0.00096 0.00064 -0.00230
Li19 0.00041 0.00016 -0.00039
Ag1 -0.00205 -0.00240 -0.00187
Ag2 -0.00001 -0.00023 0.00011
K1 -0.00015 0.00010 -0.00050
K2 -0.00005 -0.00016 -0.00137
Cl1 0.00061 0.00088 0.00062
Cl2 0.00075 -0.00083 0.00049
Cl3 -0.00009 -0.00002 0.00013
Cl4 0.00024 0.00028 -0.00044
Cl5 0.00065 0.00003 0.00104
Cl6 0.00037 -0.00102 0.00109
Cl7 0.00003 0.00020 0.00037
Cl8 -0.00057 -0.00110 -0.00259
Cl9 0.00009 -0.00020 0.00042
Cl10 0.00022 -0.00001 0.00065
Cl11 -0.00142 -0.00107 -0.00037
Cl12 -0.00126 -0.00066 0.00056
Cl13 0.00043 -0.00096 -0.00013
Cl14 0.00022 0.00131 0.00039
Cl15 -0.00457 0.00156 -0.00630
Cl16 0.00038 -0.00010 0.00003
Cl17 0.00246 -0.00151 -0.00180
Cl18 -0.00007 0.00106 0.00054
Cl19 -0.00055 0.00019 -0.00058
Cl20 -0.00079 0.00060 -0.00010
Cl21 0.00044 0.00021 -0.00110
Cl22 -0.00009 0.00091 -0.00037
Cl23 0.00138 -0.00052 0.00095
Cl24 -0.00115 -0.00006 0.00037
Cl25 0.00006 0.00063 -0.00021
Cl26 -0.00008 -0.00126 -0.00274
Cl27 -0.00043 0.00058 0.00031
Cl28 -0.00054 0.00151 -0.00092
Cl29 0.00040 0.00023 -0.00021
Cl30 0.00014 -0.00114 -0.00299
Cl31 -0.00048 0.00120 0.00052
Cl32 0.00033 -0.00007 -0.00077

Li8 moved by 0.01500 -0.00002 0.00000
Na1 -0.00119 0.00045 -0.00097
Na2 -0.00010 0.00001 0.00068
Na3 -0.00002 -0.00007 -0.00052
Na4 -0.00014 -0.00021 0.00100
Na5 0.00075 0.00188 0.00128
Cu1 0.00018 0.00089 0.00027
Cu2 0.00070 -0.00052 -0.00062
Cu3 0.00112 0.00010 0.00198
Cu4 -0.00031 -0.00057 0.00038
Li1 -0.00140 -0.00205 0.00006
Li2 0.00025 0.00053 -0.00067
Li3 0.00082 0.00125 -0.00061
Li4 -0.00260 -0.00056 -0.00077
Li5 -0.00006 0.00015 -0.00045
Li6 0.00097 0.00195 -0.00154
Li7 0.00320 -0.00145 0.00051
Li8 -0.01909 -0.00112 0.00297
Li9 0.00364 -0.00104 0.00043
Li10 0.00140 0.00264 -0.00168
Li11 0.00017 -0.00026 0.00065
Li12 -0.00102 -0.00233 -0.00004
Li13 -0.00162 -0.00139 -0.00084
Li14 0.00255 -0.00063 -0.00072
Li15 0.00079 -0.00021 -0.00005
Li16 0.00023 -0.00062 0.00120
Li17 0.00009 0.00010 0.00077
Li18 -0.00259 0.00093 -0.00106
Li19 0.00154 -0.00016 0.00163
Ag1 0.00292 -0.00097 -0.00213
Ag2 -0.00064 -0.00066 0.00103
K1 -0.00009 0.00022 -0.00019
K2 0.00059 -0.00013 0.00003
Cl1 0.00094 0.00024 -0.00033
Cl2 0.00232 0.00037 -0.00127
Cl3 -0.00046 -0.00035 -0.00106
Cl4 0.00295 0.00011 0.00085
Cl5 0.00060 0.00007 0.00069
Cl6 0.00083 -0.00048 0.00065
Cl7 0.00033 0.00028 -0.00089
Cl8 0.00430 -0.00055 -0.00148
Cl9 -0.00005 0.00021 -0.00024
Cl10 0.00010 0.00001 -0.00013
Cl11 -0.00104 0.00048 -0.00159
Cl12 -0.00221 -0.00009 0.00021
Cl13 0.00063 -0.00079 0.00006
Cl14 0.00009 0.00107 0.00074
Cl15 -0.00106 0.00018 0.00090
Cl16 0.00030 0.00064 -0.00105
Cl17 0.00201 -0.00016 -0.00019
Cl18 0.00076 0.00024 0.00015
Cl19 -0.00055 0.00072 0.00222
Cl20 -0.00024 0.00053 -0.00139
Cl21 -0.00138 -0.00071 0.00011
Cl22 -0.00034 -0.00051 0.00025
Cl23 0.00424 0.00070 0.00174
Cl24 -0.00140 -0.00083 -0.00126
Cl25 -0.00032 0.00124 -0.00001
Cl26 0.00048 0.00070 0.00047
Cl27 -0.00051 -0.00053 0.00055
Cl28 -0.00078 0.00161 -0.00021
Cl29 0.00064 -0.00057 -0.00027
Cl30 -0.00163 -0.00061 -0.00024
Cl31 -0.00091 0.00102 -0.00027
Cl32 0.00033 -0.00047 0.00034

Li8 moved by -0.01500 0.00002 0.00000
Na1 0.00289 -0.00039 0.00146
Na2 0.00013 -0.00051 0.00034
Na3 -0.00005 -0.00043 -0.00063
Na4 -0.00007 -0.00022 0.00128
Na5 -0.00093 -0.00188 -0.00139
Cu1 -0.00123 -0.00157 -0.00140
Cu2 -0.00034 0.00020 -0.00086
Cu3 -0.00102 0.00091 -0.00229
Cu4 -0.00107 -0.00016 0.00080
Li1 0.00131 0.00237 -0.00033
Li2 -0.00046 0.00084 -0.00064
Li3 -0.00040 -0.00184 -0.00062
Li4 0.00027 0.00173 0.00039
Li5 -0.00057 0.00053 -0.00055
Li6 -0.00209 -0.00256 -0.00020
Li7 -0.00395 0.00081 -0.00238
Li8 0.01947 0.00157 -0.00531
Li9 -0.00359 0.00086 -0.00234
Li10 -0.00192 -0.00288 0.00000
Li11 0.00012 -0.00050 0.00042
Li12 0.00190 0.00246 -0.00042
Li13 0.00089 0.00157 -0.00032
Li14 -0.00283 0.00053 0.00169
Li15 0.00018 0.00016 -0.00047
Li16 0.00024 -0.00025 0.00145
Li17 -0.00039 -0.00017 0.00083
Li18 0.00320 -0.00040 0.00167
Li19 -0.00083 0.00028 -0.00087
Ag1 -0.00312 0.00025 0.00102
Ag2 0.00032 -0.00031 0.00113
K1 -0.00018 0.00032 0.00008
K2 -0.00001 -0.00033 0.00035
Cl1 -0.00065 0.00018 -0.00043
Cl2 -0.00204 -0.00065 0.00181
Cl3 0.00034 0.00022 -0.00065
Cl4 -0.00328 0.00006 0.00095
Cl5 0.00139 -0.00017 -0.00169
Cl6 -0.00048 0.00039 -0.00042
Cl7 -0.00029 0.00042 0.00030
Cl8 -0.00455 0.00029 0.00111
Cl9 0.00046 0.00028 -0.00036
Cl10 0.00034 -0.00004 -0.00009
Cl11 -0.00038 -0.00132 -0.00085
Cl12 0.00062 0.00064 -0.00010
Cl13 -0.00049 -0.00005 -0.00099
Cl14 0.00000 0.00067 -0.00143
Cl15 0.00142 0.00159 0.00076
Cl16 0.00061 -0.00066 -0.00021
Cl17 -0.00060 -0.00052 0.00437
Cl18 -0.00055 0.00076 0.00075
Cl19 -0.00153 -0.00024 -0.00059
Cl20 -0.00094 0.00055 -0.00062
Cl21 0.00270 -0.00002 0.00188
Cl22 -0.00054 0.00054 -0.00006
Cl23 -0.00114 -0.00081 0.00270
Cl24 -0.00072 -0.00055 -0.00041
Cl25 0.00039 -0.00105 0.00054
Cl26 0.00125 -0.00147 0.00139
Cl27 -0.00059 0.00032 0.00080
Cl28 -0.00006 -0.00075 -0.00057
Cl29 0.00045 0.00022 -0.00029
Cl30 0.00284 0.00024 0.00079
Cl31 0.00009 -0.00076 -0.00091
Cl32 0.00009 0.00065 0.00062

Li8 moved by 0.00396 0.01447 -0.00001
Na1 0.00069 -0.00089 0.00022
Na2 0.00022 -0.00037 0.00100
Na3 0.00003 0.00038 -0.00056
Na4 -0.00012 -0.00020 0.00113
Na5 0.00203 0.00033 0.00282
Cu1 0.00193 0.00018 0.00243
Cu2 0.00002 -0.00001 -0.00103
Cu3 -0.00014 0.00057 -0.00068
Cu4 -0.00071 -0.00036 0.00065
Li1 -0.00277 0.00168 0.00156
Li2 -0.00010 0.00135 -0.00055
Li3 0.00193 0.00610 -0.00054
Li4 -0.00295 0.00200 -0.00337
Li5 -0.00042 0.00092 -0.00032
Li6 0.00244 -0.00038 -0.00270
Li7 -0.00058 -0.00111 -0.00103
Li8 -0.00618 -0.02387 -0.00122
Li9 0.00005 -0.00091 -0.00106
Li10 0.00270 -0.00046 -0.00281
Li11 0.00031 0.00020 0.00046
Li12 -0.00228 0.00146 0.00175
Li13 -0.00193 0.00085 -0.00320
Li14 -0.00002 0.00003 0.00075
Li15 0.00038 0.00002 -0.00051
Li16 -0.00003 -0.00034 0.00150
Li17 0.00006 -0.00008 0.00066
Li18 0.00015 -0.00055 0.00035
Li19 0.00036 0.00017 0.00032
Ag1 0.00014 -0.00043 -0.00024
Ag2 -0.00040 -0.00037 0.00060
K1 -0.00001 0.00039 0.00008
K2 0.00040 -0.00029 0.00008
Cl1 0.00036 0.00008 -0.00142
Cl2 0.00089 0.00284 0.00017
Cl3 -0.00005 0.00006 -0.00096
Cl4 0.00091 0.00315 0.00116
Cl5 0.00104 0.00010 -0.00054
Cl6 -0.00005 -0.00001 0.00118
Cl7 0.00000 0.00029 -0.00032
Cl8 0.00034 0.00306 0.00006
Cl9 0.00022 0.00017 -0.00030
Cl10 0.00017 -0.00018 -0.00008
Cl11 -0.00068 -0.00041 -0.00112
Cl12 -0.00074 0.00052 0.00009
Cl13 -0.00012 -0.00057 0.00073
Cl14 0.00012 0.00096 -0.00035
Cl15 0.00027 0.00117 0.00093
Cl16 0.00047 0.00007 -0.00053
Cl17 0.00163 0.00163 0.00275
Cl18 0.00004 0.00047 -0.00075
Cl19 -0.00019 0.00308 0.00071
Cl20 -0.00058 0.00059 -0.00092
Cl21 -0.00045 0.00000 0.00059
Cl22 -0.00076 -0.00222 0.00036
Cl23 0.00237 0.00656 0.00123
Cl24 -0.00093 -0.00044 -0.00096
Cl25 0.00085 -0.00032 0.00046
Cl26 0.00178 -0.00094 0.00118
Cl27 -0.00098 -0.00197 0.00076
Cl28 -0.00037 0.00018 -0.00042
Cl29 0.00022 -0.00184 -0.00013
Cl30 -0.00027 0.00017 0.00009
Cl31 -0.00034 0.00006 -0.00064
Cl32 -0.00034 -0.00232 0.00052

Li8 moved by -0.00396 -0.01447 0.00001
Na1 0.00100 0.00095 0.00026
Na2 -0.00019 -0.00012 0.00002
Na3 -0.00009 -0.00087 -0.00058
Na4 -0.00009 -0.00022 0.00114
Na5 -0.00224 -0.00030 -0.00295
Cu1 -0.00295 -0.00087 -0.00352
Cu2 0.00034 -0.00031 -0.00044
Cu3 0.00022 0.00044 0.00036
Cu4 -0.00067 -0.00037 0.00052
Li1 0.00262 -0.00137 -0.00181
Li2 -0.00010 0.00000 -0.00075
Li3 -0.00151 -0.00669 -0.00070
Li4 0.00065 -0.00083 0.00304
Li5 -0.00022 -0.00023 -0.00068
Li6 -0.00360 -0.00018 0.00098
Li7 -0.00023 0.00049 -0.00086
Li8 0.00667 0.02414 -0.00131
Li9 0.00005 0.00072 -0.00082
Li10 -0.00319 0.00018 0.00112
Li11 -0.00001 -0.00096 0.00060
Li12 0.00321 -0.00132 -0.00223
Li13 0.00117 -0.00067 0.00200
Li14 -0.00029 -0.00012 0.00023
Li15 0.00060 -0.00007 -0.00002
Li16 0.00050 -0.00053 0.00115
Li17 -0.00036 0.00000 0.00094
Li18 0.00046 0.00108 0.00028
Li19 0.00037 -0.00005 0.00045
Ag1 -0.00031 -0.00030 -0.00088
Ag2 0.00008 -0.00060 0.00156
K1 -0.00025 0.00015 -0.00019
K2 0.00019 -0.00018 0.00031
Cl1 -0.00008 0.00034 0.00068
Cl2 -0.00050 -0.00315 0.00050
Cl3 -0.00007 -0.00019 -0.00075
Cl4 -0.00147 -0.00384 0.00065
Cl5 0.00096 -0.00019 -0.00047
Cl6 0.00039 -0.00007 -0.00094
Cl7 0.00003 0.00041 -0.00028
Cl8 -0.00117 -0.00316 -0.00002
Cl9 0.00020 0.00032 -0.00030
Cl10 0.00027 0.00016 -0.00014
Cl11 -0.00073 -0.00043 -0.00131
Cl12 -0.00085 0.00004 0.00003
Cl13 0.00026 -0.00027 -0.00167
Cl14 -0.00002 0.00078 -0.00033
Cl15 0.00009 0.00059 0.00073
Cl16 0.00044 -0.00009 -0.00073
Cl17 -0.00030 -0.00228 0.00136
Cl18 0.00018 0.00054 0.00164
Cl19 -0.00149 -0.00271 0.00068
Cl20 -0.00060 0.00049 -0.00108
Cl21 0.00174 -0.00070 0.00141
Cl22 -0.00013 0.00225 -0.00019
Cl23 0.00097 -0.00565 0.00317
Cl24 -0.00119 -0.00095 -0.00072
Cl25 -0.00077 0.00053 0.00007
Cl26 -0.00007 0.00016 0.00068
Cl27 -0.00014 0.00177 0.00059
Cl28 -0.00046 0.00069 -0.00036
Cl29 0.00088 0.00148 -0.00041
Cl30 0.00149 -0.00055 0.00047
Cl31 -0.00047 0.00019 -0.00054
Cl32 0.00078 0.00249 0.00043

Li8 moved by 0.00303 0.00501 0.01381
Na1 -0.00042 0.00004 0.00324
Na2 0.00008 0.00011 0.00169
Na3 -0.00004 0.00003 -0.00027
Na4 -0.00028 -0.00020 0.00158
Na5 0.00192 0.00264 0.00116
Cu1 0.00074 0.00151 0.00002
Cu2 0.00008 -0.00036 -0.00109
Cu3 0.00095 0.00007 0.00309
Cu4 -0.00068 -0.00024 0.00133
Li1 -0.00106 0.00199 -0.00033
Li2 0.00003 0.00106 -0.00113
Li3 0.00082 0.00203 -0.00077
Li4 -0.00242 -0.00150 -0.00171
Li5 -0.00030 0.00065 -0.00091
Li6 0.00014 -0.00135 -0.00244
Li7 0.00081 -0.00096 -0.00402
Li8 -0.00028 -0.00925 -0.01519
Li9 0.00181 -0.00097 -0.00408
Li10 0.00015 -0.00177 -0.00243
Li11 0.00025 -0.00024 0.00067
Li12 -0.00057 0.00222 -0.00014
Li13 -0.00142 -0.00248 -0.00167
Li14 -0.00097 0.00047 0.00147
Li15 0.00065 -0.00032 -0.00044
Li16 0.00000 -0.00022 0.00226
Li17 -0.00013 -0.00019 0.00165
Li18 -0.00135 0.00036 0.00371
Li19 0.00168 -0.00017 0.00290
Ag1 -0.00071 0.00002 0.00037
Ag2 -0.00054 -0.00093 0.00207
K1 -0.00014 0.00039 0.00049
K2 0.00045 -0.00044 0.00090
Cl1 0.00033 -0.00091 -0.00156
Cl2 -0.00087 0.00186 0.00074
Cl3 -0.00064 -0.00066 -0.00184
Cl4 0.00046 0.00088 0.00416
Cl5 0.00127 -0.00018 -0.00142
Cl6 0.00062 0.00094 -0.00037
Cl7 0.00018 0.00039 -0.00174
Cl8 -0.00042 0.00122 0.00343
Cl9 0.00012 0.00036 -0.00095
Cl10 0.00022 0.00005 -0.00063
Cl11 -0.00077 0.00074 -0.00235
Cl12 -0.00126 0.00092 -0.00010
Cl13 0.00046 0.00033 -0.00078
Cl14 -0.00004 0.00064 -0.00125
Cl15 -0.00019 0.00167 0.00102
Cl16 0.00038 0.00105 -0.00159
Cl17 -0.00053 0.00093 0.00128
Cl18 0.00007 -0.00049 -0.00056
Cl19 0.00064 0.00098 0.00316
Cl20 -0.00036 0.00062 -0.00217
Cl21 0.00039 -0.00054 0.00207
Cl22 -0.00047 -0.00093 0.00059
Cl23 0.00214 0.00233 0.00458
Cl24 -0.00155 -0.00105 -0.00184
Cl25 0.00003 0.00039 0.00136
Cl26 0.00102 -0.00038 0.00220
Cl27 -0.00076 -0.00073 0.00116
Cl28 -0.00036 -0.00017 -0.00036
Cl29 0.00054 -0.00081 0.00008
Cl30 0.00048 -0.00040 0.00137
Cl31 -0.00025 -0.00034 -0.00070
Cl32 -0.00011 -0.00073 0.00103

Li8 moved by -0.00303 -0.00501 -0.01381
Na1 0.00209 0.00002 -0.00271
Na2 -0.00005 -0.00061 -0.00067
Na3 -0.00003 -0.00052 -0.00089
Na4 0.00007 -0.00023 0.00070
Na5 -0.00213 -0.00266 -0.00127
Cu1 -0.00177 -0.00217 -0.00115
Cu2 0.00028 0.00004 -0.00039
Cu3 -0.00085 0.00094 -0.00339
Cu4 -0.00070 -0.00049 -0.00016
Li1 0.00094 -0.00168 0.00006
Li2 -0.00024 0.00029 -0.00018
Li3 -0.00040 -0.00262 -0.00047
Li4 0.00009 0.00266 0.00133
Li5 -0.00033 0.00004 -0.00008
Li6 -0.00125 0.00078 0.00069
Li7 -0.00160 0.00034 0.00211
Li8 0.00081 0.00966 0.01281
Li9 -0.00174 0.00079 0.00221
Li10 -0.00068 0.00149 0.00078
Li11 0.00004 -0.00053 0.00040
Li12 0.00147 -0.00208 -0.00031
Li13 0.00068 0.00268 0.00051
Li14 0.00067 -0.00056 -0.00048
Li15 0.00032 0.00027 -0.00008
Li16 0.00047 -0.00065 0.00039
Li17 -0.00017 0.00012 -0.00005
Li18 0.00199 0.00017 -0.00313
Li19 -0.00097 0.00029 -0.00216
Ag1 0.00054 -0.00074 -0.00150
Ag2 0.00022 -0.00004 0.00008
K1 -0.00012 0.00015 -0.00061
K2 0.00014 -0.00002 -0.00052
Cl1 -0.00004 0.00134 0.00080
Cl2 0.00106 -0.00212 -0.00041
Cl3 0.00053 0.00053 0.00013
Cl4 -0.00081 -0.00077 -0.00237
Cl5 0.00073 0.00008 0.00041
Cl6 -0.00028 -0.00103 0.00059
Cl7 -0.00015 0.00031 0.00115
Cl8 -0.00024 -0.00136 -0.00350
Cl9 0.00029 0.00012 0.00035
Cl10 0.00023 -0.00008 0.00041
Cl11 -0.00065 -0.00158 -0.00009
Cl12 -0.00033 -0.00036 0.00021
Cl13 -0.00031 -0.00117 -0.00015
Cl14 0.00014 0.00110 0.00056
Cl15 0.00054 0.00010 0.00065
Cl16 0.00053 -0.00108 0.00033
Cl17 0.00199 -0.00163 0.00305
Cl18 0.00014 0.00149 0.00146
Cl19 -0.00242 -0.00058 -0.00170
Cl20 -0.00082 0.00046 0.00016
Cl21 0.00092 -0.00018 -0.00007
Cl22 -0.00041 0.00096 -0.00041
Cl23 0.00098 -0.00236 -0.00016
Cl24 -0.00057 -0.00034 0.00016
Cl25 0.00004 -0.00019 -0.00084
Cl26 0.00071 -0.00039 -0.00034
Cl27 -0.00035 0.00053 0.00018
Cl28 -0.00048 0.00103 -0.00041
Cl29 0.00056 0.00046 -0.00064
Cl30 0.00073 0.00004 -0.00082
Cl31 -0.00056 0.00059 -0.00049
Cl32 0.00054 0.00091 -0.00006

Li9 moved by 0.01500 -0.00002 0.00000
Na1 0.00166 -0.00009 0.00115
Na2 -0.00002 -0.00044 0.00032
Na3 -0.00019 -0.00032 -0.00072
Na4 -0.00009 -0.00005 0.00124
Na5 -0.00149 -0.00245 -0.00017
Cu1 0.00193 -0.00146 -0.00044
Cu2 0.00025 0.00000 -0.00075
Cu3 0.00020 0.00056 -0.00021
Cu4 -0.00077 -0.00011 0.00070
Li1 0.00070 0.00213 0.00090
Li2 -0.00113 -0.00078 -0.00058
Li3 0.00047 -0.00040 -0.00056
Li4 -0.00087 0.00035 0.00000
Li5 0.00037 0.00208 -0.00049
Li6 -0.00191 -0.00144 -0.00141
Li7 0.00113 0.00126 -0.00178
Li8 0.00387 -0.00080 0.00024
Li9 -0.02011 0.00014 -0.00370
Li10 0.00303 -0.00098 -0.00051
Li11 0.00044 -0.00054 0.00065
Li12 0.00081 -0.00012 -0.00022
Li13 0.00126 0.00307 -0.00145
Li14 0.00103 0.00199 0.00168
Li15 -0.00087 -0.00177 -0.00049
Li16 0.00034 -0.00057 0.00119
Li17 0.00131 -0.00045 0.00242
Li18 0.00315 -0.00039 -0.00096
Li19 -0.00269 0.00058 -0.00080
Ag1 -0.00259 0.00021 -0.00119
Ag2 0.00010 -0.00028 0.00098
K1 -0.00007 0.00010 -0.00030
K2 -0.00004 -0.00034 0.00029
Cl1 -0.00037 0.00110 -0.00004
Cl2 0.00561 -0.00109 -0.00169
Cl3 0.00085 -0.00016 -0.00100
Cl4 -0.00053 0.00123 0.00062
Cl5 0.00045 -0.00050 -0.00089
Cl6 -0.00146 -0.00043 0.00033
Cl7 -0.00011 0.00033 0.00073
Cl8 -0.00257 -0.00034 -0.00030
Cl9 0.00057 0.00010 -0.00093
Cl10 0.00002 0.00079 -0.00044
Cl11 -0.00086 -0.00043 -0.00122
Cl12 0.00285 0.00003 0.00098
Cl13 -0.00003 0.00004 -0.00069
Cl14 0.00009 0.00073 -0.00096
Cl15 0.00055 0.00083 0.00132
Cl16 0.00123 -0.00051 -0.00008
Cl17 -0.00020 -0.00069 0.00210
Cl18 -0.00032 0.00045 0.00015
Cl19 0.00313 -0.00007 0.00086
Cl20 -0.00073 0.00053 -0.00098
Cl21 -0.00206 0.00108 0.00459
Cl22 -0.00069 0.00113 0.00027
Cl23 -0.00058 -0.00062 0.00139
Cl24 -0.00125 -0.00070 -0.00038
Cl25 0.00302 -0.00019 0.00039
Cl26 0.00082 -0.00079 0.00094
Cl27 -0.00094 0.00085 0.00065
Cl28 0.00006 0.00016 -0.00059
Cl29 0.00062 -0.00056 -0.00040
Cl30 0.00381 -0.00034 0.00029
Cl31 -0.00050 -0.00031 -0.00065
Cl32 0.00034 -0.00041 0.00063

Li9 moved by -0.01500 0.00002 0.00000
Na1 0.00003 0.00016 -0.00066
Na2 0.00005 -0.00005 0.00070
Na3 0.00012 -0.00018 -0.00043
Na4 -0.00012 -0.00038 0.00104
Na5 0.00129 0.00247 0.00007
Cu1 -0.00299 0.00078 -0.00068
Cu2 0.00011 -0.00032 -0.00074
Cu3 -0.00011 0.00044 -0.00009
Cu4 -0.00061 -0.00063 0.00048
Li1 -0.00083 -0.00182 -0.00116
Li2 0.00095 0.00214 -0.00073
Li3 -0.00005 -0.00018 -0.00067
Li4 -0.00145 0.00082 -0.00037
Li5 -0.00101 -0.00140 -0.00051
Li6 0.00078 0.00087 -0.00034
Li7 -0.00191 -0.00191 -0.00011
Li8 -0.00337 0.00118 -0.00275
Li9 0.01974 -0.00013 0.00235
Li10 -0.00358 0.00072 -0.00118
Li11 -0.00015 -0.00022 0.00042
Li12 0.00010 0.00025 -0.00025
Li13 -0.00201 -0.00286 0.00027
Li14 -0.00132 -0.00210 -0.00071
Li15 0.00186 0.00172 -0.00002
Li16 0.00013 -0.00031 0.00147
Li17 -0.00161 0.00037 -0.00081
Li18 -0.00253 0.00093 0.00157
Li19 0.00339 -0.00046 0.00155
Ag1 0.00242 -0.00094 0.00007
Ag2 -0.00042 -0.00068 0.00118
K1 -0.00020 0.00045 0.00019
K2 0.00062 -0.00012 0.00009
Cl1 0.00066 -0.00068 -0.00071
Cl2 -0.00468 0.00065 0.00193
Cl3 -0.00096 0.00003 -0.00071
Cl4 0.00020 -0.00106 0.00117
Cl5 0.00154 0.00040 -0.00012
Cl6 0.00180 0.00034 -0.00010
Cl7 0.00015 0.00037 -0.00132
Cl8 0.00181 0.00023 0.00030
Cl9 -0.00016 0.00039 0.00033
Cl10 0.00042 -0.00082 0.00022
Cl11 -0.00056 -0.00041 -0.00121
Cl12 -0.00463 0.00058 -0.00113
Cl13 0.00018 -0.00089 -0.00024
Cl14 0.00001 0.00101 0.00027
Cl15 -0.00019 0.00094 0.00035
Cl16 -0.00031 0.00048 -0.00118
Cl17 0.00155 0.00005 0.00200
Cl18 0.00054 0.00056 0.00075
Cl19 -0.00474 0.00042 0.00071
Cl20 -0.00044 0.00055 -0.00103
Cl21 0.00336 -0.00182 -0.00262
Cl22 -0.00019 -0.00111 -0.00009
Cl23 0.00368 0.00051 0.00304
Cl24 -0.00087 -0.00069 -0.00130
Cl25 -0.00294 0.00038 0.00013
Cl26 0.00090 0.00002 0.00093
Cl27 -0.00017 -0.00106 0.00071
Cl28 -0.00090 0.00070 -0.00019
Cl29 0.00048 0.00021 -0.00016
Cl30 -0.00262 -0.00009 0.00026
Cl31 -0.00033 0.00057 -0.00054
Cl32 0.00010 0.00058 0.00034

Li9 moved by 0.00396 0.01447 -0.00001
Na1 0.00088 0.00011 0.00023
Na2 -0.00014 -0.00022 0.00065
Na3 -0.00005 -0.00021 -0.00055
Na4 0.00002 0.00038 0.00111
Na5 -0.00283 0.00202 0.00198
Cu1 -0.00026 -0.00027 -0.00026
Cu2 0.00035 0.00051 -0.00077
Cu3 0.00013 0.00049 -0.00030
Cu4 -0.00043 -0.00047 0.00094
Li1 0.00228 0.00034 0.00309
Li2 -0.00263 0.00214 0.00136
Li3 0.00014 0.00028 -0.00040
Li4 -0.00126 0.00068 -0.00044
Li5 0.00141 0.00709 -0.00040
Li6 -0.00222 0.00091 -0.00370
Li7 0.00246 -0.00056 -0.00294
Li8 0.00026 -0.00062 -0.00139
Li9 -0.00505 -0.01991 -0.00127
Li10 -0.00020 -0.00094 -0.00102
Li11 0.00008 -0.00035 0.00024
Li12 0.00042 0.00071 -0.00007
Li13 0.00268 -0.00021 -0.00263
Li14 0.00210 -0.00018 0.00353
Li15 -0.00158 0.00098 -0.00340
Li16 0.00022 -0.00041 0.00133
Li17 -0.00005 0.00006 0.00085
Li18 0.00058 0.00032 0.00051
Li19 0.00007 -0.00077 0.00038
Ag1 -0.00024 -0.00102 -0.00055
Ag2 0.00008 -0.00053 0.00087
K1 -0.00020 0.00025 0.00007
K2 0.00014 -0.00020 -0.00011
Cl1 0.00015 0.00014 -0.00041
Cl2 0.00108 0.00300 0.00008
Cl3 0.00010 -0.00012 -0.00197
Cl4 0.00070 -0.00039 0.00114
Cl5 0.00097 0.00007 -0.00057
Cl6 0.00017 0.00022 0.00013
Cl7 0.00005 0.00055 -0.00029
Cl8 -0.00146 0.00034 -0.00024
Cl9 0.00020 0.00036 -0.00041
Cl10 0.00028 0.00011 -0.00001
Cl11 -0.00080 -0.00057 -0.00115
Cl12 0.00004 0.00319 0.00013
Cl13 0.00013 -0.00040 -0.00032
Cl14 -0.00002 0.00082 -0.00045
Cl15 -0.00006 0.00066 0.00211
Cl16 0.00018 0.00005 0.00063
Cl17 0.00063 -0.00017 0.00217
Cl18 0.00016 0.00056 0.00032
Cl19 -0.00008 0.00333 0.00061
Cl20 -0.00066 0.00037 -0.00095
Cl21 0.00098 0.00127 0.00093
Cl22 -0.00038 -0.00003 0.00003
Cl23 0.00058 0.00032 0.00196
Cl24 -0.00108 -0.00060 -0.00080
Cl25 0.00073 0.00340 0.00036
Cl26 0.00049 -0.00229 0.00096
Cl27 0.00040 -0.00058 0.00087
Cl28 -0.00026 0.00010 -0.00157
Cl29 0.00010 -0.00163 -0.00016
Cl30 0.00070 0.00098 0.00020
Cl31 -0.00089 -0.00166 -0.00065
Cl32 -0.00029 -0.00180 0.00044

Li9 moved by -0.00396 -0.01447 0.00001
Na1 0.00080 -0.00004 0.00025
Na2 0.00017 -0.00027 0.00036
Na3 -0.00001 -0.00029 -0.00059
Na4 -0.00023 -0.00081 0.00116
Na5 0.00268 -0.00202 -0.00211
Cu1 -0.00077 -0.00043 -0.00086
Cu2 0.00001 -0.00083 -0.00070
Cu3 -0.00004 0.00052 -0.00001
Cu4 -0.00095 -0.00026 0.00024
Li1 -0.00237 -0.00005 -0.00332
Li2 0.00240 -0.00078 -0.00264
Li3 0.00029 -0.00087 -0.00083
Li4 -0.00106 0.00049 0.00008
Li5 -0.00204 -0.00640 -0.00059
Li6 0.00112 -0.00148 0.00199
Li7 -0.00327 -0.00005 0.00106
Li8 0.00019 0.00103 -0.00115
Li9 0.00526 0.01962 -0.00069
Li10 -0.00030 0.00066 -0.00064
Li11 0.00022 -0.00041 0.00082
Li12 0.00048 -0.00057 -0.00040
Li13 -0.00339 0.00037 0.00144
Li14 -0.00241 0.00010 -0.00259
Li15 0.00253 -0.00103 0.00285
Li16 0.00024 -0.00047 0.00132
Li17 -0.00025 -0.00013 0.00077
Li18 0.00002 0.00022 0.00012
Li19 0.00064 0.00089 0.00039
Ag1 0.00007 0.00030 -0.00058
Ag2 -0.00040 -0.00044 0.00129
K1 -0.00007 0.00029 -0.00019
K2 0.00044 -0.00027 0.00050
Cl1 0.00014 0.00027 -0.00035
Cl2 -0.00077 -0.00330 0.00061
Cl3 -0.00022 -0.00002 0.00028
Cl4 -0.00103 0.00056 0.00066
Cl5 0.00102 -0.00017 -0.00043
Cl6 0.00017 -0.00029 0.00009
Cl7 -0.00001 0.00015 -0.00031
Cl8 0.00071 -0.00046 0.00024
Cl9 0.00021 0.00012 -0.00020
Cl10 0.00017 -0.00013 -0.00021
Cl11 -0.00062 -0.00027 -0.00129
Cl12 -0.00159 -0.00264 0.00005
Cl13 0.00001 -0.00044 -0.00061
Cl14 0.00012 0.00092 -0.00023
Cl15 0.00042 0.00110 -0.00046
Cl16 0.00073 -0.00006 -0.00189
Cl17 0.00071 -0.00049 0.00194
Cl18 0.00006 0.00045 0.00058
Cl19 -0.00169 -0.00294 0.00075
Cl20 -0.00052 0.00071 -0.00106
Cl21 0.00032 -0.00198 0.00107
Cl22 -0.00051 0.00007 0.00014
Cl23 0.00251 -0.00040 0.00248
Cl24 -0.00104 -0.00079 -0.00088
Cl25 -0.00048 -0.00236 0.00017
Cl26 0.00125 0.00152 0.00089
Cl27 -0.00150 0.00039 0.00048
Cl28 -0.00057 0.00076 0.00078
Cl29 0.00099 0.00128 -0.00039
Cl30 0.00025 -0.00208 0.00037
Cl31 0.00008 0.00191 -0.00052
Cl32 0.00071 0.00198 0.00051

Li9 moved by 0.00303 0.00501 0.01381
Na1 0.00184 -0.00031 0.00224
Na2 -0.00020 -0.00001 0.00132
Na3 -0.00017 -0.00016 -0.00003
Na4 -0.00004 -0.00008 0.00139
Na5 -0.00129 0.00242 -0.00003
Cu1 -0.00138 0.00045 -0.00040
Cu2 -0.00020 0.00022 -0.00068
Cu3 -0.00004 0.00039 0.00043
Cu4 -0.00048 -0.00002 0.00161
Li1 0.00182 0.00307 0.00077
Li2 -0.00113 0.00233 -0.00062
Li3 0.00028 -0.00001 -0.00108
Li4 -0.00108 0.00043 -0.00035
Li5 0.00036 0.00282 -0.00063
Li6 -0.00156 -0.00241 -0.00209
Li7 0.00011 -0.00125 -0.00262
Li8 0.00193 -0.00067 -0.00441
Li9 -0.00680 -0.00645 -0.02174
Li10 0.00156 -0.00112 -0.00359
Li11 0.00036 -0.00070 0.00034
Li12 0.00048 0.00046 -0.00072
Li13 0.00002 -0.00159 -0.00224
Li14 0.00172 0.00268 0.00143
Li15 -0.00068 -0.00260 -0.00167
Li16 0.00009 -0.00044 0.00181
Li17 0.00113 -0.00046 0.00351
Li18 -0.00046 0.00080 0.00128
Li19 -0.00107 0.00012 0.00379
Ag1 -0.00193 -0.00024 0.00252
Ag2 -0.00023 -0.00073 0.00204
K1 -0.00022 0.00051 0.00082
K2 0.00015 -0.00064 0.00114
Cl1 0.00026 -0.00025 -0.00050
Cl2 -0.00028 0.00128 0.00421
Cl3 -0.00012 -0.00117 -0.00225
Cl4 -0.00026 0.00036 0.00205
Cl5 0.00062 -0.00084 -0.00145
Cl6 -0.00047 0.00072 -0.00022
Cl7 0.00020 0.00036 -0.00120
Cl8 -0.00078 -0.00040 0.00113
Cl9 0.00034 0.00019 -0.00167
Cl10 0.00012 0.00118 -0.00078
Cl11 -0.00053 -0.00043 -0.00196
Cl12 0.00056 0.00109 0.00380
Cl13 -0.00008 0.00039 -0.00136
Cl14 -0.00013 0.00058 -0.00183
Cl15 0.00072 0.00192 0.00105
Cl16 0.00099 0.00105 -0.00102
Cl17 0.00019 0.00030 0.00192
Cl18 -0.00033 0.00004 -0.00009
Cl19 0.00184 0.00080 0.00489
Cl20 -0.00053 0.00059 -0.00167
Cl21 0.00317 -0.00057 0.00113
Cl22 -0.00042 -0.00064 0.00009
Cl23 0.00120 -0.00014 0.00368
Cl24 -0.00102 -0.00064 -0.00157
Cl25 0.00080 0.00118 0.00349
Cl26 0.00077 -0.00112 0.00164
Cl27 -0.00049 0.00025 0.00171
Cl28 -0.00028 -0.00098 -0.00119
Cl29 0.00030 -0.00063 0.00025
Cl30 0.00109 -0.00002 0.00344
Cl31 -0.00042 -0.00060 -0.00017
Cl32 0.00006 -0.00067 0.00094

Li9 moved by -0.00303 -0.00501 -0.01381
Na1 -0.00015 0.00038 -0.00174
Na2 0.00023 -0.00048 -0.00030
Na3 0.00010 -0.00033 -0.00113
Na4 -0.00017 -0.00035 0.00089
Na5 0.00111 -0.00241 -0.00007
Cu1 0.00035 -0.00113 -0.00072
Cu2 0.00056 -0.00055 -0.00080
Cu3 0.00013 0.00062 -0.00073
Cu4 -0.00089 -0.00071 -0.00043
Li1 -0.00192 -0.00273 -0.00104
Li2 0.00092 -0.00096 -0.00070
Li3 0.00014 -0.00058 -0.00016
Li4 -0.00124 0.00074 -0.00001
Li5 -0.00100 -0.00214 -0.00037
Li6 0.00043 0.00183 0.00034
Li7 -0.00088 0.00063 0.00071
Li8 -0.00145 0.00106 0.00186
Li9 0.00676 0.00625 0.01980
Li10 -0.00208 0.00085 0.00194
Li11 -0.00007 -0.00006 0.00073
Li12 0.00042 -0.00032 0.00026
Li13 -0.00078 0.00176 0.00108
Li14 -0.00203 -0.00280 -0.00044
Li15 0.00166 0.00256 0.00116
Li16 0.00038 -0.00043 0.00084
Li17 -0.00144 0.00039 -0.00191
Li18 0.00106 -0.00026 -0.00066
Li19 0.00181 0.00000 -0.00307
Ag1 0.00173 -0.00048 -0.00362
Ag2 -0.00009 -0.00024 0.00012
K1 -0.00006 0.00003 -0.00093
K2 0.00043 0.00018 -0.00076
Cl1 0.00003 0.00066 -0.00026
Cl2 0.00076 -0.00161 -0.00363
Cl3 0.00000 0.00106 0.00055
Cl4 -0.00007 -0.00018 -0.00024
Cl5 0.00138 0.00074 0.00044
Cl6 0.00082 -0.00080 0.00045
Cl7 -0.00017 0.00034 0.00060
Cl8 0.00003 0.00029 -0.00114
Cl9 0.00007 0.00029 0.00107
Cl10 0.00033 -0.00122 0.00056
Cl11 -0.00089 -0.00041 -0.00048
Cl12 -0.00250 -0.00044 -0.00414
Cl13 0.00022 -0.00122 0.00043
Cl14 0.00022 0.00116 0.00114
Cl15 -0.00036 -0.00015 0.00061
Cl16 -0.00008 -0.00108 -0.00025
Cl17 0.00115 -0.00095 0.00219
Cl18 0.00055 0.00097 0.00099
Cl19 -0.00321 -0.00052 -0.00292
Cl20 -0.00065 0.00048 -0.00034
Cl21 -0.00186 -0.00014 0.00089
Cl22 -0.00047 0.00067 0.00009
Cl23 0.00190 0.00004 0.00076
Cl24 -0.00109 -0.00075 -0.00010
Cl25 -0.00071 -0.00091 -0.00297
Cl26 0.00095 0.00035 0.00022
Cl27 -0.00063 -0.00046 -0.00036
Cl28 -0.00056 0.00183 0.00041
Cl29 0.00080 0.00028 -0.00081
Cl30 0.00010 -0.00040 -0.00289
Cl31 -0.00040 0.00086 -0.00102
Cl32 0.00037 0.00084 0.00003

Li10 moved by 0.01500 -0.00002 0.00000
Na1 0.00108 0.00014 0.00014
Na2 0.00002 -0.00022 0.00025
Na3 0.00015 -0.00044 -0.00078
Na4 0.00016 -0.00042 0.00124
Na5 0.00021 -0.00015 0.00000
Cu1 -0.00367 0.00027 -0.00267
Cu2 -0.00002 -0.00011 -0.00071
Cu3 -0.00026 0.00043 -0.00021
Cu4 -0.00090 -0.00054 0.00046
Li1 0.00250 -0.00057 -0.00109
Li2 0.00059 0.00209 0.00045
Li3 -0.00133 -0.00246 -0.00051
Li4 -0.00115 0.00070 -0.00011
Li5 0.00003 0.00021 -0.00044
Li6 -0.00033 -0.00051 -0.00067
Li7 -0.00151 -0.00125 -0.00122
Li8 0.00190 0.00278 -0.00211
Li9 0.00336 -0.00096 0.00063
Li10 -0.01999 -0.00031 0.00035
Li11 -0.00137 -0.00185 0.00022
Li12 0.00113 0.00172 -0.00020
Li13 0.00298 -0.00081 0.00060
Li14 -0.00168 -0.00263 0.00059
Li15 0.00234 0.00272 -0.00115
Li16 0.00027 -0.00023 0.00138
Li17 -0.00316 0.00057 -0.00097
Li18 0.00110 0.00219 0.00148
Li19 0.00294 -0.00042 -0.00095
Ag1 0.00101 -0.00077 0.00037
Ag2 0.00082 -0.00076 0.00230
K1 -0.00036 0.00054 0.00013
K2 0.00045 -0.00017 0.00001
Cl1 0.00022 -0.00025 -0.00037
Cl2 -0.00203 -0.00054 -0.00009
Cl3 -0.00058 0.00084 -0.00040
Cl4 -0.00011 -0.00036 0.00076
Cl5 0.00196 -0.00011 -0.00047
Cl6 0.00390 -0.00020 0.00063
Cl7 -0.00053 -0.00012 -0.00047
Cl8 0.00263 -0.00023 -0.00015
Cl9 0.00002 0.00042 0.00061
Cl10 0.00093 -0.00053 0.00050
Cl11 -0.00029 -0.00051 -0.00155
Cl12 0.00208 0.00026 0.00026
Cl13 -0.00003 -0.00041 -0.00047
Cl14 0.00002 0.00088 -0.00022
Cl15 0.00019 0.00139 0.00067
Cl16 -0.00095 -0.00042 -0.00028
Cl17 0.00109 -0.00046 0.00242
Cl18 0.00017 0.00047 0.00159
Cl19 -0.00227 -0.00017 0.00103
Cl20 -0.00060 0.00113 -0.00125
Cl21 0.00209 -0.00033 -0.00146
Cl22 0.00019 -0.00015 -0.00007
Cl23 0.00450 -0.00013 0.00296
Cl24 -0.00066 -0.00073 -0.00117
Cl25 -0.00203 -0.00041 -0.00033
Cl26 0.00094 -0.00087 0.00097
Cl27 0.00268 -0.00020 0.00062
Cl28 -0.00079 0.00006 -0.00045
Cl29 0.00027 0.00093 -0.00044
Cl30 0.00034 0.00098 -0.00017
Cl31 -0.00036 -0.00025 -0.00070
Cl32 -0.00028 0.00118 0.00073

Li10 moved by -0.01500 0.00002 0.00000
Na1 0.00061 -0.00008 0.00035
Na2 0.00002 -0.00028 0.00077
Na3 -0.00021 -0.00006 -0.00036
Na4 -0.00037 -0.00001 0.00103
Na5 -0.00039 0.00017 -0.00010
Cu1 0.00264 -0.00096 0.00154
Cu2 0.00038 -0.00022 -0.00077
Cu3 0.00035 0.00058 -0.00010
Cu4 -0.00048 -0.00019 0.00072
Li1 -0.00262 0.00088 0.00083
Li2 -0.00080 -0.00072 -0.00175
Li3 0.00177 0.00187 -0.00072
Li4 -0.00117 0.00047 -0.00026
Li5 -0.00067 0.00048 -0.00056
Li6 -0.00079 -0.00006 -0.00107
Li7 0.00071 0.00063 -0.00068
Li8 -0.00143 -0.00241 -0.00041
Li9 -0.00325 0.00075 -0.00250
Li10 0.01951 0.00003 -0.00189
Li11 0.00168 0.00108 0.00086
Li12 -0.00023 -0.00158 -0.00026
Li13 -0.00375 0.00101 -0.00179
Li14 0.00137 0.00252 0.00040
Li15 -0.00136 -0.00273 0.00062
Li16 0.00019 -0.00064 0.00127
Li17 0.00284 -0.00064 0.00257
Li18 -0.00048 -0.00167 -0.00087
Li19 -0.00222 0.00054 0.00169
Ag1 -0.00120 0.00005 -0.00149
Ag2 -0.00114 -0.00021 -0.00014
K1 0.00009 0.00000 -0.00024
K2 0.00013 -0.00029 0.00037
Cl1 0.00007 0.00068 -0.00040
Cl2 0.00240 0.00024 0.00075
Cl3 0.00046 -0.00096 -0.00130
Cl4 -0.00022 0.00054 0.00104
Cl5 0.00004 0.00002 -0.00054
Cl6 -0.00367 0.00014 -0.00059
Cl7 0.00056 0.00081 -0.00013
Cl8 -0.00339 0.00012 0.00014
Cl9 0.00040 0.00006 -0.00121
Cl10 -0.00049 0.00050 -0.00072
Cl11 -0.00113 -0.00033 -0.00089
Cl12 -0.00322 0.00018 -0.00041
Cl13 0.00017 -0.00043 -0.00046
Cl14 0.00007 0.00085 -0.00047
Cl15 0.00017 0.00038 0.00100
Cl16 0.00185 0.00040 -0.00098
Cl17 0.00024 -0.00019 0.00169
Cl18 0.00005 0.00053 -0.00070
Cl19 0.00056 0.00055 0.00038
Cl20 -0.00058 -0.00005 -0.00076
Cl21 -0.00072 -0.00040 0.00352
Cl22 -0.00108 0.00017 0.00026
Cl23 -0.00181 0.00013 0.00175
Cl24 -0.00146 -0.00066 -0.00051
Cl25 0.00210 0.00061 0.00085
Cl26 0.00079 0.00009 0.00089
Cl27 -0.00378 0.00001 0.00073
Cl28 -0.00005 0.00080 -0.00033
Cl29 0.00082 -0.00129 -0.00011
Cl30 0.00086 -0.00134 0.00072
Cl31 -0.00044 0.00051 -0.00048
Cl32 0.00071 -0.00101 0.00023

Li10 moved by 0.00396 0.01447 -0.00001
Na1 0.00095 -0.00002 0.00016
Na2 -0.00001 -0.00023 0.00054
Na3 -0.00020 -0.00022 -0.00043
Na4 -0.00020 -0.00012 0.00090
Na5 -0.00012 0.00068 0.00009
Cu1 -0.00077 -0.00103 -0.00051
Cu2 0.00020 -0.00009 -0.00070
Cu3 -0.00013 0.00058 -0.00054
Cu4 -0.00102 -0.00031 0.00080
Li1 0.00019 0.00018 0.00008
Li2 0.00191 0.00077 0.00224
Li3 -0.00266 0.00112 0.00155
Li4 -0.00104 0.00118 -0.00022
Li5 -0.00036 0.00100 -0.00033
Li6 -0.00068 -0.00020 -0.00115
Li7 -0.00204 0.00082 -0.00388
Li8 0.00332 -0.00016 -0.00339
Li9 0.00008 -0.00089 -0.00117
Li10 -0.00568 -0.02038 -0.00090
Li11 -0.00172 0.00079 -0.00280
Li12 0.00222 0.00672 -0.00024
Li13 -0.00036 -0.00078 -0.00075
Li14 -0.00293 0.00140 0.00251
Li15 0.00352 -0.00039 -0.00223
Li16 0.00039 0.00027 0.00126
Li17 -0.00037 -0.00099 0.00077
Li18 0.00237 0.00025 0.00342
Li19 0.00045 0.00009 0.00065
Ag1 -0.00001 -0.00032 -0.00053
Ag2 -0.00012 -0.00051 0.00111
K1 0.00002 0.00019 0.00024
K2 0.00042 -0.00025 0.00001
Cl1 -0.00031 -0.00153 -0.00042
Cl2 -0.00078 0.00031 0.00014
Cl3 -0.00004 -0.00012 -0.00089
Cl4 -0.00064 -0.00172 0.00099
Cl5 0.00129 -0.00020 -0.00166
Cl6 0.00108 0.00335 0.00017
Cl7 0.00006 0.00050 -0.00040
Cl8 0.00007 0.00208 -0.00008
Cl9 0.00030 0.00041 -0.00037
Cl10 -0.00013 0.00003 0.00118
Cl11 -0.00067 -0.00050 -0.00114
Cl12 -0.00007 0.00341 0.00005
Cl13 0.00005 -0.00057 -0.00044
Cl14 0.00008 0.00070 -0.00041
Cl15 0.00021 0.00084 0.00098
Cl16 0.00044 0.00030 -0.00059
Cl17 0.00058 -0.00037 0.00310
Cl18 0.00017 0.00065 0.00045
Cl19 -0.00084 0.00044 0.00076
Cl20 -0.00058 0.00062 -0.00086
Cl21 0.00120 0.00200 0.00101
Cl22 -0.00028 -0.00002 -0.00105
Cl23 0.00224 0.00271 0.00223
Cl24 -0.00102 -0.00081 -0.00074
Cl25 -0.00102 0.00050 0.00009
Cl26 0.00034 -0.00227 0.00087
Cl27 0.00032 0.00247 0.00075
Cl28 -0.00044 0.00046 -0.00054
Cl29 0.00162 -0.00057 0.00000
Cl30 0.00161 -0.00070 0.00047
Cl31 -0.00072 -0.00158 -0.00060
Cl32 0.00028 0.00002 0.00041

Li10 moved by -0.00396 -0.01447 0.00001
Na1 0.00074 0.00009 0.00033
Na2 0.00003 -0.00026 0.00047
Na3 0.00013 -0.00028 -0.00071
Na4 -0.00001 -0.00031 0.00137
Na5 -0.00007 -0.00065 -0.00020
Cu1 -0.00027 0.00034 -0.00063
Cu2 0.00016 -0.00023 -0.00077
Cu3 0.00022 0.00043 0.00024
Cu4 -0.00035 -0.00042 0.00038
Li1 -0.00029 0.00011 -0.00035
Li2 -0.00210 0.00058 -0.00351
Li3 0.00305 -0.00171 -0.00276
Li4 -0.00128 -0.00001 -0.00014
Li5 -0.00027 -0.00032 -0.00066
Li6 -0.00044 -0.00037 -0.00058
Li7 0.00127 -0.00144 0.00202
Li8 -0.00288 0.00057 0.00088
Li9 -0.00002 0.00071 -0.00071
Li10 0.00514 0.02014 -0.00085
Li11 0.00199 -0.00155 0.00383
Li12 -0.00132 -0.00658 -0.00022
Li13 -0.00036 0.00095 -0.00042
Li14 0.00267 -0.00149 -0.00155
Li15 -0.00252 0.00033 0.00169
Li16 0.00008 -0.00114 0.00138
Li17 0.00006 0.00092 0.00085
Li18 -0.00178 0.00029 -0.00284
Li19 0.00025 0.00003 0.00010
Ag1 -0.00018 -0.00040 -0.00060
Ag2 -0.00019 -0.00046 0.00107
K1 -0.00028 0.00035 -0.00036
K2 0.00016 -0.00021 0.00038
Cl1 0.00061 0.00195 -0.00032
Cl2 0.00117 -0.00063 0.00051
Cl3 -0.00008 -0.00002 -0.00082
Cl4 0.00032 0.00189 0.00080
Cl5 0.00070 0.00010 0.00066
Cl6 -0.00070 -0.00344 0.00011
Cl7 -0.00003 0.00020 -0.00020
Cl8 -0.00105 -0.00299 0.00009
Cl9 0.00011 0.00008 -0.00024
Cl10 0.00058 -0.00005 -0.00139
Cl11 -0.00075 -0.00034 -0.00130
Cl12 -0.00157 -0.00284 0.00009
Cl13 0.00010 -0.00028 -0.00049
Cl14 0.00001 0.00104 -0.00028
Cl15 0.00014 0.00092 0.00069
Cl16 0.00047 -0.00031 -0.00067
Cl17 0.00076 -0.00029 0.00100
Cl18 0.00004 0.00035 0.00046
Cl19 -0.00087 -0.00006 0.00065
Cl20 -0.00060 0.00046 -0.00115
Cl21 0.00011 -0.00272 0.00098
Cl22 -0.00060 0.00006 0.00121
Cl23 0.00092 -0.00282 0.00218
Cl24 -0.00110 -0.00058 -0.00093
Cl25 0.00108 -0.00028 0.00043
Cl26 0.00138 0.00150 0.00098
Cl27 -0.00121 -0.00188 0.00063
Cl28 -0.00039 0.00041 -0.00025
Cl29 -0.00052 0.00023 -0.00055
Cl30 -0.00042 0.00033 0.00008
Cl31 -0.00010 0.00184 -0.00057
Cl32 0.00015 0.00016 0.00055

Li10 moved by 0.00303 0.00501 0.01381
Na1 0.00083 -0.00029 0.00094
Na2 -0.00012 -0.00012 0.00111
Na3 -0.00018 0.00008 0.00028
Na4 0.00000 -0.00048 0.00111
Na5 -0.00013 0.00038 -0.00041
Cu1 -0.00193 0.00043 0.00148
Cu2 -0.00033 0.00006 -0.00037
Cu3 -0.00026 0.00022 0.00061
Cu4 -0.00106 -0.00010 0.00123
Li1 -0.00089 0.00067 0.00044
Li2 0.00165 0.00286 0.00013
Li3 -0.00094 0.00170 -0.00056
Li4 -0.00114 0.00095 -0.00006
Li5 -0.00028 0.00068 -0.00097
Li6 -0.00047 -0.00040 -0.00104
Li7 -0.00121 -0.00226 -0.00230
Li8 0.00073 -0.00130 -0.00294
Li9 0.00073 -0.00073 -0.00359
Li10 -0.00317 -0.00754 -0.01857
Li11 -0.00089 -0.00314 -0.00088
Li12 0.00118 0.00260 -0.00041
Li13 0.00122 -0.00080 -0.00348
Li14 -0.00117 0.00201 0.00057
Li15 0.00095 -0.00146 -0.00197
Li16 0.00038 -0.00031 0.00161
Li17 -0.00206 0.00003 0.00420
Li18 0.00223 0.00313 0.00137
Li19 -0.00018 0.00047 0.00122
Ag1 0.00167 -0.00107 0.00195
Ag2 0.00093 -0.00095 0.00378
K1 -0.00001 0.00076 0.00133
K2 0.00037 -0.00050 0.00097
Cl1 0.00007 -0.00050 -0.00003
Cl2 -0.00016 -0.00029 0.00158
Cl3 0.00001 -0.00053 -0.00108
Cl4 -0.00037 -0.00061 0.00138
Cl5 0.00136 -0.00137 -0.00165
Cl6 0.00129 0.00106 0.00377
Cl7 -0.00058 -0.00063 -0.00123
Cl8 0.00007 0.00054 0.00303
Cl9 0.00038 0.00013 -0.00111
Cl10 0.00084 0.00132 -0.00016
Cl11 -0.00030 -0.00040 -0.00243
Cl12 0.00019 0.00125 0.00300
Cl13 0.00007 -0.00042 -0.00119
Cl14 0.00006 0.00077 -0.00093
Cl15 0.00030 0.00186 0.00042
Cl16 0.00004 0.00059 -0.00069
Cl17 0.00097 0.00051 0.00179
Cl18 0.00023 0.00043 -0.00022
Cl19 -0.00133 0.00087 0.00094
Cl20 -0.00045 0.00164 -0.00194
Cl21 -0.00023 0.00062 -0.00034
Cl22 -0.00045 -0.00137 -0.00075
Cl23 0.00115 0.00114 0.00493
Cl24 -0.00076 -0.00052 -0.00222
Cl25 -0.00018 0.00012 0.00139
Cl26 0.00077 -0.00120 0.00142
Cl27 0.00018 0.00093 0.00372
Cl28 -0.00082 -0.00052 -0.00093
Cl29 0.00062 0.00021 0.00093
Cl30 0.00080 -0.00026 0.00132
Cl31 -0.00058 -0.00044 -0.00006
Cl32 0.00035 -0.00053 0.00061

Li10 moved by -0.00303 -0.00501 -0.01381
Na1 0.00086 0.00035 -0.00045
Na2 0.00014 -0.00038 -0.00009
Na3 0.00011 -0.00057 -0.00143
Na4 -0.00021 0.00006 0.00117
Na5 -0.00005 -0.00036 0.00031
Cu1 0.00087 -0.00110 -0.00260
Cu2 0.00070 -0.00038 -0.00111
Cu3 0.00036 0.00079 -0.00091
Cu4 -0.00031 -0.00063 -0.00005
Li1 0.00079 -0.00037 -0.00071
Li2 -0.00185 -0.00148 -0.00144
Li3 0.00136 -0.00229 -0.00069
Li4 -0.00118 0.00022 -0.00031
Li5 -0.00036 0.00000 -0.00002
Li6 -0.00065 -0.00017 -0.00070
Li7 0.00042 0.00162 0.00039
Li8 -0.00024 0.00170 0.00039
Li9 -0.00065 0.00054 0.00170
Li10 0.00289 0.00714 0.01724
Li11 0.00119 0.00239 0.00196
Li12 -0.00028 -0.00246 -0.00005
Li13 -0.00197 0.00099 0.00233
Li14 0.00088 -0.00210 0.00042
Li15 0.00001 0.00141 0.00146
Li16 0.00009 -0.00057 0.00105
Li17 0.00178 -0.00010 -0.00263
Li18 -0.00164 -0.00263 -0.00076
Li19 0.00088 -0.00035 -0.00046
Ag1 -0.00184 0.00035 -0.00306
Ag2 -0.00125 -0.00002 -0.00162
K1 -0.00025 -0.00022 -0.00145
K2 0.00021 0.00004 -0.00058
Cl1 0.00022 0.00092 -0.00074
Cl2 0.00053 -0.00001 -0.00094
Cl3 -0.00012 0.00040 -0.00063
Cl4 0.00004 0.00078 0.00042
Cl5 0.00063 0.00128 0.00065
Cl6 -0.00129 -0.00106 -0.00410
Cl7 0.00061 0.00133 0.00063
Cl8 -0.00085 -0.00071 -0.00305
Cl9 0.00003 0.00035 0.00050
Cl10 -0.00040 -0.00135 -0.00006
Cl11 -0.00112 -0.00044 -0.00001
Cl12 -0.00173 -0.00071 -0.00293
Cl13 0.00008 -0.00042 0.00026
Cl14 0.00003 0.00097 0.00025
Cl15 0.00005 -0.00009 0.00124
Cl16 0.00088 -0.00061 -0.00057
Cl17 0.00037 -0.00116 0.00232
Cl18 -0.00001 0.00058 0.00113
Cl19 -0.00040 -0.00048 0.00048
Cl20 -0.00073 -0.00057 -0.00006
Cl21 0.00167 -0.00136 0.00259
Cl22 -0.00043 0.00139 0.00093
Cl23 0.00187 -0.00122 -0.00044
Cl24 -0.00136 -0.00087 0.00054
Cl25 0.00025 0.00008 -0.00086
Cl26 0.00096 0.00043 0.00045
Cl27 -0.00127 -0.00104 -0.00237
Cl28 -0.00002 0.00138 0.00015
Cl29 0.00048 -0.00056 -0.00149
Cl30 0.00041 -0.00011 -0.00076
Cl31 -0.00023 0.00070 -0.00113
Cl32 0.00008 0.00071 0.00035

Li11 moved by 0.01500 -0.00002 0.00000
Na1 0.00130 -0.00017 0.00093
Na2 -0.00094 -0.00105 0.00038
Na3 -0.00006 -0.00021 -0.00080
Na4 0.00332 -0.00123 0.00265
Na5 -0.00122 -0.00241 -0.00013
Cu1 -0.00095 -0.00050 -0.00065
Cu2 0.00032 -0.00023 -0.00068
Cu3 -0.00142 0.00073 0.00027
Cu4 -0.00056 -0.00059 0.00088
Li1 0.00023 0.00040 -0.00030
Li2 0.00118 0.00045 0.00060
Li3 -0.00290 0.00031 -0.00209
Li4 -0.00132 0.00087 -0.00013
Li5 0.00237 -0.00033 -0.00171
Li6 -0.00057 -0.00061 -0.00102
Li7 -0.00035 -0.00031 -0.00103
Li8 0.00026 0.00036 -0.00121
Li9 0.00034 -0.00025 -0.00072
Li10 -0.00179 -0.00164 -0.00108
Li11 -0.03213 0.00343 0.01184
Li12 0.00119 0.00202 0.00094
Li13 0.00171 0.00317 -0.00131
Li14 0.00008 -0.00017 0.00055
Li15 0.00439 -0.00105 0.00139
Li16 0.00195 0.00277 0.00040
Li17 -0.00178 -0.00305 0.00075
Li18 0.00096 0.00189 0.00030
Li19 0.00075 -0.00010 0.00034
Ag1 0.00022 -0.00037 -0.00064
Ag2 0.00042 0.00083 0.00223
K1 -0.00016 0.00042 0.00002
K2 0.00156 -0.00039 -0.00104
Cl1 0.00265 -0.00153 -0.00050
Cl2 0.00017 -0.00053 0.00023
Cl3 -0.00044 0.00091 -0.00118
Cl4 0.00062 0.00004 0.00086
Cl5 0.00108 -0.00056 -0.00061
Cl6 0.00346 0.00075 -0.00024
Cl7 0.00001 0.00000 -0.00026
Cl8 -0.00029 -0.00051 -0.00001
Cl9 -0.00014 0.00097 -0.00006
Cl10 0.01350 -0.00269 -0.00779
Cl11 0.00009 -0.00049 -0.00113
Cl12 -0.00117 0.00155 -0.00034
Cl13 -0.00027 -0.00054 -0.00068
Cl14 -0.00051 0.00080 -0.00038
Cl15 0.00013 0.00103 0.00106
Cl16 -0.00179 -0.00037 -0.00108
Cl17 0.00089 -0.00038 0.00178
Cl18 0.00024 0.00071 0.00039
Cl19 -0.00098 0.00021 0.00075
Cl20 0.00016 0.00054 -0.00474
Cl21 0.00064 0.00011 0.00067
Cl22 -0.00001 -0.00007 -0.00068
Cl23 0.00221 -0.00053 0.00282
Cl24 -0.00058 -0.00114 0.00003
Cl25 -0.00146 -0.00028 0.00039
Cl26 0.00038 -0.00074 0.00058
Cl27 0.00258 -0.00005 0.00099
Cl28 -0.00065 0.00038 -0.00037
Cl29 0.00549 -0.00083 -0.00143
Cl30 0.00008 0.00065 0.00044
Cl31 -0.00260 -0.00053 -0.00129
Cl32 0.00009 0.00012 0.00189

Li11 moved by -0.01500 0.00002 0.00000
Na1 0.00039 0.00023 -0.00044
Na2 0.00098 0.00055 0.00065
Na3 0.00000 -0.00029 -0.00035
Na4 -0.00356 0.00083 -0.00039
Na5 0.00105 0.00244 0.00002
Cu1 -0.00008 -0.00018 -0.00046
Cu2 0.00004 -0.00010 -0.00080
Cu3 0.00151 0.00028 -0.00057
Cu4 -0.00082 -0.00014 0.00029
Li1 -0.00035 -0.00010 0.00004
Li2 -0.00139 0.00091 -0.00191
Li3 0.00333 -0.00090 0.00086
Li4 -0.00100 0.00030 -0.00024
Li5 -0.00301 0.00101 0.00072
Li6 -0.00055 0.00003 -0.00072
Li7 -0.00044 -0.00031 -0.00086
Li8 0.00021 0.00004 -0.00132
Li9 -0.00026 0.00006 -0.00117
Li10 0.00126 0.00138 -0.00060
Li11 0.03196 -0.00403 -0.01063
Li12 -0.00029 -0.00187 -0.00140
Li13 -0.00246 -0.00302 0.00016
Li14 -0.00037 0.00008 0.00043
Li15 -0.00339 0.00099 -0.00190
Li16 -0.00148 -0.00361 0.00225
Li17 0.00146 0.00296 0.00085
Li18 -0.00035 -0.00136 0.00031
Li19 -0.00003 0.00021 0.00041
Ag1 -0.00041 -0.00036 -0.00048
Ag2 -0.00073 -0.00180 -0.00008
K1 -0.00011 0.00013 -0.00013
K2 -0.00097 -0.00007 0.00141
Cl1 -0.00234 0.00195 -0.00026
Cl2 0.00020 0.00022 0.00042
Cl3 0.00032 -0.00104 -0.00053
Cl4 -0.00096 0.00013 0.00094
Cl5 0.00092 0.00046 -0.00040
Cl6 -0.00311 -0.00084 0.00047
Cl7 0.00001 0.00070 -0.00034
Cl8 -0.00047 0.00039 0.00001
Cl9 0.00055 -0.00048 -0.00054
Cl10 -0.01210 0.00239 0.00691
Cl11 -0.00151 -0.00034 -0.00131
Cl12 -0.00042 -0.00099 0.00045
Cl13 0.00041 -0.00030 -0.00025
Cl14 0.00060 0.00094 -0.00030
Cl15 0.00023 0.00074 0.00060
Cl16 0.00271 0.00036 -0.00018
Cl17 0.00044 -0.00027 0.00233
Cl18 -0.00003 0.00029 0.00051
Cl19 -0.00074 0.00018 0.00067
Cl20 -0.00138 0.00054 0.00273
Cl21 0.00068 -0.00083 0.00133
Cl22 -0.00087 0.00010 0.00086
Cl23 0.00089 0.00044 0.00162
Cl24 -0.00154 -0.00026 -0.00170
Cl25 0.00153 0.00048 0.00013
Cl26 0.00136 -0.00003 0.00128
Cl27 -0.00358 -0.00018 0.00051
Cl28 -0.00019 0.00049 -0.00042
Cl29 -0.00499 0.00064 0.00126
Cl30 0.00113 -0.00103 0.00011
Cl31 0.00178 0.00078 0.00010
Cl32 0.00034 0.00006 -0.00094

Li11 moved by 0.00396 0.01447 -0.00001
Na1 0.00088 0.00006 0.00023
Na2 -0.00120 0.00070 -0.00192
Na3 0.00002 -0.00024 -0.00050
Na4 -0.00026 -0.00096 0.00097
Na5 -0.00252 0.00154 0.00169
Cu1 -0.00074 -0.00033 -0.00084
Cu2 0.00002 -0.00013 -0.00053
Cu3 -0.00009 0.00012 -0.00020
Cu4 -0.00084 -0.00023 0.00033
Li1 0.00016 0.00007 -0.00025
Li2 -0.00001 0.00081 -0.00059
Li3 -0.00006 -0.00104 -0.00046
Li4 -0.00097 0.00050 0.00018
Li5 -0.00013 0.00039 -0.00027
Li6 -0.00078 -0.00026 -0.00068
Li7 -0.00042 -0.00032 -0.00094
Li8 0.00036 0.00078 -0.00132
Li9 -0.00004 -0.00006 -0.00121
Li10 -0.00206 0.00103 -0.00403
Li11 -0.00463 -0.01737 0.00039
Li12 0.00259 0.00027 0.00280
Li13 0.00269 -0.00033 -0.00245
Li14 -0.00018 0.00056 0.00063
Li15 0.00059 -0.00075 -0.00042
Li16 0.00363 -0.00089 -0.00077
Li17 -0.00316 0.00109 0.00265
Li18 0.00204 0.00682 0.00031
Li19 0.00043 0.00059 0.00050
Ag1 0.00006 -0.00035 -0.00077
Ag2 0.00140 -0.00067 0.00373
K1 -0.00012 0.00067 -0.00006
K2 0.00045 -0.00034 0.00027
Cl1 -0.00111 -0.00243 -0.00012
Cl2 -0.00028 -0.00169 0.00051
Cl3 0.00070 -0.00062 -0.00065
Cl4 0.00001 -0.00012 -0.00011
Cl5 0.00059 -0.00207 -0.00050
Cl6 0.00113 0.00395 -0.00052
Cl7 -0.00055 -0.00150 -0.00032
Cl8 -0.00079 -0.00176 0.00004
Cl9 0.00017 0.00004 -0.00027
Cl10 0.00128 0.00313 -0.00020
Cl11 -0.00046 -0.00028 -0.00179
Cl12 0.00010 -0.00007 0.00024
Cl13 0.00010 -0.00033 -0.00063
Cl14 0.00000 0.00089 -0.00030
Cl15 0.00024 0.00105 0.00079
Cl16 -0.00032 0.00026 -0.00073
Cl17 0.00064 -0.00036 0.00201
Cl18 0.00012 0.00047 0.00064
Cl19 -0.00090 0.00005 0.00074
Cl20 0.00025 0.00317 -0.00066
Cl21 0.00074 -0.00028 0.00107
Cl22 -0.00043 0.00010 0.00001
Cl23 0.00138 -0.00002 0.00322
Cl24 -0.00135 -0.00039 0.00000
Cl25 0.00004 0.00034 0.00028
Cl26 0.00086 -0.00028 0.00079
Cl27 0.00028 0.00307 0.00071
Cl28 -0.00042 0.00035 -0.00040
Cl29 0.00143 0.00317 -0.00025
Cl30 0.00063 -0.00032 0.00024
Cl31 -0.00144 0.00047 -0.00073
Cl32 0.00024 0.00023 0.00047

Li11 moved by -0.00396 -0.01447 0.00001
Na1 0.00082 0.00000 0.00027
Na2 0.00122 -0.00120 0.00291
Na3 -0.00009 -0.00025 -0.00066
Na4 0.00006 0.00052 0.00131
Na5 0.00230 -0.00152 -0.00178
Cu1 -0.00029 -0.00035 -0.00028
Cu2 0.00035 -0.00019 -0.00095
Cu3 0.00017 0.00089 -0.00010
Cu4 -0.00053 -0.00051 0.00084
Li1 -0.00028 0.00024 -0.00002
Li2 -0.00021 0.00055 -0.00073
Li3 0.00049 0.00045 -0.00079
Li4 -0.00135 0.00067 -0.00054
Li5 -0.00049 0.00029 -0.00073
Li6 -0.00035 -0.00032 -0.00105
Li7 -0.00036 -0.00031 -0.00094
Li8 0.00011 -0.00039 -0.00120
Li9 0.00011 -0.00012 -0.00067
Li10 0.00157 -0.00129 0.00241
Li11 0.00515 0.01714 0.00071
Li12 -0.00167 -0.00015 -0.00322
Li13 -0.00346 0.00053 0.00130
Li14 -0.00010 -0.00065 0.00036
Li15 0.00036 0.00071 -0.00010
Li16 -0.00313 -0.00001 0.00339
Li17 0.00289 -0.00115 -0.00107
Li18 -0.00142 -0.00628 0.00030
Li19 0.00028 -0.00047 0.00024
Ag1 -0.00025 -0.00037 -0.00035
Ag2 -0.00173 -0.00028 -0.00160
K1 -0.00014 -0.00013 -0.00006
K2 0.00013 -0.00012 0.00012
Cl1 0.00151 0.00325 -0.00065
Cl2 0.00067 0.00138 0.00013
Cl3 -0.00081 0.00050 -0.00105
Cl4 -0.00034 0.00031 0.00190
Cl5 0.00139 0.00197 -0.00049
Cl6 -0.00103 -0.00497 0.00073
Cl7 0.00059 0.00219 -0.00026
Cl8 0.00002 0.00165 -0.00006
Cl9 0.00024 0.00044 -0.00033
Cl10 -0.00098 -0.00313 0.00007
Cl11 -0.00096 -0.00057 -0.00064
Cl12 -0.00170 0.00062 -0.00013
Cl13 0.00004 -0.00051 -0.00030
Cl14 0.00010 0.00085 -0.00039
Cl15 0.00012 0.00072 0.00088
Cl16 0.00124 -0.00030 -0.00053
Cl17 0.00070 -0.00029 0.00209
Cl18 0.00009 0.00053 0.00026
Cl19 -0.00082 0.00033 0.00067
Cl20 -0.00143 -0.00210 -0.00137
Cl21 0.00057 -0.00045 0.00093
Cl22 -0.00046 -0.00007 0.00018
Cl23 0.00173 -0.00009 0.00121
Cl24 -0.00077 -0.00099 -0.00167
Cl25 0.00004 -0.00015 0.00025
Cl26 0.00087 -0.00049 0.00107
Cl27 -0.00141 -0.00328 0.00060
Cl28 -0.00042 0.00051 -0.00037
Cl29 -0.00027 -0.00354 -0.00034
Cl30 0.00057 -0.00005 0.00031
Cl31 0.00061 -0.00020 -0.00045
Cl32 0.00019 -0.00006 0.00050

Li11 moved by 0.00303 0.00501 0.01381
Na1 0.00148 -0.00038 0.00186
Na2 -0.00057 -0.00198 -0.00014
Na3 -0.00007 -0.00009 -0.00002
Na4 0.00102 -0.00098 -0.00102
Na5 -0.00107 0.00203 0.00001
Cu1 -0.00075 -0.00071 0.00008
Cu2 -0.00009 0.00005 0.00030
Cu3 -0.00132 0.00067 0.00197
Cu4 -0.00071 -0.00042 0.00024
Li1 -0.00010 0.00000 0.00053
Li2 0.00145 0.00045 0.00199
Li3 -0.00159 -0.00006 0.00286
Li4 -0.00103 0.00103 0.00093
Li5 -0.00094 0.00085 0.00029
Li6 -0.00078 -0.00008 -0.00009
Li7 -0.00058 -0.00023 -0.00058
Li8 0.00039 0.00032 -0.00113
Li9 0.00015 -0.00041 -0.00113
Li10 -0.00136 -0.00299 -0.00222
Li11 0.00508 -0.00884 -0.01610
Li12 0.00237 0.00298 0.00070
Li13 0.00020 -0.00151 -0.00235
Li14 -0.00019 0.00029 0.00017
Li15 0.00192 -0.00082 -0.00361
Li16 0.00060 -0.00202 -0.00020
Li17 -0.00142 0.00202 0.00096
Li18 0.00101 0.00275 0.00023
Li19 0.00049 0.00041 0.00002
Ag1 -0.00011 -0.00049 0.00032
Ag2 0.00141 0.00166 0.00251
K1 -0.00008 0.00041 0.00036
K2 0.00004 -0.00009 0.00091
Cl1 -0.00006 -0.00084 0.00287
Cl2 -0.00013 -0.00066 0.00089
Cl3 0.00001 -0.00012 -0.00002
Cl4 -0.00003 -0.00111 -0.00025
Cl5 0.00076 -0.00078 -0.00013
Cl6 0.00089 0.00193 0.00288
Cl7 -0.00008 -0.00028 -0.00013
Cl8 -0.00040 -0.00076 0.00039
Cl9 0.00028 -0.00020 -0.00032
Cl10 -0.00442 0.00259 0.00555
Cl11 -0.00020 -0.00114 -0.00238
Cl12 -0.00068 0.00046 0.00123
Cl13 -0.00029 -0.00085 -0.00171
Cl14 -0.00033 0.00140 -0.00047
Cl15 0.00027 0.00083 0.00014
Cl16 0.00030 -0.00004 0.00055
Cl17 0.00069 -0.00031 0.00091
Cl18 0.00020 0.00103 -0.00032
Cl19 -0.00084 0.00027 0.00020
Cl20 -0.00244 0.00134 -0.00472
Cl21 0.00050 0.00053 0.00005
Cl22 -0.00025 -0.00006 -0.00142
Cl23 0.00194 0.00090 0.00185
Cl24 -0.00049 0.00000 -0.00132
Cl25 -0.00056 0.00077 0.00015
Cl26 0.00025 -0.00114 -0.00013
Cl27 -0.00001 0.00121 0.00420
Cl28 -0.00043 0.00040 -0.00103
Cl29 0.00012 0.00142 0.00344
Cl30 0.00075 -0.00064 0.00018
Cl31 -0.00058 0.00003 0.00060
Cl32 0.00041 -0.00005 -0.00033

Li11 moved by -0.00303 -0.00501 -0.01381
Na1 0.00020 0.00045 -0.00138
Na2 0.00060 0.00149 0.00117
Na3 0.00000 -0.00040 -0.00113
Na4 -0.00123 0.00055 0.00332
Na5 0.00087 -0.00201 -0.00012
Cu1 -0.00029 0.00002 -0.00120
Cu2 0.00045 -0.00038 -0.00178
Cu3 0.00143 0.00033 -0.00229
Cu4 -0.00066 -0.00031 0.00094
Li1 -0.00001 0.00031 -0.00079
Li2 -0.00165 0.00091 -0.00329
Li3 0.00199 -0.00054 -0.00406
Li4 -0.00129 0.00013 -0.00130
Li5 0.00032 -0.00016 -0.00130
Li6 -0.00034 -0.00049 -0.00165
Li7 -0.00021 -0.00039 -0.00132
Li8 0.00008 0.00007 -0.00140
Li9 -0.00007 0.00022 -0.00076
Li10 0.00083 0.00271 0.00054
Li11 -0.00512 0.00824 0.01662
Li12 -0.00145 -0.00281 -0.00117
Li13 -0.00093 0.00170 0.00117
Li14 -0.00010 -0.00039 0.00081
Li15 -0.00095 0.00077 0.00307
Li16 -0.00015 0.00113 0.00286
Li17 0.00113 -0.00210 0.00065
Li18 -0.00039 -0.00222 0.00038
Li19 0.00022 -0.00029 0.00074
Ag1 -0.00007 -0.00023 -0.00143
Ag2 -0.00175 -0.00266 -0.00035
K1 -0.00019 0.00013 -0.00047
K2 0.00054 -0.00038 -0.00052
Cl1 0.00036 0.00130 -0.00360
Cl2 0.00050 0.00035 -0.00024
Cl3 -0.00013 -0.00001 -0.00170
Cl4 -0.00030 0.00128 0.00204
Cl5 0.00125 0.00068 -0.00088
Cl6 -0.00058 -0.00214 -0.00264
Cl7 0.00011 0.00098 -0.00048
Cl8 -0.00036 0.00065 -0.00039
Cl9 0.00013 0.00068 -0.00028
Cl10 0.00500 -0.00263 -0.00576
Cl11 -0.00122 0.00030 -0.00005
Cl12 -0.00091 0.00010 -0.00111
Cl13 0.00044 0.00001 0.00078
Cl14 0.00043 0.00033 -0.00022
Cl15 0.00008 0.00093 0.00153
Cl16 0.00062 0.00001 -0.00182
Cl17 0.00065 -0.00034 0.00320
Cl18 0.00002 -0.00003 0.00122
Cl19 -0.00088 0.00011 0.00122
Cl20 0.00123 -0.00027 0.00263
Cl21 0.00081 -0.00124 0.00195
Cl22 -0.00063 0.00009 0.00160
Cl23 0.00117 -0.00099 0.00259
Cl24 -0.00164 -0.00139 -0.00036
Cl25 0.00063 -0.00057 0.00037
Cl26 0.00147 0.00037 0.00199
Cl27 -0.00079 -0.00149 -0.00235
Cl28 -0.00041 0.00046 0.00025
Cl29 0.00090 -0.00175 -0.00394
Cl30 0.00046 0.00027 0.00038
Cl31 -0.00024 0.00022 -0.00178
Cl32 0.00002 0.00022 0.00130

Li12 moved by 0.01500 -0.00002 0.00000
Na1 0.00090 -0.00022 0.00003
Na2 0.00087 -0.00042 0.00154
Na3 0.00026 -0.00012 -0.00068
Na4 0.00189 -0.00064 0.00025
Na5 0.00394 -0.00110 0.00117
Cu1 -0.00051 -0.00013 -0.00055
Cu2 0.00162 -0.00051 0.00162
Cu3 -0.00007 0.00078 -0.00011
Cu4 -0.00054 -0.00028 0.00059
Li1 0.00032 0.00001 -0.00004
Li2 -0.00154 -0.00082 -0.00096
Li3 0.00193 0.00230 -0.00160
Li4 -0.00392 0.00123 -0.00179
Li5 0.00315 -0.00068 0.00081
Li6 0.00222 -0.00071 -0.00198
Li7 0.00026 0.00151 0.00023
Li8 -0.00122 -0.00224 -0.00117
Li9 0.00040 -0.00022 -0.00094
Li10 0.00042 0.00151 -0.00079
Li11 0.00089 0.00162 0.00172
Li12 -0.02133 0.00166 -0.00403
Li13 -0.00005 -0.00002 -0.00054
Li14 0.00158 0.00276 -0.00031
Li15 -0.00092 -0.00240 -0.00013
Li16 -0.00331 0.00028 0.00001
Li17 -0.00012 0.00010 0.00092
Li18 -0.00102 -0.00123 0.00003
Li19 0.00064 -0.00012 0.00055
Ag1 -0.00015 -0.00042 -0.00071
Ag2 -0.00031 -0.00050 0.00086
K1 -0.00054 0.00015 0.00002
K2 0.00038 -0.00037 -0.00004
Cl1 0.00377 0.00014 -0.00075
Cl2 -0.00018 0.00092 0.00012
Cl3 -0.00123 -0.00037 -0.00070
Cl4 0.00110 0.00066 0.00241
Cl5 0.00169 -0.00048 0.00004
Cl6 0.00028 -0.00048 0.00009
Cl7 -0.00010 0.00092 -0.00054
Cl8 0.00259 -0.00070 -0.00008
Cl9 0.00007 0.00025 -0.00036
Cl10 0.00132 0.00001 -0.00024
Cl11 -0.00044 -0.00057 -0.00172
Cl12 -0.00072 -0.00015 -0.00007
Cl13 -0.00013 -0.00041 0.00062
Cl14 -0.00008 0.00086 0.00024
Cl15 -0.00061 0.00020 0.00043
Cl16 -0.00011 0.00094 -0.00034
Cl17 0.00163 -0.00044 0.00215
Cl18 -0.00003 0.00047 0.00046
Cl19 -0.00161 0.00118 0.00114
Cl20 -0.00086 0.00019 -0.00127
Cl21 0.00080 -0.00079 0.00106
Cl22 0.00031 -0.00045 0.00066
Cl23 0.00163 -0.00047 0.00212
Cl24 -0.00058 -0.00089 -0.00138
Cl25 -0.00028 0.00125 0.00003
Cl26 0.00512 -0.00092 0.00283
Cl27 0.00233 -0.00125 0.00071
Cl28 -0.00071 0.00147 -0.00079
Cl29 -0.00150 -0.00068 -0.00064
Cl30 -0.00141 -0.00077 -0.00025
Cl31 0.00290 0.00002 -0.00060
Cl32 -0.00109 -0.00046 0.00065

Li12 moved by -0.01500 0.00002 0.00000
Na1 0.00079 0.00028 0.00046
Na2 -0.00084 -0.00007 -0.00052
Na3 -0.00032 -0.00037 -0.00047
Na4 -0.00209 0.00021 0.00202
Na5 -0.00417 0.00115 -0.00130
Cu1 -0.00053 -0.00056 -0.00057
Cu2 -0.00126 0.00019 -0.00311
Cu3 0.00016 0.00023 -0.00019
Cu4 -0.00084 -0.00045 0.00058
Li1 -0.00044 0.00029 -0.00022
Li2 0.00132 0.00218 -0.00035
Li3 -0.00151 -0.00292 0.00038
Li4 0.00162 -0.00007 0.00143
Li5 -0.00376 0.00135 -0.00179
Li6 -0.00334 0.00014 0.00024
Li7 -0.00106 -0.00212 -0.00212
Li8 0.00171 0.00265 -0.00136
Li9 -0.00032 0.00004 -0.00094
Li10 -0.00093 -0.00178 -0.00087
Li11 -0.00059 -0.00239 -0.00065
Li12 0.02214 -0.00149 0.00354
Li13 -0.00069 0.00020 -0.00063
Li14 -0.00186 -0.00283 0.00128
Li15 0.00187 0.00234 -0.00039
Li16 0.00376 -0.00115 0.00265
Li17 -0.00018 -0.00017 0.00068
Li18 0.00164 0.00176 0.00059
Li19 0.00008 0.00024 0.00020
Ag1 -0.00004 -0.00030 -0.00041
Ag2 -0.00001 -0.00047 0.00130
K1 0.00027 0.00039 -0.00014
K2 0.00021 -0.00010 0.00042
Cl1 -0.00358 0.00031 -0.00016
Cl2 0.00055 -0.00123 0.00053
Cl3 0.00111 0.00024 -0.00101
Cl4 -0.00175 -0.00040 -0.00041
Cl5 0.00031 0.00038 -0.00105
Cl6 0.00006 0.00040 0.00013
Cl7 0.00013 -0.00022 -0.00005
Cl8 -0.00334 0.00060 0.00007
Cl9 0.00034 0.00024 -0.00024
Cl10 -0.00087 -0.00003 0.00002
Cl11 -0.00097 -0.00027 -0.00072
Cl12 -0.00087 0.00070 0.00018
Cl13 0.00028 -0.00043 -0.00155
Cl14 0.00018 0.00088 -0.00092
Cl15 0.00098 0.00157 0.00123
Cl16 0.00102 -0.00095 -0.00092
Cl17 -0.00030 -0.00021 0.00196
Cl18 0.00024 0.00053 0.00044
Cl19 -0.00011 -0.00080 0.00027
Cl20 -0.00032 0.00088 -0.00074
Cl21 0.00052 0.00007 0.00094
Cl22 -0.00120 0.00049 -0.00048
Cl23 0.00146 0.00037 0.00232
Cl24 -0.00154 -0.00050 -0.00030
Cl25 0.00035 -0.00104 0.00049
Cl26 -0.00326 0.00009 -0.00072
Cl27 -0.00345 0.00103 0.00064
Cl28 -0.00012 -0.00062 0.00001
Cl29 0.00259 0.00034 0.00009
Cl30 0.00261 0.00039 0.00080
Cl31 -0.00330 0.00013 -0.00085
Cl32 0.00152 0.00064 0.00031

Li12 moved by 0.00396 0.01447 -0.00001
Na1 0.00073 0.00008 0.00034
Na2 0.00006 -0.00017 0.00047
Na3 0.00013 -0.00028 -0.00072
Na4 0.00001 -0.00023 0.00136
Na5 -0.00013 -0.00091 -0.00021
Cu1 -0.00034 0.00023 -0.00059
Cu2 0.00017 -0.00014 -0.00082
Cu3 0.00023 0.00041 0.00025
Cu4 -0.00036 -0.00042 0.00038
Li1 -0.00021 0.00021 -0.00038
Li2 -0.00192 0.00147 -0.00352
Li3 0.00329 -0.00059 -0.00270
Li4 -0.00129 -0.00019 -0.00014
Li5 -0.00035 -0.00042 -0.00064
Li6 -0.00050 -0.00025 -0.00055
Li7 0.00158 -0.00054 0.00203
Li8 -0.00248 0.00157 0.00080
Li9 -0.00004 0.00056 -0.00074
Li10 0.00152 0.00652 -0.00078
Li11 0.00221 -0.00015 0.00356
Li12 -0.00378 -0.01517 -0.00028
Li13 -0.00042 0.00078 -0.00042
Li14 0.00295 -0.00027 -0.00153
Li15 -0.00211 0.00139 0.00163
Li16 -0.00001 -0.00138 0.00150
Li17 0.00002 0.00066 0.00079
Li18 -0.00135 0.00138 -0.00264
Li19 0.00026 0.00013 0.00013
Ag1 -0.00014 -0.00035 -0.00058
Ag2 -0.00018 -0.00045 0.00108
K1 -0.00029 0.00034 -0.00036
K2 0.00017 -0.00022 0.00036
Cl1 0.00097 0.00342 -0.00039
Cl2 0.00112 -0.00074 0.00052
Cl3 -0.00006 0.00012 -0.00081
Cl4 0.00058 0.00304 0.00085
Cl5 0.00068 -0.00001 0.00062
Cl6 -0.00026 -0.00183 0.00016
Cl7 0.00003 0.00037 -0.00018
Cl8 -0.00014 0.00061 -0.00014
Cl9 0.00010 0.00006 -0.00024
Cl10 0.00051 -0.00025 -0.00135
Cl11 -0.00076 -0.00035 -0.00130
Cl12 -0.00120 -0.00144 0.00011
Cl13 0.00010 -0.00028 -0.00051
Cl14 0.00002 0.00103 -0.00028
Cl15 0.00031 0.00118 0.00078
Cl16 0.00052 -0.00015 -0.00068
Cl17 0.00076 -0.00030 0.00100
Cl18 0.00002 0.00033 0.00049
Cl19 -0.00083 0.00009 0.00065
Cl20 -0.00057 0.00061 -0.00115
Cl21 0.00032 -0.00187 0.00101
Cl22 -0.00063 0.00001 0.00121
Cl23 0.00124 -0.00186 0.00218
Cl24 -0.00111 -0.00060 -0.00093
Cl25 0.00099 -0.00038 0.00045
Cl26 0.00136 0.00189 0.00086
Cl27 -0.00072 -0.00085 0.00087
Cl28 -0.00039 0.00064 -0.00032
Cl29 -0.00053 0.00007 -0.00055
Cl30 -0.00039 0.00020 0.00006
Cl31 0.00032 0.00324 -0.00056
Cl32 0.00021 0.00038 0.00055

Li12 moved by -0.00396 -0.01447 0.00001
Na1 0.00096 -0.00002 0.00016
Na2 -0.00002 -0.00033 0.00056
Na3 -0.00020 -0.00022 -0.00043
Na4 -0.00023 -0.00019 0.00092
Na5 -0.00003 0.00093 0.00010
Cu1 -0.00070 -0.00091 -0.00053
Cu2 0.00018 -0.00018 -0.00068
Cu3 -0.00013 0.00060 -0.00055
Cu4 -0.00102 -0.00031 0.00079
Li1 0.00009 0.00010 0.00012
Li2 0.00173 -0.00010 0.00226
Li3 -0.00290 0.00002 0.00149
Li4 -0.00103 0.00136 -0.00024
Li5 -0.00031 0.00111 -0.00035
Li6 -0.00060 -0.00032 -0.00120
Li7 -0.00235 -0.00011 -0.00389
Li8 0.00291 -0.00118 -0.00330
Li9 0.00013 -0.00075 -0.00114
Li10 -0.00204 -0.00679 -0.00089
Li11 -0.00193 -0.00060 -0.00252
Li12 0.00470 0.01524 -0.00019
Li13 -0.00033 -0.00059 -0.00075
Li14 -0.00321 0.00016 0.00249
Li15 0.00311 -0.00144 -0.00217
Li16 0.00047 0.00051 0.00117
Li17 -0.00032 -0.00073 0.00080
Li18 0.00194 -0.00085 0.00322
Li19 0.00046 -0.00002 0.00061
Ag1 -0.00004 -0.00037 -0.00053
Ag2 -0.00015 -0.00051 0.00107
K1 0.00002 0.00020 0.00025
K2 0.00042 -0.00024 0.00002
Cl1 -0.00065 -0.00301 -0.00033
Cl2 -0.00074 0.00044 0.00013
Cl3 -0.00007 -0.00024 -0.00090
Cl4 -0.00088 -0.00287 0.00093
Cl5 0.00132 -0.00008 -0.00161
Cl6 0.00061 0.00175 0.00009
Cl7 0.00000 0.00034 -0.00041
Cl8 -0.00044 -0.00008 0.00015
Cl9 0.00031 0.00043 -0.00036
Cl10 -0.00007 0.00021 0.00114
Cl11 -0.00066 -0.00049 -0.00113
Cl12 -0.00040 0.00200 0.00002
Cl13 0.00004 -0.00056 -0.00041
Cl14 0.00008 0.00071 -0.00041
Cl15 0.00005 0.00060 0.00088
Cl16 0.00039 0.00012 -0.00058
Cl17 0.00059 -0.00034 0.00310
Cl18 0.00019 0.00067 0.00040
Cl19 -0.00089 0.00030 0.00076
Cl20 -0.00061 0.00046 -0.00086
Cl21 0.00099 0.00115 0.00097
Cl22 -0.00026 0.00001 -0.00104
Cl23 0.00188 0.00176 0.00225
Cl24 -0.00101 -0.00079 -0.00076
Cl25 -0.00093 0.00058 0.00007
Cl26 0.00031 -0.00265 0.00093
Cl27 -0.00055 0.00005 0.00050
Cl28 -0.00044 0.00021 -0.00046
Cl29 0.00164 -0.00043 0.00000
Cl30 0.00158 -0.00055 0.00049
Cl31 -0.00117 -0.00297 -0.00059
Cl32 0.00022 -0.00021 0.00041

Li12 moved by 0.00303 0.00501 0.01381
Na1 0.00069 0.00020 0.00095
Na2 0.00097 -0.00044 0.00270
Na3 0.00000 -0.00037 0.00016
Na4 -0.00062 0.00015 0.00200
Na5 0.00145 -0.00091 -0.00283
Cu1 -0.00066 -0.00046 -0.00059
Cu2 0.00152 -0.00057 0.00274
Cu3 0.00014 0.00082 0.00103
Cu4 -0.00076 -0.00047 0.00129
Li1 0.00008 -0.00011 -0.00047
Li2 -0.00114 -0.00180 -0.00185
Li3 0.00068 -0.00174 -0.00235
Li4 -0.00252 0.00069 0.00282
Li5 0.00113 -0.00044 -0.00366
Li6 -0.00139 0.00002 0.00000
Li7 0.00135 0.00216 0.00019
Li8 -0.00068 0.00225 -0.00117
Li9 0.00007 0.00027 -0.00142
Li10 0.00046 0.00234 -0.00099
Li11 0.00202 0.00248 0.00148
Li12 -0.00697 -0.00410 -0.02347
Li13 -0.00034 0.00050 -0.00100
Li14 0.00027 -0.00157 -0.00129
Li15 -0.00052 0.00206 -0.00037
Li16 -0.00160 -0.00004 0.00533
Li17 -0.00004 0.00026 0.00098
Li18 -0.00070 -0.00234 -0.00105
Li19 0.00047 -0.00016 0.00023
Ag1 -0.00032 -0.00028 0.00009
Ag2 -0.00039 -0.00052 0.00172
K1 -0.00035 -0.00007 0.00094
K2 0.00018 -0.00005 0.00116
Cl1 0.00111 0.00140 0.00225
Cl2 0.00021 0.00005 0.00144
Cl3 -0.00060 0.00060 -0.00111
Cl4 0.00093 0.00088 0.00344
Cl5 0.00167 0.00098 -0.00082
Cl6 0.00006 -0.00076 0.00055
Cl7 -0.00003 0.00136 -0.00110
Cl8 0.00008 0.00011 0.00307
Cl9 0.00024 0.00039 -0.00092
Cl10 0.00037 -0.00160 -0.00114
Cl11 -0.00061 -0.00048 -0.00245
Cl12 -0.00098 -0.00035 0.00065
Cl13 0.00010 -0.00039 -0.00156
Cl14 0.00004 0.00090 -0.00122
Cl15 -0.00062 -0.00020 -0.00010
Cl16 0.00064 -0.00052 -0.00072
Cl17 0.00072 -0.00125 0.00067
Cl18 0.00020 0.00051 -0.00019
Cl19 -0.00075 -0.00031 0.00067
Cl20 -0.00086 -0.00025 -0.00208
Cl21 0.00062 -0.00089 0.00142
Cl22 0.00010 0.00111 -0.00011
Cl23 0.00138 -0.00067 0.00266
Cl24 -0.00084 -0.00102 -0.00232
Cl25 0.00014 0.00029 0.00142
Cl26 0.00414 -0.00022 0.00655
Cl27 -0.00021 -0.00049 0.00379
Cl28 -0.00065 0.00199 -0.00126
Cl29 0.00005 -0.00053 0.00076
Cl30 0.00029 -0.00035 0.00145
Cl31 0.00054 0.00113 0.00244
Cl32 0.00006 0.00077 0.00057

Li12 moved by -0.00303 -0.00501 -0.01381
Na1 0.00100 -0.00014 -0.00046
Na2 -0.00095 -0.00006 -0.00169
Na3 -0.00007 -0.00013 -0.00131
Na4 0.00041 -0.00058 0.00028
Na5 -0.00163 0.00093 0.00273
Cu1 -0.00038 -0.00023 -0.00053
Cu2 -0.00116 0.00025 -0.00422
Cu3 -0.00004 0.00018 -0.00133
Cu4 -0.00062 -0.00026 -0.00012
Li1 -0.00020 0.00042 0.00020
Li2 0.00092 0.00315 0.00054
Li3 -0.00024 0.00116 0.00111
Li4 0.00018 0.00047 -0.00316
Li5 -0.00176 0.00112 0.00265
Li6 0.00027 -0.00059 -0.00174
Li7 -0.00212 -0.00276 -0.00208
Li8 0.00115 -0.00185 -0.00137
Li9 0.00001 -0.00046 -0.00046
Li10 -0.00098 -0.00260 -0.00068
Li11 -0.00174 -0.00327 -0.00041
Li12 0.00775 0.00427 0.02292
Li13 -0.00040 -0.00032 -0.00017
Li14 -0.00057 0.00147 0.00228
Li15 0.00150 -0.00211 -0.00014
Li16 0.00209 -0.00083 -0.00273
Li17 -0.00027 -0.00033 0.00062
Li18 0.00132 0.00288 0.00168
Li19 0.00024 0.00028 0.00052
Ag1 0.00013 -0.00044 -0.00121
Ag2 0.00007 -0.00045 0.00043
K1 0.00008 0.00061 -0.00105
K2 0.00041 -0.00041 -0.00078
Cl1 -0.00111 -0.00090 -0.00349
Cl2 0.00016 -0.00036 -0.00080
Cl3 0.00049 -0.00073 -0.00059
Cl4 -0.00134 -0.00068 -0.00157
Cl5 0.00032 -0.00108 -0.00019
Cl6 0.00028 0.00067 -0.00032
Cl7 0.00006 -0.00066 0.00051
Cl8 -0.00082 -0.00016 -0.00307
Cl9 0.00017 0.00010 0.00032
Cl10 0.00007 0.00159 0.00093
Cl11 -0.00080 -0.00036 0.00002
Cl12 -0.00061 0.00091 -0.00054
Cl13 0.00004 -0.00045 0.00064
Cl14 0.00005 0.00084 0.00053
Cl15 0.00098 0.00198 0.00176
Cl16 0.00027 0.00049 -0.00054
Cl17 0.00062 0.00060 0.00344
Cl18 0.00002 0.00049 0.00109
Cl19 -0.00097 0.00069 0.00074
Cl20 -0.00032 0.00133 0.00007
Cl21 0.00069 0.00017 0.00058
Cl22 -0.00098 -0.00107 0.00029
Cl23 0.00171 0.00057 0.00178
Cl24 -0.00128 -0.00037 0.00064
Cl25 -0.00006 -0.00009 -0.00090
Cl26 -0.00201 -0.00069 -0.00412
Cl27 -0.00092 0.00025 -0.00245
Cl28 -0.00019 -0.00113 0.00048
Cl29 0.00105 0.00018 -0.00132
Cl30 0.00092 -0.00003 -0.00089
Cl31 -0.00129 -0.00090 -0.00369
Cl32 0.00036 -0.00060 0.00039

Li13 moved by 0.01500 -0.00002 0.00000
Na1 0.00048 -0.00012 0.00020
Na2 0.00005 -0.00014 0.00066
Na3 -0.00019 0.00004 -0.00043
Na4 -0.00143 -0.00157 0.00097
Na5 0.00042 0.00136 -0.00003
Cu1 0.00099 -0.00042 0.00109
Cu2 0.00031 -0.00044 -0.00103
Cu3 0.00017 0.00052 -0.00019
Cu4 -0.00044 -0.00034 0.00028
Li1 -0.00282 0.00064 -0.00161
Li2 0.00237 0.00004 -0.00188
Li3 0.00098 0.00119 0.00046
Li4 -0.00115 0.00059 -0.00030
Li5 -0.00178 -0.00191 -0.00048
Li6 -0.00052 -0.00011 -0.00080
Li7 -0.00017 -0.00059 -0.00081
Li8 -0.00103 -0.00106 -0.00167
Li9 0.00167 0.00259 -0.00184
Li10 0.00312 -0.00106 0.00051
Li11 0.00223 0.00225 -0.00027
Li12 0.00076 -0.00006 -0.00022
Li13 -0.01842 -0.00408 -0.00314
Li14 0.00018 -0.00017 0.00052
Li15 0.00428 -0.00101 0.00086
Li16 0.00050 -0.00061 0.00151
Li17 0.00262 -0.00050 -0.00023
Li18 -0.00126 -0.00223 0.00046
Li19 0.00118 0.00222 0.00153
Ag1 0.00022 -0.00025 -0.00065
Ag2 -0.00259 -0.00003 0.00010
K1 0.00004 0.00018 -0.00025
K2 0.00092 -0.00045 0.00098
Cl1 0.00013 -0.00018 -0.00047
Cl2 0.00353 0.00092 0.00014
Cl3 -0.00004 -0.00051 -0.00082
Cl4 -0.00012 -0.00033 0.00091
Cl5 0.00032 0.00103 -0.00017
Cl6 0.00188 0.00026 0.00121
Cl7 0.00089 0.00014 -0.00042
Cl8 -0.00063 0.00101 -0.00021
Cl9 -0.00021 -0.00016 -0.00044
Cl10 -0.00146 -0.00054 0.00008
Cl11 -0.00101 -0.00035 -0.00066
Cl12 -0.00302 -0.00021 -0.00043
Cl13 0.00030 -0.00049 -0.00071
Cl14 0.00005 0.00118 -0.00038
Cl15 0.00002 0.00087 0.00076
Cl16 0.00502 -0.00023 0.00048
Cl17 0.00059 0.00001 0.00193
Cl18 0.00036 0.00044 -0.00050
Cl19 -0.00033 -0.00019 0.00132
Cl20 -0.00009 0.00038 -0.00058
Cl21 -0.00059 -0.00047 0.00108
Cl22 -0.00084 -0.00033 -0.00008
Cl23 0.00289 0.00014 0.00087
Cl24 -0.00120 -0.00064 -0.00082
Cl25 -0.00028 0.00086 0.00211
Cl26 0.00036 0.00045 0.00125
Cl27 -0.00266 -0.00053 0.00020
Cl28 -0.00056 0.00067 0.00068
Cl29 0.00412 0.00159 -0.00038
Cl30 0.00060 -0.00056 0.00022
Cl31 -0.00079 0.00123 -0.00080
Cl32 0.00105 -0.00001 0.00036

Li13 moved by -0.01500 0.00002 0.00000
Na1 0.00121 0.00018 0.00029
Na2 -0.00003 -0.00035 0.00036
Na3 0.00012 -0.00054 -0.00073
Na4 0.00124 0.00113 0.00131
Na5 -0.00060 -0.00134 -0.00008
Cu1 -0.00203 -0.00027 -0.00222
Cu2 0.00005 0.00012 -0.00045
Cu3 -0.00007 0.00049 -0.00012
Cu4 -0.00093 -0.00040 0.00090
Li1 0.00272 -0.00034 0.00134
Li2 -0.00259 0.00131 0.00059
Li3 -0.00057 -0.00178 -0.00169
Li4 -0.00117 0.00058 -0.00007
Li5 0.00116 0.00261 -0.00052
Li6 -0.00060 -0.00046 -0.00094
Li7 -0.00061 -0.00004 -0.00108
Li8 0.00149 0.00146 -0.00087
Li9 -0.00159 -0.00281 -0.00004
Li10 -0.00361 0.00078 -0.00215
Li11 -0.00193 -0.00298 0.00132
Li12 0.00013 0.00020 -0.00024
Li13 0.01764 0.00424 0.00221
Li14 -0.00047 0.00007 0.00046
Li15 -0.00334 0.00098 -0.00140
Li16 -0.00003 -0.00026 0.00114
Li17 -0.00291 0.00043 0.00183
Li18 0.00185 0.00275 0.00016
Li19 -0.00046 -0.00211 -0.00078
Ag1 -0.00041 -0.00048 -0.00046
Ag2 0.00226 -0.00094 0.00206
K1 -0.00031 0.00036 0.00013
K2 -0.00034 -0.00002 -0.00060
Cl1 0.00017 0.00060 -0.00029
Cl2 -0.00314 -0.00121 0.00050
Cl3 -0.00008 0.00038 -0.00089
Cl4 -0.00021 0.00050 0.00089
Cl5 0.00167 -0.00111 -0.00083
Cl6 -0.00115 -0.00045 -0.00119
Cl7 -0.00086 0.00056 -0.00018
Cl8 -0.00012 -0.00112 0.00020
Cl9 0.00062 0.00065 -0.00016
Cl10 0.00190 0.00051 -0.00029
Cl11 -0.00041 -0.00049 -0.00178
Cl12 0.00143 0.00077 0.00055
Cl13 -0.00016 -0.00036 -0.00022
Cl14 0.00004 0.00056 -0.00031
Cl15 0.00034 0.00090 0.00090
Cl16 -0.00428 0.00025 -0.00200
Cl17 0.00075 -0.00066 0.00218
Cl18 -0.00015 0.00056 0.00140
Cl19 -0.00139 0.00058 0.00009
Cl20 -0.00109 0.00069 -0.00143
Cl21 0.00191 -0.00025 0.00092
Cl22 -0.00004 0.00037 0.00026
Cl23 0.00030 -0.00026 0.00367
Cl24 -0.00092 -0.00075 -0.00085
Cl25 0.00009 -0.00060 -0.00144
Cl26 0.00137 -0.00123 0.00061
Cl27 0.00155 0.00032 0.00114
Cl28 -0.00028 0.00019 -0.00147
Cl29 -0.00303 -0.00192 -0.00017
Cl30 0.00060 0.00019 0.00033
Cl31 -0.00003 -0.00098 -0.00037
Cl32 -0.00063 0.00018 0.00061

Li13 moved by 0.00396 0.01447 -0.00001
Na1 0.00064 0.00011 -0.00007
Na2 0.00011 0.00027 0.00046
Na3 0.00018 -0.00034 -0.00013
Na4 -0.00180 0.00107 -0.00176
Na5 0.00121 0.00524 0.00002
Cu1 -0.00060 -0.00019 -0.00074
Cu2 0.00011 -0.00014 -0.00066
Cu3 0.00028 0.00045 -0.00040
Cu4 -0.00067 -0.00032 0.00065
Li1 -0.00030 -0.00077 -0.00004
Li2 0.00010 0.00073 -0.00039
Li3 0.00220 -0.00050 0.00239
Li4 -0.00119 0.00060 -0.00018
Li5 -0.00300 0.00163 0.00151
Li6 -0.00042 0.00040 -0.00086
Li7 -0.00050 -0.00023 -0.00124
Li8 -0.00151 0.00102 -0.00416
Li9 0.00331 -0.00045 -0.00316
Li10 -0.00026 -0.00100 -0.00100
Li11 0.00370 -0.00095 -0.00157
Li12 0.00043 0.00075 -0.00004
Li13 -0.00923 -0.03129 -0.00041
Li14 -0.00019 0.00058 0.00067
Li15 0.00056 -0.00084 -0.00048
Li16 0.00011 -0.00042 0.00106
Li17 -0.00004 0.00001 0.00108
Li18 -0.00275 0.00181 0.00238
Li19 0.00252 0.00003 0.00339
Ag1 0.00017 -0.00043 -0.00076
Ag2 -0.00040 -0.00120 0.00115
K1 -0.00026 0.00029 0.00006
K2 0.00033 -0.00020 0.00019
Cl1 -0.00024 -0.00157 -0.00030
Cl2 0.00225 0.00756 0.00037
Cl3 -0.00054 -0.00167 -0.00098
Cl4 -0.00053 -0.00159 0.00094
Cl5 0.00100 -0.00013 -0.00054
Cl6 0.00088 0.00307 0.00011
Cl7 0.00020 0.00040 -0.00138
Cl8 0.00059 -0.00052 0.00026
Cl9 0.00017 0.00028 -0.00040
Cl10 0.00020 0.00034 -0.00001
Cl11 -0.00073 -0.00030 -0.00121
Cl12 -0.00177 0.00065 -0.00011
Cl13 0.00004 -0.00048 -0.00052
Cl14 0.00008 0.00080 -0.00019
Cl15 0.00014 0.00062 0.00083
Cl16 0.00162 0.00365 -0.00045
Cl17 0.00070 -0.00035 0.00222
Cl18 0.00009 0.00047 0.00043
Cl19 -0.00120 0.00026 0.00189
Cl20 -0.00075 0.00066 0.00003
Cl21 0.00068 -0.00020 0.00102
Cl22 -0.00046 0.00015 -0.00006
Cl23 0.00230 0.00261 0.00222
Cl24 -0.00113 -0.00079 -0.00081
Cl25 0.00078 0.00333 0.00020
Cl26 0.00087 -0.00049 0.00084
Cl27 -0.00173 0.00037 0.00036
Cl28 -0.00032 0.00064 -0.00043
Cl29 0.00288 0.00866 -0.00027
Cl30 0.00024 -0.00183 0.00033
Cl31 0.00049 -0.00033 -0.00035
Cl32 0.00036 0.00000 -0.00096

Li13 moved by -0.00396 -0.01447 0.00001
Na1 0.00106 -0.00005 0.00056
Na2 -0.00008 -0.00076 0.00055
Na3 -0.00025 -0.00016 -0.00101
Na4 0.00157 -0.00149 0.00401
Na5 -0.00139 -0.00522 -0.00012
Cu1 -0.00045 -0.00049 -0.00040
Cu2 0.00025 -0.00018 -0.00082
Cu3 -0.00018 0.00056 0.00009
Cu4 -0.00071 -0.00041 0.00052
Li1 0.00019 0.00107 -0.00024
Li2 -0.00030 0.00063 -0.00091
Li3 -0.00176 -0.00011 -0.00359
Li4 -0.00113 0.00057 -0.00018
Li5 0.00233 -0.00094 -0.00249
Li6 -0.00070 -0.00097 -0.00087
Li7 -0.00029 -0.00039 -0.00065
Li8 0.00200 -0.00062 0.00166
Li9 -0.00327 0.00028 0.00130
Li10 -0.00028 0.00073 -0.00067
Li11 -0.00337 0.00017 0.00262
Li12 0.00047 -0.00061 -0.00042
Li13 0.00841 0.03147 -0.00086
Li14 -0.00010 -0.00068 0.00030
Li15 0.00043 0.00078 -0.00004
Li16 0.00036 -0.00046 0.00159
Li17 -0.00028 -0.00008 0.00052
Li18 0.00340 -0.00128 -0.00179
Li19 -0.00182 0.00011 -0.00267
Ag1 -0.00036 -0.00029 -0.00036
Ag2 0.00007 0.00023 0.00103
K1 -0.00001 0.00026 -0.00018
K2 0.00026 -0.00026 0.00020
Cl1 0.00052 0.00200 -0.00045
Cl2 -0.00217 -0.00900 0.00033
Cl3 0.00043 0.00154 -0.00071
Cl4 0.00019 0.00177 0.00084
Cl5 0.00099 0.00003 -0.00046
Cl6 -0.00058 -0.00315 0.00015
Cl7 -0.00018 0.00029 0.00080
Cl8 -0.00136 0.00040 -0.00027
Cl9 0.00025 0.00020 -0.00020
Cl10 0.00024 -0.00036 -0.00021
Cl11 -0.00068 -0.00054 -0.00123
Cl12 0.00019 -0.00010 0.00023
Cl13 0.00010 -0.00036 -0.00042
Cl14 0.00002 0.00095 -0.00049
Cl15 0.00022 0.00114 0.00083
Cl16 -0.00065 -0.00368 -0.00074
Cl17 0.00064 -0.00030 0.00189
Cl18 0.00012 0.00054 0.00048
Cl19 -0.00052 0.00011 -0.00049
Cl20 -0.00043 0.00042 -0.00203
Cl21 0.00064 -0.00053 0.00098
Cl22 -0.00042 -0.00011 0.00024
Cl23 0.00078 -0.00270 0.00219
Cl24 -0.00099 -0.00060 -0.00087
Cl25 -0.00068 -0.00313 0.00030
Cl26 0.00085 -0.00028 0.00102
Cl27 0.00061 -0.00056 0.00098
Cl28 -0.00052 0.00022 -0.00035
Cl29 -0.00143 -0.00787 -0.00025
Cl30 0.00098 0.00146 0.00021
Cl31 -0.00130 0.00059 -0.00083
Cl32 0.00008 0.00018 0.00190

Li13 moved by 0.00303 0.00501 0.01381
Na1 0.00069 -0.00041 0.00100
Na2 0.00010 -0.00002 0.00088
Na3 0.00009 0.00019 0.00066
Na4 -0.00103 -0.00252 0.00021
Na5 0.00041 0.00197 -0.00017
Cu1 0.00147 -0.00034 0.00234
Cu2 -0.00011 0.00010 -0.00011
Cu3 -0.00008 0.00034 0.00059
Cu4 -0.00074 -0.00015 0.00061
Li1 -0.00159 0.00033 0.00301
Li2 -0.00074 0.00126 0.00021
Li3 0.00187 0.00191 0.00036
Li4 -0.00135 0.00079 0.00022
Li5 -0.00140 0.00234 -0.00033
Li6 -0.00042 0.00006 -0.00062
Li7 -0.00032 -0.00058 -0.00109
Li8 -0.00076 -0.00208 -0.00249
Li9 0.00057 -0.00164 -0.00268
Li10 0.00122 -0.00100 -0.00373
Li11 0.00091 -0.00190 -0.00130
Li12 0.00052 0.00044 -0.00064
Li13 -0.00776 -0.01041 -0.01789
Li14 -0.00011 0.00028 0.00008
Li15 0.00186 -0.00082 -0.00360
Li16 0.00034 -0.00077 0.00125
Li17 -0.00083 0.00043 0.00157
Li18 -0.00084 0.00234 0.00027
Li19 0.00225 0.00297 0.00138
Ag1 0.00000 -0.00054 0.00033
Ag2 -0.00169 -0.00055 0.00411
K1 -0.00022 0.00052 0.00083
K2 0.00099 -0.00061 0.00186
Cl1 -0.00011 -0.00042 0.00011
Cl2 0.00106 0.00231 0.00335
Cl3 -0.00016 -0.00079 -0.00054
Cl4 -0.00024 -0.00062 0.00117
Cl5 0.00114 -0.00060 -0.00054
Cl6 0.00110 0.00090 0.00237
Cl7 0.00019 -0.00097 -0.00137
Cl8 -0.00033 0.00021 0.00108
Cl9 -0.00022 -0.00047 -0.00096
Cl10 -0.00035 0.00081 0.00004
Cl11 -0.00046 -0.00040 -0.00205
Cl12 -0.00107 0.00012 0.00138
Cl13 0.00004 -0.00041 -0.00168
Cl14 0.00002 0.00128 -0.00092
Cl15 0.00022 0.00094 0.00023
Cl16 0.00332 0.00073 0.00401
Cl17 0.00060 0.00030 0.00135
Cl18 0.00020 0.00047 -0.00133
Cl19 -0.00043 0.00111 0.00045
Cl20 -0.00001 0.00157 -0.00145
Cl21 -0.00039 0.00028 0.00067
Cl22 -0.00085 -0.00071 -0.00061
Cl23 0.00027 0.00116 0.00251
Cl24 -0.00106 -0.00053 -0.00143
Cl25 0.00208 0.00085 0.00230
Cl26 0.00097 -0.00090 0.00080
Cl27 -0.00094 -0.00031 0.00171
Cl28 -0.00021 0.00021 -0.00124
Cl29 0.00189 0.00360 0.00278
Cl30 0.00048 -0.00079 0.00071
Cl31 -0.00029 0.00036 0.00056
Cl32 0.00024 -0.00123 -0.00056

Li13 moved by -0.00303 -0.00501 -0.01381
Na1 0.00100 0.00047 -0.00051
Na2 -0.00007 -0.00048 0.00015
Na3 -0.00016 -0.00068 -0.00181
Na4 0.00082 0.00210 0.00208
Na5 -0.00060 -0.00195 0.00006
Cu1 -0.00250 -0.00034 -0.00345
Cu2 0.00048 -0.00043 -0.00137
Cu3 0.00018 0.00067 -0.00090
Cu4 -0.00064 -0.00058 0.00058
Li1 0.00144 -0.00003 -0.00324
Li2 0.00054 0.00010 -0.00152
Li3 -0.00144 -0.00247 -0.00160
Li4 -0.00097 0.00038 -0.00059
Li5 0.00076 -0.00165 -0.00067
Li6 -0.00070 -0.00063 -0.00113
Li7 -0.00046 -0.00005 -0.00081
Li8 0.00122 0.00246 -0.00006
Li9 -0.00048 0.00146 0.00078
Li10 -0.00174 0.00072 0.00205
Li11 -0.00063 0.00113 0.00238
Li12 0.00038 -0.00029 0.00017
Li13 0.00725 0.01047 0.01691
Li14 -0.00018 -0.00038 0.00090
Li15 -0.00089 0.00078 0.00310
Li16 0.00013 -0.00010 0.00141
Li17 0.00051 -0.00050 0.00003
Li18 0.00146 -0.00181 0.00035
Li19 -0.00156 -0.00288 -0.00063
Ag1 -0.00019 -0.00018 -0.00144
Ag2 0.00139 -0.00041 -0.00196
K1 -0.00005 0.00002 -0.00094
K2 -0.00041 0.00015 -0.00149
Cl1 0.00040 0.00084 -0.00087
Cl2 -0.00070 -0.00265 -0.00269
Cl3 0.00004 0.00066 -0.00117
Cl4 -0.00009 0.00080 0.00063
Cl5 0.00086 0.00050 -0.00047
Cl6 -0.00069 -0.00100 -0.00218
Cl7 -0.00016 0.00168 0.00078
Cl8 -0.00043 -0.00032 -0.00109
Cl9 0.00064 0.00096 0.00036
Cl10 0.00080 -0.00084 -0.00026
Cl11 -0.00096 -0.00044 -0.00039
Cl12 -0.00052 0.00044 -0.00126
Cl13 0.00010 -0.00043 0.00075
Cl14 0.00008 0.00046 0.00023
Cl15 0.00014 0.00083 0.00143
Cl16 -0.00282 -0.00066 -0.00580
Cl17 0.00073 -0.00094 0.00276
Cl18 0.00001 0.00053 0.00223
Cl19 -0.00128 -0.00072 0.00097
Cl20 -0.00117 -0.00049 -0.00056
Cl21 0.00170 -0.00100 0.00132
Cl22 -0.00003 0.00074 0.00079
Cl23 0.00300 -0.00130 0.00222
Cl24 -0.00106 -0.00086 -0.00026
Cl25 -0.00206 -0.00063 -0.00172
Cl26 0.00076 0.00013 0.00106
Cl27 -0.00018 0.00010 -0.00035
Cl28 -0.00063 0.00065 0.00047
Cl29 -0.00076 -0.00383 -0.00335
Cl30 0.00072 0.00042 -0.00015
Cl31 -0.00052 -0.00011 -0.00175
Cl32 0.00019 0.00139 0.00152

Li14 moved by 0.01500 -0.00002 0.00000
Na1 0.00104 -0.00008 0.00013
Na2 0.00167 -0.00065 -0.00032
Na3 0.00014 -0.00024 -0.00062
Na4 -0.00114 -0.00214 0.00096
Na5 0.00360 -0.00104 0.00089
Cu1 -0.00064 -0.00043 -0.00085
Cu2 -0.00022 -0.00025 -0.00089
Cu3 0.00006 0.00056 -0.00046
Cu4 -0.00444 0.00047 -0.00071
Li1 0.00007 0.00010 -0.00025
Li2 -0.00014 0.00083 -0.00062
Li3 0.00046 -0.00046 -0.00050
Li4 -0.00098 0.00074 -0.00032
Li5 -0.00159 -0.00120 -0.00078
Li6 0.00075 -0.00073 0.00044
Li7 -0.00341 0.00034 -0.00221
Li8 0.00292 -0.00040 -0.00253
Li9 0.00121 0.00193 0.00010
Li10 -0.00178 -0.00262 -0.00071
Li11 0.00038 -0.00049 0.00048
Li12 0.00217 0.00277 -0.00113
Li13 -0.00005 -0.00004 -0.00057
Li14 -0.01987 -0.00019 -0.00484
Li15 0.00115 0.00169 -0.00030
Li16 0.00105 0.00126 0.00224
Li17 -0.00165 -0.00128 0.00039
Li18 0.00379 -0.00080 0.00163
Li19 0.00187 0.00235 -0.00044
Ag1 -0.00033 -0.00012 -0.00047
Ag2 0.00008 -0.00058 0.00125
K1 0.00012 0.00018 0.00069
K2 0.00025 -0.00009 0.00030
Cl1 -0.00169 -0.00036 -0.00087
Cl2 -0.00193 -0.00046 -0.00003
Cl3 0.00037 0.00027 0.00216
Cl4 -0.00153 -0.00030 0.00118
Cl5 0.00557 -0.00041 0.00064
Cl6 -0.00018 0.00114 -0.00018
Cl7 -0.00113 -0.00006 -0.00012
Cl8 0.00195 0.00016 0.00017
Cl9 0.00106 -0.00016 0.00021
Cl10 0.00029 -0.00066 -0.00001
Cl11 -0.00062 -0.00023 -0.00130
Cl12 0.00237 0.00068 0.00012
Cl13 -0.00011 -0.00043 -0.00042
Cl14 0.00094 0.00076 -0.00018
Cl15 0.00068 0.00098 -0.00012
Cl16 0.00043 -0.00048 -0.00072
Cl17 0.00059 -0.00033 0.00303
Cl18 -0.00009 0.00058 0.00078
Cl19 -0.00140 -0.00017 0.00040
Cl20 -0.00094 0.00121 -0.00068
Cl21 0.00140 -0.00035 0.00110
Cl22 -0.00058 -0.00002 0.00003
Cl23 0.00103 0.00091 0.00265
Cl24 -0.00114 -0.00103 -0.00112
Cl25 0.00002 -0.00039 0.00031
Cl26 0.00153 -0.00080 0.00156
Cl27 -0.00047 -0.00053 0.00060
Cl28 -0.00017 0.00031 -0.00035
Cl29 0.00015 0.00080 -0.00035
Cl30 0.00451 -0.00051 0.00201
Cl31 0.00259 -0.00025 -0.00059
Cl32 -0.00001 0.00072 0.00017

Li14 moved by -0.01500 0.00002 0.00000
Na1 0.00065 0.00015 0.00036
Na2 -0.00163 0.00016 0.00133
Na3 -0.00021 -0.00025 -0.00053
Na4 0.00091 0.00170 0.00132
Na5 -0.00374 0.00104 -0.00097
Cu1 -0.00040 -0.00025 -0.00027
Cu2 0.00059 -0.00007 -0.00059
Cu3 0.00004 0.00045 0.00015
Cu4 0.00304 -0.00119 0.00189
Li1 -0.00019 0.00021 -0.00001
Li2 -0.00007 0.00053 -0.00068
Li3 -0.00003 -0.00013 -0.00073
Li4 -0.00134 0.00042 -0.00004
Li5 0.00095 0.00189 -0.00022
Li6 -0.00188 0.00016 -0.00219
Li7 0.00264 -0.00097 0.00032
Li8 -0.00246 0.00079 0.00000
Li9 -0.00114 -0.00211 -0.00198
Li10 0.00128 0.00236 -0.00096
Li11 -0.00008 -0.00028 0.00059
Li12 -0.00127 -0.00267 0.00068
Li13 -0.00070 0.00022 -0.00060
Li14 0.01974 0.00004 0.00568
Li15 -0.00018 -0.00173 -0.00022
Li16 -0.00058 -0.00214 0.00041
Li17 0.00136 0.00120 0.00122
Li18 -0.00320 0.00134 -0.00103
Li19 -0.00115 -0.00221 0.00118
Ag1 0.00015 -0.00061 -0.00065
Ag2 -0.00040 -0.00038 0.00091
K1 -0.00039 0.00036 -0.00080
K2 0.00034 -0.00037 0.00008
Cl1 0.00198 0.00079 0.00012
Cl2 0.00230 0.00015 0.00067
Cl3 -0.00025 -0.00045 -0.00399
Cl4 0.00120 0.00048 0.00062
Cl5 -0.00370 0.00035 -0.00186
Cl6 0.00051 -0.00123 0.00041
Cl7 0.00115 0.00075 -0.00047
Cl8 -0.00312 -0.00017 0.00010
Cl9 -0.00064 0.00063 -0.00080
Cl10 0.00015 0.00063 -0.00022
Cl11 -0.00080 -0.00061 -0.00114
Cl12 -0.00396 -0.00010 -0.00001
Cl13 0.00025 -0.00042 -0.00051
Cl14 -0.00084 0.00098 -0.00051
Cl15 -0.00032 0.00079 0.00178
Cl16 0.00049 0.00045 -0.00054
Cl17 0.00074 -0.00032 0.00107
Cl18 0.00030 0.00043 0.00012
Cl19 -0.00031 0.00056 0.00102
Cl20 -0.00024 -0.00013 -0.00133
Cl21 -0.00009 -0.00037 0.00090
Cl22 -0.00030 0.00005 0.00015
Cl23 0.00207 -0.00101 0.00178
Cl24 -0.00098 -0.00035 -0.00056
Cl25 0.00006 0.00059 0.00022
Cl26 0.00020 0.00003 0.00031
Cl27 -0.00065 0.00032 0.00076
Cl28 -0.00067 0.00055 -0.00043
Cl29 0.00095 -0.00114 -0.00021
Cl30 -0.00317 0.00010 -0.00123
Cl31 -0.00342 0.00051 -0.00059
Cl32 0.00045 -0.00054 0.00079

Li14 moved by 0.00396 0.01447 -0.00001
Na1 0.00078 0.00006 0.00032
Na2 0.00017 -0.00028 0.00068
Na3 0.00008 -0.00024 -0.00072
Na4 -0.00241 0.00102 0.00301
Na5 -0.00017 -0.00078 -0.00018
Cu1 -0.00073 -0.00020 -0.00054
Cu2 -0.00008 -0.00008 -0.00117
Cu3 0.00004 0.00051 -0.00013
Cu4 -0.00091 -0.00093 0.00052
Li1 -0.00008 0.00015 -0.00008
Li2 0.00002 0.00125 -0.00065
Li3 0.00009 -0.00025 -0.00083
Li4 -0.00093 0.00053 -0.00033
Li5 -0.00202 0.00144 -0.00338
Li6 -0.00050 -0.00016 -0.00084
Li7 -0.00056 -0.00106 -0.00099
Li8 0.00039 0.00027 -0.00103
Li9 0.00233 -0.00025 0.00203
Li10 -0.00316 0.00133 0.00114
Li11 0.00009 0.00023 0.00067
Li12 0.00358 -0.00015 -0.00230
Li13 -0.00040 0.00072 -0.00045
Li14 -0.00555 -0.02089 0.00041
Li15 0.00221 0.00664 -0.00043
Li16 0.00250 -0.00043 0.00418
Li17 -0.00196 0.00124 -0.00232
Li18 0.00033 -0.00053 0.00013
Li19 0.00298 -0.00025 -0.00156
Ag1 0.00011 -0.00042 -0.00026
Ag2 -0.00020 -0.00040 0.00085
K1 -0.00009 0.00030 -0.00005
K2 0.00035 0.00016 0.00029
Cl1 -0.00091 0.00060 -0.00069
Cl2 -0.00079 0.00013 0.00018
Cl3 0.00064 0.00287 -0.00087
Cl4 -0.00017 0.00030 0.00093
Cl5 0.00196 0.00303 -0.00037
Cl6 0.00112 -0.00054 0.00045
Cl7 0.00000 0.00055 -0.00026
Cl8 0.00038 0.00299 -0.00002
Cl9 0.00005 0.00046 0.00060
Cl10 -0.00046 -0.00244 -0.00012
Cl11 -0.00070 -0.00044 -0.00108
Cl12 0.00037 0.00442 0.00005
Cl13 0.00006 -0.00047 -0.00043
Cl14 0.00020 0.00103 -0.00094
Cl15 0.00028 0.00098 0.00085
Cl16 0.00001 -0.00184 -0.00048
Cl17 0.00066 -0.00017 0.00205
Cl18 0.00012 0.00054 0.00046
Cl19 -0.00081 0.00031 0.00059
Cl20 -0.00059 0.00041 -0.00105
Cl21 0.00084 -0.00049 0.00014
Cl22 -0.00053 -0.00020 0.00012
Cl23 0.00156 -0.00008 0.00220
Cl24 -0.00110 -0.00068 -0.00101
Cl25 -0.00055 -0.00180 0.00016
Cl26 0.00068 -0.00044 0.00220
Cl27 -0.00081 -0.00183 0.00071
Cl28 -0.00038 0.00028 -0.00033
Cl29 0.00138 -0.00073 -0.00017
Cl30 0.00141 0.00311 0.00031
Cl31 -0.00043 0.00143 -0.00070
Cl32 0.00026 0.00013 0.00057

Li14 moved by -0.00396 -0.01447 0.00001
Na1 0.00092 0.00001 0.00017
Na2 -0.00015 -0.00021 0.00034
Na3 -0.00014 -0.00025 -0.00043
Na4 0.00223 -0.00145 -0.00075
Na5 -0.00003 0.00081 0.00007
Cu1 -0.00031 -0.00048 -0.00058
Cu2 0.00045 -0.00024 -0.00030
Cu3 0.00005 0.00050 -0.00018
Cu4 -0.00047 0.00020 0.00069
Li1 -0.00004 0.00015 -0.00018
Li2 -0.00023 0.00011 -0.00064
Li3 0.00032 -0.00034 -0.00040
Li4 -0.00139 0.00064 -0.00003
Li5 0.00141 -0.00076 0.00242
Li6 -0.00063 -0.00041 -0.00091
Li7 -0.00022 0.00044 -0.00092
Li8 0.00009 0.00012 -0.00151
Li9 -0.00223 0.00005 -0.00388
Li10 0.00261 -0.00160 -0.00278
Li11 0.00020 -0.00099 0.00040
Li12 -0.00272 0.00031 0.00186
Li13 -0.00034 -0.00054 -0.00072
Li14 0.00519 0.02068 0.00062
Li15 -0.00123 -0.00669 -0.00009
Li16 -0.00206 -0.00043 -0.00156
Li17 0.00164 -0.00131 0.00389
Li18 0.00031 0.00105 0.00049
Li19 -0.00224 0.00035 0.00229
Ag1 -0.00030 -0.00030 -0.00086
Ag2 -0.00012 -0.00057 0.00130
K1 -0.00017 0.00024 -0.00006
K2 0.00024 -0.00063 0.00009
Cl1 0.00121 -0.00019 -0.00006
Cl2 0.00115 -0.00043 0.00047
Cl3 -0.00078 -0.00300 -0.00084
Cl4 -0.00016 -0.00014 0.00087
Cl5 0.00009 -0.00314 -0.00056
Cl6 -0.00076 0.00046 -0.00022
Cl7 0.00003 0.00016 -0.00034
Cl8 -0.00110 -0.00311 -0.00002
Cl9 0.00037 0.00004 -0.00120
Cl10 0.00092 0.00241 -0.00009
Cl11 -0.00072 -0.00040 -0.00136
Cl12 -0.00171 -0.00300 0.00007
Cl13 0.00009 -0.00037 -0.00049
Cl14 -0.00011 0.00070 0.00025
Cl15 0.00008 0.00079 0.00083
Cl16 0.00089 0.00182 -0.00077
Cl17 0.00068 -0.00048 0.00207
Cl18 0.00010 0.00047 0.00043
Cl19 -0.00090 0.00008 0.00082
Cl20 -0.00059 0.00066 -0.00095
Cl21 0.00048 -0.00023 0.00185
Cl22 -0.00035 0.00023 0.00006
Cl23 0.00155 -0.00001 0.00223
Cl24 -0.00102 -0.00071 -0.00067
Cl25 0.00061 0.00200 0.00035
Cl26 0.00105 -0.00034 -0.00036
Cl27 -0.00029 0.00162 0.00063
Cl28 -0.00046 0.00058 -0.00046
Cl29 -0.00029 0.00037 -0.00039
Cl30 -0.00025 -0.00347 0.00017
Cl31 -0.00058 -0.00191 -0.00050
Cl32 0.00017 0.00004 0.00039

Li14 moved by 0.00303 0.00501 0.01381
Na1 0.00062 0.00022 0.00103
Na2 -0.00044 0.00020 0.00127
Na3 -0.00015 -0.00037 0.00031
Na4 -0.00118 0.00171 0.00139
Na5 0.00138 -0.00082 -0.00276
Cu1 -0.00086 -0.00014 -0.00011
Cu2 -0.00007 -0.00051 0.00002
Cu3 0.00018 0.00054 0.00055
Cu4 -0.00259 -0.00032 0.00371
Li1 -0.00028 0.00019 0.00015
Li2 -0.00001 0.00074 -0.00056
Li3 0.00039 -0.00057 -0.00083
Li4 -0.00116 0.00048 0.00051
Li5 -0.00143 -0.00218 -0.00182
Li6 0.00085 -0.00081 0.00179
Li7 -0.00213 -0.00027 0.00255
Li8 -0.00052 0.00071 -0.00030
Li9 0.00207 0.00271 -0.00006
Li10 -0.00134 0.00201 -0.00078
Li11 0.00021 -0.00007 0.00020
Li12 0.00100 -0.00142 -0.00206
Li13 -0.00032 0.00046 -0.00101
Li14 -0.00903 -0.00603 -0.02282
Li15 0.00122 0.00265 -0.00041
Li16 0.00207 0.00203 0.00222
Li17 -0.00124 -0.00244 -0.00065
Li18 0.00191 -0.00062 -0.00285
Li19 0.00069 -0.00136 -0.00129
Ag1 0.00017 -0.00004 0.00085
Ag2 -0.00013 -0.00080 0.00118
K1 0.00040 0.00008 0.00174
K2 0.00038 -0.00013 0.00059
Cl1 -0.00042 -0.00006 0.00077
Cl2 -0.00013 -0.00042 0.00152
Cl3 0.00134 0.00082 0.00065
Cl4 -0.00065 0.00072 0.00067
Cl5 0.00425 0.00038 0.00449
Cl6 0.00018 0.00030 0.00138
Cl7 -0.00025 0.00116 -0.00052
Cl8 0.00043 0.00091 0.00298
Cl9 0.00083 0.00130 -0.00072
Cl10 0.00009 -0.00097 0.00025
Cl11 -0.00060 0.00009 -0.00195
Cl12 0.00004 0.00150 0.00335
Cl13 -0.00002 -0.00035 -0.00125
Cl14 0.00017 0.00003 -0.00174
Cl15 0.00047 0.00103 -0.00082
Cl16 0.00020 -0.00064 -0.00008
Cl17 0.00072 -0.00032 0.00106
Cl18 0.00025 0.00043 -0.00028
Cl19 -0.00125 -0.00054 -0.00036
Cl20 -0.00047 0.00001 -0.00121
Cl21 0.00082 -0.00124 -0.00007
Cl22 -0.00052 0.00002 -0.00050
Cl23 0.00165 -0.00052 0.00209
Cl24 -0.00141 -0.00132 -0.00164
Cl25 0.00000 -0.00067 0.00061
Cl26 0.00127 0.00060 0.00064
Cl27 -0.00073 -0.00070 0.00114
Cl28 -0.00034 0.00048 -0.00117
Cl29 0.00057 -0.00001 0.00067
Cl30 0.00275 0.00051 0.00582
Cl31 0.00002 0.00056 0.00276
Cl32 0.00009 0.00107 -0.00022

Li14 moved by -0.00303 -0.00501 -0.01381
Na1 0.00107 -0.00016 -0.00054
Na2 0.00046 -0.00069 -0.00026
Na3 0.00008 -0.00013 -0.00146
Na4 0.00098 -0.00215 0.00089
Na5 -0.00157 0.00084 0.00264
Cu1 -0.00018 -0.00055 -0.00101
Cu2 0.00043 0.00018 -0.00150
Cu3 -0.00008 0.00047 -0.00085
Cu4 0.00123 -0.00041 -0.00254
Li1 0.00016 0.00012 -0.00042
Li2 -0.00019 0.00062 -0.00075
Li3 0.00003 -0.00002 -0.00041
Li4 -0.00116 0.00069 -0.00088
Li5 0.00079 0.00286 0.00082
Li6 -0.00197 0.00024 -0.00352
Li7 0.00132 -0.00035 -0.00441
Li8 0.00100 -0.00031 -0.00223
Li9 -0.00197 -0.00287 -0.00183
Li10 0.00082 -0.00228 -0.00089
Li11 0.00009 -0.00070 0.00087
Li12 -0.00009 0.00157 0.00159
Li13 -0.00043 -0.00028 -0.00016
Li14 0.00877 0.00595 0.02380
Li15 -0.00025 -0.00270 -0.00011
Li16 -0.00162 -0.00292 0.00043
Li17 0.00095 0.00238 0.00227
Li18 -0.00130 0.00115 0.00348
Li19 0.00002 0.00147 0.00205
Ag1 -0.00035 -0.00068 -0.00197
Ag2 -0.00020 -0.00016 0.00098
K1 -0.00067 0.00046 -0.00186
K2 0.00020 -0.00033 -0.00020
Cl1 0.00072 0.00049 -0.00153
Cl2 0.00050 0.00011 -0.00087
Cl3 -0.00141 -0.00096 -0.00241
Cl4 0.00032 -0.00054 0.00113
Cl5 -0.00263 -0.00037 -0.00605
Cl6 0.00017 -0.00039 -0.00115
Cl7 0.00029 -0.00046 -0.00008
Cl8 -0.00126 -0.00100 -0.00293
Cl9 -0.00042 -0.00081 0.00012
Cl10 0.00035 0.00094 -0.00047
Cl11 -0.00081 -0.00093 -0.00049
Cl12 -0.00161 -0.00087 -0.00324
Cl13 0.00016 -0.00049 0.00032
Cl14 -0.00007 0.00171 0.00105
Cl15 -0.00012 0.00074 0.00248
Cl16 0.00072 0.00061 -0.00118
Cl17 0.00062 -0.00033 0.00306
Cl18 -0.00004 0.00057 0.00119
Cl19 -0.00047 0.00092 0.00178
Cl20 -0.00071 0.00107 -0.00080
Cl21 0.00050 0.00051 0.00206
Cl22 -0.00037 0.00001 0.00068
Cl23 0.00145 0.00042 0.00235
Cl24 -0.00070 -0.00006 -0.00004
Cl25 0.00007 0.00088 -0.00008
Cl26 0.00046 -0.00137 0.00122
Cl27 -0.00039 0.00050 0.00022
Cl28 -0.00050 0.00038 0.00039
Cl29 0.00053 -0.00034 -0.00123
Cl30 -0.00116 -0.00099 -0.00471
Cl31 -0.00086 -0.00037 -0.00396
Cl32 0.00034 -0.00089 0.00118

Li15 moved by 0.01500 -0.00002 0.00000
Na1 0.00104 0.00010 0.00022
Na2 0.00026 -0.00051 0.00061
Na3 0.00005 -0.00041 -0.00077
Na4 0.00140 0.00198 0.00020
Na5 0.00020 -0.00017 -0.00002
Cu1 -0.00028 -0.00011 -0.00066
Cu2 0.00001 0.00012 -0.00067
Cu3 0.00041 0.00051 0.00009
Cu4 -0.00070 -0.00030 0.00072
Li1 0.00141 -0.00009 0.00129
Li2 -0.00304 0.00127 -0.00180
Li3 0.00288 -0.00089 -0.00181
Li4 -0.00113 0.00036 -0.00037
Li5 0.00049 0.00241 0.00064
Li6 -0.00053 -0.00030 -0.00106
Li7 -0.00041 -0.00017 -0.00093
Li8 0.00055 0.00000 -0.00108
Li9 -0.00133 -0.00185 -0.00127
Li10 0.00159 0.00247 -0.00167
Li11 0.00403 -0.00131 0.00157
Li12 -0.00093 -0.00225 -0.00018
Li13 0.00345 -0.00089 0.00044
Li14 0.00052 0.00155 0.00056
Li15 -0.02348 0.00181 -0.00998
Li16 -0.00116 -0.00235 0.00108
Li17 0.00074 0.00232 0.00210
Li18 0.00070 0.00012 0.00036
Li19 -0.00102 -0.00233 0.00045
Ag1 -0.00063 -0.00045 -0.00047
Ag2 0.00220 -0.00083 -0.00019
K1 -0.00017 0.00019 -0.00020
K2 -0.00149 0.00014 -0.00020
Cl1 -0.00011 0.00146 -0.00055
Cl2 -0.00031 0.00100 0.00007
Cl3 0.00007 -0.00041 -0.00101
Cl4 -0.00063 0.00093 0.00128
Cl5 0.00110 -0.00051 -0.00048
Cl6 -0.00196 -0.00066 -0.00043
Cl7 -0.00046 0.00166 0.00001
Cl8 -0.00039 -0.00043 -0.00009
Cl9 0.00086 0.00021 -0.00046
Cl10 0.00802 -0.00116 0.00620
Cl11 -0.00101 -0.00076 -0.00159
Cl12 0.00212 -0.00023 0.00014
Cl13 0.00000 -0.00041 0.00007
Cl14 0.00022 0.00068 -0.00012
Cl15 0.00038 0.00082 0.00086
Cl16 0.00259 0.00024 0.00016
Cl17 0.00058 -0.00034 0.00208
Cl18 -0.00010 0.00052 0.00054
Cl19 -0.00100 0.00082 0.00028
Cl20 -0.00178 -0.00011 -0.00086
Cl21 0.00112 -0.00072 0.00148
Cl22 -0.00059 0.00009 0.00123
Cl23 0.00022 -0.00039 0.00238
Cl24 -0.00109 -0.00007 -0.00147
Cl25 0.00403 -0.00013 0.00241
Cl26 0.00175 -0.00047 0.00094
Cl27 -0.00024 0.00050 0.00172
Cl28 -0.00005 0.00018 -0.00120
Cl29 -0.00179 -0.00060 -0.00070
Cl30 0.00070 -0.00068 0.00041
Cl31 0.00253 -0.00092 -0.00047
Cl32 -0.00040 -0.00027 0.00019

Li15 moved by -0.01500 0.00002 0.00000
Na1 0.00065 -0.00004 0.00027
Na2 -0.00023 0.00001 0.00041
Na3 -0.00012 -0.00009 -0.00038
Na4 -0.00161 -0.00238 0.00206
Na5 -0.00039 0.00019 -0.00009
Cu1 -0.00076 -0.00058 -0.00046
Cu2 0.00035 -0.00044 -0.00081
Cu3 -0.00031 0.00050 -0.00040
Cu4 -0.00067 -0.00043 0.00046
Li1 -0.00153 0.00040 -0.00156
Li2 0.00285 0.00009 0.00049
Li3 -0.00247 0.00030 0.00059
Li4 -0.00119 0.00081 0.00001
Li5 -0.00114 -0.00171 -0.00163
Li6 -0.00059 -0.00027 -0.00068
Li7 -0.00038 -0.00046 -0.00097
Li8 -0.00007 0.00040 -0.00145
Li9 0.00140 0.00167 -0.00062
Li10 -0.00211 -0.00278 0.00001
Li11 -0.00376 0.00056 -0.00053
Li12 0.00185 0.00240 -0.00028
Li13 -0.00416 0.00106 -0.00159
Li14 -0.00081 -0.00164 0.00041
Li15 0.02447 -0.00187 0.00972
Li16 0.00164 0.00147 0.00158
Li17 -0.00103 -0.00240 -0.00050
Li18 -0.00009 0.00041 0.00026
Li19 0.00172 0.00244 0.00030
Ag1 0.00045 -0.00027 -0.00065
Ag2 -0.00251 -0.00014 0.00235
K1 -0.00010 0.00035 0.00009
K2 0.00207 -0.00060 0.00058
Cl1 0.00040 -0.00105 -0.00020
Cl2 0.00069 -0.00130 0.00057
Cl3 -0.00018 0.00028 -0.00070
Cl4 0.00030 -0.00077 0.00052
Cl5 0.00090 0.00042 -0.00053
Cl6 0.00230 0.00058 0.00067
Cl7 0.00049 -0.00095 -0.00060
Cl8 -0.00038 0.00032 0.00009
Cl9 -0.00044 0.00028 -0.00015
Cl10 -0.00782 0.00122 -0.00684
Cl11 -0.00041 -0.00008 -0.00085
Cl12 -0.00372 0.00079 -0.00003
Cl13 0.00014 -0.00043 -0.00100
Cl14 -0.00012 0.00105 -0.00057
Cl15 -0.00002 0.00095 0.00080
Cl16 -0.00131 -0.00036 -0.00167
Cl17 0.00075 -0.00031 0.00203
Cl18 0.00032 0.00048 0.00036
Cl19 -0.00072 -0.00044 0.00114
Cl20 0.00059 0.00119 -0.00115
Cl21 0.00019 0.00000 0.00051
Cl22 -0.00030 -0.00005 -0.00106
Cl23 0.00288 0.00029 0.00205
Cl24 -0.00103 -0.00131 -0.00021
Cl25 -0.00382 0.00029 -0.00165
Cl26 -0.00003 -0.00030 0.00092
Cl27 -0.00116 -0.00063 -0.00019
Cl28 -0.00079 0.00068 0.00042
Cl29 0.00288 0.00024 0.00014
Cl30 0.00051 0.00031 0.00015
Cl31 -0.00333 0.00118 -0.00071
Cl32 0.00083 0.00045 0.00077

Li15 moved by 0.00396 0.01447 -0.00001
Na1 0.00091 0.00001 0.00018
Na2 -0.00009 -0.00018 0.00032
Na3 -0.00014 -0.00025 -0.00044
Na4 0.00247 -0.00032 -0.00070
Na5 -0.00014 0.00060 0.00009
Cu1 -0.00032 -0.00049 -0.00058
Cu2 0.00044 -0.00025 -0.00032
Cu3 0.00005 0.00051 -0.00017
Cu4 -0.00053 0.00007 0.00057
Li1 0.00002 0.00031 -0.00016
Li2 -0.00031 -0.00006 -0.00054
Li3 0.00034 -0.00020 -0.00039
Li4 -0.00139 0.00064 -0.00004
Li5 0.00169 0.00038 0.00239
Li6 -0.00059 -0.00028 -0.00090
Li7 -0.00025 0.00022 -0.00100
Li8 0.00014 0.00024 -0.00152
Li9 -0.00199 0.00091 -0.00388
Li10 0.00284 -0.00051 -0.00273
Li11 0.00020 -0.00110 0.00037
Li12 -0.00222 0.00150 0.00173
Li13 -0.00034 -0.00071 -0.00075
Li14 0.00169 0.00659 0.00070
Li15 -0.00406 -0.01629 -0.00018
Li16 -0.00192 0.00044 -0.00160
Li17 0.00211 -0.00015 0.00397
Li18 0.00023 0.00087 0.00050
Li19 -0.00212 0.00117 0.00234
Ag1 -0.00030 -0.00031 -0.00084
Ag2 -0.00017 -0.00054 0.00133
K1 -0.00016 0.00028 -0.00007
K2 0.00020 -0.00075 0.00002
Cl1 0.00110 -0.00023 -0.00007
Cl2 0.00110 -0.00049 0.00047
Cl3 -0.00029 -0.00169 -0.00093
Cl4 -0.00010 0.00000 0.00087
Cl5 0.00052 -0.00196 -0.00046
Cl6 -0.00072 0.00037 -0.00021
Cl7 0.00003 0.00030 -0.00032
Cl8 -0.00081 -0.00175 0.00003
Cl9 0.00036 -0.00004 -0.00121
Cl10 0.00125 0.00364 -0.00003
Cl11 -0.00068 -0.00034 -0.00130
Cl12 -0.00057 0.00163 -0.00006
Cl13 0.00009 -0.00037 -0.00050
Cl14 -0.00010 0.00068 0.00024
Cl15 0.00007 0.00075 0.00080
Cl16 0.00119 0.00340 -0.00070
Cl17 0.00068 -0.00049 0.00206
Cl18 0.00009 0.00047 0.00044
Cl19 -0.00085 0.00030 0.00081
Cl20 -0.00054 0.00079 -0.00097
Cl21 0.00047 -0.00028 0.00182
Cl22 -0.00036 0.00020 0.00007
Cl23 0.00156 0.00017 0.00224
Cl24 -0.00100 -0.00056 -0.00078
Cl25 0.00083 0.00307 0.00023
Cl26 0.00101 -0.00051 -0.00031
Cl27 0.00010 0.00290 0.00061
Cl28 -0.00046 0.00055 -0.00045
Cl29 -0.00030 0.00022 -0.00038
Cl30 0.00020 -0.00218 0.00039
Cl31 -0.00038 -0.00110 -0.00047
Cl32 0.00022 0.00020 0.00039

Li15 moved by -0.00396 -0.01447 0.00001
Na1 0.00078 0.00006 0.00031
Na2 0.00012 -0.00031 0.00069
Na3 0.00008 -0.00024 -0.00071
Na4 -0.00265 -0.00012 0.00296
Na5 -0.00004 -0.00058 -0.00019
Cu1 -0.00072 -0.00019 -0.00054
Cu2 -0.00008 -0.00008 -0.00115
Cu3 0.00004 0.00050 -0.00013
Cu4 -0.00085 -0.00080 0.00060
Li1 -0.00015 0.00000 -0.00012
Li2 0.00011 0.00142 -0.00079
Li3 0.00010 -0.00039 -0.00085
Li4 -0.00093 0.00053 -0.00032
Li5 -0.00231 0.00028 -0.00335
Li6 -0.00053 -0.00029 -0.00083
Li7 -0.00054 -0.00084 -0.00088
Li8 0.00033 0.00016 -0.00101
Li9 0.00209 -0.00109 0.00203
Li10 -0.00339 0.00026 0.00109
Li11 0.00012 0.00033 0.00070
Li12 0.00308 -0.00136 -0.00217
Li13 -0.00042 0.00090 -0.00043
Li14 -0.00198 -0.00668 0.00028
Li15 0.00507 0.01648 -0.00040
Li16 0.00236 -0.00132 0.00421
Li17 -0.00243 0.00009 -0.00241
Li18 0.00037 -0.00033 0.00011
Li19 0.00287 -0.00104 -0.00162
Ag1 0.00012 -0.00041 -0.00028
Ag2 -0.00017 -0.00043 0.00084
K1 -0.00011 0.00027 -0.00005
K2 0.00038 0.00029 0.00038
Cl1 -0.00080 0.00065 -0.00068
Cl2 -0.00074 0.00017 0.00018
Cl3 0.00016 0.00157 -0.00076
Cl4 -0.00023 0.00018 0.00093
Cl5 0.00149 0.00186 -0.00053
Cl6 0.00107 -0.00047 0.00045
Cl7 0.00000 0.00039 -0.00027
Cl8 0.00007 0.00163 -0.00005
Cl9 0.00005 0.00052 0.00062
Cl10 -0.00071 -0.00370 -0.00006
Cl11 -0.00074 -0.00050 -0.00114
Cl12 -0.00122 -0.00181 0.00018
Cl13 0.00006 -0.00047 -0.00043
Cl14 0.00020 0.00107 -0.00092
Cl15 0.00029 0.00102 0.00085
Cl16 -0.00030 -0.00342 -0.00055
Cl17 0.00066 -0.00016 0.00205
Cl18 0.00012 0.00053 0.00046
Cl19 -0.00088 0.00008 0.00060
Cl20 -0.00064 0.00030 -0.00104
Cl21 0.00085 -0.00045 0.00017
Cl22 -0.00052 -0.00017 0.00012
Cl23 0.00155 -0.00028 0.00220
Cl24 -0.00112 -0.00082 -0.00090
Cl25 -0.00081 -0.00286 0.00022
Cl26 0.00072 -0.00025 0.00215
Cl27 -0.00119 -0.00311 0.00073
Cl28 -0.00038 0.00031 -0.00032
Cl29 0.00138 -0.00056 -0.00018
Cl30 0.00100 0.00181 0.00015
Cl31 -0.00030 0.00186 -0.00072
Cl32 0.00020 -0.00001 0.00057

Li15 moved by 0.00303 0.00501 0.01381
Na1 0.00096 -0.00018 0.00094
Na2 0.00015 -0.00047 0.00057
Na3 -0.00013 -0.00007 0.00028
Na4 0.00001 -0.00149 -0.00010
Na5 -0.00007 0.00035 -0.00045
Cu1 -0.00057 -0.00047 -0.00003
Cu2 0.00012 0.00023 0.00038
Cu3 0.00015 0.00047 0.00090
Cu4 -0.00053 -0.00007 0.00036
Li1 0.00149 -0.00012 0.00249
Li2 -0.00172 0.00103 0.00277
Li3 -0.00053 0.00017 0.00021
Li4 -0.00140 0.00088 0.00056
Li5 0.00150 0.00326 0.00048
Li6 -0.00066 -0.00018 -0.00053
Li7 -0.00031 -0.00005 -0.00087
Li8 0.00043 -0.00010 -0.00146
Li9 -0.00104 -0.00287 -0.00232
Li10 0.00021 -0.00162 -0.00253
Li11 0.00211 -0.00130 -0.00287
Li12 -0.00050 0.00209 -0.00034
Li13 0.00111 -0.00079 -0.00393
Li14 0.00052 0.00228 0.00048
Li15 -0.01272 -0.00296 -0.02999
Li16 -0.00088 -0.00327 0.00029
Li17 0.00184 0.00309 0.00209
Li18 0.00036 0.00061 -0.00008
Li19 -0.00055 0.00213 0.00056
Ag1 -0.00041 -0.00062 0.00045
Ag2 -0.00091 -0.00011 0.00219
K1 -0.00022 0.00030 0.00054
K2 -0.00051 -0.00041 0.00315
Cl1 0.00016 0.00070 0.00078
Cl2 0.00010 0.00014 0.00159
Cl3 -0.00021 -0.00067 -0.00046
Cl4 -0.00007 -0.00042 0.00079
Cl5 0.00092 -0.00085 -0.00012
Cl6 -0.00044 -0.00039 0.00134
Cl7 0.00018 -0.00035 -0.00052
Cl8 -0.00062 -0.00063 0.00049
Cl9 0.00024 -0.00083 -0.00120
Cl10 0.00654 -0.00013 0.01112
Cl11 -0.00086 -0.00089 -0.00231
Cl12 -0.00019 0.00063 0.00334
Cl13 0.00013 -0.00048 -0.00144
Cl14 0.00012 0.00134 -0.00066
Cl15 0.00011 0.00078 0.00007
Cl16 0.00187 0.00084 0.00215
Cl17 0.00068 -0.00030 0.00142
Cl18 0.00004 0.00061 -0.00017
Cl19 -0.00096 0.00119 -0.00015
Cl20 -0.00081 0.00113 -0.00150
Cl21 0.00096 0.00036 0.00051
Cl22 -0.00029 -0.00010 -0.00069
Cl23 0.00094 0.00062 0.00207
Cl24 -0.00097 0.00016 -0.00198
Cl25 0.00260 0.00072 0.00613
Cl26 0.00099 -0.00159 -0.00030
Cl27 0.00112 0.00058 0.00319
Cl28 -0.00023 0.00021 -0.00194
Cl29 0.00023 -0.00027 0.00103
Cl30 0.00064 -0.00102 0.00072
Cl31 0.00015 -0.00020 0.00281
Cl32 -0.00035 -0.00067 -0.00029

Li15 moved by -0.00303 -0.00501 -0.01381
Na1 0.00073 0.00024 -0.00045
Na2 -0.00012 -0.00002 0.00044
Na3 0.00007 -0.00043 -0.00143
Na4 -0.00023 0.00106 0.00238
Na5 -0.00012 -0.00033 0.00034
Cu1 -0.00047 -0.00021 -0.00109
Cu2 0.00024 -0.00055 -0.00186
Cu3 -0.00006 0.00054 -0.00120
Cu4 -0.00084 -0.00066 0.00083
Li1 -0.00160 0.00042 -0.00275
Li2 0.00149 0.00033 -0.00404
Li3 0.00096 -0.00076 -0.00145
Li4 -0.00093 0.00029 -0.00093
Li5 -0.00211 -0.00255 -0.00147
Li6 -0.00046 -0.00039 -0.00121
Li7 -0.00047 -0.00057 -0.00103
Li8 0.00005 0.00049 -0.00108
Li9 0.00111 0.00267 0.00042
Li10 -0.00072 0.00136 0.00086
Li11 -0.00181 0.00054 0.00394
Li12 0.00140 -0.00195 -0.00013
Li13 -0.00185 0.00097 0.00275
Li14 -0.00081 -0.00237 0.00050
Li15 0.01390 0.00283 0.02963
Li16 0.00136 0.00240 0.00238
Li17 -0.00216 -0.00319 -0.00050
Li18 0.00026 -0.00008 0.00070
Li19 0.00128 -0.00202 0.00020
Ag1 0.00022 -0.00010 -0.00157
Ag2 0.00058 -0.00085 -0.00002
K1 -0.00005 0.00024 -0.00065
K2 0.00111 -0.00005 -0.00280
Cl1 0.00013 -0.00028 -0.00154
Cl2 0.00027 -0.00044 -0.00093
Cl3 0.00009 0.00055 -0.00126
Cl4 -0.00026 0.00060 0.00101
Cl5 0.00107 0.00075 -0.00089
Cl6 0.00079 0.00031 -0.00111
Cl7 -0.00015 0.00105 -0.00007
Cl8 -0.00015 0.00052 -0.00050
Cl9 0.00017 0.00133 0.00060
Cl10 -0.00671 0.00030 -0.01207
Cl11 -0.00056 0.00004 -0.00013
Cl12 -0.00142 -0.00012 -0.00324
Cl13 0.00002 -0.00036 0.00051
Cl14 -0.00002 0.00040 -0.00004
Cl15 0.00024 0.00099 0.00160
Cl16 -0.00089 -0.00089 -0.00348
Cl17 0.00066 -0.00035 0.00269
Cl18 0.00018 0.00039 0.00107
Cl19 -0.00076 -0.00080 0.00156
Cl20 -0.00037 -0.00005 -0.00051
Cl21 0.00036 -0.00108 0.00148
Cl22 -0.00059 0.00013 0.00087
Cl23 0.00216 -0.00072 0.00237
Cl24 -0.00115 -0.00155 0.00030
Cl25 -0.00213 -0.00064 -0.00505
Cl26 0.00075 0.00081 0.00215
Cl27 -0.00229 -0.00077 -0.00179
Cl28 -0.00061 0.00065 0.00115
Cl29 0.00087 -0.00009 -0.00158
Cl30 0.00056 0.00065 -0.00016
Cl31 -0.00096 0.00049 -0.00397
Cl32 0.00077 0.00085 0.00125

Li16 moved by 0.01500 -0.00002 0.00000
Na1 0.00190 -0.00050 -0.00018
Na2 0.00352 -0.00143 0.00249
Na3 0.00023 -0.00028 -0.00057
Na4 0.00398 -0.00128 0.00147
Na5 0.00215 -0.00040 -0.00099
Cu1 -0.00044 -0.00041 -0.00054
Cu2 0.00022 0.00002 -0.00048
Cu3 0.00081 0.00135 0.00043
Cu4 0.00041 0.00086 0.00090
Li1 0.00020 0.00017 -0.00013
Li2 -0.00053 0.00050 -0.00072
Li3 0.00041 -0.00010 -0.00078
Li4 -0.00139 0.00074 -0.00028
Li5 0.00108 -0.00005 0.00111
Li6 -0.00029 -0.00042 -0.00087
Li7 -0.00056 0.00001 -0.00075
Li8 0.00023 -0.00007 -0.00142
Li9 0.00014 -0.00013 -0.00111
Li10 -0.00022 0.00002 -0.00074
Li11 0.00186 0.00264 -0.00053
Li12 -0.00308 0.00079 -0.00173
Li13 -0.00011 -0.00011 -0.00045
Li14 0.00067 0.00210 0.00154
Li15 -0.00092 -0.00186 -0.00050
Li16 -0.02944 0.00730 0.00463
Li17 0.00042 0.00159 0.00094
Li18 -0.00130 -0.00227 0.00051
Li19 0.00072 -0.00006 0.00053
Ag1 -0.00201 -0.00059 -0.00089
Ag2 0.00004 -0.00046 0.00100
K1 -0.00107 -0.00017 -0.00011
K2 -0.00042 -0.00211 -0.00099
Cl1 0.01490 -0.00395 -0.00762
Cl2 -0.00040 0.00076 0.00066
Cl3 -0.00185 -0.00029 -0.00120
Cl4 -0.00037 0.00016 0.00191
Cl5 0.00317 -0.00117 -0.00041
Cl6 0.00037 -0.00052 -0.00002
Cl7 -0.00023 0.00139 -0.00063
Cl8 0.00064 -0.00012 -0.00003
Cl9 0.00012 -0.00003 -0.00045
Cl10 0.00371 0.00031 -0.00051
Cl11 -0.00065 -0.00081 -0.00137
Cl12 -0.00074 -0.00025 0.00009
Cl13 -0.00024 -0.00019 -0.00041
Cl14 -0.00197 0.00035 0.00383
Cl15 0.00042 0.00054 0.00064
Cl16 -0.00001 0.00106 -0.00057
Cl17 0.00052 -0.00041 0.00179
Cl18 -0.00056 0.00053 0.00050
Cl19 -0.00121 0.00040 0.00122
Cl20 -0.00189 -0.00002 -0.00150
Cl21 0.00071 -0.00033 0.00056
Cl22 -0.00038 0.00000 0.00017
Cl23 0.00146 -0.00004 0.00227
Cl24 0.00250 -0.00127 -0.00173
Cl25 -0.00012 0.00079 -0.00006
Cl26 0.00130 -0.00052 0.00001
Cl27 0.00011 -0.00054 0.00121
Cl28 -0.00024 0.00027 -0.00023
Cl29 -0.00091 -0.00050 -0.00001
Cl30 0.00004 -0.00068 -0.00017
Cl31 0.00464 -0.00036 0.00090
Cl32 -0.00002 0.00004 0.00045

Li16 moved by -0.01500 0.00002 0.00000
Na1 -0.00020 0.00056 0.00066
Na2 -0.00353 0.00096 -0.00150
Na3 -0.00030 -0.00022 -0.00058
Na4 -0.00414 0.00083 0.00083
Na5 -0.00233 0.00042 0.00088
Cu1 -0.00060 -0.00027 -0.00057
Cu2 0.00015 -0.00034 -0.00100
Cu3 -0.00070 -0.00034 -0.00074
Cu4 -0.00179 -0.00157 0.00029
Li1 -0.00031 0.00014 -0.00014
Li2 0.00032 0.00086 -0.00059
Li3 0.00001 -0.00049 -0.00045
Li4 -0.00093 0.00043 -0.00009
Li5 -0.00172 0.00074 -0.00211
Li6 -0.00083 -0.00015 -0.00087
Li7 -0.00023 -0.00063 -0.00114
Li8 0.00024 0.00047 -0.00111
Li9 -0.00007 -0.00005 -0.00078
Li10 -0.00030 -0.00029 -0.00093
Li11 -0.00157 -0.00343 0.00161
Li12 0.00399 -0.00065 0.00126
Li13 -0.00064 0.00029 -0.00072
Li14 -0.00096 -0.00219 -0.00055
Li15 0.00188 0.00181 -0.00003
Li16 0.03069 -0.00856 -0.00302
Li17 -0.00073 -0.00166 0.00067
Li18 0.00193 0.00281 0.00010
Li19 -0.00001 0.00018 0.00022
Ag1 0.00181 -0.00014 -0.00024
Ag2 -0.00036 -0.00051 0.00116
K1 0.00081 0.00071 0.00001
K2 0.00098 0.00164 0.00137
Cl1 -0.01555 0.00475 0.00759
Cl2 0.00077 -0.00107 -0.00001
Cl3 0.00173 0.00016 -0.00052
Cl4 0.00004 0.00002 -0.00011
Cl5 -0.00115 0.00110 -0.00060
Cl6 -0.00003 0.00043 0.00026
Cl7 0.00026 -0.00069 0.00004
Cl8 -0.00140 0.00000 0.00002
Cl9 0.00030 0.00051 -0.00015
Cl10 -0.00326 -0.00034 0.00030
Cl11 -0.00077 -0.00003 -0.00107
Cl12 -0.00085 0.00081 0.00004
Cl13 0.00038 -0.00065 -0.00052
Cl14 0.00205 0.00138 -0.00447
Cl15 -0.00006 0.00123 0.00102
Cl16 0.00093 -0.00108 -0.00070
Cl17 0.00081 -0.00024 0.00231
Cl18 0.00076 0.00048 0.00041
Cl19 -0.00051 -0.00002 0.00020
Cl20 0.00070 0.00111 -0.00050
Cl21 0.00060 -0.00039 0.00144
Cl22 -0.00050 0.00003 0.00001
Cl23 0.00164 -0.00006 0.00217
Cl24 -0.00466 -0.00012 -0.00002
Cl25 0.00020 -0.00059 0.00059
Cl26 0.00042 -0.00025 0.00185
Cl27 -0.00122 0.00034 0.00015
Cl28 -0.00059 0.00059 -0.00055
Cl29 0.00201 0.00015 -0.00055
Cl30 0.00117 0.00032 0.00072
Cl31 -0.00524 0.00057 -0.00177
Cl32 0.00045 0.00014 0.00051

Li16 moved by 0.00396 0.01447 -0.00001
Na1 0.00121 -0.00022 0.00020
Na2 -0.00003 -0.00116 0.00015
Na3 0.00003 -0.00012 -0.00083
Na4 -0.00010 -0.00128 0.00113
Na5 -0.00005 0.00009 0.00025
Cu1 -0.00045 -0.00035 -0.00060
Cu2 0.00008 0.00007 -0.00065
Cu3 0.00011 0.00055 0.00073
Cu4 0.00230 -0.00039 -0.00119
Li1 0.00000 0.00015 -0.00026
Li2 -0.00037 0.00068 -0.00101
Li3 0.00051 -0.00042 -0.00081
Li4 -0.00113 0.00060 -0.00005
Li5 -0.00019 0.00040 -0.00034
Li6 -0.00061 -0.00030 -0.00075
Li7 -0.00023 -0.00035 -0.00062
Li8 0.00005 0.00027 -0.00110
Li9 -0.00006 -0.00004 -0.00098
Li10 -0.00005 0.00055 -0.00094
Li11 0.00366 -0.00085 -0.00160
Li12 0.00021 -0.00087 0.00003
Li13 -0.00047 0.00011 -0.00088
Li14 0.00172 0.00006 0.00318
Li15 -0.00171 0.00088 -0.00337
Li16 -0.00008 -0.01511 -0.00019
Li17 0.00148 0.00646 0.00120
Li18 -0.00206 0.00180 0.00204
Li19 0.00035 0.00083 0.00068
Ag1 -0.00077 -0.00055 -0.00065
Ag2 -0.00009 0.00013 0.00122
K1 -0.00091 0.00115 -0.00253
K2 -0.00185 0.00143 0.00311
Cl1 -0.00037 0.00323 0.00020
Cl2 0.00020 -0.00035 0.00032
Cl3 -0.00082 0.00006 -0.00109
Cl4 -0.00014 0.00021 0.00079
Cl5 -0.00104 -0.00260 -0.00032
Cl6 -0.00051 -0.00211 0.00015
Cl7 0.00061 -0.00040 -0.00016
Cl8 -0.00021 -0.00030 -0.00100
Cl9 -0.00053 -0.00136 -0.00004
Cl10 0.00094 0.00316 0.00016
Cl11 -0.00099 -0.00135 -0.00158
Cl12 -0.00113 -0.00169 0.00014
Cl13 0.00018 -0.00049 -0.00061
Cl14 -0.00020 0.00264 0.00063
Cl15 0.00013 0.00088 0.00055
Cl16 0.00151 -0.00059 -0.00046
Cl17 0.00073 -0.00028 0.00197
Cl18 -0.00018 0.00064 0.00061
Cl19 -0.00091 0.00024 0.00085
Cl20 -0.00122 0.00086 -0.00139
Cl21 0.00063 -0.00045 0.00085
Cl22 -0.00041 -0.00004 0.00045
Cl23 0.00149 -0.00020 0.00227
Cl24 0.00008 0.00258 -0.00099
Cl25 0.00015 0.00021 0.00039
Cl26 0.00092 -0.00031 0.00084
Cl27 -0.00083 0.00003 0.00192
Cl28 -0.00044 0.00036 -0.00010
Cl29 0.00046 0.00016 -0.00025
Cl30 0.00061 -0.00015 0.00015
Cl31 0.00062 0.00315 -0.00028
Cl32 0.00019 0.00005 0.00051

Li16 moved by -0.00396 -0.01447 0.00001
Na1 0.00048 0.00029 0.00029
Na2 0.00008 0.00066 0.00088
Na3 -0.00009 -0.00038 -0.00033
Na4 -0.00013 0.00086 0.00115
Na5 -0.00012 -0.00007 -0.00037
Cu1 -0.00059 -0.00033 -0.00052
Cu2 0.00029 -0.00039 -0.00084
Cu3 -0.00001 0.00047 -0.00104
Cu4 -0.00365 -0.00036 0.00235
Li1 -0.00011 0.00015 -0.00001
Li2 0.00016 0.00068 -0.00029
Li3 -0.00009 -0.00017 -0.00042
Li4 -0.00119 0.00057 -0.00032
Li5 -0.00046 0.00029 -0.00067
Li6 -0.00051 -0.00027 -0.00099
Li7 -0.00056 -0.00027 -0.00127
Li8 0.00042 0.00012 -0.00143
Li9 0.00014 -0.00015 -0.00090
Li10 -0.00047 -0.00082 -0.00071
Li11 -0.00340 0.00011 0.00269
Li12 0.00070 0.00101 -0.00052
Li13 -0.00028 0.00008 -0.00028
Li14 -0.00199 -0.00017 -0.00217
Li15 0.00271 -0.00092 0.00289
Li16 0.00054 0.01484 0.00291
Li17 -0.00179 -0.00653 0.00041
Li18 0.00264 -0.00127 -0.00140
Li19 0.00037 -0.00071 0.00008
Ag1 0.00058 -0.00018 -0.00045
Ag2 -0.00024 -0.00109 0.00093
K1 0.00063 -0.00060 0.00238
K2 0.00246 -0.00189 -0.00275
Cl1 0.00080 -0.00288 -0.00105
Cl2 0.00017 0.00005 0.00033
Cl3 0.00069 -0.00017 -0.00062
Cl4 -0.00019 -0.00004 0.00101
Cl5 0.00313 0.00288 -0.00068
Cl6 0.00086 0.00202 0.00007
Cl7 -0.00057 0.00111 -0.00044
Cl8 -0.00055 0.00020 0.00098
Cl9 0.00093 0.00185 -0.00055
Cl10 -0.00073 -0.00413 -0.00033
Cl11 -0.00042 0.00051 -0.00085
Cl12 -0.00047 0.00225 -0.00004
Cl13 -0.00004 -0.00036 -0.00031
Cl14 0.00032 -0.00088 -0.00133
Cl15 0.00023 0.00088 0.00112
Cl16 -0.00061 0.00056 -0.00081
Cl17 0.00060 -0.00037 0.00214
Cl18 0.00039 0.00037 0.00029
Cl19 -0.00081 0.00015 0.00056
Cl20 0.00005 0.00021 -0.00061
Cl21 0.00068 -0.00027 0.00115
Cl22 -0.00048 0.00008 -0.00027
Cl23 0.00162 0.00011 0.00216
Cl24 -0.00217 -0.00398 -0.00066
Cl25 -0.00008 -0.00002 0.00014
Cl26 0.00080 -0.00047 0.00103
Cl27 -0.00028 -0.00025 -0.00058
Cl28 -0.00040 0.00051 -0.00068
Cl29 0.00064 -0.00052 -0.00030
Cl30 0.00060 -0.00021 0.00040
Cl31 -0.00148 -0.00290 -0.00096
Cl32 0.00024 0.00012 0.00045

Li16 moved by 0.00303 0.00501 0.01381
Na1 0.00084 0.00029 0.00067
Na2 0.00171 -0.00143 -0.00165
Na3 0.00000 -0.00038 -0.00063
Na4 0.00129 -0.00098 -0.00130
Na5 -0.00057 0.00042 0.00073
Cu1 -0.00035 -0.00065 0.00013
Cu2 0.00051 -0.00003 -0.00007
Cu3 0.00231 0.00274 0.00078
Cu4 0.00007 -0.00115 -0.00130
Li1 0.00006 -0.00002 0.00057
Li2 -0.00028 0.00029 0.00014
Li3 0.00020 -0.00046 0.00012
Li4 -0.00116 0.00084 0.00047
Li5 0.00096 -0.00005 0.00222
Li6 -0.00076 -0.00015 -0.00007
Li7 -0.00035 0.00007 0.00032
Li8 0.00006 0.00039 -0.00034
Li9 -0.00011 -0.00004 -0.00048
Li10 -0.00013 0.00005 -0.00057
Li11 0.00072 -0.00196 -0.00104
Li12 -0.00125 0.00031 0.00384
Li13 -0.00020 -0.00023 -0.00068
Li14 0.00144 0.00275 0.00133
Li15 -0.00067 -0.00263 -0.00139
Li16 0.00035 -0.00716 -0.02266
Li17 0.00044 0.00209 0.00075
Li18 -0.00037 0.00231 0.00037
Li19 0.00031 0.00038 0.00005
Ag1 -0.00191 -0.00053 0.00207
Ag2 0.00011 -0.00002 0.00062
K1 -0.00043 -0.00163 -0.00028
K2 -0.00158 0.00283 0.00118
Cl1 -0.00595 0.00325 0.00668
Cl2 0.00033 -0.00062 0.00011
Cl3 -0.00011 -0.00051 0.00036
Cl4 -0.00006 -0.00009 -0.00002
Cl5 0.00053 -0.00124 0.00253
Cl6 -0.00008 -0.00072 0.00055
Cl7 0.00000 0.00025 0.00055
Cl8 -0.00025 -0.00128 -0.00121
Cl9 -0.00018 -0.00049 0.00035
Cl10 0.00066 0.00182 0.00283
Cl11 -0.00104 -0.00086 -0.00119
Cl12 -0.00078 -0.00048 0.00035
Cl13 0.00018 -0.00072 -0.00071
Cl14 0.00239 0.00195 -0.00011
Cl15 0.00027 -0.00011 -0.00019
Cl16 0.00047 0.00041 0.00036
Cl17 0.00009 -0.00073 0.00061
Cl18 -0.00044 0.00103 0.00008
Cl19 -0.00087 0.00015 -0.00003
Cl20 -0.00147 0.00027 0.00024
Cl21 0.00052 -0.00024 -0.00041
Cl22 -0.00040 0.00031 -0.00038
Cl23 0.00144 0.00001 0.00155
Cl24 0.00056 -0.00084 0.00214
Cl25 -0.00006 0.00106 -0.00058
Cl26 0.00090 -0.00042 -0.00092
Cl27 -0.00017 0.00096 0.00037
Cl28 -0.00024 0.00103 -0.00088
Cl29 0.00002 0.00055 -0.00044
Cl30 0.00007 -0.00099 -0.00078
Cl31 0.00222 0.00081 0.00456
Cl32 0.00020 0.00013 -0.00023

Li16 moved by -0.00303 -0.00501 -0.01381
Na1 0.00085 -0.00023 -0.00017
Na2 -0.00168 0.00094 0.00268
Na3 -0.00007 -0.00012 -0.00052
Na4 -0.00151 0.00055 0.00357
Na5 0.00040 -0.00040 -0.00085
Cu1 -0.00069 -0.00003 -0.00125
Cu2 -0.00014 -0.00030 -0.00141
Cu3 -0.00223 -0.00175 -0.00109
Cu4 -0.00146 0.00042 0.00249
Li1 -0.00018 0.00032 -0.00084
Li2 0.00007 0.00107 -0.00145
Li3 0.00022 -0.00013 -0.00136
Li4 -0.00116 0.00033 -0.00084
Li5 -0.00159 0.00074 -0.00321
Li6 -0.00036 -0.00042 -0.00167
Li7 -0.00043 -0.00070 -0.00221
Li8 0.00041 0.00000 -0.00219
Li9 0.00019 -0.00015 -0.00141
Li10 -0.00038 -0.00032 -0.00110
Li11 -0.00040 0.00121 0.00210
Li12 0.00212 -0.00017 -0.00426
Li13 -0.00054 0.00041 -0.00049
Li14 -0.00172 -0.00282 -0.00035
Li15 0.00163 0.00258 0.00085
Li16 0.00018 0.00637 0.02537
Li17 -0.00074 -0.00216 0.00086
Li18 0.00098 -0.00178 0.00023
Li19 0.00040 -0.00027 0.00070
Ag1 0.00174 -0.00019 -0.00321
Ag2 -0.00044 -0.00095 0.00155
K1 0.00017 0.00218 0.00017
K2 0.00219 -0.00333 -0.00080
Cl1 0.00604 -0.00280 -0.00738
Cl2 0.00003 0.00032 0.00054
Cl3 -0.00001 0.00038 -0.00207
Cl4 -0.00026 0.00026 0.00182
Cl5 0.00149 0.00118 -0.00352
Cl6 0.00042 0.00064 -0.00031
Cl7 0.00003 0.00046 -0.00115
Cl8 -0.00051 0.00116 0.00120
Cl9 0.00060 0.00097 -0.00095
Cl10 -0.00021 -0.00189 -0.00304
Cl11 -0.00038 0.00002 -0.00125
Cl12 -0.00081 0.00103 -0.00023
Cl13 -0.00004 -0.00012 -0.00022
Cl14 -0.00230 -0.00021 -0.00061
Cl15 0.00008 0.00189 0.00186
Cl16 0.00045 -0.00043 -0.00162
Cl17 0.00125 0.00008 0.00350
Cl18 0.00066 -0.00003 0.00082
Cl19 -0.00085 0.00023 0.00145
Cl20 0.00030 0.00081 -0.00226
Cl21 0.00079 -0.00048 0.00241
Cl22 -0.00049 -0.00028 0.00056
Cl23 0.00166 -0.00011 0.00289
Cl24 -0.00296 -0.00057 -0.00451
Cl25 0.00014 -0.00085 0.00110
Cl26 0.00083 -0.00035 0.00278
Cl27 -0.00093 -0.00117 0.00099
Cl28 -0.00060 -0.00018 0.00010
Cl29 0.00107 -0.00091 -0.00011
Cl30 0.00113 0.00062 0.00133
Cl31 -0.00263 -0.00064 -0.00519
Cl32 0.00022 0.00005 0.00120

Li17 moved by 0.01500 -0.00002 0.00000
Na1 0.00112 -0.00016 0.00033
Na2 0.00037 -0.00042 0.00046
Na3 0.00144 -0.00028 -0.00151
Na4 0.00024 -0.00046 0.00122
Na5 0.00020 -0.00021 0.00010
Cu1 -0.00078 -0.00023 -0.00090
Cu2 -0.00099 0.00031 -0.00047
Cu3 -0.00005 -0.00030 0.00009
Cu4 -0.00270 -0.00236 0.00206
Li1 0.00026 0.00000 -0.00026
Li2 -0.00030 0.00092 -0.00064
Li3 0.00013 -0.00048 -0.00081
Li4 -0.00080 0.00059 0.00020
Li5 -0.00025 0.00030 -0.00063
Li6 -0.00040 -0.00029 -0.00075
Li7 -0.00081 -0.00039 -0.00091
Li8 0.00048 0.00035 -0.00135
Li9 0.00150 -0.00039 0.00024
Li10 -0.00325 0.00046 -0.00248
Li11 -0.00146 -0.00307 0.00048
Li12 0.00048 0.00023 -0.00018
Li13 0.00239 -0.00054 -0.00169
Li14 -0.00165 -0.00150 0.00016
Li15 0.00137 0.00209 0.00095
Li16 0.00081 0.00109 0.00128
Li17 -0.01963 -0.00149 0.00196
Li18 0.00201 0.00298 -0.00047
Li19 0.00441 -0.00096 0.00128
Ag1 -0.00016 -0.00044 -0.00055
Ag2 0.00256 -0.00109 0.00272
K1 -0.00003 0.00137 0.00125
K2 0.00149 0.00189 -0.00144
Cl1 0.00016 -0.00036 -0.00047
Cl2 -0.00132 -0.00053 0.00060
Cl3 -0.00047 0.00103 -0.00126
Cl4 -0.00027 0.00007 0.00091
Cl5 0.00404 -0.00162 -0.00072
Cl6 0.00416 -0.00022 -0.00117
Cl7 -0.00180 -0.00027 -0.00075
Cl8 0.00029 -0.00046 0.00051
Cl9 0.00140 0.00181 0.00071
Cl10 0.00340 0.00056 -0.00060
Cl11 0.00031 0.00041 -0.00379
Cl12 0.00292 -0.00013 0.00101
Cl13 -0.00058 -0.00052 -0.00051
Cl14 0.00031 0.00064 -0.00067
Cl15 0.00070 0.00097 0.00082
Cl16 -0.00177 -0.00054 -0.00080
Cl17 0.00053 0.00001 0.00169
Cl18 -0.00028 0.00082 0.00079
Cl19 -0.00109 0.00024 0.00071
Cl20 -0.00078 0.00153 -0.00123
Cl21 0.00106 -0.00045 0.00054
Cl22 -0.00055 -0.00016 -0.00005
Cl23 0.00141 0.00002 0.00331
Cl24 -0.00093 -0.00100 -0.00079
Cl25 -0.00053 -0.00031 0.00000
Cl26 0.00104 -0.00050 0.00076
Cl27 0.00034 -0.00013 0.00066
Cl28 0.00011 0.00036 -0.00013
Cl29 -0.00005 0.00086 0.00014
Cl30 0.00047 0.00054 -0.00015
Cl31 -0.00029 -0.00034 -0.00047
Cl32 0.00009 0.00013 0.00074

Li17 moved by -0.01500 0.00002 0.00000
Na1 0.00057 0.00022 0.00016
Na2 -0.00033 -0.00008 0.00056
Na3 -0.00150 -0.00022 0.00036
Na4 -0.00045 0.00003 0.00106
Na5 -0.00039 0.00023 -0.00021
Cu1 -0.00025 -0.00045 -0.00022
Cu2 0.00136 -0.00063 -0.00101
Cu3 0.00015 0.00131 -0.00040
Cu4 0.00130 0.00163 -0.00086
Li1 -0.00037 0.00030 -0.00001
Li2 0.00009 0.00044 -0.00066
Li3 0.00029 -0.00011 -0.00042
Li4 -0.00152 0.00058 -0.00057
Li5 -0.00039 0.00039 -0.00036
Li6 -0.00073 -0.00029 -0.00099
Li7 0.00002 -0.00024 -0.00098
Li8 -0.00001 0.00004 -0.00118
Li9 -0.00142 0.00020 -0.00213
Li10 0.00275 -0.00073 0.00081
Li11 0.00177 0.00232 0.00059
Li12 0.00042 -0.00009 -0.00029
Li13 -0.00314 0.00072 0.00052
Li14 0.00136 0.00141 0.00081
Li15 -0.00041 -0.00213 -0.00147
Li16 -0.00034 -0.00197 0.00137
Li17 0.01955 0.00144 -0.00072
Li18 -0.00140 -0.00248 0.00109
Li19 -0.00366 0.00105 -0.00052
Ag1 -0.00002 -0.00028 -0.00056
Ag2 -0.00290 0.00013 -0.00058
K1 -0.00023 -0.00083 -0.00137
K2 -0.00091 -0.00233 0.00181
Cl1 0.00012 0.00079 -0.00028
Cl2 0.00170 0.00023 0.00004
Cl3 0.00036 -0.00115 -0.00045
Cl4 -0.00006 0.00010 0.00089
Cl5 -0.00205 0.00150 -0.00029
Cl6 -0.00438 0.00027 0.00176
Cl7 0.00184 0.00098 0.00016
Cl8 -0.00105 0.00036 -0.00052
Cl9 -0.00075 -0.00141 -0.00148
Cl10 -0.00297 -0.00061 0.00038
Cl11 -0.00176 -0.00125 0.00134
Cl12 -0.00440 0.00064 -0.00070
Cl13 0.00073 -0.00032 -0.00042
Cl14 -0.00021 0.00110 -0.00002
Cl15 -0.00034 0.00079 0.00085
Cl16 0.00268 0.00051 -0.00047
Cl17 0.00080 -0.00065 0.00242
Cl18 0.00049 0.00019 0.00011
Cl19 -0.00062 0.00014 0.00071
Cl20 -0.00040 -0.00046 -0.00078
Cl21 0.00026 -0.00027 0.00146
Cl22 -0.00033 0.00019 0.00023
Cl23 0.00169 -0.00011 0.00113
Cl24 -0.00119 -0.00038 -0.00089
Cl25 0.00061 0.00051 0.00053
Cl26 0.00069 -0.00027 0.00110
Cl27 -0.00146 -0.00008 0.00070
Cl28 -0.00095 0.00050 -0.00064
Cl29 0.00115 -0.00122 -0.00070
Cl30 0.00073 -0.00091 0.00071
Cl31 -0.00051 0.00060 -0.00071
Cl32 0.00034 0.00004 0.00022

Li17 moved by 0.00396 0.01447 -0.00001
Na1 0.00061 0.00025 0.00020
Na2 -0.00018 0.00042 0.00063
Na3 -0.00022 -0.00032 -0.00016
Na4 -0.00002 0.00054 0.00110
Na5 -0.00026 0.00013 -0.00028
Cu1 -0.00057 -0.00036 -0.00050
Cu2 0.00050 -0.00048 -0.00088
Cu3 0.00002 0.00070 -0.00091
Cu4 -0.00380 0.00083 0.00268
Li1 -0.00009 0.00017 0.00000
Li2 0.00016 0.00060 -0.00027
Li3 -0.00011 -0.00022 -0.00038
Li4 -0.00129 0.00060 -0.00040
Li5 -0.00028 0.00035 -0.00043
Li6 -0.00053 -0.00028 -0.00097
Li7 -0.00055 -0.00021 -0.00127
Li8 0.00043 0.00016 -0.00145
Li9 0.00002 0.00003 -0.00107
Li10 -0.00046 -0.00109 -0.00094
Li11 -0.00319 0.00082 0.00263
Li12 0.00059 0.00077 -0.00017
Li13 -0.00009 0.00008 -0.00036
Li14 -0.00173 0.00117 -0.00243
Li15 0.00301 -0.00022 0.00313
Li16 0.00196 0.00603 0.00099
Li17 -0.00684 -0.02185 -0.00042
Li18 0.00307 -0.00002 -0.00146
Li19 0.00015 -0.00094 0.00001
Ag1 0.00024 -0.00017 -0.00048
Ag2 -0.00029 -0.00125 0.00109
K1 0.00104 0.00060 0.00243
K2 0.00281 0.00027 -0.00245
Cl1 -0.00020 -0.00204 -0.00031
Cl2 0.00027 0.00008 0.00035
Cl3 0.00075 -0.00042 -0.00061
Cl4 -0.00017 -0.00007 0.00092
Cl5 0.00181 -0.00157 -0.00085
Cl6 0.00119 0.00301 -0.00005
Cl7 -0.00050 0.00086 -0.00039
Cl8 -0.00063 -0.00009 0.00101
Cl9 0.00086 0.00343 -0.00020
Cl10 0.00206 0.00812 -0.00030
Cl11 0.00001 0.00148 -0.00048
Cl12 -0.00019 0.00328 -0.00015
Cl13 0.00006 -0.00028 -0.00035
Cl14 0.00023 -0.00035 -0.00090
Cl15 0.00017 0.00085 0.00111
Cl16 -0.00073 0.00051 -0.00076
Cl17 0.00062 -0.00038 0.00215
Cl18 0.00028 0.00035 0.00029
Cl19 -0.00083 0.00014 0.00064
Cl20 -0.00003 0.00020 -0.00063
Cl21 0.00065 -0.00026 0.00107
Cl22 -0.00044 0.00017 -0.00027
Cl23 0.00159 0.00011 0.00220
Cl24 -0.00143 -0.00226 -0.00025
Cl25 0.00001 0.00032 0.00012
Cl26 0.00080 -0.00048 0.00097
Cl27 -0.00026 -0.00013 -0.00066
Cl28 -0.00041 0.00054 -0.00070
Cl29 0.00064 -0.00020 -0.00031
Cl30 0.00062 -0.00014 0.00039
Cl31 -0.00112 -0.00203 -0.00066
Cl32 0.00023 0.00015 0.00040

Li17 moved by -0.00396 -0.01447 0.00001
Na1 0.00109 -0.00019 0.00029
Na2 0.00021 -0.00091 0.00038
Na3 0.00015 -0.00017 -0.00098
Na4 -0.00018 -0.00098 0.00118
Na5 0.00008 -0.00010 0.00018
Cu1 -0.00047 -0.00033 -0.00062
Cu2 -0.00014 0.00016 -0.00059
Cu3 0.00007 0.00030 0.00060
Cu4 0.00246 -0.00155 -0.00152
Li1 -0.00003 0.00014 -0.00027
Li2 -0.00036 0.00076 -0.00103
Li3 0.00052 -0.00037 -0.00085
Li4 -0.00103 0.00057 0.00004
Li5 -0.00035 0.00034 -0.00055
Li6 -0.00059 -0.00029 -0.00077
Li7 -0.00024 -0.00041 -0.00062
Li8 0.00004 0.00023 -0.00108
Li9 0.00004 -0.00022 -0.00083
Li10 -0.00005 0.00082 -0.00075
Li11 0.00345 -0.00159 -0.00154
Li12 0.00031 -0.00063 -0.00028
Li13 -0.00064 0.00009 -0.00082
Li14 0.00146 -0.00126 0.00344
Li15 -0.00202 0.00016 -0.00362
Li16 -0.00150 -0.00691 0.00166
Li17 0.00639 0.02108 0.00203
Li18 -0.00248 0.00057 0.00209
Li19 0.00055 0.00106 0.00074
Ag1 -0.00043 -0.00055 -0.00065
Ag2 -0.00002 0.00027 0.00107
K1 -0.00132 -0.00005 -0.00257
K2 -0.00220 -0.00074 0.00281
Cl1 0.00050 0.00246 -0.00046
Cl2 0.00011 -0.00040 0.00030
Cl3 -0.00087 0.00029 -0.00110
Cl4 -0.00016 0.00025 0.00087
Cl5 0.00001 0.00096 -0.00015
Cl6 -0.00078 -0.00310 0.00024
Cl7 0.00054 -0.00017 -0.00021
Cl8 -0.00013 -0.00003 -0.00103
Cl9 -0.00046 -0.00295 -0.00040
Cl10 -0.00135 -0.00696 0.00016
Cl11 -0.00143 -0.00231 -0.00197
Cl12 -0.00143 -0.00270 0.00021
Cl13 0.00008 -0.00056 -0.00057
Cl14 -0.00014 0.00209 0.00022
Cl15 0.00019 0.00093 0.00055
Cl16 0.00163 -0.00052 -0.00050
Cl17 0.00072 -0.00027 0.00195
Cl18 -0.00006 0.00065 0.00061
Cl19 -0.00089 0.00024 0.00078
Cl20 -0.00115 0.00089 -0.00137
Cl21 0.00066 -0.00046 0.00093
Cl22 -0.00045 -0.00014 0.00045
Cl23 0.00151 -0.00020 0.00224
Cl24 -0.00068 0.00088 -0.00142
Cl25 0.00006 -0.00011 0.00040
Cl26 0.00093 -0.00029 0.00089
Cl27 -0.00085 -0.00006 0.00200
Cl28 -0.00043 0.00032 -0.00008
Cl29 0.00046 -0.00014 -0.00024
Cl30 0.00058 -0.00023 0.00016
Cl31 0.00030 0.00229 -0.00053
Cl32 0.00020 0.00002 0.00056

Li17 moved by 0.00303 0.00501 0.01381
Na1 0.00091 -0.00007 0.00037
Na2 -0.00010 0.00006 0.00018
Na3 -0.00074 -0.00012 0.00037
Na4 -0.00003 0.00026 0.00062
Na5 0.00000 -0.00023 -0.00026
Cu1 -0.00066 -0.00023 -0.00005
Cu2 -0.00082 0.00011 0.00129
Cu3 0.00048 -0.00137 -0.00010
Cu4 -0.00157 0.00146 0.00012
Li1 -0.00019 0.00029 0.00071
Li2 0.00011 0.00099 0.00048
Li3 -0.00010 -0.00012 0.00012
Li4 -0.00044 0.00056 0.00115
Li5 -0.00048 0.00041 -0.00009
Li6 -0.00059 -0.00035 -0.00010
Li7 -0.00060 -0.00060 0.00000
Li8 0.00030 0.00008 -0.00044
Li9 0.00169 -0.00045 0.00166
Li10 -0.00231 0.00001 0.00260
Li11 -0.00123 0.00153 0.00076
Li12 0.00061 0.00030 -0.00004
Li13 -0.00091 0.00055 0.00016
Li14 -0.00126 -0.00265 -0.00091
Li15 0.00267 0.00288 0.00109
Li16 0.00102 0.00231 0.00100
Li17 -0.00356 -0.00908 -0.01395
Li18 0.00092 -0.00108 -0.00126
Li19 0.00164 -0.00096 -0.00283
Ag1 0.00011 -0.00036 -0.00006
Ag2 0.00110 -0.00098 -0.00095
K1 0.00147 0.00215 0.00164
K2 -0.00013 -0.00156 -0.00098
Cl1 -0.00003 -0.00066 0.00004
Cl2 -0.00037 0.00043 0.00017
Cl3 0.00022 0.00009 0.00069
Cl4 -0.00019 0.00007 0.00034
Cl5 0.00166 -0.00048 0.00241
Cl6 0.00054 0.00105 0.00339
Cl7 0.00012 0.00055 0.00066
Cl8 0.00013 0.00084 -0.00035
Cl9 0.00081 0.00070 0.00204
Cl10 0.00081 0.00258 0.00237
Cl11 -0.00225 0.00222 -0.00482
Cl12 0.00087 0.00085 0.00457
Cl13 -0.00013 -0.00017 -0.00076
Cl14 0.00010 0.00047 -0.00017
Cl15 0.00073 0.00150 0.00008
Cl16 -0.00027 -0.00024 0.00055
Cl17 0.00034 0.00041 0.00075
Cl18 0.00030 0.00032 0.00009
Cl19 -0.00085 0.00024 -0.00007
Cl20 -0.00076 0.00063 0.00010
Cl21 0.00076 -0.00038 -0.00028
Cl22 -0.00069 -0.00036 -0.00080
Cl23 0.00161 -0.00008 0.00142
Cl24 -0.00124 -0.00129 -0.00030
Cl25 -0.00059 -0.00065 -0.00073
Cl26 0.00082 -0.00044 -0.00018
Cl27 -0.00032 -0.00123 -0.00046
Cl28 -0.00033 -0.00026 -0.00140
Cl29 0.00074 -0.00066 -0.00041
Cl30 0.00044 0.00098 -0.00065
Cl31 -0.00054 -0.00080 -0.00032
Cl32 0.00026 0.00005 -0.00026

Li17 moved by -0.00303 -0.00501 -0.01381
Na1 0.00078 0.00013 0.00013
Na2 0.00013 -0.00055 0.00084
Na3 0.00067 -0.00037 -0.00152
Na4 -0.00018 -0.00069 0.00166
Na5 -0.00018 0.00025 0.00015
Cu1 -0.00038 -0.00045 -0.00107
Cu2 0.00119 -0.00044 -0.00279
Cu3 -0.00039 0.00239 -0.00020
Cu4 0.00019 -0.00218 0.00107
Li1 0.00007 0.00002 -0.00098
Li2 -0.00032 0.00037 -0.00178
Li3 0.00052 -0.00047 -0.00135
Li4 -0.00189 0.00061 -0.00152
Li5 -0.00016 0.00028 -0.00091
Li6 -0.00053 -0.00022 -0.00164
Li7 -0.00018 -0.00003 -0.00189
Li8 0.00017 0.00032 -0.00209
Li9 -0.00160 0.00026 -0.00354
Li10 0.00176 -0.00028 -0.00423
Li11 0.00152 -0.00229 0.00030
Li12 0.00029 -0.00016 -0.00043
Li13 0.00018 -0.00037 -0.00133
Li14 0.00096 0.00255 0.00187
Li15 -0.00167 -0.00289 -0.00161
Li16 -0.00055 -0.00319 0.00165
Li17 0.00290 0.00912 0.01509
Li18 -0.00029 0.00162 0.00187
Li19 -0.00093 0.00108 0.00357
Ag1 -0.00029 -0.00036 -0.00106
Ag2 -0.00142 0.00001 0.00312
K1 -0.00176 -0.00164 -0.00177
K2 0.00070 0.00109 0.00138
Cl1 0.00032 0.00109 -0.00079
Cl2 0.00073 -0.00074 0.00048
Cl3 -0.00034 -0.00022 -0.00240
Cl4 -0.00014 0.00010 0.00146
Cl5 0.00032 0.00032 -0.00343
Cl6 -0.00025 -0.00112 -0.00312
Cl7 -0.00009 0.00015 -0.00126
Cl8 -0.00089 -0.00095 0.00034
Cl9 -0.00028 -0.00027 -0.00273
Cl10 -0.00033 -0.00247 -0.00260
Cl11 0.00083 -0.00309 0.00236
Cl12 -0.00214 -0.00042 -0.00394
Cl13 0.00028 -0.00067 -0.00017
Cl14 0.00000 0.00127 -0.00053
Cl15 -0.00038 0.00027 0.00159
Cl16 0.00119 0.00021 -0.00181
Cl17 0.00100 -0.00107 0.00337
Cl18 -0.00008 0.00069 0.00081
Cl19 -0.00087 0.00015 0.00149
Cl20 -0.00041 0.00045 -0.00212
Cl21 0.00055 -0.00034 0.00228
Cl22 -0.00019 0.00040 0.00098
Cl23 0.00149 -0.00002 0.00303
Cl24 -0.00088 -0.00009 -0.00139
Cl25 0.00066 0.00086 0.00126
Cl26 0.00090 -0.00033 0.00204
Cl27 -0.00079 0.00102 0.00181
Cl28 -0.00052 0.00113 0.00062
Cl29 0.00036 0.00032 -0.00014
Cl30 0.00076 -0.00135 0.00120
Cl31 -0.00027 0.00106 -0.00085
Cl32 0.00017 0.00013 0.00122

Li18 moved by 0.01500 -0.00002 0.00000
Na1 0.00084 -0.00003 0.00000
Na2 0.00062 0.00122 0.00158
Na3 0.00079 -0.00036 0.00014
Na4 0.00019 -0.00051 0.00123
Na5 0.00176 0.00259 -0.00098
Cu1 -0.00070 -0.00012 -0.00055
Cu2 0.00028 -0.00017 -0.00070
Cu3 -0.00001 0.00049 -0.00002
Cu4 0.00295 -0.00095 -0.00089
Li1 -0.00010 -0.00009 -0.00039
Li2 -0.00002 0.00059 -0.00081
Li3 0.00022 -0.00018 -0.00057
Li4 -0.00157 0.00047 -0.00022
Li5 -0.00009 0.00009 -0.00033
Li6 -0.00028 -0.00014 -0.00092
Li7 0.00079 -0.00064 0.00029
Li8 -0.00265 0.00082 -0.00268
Li9 0.00288 -0.00058 -0.00222
Li10 0.00053 0.00181 0.00039
Li11 0.00080 0.00123 0.00057
Li12 -0.00088 -0.00127 -0.00056
Li13 -0.00191 -0.00267 -0.00049
Li14 0.00337 -0.00100 0.00182
Li15 0.00088 -0.00020 -0.00023
Li16 -0.00139 -0.00244 0.00168
Li17 0.00155 0.00239 0.00021
Li18 -0.02138 -0.00008 0.00563
Li19 0.00398 -0.00074 0.00187
Ag1 0.00009 -0.00051 -0.00093
Ag2 -0.00146 -0.00196 0.00094
K1 -0.00158 0.00061 -0.00107
K2 0.00052 -0.00040 0.00028
Cl1 0.00318 -0.00076 -0.00051
Cl2 0.00335 -0.00014 -0.00003
Cl3 -0.00226 -0.00048 -0.00153
Cl4 0.00046 -0.00028 0.00137
Cl5 0.00462 -0.00073 -0.00163
Cl6 0.00343 0.00075 0.00022
Cl7 0.00153 0.00167 -0.00295
Cl8 0.00211 0.00001 -0.00068
Cl9 -0.00148 -0.00046 0.00011
Cl10 0.00022 -0.00058 -0.00026
Cl11 -0.00036 -0.00058 -0.00110
Cl12 -0.00298 -0.00023 -0.00050
Cl13 -0.00007 -0.00004 -0.00083
Cl14 -0.00052 0.00202 0.00049
Cl15 -0.00003 0.00088 0.00083
Cl16 -0.00002 0.00121 -0.00094
Cl17 0.00101 -0.00037 0.00150
Cl18 -0.00011 0.00016 0.00021
Cl19 -0.00123 0.00029 0.00195
Cl20 -0.00054 0.00010 -0.00107
Cl21 0.00035 -0.00069 0.00067
Cl22 -0.00017 -0.00010 0.00002
Cl23 0.00254 -0.00004 0.00230
Cl24 -0.00056 -0.00056 -0.00086
Cl25 -0.00058 0.00112 0.00062
Cl26 0.00074 0.00018 0.00061
Cl27 -0.00054 -0.00050 0.00064
Cl28 -0.00052 0.00053 -0.00014
Cl29 0.00069 -0.00059 -0.00046
Cl30 -0.00074 -0.00049 0.00033
Cl31 -0.00064 0.00131 -0.00093
Cl32 0.00012 0.00010 0.00050

Li18 moved by -0.01500 0.00002 0.00000
Na1 0.00085 0.00010 0.00050
Na2 -0.00059 -0.00172 -0.00057
Na3 -0.00085 -0.00013 -0.00129
Na4 -0.00040 0.00008 0.00105
Na5 -0.00195 -0.00260 0.00089
Cu1 -0.00033 -0.00056 -0.00057
Cu2 0.00008 -0.00015 -0.00078
Cu3 0.00011 0.00052 -0.00028
Cu4 -0.00432 0.00022 0.00207
Li1 -0.00002 0.00040 0.00013
Li2 -0.00019 0.00077 -0.00049
Li3 0.00020 -0.00041 -0.00066
Li4 -0.00075 0.00070 -0.00015
Li5 -0.00055 0.00059 -0.00066
Li6 -0.00084 -0.00043 -0.00082
Li7 -0.00158 0.00002 -0.00219
Li8 0.00314 -0.00043 0.00014
Li9 -0.00280 0.00039 0.00034
Li10 -0.00105 -0.00206 -0.00205
Li11 -0.00051 -0.00199 0.00050
Li12 0.00177 0.00142 0.00008
Li13 0.00119 0.00286 -0.00068
Li14 -0.00363 0.00089 -0.00082
Li15 0.00009 0.00016 -0.00030
Li16 0.00184 0.00156 0.00098
Li17 -0.00185 -0.00244 0.00138
Li18 0.02195 0.00064 -0.00506
Li19 -0.00330 0.00087 -0.00114
Ag1 -0.00028 -0.00021 -0.00019
Ag2 0.00115 0.00098 0.00123
K1 0.00131 -0.00007 0.00095
K2 0.00006 -0.00006 0.00010
Cl1 -0.00290 0.00118 -0.00024
Cl2 -0.00345 -0.00003 0.00099
Cl3 0.00215 0.00036 -0.00017
Cl4 -0.00080 0.00046 0.00043
Cl5 -0.00213 0.00048 0.00029
Cl6 -0.00309 -0.00082 0.00000
Cl7 -0.00158 -0.00096 0.00228
Cl8 -0.00277 -0.00015 0.00080
Cl9 0.00189 0.00095 -0.00071
Cl10 0.00023 0.00055 0.00004
Cl11 -0.00105 -0.00026 -0.00134
Cl12 0.00139 0.00078 0.00061
Cl13 0.00022 -0.00080 -0.00010
Cl14 0.00061 -0.00027 -0.00118
Cl15 0.00039 0.00089 0.00083
Cl16 0.00093 -0.00124 -0.00032
Cl17 0.00033 -0.00028 0.00260
Cl18 0.00033 0.00084 0.00069
Cl19 -0.00049 0.00009 -0.00055
Cl20 -0.00064 0.00098 -0.00094
Cl21 0.00097 -0.00003 0.00132
Cl22 -0.00071 0.00014 0.00016
Cl23 0.00056 -0.00006 0.00214
Cl24 -0.00155 -0.00083 -0.00082
Cl25 0.00065 -0.00092 -0.00010
Cl26 0.00098 -0.00096 0.00125
Cl27 -0.00057 0.00030 0.00071
Cl28 -0.00032 0.00032 -0.00063
Cl29 0.00039 0.00024 -0.00009
Cl30 0.00195 0.00012 0.00022
Cl31 -0.00017 -0.00105 -0.00026
Cl32 0.00031 0.00007 0.00046

Li18 moved by 0.00396 0.01447 -0.00001
Na1 0.00080 0.00006 0.00022
Na2 0.00162 -0.00014 0.00311
Na3 -0.00007 -0.00020 -0.00061
Na4 -0.00016 0.00039 0.00130
Na5 0.00283 0.00006 -0.00190
Cu1 -0.00030 -0.00037 -0.00028
Cu2 0.00034 -0.00019 -0.00095
Cu3 0.00024 0.00084 -0.00020
Cu4 -0.00069 -0.00042 0.00098
Li1 -0.00028 0.00023 0.00000
Li2 -0.00011 0.00069 -0.00063
Li3 0.00036 0.00026 -0.00063
Li4 -0.00136 0.00066 -0.00056
Li5 -0.00048 0.00043 -0.00073
Li6 -0.00034 -0.00032 -0.00107
Li7 -0.00037 -0.00018 -0.00104
Li8 0.00012 -0.00063 -0.00133
Li9 0.00016 0.00000 -0.00067
Li10 0.00182 -0.00016 0.00230
Li11 0.00190 0.00616 0.00058
Li12 -0.00133 0.00122 -0.00327
Li13 -0.00319 0.00156 0.00135
Li14 -0.00027 -0.00080 0.00032
Li15 0.00046 0.00056 -0.00009
Li16 -0.00262 0.00124 0.00329
Li17 0.00295 -0.00042 -0.00099
Li18 -0.00586 -0.02118 0.00006
Li19 0.00031 -0.00070 0.00023
Ag1 -0.00022 -0.00037 -0.00036
Ag2 -0.00158 0.00032 -0.00172
K1 -0.00020 -0.00027 0.00005
K2 0.00018 -0.00010 0.00006
Cl1 0.00072 -0.00064 -0.00046
Cl2 0.00083 0.00290 0.00023
Cl3 -0.00088 0.00032 -0.00108
Cl4 -0.00040 0.00009 0.00195
Cl5 0.00144 0.00268 -0.00041
Cl6 0.00240 0.00662 0.00078
Cl7 0.00080 0.00365 -0.00048
Cl8 0.00043 0.00303 -0.00003
Cl9 0.00039 0.00069 -0.00040
Cl10 -0.00043 -0.00245 -0.00010
Cl11 -0.00096 -0.00052 -0.00061
Cl12 -0.00170 0.00067 -0.00015
Cl13 0.00007 -0.00041 -0.00030
Cl14 0.00007 0.00092 -0.00035
Cl15 0.00012 0.00073 0.00089
Cl16 0.00120 -0.00033 -0.00050
Cl17 0.00069 -0.00030 0.00214
Cl18 0.00011 0.00057 0.00027
Cl19 -0.00083 0.00032 0.00068
Cl20 -0.00100 -0.00114 -0.00098
Cl21 0.00062 -0.00024 0.00092
Cl22 -0.00046 -0.00010 0.00013
Cl23 0.00170 -0.00011 0.00120
Cl24 -0.00084 -0.00109 -0.00170
Cl25 0.00004 0.00004 0.00024
Cl26 0.00092 -0.00035 0.00109
Cl27 -0.00102 -0.00181 0.00064
Cl28 -0.00042 0.00051 -0.00040
Cl29 0.00030 -0.00208 -0.00040
Cl30 0.00064 0.00004 0.00033
Cl31 0.00061 -0.00038 -0.00042
Cl32 0.00018 -0.00010 0.00049

Li18 moved by -0.00396 -0.01447 0.00001
Na1 0.00089 0.00001 0.00027
Na2 -0.00160 -0.00034 -0.00212
Na3 0.00001 -0.00029 -0.00053
Na4 -0.00006 -0.00082 0.00097
Na5 -0.00305 -0.00003 0.00181
Cu1 -0.00074 -0.00032 -0.00084
Cu2 0.00003 -0.00013 -0.00053
Cu3 -0.00014 0.00016 -0.00011
Cu4 -0.00071 -0.00031 0.00021
Li1 0.00016 0.00008 -0.00026
Li2 -0.00009 0.00067 -0.00066
Li3 0.00006 -0.00085 -0.00060
Li4 -0.00097 0.00051 0.00019
Li5 -0.00016 0.00026 -0.00026
Li6 -0.00078 -0.00025 -0.00067
Li7 -0.00042 -0.00045 -0.00087
Li8 0.00036 0.00102 -0.00122
Li9 -0.00007 -0.00019 -0.00122
Li10 -0.00232 -0.00012 -0.00394
Li11 -0.00160 -0.00693 0.00049
Li12 0.00225 -0.00108 0.00284
Li13 0.00242 -0.00138 -0.00250
Li14 -0.00004 0.00071 0.00066
Li15 0.00052 -0.00061 -0.00043
Li16 0.00313 -0.00212 -0.00066
Li17 -0.00322 0.00033 0.00257
Li18 0.00633 0.02127 0.00059
Li19 0.00042 0.00081 0.00052
Ag1 0.00004 -0.00035 -0.00076
Ag2 0.00124 -0.00130 0.00386
K1 -0.00007 0.00081 -0.00015
K2 0.00040 -0.00036 0.00032
Cl1 -0.00058 0.00047 -0.00030
Cl2 -0.00041 -0.00322 0.00039
Cl3 0.00077 -0.00046 -0.00063
Cl4 0.00007 0.00007 -0.00016
Cl5 0.00050 -0.00275 -0.00056
Cl6 -0.00174 -0.00567 -0.00055
Cl7 -0.00076 -0.00294 -0.00012
Cl8 -0.00121 -0.00314 -0.00001
Cl9 0.00002 -0.00020 -0.00020
Cl10 0.00086 0.00243 -0.00011
Cl11 -0.00046 -0.00032 -0.00182
Cl12 0.00010 -0.00010 0.00027
Cl13 0.00008 -0.00043 -0.00063
Cl14 0.00002 0.00081 -0.00034
Cl15 0.00023 0.00104 0.00078
Cl16 -0.00029 0.00032 -0.00076
Cl17 0.00065 -0.00035 0.00197
Cl18 0.00010 0.00043 0.00063
Cl19 -0.00089 0.00006 0.00074
Cl20 -0.00017 0.00222 -0.00101
Cl21 0.00069 -0.00048 0.00108
Cl22 -0.00042 0.00013 0.00005
Cl23 0.00141 0.00002 0.00323
Cl24 -0.00129 -0.00030 0.00003
Cl25 0.00003 0.00017 0.00028
Cl26 0.00081 -0.00042 0.00077
Cl27 -0.00010 0.00160 0.00070
Cl28 -0.00042 0.00035 -0.00039
Cl29 0.00081 0.00172 -0.00016
Cl30 0.00057 -0.00042 0.00022
Cl31 -0.00144 0.00063 -0.00077
Cl32 0.00025 0.00028 0.00047

Li18 moved by 0.00303 0.00501 0.01381
Na1 0.00071 0.00006 0.00075
Na2 0.00148 0.00202 0.00189
Na3 0.00069 -0.00041 0.00126
Na4 -0.00007 0.00011 0.00079
Na5 0.00022 -0.00123 -0.00160
Cu1 -0.00046 -0.00008 0.00036
Cu2 0.00019 -0.00028 -0.00001
Cu3 0.00041 0.00045 0.00049
Cu4 -0.00195 0.00003 0.00164
Li1 -0.00034 0.00036 0.00052
Li2 -0.00023 0.00069 -0.00033
Li3 0.00034 -0.00013 -0.00053
Li4 -0.00137 0.00035 0.00061
Li5 -0.00022 0.00010 -0.00069
Li6 -0.00053 -0.00040 -0.00007
Li7 0.00097 -0.00077 0.00167
Li8 -0.00139 0.00036 0.00213
Li9 -0.00076 0.00039 0.00006
Li10 0.00165 0.00278 0.00023
Li11 0.00082 0.00207 0.00047
Li12 -0.00058 -0.00241 -0.00165
Li13 -0.00138 0.00224 -0.00069
Li14 0.00143 -0.00092 -0.00268
Li15 0.00056 0.00034 -0.00066
Li16 -0.00075 0.00151 0.00151
Li17 0.00038 -0.00140 -0.00074
Li18 0.00066 -0.00870 -0.01499
Li19 0.00174 -0.00073 -0.00261
Ag1 -0.00012 -0.00032 0.00036
Ag2 -0.00128 -0.00299 0.00051
K1 -0.00118 0.00043 0.00255
K2 0.00044 -0.00045 0.00024
Cl1 0.00072 -0.00012 0.00289
Cl2 0.00035 0.00080 0.00342
Cl3 -0.00019 -0.00017 0.00023
Cl4 0.00031 0.00100 0.00045
Cl5 0.00091 0.00114 0.00268
Cl6 0.00117 0.00180 0.00338
Cl7 -0.00133 0.00359 -0.00156
Cl8 -0.00072 0.00123 0.00168
Cl9 -0.00019 0.00084 -0.00046
Cl10 -0.00013 -0.00090 0.00025
Cl11 -0.00037 0.00013 -0.00179
Cl12 -0.00109 0.00007 0.00125
Cl13 -0.00007 0.00019 -0.00163
Cl14 0.00019 0.00048 -0.00079
Cl15 0.00012 0.00099 0.00019
Cl16 0.00023 0.00019 0.00072
Cl17 0.00073 -0.00027 0.00052
Cl18 -0.00003 -0.00002 -0.00072
Cl19 -0.00064 0.00014 -0.00019
Cl20 -0.00068 -0.00033 -0.00087
Cl21 0.00018 -0.00091 0.00007
Cl22 -0.00043 -0.00006 -0.00077
Cl23 0.00159 -0.00116 0.00099
Cl24 -0.00100 -0.00148 -0.00172
Cl25 0.00022 -0.00040 0.00017
Cl26 0.00070 0.00055 0.00011
Cl27 -0.00060 -0.00080 0.00101
Cl28 -0.00032 0.00041 -0.00109
Cl29 0.00036 -0.00084 0.00013
Cl30 -0.00005 0.00046 0.00016
Cl31 -0.00025 0.00027 0.00055
Cl32 0.00024 0.00007 -0.00001

Li18 moved by -0.00303 -0.00501 -0.01381
Na1 0.00098 0.00001 -0.00026
Na2 -0.00148 -0.00255 -0.00088
Na3 -0.00076 -0.00009 -0.00242
Na4 -0.00014 -0.00054 0.00148
Na5 -0.00039 0.00126 0.00149
Cu1 -0.00058 -0.00060 -0.00148
Cu2 0.00018 -0.00005 -0.00146
Cu3 -0.00032 0.00055 -0.00079
Cu4 0.00055 -0.00076 -0.00045
Li1 0.00022 -0.00006 -0.00079
Li2 0.00003 0.00067 -0.00097
Li3 0.00008 -0.00046 -0.00071
Li4 -0.00095 0.00082 -0.00098
Li5 -0.00041 0.00059 -0.00031
Li6 -0.00059 -0.00017 -0.00167
Li7 -0.00175 0.00015 -0.00356
Li8 0.00184 0.00003 -0.00463
Li9 0.00086 -0.00058 -0.00195
Li10 -0.00214 -0.00302 -0.00189
Li11 -0.00053 -0.00283 0.00059
Li12 0.00147 0.00254 0.00117
Li13 0.00063 -0.00206 -0.00049
Li14 -0.00172 0.00083 0.00365
Li15 0.00041 -0.00038 0.00014
Li16 0.00122 -0.00239 0.00115
Li17 -0.00069 0.00132 0.00235
Li18 -0.00017 0.00927 0.01546
Li19 -0.00103 0.00085 0.00337
Ag1 -0.00006 -0.00040 -0.00147
Ag2 0.00097 0.00204 0.00167
K1 0.00093 0.00011 -0.00269
K2 0.00014 -0.00002 0.00015
Cl1 -0.00045 0.00047 -0.00366
Cl2 -0.00007 -0.00108 -0.00272
Cl3 0.00008 0.00005 -0.00194
Cl4 -0.00064 -0.00082 0.00135
Cl5 0.00118 -0.00126 -0.00373
Cl6 -0.00081 -0.00182 -0.00317
Cl7 0.00124 -0.00288 0.00074
Cl8 0.00019 -0.00140 -0.00131
Cl9 0.00062 -0.00035 -0.00014
Cl10 0.00059 0.00086 -0.00047
Cl11 -0.00106 -0.00097 -0.00065
Cl12 -0.00051 0.00048 -0.00113
Cl13 0.00021 -0.00103 0.00070
Cl14 -0.00009 0.00125 0.00009
Cl15 0.00023 0.00078 0.00148
Cl16 0.00068 -0.00021 -0.00199
Cl17 0.00060 -0.00038 0.00358
Cl18 0.00025 0.00103 0.00163
Cl19 -0.00107 0.00024 0.00161
Cl20 -0.00050 0.00141 -0.00114
Cl21 0.00113 0.00018 0.00192
Cl22 -0.00046 0.00009 0.00096
Cl23 0.00151 0.00106 0.00344
Cl24 -0.00113 0.00010 0.00004
Cl25 -0.00015 0.00061 0.00035
Cl26 0.00103 -0.00131 0.00175
Cl27 -0.00051 0.00060 0.00034
Cl28 -0.00052 0.00045 0.00031
Cl29 0.00073 0.00049 -0.00067
Cl30 0.00124 -0.00083 0.00040
Cl31 -0.00057 -0.00001 -0.00173
Cl32 0.00019 0.00010 0.00097

Li19 moved by 0.01500 -0.00002 0.00000
Na1 0.00073 0.00021 0.00037
Na2 -0.00106 -0.00221 0.00046
Na3 -0.00212 -0.00003 -0.00115
Na4 0.00027 0.00107 0.00111
Na5 -0.00131 -0.00120 -0.00024
Cu1 -0.00019 -0.00058 -0.00051
Cu2 0.00057 -0.00036 -0.00039
Cu3 0.00015 0.00048 -0.00019
Cu4 0.00072 0.00143 0.00078
Li1 -0.00030 0.00044 -0.00001
Li2 -0.00002 0.00051 -0.00075
Li3 0.00026 -0.00031 -0.00077
Li4 -0.00087 0.00060 -0.00024
Li5 -0.00032 0.00052 -0.00046
Li6 -0.00102 -0.00036 -0.00106
Li7 -0.00015 -0.00023 -0.00108
Li8 0.00142 -0.00013 0.00003
Li9 -0.00299 0.00044 -0.00204
Li10 0.00231 -0.00074 -0.00176
Li11 0.00054 -0.00041 0.00061
Li12 0.00073 -0.00011 -0.00010
Li13 0.00044 0.00213 0.00056
Li14 0.00137 0.00224 -0.00030
Li15 -0.00087 -0.00223 -0.00016
Li16 0.00060 -0.00055 0.00124
Li17 0.00386 -0.00134 0.00178
Li18 0.00396 -0.00079 0.00140
Li19 -0.01784 -0.00309 0.00012
Ag1 -0.00016 -0.00023 -0.00049
Ag2 0.00170 0.00228 -0.00010
K1 0.00147 -0.00006 -0.00068
K2 -0.00046 -0.00121 0.00034
Cl1 -0.00028 0.00121 -0.00053
Cl2 0.00203 0.00005 -0.00157
Cl3 0.00272 0.00145 -0.00127
Cl4 -0.00030 0.00058 0.00069
Cl5 -0.00107 -0.00047 -0.00065
Cl6 -0.00199 -0.00038 -0.00050
Cl7 0.00384 -0.00118 -0.00114
Cl8 -0.00177 -0.00033 0.00017
Cl9 0.00361 -0.00047 -0.00004
Cl10 -0.00008 0.00119 -0.00022
Cl11 -0.00183 -0.00039 -0.00099
Cl12 -0.00157 0.00113 0.00273
Cl13 0.00057 -0.00080 0.00019
Cl14 -0.00010 0.00054 -0.00045
Cl15 0.00016 0.00105 0.00085
Cl16 0.00356 0.00167 -0.00045
Cl17 0.00047 -0.00032 0.00207
Cl18 0.00065 0.00074 0.00069
Cl19 -0.00030 0.00003 -0.00002
Cl20 -0.00061 0.00030 -0.00102
Cl21 0.00040 -0.00024 0.00176
Cl22 -0.00062 0.00019 0.00050
Cl23 0.00100 -0.00042 0.00187
Cl24 -0.00148 -0.00032 -0.00067
Cl25 0.00096 0.00008 0.00019
Cl26 0.00075 -0.00036 0.00095
Cl27 -0.00107 0.00068 0.00096
Cl28 -0.00084 0.00016 -0.00078
Cl29 0.00058 -0.00062 -0.00028
Cl30 0.00115 -0.00067 0.00087
Cl31 -0.00040 -0.00031 -0.00064
Cl32 0.00045 0.00004 0.00042

Li19 moved by -0.01500 0.00002 0.00000
Na1 0.00096 -0.00014 0.00012
Na2 0.00108 0.00172 0.00056
Na3 0.00205 -0.00047 0.00000
Na4 -0.00048 -0.00150 0.00117
Na5 0.00111 0.00123 0.00012
Cu1 -0.00085 -0.00011 -0.00061
Cu2 -0.00021 0.00004 -0.00109
Cu3 -0.00006 0.00053 -0.00011
Cu4 -0.00208 -0.00216 0.00040
Li1 0.00018 -0.00014 -0.00026
Li2 -0.00019 0.00085 -0.00055
Li3 0.00015 -0.00028 -0.00047
Li4 -0.00145 0.00057 -0.00013
Li5 -0.00031 0.00017 -0.00053
Li6 -0.00010 -0.00022 -0.00068
Li7 -0.00063 -0.00040 -0.00081
Li8 -0.00095 0.00052 -0.00257
Li9 0.00309 -0.00063 0.00015
Li10 -0.00284 0.00047 0.00010
Li11 -0.00025 -0.00035 0.00046
Li12 0.00017 0.00025 -0.00036
Li13 -0.00120 -0.00193 -0.00173
Li14 -0.00166 -0.00236 0.00129
Li15 0.00187 0.00220 -0.00037
Li16 -0.00013 -0.00033 0.00141
Li17 -0.00421 0.00128 -0.00020
Li18 -0.00332 0.00131 -0.00077
Li19 0.01840 0.00329 0.00091
Ag1 -0.00002 -0.00049 -0.00063
Ag2 -0.00202 -0.00323 0.00225
K1 -0.00173 0.00060 0.00056
K2 0.00106 0.00074 0.00005
Cl1 0.00057 -0.00079 -0.00023
Cl2 -0.00156 -0.00038 0.00232
Cl3 -0.00283 -0.00158 -0.00045
Cl4 -0.00003 -0.00040 0.00111
Cl5 0.00306 0.00038 -0.00035
Cl6 0.00233 0.00029 0.00073
Cl7 -0.00337 0.00175 0.00023
Cl8 0.00101 0.00022 -0.00018
Cl9 -0.00335 0.00097 -0.00076
Cl10 0.00052 -0.00123 0.00001
Cl11 0.00040 -0.00045 -0.00144
Cl12 -0.00023 -0.00053 -0.00250
Cl13 -0.00042 -0.00005 -0.00112
Cl14 0.00019 0.00120 -0.00024
Cl15 0.00020 0.00072 0.00081
Cl16 -0.00267 -0.00171 -0.00081
Cl17 0.00087 -0.00033 0.00204
Cl18 -0.00043 0.00027 0.00021
Cl19 -0.00142 0.00035 0.00143
Cl20 -0.00056 0.00078 -0.00099
Cl21 0.00092 -0.00048 0.00023
Cl22 -0.00026 -0.00016 -0.00032
Cl23 0.00210 0.00032 0.00257
Cl24 -0.00064 -0.00106 -0.00100
Cl25 -0.00089 0.00012 0.00034
Cl26 0.00098 -0.00041 0.00091
Cl27 -0.00004 -0.00089 0.00039
Cl28 0.00000 0.00070 -0.00001
Cl29 0.00052 0.00027 -0.00027
Cl30 0.00005 0.00031 -0.00032
Cl31 -0.00042 0.00057 -0.00053
Cl32 -0.00002 0.00014 0.00054

Li19 moved by 0.00396 0.01447 -0.00001
Na1 0.00075 0.00042 0.00029
Na2 -0.00208 0.00089 0.00219
Na3 -0.00038 -0.00068 -0.00052
Na4 0.00121 0.00467 0.00110
Na5 -0.00160 0.00111 -0.00261
Cu1 -0.00055 -0.00038 -0.00040
Cu2 0.00031 -0.00024 -0.00067
Cu3 0.00018 0.00056 -0.00028
Cu4 0.00218 -0.00072 0.00399
Li1 0.00013 0.00010 0.00024
Li2 -0.00030 0.00075 -0.00040
Li3 0.00022 -0.00030 -0.00050
Li4 -0.00103 0.00055 -0.00032
Li5 -0.00021 0.00096 -0.00044
Li6 -0.00081 -0.00019 -0.00121
Li7 -0.00017 -0.00034 -0.00111
Li8 0.00033 0.00028 -0.00118
Li9 -0.00026 -0.00092 -0.00093
Li10 -0.00004 -0.00014 -0.00061
Li11 0.00010 0.00018 0.00075
Li12 0.00035 0.00015 -0.00043
Li13 0.00194 0.00001 0.00256
Li14 0.00244 -0.00033 -0.00135
Li15 -0.00219 0.00113 0.00183
Li16 0.00021 0.00034 0.00138
Li17 -0.00005 -0.00112 0.00048
Li18 0.00048 -0.00055 0.00014
Li19 -0.00756 -0.03009 -0.00007
Ag1 0.00008 -0.00032 -0.00031
Ag2 0.00266 -0.00077 -0.00112
K1 0.00016 0.00013 0.00011
K2 -0.00090 0.00061 -0.00205
Cl1 0.00086 -0.00028 -0.00019
Cl2 0.00091 0.00280 0.00017
Cl3 0.00044 0.00635 -0.00241
Cl4 -0.00014 0.00014 0.00100
Cl5 -0.00005 0.00032 -0.00049
Cl6 -0.00064 0.00041 -0.00004
Cl7 0.00080 0.00387 -0.00041
Cl8 -0.00045 0.00014 0.00006
Cl9 0.00140 0.00354 -0.00001
Cl10 0.00123 -0.00048 -0.00013
Cl11 -0.00089 -0.00026 -0.00115
Cl12 -0.00015 0.00314 0.00008
Cl13 -0.00001 -0.00045 0.00012
Cl14 -0.00065 -0.00028 -0.00114
Cl15 0.00022 0.00083 0.00115
Cl16 0.00197 0.01008 0.00032
Cl17 0.00061 -0.00040 0.00209
Cl18 0.00035 0.00047 0.00010
Cl19 -0.00074 0.00024 0.00054
Cl20 -0.00111 -0.00123 -0.00085
Cl21 0.00064 -0.00026 0.00098
Cl22 -0.00044 0.00015 0.00006
Cl23 0.00152 0.00008 0.00206
Cl24 -0.00127 -0.00093 -0.00076
Cl25 0.00027 0.00005 -0.00089
Cl26 0.00083 -0.00051 0.00090
Cl27 -0.00053 -0.00014 0.00057
Cl28 -0.00045 0.00045 -0.00070
Cl29 -0.00003 -0.00180 -0.00052
Cl30 0.00039 -0.00017 0.00124
Cl31 -0.00071 -0.00164 -0.00061
Cl32 0.00022 0.00001 0.00040

Li19 moved by -0.00396 -0.01447 0.00001
Na1 0.00094 -0.00036 0.00020
Na2 0.00213 -0.00138 -0.00120
Na3 0.00031 0.00019 -0.00061
Na4 -0.00142 -0.00510 0.00118
Na5 0.00144 -0.00109 0.00253
Cu1 -0.00049 -0.00031 -0.00072
Cu2 0.00006 -0.00009 -0.00081
Cu3 -0.00008 0.00044 -0.00002
Cu4 -0.00358 0.00001 -0.00284
Li1 -0.00024 0.00021 -0.00051
Li2 0.00009 0.00061 -0.00090
Li3 0.00021 -0.00029 -0.00072
Li4 -0.00130 0.00062 -0.00004
Li5 -0.00042 -0.00028 -0.00055
Li6 -0.00031 -0.00038 -0.00053
Li7 -0.00062 -0.00028 -0.00079
Li8 0.00013 0.00012 -0.00136
Li9 0.00034 0.00073 -0.00097
Li10 -0.00047 -0.00013 -0.00106
Li11 0.00020 -0.00094 0.00033
Li12 0.00055 0.00000 -0.00002
Li13 -0.00267 0.00016 -0.00370
Li14 -0.00275 0.00026 0.00235
Li15 0.00313 -0.00118 -0.00233
Li16 0.00025 -0.00121 0.00127
Li17 -0.00023 0.00104 0.00113
Li18 0.00011 0.00109 0.00048
Li19 0.00825 0.02996 0.00070
Ag1 -0.00027 -0.00040 -0.00081
Ag2 -0.00296 -0.00022 0.00326
K1 -0.00044 0.00042 -0.00022
K2 0.00147 -0.00107 0.00241
Cl1 -0.00058 0.00070 -0.00057
Cl2 -0.00056 -0.00310 0.00045
Cl3 -0.00082 -0.00749 0.00075
Cl4 -0.00020 0.00003 0.00080
Cl5 0.00206 -0.00043 -0.00052
Cl6 0.00097 -0.00049 0.00026
Cl7 -0.00081 -0.00316 -0.00015
Cl8 -0.00030 -0.00026 -0.00007
Cl9 -0.00097 -0.00306 -0.00055
Cl10 -0.00077 0.00046 -0.00009
Cl11 -0.00054 -0.00057 -0.00129
Cl12 -0.00143 -0.00258 0.00002
Cl13 0.00015 -0.00038 -0.00104
Cl14 0.00075 0.00202 0.00047
Cl15 0.00013 0.00094 0.00051
Cl16 -0.00076 -0.00887 -0.00154
Cl17 0.00073 -0.00025 0.00202
Cl18 -0.00013 0.00053 0.00080
Cl19 -0.00098 0.00015 0.00088
Cl20 -0.00008 0.00231 -0.00115
Cl21 0.00067 -0.00046 0.00102
Cl22 -0.00044 -0.00012 0.00012
Cl23 0.00159 -0.00017 0.00238
Cl24 -0.00085 -0.00046 -0.00091
Cl25 -0.00019 0.00016 0.00140
Cl26 0.00090 -0.00026 0.00096
Cl27 -0.00058 -0.00006 0.00078
Cl28 -0.00039 0.00041 -0.00008
Cl29 0.00112 0.00145 -0.00004
Cl30 0.00081 -0.00021 -0.00069
Cl31 -0.00009 0.00189 -0.00058
Cl32 0.00020 0.00017 0.00056

Li19 moved by 0.00303 0.00501 0.01381
Na1 0.00083 0.00014 0.00064
Na2 -0.00092 0.00161 0.00076
Na3 -0.00110 -0.00028 0.00200
Na4 0.00039 0.00170 0.00088
Na5 -0.00091 -0.00216 -0.00100
Cu1 -0.00055 -0.00028 0.00025
Cu2 0.00044 -0.00041 0.00041
Cu3 0.00029 0.00021 0.00004
Cu4 0.00142 0.00212 0.00035
Li1 -0.00005 0.00048 0.00096
Li2 -0.00026 0.00088 0.00020
Li3 0.00012 -0.00024 -0.00024
Li4 -0.00106 0.00051 0.00055
Li5 -0.00027 0.00058 -0.00033
Li6 -0.00072 -0.00052 -0.00008
Li7 -0.00039 -0.00046 -0.00017
Li8 0.00155 -0.00018 0.00133
Li9 -0.00149 -0.00003 0.00252
Li10 -0.00111 0.00039 0.00003
Li11 0.00014 -0.00006 0.00021
Li12 0.00061 -0.00020 -0.00037
Li13 0.00159 0.00290 0.00046
Li14 0.00018 -0.00153 -0.00116
Li15 -0.00051 0.00200 -0.00005
Li16 0.00041 0.00007 0.00089
Li17 0.00116 -0.00113 -0.00237
Li18 0.00216 -0.00066 -0.00275
Li19 -0.00471 -0.01100 -0.01527
Ag1 -0.00010 -0.00024 0.00021
Ag2 0.00019 -0.00209 -0.00022
K1 -0.00005 0.00057 0.00069
K2 -0.00006 -0.00196 -0.00031
Cl1 0.00012 0.00036 0.00062
Cl2 -0.00103 0.00122 0.00060
Cl3 0.00057 0.00247 0.00145
Cl4 -0.00029 0.00087 0.00011
Cl5 0.00018 -0.00012 0.00110
Cl6 -0.00005 -0.00022 0.00152
Cl7 0.00021 0.00239 0.00288
Cl8 -0.00095 0.00062 -0.00018
Cl9 0.00091 0.00018 0.00349
Cl10 0.00040 -0.00011 0.00079
Cl11 -0.00119 0.00030 -0.00167
Cl12 0.00170 0.00080 0.00175
Cl13 0.00027 0.00011 -0.00114
Cl14 -0.00016 0.00041 -0.00031
Cl15 0.00027 0.00134 0.00022
Cl16 0.00137 0.00375 0.00289
Cl17 0.00055 -0.00024 0.00134
Cl18 0.00039 -0.00001 -0.00058
Cl19 -0.00049 0.00013 -0.00089
Cl20 -0.00090 -0.00020 -0.00057
Cl21 0.00063 -0.00042 0.00019
Cl22 -0.00048 -0.00002 -0.00063
Cl23 0.00086 -0.00070 0.00113
Cl24 -0.00120 -0.00100 -0.00088
Cl25 0.00021 -0.00105 -0.00090
Cl26 0.00086 -0.00033 0.00032
Cl27 -0.00040 -0.00059 0.00052
Cl28 -0.00066 -0.00014 -0.00165
Cl29 0.00042 -0.00087 -0.00008
Cl30 0.00099 0.00076 -0.00003
Cl31 -0.00054 -0.00055 -0.00017
Cl32 0.00022 0.00007 -0.00031

Li19 moved by -0.00303 -0.00501 -0.01381
Na1 0.00086 -0.00008 -0.00015
Na2 0.00096 -0.00211 0.00026
Na3 0.00104 -0.00022 -0.00317
Na4 -0.00060 -0.00213 0.00140
Na5 0.00072 0.00217 0.00088
Cu1 -0.00049 -0.00040 -0.00137
Cu2 -0.00007 0.00009 -0.00189
Cu3 -0.00019 0.00080 -0.00034
Cu4 -0.00280 -0.00287 0.00085
Li1 -0.00007 -0.00018 -0.00122
Li2 0.00005 0.00048 -0.00150
Li3 0.00030 -0.00035 -0.00100
Li4 -0.00127 0.00066 -0.00091
Li5 -0.00037 0.00011 -0.00067
Li6 -0.00041 -0.00005 -0.00166
Li7 -0.00040 -0.00017 -0.00172
Li8 -0.00107 0.00058 -0.00385
Li9 0.00155 -0.00016 -0.00437
Li10 0.00060 -0.00066 -0.00170
Li11 0.00015 -0.00070 0.00085
Li12 0.00030 0.00034 -0.00010
Li13 -0.00232 -0.00269 -0.00163
Li14 -0.00045 0.00144 0.00213
Li15 0.00148 -0.00204 -0.00048
Li16 0.00006 -0.00094 0.00176
Li17 -0.00146 0.00106 0.00399
Li18 -0.00154 0.00118 0.00334
Li19 0.00550 0.01103 0.01616
Ag1 -0.00008 -0.00048 -0.00133
Ag2 -0.00053 0.00111 0.00239
K1 -0.00022 -0.00002 -0.00081
K2 0.00065 0.00150 0.00070
Cl1 0.00017 0.00007 -0.00137
Cl2 0.00158 -0.00156 0.00034
Cl3 -0.00071 -0.00265 -0.00314
Cl4 -0.00005 -0.00069 0.00168
Cl5 0.00182 0.00003 -0.00211
Cl6 0.00040 0.00013 -0.00129
Cl7 -0.00009 -0.00171 -0.00354
Cl8 0.00018 -0.00073 0.00017
Cl9 -0.00083 0.00034 -0.00457
Cl10 0.00004 0.00008 -0.00101
Cl11 -0.00022 -0.00114 -0.00076
Cl12 -0.00333 -0.00023 -0.00157
Cl13 -0.00013 -0.00096 0.00021
Cl14 0.00025 0.00133 -0.00039
Cl15 0.00009 0.00043 0.00144
Cl16 -0.00042 -0.00366 -0.00418
Cl17 0.00079 -0.00041 0.00277
Cl18 -0.00018 0.00102 0.00148
Cl19 -0.00123 0.00025 0.00229
Cl20 -0.00028 0.00128 -0.00144
Cl21 0.00068 -0.00030 0.00181
Cl22 -0.00041 0.00005 0.00081
Cl23 0.00224 0.00060 0.00331
Cl24 -0.00092 -0.00039 -0.00080
Cl25 -0.00013 0.00125 0.00142
Cl26 0.00087 -0.00044 0.00154
Cl27 -0.00071 0.00039 0.00083
Cl28 -0.00017 0.00100 0.00087
Cl29 0.00068 0.00052 -0.00047
Cl30 0.00022 -0.00113 0.00059
Cl31 -0.00028 0.00081 -0.00101
Cl32 0.00021 0.00010 0.00128

Ag1 moved by 0.01500 -0.00002 0.00000
Na1 0.00483 -0.00120 0.00151
Na2 0.00176 -0.00098 -0.00008
Na3 0.00026 -0.00037 -0.00069
Na4 0.00058 -0.00081 0.00213
Na5 0.00004 -0.00032 -0.00022
Cu1 0.00157 -0.00143 -0.00092
Cu2 0.00039 0.00187 -0.00070
Cu3 0.00226 0.00229 -0.00008
Cu4 -0.00062 0.00104 0.00189
Li1 0.00164 0.00265 -0.00114
Li2 -0.00156 -0.00078 -0.00088
Li3 0.00053 -0.00065 -0.00047
Li4 -0.00075 0.00053 -0.00002
Li5 -0.00027 0.00049 -0.00045
Li6 -0.00177 -0.00257 -0.00077
Li7 0.00024 0.00176 0.00029
Li8 0.00326 -0.00039 -0.00240
Li9 -0.00247 0.00043 -0.00257
Li10 0.00084 -0.00035 0.00091
Li11 0.00046 -0.00031 0.00042
Li12 0.00040 0.00003 -0.00045
Li13 -0.00006 0.00028 -0.00062
Li14 -0.00038 0.00023 0.00072
Li15 -0.00005 -0.00009 -0.00046
Li16 -0.00167 -0.00062 -0.00017
Li17 -0.00022 0.00033 0.00090
Li18 0.00049 0.00008 0.00030
Li19 0.00029 0.00026 0.00031
Ag1 -0.03254 0.00260 0.00075
Ag2 0.00020 -0.00045 0.00119
K1 -0.00092 -0.00203 -0.00086
K2 -0.00133 -0.00056 0.00015
Cl1 -0.00009 0.00051 0.00039
Cl2 -0.00020 -0.00019 0.00138
Cl3 -0.00066 -0.00032 -0.00157
Cl4 -0.00085 0.00105 0.00120
Cl5 0.00194 -0.00025 -0.00084
Cl6 -0.00004 -0.00018 0.00010
Cl7 -0.00027 0.00070 -0.00009
Cl8 -0.00087 -0.00049 -0.00047
Cl9 0.00026 -0.00005 -0.00055
Cl10 0.00050 -0.00061 0.00038
Cl11 -0.00079 -0.00099 -0.00135
Cl12 -0.00033 0.00004 -0.00044
Cl13 -0.00045 0.00071 -0.00085
Cl14 0.00398 0.00136 0.00470
Cl15 0.00113 0.00238 0.00116
Cl16 0.00042 0.00010 -0.00059
Cl17 -0.00123 -0.00079 0.00151
Cl18 -0.00186 0.00046 0.00030
Cl19 0.00991 -0.00224 -0.00776
Cl20 -0.00209 0.00034 -0.00062
Cl21 0.00687 -0.00252 0.01087
Cl22 -0.00069 0.00114 0.00023
Cl23 -0.00030 -0.00042 0.00222
Cl24 0.00612 -0.00006 -0.00838
Cl25 0.00063 -0.00046 0.00090
Cl26 0.00110 -0.00089 0.00108
Cl27 -0.00068 0.00057 0.00035
Cl28 0.00112 0.00041 -0.00040
Cl29 0.00033 -0.00009 -0.00024
Cl30 0.00159 -0.00012 0.00022
Cl31 -0.00001 0.00014 -0.00082
Cl32 0.00007 -0.00023 0.00045

Ag1 moved by -0.01500 0.00002 0.00000
Na1 -0.00310 0.00124 -0.00100
Na2 -0.00173 0.00050 0.00110
Na3 -0.00033 -0.00012 -0.00046
Na4 -0.00079 0.00038 0.00014
Na5 -0.00023 0.00034 0.00011
Cu1 -0.00260 0.00075 -0.00019
Cu2 -0.00001 -0.00220 -0.00078
Cu3 -0.00217 -0.00130 -0.00023
Cu4 -0.00075 -0.00176 -0.00072
Li1 -0.00176 -0.00233 0.00086
Li2 0.00136 0.00214 -0.00042
Li3 -0.00011 0.00006 -0.00076
Li4 -0.00157 0.00063 -0.00034
Li5 -0.00036 0.00019 -0.00054
Li6 0.00064 0.00199 -0.00096
Li7 -0.00101 -0.00240 -0.00219
Li8 -0.00278 0.00079 -0.00014
Li9 0.00254 -0.00062 0.00069
Li10 -0.00136 0.00008 -0.00258
Li11 -0.00017 -0.00045 0.00065
Li12 0.00051 0.00011 -0.00001
Li13 -0.00069 -0.00010 -0.00055
Li14 0.00010 -0.00032 0.00026
Li15 0.00102 0.00005 -0.00006
Li16 0.00214 -0.00026 0.00282
Li17 -0.00008 -0.00040 0.00070
Li18 0.00012 0.00045 0.00032
Li19 0.00042 -0.00014 0.00044
Ag1 0.03209 -0.00326 -0.00154
Ag2 -0.00052 -0.00052 0.00096
K1 0.00067 0.00258 0.00075
K2 0.00191 0.00010 0.00021
Cl1 0.00038 -0.00009 -0.00115
Cl2 0.00057 -0.00012 -0.00073
Cl3 0.00054 0.00020 -0.00014
Cl4 0.00052 -0.00087 0.00060
Cl5 0.00005 0.00016 -0.00017
Cl6 0.00039 0.00009 0.00013
Cl7 0.00030 0.00000 -0.00051
Cl8 0.00011 0.00038 0.00046
Cl9 0.00016 0.00053 -0.00004
Cl10 -0.00006 0.00059 -0.00060
Cl11 -0.00064 0.00016 -0.00108
Cl12 -0.00126 0.00052 0.00055
Cl13 0.00060 -0.00155 -0.00008
Cl14 -0.00380 0.00039 -0.00502
Cl15 -0.00076 -0.00069 0.00050
Cl16 0.00049 -0.00012 -0.00068
Cl17 0.00257 0.00015 0.00261
Cl18 0.00208 0.00053 0.00059
Cl19 -0.01097 0.00242 0.00845
Cl20 0.00091 0.00074 -0.00139
Cl21 -0.00575 0.00194 -0.00944
Cl22 -0.00020 -0.00111 -0.00005
Cl23 0.00339 0.00032 0.00222
Cl24 -0.00860 -0.00135 0.00731
Cl25 -0.00056 0.00066 -0.00038
Cl26 0.00062 0.00012 0.00076
Cl27 -0.00044 -0.00077 0.00100
Cl28 -0.00196 0.00053 -0.00039
Cl29 0.00076 -0.00027 -0.00031
Cl30 -0.00039 -0.00025 0.00033
Cl31 -0.00080 0.00012 -0.00037
Cl32 0.00037 0.00040 0.00050

Ag1 moved by 0.00396 0.01447 -0.00001
Na1 0.00143 -0.00093 -0.00002
Na2 0.00071 -0.00059 0.00039
Na3 0.00018 0.00038 -0.00052
Na4 0.00021 -0.00047 0.00160
Na5 -0.00018 0.00003 0.00009
Cu1 -0.00053 -0.00065 -0.00049
Cu2 0.00186 0.00625 -0.00089
Cu3 0.00158 0.00097 -0.00100
Cu4 -0.00038 0.00012 0.00140
Li1 0.00212 -0.00006 -0.00177
Li2 -0.00152 0.00174 -0.00271
Li3 0.00012 -0.00024 -0.00077
Li4 -0.00115 0.00112 0.00003
Li5 -0.00019 0.00096 -0.00045
Li6 -0.00278 0.00074 0.00068
Li7 0.00139 -0.00050 0.00143
Li8 0.00043 0.00015 -0.00106
Li9 -0.00007 -0.00077 -0.00106
Li10 -0.00036 -0.00004 -0.00107
Li11 0.00023 -0.00035 0.00036
Li12 0.00037 0.00009 -0.00021
Li13 -0.00018 0.00004 -0.00077
Li14 0.00003 -0.00010 0.00088
Li15 0.00026 0.00003 -0.00060
Li16 -0.00049 -0.00061 0.00083
Li17 -0.00025 0.00027 0.00077
Li18 0.00021 0.00024 0.00037
Li19 0.00047 0.00011 0.00046
Ag1 -0.00577 -0.01225 0.00111
Ag2 -0.00008 -0.00037 0.00075
K1 -0.00268 0.00274 0.00247
K2 -0.00086 0.00163 -0.00305
Cl1 0.00013 0.00031 -0.00010
Cl2 0.00015 -0.00004 0.00033
Cl3 -0.00018 -0.00012 -0.00107
Cl4 -0.00018 0.00001 0.00083
Cl5 0.00124 -0.00011 -0.00084
Cl6 0.00017 -0.00013 0.00021
Cl7 0.00003 0.00023 -0.00035
Cl8 -0.00036 0.00009 -0.00011
Cl9 -0.00007 -0.00056 -0.00051
Cl10 0.00016 -0.00016 0.00025
Cl11 -0.00132 -0.00178 -0.00082
Cl12 -0.00076 0.00034 0.00008
Cl13 0.00088 -0.00083 -0.00022
Cl14 0.00126 0.00199 0.00088
Cl15 0.00017 0.00408 0.00180
Cl16 0.00046 -0.00001 -0.00034
Cl17 -0.00015 -0.00008 0.00170
Cl18 -0.00065 0.00077 0.00037
Cl19 0.00038 0.00043 -0.00026
Cl20 -0.00097 0.00065 -0.00084
Cl21 0.00106 -0.00050 0.00160
Cl22 0.00022 -0.00045 0.00026
Cl23 0.00160 0.00006 0.00225
Cl24 0.00179 0.00027 -0.00345
Cl25 -0.00018 0.00001 0.00125
Cl26 0.00039 -0.00202 0.00078
Cl27 -0.00050 -0.00018 0.00081
Cl28 0.00034 -0.00005 -0.00038
Cl29 0.00047 -0.00027 -0.00024
Cl30 0.00076 -0.00025 -0.00085
Cl31 -0.00033 0.00006 -0.00073
Cl32 -0.00013 -0.00150 0.00056

Ag1 moved by -0.00396 -0.01447 0.00001
Na1 0.00023 0.00101 0.00050
Na2 -0.00067 0.00009 0.00062
Na3 -0.00023 -0.00088 -0.00062
Na4 -0.00042 0.00004 0.00066
Na5 0.00000 0.00000 -0.00021
Cu1 -0.00049 -0.00005 -0.00063
Cu2 -0.00155 -0.00655 -0.00058
Cu3 -0.00150 0.00006 0.00071
Cu4 -0.00099 -0.00086 -0.00022
Li1 -0.00220 0.00032 0.00148
Li2 0.00127 -0.00040 0.00137
Li3 0.00031 -0.00035 -0.00047
Li4 -0.00118 0.00006 -0.00040
Li5 -0.00045 -0.00027 -0.00057
Li6 0.00170 -0.00130 -0.00244
Li7 -0.00220 -0.00009 -0.00335
Li8 0.00002 0.00026 -0.00145
Li9 0.00015 0.00058 -0.00080
Li10 -0.00015 -0.00023 -0.00057
Li11 0.00007 -0.00041 0.00070
Li12 0.00052 0.00006 -0.00027
Li13 -0.00056 0.00014 -0.00040
Li14 -0.00032 0.00001 0.00009
Li15 0.00071 -0.00008 0.00007
Li16 0.00095 -0.00026 0.00179
Li17 -0.00006 -0.00034 0.00084
Li18 0.00040 0.00029 0.00025
Li19 0.00025 0.00000 0.00030
Ag1 0.00566 0.01180 -0.00226
Ag2 -0.00025 -0.00059 0.00141
K1 0.00235 -0.00218 -0.00252
K2 0.00147 -0.00211 0.00350
Cl1 0.00016 0.00011 -0.00065
Cl2 0.00022 -0.00027 0.00031
Cl3 0.00007 0.00000 -0.00063
Cl4 -0.00015 0.00015 0.00097
Cl5 0.00075 0.00002 -0.00017
Cl6 0.00017 0.00005 0.00001
Cl7 0.00000 0.00048 -0.00025
Cl8 -0.00040 -0.00021 0.00011
Cl9 0.00048 0.00104 -0.00011
Cl10 0.00028 0.00012 -0.00046
Cl11 -0.00008 0.00093 -0.00164
Cl12 -0.00083 0.00021 0.00003
Cl13 -0.00075 -0.00003 -0.00072
Cl14 -0.00118 -0.00028 -0.00156
Cl15 0.00007 -0.00296 -0.00026
Cl16 0.00045 -0.00002 -0.00092
Cl17 0.00150 -0.00059 0.00241
Cl18 0.00085 0.00024 0.00052
Cl19 -0.00211 -0.00006 0.00169
Cl20 -0.00021 0.00041 -0.00117
Cl21 0.00029 -0.00023 0.00045
Cl22 -0.00108 0.00050 -0.00008
Cl23 0.00150 -0.00014 0.00218
Cl24 -0.00393 -0.00159 0.00182
Cl25 0.00025 0.00020 -0.00071
Cl26 0.00137 0.00123 0.00111
Cl27 -0.00061 -0.00002 0.00054
Cl28 -0.00104 0.00125 -0.00045
Cl29 0.00062 -0.00008 -0.00030
Cl30 0.00044 -0.00014 0.00142
Cl31 -0.00048 0.00019 -0.00043
Cl32 0.00053 0.00169 0.00043

Ag1 moved by 0.00303 0.00501 0.01381
Na1 0.00228 -0.00090 -0.00248
Na2 -0.00038 0.00038 0.00084
Na3 0.00024 -0.00002 -0.00124
Na4 0.00067 -0.00103 0.00331
Na5 -0.00022 0.00018 0.00091
Cu1 0.00187 -0.00166 -0.00180
Cu2 0.00134 0.00222 -0.00131
Cu3 -0.00080 -0.00086 -0.00200
Cu4 -0.00026 0.00198 0.00248
Li1 0.00019 -0.00137 -0.00121
Li2 -0.00107 -0.00146 -0.00117
Li3 0.00036 -0.00060 -0.00046
Li4 -0.00119 0.00064 -0.00059
Li5 -0.00019 0.00052 -0.00011
Li6 -0.00152 0.00164 -0.00067
Li7 0.00144 0.00203 0.00028
Li8 -0.00081 0.00082 -0.00032
Li9 -0.00084 -0.00010 0.00197
Li10 0.00068 -0.00032 0.00166
Li11 0.00013 -0.00054 0.00142
Li12 0.00028 0.00008 0.00043
Li13 -0.00036 -0.00007 0.00031
Li14 -0.00003 0.00023 0.00194
Li15 0.00043 -0.00030 0.00070
Li16 -0.00054 -0.00053 0.00371
Li17 -0.00019 0.00019 0.00127
Li18 -0.00005 0.00052 0.00121
Li19 0.00045 0.00032 0.00107
Ag1 -0.00450 -0.00295 -0.04225
Ag2 -0.00012 -0.00079 0.00087
K1 -0.00219 0.00377 0.00001
K2 0.00005 -0.00301 -0.00022
Cl1 0.00027 0.00014 -0.00146
Cl2 0.00027 -0.00028 -0.00083
Cl3 -0.00084 -0.00069 -0.00253
Cl4 0.00008 -0.00037 0.00060
Cl5 0.00162 -0.00106 -0.00192
Cl6 0.00020 -0.00005 -0.00068
Cl7 0.00007 -0.00013 -0.00040
Cl8 -0.00079 -0.00067 -0.00108
Cl9 0.00013 -0.00012 -0.00041
Cl10 0.00041 0.00062 -0.00096
Cl11 -0.00111 -0.00085 -0.00024
Cl12 -0.00075 0.00021 -0.00143
Cl13 0.00020 -0.00031 0.00083
Cl14 0.00738 0.00143 0.00975
Cl15 0.00033 0.00326 0.00253
Cl16 0.00043 0.00044 -0.00139
Cl17 0.00036 -0.00084 0.00350
Cl18 -0.00020 0.00042 0.00164
Cl19 -0.00823 0.00197 0.00645
Cl20 -0.00065 0.00157 -0.00140
Cl21 0.01106 -0.00368 0.01481
Cl22 -0.00042 0.00109 0.00095
Cl23 0.00099 0.00054 0.00162
Cl24 -0.00690 -0.00056 0.00582
Cl25 0.00037 0.00106 -0.00041
Cl26 0.00075 -0.00100 0.00098
Cl27 -0.00065 0.00073 -0.00032
Cl28 -0.00036 -0.00030 0.00099
Cl29 0.00053 -0.00002 -0.00101
Cl30 0.00060 -0.00136 -0.00126
Cl31 -0.00039 0.00019 -0.00196
Cl32 0.00010 -0.00043 0.00071

Ag1 moved by -0.00303 -0.00501 -0.01381
Na1 -0.00058 0.00096 0.00295
Na2 0.00042 -0.00087 0.00017
Na3 -0.00031 -0.00048 0.00009
Na4 -0.00087 0.00060 -0.00102
Na5 0.00004 -0.00016 -0.00101
Cu1 -0.00292 0.00098 0.00069
Cu2 -0.00098 -0.00255 -0.00017
Cu3 0.00091 0.00187 0.00170
Cu4 -0.00111 -0.00268 -0.00128
Li1 -0.00031 0.00166 0.00095
Li2 0.00087 0.00282 -0.00012
Li3 0.00006 0.00001 -0.00077
Li4 -0.00113 0.00053 0.00023
Li5 -0.00045 0.00016 -0.00088
Li6 0.00040 -0.00221 -0.00106
Li7 -0.00224 -0.00268 -0.00218
Li8 0.00127 -0.00042 -0.00220
Li9 0.00094 -0.00009 -0.00386
Li10 -0.00120 0.00005 -0.00333
Li11 0.00016 -0.00022 -0.00035
Li12 0.00061 0.00006 -0.00089
Li13 -0.00039 0.00025 -0.00148
Li14 -0.00026 -0.00032 -0.00096
Li15 0.00054 0.00026 -0.00122
Li16 0.00098 -0.00035 -0.00105
Li17 -0.00011 -0.00026 0.00033
Li18 0.00065 0.00001 -0.00060
Li19 0.00026 -0.00020 -0.00032
Ag1 0.00452 0.00212 0.04092
Ag2 -0.00021 -0.00018 0.00129
K1 0.00189 -0.00318 -0.00012
K2 0.00052 0.00253 0.00059
Cl1 0.00002 0.00028 0.00070
Cl2 0.00010 -0.00002 0.00147
Cl3 0.00072 0.00056 0.00082
Cl4 -0.00041 0.00054 0.00119
Cl5 0.00039 0.00095 0.00090
Cl6 0.00014 -0.00003 0.00091
Cl7 -0.00004 0.00084 -0.00019
Cl8 0.00003 0.00056 0.00107
Cl9 0.00028 0.00060 -0.00019
Cl10 0.00004 -0.00065 0.00074
Cl11 -0.00032 0.00001 -0.00220
Cl12 -0.00084 0.00035 0.00154
Cl13 -0.00006 -0.00054 -0.00175
Cl14 -0.00663 0.00027 -0.00961
Cl15 -0.00001 -0.00167 -0.00083
Cl16 0.00048 -0.00046 0.00012
Cl17 0.00098 0.00020 0.00061
Cl18 0.00041 0.00059 -0.00073
Cl19 0.00688 -0.00162 -0.00514
Cl20 -0.00054 -0.00049 -0.00061
Cl21 -0.01051 0.00331 -0.01360
Cl22 -0.00046 -0.00107 -0.00077
Cl23 0.00212 -0.00064 0.00281
Cl24 0.00440 -0.00088 -0.00727
Cl25 -0.00030 -0.00087 0.00093
Cl26 0.00098 0.00023 0.00088
Cl27 -0.00046 -0.00093 0.00167
Cl28 -0.00047 0.00120 -0.00179
Cl29 0.00057 -0.00033 0.00046
Cl30 0.00060 0.00100 0.00182
Cl31 -0.00042 0.00007 0.00077
Cl32 0.00033 0.00061 0.00025

Ag2 moved by 0.01500 -0.00002 0.00000
Na1 -0.00014 -0.00098 0.00002
Na2 0.00047 0.00126 0.00075
Na3 0.00101 0.00125 0.00072
Na4 -0.00103 -0.00215 0.00113
Na5 -0.00001 0.00015 -0.00006
Cu1 -0.00052 -0.00019 -0.00045
Cu2 0.00256 -0.00094 -0.00334
Cu3 0.00082 0.00343 -0.00222
Cu4 -0.00039 -0.00033 0.00040
Li1 -0.00010 0.00016 -0.00042
Li2 -0.00004 0.00049 -0.00088
Li3 0.00010 -0.00002 -0.00058
Li4 -0.00335 0.00089 -0.00062
Li5 -0.00019 0.00008 -0.00074
Li6 0.00070 -0.00056 0.00026
Li7 -0.00022 -0.00021 -0.00119
Li8 -0.00025 0.00008 -0.00153
Li9 0.00030 0.00008 -0.00114
Li10 0.00072 -0.00037 0.00023
Li11 0.00072 0.00109 0.00158
Li12 0.00030 0.00010 -0.00046
Li13 -0.00279 0.00051 -0.00187
Li14 0.00010 -0.00015 0.00051
Li15 0.00283 -0.00067 -0.00135
Li16 0.00043 -0.00041 0.00157
Li17 0.00259 -0.00093 0.00191
Li18 -0.00101 -0.00084 -0.00024
Li19 0.00222 0.00244 -0.00051
Ag1 0.00027 -0.00037 -0.00058
Ag2 -0.02187 -0.02335 0.00424
K1 -0.00081 -0.00146 -0.00017
K2 0.00341 -0.00102 0.00119
Cl1 0.00028 -0.00027 -0.00033
Cl2 0.00072 -0.00053 0.00102
Cl3 -0.00023 -0.00043 -0.00088
Cl4 0.00023 0.00003 0.00044
Cl5 0.00060 0.00081 -0.00054
Cl6 0.00179 -0.00043 0.00163
Cl7 0.00365 0.01311 -0.00201
Cl8 -0.00042 0.00034 -0.00008
Cl9 -0.00165 -0.00015 -0.00060
Cl10 -0.00179 -0.00051 -0.00058
Cl11 0.00504 -0.00148 -0.00314
Cl12 -0.00202 0.00002 0.00027
Cl13 0.00164 -0.00090 0.00061
Cl14 -0.00010 0.00152 -0.00051
Cl15 -0.00168 -0.00001 0.00136
Cl16 0.00336 -0.00080 -0.00216
Cl17 0.00145 -0.00073 0.00292
Cl18 0.00013 0.00002 0.00022
Cl19 -0.00107 0.00057 0.00072
Cl20 0.00202 0.01337 -0.00015
Cl21 0.00060 -0.00044 0.00115
Cl22 0.00021 -0.00019 0.00003
Cl23 0.00190 -0.00014 0.00185
Cl24 -0.00104 -0.00094 -0.00087
Cl25 -0.00017 0.00021 0.00129
Cl26 0.00076 -0.00027 0.00154
Cl27 -0.00086 -0.00039 0.00046
Cl28 -0.00086 0.00132 0.00010
Cl29 0.00134 -0.00023 -0.00029
Cl30 0.00042 -0.00019 0.00045
Cl31 -0.00085 0.00077 -0.00031
Cl32 -0.00019 -0.00016 0.00028

Ag2 moved by -0.01500 0.00002 0.00000
Na1 0.00184 0.00104 0.00049
Na2 -0.00044 -0.00175 0.00027
Na3 -0.00106 -0.00176 -0.00186
Na4 0.00085 0.00174 0.00114
Na5 -0.00018 -0.00013 -0.00005
Cu1 -0.00052 -0.00049 -0.00066
Cu2 -0.00217 0.00060 0.00183
Cu3 -0.00074 -0.00238 0.00191
Cu4 -0.00098 -0.00041 0.00079
Li1 -0.00002 0.00014 0.00016
Li2 -0.00017 0.00087 -0.00042
Li3 0.00032 -0.00058 -0.00065
Li4 0.00102 0.00028 0.00026
Li5 -0.00044 0.00060 -0.00025
Li6 -0.00182 -0.00002 -0.00200
Li7 -0.00057 -0.00041 -0.00071
Li8 0.00072 0.00032 -0.00100
Li9 -0.00022 -0.00027 -0.00074
Li10 -0.00124 0.00010 -0.00189
Li11 -0.00043 -0.00184 -0.00053
Li12 0.00060 0.00005 -0.00001
Li13 0.00206 -0.00033 0.00071
Li14 -0.00038 0.00006 0.00046
Li15 -0.00188 0.00062 0.00084
Li16 0.00003 -0.00045 0.00108
Li17 -0.00287 0.00084 -0.00028
Li18 0.00160 0.00138 0.00083
Li19 -0.00150 -0.00237 0.00126
Ag1 -0.00045 -0.00035 -0.00053
Ag2 0.02135 0.02237 -0.00203
K1 0.00052 0.00199 0.00007
K2 -0.00285 0.00057 -0.00083
Cl1 0.00002 0.00068 -0.00042
Cl2 -0.00036 0.00024 -0.00037
Cl3 0.00010 0.00031 -0.00082
Cl4 -0.00057 0.00014 0.00136
Cl5 0.00141 -0.00090 -0.00047
Cl6 -0.00144 0.00032 -0.00130
Cl7 -0.00351 -0.01267 0.00146
Cl8 -0.00034 -0.00045 0.00007
Cl9 0.00206 0.00065 0.00000
Cl10 0.00224 0.00047 0.00035
Cl11 -0.00600 0.00057 0.00037
Cl12 0.00043 0.00055 -0.00016
Cl13 -0.00151 0.00010 -0.00163
Cl14 0.00018 0.00021 -0.00018
Cl15 0.00202 0.00177 0.00031
Cl16 -0.00266 0.00086 0.00112
Cl17 -0.00011 0.00007 0.00119
Cl18 0.00008 0.00098 0.00066
Cl19 -0.00065 -0.00019 0.00070
Cl20 -0.00332 -0.01205 -0.00184
Cl21 0.00071 -0.00028 0.00084
Cl22 -0.00109 0.00022 0.00014
Cl23 0.00120 0.00004 0.00259
Cl24 -0.00107 -0.00046 -0.00082
Cl25 0.00025 -0.00001 -0.00078
Cl26 0.00097 -0.00051 0.00032
Cl27 -0.00024 0.00018 0.00089
Cl28 0.00002 -0.00045 -0.00088
Cl29 -0.00025 -0.00012 -0.00026
Cl30 0.00078 -0.00018 0.00011
Cl31 0.00004 -0.00052 -0.00087
Cl32 0.00061 0.00034 0.00068

Ag2 moved by 0.00396 0.01447 -0.00001
Na1 -0.00023 0.00107 -0.00200
Na2 0.00120 0.00508 0.00087
Na3 0.00146 -0.00033 0.00191
Na4 -0.00226 0.00099 0.00288
Na5 0.00002 0.00056 -0.00021
Cu1 -0.00054 -0.00003 -0.00053
Cu2 0.00051 -0.00048 -0.00104
Cu3 0.00349 0.00065 -0.00362
Cu4 -0.00071 0.00022 0.00097
Li1 -0.00004 0.00015 -0.00013
Li2 -0.00019 0.00069 -0.00059
Li3 0.00042 -0.00037 -0.00035
Li4 -0.00138 0.00009 -0.00051
Li5 -0.00045 0.00037 -0.00044
Li6 -0.00052 -0.00026 -0.00104
Li7 -0.00020 -0.00033 -0.00129
Li8 -0.00006 0.00033 -0.00183
Li9 0.00030 -0.00015 -0.00126
Li10 -0.00027 -0.00014 -0.00101
Li11 0.00157 -0.00054 0.00300
Li12 0.00040 0.00011 -0.00034
Li13 -0.00057 -0.00064 -0.00080
Li14 -0.00018 0.00003 0.00015
Li15 0.00078 -0.00016 -0.00011
Li16 0.00031 0.00017 0.00165
Li17 -0.00003 -0.00087 0.00092
Li18 -0.00145 0.00117 -0.00258
Li19 0.00349 -0.00030 -0.00174
Ag1 0.00004 -0.00026 -0.00093
Ag2 -0.02797 -0.08327 0.00839
K1 -0.00222 0.00152 0.00169
K2 0.00039 -0.00094 0.00030
Cl1 -0.00008 -0.00136 -0.00027
Cl2 -0.00006 -0.00014 0.00164
Cl3 -0.00071 -0.00158 -0.00070
Cl4 -0.00012 0.00007 0.00105
Cl5 0.00198 -0.00062 -0.00026
Cl6 0.00018 0.00033 -0.00014
Cl7 0.01250 0.03866 -0.00531
Cl8 -0.00031 -0.00012 0.00035
Cl9 -0.00114 0.00045 -0.00047
Cl10 -0.00069 0.00023 -0.00054
Cl11 0.00224 -0.00076 -0.00296
Cl12 -0.00092 0.00047 0.00021
Cl13 -0.00049 -0.00022 -0.00159
Cl14 0.00072 -0.00001 -0.00027
Cl15 -0.00004 0.00103 0.00101
Cl16 0.00082 0.00047 -0.00102
Cl17 0.00055 -0.00045 0.00305
Cl18 -0.00024 -0.00086 0.00013
Cl19 -0.00087 0.00014 0.00102
Cl20 0.01063 0.04235 0.00198
Cl21 0.00065 -0.00049 0.00116
Cl22 -0.00035 0.00000 -0.00054
Cl23 0.00160 0.00002 0.00230
Cl24 -0.00197 -0.00175 -0.00062
Cl25 0.00003 0.00026 0.00036
Cl26 0.00088 -0.00027 0.00108
Cl27 -0.00058 -0.00005 0.00053
Cl28 -0.00035 0.00045 -0.00050
Cl29 0.00075 -0.00024 -0.00123
Cl30 0.00055 -0.00031 0.00045
Cl31 -0.00041 -0.00005 -0.00059
Cl32 0.00017 0.00021 0.00033

Ag2 moved by -0.00396 -0.01447 0.00001
Na1 0.00191 -0.00101 0.00247
Na2 -0.00117 -0.00557 0.00015
Na3 -0.00153 -0.00015 -0.00308
Na4 0.00203 -0.00142 -0.00059
Na5 -0.00020 -0.00054 0.00011
Cu1 -0.00050 -0.00065 -0.00059
Cu2 -0.00016 0.00016 -0.00043
Cu3 -0.00336 0.00036 0.00327
Cu4 -0.00066 -0.00095 0.00020
Li1 -0.00008 0.00015 -0.00013
Li2 -0.00002 0.00067 -0.00072
Li3 0.00000 -0.00022 -0.00088
Li4 -0.00095 0.00108 0.00015
Li5 -0.00018 0.00032 -0.00055
Li6 -0.00060 -0.00031 -0.00069
Li7 -0.00058 -0.00030 -0.00060
Li8 0.00053 0.00007 -0.00070
Li9 -0.00022 -0.00004 -0.00063
Li10 -0.00025 -0.00012 -0.00067
Li11 -0.00127 -0.00023 -0.00191
Li12 0.00050 0.00003 -0.00012
Li13 -0.00017 0.00082 -0.00038
Li14 -0.00011 -0.00013 0.00084
Li15 0.00020 0.00011 -0.00042
Li16 0.00016 -0.00105 0.00100
Li17 -0.00028 0.00080 0.00068
Li18 0.00207 -0.00064 0.00322
Li19 -0.00280 0.00043 0.00251
Ag1 -0.00022 -0.00046 -0.00019
Ag2 0.02778 0.08242 -0.00679
K1 0.00198 -0.00100 -0.00182
K2 0.00020 0.00047 0.00008
Cl1 0.00037 0.00178 -0.00049
Cl2 0.00044 -0.00018 -0.00100
Cl3 0.00060 0.00145 -0.00101
Cl4 -0.00021 0.00010 0.00074
Cl5 0.00001 0.00053 -0.00075
Cl6 0.00018 -0.00042 0.00039
Cl7 -0.01346 -0.04100 0.00515
Cl8 -0.00046 0.00001 -0.00036
Cl9 0.00157 0.00003 -0.00013
Cl10 0.00112 -0.00025 0.00032
Cl11 -0.00363 -0.00013 0.00049
Cl12 -0.00067 0.00008 -0.00009
Cl13 0.00063 -0.00063 0.00066
Cl14 -0.00062 0.00174 -0.00042
Cl15 0.00039 0.00075 0.00065
Cl16 0.00007 -0.00049 -0.00022
Cl17 0.00079 -0.00020 0.00107
Cl18 0.00046 0.00187 0.00078
Cl19 -0.00085 0.00024 0.00039
Cl20 -0.01098 -0.03826 -0.00384
Cl21 0.00067 -0.00024 0.00084
Cl22 -0.00053 0.00002 0.00072
Cl23 0.00150 -0.00012 0.00215
Cl24 -0.00016 0.00037 -0.00106
Cl25 0.00004 -0.00006 0.00016
Cl26 0.00085 -0.00051 0.00078
Cl27 -0.00052 -0.00015 0.00082
Cl28 -0.00049 0.00041 -0.00029
Cl29 0.00035 -0.00010 0.00067
Cl30 0.00065 -0.00006 0.00010
Cl31 -0.00041 0.00031 -0.00059
Cl32 0.00025 -0.00004 0.00063

Ag2 moved by 0.00303 0.00501 0.01381
Na1 0.00002 -0.00217 -0.00073
Na2 0.00052 0.00147 0.00043
Na3 0.00173 0.00219 0.00023
Na4 -0.00106 0.00176 0.00129
Na5 0.00002 0.00019 0.00028
Cu1 -0.00025 0.00003 -0.00013
Cu2 -0.00030 0.00023 0.00037
Cu3 0.00135 -0.00095 -0.00163
Cu4 -0.00052 -0.00020 0.00011
Li1 -0.00019 0.00026 0.00043
Li2 -0.00034 0.00087 0.00022
Li3 0.00038 0.00010 0.00065
Li4 -0.00284 0.00081 0.00244
Li5 -0.00050 0.00056 0.00044
Li6 0.00091 -0.00058 0.00194
Li7 -0.00032 -0.00046 -0.00007
Li8 0.00004 -0.00022 -0.00032
Li9 0.00007 -0.00027 -0.00003
Li10 0.00098 -0.00045 0.00180
Li11 0.00178 0.00200 0.00188
Li12 0.00021 0.00015 0.00037
Li13 -0.00163 0.00020 0.00234
Li14 0.00003 -0.00029 0.00053
Li15 -0.00032 0.00041 0.00083
Li16 0.00020 -0.00006 0.00096
Li17 0.00172 -0.00083 -0.00127
Li18 -0.00059 -0.00218 -0.00036
Li19 0.00058 -0.00160 -0.00089
Ag1 0.00010 -0.00067 -0.00080
Ag2 -0.00930 -0.02542 -0.01186
K1 -0.00118 0.00203 -0.00013
K2 0.00129 -0.00090 -0.00205
Cl1 0.00011 -0.00039 -0.00029
Cl2 0.00065 0.00078 -0.00035
Cl3 -0.00017 -0.00058 -0.00041
Cl4 0.00009 0.00006 -0.00067
Cl5 0.00073 0.00057 0.00040
Cl6 0.00242 -0.00052 0.00465
Cl7 0.00318 0.01017 -0.00185
Cl8 -0.00046 0.00078 -0.00093
Cl9 -0.00023 0.00001 0.00077
Cl10 -0.00053 -0.00057 0.00062
Cl11 -0.00175 0.00015 -0.00027
Cl12 -0.00125 0.00088 -0.00032
Cl13 0.00184 -0.00100 0.00334
Cl14 0.00024 0.00105 0.00048
Cl15 -0.00027 0.00159 0.00029
Cl16 -0.00171 0.00072 0.00217
Cl17 0.00122 0.00048 0.00139
Cl18 -0.00002 -0.00002 0.00065
Cl19 -0.00094 0.00101 -0.00015
Cl20 0.00340 0.01526 -0.00056
Cl21 0.00065 -0.00039 0.00033
Cl22 -0.00022 -0.00132 -0.00131
Cl23 0.00164 -0.00009 0.00079
Cl24 -0.00166 -0.00106 -0.00027
Cl25 0.00011 0.00004 -0.00079
Cl26 0.00094 -0.00048 0.00007
Cl27 -0.00100 -0.00075 -0.00040
Cl28 -0.00027 0.00002 -0.00071
Cl29 0.00071 -0.00141 -0.00181
Cl30 0.00049 -0.00008 -0.00043
Cl31 -0.00027 -0.00036 -0.00096
Cl32 -0.00025 -0.00060 -0.00073

Ag2 moved by -0.00303 -0.00501 -0.01381
Na1 0.00168 0.00225 0.00124
Na2 -0.00049 -0.00196 0.00059
Na3 -0.00181 -0.00272 -0.00137
Na4 0.00086 -0.00218 0.00097
Na5 -0.00021 -0.00016 -0.00040
Cu1 -0.00079 -0.00072 -0.00098
Cu2 0.00065 -0.00056 -0.00183
Cu3 -0.00128 0.00195 0.00136
Cu4 -0.00085 -0.00053 0.00107
Li1 0.00008 0.00004 -0.00069
Li2 0.00014 0.00048 -0.00151
Li3 0.00005 -0.00069 -0.00189
Li4 0.00054 0.00036 -0.00283
Li5 -0.00014 0.00013 -0.00143
Li6 -0.00204 0.00001 -0.00370
Li7 -0.00047 -0.00017 -0.00182
Li8 0.00044 0.00061 -0.00221
Li9 0.00001 0.00008 -0.00186
Li10 -0.00148 0.00018 -0.00344
Li11 -0.00147 -0.00272 -0.00082
Li12 0.00069 -0.00001 -0.00084
Li13 0.00086 -0.00001 -0.00348
Li14 -0.00032 0.00020 0.00044
Li15 0.00130 -0.00046 -0.00136
Li16 0.00026 -0.00081 0.00169
Li17 -0.00201 0.00075 0.00285
Li18 0.00119 0.00269 0.00096
Li19 0.00015 0.00171 0.00162
Ag1 -0.00028 -0.00005 -0.00031
Ag2 0.00899 0.02408 0.01403
K1 0.00091 -0.00150 0.00003
K2 -0.00071 0.00044 0.00244
Cl1 0.00018 0.00080 -0.00046
Cl2 -0.00027 -0.00108 0.00100
Cl3 0.00004 0.00045 -0.00129
Cl4 -0.00043 0.00012 0.00248
Cl5 0.00126 -0.00066 -0.00140
Cl6 -0.00186 0.00031 -0.00406
Cl7 -0.00314 -0.00954 0.00144
Cl8 -0.00030 -0.00088 0.00092
Cl9 0.00064 0.00049 -0.00137
Cl10 0.00096 0.00053 -0.00083
Cl11 0.00037 -0.00098 -0.00217
Cl12 -0.00035 -0.00032 0.00044
Cl13 -0.00194 0.00031 -0.00470
Cl14 -0.00015 0.00069 -0.00118
Cl15 0.00064 0.00018 0.00137
Cl16 0.00248 -0.00075 -0.00337
Cl17 0.00011 -0.00114 0.00271
Cl18 0.00023 0.00103 0.00023
Cl19 -0.00078 -0.00064 0.00156
Cl20 -0.00447 -0.01375 -0.00165
Cl21 0.00066 -0.00033 0.00166
Cl22 -0.00067 0.00136 0.00149
Cl23 0.00146 0.00000 0.00364
Cl24 -0.00045 -0.00033 -0.00141
Cl25 -0.00003 0.00016 0.00131
Cl26 0.00079 -0.00029 0.00178
Cl27 -0.00011 0.00054 0.00175
Cl28 -0.00057 0.00084 -0.00008
Cl29 0.00039 0.00105 0.00125
Cl30 0.00071 -0.00029 0.00099
Cl31 -0.00054 0.00062 -0.00022
Cl32 0.00069 0.00078 0.00169

K1 moved by 0.01500 -0.00002 0.00000
Na1 0.00153 0.00014 -0.00001
Na2 0.00259 0.00229 -0.00143
Na3 0.00359 -0.00142 0.00011
Na4 0.00021 -0.00062 0.00146
Na5 0.00016 0.00004 -0.00002
Cu1 -0.00010 0.00102 0.00072
Cu2 0.00048 0.00177 -0.00167
Cu3 0.00001 0.00125 -0.00024
Cu4 0.00236 -0.00107 0.00237
Li1 0.00136 -0.00024 -0.00053
Li2 -0.00191 0.00089 -0.00143
Li3 0.00077 -0.00053 -0.00002
Li4 -0.00193 -0.00037 0.00005
Li5 -0.00008 0.00037 -0.00058
Li6 -0.00016 -0.00045 -0.00076
Li7 -0.00052 -0.00004 -0.00100
Li8 0.00029 0.00031 -0.00133
Li9 0.00010 -0.00018 -0.00101
Li10 -0.00048 0.00008 -0.00073
Li11 0.00012 -0.00036 0.00059
Li12 0.00005 0.00002 -0.00036
Li13 -0.00020 -0.00009 -0.00065
Li14 0.00011 -0.00008 0.00102
Li15 0.00045 -0.00004 -0.00034
Li16 -0.00071 -0.00097 0.00140
Li17 -0.00006 0.00116 0.00210
Li18 -0.00113 0.00060 -0.00064
Li19 0.00196 -0.00007 0.00016
Ag1 -0.00089 -0.00276 -0.00174
Ag2 -0.00082 -0.00248 0.00082
K1 -0.03929 0.00192 0.00571
K2 0.00050 -0.00023 0.00027
Cl1 0.00051 -0.00004 -0.00001
Cl2 -0.00009 -0.00015 0.00080
Cl3 -0.00100 -0.00014 -0.00117
Cl4 -0.00023 0.00035 0.00071
Cl5 0.00464 -0.00092 0.00721
Cl6 0.00083 -0.00012 0.00028
Cl7 0.00988 -0.00184 -0.00715
Cl8 -0.00014 -0.00021 -0.00022
Cl9 -0.00179 -0.00068 -0.00067
Cl10 0.00033 -0.00029 -0.00026
Cl11 0.00136 0.00288 -0.00175
Cl12 -0.00090 0.00009 -0.00025
Cl13 -0.00050 0.00056 -0.00077
Cl14 -0.00056 0.00251 -0.00040
Cl15 0.00027 0.00076 0.00085
Cl16 -0.00020 0.00046 -0.00030
Cl17 0.00093 -0.00078 0.00217
Cl18 -0.00241 -0.00063 -0.00022
Cl19 -0.00146 0.00052 0.00107
Cl20 -0.00061 0.00015 -0.00113
Cl21 0.00158 -0.00073 0.00103
Cl22 0.00470 -0.00301 0.00828
Cl23 0.00123 -0.00015 0.00181
Cl24 0.00034 0.00157 -0.00164
Cl25 -0.00013 0.00023 0.00081
Cl26 0.00152 -0.00065 0.00144
Cl27 -0.00028 -0.00011 0.00032
Cl28 0.01398 0.00020 -0.01281
Cl29 0.00039 -0.00006 -0.00029
Cl30 0.00051 -0.00023 0.00026
Cl31 -0.00038 0.00038 -0.00079
Cl32 -0.00066 0.00015 0.00053

K1 moved by -0.01500 0.00002 0.00000
Na1 0.00016 -0.00008 0.00050
Na2 -0.00258 -0.00282 0.00248
Na3 -0.00369 0.00094 -0.00128
Na4 -0.00042 0.00018 0.00082
Na5 -0.00035 -0.00002 -0.00008
Cu1 -0.00094 -0.00171 -0.00186
Cu2 -0.00011 -0.00207 0.00017
Cu3 0.00009 -0.00025 -0.00006
Cu4 -0.00366 0.00032 -0.00114
Li1 -0.00149 0.00055 0.00026
Li2 0.00170 0.00047 0.00013
Li3 -0.00034 -0.00006 -0.00121
Li4 -0.00039 0.00153 -0.00041
Li5 -0.00055 0.00031 -0.00041
Li6 -0.00096 -0.00012 -0.00098
Li7 -0.00027 -0.00058 -0.00089
Li8 0.00019 0.00009 -0.00120
Li9 -0.00002 -0.00001 -0.00087
Li10 -0.00004 -0.00035 -0.00093
Li11 0.00018 -0.00040 0.00048
Li12 0.00085 0.00012 -0.00011
Li13 -0.00055 0.00027 -0.00052
Li14 -0.00041 -0.00002 -0.00005
Li15 0.00052 0.00000 -0.00018
Li16 0.00117 0.00011 0.00124
Li17 -0.00026 -0.00123 -0.00049
Li18 0.00176 -0.00007 0.00125
Li19 -0.00124 0.00018 0.00059
Ag1 0.00069 0.00203 0.00061
Ag2 0.00051 0.00152 0.00135
K1 0.03895 -0.00163 -0.00558
K2 0.00008 -0.00023 0.00011
Cl1 -0.00022 0.00046 -0.00075
Cl2 0.00046 -0.00016 -0.00016
Cl3 0.00088 0.00001 -0.00054
Cl4 -0.00010 -0.00017 0.00109
Cl5 -0.00265 0.00081 -0.00807
Cl6 -0.00049 0.00004 -0.00005
Cl7 -0.01034 0.00272 0.00701
Cl8 -0.00062 0.00010 0.00021
Cl9 0.00219 0.00115 0.00005
Cl10 0.00012 0.00025 0.00005
Cl11 -0.00280 -0.00372 -0.00070
Cl12 -0.00069 0.00046 0.00036
Cl13 0.00065 -0.00140 -0.00015
Cl14 0.00066 -0.00076 -0.00029
Cl15 0.00009 0.00101 0.00082
Cl16 0.00111 -0.00048 -0.00097
Cl17 0.00040 0.00013 0.00193
Cl18 0.00265 0.00165 0.00114
Cl19 -0.00026 -0.00014 0.00035
Cl20 -0.00057 0.00093 -0.00088
Cl21 -0.00027 0.00000 0.00096
Cl22 -0.00562 0.00311 -0.00832
Cl23 0.00187 0.00006 0.00263
Cl24 -0.00243 -0.00293 -0.00004
Cl25 0.00020 -0.00003 -0.00029
Cl26 0.00021 -0.00012 0.00042
Cl27 -0.00083 -0.00009 0.00102
Cl28 -0.01422 0.00064 0.01139
Cl29 0.00070 -0.00029 -0.00026
Cl30 0.00069 -0.00014 0.00029
Cl31 -0.00043 -0.00012 -0.00039
Cl32 0.00109 0.00003 0.00043

K1 moved by 0.00396 0.01447 -0.00001
Na1 0.00076 0.00079 0.00031
Na2 0.00291 0.00045 -0.00136
Na3 -0.00009 -0.00112 -0.00069
Na4 -0.00026 0.00001 0.00090
Na5 0.00002 0.00000 -0.00018
Cu1 0.00005 -0.00064 0.00060
Cu2 0.00235 0.00049 -0.00269
Cu3 0.00092 0.00341 -0.00017
Cu4 -0.00078 -0.00120 0.00061
Li1 0.00047 -0.00021 -0.00010
Li2 -0.00034 -0.00011 -0.00104
Li3 0.00014 -0.00040 -0.00084
Li4 -0.00195 0.00156 -0.00177
Li5 -0.00018 0.00034 -0.00074
Li6 -0.00061 -0.00009 -0.00112
Li7 -0.00031 0.00028 -0.00100
Li8 0.00020 0.00036 -0.00119
Li9 -0.00011 -0.00009 -0.00069
Li10 -0.00006 -0.00023 -0.00030
Li11 0.00028 -0.00001 0.00054
Li12 0.00023 0.00016 -0.00063
Li13 -0.00041 0.00008 -0.00033
Li14 -0.00017 0.00000 0.00043
Li15 0.00040 0.00000 -0.00024
Li16 -0.00043 0.00041 -0.00090
Li17 0.00094 0.00031 0.00289
Li18 0.00026 -0.00028 0.00037
Li19 0.00046 -0.00004 0.00072
Ag1 -0.00250 0.00205 0.00212
Ag2 -0.00201 0.00071 0.00261
K1 -0.00885 -0.03469 0.00670
K2 0.00023 0.00091 0.00024
Cl1 -0.00001 0.00017 0.00036
Cl2 0.00019 -0.00008 0.00022
Cl3 -0.00002 0.00017 -0.00080
Cl4 -0.00014 -0.00003 0.00110
Cl5 0.00129 0.00055 -0.00020
Cl6 0.00020 -0.00008 -0.00053
Cl7 -0.00043 0.00180 -0.00004
Cl8 -0.00041 -0.00015 -0.00001
Cl9 -0.00066 0.00043 -0.00060
Cl10 0.00000 -0.00098 -0.00005
Cl11 0.00337 0.01301 -0.00129
Cl12 -0.00075 0.00035 -0.00016
Cl13 0.00066 -0.00099 -0.00019
Cl14 0.00102 0.00054 0.00009
Cl15 -0.00028 -0.00053 0.00097
Cl16 0.00054 -0.00009 -0.00074
Cl17 0.00057 -0.00134 0.00229
Cl18 -0.00131 0.00061 -0.00012
Cl19 -0.00092 0.00012 0.00063
Cl20 -0.00081 -0.00073 -0.00093
Cl21 0.00066 -0.00040 -0.00003
Cl22 -0.00134 0.00122 -0.00174
Cl23 0.00143 0.00011 0.00188
Cl24 0.00205 0.01234 -0.00308
Cl25 0.00003 0.00028 0.00035
Cl26 0.00077 -0.00049 0.00143
Cl27 -0.00054 -0.00001 0.00075
Cl28 0.00239 0.00122 -0.00288
Cl29 0.00051 -0.00026 -0.00027
Cl30 0.00058 -0.00036 0.00032
Cl31 -0.00035 0.00010 -0.00033
Cl32 0.00018 0.00023 0.00059

K1 moved by -0.00396 -0.01447 0.00001
Na1 0.00093 -0.00073 0.00018
Na2 -0.00291 -0.00094 0.00240
Na3 0.00005 0.00062 -0.00046
Na4 0.00005 -0.00044 0.00138
Na5 -0.00020 0.00002 0.00007
Cu1 -0.00109 -0.00003 -0.00173
Cu2 -0.00194 -0.00080 0.00117
Cu3 -0.00080 -0.00243 -0.00012
Cu4 -0.00062 0.00047 0.00056
Li1 -0.00059 0.00052 -0.00016
Li2 0.00013 0.00147 -0.00024
Li3 0.00029 -0.00019 -0.00039
Li4 -0.00039 -0.00040 0.00138
Li5 -0.00046 0.00034 -0.00026
Li6 -0.00051 -0.00049 -0.00062
Li7 -0.00048 -0.00091 -0.00090
Li8 0.00027 0.00004 -0.00134
Li9 0.00019 -0.00010 -0.00120
Li10 -0.00046 -0.00004 -0.00137
Li11 0.00001 -0.00075 0.00053
Li12 0.00067 -0.00002 0.00017
Li13 -0.00033 0.00010 -0.00084
Li14 -0.00013 -0.00010 0.00054
Li15 0.00057 -0.00004 -0.00028
Li16 0.00091 -0.00129 0.00358
Li17 -0.00123 -0.00039 -0.00127
Li18 0.00036 0.00081 0.00023
Li19 0.00026 0.00015 0.00003
Ag1 0.00236 -0.00282 -0.00328
Ag2 0.00166 -0.00167 -0.00043
K1 0.00847 0.03536 -0.00689
K2 0.00036 -0.00138 0.00015
Cl1 0.00030 0.00025 -0.00113
Cl2 0.00018 -0.00023 0.00044
Cl3 -0.00010 -0.00030 -0.00090
Cl4 -0.00019 0.00020 0.00069
Cl5 0.00066 -0.00064 -0.00091
Cl6 0.00014 0.00000 0.00076
Cl7 0.00053 -0.00112 -0.00060
Cl8 -0.00035 0.00004 0.00001
Cl9 0.00106 0.00006 -0.00001
Cl10 0.00045 0.00095 -0.00016
Cl11 -0.00450 -0.01284 -0.00117
Cl12 -0.00084 0.00021 0.00028
Cl13 -0.00051 0.00015 -0.00074
Cl14 -0.00094 0.00119 -0.00079
Cl15 0.00064 0.00230 0.00070
Cl16 0.00037 0.00007 -0.00052
Cl17 0.00077 0.00069 0.00182
Cl18 0.00154 0.00038 0.00103
Cl19 -0.00079 0.00026 0.00078
Cl20 -0.00037 0.00181 -0.00107
Cl21 0.00066 -0.00033 0.00204
Cl22 0.00049 -0.00123 0.00199
Cl23 0.00167 -0.00021 0.00256
Cl24 -0.00438 -0.01474 0.00153
Cl25 0.00004 -0.00008 0.00017
Cl26 0.00096 -0.00028 0.00043
Cl27 -0.00057 -0.00019 0.00059
Cl28 -0.00331 -0.00037 0.00216
Cl29 0.00058 -0.00009 -0.00029
Cl30 0.00062 -0.00001 0.00024
Cl31 -0.00046 0.00016 -0.00084
Cl32 0.00024 -0.00005 0.00037

K1 moved by 0.00303 0.00501 0.01381
Na1 0.00098 0.00053 -0.00034
Na2 -0.00034 -0.00122 -0.00089
Na3 0.00108 -0.00107 -0.00242
Na4 -0.00003 -0.00037 0.00117
Na5 -0.00014 -0.00007 0.00066
Cu1 0.00120 0.00168 0.00072
Cu2 0.00073 -0.00154 -0.00185
Cu3 0.00012 0.00132 -0.00065
Cu4 0.00197 -0.00132 -0.00026
Li1 -0.00017 0.00030 0.00056
Li2 -0.00128 0.00033 0.00237
Li3 0.00084 -0.00058 0.00090
Li4 -0.00139 -0.00123 -0.00053
Li5 -0.00031 0.00023 0.00028
Li6 -0.00055 -0.00040 -0.00093
Li7 -0.00023 0.00009 -0.00062
Li8 0.00010 0.00043 -0.00073
Li9 -0.00023 0.00008 0.00000
Li10 -0.00004 0.00010 0.00063
Li11 0.00026 -0.00026 0.00094
Li12 0.00040 -0.00021 0.00071
Li13 -0.00054 0.00023 0.00036
Li14 0.00056 -0.00021 0.00224
Li15 0.00032 0.00001 0.00035
Li16 -0.00016 -0.00254 0.00118
Li17 0.00146 0.00229 0.00238
Li18 -0.00081 0.00046 0.00294
Li19 0.00001 0.00032 0.00123
Ag1 -0.00174 0.00278 -0.00046
Ag2 -0.00099 0.00142 0.00090
K1 -0.00232 -0.00674 -0.04849
K2 0.00022 0.00027 -0.00038
Cl1 0.00056 0.00100 -0.00114
Cl2 0.00030 -0.00029 -0.00059
Cl3 -0.00037 0.00032 -0.00124
Cl4 -0.00023 0.00060 0.00026
Cl5 0.00744 -0.00157 0.01624
Cl6 0.00032 -0.00100 -0.00115
Cl7 -0.00557 0.00192 0.00488
Cl8 -0.00041 -0.00017 -0.00125
Cl9 -0.00074 -0.00028 0.00053
Cl10 0.00015 -0.00040 -0.00013
Cl11 0.00058 0.00492 0.00025
Cl12 -0.00114 -0.00015 -0.00105
Cl13 0.00005 -0.00020 0.00073
Cl14 0.00007 0.00147 0.00109
Cl15 -0.00022 0.00034 0.00131
Cl16 0.00069 -0.00037 -0.00110
Cl17 0.00074 -0.00088 0.00263
Cl18 -0.00143 -0.00004 0.00150
Cl19 -0.00071 -0.00018 0.00048
Cl20 -0.00069 0.00032 -0.00058
Cl21 0.00084 -0.00161 -0.00059
Cl22 0.00667 -0.00445 0.01357
Cl23 0.00108 -0.00033 0.00116
Cl24 -0.00019 0.00365 -0.00029
Cl25 0.00014 0.00009 -0.00062
Cl26 0.00111 0.00025 0.00024
Cl27 -0.00058 0.00000 -0.00056
Cl28 -0.00803 0.00095 0.00631
Cl29 0.00057 -0.00014 -0.00094
Cl30 0.00059 -0.00023 -0.00037
Cl31 -0.00053 0.00076 -0.00149
Cl32 -0.00002 0.00054 0.00000

K1 moved by -0.00303 -0.00501 -0.01381
Na1 0.00071 -0.00047 0.00083
Na2 0.00039 0.00074 0.00189
Na3 -0.00114 0.00058 0.00128
Na4 -0.00018 -0.00006 0.00111
Na5 -0.00005 0.00009 -0.00077
Cu1 -0.00228 -0.00239 -0.00188
Cu2 -0.00038 0.00121 0.00038
Cu3 -0.00002 -0.00032 0.00036
Cu4 -0.00333 0.00058 0.00143
Li1 0.00005 0.00001 -0.00082
Li2 0.00109 0.00105 -0.00371
Li3 -0.00042 0.00000 -0.00213
Li4 -0.00093 0.00240 0.00017
Li5 -0.00033 0.00045 -0.00127
Li6 -0.00057 -0.00018 -0.00081
Li7 -0.00055 -0.00073 -0.00127
Li8 0.00037 -0.00004 -0.00180
Li9 0.00031 -0.00027 -0.00188
Li10 -0.00048 -0.00037 -0.00229
Li11 0.00004 -0.00049 0.00012
Li12 0.00050 0.00035 -0.00117
Li13 -0.00020 -0.00005 -0.00153
Li14 -0.00085 0.00012 -0.00127
Li15 0.00065 -0.00006 -0.00087
Li16 0.00062 0.00165 0.00146
Li17 -0.00173 -0.00233 -0.00075
Li18 0.00141 0.00007 -0.00230
Li19 0.00072 -0.00021 -0.00048
Ag1 0.00159 -0.00355 -0.00065
Ag2 0.00065 -0.00237 0.00125
K1 0.00192 0.00704 0.04814
K2 0.00036 -0.00073 0.00076
Cl1 -0.00026 -0.00058 0.00038
Cl2 0.00008 -0.00002 0.00124
Cl3 0.00025 -0.00045 -0.00047
Cl4 -0.00010 -0.00042 0.00154
Cl5 -0.00501 0.00130 -0.01631
Cl6 0.00003 0.00090 0.00137
Cl7 0.00544 -0.00119 -0.00540
Cl8 -0.00035 0.00007 0.00125
Cl9 0.00114 0.00076 -0.00113
Cl10 0.00029 0.00036 -0.00008
Cl11 -0.00198 -0.00568 -0.00273
Cl12 -0.00046 0.00071 0.00116
Cl13 0.00009 -0.00064 -0.00166
Cl14 0.00003 0.00027 -0.00178
Cl15 0.00058 0.00143 0.00035
Cl16 0.00023 0.00035 -0.00016
Cl17 0.00060 0.00024 0.00147
Cl18 0.00165 0.00105 -0.00061
Cl19 -0.00101 0.00056 0.00093
Cl20 -0.00050 0.00076 -0.00143
Cl21 0.00047 0.00091 0.00260
Cl22 -0.00795 0.00477 -0.01405
Cl23 0.00202 0.00023 0.00328
Cl24 -0.00192 -0.00504 -0.00135
Cl25 -0.00007 0.00011 0.00114
Cl26 0.00061 -0.00102 0.00162
Cl27 -0.00053 -0.00020 0.00191
Cl28 0.00739 -0.00007 -0.00715
Cl29 0.00052 -0.00022 0.00039
Cl30 0.00061 -0.00014 0.00092
Cl31 -0.00028 -0.00050 0.00031
Cl32 0.00045 -0.00036 0.00096

K2 moved by 0.01500 -0.00002 0.00000
Na1 0.00313 0.00190 -0.00099
Na2 0.00068 -0.00052 0.00027
Na3 -0.00048 -0.00252 -0.00129
Na4 0.00102 0.00157 0.00313
Na5 -0.00007 -0.00002 -0.00010
Cu1 -0.00039 -0.00056 -0.00054
Cu2 0.00030 0.00061 0.00036
Cu3 0.00269 -0.00008 0.00020
Cu4 -0.00043 0.00029 0.00091
Li1 -0.00009 0.00023 -0.00002
Li2 -0.00013 0.00073 -0.00066
Li3 0.00038 -0.00047 -0.00070
Li4 0.00045 0.00036 -0.00062
Li5 -0.00052 0.00055 -0.00042
Li6 -0.00194 -0.00012 -0.00206
Li7 -0.00019 -0.00039 -0.00059
Li8 0.00053 0.00023 -0.00118
Li9 -0.00029 -0.00016 -0.00100
Li10 -0.00010 -0.00004 -0.00081
Li11 0.00142 -0.00056 0.00005
Li12 0.00054 -0.00009 -0.00032
Li13 0.00025 -0.00005 0.00009
Li14 -0.00019 0.00002 0.00057
Li15 -0.00129 0.00037 -0.00090
Li16 -0.00046 -0.00249 0.00017
Li17 0.00105 0.00222 -0.00072
Li18 0.00054 0.00009 0.00049
Li19 -0.00041 -0.00096 0.00053
Ag1 -0.00171 -0.00114 -0.00017
Ag2 0.00298 -0.00125 0.00177
K1 0.00008 0.00014 -0.00014
K2 -0.03594 -0.00114 0.00701
Cl1 -0.00024 0.00079 -0.00004
Cl2 0.00005 0.00012 0.00009
Cl3 -0.00004 -0.00031 -0.00097
Cl4 -0.00045 0.00014 0.00140
Cl5 0.00135 -0.00023 -0.00065
Cl6 -0.00068 -0.00023 0.00017
Cl7 -0.00038 0.00138 -0.00047
Cl8 -0.00047 -0.00003 -0.00007
Cl9 0.00129 0.00322 -0.00113
Cl10 0.01278 -0.00201 -0.01444
Cl11 -0.00314 -0.00157 -0.00154
Cl12 -0.00033 -0.00001 0.00032
Cl13 0.00918 -0.00292 -0.00707
Cl14 0.00257 0.00468 -0.00005
Cl15 0.00401 0.00092 0.01182
Cl16 0.00453 -0.00121 0.00476
Cl17 -0.00015 -0.00039 0.00186
Cl18 -0.00024 0.00062 0.00051
Cl19 -0.00062 -0.00013 0.00111
Cl20 -0.00263 -0.00002 -0.00092
Cl21 0.00055 -0.00017 0.00071
Cl22 -0.00091 0.00047 0.00034
Cl23 0.00137 -0.00003 0.00218
Cl24 -0.00079 0.00078 -0.00113
Cl25 0.00030 0.00001 -0.00007
Cl26 0.00074 -0.00045 0.00062
Cl27 -0.00076 -0.00005 0.00119
Cl28 -0.00028 0.00004 -0.00050
Cl29 0.00023 -0.00032 -0.00047
Cl30 0.00080 -0.00021 0.00008
Cl31 0.00027 0.00014 -0.00061
Cl32 0.00069 0.00017 0.00067

K2 moved by -0.01500 0.00002 0.00000
Na1 -0.00142 -0.00181 0.00146
Na2 -0.00065 0.00004 0.00074
Na3 0.00040 0.00202 0.00013
Na4 -0.00124 -0.00199 -0.00083
Na5 -0.00012 0.00004 0.00000
Cu1 -0.00064 -0.00013 -0.00059
Cu2 0.00007 -0.00093 -0.00186
Cu3 -0.00264 0.00111 -0.00052
Cu4 -0.00094 -0.00102 0.00025
Li1 -0.00003 0.00007 -0.00024
Li2 -0.00008 0.00063 -0.00065
Li3 0.00004 -0.00013 -0.00053
Li4 -0.00278 0.00081 0.00025
Li5 -0.00012 0.00014 -0.00058
Li6 0.00081 -0.00045 0.00032
Li7 -0.00058 -0.00024 -0.00130
Li8 -0.00006 0.00017 -0.00136
Li9 0.00037 -0.00003 -0.00088
Li10 -0.00042 -0.00022 -0.00085
Li11 -0.00111 -0.00020 0.00102
Li12 0.00037 0.00022 -0.00014
Li13 -0.00100 0.00023 -0.00126
Li14 -0.00010 -0.00012 0.00041
Li15 0.00226 -0.00042 0.00037
Li16 0.00094 0.00161 0.00248
Li17 -0.00135 -0.00231 0.00235
Li18 0.00008 0.00044 0.00013
Li19 0.00111 0.00108 0.00021
Ag1 0.00153 0.00040 -0.00094
Ag2 -0.00328 0.00027 0.00041
K1 -0.00034 0.00039 0.00002
K2 0.03634 0.00063 -0.00690
Cl1 0.00053 -0.00037 -0.00073
Cl2 0.00032 -0.00043 0.00055
Cl3 -0.00007 0.00017 -0.00073
Cl4 0.00012 0.00003 0.00040
Cl5 0.00063 0.00013 -0.00035
Cl6 0.00102 0.00015 0.00005
Cl7 0.00042 -0.00067 -0.00013
Cl8 -0.00029 -0.00008 0.00006
Cl9 -0.00085 -0.00270 0.00053
Cl10 -0.01273 0.00207 0.01485
Cl11 0.00173 0.00075 -0.00088
Cl12 -0.00127 0.00057 -0.00020
Cl13 -0.00853 0.00191 0.00572
Cl14 -0.00249 -0.00286 -0.00064
Cl15 -0.00361 0.00084 -0.01029
Cl16 -0.00355 0.00113 -0.00583
Cl17 0.00149 -0.00026 0.00225
Cl18 0.00046 0.00038 0.00039
Cl19 -0.00109 0.00051 0.00030
Cl20 0.00144 0.00109 -0.00110
Cl21 0.00076 -0.00055 0.00129
Cl22 0.00003 -0.00044 -0.00016
Cl23 0.00173 -0.00007 0.00226
Cl24 -0.00139 -0.00214 -0.00055
Cl25 -0.00022 0.00019 0.00059
Cl26 0.00098 -0.00032 0.00124
Cl27 -0.00035 -0.00015 0.00017
Cl28 -0.00056 0.00083 -0.00028
Cl29 0.00087 -0.00003 -0.00009
Cl30 0.00040 -0.00016 0.00047
Cl31 -0.00108 0.00012 -0.00057
Cl32 -0.00025 0.00001 0.00030

K2 moved by 0.00396 0.01447 -0.00001
Na1 0.00298 0.00011 -0.00108
Na2 -0.00027 0.00041 0.00084
Na3 -0.00211 0.00196 0.00134
Na4 0.00183 0.00031 0.00364
Na5 -0.00014 0.00003 -0.00005
Cu1 -0.00060 -0.00021 -0.00067
Cu2 0.00036 0.00007 0.00067
Cu3 -0.00018 -0.00085 -0.00040
Cu4 0.00006 0.00227 0.00069
Li1 -0.00004 0.00057 -0.00018
Li2 -0.00005 0.00086 -0.00063
Li3 0.00012 -0.00024 -0.00055
Li4 -0.00095 0.00051 0.00013
Li5 -0.00016 0.00029 -0.00020
Li6 -0.00079 -0.00078 -0.00075
Li7 -0.00031 -0.00048 -0.00088
Li8 0.00041 0.00012 -0.00146
Li9 -0.00015 -0.00005 -0.00139
Li10 -0.00016 -0.00015 -0.00111
Li11 0.00033 -0.00050 0.00061
Li12 0.00034 0.00007 -0.00006
Li13 -0.00041 0.00014 -0.00080
Li14 -0.00002 0.00033 0.00046
Li15 0.00038 -0.00054 -0.00048
Li16 -0.00177 0.00118 0.00388
Li17 0.00219 0.00051 -0.00140
Li18 0.00021 0.00039 0.00010
Li19 -0.00077 0.00089 -0.00158
Ag1 -0.00085 0.00141 -0.00403
Ag2 -0.00011 -0.00117 0.00091
K1 -0.00008 0.00138 0.00004
K2 -0.01026 -0.03670 0.00173
Cl1 0.00025 0.00015 -0.00057
Cl2 0.00021 -0.00018 0.00056
Cl3 -0.00025 -0.00114 -0.00083
Cl4 -0.00016 0.00020 0.00089
Cl5 0.00072 -0.00120 -0.00052
Cl6 0.00013 0.00005 0.00028
Cl7 0.00068 -0.00018 -0.00007
Cl8 -0.00040 -0.00013 0.00004
Cl9 0.00278 0.01554 -0.00219
Cl10 0.00158 0.00031 -0.00168
Cl11 -0.00201 -0.00023 -0.00170
Cl12 -0.00092 0.00023 0.00081
Cl13 0.00009 0.00080 -0.00048
Cl14 0.00530 0.01273 0.00018
Cl15 0.00136 0.00098 0.00387
Cl16 0.00033 0.00139 -0.00148
Cl17 0.00066 0.00001 0.00210
Cl18 0.00013 -0.00011 0.00055
Cl19 -0.00111 0.00024 0.00147
Cl20 -0.00116 0.00122 -0.00125
Cl21 0.00068 -0.00034 0.00123
Cl22 -0.00050 -0.00020 0.00002
Cl23 0.00156 -0.00016 0.00235
Cl24 0.00022 -0.00074 -0.00068
Cl25 0.00005 0.00007 0.00035
Cl26 0.00097 -0.00036 0.00079
Cl27 -0.00056 -0.00005 0.00075
Cl28 -0.00071 -0.00083 -0.00059
Cl29 0.00056 -0.00008 -0.00037
Cl30 0.00062 -0.00019 0.00025
Cl31 -0.00030 0.00003 -0.00150
Cl32 0.00020 0.00001 0.00011

K2 moved by -0.00396 -0.01447 0.00001
Na1 -0.00127 -0.00006 0.00156
Na2 0.00030 -0.00090 0.00018
Na3 0.00207 -0.00247 -0.00252
Na4 -0.00201 -0.00075 -0.00134
Na5 -0.00005 -0.00001 -0.00005
Cu1 -0.00044 -0.00047 -0.00045
Cu2 0.00000 -0.00038 -0.00217
Cu3 0.00028 0.00185 0.00009
Cu4 -0.00142 -0.00300 0.00046
Li1 -0.00008 -0.00026 -0.00009
Li2 -0.00016 0.00050 -0.00068
Li3 0.00030 -0.00035 -0.00069
Li4 -0.00138 0.00066 -0.00049
Li5 -0.00047 0.00040 -0.00080
Li6 -0.00034 0.00021 -0.00097
Li7 -0.00048 -0.00014 -0.00101
Li8 0.00006 0.00027 -0.00107
Li9 0.00023 -0.00014 -0.00050
Li10 -0.00036 -0.00012 -0.00055
Li11 -0.00003 -0.00026 0.00045
Li12 0.00056 0.00007 -0.00041
Li13 -0.00033 0.00004 -0.00038
Li14 -0.00027 -0.00042 0.00052
Li15 0.00060 0.00049 -0.00005
Li16 0.00221 -0.00205 -0.00120
Li17 -0.00252 -0.00058 0.00304
Li18 0.00041 0.00014 0.00051
Li19 0.00150 -0.00077 0.00235
Ag1 0.00064 -0.00210 0.00285
Ag2 -0.00022 0.00021 0.00125
K1 -0.00020 -0.00084 -0.00015
K2 0.01063 0.03638 -0.00151
Cl1 0.00005 0.00028 -0.00018
Cl2 0.00016 -0.00013 0.00009
Cl3 0.00014 0.00100 -0.00087
Cl4 -0.00017 -0.00003 0.00091
Cl5 0.00128 0.00111 -0.00048
Cl6 0.00021 -0.00014 -0.00005
Cl7 -0.00065 0.00088 -0.00052
Cl8 -0.00036 0.00001 -0.00005
Cl9 -0.00258 -0.01622 0.00176
Cl10 -0.00103 -0.00034 0.00134
Cl11 0.00060 -0.00063 -0.00073
Cl12 -0.00068 0.00032 -0.00070
Cl13 0.00000 -0.00162 -0.00040
Cl14 -0.00484 -0.01008 -0.00085
Cl15 -0.00095 0.00082 -0.00207
Cl16 0.00055 -0.00140 0.00016
Cl17 0.00068 -0.00066 0.00201
Cl18 0.00008 0.00112 0.00035
Cl19 -0.00061 0.00015 -0.00005
Cl20 -0.00002 -0.00013 -0.00077
Cl21 0.00064 -0.00038 0.00077
Cl22 -0.00038 0.00023 0.00016
Cl23 0.00155 0.00006 0.00209
Cl24 -0.00234 -0.00060 -0.00100
Cl25 0.00003 0.00014 0.00018
Cl26 0.00076 -0.00042 0.00107
Cl27 -0.00055 -0.00015 0.00061
Cl28 -0.00012 0.00169 -0.00019
Cl29 0.00054 -0.00027 -0.00018
Cl30 0.00058 -0.00018 0.00029
Cl31 -0.00052 0.00023 0.00031
Cl32 0.00023 0.00016 0.00085

K2 moved by 0.00303 0.00501 0.01381
Na1 0.00076 -0.00090 -0.00080
Na2 0.00008 -0.00010 0.00012
Na3 -0.00132 0.00235 -0.00055
Na4 0.00278 0.00229 0.00294
Na5 -0.00022 0.00007 0.00042
Cu1 -0.00034 -0.00036 -0.00048
Cu2 0.00174 0.00134 0.00016
Cu3 0.00125 -0.00041 -0.00141
Cu4 -0.00051 0.00032 0.00062
Li1 -0.00002 0.00029 0.00027
Li2 -0.00011 0.00082 0.00002
Li3 -0.00008 -0.00013 0.00018
Li4 -0.00137 0.00078 0.00054
Li5 -0.00010 0.00059 0.00078
Li6 -0.00183 -0.00015 0.00159
Li7 0.00037 -0.00067 0.00063
Li8 0.00018 0.00011 -0.00055
Li9 0.00003 -0.00040 -0.00006
Li10 -0.00037 -0.00026 -0.00007
Li11 -0.00077 -0.00006 0.00133
Li12 0.00021 0.00028 0.00076
Li13 0.00041 -0.00011 0.00100
Li14 0.00000 0.00016 0.00083
Li15 -0.00011 -0.00023 0.00269
Li16 -0.00163 0.00300 0.00218
Li17 -0.00070 -0.00170 -0.00023
Li18 0.00038 0.00014 0.00033
Li19 0.00001 -0.00194 -0.00004
Ag1 -0.00056 -0.00295 -0.00097
Ag2 0.00113 -0.00096 -0.00131
K1 -0.00002 0.00066 -0.00063
K2 -0.00064 -0.01323 -0.05762
Cl1 0.00045 -0.00037 -0.00063
Cl2 0.00007 0.00040 -0.00046
Cl3 -0.00004 -0.00044 -0.00063
Cl4 -0.00002 0.00003 0.00015
Cl5 0.00092 -0.00041 -0.00018
Cl6 0.00029 0.00045 -0.00010
Cl7 -0.00016 0.00060 0.00056
Cl8 -0.00038 -0.00003 -0.00066
Cl9 0.00069 0.00484 0.00012
Cl10 -0.01075 0.00185 0.01181
Cl11 -0.00194 -0.00069 0.00005
Cl12 -0.00055 0.00110 -0.00064
Cl13 -0.00352 0.00103 0.00388
Cl14 0.00220 0.00535 0.00135
Cl15 0.00959 0.00097 0.02604
Cl16 0.00472 -0.00119 0.00823
Cl17 0.00043 0.00009 0.00187
Cl18 0.00007 0.00034 0.00079
Cl19 -0.00042 0.00078 0.00006
Cl20 -0.00122 0.00062 0.00012
Cl21 0.00043 0.00008 0.00030
Cl22 -0.00041 -0.00039 -0.00023
Cl23 0.00155 -0.00005 0.00163
Cl24 -0.00074 -0.00043 0.00108
Cl25 -0.00002 0.00012 -0.00094
Cl26 0.00041 -0.00073 -0.00044
Cl27 -0.00041 -0.00018 -0.00033
Cl28 -0.00055 0.00000 -0.00038
Cl29 0.00023 -0.00055 -0.00113
Cl30 0.00052 -0.00013 -0.00095
Cl31 -0.00045 -0.00101 -0.00238
Cl32 0.00039 -0.00071 -0.00061

K2 moved by -0.00303 -0.00501 -0.01381
Na1 0.00092 0.00096 0.00131
Na2 -0.00005 -0.00039 0.00090
Na3 0.00127 -0.00286 -0.00059
Na4 -0.00294 -0.00269 -0.00065
Na5 0.00003 -0.00004 -0.00053
Cu1 -0.00070 -0.00033 -0.00064
Cu2 -0.00141 -0.00168 -0.00166
Cu3 -0.00115 0.00143 0.00112
Cu4 -0.00086 -0.00104 0.00054
Li1 -0.00009 0.00001 -0.00054
Li2 -0.00010 0.00054 -0.00132
Li3 0.00050 -0.00046 -0.00142
Li4 -0.00096 0.00040 -0.00090
Li5 -0.00053 0.00009 -0.00177
Li6 0.00073 -0.00042 -0.00335
Li7 -0.00116 0.00004 -0.00252
Li8 0.00029 0.00029 -0.00198
Li9 0.00005 0.00021 -0.00183
Li10 -0.00014 -0.00001 -0.00160
Li11 0.00107 -0.00070 -0.00026
Li12 0.00069 -0.00013 -0.00122
Li13 -0.00116 0.00028 -0.00218
Li14 -0.00028 -0.00025 0.00014
Li15 0.00107 0.00018 -0.00318
Li16 0.00207 -0.00384 0.00047
Li17 0.00041 0.00163 0.00182
Li18 0.00023 0.00039 0.00028
Li19 0.00070 0.00205 0.00078
Ag1 0.00038 0.00224 -0.00013
Ag2 -0.00146 -0.00001 0.00346
K1 -0.00025 -0.00012 0.00052
K2 0.00179 0.01272 0.05872
Cl1 -0.00016 0.00079 -0.00013
Cl2 0.00030 -0.00071 0.00111
Cl3 -0.00008 0.00031 -0.00107
Cl4 -0.00031 0.00014 0.00165
Cl5 0.00108 0.00031 -0.00081
Cl6 0.00005 -0.00053 0.00034
Cl7 0.00019 0.00011 -0.00115
Cl8 -0.00038 -0.00009 0.00065
Cl9 -0.00027 -0.00434 -0.00069
Cl10 0.01077 -0.00186 -0.01173
Cl11 0.00053 -0.00015 -0.00250
Cl12 -0.00104 -0.00054 0.00076
Cl13 0.00378 -0.00189 -0.00486
Cl14 -0.00208 -0.00352 -0.00207
Cl15 -0.00985 0.00089 -0.02583
Cl16 -0.00350 0.00100 -0.00899
Cl17 0.00091 -0.00074 0.00223
Cl18 0.00015 0.00066 0.00010
Cl19 -0.00131 -0.00040 0.00135
Cl20 0.00004 0.00045 -0.00212
Cl21 0.00089 -0.00080 0.00170
Cl22 -0.00047 0.00042 0.00041
Cl23 0.00155 -0.00004 0.00280
Cl24 -0.00138 -0.00096 -0.00276
Cl25 0.00009 0.00009 0.00146
Cl26 0.00132 -0.00005 0.00229
Cl27 -0.00070 -0.00002 0.00169
Cl28 -0.00028 0.00087 -0.00040
Cl29 0.00086 0.00020 0.00057
Cl30 0.00069 -0.00024 0.00150
Cl31 -0.00037 0.00125 0.00118
Cl32 0.00003 0.00090 0.00158

Cl1 moved by 0.01500 -0.00002 0.00000
Na1 0.00067 0.00017 -0.00001
Na2 0.00327 -0.00067 0.00308
Na3 -0.00019 -0.00025 -0.00062
Na4 -0.00207 -0.00043 0.00130
Na5 0.01245 -0.00298 -0.00800
Cu1 -0.00035 -0.00041 -0.00059
Cu2 0.00006 -0.00013 -0.00094
Cu3 0.00070 0.00052 -0.00048
Cu4 -0.00245 0.00005 0.00019
Li1 -0.00018 0.00013 -0.00009
Li2 -0.00015 0.00078 -0.00074
Li3 0.00072 -0.00068 -0.00011
Li4 -0.00075 0.00049 -0.00007
Li5 -0.00159 0.00074 -0.00111
Li6 -0.00083 -0.00018 -0.00077
Li7 -0.00078 -0.00021 -0.00140
Li8 0.00103 0.00021 -0.00124
Li9 -0.00048 0.00006 -0.00075
Li10 -0.00018 -0.00063 -0.00075
Li11 0.00263 -0.00243 0.00050
Li12 0.00418 -0.00012 0.00032
Li13 -0.00040 -0.00029 -0.00071
Li14 -0.00198 -0.00065 0.00048
Li15 0.00023 0.00103 -0.00057
Li16 0.01592 -0.00542 -0.00717
Li17 -0.00013 -0.00041 0.00074
Li18 0.00335 0.00013 0.00033
Li19 -0.00007 0.00091 0.00012
Ag1 -0.00032 -0.00032 -0.00039
Ag2 -0.00003 -0.00075 0.00111
K1 0.00024 0.00001 0.00040
K2 -0.00010 -0.00002 0.00054
Cl1 -0.06324 0.01052 0.01389
Cl2 0.00055 -0.00262 -0.00075
Cl3 0.00584 -0.00190 0.00040
Cl4 -0.00086 0.00001 -0.00069
Cl5 0.00747 0.00489 -0.00373
Cl6 -0.00048 0.00064 0.00012
Cl7 -0.00044 -0.00105 0.00054
Cl8 0.00124 0.00280 0.00281
Cl9 0.00097 0.00014 -0.00040
Cl10 0.00026 -0.00360 -0.00115
Cl11 -0.00110 -0.00021 -0.00117
Cl12 -0.00018 0.00011 0.00020
Cl13 0.00030 -0.00043 -0.00027
Cl14 0.00070 0.00083 -0.00050
Cl15 0.00031 0.00081 0.00079
Cl16 0.00114 -0.00036 -0.00068
Cl17 0.00038 -0.00034 0.00222
Cl18 0.00010 0.00048 0.00069
Cl19 -0.00071 0.00009 0.00054
Cl20 0.00050 0.00267 0.00125
Cl21 0.00077 -0.00024 0.00118
Cl22 -0.00064 0.00013 0.00012
Cl23 0.00115 0.00024 0.00210
Cl24 -0.00151 -0.00105 -0.00210
Cl25 0.00061 -0.00023 0.00025
Cl26 0.00098 -0.00052 0.00162
Cl27 -0.00136 -0.00098 0.00127
Cl28 -0.00030 0.00041 -0.00040
Cl29 0.00465 0.00303 -0.00248
Cl30 0.00152 -0.00021 0.00016
Cl31 0.00856 -0.00245 0.00143
Cl32 0.00039 0.00011 0.00019

Cl1 moved by -0.01500 0.00002 0.00000
Na1 0.00102 -0.00010 0.00050
Na2 -0.00331 0.00021 -0.00225
Na3 0.00011 -0.00024 -0.00053
Na4 0.00186 0.00001 0.00099
Na5 -0.01340 0.00324 0.00853
Cu1 -0.00069 -0.00027 -0.00053
Cu2 0.00030 -0.00019 -0.00054
Cu3 -0.00061 0.00049 0.00018
Cu4 0.00107 -0.00078 0.00101
Li1 0.00006 0.00017 -0.00017
Li2 -0.00005 0.00058 -0.00056
Li3 -0.00031 0.00009 -0.00112
Li4 -0.00157 0.00068 -0.00029
Li5 0.00096 -0.00005 0.00010
Li6 -0.00030 -0.00039 -0.00097
Li7 0.00000 -0.00041 -0.00049
Li8 -0.00056 0.00019 -0.00129
Li9 0.00055 -0.00025 -0.00113
Li10 -0.00033 0.00036 -0.00092
Li11 -0.00236 0.00165 0.00057
Li12 -0.00318 0.00022 -0.00058
Li13 -0.00035 0.00048 -0.00046
Li14 0.00169 0.00054 0.00049
Li15 0.00075 -0.00107 0.00005
Li16 -0.01452 0.00414 0.00907
Li17 -0.00018 0.00033 0.00086
Li18 -0.00273 0.00045 0.00028
Li19 0.00078 -0.00080 0.00062
Ag1 0.00014 -0.00041 -0.00073
Ag2 -0.00029 -0.00022 0.00105
K1 -0.00050 0.00053 -0.00051
K2 0.00068 -0.00044 -0.00015
Cl1 0.06320 -0.00998 -0.01456
Cl2 -0.00017 0.00231 0.00140
Cl3 -0.00610 0.00183 -0.00214
Cl4 0.00055 0.00016 0.00246
Cl5 -0.00537 -0.00487 0.00265
Cl6 0.00082 -0.00073 0.00011
Cl7 0.00048 0.00173 -0.00112
Cl8 -0.00200 -0.00289 -0.00279
Cl9 -0.00055 0.00036 -0.00021
Cl10 0.00016 0.00359 0.00094
Cl11 -0.00032 -0.00063 -0.00127
Cl12 -0.00142 0.00045 -0.00008
Cl13 -0.00015 -0.00041 -0.00066
Cl14 -0.00061 0.00091 -0.00020
Cl15 0.00005 0.00096 0.00087
Cl16 -0.00022 0.00034 -0.00059
Cl17 0.00095 -0.00031 0.00189
Cl18 0.00011 0.00052 0.00021
Cl19 -0.00100 0.00029 0.00087
Cl20 -0.00168 -0.00162 -0.00329
Cl21 0.00054 -0.00048 0.00082
Cl22 -0.00024 -0.00009 0.00006
Cl23 0.00195 -0.00034 0.00234
Cl24 -0.00063 -0.00033 0.00045
Cl25 -0.00054 0.00042 0.00027
Cl26 0.00075 -0.00026 0.00024
Cl27 0.00024 0.00080 0.00007
Cl28 -0.00054 0.00045 -0.00038
Cl29 -0.00361 -0.00345 0.00198
Cl30 -0.00031 -0.00015 0.00040
Cl31 -0.00914 0.00263 -0.00255
Cl32 0.00004 0.00007 0.00077

Cl1 moved by 0.00396 0.01447 -0.00001
Na1 0.00061 0.00021 -0.00016
Na2 0.00044 0.00171 0.00057
Na3 0.00016 -0.00033 0.00002
Na4 -0.00093 0.00014 0.00076
Na5 0.00038 0.00149 -0.00024
Cu1 -0.00057 -0.00043 -0.00053
Cu2 0.00023 -0.00023 -0.00072
Cu3 0.00041 0.00034 -0.00092
Cu4 -0.00185 -0.00005 0.00143
Li1 -0.00007 -0.00001 -0.00002
Li2 0.00041 0.00067 0.00013
Li3 -0.00005 -0.00030 0.00054
Li4 -0.00118 0.00063 -0.00021
Li5 -0.00092 0.00072 0.00000
Li6 -0.00054 -0.00013 -0.00094
Li7 -0.00083 -0.00003 -0.00178
Li8 0.00047 0.00007 -0.00239
Li9 0.00077 -0.00035 -0.00145
Li10 -0.00069 -0.00189 -0.00087
Li11 -0.00093 -0.00352 0.00065
Li12 0.00134 0.00326 -0.00006
Li13 -0.00075 -0.00170 -0.00059
Li14 -0.00119 0.00035 0.00013
Li15 0.00163 -0.00052 0.00019
Li16 0.00002 0.00253 0.00177
Li17 -0.00070 -0.00223 0.00075
Li18 0.00025 0.00023 0.00033
Li19 0.00121 -0.00046 0.00052
Ag1 0.00013 -0.00032 -0.00066
Ag2 -0.00059 -0.00200 0.00109
K1 -0.00028 0.00023 0.00093
K2 0.00075 -0.00040 -0.00037
Cl1 -0.00678 -0.03016 -0.00133
Cl2 -0.00229 0.00370 0.00253
Cl3 -0.00004 -0.00097 -0.00077
Cl4 -0.00037 -0.00088 0.00091
Cl5 0.00815 0.00353 -0.00384
Cl6 0.00080 0.00225 0.00015
Cl7 -0.00111 0.00385 -0.00323
Cl8 0.00308 0.00274 0.00406
Cl9 0.00046 0.00108 -0.00052
Cl10 -0.00360 0.00757 0.00267
Cl11 -0.00064 0.00006 -0.00109
Cl12 -0.00082 0.00125 -0.00001
Cl13 0.00012 -0.00013 -0.00047
Cl14 0.00017 0.00032 -0.00052
Cl15 0.00017 0.00085 0.00094
Cl16 0.00019 0.00081 -0.00059
Cl17 0.00061 -0.00037 0.00248
Cl18 0.00012 0.00030 0.00032
Cl19 -0.00092 0.00022 0.00097
Cl20 0.00128 0.00226 0.00181
Cl21 0.00079 0.00017 0.00106
Cl22 -0.00040 0.00002 -0.00037
Cl23 0.00171 0.00069 0.00221
Cl24 -0.00151 -0.00143 -0.00026
Cl25 -0.00009 0.00078 0.00018
Cl26 0.00077 -0.00076 0.00089
Cl27 -0.00184 0.00368 -0.00274
Cl28 -0.00039 0.00048 -0.00055
Cl29 0.00489 0.00218 -0.00261
Cl30 0.00077 -0.00064 0.00036
Cl31 -0.00065 -0.00121 -0.00055
Cl32 0.00025 0.00005 0.00008

Cl1 moved by -0.00396 -0.01447 0.00001
Na1 0.00108 -0.00015 0.00066
Na2 -0.00040 -0.00221 0.00048
Na3 -0.00022 -0.00017 -0.00117
Na4 0.00073 -0.00058 0.00152
Na5 -0.00048 -0.00149 0.00008
Cu1 -0.00046 -0.00026 -0.00060
Cu2 0.00014 -0.00009 -0.00075
Cu3 -0.00032 0.00067 0.00062
Cu4 0.00047 -0.00067 -0.00025
Li1 -0.00005 0.00031 -0.00025
Li2 -0.00062 0.00069 -0.00144
Li3 0.00047 -0.00030 -0.00177
Li4 -0.00114 0.00054 -0.00015
Li5 0.00029 -0.00004 -0.00099
Li6 -0.00058 -0.00044 -0.00079
Li7 0.00004 -0.00059 -0.00011
Li8 0.00000 0.00034 -0.00014
Li9 -0.00068 0.00017 -0.00044
Li10 0.00017 0.00162 -0.00080
Li11 0.00111 0.00233 0.00044
Li12 -0.00044 -0.00312 -0.00040
Li13 0.00001 0.00188 -0.00059
Li14 0.00090 -0.00043 0.00085
Li15 -0.00066 0.00046 -0.00071
Li16 0.00037 -0.00336 0.00093
Li17 0.00040 0.00216 0.00085
Li18 0.00051 0.00093 0.00030
Li19 -0.00049 0.00059 0.00023
Ag1 -0.00031 -0.00040 -0.00046
Ag2 0.00026 0.00103 0.00107
K1 0.00001 0.00032 -0.00105
K2 -0.00017 -0.00007 0.00076
Cl1 0.00690 0.03040 0.00053
Cl2 0.00262 -0.00395 -0.00184
Cl3 -0.00005 0.00083 -0.00093
Cl4 0.00005 0.00105 0.00086
Cl5 -0.00602 -0.00358 0.00277
Cl6 -0.00045 -0.00234 0.00008
Cl7 0.00112 -0.00310 0.00259
Cl8 -0.00379 -0.00282 -0.00400
Cl9 -0.00004 -0.00060 -0.00008
Cl10 0.00413 -0.00772 -0.00294
Cl11 -0.00078 -0.00090 -0.00135
Cl12 -0.00077 -0.00069 0.00013
Cl13 0.00002 -0.00071 -0.00046
Cl14 -0.00007 0.00142 -0.00017
Cl15 0.00018 0.00093 0.00072
Cl16 0.00072 -0.00083 -0.00068
Cl17 0.00073 -0.00028 0.00163
Cl18 0.00009 0.00070 0.00058
Cl19 -0.00080 0.00016 0.00044
Cl20 -0.00249 -0.00120 -0.00386
Cl21 0.00053 -0.00089 0.00094
Cl22 -0.00048 0.00001 0.00055
Cl23 0.00140 -0.00079 0.00223
Cl24 -0.00062 0.00005 -0.00139
Cl25 0.00016 -0.00058 0.00034
Cl26 0.00095 -0.00001 0.00097
Cl27 0.00076 -0.00393 0.00415
Cl28 -0.00044 0.00038 -0.00023
Cl29 -0.00387 -0.00255 0.00209
Cl30 0.00043 0.00026 0.00019
Cl31 -0.00022 0.00149 -0.00064
Cl32 0.00018 0.00013 0.00088

Cl1 moved by 0.00303 0.00501 0.01381
Na1 0.00061 0.00003 -0.00064
Na2 0.00279 -0.00029 0.00670
Na3 -0.00007 -0.00014 -0.00110
Na4 -0.00093 -0.00024 0.00203
Na5 -0.00607 0.00208 0.00584
Cu1 -0.00045 -0.00023 -0.00112
Cu2 0.00012 -0.00021 -0.00151
Cu3 -0.00021 -0.00019 -0.00151
Cu4 -0.00091 -0.00024 0.00067
Li1 -0.00003 0.00014 -0.00056
Li2 -0.00025 0.00088 -0.00114
Li3 0.00068 0.00049 -0.00093
Li4 -0.00170 0.00069 -0.00155
Li5 -0.00057 0.00053 -0.00060
Li6 0.00036 -0.00043 -0.00185
Li7 -0.00088 -0.00021 -0.00222
Li8 0.00045 -0.00087 -0.00247
Li9 0.00054 -0.00028 -0.00124
Li10 -0.00039 -0.00085 -0.00047
Li11 -0.00005 -0.00137 0.00372
Li12 0.00105 0.00115 0.00303
Li13 -0.00059 -0.00048 -0.00012
Li14 -0.00117 -0.00015 0.00169
Li15 0.00070 0.00025 0.00093
Li16 -0.00501 0.00254 0.00820
Li17 -0.00043 -0.00074 0.00118
Li18 0.00048 0.00013 0.00363
Li19 0.00047 0.00019 0.00135
Ag1 0.00066 -0.00028 -0.00183
Ag2 -0.00025 -0.00094 0.00113
K1 0.00020 0.00085 -0.00073
K2 0.00073 -0.00054 -0.00019
Cl1 0.00385 -0.01365 -0.04377
Cl2 -0.00166 0.00316 0.00090
Cl3 0.00168 -0.00086 -0.00175
Cl4 -0.00183 0.00035 0.00722
Cl5 0.00086 -0.00072 -0.00201
Cl6 0.00032 0.00079 -0.00095
Cl7 0.00023 -0.00204 0.00009
Cl8 0.00394 0.00447 0.00374
Cl9 0.00026 0.00043 -0.00024
Cl10 -0.00226 0.00534 0.00036
Cl11 -0.00085 -0.00020 -0.00063
Cl12 -0.00073 0.00057 -0.00084
Cl13 0.00022 -0.00035 0.00090
Cl14 -0.00018 0.00064 -0.00038
Cl15 0.00012 0.00127 0.00154
Cl16 0.00055 0.00009 -0.00153
Cl17 0.00099 -0.00010 0.00338
Cl18 0.00024 0.00030 0.00127
Cl19 -0.00105 0.00049 0.00136
Cl20 0.00191 0.00365 0.00151
Cl21 0.00104 -0.00029 0.00199
Cl22 -0.00042 -0.00035 0.00073
Cl23 0.00152 0.00026 0.00267
Cl24 -0.00306 0.00049 0.00431
Cl25 0.00001 0.00021 0.00034
Cl26 0.00150 -0.00073 0.00204
Cl27 -0.00032 -0.00271 0.00119
Cl28 -0.00049 0.00025 0.00010
Cl29 0.00063 -0.00059 -0.00143
Cl30 0.00055 -0.00017 0.00035
Cl31 0.00262 -0.00116 -0.00159
Cl32 -0.00005 -0.00015 0.00086

Cl1 moved by -0.00303 -0.00501 -0.01381
Na1 0.00108 0.00003 0.00113
Na2 -0.00311 -0.00008 -0.00624
Na3 0.00000 -0.00035 -0.00006
Na4 0.00072 -0.00019 0.00023
Na5 0.00568 -0.00204 -0.00589
Cu1 -0.00058 -0.00046 0.00000
Cu2 0.00024 -0.00012 0.00003
Cu3 0.00031 0.00121 0.00121
Cu4 -0.00046 -0.00049 0.00050
Li1 -0.00009 0.00016 0.00030
Li2 0.00004 0.00048 -0.00015
Li3 -0.00026 -0.00108 -0.00029
Li4 -0.00063 0.00049 0.00118
Li5 -0.00007 0.00016 -0.00038
Li6 -0.00147 -0.00014 0.00011
Li7 0.00009 -0.00041 0.00032
Li8 0.00002 0.00125 -0.00005
Li9 -0.00046 0.00009 -0.00064
Li10 -0.00013 0.00057 -0.00119
Li11 0.00033 0.00054 -0.00266
Li12 0.00016 -0.00112 -0.00301
Li13 -0.00016 0.00066 -0.00105
Li14 0.00087 0.00006 -0.00069
Li15 0.00028 -0.00031 -0.00145
Li16 0.00573 -0.00346 -0.00560
Li17 0.00013 0.00067 0.00042
Li18 0.00015 0.00050 -0.00302
Li19 0.00024 -0.00007 -0.00060
Ag1 -0.00086 -0.00045 0.00072
Ag2 -0.00007 -0.00002 0.00103
K1 -0.00047 -0.00031 0.00061
K2 -0.00014 0.00008 0.00057
Cl1 -0.00361 0.01404 0.04301
Cl2 0.00200 -0.00343 -0.00025
Cl3 -0.00178 0.00073 0.00005
Cl4 0.00146 -0.00017 -0.00527
Cl5 0.00109 0.00059 0.00103
Cl6 0.00002 -0.00087 0.00118
Cl7 -0.00019 0.00273 -0.00066
Cl8 -0.00459 -0.00448 -0.00367
Cl9 0.00015 0.00006 -0.00035
Cl10 0.00274 -0.00541 -0.00057
Cl11 -0.00056 -0.00064 -0.00180
Cl12 -0.00086 -0.00002 0.00095
Cl13 -0.00008 -0.00049 -0.00183
Cl14 0.00028 0.00110 -0.00030
Cl15 0.00024 0.00050 0.00012
Cl16 0.00036 -0.00011 0.00027
Cl17 0.00035 -0.00055 0.00073
Cl18 -0.00003 0.00071 -0.00037
Cl19 -0.00067 -0.00010 0.00005
Cl20 -0.00315 -0.00264 -0.00357
Cl21 0.00028 -0.00042 0.00001
Cl22 -0.00046 0.00038 -0.00055
Cl23 0.00158 -0.00036 0.00176
Cl24 0.00099 -0.00190 -0.00610
Cl25 0.00007 -0.00001 0.00018
Cl26 0.00024 -0.00005 -0.00018
Cl27 -0.00080 0.00251 0.00013
Cl28 -0.00035 0.00062 -0.00088
Cl29 0.00050 0.00026 0.00086
Cl30 0.00065 -0.00020 0.00020
Cl31 -0.00346 0.00142 0.00039
Cl32 0.00048 0.00032 0.00010

Cl2 moved by 0.01500 -0.00002 0.00000
Na1 0.00122 -0.00005 0.00033
Na2 0.00064 -0.00025 0.00049
Na3 0.00027 -0.00036 -0.00055
Na4 0.00003 -0.00052 0.00118
Na5 0.00291 0.00391 -0.00026
Cu1 -0.00124 -0.00010 -0.00138
Cu2 0.00000 -0.00010 -0.00068
Cu3 -0.00006 0.00054 -0.00026
Cu4 -0.00151 -0.00023 0.00018
Li1 0.00097 0.00015 0.00002
Li2 -0.00078 0.00085 -0.00034
Li3 0.00022 -0.00079 -0.00052
Li4 -0.00129 0.00064 -0.00032
Li5 -0.00018 0.00020 -0.00053
Li6 -0.00002 -0.00075 -0.00042
Li7 -0.00171 0.00013 -0.00144
Li8 0.00246 0.00030 -0.00276
Li9 0.00490 -0.00047 -0.00226
Li10 -0.00247 -0.00055 -0.00058
Li11 0.00013 -0.00087 0.00037
Li12 0.00009 0.00114 -0.00051
Li13 0.00296 0.00148 -0.00086
Li14 -0.00227 -0.00047 0.00078
Li15 -0.00002 0.00107 -0.00064
Li16 -0.00035 -0.00026 0.00155
Li17 -0.00166 0.00046 0.00036
Li18 0.00395 -0.00010 -0.00028
Li19 0.00211 0.00033 -0.00161
Ag1 -0.00049 -0.00029 -0.00040
Ag2 0.00039 -0.00089 0.00160
K1 -0.00040 0.00035 0.00009
K2 0.00015 -0.00017 0.00007
Cl1 0.00050 -0.00244 -0.00149
Cl2 -0.04357 -0.00539 0.00489
Cl3 0.00210 0.00290 0.00227
Cl4 -0.00082 -0.00106 0.00178
Cl5 0.00229 -0.00025 -0.00100
Cl6 0.00622 0.00414 -0.00317
Cl7 -0.00090 0.00048 -0.00189
Cl8 0.00755 -0.00228 0.00194
Cl9 0.00042 0.00020 0.00022
Cl10 0.00108 -0.00025 -0.00018
Cl11 -0.00047 -0.00048 -0.00140
Cl12 0.00668 -0.00157 0.00130
Cl13 -0.00014 -0.00026 -0.00045
Cl14 0.00032 0.00098 -0.00013
Cl15 0.00038 0.00097 0.00055
Cl16 -0.00023 -0.00238 0.00121
Cl17 0.00079 -0.00043 0.00254
Cl18 -0.00016 0.00043 0.00082
Cl19 -0.00162 0.00017 -0.00155
Cl20 -0.00090 0.00074 -0.00108
Cl21 0.00157 -0.00047 0.00082
Cl22 -0.00018 0.00010 0.00025
Cl23 0.00455 0.00387 0.00660
Cl24 -0.00087 -0.00078 -0.00099
Cl25 0.00076 -0.00370 -0.00139
Cl26 0.00148 -0.00075 0.00088
Cl27 0.00014 -0.00033 0.00073
Cl28 -0.00029 0.00027 -0.00055
Cl29 -0.00004 0.00046 -0.00023
Cl30 0.00441 0.00253 -0.00153
Cl31 0.00027 -0.00017 -0.00052
Cl32 -0.00029 0.00040 0.00036

Cl2 moved by -0.01500 0.00002 0.00000
Na1 0.00047 0.00011 0.00016
Na2 -0.00061 -0.00025 0.00052
Na3 -0.00034 -0.00013 -0.00060
Na4 -0.00023 0.00010 0.00109
Na5 -0.00306 -0.00393 0.00016
Cu1 0.00020 -0.00058 0.00026
Cu2 0.00037 -0.00022 -0.00080
Cu3 0.00015 0.00046 -0.00004
Cu4 0.00013 -0.00050 0.00100
Li1 -0.00109 0.00016 -0.00028
Li2 0.00057 0.00051 -0.00097
Li3 0.00020 0.00019 -0.00072
Li4 -0.00102 0.00053 -0.00004
Li5 -0.00046 0.00050 -0.00047
Li6 -0.00111 0.00018 -0.00132
Li7 0.00092 -0.00075 -0.00047
Li8 -0.00189 0.00006 0.00038
Li9 -0.00539 0.00043 0.00080
Li10 0.00196 0.00026 -0.00110
Li11 0.00016 0.00010 0.00069
Li12 0.00082 -0.00099 0.00005
Li13 -0.00372 -0.00125 -0.00031
Li14 0.00197 0.00038 0.00021
Li15 0.00098 -0.00112 0.00012
Li16 0.00082 -0.00061 0.00110
Li17 0.00136 -0.00053 0.00126
Li18 -0.00286 0.00048 0.00056
Li19 -0.00149 -0.00019 0.00221
Ag1 0.00029 -0.00043 -0.00071
Ag2 -0.00070 -0.00007 0.00056
K1 0.00014 0.00019 -0.00021
K2 0.00043 -0.00029 0.00031
Cl1 -0.00022 0.00286 0.00073
Cl2 0.04392 0.00504 -0.00434
Cl3 -0.00223 -0.00307 -0.00402
Cl4 0.00048 0.00125 0.00000
Cl5 -0.00029 0.00015 -0.00002
Cl6 -0.00577 -0.00413 0.00332
Cl7 0.00091 0.00022 0.00134
Cl8 -0.00812 0.00210 -0.00189
Cl9 0.00000 0.00029 -0.00082
Cl10 -0.00063 0.00023 -0.00004
Cl11 -0.00094 -0.00036 -0.00104
Cl12 -0.00846 0.00218 -0.00122
Cl13 0.00028 -0.00058 -0.00048
Cl14 -0.00023 0.00075 -0.00056
Cl15 -0.00002 0.00080 0.00112
Cl16 0.00117 0.00233 -0.00245
Cl17 0.00054 -0.00022 0.00158
Cl18 0.00037 0.00057 0.00008
Cl19 -0.00007 0.00021 0.00291
Cl20 -0.00028 0.00034 -0.00093
Cl21 -0.00026 -0.00024 0.00118
Cl22 -0.00071 -0.00007 -0.00006
Cl23 -0.00142 -0.00391 -0.00210
Cl24 -0.00126 -0.00060 -0.00069
Cl25 -0.00067 0.00391 0.00192
Cl26 0.00024 -0.00003 0.00098
Cl27 -0.00125 0.00013 0.00063
Cl28 -0.00055 0.00059 -0.00023
Cl29 0.00113 -0.00082 -0.00032
Cl30 -0.00325 -0.00295 0.00212
Cl31 -0.00108 0.00042 -0.00066
Cl32 0.00072 -0.00022 0.00060

Cl2 moved by 0.00396 0.01447 -0.00001
Na1 0.00096 0.00007 0.00030
Na2 0.00012 -0.00036 -0.00045
Na3 0.00001 -0.00033 -0.00062
Na4 -0.00042 -0.00162 0.00114
Na5 0.00430 0.01567 -0.00053
Cu1 -0.00131 -0.00015 -0.00168
Cu2 0.00011 -0.00030 -0.00064
Cu3 -0.00002 0.00043 -0.00004
Cu4 -0.00132 -0.00008 -0.00036
Li1 0.00011 0.00006 -0.00121
Li2 0.00056 0.00038 -0.00121
Li3 -0.00015 -0.00184 -0.00068
Li4 -0.00069 0.00045 0.00064
Li5 -0.00063 -0.00126 -0.00051
Li6 -0.00085 -0.00050 0.00017
Li7 -0.00096 -0.00003 -0.00037
Li8 0.00131 0.00309 -0.00074
Li9 0.00058 0.00317 -0.00089
Li10 -0.00122 0.00034 -0.00104
Li11 -0.00022 -0.00194 0.00056
Li12 0.00139 -0.00052 0.00000
Li13 0.00169 0.00901 -0.00121
Li14 -0.00100 0.00020 0.00022
Li15 0.00146 -0.00036 -0.00007
Li16 0.00096 -0.00083 0.00086
Li17 -0.00092 0.00044 0.00125
Li18 0.00115 0.00327 0.00008
Li19 0.00105 0.00303 0.00023
Ag1 -0.00023 -0.00022 -0.00069
Ag2 -0.00039 -0.00047 0.00223
K1 -0.00020 0.00037 -0.00019
K2 0.00052 -0.00031 0.00072
Cl1 -0.00211 0.00396 0.00166
Cl2 -0.01643 -0.05888 0.00049
Cl3 0.00345 0.00240 0.00299
Cl4 -0.00143 0.00348 -0.00235
Cl5 0.00115 -0.00055 -0.00045
Cl6 0.00560 0.00226 -0.00284
Cl7 -0.00026 -0.00083 -0.00009
Cl8 -0.00079 -0.00105 -0.00006
Cl9 0.00017 -0.00025 -0.00016
Cl10 0.00024 0.00082 -0.00014
Cl11 -0.00063 -0.00039 -0.00141
Cl12 -0.00051 -0.00087 0.00019
Cl13 0.00011 -0.00038 -0.00089
Cl14 0.00029 0.00134 0.00000
Cl15 0.00023 0.00095 0.00044
Cl16 -0.00155 0.00506 -0.00552
Cl17 0.00053 -0.00058 0.00188
Cl18 0.00001 0.00046 0.00098
Cl19 -0.00100 -0.00094 0.00030
Cl20 -0.00040 0.00122 -0.00107
Cl21 0.00104 -0.00079 0.00111
Cl22 -0.00032 0.00073 0.00008
Cl23 0.00630 0.00316 0.00758
Cl24 -0.00105 -0.00062 -0.00063
Cl25 -0.00318 0.00474 0.00301
Cl26 0.00076 0.00032 0.00087
Cl27 -0.00061 0.00065 0.00062
Cl28 -0.00044 0.00046 -0.00003
Cl29 0.00110 0.00188 -0.00021
Cl30 0.00413 0.00151 -0.00149
Cl31 -0.00052 0.00094 -0.00060
Cl32 0.00039 0.00092 0.00051

Cl2 moved by -0.00396 -0.01447 0.00001
Na1 0.00074 0.00000 0.00019
Na2 -0.00009 -0.00014 0.00147
Na3 -0.00007 -0.00017 -0.00054
Na4 0.00022 0.00119 0.00114
Na5 -0.00489 -0.01709 0.00046
Cu1 0.00027 -0.00053 0.00055
Cu2 0.00025 -0.00002 -0.00084
Cu3 0.00011 0.00058 -0.00027
Cu4 -0.00005 -0.00065 0.00154
Li1 -0.00023 0.00025 0.00094
Li2 -0.00076 0.00098 -0.00010
Li3 0.00057 0.00124 -0.00055
Li4 -0.00163 0.00072 -0.00101
Li5 -0.00001 0.00194 -0.00048
Li6 -0.00028 -0.00008 -0.00191
Li7 0.00018 -0.00060 -0.00152
Li8 -0.00084 -0.00269 -0.00179
Li9 -0.00046 -0.00336 -0.00102
Li10 0.00070 -0.00060 -0.00063
Li11 0.00051 0.00118 0.00051
Li12 -0.00049 0.00066 -0.00046
Li13 -0.00215 -0.00770 -0.00002
Li14 0.00071 -0.00030 0.00076
Li15 -0.00049 0.00032 -0.00045
Li16 -0.00049 -0.00004 0.00179
Li17 0.00061 -0.00051 0.00035
Li18 -0.00056 -0.00272 0.00055
Li19 -0.00033 -0.00290 0.00052
Ag1 0.00004 -0.00050 -0.00042
Ag2 0.00007 -0.00050 -0.00007
K1 -0.00006 0.00017 0.00007
K2 0.00007 -0.00015 -0.00033
Cl1 0.00244 -0.00359 -0.00245
Cl2 0.01687 0.05876 0.00020
Cl3 -0.00363 -0.00256 -0.00476
Cl4 0.00113 -0.00335 0.00420
Cl5 0.00085 0.00045 -0.00056
Cl6 -0.00516 -0.00232 0.00302
Cl7 0.00028 0.00153 -0.00047
Cl8 0.00000 0.00095 0.00004
Cl9 0.00025 0.00074 -0.00044
Cl10 0.00021 -0.00085 -0.00007
Cl11 -0.00079 -0.00045 -0.00103
Cl12 -0.00105 0.00142 -0.00007
Cl13 0.00003 -0.00046 -0.00003
Cl14 -0.00020 0.00040 -0.00069
Cl15 0.00013 0.00082 0.00123
Cl16 0.00242 -0.00501 0.00417
Cl17 0.00080 -0.00007 0.00223
Cl18 0.00020 0.00054 -0.00008
Cl19 -0.00071 0.00132 0.00107
Cl20 -0.00078 -0.00014 -0.00094
Cl21 0.00028 0.00006 0.00089
Cl22 -0.00056 -0.00069 0.00011
Cl23 -0.00311 -0.00321 -0.00304
Cl24 -0.00107 -0.00077 -0.00105
Cl25 0.00318 -0.00447 -0.00244
Cl26 0.00097 -0.00109 0.00099
Cl27 -0.00050 -0.00085 0.00072
Cl28 -0.00040 0.00040 -0.00075
Cl29 0.00000 -0.00222 -0.00034
Cl30 -0.00298 -0.00190 0.00207
Cl31 -0.00030 -0.00068 -0.00058
Cl32 0.00003 -0.00074 0.00046

Cl2 moved by 0.00303 0.00501 0.01381
Na1 0.00052 0.00024 -0.00087
Na2 0.00012 -0.00116 -0.00063
Na3 -0.00029 -0.00027 -0.00178
Na4 -0.00014 -0.00057 0.00130
Na5 0.00162 0.00591 0.00168
Cu1 -0.00121 -0.00020 -0.00196
Cu2 0.00038 -0.00026 -0.00121
Cu3 0.00004 0.00057 -0.00085
Cu4 -0.00135 -0.00038 -0.00055
Li1 0.00017 -0.00087 -0.00112
Li2 0.00034 0.00045 -0.00095
Li3 0.00006 -0.00099 -0.00023
Li4 -0.00123 0.00063 -0.00074
Li5 -0.00051 -0.00025 -0.00002
Li6 -0.00021 0.00036 -0.00121
Li7 -0.00054 -0.00015 -0.00101
Li8 -0.00046 0.00140 -0.00028
Li9 -0.00095 0.00120 0.00316
Li10 -0.00122 -0.00008 0.00050
Li11 -0.00007 -0.00077 0.00103
Li12 0.00055 0.00021 0.00089
Li13 0.00051 0.00325 0.00219
Li14 -0.00099 -0.00006 0.00171
Li15 0.00054 0.00018 0.00100
Li16 0.00072 -0.00064 0.00094
Li17 -0.00033 0.00013 0.00071
Li18 0.00057 0.00131 0.00330
Li19 -0.00109 0.00149 0.00035
Ag1 0.00079 -0.00056 -0.00186
Ag2 0.00046 0.00056 0.00032
K1 0.00025 0.00009 -0.00102
K2 0.00015 0.00003 -0.00049
Cl1 -0.00158 0.00356 0.00015
Cl2 -0.00617 -0.02214 -0.03469
Cl3 0.00435 0.00394 0.00271
Cl4 0.00014 -0.00216 0.00137
Cl5 0.00080 0.00000 -0.00050
Cl6 -0.00047 -0.00093 -0.00096
Cl7 -0.00153 -0.00009 0.00690
Cl8 0.00193 -0.00103 -0.00099
Cl9 0.00073 0.00003 0.00052
Cl10 0.00021 0.00011 -0.00008
Cl11 -0.00097 -0.00058 -0.00055
Cl12 0.00127 -0.00053 -0.00114
Cl13 0.00019 -0.00088 0.00059
Cl14 0.00044 0.00124 0.00102
Cl15 -0.00007 0.00050 0.00120
Cl16 0.00115 -0.00393 0.00054
Cl17 0.00104 -0.00061 0.00287
Cl18 0.00024 0.00079 0.00171
Cl19 -0.00344 0.00037 0.00864
Cl20 -0.00071 0.00080 -0.00051
Cl21 0.00077 -0.00046 0.00103
Cl22 -0.00017 0.00033 0.00079
Cl23 0.00767 0.00544 0.00754
Cl24 -0.00106 -0.00052 -0.00023
Cl25 -0.00250 0.00446 0.00119
Cl26 0.00080 -0.00019 0.00097
Cl27 -0.00049 0.00010 -0.00013
Cl28 -0.00057 0.00091 0.00030
Cl29 0.00068 0.00050 -0.00119
Cl30 0.00038 -0.00067 -0.00063
Cl31 -0.00038 0.00029 -0.00144
Cl32 0.00013 0.00049 0.00073

Cl2 moved by -0.00303 -0.00501 -0.01381
Na1 0.00117 -0.00017 0.00136
Na2 -0.00010 0.00067 0.00165
Na3 0.00023 -0.00023 0.00064
Na4 -0.00007 0.00015 0.00097
Na5 -0.00183 -0.00600 -0.00173
Cu1 0.00017 -0.00048 0.00083
Cu2 -0.00002 -0.00007 -0.00026
Cu3 0.00005 0.00044 0.00055
Cu4 -0.00001 -0.00036 0.00173
Li1 -0.00029 0.00117 0.00086
Li2 -0.00055 0.00091 -0.00035
Li3 0.00036 0.00039 -0.00100
Li4 -0.00109 0.00054 0.00038
Li5 -0.00012 0.00093 -0.00098
Li6 -0.00091 -0.00093 -0.00051
Li7 -0.00025 -0.00048 -0.00087
Li8 0.00115 -0.00108 -0.00190
Li9 0.00088 -0.00136 -0.00497
Li10 0.00070 -0.00018 -0.00216
Li11 0.00037 0.00001 0.00003
Li12 0.00035 -0.00008 -0.00136
Li13 -0.00123 -0.00297 -0.00340
Li14 0.00071 -0.00004 -0.00074
Li15 0.00043 -0.00022 -0.00152
Li16 -0.00026 -0.00023 0.00171
Li17 0.00003 -0.00021 0.00088
Li18 0.00016 -0.00081 -0.00275
Li19 0.00161 -0.00133 0.00008
Ag1 -0.00097 -0.00016 0.00074
Ag2 -0.00079 -0.00153 0.00183
K1 -0.00052 0.00046 0.00090
K2 0.00044 -0.00049 0.00086
Cl1 0.00189 -0.00318 -0.00091
Cl2 0.00655 0.02182 0.03522
Cl3 -0.00458 -0.00417 -0.00450
Cl4 -0.00047 0.00234 0.00040
Cl5 0.00119 -0.00009 -0.00050
Cl6 0.00078 0.00082 0.00122
Cl7 0.00160 0.00080 -0.00767
Cl8 -0.00272 0.00092 0.00096
Cl9 -0.00032 0.00046 -0.00112
Cl10 0.00024 -0.00014 -0.00014
Cl11 -0.00045 -0.00026 -0.00189
Cl12 -0.00283 0.00108 0.00127
Cl13 -0.00005 0.00003 -0.00152
Cl14 -0.00035 0.00049 -0.00171
Cl15 0.00043 0.00126 0.00046
Cl16 -0.00023 0.00390 -0.00177
Cl17 0.00030 -0.00004 0.00123
Cl18 -0.00002 0.00021 -0.00081
Cl19 0.00165 0.00001 -0.00705
Cl20 -0.00046 0.00027 -0.00149
Cl21 0.00055 -0.00026 0.00097
Cl22 -0.00071 -0.00029 -0.00061
Cl23 -0.00441 -0.00539 -0.00297
Cl24 -0.00106 -0.00087 -0.00144
Cl25 0.00254 -0.00421 -0.00066
Cl26 0.00093 -0.00058 0.00089
Cl27 -0.00062 -0.00030 0.00147
Cl28 -0.00026 -0.00004 -0.00109
Cl29 0.00042 -0.00086 0.00063
Cl30 0.00084 0.00032 0.00117
Cl31 -0.00043 -0.00003 0.00027
Cl32 0.00030 -0.00031 0.00023

Cl3 moved by 0.01500 -0.00002 0.00000
Na1 0.00159 -0.00012 0.00023
Na2 0.00481 -0.00135 -0.00190
Na3 0.00068 -0.00051 -0.00039
Na4 0.00278 0.00497 0.00145
Na5 0.00721 -0.00247 0.01018
Cu1 -0.00074 -0.00028 -0.00057
Cu2 -0.00006 -0.00005 -0.00077
Cu3 -0.00039 0.00060 0.00015
Cu4 0.00709 -0.00230 0.00890
Li1 0.00022 0.00010 -0.00026
Li2 -0.00025 0.00068 -0.00073
Li3 0.00009 -0.00022 -0.00082
Li4 -0.00136 0.00062 -0.00025
Li5 0.00018 0.00000 -0.00020
Li6 -0.00014 -0.00045 -0.00083
Li7 -0.00061 -0.00024 -0.00089
Li8 -0.00017 0.00032 -0.00186
Li9 0.00095 -0.00017 -0.00118
Li10 -0.00078 0.00003 -0.00071
Li11 -0.00023 0.00051 0.00037
Li12 -0.00072 0.00039 -0.00070
Li13 -0.00035 -0.00042 -0.00052
Li14 0.00005 0.00062 0.00177
Li15 0.00062 -0.00028 -0.00035
Li16 -0.00156 -0.00073 0.00178
Li17 -0.00057 0.00092 0.00086
Li18 -0.00189 0.00001 0.00073
Li19 0.00313 -0.00004 0.00050
Ag1 -0.00069 -0.00033 -0.00128
Ag2 -0.00032 -0.00113 0.00123
K1 -0.00108 0.00057 -0.00029
K2 0.00031 -0.00044 0.00028
Cl1 0.00619 -0.00144 0.00081
Cl2 0.00236 0.00295 0.00360
Cl3 -0.05031 0.00029 -0.02574
Cl4 -0.00003 0.00001 0.00141
Cl5 0.01030 -0.00240 0.00008
Cl6 0.00095 -0.00036 0.00023
Cl7 0.00482 0.00485 -0.00324
Cl8 0.00053 -0.00017 -0.00027
Cl9 -0.00077 -0.00577 0.00375
Cl10 0.00074 -0.00033 -0.00016
Cl11 0.00000 -0.00067 -0.00154
Cl12 -0.00034 -0.00284 -0.00146
Cl13 -0.00041 -0.00012 -0.00079
Cl14 0.00356 0.00635 0.00687
Cl15 0.00037 0.00104 0.00082
Cl16 -0.00019 0.00071 -0.00058
Cl17 0.00081 -0.00037 0.00201
Cl18 -0.00014 0.00048 -0.00002
Cl19 -0.00138 0.00027 0.00138
Cl20 -0.00052 -0.00154 -0.00211
Cl21 0.00078 -0.00043 0.00091
Cl22 -0.00027 -0.00002 0.00006
Cl23 0.00184 0.00004 0.00251
Cl24 -0.00006 -0.00081 -0.00129
Cl25 -0.00039 0.00035 0.00029
Cl26 0.00106 -0.00041 0.00081
Cl27 -0.00004 -0.00036 0.00065
Cl28 -0.00034 0.00028 -0.00013
Cl29 0.00003 -0.00127 0.00047
Cl30 -0.00021 -0.00021 -0.00142
Cl31 0.00328 0.00288 -0.00243
Cl32 0.00000 0.00018 0.00064

Cl3 moved by -0.01500 0.00002 0.00000
Na1 0.00010 0.00018 0.00026
Na2 -0.00443 0.00073 0.00259
Na3 -0.00074 0.00001 -0.00076
Na4 -0.00293 -0.00542 0.00083
Na5 -0.00727 0.00239 -0.00987
Cu1 -0.00029 -0.00040 -0.00055
Cu2 0.00042 -0.00027 -0.00071
Cu3 0.00049 0.00041 -0.00046
Cu4 -0.00883 0.00177 -0.00850
Li1 -0.00034 0.00020 -0.00001
Li2 0.00004 0.00068 -0.00058
Li3 0.00034 -0.00037 -0.00041
Li4 -0.00097 0.00055 -0.00011
Li5 -0.00082 0.00068 -0.00080
Li6 -0.00097 -0.00013 -0.00091
Li7 -0.00019 -0.00039 -0.00100
Li8 0.00064 0.00008 -0.00068
Li9 -0.00086 -0.00001 -0.00071
Li10 0.00026 -0.00030 -0.00096
Li11 0.00053 -0.00127 0.00070
Li12 0.00162 -0.00025 0.00022
Li13 -0.00039 0.00059 -0.00065
Li14 -0.00057 -0.00067 -0.00061
Li15 0.00036 0.00025 -0.00017
Li16 0.00202 -0.00014 0.00088
Li17 0.00026 -0.00099 0.00075
Li18 0.00251 0.00051 -0.00012
Li19 -0.00242 0.00019 0.00025
Ag1 0.00051 -0.00040 0.00016
Ag2 0.00000 0.00015 0.00093
K1 0.00080 -0.00003 0.00019
K2 0.00028 -0.00002 0.00010
Cl1 -0.00576 0.00181 -0.00153
Cl2 -0.00197 -0.00321 -0.00290
Cl3 0.05034 -0.00049 0.02460
Cl4 -0.00031 0.00017 0.00040
Cl5 -0.00856 0.00238 -0.00111
Cl6 -0.00060 0.00028 0.00000
Cl7 -0.00471 -0.00405 0.00257
Cl8 -0.00129 0.00006 0.00027
Cl9 0.00122 0.00622 -0.00434
Cl10 -0.00030 0.00029 -0.00007
Cl11 -0.00141 -0.00017 -0.00091
Cl12 -0.00124 0.00341 0.00158
Cl13 0.00055 -0.00071 -0.00014
Cl14 -0.00347 -0.00466 -0.00764
Cl15 -0.00001 0.00073 0.00084
Cl16 0.00110 -0.00074 -0.00068
Cl17 0.00053 -0.00028 0.00210
Cl18 0.00035 0.00052 0.00092
Cl19 -0.00034 0.00012 0.00004
Cl20 -0.00067 0.00262 0.00010
Cl21 0.00053 -0.00030 0.00109
Cl22 -0.00062 0.00005 0.00012
Cl23 0.00127 -0.00014 0.00194
Cl24 -0.00206 -0.00058 -0.00039
Cl25 0.00046 -0.00015 0.00024
Cl26 0.00067 -0.00036 0.00106
Cl27 -0.00108 0.00015 0.00070
Cl28 -0.00050 0.00058 -0.00064
Cl29 0.00106 0.00093 -0.00103
Cl30 0.00144 -0.00016 0.00195
Cl31 -0.00416 -0.00269 0.00130
Cl32 0.00043 0.00000 0.00032

Cl3 moved by 0.00396 0.01447 -0.00001
Na1 0.00103 -0.00010 -0.00041
Na2 0.00049 0.00175 0.00041
Na3 -0.00025 -0.00021 0.00031
Na4 0.00432 0.01689 0.00174
Na5 -0.00040 0.00120 -0.00081
Cu1 -0.00050 -0.00030 -0.00061
Cu2 0.00029 -0.00024 -0.00038
Cu3 0.00058 0.00015 -0.00066
Cu4 -0.00161 -0.00350 -0.00001
Li1 -0.00008 0.00011 -0.00016
Li2 -0.00010 0.00057 -0.00059
Li3 0.00063 -0.00037 0.00006
Li4 -0.00122 0.00051 -0.00009
Li5 -0.00050 0.00022 0.00053
Li6 -0.00052 -0.00027 -0.00080
Li7 -0.00042 -0.00022 -0.00101
Li8 -0.00015 0.00043 -0.00205
Li9 0.00019 -0.00014 -0.00214
Li10 0.00047 -0.00038 -0.00137
Li11 0.00099 -0.00097 0.00053
Li12 -0.00015 0.00041 0.00031
Li13 -0.00080 -0.00153 -0.00069
Li14 0.00028 0.00297 0.00063
Li15 0.00019 -0.00164 -0.00029
Li16 -0.00046 -0.00035 0.00096
Li17 0.00079 -0.00042 0.00098
Li18 -0.00068 0.00070 0.00021
Li19 0.00270 0.00705 0.00038
Ag1 -0.00050 -0.00034 -0.00135
Ag2 -0.00057 -0.00207 0.00117
K1 -0.00045 0.00061 0.00020
K2 0.00007 -0.00129 0.00024
Cl1 -0.00009 -0.00063 -0.00037
Cl2 0.00367 0.00237 0.00422
Cl3 -0.01294 -0.05284 0.00074
Cl4 -0.00022 -0.00019 0.00086
Cl5 0.00121 -0.00121 -0.00040
Cl6 0.00013 0.00060 0.00014
Cl7 0.00460 0.00318 -0.00299
Cl8 -0.00022 -0.00055 0.00007
Cl9 -0.00199 0.00862 -0.00723
Cl10 0.00021 0.00081 -0.00008
Cl11 -0.00097 0.00017 -0.00132
Cl12 -0.00410 0.00488 0.00311
Cl13 0.00015 0.00002 -0.00059
Cl14 0.00351 0.00450 0.00541
Cl15 0.00022 0.00118 0.00074
Cl16 0.00095 0.00209 -0.00061
Cl17 0.00065 -0.00032 0.00220
Cl18 0.00002 0.00014 0.00044
Cl19 -0.00109 0.00021 0.00129
Cl20 -0.00201 0.00333 0.00081
Cl21 0.00061 -0.00036 0.00122
Cl22 -0.00044 0.00003 -0.00006
Cl23 0.00174 0.00051 0.00234
Cl24 -0.00084 -0.00086 -0.00088
Cl25 0.00020 0.00080 0.00031
Cl26 0.00093 -0.00040 0.00063
Cl27 -0.00071 0.00058 0.00061
Cl28 -0.00047 0.00014 -0.00050
Cl29 -0.00058 0.00296 -0.00277
Cl30 0.00042 -0.00132 -0.00004
Cl31 0.00358 0.00215 -0.00263
Cl32 0.00023 0.00012 0.00008

Cl3 moved by -0.00396 -0.01447 0.00001
Na1 0.00067 0.00016 0.00090
Na2 -0.00050 -0.00222 0.00063
Na3 0.00019 -0.00028 -0.00146
Na4 -0.00494 -0.01883 0.00043
Na5 0.00014 -0.00113 0.00058
Cu1 -0.00053 -0.00039 -0.00052
Cu2 0.00007 -0.00008 -0.00110
Cu3 -0.00049 0.00085 0.00036
Cu4 0.00035 0.00273 0.00131
Li1 -0.00004 0.00020 -0.00011
Li2 -0.00011 0.00079 -0.00072
Li3 -0.00021 -0.00022 -0.00129
Li4 -0.00110 0.00066 -0.00028
Li5 -0.00014 0.00046 -0.00153
Li6 -0.00060 -0.00031 -0.00094
Li7 -0.00037 -0.00040 -0.00088
Li8 0.00062 -0.00003 -0.00048
Li9 -0.00011 -0.00005 0.00026
Li10 -0.00098 0.00011 -0.00029
Li11 -0.00070 0.00020 0.00054
Li12 0.00105 -0.00027 -0.00078
Li13 0.00005 0.00171 -0.00048
Li14 -0.00058 -0.00305 0.00035
Li15 0.00078 0.00159 -0.00023
Li16 0.00092 -0.00054 0.00169
Li17 -0.00109 0.00036 0.00062
Li18 0.00129 -0.00016 0.00041
Li19 -0.00171 -0.00593 0.00032
Ag1 0.00032 -0.00038 0.00024
Ag2 0.00024 0.00110 0.00099
K1 0.00018 -0.00006 -0.00032
K2 0.00052 0.00083 0.00015
Cl1 0.00036 0.00106 -0.00040
Cl2 -0.00324 -0.00264 -0.00350
Cl3 0.01298 0.05305 -0.00228
Cl4 -0.00011 0.00036 0.00094
Cl5 0.00083 0.00110 -0.00060
Cl6 0.00021 -0.00069 0.00009
Cl7 -0.00448 -0.00243 0.00235
Cl8 -0.00053 0.00043 -0.00008
Cl9 0.00234 -0.00808 0.00652
Cl10 0.00023 -0.00084 -0.00014
Cl11 -0.00045 -0.00101 -0.00112
Cl12 0.00244 -0.00425 -0.00294
Cl13 -0.00001 -0.00086 -0.00034
Cl14 -0.00344 -0.00273 -0.00615
Cl15 0.00014 0.00059 0.00092
Cl16 -0.00004 -0.00210 -0.00065
Cl17 0.00069 -0.00033 0.00191
Cl18 0.00019 0.00086 0.00046
Cl19 -0.00063 0.00017 0.00013
Cl20 0.00086 -0.00228 -0.00284
Cl21 0.00070 -0.00036 0.00078
Cl22 -0.00045 0.00000 0.00024
Cl23 0.00137 -0.00061 0.00211
Cl24 -0.00128 -0.00052 -0.00080
Cl25 -0.00012 -0.00060 0.00021
Cl26 0.00080 -0.00037 0.00123
Cl27 -0.00040 -0.00078 0.00074
Cl28 -0.00036 0.00072 -0.00028
Cl29 0.00170 -0.00334 0.00225
Cl30 0.00078 0.00095 0.00056
Cl31 -0.00447 -0.00192 0.00149
Cl32 0.00020 0.00006 0.00088

Cl3 moved by 0.00303 0.00501 0.01381
Na1 0.00147 -0.00038 -0.00080
Na2 -0.00271 0.00146 0.00435
Na3 0.00046 -0.00019 -0.00120
Na4 0.00222 0.00822 0.00324
Na5 0.01026 -0.00355 0.01691
Cu1 -0.00042 -0.00029 -0.00125
Cu2 0.00006 0.00006 -0.00145
Cu3 0.00019 0.00036 -0.00070
Cu4 0.00805 -0.00312 0.01099
Li1 0.00004 0.00018 -0.00087
Li2 -0.00015 0.00069 -0.00125
Li3 0.00013 -0.00015 -0.00111
Li4 -0.00122 0.00056 -0.00086
Li5 0.00010 0.00115 -0.00092
Li6 -0.00099 -0.00015 -0.00226
Li7 0.00048 -0.00048 -0.00207
Li8 -0.00014 0.00025 -0.00253
Li9 0.00006 -0.00116 -0.00238
Li10 0.00035 -0.00035 -0.00127
Li11 0.00010 -0.00021 0.00132
Li12 0.00026 0.00023 -0.00038
Li13 -0.00049 -0.00067 -0.00025
Li14 0.00284 0.00029 0.00189
Li15 0.00025 -0.00066 0.00017
Li16 -0.00052 -0.00058 0.00258
Li17 -0.00025 0.00027 0.00238
Li18 -0.00091 0.00035 0.00157
Li19 0.00106 0.00092 0.00328
Ag1 -0.00096 -0.00039 -0.00243
Ag2 -0.00035 -0.00094 0.00152
K1 -0.00064 0.00055 -0.00037
K2 0.00011 -0.00057 0.00044
Cl1 0.00189 -0.00051 -0.00132
Cl2 0.00458 0.00402 0.00398
Cl3 -0.03309 -0.01058 -0.06189
Cl4 0.00025 -0.00013 0.00173
Cl5 0.00430 -0.00113 -0.00187
Cl6 0.00022 0.00004 -0.00079
Cl7 -0.00023 -0.00026 -0.00132
Cl8 -0.00060 -0.00008 0.00012
Cl9 0.00111 -0.01007 0.00392
Cl10 0.00030 0.00005 -0.00095
Cl11 -0.00063 -0.00039 -0.00095
Cl12 -0.00366 0.00516 0.00146
Cl13 -0.00008 -0.00017 0.00012
Cl14 0.00796 0.01028 0.01049
Cl15 0.00022 0.00103 0.00213
Cl16 0.00061 0.00076 -0.00170
Cl17 0.00067 -0.00023 0.00275
Cl18 -0.00029 0.00038 0.00144
Cl19 -0.00117 0.00052 0.00232
Cl20 -0.00161 0.00300 -0.00053
Cl21 0.00062 -0.00017 0.00169
Cl22 -0.00046 -0.00011 0.00058
Cl23 0.00197 0.00016 0.00312
Cl24 -0.00033 -0.00069 -0.00110
Cl25 -0.00001 0.00043 0.00073
Cl26 0.00077 -0.00063 0.00161
Cl27 -0.00061 0.00010 0.00085
Cl28 -0.00038 0.00020 0.00034
Cl29 0.00073 -0.00185 -0.00022
Cl30 -0.00122 -0.00010 0.00725
Cl31 -0.00081 -0.00052 -0.00149
Cl32 0.00019 -0.00020 0.00124

Cl3 moved by -0.00303 -0.00501 -0.01381
Na1 0.00021 0.00044 0.00129
Na2 0.00289 -0.00198 -0.00341
Na3 -0.00052 -0.00030 0.00004
Na4 -0.00247 -0.00885 -0.00089
Na5 -0.00978 0.00324 -0.01611
Cu1 -0.00062 -0.00040 0.00012
Cu2 0.00031 -0.00038 -0.00003
Cu3 -0.00009 0.00065 0.00039
Cu4 -0.01036 0.00284 -0.01081
Li1 -0.00016 0.00012 0.00060
Li2 -0.00006 0.00067 -0.00006
Li3 0.00029 -0.00044 -0.00012
Li4 -0.00111 0.00062 0.00049
Li5 -0.00073 -0.00046 -0.00007
Li6 -0.00014 -0.00042 0.00052
Li7 -0.00125 -0.00014 0.00018
Li8 0.00060 0.00015 0.00000
Li9 0.00002 0.00096 0.00049
Li10 -0.00087 0.00008 -0.00040
Li11 0.00020 -0.00055 -0.00025
Li12 0.00064 -0.00009 -0.00007
Li13 -0.00026 0.00084 -0.00091
Li14 -0.00319 -0.00036 -0.00086
Li15 0.00072 0.00060 -0.00068
Li16 0.00098 -0.00031 0.00006
Li17 -0.00006 -0.00033 -0.00077
Li18 0.00151 0.00019 -0.00094
Li19 -0.00032 -0.00073 -0.00255
Ag1 0.00078 -0.00035 0.00132
Ag2 0.00003 -0.00002 0.00064
K1 0.00036 0.00000 0.00024
K2 0.00048 0.00011 -0.00006
Cl1 -0.00161 0.00093 0.00055
Cl2 -0.00409 -0.00422 -0.00324
Cl3 0.03336 0.01048 0.06023
Cl4 -0.00057 0.00030 0.00007
Cl5 -0.00229 0.00104 0.00086
Cl6 0.00012 -0.00013 0.00101
Cl7 0.00024 0.00094 0.00074
Cl8 -0.00016 -0.00003 -0.00013
Cl9 -0.00071 0.01064 -0.00452
Cl10 0.00014 -0.00007 0.00074
Cl11 -0.00078 -0.00046 -0.00148
Cl12 0.00202 -0.00453 -0.00133
Cl13 0.00023 -0.00068 -0.00105
Cl14 -0.00808 -0.00877 -0.01143
Cl15 0.00013 0.00073 -0.00045
Cl16 0.00030 -0.00079 0.00044
Cl17 0.00067 -0.00042 0.00136
Cl18 0.00051 0.00063 -0.00054
Cl19 -0.00055 -0.00014 -0.00091
Cl20 0.00045 -0.00195 -0.00148
Cl21 0.00069 -0.00054 0.00031
Cl22 -0.00042 0.00014 -0.00040
Cl23 0.00114 -0.00026 0.00132
Cl24 -0.00180 -0.00069 -0.00057
Cl25 0.00008 -0.00023 -0.00021
Cl26 0.00096 -0.00015 0.00025
Cl27 -0.00050 -0.00030 0.00050
Cl28 -0.00046 0.00066 -0.00111
Cl29 0.00037 0.00151 -0.00035
Cl30 0.00237 -0.00027 -0.00652
Cl31 0.00002 0.00080 0.00029
Cl32 0.00024 0.00038 -0.00028

Cl4 moved by 0.01500 -0.00002 0.00000
Na1 0.00160 0.00004 0.00033
Na2 0.00028 -0.00035 0.00053
Na3 0.00034 -0.00061 0.00002
Na4 -0.00041 -0.00014 0.00083
Na5 0.00818 -0.00160 0.01024
Cu1 -0.00034 -0.00040 -0.00049
Cu2 -0.00087 0.00011 -0.00163
Cu3 -0.00032 0.00072 -0.00116
Cu4 -0.00093 -0.00030 0.00057
Li1 -0.00015 -0.00041 -0.00025
Li2 -0.00044 0.00163 -0.00092
Li3 0.00302 -0.00159 -0.00063
Li4 0.00408 -0.00013 0.00434
Li5 -0.00249 0.00010 -0.00040
Li6 0.00146 -0.00002 -0.00002
Li7 -0.00243 -0.00066 -0.00081
Li8 0.00335 0.00060 -0.00139
Li9 -0.00033 0.00090 -0.00133
Li10 -0.00020 -0.00065 -0.00088
Li11 0.00093 -0.00041 0.00052
Li12 0.00205 0.00038 0.00043
Li13 -0.00033 -0.00029 -0.00054
Li14 -0.00151 0.00032 0.00013
Li15 0.00002 0.00017 -0.00012
Li16 0.00004 -0.00036 0.00145
Li17 -0.00025 -0.00001 0.00079
Li18 0.00094 -0.00015 0.00083
Li19 0.00022 0.00013 0.00025
Ag1 -0.00078 -0.00018 -0.00021
Ag2 0.00024 -0.00055 0.00130
K1 -0.00020 0.00031 -0.00013
K2 0.00001 -0.00014 0.00038
Cl1 -0.00057 0.00019 -0.00198
Cl2 -0.00046 -0.00132 0.00123
Cl3 0.00008 -0.00016 -0.00041
Cl4 -0.04807 0.00074 -0.01388
Cl5 0.00124 -0.00004 -0.00081
Cl6 -0.00025 0.00027 -0.00002
Cl7 -0.00013 0.00056 -0.00030
Cl8 0.00509 0.00425 -0.00293
Cl9 0.00039 0.00022 -0.00036
Cl10 0.00034 -0.00013 -0.00023
Cl11 -0.00058 -0.00057 -0.00091
Cl12 -0.00012 0.00007 0.00001
Cl13 -0.00074 -0.00035 -0.00295
Cl14 0.00015 0.00080 -0.00050
Cl15 0.00154 0.00094 0.00042
Cl16 0.00070 0.00000 -0.00048
Cl17 0.00382 0.00285 0.00692
Cl18 -0.00044 0.00079 0.00052
Cl19 -0.00018 -0.00352 -0.00090
Cl20 -0.00091 0.00041 -0.00075
Cl21 0.00131 -0.00052 0.00108
Cl22 -0.00117 -0.00195 0.00133
Cl23 0.00095 0.00066 0.00231
Cl24 -0.00077 -0.00057 -0.00070
Cl25 0.00070 -0.00017 0.00040
Cl26 0.00936 -0.00305 0.00256
Cl27 -0.00051 -0.00274 -0.00025
Cl28 0.00040 -0.00004 -0.00047
Cl29 0.00152 0.00190 0.00164
Cl30 0.00628 -0.00171 0.00164
Cl31 0.00052 -0.00001 -0.00095
Cl32 0.00574 0.00572 -0.00226

Cl4 moved by -0.01500 0.00002 0.00000
Na1 0.00009 0.00003 0.00017
Na2 -0.00025 -0.00014 0.00048
Na3 -0.00041 0.00011 -0.00117
Na4 0.00020 -0.00029 0.00145
Na5 -0.00853 0.00169 -0.01081
Cu1 -0.00070 -0.00029 -0.00063
Cu2 0.00123 -0.00043 0.00014
Cu3 0.00041 0.00029 0.00085
Cu4 -0.00044 -0.00043 0.00061
Li1 0.00003 0.00072 -0.00001
Li2 0.00024 -0.00026 -0.00038
Li3 -0.00261 0.00097 -0.00060
Li4 -0.00630 0.00124 -0.00439
Li5 0.00185 0.00060 -0.00058
Li6 -0.00304 -0.00048 -0.00143
Li7 0.00166 0.00002 -0.00109
Li8 -0.00288 -0.00015 -0.00114
Li9 0.00040 -0.00109 -0.00055
Li10 -0.00031 0.00037 -0.00079
Li11 -0.00064 -0.00035 0.00055
Li12 -0.00081 -0.00035 -0.00114
Li13 -0.00042 0.00048 -0.00063
Li14 0.00122 -0.00042 0.00086
Li15 0.00095 -0.00022 -0.00040
Li16 0.00044 -0.00051 0.00120
Li17 -0.00005 -0.00006 0.00081
Li18 -0.00032 0.00068 -0.00022
Li19 0.00050 -0.00001 0.00050
Ag1 0.00059 -0.00054 -0.00091
Ag2 -0.00056 -0.00042 0.00086
K1 -0.00007 0.00023 0.00001
K2 0.00057 -0.00032 0.00000
Cl1 0.00085 0.00024 0.00126
Cl2 0.00085 0.00099 -0.00057
Cl3 -0.00020 0.00003 -0.00130
Cl4 0.04782 -0.00057 0.01574
Cl5 0.00076 -0.00006 -0.00020
Cl6 0.00059 -0.00035 0.00025
Cl7 0.00016 0.00014 -0.00030
Cl8 -0.00576 -0.00427 0.00285
Cl9 0.00003 0.00027 -0.00024
Cl10 0.00011 0.00010 0.00002
Cl11 -0.00084 -0.00027 -0.00153
Cl12 -0.00147 0.00050 0.00010
Cl13 0.00090 -0.00049 0.00199
Cl14 -0.00005 0.00093 -0.00019
Cl15 -0.00119 0.00084 0.00125
Cl16 0.00022 -0.00003 -0.00078
Cl17 -0.00246 -0.00345 -0.00274
Cl18 0.00065 0.00022 0.00038
Cl19 -0.00152 0.00391 0.00231
Cl20 -0.00027 0.00067 -0.00125
Cl21 0.00000 -0.00019 0.00093
Cl22 0.00026 0.00202 -0.00117
Cl23 0.00215 -0.00076 0.00213
Cl24 -0.00135 -0.00081 -0.00097
Cl25 -0.00062 0.00036 0.00012
Cl26 -0.00741 0.00219 -0.00065
Cl27 -0.00062 0.00255 0.00160
Cl28 -0.00125 0.00089 -0.00031
Cl29 -0.00043 -0.00227 -0.00221
Cl30 -0.00520 0.00138 -0.00112
Cl31 -0.00134 0.00026 -0.00024
Cl32 -0.00540 -0.00566 0.00329

Cl4 moved by 0.00396 0.01447 -0.00001
Na1 0.00096 -0.00012 -0.00068
Na2 0.00004 -0.00028 0.00049
Na3 -0.00017 -0.00028 0.00045
Na4 -0.00040 -0.00004 0.00055
Na5 0.00048 0.00126 0.00043
Cu1 -0.00097 -0.00195 -0.00071
Cu2 -0.00006 0.00010 -0.00040
Cu3 -0.00040 0.00086 -0.00154
Cu4 -0.00077 -0.00042 0.00063
Li1 -0.00053 -0.00179 -0.00011
Li2 0.00090 0.00025 -0.00048
Li3 -0.00002 -0.00229 -0.00048
Li4 -0.00059 0.00350 -0.00039
Li5 -0.00136 0.00072 -0.00093
Li6 0.00022 0.00267 -0.00087
Li7 -0.00140 0.00007 -0.00118
Li8 0.00121 0.00423 -0.00172
Li9 0.00105 -0.00061 -0.00072
Li10 -0.00068 -0.00195 -0.00087
Li11 0.00031 -0.00059 -0.00064
Li12 0.00134 0.00298 -0.00034
Li13 -0.00076 -0.00158 -0.00066
Li14 -0.00088 0.00037 0.00102
Li15 0.00118 -0.00028 -0.00082
Li16 0.00025 -0.00031 0.00112
Li17 -0.00019 -0.00018 0.00084
Li18 0.00012 0.00027 0.00144
Li19 0.00079 0.00000 0.00109
Ag1 0.00065 -0.00064 -0.00103
Ag2 -0.00011 -0.00050 0.00112
K1 0.00010 0.00010 0.00047
K2 0.00027 -0.00011 0.00013
Cl1 -0.00012 -0.00074 -0.00017
Cl2 -0.00111 0.00328 -0.00293
Cl3 -0.00010 -0.00035 -0.00086
Cl4 -0.01231 -0.03775 0.00274
Cl5 0.00102 -0.00008 -0.00085
Cl6 0.00033 0.00072 0.00012
Cl7 0.00008 0.00034 -0.00068
Cl8 0.00516 0.00274 -0.00293
Cl9 0.00027 0.00025 -0.00043
Cl10 0.00015 0.00002 0.00030
Cl11 -0.00077 -0.00081 -0.00104
Cl12 -0.00080 0.00097 0.00002
Cl13 -0.00016 -0.00149 -0.00079
Cl14 0.00014 0.00089 -0.00005
Cl15 0.00035 0.00009 0.00074
Cl16 0.00055 0.00061 -0.00066
Cl17 0.00547 0.00222 0.00787
Cl18 0.00040 0.00127 0.00028
Cl19 -0.00439 0.00527 0.00361
Cl20 -0.00071 0.00050 -0.00057
Cl21 0.00044 0.00058 0.00097
Cl22 -0.00262 0.00618 -0.00490
Cl23 0.00205 0.00205 0.00228
Cl24 -0.00073 -0.00039 -0.00055
Cl25 -0.00003 0.00095 0.00028
Cl26 0.00050 -0.00136 0.00083
Cl27 -0.00315 0.00453 0.00288
Cl28 -0.00017 0.00133 -0.00061
Cl29 0.00281 0.00189 0.00239
Cl30 0.00073 -0.00122 0.00036
Cl31 -0.00032 -0.00032 -0.00048
Cl32 0.00642 0.00435 -0.00237

Cl4 moved by -0.00396 -0.01447 0.00001
Na1 0.00073 0.00019 0.00117
Na2 -0.00001 -0.00021 0.00052
Na3 0.00011 -0.00022 -0.00160
Na4 0.00019 -0.00039 0.00173
Na5 -0.00059 -0.00125 -0.00043
Cu1 -0.00006 0.00127 -0.00041
Cu2 0.00042 -0.00043 -0.00107
Cu3 0.00049 0.00015 0.00123
Cu4 -0.00061 -0.00031 0.00054
Li1 0.00042 0.00210 -0.00016
Li2 -0.00111 0.00110 -0.00082
Li3 0.00030 0.00118 -0.00077
Li4 -0.00176 -0.00232 -0.00003
Li5 0.00073 -0.00005 -0.00007
Li6 -0.00134 -0.00323 -0.00087
Li7 0.00061 -0.00069 -0.00071
Li8 -0.00049 -0.00295 -0.00084
Li9 -0.00097 0.00042 -0.00116
Li10 0.00016 0.00169 -0.00080
Li11 -0.00002 -0.00017 0.00171
Li12 -0.00044 -0.00284 -0.00012
Li13 0.00002 0.00176 -0.00051
Li14 0.00059 -0.00046 -0.00004
Li15 -0.00021 0.00023 0.00030
Li16 0.00022 -0.00056 0.00153
Li17 -0.00011 0.00011 0.00076
Li18 0.00050 0.00027 -0.00082
Li19 -0.00008 0.00012 -0.00033
Ag1 -0.00083 -0.00008 -0.00009
Ag2 -0.00021 -0.00047 0.00104
K1 -0.00037 0.00044 -0.00059
K2 0.00031 -0.00036 0.00025
Cl1 0.00040 0.00116 -0.00056
Cl2 0.00146 -0.00355 0.00352
Cl3 -0.00002 0.00022 -0.00085
Cl4 0.01180 0.03759 -0.00108
Cl5 0.00097 -0.00002 -0.00015
Cl6 0.00002 -0.00080 0.00011
Cl7 -0.00005 0.00036 0.00009
Cl8 -0.00582 -0.00282 0.00286
Cl9 0.00014 0.00024 -0.00017
Cl10 0.00029 -0.00004 -0.00052
Cl11 -0.00065 -0.00003 -0.00140
Cl12 -0.00079 -0.00042 0.00009
Cl13 0.00031 0.00065 -0.00018
Cl14 -0.00004 0.00085 -0.00064
Cl15 0.00001 0.00168 0.00092
Cl16 0.00036 -0.00063 -0.00061
Cl17 -0.00406 -0.00284 -0.00366
Cl18 -0.00019 -0.00027 0.00062
Cl19 0.00260 -0.00482 -0.00215
Cl20 -0.00047 0.00058 -0.00144
Cl21 0.00087 -0.00130 0.00103
Cl22 0.00178 -0.00624 0.00519
Cl23 0.00105 -0.00215 0.00216
Cl24 -0.00139 -0.00099 -0.00112
Cl25 0.00010 -0.00075 0.00025
Cl26 0.00119 0.00061 0.00102
Cl27 0.00208 -0.00480 -0.00157
Cl28 -0.00067 -0.00047 -0.00017
Cl29 -0.00175 -0.00226 -0.00299
Cl30 0.00049 0.00084 0.00020
Cl31 -0.00049 0.00058 -0.00070
Cl32 -0.00612 -0.00424 0.00339

Cl4 moved by 0.00303 0.00501 0.01381
Na1 0.00102 -0.00090 -0.00078
Na2 -0.00032 -0.00024 -0.00067
Na3 0.00042 0.00039 -0.00075
Na4 -0.00036 -0.00024 0.00013
Na5 0.01033 -0.00179 0.01673
Cu1 -0.00040 -0.00044 -0.00013
Cu2 0.00012 0.00002 -0.00061
Cu3 -0.00040 0.00060 -0.00185
Cu4 -0.00076 -0.00036 -0.00005
Li1 -0.00027 -0.00053 0.00035
Li2 0.00001 0.00076 0.00046
Li3 0.00024 -0.00156 0.00256
Li4 0.00357 0.00035 0.00999
Li5 -0.00120 0.00030 0.00050
Li6 -0.00003 0.00067 0.00218
Li7 -0.00132 -0.00023 0.00041
Li8 0.00084 0.00178 0.00174
Li9 0.00009 0.00014 0.00019
Li10 -0.00053 -0.00069 -0.00039
Li11 0.00025 -0.00140 -0.00067
Li12 0.00227 0.00071 0.00214
Li13 -0.00049 -0.00048 -0.00035
Li14 -0.00029 0.00009 0.00036
Li15 0.00102 -0.00022 -0.00058
Li16 0.00114 -0.00074 0.00028
Li17 -0.00017 -0.00006 0.00024
Li18 0.00074 0.00111 -0.00012
Li19 0.00030 0.00020 -0.00019
Ag1 0.00037 -0.00058 -0.00098
Ag2 -0.00052 -0.00023 -0.00047
K1 -0.00023 0.00046 -0.00057
K2 0.00071 -0.00032 -0.00061
Cl1 -0.00146 0.00031 0.00585
Cl2 0.00049 -0.00245 0.00084
Cl3 0.00041 -0.00033 -0.00001
Cl4 -0.02321 -0.00741 -0.05624
Cl5 0.00067 -0.00026 -0.00001
Cl6 0.00015 0.00022 0.00060
Cl7 0.00001 -0.00030 0.00054
Cl8 -0.00094 -0.00099 -0.00107
Cl9 0.00011 -0.00002 0.00023
Cl10 0.00003 0.00035 0.00062
Cl11 -0.00046 -0.00066 -0.00053
Cl12 -0.00087 0.00042 0.00019
Cl13 -0.00143 -0.00092 0.00716
Cl14 0.00008 0.00115 0.00033
Cl15 -0.00002 0.00068 0.00068
Cl16 0.00055 0.00011 0.00020
Cl17 0.00691 0.00403 0.00790
Cl18 -0.00014 0.00081 0.00082
Cl19 -0.00337 0.00453 0.00154
Cl20 -0.00041 0.00107 0.00019
Cl21 0.00084 -0.00024 0.00007
Cl22 -0.00003 -0.00320 0.00050
Cl23 0.00165 0.00067 0.00131
Cl24 -0.00080 -0.00025 0.00019
Cl25 0.00004 0.00033 -0.00047
Cl26 0.00259 -0.00126 -0.00037
Cl27 -0.00258 0.00411 0.00133
Cl28 -0.00033 0.00075 -0.00043
Cl29 0.00328 0.00293 0.00194
Cl30 0.00227 -0.00097 -0.00053
Cl31 -0.00073 0.00017 -0.00050
Cl32 0.00056 0.00001 -0.00132

Cl4 moved by -0.00303 -0.00501 -0.01381
Na1 0.00067 0.00096 0.00128
Na2 0.00035 -0.00026 0.00169
Na3 -0.00048 -0.00088 -0.00039
Na4 0.00016 -0.00019 0.00215
Na5 -0.01127 0.00206 -0.01785
Cu1 -0.00063 -0.00026 -0.00098
Cu2 0.00024 -0.00034 -0.00086
Cu3 0.00049 0.00042 0.00154
Cu4 -0.00061 -0.00037 0.00123
Li1 0.00016 0.00083 -0.00062
Li2 -0.00022 0.00059 -0.00176
Li3 0.00017 0.00090 -0.00379
Li4 -0.00538 0.00060 -0.00958
Li5 0.00057 0.00038 -0.00151
Li6 -0.00118 -0.00124 -0.00387
Li7 0.00053 -0.00039 -0.00229
Li8 -0.00034 -0.00129 -0.00429
Li9 -0.00002 -0.00032 -0.00207
Li10 0.00001 0.00043 -0.00127
Li11 0.00004 0.00065 0.00173
Li12 -0.00126 -0.00060 -0.00268
Li13 -0.00025 0.00067 -0.00082
Li14 0.00000 -0.00019 0.00061
Li15 -0.00005 0.00017 0.00006
Li16 -0.00069 -0.00013 0.00237
Li17 -0.00013 -0.00001 0.00136
Li18 -0.00013 -0.00058 0.00072
Li19 0.00041 -0.00008 0.00094
Ag1 -0.00056 -0.00014 -0.00013
Ag2 0.00020 -0.00073 0.00262
K1 -0.00004 0.00008 0.00046
K2 -0.00012 -0.00015 0.00099
Cl1 0.00178 0.00012 -0.00675
Cl2 -0.00011 0.00213 -0.00017
Cl3 -0.00053 0.00021 -0.00169
Cl4 0.02302 0.00747 0.05821
Cl5 0.00133 0.00016 -0.00100
Cl6 0.00020 -0.00031 -0.00037
Cl7 0.00002 0.00100 -0.00113
Cl8 0.00014 0.00085 0.00108
Cl9 0.00031 0.00051 -0.00083
Cl10 0.00041 -0.00038 -0.00084
Cl11 -0.00095 -0.00019 -0.00191
Cl12 -0.00072 0.00013 -0.00006
Cl13 0.00153 0.00007 -0.00791
Cl14 0.00001 0.00059 -0.00102
Cl15 0.00038 0.00109 0.00098
Cl16 0.00035 -0.00014 -0.00146
Cl17 -0.00541 -0.00457 -0.00365
Cl18 0.00035 0.00020 0.00007
Cl19 0.00162 -0.00410 -0.00013
Cl20 -0.00077 0.00001 -0.00219
Cl21 0.00048 -0.00048 0.00192
Cl22 -0.00086 0.00325 -0.00035
Cl23 0.00145 -0.00078 0.00313
Cl24 -0.00131 -0.00113 -0.00187
Cl25 0.00004 -0.00013 0.00100
Cl26 -0.00089 0.00049 0.00221
Cl27 0.00150 -0.00436 0.00002
Cl28 -0.00051 0.00011 -0.00036
Cl29 -0.00225 -0.00334 -0.00254
Cl30 -0.00105 0.00060 0.00109
Cl31 -0.00009 0.00009 -0.00067
Cl32 -0.00009 0.00021 0.00226

Cl5 moved by 0.01500 -0.00002 0.00000
Na1 0.00002 0.00030 0.00070
Na2 -0.00213 -0.00055 0.00031
Na3 -0.00130 0.00003 -0.00022
Na4 -0.00043 0.00084 0.00061
Na5 -0.00142 0.00044 -0.00040
Cu1 -0.00054 -0.00046 -0.00037
Cu2 0.00056 -0.00033 -0.00054
Cu3 -0.00033 0.00029 -0.00023
Cu4 0.00640 -0.00294 -0.00366
Li1 -0.00025 0.00016 0.00001
Li2 0.00019 0.00059 -0.00059
Li3 0.00004 -0.00030 -0.00053
Li4 -0.00120 0.00063 -0.00007
Li5 -0.00041 0.00043 -0.00050
Li6 -0.00078 -0.00019 -0.00080
Li7 0.00015 -0.00047 -0.00063
Li8 -0.00016 0.00035 -0.00094
Li9 -0.00051 0.00003 -0.00128
Li10 0.00070 -0.00009 -0.00066
Li11 0.00023 -0.00081 0.00041
Li12 0.00114 -0.00045 0.00053
Li13 -0.00105 0.00028 -0.00035
Li14 0.00454 -0.00037 0.00346
Li15 0.00059 -0.00056 -0.00017
Li16 0.00237 -0.00320 0.00133
Li17 0.00290 0.00009 0.00083
Li18 0.00344 -0.00009 -0.00025
Li19 -0.00170 -0.00048 0.00013
Ag1 0.00085 -0.00037 -0.00010
Ag2 -0.00057 0.00064 0.00047
K1 0.00352 -0.00039 0.00607
K2 0.00065 -0.00062 0.00016
Cl1 0.00651 0.00572 -0.00390
Cl2 0.00147 -0.00035 -0.00010
Cl3 0.00950 -0.00248 0.00156
Cl4 0.00007 0.00005 0.00051
Cl5 -0.05333 0.00510 0.00408
Cl6 0.00070 -0.00441 -0.00159
Cl7 0.00551 -0.00164 0.00141
Cl8 -0.00128 -0.00018 -0.00295
Cl9 0.00985 0.00894 -0.00611
Cl10 -0.00038 0.00084 0.00009
Cl11 -0.00119 -0.00069 -0.00095
Cl12 0.00134 0.00354 0.00343
Cl13 0.00064 -0.00072 -0.00053
Cl14 0.00212 -0.00668 -0.00581
Cl15 -0.00017 0.00097 0.00078
Cl16 0.00120 -0.00012 -0.00054
Cl17 0.00084 -0.00034 0.00198
Cl18 0.00077 0.00051 0.00018
Cl19 -0.00056 0.00012 0.00024
Cl20 0.00004 0.00029 -0.00080
Cl21 0.00040 -0.00035 0.00111
Cl22 -0.00017 -0.00001 0.00048
Cl23 0.00169 -0.00014 0.00189
Cl24 -0.00099 0.00091 0.00066
Cl25 0.00033 0.00026 0.00040
Cl26 0.00062 -0.00024 0.00081
Cl27 -0.00103 0.00024 0.00047
Cl28 -0.00094 0.00055 -0.00056
Cl29 0.00131 -0.00045 -0.00046
Cl30 0.00070 -0.00034 0.00081
Cl31 -0.00144 -0.00141 0.00040
Cl32 0.00037 0.00005 0.00029

Cl5 moved by -0.01500 0.00002 0.00000
Na1 0.00168 -0.00025 -0.00021
Na2 0.00217 0.00007 0.00073
Na3 0.00125 -0.00052 -0.00093
Na4 0.00024 -0.00127 0.00167
Na5 0.00124 -0.00042 0.00028
Cu1 -0.00050 -0.00022 -0.00075
Cu2 -0.00020 0.00001 -0.00094
Cu3 0.00043 0.00072 -0.00008
Cu4 -0.00677 0.00192 0.00405
Li1 0.00014 0.00014 -0.00028
Li2 -0.00040 0.00077 -0.00071
Li3 0.00038 -0.00029 -0.00071
Li4 -0.00113 0.00054 -0.00030
Li5 -0.00022 0.00026 -0.00049
Li6 -0.00034 -0.00039 -0.00094
Li7 -0.00093 -0.00015 -0.00126
Li8 0.00063 0.00005 -0.00159
Li9 0.00059 -0.00022 -0.00061
Li10 -0.00122 -0.00017 -0.00101
Li11 0.00007 0.00006 0.00066
Li12 -0.00025 0.00059 -0.00100
Li13 0.00030 -0.00010 -0.00082
Li14 -0.00472 0.00023 -0.00219
Li15 0.00038 0.00050 -0.00035
Li16 -0.00194 0.00230 0.00133
Li17 -0.00320 -0.00010 0.00079
Li18 -0.00331 0.00078 0.00121
Li19 0.00243 0.00059 0.00061
Ag1 -0.00104 -0.00036 -0.00102
Ag2 0.00024 -0.00162 0.00169
K1 -0.00378 0.00095 -0.00632
K2 -0.00007 0.00015 0.00022
Cl1 -0.00634 -0.00544 0.00323
Cl2 -0.00110 0.00005 0.00076
Cl3 -0.00936 0.00228 -0.00320
Cl4 -0.00040 0.00013 0.00129
Cl5 0.05447 -0.00507 -0.00474
Cl6 -0.00032 0.00433 0.00182
Cl7 -0.00561 0.00240 -0.00206
Cl8 0.00055 0.00006 0.00291
Cl9 -0.00928 -0.00830 0.00538
Cl10 0.00083 -0.00087 -0.00031
Cl11 -0.00023 -0.00015 -0.00148
Cl12 -0.00291 -0.00294 -0.00327
Cl13 -0.00049 -0.00012 -0.00040
Cl14 -0.00202 0.00836 0.00507
Cl15 0.00052 0.00080 0.00088
Cl16 -0.00029 0.00011 -0.00072
Cl17 0.00049 -0.00031 0.00212
Cl18 -0.00057 0.00049 0.00072
Cl19 -0.00116 0.00027 0.00117
Cl20 -0.00123 0.00078 -0.00121
Cl21 0.00091 -0.00037 0.00089
Cl22 -0.00072 0.00004 -0.00030
Cl23 0.00142 0.00004 0.00256
Cl24 -0.00112 -0.00231 -0.00236
Cl25 -0.00026 -0.00005 0.00013
Cl26 0.00111 -0.00054 0.00105
Cl27 -0.00008 -0.00045 0.00088
Cl28 0.00011 0.00031 -0.00021
Cl29 -0.00022 0.00010 -0.00008
Cl30 0.00050 -0.00003 -0.00025
Cl31 0.00061 0.00169 -0.00160
Cl32 0.00006 0.00012 0.00067

Cl5 moved by 0.00396 0.01447 -0.00001
Na1 0.00120 -0.00017 -0.00003
Na2 -0.00093 0.00006 0.00002
Na3 -0.00052 -0.00004 0.00001
Na4 0.00076 -0.00072 0.00105
Na5 -0.00073 0.00041 0.00037
Cu1 -0.00056 -0.00031 -0.00070
Cu2 0.00002 -0.00019 -0.00012
Cu3 -0.00043 -0.00051 -0.00020
Cu4 -0.00043 -0.00275 -0.00030
Li1 -0.00002 0.00023 -0.00018
Li2 -0.00009 0.00059 -0.00061
Li3 0.00017 -0.00044 -0.00054
Li4 -0.00107 0.00052 0.00015
Li5 0.00031 0.00023 0.00044
Li6 -0.00062 -0.00035 -0.00078
Li7 -0.00036 -0.00026 -0.00095
Li8 0.00024 0.00035 -0.00138
Li9 -0.00054 0.00018 -0.00185
Li10 -0.00007 -0.00025 -0.00211
Li11 -0.00032 -0.00238 0.00052
Li12 0.00022 0.00008 0.00108
Li13 0.00048 -0.00022 -0.00119
Li14 0.00072 0.00306 0.00054
Li15 0.00006 -0.00195 -0.00033
Li16 -0.00036 -0.00380 0.00119
Li17 -0.00077 -0.00059 0.00103
Li18 0.00063 0.00301 0.00045
Li19 -0.00059 0.00041 0.00015
Ag1 -0.00004 -0.00037 -0.00144
Ag2 0.00056 -0.00098 0.00167
K1 0.00001 0.00091 0.00000
K2 0.00021 -0.00144 0.00025
Cl1 0.00649 0.00393 -0.00383
Cl2 0.00034 -0.00066 0.00047
Cl3 0.00010 -0.00121 -0.00067
Cl4 -0.00009 0.00004 0.00059
Cl5 -0.00836 -0.02698 0.00029
Cl6 -0.00391 0.00657 0.00367
Cl7 0.00010 -0.00068 -0.00020
Cl8 -0.00069 -0.00133 -0.00005
Cl9 0.00689 0.00437 -0.00429
Cl10 0.00077 0.00240 -0.00007
Cl11 -0.00089 0.00065 -0.00247
Cl12 0.00339 0.00348 0.00471
Cl13 0.00012 -0.00009 -0.00062
Cl14 -0.00236 0.00483 0.00324
Cl15 0.00023 0.00133 0.00079
Cl16 0.00044 0.00073 -0.00059
Cl17 0.00075 -0.00012 0.00208
Cl18 0.00019 0.00026 0.00052
Cl19 -0.00090 0.00017 0.00094
Cl20 -0.00048 0.00131 -0.00111
Cl21 0.00062 -0.00038 0.00135
Cl22 -0.00043 0.00000 0.00005
Cl23 0.00152 -0.00005 0.00257
Cl24 0.00020 0.00128 0.00121
Cl25 0.00023 0.00091 0.00029
Cl26 0.00094 -0.00040 0.00044
Cl27 -0.00037 0.00073 0.00066
Cl28 -0.00051 0.00006 -0.00051
Cl29 0.00044 0.00076 -0.00025
Cl30 0.00050 -0.00068 0.00027
Cl31 -0.00258 0.00628 -0.00600
Cl32 0.00020 0.00016 0.00036

Cl5 moved by -0.00396 -0.01447 0.00001
Na1 0.00049 0.00023 0.00052
Na2 0.00097 -0.00057 0.00100
Na3 0.00045 -0.00045 -0.00117
Na4 -0.00097 0.00028 0.00124
Na5 0.00055 -0.00039 -0.00047
Cu1 -0.00047 -0.00038 -0.00042
Cu2 0.00034 -0.00013 -0.00136
Cu3 0.00054 0.00152 -0.00010
Cu4 -0.00106 0.00202 0.00154
Li1 -0.00010 0.00007 -0.00009
Li2 -0.00011 0.00077 -0.00069
Li3 0.00025 -0.00015 -0.00070
Li4 -0.00125 0.00065 -0.00052
Li5 -0.00095 0.00045 -0.00144
Li6 -0.00051 -0.00022 -0.00096
Li7 -0.00043 -0.00037 -0.00094
Li8 0.00022 0.00004 -0.00114
Li9 0.00062 -0.00036 -0.00004
Li10 -0.00045 -0.00001 0.00045
Li11 0.00062 0.00162 0.00054
Li12 0.00068 0.00005 -0.00155
Li13 -0.00123 0.00040 0.00002
Li14 -0.00101 -0.00316 0.00042
Li15 0.00091 0.00190 -0.00019
Li16 0.00070 0.00253 0.00147
Li17 0.00064 0.00107 0.00057
Li18 0.00001 -0.00250 0.00015
Li19 0.00131 -0.00028 0.00061
Ag1 -0.00015 -0.00035 0.00033
Ag2 -0.00087 0.00002 0.00049
K1 -0.00024 -0.00038 -0.00003
K2 0.00037 0.00098 0.00013
Cl1 -0.00632 -0.00355 0.00314
Cl2 0.00004 0.00034 0.00018
Cl3 -0.00026 0.00110 -0.00104
Cl4 -0.00024 0.00013 0.00121
Cl5 0.01035 0.02679 -0.00158
Cl6 0.00417 -0.00656 -0.00337
Cl7 -0.00005 0.00137 -0.00039
Cl8 -0.00006 0.00121 -0.00001
Cl9 -0.00640 -0.00389 0.00364
Cl10 -0.00033 -0.00243 -0.00015
Cl11 -0.00053 -0.00148 0.00001
Cl12 -0.00490 -0.00288 -0.00451
Cl13 0.00003 -0.00075 -0.00031
Cl14 0.00250 -0.00308 -0.00395
Cl15 0.00012 0.00044 0.00087
Cl16 0.00048 -0.00075 -0.00068
Cl17 0.00059 -0.00052 0.00202
Cl18 0.00002 0.00075 0.00038
Cl19 -0.00082 0.00021 0.00048
Cl20 -0.00070 -0.00023 -0.00090
Cl21 0.00069 -0.00034 0.00064
Cl22 -0.00046 0.00003 0.00014
Cl23 0.00158 -0.00005 0.00187
Cl24 -0.00234 -0.00269 -0.00292
Cl25 -0.00015 -0.00071 0.00024
Cl26 0.00079 -0.00037 0.00142
Cl27 -0.00074 -0.00093 0.00069
Cl28 -0.00033 0.00080 -0.00026
Cl29 0.00066 -0.00111 -0.00031
Cl30 0.00070 0.00031 0.00028
Cl31 0.00182 -0.00612 0.00494
Cl32 0.00023 0.00002 0.00061

Cl5 moved by 0.00303 0.00501 0.01381
Na1 0.00148 -0.00021 -0.00036
Na2 -0.00062 -0.00042 0.00114
Na3 0.00001 -0.00020 -0.00098
Na4 0.00001 -0.00031 0.00228
Na5 -0.00026 0.00019 0.00006
Cu1 -0.00056 -0.00058 -0.00115
Cu2 0.00008 0.00008 -0.00131
Cu3 -0.00081 0.00021 -0.00053
Cu4 -0.00244 -0.00091 0.00275
Li1 0.00013 0.00012 -0.00086
Li2 -0.00006 0.00066 -0.00145
Li3 0.00015 -0.00033 -0.00119
Li4 -0.00110 0.00079 -0.00072
Li5 -0.00042 0.00048 -0.00098
Li6 -0.00060 -0.00029 -0.00157
Li7 -0.00097 -0.00010 -0.00240
Li8 0.00129 -0.00007 -0.00231
Li9 -0.00058 0.00004 -0.00217
Li10 -0.00005 -0.00129 -0.00201
Li11 -0.00011 -0.00110 0.00091
Li12 0.00095 0.00095 -0.00045
Li13 0.00015 -0.00011 -0.00083
Li14 0.00202 0.00071 0.00620
Li15 0.00037 -0.00073 0.00009
Li16 0.00037 -0.00172 0.00422
Li17 -0.00024 -0.00055 0.00395
Li18 -0.00015 0.00150 0.00359
Li19 -0.00034 0.00018 0.00189
Ag1 -0.00028 -0.00060 -0.00207
Ag2 0.00001 -0.00029 0.00204
K1 0.00713 -0.00107 0.01548
K2 0.00017 -0.00067 0.00054
Cl1 0.00016 -0.00021 -0.00202
Cl2 -0.00007 -0.00017 0.00036
Cl3 0.00157 -0.00078 -0.00201
Cl4 -0.00040 -0.00019 0.00140
Cl5 -0.00418 -0.00912 -0.05132
Cl6 -0.00272 0.00532 0.00108
Cl7 0.00148 -0.00062 -0.00098
Cl8 -0.00278 0.00016 0.00910
Cl9 -0.00266 -0.00290 -0.00037
Cl10 0.00044 0.00084 -0.00095
Cl11 -0.00060 -0.00116 -0.00113
Cl12 0.00415 0.00503 0.00403
Cl13 -0.00007 -0.00029 -0.00014
Cl14 -0.00349 0.00876 0.00408
Cl15 0.00020 0.00110 0.00147
Cl16 0.00062 0.00007 -0.00153
Cl17 0.00080 -0.00030 0.00337
Cl18 0.00004 0.00052 0.00090
Cl19 -0.00100 0.00029 0.00158
Cl20 -0.00055 0.00092 -0.00173
Cl21 0.00082 -0.00009 0.00202
Cl22 0.00000 -0.00017 0.00132
Cl23 0.00147 0.00030 0.00298
Cl24 0.00041 0.00157 0.00063
Cl25 0.00041 0.00038 0.00101
Cl26 0.00096 -0.00077 0.00178
Cl27 -0.00067 0.00025 0.00106
Cl28 -0.00080 0.00024 0.00043
Cl29 0.00047 0.00015 -0.00018
Cl30 0.00127 -0.00058 0.00121
Cl31 -0.00021 -0.00293 -0.00027
Cl32 0.00020 0.00001 0.00105

Cl5 moved by -0.00303 -0.00501 -0.01381
Na1 0.00021 0.00027 0.00085
Na2 0.00066 -0.00008 -0.00013
Na3 -0.00007 -0.00030 -0.00018
Na4 -0.00021 -0.00013 -0.00001
Na5 0.00007 -0.00017 -0.00015
Cu1 -0.00048 -0.00010 0.00003
Cu2 0.00029 -0.00040 -0.00017
Cu3 0.00091 0.00081 0.00023
Cu4 0.00123 0.00021 -0.00159
Li1 -0.00025 0.00018 0.00060
Li2 -0.00015 0.00070 0.00015
Li3 0.00027 -0.00026 -0.00004
Li4 -0.00123 0.00038 0.00036
Li5 -0.00021 0.00021 0.00000
Li6 -0.00053 -0.00028 -0.00017
Li7 0.00018 -0.00052 0.00050
Li8 -0.00081 0.00046 -0.00022
Li9 0.00065 -0.00023 0.00028
Li10 -0.00046 0.00102 0.00034
Li11 0.00040 0.00033 0.00016
Li12 -0.00005 -0.00080 -0.00001
Li13 -0.00090 0.00029 -0.00034
Li14 -0.00191 -0.00093 -0.00467
Li15 0.00060 0.00067 -0.00061
Li16 0.00008 0.00078 -0.00159
Li17 -0.00003 0.00056 -0.00234
Li18 0.00065 -0.00094 -0.00293
Li19 0.00106 -0.00005 -0.00113
Ag1 0.00009 -0.00012 0.00096
Ag2 -0.00033 -0.00067 0.00012
K1 -0.00784 0.00179 -0.01652
K2 0.00042 0.00022 -0.00017
Cl1 0.00018 0.00067 0.00123
Cl2 0.00045 -0.00014 0.00028
Cl3 -0.00173 0.00066 0.00027
Cl4 0.00006 0.00036 0.00040
Cl5 0.00611 0.00886 0.05043
Cl6 0.00302 -0.00535 -0.00085
Cl7 -0.00143 0.00132 0.00040
Cl8 0.00195 -0.00028 -0.00888
Cl9 0.00304 0.00336 -0.00019
Cl10 0.00000 -0.00087 0.00073
Cl11 -0.00082 0.00032 -0.00130
Cl12 -0.00561 -0.00436 -0.00382
Cl13 0.00021 -0.00055 -0.00079
Cl14 0.00366 -0.00713 -0.00481
Cl15 0.00016 0.00067 0.00020
Cl16 0.00030 -0.00009 0.00026
Cl17 0.00053 -0.00035 0.00075
Cl18 0.00017 0.00048 0.00000
Cl19 -0.00072 0.00010 -0.00017
Cl20 -0.00063 0.00016 -0.00027
Cl21 0.00049 -0.00063 -0.00002
Cl22 -0.00089 0.00021 -0.00116
Cl23 0.00163 -0.00040 0.00145
Cl24 -0.00256 -0.00300 -0.00234
Cl25 -0.00033 -0.00017 -0.00049
Cl26 0.00077 -0.00001 0.00008
Cl27 -0.00045 -0.00045 0.00029
Cl28 -0.00003 0.00062 -0.00121
Cl29 0.00062 -0.00050 -0.00038
Cl30 -0.00006 0.00021 -0.00065
Cl31 -0.00062 0.00321 -0.00094
Cl32 0.00023 0.00017 -0.00009

Cl6 moved by 0.01500 -0.00002 0.00000
Na1 0.00071 0.00010 0.00011
Na2 0.00013 -0.00070 0.00060
Na3 -0.00044 -0.00017 -0.00091
Na4 -0.00065 0.00060 0.00095
Na5 -0.00009 -0.00029 -0.00011
Cu1 -0.00002 -0.00041 -0.00036
Cu2 0.00008 -0.00011 -0.00078
Cu3 0.00051 0.00039 -0.00020
Cu4 -0.00129 -0.00012 0.00079
Li1 -0.00030 0.00025 -0.00002
Li2 -0.00056 0.00081 -0.00118
Li3 0.00113 -0.00036 -0.00065
Li4 -0.00091 0.00051 -0.00025
Li5 -0.00091 0.00054 -0.00035
Li6 -0.00071 -0.00026 -0.00093
Li7 -0.00052 -0.00026 -0.00115
Li8 0.00088 -0.00021 -0.00078
Li9 -0.00159 0.00035 -0.00146
Li10 0.00358 -0.00027 -0.00011
Li11 0.00343 -0.00014 0.00053
Li12 0.00056 -0.00041 -0.00021
Li13 0.00095 0.00048 0.00005
Li14 -0.00048 0.00103 0.00018
Li15 -0.00164 -0.00037 -0.00034
Li16 0.00043 -0.00121 0.00129
Li17 0.00440 -0.00025 0.00016
Li18 0.00357 0.00148 0.00021
Li19 -0.00180 -0.00018 0.00070
Ag1 -0.00031 -0.00030 -0.00050
Ag2 0.00144 -0.00091 0.00315
K1 0.00052 0.00012 0.00001
K2 -0.00055 -0.00004 0.00044
Cl1 -0.00051 0.00103 -0.00037
Cl2 0.00613 0.00373 -0.00305
Cl3 0.00072 -0.00032 -0.00088
Cl4 -0.00058 0.00036 0.00087
Cl5 0.00149 -0.00438 -0.00216
Cl6 -0.04430 -0.00344 0.00028
Cl7 0.00284 0.00507 0.00250
Cl8 -0.00123 -0.00142 0.00102
Cl9 0.00120 -0.00002 -0.00086
Cl10 0.00794 0.00679 -0.00331
Cl11 -0.00152 -0.00024 -0.00152
Cl12 0.00747 -0.00206 0.00216
Cl13 0.00016 -0.00051 -0.00028
Cl14 0.00037 0.00061 -0.00057
Cl15 0.00027 0.00084 0.00084
Cl16 0.00626 -0.00145 -0.00024
Cl17 0.00046 -0.00022 0.00213
Cl18 0.00021 0.00060 0.00053
Cl19 -0.00061 0.00016 0.00040
Cl20 -0.00140 -0.00235 0.00003
Cl21 0.00066 -0.00041 0.00156
Cl22 -0.00071 0.00003 0.00042
Cl23 0.00068 -0.00008 0.00006
Cl24 -0.00148 -0.00046 -0.00118
Cl25 0.00110 0.00001 0.00004
Cl26 0.00111 -0.00030 0.00124
Cl27 0.00109 0.00284 0.00355
Cl28 -0.00033 0.00040 -0.00043
Cl29 0.00109 -0.00406 -0.00205
Cl30 0.00123 -0.00051 0.00037
Cl31 0.00031 0.00004 -0.00025
Cl32 0.00032 0.00001 0.00031

Cl6 moved by -0.01500 0.00002 0.00000
Na1 0.00097 -0.00003 0.00037
Na2 -0.00010 0.00021 0.00042
Na3 0.00038 -0.00033 -0.00024
Na4 0.00043 -0.00104 0.00133
Na5 -0.00010 0.00032 0.00000
Cu1 -0.00101 -0.00028 -0.00076
Cu2 0.00029 -0.00022 -0.00070
Cu3 -0.00041 0.00062 -0.00010
Cu4 -0.00008 -0.00061 0.00038
Li1 0.00017 0.00006 -0.00025
Li2 0.00035 0.00055 -0.00013
Li3 -0.00070 -0.00022 -0.00058
Li4 -0.00142 0.00066 -0.00011
Li5 0.00027 0.00014 -0.00064
Li6 -0.00041 -0.00031 -0.00080
Li7 -0.00026 -0.00036 -0.00074
Li8 -0.00042 0.00060 -0.00176
Li9 0.00167 -0.00054 -0.00044
Li10 -0.00399 -0.00004 -0.00132
Li11 -0.00314 -0.00057 0.00053
Li12 0.00034 0.00054 -0.00026
Li13 -0.00209 -0.00019 -0.00098
Li14 0.00021 -0.00111 0.00080
Li15 0.00262 0.00032 -0.00019
Li16 0.00003 0.00032 0.00136
Li17 -0.00414 0.00005 0.00108
Li18 -0.00295 -0.00101 0.00040
Li19 0.00251 0.00031 0.00006
Ag1 0.00012 -0.00042 -0.00062
Ag2 -0.00179 -0.00003 -0.00112
K1 -0.00079 0.00042 -0.00013
K2 0.00114 -0.00042 -0.00005
Cl1 0.00080 -0.00061 -0.00039
Cl2 -0.00586 -0.00414 0.00378
Cl3 -0.00084 0.00019 -0.00083
Cl4 0.00026 -0.00019 0.00093
Cl5 0.00047 0.00430 0.00116
Cl6 0.04431 0.00338 -0.00001
Cl7 -0.00283 -0.00443 -0.00314
Cl8 0.00045 0.00134 -0.00105
Cl9 -0.00079 0.00050 0.00025
Cl10 -0.00737 -0.00667 0.00301
Cl11 0.00009 -0.00060 -0.00091
Cl12 -0.00886 0.00255 -0.00198
Cl13 -0.00002 -0.00033 -0.00064
Cl14 -0.00028 0.00113 -0.00012
Cl15 0.00008 0.00093 0.00082
Cl16 -0.00548 0.00147 -0.00105
Cl17 0.00087 -0.00043 0.00198
Cl18 0.00000 0.00040 0.00036
Cl19 -0.00110 0.00022 0.00102
Cl20 0.00023 0.00343 -0.00203
Cl21 0.00065 -0.00031 0.00044
Cl22 -0.00017 0.00001 -0.00024
Cl23 0.00245 -0.00002 0.00434
Cl24 -0.00064 -0.00092 -0.00050
Cl25 -0.00103 0.00020 0.00050
Cl26 0.00062 -0.00047 0.00062
Cl27 -0.00220 -0.00301 -0.00217
Cl28 -0.00050 0.00046 -0.00035
Cl29 0.00003 0.00371 0.00150
Cl30 -0.00003 0.00013 0.00019
Cl31 -0.00113 0.00022 -0.00093
Cl32 0.00011 0.00016 0.00065

Cl6 moved by 0.00396 0.01447 -0.00001
Na1 0.00112 -0.00010 0.00067
Na2 -0.00015 -0.00145 0.00045
Na3 -0.00021 -0.00006 -0.00118
Na4 0.00062 -0.00079 0.00159
Na5 -0.00043 -0.00161 0.00000
Cu1 -0.00046 -0.00026 -0.00060
Cu2 0.00010 -0.00008 -0.00072
Cu3 -0.00034 0.00056 0.00059
Cu4 0.00040 -0.00063 -0.00020
Li1 -0.00005 0.00033 -0.00025
Li2 -0.00061 0.00086 -0.00149
Li3 0.00039 -0.00041 -0.00184
Li4 -0.00114 0.00050 -0.00013
Li5 0.00047 0.00004 -0.00109
Li6 -0.00059 -0.00048 -0.00078
Li7 0.00013 -0.00044 -0.00005
Li8 -0.00001 0.00023 -0.00007
Li9 -0.00076 0.00038 -0.00033
Li10 0.00057 0.00328 -0.00078
Li11 0.00192 0.00440 0.00098
Li12 0.00005 -0.00173 -0.00028
Li13 0.00038 0.00319 -0.00063
Li14 0.00090 -0.00058 0.00082
Li15 -0.00067 0.00047 -0.00073
Li16 -0.00018 -0.00258 0.00141
Li17 0.00073 0.00304 0.00074
Li18 0.00178 0.00601 -0.00013
Li19 -0.00053 0.00053 0.00014
Ag1 -0.00028 -0.00040 -0.00050
Ag2 -0.00009 -0.00013 0.00114
K1 -0.00003 0.00021 -0.00101
K2 -0.00011 -0.00004 0.00076
Cl1 0.00064 0.00254 -0.00042
Cl2 0.00572 0.00207 -0.00278
Cl3 -0.00016 0.00060 -0.00096
Cl4 0.00002 0.00084 0.00086
Cl5 -0.00303 0.00647 0.00274
Cl6 -0.01488 -0.04768 0.00002
Cl7 0.00310 0.00252 0.00306
Cl8 -0.00200 0.00444 -0.00437
Cl9 0.00022 -0.00028 -0.00018
Cl10 0.00845 0.00498 -0.00333
Cl11 -0.00072 -0.00096 -0.00147
Cl12 -0.00089 -0.00094 0.00008
Cl13 0.00007 -0.00055 -0.00048
Cl14 -0.00019 0.00168 -0.00005
Cl15 0.00020 0.00098 0.00071
Cl16 0.00059 -0.00109 -0.00060
Cl17 0.00071 -0.00029 0.00159
Cl18 0.00013 0.00080 0.00062
Cl19 -0.00080 0.00013 0.00039
Cl20 -0.00126 0.00323 -0.00379
Cl21 0.00060 -0.00071 0.00096
Cl22 -0.00050 -0.00003 0.00058
Cl23 0.00129 -0.00116 0.00221
Cl24 -0.00087 -0.00007 -0.00106
Cl25 0.00019 -0.00046 0.00035
Cl26 0.00103 0.00032 0.00096
Cl27 0.00281 0.00265 0.00454
Cl28 -0.00045 0.00035 -0.00024
Cl29 -0.00320 0.00555 0.00309
Cl30 0.00049 0.00050 0.00018
Cl31 -0.00039 0.00119 -0.00059
Cl32 0.00017 0.00007 0.00095

Cl6 moved by -0.00396 -0.01447 0.00001
Na1 0.00057 0.00016 -0.00018
Na2 0.00018 0.00096 0.00058
Na3 0.00015 -0.00043 0.00003
Na4 -0.00083 0.00036 0.00069
Na5 0.00025 0.00163 -0.00011
Cu1 -0.00058 -0.00043 -0.00051
Cu2 0.00027 -0.00024 -0.00077
Cu3 0.00044 0.00045 -0.00090
Cu4 -0.00178 -0.00010 0.00139
Li1 -0.00007 -0.00003 -0.00001
Li2 0.00041 0.00050 0.00019
Li3 0.00003 -0.00017 0.00061
Li4 -0.00118 0.00067 -0.00024
Li5 -0.00110 0.00064 0.00009
Li6 -0.00053 -0.00009 -0.00096
Li7 -0.00092 -0.00018 -0.00185
Li8 0.00048 0.00016 -0.00247
Li9 0.00084 -0.00057 -0.00155
Li10 -0.00110 -0.00355 -0.00089
Li11 -0.00136 -0.00422 0.00012
Li12 0.00085 0.00187 -0.00019
Li13 -0.00111 -0.00302 -0.00055
Li14 -0.00119 0.00047 0.00016
Li15 0.00164 -0.00051 0.00021
Li16 0.00064 0.00170 0.00124
Li17 -0.00105 -0.00312 0.00087
Li18 -0.00148 -0.00652 0.00076
Li19 0.00125 -0.00042 0.00060
Ag1 0.00010 -0.00032 -0.00061
Ag2 -0.00021 -0.00085 0.00106
K1 -0.00023 0.00033 0.00089
K2 0.00070 -0.00042 -0.00037
Cl1 -0.00035 -0.00212 -0.00034
Cl2 -0.00544 -0.00240 0.00348
Cl3 0.00004 -0.00072 -0.00074
Cl4 -0.00035 -0.00066 0.00094
Cl5 0.00511 -0.00667 -0.00381
Cl6 0.01520 0.04772 0.00015
Cl7 -0.00311 -0.00182 -0.00371
Cl8 0.00127 -0.00462 0.00444
Cl9 0.00019 0.00077 -0.00041
Cl10 -0.00785 -0.00494 0.00305
Cl11 -0.00070 0.00012 -0.00096
Cl12 -0.00075 0.00151 0.00003
Cl13 0.00007 -0.00029 -0.00045
Cl14 0.00029 0.00005 -0.00064
Cl15 0.00016 0.00079 0.00096
Cl16 0.00035 0.00106 -0.00066
Cl17 0.00062 -0.00036 0.00253
Cl18 0.00009 0.00020 0.00028
Cl19 -0.00092 0.00026 0.00102
Cl20 0.00006 -0.00214 0.00174
Cl21 0.00071 -0.00001 0.00103
Cl22 -0.00039 0.00006 -0.00040
Cl23 0.00183 0.00106 0.00219
Cl24 -0.00125 -0.00131 -0.00062
Cl25 -0.00012 0.00066 0.00017
Cl26 0.00070 -0.00109 0.00091
Cl27 -0.00387 -0.00282 -0.00313
Cl28 -0.00039 0.00051 -0.00054
Cl29 0.00423 -0.00583 -0.00358
Cl30 0.00071 -0.00086 0.00038
Cl31 -0.00042 -0.00093 -0.00059
Cl32 0.00026 0.00010 0.00001

Cl6 moved by 0.00303 0.00501 0.01381
Na1 0.00074 0.00030 -0.00051
Na2 0.00001 -0.00084 0.00058
Na3 -0.00036 -0.00035 -0.00180
Na4 -0.00008 -0.00012 0.00229
Na5 -0.00026 -0.00057 0.00043
Cu1 -0.00106 -0.00030 -0.00203
Cu2 0.00086 -0.00034 -0.00195
Cu3 0.00021 0.00107 -0.00103
Cu4 -0.00003 -0.00060 0.00030
Li1 0.00092 -0.00012 -0.00106
Li2 -0.00070 0.00071 -0.00189
Li3 0.00041 -0.00129 -0.00186
Li4 -0.00125 0.00045 -0.00112
Li5 0.00027 0.00012 -0.00084
Li6 -0.00054 -0.00039 -0.00154
Li7 -0.00054 -0.00013 -0.00164
Li8 0.00072 0.00104 -0.00169
Li9 -0.00022 0.00008 -0.00114
Li10 0.00120 0.00085 0.00340
Li11 0.00077 0.00069 0.00369
Li12 0.00030 -0.00058 0.00018
Li13 0.00111 0.00089 0.00163
Li14 -0.00009 0.00028 0.00175
Li15 -0.00066 -0.00007 0.00097
Li16 -0.00002 -0.00118 0.00178
Li17 -0.00066 0.00123 0.00417
Li18 0.00132 0.00312 0.00319
Li19 -0.00075 0.00020 0.00185
Ag1 -0.00020 -0.00027 -0.00136
Ag2 0.00127 -0.00097 0.00541
K1 0.00013 -0.00042 -0.00143
K2 0.00012 -0.00001 0.00013
Cl1 0.00025 0.00114 -0.00147
Cl2 -0.00019 -0.00091 -0.00087
Cl3 0.00010 0.00013 -0.00181
Cl4 -0.00027 0.00042 0.00138
Cl5 -0.00190 0.00550 0.00039
Cl6 -0.00983 -0.01705 -0.03599
Cl7 0.00551 0.00754 0.00288
Cl8 -0.00006 -0.00317 0.00084
Cl9 0.00020 0.00025 -0.00029
Cl10 0.00062 -0.00030 -0.00191
Cl11 -0.00246 -0.00067 0.00212
Cl12 0.00195 -0.00086 -0.00089
Cl13 0.00016 -0.00051 0.00030
Cl14 0.00001 0.00107 -0.00001
Cl15 -0.00017 0.00054 0.00151
Cl16 0.00285 -0.00086 -0.00236
Cl17 0.00077 -0.00070 0.00309
Cl18 0.00012 0.00061 0.00205
Cl19 -0.00116 -0.00009 0.00126
Cl20 -0.00087 -0.00468 -0.00010
Cl21 0.00120 -0.00066 0.00204
Cl22 -0.00031 0.00039 0.00121
Cl23 -0.00044 0.00004 0.01036
Cl24 -0.00120 -0.00052 -0.00047
Cl25 -0.00008 0.00007 0.00031
Cl26 0.00124 -0.00016 0.00189
Cl27 0.00370 0.00440 0.00430
Cl28 -0.00059 0.00074 0.00034
Cl29 -0.00230 0.00487 0.00093
Cl30 0.00059 -0.00009 0.00040
Cl31 -0.00040 0.00042 -0.00149
Cl32 0.00003 0.00052 0.00124

Cl6 moved by -0.00303 -0.00501 -0.01381
Na1 0.00095 -0.00023 0.00100
Na2 0.00001 0.00035 0.00043
Na3 0.00030 -0.00015 0.00066
Na4 -0.00013 -0.00030 -0.00002
Na5 0.00008 0.00059 -0.00054
Cu1 0.00001 -0.00039 0.00091
Cu2 -0.00050 0.00002 0.00048
Cu3 -0.00011 -0.00007 0.00072
Cu4 -0.00135 -0.00013 0.00087
Li1 -0.00103 0.00042 0.00080
Li2 0.00049 0.00065 0.00058
Li3 0.00001 0.00069 0.00063
Li4 -0.00107 0.00071 0.00075
Li5 -0.00091 0.00056 -0.00015
Li6 -0.00058 -0.00018 -0.00020
Li7 -0.00025 -0.00050 -0.00024
Li8 -0.00025 -0.00064 -0.00082
Li9 0.00029 -0.00027 -0.00073
Li10 -0.00135 -0.00124 -0.00448
Li11 -0.00044 -0.00132 -0.00264
Li12 0.00060 0.00070 -0.00064
Li13 -0.00195 -0.00069 -0.00275
Li14 -0.00020 -0.00038 -0.00077
Li15 0.00163 0.00003 -0.00148
Li16 0.00048 0.00032 0.00087
Li17 0.00046 -0.00132 -0.00262
Li18 -0.00073 -0.00271 -0.00255
Li19 0.00147 -0.00010 -0.00112
Ag1 0.00001 -0.00045 0.00024
Ag2 -0.00183 0.00012 -0.00367
K1 -0.00040 0.00097 0.00132
K2 0.00047 -0.00046 0.00025
Cl1 0.00005 -0.00072 0.00071
Cl2 0.00061 0.00063 0.00149
Cl3 -0.00022 -0.00026 0.00011
Cl4 -0.00006 -0.00024 0.00042
Cl5 0.00394 -0.00567 -0.00139
Cl6 0.01011 0.01696 0.03590
Cl7 -0.00563 -0.00702 -0.00356
Cl8 -0.00071 0.00307 -0.00088
Cl9 0.00021 0.00024 -0.00031
Cl10 -0.00023 0.00023 0.00171
Cl11 0.00109 -0.00017 -0.00462
Cl12 -0.00357 0.00142 0.00099
Cl13 -0.00001 -0.00034 -0.00121
Cl14 0.00008 0.00066 -0.00068
Cl15 0.00053 0.00124 0.00015
Cl16 -0.00194 0.00084 0.00112
Cl17 0.00057 0.00005 0.00102
Cl18 0.00010 0.00039 -0.00114
Cl19 -0.00056 0.00047 0.00015
Cl20 -0.00030 0.00582 -0.00190
Cl21 0.00012 -0.00007 -0.00004
Cl22 -0.00057 -0.00036 -0.00103
Cl23 0.00349 -0.00014 -0.00573
Cl24 -0.00092 -0.00087 -0.00121
Cl25 0.00016 0.00013 0.00021
Cl26 0.00049 -0.00061 -0.00003
Cl27 -0.00471 -0.00450 -0.00286
Cl28 -0.00024 0.00012 -0.00112
Cl29 0.00336 -0.00517 -0.00148
Cl30 0.00061 -0.00028 0.00015
Cl31 -0.00042 -0.00016 0.00030
Cl32 0.00040 -0.00034 -0.00028

Cl7 moved by 0.01500 -0.00002 0.00000
Na1 0.00082 -0.00024 0.00020
Na2 0.00185 0.00422 0.00079
Na3 0.00113 0.00011 -0.00169
Na4 -0.00009 -0.00053 0.00105
Na5 0.00038 -0.00033 0.00045
Cu1 -0.00019 -0.00014 -0.00092
Cu2 -0.00039 -0.00008 -0.00052
Cu3 0.00050 0.00011 -0.00009
Cu4 -0.00277 -0.00101 0.00085
Li1 -0.00027 0.00023 -0.00020
Li2 -0.00022 0.00075 -0.00053
Li3 0.00042 -0.00034 -0.00057
Li4 -0.00094 0.00041 0.00001
Li5 -0.00042 0.00034 -0.00040
Li6 -0.00058 -0.00026 -0.00078
Li7 -0.00053 -0.00031 -0.00093
Li8 0.00055 0.00010 -0.00112
Li9 -0.00009 -0.00003 -0.00074
Li10 -0.00080 0.00006 -0.00143
Li11 0.00015 -0.00097 0.00064
Li12 0.00034 0.00012 -0.00027
Li13 0.00050 0.00005 -0.00057
Li14 -0.00128 0.00025 0.00033
Li15 0.00001 0.00013 -0.00003
Li16 -0.00001 0.00024 0.00111
Li17 -0.00197 -0.00009 0.00133
Li18 0.00189 0.00064 -0.00151
Li19 0.00375 -0.00003 -0.00003
Ag1 -0.00037 -0.00027 -0.00047
Ag2 0.00335 0.01198 -0.00079
K1 0.01021 -0.00309 -0.00730
K2 -0.00011 0.00057 -0.00020
Cl1 -0.00032 -0.00082 0.00032
Cl2 -0.00071 -0.00019 -0.00118
Cl3 0.00467 0.00330 -0.00335
Cl4 -0.00031 0.00019 0.00089
Cl5 0.00662 -0.00151 0.00040
Cl6 0.00301 0.00242 0.00467
Cl7 -0.04068 -0.01312 0.01076
Cl8 -0.00025 -0.00019 0.00038
Cl9 0.00840 -0.00100 0.00057
Cl10 0.00073 -0.00013 -0.00018
Cl11 0.00222 0.00040 -0.00298
Cl12 0.00014 0.00009 -0.00036
Cl13 -0.00077 -0.00052 -0.00063
Cl14 0.00050 0.00076 -0.00024
Cl15 0.00061 0.00106 0.00065
Cl16 0.00047 -0.00315 -0.00194
Cl17 0.00044 -0.00005 0.00196
Cl18 0.00012 0.00194 0.00248
Cl19 -0.00074 0.00021 0.00062
Cl20 -0.00153 -0.00022 -0.00098
Cl21 0.00073 -0.00043 0.00090
Cl22 -0.00092 -0.00011 -0.00026
Cl23 0.00135 -0.00008 0.00261
Cl24 -0.00114 -0.00133 -0.00110
Cl25 0.00012 0.00002 0.00003
Cl26 0.00094 -0.00039 0.00080
Cl27 -0.00031 0.00001 0.00083
Cl28 0.00052 0.00033 -0.00081
Cl29 0.00013 0.00012 -0.00036
Cl30 0.00075 -0.00018 -0.00004
Cl31 0.00012 -0.00008 -0.00069
Cl32 0.00030 0.00004 0.00061

Cl7 moved by -0.01500 0.00002 0.00000
Na1 0.00087 0.00031 0.00029
Na2 -0.00176 -0.00469 0.00023
Na3 -0.00125 -0.00058 0.00047
Na4 -0.00012 0.00011 0.00123
Na5 -0.00058 0.00034 -0.00056
Cu1 -0.00084 -0.00055 -0.00021
Cu2 0.00076 -0.00024 -0.00095
Cu3 -0.00041 0.00089 -0.00021
Cu4 0.00139 0.00030 0.00033
Li1 0.00015 0.00007 -0.00006
Li2 0.00002 0.00060 -0.00077
Li3 0.00000 -0.00025 -0.00067
Li4 -0.00138 0.00076 -0.00038
Li5 -0.00022 0.00035 -0.00059
Li6 -0.00055 -0.00031 -0.00097
Li7 -0.00025 -0.00032 -0.00096
Li8 -0.00007 0.00030 -0.00141
Li9 0.00017 -0.00016 -0.00115
Li10 0.00028 -0.00033 -0.00023
Li11 0.00015 0.00020 0.00042
Li12 0.00057 0.00002 -0.00019
Li13 -0.00125 0.00013 -0.00060
Li14 0.00100 -0.00034 0.00064
Li15 0.00096 -0.00017 -0.00049
Li16 0.00048 -0.00111 0.00154
Li17 0.00167 0.00000 0.00026
Li18 -0.00120 -0.00012 0.00223
Li19 -0.00346 0.00028 0.00112
Ag1 0.00019 -0.00045 -0.00065
Ag2 -0.00381 -0.01285 0.00294
K1 -0.01000 0.00344 0.00674
K2 0.00069 -0.00104 0.00058
Cl1 0.00060 0.00125 -0.00110
Cl2 0.00110 -0.00012 0.00179
Cl3 -0.00486 -0.00350 0.00171
Cl4 -0.00002 -0.00002 0.00091
Cl5 -0.00450 0.00137 -0.00137
Cl6 -0.00265 -0.00247 -0.00440
Cl7 0.04083 0.01374 -0.01134
Cl8 -0.00051 0.00008 -0.00039
Cl9 -0.00822 0.00154 -0.00121
Cl10 -0.00028 0.00011 -0.00004
Cl11 -0.00363 -0.00122 0.00052
Cl12 -0.00174 0.00047 0.00049
Cl13 0.00093 -0.00033 -0.00026
Cl14 -0.00041 0.00097 -0.00046
Cl15 -0.00025 0.00071 0.00101
Cl16 0.00048 0.00314 0.00067
Cl17 0.00089 -0.00060 0.00215
Cl18 0.00011 -0.00093 -0.00158
Cl19 -0.00097 0.00017 0.00079
Cl20 0.00035 0.00132 -0.00102
Cl21 0.00059 -0.00029 0.00110
Cl22 0.00003 0.00015 0.00045
Cl23 0.00175 -0.00001 0.00183
Cl24 -0.00099 -0.00005 -0.00057
Cl25 -0.00005 0.00018 0.00049
Cl26 0.00078 -0.00039 0.00106
Cl27 -0.00081 -0.00021 0.00052
Cl28 -0.00135 0.00053 0.00002
Cl29 0.00097 -0.00047 -0.00019
Cl30 0.00046 -0.00019 0.00060
Cl31 -0.00094 0.00033 -0.00048
Cl32 0.00013 0.00013 0.00035

Cl7 moved by 0.00396 0.01447 -0.00001
Na1 0.00037 -0.00135 0.00002
Na2 0.00449 0.01995 0.00200
Na3 0.00015 0.00231 -0.00129
Na4 -0.00065 -0.00202 0.00125
Na5 -0.00029 -0.00018 0.00120
Cu1 -0.00012 -0.00019 -0.00142
Cu2 -0.00046 0.00011 -0.00012
Cu3 0.00007 -0.00062 -0.00044
Cu4 -0.00149 -0.00017 -0.00040
Li1 -0.00047 0.00032 -0.00068
Li2 0.00001 0.00077 -0.00078
Li3 0.00018 -0.00026 -0.00066
Li4 -0.00159 0.00072 0.00068
Li5 -0.00035 0.00014 -0.00037
Li6 -0.00004 -0.00033 0.00020
Li7 -0.00039 -0.00046 -0.00074
Li8 0.00026 0.00013 -0.00115
Li9 -0.00002 0.00013 -0.00095
Li10 -0.00085 0.00019 -0.00202
Li11 -0.00019 -0.00229 0.00062
Li12 0.00097 -0.00006 0.00074
Li13 -0.00034 0.00019 -0.00196
Li14 -0.00083 0.00033 0.00128
Li15 0.00162 -0.00037 -0.00107
Li16 0.00117 -0.00129 0.00131
Li17 -0.00124 0.00063 0.00104
Li18 0.00199 0.00331 0.00186
Li19 -0.00009 0.00391 0.00126
Ag1 0.00017 -0.00055 -0.00104
Ag2 0.01380 0.04082 -0.00526
K1 0.00030 0.00149 -0.00052
K2 0.00118 -0.00082 0.00042
Cl1 -0.00130 0.00375 -0.00376
Cl2 0.00007 -0.00138 -0.00014
Cl3 0.00544 0.00244 -0.00365
Cl4 0.00000 0.00005 0.00020
Cl5 0.00051 -0.00091 -0.00068
Cl6 0.00555 0.00153 0.00767
Cl7 -0.02408 -0.08332 0.00061
Cl8 -0.00050 -0.00048 -0.00013
Cl9 0.00094 -0.00143 0.00001
Cl10 -0.00004 0.00086 -0.00013
Cl11 0.00384 0.00052 -0.00402
Cl12 -0.00058 -0.00046 0.00003
Cl13 -0.00229 0.00268 -0.00652
Cl14 0.00020 0.00146 -0.00008
Cl15 0.00034 0.00167 0.00045
Cl16 -0.00644 0.00589 0.00585
Cl17 0.00077 0.00033 0.00195
Cl18 0.00153 0.00237 0.00438
Cl19 -0.00073 0.00061 0.00061
Cl20 -0.00125 -0.00172 -0.00126
Cl21 0.00067 -0.00040 0.00113
Cl22 -0.00059 -0.00072 0.00013
Cl23 0.00153 -0.00012 0.00305
Cl24 -0.00200 0.00076 0.00005
Cl25 0.00001 0.00004 0.00076
Cl26 0.00086 -0.00038 0.00075
Cl27 -0.00041 0.00054 0.00077
Cl28 -0.00037 0.00002 -0.00022
Cl29 0.00078 0.00067 -0.00026
Cl30 0.00066 -0.00020 -0.00018
Cl31 -0.00055 0.00105 -0.00073
Cl32 0.00017 -0.00024 0.00044

Cl7 moved by -0.00396 -0.01447 0.00001
Na1 0.00132 0.00142 0.00046
Na2 -0.00483 -0.02215 -0.00114
Na3 -0.00021 -0.00281 0.00015
Na4 0.00043 0.00160 0.00103
Na5 0.00010 0.00019 -0.00131
Cu1 -0.00092 -0.00049 0.00031
Cu2 0.00082 -0.00043 -0.00136
Cu3 0.00004 0.00162 0.00013
Cu4 0.00012 -0.00057 0.00159
Li1 0.00035 -0.00002 0.00042
Li2 -0.00022 0.00059 -0.00053
Li3 0.00024 -0.00033 -0.00057
Li4 -0.00073 0.00045 -0.00105
Li5 -0.00028 0.00055 -0.00062
Li6 -0.00108 -0.00024 -0.00193
Li7 -0.00040 -0.00017 -0.00115
Li8 0.00022 0.00026 -0.00137
Li9 0.00009 -0.00031 -0.00093
Li10 0.00033 -0.00046 0.00035
Li11 0.00049 0.00153 0.00046
Li12 -0.00007 0.00019 -0.00121
Li13 -0.00040 0.00000 0.00080
Li14 0.00055 -0.00043 -0.00030
Li15 -0.00065 0.00033 0.00055
Li16 -0.00071 0.00041 0.00134
Li17 0.00093 -0.00070 0.00057
Li18 -0.00137 -0.00279 -0.00124
Li19 0.00082 -0.00381 -0.00051
Ag1 -0.00035 -0.00017 -0.00008
Ag2 -0.01306 -0.03860 0.00695
K1 -0.00064 -0.00092 0.00046
K2 -0.00059 0.00036 -0.00004
Cl1 0.00162 -0.00338 0.00306
Cl2 0.00031 0.00107 0.00075
Cl3 -0.00566 -0.00261 0.00200
Cl4 -0.00033 0.00012 0.00160
Cl5 0.00147 0.00083 -0.00033
Cl6 -0.00511 -0.00160 -0.00730
Cl7 0.02358 0.08260 -0.00079
Cl8 -0.00026 0.00037 0.00012
Cl9 -0.00049 0.00191 -0.00060
Cl10 0.00048 -0.00089 -0.00009
Cl11 -0.00518 -0.00134 0.00154
Cl12 -0.00100 0.00101 0.00008
Cl13 0.00239 -0.00347 0.00550
Cl14 -0.00010 0.00028 -0.00061
Cl15 0.00002 0.00010 0.00122
Cl16 0.00722 -0.00581 -0.00699
Cl17 0.00057 -0.00098 0.00216
Cl18 -0.00133 -0.00139 -0.00353
Cl19 -0.00099 -0.00022 0.00080
Cl20 0.00005 0.00269 -0.00075
Cl21 0.00064 -0.00032 0.00087
Cl22 -0.00029 0.00076 0.00006
Cl23 0.00158 0.00002 0.00139
Cl24 -0.00011 -0.00216 -0.00173
Cl25 0.00007 0.00016 -0.00024
Cl26 0.00087 -0.00039 0.00111
Cl27 -0.00070 -0.00075 0.00058
Cl28 -0.00047 0.00084 -0.00055
Cl29 0.00032 -0.00103 -0.00029
Cl30 0.00055 -0.00017 0.00073
Cl31 -0.00026 -0.00079 -0.00045
Cl32 0.00026 0.00041 0.00052

Cl7 moved by 0.00303 0.00501 0.01381
Na1 0.00049 -0.00049 0.00038
Na2 0.00205 0.00898 0.00259
Na3 -0.00105 0.00111 -0.00083
Na4 -0.00040 -0.00081 0.00160
Na5 0.00028 0.00071 -0.00030
Cu1 -0.00021 -0.00070 -0.00194
Cu2 0.00001 0.00003 -0.00087
Cu3 -0.00014 0.00033 -0.00010
Cu4 -0.00123 -0.00056 0.00139
Li1 -0.00045 0.00009 -0.00117
Li2 0.00031 0.00060 -0.00148
Li3 0.00007 -0.00025 -0.00155
Li4 -0.00095 0.00096 -0.00066
Li5 -0.00036 0.00029 -0.00105
Li6 -0.00063 -0.00010 -0.00143
Li7 -0.00038 -0.00036 -0.00155
Li8 -0.00028 0.00030 -0.00259
Li9 0.00096 -0.00026 -0.00194
Li10 -0.00068 -0.00005 -0.00218
Li11 0.00006 -0.00115 0.00076
Li12 0.00039 0.00020 -0.00071
Li13 -0.00037 -0.00090 -0.00174
Li14 -0.00035 0.00011 0.00050
Li15 0.00110 -0.00023 -0.00076
Li16 0.00022 -0.00044 0.00214
Li17 -0.00114 0.00022 0.00198
Li18 -0.00127 0.00183 -0.00004
Li19 -0.00010 0.00145 0.00398
Ag1 0.00016 -0.00052 -0.00083
Ag2 0.00326 0.01007 -0.00096
K1 -0.00527 0.00236 0.00478
K2 0.00039 -0.00009 0.00102
Cl1 0.00034 -0.00165 -0.00020
Cl2 -0.00146 0.00001 0.00749
Cl3 -0.00027 -0.00062 -0.00191
Cl4 -0.00013 -0.00028 0.00162
Cl5 0.00303 -0.00085 -0.00139
Cl6 0.00498 0.00334 0.00498
Cl7 -0.00257 -0.03190 -0.02455
Cl8 0.00005 -0.00036 0.00079
Cl9 0.00321 -0.00053 -0.00150
Cl10 0.00030 0.00022 -0.00068
Cl11 -0.00029 -0.00066 -0.00197
Cl12 -0.00095 0.00015 0.00018
Cl13 0.00020 -0.00173 -0.00006
Cl14 0.00012 0.00088 -0.00088
Cl15 0.00025 0.00095 0.00099
Cl16 -0.00326 0.00478 0.00164
Cl17 0.00055 0.00004 0.00251
Cl18 0.00234 0.00411 0.00477
Cl19 -0.00079 0.00032 0.00178
Cl20 -0.00065 0.00037 -0.00208
Cl21 0.00061 -0.00021 0.00160
Cl22 -0.00094 -0.00016 0.00175
Cl23 0.00187 0.00022 0.00367
Cl24 -0.00157 0.00028 -0.00089
Cl25 -0.00008 0.00040 0.00105
Cl26 0.00077 -0.00051 0.00150
Cl27 -0.00035 0.00014 0.00151
Cl28 -0.00076 0.00042 0.00019
Cl29 0.00050 0.00018 0.00014
Cl30 0.00047 -0.00040 0.00069
Cl31 -0.00045 0.00039 -0.00041
Cl32 0.00044 -0.00013 0.00128

Cl7 moved by -0.00303 -0.00501 -0.01381
Na1 0.00120 0.00056 0.00011
Na2 -0.00206 -0.00971 -0.00149
Na3 0.00087 -0.00158 -0.00054
Na4 0.00019 0.00037 0.00067
Na5 -0.00046 -0.00068 0.00020
Cu1 -0.00083 0.00002 0.00083
Cu2 0.00035 -0.00035 -0.00061
Cu3 0.00023 0.00068 -0.00021
Cu4 -0.00015 -0.00017 -0.00021
Li1 0.00034 0.00021 0.00091
Li2 -0.00052 0.00076 0.00018
Li3 0.00035 -0.00035 0.00032
Li4 -0.00137 0.00020 0.00029
Li5 -0.00027 0.00040 0.00006
Li6 -0.00049 -0.00047 -0.00032
Li7 -0.00041 -0.00026 -0.00034
Li8 0.00074 0.00010 0.00005
Li9 -0.00087 0.00007 0.00006
Li10 0.00016 -0.00021 0.00052
Li11 0.00023 0.00038 0.00032
Li12 0.00051 -0.00006 0.00026
Li13 -0.00037 0.00107 0.00058
Li14 0.00006 -0.00021 0.00049
Li15 -0.00013 0.00018 0.00025
Li16 0.00024 -0.00044 0.00051
Li17 0.00084 -0.00029 -0.00037
Li18 0.00203 -0.00133 0.00089
Li19 0.00068 -0.00130 -0.00317
Ag1 -0.00035 -0.00020 -0.00029
Ag2 -0.00361 -0.01107 0.00297
K1 0.00519 -0.00185 -0.00497
K2 0.00019 -0.00037 -0.00064
Cl1 -0.00006 0.00208 -0.00058
Cl2 0.00179 -0.00032 -0.00667
Cl3 0.00018 0.00051 0.00018
Cl4 -0.00020 0.00045 0.00018
Cl5 -0.00105 0.00076 0.00037
Cl6 -0.00454 -0.00333 -0.00468
Cl7 0.00259 0.03276 0.02381
Cl8 -0.00081 0.00024 -0.00080
Cl9 -0.00278 0.00103 0.00092
Cl10 0.00014 -0.00025 0.00046
Cl11 -0.00116 -0.00019 -0.00045
Cl12 -0.00064 0.00040 -0.00007
Cl13 -0.00003 0.00089 -0.00082
Cl14 -0.00002 0.00086 0.00020
Cl15 0.00011 0.00081 0.00068
Cl16 0.00414 -0.00475 -0.00291
Cl17 0.00079 -0.00070 0.00160
Cl18 -0.00218 -0.00320 -0.00396
Cl19 -0.00094 0.00006 -0.00036
Cl20 -0.00052 0.00074 0.00007
Cl21 0.00071 -0.00051 0.00040
Cl22 0.00007 0.00019 -0.00158
Cl23 0.00124 -0.00032 0.00077
Cl24 -0.00054 -0.00167 -0.00079
Cl25 0.00015 -0.00020 -0.00053
Cl26 0.00096 -0.00027 0.00036
Cl27 -0.00076 -0.00034 -0.00016
Cl28 -0.00008 0.00044 -0.00096
Cl29 0.00059 -0.00053 -0.00070
Cl30 0.00073 0.00003 -0.00014
Cl31 -0.00037 -0.00013 -0.00077
Cl32 -0.00002 0.00031 -0.00032

Cl8 moved by 0.01500 -0.00002 0.00000
Na1 0.00069 0.00013 0.00039
Na2 -0.00032 -0.00016 0.00014
Na3 -0.00022 -0.00025 -0.00055
Na4 -0.00055 -0.00001 0.00133
Na5 -0.00220 -0.00037 0.00008
Cu1 0.00047 -0.00061 -0.00023
Cu2 0.00021 -0.00008 -0.00101
Cu3 0.00040 0.00036 0.00013
Cu4 -0.00082 -0.00030 0.00071
Li1 -0.00062 0.00034 0.00012
Li2 -0.00004 0.00043 -0.00053
Li3 0.00030 -0.00072 -0.00068
Li4 -0.00049 0.00021 0.00044
Li5 -0.00063 0.00147 -0.00077
Li6 -0.00211 0.00020 -0.00136
Li7 0.00227 -0.00025 -0.00139
Li8 0.00441 -0.00016 -0.00199
Li9 -0.00215 -0.00063 -0.00071
Li10 0.00275 -0.00036 -0.00090
Li11 0.00024 -0.00082 0.00065
Li12 0.00341 -0.00061 -0.00015
Li13 -0.00063 0.00117 -0.00087
Li14 0.00260 -0.00004 0.00067
Li15 0.00048 -0.00048 -0.00035
Li16 0.00125 -0.00055 0.00128
Li17 0.00052 -0.00048 0.00137
Li18 0.00270 0.00046 -0.00087
Li19 -0.00103 0.00036 -0.00004
Ag1 -0.00058 -0.00021 -0.00095
Ag2 -0.00020 -0.00040 0.00096
K1 0.00010 0.00017 -0.00011
K2 0.00020 -0.00023 0.00021
Cl1 0.00176 0.00331 0.00274
Cl2 0.00793 -0.00267 0.00203
Cl3 0.00085 -0.00016 -0.00126
Cl4 0.00522 0.00424 -0.00236
Cl5 0.00007 -0.00012 -0.00281
Cl6 -0.00066 -0.00153 0.00120
Cl7 0.00015 0.00019 0.00020
Cl8 -0.04348 0.00181 0.00350
Cl9 0.00038 0.00024 -0.00052
Cl10 -0.00032 0.00035 -0.00022
Cl11 -0.00096 -0.00021 -0.00117
Cl12 0.00456 0.00420 -0.00292
Cl13 0.00024 -0.00043 -0.00074
Cl14 0.00009 0.00077 -0.00052
Cl15 0.00035 0.00067 0.00149
Cl16 0.00114 -0.00030 -0.00068
Cl17 -0.00037 -0.00023 0.00043
Cl18 0.00017 0.00048 0.00021
Cl19 0.00034 0.00005 0.00021
Cl20 -0.00045 0.00061 -0.00086
Cl21 0.00210 0.00236 0.00408
Cl22 -0.00087 0.00049 -0.00005
Cl23 0.00196 -0.00385 0.00046
Cl24 -0.00142 -0.00070 -0.00056
Cl25 0.00069 -0.00017 0.00034
Cl26 0.00015 -0.00213 0.00204
Cl27 -0.00111 0.00062 0.00068
Cl28 -0.00018 0.00048 -0.00030
Cl29 0.00113 -0.00041 -0.00026
Cl30 0.00944 -0.00271 0.00215
Cl31 -0.00028 -0.00270 -0.00192
Cl32 0.00095 -0.00020 0.00041

Cl8 moved by -0.01500 0.00002 0.00000
Na1 0.00099 -0.00007 0.00010
Na2 0.00034 -0.00033 0.00088
Na3 0.00015 -0.00024 -0.00061
Na4 0.00035 -0.00041 0.00095
Na5 0.00201 0.00040 -0.00018
Cu1 -0.00151 -0.00007 -0.00089
Cu2 0.00016 -0.00024 -0.00047
Cu3 -0.00030 0.00064 -0.00042
Cu4 -0.00055 -0.00044 0.00047
Li1 0.00050 -0.00003 -0.00039
Li2 -0.00017 0.00092 -0.00077
Li3 0.00012 0.00014 -0.00056
Li4 -0.00185 0.00095 -0.00081
Li5 0.00001 -0.00078 -0.00023
Li6 0.00099 -0.00077 -0.00040
Li7 -0.00295 -0.00042 -0.00031
Li8 -0.00445 0.00071 -0.00016
Li9 0.00223 0.00043 -0.00118
Li10 -0.00326 0.00014 -0.00076
Li11 0.00006 0.00007 0.00042
Li12 -0.00252 0.00071 -0.00031
Li13 -0.00012 -0.00099 -0.00030
Li14 -0.00247 -0.00018 0.00001
Li15 0.00049 0.00042 -0.00017
Li16 -0.00079 -0.00033 0.00137
Li17 -0.00081 0.00041 0.00023
Li18 -0.00219 0.00011 0.00132
Li19 0.00175 -0.00024 0.00081
Ag1 0.00040 -0.00052 -0.00017
Ag2 -0.00013 -0.00057 0.00119
K1 -0.00037 0.00037 -0.00001
K2 0.00039 -0.00023 0.00017
Cl1 -0.00148 -0.00292 -0.00354
Cl2 -0.00775 0.00244 -0.00144
Cl3 -0.00097 0.00002 -0.00046
Cl4 -0.00564 -0.00416 0.00423
Cl5 0.00190 0.00003 0.00187
Cl6 0.00102 0.00141 -0.00094
Cl7 -0.00011 0.00051 -0.00080
Cl8 0.04278 -0.00194 -0.00362
Cl9 0.00003 0.00024 -0.00008
Cl10 0.00076 -0.00038 0.00000
Cl11 -0.00046 -0.00063 -0.00127
Cl12 -0.00607 -0.00356 0.00297
Cl13 -0.00009 -0.00041 -0.00019
Cl14 0.00000 0.00097 -0.00016
Cl15 0.00000 0.00110 0.00018
Cl16 -0.00022 0.00029 -0.00059
Cl17 0.00172 -0.00042 0.00362
Cl18 0.00004 0.00052 0.00068
Cl19 -0.00207 0.00034 0.00122
Cl20 -0.00073 0.00046 -0.00115
Cl21 -0.00078 -0.00305 -0.00205
Cl22 -0.00001 -0.00046 0.00023
Cl23 0.00116 0.00375 0.00397
Cl24 -0.00070 -0.00069 -0.00111
Cl25 -0.00062 0.00037 0.00019
Cl26 0.00156 0.00138 -0.00020
Cl27 0.00000 -0.00082 0.00067
Cl28 -0.00066 0.00039 -0.00048
Cl29 -0.00004 0.00005 -0.00030
Cl30 -0.00801 0.00226 -0.00154
Cl31 -0.00055 0.00296 0.00074
Cl32 -0.00053 0.00036 0.00056

Cl8 moved by 0.00396 0.01447 -0.00001
Na1 0.00087 0.00021 0.00022
Na2 -0.00032 -0.00006 -0.00021
Na3 -0.00003 -0.00043 -0.00050
Na4 0.00042 -0.00044 0.00073
Na5 -0.00113 0.00030 -0.00032
Cu1 -0.00052 -0.00087 -0.00176
Cu2 0.00079 -0.00037 0.00041
Cu3 0.00008 0.00050 -0.00004
Cu4 -0.00065 -0.00025 0.00051
Li1 0.00084 -0.00018 -0.00068
Li2 -0.00057 -0.00092 -0.00064
Li3 -0.00019 -0.00206 -0.00061
Li4 -0.00126 0.00047 0.00100
Li5 0.00068 -0.00013 -0.00030
Li6 -0.00137 0.00001 -0.00033
Li7 0.00027 0.00255 -0.00098
Li8 0.00101 0.00330 -0.00124
Li9 -0.00082 0.00025 -0.00135
Li10 0.00048 0.00279 -0.00111
Li11 -0.00026 -0.00209 0.00050
Li12 0.00052 0.00008 -0.00013
Li13 0.00059 -0.00036 -0.00034
Li14 0.00068 0.00298 0.00045
Li15 0.00012 -0.00173 -0.00023
Li16 0.00044 -0.00070 0.00014
Li17 -0.00037 -0.00007 0.00195
Li18 0.00103 0.00338 0.00026
Li19 -0.00028 0.00042 0.00093
Ag1 -0.00064 -0.00006 -0.00131
Ag2 0.00021 -0.00063 0.00190
K1 -0.00022 0.00019 -0.00015
K2 0.00029 -0.00031 0.00025
Cl1 0.00329 0.00305 0.00376
Cl2 0.00016 -0.00126 0.00038
Cl3 0.00007 -0.00055 -0.00079
Cl4 0.00533 0.00284 -0.00240
Cl5 0.00064 -0.00130 -0.00040
Cl6 -0.00139 0.00449 -0.00439
Cl7 -0.00008 -0.00008 -0.00031
Cl8 -0.01000 -0.04011 0.00205
Cl9 0.00019 0.00012 -0.00056
Cl10 0.00049 0.00099 -0.00012
Cl11 -0.00064 -0.00041 -0.00157
Cl12 0.00441 0.00271 -0.00283
Cl13 0.00009 -0.00040 -0.00085
Cl14 -0.00003 0.00082 -0.00022
Cl15 -0.00005 0.00041 0.00068
Cl16 0.00045 0.00067 -0.00073
Cl17 0.00047 -0.00123 0.00155
Cl18 0.00011 0.00050 0.00075
Cl19 -0.00076 -0.00034 0.00072
Cl20 -0.00046 0.00112 -0.00102
Cl21 0.00360 0.00213 0.00521
Cl22 -0.00021 0.00102 0.00001
Cl23 -0.00205 0.00561 0.00547
Cl24 -0.00121 -0.00071 -0.00036
Cl25 -0.00006 0.00091 0.00028
Cl26 -0.00100 0.00485 -0.00371
Cl27 0.00000 0.00217 0.00066
Cl28 -0.00040 0.00147 -0.00060
Cl29 0.00049 0.00069 -0.00031
Cl30 0.00055 -0.00142 0.00031
Cl31 -0.00296 0.00434 0.00194
Cl32 0.00029 0.00111 0.00043

Cl8 moved by -0.00396 -0.01447 0.00001
Na1 0.00082 -0.00014 0.00028
Na2 0.00036 -0.00044 0.00123
Na3 -0.00004 -0.00007 -0.00065
Na4 -0.00063 0.00001 0.00155
Na5 0.00095 -0.00029 0.00021
Cu1 -0.00051 0.00019 0.00064
Cu2 -0.00043 0.00005 -0.00190
Cu3 0.00002 0.00050 -0.00025
Cu4 -0.00072 -0.00048 0.00066
Li1 -0.00096 0.00049 0.00041
Li2 0.00036 0.00228 -0.00067
Li3 0.00062 0.00147 -0.00063
Li4 -0.00107 0.00069 -0.00137
Li5 -0.00131 0.00080 -0.00069
Li6 0.00025 -0.00059 -0.00141
Li7 -0.00106 -0.00317 -0.00091
Li8 -0.00052 -0.00291 -0.00130
Li9 0.00089 -0.00043 -0.00053
Li10 -0.00078 -0.00223 -0.00059
Li11 0.00056 0.00133 0.00057
Li12 0.00020 -0.00061 -0.00036
Li13 -0.00133 0.00055 -0.00083
Li14 -0.00098 -0.00307 0.00053
Li15 0.00085 0.00169 -0.00029
Li16 0.00002 -0.00018 0.00251
Li17 0.00007 0.00001 -0.00035
Li18 -0.00042 -0.00285 0.00035
Li19 0.00099 -0.00030 -0.00018
Ag1 0.00045 -0.00066 0.00019
Ag2 -0.00053 -0.00034 0.00027
K1 -0.00005 0.00035 0.00003
K2 0.00029 -0.00016 0.00013
Cl1 -0.00306 -0.00266 -0.00459
Cl2 0.00025 0.00093 0.00027
Cl3 -0.00019 0.00042 -0.00091
Cl4 -0.00576 -0.00269 0.00426
Cl5 0.00135 0.00121 -0.00056
Cl6 0.00170 -0.00452 0.00455
Cl7 0.00011 0.00078 -0.00029
Cl8 0.00924 0.03985 -0.00203
Cl9 0.00023 0.00036 -0.00004
Cl10 -0.00004 -0.00102 -0.00010
Cl11 -0.00078 -0.00043 -0.00087
Cl12 -0.00592 -0.00212 0.00289
Cl13 0.00006 -0.00044 -0.00008
Cl14 0.00012 0.00093 -0.00046
Cl15 0.00040 0.00137 0.00098
Cl16 0.00046 -0.00070 -0.00053
Cl17 0.00087 0.00059 0.00252
Cl18 0.00011 0.00050 0.00015
Cl19 -0.00096 0.00072 0.00069
Cl20 -0.00072 -0.00004 -0.00099
Cl21 -0.00224 -0.00283 -0.00315
Cl22 -0.00068 -0.00099 0.00018
Cl23 0.00508 -0.00563 -0.00097
Cl24 -0.00091 -0.00067 -0.00132
Cl25 0.00013 -0.00072 0.00025
Cl26 0.00277 -0.00571 0.00566
Cl27 -0.00111 -0.00237 0.00069
Cl28 -0.00043 -0.00062 -0.00018
Cl29 0.00061 -0.00104 -0.00025
Cl30 0.00061 0.00107 0.00023
Cl31 0.00219 -0.00414 -0.00317
Cl32 0.00014 -0.00093 0.00053

Cl8 moved by 0.00303 0.00501 0.01381
Na1 0.00152 -0.00014 -0.00055
Na2 -0.00029 -0.00034 -0.00069
Na3 0.00003 -0.00033 -0.00122
Na4 0.00033 -0.00042 0.00082
Na5 -0.00105 -0.00006 0.00101
Cu1 -0.00023 -0.00131 -0.00152
Cu2 0.00030 0.00002 -0.00116
Cu3 -0.00061 0.00076 -0.00198
Cu4 0.00061 -0.00063 -0.00039
Li1 0.00057 -0.00003 -0.00032
Li2 -0.00029 0.00017 -0.00021
Li3 -0.00005 -0.00091 -0.00008
Li4 -0.00064 0.00129 -0.00028
Li5 -0.00016 0.00053 0.00062
Li6 -0.00085 -0.00019 -0.00092
Li7 -0.00008 0.00079 0.00159
Li8 -0.00027 0.00161 0.00227
Li9 -0.00077 -0.00019 0.00020
Li10 0.00017 0.00071 0.00215
Li11 0.00001 -0.00097 0.00091
Li12 0.00075 -0.00006 0.00295
Li13 -0.00026 0.00036 0.00048
Li14 0.00051 0.00098 0.00343
Li15 0.00028 -0.00060 0.00023
Li16 0.00039 -0.00147 0.00005
Li17 0.00032 0.00074 0.00050
Li18 0.00002 0.00158 0.00155
Li19 0.00015 0.00023 0.00030
Ag1 -0.00076 -0.00023 -0.00185
Ag2 -0.00011 -0.00017 0.00030
K1 -0.00034 0.00028 -0.00131
K2 0.00022 -0.00020 -0.00045
Cl1 0.00396 0.00463 0.00337
Cl2 0.00281 -0.00135 -0.00063
Cl3 -0.00016 -0.00010 -0.00075
Cl4 -0.00029 -0.00051 -0.00039
Cl5 -0.00188 0.00023 0.00847
Cl6 0.00050 -0.00311 0.00098
Cl7 0.00035 -0.00003 0.00055
Cl8 -0.00520 -0.01264 -0.03891
Cl9 -0.00021 -0.00022 0.00027
Cl10 0.00013 0.00037 0.00021
Cl11 -0.00073 -0.00104 -0.00027
Cl12 -0.00094 -0.00030 -0.00118
Cl13 -0.00013 -0.00063 0.00012
Cl14 -0.00011 0.00140 0.00052
Cl15 0.00061 0.00046 0.00154
Cl16 0.00040 0.00010 -0.00053
Cl17 -0.00048 -0.00091 0.00984
Cl18 -0.00007 0.00083 0.00117
Cl19 -0.00105 0.00014 0.00067
Cl20 -0.00062 0.00072 0.00005
Cl21 0.00425 0.00360 0.00498
Cl22 -0.00048 0.00047 0.00037
Cl23 -0.00111 0.00474 0.00339
Cl24 -0.00091 -0.00034 0.00043
Cl25 0.00002 0.00021 -0.00055
Cl26 0.00109 -0.00308 0.00116
Cl27 -0.00042 0.00075 -0.00026
Cl28 -0.00020 0.00066 0.00011
Cl29 0.00067 0.00005 -0.00106
Cl30 0.00312 -0.00128 -0.00077
Cl31 -0.00244 0.00396 0.00027
Cl32 0.00014 0.00039 0.00045

Cl8 moved by -0.00303 -0.00501 -0.01381
Na1 0.00018 0.00020 0.00105
Na2 0.00032 -0.00015 0.00171
Na3 -0.00009 -0.00017 0.00007
Na4 -0.00053 -0.00001 0.00146
Na5 0.00087 0.00008 -0.00113
Cu1 -0.00081 0.00062 0.00041
Cu2 0.00006 -0.00034 -0.00031
Cu3 0.00070 0.00025 0.00167
Cu4 -0.00200 -0.00010 0.00157
Li1 -0.00069 0.00034 0.00006
Li2 0.00008 0.00118 -0.00109
Li3 0.00047 0.00031 -0.00115
Li4 -0.00168 -0.00011 -0.00007
Li5 -0.00048 0.00015 -0.00162
Li6 -0.00027 -0.00039 -0.00080
Li7 -0.00043 -0.00152 -0.00307
Li8 0.00060 -0.00118 -0.00473
Li9 0.00085 0.00001 -0.00207
Li10 -0.00066 -0.00088 -0.00383
Li11 0.00029 0.00022 0.00016
Li12 0.00013 0.00009 -0.00341
Li13 -0.00049 -0.00017 -0.00165
Li14 -0.00069 -0.00111 -0.00252
Li15 0.00069 0.00056 -0.00075
Li16 0.00007 0.00061 0.00260
Li17 -0.00062 -0.00082 0.00109
Li18 0.00034 -0.00097 -0.00133
Li19 0.00057 -0.00012 0.00044
Ag1 0.00057 -0.00049 0.00073
Ag2 -0.00021 -0.00080 0.00185
K1 0.00007 0.00026 0.00120
K2 0.00037 -0.00027 0.00083
Cl1 -0.00377 -0.00432 -0.00421
Cl2 -0.00241 0.00104 0.00129
Cl3 0.00005 -0.00003 -0.00095
Cl4 -0.00001 0.00071 0.00216
Cl5 0.00396 -0.00033 -0.00971
Cl6 -0.00015 0.00301 -0.00071
Cl7 -0.00032 0.00074 -0.00115
Cl8 0.00444 0.01257 0.03895
Cl9 0.00063 0.00071 -0.00086
Cl10 0.00032 -0.00041 -0.00042
Cl11 -0.00069 0.00020 -0.00216
Cl12 -0.00069 0.00083 0.00132
Cl13 0.00027 -0.00021 -0.00106
Cl14 0.00020 0.00034 -0.00121
Cl15 -0.00025 0.00130 0.00012
Cl16 0.00052 -0.00013 -0.00073
Cl17 0.00179 0.00024 -0.00555
Cl18 0.00029 0.00018 -0.00027
Cl19 -0.00067 0.00024 0.00073
Cl20 -0.00056 0.00035 -0.00206
Cl21 -0.00284 -0.00422 -0.00289
Cl22 -0.00040 -0.00043 -0.00019
Cl23 0.00417 -0.00478 0.00105
Cl24 -0.00121 -0.00104 -0.00210
Cl25 0.00005 -0.00001 0.00106
Cl26 0.00063 0.00233 0.00066
Cl27 -0.00069 -0.00095 0.00161
Cl28 -0.00064 0.00021 -0.00090
Cl29 0.00042 -0.00040 0.00051
Cl30 -0.00195 0.00091 0.00131
Cl31 0.00165 -0.00375 -0.00146
Cl32 0.00029 -0.00021 0.00050

Cl9 moved by 0.01500 -0.00002 0.00000
Na1 0.00081 -0.00009 0.00022
Na2 -0.00030 0.00082 0.00032
Na3 0.00564 -0.00061 -0.00474
Na4 -0.00005 -0.00049 0.00122
Na5 -0.00026 0.00012 -0.00019
Cu1 -0.00077 -0.00030 -0.00024
Cu2 0.00048 -0.00008 -0.00155
Cu3 -0.00022 0.00125 -0.00033
Cu4 0.00529 0.01666 0.00117
Li1 0.00044 0.00015 -0.00014
Li2 -0.00043 0.00071 -0.00085
Li3 0.00004 -0.00025 -0.00051
Li4 -0.00191 0.00066 -0.00033
Li5 -0.00003 0.00028 -0.00043
Li6 -0.00033 -0.00049 -0.00054
Li7 -0.00027 -0.00030 -0.00085
Li8 -0.00002 0.00028 -0.00133
Li9 0.00040 -0.00020 -0.00084
Li10 -0.00045 0.00002 -0.00066
Li11 -0.00020 -0.00032 0.00067
Li12 0.00031 0.00000 -0.00014
Li13 -0.00078 0.00016 -0.00099
Li14 0.00070 -0.00045 0.00112
Li15 0.00114 -0.00004 -0.00036
Li16 0.00014 -0.00116 0.00119
Li17 0.00080 0.00040 0.00112
Li18 -0.00138 0.00091 0.00000
Li19 0.00391 0.00032 0.00058
Ag1 -0.00004 -0.00066 -0.00054
Ag2 -0.00202 -0.00139 0.00133
K1 -0.00212 -0.00007 -0.00050
K2 0.00135 0.00222 -0.00042
Cl1 0.00090 0.00026 -0.00051
Cl2 0.00039 -0.00025 0.00089
Cl3 -0.00108 -0.00202 0.00105
Cl4 0.00001 0.00010 0.00074
Cl5 0.01051 0.00416 -0.00719
Cl6 0.00117 -0.00029 -0.00001
Cl7 0.00844 -0.00120 0.00172
Cl8 -0.00021 -0.00012 -0.00047
Cl9 -0.03843 -0.01856 0.00468
Cl10 0.00007 -0.00137 -0.00061
Cl11 0.00545 -0.00394 0.00144
Cl12 -0.00158 0.00017 -0.00148
Cl13 0.00125 0.00062 -0.00123
Cl14 -0.00098 0.00148 -0.00136
Cl15 -0.00033 0.00063 0.00085
Cl16 0.00170 0.00221 0.00146
Cl17 0.00105 -0.00069 0.00232
Cl18 0.00047 -0.00049 -0.00025
Cl19 -0.00106 0.00035 0.00071
Cl20 -0.00015 0.00026 -0.00122
Cl21 0.00078 -0.00036 0.00095
Cl22 0.00007 0.00001 -0.00009
Cl23 0.00164 -0.00012 0.00206
Cl24 -0.00082 -0.00064 -0.00065
Cl25 -0.00024 0.00011 0.00056
Cl26 0.00088 -0.00043 0.00105
Cl27 -0.00043 -0.00014 0.00052
Cl28 0.00037 0.00175 0.00234
Cl29 0.00081 -0.00013 -0.00020
Cl30 0.00040 -0.00005 0.00028
Cl31 -0.00083 0.00051 -0.00075
Cl32 -0.00012 0.00010 0.00000

Cl9 moved by -0.01500 0.00002 0.00000
Na1 0.00088 0.00015 0.00027
Na2 0.00034 -0.00130 0.00070
Na3 -0.00539 0.00006 0.00322
Na4 -0.00016 0.00005 0.00106
Na5 0.00008 -0.00010 0.00009
Cu1 -0.00026 -0.00038 -0.00088
Cu2 -0.00012 -0.00024 0.00007
Cu3 0.00031 -0.00025 0.00003
Cu4 -0.00649 -0.01756 0.00012
Li1 -0.00055 0.00015 -0.00013
Li2 0.00022 0.00065 -0.00045
Li3 0.00039 -0.00034 -0.00072
Li4 -0.00042 0.00051 -0.00003
Li5 -0.00061 0.00041 -0.00056
Li6 -0.00078 -0.00008 -0.00120
Li7 -0.00052 -0.00033 -0.00104
Li8 0.00049 0.00012 -0.00120
Li9 -0.00032 0.00001 -0.00104
Li10 -0.00007 -0.00029 -0.00101
Li11 0.00050 -0.00044 0.00039
Li12 0.00059 0.00014 -0.00032
Li13 0.00004 0.00002 -0.00019
Li14 -0.00100 0.00035 -0.00014
Li15 -0.00016 -0.00001 -0.00016
Li16 0.00032 0.00030 0.00146
Li17 -0.00134 -0.00038 0.00069
Li18 0.00199 -0.00038 0.00060
Li19 -0.00305 -0.00022 0.00041
Ag1 -0.00014 -0.00006 -0.00058
Ag2 0.00170 0.00041 0.00082
K1 0.00186 0.00062 0.00040
K2 -0.00079 -0.00271 0.00081
Cl1 -0.00062 0.00015 -0.00025
Cl2 -0.00002 -0.00006 -0.00024
Cl3 0.00090 0.00195 -0.00283
Cl4 -0.00034 0.00007 0.00105
Cl5 -0.00861 -0.00437 0.00628
Cl6 -0.00082 0.00021 0.00025
Cl7 -0.00818 0.00185 -0.00225
Cl8 -0.00055 0.00001 0.00046
Cl9 0.03850 0.01922 -0.00541
Cl10 0.00038 0.00133 0.00039
Cl11 -0.00704 0.00323 -0.00396
Cl12 0.00000 0.00038 0.00157
Cl13 -0.00111 -0.00145 0.00029
Cl14 0.00110 0.00024 0.00065
Cl15 0.00069 0.00113 0.00082
Cl16 -0.00079 -0.00221 -0.00270
Cl17 0.00028 0.00005 0.00178
Cl18 -0.00025 0.00149 0.00115
Cl19 -0.00067 0.00003 0.00071
Cl20 -0.00104 0.00082 -0.00078
Cl21 0.00054 -0.00036 0.00104
Cl22 -0.00095 0.00002 0.00026
Cl23 0.00146 0.00003 0.00238
Cl24 -0.00130 -0.00075 -0.00103
Cl25 0.00031 0.00009 -0.00004
Cl26 0.00085 -0.00034 0.00081
Cl27 -0.00068 -0.00006 0.00083
Cl28 -0.00119 -0.00090 -0.00314
Cl29 0.00029 -0.00021 -0.00036
Cl30 0.00081 -0.00032 0.00027
Cl31 0.00002 -0.00026 -0.00043
Cl32 0.00055 0.00007 0.00097

Cl9 moved by 0.00396 0.01447 -0.00001
Na1 0.00077 -0.00086 0.00016
Na2 0.00102 -0.00067 0.00019
Na3 0.00045 0.00176 -0.00050
Na4 -0.00056 -0.00192 0.00096
Na5 0.00048 0.00000 0.00088
Cu1 -0.00034 -0.00023 -0.00092
Cu2 0.00023 0.00073 -0.00023
Cu3 0.00019 0.00013 -0.00007
Cu4 0.01503 0.05668 0.00311
Li1 0.00016 0.00010 -0.00061
Li2 -0.00050 0.00080 -0.00113
Li3 0.00024 -0.00024 -0.00058
Li4 -0.00144 0.00076 0.00039
Li5 -0.00032 0.00024 -0.00033
Li6 -0.00057 -0.00036 -0.00013
Li7 -0.00022 -0.00044 -0.00044
Li8 0.00014 0.00015 -0.00112
Li9 0.00000 0.00004 -0.00099
Li10 -0.00014 0.00002 -0.00098
Li11 0.00075 -0.00076 0.00010
Li12 0.00042 -0.00013 0.00001
Li13 -0.00088 0.00026 -0.00141
Li14 -0.00030 0.00017 0.00174
Li15 0.00063 -0.00030 -0.00132
Li16 -0.00006 -0.00217 0.00114
Li17 0.00170 0.00284 0.00001
Li18 -0.00082 0.00107 0.00077
Li19 0.00058 0.00364 -0.00081
Ag1 -0.00037 -0.00117 -0.00061
Ag2 -0.00104 -0.00041 0.00086
K1 -0.00154 0.00061 -0.00069
K2 0.00355 0.01607 -0.00135
Cl1 0.00024 0.00110 -0.00051
Cl2 0.00019 -0.00066 0.00042
Cl3 -0.00605 0.00928 -0.01343
Cl4 -0.00014 0.00010 0.00058
Cl5 0.01176 0.00291 -0.00800
Cl6 0.00019 -0.00057 0.00031
Cl7 0.00097 -0.00139 0.00016
Cl8 -0.00033 -0.00019 -0.00057
Cl9 -0.02749 -0.10020 0.01623
Cl10 -0.00102 0.00234 0.00141
Cl11 -0.00256 -0.00066 -0.00189
Cl12 -0.00114 -0.00068 0.00071
Cl13 0.00132 0.00012 -0.00138
Cl14 0.00158 0.00493 -0.00267
Cl15 -0.00010 0.00160 -0.00022
Cl16 0.00331 0.00241 0.00240
Cl17 0.00075 0.00005 0.00183
Cl18 -0.00099 0.00096 0.00145
Cl19 -0.00081 0.00048 0.00062
Cl20 -0.00057 0.00137 -0.00088
Cl21 0.00071 -0.00026 0.00100
Cl22 -0.00034 -0.00046 0.00008
Cl23 0.00159 -0.00010 0.00240
Cl24 -0.00103 -0.00002 -0.00081
Cl25 -0.00005 0.00015 0.00080
Cl26 0.00088 -0.00058 0.00082
Cl27 -0.00062 -0.00003 0.00094
Cl28 0.00122 0.00047 0.00335
Cl29 0.00068 0.00062 -0.00034
Cl30 0.00073 -0.00030 -0.00041
Cl31 -0.00023 0.00100 -0.00069
Cl32 0.00010 -0.00023 0.00025

Cl9 moved by -0.00396 -0.01447 0.00001
Na1 0.00093 0.00091 0.00032
Na2 -0.00098 0.00017 0.00083
Na3 -0.00057 -0.00224 -0.00060
Na4 0.00035 0.00146 0.00132
Na5 -0.00066 0.00002 -0.00098
Cu1 -0.00070 -0.00046 -0.00020
Cu2 0.00015 -0.00105 -0.00123
Cu3 -0.00009 0.00087 -0.00024
Cu4 -0.01812 -0.06292 -0.00114
Li1 -0.00028 0.00021 0.00035
Li2 0.00030 0.00056 -0.00017
Li3 0.00018 -0.00035 -0.00065
Li4 -0.00089 0.00041 -0.00075
Li5 -0.00031 0.00045 -0.00066
Li6 -0.00055 -0.00022 -0.00159
Li7 -0.00057 -0.00019 -0.00145
Li8 0.00034 0.00024 -0.00141
Li9 0.00008 -0.00022 -0.00089
Li10 -0.00038 -0.00029 -0.00068
Li11 -0.00045 0.00000 0.00097
Li12 0.00048 0.00027 -0.00048
Li13 0.00013 -0.00007 0.00024
Li14 0.00001 -0.00026 -0.00074
Li15 0.00035 0.00026 0.00078
Li16 0.00051 0.00128 0.00152
Li17 -0.00198 -0.00289 0.00158
Li18 0.00143 -0.00054 -0.00015
Li19 0.00013 -0.00349 0.00154
Ag1 0.00017 0.00044 -0.00052
Ag2 0.00071 -0.00056 0.00129
K1 0.00127 -0.00006 0.00056
K2 -0.00277 -0.01544 0.00157
Cl1 0.00005 -0.00067 -0.00025
Cl2 0.00017 0.00035 0.00022
Cl3 0.00603 -0.00954 0.01193
Cl4 -0.00019 0.00007 0.00122
Cl5 -0.00993 -0.00304 0.00711
Cl6 0.00016 0.00048 -0.00008
Cl7 -0.00096 0.00209 -0.00076
Cl8 -0.00042 0.00008 0.00056
Cl9 0.02955 0.10533 -0.01785
Cl10 0.00144 -0.00233 -0.00160
Cl11 0.00115 -0.00020 -0.00054
Cl12 -0.00045 0.00122 -0.00062
Cl13 -0.00116 -0.00095 0.00044
Cl14 -0.00152 -0.00335 0.00199
Cl15 0.00046 0.00019 0.00187
Cl16 -0.00234 -0.00239 -0.00360
Cl17 0.00058 -0.00070 0.00228
Cl18 0.00121 0.00003 -0.00055
Cl19 -0.00091 -0.00010 0.00080
Cl20 -0.00061 -0.00028 -0.00113
Cl21 0.00060 -0.00046 0.00100
Cl22 -0.00055 0.00048 0.00010
Cl23 0.00151 0.00000 0.00204
Cl24 -0.00108 -0.00136 -0.00087
Cl25 0.00012 0.00005 -0.00028
Cl26 0.00085 -0.00020 0.00104
Cl27 -0.00049 -0.00017 0.00041
Cl28 -0.00207 0.00038 -0.00415
Cl29 0.00042 -0.00097 -0.00021
Cl30 0.00047 -0.00007 0.00096
Cl31 -0.00059 -0.00073 -0.00050
Cl32 0.00033 0.00041 0.00070

Cl9 moved by 0.00303 0.00501 0.01381
Na1 0.00093 -0.00028 0.00035
Na2 0.00011 -0.00018 0.00138
Na3 -0.00296 0.00077 0.00351
Na4 -0.00006 -0.00055 0.00170
Na5 -0.00025 0.00017 -0.00057
Cu1 -0.00037 -0.00036 -0.00110
Cu2 -0.00065 0.00054 -0.00175
Cu3 -0.00012 0.00077 0.00017
Cu4 0.00209 0.01142 0.00233
Li1 0.00030 -0.00027 -0.00120
Li2 -0.00066 0.00065 -0.00185
Li3 0.00047 -0.00035 -0.00130
Li4 -0.00135 0.00071 -0.00039
Li5 -0.00033 0.00039 -0.00129
Li6 -0.00038 -0.00006 -0.00131
Li7 -0.00041 -0.00015 -0.00154
Li8 0.00022 0.00017 -0.00188
Li9 -0.00052 0.00000 -0.00222
Li10 0.00061 -0.00036 -0.00175
Li11 0.00054 -0.00054 0.00034
Li12 0.00037 0.00006 -0.00077
Li13 -0.00072 0.00009 -0.00152
Li14 0.00036 0.00072 0.00021
Li15 0.00046 -0.00096 -0.00120
Li16 -0.00002 -0.00084 0.00182
Li17 0.00155 0.00084 0.00283
Li18 0.00010 0.00042 0.00027
Li19 0.00133 0.00147 0.00411
Ag1 -0.00041 -0.00079 -0.00059
Ag2 -0.00095 -0.00064 0.00220
K1 -0.00117 0.00016 0.00064
K2 0.00073 0.00382 0.00078
Cl1 0.00017 0.00034 -0.00030
Cl2 0.00069 -0.00034 0.00114
Cl3 0.00144 -0.00460 0.00108
Cl4 -0.00020 -0.00001 0.00135
Cl5 0.00056 -0.00087 -0.00197
Cl6 -0.00023 0.00000 0.00020
Cl7 0.00207 -0.00035 -0.00134
Cl8 -0.00055 -0.00030 0.00042
Cl9 -0.00946 -0.02245 -0.02413
Cl10 -0.00061 0.00222 0.00036
Cl11 0.00188 -0.00209 -0.00192
Cl12 -0.00218 0.00052 0.00621
Cl13 -0.00024 -0.00081 -0.00079
Cl14 0.00085 0.00487 -0.00176
Cl15 -0.00003 -0.00035 0.00123
Cl16 0.00338 0.00306 0.00134
Cl17 0.00070 -0.00027 0.00228
Cl18 -0.00088 0.00144 0.00100
Cl19 -0.00104 0.00043 0.00133
Cl20 -0.00043 0.00051 -0.00174
Cl21 0.00086 -0.00023 0.00193
Cl22 -0.00041 -0.00005 0.00038
Cl23 0.00158 0.00006 0.00290
Cl24 -0.00087 -0.00053 -0.00140
Cl25 0.00017 0.00044 0.00144
Cl26 0.00096 -0.00061 0.00166
Cl27 -0.00064 0.00019 0.00133
Cl28 0.00268 0.00338 0.00459
Cl29 0.00073 -0.00008 0.00038
Cl30 0.00064 -0.00059 0.00101
Cl31 -0.00048 0.00033 -0.00022
Cl32 0.00004 -0.00011 0.00161

Cl9 moved by -0.00303 -0.00501 -0.01381
Na1 0.00076 0.00035 0.00014
Na2 -0.00008 -0.00032 -0.00037
Na3 0.00309 -0.00127 -0.00478
Na4 -0.00015 0.00011 0.00057
Na5 0.00006 -0.00015 0.00047
Cu1 -0.00067 -0.00032 -0.00002
Cu2 0.00103 -0.00087 0.00028
Cu3 0.00022 0.00024 -0.00048
Cu4 -0.00341 -0.01207 -0.00085
Li1 -0.00042 0.00057 0.00093
Li2 0.00046 0.00070 0.00055
Li3 -0.00005 -0.00025 0.00007
Li4 -0.00097 0.00046 0.00002
Li5 -0.00031 0.00029 0.00030
Li6 -0.00074 -0.00052 -0.00043
Li7 -0.00038 -0.00048 -0.00035
Li8 0.00025 0.00022 -0.00065
Li9 0.00059 -0.00019 0.00033
Li10 -0.00111 0.00009 0.00008
Li11 -0.00024 -0.00022 0.00072
Li12 0.00053 0.00008 0.00031
Li13 -0.00003 0.00009 0.00035
Li14 -0.00065 -0.00080 0.00079
Li15 0.00051 0.00090 0.00068
Li16 0.00048 -0.00005 0.00083
Li17 -0.00197 -0.00087 -0.00114
Li18 0.00051 0.00011 0.00036
Li19 -0.00026 -0.00140 -0.00289
Ag1 0.00023 0.00008 -0.00053
Ag2 0.00062 -0.00033 -0.00004
K1 0.00090 0.00038 -0.00077
K2 -0.00016 -0.00428 -0.00043
Cl1 0.00012 0.00008 -0.00046
Cl2 -0.00032 0.00003 -0.00049
Cl3 -0.00160 0.00447 -0.00287
Cl4 -0.00013 0.00019 0.00045
Cl5 0.00152 0.00080 0.00091
Cl6 0.00057 -0.00008 0.00003
Cl7 -0.00207 0.00105 0.00073
Cl8 -0.00021 0.00018 -0.00044
Cl9 0.00946 0.02291 0.02293
Cl10 0.00104 -0.00222 -0.00057
Cl11 -0.00329 0.00126 -0.00049
Cl12 0.00055 0.00004 -0.00595
Cl13 0.00038 -0.00004 -0.00013
Cl14 -0.00076 -0.00318 0.00105
Cl15 0.00039 0.00214 0.00043
Cl16 -0.00240 -0.00302 -0.00256
Cl17 0.00063 -0.00038 0.00183
Cl18 0.00110 -0.00044 -0.00011
Cl19 -0.00067 -0.00005 0.00008
Cl20 -0.00075 0.00057 -0.00027
Cl21 0.00045 -0.00049 0.00007
Cl22 -0.00047 0.00009 -0.00020
Cl23 0.00153 -0.00016 0.00154
Cl24 -0.00125 -0.00085 -0.00027
Cl25 -0.00009 -0.00023 -0.00093
Cl26 0.00077 -0.00016 0.00020
Cl27 -0.00047 -0.00039 0.00001
Cl28 -0.00362 -0.00262 -0.00552
Cl29 0.00037 -0.00027 -0.00093
Cl30 0.00056 0.00021 -0.00046
Cl31 -0.00033 -0.00006 -0.00096
Cl32 0.00039 0.00029 -0.00065

Cl10 moved by 0.01500 -0.00002 0.00000
Na1 0.00029 0.00011 -0.00005
Na2 -0.00019 0.00042 0.00020
Na3 -0.00032 -0.00002 -0.00037
Na4 -0.00206 -0.00074 0.00139
Na5 -0.00062 0.00021 0.00014
Cu1 -0.00045 -0.00039 -0.00046
Cu2 0.00070 -0.00022 -0.00108
Cu3 0.00081 0.00063 -0.00070
Cu4 -0.00046 -0.00035 0.00014
Li1 -0.00032 0.00020 -0.00024
Li2 0.00043 0.00059 -0.00046
Li3 -0.00006 -0.00018 -0.00036
Li4 -0.00139 0.00062 -0.00029
Li5 -0.00094 0.00054 -0.00112
Li6 -0.00073 -0.00021 -0.00079
Li7 -0.00010 -0.00045 -0.00096
Li8 0.00012 0.00018 -0.00124
Li9 -0.00016 0.00002 -0.00105
Li10 0.00044 -0.00070 -0.00011
Li11 0.01248 -0.00258 -0.00619
Li12 0.00155 0.00008 -0.00030
Li13 -0.00205 0.00053 -0.00101
Li14 -0.00008 -0.00078 0.00061
Li15 0.00853 -0.00122 0.00586
Li16 0.00371 -0.00052 0.00107
Li17 0.00304 0.00084 0.00040
Li18 0.00030 -0.00039 0.00016
Li19 0.00006 0.00118 0.00023
Ag1 0.00019 -0.00050 -0.00037
Ag2 -0.00218 -0.00086 0.00086
K1 -0.00003 0.00001 -0.00006
K2 0.01324 -0.00242 -0.01383
Cl1 0.00020 -0.00382 -0.00165
Cl2 0.00104 -0.00038 0.00020
Cl3 0.00046 -0.00021 -0.00082
Cl4 -0.00005 -0.00002 0.00070
Cl5 0.00040 0.00068 -0.00040
Cl6 0.00776 0.00623 -0.00336
Cl7 0.00052 -0.00006 -0.00017
Cl8 -0.00092 0.00036 -0.00014
Cl9 0.00005 -0.00099 -0.00071
Cl10 -0.05871 0.00357 0.01462
Cl11 -0.00014 0.00103 0.00124
Cl12 -0.00172 -0.00151 0.00129
Cl13 0.00106 -0.00055 -0.00079
Cl14 0.00052 0.00147 -0.00085
Cl15 -0.00036 0.00087 0.00042
Cl16 0.00880 -0.00273 0.00018
Cl17 0.00065 -0.00034 0.00219
Cl18 0.00025 0.00037 0.00040
Cl19 -0.00068 0.00017 0.00064
Cl20 0.00359 -0.00033 0.00127
Cl21 0.00049 -0.00023 0.00102
Cl22 -0.00035 0.00001 -0.00010
Cl23 0.00173 -0.00003 0.00188
Cl24 -0.00267 -0.00158 -0.00016
Cl25 0.00032 -0.00009 0.00101
Cl26 0.00053 -0.00043 0.00128
Cl27 -0.00181 -0.00028 -0.00282
Cl28 -0.00061 0.00063 -0.00036
Cl29 0.00198 -0.00046 -0.00075
Cl30 0.00095 -0.00004 0.00058
Cl31 0.00260 0.00501 0.00376
Cl32 0.00037 0.00001 0.00041

Cl10 moved by -0.01500 0.00002 0.00000
Na1 0.00140 -0.00005 0.00055
Na2 0.00022 -0.00092 0.00081
Na3 0.00026 -0.00047 -0.00078
Na4 0.00185 0.00030 0.00088
Na5 0.00043 -0.00020 -0.00025
Cu1 -0.00059 -0.00030 -0.00066
Cu2 -0.00034 -0.00010 -0.00040
Cu3 -0.00072 0.00038 0.00040
Cu4 -0.00092 -0.00038 0.00103
Li1 0.00021 0.00011 -0.00003
Li2 -0.00064 0.00077 -0.00084
Li3 0.00047 -0.00041 -0.00087
Li4 -0.00093 0.00055 -0.00007
Li5 0.00030 0.00015 0.00013
Li6 -0.00039 -0.00036 -0.00095
Li7 -0.00069 -0.00018 -0.00093
Li8 0.00035 0.00022 -0.00129
Li9 0.00025 -0.00021 -0.00083
Li10 -0.00098 0.00043 -0.00156
Li11 -0.01313 0.00210 0.00797
Li12 -0.00064 0.00007 -0.00016
Li13 0.00131 -0.00035 -0.00018
Li14 -0.00022 0.00068 0.00037
Li15 -0.00731 0.00108 -0.00589
Li16 -0.00326 -0.00033 0.00158
Li17 -0.00334 -0.00093 0.00121
Li18 0.00031 0.00094 0.00045
Li19 0.00067 -0.00106 0.00052
Ag1 -0.00037 -0.00022 -0.00075
Ag2 0.00185 -0.00009 0.00131
K1 -0.00024 0.00053 -0.00006
K2 -0.01228 0.00187 0.01358
Cl1 0.00011 0.00424 0.00089
Cl2 -0.00067 0.00006 0.00045
Cl3 -0.00058 0.00009 -0.00088
Cl4 -0.00028 0.00019 0.00109
Cl5 0.00160 -0.00078 -0.00061
Cl6 -0.00755 -0.00647 0.00368
Cl7 -0.00049 0.00076 -0.00042
Cl8 0.00016 -0.00048 0.00013
Cl9 0.00035 0.00149 0.00012
Cl10 0.05948 -0.00360 -0.01548
Cl11 -0.00127 -0.00189 -0.00371
Cl12 0.00011 0.00211 -0.00121
Cl13 -0.00091 -0.00029 -0.00014
Cl14 -0.00043 0.00028 0.00016
Cl15 0.00071 0.00091 0.00125
Cl16 -0.00768 0.00263 -0.00142
Cl17 0.00069 -0.00031 0.00192
Cl18 -0.00003 0.00063 0.00050
Cl19 -0.00104 0.00021 0.00077
Cl20 -0.00490 0.00145 -0.00335
Cl21 0.00083 -0.00049 0.00097
Cl22 -0.00053 0.00002 0.00028
Cl23 0.00137 -0.00006 0.00256
Cl24 0.00057 0.00016 -0.00148
Cl25 -0.00025 0.00029 -0.00049
Cl26 0.00120 -0.00035 0.00058
Cl27 0.00073 0.00007 0.00412
Cl28 -0.00023 0.00023 -0.00042
Cl29 -0.00089 0.00011 0.00020
Cl30 0.00025 -0.00032 -0.00003
Cl31 -0.00339 -0.00469 -0.00488
Cl32 0.00006 0.00016 0.00055

Cl10 moved by 0.00396 0.01447 -0.00001
Na1 0.00071 0.00019 0.00036
Na2 0.00093 -0.00072 0.00099
Na3 0.00027 -0.00031 -0.00095
Na4 -0.00134 0.00009 0.00141
Na5 0.00063 -0.00031 -0.00054
Cu1 -0.00046 -0.00039 -0.00038
Cu2 0.00058 -0.00023 -0.00150
Cu3 0.00054 0.00176 -0.00012
Cu4 -0.00100 -0.00129 0.00083
Li1 -0.00008 0.00011 -0.00008
Li2 -0.00013 0.00073 -0.00070
Li3 0.00024 -0.00018 -0.00071
Li4 -0.00138 0.00069 -0.00067
Li5 -0.00096 0.00068 -0.00160
Li6 -0.00051 -0.00025 -0.00095
Li7 -0.00041 -0.00038 -0.00092
Li8 0.00023 0.00001 -0.00114
Li9 0.00076 -0.00016 0.00015
Li10 -0.00057 -0.00011 0.00080
Li11 0.00111 0.00280 0.00053
Li12 0.00076 -0.00016 -0.00184
Li13 -0.00132 0.00069 0.00010
Li14 -0.00075 -0.00250 0.00048
Li15 0.00142 0.00366 -0.00016
Li16 0.00158 0.00357 0.00182
Li17 0.00114 0.00699 0.00051
Li18 -0.00024 -0.00220 0.00030
Li19 0.00144 -0.00044 0.00027
Ag1 -0.00060 -0.00038 0.00028
Ag2 -0.00116 -0.00022 0.00041
K1 -0.00037 -0.00069 -0.00007
K2 0.00165 0.00006 -0.00133
Cl1 -0.00334 0.00781 0.00259
Cl2 0.00018 0.00069 0.00015
Cl3 -0.00022 0.00080 -0.00105
Cl4 -0.00025 0.00012 0.00123
Cl5 0.00167 0.00233 -0.00055
Cl6 0.00861 0.00478 -0.00363
Cl7 0.00004 0.00115 -0.00032
Cl8 -0.00017 0.00096 -0.00004
Cl9 -0.00112 0.00259 0.00122
Cl10 -0.01186 -0.04568 0.00418
Cl11 0.00086 0.00034 0.00218
Cl12 -0.00313 0.00669 -0.00541
Cl13 0.00022 -0.00060 -0.00037
Cl14 0.00074 0.00132 -0.00092
Cl15 0.00004 0.00044 0.00083
Cl16 0.00042 -0.00141 -0.00056
Cl17 0.00061 -0.00051 0.00206
Cl18 -0.00014 0.00073 0.00037
Cl19 -0.00086 0.00023 0.00058
Cl20 -0.00082 -0.00050 -0.00097
Cl21 0.00068 -0.00038 0.00044
Cl22 -0.00039 0.00012 0.00020
Cl23 0.00155 -0.00012 0.00181
Cl24 -0.00243 0.00370 -0.00784
Cl25 -0.00007 -0.00047 0.00024
Cl26 0.00075 -0.00042 0.00157
Cl27 -0.00108 -0.00205 0.00084
Cl28 -0.00035 0.00083 -0.00025
Cl29 0.00075 -0.00088 -0.00030
Cl30 0.00084 0.00088 0.00027
Cl31 0.00531 0.00532 0.00531
Cl32 0.00023 0.00003 0.00058

Cl10 moved by -0.00396 -0.01447 0.00001
Na1 0.00098 -0.00013 0.00013
Na2 -0.00090 0.00024 0.00003
Na3 -0.00034 -0.00018 -0.00020
Na4 0.00113 -0.00051 0.00086
Na5 -0.00081 0.00034 0.00044
Cu1 -0.00058 -0.00030 -0.00073
Cu2 -0.00022 -0.00010 0.00002
Cu3 -0.00043 -0.00075 -0.00019
Cu4 -0.00038 0.00057 0.00035
Li1 -0.00004 0.00019 -0.00018
Li2 -0.00007 0.00063 -0.00059
Li3 0.00017 -0.00041 -0.00052
Li4 -0.00094 0.00048 0.00031
Li5 0.00032 0.00001 0.00060
Li6 -0.00062 -0.00033 -0.00079
Li7 -0.00038 -0.00025 -0.00097
Li8 0.00024 0.00038 -0.00140
Li9 -0.00068 -0.00003 -0.00203
Li10 0.00005 -0.00017 -0.00247
Li11 -0.00076 -0.00357 0.00049
Li12 0.00014 0.00031 0.00138
Li13 0.00058 -0.00052 -0.00127
Li14 0.00046 0.00240 0.00050
Li15 -0.00047 -0.00370 -0.00041
Li16 -0.00090 -0.00350 0.00078
Li17 -0.00170 -0.00825 0.00102
Li18 0.00085 0.00273 0.00032
Li19 -0.00073 0.00055 0.00048
Ag1 0.00041 -0.00034 -0.00139
Ag2 0.00085 -0.00076 0.00174
K1 0.00010 0.00123 -0.00004
K2 -0.00116 -0.00053 0.00180
Cl1 0.00355 -0.00726 -0.00329
Cl2 0.00019 -0.00099 0.00050
Cl3 0.00010 -0.00093 -0.00066
Cl4 -0.00008 0.00005 0.00056
Cl5 0.00033 -0.00243 -0.00046
Cl6 -0.00844 -0.00493 0.00394
Cl7 -0.00001 -0.00044 -0.00028
Cl8 -0.00059 -0.00107 0.00003
Cl9 0.00156 -0.00213 -0.00184
Cl10 0.01254 0.04585 -0.00437
Cl11 -0.00230 -0.00118 -0.00466
Cl12 0.00159 -0.00623 0.00563
Cl13 -0.00008 -0.00024 -0.00055
Cl14 -0.00063 0.00041 0.00023
Cl15 0.00031 0.00133 0.00084
Cl16 0.00046 0.00140 -0.00071
Cl17 0.00073 -0.00014 0.00205
Cl18 0.00035 0.00028 0.00053
Cl19 -0.00086 0.00015 0.00083
Cl20 -0.00034 0.00157 -0.00103
Cl21 0.00063 -0.00034 0.00155
Cl22 -0.00050 -0.00009 -0.00003
Cl23 0.00155 0.00003 0.00263
Cl24 0.00028 -0.00503 0.00605
Cl25 0.00014 0.00067 0.00028
Cl26 0.00097 -0.00036 0.00028
Cl27 -0.00001 0.00184 0.00042
Cl28 -0.00049 0.00003 -0.00054
Cl29 0.00035 0.00052 -0.00026
Cl30 0.00036 -0.00126 0.00030
Cl31 -0.00602 -0.00499 -0.00638
Cl32 0.00020 0.00014 0.00038

Cl10 moved by 0.00303 0.00501 0.01381
Na1 0.00072 0.00026 -0.00007
Na2 0.00008 0.00001 0.00136
Na3 0.00031 -0.00046 -0.00101
Na4 -0.00088 -0.00004 0.00232
Na5 0.00027 -0.00022 -0.00023
Cu1 -0.00044 -0.00011 -0.00099
Cu2 0.00056 -0.00050 -0.00204
Cu3 0.00010 0.00088 -0.00030
Cu4 -0.00094 -0.00079 0.00142
Li1 -0.00009 0.00017 -0.00077
Li2 -0.00086 0.00084 -0.00212
Li3 0.00142 -0.00059 -0.00160
Li4 -0.00144 0.00034 -0.00128
Li5 -0.00078 0.00041 -0.00164
Li6 -0.00038 -0.00034 -0.00161
Li7 -0.00036 -0.00035 -0.00170
Li8 0.00020 0.00017 -0.00174
Li9 -0.00003 0.00008 -0.00124
Li10 0.00027 0.00089 -0.00075
Li11 -0.00497 0.00219 0.00627
Li12 0.00056 -0.00117 -0.00138
Li13 -0.00072 0.00040 -0.00029
Li14 -0.00025 -0.00103 0.00085
Li15 0.00803 -0.00062 0.01167
Li16 0.00068 0.00115 0.00435
Li17 0.00023 0.00252 0.00331
Li18 -0.00002 -0.00062 0.00066
Li19 0.00059 0.00002 0.00124
Ag1 0.00022 -0.00017 -0.00127
Ag2 -0.00116 -0.00073 0.00174
K1 -0.00034 0.00000 -0.00010
K2 -0.01107 0.00188 0.01190
Cl1 -0.00201 0.00533 0.00010
Cl2 0.00021 0.00010 0.00030
Cl3 -0.00010 0.00026 -0.00177
Cl4 -0.00029 0.00051 0.00159
Cl5 0.00135 0.00084 -0.00138
Cl6 0.00108 0.00011 -0.00194
Cl7 0.00001 0.00058 -0.00084
Cl8 -0.00047 0.00036 0.00029
Cl9 -0.00073 0.00247 0.00018
Cl10 0.00291 -0.01513 -0.05741
Cl11 0.00206 0.00232 0.00321
Cl12 -0.00063 -0.00215 -0.00007
Cl13 -0.00036 -0.00020 0.00019
Cl14 0.00000 0.00052 -0.00083
Cl15 0.00013 0.00079 0.00179
Cl16 0.00187 -0.00087 -0.00189
Cl17 0.00076 -0.00049 0.00278
Cl18 0.00013 0.00037 0.00073
Cl19 -0.00090 0.00011 0.00122
Cl20 0.00133 -0.00025 -0.00110
Cl21 0.00075 -0.00074 0.00179
Cl22 -0.00046 0.00024 0.00141
Cl23 0.00137 -0.00036 0.00260
Cl24 -0.00107 -0.00551 0.00205
Cl25 0.00071 -0.00033 0.00113
Cl26 0.00109 -0.00006 0.00222
Cl27 -0.00404 0.00006 0.01345
Cl28 -0.00047 0.00064 0.00024
Cl29 0.00022 -0.00032 -0.00034
Cl30 0.00092 0.00013 0.00097
Cl31 0.00499 0.00596 0.00330
Cl32 0.00014 0.00021 0.00108

Cl10 moved by -0.00303 -0.00501 -0.01381
Na1 0.00097 -0.00020 0.00056
Na2 -0.00005 -0.00050 -0.00035
Na3 -0.00038 -0.00003 -0.00014
Na4 0.00067 -0.00038 -0.00004
Na5 -0.00046 0.00024 0.00013
Cu1 -0.00059 -0.00057 -0.00013
Cu2 -0.00020 0.00018 0.00057
Cu3 -0.00001 0.00012 -0.00002
Cu4 -0.00043 0.00006 -0.00025
Li1 -0.00003 0.00013 0.00050
Li2 0.00065 0.00052 0.00081
Li3 -0.00099 0.00000 0.00037
Li4 -0.00088 0.00082 0.00092
Li5 0.00014 0.00027 0.00064
Li6 -0.00075 -0.00023 -0.00013
Li7 -0.00042 -0.00028 -0.00019
Li8 0.00027 0.00023 -0.00078
Li9 0.00011 -0.00026 -0.00063
Li10 -0.00079 -0.00116 -0.00091
Li11 0.00507 -0.00295 -0.00520
Li12 0.00034 0.00131 0.00093
Li13 -0.00003 -0.00022 -0.00087
Li14 -0.00004 0.00092 0.00013
Li15 -0.00639 0.00033 -0.01145
Li16 -0.00020 -0.00194 -0.00173
Li17 -0.00056 -0.00275 -0.00167
Li18 0.00063 0.00115 -0.00005
Li19 0.00012 0.00009 -0.00050
Ag1 -0.00040 -0.00055 0.00015
Ag2 0.00084 -0.00024 0.00040
K1 0.00008 0.00055 -0.00002
K2 0.01210 -0.00236 -0.01181
Cl1 0.00228 -0.00487 -0.00087
Cl2 0.00016 -0.00040 0.00035
Cl3 -0.00002 -0.00039 0.00006
Cl4 -0.00004 -0.00034 0.00020
Cl5 0.00065 -0.00094 0.00038
Cl6 -0.00069 -0.00016 0.00216
Cl7 0.00002 0.00012 0.00025
Cl8 -0.00029 -0.00047 -0.00031
Cl9 0.00116 -0.00201 -0.00079
Cl10 -0.00329 0.01524 0.05649
Cl11 -0.00358 -0.00327 -0.00580
Cl12 -0.00097 0.00274 0.00016
Cl13 0.00050 -0.00065 -0.00112
Cl14 0.00010 0.00122 0.00015
Cl15 0.00023 0.00098 -0.00013
Cl16 -0.00100 0.00086 0.00063
Cl17 0.00058 -0.00015 0.00133
Cl18 0.00008 0.00063 0.00017
Cl19 -0.00082 0.00028 0.00019
Cl20 -0.00252 0.00134 -0.00089
Cl21 0.00057 0.00002 0.00020
Cl22 -0.00043 -0.00021 -0.00122
Cl23 0.00173 0.00026 0.00183
Cl24 -0.00103 0.00420 -0.00372
Cl25 -0.00063 0.00053 -0.00061
Cl26 0.00064 -0.00071 -0.00037
Cl27 0.00282 -0.00026 -0.01176
Cl28 -0.00037 0.00022 -0.00102
Cl29 0.00088 -0.00004 -0.00022
Cl30 0.00029 -0.00050 -0.00042
Cl31 -0.00568 -0.00558 -0.00441
Cl32 0.00029 -0.00003 -0.00012

Cl11 moved by 0.01500 -0.00002 0.00000
Na1 0.00039 0.00081 -0.00029
Na2 0.00031 -0.00020 0.00026
Na3 -0.00133 -0.00062 -0.00057
Na4 -0.00086 0.00009 0.00148
Na5 -0.00030 0.00009 0.00008
Cu1 -0.00038 -0.00073 -0.00057
Cu2 0.00452 -0.00573 -0.00885
Cu3 0.00055 -0.00189 -0.00128
Cu4 -0.00057 0.00037 -0.00003
Li1 -0.00082 0.00013 0.00031
Li2 0.00056 0.00052 -0.00036
Li3 0.00005 -0.00028 -0.00079
Li4 -0.00113 0.00105 -0.00302
Li5 -0.00053 0.00050 -0.00035
Li6 -0.00222 0.00043 -0.00101
Li7 0.00066 -0.00064 -0.00028
Li8 -0.00010 0.00031 -0.00130
Li9 -0.00011 -0.00015 -0.00069
Li10 0.00016 -0.00021 -0.00045
Li11 0.00095 -0.00034 0.00089
Li12 0.00071 -0.00005 -0.00015
Li13 -0.00067 0.00015 -0.00027
Li14 -0.00006 -0.00006 0.00059
Li15 0.00019 0.00009 -0.00040
Li16 0.00029 -0.00075 0.00107
Li17 0.00090 0.00041 -0.00125
Li18 0.00065 -0.00009 0.00073
Li19 -0.00076 0.00018 0.00004
Ag1 -0.00017 -0.00099 -0.00074
Ag2 0.00513 0.00106 -0.00167
K1 0.00196 0.00376 -0.00040
K2 -0.00214 -0.00092 -0.00037
Cl1 -0.00025 0.00039 -0.00051
Cl2 0.00042 -0.00014 -0.00002
Cl3 0.00065 -0.00053 -0.00076
Cl4 -0.00004 -0.00001 0.00117
Cl5 0.00052 -0.00011 -0.00025
Cl6 -0.00063 0.00017 -0.00170
Cl7 0.00292 0.00419 -0.00186
Cl8 -0.00063 0.00008 -0.00002
Cl9 0.00653 -0.00344 0.00250
Cl10 0.00078 0.00147 0.00230
Cl11 -0.03856 0.00488 0.01993
Cl12 -0.00082 0.00026 0.00024
Cl13 0.00494 -0.00186 0.00224
Cl14 0.00053 0.00068 0.00010
Cl15 0.01016 0.00970 -0.00622
Cl16 0.00106 0.00002 -0.00077
Cl17 0.00054 -0.00255 0.00567
Cl18 0.00047 0.00045 0.00057
Cl19 0.00014 -0.00005 0.00027
Cl20 0.00136 -0.00735 -0.00440
Cl21 -0.00006 0.00002 0.00064
Cl22 0.00004 0.00141 0.00140
Cl23 0.00172 -0.00003 0.00209
Cl24 -0.00085 0.00250 0.00042
Cl25 0.00017 0.00011 -0.00011
Cl26 0.00121 -0.00070 0.00047
Cl27 -0.00087 -0.00009 0.00083
Cl28 0.00102 -0.00551 -0.00347
Cl29 0.00070 -0.00030 -0.00061
Cl30 0.00070 -0.00027 -0.00036
Cl31 -0.00029 0.00019 -0.00062
Cl32 0.00058 0.00004 0.00051

Cl11 moved by -0.01500 0.00002 0.00000
Na1 0.00130 -0.00075 0.00079
Na2 -0.00029 -0.00029 0.00076
Na3 0.00127 0.00014 -0.00057
Na4 0.00066 -0.00052 0.00079
Na5 0.00012 -0.00007 -0.00019
Cu1 -0.00065 0.00005 -0.00055
Cu2 -0.00374 0.00507 0.00654
Cu3 -0.00054 0.00262 0.00097
Cu4 -0.00080 -0.00109 0.00121
Li1 0.00071 0.00017 -0.00058
Li2 -0.00078 0.00083 -0.00094
Li3 0.00038 -0.00032 -0.00045
Li4 -0.00122 0.00012 0.00266
Li5 -0.00010 0.00019 -0.00065
Li6 0.00111 -0.00100 -0.00071
Li7 -0.00143 0.00002 -0.00161
Li8 0.00056 0.00008 -0.00123
Li9 0.00019 -0.00004 -0.00119
Li10 -0.00068 -0.00006 -0.00121
Li11 -0.00065 -0.00042 0.00017
Li12 0.00018 0.00019 -0.00033
Li13 -0.00007 0.00003 -0.00090
Li14 -0.00023 -0.00003 0.00039
Li15 0.00078 -0.00013 -0.00012
Li16 0.00017 -0.00012 0.00158
Li17 -0.00117 -0.00050 0.00288
Li18 -0.00004 0.00062 -0.00012
Li19 0.00147 -0.00007 0.00069
Ag1 -0.00002 0.00025 -0.00037
Ag2 -0.00592 -0.00201 0.00417
K1 -0.00220 -0.00323 0.00029
K2 0.00273 0.00045 0.00075
Cl1 0.00054 0.00003 -0.00024
Cl2 -0.00005 -0.00017 0.00067
Cl3 -0.00077 0.00040 -0.00094
Cl4 -0.00029 0.00018 0.00062
Cl5 0.00148 0.00002 -0.00075
Cl6 0.00098 -0.00025 0.00195
Cl7 -0.00294 -0.00356 0.00130
Cl8 -0.00013 -0.00020 0.00001
Cl9 -0.00596 0.00382 -0.00302
Cl10 -0.00035 -0.00149 -0.00250
Cl11 0.03703 -0.00520 -0.02191
Cl12 -0.00078 0.00030 -0.00013
Cl13 -0.00492 0.00105 -0.00324
Cl14 -0.00044 0.00106 -0.00079
Cl15 -0.00967 -0.00776 0.00774
Cl16 -0.00014 -0.00005 -0.00050
Cl17 0.00084 0.00187 -0.00151
Cl18 -0.00025 0.00055 0.00032
Cl19 -0.00186 0.00044 0.00114
Cl20 -0.00251 0.00856 0.00241
Cl21 0.00137 -0.00074 0.00135
Cl22 -0.00093 -0.00140 -0.00124
Cl23 0.00138 -0.00007 0.00235
Cl24 -0.00125 -0.00388 -0.00209
Cl25 -0.00010 0.00009 0.00063
Cl26 0.00054 -0.00008 0.00143
Cl27 -0.00024 -0.00011 0.00052
Cl28 -0.00188 0.00635 0.00268
Cl29 0.00039 -0.00006 0.00006
Cl30 0.00050 -0.00011 0.00091
Cl31 -0.00053 0.00006 -0.00055
Cl32 -0.00017 0.00013 0.00045

Cl11 moved by 0.00396 0.01447 -0.00001
Na1 0.00158 -0.00036 0.00023
Na2 -0.00015 -0.00139 0.00056
Na3 -0.00038 -0.00012 -0.00090
Na4 0.00042 -0.00035 0.00083
Na5 -0.00011 -0.00009 0.00004
Cu1 -0.00080 -0.00144 -0.00066
Cu2 -0.00120 -0.00052 0.00173
Cu3 0.00825 0.03753 -0.00021
Cu4 -0.00021 -0.00091 0.00060
Li1 0.00060 -0.00010 -0.00066
Li2 -0.00021 0.00059 -0.00143
Li3 -0.00007 -0.00021 -0.00112
Li4 -0.00125 0.00268 -0.00117
Li5 -0.00021 0.00050 -0.00060
Li6 -0.00137 0.00003 -0.00061
Li7 -0.00071 -0.00019 -0.00004
Li8 0.00101 0.00000 -0.00017
Li9 -0.00001 -0.00026 -0.00083
Li10 -0.00023 -0.00021 -0.00067
Li11 0.00029 -0.00021 -0.00016
Li12 0.00038 0.00014 -0.00027
Li13 -0.00038 0.00021 -0.00053
Li14 0.00006 -0.00012 0.00103
Li15 0.00008 0.00017 -0.00077
Li16 -0.00013 -0.00134 0.00118
Li17 0.00092 0.00175 0.00225
Li18 0.00024 0.00012 0.00105
Li19 0.00010 0.00024 0.00098
Ag1 -0.00067 -0.00172 -0.00050
Ag2 0.00034 -0.00012 0.00111
K1 0.00348 0.01277 0.00033
K2 -0.00146 0.00009 -0.00018
Cl1 0.00024 0.00068 -0.00038
Cl2 0.00019 -0.00011 0.00006
Cl3 -0.00011 0.00047 -0.00098
Cl4 -0.00028 -0.00029 0.00088
Cl5 0.00062 0.00106 -0.00156
Cl6 0.00013 -0.00057 -0.00045
Cl7 0.00156 0.00209 -0.00138
Cl8 -0.00024 -0.00007 -0.00069
Cl9 -0.00161 0.00001 -0.00084
Cl10 0.00179 0.00076 0.00302
Cl11 -0.00575 -0.07976 0.00205
Cl12 -0.00084 0.00011 -0.00010
Cl13 0.00085 -0.00142 0.00009
Cl14 -0.00020 0.00145 -0.00048
Cl15 0.00678 0.00326 -0.00408
Cl16 0.00055 -0.00042 -0.00060
Cl17 -0.00420 0.00638 -0.00900
Cl18 0.00008 0.00117 0.00055
Cl19 -0.00113 0.00079 0.00079
Cl20 -0.00728 0.00548 0.00445
Cl21 0.00092 0.00024 0.00102
Cl22 0.00081 0.00105 0.00183
Cl23 0.00159 0.00036 0.00212
Cl24 -0.00136 0.00506 -0.00154
Cl25 0.00001 0.00012 0.00055
Cl26 0.00060 -0.00101 0.00129
Cl27 -0.00064 -0.00013 0.00111
Cl28 -0.00234 0.00641 0.00201
Cl29 0.00050 -0.00025 -0.00003
Cl30 0.00063 -0.00019 -0.00016
Cl31 -0.00031 0.00044 -0.00055
Cl32 0.00027 -0.00036 0.00064

Cl11 moved by -0.00396 -0.01447 0.00001
Na1 0.00009 0.00042 0.00026
Na2 0.00018 0.00092 0.00047
Na3 0.00032 -0.00037 -0.00025
Na4 -0.00063 -0.00008 0.00146
Na5 -0.00007 0.00011 -0.00014
Cu1 -0.00024 0.00077 -0.00046
Cu2 0.00152 0.00032 -0.00311
Cu3 -0.00815 -0.03270 -0.00053
Cu4 -0.00118 0.00018 0.00058
Li1 -0.00072 0.00041 0.00040
Li2 0.00000 0.00077 0.00014
Li3 0.00049 -0.00039 -0.00010
Li4 -0.00108 -0.00154 0.00080
Li5 -0.00042 0.00019 -0.00039
Li6 0.00024 -0.00060 -0.00113
Li7 -0.00007 -0.00044 -0.00186
Li8 -0.00054 0.00040 -0.00237
Li9 0.00009 0.00007 -0.00105
Li10 -0.00029 -0.00006 -0.00099
Li11 0.00001 -0.00055 0.00124
Li12 0.00052 0.00000 -0.00019
Li13 -0.00036 -0.00003 -0.00064
Li14 -0.00035 0.00003 -0.00006
Li15 0.00089 -0.00022 0.00025
Li16 0.00060 0.00048 0.00148
Li17 -0.00123 -0.00184 -0.00066
Li18 0.00037 0.00042 -0.00044
Li19 0.00062 -0.00012 -0.00023
Ag1 0.00049 0.00101 -0.00062
Ag2 -0.00059 -0.00084 0.00101
K1 -0.00402 -0.01319 -0.00046
K2 0.00205 -0.00056 0.00057
Cl1 0.00004 -0.00026 -0.00038
Cl2 0.00018 -0.00020 0.00059
Cl3 0.00000 -0.00060 -0.00073
Cl4 -0.00005 0.00047 0.00092
Cl5 0.00139 -0.00118 0.00057
Cl6 0.00021 0.00049 0.00068
Cl7 -0.00155 -0.00139 0.00080
Cl8 -0.00052 -0.00005 0.00068
Cl9 0.00201 0.00049 0.00023
Cl10 -0.00133 -0.00078 -0.00321
Cl11 0.00466 0.07566 -0.00396
Cl12 -0.00075 0.00044 0.00022
Cl13 -0.00069 0.00059 -0.00101
Cl14 0.00029 0.00028 -0.00022
Cl15 -0.00635 -0.00150 0.00567
Cl16 0.00037 0.00041 -0.00067
Cl17 0.00546 -0.00694 0.01296
Cl18 0.00013 -0.00018 0.00035
Cl19 -0.00059 -0.00041 0.00063
Cl20 0.00602 -0.00433 -0.00640
Cl21 0.00039 -0.00097 0.00098
Cl22 -0.00172 -0.00104 -0.00168
Cl23 0.00151 -0.00046 0.00232
Cl24 -0.00072 -0.00630 -0.00012
Cl25 0.00007 0.00009 -0.00003
Cl26 0.00112 0.00025 0.00058
Cl27 -0.00047 -0.00007 0.00024
Cl28 0.00152 -0.00558 -0.00282
Cl29 0.00060 -0.00010 -0.00053
Cl30 0.00057 -0.00018 0.00072
Cl31 -0.00050 -0.00018 -0.00063
Cl32 0.00017 0.00054 0.00031

Cl11 moved by 0.00303 0.00501 0.01381
Na1 0.00096 0.00002 0.00140
Na2 -0.00018 -0.00073 0.00091
Na3 -0.00030 -0.00027 0.00034
Na4 0.00046 -0.00044 0.00074
Na5 -0.00005 -0.00006 -0.00063
Cu1 -0.00084 -0.00078 -0.00054
Cu2 -0.00467 0.00552 0.01185
Cu3 0.00086 0.00715 -0.00005
Cu4 -0.00063 -0.00004 0.00092
Li1 0.00067 0.00010 -0.00077
Li2 -0.00032 0.00015 -0.00165
Li3 -0.00004 -0.00032 -0.00149
Li4 -0.00406 0.00193 -0.00306
Li5 0.00033 0.00017 -0.00130
Li6 -0.00021 -0.00056 -0.00117
Li7 -0.00026 0.00019 -0.00162
Li8 0.00013 0.00033 -0.00202
Li9 0.00000 -0.00009 -0.00165
Li10 -0.00051 -0.00001 -0.00194
Li11 0.00037 -0.00089 -0.00065
Li12 0.00000 0.00013 -0.00139
Li13 0.00011 0.00000 -0.00143
Li14 -0.00014 0.00008 -0.00008
Li15 -0.00004 0.00008 -0.00148
Li16 -0.00003 -0.00110 0.00142
Li17 -0.00202 0.00200 -0.00247
Li18 0.00043 0.00073 -0.00018
Li19 0.00035 0.00014 0.00005
Ag1 -0.00042 -0.00047 0.00030
Ag2 -0.00102 -0.00140 0.00251
K1 0.00090 0.00519 0.00163
K2 -0.00089 -0.00057 0.00149
Cl1 0.00018 0.00051 0.00014
Cl2 0.00005 -0.00027 0.00095
Cl3 -0.00029 0.00006 -0.00055
Cl4 0.00009 0.00004 0.00152
Cl5 0.00106 -0.00092 -0.00036
Cl6 -0.00022 -0.00037 0.00324
Cl7 -0.00073 -0.00083 -0.00046
Cl8 -0.00031 -0.00040 0.00082
Cl9 0.00275 -0.00157 -0.00097
Cl10 0.00315 0.00311 0.00435
Cl11 0.01210 -0.02901 -0.03289
Cl12 -0.00051 0.00000 0.00088
Cl13 0.00103 -0.00075 -0.00169
Cl14 -0.00020 0.00110 -0.00108
Cl15 -0.00470 -0.00352 0.00229
Cl16 0.00045 -0.00010 -0.00032
Cl17 0.00228 -0.00364 0.00534
Cl18 0.00025 0.00063 -0.00038
Cl19 -0.00129 0.00037 0.00116
Cl20 -0.00494 0.00757 0.00178
Cl21 0.00068 -0.00026 0.00151
Cl22 0.00130 0.00185 0.00163
Cl23 0.00160 -0.00005 0.00300
Cl24 0.00010 0.00219 -0.00213
Cl25 -0.00003 0.00026 0.00110
Cl26 0.00027 -0.00027 0.00634
Cl27 -0.00041 0.00015 0.00184
Cl28 -0.00362 0.00769 0.00238
Cl29 0.00039 0.00001 0.00048
Cl30 0.00051 -0.00028 0.00093
Cl31 -0.00018 0.00042 0.00053
Cl32 0.00021 0.00004 0.00068

Cl11 moved by -0.00303 -0.00501 -0.01381
Na1 0.00072 0.00005 -0.00090
Na2 0.00021 0.00023 0.00010
Na3 0.00024 -0.00023 -0.00148
Na4 -0.00066 0.00001 0.00154
Na5 -0.00013 0.00008 0.00052
Cu1 -0.00020 0.00010 -0.00058
Cu2 0.00604 -0.00620 -0.01428
Cu3 -0.00087 -0.00620 -0.00042
Cu4 -0.00074 -0.00070 0.00027
Li1 -0.00078 0.00019 0.00050
Li2 0.00011 0.00121 0.00034
Li3 0.00047 -0.00028 0.00025
Li4 0.00174 -0.00078 0.00269
Li5 -0.00097 0.00052 0.00029
Li6 -0.00090 -0.00001 -0.00057
Li7 -0.00053 -0.00081 -0.00029
Li8 0.00034 0.00007 -0.00052
Li9 0.00008 -0.00010 -0.00024
Li10 -0.00001 -0.00026 0.00027
Li11 -0.00007 0.00013 0.00171
Li12 0.00090 0.00001 0.00092
Li13 -0.00085 0.00017 0.00026
Li14 -0.00015 -0.00017 0.00106
Li15 0.00100 -0.00012 0.00095
Li16 0.00049 0.00022 0.00123
Li17 0.00172 -0.00205 0.00411
Li18 0.00018 -0.00019 0.00080
Li19 0.00036 -0.00002 0.00071
Ag1 0.00024 -0.00024 -0.00141
Ag2 0.00067 0.00042 -0.00036
K1 -0.00119 -0.00472 -0.00170
K2 0.00148 0.00011 -0.00109
Cl1 0.00011 -0.00008 -0.00090
Cl2 0.00032 -0.00004 -0.00030
Cl3 0.00017 -0.00018 -0.00115
Cl4 -0.00043 0.00014 0.00028
Cl5 0.00094 0.00082 -0.00065
Cl6 0.00055 0.00028 -0.00295
Cl7 0.00077 0.00154 -0.00015
Cl8 -0.00045 0.00028 -0.00083
Cl9 -0.00234 0.00204 0.00035
Cl10 -0.00262 -0.00304 -0.00443
Cl11 -0.01447 0.02853 0.03138
Cl12 -0.00108 0.00056 -0.00076
Cl13 -0.00089 -0.00009 0.00078
Cl14 0.00029 0.00064 0.00038
Cl15 0.00503 0.00528 -0.00058
Cl16 0.00047 0.00007 -0.00095
Cl17 -0.00091 0.00302 -0.00116
Cl18 -0.00004 0.00037 0.00128
Cl19 -0.00043 0.00001 0.00026
Cl20 0.00370 -0.00640 -0.00378
Cl21 0.00063 -0.00047 0.00049
Cl22 -0.00222 -0.00187 -0.00149
Cl23 0.00150 -0.00005 0.00145
Cl24 -0.00219 -0.00355 0.00045
Cl25 0.00011 -0.00006 -0.00057
Cl26 0.00146 -0.00050 -0.00461
Cl27 -0.00070 -0.00035 -0.00049
Cl28 0.00282 -0.00691 -0.00318
Cl29 0.00070 -0.00036 -0.00103
Cl30 0.00070 -0.00009 -0.00037
Cl31 -0.00062 -0.00016 -0.00171
Cl32 0.00020 0.00014 0.00029

Cl12 moved by 0.01500 -0.00002 0.00000
Na1 0.00067 0.00005 0.00019
Na2 -0.00043 -0.00009 0.00072
Na3 -0.00017 -0.00018 -0.00050
Na4 -0.00008 -0.00050 0.00115
Na5 -0.00055 0.00102 -0.00028
Cu1 -0.00066 -0.00028 -0.00044
Cu2 0.00038 -0.00028 -0.00077
Cu3 -0.00006 0.00050 -0.00012
Cu4 0.00058 -0.00048 0.00050
Li1 -0.00070 0.00031 -0.00074
Li2 0.00085 0.00055 -0.00070
Li3 -0.00036 -0.00013 -0.00038
Li4 -0.00125 0.00057 -0.00015
Li5 -0.00029 -0.00021 -0.00037
Li6 -0.00074 -0.00019 -0.00103
Li7 0.00032 -0.00073 -0.00046
Li8 -0.00118 0.00064 -0.00163
Li9 0.00387 -0.00031 0.00011
Li10 0.00216 -0.00002 -0.00024
Li11 -0.00023 0.00065 0.00037
Li12 0.00052 -0.00036 -0.00029
Li13 -0.00259 -0.00032 -0.00025
Li14 0.00302 0.00013 0.00062
Li15 0.00341 -0.00047 -0.00006
Li16 0.00029 -0.00079 0.00146
Li17 0.00345 -0.00037 0.00165
Li18 -0.00188 -0.00006 0.00060
Li19 -0.00020 0.00088 0.00287
Ag1 0.00038 -0.00045 -0.00058
Ag2 -0.00139 -0.00028 0.00079
K1 -0.00024 0.00035 -0.00043
K2 0.00077 -0.00048 0.00045
Cl1 0.00077 0.00001 -0.00037
Cl2 0.00785 -0.00197 0.00156
Cl3 0.00038 -0.00359 -0.00276
Cl4 0.00051 -0.00011 0.00074
Cl5 0.00311 0.00364 0.00296
Cl6 0.00824 -0.00231 0.00213
Cl7 0.00096 0.00031 -0.00066
Cl8 0.00489 0.00380 -0.00269
Cl9 -0.00059 0.00011 -0.00153
Cl10 -0.00068 -0.00224 0.00108
Cl11 -0.00073 -0.00046 -0.00089
Cl12 -0.04220 -0.00049 -0.00628
Cl13 0.00019 -0.00043 -0.00059
Cl14 -0.00027 0.00106 -0.00034
Cl15 -0.00003 0.00096 0.00095
Cl16 0.00552 0.00396 -0.00386
Cl17 0.00079 -0.00031 0.00183
Cl18 0.00026 0.00045 0.00037
Cl19 -0.00067 0.00005 0.00148
Cl20 -0.00010 0.00034 -0.00110
Cl21 0.00004 -0.00040 -0.00045
Cl22 -0.00035 -0.00007 -0.00005
Cl23 0.00263 -0.00018 0.00184
Cl24 -0.00094 -0.00062 -0.00063
Cl25 0.00281 0.00426 0.00387
Cl26 0.00037 -0.00006 0.00081
Cl27 -0.00024 -0.00309 -0.00054
Cl28 -0.00069 0.00047 -0.00012
Cl29 0.00130 -0.00044 -0.00032
Cl30 -0.00038 -0.00237 0.00157
Cl31 -0.00100 0.00086 -0.00072
Cl32 0.00058 0.00018 0.00075

Cl12 moved by -0.01500 0.00002 0.00000
Na1 0.00102 0.00001 0.00030
Na2 0.00046 -0.00040 0.00030
Na3 0.00011 -0.00032 -0.00065
Na4 -0.00012 0.00006 0.00113
Na5 0.00037 -0.00099 0.00017
Cu1 -0.00039 -0.00040 -0.00068
Cu2 -0.00002 -0.00004 -0.00071
Cu3 0.00015 0.00051 -0.00018
Cu4 -0.00196 -0.00025 0.00068
Li1 0.00058 -0.00001 0.00048
Li2 -0.00105 0.00081 -0.00060
Li3 0.00077 -0.00046 -0.00085
Li4 -0.00107 0.00060 -0.00021
Li5 -0.00035 0.00089 -0.00062
Li6 -0.00037 -0.00039 -0.00070
Li7 -0.00112 0.00010 -0.00144
Li8 0.00165 -0.00025 -0.00092
Li9 -0.00361 0.00006 -0.00171
Li10 -0.00314 -0.00012 -0.00113
Li11 0.00052 -0.00142 0.00070
Li12 0.00038 0.00051 -0.00017
Li13 0.00185 0.00049 -0.00093
Li14 -0.00331 -0.00028 0.00036
Li15 -0.00243 0.00046 -0.00045
Li16 0.00018 -0.00008 0.00119
Li17 -0.00387 0.00035 -0.00028
Li18 0.00249 0.00061 0.00003
Li19 0.00114 -0.00081 -0.00227
Ag1 -0.00056 -0.00027 -0.00054
Ag2 0.00106 -0.00069 0.00138
K1 -0.00003 0.00019 0.00032
K2 -0.00018 0.00002 -0.00007
Cl1 -0.00048 0.00041 -0.00039
Cl2 -0.00729 0.00160 -0.00087
Cl3 -0.00052 0.00345 0.00105
Cl4 -0.00084 0.00028 0.00106
Cl5 -0.00113 -0.00379 -0.00401
Cl6 -0.00809 0.00230 -0.00197
Cl7 -0.00092 0.00039 0.00006
Cl8 -0.00573 -0.00400 0.00274
Cl9 0.00099 0.00039 0.00097
Cl10 0.00115 0.00217 -0.00128
Cl11 -0.00069 -0.00038 -0.00155
Cl12 0.04079 0.00097 0.00620
Cl13 -0.00005 -0.00041 -0.00034
Cl14 0.00036 0.00068 -0.00035
Cl15 0.00039 0.00081 0.00072
Cl16 -0.00453 -0.00390 0.00253
Cl17 0.00055 -0.00033 0.00228
Cl18 -0.00004 0.00056 0.00053
Cl19 -0.00105 0.00033 -0.00006
Cl20 -0.00108 0.00074 -0.00091
Cl21 0.00129 -0.00032 0.00243
Cl22 -0.00053 0.00009 0.00022
Cl23 0.00047 0.00009 0.00261
Cl24 -0.00118 -0.00077 -0.00104
Cl25 -0.00272 -0.00400 -0.00329
Cl26 0.00136 -0.00071 0.00105
Cl27 -0.00086 0.00288 0.00189
Cl28 -0.00015 0.00039 -0.00066
Cl29 -0.00020 0.00010 -0.00023
Cl30 0.00156 0.00203 -0.00104
Cl31 0.00019 -0.00060 -0.00046
Cl32 -0.00016 0.00000 0.00022

Cl12 moved by 0.00396 0.01447 -0.00001
Na1 0.00089 -0.00007 0.00028
Na2 0.00053 -0.00050 0.00009
Na3 0.00008 -0.00017 -0.00068
Na4 -0.00040 -0.00165 0.00118
Na5 0.00087 -0.00050 0.00005
Cu1 -0.00051 -0.00023 -0.00067
Cu2 0.00008 -0.00029 -0.00071
Cu3 0.00003 0.00047 0.00018
Cu4 -0.00042 -0.00038 -0.00090
Li1 -0.00065 0.00041 -0.00109
Li2 0.00011 0.00041 -0.00184
Li3 0.00095 -0.00056 -0.00119
Li4 -0.00118 0.00044 -0.00005
Li5 -0.00076 -0.00168 -0.00055
Li6 0.00006 -0.00046 0.00007
Li7 -0.00072 -0.00036 0.00026
Li8 -0.00049 0.00065 -0.00073
Li9 0.00075 0.00284 -0.00093
Li10 0.00049 0.00299 -0.00083
Li11 0.00128 -0.00079 0.00066
Li12 0.00006 -0.00165 -0.00023
Li13 -0.00143 0.00049 -0.00074
Li14 0.00094 0.00317 0.00038
Li15 0.00087 0.00209 -0.00039
Li16 -0.00027 -0.00236 0.00135
Li17 0.00045 0.00295 0.00069
Li18 -0.00075 0.00069 0.00008
Li19 0.00099 0.00292 0.00045
Ag1 -0.00020 -0.00026 -0.00063
Ag2 -0.00074 -0.00017 0.00159
K1 -0.00034 0.00041 -0.00061
K2 0.00014 -0.00027 0.00117
Cl1 0.00015 0.00117 -0.00040
Cl2 0.00035 -0.00127 0.00043
Cl3 -0.00292 0.00437 0.00239
Cl4 -0.00019 0.00079 0.00078
Cl5 0.00465 0.00324 0.00377
Cl6 0.00012 -0.00127 0.00017
Cl7 0.00008 -0.00034 -0.00024
Cl8 0.00473 0.00235 -0.00262
Cl9 -0.00010 -0.00072 -0.00001
Cl10 -0.00178 0.00639 -0.00454
Cl11 -0.00073 -0.00059 -0.00136
Cl12 -0.01249 -0.04533 0.00169
Cl13 0.00007 -0.00039 -0.00069
Cl14 0.00015 0.00142 -0.00001
Cl15 0.00026 0.00095 0.00028
Cl16 0.00545 0.00243 -0.00370
Cl17 0.00071 -0.00033 0.00173
Cl18 0.00001 0.00050 0.00059
Cl19 -0.00097 -0.00026 0.00075
Cl20 -0.00056 0.00121 -0.00118
Cl21 0.00051 -0.00107 0.00105
Cl22 -0.00047 -0.00001 0.00046
Cl23 0.00173 -0.00055 0.00231
Cl24 -0.00091 -0.00010 -0.00114
Cl25 0.00473 0.00391 0.00504
Cl26 0.00105 0.00041 0.00092
Cl27 -0.00337 0.00434 0.00299
Cl28 -0.00048 0.00048 0.00008
Cl29 0.00048 0.00056 -0.00031
Cl30 -0.00150 0.00580 -0.00488
Cl31 0.00017 0.00241 -0.00055
Cl32 0.00039 0.00088 0.00054

Cl12 moved by -0.00396 -0.01447 0.00001
Na1 0.00079 0.00014 0.00021
Na2 -0.00050 0.00000 0.00092
Na3 -0.00014 -0.00032 -0.00047
Na4 0.00019 0.00122 0.00110
Na5 -0.00106 0.00051 -0.00016
Cu1 -0.00053 -0.00045 -0.00045
Cu2 0.00028 -0.00003 -0.00077
Cu3 0.00006 0.00054 -0.00048
Cu4 -0.00096 -0.00036 0.00208
Li1 0.00053 -0.00010 0.00082
Li2 -0.00031 0.00095 0.00053
Li3 -0.00053 -0.00003 -0.00005
Li4 -0.00114 0.00073 -0.00032
Li5 0.00013 0.00236 -0.00044
Li6 -0.00118 -0.00011 -0.00181
Li7 -0.00007 -0.00027 -0.00215
Li8 0.00096 -0.00026 -0.00179
Li9 -0.00069 -0.00303 -0.00097
Li10 -0.00100 -0.00327 -0.00084
Li11 -0.00098 0.00003 0.00041
Li12 0.00085 0.00179 -0.00023
Li13 0.00069 -0.00030 -0.00042
Li14 -0.00150 -0.00415 0.00060
Li15 0.00030 -0.00138 -0.00015
Li16 0.00073 0.00148 0.00131
Li17 -0.00074 -0.00304 0.00093
Li18 0.00137 -0.00017 0.00053
Li19 -0.00026 -0.00281 0.00029
Ag1 0.00002 -0.00047 -0.00048
Ag2 0.00042 -0.00080 0.00057
K1 0.00007 0.00013 0.00050
K2 0.00045 -0.00019 -0.00079
Cl1 0.00014 -0.00075 -0.00036
Cl2 -0.00001 0.00097 0.00021
Cl3 0.00286 -0.00456 -0.00416
Cl4 -0.00014 -0.00061 0.00102
Cl5 -0.00272 -0.00338 -0.00485
Cl6 0.00026 0.00118 0.00007
Cl7 -0.00005 0.00105 -0.00035
Cl8 -0.00557 -0.00249 0.00266
Cl9 0.00051 0.00121 -0.00056
Cl10 0.00218 -0.00633 0.00424
Cl11 -0.00069 -0.00025 -0.00107
Cl12 0.01093 0.04603 -0.00156
Cl13 0.00007 -0.00045 -0.00024
Cl14 -0.00005 0.00032 -0.00068
Cl15 0.00010 0.00082 0.00139
Cl16 -0.00445 -0.00243 0.00238
Cl17 0.00063 -0.00032 0.00238
Cl18 0.00020 0.00051 0.00031
Cl19 -0.00075 0.00064 0.00066
Cl20 -0.00062 -0.00013 -0.00083
Cl21 0.00081 0.00034 0.00093
Cl22 -0.00041 0.00004 -0.00027
Cl23 0.00138 0.00045 0.00212
Cl24 -0.00121 -0.00128 -0.00054
Cl25 -0.00458 -0.00366 -0.00443
Cl26 0.00068 -0.00118 0.00094
Cl27 0.00221 -0.00448 -0.00161
Cl28 -0.00035 0.00038 -0.00086
Cl29 0.00062 -0.00091 -0.00024
Cl30 0.00275 -0.00626 0.00554
Cl31 -0.00099 -0.00216 -0.00063
Cl32 0.00005 -0.00070 0.00043

Cl12 moved by 0.00303 0.00501 0.01381
Na1 0.00087 0.00006 -0.00039
Na2 0.00041 -0.00047 0.00005
Na3 0.00059 -0.00034 -0.00167
Na4 -0.00022 -0.00075 0.00153
Na5 -0.00005 0.00015 0.00106
Cu1 0.00044 -0.00076 -0.00096
Cu2 0.00029 -0.00021 -0.00158
Cu3 -0.00001 0.00064 -0.00072
Cu4 -0.00046 -0.00143 -0.00046
Li1 -0.00055 0.00025 -0.00139
Li2 0.00009 -0.00024 -0.00185
Li3 0.00068 -0.00046 -0.00084
Li4 -0.00116 0.00046 -0.00069
Li5 -0.00036 -0.00041 -0.00008
Li6 -0.00071 -0.00019 -0.00147
Li7 0.00008 0.00027 -0.00132
Li8 -0.00003 0.00040 -0.00129
Li9 0.00187 0.00062 0.00323
Li10 0.00055 0.00087 0.00218
Li11 0.00013 -0.00013 0.00171
Li12 0.00021 -0.00050 0.00036
Li13 -0.00144 0.00015 0.00084
Li14 0.00067 0.00116 0.00376
Li15 0.00100 0.00043 0.00304
Li16 0.00009 -0.00105 0.00160
Li17 0.00107 0.00065 0.00482
Li18 -0.00081 0.00031 0.00158
Li19 0.00295 0.00050 0.00201
Ag1 -0.00054 -0.00019 -0.00203
Ag2 -0.00030 -0.00026 0.00076
K1 -0.00050 0.00020 -0.00128
K2 0.00053 0.00038 -0.00044
Cl1 0.00035 0.00041 -0.00127
Cl2 0.00223 -0.00093 -0.00090
Cl3 -0.00239 0.00434 0.00058
Cl4 -0.00014 0.00029 0.00098
Cl5 0.00554 0.00501 0.00329
Cl6 0.00297 -0.00122 -0.00081
Cl7 -0.00025 0.00019 -0.00014
Cl8 -0.00070 -0.00076 -0.00117
Cl9 -0.00138 0.00091 0.00561
Cl10 0.00059 -0.00365 0.00018
Cl11 -0.00055 -0.00068 -0.00038
Cl12 -0.01520 -0.01251 -0.03729
Cl13 -0.00001 -0.00053 0.00020
Cl14 0.00007 0.00120 0.00029
Cl15 0.00010 0.00054 0.00150
Cl16 -0.00011 -0.00089 -0.00168
Cl17 0.00059 -0.00061 0.00262
Cl18 -0.00012 0.00066 0.00110
Cl19 -0.00043 -0.00013 0.00172
Cl20 -0.00064 0.00072 -0.00077
Cl21 -0.00091 -0.00001 0.00612
Cl22 -0.00048 0.00047 0.00074
Cl23 0.00146 -0.00013 0.00222
Cl24 -0.00095 -0.00059 0.00009
Cl25 0.00555 0.00584 0.00438
Cl26 0.00075 -0.00006 0.00133
Cl27 -0.00277 0.00397 0.00133
Cl28 -0.00029 0.00089 0.00073
Cl29 0.00068 -0.00004 -0.00117
Cl30 0.00089 -0.00415 0.00107
Cl31 -0.00041 0.00100 -0.00172
Cl32 0.00059 0.00031 0.00118

Cl12 moved by -0.00303 -0.00501 -0.01381
Na1 0.00082 0.00001 0.00088
Na2 -0.00038 -0.00002 0.00097
Na3 -0.00066 -0.00016 0.00052
Na4 0.00001 0.00033 0.00075
Na5 -0.00013 -0.00014 -0.00117
Cu1 -0.00147 0.00007 -0.00015
Cu2 0.00007 -0.00012 0.00011
Cu3 0.00010 0.00036 0.00041
Cu4 -0.00092 0.00071 0.00163
Li1 0.00043 0.00005 0.00112
Li2 -0.00030 0.00159 0.00055
Li3 -0.00026 -0.00013 -0.00039
Li4 -0.00116 0.00070 0.00032
Li5 -0.00028 0.00108 -0.00091
Li6 -0.00041 -0.00038 -0.00026
Li7 -0.00087 -0.00089 -0.00056
Li8 0.00050 0.00000 -0.00122
Li9 -0.00140 -0.00093 -0.00465
Li10 -0.00117 -0.00111 -0.00379
Li11 0.00016 -0.00063 -0.00064
Li12 0.00069 0.00064 -0.00082
Li13 0.00069 0.00004 -0.00199
Li14 -0.00099 -0.00137 -0.00277
Li15 0.00000 -0.00039 -0.00357
Li16 0.00038 0.00019 0.00105
Li17 -0.00173 -0.00057 -0.00376
Li18 0.00143 0.00021 -0.00098
Li19 -0.00216 -0.00041 -0.00133
Ag1 0.00035 -0.00053 0.00091
Ag2 -0.00002 -0.00071 0.00139
K1 0.00023 0.00034 0.00117
K2 0.00005 -0.00085 0.00081
Cl1 -0.00006 0.00000 0.00052
Cl2 -0.00189 0.00063 0.00153
Cl3 0.00231 -0.00452 -0.00230
Cl4 -0.00019 -0.00011 0.00081
Cl5 -0.00366 -0.00522 -0.00438
Cl6 -0.00260 0.00113 0.00106
Cl7 0.00028 0.00051 -0.00045
Cl8 -0.00002 0.00068 0.00114
Cl9 0.00183 -0.00044 -0.00635
Cl10 -0.00013 0.00359 -0.00036
Cl11 -0.00087 -0.00016 -0.00206
Cl12 0.01358 0.01307 0.03750
Cl13 0.00015 -0.00031 -0.00112
Cl14 0.00002 0.00053 -0.00098
Cl15 0.00026 0.00123 0.00016
Cl16 0.00099 0.00085 0.00044
Cl17 0.00075 -0.00004 0.00149
Cl18 0.00034 0.00034 -0.00020
Cl19 -0.00129 0.00051 -0.00031
Cl20 -0.00054 0.00036 -0.00124
Cl21 0.00218 -0.00070 -0.00401
Cl22 -0.00040 -0.00043 -0.00056
Cl23 0.00164 0.00002 0.00221
Cl24 -0.00117 -0.00081 -0.00176
Cl25 -0.00534 -0.00550 -0.00377
Cl26 0.00098 -0.00071 0.00053
Cl27 0.00163 -0.00413 0.00002
Cl28 -0.00055 -0.00003 -0.00152
Cl29 0.00042 -0.00031 0.00061
Cl30 0.00030 0.00380 -0.00055
Cl31 -0.00040 -0.00074 0.00054
Cl32 -0.00015 -0.00013 -0.00022

Cl13 moved by 0.01500 -0.00002 0.00000
Na1 0.00374 0.00578 0.00032
Na2 0.00003 -0.00055 0.00057
Na3 0.00381 0.00568 -0.00092
Na4 0.00052 -0.00028 0.00111
Na5 0.00022 -0.00004 -0.00012
Cu1 -0.00038 -0.00008 -0.00048
Cu2 -0.00150 -0.00057 -0.00010
Cu3 -0.00111 0.00018 -0.00025
Cu4 -0.00079 -0.00050 0.00113
Li1 -0.00005 -0.00028 -0.00004
Li2 -0.00070 0.00077 -0.00044
Li3 0.00111 -0.00040 -0.00059
Li4 0.00331 0.00041 -0.00177
Li5 -0.00081 0.00044 -0.00098
Li6 0.00114 0.00020 -0.00327
Li7 -0.00180 0.00026 -0.00123
Li8 0.00080 -0.00015 -0.00084
Li9 -0.00007 -0.00001 -0.00112
Li10 -0.00036 -0.00013 -0.00081
Li11 -0.00019 -0.00025 0.00017
Li12 0.00025 0.00016 -0.00019
Li13 -0.00014 0.00000 -0.00063
Li14 -0.00033 -0.00001 0.00042
Li15 0.00042 0.00001 -0.00020
Li16 -0.00008 -0.00024 0.00144
Li17 -0.00080 0.00013 0.00065
Li18 0.00016 0.00030 0.00018
Li19 0.00085 -0.00016 0.00056
Ag1 -0.00062 0.00063 -0.00066
Ag2 0.00143 -0.00152 0.00323
K1 -0.00071 0.00104 -0.00023
K2 0.00890 -0.00253 -0.00466
Cl1 0.00037 0.00020 -0.00026
Cl2 -0.00002 -0.00006 0.00047
Cl3 -0.00054 0.00015 -0.00100
Cl4 -0.00100 0.00007 -0.00050
Cl5 0.00156 -0.00016 -0.00074
Cl6 0.00026 -0.00007 0.00019
Cl7 -0.00084 -0.00184 0.00081
Cl8 -0.00022 -0.00008 -0.00025
Cl9 0.00139 0.00120 -0.00124
Cl10 0.00120 -0.00012 -0.00075
Cl11 0.00427 -0.00097 -0.00104
Cl12 -0.00067 0.00024 -0.00004
Cl13 -0.04101 -0.01024 0.00521
Cl14 -0.00013 -0.00012 -0.00073
Cl15 0.00734 -0.00044 0.00289
Cl16 -0.00028 0.00014 -0.00074
Cl17 0.00605 0.00295 -0.00091
Cl18 -0.00040 0.00102 0.00055
Cl19 -0.00138 -0.00101 0.00157
Cl20 0.00131 0.00439 0.00150
Cl21 0.00144 -0.00070 0.00084
Cl22 0.00020 -0.00386 -0.00210
Cl23 0.00113 0.00018 0.00217
Cl24 -0.00042 -0.00093 -0.00102
Cl25 0.00029 0.00017 0.00046
Cl26 0.00180 -0.00045 0.00093
Cl27 -0.00044 -0.00014 0.00044
Cl28 0.00014 0.00016 -0.00047
Cl29 0.00027 -0.00014 0.00015
Cl30 0.00080 -0.00036 0.00081
Cl31 -0.00030 0.00009 -0.00064
Cl32 0.00157 0.00243 0.00325

Cl13 moved by -0.01500 0.00002 0.00000
Na1 -0.00210 -0.00568 0.00017
Na2 -0.00001 0.00006 0.00045
Na3 -0.00384 -0.00631 -0.00022
Na4 -0.00073 -0.00015 0.00117
Na5 -0.00041 0.00006 0.00001
Cu1 -0.00066 -0.00061 -0.00064
Cu2 0.00186 0.00026 -0.00137
Cu3 0.00121 0.00082 -0.00006
Cu4 -0.00059 -0.00022 0.00005
Li1 -0.00007 0.00058 -0.00022
Li2 0.00049 0.00059 -0.00086
Li3 -0.00069 -0.00019 -0.00064
Li4 -0.00520 0.00064 0.00103
Li5 0.00017 0.00025 -0.00001
Li6 -0.00235 -0.00076 0.00140
Li7 0.00101 -0.00089 -0.00065
Li8 -0.00032 0.00055 -0.00168
Li9 0.00014 -0.00018 -0.00077
Li10 -0.00016 -0.00014 -0.00085
Li11 0.00049 -0.00051 0.00090
Li12 0.00066 -0.00002 -0.00028
Li13 -0.00060 0.00018 -0.00054
Li14 0.00004 -0.00008 0.00056
Li15 0.00055 -0.00006 -0.00032
Li16 0.00055 -0.00064 0.00121
Li17 0.00051 -0.00020 0.00094
Li18 0.00045 0.00023 0.00044
Li19 -0.00014 0.00027 0.00018
Ag1 0.00043 -0.00136 -0.00046
Ag2 -0.00172 0.00050 -0.00092
K1 0.00044 -0.00049 0.00011
K2 -0.00881 0.00223 0.00543
Cl1 -0.00008 0.00022 -0.00050
Cl2 0.00039 -0.00025 0.00018
Cl3 0.00042 -0.00028 -0.00071
Cl4 0.00065 0.00010 0.00234
Cl5 0.00043 0.00006 -0.00026
Cl6 0.00008 -0.00002 0.00003
Cl7 0.00086 0.00255 -0.00141
Cl8 -0.00055 -0.00003 0.00023
Cl9 -0.00098 -0.00072 0.00065
Cl10 -0.00077 0.00010 0.00054
Cl11 -0.00559 0.00012 -0.00137
Cl12 -0.00092 0.00031 0.00016
Cl13 0.04128 0.00939 -0.00613
Cl14 0.00023 0.00185 0.00004
Cl15 -0.00715 0.00226 -0.00129
Cl16 0.00121 -0.00017 -0.00053
Cl17 -0.00463 -0.00352 0.00495
Cl18 0.00061 -0.00002 0.00035
Cl19 -0.00033 0.00138 -0.00014
Cl20 -0.00249 -0.00328 -0.00348
Cl21 -0.00013 -0.00001 0.00116
Cl22 -0.00110 0.00387 0.00227
Cl23 0.00197 -0.00028 0.00227
Cl24 -0.00170 -0.00045 -0.00066
Cl25 -0.00022 0.00003 0.00006
Cl26 -0.00007 -0.00032 0.00092
Cl27 -0.00067 -0.00006 0.00091
Cl28 -0.00097 0.00070 -0.00031
Cl29 0.00083 -0.00021 -0.00070
Cl30 0.00041 -0.00001 -0.00026
Cl31 -0.00052 0.00017 -0.00054
Cl32 -0.00115 -0.00228 -0.00232

Cl13 moved by 0.00396 0.01447 -0.00001
Na1 0.00649 0.02098 0.00063
Na2 -0.00018 -0.00131 0.00046
Na3 0.00765 0.01899 -0.00173
Na4 0.00006 -0.00024 0.00043
Na5 -0.00004 0.00006 -0.00001
Cu1 -0.00081 -0.00181 -0.00060
Cu2 -0.00009 0.00006 -0.00066
Cu3 -0.00078 0.00095 -0.00056
Cu4 -0.00091 -0.00122 0.00038
Li1 -0.00051 -0.00134 -0.00012
Li2 0.00064 0.00044 -0.00114
Li3 0.00039 -0.00033 -0.00161
Li4 -0.00057 0.00409 -0.00005
Li5 -0.00085 0.00059 -0.00114
Li6 0.00041 0.00289 -0.00068
Li7 -0.00112 -0.00001 -0.00044
Li8 0.00003 0.00006 -0.00027
Li9 0.00046 -0.00017 -0.00020
Li10 -0.00027 -0.00028 -0.00077
Li11 -0.00006 -0.00022 -0.00003
Li12 0.00041 0.00023 -0.00024
Li13 -0.00037 0.00002 -0.00056
Li14 -0.00020 -0.00009 0.00057
Li15 0.00048 0.00003 -0.00032
Li16 0.00037 -0.00051 0.00104
Li17 -0.00042 0.00017 0.00099
Li18 0.00064 0.00018 0.00087
Li19 0.00012 0.00006 0.00104
Ag1 0.00086 -0.00080 -0.00045
Ag2 -0.00025 -0.00040 0.00090
K1 0.00066 -0.00035 0.00022
K2 0.00034 0.00098 0.00021
Cl1 0.00019 0.00050 -0.00038
Cl2 0.00028 -0.00013 -0.00015
Cl3 0.00010 0.00036 -0.00082
Cl4 -0.00032 -0.00101 0.00041
Cl5 0.00086 0.00034 -0.00051
Cl6 0.00011 -0.00015 0.00010
Cl7 -0.00029 0.00288 -0.00248
Cl8 -0.00035 -0.00004 -0.00029
Cl9 0.00151 0.00075 -0.00126
Cl10 0.00036 -0.00019 0.00004
Cl11 -0.00083 -0.00119 -0.00099
Cl12 -0.00077 0.00030 -0.00009
Cl13 -0.02032 -0.06306 -0.00164
Cl14 -0.00068 0.00264 0.00060
Cl15 0.00054 -0.00046 0.00106
Cl16 0.00045 -0.00045 -0.00076
Cl17 0.00592 0.00177 -0.00060
Cl18 0.00053 0.00220 0.00042
Cl19 -0.00214 0.00330 -0.00217
Cl20 0.00163 0.00210 0.00170
Cl21 0.00052 0.00047 0.00097
Cl22 -0.00386 0.00513 0.00368
Cl23 0.00170 0.00055 0.00222
Cl24 -0.00100 -0.00046 -0.00079
Cl25 0.00017 0.00064 0.00022
Cl26 0.00085 -0.00082 0.00085
Cl27 -0.00061 -0.00012 0.00104
Cl28 -0.00042 0.00106 -0.00045
Cl29 0.00042 -0.00020 0.00021
Cl30 0.00053 -0.00052 0.00023
Cl31 -0.00040 0.00010 -0.00047
Cl32 0.00274 0.00201 0.00401

Cl13 moved by -0.00396 -0.01447 0.00001
Na1 -0.00434 -0.01930 -0.00009
Na2 0.00021 0.00082 0.00056
Na3 -0.00836 -0.02106 0.00069
Na4 -0.00027 -0.00018 0.00185
Na5 -0.00015 -0.00004 -0.00010
Cu1 -0.00023 0.00113 -0.00052
Cu2 0.00046 -0.00039 -0.00082
Cu3 0.00087 0.00007 0.00026
Cu4 -0.00047 0.00049 0.00079
Li1 0.00039 0.00164 -0.00014
Li2 -0.00085 0.00092 -0.00016
Li3 0.00003 -0.00027 0.00038
Li4 -0.00176 -0.00292 -0.00031
Li5 0.00021 0.00009 0.00014
Li6 -0.00153 -0.00345 -0.00106
Li7 0.00033 -0.00061 -0.00145
Li8 0.00044 0.00035 -0.00226
Li9 -0.00038 -0.00002 -0.00168
Li10 -0.00025 0.00001 -0.00089
Li11 0.00035 -0.00054 0.00110
Li12 0.00049 -0.00009 -0.00023
Li13 -0.00037 0.00016 -0.00061
Li14 -0.00009 -0.00001 0.00041
Li15 0.00049 -0.00008 -0.00020
Li16 0.00010 -0.00036 0.00161
Li17 0.00012 -0.00025 0.00062
Li18 -0.00002 0.00035 -0.00025
Li19 0.00059 0.00005 -0.00030
Ag1 -0.00104 0.00008 -0.00067
Ag2 -0.00011 -0.00055 0.00121
K1 -0.00093 0.00089 -0.00034
K2 0.00031 -0.00146 0.00013
Cl1 0.00010 -0.00008 -0.00037
Cl2 0.00009 -0.00017 0.00079
Cl3 -0.00022 -0.00049 -0.00088
Cl4 -0.00002 0.00118 0.00143
Cl5 0.00114 -0.00043 -0.00049
Cl6 0.00024 0.00007 0.00013
Cl7 0.00033 -0.00217 0.00190
Cl8 -0.00041 -0.00007 0.00029
Cl9 -0.00112 -0.00027 0.00067
Cl10 0.00009 0.00016 -0.00026
Cl11 -0.00062 0.00035 -0.00145
Cl12 -0.00082 0.00025 0.00021
Cl13 0.02050 0.06218 0.00071
Cl14 0.00077 -0.00087 -0.00128
Cl15 -0.00016 0.00222 0.00062
Cl16 0.00047 0.00043 -0.00051
Cl17 -0.00449 -0.00240 0.00466
Cl18 -0.00031 -0.00120 0.00048
Cl19 0.00041 -0.00288 0.00354
Cl20 -0.00278 -0.00103 -0.00367
Cl21 0.00079 -0.00119 0.00102
Cl22 0.00304 -0.00517 -0.00356
Cl23 0.00140 -0.00064 0.00222
Cl24 -0.00112 -0.00093 -0.00089
Cl25 -0.00010 -0.00044 0.00030
Cl26 0.00087 0.00005 0.00101
Cl27 -0.00051 -0.00008 0.00031
Cl28 -0.00042 -0.00020 -0.00033
Cl29 0.00068 -0.00015 -0.00076
Cl30 0.00068 0.00014 0.00033
Cl31 -0.00041 0.00016 -0.00071
Cl32 -0.00234 -0.00185 -0.00310

Cl13 moved by 0.00303 0.00501 0.01381
Na1 0.00334 0.00897 0.00213
Na2 -0.00012 -0.00065 0.00087
Na3 0.00259 0.00595 0.00092
Na4 0.00032 -0.00090 -0.00003
Na5 -0.00050 0.00016 -0.00147
Cu1 -0.00085 -0.00128 -0.00034
Cu2 -0.00080 -0.00024 0.00047
Cu3 -0.00089 0.00047 0.00163
Cu4 -0.00071 -0.00060 0.00040
Li1 -0.00035 -0.00051 0.00006
Li2 0.00052 0.00047 -0.00108
Li3 0.00041 -0.00139 -0.00190
Li4 -0.00040 0.00162 0.00313
Li5 -0.00091 0.00042 -0.00172
Li6 -0.00241 0.00149 -0.00176
Li7 -0.00066 -0.00015 -0.00117
Li8 0.00071 0.00112 -0.00167
Li9 -0.00003 0.00008 -0.00163
Li10 -0.00027 -0.00016 -0.00154
Li11 -0.00016 -0.00041 -0.00087
Li12 0.00141 -0.00018 -0.00143
Li13 -0.00057 0.00007 -0.00175
Li14 -0.00014 -0.00004 -0.00029
Li15 0.00097 -0.00017 -0.00130
Li16 0.00029 -0.00060 0.00104
Li17 -0.00036 0.00017 0.00052
Li18 0.00007 0.00049 -0.00069
Li19 0.00094 0.00042 -0.00032
Ag1 -0.00018 -0.00007 0.00071
Ag2 0.00117 -0.00202 0.00580
K1 -0.00021 0.00048 0.00116
K2 -0.00468 0.00151 0.00476
Cl1 0.00037 0.00026 0.00098
Cl2 0.00021 -0.00055 0.00138
Cl3 -0.00036 0.00007 -0.00019
Cl4 -0.00255 0.00004 0.00839
Cl5 0.00095 -0.00006 -0.00015
Cl6 0.00032 -0.00015 0.00085
Cl7 -0.00037 -0.00473 0.00155
Cl8 -0.00060 -0.00035 0.00062
Cl9 0.00010 -0.00015 -0.00067
Cl10 0.00008 0.00008 0.00053
Cl11 0.00233 -0.00092 -0.00286
Cl12 -0.00089 0.00010 0.00075
Cl13 -0.00643 -0.02570 -0.03314
Cl14 -0.00056 0.00239 -0.00045
Cl15 0.00365 0.00013 0.00042
Cl16 -0.00078 0.00004 0.00206
Cl17 0.00006 -0.00094 0.00082
Cl18 0.00030 0.00117 -0.00066
Cl19 -0.00048 -0.00210 0.00115
Cl20 0.00439 0.00761 0.00264
Cl21 0.00042 0.00002 0.00121
Cl22 -0.00330 0.00510 0.00175
Cl23 0.00140 0.00030 0.00265
Cl24 -0.00079 -0.00062 -0.00155
Cl25 0.00031 0.00031 0.00122
Cl26 0.00057 -0.00033 0.00106
Cl27 -0.00069 0.00026 0.00157
Cl28 -0.00015 0.00043 -0.00113
Cl29 0.00061 0.00017 0.00109
Cl30 0.00113 -0.00054 0.00117
Cl31 -0.00044 0.00032 0.00016
Cl32 0.00366 0.00377 0.00416

Cl13 moved by -0.00303 -0.00501 -0.01381
Na1 -0.00161 -0.00872 -0.00172
Na2 0.00015 0.00015 0.00015
Na3 -0.00268 -0.00653 -0.00199
Na4 -0.00052 0.00047 0.00230
Na5 0.00032 -0.00014 0.00136
Cu1 -0.00018 0.00059 -0.00078
Cu2 0.00116 -0.00009 -0.00195
Cu3 0.00098 0.00054 -0.00192
Cu4 -0.00067 -0.00014 0.00078
Li1 0.00023 0.00083 -0.00033
Li2 -0.00073 0.00089 -0.00023
Li3 0.00000 0.00081 0.00066
Li4 -0.00176 -0.00048 -0.00360
Li5 0.00028 0.00026 0.00073
Li6 0.00109 -0.00203 -0.00030
Li7 -0.00012 -0.00048 -0.00074
Li8 -0.00024 -0.00073 -0.00087
Li9 0.00011 -0.00027 -0.00026
Li10 -0.00024 -0.00011 -0.00012
Li11 0.00045 -0.00034 0.00193
Li12 -0.00051 0.00033 0.00097
Li13 -0.00017 0.00011 0.00058
Li14 -0.00015 -0.00005 0.00127
Li15 0.00000 0.00013 0.00077
Li16 0.00017 -0.00028 0.00161
Li17 0.00006 -0.00024 0.00108
Li18 0.00054 0.00004 0.00131
Li19 -0.00022 -0.00030 0.00107
Ag1 -0.00001 -0.00065 -0.00183
Ag2 -0.00120 0.00086 -0.00311
K1 -0.00006 0.00006 -0.00127
K2 0.00512 -0.00195 -0.00433
Cl1 -0.00007 0.00017 -0.00174
Cl2 0.00016 0.00024 -0.00073
Cl3 0.00023 -0.00019 -0.00152
Cl4 0.00228 0.00014 -0.00677
Cl5 0.00105 -0.00003 -0.00086
Cl6 0.00001 0.00006 -0.00064
Cl7 0.00039 0.00538 -0.00214
Cl8 -0.00016 0.00024 -0.00063
Cl9 0.00032 0.00064 0.00006
Cl10 0.00037 -0.00011 -0.00075
Cl11 -0.00374 0.00007 0.00040
Cl12 -0.00071 0.00045 -0.00063
Cl13 0.00637 0.02495 0.03216
Cl14 0.00065 -0.00064 -0.00024
Cl15 -0.00328 0.00164 0.00126
Cl16 0.00167 -0.00006 -0.00329
Cl17 0.00124 0.00026 0.00331
Cl18 -0.00009 -0.00016 0.00155
Cl19 -0.00123 0.00248 0.00028
Cl20 -0.00545 -0.00637 -0.00456
Cl21 0.00089 -0.00074 0.00079
Cl22 0.00245 -0.00512 -0.00157
Cl23 0.00171 -0.00040 0.00179
Cl24 -0.00133 -0.00077 -0.00014
Cl25 -0.00024 -0.00011 -0.00069
Cl26 0.00116 -0.00045 0.00081
Cl27 -0.00042 -0.00046 -0.00022
Cl28 -0.00069 0.00043 0.00035
Cl29 0.00049 -0.00053 -0.00164
Cl30 0.00006 0.00017 -0.00062
Cl31 -0.00037 -0.00007 -0.00134
Cl32 -0.00331 -0.00368 -0.00327

Cl14 moved by 0.01500 -0.00002 0.00000
Na1 0.00972 -0.00372 -0.00599
Na2 -0.00233 -0.00025 0.00067
Na3 0.00004 -0.00058 -0.00048
Na4 0.00226 -0.00075 0.00289
Na5 -0.00053 0.00018 -0.00058
Cu1 -0.00090 -0.00029 -0.00001
Cu2 -0.00011 -0.00009 -0.00067
Cu3 -0.00164 -0.00040 0.00003
Cu4 0.00217 0.00868 0.00199
Li1 0.00031 0.00004 0.00004
Li2 -0.00027 0.00067 -0.00075
Li3 0.00015 -0.00033 -0.00066
Li4 -0.00143 0.00056 -0.00007
Li5 -0.00005 0.00032 -0.00054
Li6 -0.00026 -0.00040 -0.00090
Li7 -0.00047 -0.00023 -0.00115
Li8 0.00028 0.00026 -0.00139
Li9 0.00008 -0.00018 -0.00111
Li10 -0.00028 -0.00009 -0.00083
Li11 -0.00041 -0.00028 0.00020
Li12 0.00032 0.00007 -0.00021
Li13 -0.00037 0.00012 -0.00063
Li14 0.00075 -0.00013 0.00046
Li15 0.00066 -0.00023 -0.00015
Li16 -0.00179 -0.00016 0.00420
Li17 0.00011 0.00009 0.00075
Li18 -0.00026 0.00045 0.00052
Li19 0.00021 -0.00063 0.00043
Ag1 0.00375 -0.00016 0.00595
Ag2 -0.00030 0.00026 0.00106
K1 -0.00075 0.00145 -0.00033
K2 0.00283 0.00427 0.00031
Cl1 0.00080 0.00016 -0.00075
Cl2 0.00046 0.00002 0.00063
Cl3 0.00345 0.00259 0.00614
Cl4 -0.00007 0.00015 0.00089
Cl5 0.00310 -0.00313 -0.00373
Cl6 0.00050 -0.00038 0.00013
Cl7 0.00047 0.00038 -0.00033
Cl8 -0.00033 -0.00015 -0.00015
Cl9 -0.00083 0.00214 0.00010
Cl10 0.00070 0.00056 -0.00048
Cl11 -0.00022 -0.00081 -0.00145
Cl12 -0.00111 0.00047 0.00008
Cl13 -0.00011 -0.00112 -0.00083
Cl14 -0.04209 -0.00917 -0.00957
Cl15 0.00044 0.00197 0.00141
Cl16 0.00015 -0.00018 -0.00049
Cl17 0.00127 -0.00045 0.00226
Cl18 0.00307 0.00136 -0.00136
Cl19 -0.00254 0.00052 0.00167
Cl20 0.00537 -0.00228 -0.00020
Cl21 0.00005 -0.00014 0.00049
Cl22 -0.00002 0.00035 -0.00003
Cl23 0.00150 -0.00011 0.00203
Cl24 0.01503 0.00059 -0.00167
Cl25 -0.00006 0.00017 0.00037
Cl26 0.00113 -0.00043 0.00118
Cl27 -0.00044 -0.00005 0.00060
Cl28 -0.00114 -0.00140 0.00016
Cl29 0.00063 -0.00034 0.00004
Cl30 0.00039 -0.00020 0.00069
Cl31 -0.00088 0.00014 -0.00139
Cl32 -0.00010 0.00020 0.00056

Cl14 moved by -0.01500 0.00002 0.00000
Na1 -0.00760 0.00352 0.00604
Na2 0.00235 -0.00025 0.00033
Na3 -0.00010 0.00007 -0.00067
Na4 -0.00244 0.00029 -0.00052
Na5 0.00034 -0.00016 0.00047
Cu1 -0.00014 -0.00040 -0.00110
Cu2 0.00047 -0.00023 -0.00081
Cu3 0.00174 0.00144 -0.00031
Cu4 -0.00377 -0.00961 -0.00081
Li1 -0.00042 0.00027 -0.00030
Li2 0.00006 0.00069 -0.00056
Li3 0.00027 -0.00026 -0.00057
Li4 -0.00089 0.00061 -0.00029
Li5 -0.00058 0.00036 -0.00045
Li6 -0.00086 -0.00018 -0.00083
Li7 -0.00032 -0.00040 -0.00074
Li8 0.00019 0.00014 -0.00114
Li9 0.00000 -0.00001 -0.00078
Li10 -0.00023 -0.00018 -0.00084
Li11 0.00070 -0.00048 0.00086
Li12 0.00058 0.00007 -0.00025
Li13 -0.00037 0.00006 -0.00054
Li14 -0.00103 0.00004 0.00052
Li15 0.00031 0.00018 -0.00037
Li16 0.00223 -0.00072 -0.00157
Li17 -0.00041 -0.00016 0.00085
Li18 0.00087 0.00008 0.00010
Li19 0.00051 0.00074 0.00032
Ag1 -0.00403 -0.00057 -0.00741
Ag2 -0.00002 -0.00122 0.00110
K1 0.00047 -0.00091 0.00021
K2 -0.00223 -0.00482 0.00007
Cl1 -0.00051 0.00027 0.00000
Cl2 -0.00009 -0.00033 0.00002
Cl3 -0.00358 -0.00269 -0.00780
Cl4 -0.00027 0.00002 0.00091
Cl5 -0.00105 0.00305 0.00272
Cl6 -0.00015 0.00029 0.00010
Cl7 -0.00044 0.00032 -0.00026
Cl8 -0.00043 0.00004 0.00014
Cl9 0.00125 -0.00163 -0.00072
Cl10 -0.00025 -0.00059 0.00026
Cl11 -0.00119 -0.00004 -0.00099
Cl12 -0.00048 0.00009 0.00003
Cl13 0.00025 0.00029 -0.00010
Cl14 0.04237 0.01152 0.00959
Cl15 -0.00008 -0.00020 0.00025
Cl16 0.00076 0.00016 -0.00078
Cl17 0.00007 -0.00020 0.00184
Cl18 -0.00280 -0.00033 0.00221
Cl19 0.00081 -0.00014 -0.00024
Cl20 -0.00644 0.00327 -0.00177
Cl21 0.00127 -0.00059 0.00151
Cl22 -0.00086 -0.00032 0.00021
Cl23 0.00161 0.00001 0.00241
Cl24 -0.01765 -0.00203 -0.00005
Cl25 0.00013 0.00003 0.00015
Cl26 0.00060 -0.00035 0.00068
Cl27 -0.00067 -0.00015 0.00075
Cl28 0.00032 0.00226 -0.00093
Cl29 0.00046 -0.00001 -0.00059
Cl30 0.00081 -0.00017 -0.00013
Cl31 0.00007 0.00011 0.00020
Cl32 0.00053 -0.00002 0.00040

Cl14 moved by 0.00396 0.01447 -0.00001
Na1 0.00013 0.00228 0.00091
Na2 -0.00125 0.00050 0.00070
Na3 -0.00042 -0.00131 -0.00043
Na4 0.00015 0.00222 0.00087
Na5 -0.00050 0.00035 -0.00071
Cu1 -0.00075 -0.00032 -0.00008
Cu2 0.00005 -0.00117 -0.00082
Cu3 -0.00005 0.00020 -0.00044
Cu4 0.01213 0.05613 0.01106
Li1 -0.00027 0.00039 0.00043
Li2 0.00030 0.00066 -0.00016
Li3 0.00020 -0.00038 -0.00056
Li4 -0.00071 0.00032 -0.00063
Li5 -0.00026 0.00034 -0.00040
Li6 -0.00064 -0.00045 -0.00162
Li7 -0.00054 -0.00022 -0.00145
Li8 0.00044 0.00025 -0.00160
Li9 -0.00008 -0.00013 -0.00125
Li10 -0.00025 -0.00030 -0.00088
Li11 -0.00007 -0.00032 0.00101
Li12 0.00041 0.00023 -0.00025
Li13 -0.00008 -0.00006 -0.00018
Li14 -0.00002 0.00013 -0.00044
Li15 0.00035 -0.00022 0.00035
Li16 -0.00079 0.00152 0.00263
Li17 -0.00030 -0.00115 0.00084
Li18 0.00126 0.00007 -0.00019
Li19 0.00000 -0.00117 0.00036
Ag1 0.00143 0.00071 0.00138
Ag2 0.00043 -0.00133 0.00150
K1 0.00128 -0.00018 0.00043
K2 0.00444 0.01096 0.00029
Cl1 0.00028 -0.00034 -0.00052
Cl2 0.00037 0.00033 0.00061
Cl3 0.00620 0.00281 0.00907
Cl4 -0.00020 0.00014 0.00119
Cl5 -0.00573 0.00510 0.00645
Cl6 0.00001 0.00075 0.00007
Cl7 0.00003 0.00097 -0.00050
Cl8 -0.00046 -0.00011 0.00054
Cl9 0.00055 0.00480 0.00247
Cl10 0.00091 0.00043 -0.00080
Cl11 -0.00076 0.00011 -0.00122
Cl12 -0.00070 0.00082 0.00019
Cl13 -0.00091 0.00139 0.00049
Cl14 -0.02143 -0.08851 -0.02953
Cl15 0.00087 0.00184 0.00177
Cl16 0.00023 0.00129 -0.00164
Cl17 0.00057 -0.00055 0.00242
Cl18 0.00241 0.00047 -0.00106
Cl19 -0.00149 -0.00029 0.00180
Cl20 -0.00207 0.00030 -0.00154
Cl21 0.00032 -0.00041 0.00080
Cl22 -0.00052 0.00066 0.00005
Cl23 0.00147 -0.00005 0.00208
Cl24 0.00406 -0.00245 -0.00101
Cl25 0.00012 0.00008 -0.00009
Cl26 0.00088 -0.00002 0.00081
Cl27 -0.00052 -0.00004 0.00051
Cl28 -0.00141 0.00261 -0.00373
Cl29 0.00047 -0.00039 -0.00038
Cl30 0.00051 -0.00023 0.00086
Cl31 -0.00040 -0.00055 -0.00134
Cl32 0.00037 0.00048 0.00052

Cl14 moved by -0.00396 -0.01447 0.00001
Na1 0.00149 -0.00218 -0.00038
Na2 0.00130 -0.00099 0.00031
Na3 0.00037 0.00083 -0.00073
Na4 -0.00037 -0.00265 0.00139
Na5 0.00032 -0.00033 0.00061
Cu1 -0.00028 -0.00036 -0.00104
Cu2 0.00032 0.00085 -0.00067
Cu3 0.00015 0.00081 0.00013
Cu4 -0.01267 -0.05204 -0.00801
Li1 0.00015 -0.00009 -0.00069
Li2 -0.00051 0.00070 -0.00114
Li3 0.00023 -0.00021 -0.00067
Li4 -0.00162 0.00085 0.00027
Li5 -0.00038 0.00034 -0.00059
Li6 -0.00048 -0.00012 -0.00011
Li7 -0.00025 -0.00041 -0.00043
Li8 0.00004 0.00015 -0.00093
Li9 0.00016 -0.00005 -0.00063
Li10 -0.00027 0.00003 -0.00079
Li11 0.00037 -0.00045 0.00006
Li12 0.00049 -0.00009 -0.00021
Li13 -0.00067 0.00024 -0.00100
Li14 -0.00028 -0.00022 0.00144
Li15 0.00062 0.00018 -0.00087
Li16 0.00126 -0.00242 0.00001
Li17 0.00000 0.00110 0.00076
Li18 -0.00065 0.00047 0.00081
Li19 0.00073 0.00131 0.00039
Ag1 -0.00156 -0.00140 -0.00242
Ag2 -0.00076 0.00037 0.00065
K1 -0.00155 0.00072 -0.00055
K2 -0.00420 -0.01226 0.00008
Cl1 0.00001 0.00077 -0.00024
Cl2 0.00000 -0.00064 0.00004
Cl3 -0.00626 -0.00291 -0.01066
Cl4 -0.00013 0.00003 0.00060
Cl5 0.00766 -0.00514 -0.00737
Cl6 0.00034 -0.00084 0.00016
Cl7 -0.00001 -0.00028 -0.00009
Cl8 -0.00030 0.00000 -0.00055
Cl9 -0.00010 -0.00415 -0.00303
Cl10 -0.00048 -0.00047 0.00059
Cl11 -0.00066 -0.00095 -0.00121
Cl12 -0.00089 -0.00027 -0.00008
Cl13 0.00108 -0.00227 -0.00144
Cl14 0.02103 0.08591 0.02671
Cl15 -0.00052 -0.00008 -0.00012
Cl16 0.00069 -0.00134 0.00040
Cl17 0.00077 -0.00010 0.00169
Cl18 -0.00218 0.00054 0.00195
Cl19 -0.00023 0.00068 -0.00038
Cl20 0.00088 0.00080 -0.00046
Cl21 0.00099 -0.00031 0.00118
Cl22 -0.00036 -0.00063 0.00012
Cl23 0.00164 -0.00005 0.00236
Cl24 -0.00618 0.00110 -0.00067
Cl25 -0.00004 0.00012 0.00061
Cl26 0.00085 -0.00075 0.00105
Cl27 -0.00059 -0.00016 0.00084
Cl28 0.00056 -0.00171 0.00292
Cl29 0.00063 0.00004 -0.00018
Cl30 0.00070 -0.00014 -0.00032
Cl31 -0.00041 0.00082 0.00015
Cl32 0.00006 -0.00031 0.00044

Cl14 moved by 0.00303 0.00501 0.01381
Na1 -0.00419 0.00321 0.00587
Na2 -0.00171 0.00026 0.00174
Na3 -0.00011 -0.00068 -0.00008
Na4 0.00157 -0.00053 0.00606
Na5 -0.00073 0.00023 -0.00146
Cu1 -0.00062 -0.00029 -0.00068
Cu2 -0.00057 0.00009 -0.00074
Cu3 -0.00078 0.00020 0.00034
Cu4 0.00827 0.03979 0.00833
Li1 0.00033 0.00093 -0.00066
Li2 -0.00027 0.00076 -0.00123
Li3 0.00023 -0.00032 -0.00120
Li4 -0.00096 0.00043 -0.00046
Li5 -0.00049 0.00051 -0.00161
Li6 -0.00061 -0.00106 -0.00164
Li7 -0.00057 -0.00026 -0.00186
Li8 0.00130 -0.00006 -0.00241
Li9 -0.00056 -0.00007 -0.00244
Li10 -0.00015 -0.00028 -0.00143
Li11 -0.00003 -0.00029 0.00053
Li12 0.00096 0.00004 -0.00120
Li13 -0.00030 0.00019 -0.00107
Li14 0.00015 -0.00061 -0.00104
Li15 0.00066 0.00039 -0.00057
Li16 0.00347 0.00017 0.00156
Li17 -0.00048 -0.00086 0.00122
Li18 0.00134 0.00000 -0.00037
Li19 0.00012 -0.00119 0.00071
Ag1 0.00504 -0.00002 0.00915
Ag2 -0.00012 -0.00059 0.00205
K1 0.00023 0.00068 0.00137
K2 0.00233 0.00467 0.00175
Cl1 0.00013 -0.00012 -0.00043
Cl2 0.00048 0.00031 0.00168
Cl3 0.00928 0.00498 0.01161
Cl4 -0.00031 0.00043 0.00159
Cl5 -0.00614 0.00623 0.00536
Cl6 -0.00005 0.00054 0.00036
Cl7 0.00017 0.00080 -0.00102
Cl8 -0.00057 0.00008 0.00101
Cl9 -0.00072 0.00003 0.00020
Cl10 0.00005 -0.00022 -0.00063
Cl11 -0.00026 -0.00052 -0.00198
Cl12 -0.00079 0.00081 0.00063
Cl13 -0.00064 0.00112 -0.00056
Cl14 -0.02095 -0.05601 -0.05167
Cl15 0.00132 0.00288 0.00165
Cl16 0.00046 -0.00072 -0.00074
Cl17 0.00044 -0.00026 0.00226
Cl18 0.00001 -0.00011 -0.00020
Cl19 -0.00448 0.00129 0.00752
Cl20 0.00167 -0.00081 -0.00229
Cl21 -0.00013 -0.00001 0.00022
Cl22 -0.00047 0.00015 0.00023
Cl23 0.00126 -0.00024 0.00280
Cl24 0.00729 -0.00108 -0.00592
Cl25 0.00015 -0.00028 0.00105
Cl26 0.00126 -0.00050 0.00232
Cl27 -0.00061 -0.00018 0.00116
Cl28 -0.00089 -0.00352 -0.00012
Cl29 0.00082 -0.00057 0.00045
Cl30 0.00077 0.00010 0.00164
Cl31 -0.00122 -0.00026 0.00225
Cl32 -0.00007 0.00020 0.00110

Cl14 moved by -0.00303 -0.00501 -0.01381
Na1 0.00611 -0.00323 -0.00549
Na2 0.00175 -0.00075 -0.00072
Na3 0.00006 0.00019 -0.00108
Na4 -0.00158 -0.00007 -0.00340
Na5 0.00054 -0.00020 0.00136
Cu1 -0.00042 -0.00039 -0.00044
Cu2 0.00094 -0.00041 -0.00075
Cu3 0.00088 0.00081 -0.00064
Cu4 -0.00931 -0.03818 -0.00682
Li1 -0.00045 -0.00064 0.00040
Li2 0.00006 0.00060 -0.00007
Li3 0.00019 -0.00027 -0.00004
Li4 -0.00136 0.00074 0.00009
Li5 -0.00015 0.00018 0.00061
Li6 -0.00051 0.00050 -0.00009
Li7 -0.00022 -0.00038 -0.00003
Li8 -0.00085 0.00046 -0.00011
Li9 0.00065 -0.00012 0.00057
Li10 -0.00037 0.00001 -0.00024
Li11 0.00032 -0.00046 0.00054
Li12 -0.00006 0.00010 0.00073
Li13 -0.00044 -0.00001 -0.00010
Li14 -0.00044 0.00051 0.00203
Li15 0.00031 -0.00043 0.00005
Li16 -0.00301 -0.00104 0.00111
Li17 0.00017 0.00079 0.00039
Li18 -0.00073 0.00053 0.00099
Li19 0.00060 0.00130 0.00005
Ag1 -0.00582 -0.00068 -0.01108
Ag2 -0.00020 -0.00038 0.00011
K1 -0.00051 -0.00014 -0.00149
K2 -0.00177 -0.00520 -0.00135
Cl1 0.00016 0.00054 -0.00033
Cl2 -0.00010 -0.00061 -0.00104
Cl3 -0.00919 -0.00498 -0.01308
Cl4 -0.00002 -0.00026 0.00020
Cl5 0.00805 -0.00624 -0.00632
Cl6 0.00040 -0.00062 -0.00013
Cl7 -0.00014 -0.00009 0.00042
Cl8 -0.00019 -0.00019 -0.00102
Cl9 0.00113 0.00046 -0.00082
Cl10 0.00040 0.00018 0.00041
Cl11 -0.00116 -0.00032 -0.00045
Cl12 -0.00080 -0.00025 -0.00052
Cl13 0.00080 -0.00198 -0.00037
Cl14 0.02080 0.05552 0.05088
Cl15 -0.00100 -0.00116 0.00000
Cl16 0.00045 0.00070 -0.00053
Cl17 0.00090 -0.00038 0.00186
Cl18 0.00019 0.00112 0.00112
Cl19 0.00285 -0.00094 -0.00626
Cl20 -0.00287 0.00189 0.00026
Cl21 0.00148 -0.00072 0.00183
Cl22 -0.00041 -0.00012 -0.00005
Cl23 0.00185 0.00014 0.00165
Cl24 -0.00948 -0.00029 0.00434
Cl25 -0.00008 0.00048 -0.00053
Cl26 0.00047 -0.00027 -0.00046
Cl27 -0.00050 -0.00003 0.00019
Cl28 0.00006 0.00445 -0.00065
Cl29 0.00028 0.00021 -0.00101
Cl30 0.00042 -0.00047 -0.00109
Cl31 0.00039 0.00051 -0.00339
Cl32 0.00050 -0.00003 -0.00013

Cl15 moved by 0.01500 -0.00002 0.00000
Na1 -0.00076 -0.00028 0.00009
Na2 -0.00022 -0.00005 0.00061
Na3 -0.00027 0.00088 -0.00100
Na4 -0.00030 -0.00019 0.00100
Na5 -0.00032 0.00011 0.00021
Cu1 -0.00060 0.00009 -0.00064
Cu2 0.00340 0.01183 -0.00113
Cu3 0.00002 0.00083 0.00066
Cu4 -0.00056 -0.00054 0.00030
Li1 -0.00001 -0.00018 -0.00014
Li2 -0.00009 -0.00027 -0.00030
Li3 -0.00041 -0.00017 -0.00034
Li4 -0.00308 0.00023 0.00027
Li5 0.00090 0.00024 -0.00060
Li6 0.01042 -0.00205 -0.00584
Li7 0.00523 -0.00168 0.00352
Li8 -0.00100 0.00063 -0.00154
Li9 0.00041 -0.00044 -0.00031
Li10 -0.00025 -0.00010 -0.00071
Li11 0.00010 -0.00031 0.00062
Li12 -0.00034 0.00042 -0.00105
Li13 -0.00053 0.00009 -0.00051
Li14 0.00035 -0.00008 0.00071
Li15 0.00069 -0.00019 -0.00031
Li16 0.00048 -0.00055 0.00142
Li17 0.00037 -0.00019 0.00134
Li18 0.00010 0.00027 0.00029
Li19 0.00034 0.00011 0.00046
Ag1 0.00084 -0.00059 -0.00051
Ag2 -0.00201 -0.00020 0.00088
K1 -0.00005 -0.00023 -0.00033
K2 0.00408 -0.00007 0.00992
Cl1 0.00028 0.00017 -0.00046
Cl2 0.00039 -0.00016 0.00001
Cl3 0.00013 -0.00008 -0.00084
Cl4 0.00120 -0.00011 0.00044
Cl5 0.00066 0.00010 -0.00046
Cl6 0.00027 -0.00005 -0.00028
Cl7 0.00044 0.00040 -0.00033
Cl8 -0.00021 -0.00033 0.00053
Cl9 -0.00031 0.00009 -0.00036
Cl10 -0.00031 -0.00001 -0.00005
Cl11 0.00914 0.00360 -0.01007
Cl12 -0.00100 0.00042 -0.00004
Cl13 0.00741 -0.00206 0.00234
Cl14 0.00031 0.00152 0.00062
Cl15 -0.05354 -0.00701 -0.00522
Cl16 0.00072 -0.00010 -0.00031
Cl17 0.00794 -0.00250 0.00344
Cl18 0.00054 0.00018 0.00048
Cl19 0.00295 0.00279 -0.00161
Cl20 0.00002 0.00021 -0.00131
Cl21 -0.00013 -0.00095 0.00090
Cl22 0.00012 -0.00001 -0.00005
Cl23 0.00214 -0.00026 0.00197
Cl24 -0.00235 -0.00326 -0.00191
Cl25 -0.00039 0.00055 0.00009
Cl26 0.00760 0.00455 0.01034
Cl27 -0.00011 0.00029 0.00093
Cl28 -0.00045 -0.00093 -0.00064
Cl29 0.00069 -0.00025 -0.00056
Cl30 -0.00100 -0.00009 -0.00288
Cl31 -0.00074 0.00011 -0.00021
Cl32 0.00071 -0.00424 -0.00152

Cl15 moved by -0.01500 0.00002 0.00000
Na1 0.00245 0.00033 0.00039
Na2 0.00025 -0.00044 0.00040
Na3 0.00022 -0.00137 -0.00014
Na4 0.00009 -0.00024 0.00127
Na5 0.00014 -0.00009 -0.00031
Cu1 -0.00044 -0.00078 -0.00048
Cu2 -0.00322 -0.01278 -0.00031
Cu3 0.00007 0.00019 -0.00097
Cu4 -0.00082 -0.00020 0.00088
Li1 -0.00010 0.00047 -0.00013
Li2 -0.00013 0.00163 -0.00101
Li3 0.00084 -0.00042 -0.00089
Li4 0.00075 0.00096 -0.00062
Li5 -0.00153 0.00044 -0.00040
Li6 -0.01068 0.00130 0.00351
Li7 -0.00620 0.00118 -0.00577
Li8 0.00147 -0.00023 -0.00097
Li9 -0.00033 0.00025 -0.00157
Li10 -0.00027 -0.00017 -0.00095
Li11 0.00020 -0.00046 0.00045
Li12 0.00124 -0.00028 0.00059
Li13 -0.00021 0.00009 -0.00066
Li14 -0.00064 -0.00002 0.00026
Li15 0.00028 0.00014 -0.00021
Li16 -0.00001 -0.00032 0.00123
Li17 -0.00067 0.00011 0.00026
Li18 0.00052 0.00026 0.00032
Li19 0.00038 0.00001 0.00029
Ag1 -0.00104 -0.00016 -0.00062
Ag2 0.00169 -0.00076 0.00126
K1 -0.00023 0.00077 0.00022
K2 -0.00354 -0.00039 -0.00940
Cl1 0.00001 0.00025 -0.00030
Cl2 -0.00002 -0.00015 0.00063
Cl3 -0.00025 -0.00005 -0.00087
Cl4 -0.00153 0.00028 0.00135
Cl5 0.00134 -0.00020 -0.00054
Cl6 0.00008 -0.00004 0.00051
Cl7 -0.00041 0.00030 -0.00026
Cl8 -0.00055 0.00022 -0.00054
Cl9 0.00072 0.00040 -0.00025
Cl10 0.00076 -0.00002 -0.00017
Cl11 -0.01068 -0.00457 0.00779
Cl12 -0.00059 0.00014 0.00015
Cl13 -0.00708 0.00117 -0.00319
Cl14 -0.00021 0.00022 -0.00131
Cl15 0.05367 0.00958 0.00762
Cl16 0.00019 0.00008 -0.00096
Cl17 -0.00684 0.00194 0.00061
Cl18 -0.00032 0.00082 0.00042
Cl19 -0.00462 -0.00234 0.00299
Cl20 -0.00120 0.00087 -0.00070
Cl21 0.00146 0.00021 0.00111
Cl22 -0.00100 0.00003 0.00022
Cl23 0.00097 0.00017 0.00247
Cl24 0.00027 0.00190 0.00023
Cl25 0.00046 -0.00034 0.00043
Cl26 -0.00593 -0.00542 -0.00862
Cl27 -0.00100 -0.00049 0.00042
Cl28 -0.00037 0.00182 -0.00014
Cl29 0.00040 -0.00010 0.00001
Cl30 0.00217 -0.00028 0.00350
Cl31 -0.00008 0.00014 -0.00097
Cl32 -0.00031 0.00439 0.00247

Cl15 moved by 0.00396 0.01447 -0.00001
Na1 -0.00009 0.00039 -0.00039
Na2 0.00052 -0.00054 0.00019
Na3 0.00103 -0.00096 0.00004
Na4 -0.00030 0.00001 0.00072
Na5 -0.00021 0.00030 -0.00008
Cu1 0.00024 -0.00118 -0.00055
Cu2 0.00075 0.01997 -0.00320
Cu3 0.00039 0.00181 -0.00051
Cu4 -0.00078 -0.00101 0.00046
Li1 -0.00052 -0.00220 -0.00007
Li2 -0.00065 -0.00144 -0.00051
Li3 0.00125 -0.00068 -0.00122
Li4 -0.00221 0.00110 -0.00006
Li5 0.00006 0.00042 -0.00196
Li6 0.00043 0.00287 -0.00110
Li7 0.00010 0.00248 -0.00146
Li8 -0.00078 0.00079 -0.00054
Li9 0.00009 -0.00038 0.00040
Li10 0.00023 -0.00030 0.00018
Li11 0.00027 -0.00023 0.00043
Li12 -0.00042 0.00063 -0.00162
Li13 -0.00043 -0.00017 -0.00041
Li14 0.00007 0.00002 0.00065
Li15 0.00047 -0.00019 -0.00032
Li16 -0.00003 -0.00037 0.00034
Li17 0.00007 -0.00014 0.00160
Li18 0.00025 0.00012 0.00047
Li19 0.00051 -0.00002 0.00088
Ag1 0.00174 0.00302 0.00065
Ag2 -0.00150 -0.00004 0.00182
K1 -0.00024 -0.00125 -0.00017
K2 0.00130 -0.00013 0.00267
Cl1 0.00011 0.00018 0.00003
Cl2 0.00032 -0.00012 -0.00019
Cl3 0.00014 0.00019 -0.00082
Cl4 0.00024 -0.00077 0.00085
Cl5 0.00099 0.00042 -0.00044
Cl6 0.00015 0.00007 -0.00038
Cl7 0.00030 0.00111 -0.00054
Cl8 -0.00054 -0.00056 -0.00010
Cl9 -0.00017 0.00097 -0.00184
Cl10 0.00006 -0.00045 -0.00003
Cl11 0.01026 0.00073 -0.01001
Cl12 -0.00078 0.00036 -0.00036
Cl13 0.00066 -0.00183 0.00011
Cl14 0.00117 0.00173 0.00157
Cl15 -0.02128 -0.04508 -0.00237
Cl16 0.00057 -0.00007 -0.00062
Cl17 0.00027 -0.00143 0.00217
Cl18 0.00014 0.00104 0.00030
Cl19 0.00559 0.00260 -0.00339
Cl20 -0.00064 -0.00065 -0.00093
Cl21 -0.00229 0.00448 -0.00340
Cl22 -0.00036 0.00109 0.00004
Cl23 0.00141 0.00102 0.00183
Cl24 -0.00473 0.00187 0.00417
Cl25 0.00011 0.00112 0.00022
Cl26 0.01082 0.00375 0.01299
Cl27 -0.00021 0.00090 0.00080
Cl28 0.00158 0.00067 -0.00074
Cl29 0.00051 -0.00020 0.00017
Cl30 0.00030 -0.00217 -0.00188
Cl31 -0.00061 0.00001 0.00006
Cl32 -0.00571 0.00630 0.00545

Cl15 moved by -0.00396 -0.01447 0.00001
Na1 0.00177 -0.00032 0.00087
Na2 -0.00048 0.00005 0.00083
Na3 -0.00110 0.00046 -0.00118
Na4 0.00009 -0.00044 0.00156
Na5 0.00004 -0.00028 -0.00003
Cu1 -0.00127 0.00049 -0.00058
Cu2 -0.00173 -0.02279 0.00202
Cu3 -0.00027 -0.00079 0.00020
Cu4 -0.00060 0.00027 0.00072
Li1 0.00041 0.00249 -0.00021
Li2 0.00043 0.00278 -0.00081
Li3 -0.00083 0.00008 -0.00002
Li4 -0.00013 0.00007 -0.00031
Li5 -0.00069 0.00025 0.00095
Li6 -0.00159 -0.00344 -0.00061
Li7 -0.00087 -0.00311 -0.00040
Li8 0.00123 -0.00038 -0.00198
Li9 0.00000 0.00020 -0.00227
Li10 -0.00075 0.00003 -0.00184
Li11 0.00002 -0.00053 0.00064
Li12 0.00132 -0.00049 0.00115
Li13 -0.00032 0.00034 -0.00075
Li14 -0.00037 -0.00011 0.00032
Li15 0.00050 0.00014 -0.00020
Li16 0.00049 -0.00050 0.00231
Li17 -0.00037 0.00007 0.00001
Li18 0.00037 0.00042 0.00015
Li19 0.00021 0.00014 -0.00013
Ag1 -0.00173 -0.00310 -0.00164
Ag2 0.00118 -0.00093 0.00034
K1 -0.00005 0.00177 0.00007
K2 -0.00078 -0.00035 -0.00242
Cl1 0.00018 0.00024 -0.00078
Cl2 0.00005 -0.00019 0.00083
Cl3 -0.00025 -0.00032 -0.00088
Cl4 -0.00057 0.00094 0.00095
Cl5 0.00101 -0.00051 -0.00057
Cl6 0.00019 -0.00015 0.00061
Cl7 -0.00026 -0.00040 -0.00006
Cl8 -0.00021 0.00044 0.00010
Cl9 0.00058 -0.00049 0.00125
Cl10 0.00038 0.00042 -0.00019
Cl11 -0.01182 -0.00158 0.00768
Cl12 -0.00081 0.00020 0.00048
Cl13 -0.00055 0.00099 -0.00105
Cl14 -0.00105 0.00004 -0.00222
Cl15 0.02315 0.04876 0.00387
Cl16 0.00034 0.00005 -0.00065
Cl17 0.00110 0.00076 0.00194
Cl18 0.00007 -0.00003 0.00059
Cl19 -0.00715 -0.00217 0.00470
Cl20 -0.00054 0.00172 -0.00109
Cl21 0.00352 -0.00509 0.00528
Cl22 -0.00051 -0.00104 0.00015
Cl23 0.00169 -0.00111 0.00260
Cl24 0.00252 -0.00321 -0.00574
Cl25 -0.00004 -0.00091 0.00031
Cl26 -0.00926 -0.00457 -0.01135
Cl27 -0.00090 -0.00110 0.00054
Cl28 -0.00248 0.00013 -0.00004
Cl29 0.00059 -0.00015 -0.00072
Cl30 0.00088 0.00178 0.00251
Cl31 -0.00021 0.00025 -0.00123
Cl32 0.00624 -0.00621 -0.00457

Cl15 moved by 0.00303 0.00501 0.01381
Na1 0.00024 -0.00021 0.00071
Na2 0.00053 -0.00056 0.00016
Na3 0.00001 0.00028 0.00032
Na4 -0.00025 -0.00047 0.00027
Na5 0.00076 -0.00016 -0.00084
Cu1 -0.00055 -0.00048 -0.00018
Cu2 0.00131 0.00629 0.00008
Cu3 0.00069 0.00071 0.00004
Cu4 -0.00075 -0.00047 -0.00008
Li1 -0.00043 -0.00084 0.00018
Li2 -0.00027 -0.00056 -0.00021
Li3 0.00080 -0.00055 -0.00094
Li4 -0.00212 0.00086 0.00122
Li5 -0.00007 -0.00083 -0.00162
Li6 -0.00386 0.00169 0.00416
Li7 0.00388 -0.00129 0.00640
Li8 -0.00018 0.00053 -0.00091
Li9 0.00054 0.00087 -0.00070
Li10 -0.00024 -0.00001 -0.00091
Li11 0.00040 -0.00042 -0.00020
Li12 -0.00031 0.00035 -0.00167
Li13 -0.00048 0.00002 -0.00111
Li14 -0.00088 0.00022 -0.00097
Li15 0.00053 -0.00013 -0.00105
Li16 -0.00001 -0.00066 0.00008
Li17 -0.00003 0.00018 0.00029
Li18 0.00026 0.00027 -0.00030
Li19 0.00042 0.00034 -0.00016
Ag1 0.00093 0.00162 0.00112
Ag2 -0.00035 -0.00026 0.00066
K1 -0.00015 -0.00019 0.00030
K2 0.01156 -0.00015 0.02654
Cl1 0.00011 0.00031 0.00043
Cl2 -0.00001 -0.00045 0.00065
Cl3 0.00002 -0.00006 0.00048
Cl4 -0.00026 -0.00021 0.00076
Cl5 0.00091 0.00010 0.00018
Cl6 0.00019 -0.00013 0.00062
Cl7 -0.00001 0.00030 -0.00008
Cl8 0.00019 -0.00056 0.00071
Cl9 0.00003 -0.00052 -0.00009
Cl10 -0.00028 -0.00007 0.00093
Cl11 -0.00220 -0.00248 -0.00141
Cl12 -0.00071 -0.00023 0.00075
Cl13 0.00300 -0.00141 -0.00070
Cl14 0.00100 0.00200 0.00086
Cl15 -0.01944 -0.01765 -0.06490
Cl16 0.00093 -0.00031 0.00065
Cl17 0.00191 -0.00093 0.00059
Cl18 0.00008 0.00073 -0.00009
Cl19 0.00080 0.00027 -0.00145
Cl20 -0.00071 0.00045 -0.00062
Cl21 0.00009 -0.00073 -0.00034
Cl22 -0.00031 0.00019 -0.00060
Cl23 0.00148 0.00042 0.00215
Cl24 -0.00343 0.00352 0.00294
Cl25 -0.00004 0.00064 0.00051
Cl26 0.01033 0.00551 0.01036
Cl27 -0.00013 0.00049 0.00134
Cl28 0.00017 0.00042 -0.00153
Cl29 0.00041 0.00017 0.00041
Cl30 -0.00211 -0.00164 0.01293
Cl31 -0.00023 0.00046 0.00057
Cl32 -0.00370 0.00537 0.00236

Cl15 moved by -0.00303 -0.00501 -0.01381
Na1 0.00144 0.00028 -0.00020
Na2 -0.00050 0.00006 0.00086
Na3 -0.00006 -0.00078 -0.00146
Na4 0.00004 0.00003 0.00201
Na5 -0.00095 0.00018 0.00074
Cu1 -0.00049 -0.00021 -0.00094
Cu2 -0.00110 -0.00673 -0.00141
Cu3 -0.00058 0.00030 -0.00035
Cu4 -0.00063 -0.00026 0.00126
Li1 0.00031 0.00114 -0.00045
Li2 0.00006 0.00193 -0.00110
Li3 -0.00038 -0.00004 -0.00030
Li4 -0.00021 0.00031 -0.00159
Li5 -0.00057 0.00152 0.00061
Li6 0.00288 -0.00226 -0.00591
Li7 -0.00509 0.00091 -0.00875
Li8 0.00066 -0.00013 -0.00163
Li9 -0.00047 -0.00106 -0.00120
Li10 -0.00028 -0.00026 -0.00076
Li11 -0.00010 -0.00034 0.00127
Li12 0.00121 -0.00022 0.00120
Li13 -0.00027 0.00016 -0.00007
Li14 0.00060 -0.00031 0.00195
Li15 0.00044 0.00008 0.00052
Li16 0.00047 -0.00022 0.00256
Li17 -0.00027 -0.00025 0.00132
Li18 0.00035 0.00026 0.00092
Li19 0.00029 -0.00022 0.00092
Ag1 -0.00109 -0.00224 -0.00226
Ag2 0.00002 -0.00071 0.00151
K1 -0.00012 0.00072 -0.00041
K2 -0.01037 -0.00039 -0.02473
Cl1 0.00018 0.00011 -0.00118
Cl2 0.00038 0.00014 0.00000
Cl3 -0.00013 -0.00007 -0.00219
Cl4 -0.00007 0.00038 0.00105
Cl5 0.00109 -0.00020 -0.00118
Cl6 0.00016 0.00004 -0.00039
Cl7 0.00004 0.00041 -0.00052
Cl8 -0.00095 0.00045 -0.00072
Cl9 0.00038 0.00100 -0.00052
Cl10 0.00071 0.00004 -0.00115
Cl11 0.00083 0.00161 -0.00110
Cl12 -0.00088 0.00079 -0.00064
Cl13 -0.00286 0.00056 -0.00025
Cl14 -0.00089 -0.00024 -0.00153
Cl15 0.01962 0.01944 0.06596
Cl16 0.00000 0.00028 -0.00190
Cl17 -0.00054 0.00027 0.00352
Cl18 0.00014 0.00027 0.00099
Cl19 -0.00252 0.00009 0.00286
Cl20 -0.00047 0.00062 -0.00139
Cl21 0.00123 -0.00001 0.00235
Cl22 -0.00058 -0.00016 0.00078
Cl23 0.00162 -0.00051 0.00229
Cl24 0.00125 -0.00481 -0.00455
Cl25 0.00012 -0.00044 0.00002
Cl26 -0.00882 -0.00645 -0.00866
Cl27 -0.00098 -0.00070 0.00001
Cl28 -0.00100 0.00042 0.00076
Cl29 0.00069 -0.00052 -0.00095
Cl30 0.00341 0.00133 -0.01271
Cl31 -0.00058 -0.00020 -0.00175
Cl32 0.00417 -0.00524 -0.00139

Cl16 moved by 0.01500 -0.00002 0.00000
Na1 0.00126 -0.00024 0.00067
Na2 0.00006 -0.00031 0.00042
Na3 0.00071 -0.00030 -0.00054
Na4 0.00302 0.00500 0.00088
Na5 0.00004 -0.00040 0.00000
Cu1 -0.00078 -0.00027 -0.00059
Cu2 -0.00002 -0.00009 -0.00063
Cu3 -0.00083 0.00059 0.00036
Cu4 -0.00080 -0.00091 0.00114
Li1 0.00046 0.00006 0.00010
Li2 -0.00038 0.00077 -0.00038
Li3 -0.00031 -0.00013 -0.00104
Li4 -0.00142 0.00068 0.00001
Li5 0.00052 0.00035 -0.00042
Li6 -0.00019 -0.00042 -0.00067
Li7 -0.00058 -0.00026 -0.00084
Li8 0.00009 0.00026 -0.00133
Li9 0.00081 -0.00059 -0.00035
Li10 -0.00166 0.00023 -0.00112
Li11 -0.00210 -0.00058 0.00092
Li12 -0.00012 0.00029 0.00002
Li13 0.00437 -0.00004 0.00192
Li14 -0.00017 -0.00049 0.00038
Li15 0.00225 0.00027 0.00086
Li16 -0.00024 0.00079 0.00099
Li17 -0.00238 -0.00065 0.00073
Li18 -0.00017 0.00117 -0.00016
Li19 0.00349 0.00059 0.00046
Ag1 -0.00013 -0.00035 -0.00058
Ag2 0.00299 -0.00095 -0.00185
K1 -0.00079 0.00054 0.00024
K2 0.00430 -0.00142 0.00411
Cl1 0.00083 -0.00025 -0.00026
Cl2 -0.00053 -0.00201 0.00190
Cl3 -0.00070 0.00062 -0.00079
Cl4 0.00007 0.00012 0.00094
Cl5 0.00174 -0.00028 -0.00041
Cl6 0.00611 -0.00155 0.00200
Cl7 -0.00001 -0.00677 -0.00175
Cl8 0.00029 -0.00025 -0.00015
Cl9 0.00145 0.00282 0.00161
Cl10 0.00836 -0.00225 0.00046
Cl11 -0.00012 -0.00049 -0.00134
Cl12 0.00419 0.00399 -0.00297
Cl13 -0.00067 -0.00023 -0.00170
Cl14 -0.00026 0.00071 -0.00021
Cl15 0.00045 0.00093 0.00126
Cl16 -0.04069 -0.00346 -0.00456
Cl17 0.00085 -0.00034 0.00180
Cl18 -0.00011 0.00058 0.00020
Cl19 -0.00113 0.00038 0.00069
Cl20 0.00353 0.00589 -0.00302
Cl21 0.00087 -0.00039 0.00070
Cl22 -0.00027 -0.00008 -0.00013
Cl23 0.00173 -0.00017 0.00267
Cl24 -0.00033 -0.00092 -0.00078
Cl25 -0.00098 0.00004 -0.00211
Cl26 0.00101 -0.00049 0.00067
Cl27 0.00053 -0.00031 0.00019
Cl28 -0.00026 0.00039 -0.00045
Cl29 0.00290 0.00288 0.00293
Cl30 0.00016 0.00014 0.00006
Cl31 -0.00021 -0.00252 -0.00176
Cl32 -0.00010 0.00004 0.00066

Cl16 moved by -0.01500 0.00002 0.00000
Na1 0.00044 0.00031 -0.00017
Na2 -0.00004 -0.00019 0.00059
Na3 -0.00078 -0.00020 -0.00061
Na4 -0.00327 -0.00537 0.00140
Na5 -0.00022 0.00041 -0.00010
Cu1 -0.00026 -0.00041 -0.00053
Cu2 0.00039 -0.00023 -0.00085
Cu3 0.00092 0.00042 -0.00066
Cu4 -0.00058 0.00018 0.00004
Li1 -0.00057 0.00024 -0.00036
Li2 0.00017 0.00059 -0.00092
Li3 0.00074 -0.00046 -0.00020
Li4 -0.00090 0.00049 -0.00037
Li5 -0.00116 0.00034 -0.00057
Li6 -0.00093 -0.00016 -0.00106
Li7 -0.00021 -0.00036 -0.00105
Li8 0.00039 0.00014 -0.00119
Li9 -0.00074 0.00040 -0.00153
Li10 0.00114 -0.00050 -0.00056
Li11 0.00240 -0.00019 0.00014
Li12 0.00101 -0.00015 -0.00048
Li13 -0.00494 0.00017 -0.00278
Li14 -0.00012 0.00041 0.00060
Li15 -0.00165 -0.00021 -0.00110
Li16 0.00070 -0.00167 0.00165
Li17 0.00207 0.00059 0.00089
Li18 0.00079 -0.00063 0.00078
Li19 -0.00275 -0.00051 0.00029
Ag1 -0.00006 -0.00037 -0.00054
Ag2 -0.00303 -0.00009 0.00371
K1 0.00052 0.00000 -0.00035
K2 -0.00378 0.00101 -0.00393
Cl1 -0.00053 0.00068 -0.00050
Cl2 0.00087 0.00173 -0.00127
Cl3 0.00058 -0.00075 -0.00092
Cl4 -0.00040 0.00006 0.00086
Cl5 0.00026 0.00018 -0.00060
Cl6 -0.00563 0.00141 -0.00171
Cl7 0.00001 0.00740 0.00115
Cl8 -0.00106 0.00013 0.00014
Cl9 -0.00104 -0.00236 -0.00224
Cl10 -0.00813 0.00230 -0.00070
Cl11 -0.00132 -0.00035 -0.00110
Cl12 -0.00586 -0.00351 0.00315
Cl13 0.00081 -0.00061 0.00078
Cl14 0.00035 0.00102 -0.00047
Cl15 -0.00009 0.00084 0.00040
Cl16 0.04171 0.00337 0.00319
Cl17 0.00048 -0.00031 0.00231
Cl18 0.00032 0.00043 0.00069
Cl19 -0.00059 0.00000 0.00072
Cl20 -0.00465 -0.00471 0.00096
Cl21 0.00044 -0.00033 0.00130
Cl22 -0.00062 0.00011 0.00031
Cl23 0.00137 0.00007 0.00177
Cl24 -0.00178 -0.00047 -0.00090
Cl25 0.00108 0.00016 0.00259
Cl26 0.00072 -0.00029 0.00119
Cl27 -0.00164 0.00011 0.00117
Cl28 -0.00058 0.00047 -0.00033
Cl29 -0.00178 -0.00318 -0.00343
Cl30 0.00104 -0.00052 0.00050
Cl31 -0.00059 0.00277 0.00057
Cl32 0.00053 0.00013 0.00030

Cl16 moved by 0.00396 0.01447 -0.00001
Na1 0.00084 -0.00010 0.00090
Na2 -0.00022 -0.00155 0.00049
Na3 0.00006 -0.00016 -0.00146
Na4 0.00501 0.01758 0.00029
Na5 -0.00044 -0.00160 -0.00005
Cu1 -0.00054 -0.00036 -0.00057
Cu2 0.00007 -0.00003 -0.00097
Cu3 -0.00061 0.00072 0.00046
Cu4 -0.00094 -0.00150 0.00067
Li1 -0.00004 0.00026 -0.00018
Li2 -0.00011 0.00079 -0.00078
Li3 -0.00028 -0.00008 -0.00149
Li4 -0.00112 0.00066 -0.00016
Li5 -0.00015 0.00019 -0.00164
Li6 -0.00058 -0.00042 -0.00078
Li7 -0.00042 -0.00046 -0.00077
Li8 0.00082 0.00012 -0.00027
Li9 -0.00023 -0.00004 0.00037
Li10 -0.00102 0.00037 -0.00034
Li11 -0.00080 -0.00005 0.00055
Li12 0.00121 -0.00025 -0.00075
Li13 0.00062 0.00379 -0.00054
Li14 -0.00060 -0.00187 0.00052
Li15 0.00129 0.00337 -0.00037
Li16 0.00114 -0.00097 0.00176
Li17 -0.00124 0.00045 0.00042
Li18 0.00136 -0.00014 0.00037
Li19 0.00268 0.00862 0.00062
Ag1 0.00001 -0.00038 -0.00010
Ag2 -0.00019 0.00010 0.00105
K1 0.00015 0.00014 -0.00038
K2 0.00024 0.00114 -0.00025
Cl1 -0.00001 0.00100 -0.00050
Cl2 -0.00224 0.00497 -0.00487
Cl3 0.00047 0.00202 -0.00087
Cl4 -0.00008 0.00071 0.00082
Cl5 0.00108 0.00066 -0.00065
Cl6 0.00029 -0.00111 0.00027
Cl7 -0.00298 0.00514 0.00253
Cl8 -0.00049 0.00066 -0.00014
Cl9 0.00265 0.00273 0.00224
Cl10 -0.00017 -0.00132 -0.00004
Cl11 -0.00052 -0.00086 -0.00120
Cl12 0.00428 0.00264 -0.00297
Cl13 0.00002 -0.00085 -0.00059
Cl14 -0.00020 0.00219 -0.00151
Cl15 0.00016 0.00086 0.00067
Cl16 -0.01387 -0.05573 -0.00078
Cl17 0.00069 -0.00027 0.00184
Cl18 0.00018 0.00086 0.00057
Cl19 -0.00071 0.00014 0.00021
Cl20 0.00240 0.00233 -0.00294
Cl21 0.00070 -0.00041 0.00074
Cl22 -0.00044 -0.00006 0.00024
Cl23 0.00145 -0.00049 0.00220
Cl24 -0.00090 -0.00030 -0.00092
Cl25 -0.00031 -0.00124 0.00043
Cl26 0.00081 -0.00038 0.00126
Cl27 -0.00033 -0.00061 0.00080
Cl28 -0.00035 0.00057 -0.00019
Cl29 0.00453 0.00256 0.00375
Cl30 0.00079 0.00064 0.00019
Cl31 -0.00300 0.00458 0.00193
Cl32 0.00016 0.00003 0.00092

Cl16 moved by -0.00396 -0.01447 0.00001
Na1 0.00085 0.00017 -0.00041
Na2 0.00025 0.00106 0.00053
Na3 -0.00013 -0.00034 0.00031
Na4 -0.00478 -0.01654 0.00188
Na5 0.00025 0.00163 -0.00006
Cu1 -0.00049 -0.00033 -0.00055
Cu2 0.00029 -0.00029 -0.00051
Cu3 0.00070 0.00029 -0.00076
Cu4 -0.00043 0.00077 0.00050
Li1 -0.00007 0.00004 -0.00008
Li2 -0.00010 0.00057 -0.00052
Li3 0.00070 -0.00051 0.00026
Li4 -0.00120 0.00051 -0.00020
Li5 -0.00048 0.00050 0.00065
Li6 -0.00054 -0.00015 -0.00096
Li7 -0.00037 -0.00017 -0.00112
Li8 -0.00035 0.00027 -0.00227
Li9 0.00031 -0.00015 -0.00226
Li10 0.00051 -0.00065 -0.00133
Li11 0.00109 -0.00070 0.00052
Li12 -0.00031 0.00040 0.00029
Li13 -0.00137 -0.00361 -0.00064
Li14 0.00031 0.00178 0.00045
Li15 -0.00032 -0.00342 -0.00015
Li16 -0.00067 0.00010 0.00089
Li17 0.00095 -0.00053 0.00118
Li18 -0.00075 0.00067 0.00025
Li19 -0.00226 -0.00973 0.00007
Ag1 -0.00019 -0.00034 -0.00101
Ag2 -0.00017 -0.00107 0.00114
K1 -0.00041 0.00040 0.00027
K2 0.00037 -0.00163 0.00067
Cl1 0.00030 -0.00058 -0.00026
Cl2 0.00266 -0.00536 0.00562
Cl3 -0.00059 -0.00215 -0.00084
Cl4 -0.00025 -0.00054 0.00099
Cl5 0.00091 -0.00076 -0.00036
Cl6 0.00002 0.00104 -0.00005
Cl7 0.00308 -0.00448 -0.00317
Cl8 -0.00027 -0.00077 0.00013
Cl9 -0.00228 -0.00228 -0.00288
Cl10 0.00065 0.00128 -0.00017
Cl11 -0.00090 0.00002 -0.00124
Cl12 -0.00596 -0.00212 0.00314
Cl13 0.00012 0.00001 -0.00032
Cl14 0.00029 -0.00044 0.00081
Cl15 0.00020 0.00091 0.00100
Cl16 0.01460 0.05560 -0.00047
Cl17 0.00065 -0.00038 0.00227
Cl18 0.00004 0.00014 0.00033
Cl19 -0.00101 0.00024 0.00120
Cl20 -0.00355 -0.00126 0.00091
Cl21 0.00061 -0.00031 0.00126
Cl22 -0.00044 0.00009 -0.00006
Cl23 0.00165 0.00040 0.00224
Cl24 -0.00122 -0.00109 -0.00076
Cl25 0.00040 0.00144 0.00004
Cl26 0.00092 -0.00040 0.00060
Cl27 -0.00078 0.00041 0.00055
Cl28 -0.00048 0.00029 -0.00060
Cl29 -0.00337 -0.00288 -0.00423
Cl30 0.00041 -0.00101 0.00037
Cl31 0.00214 -0.00427 -0.00307
Cl32 0.00027 0.00014 0.00004

Cl16 moved by 0.00303 0.00501 0.01381
Na1 0.00096 0.00049 -0.00030
Na2 -0.00014 -0.00076 0.00076
Na3 -0.00007 -0.00080 -0.00190
Na4 0.00159 0.00524 0.00276
Na5 -0.00014 -0.00054 0.00030
Cu1 -0.00060 -0.00037 -0.00121
Cu2 0.00012 -0.00042 -0.00153
Cu3 0.00003 0.00065 -0.00050
Cu4 -0.00089 -0.00108 0.00158
Li1 -0.00073 0.00033 -0.00156
Li2 0.00090 0.00034 -0.00173
Li3 -0.00030 -0.00022 -0.00182
Li4 -0.00076 0.00043 -0.00106
Li5 -0.00020 -0.00087 -0.00164
Li6 -0.00069 -0.00034 -0.00189
Li7 -0.00043 -0.00032 -0.00154
Li8 0.00003 0.00038 -0.00187
Li9 0.00054 0.00094 -0.00130
Li10 -0.00036 0.00004 -0.00080
Li11 -0.00085 -0.00027 0.00186
Li12 0.00092 -0.00015 -0.00049
Li13 0.00185 0.00112 0.00468
Li14 -0.00039 -0.00057 0.00100
Li15 0.00176 0.00089 0.00260
Li16 0.00055 -0.00033 0.00236
Li17 -0.00093 -0.00002 0.00190
Li18 0.00033 0.00043 0.00161
Li19 0.00171 0.00405 0.00370
Ag1 -0.00002 -0.00011 -0.00126
Ag2 -0.00128 -0.00030 0.00382
K1 0.00020 0.00006 -0.00061
K2 0.00543 -0.00191 0.00854
Cl1 0.00013 0.00049 -0.00132
Cl2 0.00094 -0.00365 0.00130
Cl3 0.00010 0.00074 -0.00193
Cl4 0.00003 0.00025 0.00170
Cl5 0.00120 0.00019 -0.00146
Cl6 0.00123 -0.00065 -0.00143
Cl7 -0.00221 0.00764 0.00072
Cl8 -0.00038 0.00009 0.00007
Cl9 0.00308 0.00370 0.00146
Cl10 0.00175 -0.00085 -0.00139
Cl11 -0.00071 -0.00051 -0.00090
Cl12 -0.00140 -0.00056 -0.00101
Cl13 -0.00013 -0.00064 0.00207
Cl14 0.00006 0.00029 -0.00050
Cl15 0.00050 0.00081 0.00205
Cl16 -0.01265 -0.01884 -0.04044
Cl17 0.00062 -0.00045 0.00268
Cl18 0.00013 0.00062 0.00119
Cl19 -0.00087 -0.00028 0.00157
Cl20 -0.00202 -0.00197 -0.00151
Cl21 0.00055 -0.00058 0.00152
Cl22 -0.00051 0.00021 0.00077
Cl23 0.00220 -0.00038 0.00314
Cl24 -0.00111 -0.00075 -0.00069
Cl25 -0.00212 0.00018 0.00920
Cl26 0.00075 0.00000 0.00174
Cl27 -0.00073 -0.00013 0.00072
Cl28 -0.00049 0.00067 0.00096
Cl29 0.00525 0.00391 0.00309
Cl30 0.00051 0.00007 0.00065
Cl31 -0.00229 0.00384 -0.00002
Cl32 0.00043 0.00047 0.00159

Cl16 moved by -0.00303 -0.00501 -0.01381
Na1 0.00072 -0.00043 0.00079
Na2 0.00017 0.00027 0.00025
Na3 0.00000 0.00031 0.00075
Na4 -0.00178 -0.00559 -0.00055
Na5 -0.00004 0.00055 -0.00040
Cu1 -0.00044 -0.00032 0.00009
Cu2 0.00024 0.00010 0.00005
Cu3 0.00007 0.00036 0.00019
Cu4 -0.00048 0.00036 -0.00041
Li1 0.00060 -0.00002 0.00129
Li2 -0.00110 0.00102 0.00043
Li3 0.00071 -0.00037 0.00058
Li4 -0.00157 0.00074 0.00070
Li5 -0.00044 0.00154 0.00065
Li6 -0.00042 -0.00024 0.00016
Li7 -0.00036 -0.00031 -0.00035
Li8 0.00044 0.00002 -0.00065
Li9 -0.00046 -0.00112 -0.00058
Li10 -0.00016 -0.00030 -0.00085
Li11 0.00113 -0.00049 -0.00078
Li12 -0.00002 0.00029 0.00003
Li13 -0.00217 -0.00106 -0.00531
Li14 0.00010 0.00047 -0.00002
Li15 -0.00092 -0.00091 -0.00303
Li16 -0.00009 -0.00054 0.00029
Li17 0.00063 -0.00006 -0.00031
Li18 0.00028 0.00010 -0.00100
Li19 -0.00102 -0.00410 -0.00291
Ag1 -0.00016 -0.00062 0.00014
Ag2 0.00108 -0.00067 -0.00172
K1 -0.00047 0.00048 0.00049
K2 -0.00517 0.00162 -0.00864
Cl1 0.00017 -0.00007 0.00056
Cl2 -0.00057 0.00335 -0.00068
Cl3 -0.00022 -0.00087 0.00023
Cl4 -0.00036 -0.00007 0.00010
Cl5 0.00080 -0.00029 0.00046
Cl6 -0.00090 0.00057 0.00165
Cl7 0.00228 -0.00703 -0.00132
Cl8 -0.00038 -0.00019 -0.00008
Cl9 -0.00274 -0.00329 -0.00210
Cl10 -0.00126 0.00081 0.00119
Cl11 -0.00072 -0.00032 -0.00153
Cl12 -0.00016 0.00115 0.00110
Cl13 0.00027 -0.00020 -0.00303
Cl14 0.00003 0.00144 -0.00018
Cl15 -0.00015 0.00096 -0.00039
Cl16 0.01346 0.01884 0.03893
Cl17 0.00072 -0.00020 0.00143
Cl18 0.00008 0.00038 -0.00029
Cl19 -0.00085 0.00066 -0.00016
Cl20 0.00084 0.00304 -0.00048
Cl21 0.00076 -0.00014 0.00047
Cl22 -0.00038 -0.00018 -0.00059
Cl23 0.00091 0.00028 0.00130
Cl24 -0.00101 -0.00064 -0.00099
Cl25 0.00213 0.00003 -0.00845
Cl26 0.00098 -0.00077 0.00011
Cl27 -0.00038 -0.00007 0.00062
Cl28 -0.00035 0.00019 -0.00173
Cl29 -0.00405 -0.00417 -0.00357
Cl30 0.00069 -0.00044 -0.00010
Cl31 0.00145 -0.00355 -0.00117
Cl32 0.00000 -0.00029 -0.00063

Cl17 moved by 0.01500 -0.00002 0.00000
Na1 0.01031 -0.00262 -0.00510
Na2 0.00045 -0.00034 0.00051
Na3 -0.00039 -0.00069 -0.00058
Na4 -0.00028 -0.00011 0.00121
Na5 -0.00056 0.00015 -0.00059
Cu1 -0.00033 -0.00090 -0.00073
Cu2 0.00025 0.00062 -0.00085
Cu3 0.00342 0.00037 0.00728
Cu4 -0.00083 -0.00028 0.00063
Li1 -0.00032 0.00088 -0.00020
Li2 0.00004 0.00044 -0.00069
Li3 0.00017 -0.00101 -0.00052
Li4 0.00353 0.00430 0.00013
Li5 -0.00087 0.00053 -0.00027
Li6 -0.00273 -0.00052 -0.00060
Li7 0.00624 -0.00180 -0.00406
Li8 0.00151 0.00085 -0.00320
Li9 -0.00083 0.00010 -0.00134
Li10 0.00017 -0.00035 -0.00052
Li11 0.00038 -0.00047 0.00054
Li12 0.00141 -0.00011 -0.00033
Li13 -0.00045 0.00014 -0.00066
Li14 -0.00022 -0.00004 0.00055
Li15 0.00040 0.00001 -0.00024
Li16 0.00009 -0.00033 0.00069
Li17 -0.00029 -0.00005 0.00048
Li18 0.00064 0.00019 0.00033
Li19 0.00015 0.00005 0.00029
Ag1 -0.00199 -0.00070 -0.00037
Ag2 0.00061 -0.00082 0.00163
K1 0.00013 0.00009 0.00002
K2 -0.00052 -0.00002 0.00003
Cl1 -0.00014 0.00023 0.00002
Cl2 0.00031 -0.00033 0.00076
Cl3 0.00008 -0.00012 -0.00086
Cl4 0.00296 0.00413 0.00538
Cl5 0.00117 -0.00001 -0.00041
Cl6 -0.00003 0.00006 0.00023
Cl7 -0.00021 0.00051 -0.00044
Cl8 -0.00143 0.00002 -0.00102
Cl9 0.00059 0.00023 -0.00034
Cl10 0.00020 -0.00007 0.00001
Cl11 -0.00089 -0.00538 0.00235
Cl12 -0.00067 0.00029 -0.00006
Cl13 0.00537 0.00347 -0.00366
Cl14 0.00065 0.00060 -0.00063
Cl15 0.00767 -0.00161 0.00145
Cl16 0.00064 -0.00004 -0.00072
Cl17 -0.05023 0.00099 0.00081
Cl18 -0.00077 -0.00179 -0.00010
Cl19 0.00406 -0.00147 0.00156
Cl20 -0.00025 0.00037 -0.00191
Cl21 0.00543 0.00360 -0.00130
Cl22 -0.00092 0.00077 0.00019
Cl23 0.00110 -0.00085 0.00265
Cl24 0.00228 0.00279 0.00368
Cl25 0.00051 -0.00023 0.00017
Cl26 0.00143 -0.00385 -0.00092
Cl27 -0.00101 0.00020 0.00060
Cl28 -0.00008 0.00015 -0.00039
Cl29 0.00078 -0.00005 -0.00010
Cl30 0.00156 -0.00026 -0.00012
Cl31 -0.00033 0.00007 -0.00072
Cl32 0.00088 -0.00002 0.00040

Cl17 moved by -0.01500 0.00002 0.00000
Na1 -0.00919 0.00294 0.00607
Na2 -0.00042 -0.00015 0.00051
Na3 0.00033 0.00020 -0.00057
Na4 0.00007 -0.00032 0.00107
Na5 0.00038 -0.00013 0.00049
Cu1 -0.00071 0.00019 -0.00038
Cu2 0.00014 -0.00094 -0.00064
Cu3 -0.00332 0.00056 -0.00720
Cu4 -0.00054 -0.00046 0.00055
Li1 0.00020 -0.00058 -0.00006
Li2 -0.00025 0.00091 -0.00061
Li3 0.00025 0.00043 -0.00072
Li4 -0.00583 -0.00326 -0.00051
Li5 0.00024 0.00015 -0.00072
Li6 0.00160 -0.00005 -0.00112
Li7 -0.00651 0.00105 0.00175
Li8 -0.00109 -0.00043 0.00058
Li9 0.00091 -0.00029 -0.00053
Li10 -0.00068 0.00008 -0.00114
Li11 -0.00008 -0.00029 0.00053
Li12 -0.00052 0.00025 -0.00014
Li13 -0.00030 0.00004 -0.00051
Li14 -0.00007 -0.00006 0.00043
Li15 0.00057 -0.00005 -0.00028
Li16 0.00038 -0.00054 0.00196
Li17 -0.00001 -0.00002 0.00113
Li18 -0.00003 0.00034 0.00029
Li19 0.00056 0.00006 0.00046
Ag1 0.00181 -0.00003 -0.00077
Ag2 -0.00095 -0.00015 0.00052
K1 -0.00040 0.00045 -0.00014
K2 0.00112 -0.00045 0.00034
Cl1 0.00043 0.00019 -0.00079
Cl2 0.00006 0.00002 -0.00012
Cl3 -0.00020 -0.00001 -0.00085
Cl4 -0.00332 -0.00403 -0.00365
Cl5 0.00082 -0.00008 -0.00060
Cl6 0.00038 -0.00014 0.00000
Cl7 0.00024 0.00019 -0.00016
Cl8 0.00066 -0.00014 0.00105
Cl9 -0.00018 0.00026 -0.00026
Cl10 0.00024 0.00004 -0.00023
Cl11 -0.00057 0.00457 -0.00481
Cl12 -0.00092 0.00027 0.00017
Cl13 -0.00532 -0.00440 0.00281
Cl14 -0.00055 0.00114 -0.00006
Cl15 -0.00710 0.00329 0.00024
Cl16 0.00027 0.00002 -0.00055
Cl17 0.05156 -0.00150 0.00300
Cl18 0.00101 0.00277 0.00099
Cl19 -0.00588 0.00189 -0.00017
Cl20 -0.00089 0.00071 -0.00014
Cl21 -0.00404 -0.00421 0.00324
Cl22 0.00004 -0.00074 -0.00001
Cl23 0.00201 0.00075 0.00179
Cl24 -0.00438 -0.00412 -0.00531
Cl25 -0.00043 0.00043 0.00035
Cl26 0.00028 0.00307 0.00278
Cl27 -0.00010 -0.00041 0.00075
Cl28 -0.00076 0.00072 -0.00039
Cl29 0.00032 -0.00030 -0.00046
Cl30 -0.00035 -0.00011 0.00066
Cl31 -0.00049 0.00019 -0.00046
Cl32 -0.00045 0.00019 0.00056

Cl17 moved by 0.00396 0.01447 -0.00001
Na1 -0.00002 0.00177 0.00100
Na2 -0.00007 -0.00012 -0.00039
Na3 -0.00018 -0.00187 -0.00059
Na4 -0.00010 -0.00011 0.00106
Na5 -0.00043 0.00020 -0.00062
Cu1 -0.00148 -0.00228 -0.00121
Cu2 0.00117 -0.00044 -0.00055
Cu3 -0.00092 -0.00221 0.00011
Cu4 -0.00060 -0.00054 0.00052
Li1 0.00073 -0.00034 0.00007
Li2 -0.00060 -0.00111 -0.00054
Li3 -0.00002 -0.00171 -0.00051
Li4 0.00516 0.01452 0.00057
Li5 0.00043 0.00014 -0.00095
Li6 -0.00144 0.00000 -0.00108
Li7 0.00032 0.00172 -0.00112
Li8 0.00076 0.00227 -0.00116
Li9 -0.00055 0.00022 -0.00041
Li10 -0.00028 -0.00019 0.00016
Li11 0.00015 -0.00042 0.00057
Li12 0.00059 0.00007 -0.00122
Li13 -0.00007 -0.00001 0.00002
Li14 -0.00017 0.00011 0.00045
Li15 0.00045 -0.00018 -0.00016
Li16 0.00011 -0.00034 0.00073
Li17 0.00013 -0.00018 0.00147
Li18 0.00035 0.00028 0.00037
Li19 0.00031 -0.00002 0.00047
Ag1 -0.00105 -0.00006 -0.00110
Ag2 -0.00034 -0.00060 0.00217
K1 -0.00050 -0.00067 -0.00021
K2 0.00001 0.00018 0.00047
Cl1 0.00005 0.00018 -0.00002
Cl2 0.00012 -0.00042 0.00025
Cl3 -0.00006 -0.00006 -0.00075
Cl4 0.00368 0.00285 0.00528
Cl5 0.00103 0.00017 -0.00052
Cl6 0.00022 -0.00001 -0.00027
Cl7 0.00022 0.00098 -0.00022
Cl8 -0.00057 -0.00097 -0.00055
Cl9 -0.00005 0.00072 -0.00035
Cl10 0.00020 -0.00021 -0.00019
Cl11 -0.00286 0.00551 -0.00589
Cl12 -0.00075 0.00027 -0.00027
Cl13 0.00457 0.00184 -0.00306
Cl14 0.00008 0.00060 -0.00026
Cl15 -0.00004 -0.00027 0.00101
Cl16 0.00050 0.00004 -0.00080
Cl17 -0.01127 -0.04425 -0.00165
Cl18 -0.00421 0.00845 0.00631
Cl19 -0.00106 -0.00052 0.00067
Cl20 -0.00066 -0.00026 -0.00104
Cl21 0.00877 0.00313 -0.00270
Cl22 0.00019 0.00239 0.00019
Cl23 0.00049 0.00195 -0.00002
Cl24 0.00187 0.00175 0.00174
Cl25 0.00005 0.00082 0.00016
Cl26 -0.00264 0.00475 0.00420
Cl27 -0.00044 0.00063 0.00059
Cl28 -0.00050 0.00135 -0.00036
Cl29 0.00065 0.00027 -0.00027
Cl30 0.00076 -0.00072 0.00031
Cl31 -0.00044 0.00009 -0.00024
Cl32 0.00024 0.00084 0.00037

Cl17 moved by -0.00396 -0.01447 0.00001
Na1 0.00176 -0.00174 -0.00054
Na2 0.00009 -0.00036 0.00140
Na3 0.00011 0.00137 -0.00057
Na4 -0.00011 -0.00032 0.00122
Na5 0.00024 -0.00018 0.00051
Cu1 0.00044 0.00161 0.00008
Cu2 -0.00081 0.00011 -0.00093
Cu3 0.00094 0.00316 -0.00059
Cu4 -0.00077 -0.00019 0.00066
Li1 -0.00084 0.00064 -0.00034
Li2 0.00039 0.00246 -0.00077
Li3 0.00044 0.00111 -0.00072
Li4 -0.00812 -0.01489 -0.00100
Li5 -0.00107 0.00054 -0.00004
Li6 0.00032 -0.00058 -0.00066
Li7 -0.00114 -0.00234 -0.00075
Li8 -0.00029 -0.00188 -0.00138
Li9 0.00062 -0.00040 -0.00147
Li10 -0.00024 -0.00007 -0.00182
Li11 0.00015 -0.00034 0.00050
Li12 0.00031 0.00006 0.00075
Li13 -0.00068 0.00019 -0.00118
Li14 -0.00012 -0.00021 0.00053
Li15 0.00052 0.00013 -0.00036
Li16 0.00035 -0.00053 0.00193
Li17 -0.00043 0.00011 0.00013
Li18 0.00026 0.00025 0.00024
Li19 0.00041 0.00014 0.00027
Ag1 0.00086 -0.00065 -0.00003
Ag2 0.00001 -0.00038 -0.00001
K1 0.00023 0.00122 0.00009
K2 0.00058 -0.00064 -0.00009
Cl1 0.00024 0.00024 -0.00074
Cl2 0.00026 0.00012 0.00040
Cl3 -0.00005 -0.00006 -0.00095
Cl4 -0.00406 -0.00270 -0.00354
Cl5 0.00097 -0.00026 -0.00048
Cl6 0.00012 -0.00008 0.00050
Cl7 -0.00019 -0.00028 -0.00037
Cl8 -0.00020 0.00086 0.00057
Cl9 0.00046 -0.00023 -0.00025
Cl10 0.00024 0.00018 -0.00003
Cl11 0.00148 -0.00636 0.00352
Cl12 -0.00084 0.00029 0.00038
Cl13 -0.00450 -0.00270 0.00217
Cl14 0.00001 0.00113 -0.00043
Cl15 0.00036 0.00205 0.00065
Cl16 0.00042 -0.00006 -0.00046
Cl17 0.01331 0.04506 0.00605
Cl18 0.00426 -0.00723 -0.00522
Cl19 -0.00064 0.00089 0.00075
Cl20 -0.00052 0.00134 -0.00099
Cl21 -0.00721 -0.00378 0.00457
Cl22 -0.00107 -0.00238 -0.00001
Cl23 0.00259 -0.00201 0.00441
Cl24 -0.00400 -0.00315 -0.00342
Cl25 0.00003 -0.00061 0.00036
Cl26 0.00444 -0.00560 -0.00241
Cl27 -0.00067 -0.00083 0.00076
Cl28 -0.00034 -0.00049 -0.00042
Cl29 0.00045 -0.00062 -0.00029
Cl30 0.00044 0.00035 0.00025
Cl31 -0.00037 0.00017 -0.00094
Cl32 0.00019 -0.00066 0.00059

Cl17 moved by 0.00303 0.00501 0.01381
Na1 -0.00410 0.00216 0.00566
Na2 0.00022 -0.00095 -0.00047
Na3 -0.00010 -0.00071 -0.00015
Na4 0.00041 -0.00036 0.00033
Na5 -0.00058 0.00006 -0.00125
Cu1 -0.00080 -0.00060 -0.00003
Cu2 0.00008 0.00017 0.00137
Cu3 0.00545 0.00198 0.02017
Cu4 -0.00064 -0.00045 0.00023
Li1 -0.00003 0.00030 0.00064
Li2 -0.00031 -0.00008 -0.00019
Li3 0.00003 -0.00130 -0.00034
Li4 0.00153 0.00583 0.00333
Li5 0.00032 0.00012 -0.00089
Li6 -0.00171 -0.00028 0.00046
Li7 -0.00088 0.00079 0.00265
Li8 -0.00160 0.00225 -0.00241
Li9 -0.00021 0.00013 -0.00098
Li10 0.00012 0.00073 -0.00113
Li11 -0.00008 -0.00037 -0.00055
Li12 0.00069 -0.00097 -0.00162
Li13 -0.00039 0.00025 -0.00113
Li14 0.00073 -0.00024 -0.00062
Li15 0.00049 -0.00008 -0.00086
Li16 -0.00006 -0.00040 -0.00034
Li17 -0.00040 0.00009 -0.00030
Li18 -0.00014 0.00048 -0.00116
Li19 0.00033 0.00006 -0.00032
Ag1 -0.00114 -0.00049 0.00091
Ag2 0.00066 0.00017 0.00043
K1 -0.00012 0.00012 0.00038
K2 -0.00007 0.00003 0.00010
Cl1 0.00024 0.00056 0.00095
Cl2 0.00061 -0.00055 0.00117
Cl3 -0.00009 0.00008 -0.00017
Cl4 0.00589 0.00570 0.00610
Cl5 0.00097 0.00008 0.00080
Cl6 0.00024 -0.00048 0.00118
Cl7 -0.00003 0.00051 0.00021
Cl8 -0.00200 -0.00041 0.00762
Cl9 0.00041 0.00012 -0.00005
Cl10 0.00034 -0.00012 0.00058
Cl11 0.00183 -0.01034 0.00421
Cl12 -0.00097 0.00003 0.00063
Cl13 -0.00045 -0.00096 -0.00175
Cl14 0.00032 0.00104 -0.00030
Cl15 0.00222 -0.00004 -0.00070
Cl16 0.00026 -0.00014 0.00003
Cl17 -0.01065 -0.01877 -0.05907
Cl18 -0.00214 0.00627 0.00210
Cl19 0.00095 -0.00066 -0.00016
Cl20 -0.00185 0.00023 0.00399
Cl21 0.00139 -0.00082 -0.00060
Cl22 -0.00023 0.00087 -0.00075
Cl23 0.00155 -0.00160 0.00230
Cl24 0.00582 0.00387 0.00594
Cl25 -0.00003 0.00039 0.00042
Cl26 -0.00235 0.00523 0.00252
Cl27 -0.00061 0.00033 0.00111
Cl28 -0.00037 0.00050 -0.00119
Cl29 0.00074 0.00009 0.00064
Cl30 0.00035 -0.00024 0.00039
Cl31 -0.00049 0.00041 0.00027
Cl32 0.00048 0.00035 -0.00028

Cl17 moved by -0.00303 -0.00501 -0.01381
Na1 0.00561 -0.00206 -0.00512
Na2 -0.00020 0.00045 0.00149
Na3 0.00003 0.00020 -0.00100
Na4 -0.00061 -0.00007 0.00195
Na5 0.00040 -0.00005 0.00115
Cu1 -0.00024 -0.00012 -0.00109
Cu2 0.00029 -0.00050 -0.00286
Cu3 -0.00433 -0.00135 -0.01812
Cu4 -0.00074 -0.00028 0.00096
Li1 -0.00008 0.00000 -0.00090
Li2 0.00011 0.00144 -0.00112
Li3 0.00039 0.00073 -0.00090
Li4 -0.00392 -0.00485 -0.00365
Li5 -0.00096 0.00057 -0.00011
Li6 0.00060 -0.00030 -0.00222
Li7 0.00023 -0.00143 -0.00461
Li8 0.00195 -0.00180 -0.00033
Li9 0.00029 -0.00032 -0.00091
Li10 -0.00064 -0.00101 -0.00054
Li11 0.00037 -0.00038 0.00163
Li12 0.00020 0.00112 0.00115
Li13 -0.00035 -0.00007 -0.00004
Li14 -0.00103 0.00015 0.00160
Li15 0.00048 0.00003 0.00035
Li16 0.00053 -0.00046 0.00299
Li17 0.00010 -0.00018 0.00191
Li18 0.00076 0.00005 0.00179
Li19 0.00039 0.00006 0.00108
Ag1 0.00096 -0.00022 -0.00202
Ag2 -0.00098 -0.00114 0.00174
K1 -0.00015 0.00042 -0.00049
K2 0.00067 -0.00049 0.00029
Cl1 0.00005 -0.00014 -0.00171
Cl2 -0.00025 0.00025 -0.00053
Cl3 -0.00003 -0.00021 -0.00154
Cl4 -0.00640 -0.00569 -0.00444
Cl5 0.00104 -0.00017 -0.00182
Cl6 0.00011 0.00040 -0.00095
Cl7 0.00006 0.00019 -0.00081
Cl8 0.00129 0.00031 -0.00784
Cl9 0.00000 0.00037 -0.00056
Cl10 0.00010 0.00009 -0.00081
Cl11 -0.00322 0.00940 -0.00662
Cl12 -0.00062 0.00053 -0.00052
Cl13 0.00063 0.00014 0.00080
Cl14 -0.00023 0.00070 -0.00039
Cl15 -0.00189 0.00181 0.00236
Cl16 0.00065 0.00012 -0.00129
Cl17 0.01116 0.01872 0.06105
Cl18 0.00231 -0.00516 -0.00117
Cl19 -0.00266 0.00104 0.00158
Cl20 0.00064 0.00085 -0.00588
Cl21 -0.00009 0.00008 0.00260
Cl22 -0.00065 -0.00084 0.00094
Cl23 0.00156 0.00151 0.00215
Cl24 -0.00777 -0.00512 -0.00747
Cl25 0.00010 -0.00019 0.00010
Cl26 0.00414 -0.00610 -0.00068
Cl27 -0.00050 -0.00054 0.00024
Cl28 -0.00047 0.00036 0.00041
Cl29 0.00035 -0.00045 -0.00119
Cl30 0.00085 -0.00013 0.00016
Cl31 -0.00033 -0.00016 -0.00145
Cl32 -0.00006 -0.00018 0.00125

Cl18 moved by 0.01500 -0.00002 0.00000
Na1 0.00648 0.00961 -0.00040
Na2 0.00284 -0.00070 0.00426
Na3 0.00059 -0.00134 -0.00068
Na4 0.00007 -0.00051 0.00151
Na5 0.00016 -0.00005 0.00004
Cu1 0.02856 -0.00634 -0.02427
Cu2 -0.00028 0.00047 -0.00086
Cu3 0.00043 0.00092 -0.00048
Cu4 -0.00106 -0.00011 0.00118
Li1 -0.00150 0.00119 -0.00424
Li2 -0.00131 0.00104 -0.00054
Li3 0.00111 -0.00039 -0.00002
Li4 -0.00103 -0.00031 -0.00039
Li5 -0.00060 0.00042 -0.00061
Li6 -0.00044 -0.00057 -0.00078
Li7 -0.00082 -0.00014 -0.00072
Li8 0.00089 -0.00006 -0.00135
Li9 -0.00039 0.00008 -0.00139
Li10 -0.00019 -0.00009 -0.00074
Li11 0.00029 -0.00040 0.00061
Li12 0.00032 0.00002 -0.00009
Li13 -0.00012 0.00001 -0.00051
Li14 -0.00034 0.00002 0.00066
Li15 0.00028 0.00002 -0.00031
Li16 -0.00042 -0.00055 0.00091
Li17 -0.00053 0.00024 0.00099
Li18 0.00009 0.00033 0.00018
Li19 0.00090 0.00016 0.00052
Ag1 -0.00206 -0.00060 -0.00037
Ag2 -0.00014 -0.00085 0.00107
K1 -0.00266 -0.00052 -0.00089
K2 -0.00006 -0.00010 0.00018
Cl1 0.00014 0.00023 -0.00023
Cl2 -0.00008 -0.00018 0.00053
Cl3 -0.00030 -0.00009 -0.00122
Cl4 -0.00071 0.00054 0.00059
Cl5 0.00167 -0.00014 -0.00068
Cl6 0.00028 -0.00005 0.00011
Cl7 0.00001 0.00183 0.00162
Cl8 -0.00032 -0.00007 -0.00021
Cl9 0.00056 -0.00098 -0.00100
Cl10 0.00036 -0.00031 -0.00001
Cl11 -0.00035 -0.00054 -0.00110
Cl12 -0.00065 0.00014 -0.00018
Cl13 -0.00043 0.00015 -0.00035
Cl14 0.00295 0.00242 -0.00163
Cl15 0.00061 0.00080 0.00073
Cl16 0.00024 0.00012 -0.00060
Cl17 -0.00023 -0.00447 0.00133
Cl18 -0.04768 -0.00812 0.03050
Cl19 0.00089 0.00201 0.00271
Cl20 -0.00124 0.00072 -0.00102
Cl21 0.00139 -0.00023 -0.00147
Cl22 0.00587 0.01088 -0.00436
Cl23 -0.00003 0.00012 -0.00026
Cl24 0.00329 -0.00326 0.00121
Cl25 0.00031 -0.00002 0.00061
Cl26 0.00173 -0.00046 0.00076
Cl27 -0.00048 -0.00017 0.00031
Cl28 0.00216 -0.00055 0.00003
Cl29 0.00037 -0.00004 -0.00025
Cl30 0.00089 -0.00014 0.00037
Cl31 -0.00023 0.00017 -0.00075
Cl32 -0.00002 -0.00124 0.00149

Cl18 moved by -0.01500 0.00002 0.00000
Na1 -0.00480 -0.00983 0.00091
Na2 -0.00285 0.00020 -0.00321
Na3 -0.00064 0.00066 -0.00048
Na4 -0.00028 0.00009 0.00076
Na5 -0.00035 0.00008 -0.00015
Cu1 -0.02839 0.00546 0.02125
Cu2 0.00064 -0.00080 -0.00062
Cu3 -0.00033 0.00008 0.00019
Cu4 -0.00032 -0.00063 -0.00002
Li1 0.00136 -0.00089 0.00400
Li2 0.00111 0.00032 -0.00076
Li3 -0.00069 -0.00019 -0.00122
Li4 -0.00130 0.00148 0.00002
Li5 -0.00004 0.00027 -0.00038
Li6 -0.00068 0.00000 -0.00095
Li7 0.00004 -0.00049 -0.00118
Li8 -0.00042 0.00045 -0.00118
Li9 0.00047 -0.00027 -0.00049
Li10 -0.00032 -0.00019 -0.00094
Li11 0.00001 -0.00036 0.00046
Li12 0.00058 0.00012 -0.00038
Li13 -0.00063 0.00018 -0.00067
Li14 0.00005 -0.00011 0.00031
Li15 0.00070 -0.00006 -0.00022
Li16 0.00090 -0.00032 0.00174
Li17 0.00023 -0.00032 0.00061
Li18 0.00053 0.00020 0.00043
Li19 -0.00018 -0.00004 0.00022
Ag1 0.00189 -0.00012 -0.00074
Ag2 -0.00018 -0.00012 0.00108
K1 0.00239 0.00105 0.00078
K2 0.00064 -0.00035 0.00020
Cl1 0.00015 0.00019 -0.00052
Cl2 0.00046 -0.00012 0.00012
Cl3 0.00019 -0.00004 -0.00048
Cl4 0.00038 -0.00037 0.00121
Cl5 0.00033 0.00005 -0.00032
Cl6 0.00006 -0.00003 0.00013
Cl7 0.00001 -0.00113 -0.00221
Cl8 -0.00044 -0.00004 0.00020
Cl9 -0.00015 0.00149 0.00041
Cl10 0.00008 0.00028 -0.00021
Cl11 -0.00107 -0.00029 -0.00134
Cl12 -0.00095 0.00042 0.00029
Cl13 0.00058 -0.00100 -0.00058
Cl14 -0.00292 -0.00073 0.00098
Cl15 -0.00025 0.00097 0.00093
Cl16 0.00067 -0.00014 -0.00066
Cl17 0.00156 0.00385 0.00278
Cl18 0.04663 0.00976 -0.02767
Cl19 -0.00263 -0.00166 -0.00133
Cl20 0.00006 0.00037 -0.00100
Cl21 -0.00001 -0.00053 0.00339
Cl22 -0.00670 -0.01072 0.00446
Cl23 0.00317 -0.00022 0.00476
Cl24 -0.00532 0.00181 -0.00285
Cl25 -0.00023 0.00022 -0.00009
Cl26 -0.00001 -0.00031 0.00110
Cl27 -0.00063 -0.00004 0.00104
Cl28 -0.00305 0.00144 -0.00082
Cl29 0.00073 -0.00031 -0.00030
Cl30 0.00031 -0.00024 0.00019
Cl31 -0.00059 0.00008 -0.00042
Cl32 0.00046 0.00142 -0.00053

Cl18 moved by 0.00396 0.01447 -0.00001
Na1 0.01197 0.02188 -0.00113
Na2 0.00040 0.00166 0.00001
Na3 -0.00156 0.02864 0.00181
Na4 -0.00030 -0.00025 0.00170
Na5 -0.00006 -0.00002 0.00001
Cu1 0.00539 0.00018 -0.00537
Cu2 0.00031 -0.00048 -0.00090
Cu3 0.00077 0.00017 0.00027
Cu4 -0.00058 0.00028 0.00071
Li1 0.00047 0.00222 -0.00008
Li2 -0.00101 0.00127 0.00002
Li3 0.00044 -0.00028 0.00056
Li4 -0.00180 -0.00179 -0.00033
Li5 0.00005 0.00028 0.00003
Li6 -0.00064 -0.00136 -0.00095
Li7 0.00035 -0.00055 -0.00156
Li8 0.00016 0.00016 -0.00228
Li9 -0.00012 0.00002 -0.00156
Li10 -0.00027 0.00004 -0.00094
Li11 0.00039 -0.00047 0.00110
Li12 0.00038 -0.00011 -0.00011
Li13 -0.00037 0.00005 -0.00058
Li14 -0.00012 -0.00002 0.00044
Li15 0.00045 -0.00005 -0.00015
Li16 0.00008 -0.00034 0.00172
Li17 0.00005 -0.00020 0.00068
Li18 -0.00008 0.00044 -0.00026
Li19 0.00073 0.00000 -0.00014
Ag1 -0.00064 -0.00015 -0.00069
Ag2 -0.00062 -0.00182 0.00107
K1 -0.00190 0.00048 -0.00076
K2 0.00032 -0.00084 0.00023
Cl1 0.00013 0.00002 -0.00048
Cl2 0.00005 -0.00018 0.00071
Cl3 -0.00014 -0.00043 -0.00095
Cl4 -0.00004 0.00090 0.00083
Cl5 0.00119 -0.00032 -0.00044
Cl6 0.00030 0.00023 0.00011
Cl7 0.00141 0.00225 0.00321
Cl8 -0.00038 -0.00005 0.00028
Cl9 -0.00065 0.00064 0.00044
Cl10 0.00013 0.00017 -0.00029
Cl11 -0.00066 0.00023 -0.00129
Cl12 -0.00081 0.00025 0.00017
Cl13 0.00044 0.00129 -0.00041
Cl14 0.00163 0.00102 -0.00141
Cl15 -0.00002 0.00148 0.00089
Cl16 0.00047 0.00036 -0.00064
Cl17 -0.00172 0.00694 0.00522
Cl18 -0.02047 -0.07492 0.00610
Cl19 0.00106 0.00116 0.00253
Cl20 -0.00080 0.00279 -0.00306
Cl21 -0.00057 -0.00121 0.00138
Cl22 0.00722 0.00885 -0.00456
Cl23 0.00112 -0.00136 0.00186
Cl24 -0.00182 -0.00114 -0.00110
Cl25 -0.00002 -0.00018 0.00026
Cl26 0.00119 0.00043 0.00090
Cl27 -0.00048 -0.00020 0.00021
Cl28 -0.00040 -0.00014 -0.00039
Cl29 0.00060 -0.00022 -0.00069
Cl30 0.00066 0.00023 0.00033
Cl31 -0.00039 0.00015 -0.00075
Cl32 -0.00082 0.00186 -0.00150

Cl18 moved by -0.00396 -0.01447 0.00001
Na1 -0.01117 -0.02341 0.00174
Na2 -0.00040 -0.00214 0.00093
Na3 0.00128 -0.02727 -0.00277
Na4 0.00010 -0.00018 0.00058
Na5 -0.00012 0.00004 -0.00011
Cu1 -0.00668 -0.00088 0.00440
Cu2 0.00005 0.00016 -0.00058
Cu3 -0.00068 0.00082 -0.00057
Cu4 -0.00080 -0.00101 0.00046
Li1 -0.00061 -0.00191 -0.00020
Li2 0.00080 0.00009 -0.00132
Li3 -0.00001 -0.00031 -0.00180
Li4 -0.00052 0.00297 -0.00004
Li5 -0.00068 0.00041 -0.00102
Li6 -0.00048 0.00079 -0.00078
Li7 -0.00114 -0.00008 -0.00033
Li8 0.00031 0.00022 -0.00025
Li9 0.00020 -0.00021 -0.00032
Li10 -0.00025 -0.00031 -0.00073
Li11 -0.00009 -0.00029 -0.00003
Li12 0.00052 0.00025 -0.00035
Li13 -0.00038 0.00013 -0.00060
Li14 -0.00017 -0.00008 0.00054
Li15 0.00053 0.00000 -0.00037
Li16 0.00038 -0.00053 0.00093
Li17 -0.00035 0.00013 0.00093
Li18 0.00069 0.00009 0.00087
Li19 -0.00001 0.00012 0.00089
Ag1 0.00046 -0.00057 -0.00043
Ag2 0.00030 0.00085 0.00108
K1 0.00163 0.00007 0.00064
K2 0.00027 0.00038 0.00015
Cl1 0.00016 0.00040 -0.00028
Cl2 0.00033 -0.00012 -0.00006
Cl3 0.00003 0.00030 -0.00076
Cl4 -0.00030 -0.00073 0.00097
Cl5 0.00081 0.00023 -0.00056
Cl6 0.00004 -0.00032 0.00013
Cl7 -0.00136 -0.00153 -0.00376
Cl8 -0.00038 -0.00006 -0.00029
Cl9 0.00107 -0.00016 -0.00104
Cl10 0.00031 -0.00020 0.00007
Cl11 -0.00075 -0.00107 -0.00115
Cl12 -0.00078 0.00030 -0.00005
Cl13 -0.00030 -0.00214 -0.00052
Cl14 -0.00155 0.00071 0.00074
Cl15 0.00037 0.00029 0.00077
Cl16 0.00044 -0.00039 -0.00062
Cl17 0.00314 -0.00774 -0.00122
Cl18 0.02187 0.07575 -0.00549
Cl19 -0.00280 -0.00078 -0.00114
Cl20 -0.00038 -0.00174 0.00109
Cl21 0.00190 0.00047 0.00063
Cl22 -0.00795 -0.00875 0.00463
Cl23 0.00199 0.00126 0.00267
Cl24 -0.00031 -0.00022 -0.00059
Cl25 0.00010 0.00038 0.00026
Cl26 0.00054 -0.00121 0.00095
Cl27 -0.00064 -0.00001 0.00114
Cl28 -0.00043 0.00099 -0.00039
Cl29 0.00050 -0.00014 0.00014
Cl30 0.00054 -0.00060 0.00022
Cl31 -0.00042 0.00010 -0.00043
Cl32 0.00124 -0.00167 0.00244

Cl18 moved by 0.00303 0.00501 0.01381
Na1 0.00508 0.00855 0.00093
Na2 0.00322 -0.00087 0.01089
Na3 -0.00061 0.01105 0.00141
Na4 0.00005 0.00004 0.00061
Na5 -0.00015 0.00008 -0.00079
Cu1 -0.02296 0.00547 0.01935
Cu2 0.00009 -0.00009 -0.00020
Cu3 0.00037 0.00059 0.00150
Cu4 -0.00018 -0.00031 0.00067
Li1 -0.00299 0.00175 -0.00231
Li2 -0.00017 0.00064 -0.00065
Li3 0.00065 0.00055 -0.00089
Li4 -0.00163 0.00009 0.00021
Li5 -0.00044 0.00048 -0.00094
Li6 -0.00062 -0.00050 -0.00055
Li7 0.00027 -0.00037 -0.00132
Li8 0.00000 -0.00090 -0.00219
Li9 -0.00033 -0.00009 -0.00167
Li10 0.00079 -0.00036 -0.00166
Li11 0.00019 -0.00022 -0.00009
Li12 0.00042 0.00004 -0.00083
Li13 -0.00121 0.00028 -0.00224
Li14 0.00015 -0.00010 -0.00029
Li15 0.00054 -0.00006 -0.00086
Li16 0.00015 -0.00027 0.00098
Li17 0.00019 -0.00030 0.00043
Li18 -0.00008 0.00023 -0.00100
Li19 0.00077 -0.00035 -0.00072
Ag1 -0.00063 -0.00036 0.00064
Ag2 -0.00052 -0.00125 0.00143
K1 -0.00166 -0.00012 0.00095
K2 0.00031 -0.00035 0.00051
Cl1 0.00036 -0.00004 0.00044
Cl2 0.00045 0.00024 0.00152
Cl3 -0.00055 -0.00008 0.00013
Cl4 -0.00011 0.00024 0.00127
Cl5 0.00089 -0.00002 -0.00004
Cl6 0.00031 0.00020 0.00164
Cl7 0.00240 0.00449 0.00394
Cl8 -0.00059 0.00029 0.00072
Cl9 -0.00070 0.00138 0.00017
Cl10 0.00016 -0.00004 0.00015
Cl11 -0.00054 -0.00014 -0.00211
Cl12 -0.00086 0.00041 0.00068
Cl13 0.00024 0.00018 -0.00155
Cl14 -0.00072 0.00011 -0.00081
Cl15 0.00019 0.00094 0.00035
Cl16 0.00021 0.00031 0.00009
Cl17 -0.00075 0.00735 0.00279
Cl18 0.01363 -0.02832 -0.05101
Cl19 0.00186 0.00203 0.00202
Cl20 -0.00059 -0.00144 -0.00061
Cl21 0.00152 -0.00180 0.00089
Cl22 -0.00225 -0.00365 -0.00089
Cl23 0.00346 -0.00062 0.01621
Cl24 0.00091 -0.00221 -0.00139
Cl25 0.00047 -0.00005 0.00080
Cl26 0.00058 -0.00015 0.00118
Cl27 -0.00081 -0.00030 0.00111
Cl28 0.00035 0.00002 -0.00103
Cl29 0.00060 -0.00066 0.00049
Cl30 0.00079 -0.00018 0.00080
Cl31 -0.00042 0.00003 -0.00005
Cl32 0.00049 -0.00150 0.00079

Cl18 moved by -0.00303 -0.00501 -0.01381
Na1 -0.00342 -0.00855 -0.00032
Na2 -0.00294 0.00021 -0.00908
Na3 0.00050 -0.01135 -0.00266
Na4 -0.00026 -0.00047 0.00166
Na5 -0.00003 -0.00005 0.00068
Cu1 0.02315 -0.00611 -0.02130
Cu2 0.00027 -0.00023 -0.00128
Cu3 -0.00027 0.00042 -0.00180
Cu4 -0.00119 -0.00042 0.00051
Li1 0.00287 -0.00145 0.00202
Li2 -0.00002 0.00073 -0.00066
Li3 -0.00024 -0.00114 -0.00036
Li4 -0.00069 0.00110 -0.00058
Li5 -0.00019 0.00021 -0.00006
Li6 -0.00050 -0.00006 -0.00119
Li7 -0.00105 -0.00026 -0.00057
Li8 0.00046 0.00131 -0.00034
Li9 0.00042 -0.00010 -0.00022
Li10 -0.00132 0.00009 -0.00001
Li11 0.00010 -0.00054 0.00116
Li12 0.00048 0.00010 0.00036
Li13 0.00047 -0.00010 0.00107
Li14 -0.00043 0.00000 0.00126
Li15 0.00044 0.00001 0.00033
Li16 0.00032 -0.00060 0.00167
Li17 -0.00049 0.00023 0.00117
Li18 0.00069 0.00031 0.00160
Li19 -0.00005 0.00046 0.00147
Ag1 0.00045 -0.00037 -0.00176
Ag2 0.00020 0.00027 0.00073
K1 0.00138 0.00066 -0.00104
K2 0.00027 -0.00012 -0.00012
Cl1 -0.00007 0.00045 -0.00120
Cl2 -0.00008 -0.00055 -0.00086
Cl3 0.00043 -0.00005 -0.00182
Cl4 -0.00021 -0.00007 0.00054
Cl5 0.00111 -0.00008 -0.00096
Cl6 0.00004 -0.00028 -0.00141
Cl7 -0.00231 -0.00369 -0.00443
Cl8 -0.00017 -0.00040 -0.00072
Cl9 0.00110 -0.00087 -0.00076
Cl10 0.00028 0.00002 -0.00037
Cl11 -0.00088 -0.00070 -0.00033
Cl12 -0.00073 0.00014 -0.00056
Cl13 -0.00009 -0.00103 0.00061
Cl14 0.00082 0.00162 0.00011
Cl15 0.00017 0.00084 0.00132
Cl16 0.00070 -0.00033 -0.00135
Cl17 0.00212 -0.00809 0.00131
Cl18 -0.01484 0.02945 0.05216
Cl19 -0.00363 -0.00169 -0.00064
Cl20 -0.00059 0.00251 -0.00141
Cl21 -0.00018 0.00109 0.00111
Cl22 0.00132 0.00359 0.00109
Cl23 -0.00036 0.00054 -0.01206
Cl24 -0.00301 0.00081 -0.00031
Cl25 -0.00041 0.00026 -0.00027
Cl26 0.00114 -0.00063 0.00069
Cl27 -0.00030 0.00010 0.00025
Cl28 -0.00119 0.00084 0.00025
Cl29 0.00049 0.00031 -0.00105
Cl30 0.00041 -0.00019 -0.00024
Cl31 -0.00039 0.00023 -0.00113
Cl32 -0.00005 0.00168 0.00018

Cl19 moved by 0.01500 -0.00002 0.00000
Na1 0.00492 -0.00061 0.00369
Na2 0.00002 -0.00018 0.00007
Na3 0.00038 -0.00063 -0.00059
Na4 0.00022 -0.00048 0.00134
Na5 0.00079 0.00005 0.00014
Cu1 -0.00294 -0.00024 -0.00079
Cu2 -0.00100 -0.00017 -0.00078
Cu3 -0.00064 0.00091 -0.00104
Cu4 -0.00062 -0.00027 0.00091
Li1 0.00241 -0.00188 0.00002
Li2 -0.00046 0.00146 -0.00097
Li3 0.00027 -0.00062 -0.00079
Li4 -0.00170 0.00160 -0.00053
Li5 -0.00015 -0.00016 -0.00047
Li6 0.00209 -0.00092 -0.00086
Li7 -0.00220 -0.00054 -0.00079
Li8 0.00090 0.00068 -0.00002
Li9 0.00393 -0.00032 0.00091
Li10 -0.00167 0.00027 -0.00117
Li11 0.00002 -0.00039 0.00059
Li12 -0.00030 0.00031 -0.00004
Li13 0.00016 -0.00041 -0.00006
Li14 -0.00069 0.00015 0.00012
Li15 0.00034 0.00003 -0.00036
Li16 -0.00012 -0.00039 0.00138
Li17 -0.00039 0.00006 0.00083
Li18 -0.00006 0.00040 0.00057
Li19 0.00091 0.00003 0.00066
Ag1 0.01000 -0.00184 -0.01011
Ag2 -0.00037 -0.00044 0.00102
K1 -0.00074 0.00037 0.00020
K2 0.00053 -0.00056 0.00074
Cl1 0.00029 0.00011 -0.00058
Cl2 -0.00060 -0.00009 -0.00228
Cl3 -0.00058 -0.00016 -0.00104
Cl4 0.00050 -0.00373 -0.00058
Cl5 0.00130 -0.00017 -0.00068
Cl6 0.00042 -0.00005 -0.00027
Cl7 0.00013 0.00046 -0.00028
Cl8 0.00083 -0.00029 -0.00040
Cl9 0.00001 0.00035 -0.00050
Cl10 0.00041 -0.00006 -0.00017
Cl11 0.00029 -0.00098 -0.00170
Cl12 -0.00061 0.00012 0.00054
Cl13 -0.00046 -0.00159 0.00048
Cl14 -0.00162 0.00067 -0.00388
Cl15 0.00394 0.00640 -0.00020
Cl16 0.00019 0.00021 -0.00066
Cl17 0.00569 -0.00192 0.00352
Cl18 0.00188 0.00203 0.00251
Cl19 -0.04322 0.00455 0.00311
Cl20 -0.00060 0.00040 -0.00074
Cl21 0.00882 -0.00289 0.00438
Cl22 0.00014 -0.00043 0.00010
Cl23 0.00812 0.00425 -0.00061
Cl24 -0.00160 -0.00088 0.00024
Cl25 -0.00079 -0.00138 0.00133
Cl26 0.00193 -0.00065 0.00164
Cl27 0.00019 -0.00033 0.00060
Cl28 -0.00096 -0.00337 -0.00077
Cl29 0.00012 0.00012 -0.00043
Cl30 0.00271 0.00290 0.00324
Cl31 -0.00009 0.00023 -0.00042
Cl32 -0.00061 0.00086 0.00072

Cl19 moved by -0.01500 0.00002 0.00000
Na1 -0.00313 0.00063 -0.00296
Na2 0.00000 -0.00031 0.00095
Na3 -0.00045 0.00014 -0.00057
Na4 -0.00042 0.00005 0.00094
Na5 -0.00098 -0.00004 -0.00025
Cu1 0.00190 -0.00046 -0.00035
Cu2 0.00137 -0.00014 -0.00070
Cu3 0.00073 0.00009 0.00072
Cu4 -0.00076 -0.00046 0.00027
Li1 -0.00251 0.00223 -0.00029
Li2 0.00024 -0.00010 -0.00033
Li3 0.00015 0.00001 -0.00045
Li4 -0.00062 -0.00042 0.00016
Li5 -0.00049 0.00085 -0.00052
Li6 -0.00322 0.00031 -0.00087
Li7 0.00141 -0.00007 -0.00109
Li8 -0.00007 -0.00039 -0.00274
Li9 -0.00394 0.00017 -0.00301
Li10 0.00115 -0.00053 -0.00048
Li11 0.00027 -0.00038 0.00048
Li12 0.00120 -0.00017 -0.00043
Li13 -0.00090 0.00059 -0.00111
Li14 0.00040 -0.00024 0.00086
Li15 0.00062 -0.00008 -0.00017
Li16 0.00059 -0.00048 0.00128
Li17 0.00008 -0.00013 0.00077
Li18 0.00068 0.00013 0.00004
Li19 -0.00020 0.00009 0.00009
Ag1 -0.01089 0.00130 0.00976
Ag2 0.00006 -0.00053 0.00114
K1 0.00046 0.00018 -0.00032
K2 0.00005 0.00009 -0.00036
Cl1 0.00000 0.00031 -0.00018
Cl2 0.00095 -0.00021 0.00296
Cl3 0.00046 0.00003 -0.00067
Cl4 -0.00085 0.00390 0.00238
Cl5 0.00070 0.00007 -0.00033
Cl6 -0.00008 -0.00004 0.00049
Cl7 -0.00010 0.00025 -0.00032
Cl8 -0.00158 0.00017 0.00038
Cl9 0.00040 0.00014 -0.00010
Cl10 0.00004 0.00004 -0.00005
Cl11 -0.00171 0.00013 -0.00073
Cl12 -0.00098 0.00044 -0.00043
Cl13 0.00059 0.00077 -0.00142
Cl14 0.00173 0.00107 0.00320
Cl15 -0.00364 -0.00473 0.00189
Cl16 0.00072 -0.00024 -0.00060
Cl17 -0.00425 0.00123 0.00063
Cl18 -0.00164 -0.00101 -0.00158
Cl19 0.04186 -0.00424 -0.00213
Cl20 -0.00057 0.00068 -0.00127
Cl21 -0.00769 0.00224 -0.00245
Cl22 -0.00102 0.00047 0.00009
Cl23 -0.00492 -0.00424 0.00497
Cl24 -0.00048 -0.00050 -0.00195
Cl25 0.00088 0.00155 -0.00079
Cl26 -0.00020 -0.00013 0.00022
Cl27 -0.00130 0.00014 0.00074
Cl28 0.00014 0.00424 -0.00002
Cl29 0.00098 -0.00047 -0.00012
Cl30 -0.00152 -0.00332 -0.00273
Cl31 -0.00072 0.00002 -0.00076
Cl32 0.00104 -0.00069 0.00024

Cl19 moved by 0.00396 0.01447 -0.00001
Na1 0.00125 0.00190 0.00012
Na2 -0.00010 -0.00011 -0.00002
Na3 -0.00031 -0.00141 -0.00071
Na4 -0.00016 -0.00027 0.00115
Na5 0.00006 -0.00020 -0.00115
Cu1 -0.00165 -0.00042 -0.00089
Cu2 -0.00028 -0.00213 -0.00063
Cu3 -0.00005 0.00064 0.00009
Cu4 -0.00073 -0.00038 0.00034
Li1 -0.00016 0.00006 -0.00012
Li2 0.00085 0.00015 -0.00063
Li3 -0.00019 -0.00198 -0.00063
Li4 -0.00023 0.00007 0.00014
Li5 -0.00070 -0.00144 -0.00054
Li6 -0.00163 -0.00421 -0.00084
Li7 -0.00132 0.00007 -0.00097
Li8 0.00083 0.00311 -0.00119
Li9 0.00085 0.00304 -0.00084
Li10 -0.00098 0.00032 -0.00027
Li11 0.00013 -0.00052 0.00068
Li12 0.00120 -0.00023 -0.00078
Li13 -0.00060 0.00014 0.00053
Li14 -0.00064 0.00021 -0.00037
Li15 0.00105 -0.00006 0.00065
Li16 0.00034 -0.00044 0.00126
Li17 -0.00017 -0.00007 0.00087
Li18 0.00031 0.00040 0.00026
Li19 0.00035 0.00014 0.00039
Ag1 0.00047 0.00008 -0.00116
Ag2 0.00015 -0.00062 0.00190
K1 0.00002 0.00014 -0.00039
K2 0.00005 -0.00019 0.00098
Cl1 0.00009 0.00024 -0.00012
Cl2 -0.00004 -0.00126 0.00025
Cl3 -0.00012 -0.00009 -0.00058
Cl4 -0.00353 0.00507 0.00360
Cl5 0.00101 -0.00008 -0.00043
Cl6 0.00020 -0.00010 -0.00025
Cl7 0.00007 0.00079 -0.00031
Cl8 -0.00021 -0.00060 0.00005
Cl9 0.00031 0.00052 -0.00022
Cl10 0.00025 0.00002 -0.00023
Cl11 -0.00068 0.00010 -0.00135
Cl12 -0.00088 -0.00017 0.00003
Cl13 -0.00120 0.00266 -0.00357
Cl14 -0.00008 0.00025 0.00001
Cl15 0.00362 0.00405 -0.00050
Cl16 0.00057 -0.00005 -0.00113
Cl17 0.00035 -0.00100 0.00200
Cl18 0.00235 0.00139 0.00239
Cl19 -0.00793 -0.02661 0.00229
Cl20 -0.00070 0.00025 -0.00108
Cl21 0.00078 -0.00118 0.00108
Cl22 -0.00048 0.00091 0.00005
Cl23 0.00728 0.00247 -0.00080
Cl24 -0.00096 -0.00107 -0.00086
Cl25 -0.00179 0.00483 -0.00410
Cl26 0.00079 0.00052 0.00087
Cl27 -0.00062 0.00068 0.00059
Cl28 -0.00227 0.00532 0.00131
Cl29 0.00072 0.00050 -0.00037
Cl30 0.00455 0.00266 0.00427
Cl31 -0.00027 0.00079 -0.00054
Cl32 0.00081 0.00238 0.00049

Cl19 moved by -0.00396 -0.01447 0.00001
Na1 0.00041 -0.00183 0.00033
Na2 0.00013 -0.00038 0.00103
Na3 0.00024 0.00092 -0.00044
Na4 -0.00004 -0.00016 0.00113
Na5 -0.00025 0.00021 0.00104
Cu1 0.00060 -0.00026 -0.00023
Cu2 0.00065 0.00180 -0.00085
Cu3 0.00015 0.00036 -0.00039
Cu4 -0.00064 -0.00035 0.00084
Li1 0.00019 0.00085 -0.00018
Li2 -0.00105 0.00121 -0.00067
Li3 0.00061 0.00139 -0.00060
Li4 -0.00210 0.00110 -0.00051
Li5 0.00006 0.00212 -0.00045
Li6 0.00042 0.00332 -0.00089
Li7 0.00053 -0.00070 -0.00092
Li8 -0.00036 -0.00271 -0.00134
Li9 -0.00077 -0.00323 -0.00103
Li10 0.00046 -0.00058 -0.00140
Li11 0.00017 -0.00024 0.00039
Li12 -0.00030 0.00037 0.00032
Li13 -0.00014 0.00005 -0.00170
Li14 0.00035 -0.00031 0.00135
Li15 -0.00008 0.00002 -0.00116
Li16 0.00012 -0.00044 0.00139
Li17 -0.00014 0.00000 0.00073
Li18 0.00031 0.00013 0.00035
Li19 0.00036 -0.00002 0.00036
Ag1 -0.00055 -0.00081 -0.00004
Ag2 -0.00047 -0.00035 0.00025
K1 -0.00029 0.00041 0.00027
K2 0.00054 -0.00028 -0.00060
Cl1 0.00020 0.00018 -0.00064
Cl2 0.00040 0.00096 0.00044
Cl3 0.00001 -0.00004 -0.00113
Cl4 0.00327 -0.00497 -0.00185
Cl5 0.00099 -0.00002 -0.00057
Cl6 0.00014 0.00001 0.00048
Cl7 -0.00004 -0.00009 -0.00028
Cl8 -0.00056 0.00050 -0.00006
Cl9 0.00010 -0.00003 -0.00037
Cl10 0.00019 -0.00005 0.00001
Cl11 -0.00074 -0.00094 -0.00109
Cl12 -0.00071 0.00073 0.00009
Cl13 0.00137 -0.00354 0.00270
Cl14 0.00017 0.00149 -0.00073
Cl15 -0.00333 -0.00231 0.00219
Cl16 0.00035 0.00003 -0.00013
Cl17 0.00097 0.00036 0.00210
Cl18 -0.00211 -0.00038 -0.00146
Cl19 0.00610 0.02671 -0.00065
Cl20 -0.00048 0.00083 -0.00093
Cl21 0.00057 0.00045 0.00093
Cl22 -0.00041 -0.00088 0.00013
Cl23 -0.00408 -0.00255 0.00519
Cl24 -0.00116 -0.00032 -0.00081
Cl25 0.00183 -0.00457 0.00454
Cl26 0.00094 -0.00129 0.00099
Cl27 -0.00049 -0.00089 0.00076
Cl28 0.00139 -0.00439 -0.00206
Cl29 0.00038 -0.00085 -0.00019
Cl30 -0.00342 -0.00306 -0.00379
Cl31 -0.00055 -0.00054 -0.00064
Cl32 -0.00038 -0.00220 0.00047

Cl19 moved by 0.00303 0.00501 0.01381
Na1 0.00569 -0.00060 0.00918
Na2 -0.00023 -0.00035 -0.00039
Na3 -0.00011 -0.00062 -0.00053
Na4 -0.00031 0.00004 0.00003
Na5 0.00001 -0.00111 -0.00129
Cu1 -0.00113 -0.00042 0.00054
Cu2 0.00054 -0.00112 -0.00026
Cu3 0.00003 0.00052 -0.00018
Cu4 -0.00082 -0.00092 -0.00057
Li1 0.00031 0.00040 0.00311
Li2 -0.00012 0.00074 0.00046
Li3 0.00001 -0.00090 -0.00015
Li4 -0.00088 0.00068 0.00097
Li5 -0.00044 -0.00025 -0.00003
Li6 -0.00082 -0.00202 0.00211
Li7 -0.00127 -0.00019 0.00041
Li8 0.00183 0.00091 0.00115
Li9 0.00065 0.00094 0.00295
Li10 -0.00036 0.00004 -0.00050
Li11 0.00016 -0.00041 0.00007
Li12 0.00103 -0.00017 -0.00047
Li13 0.00017 0.00103 -0.00088
Li14 -0.00066 0.00003 -0.00084
Li15 0.00027 0.00017 -0.00080
Li16 0.00070 -0.00042 0.00046
Li17 -0.00018 -0.00011 0.00007
Li18 0.00141 -0.00002 -0.00070
Li19 -0.00025 0.00010 -0.00104
Ag1 -0.00636 0.00074 0.00521
Ag2 -0.00007 -0.00023 0.00040
K1 0.00018 0.00008 -0.00038
K2 0.00061 0.00037 -0.00043
Cl1 -0.00001 0.00050 0.00027
Cl2 -0.00200 -0.00033 0.00813
Cl3 0.00048 0.00030 0.00056
Cl4 -0.00272 0.00454 0.00169
Cl5 0.00061 0.00027 0.00035
Cl6 -0.00007 -0.00028 0.00065
Cl7 -0.00003 0.00044 0.00081
Cl8 -0.00065 -0.00013 -0.00001
Cl9 0.00022 0.00027 0.00036
Cl10 0.00019 -0.00011 0.00041
Cl11 -0.00099 -0.00011 -0.00085
Cl12 -0.00010 -0.00005 0.00102
Cl13 0.00035 -0.00242 -0.00012
Cl14 0.00070 0.00144 0.00585
Cl15 -0.00031 -0.00067 -0.00025
Cl16 0.00045 -0.00047 0.00023
Cl17 0.00189 -0.00099 0.00124
Cl18 0.00296 0.00224 0.00183
Cl19 -0.00551 -0.00778 -0.04175
Cl20 -0.00036 0.00029 -0.00031
Cl21 0.00037 -0.00051 -0.00130
Cl22 -0.00043 0.00034 -0.00064
Cl23 0.00082 -0.00089 0.00102
Cl24 -0.00069 -0.00074 -0.00137
Cl25 0.00044 -0.00317 0.00104
Cl26 0.00062 -0.00004 -0.00047
Cl27 -0.00060 0.00014 0.00065
Cl28 -0.00150 0.00541 -0.00023
Cl29 0.00042 0.00005 0.00004
Cl30 0.00539 0.00436 0.00380
Cl31 -0.00010 0.00026 0.00026
Cl32 0.00056 0.00086 -0.00053

Cl19 moved by -0.00303 -0.00501 -0.01381
Na1 -0.00359 0.00051 -0.00807
Na2 0.00025 -0.00014 0.00140
Na3 0.00005 0.00012 -0.00062
Na4 0.00010 -0.00047 0.00224
Na5 -0.00020 0.00114 0.00119
Cu1 0.00009 -0.00026 -0.00165
Cu2 -0.00018 0.00078 -0.00122
Cu3 0.00006 0.00049 -0.00011
Cu4 -0.00056 0.00018 0.00174
Li1 -0.00042 -0.00002 -0.00337
Li2 -0.00009 0.00062 -0.00176
Li3 0.00042 0.00032 -0.00109
Li4 -0.00144 0.00048 -0.00134
Li5 -0.00020 0.00095 -0.00097
Li6 -0.00032 0.00139 -0.00386
Li7 0.00049 -0.00044 -0.00231
Li8 -0.00128 -0.00054 -0.00374
Li9 -0.00092 -0.00101 -0.00539
Li10 -0.00015 -0.00031 -0.00117
Li11 0.00013 -0.00035 0.00100
Li12 -0.00013 0.00031 0.00000
Li13 -0.00092 -0.00086 -0.00030
Li14 0.00038 -0.00013 0.00183
Li15 0.00070 -0.00022 0.00027
Li16 -0.00023 -0.00045 0.00219
Li17 -0.00012 0.00003 0.00153
Li18 -0.00081 0.00055 0.00132
Li19 0.00097 0.00001 0.00179
Ag1 0.00589 -0.00145 -0.00626
Ag2 -0.00025 -0.00074 0.00177
K1 -0.00045 0.00047 0.00027
K2 -0.00002 -0.00083 0.00082
Cl1 0.00030 -0.00008 -0.00103
Cl2 0.00243 0.00003 -0.00768
Cl3 -0.00059 -0.00043 -0.00227
Cl4 0.00243 -0.00441 0.00011
Cl5 0.00139 -0.00036 -0.00135
Cl6 0.00042 0.00020 -0.00041
Cl7 0.00006 0.00026 -0.00141
Cl8 -0.00011 0.00002 0.00000
Cl9 0.00019 0.00022 -0.00096
Cl10 0.00025 0.00009 -0.00063
Cl11 -0.00043 -0.00072 -0.00160
Cl12 -0.00150 0.00061 -0.00090
Cl13 -0.00021 0.00158 -0.00083
Cl14 -0.00060 0.00031 -0.00644
Cl15 0.00068 0.00246 0.00191
Cl16 0.00046 0.00045 -0.00149
Cl17 -0.00058 0.00034 0.00286
Cl18 -0.00269 -0.00120 -0.00090
Cl19 0.00394 0.00826 0.04323
Cl20 -0.00082 0.00078 -0.00170
Cl21 0.00097 -0.00022 0.00331
Cl22 -0.00045 -0.00031 0.00082
Cl23 0.00224 0.00076 0.00345
Cl24 -0.00143 -0.00064 -0.00032
Cl25 -0.00036 0.00336 -0.00049
Cl26 0.00111 -0.00073 0.00233
Cl27 -0.00051 -0.00035 0.00071
Cl28 0.00065 -0.00450 -0.00055
Cl29 0.00067 -0.00040 -0.00059
Cl30 -0.00430 -0.00484 -0.00333
Cl31 -0.00072 -0.00001 -0.00144
Cl32 -0.00013 -0.00069 0.00150

Cl20 moved by 0.01500 -0.00002 0.00000
Na1 0.00379 -0.00036 0.00184
Na2 0.00223 0.00682 0.00039
Na3 -0.00015 -0.00078 -0.00058
Na4 0.01016 -0.00283 -0.00553
Na5 0.00040 0.00001 -0.00003
Cu1 -0.00038 -0.00056 -0.00049
Cu2 -0.00034 0.00006 -0.00017
Cu3 -0.00225 0.00108 -0.00163
Cu4 -0.00101 0.00045 0.00081
Li1 -0.00007 0.00016 0.00000
Li2 -0.00021 0.00069 -0.00057
Li3 0.00050 -0.00040 -0.00047
Li4 -0.00024 0.00067 -0.00024
Li5 -0.00053 0.00046 -0.00030
Li6 -0.00107 -0.00013 -0.00138
Li7 -0.00068 -0.00022 -0.00070
Li8 0.00058 0.00011 -0.00106
Li9 -0.00010 -0.00012 -0.00084
Li10 -0.00026 -0.00012 -0.00068
Li11 0.00094 0.00027 -0.00185
Li12 0.00019 0.00017 -0.00051
Li13 0.00012 -0.00021 0.00004
Li14 -0.00050 0.00005 0.00066
Li15 -0.00070 0.00035 -0.00038
Li16 -0.00106 -0.00074 0.00076
Li17 -0.00034 0.00060 0.00042
Li18 0.00036 -0.00018 0.00036
Li19 0.00034 -0.00046 0.00023
Ag1 -0.00159 -0.00034 -0.00028
Ag2 0.00258 0.00993 0.00097
K1 -0.00015 0.00004 -0.00007
K2 -0.00173 -0.00026 -0.00003
Cl1 0.00124 0.00188 0.00154
Cl2 -0.00013 0.00013 0.00016
Cl3 0.00002 -0.00158 -0.00145
Cl4 -0.00048 0.00005 0.00118
Cl5 0.00163 -0.00011 -0.00058
Cl6 -0.00065 -0.00050 0.00015
Cl7 -0.00093 -0.00008 -0.00001
Cl8 -0.00024 0.00004 -0.00010
Cl9 0.00065 0.00015 -0.00019
Cl10 0.00453 -0.00144 0.00159
Cl11 0.00122 -0.00790 -0.00366
Cl12 -0.00031 0.00017 -0.00007
Cl13 0.00197 0.00134 0.00380
Cl14 0.00590 -0.00223 0.00194
Cl15 0.00078 0.00067 0.00065
Cl16 0.00453 0.00193 -0.00377
Cl17 0.00100 -0.00048 0.00070
Cl18 -0.00054 0.00045 0.00062
Cl19 -0.00087 0.00008 0.00100
Cl20 -0.04208 -0.01224 0.00985
Cl21 0.00064 -0.00027 0.00058
Cl22 -0.00077 0.00016 0.00010
Cl23 0.00138 0.00007 0.00212
Cl24 0.01082 0.00643 -0.00418
Cl25 0.00020 0.00007 -0.00011
Cl26 0.00096 -0.00050 0.00070
Cl27 -0.00055 -0.00018 0.00094
Cl28 -0.00010 -0.00007 -0.00053
Cl29 -0.00016 -0.00020 -0.00136
Cl30 0.00074 -0.00024 0.00010
Cl31 0.00035 -0.00002 -0.00082
Cl32 0.00045 0.00022 0.00047

Cl20 moved by -0.01500 0.00002 0.00000
Na1 -0.00214 0.00044 -0.00147
Na2 -0.00228 -0.00729 0.00063
Na3 0.00008 0.00029 -0.00056
Na4 -0.01096 0.00261 0.00835
Na5 -0.00058 0.00001 -0.00008
Cu1 -0.00065 -0.00012 -0.00063
Cu2 0.00070 -0.00039 -0.00131
Cu3 0.00259 -0.00017 0.00093
Cu4 -0.00037 -0.00119 0.00036
Li1 -0.00005 0.00014 -0.00027
Li2 0.00000 0.00066 -0.00073
Li3 -0.00008 -0.00019 -0.00077
Li4 -0.00209 0.00050 -0.00013
Li5 -0.00011 0.00022 -0.00070
Li6 -0.00004 -0.00045 -0.00036
Li7 -0.00010 -0.00040 -0.00120
Li8 -0.00012 0.00029 -0.00148
Li9 0.00018 -0.00007 -0.00105
Li10 -0.00025 -0.00015 -0.00098
Li11 -0.00060 -0.00104 0.00295
Li12 0.00072 -0.00003 0.00004
Li13 -0.00087 0.00039 -0.00122
Li14 0.00020 -0.00014 0.00032
Li15 0.00167 -0.00039 -0.00015
Li16 0.00153 -0.00013 0.00189
Li17 0.00004 -0.00067 0.00118
Li18 0.00026 0.00071 0.00025
Li19 0.00038 0.00059 0.00052
Ag1 0.00141 -0.00037 -0.00081
Ag2 -0.00275 -0.01090 0.00118
K1 -0.00011 0.00049 -0.00004
K2 0.00233 -0.00019 0.00042
Cl1 -0.00094 -0.00144 -0.00227
Cl2 0.00050 -0.00044 0.00049
Cl3 -0.00013 0.00145 -0.00026
Cl4 0.00015 0.00012 0.00062
Cl5 0.00036 0.00002 -0.00042
Cl6 0.00098 0.00043 0.00006
Cl7 0.00096 0.00075 -0.00058
Cl8 -0.00052 -0.00015 0.00010
Cl9 -0.00024 0.00034 -0.00041
Cl10 -0.00396 0.00137 -0.00175
Cl11 -0.00265 0.00696 0.00120
Cl12 -0.00129 0.00038 0.00019
Cl13 -0.00182 -0.00220 -0.00475
Cl14 -0.00591 0.00405 -0.00268
Cl15 -0.00044 0.00110 0.00102
Cl16 -0.00365 -0.00200 0.00255
Cl17 0.00035 -0.00017 0.00343
Cl18 0.00076 0.00054 0.00029
Cl19 -0.00084 0.00030 0.00041
Cl20 0.04094 0.01315 -0.01183
Cl21 0.00067 -0.00045 0.00141
Cl22 -0.00012 -0.00013 0.00008
Cl23 0.00173 -0.00017 0.00232
Cl24 -0.01270 -0.00764 0.00241
Cl25 -0.00013 0.00013 0.00064
Cl26 0.00077 -0.00027 0.00116
Cl27 -0.00057 -0.00002 0.00041
Cl28 -0.00074 0.00094 -0.00026
Cl29 0.00127 -0.00015 0.00079
Cl30 0.00046 -0.00013 0.00046
Cl31 -0.00116 0.00028 -0.00035
Cl32 -0.00001 -0.00004 0.00049

Cl20 moved by 0.00396 0.01447 -0.00001
Na1 0.00180 0.00224 0.00117
Na2 0.00642 0.02436 0.00048
Na3 -0.00019 -0.00170 -0.00046
Na4 0.00112 0.00157 0.00046
Na5 0.00003 -0.00017 -0.00114
Cu1 -0.00081 -0.00060 0.00022
Cu2 0.00137 -0.00053 -0.00207
Cu3 -0.00174 0.00037 0.00050
Cu4 -0.00005 -0.00116 0.00117
Li1 0.00035 -0.00004 0.00032
Li2 -0.00025 0.00053 -0.00062
Li3 0.00022 -0.00037 -0.00069
Li4 -0.00070 0.00062 -0.00109
Li5 -0.00026 0.00049 -0.00071
Li6 -0.00113 -0.00002 -0.00198
Li7 -0.00049 -0.00009 -0.00101
Li8 0.00032 0.00022 -0.00114
Li9 -0.00001 -0.00027 -0.00079
Li10 0.00031 -0.00020 0.00026
Li11 0.00037 0.00242 -0.00020
Li12 0.00005 0.00026 -0.00112
Li13 -0.00039 0.00017 0.00064
Li14 0.00041 -0.00033 -0.00005
Li15 -0.00045 0.00049 0.00032
Li16 -0.00065 -0.00004 0.00084
Li17 0.00076 -0.00048 0.00080
Li18 -0.00010 -0.00142 0.00008
Li19 0.00011 -0.00179 0.00024
Ag1 -0.00068 -0.00018 0.00057
Ag2 0.01242 0.03767 0.00013
K1 -0.00051 -0.00096 0.00021
K2 -0.00078 0.00058 0.00004
Cl1 0.00252 0.00182 0.00256
Cl2 0.00030 0.00055 0.00029
Cl3 -0.00206 0.00291 0.00082
Cl4 -0.00038 0.00007 0.00156
Cl5 0.00093 0.00077 -0.00038
Cl6 -0.00280 0.00326 -0.00596
Cl7 -0.00096 -0.00170 0.00046
Cl8 -0.00027 0.00053 -0.00005
Cl9 0.00005 0.00112 -0.00057
Cl10 0.00047 -0.00119 -0.00003
Cl11 -0.00779 0.00460 0.00454
Cl12 -0.00086 0.00097 -0.00001
Cl13 0.00423 0.00060 0.00690
Cl14 -0.00106 0.00051 -0.00073
Cl15 0.00002 -0.00027 0.00116
Cl16 0.00659 0.00090 -0.00531
Cl17 0.00059 -0.00112 0.00168
Cl18 0.00011 0.00272 -0.00244
Cl19 -0.00100 -0.00009 0.00065
Cl20 -0.02383 -0.08058 -0.00179
Cl21 0.00060 -0.00026 0.00071
Cl22 -0.00021 0.00085 0.00015
Cl23 0.00150 -0.00004 0.00145
Cl24 0.00585 0.00190 -0.00325
Cl25 0.00007 0.00008 -0.00013
Cl26 0.00084 -0.00041 0.00114
Cl27 -0.00059 -0.00046 0.00067
Cl28 -0.00061 0.00146 -0.00029
Cl29 0.00025 -0.00115 -0.00006
Cl30 0.00057 -0.00017 0.00062
Cl31 -0.00025 -0.00039 -0.00037
Cl32 0.00032 0.00052 0.00066

Cl20 moved by -0.00396 -0.01447 0.00001
Na1 -0.00010 -0.00219 -0.00065
Na2 -0.00587 -0.02300 0.00052
Na3 0.00012 0.00120 -0.00070
Na4 -0.00124 -0.00202 0.00176
Na5 -0.00021 0.00019 0.00103
Cu1 -0.00023 -0.00009 -0.00133
Cu2 -0.00102 0.00021 0.00061
Cu3 0.00182 0.00062 -0.00076
Cu4 -0.00132 0.00042 0.00001
Li1 -0.00047 0.00035 -0.00058
Li2 0.00005 0.00082 -0.00068
Li3 0.00020 -0.00022 -0.00054
Li4 -0.00162 0.00055 0.00072
Li5 -0.00038 0.00020 -0.00028
Li6 0.00001 -0.00055 0.00025
Li7 -0.00030 -0.00054 -0.00089
Li8 0.00015 0.00017 -0.00139
Li9 0.00009 0.00008 -0.00109
Li10 -0.00083 -0.00007 -0.00193
Li11 -0.00006 -0.00319 0.00129
Li12 0.00085 -0.00012 0.00065
Li13 -0.00035 0.00001 -0.00181
Li14 -0.00070 0.00024 0.00103
Li15 0.00143 -0.00054 -0.00084
Li16 0.00111 -0.00083 0.00181
Li17 -0.00106 0.00040 0.00080
Li18 0.00072 0.00195 0.00055
Li19 0.00059 0.00191 0.00052
Ag1 0.00050 -0.00054 -0.00169
Ag2 -0.01363 -0.04173 0.00195
K1 0.00025 0.00149 -0.00033
K2 0.00137 -0.00104 0.00034
Cl1 -0.00220 -0.00138 -0.00328
Cl2 0.00007 -0.00085 0.00036
Cl3 0.00192 -0.00300 -0.00250
Cl4 0.00005 0.00010 0.00024
Cl5 0.00106 -0.00087 -0.00063
Cl6 0.00320 -0.00339 0.00630
Cl7 0.00103 0.00251 -0.00108
Cl8 -0.00049 -0.00064 0.00005
Cl9 0.00036 -0.00063 -0.00003
Cl10 -0.00005 0.00117 -0.00020
Cl11 0.00651 -0.00548 -0.00710
Cl12 -0.00073 -0.00042 0.00012
Cl13 -0.00417 -0.00145 -0.00797
Cl14 0.00118 0.00121 0.00005
Cl15 0.00034 0.00204 0.00050
Cl16 -0.00579 -0.00093 0.00413
Cl17 0.00074 0.00047 0.00244
Cl18 0.00011 -0.00169 0.00330
Cl19 -0.00072 0.00047 0.00076
Cl20 0.02281 0.08287 -0.00007
Cl21 0.00071 -0.00046 0.00129
Cl22 -0.00067 -0.00082 0.00003
Cl23 0.00161 -0.00005 0.00299
Cl24 -0.00790 -0.00330 0.00152
Cl25 0.00000 0.00012 0.00065
Cl26 0.00089 -0.00036 0.00072
Cl27 -0.00052 0.00026 0.00068
Cl28 -0.00023 -0.00060 -0.00049
Cl29 0.00085 0.00080 -0.00052
Cl30 0.00063 -0.00020 -0.00007
Cl31 -0.00056 0.00065 -0.00081
Cl32 0.00010 -0.00035 0.00030

Cl20 moved by 0.00303 0.00501 0.01381
Na1 0.00317 -0.00015 0.00565
Na2 0.00199 0.00807 0.00159
Na3 -0.00025 -0.00086 -0.00023
Na4 -0.00400 0.00170 0.00586
Na5 0.00000 -0.00093 -0.00132
Cu1 -0.00053 -0.00011 -0.00098
Cu2 0.00085 -0.00053 -0.00183
Cu3 0.00105 -0.00094 0.00190
Cu4 -0.00018 -0.00047 0.00175
Li1 0.00003 0.00028 -0.00066
Li2 -0.00015 0.00062 -0.00134
Li3 -0.00025 -0.00024 -0.00198
Li4 -0.00106 -0.00007 -0.00132
Li5 0.00045 0.00013 -0.00158
Li6 -0.00097 -0.00027 -0.00222
Li7 0.00019 -0.00037 -0.00194
Li8 -0.00005 0.00037 -0.00234
Li9 0.00003 -0.00011 -0.00157
Li10 -0.00029 0.00004 -0.00140
Li11 -0.00312 0.00195 -0.00334
Li12 0.00004 0.00007 -0.00157
Li13 0.00008 0.00097 -0.00094
Li14 0.00031 -0.00027 0.00010
Li15 0.00016 0.00020 -0.00060
Li16 -0.00068 -0.00058 0.00254
Li17 -0.00006 0.00029 0.00177
Li18 0.00011 -0.00034 0.00037
Li19 0.00026 -0.00050 0.00070
Ag1 -0.00010 -0.00024 -0.00064
Ag2 0.00539 0.01682 0.00030
K1 -0.00039 -0.00008 0.00045
K2 -0.00022 -0.00021 0.00131
Cl1 0.00321 0.00312 0.00218
Cl2 0.00012 0.00008 0.00081
Cl3 -0.00176 0.00283 -0.00038
Cl4 -0.00004 0.00043 0.00217
Cl5 0.00123 0.00008 -0.00119
Cl6 -0.00002 -0.00184 -0.00027
Cl7 -0.00041 -0.00067 -0.00098
Cl8 -0.00019 0.00011 0.00101
Cl9 0.00000 0.00071 -0.00114
Cl10 0.00292 -0.00114 -0.00027
Cl11 -0.00607 0.00650 0.00180
Cl12 -0.00085 0.00036 0.00033
Cl13 0.00399 0.00203 0.00492
Cl14 0.00104 -0.00032 -0.00139
Cl15 -0.00009 0.00062 0.00132
Cl16 0.00123 -0.00081 -0.00226
Cl17 -0.00014 -0.00041 0.00676
Cl18 0.00002 -0.00072 0.00061
Cl19 -0.00066 -0.00006 0.00141
Cl20 -0.00320 -0.03265 -0.02700
Cl21 0.00059 -0.00050 0.00154
Cl22 -0.00047 0.00033 0.00064
Cl23 0.00167 -0.00041 0.00298
Cl24 -0.00334 -0.00247 -0.00184
Cl25 -0.00013 -0.00010 0.00080
Cl26 0.00078 -0.00014 0.00178
Cl27 -0.00009 -0.00038 0.00158
Cl28 -0.00063 0.00095 -0.00004
Cl29 -0.00078 -0.00042 0.00513
Cl30 0.00050 0.00005 0.00106
Cl31 -0.00053 0.00017 -0.00026
Cl32 0.00030 0.00038 0.00175

Cl20 moved by -0.00303 -0.00501 -0.01381
Na1 -0.00172 0.00035 -0.00560
Na2 -0.00194 -0.00844 -0.00066
Na3 0.00019 0.00038 -0.00092
Na4 0.00361 -0.00210 -0.00350
Na5 -0.00019 0.00094 0.00121
Cu1 -0.00051 -0.00057 -0.00014
Cu2 -0.00049 0.00020 0.00035
Cu3 -0.00070 0.00194 -0.00237
Cu4 -0.00119 -0.00025 -0.00057
Li1 -0.00014 0.00002 0.00039
Li2 -0.00006 0.00074 0.00003
Li3 0.00066 -0.00035 0.00074
Li4 -0.00127 0.00124 0.00095
Li5 -0.00108 0.00055 0.00058
Li6 -0.00015 -0.00031 0.00049
Li7 -0.00098 -0.00025 0.00004
Li8 0.00052 0.00003 -0.00019
Li9 0.00005 -0.00008 -0.00032
Li10 -0.00023 -0.00031 -0.00027
Li11 0.00344 -0.00270 0.00448
Li12 0.00086 0.00007 0.00110
Li13 -0.00081 -0.00078 -0.00022
Li14 -0.00060 0.00017 0.00088
Li15 0.00080 -0.00024 0.00008
Li16 0.00114 -0.00029 0.00012
Li17 -0.00024 -0.00036 -0.00016
Li18 0.00050 0.00086 0.00025
Li19 0.00046 0.00061 0.00005
Ag1 -0.00008 -0.00048 -0.00049
Ag2 -0.00577 -0.01808 0.00205
K1 0.00012 0.00062 -0.00056
K2 0.00081 -0.00026 -0.00093
Cl1 -0.00285 -0.00263 -0.00288
Cl2 0.00025 -0.00038 -0.00017
Cl3 0.00162 -0.00293 -0.00133
Cl4 -0.00029 -0.00025 -0.00037
Cl5 0.00077 -0.00018 0.00018
Cl6 0.00035 0.00175 0.00047
Cl7 0.00045 0.00138 0.00040
Cl8 -0.00056 -0.00022 -0.00102
Cl9 0.00041 -0.00022 0.00054
Cl10 -0.00245 0.00110 0.00004
Cl11 0.00472 -0.00742 -0.00425
Cl12 -0.00074 0.00020 -0.00021
Cl13 -0.00393 -0.00294 -0.00595
Cl14 -0.00093 0.00205 0.00072
Cl15 0.00044 0.00116 0.00035
Cl16 -0.00029 0.00079 0.00097
Cl17 0.00148 -0.00023 -0.00275
Cl18 0.00019 0.00172 0.00031
Cl19 -0.00106 0.00044 0.00000
Cl20 0.00217 0.03385 0.02539
Cl21 0.00073 -0.00022 0.00046
Cl22 -0.00041 -0.00031 -0.00045
Cl23 0.00143 0.00031 0.00146
Cl24 0.00118 0.00104 0.00017
Cl25 0.00020 0.00030 -0.00028
Cl26 0.00095 -0.00064 0.00008
Cl27 -0.00101 0.00017 -0.00022
Cl28 -0.00021 -0.00009 -0.00074
Cl29 0.00184 0.00006 -0.00557
Cl30 0.00070 -0.00042 -0.00050
Cl31 -0.00029 0.00008 -0.00092
Cl32 0.00013 -0.00021 -0.00078

Cl21 moved by 0.01500 -0.00002 0.00000
Na1 -0.00015 0.00039 0.00004
Na2 0.00001 -0.00029 0.00060
Na3 -0.00068 -0.00015 -0.00039
Na4 -0.00022 -0.00017 0.00111
Na5 -0.00052 0.00016 0.00008
Cu1 0.02724 -0.00757 -0.02136
Cu2 0.00117 -0.00094 -0.00061
Cu3 0.00068 0.00012 0.00096
Cu4 -0.00061 -0.00032 0.00036
Li1 -0.00215 -0.00003 0.00066
Li2 0.00231 -0.00039 -0.00053
Li3 -0.00013 0.00074 -0.00094
Li4 -0.00103 0.00047 -0.00038
Li5 -0.00037 0.00019 -0.00050
Li6 -0.00105 0.00061 -0.00100
Li7 0.00216 -0.00098 -0.00102
Li8 -0.00182 -0.00038 -0.00090
Li9 -0.00267 0.00099 0.00201
Li10 0.00113 0.00005 -0.00228
Li11 0.00013 -0.00029 0.00033
Li12 0.00059 -0.00031 -0.00016
Li13 -0.00163 0.00045 -0.00157
Li14 0.00060 -0.00007 0.00051
Li15 0.00095 -0.00035 0.00009
Li16 0.00029 -0.00047 0.00118
Li17 0.00025 -0.00015 0.00087
Li18 0.00000 0.00031 -0.00016
Li19 0.00010 0.00012 0.00039
Ag1 0.00632 -0.00174 0.01052
Ag2 -0.00022 -0.00048 0.00109
K1 0.00080 0.00002 0.00004
K2 0.00019 -0.00018 -0.00005
Cl1 0.00026 0.00031 -0.00003
Cl2 0.00111 -0.00001 0.00018
Cl3 0.00007 -0.00014 -0.00089
Cl4 0.00049 -0.00032 0.00110
Cl5 0.00074 -0.00001 -0.00028
Cl6 0.00018 -0.00010 0.00072
Cl7 0.00009 0.00035 -0.00037
Cl8 0.00105 0.00256 0.00255
Cl9 0.00033 0.00027 -0.00012
Cl10 0.00005 0.00006 0.00000
Cl11 -0.00142 0.00005 -0.00121
Cl12 -0.00143 0.00029 -0.00148
Cl13 0.00086 -0.00078 -0.00076
Cl14 -0.00057 0.00068 -0.00102
Cl15 -0.00062 -0.00191 0.00140
Cl16 0.00067 -0.00002 -0.00079
Cl17 0.00537 0.00660 -0.00068
Cl18 0.00079 -0.00095 0.00177
Cl19 0.00750 -0.00199 -0.00065
Cl20 -0.00060 0.00049 -0.00106
Cl21 -0.06466 0.01547 0.00443
Cl22 -0.00094 -0.00926 -0.00163
Cl23 0.01550 -0.00345 0.00929
Cl24 -0.00282 -0.00063 0.00062
Cl25 0.00355 0.00228 -0.00171
Cl26 0.00001 0.00032 0.00061
Cl27 -0.00134 -0.00135 0.00153
Cl28 0.00178 0.00498 0.00103
Cl29 0.00103 -0.00061 -0.00018
Cl30 0.00089 -0.00256 -0.00087
Cl31 -0.00074 0.00031 -0.00067
Cl32 0.00116 -0.00033 0.00023

Cl21 moved by -0.01500 0.00002 0.00000
Na1 0.00183 -0.00034 0.00043
Na2 0.00002 -0.00020 0.00043
Na3 0.00060 -0.00034 -0.00075
Na4 0.00001 -0.00026 0.00118
Na5 0.00034 -0.00014 -0.00018
Cu1 -0.03082 0.00810 0.02189
Cu2 -0.00080 0.00061 -0.00087
Cu3 -0.00058 0.00089 -0.00126
Cu4 -0.00076 -0.00040 0.00082
Li1 0.00201 0.00032 -0.00095
Li2 -0.00249 0.00177 -0.00078
Li3 0.00054 -0.00132 -0.00031
Li4 -0.00129 0.00071 0.00001
Li5 -0.00027 0.00049 -0.00050
Li6 -0.00007 -0.00117 -0.00074
Li7 -0.00295 0.00034 -0.00087
Li8 0.00227 0.00078 -0.00163
Li9 0.00276 -0.00117 -0.00387
Li10 -0.00168 -0.00031 0.00053
Li11 0.00017 -0.00047 0.00074
Li12 0.00031 0.00046 -0.00030
Li13 0.00087 -0.00027 0.00041
Li14 -0.00089 -0.00003 0.00048
Li15 0.00003 0.00030 -0.00060
Li16 0.00018 -0.00040 0.00147
Li17 -0.00055 0.00008 0.00074
Li18 0.00061 0.00022 0.00078
Li19 0.00062 0.00000 0.00036
Ag1 -0.00631 0.00091 -0.01111
Ag2 -0.00011 -0.00049 0.00107
K1 -0.00105 0.00053 -0.00015
K2 0.00040 -0.00028 0.00043
Cl1 0.00003 0.00011 -0.00073
Cl2 -0.00073 -0.00030 0.00045
Cl3 -0.00018 0.00002 -0.00082
Cl4 -0.00082 0.00048 0.00070
Cl5 0.00126 -0.00008 -0.00073
Cl6 0.00017 0.00002 -0.00050
Cl7 -0.00005 0.00035 -0.00023
Cl8 -0.00183 -0.00271 -0.00260
Cl9 0.00009 0.00022 -0.00048
Cl10 0.00039 -0.00009 -0.00022
Cl11 0.00000 -0.00089 -0.00123
Cl12 -0.00018 0.00027 0.00160
Cl13 -0.00071 -0.00007 -0.00017
Cl14 0.00065 0.00105 0.00032
Cl15 0.00096 0.00367 0.00027
Cl16 0.00024 0.00000 -0.00048
Cl17 -0.00410 -0.00735 0.00485
Cl18 -0.00061 0.00199 -0.00083
Cl19 -0.00901 0.00231 0.00206
Cl20 -0.00057 0.00059 -0.00095
Cl21 0.06851 -0.01734 -0.00443
Cl22 0.00006 0.00928 0.00182
Cl23 -0.01270 0.00345 -0.00501
Cl24 0.00069 -0.00076 -0.00230
Cl25 -0.00342 -0.00201 0.00218
Cl26 0.00171 -0.00110 0.00126
Cl27 0.00024 0.00113 -0.00016
Cl28 -0.00259 -0.00404 -0.00178
Cl29 0.00008 0.00026 -0.00037
Cl30 0.00030 0.00216 0.00142
Cl31 -0.00008 -0.00005 -0.00052
Cl32 -0.00072 0.00051 0.00074

Cl21 moved by 0.00396 0.01447 -0.00001
Na1 0.00037 0.00028 0.00060
Na2 0.00001 -0.00013 0.00052
Na3 0.00049 -0.00035 -0.00101
Na4 -0.00014 -0.00030 0.00121
Na5 0.00030 -0.00021 -0.00027
Cu1 -0.00506 0.00254 0.00269
Cu2 -0.00023 -0.00167 -0.00078
Cu3 0.00017 0.00021 0.00096
Cu4 -0.00070 -0.00033 0.00041
Li1 -0.00079 0.00053 -0.00022
Li2 -0.00016 0.00091 -0.00052
Li3 0.00126 -0.00057 -0.00019
Li4 -0.00178 -0.00168 -0.00024
Li5 -0.00056 -0.00081 -0.00043
Li6 0.00019 -0.00070 -0.00075
Li7 -0.00043 -0.00160 -0.00108
Li8 -0.00064 0.00048 -0.00145
Li9 0.00072 0.00143 -0.00115
Li10 0.00015 0.00226 -0.00103
Li11 0.00059 -0.00040 0.00132
Li12 0.00007 -0.00143 -0.00017
Li13 -0.00081 0.00038 -0.00022
Li14 0.00006 -0.00018 -0.00037
Li15 0.00026 0.00007 0.00059
Li16 0.00028 -0.00055 0.00145
Li17 -0.00013 0.00005 0.00078
Li18 -0.00009 0.00048 -0.00039
Li19 0.00040 0.00014 0.00027
Ag1 -0.00062 -0.00024 -0.00113
Ag2 -0.00026 -0.00059 0.00111
K1 -0.00024 0.00027 -0.00129
K2 0.00044 -0.00025 0.00056
Cl1 0.00029 0.00074 -0.00043
Cl2 0.00032 -0.00051 0.00035
Cl3 -0.00009 -0.00007 -0.00066
Cl4 -0.00015 0.00096 0.00075
Cl5 0.00094 -0.00006 -0.00015
Cl6 0.00013 -0.00039 0.00010
Cl7 -0.00003 0.00033 -0.00013
Cl8 0.00259 0.00239 0.00352
Cl9 0.00024 0.00035 -0.00015
Cl10 0.00031 -0.00005 -0.00049
Cl11 -0.00053 0.00021 -0.00137
Cl12 -0.00100 -0.00041 0.00028
Cl13 -0.00005 0.00040 -0.00040
Cl14 0.00010 0.00072 -0.00015
Cl15 -0.00057 0.00507 -0.00105
Cl16 0.00048 -0.00006 -0.00088
Cl17 0.00563 0.00391 -0.00082
Cl18 0.00044 -0.00077 -0.00042
Cl19 -0.00117 -0.00051 0.00080
Cl20 -0.00051 0.00060 -0.00121
Cl21 -0.00115 -0.03265 -0.00012
Cl22 -0.00300 0.01080 0.00322
Cl23 0.00112 -0.00135 0.00209
Cl24 -0.00092 -0.00109 -0.00144
Cl25 0.00265 0.00100 -0.00134
Cl26 0.00142 0.00149 0.00090
Cl27 -0.00203 0.00375 -0.00323
Cl28 0.00242 0.00311 0.00152
Cl29 0.00041 0.00017 -0.00041
Cl30 -0.00112 0.00240 0.00183
Cl31 -0.00028 0.00068 -0.00060
Cl32 0.00002 0.00076 0.00036

Cl21 moved by -0.00396 -0.01447 0.00001
Na1 0.00133 -0.00023 -0.00011
Na2 0.00001 -0.00036 0.00050
Na3 -0.00056 -0.00014 -0.00014
Na4 -0.00007 -0.00013 0.00107
Na5 -0.00048 0.00023 0.00017
Cu1 0.00420 -0.00334 -0.00396
Cu2 0.00060 0.00135 -0.00070
Cu3 -0.00008 0.00080 -0.00127
Cu4 -0.00067 -0.00040 0.00077
Li1 0.00067 -0.00022 -0.00004
Li2 0.00013 0.00097 -0.00081
Li3 -0.00083 -0.00001 -0.00105
Li4 -0.00054 0.00285 -0.00013
Li5 -0.00008 0.00150 -0.00056
Li6 -0.00132 0.00013 -0.00099
Li7 -0.00047 0.00050 -0.00084
Li8 0.00111 -0.00010 -0.00109
Li9 -0.00065 -0.00162 -0.00073
Li10 -0.00067 -0.00253 -0.00064
Li11 -0.00030 -0.00036 -0.00025
Li12 0.00083 0.00157 -0.00029
Li13 0.00006 -0.00020 -0.00095
Li14 -0.00035 0.00009 0.00135
Li15 0.00071 -0.00011 -0.00111
Li16 0.00019 -0.00033 0.00121
Li17 -0.00017 -0.00012 0.00082
Li18 0.00071 0.00005 0.00101
Li19 0.00031 -0.00003 0.00048
Ag1 0.00035 -0.00045 -0.00012
Ag2 -0.00007 -0.00038 0.00105
K1 -0.00002 0.00028 0.00118
K2 0.00014 -0.00021 -0.00018
Cl1 0.00000 -0.00032 -0.00033
Cl2 0.00006 0.00021 0.00030
Cl3 -0.00003 -0.00006 -0.00105
Cl4 -0.00018 -0.00079 0.00105
Cl5 0.00105 -0.00003 -0.00085
Cl6 0.00022 0.00031 0.00013
Cl7 0.00007 0.00038 -0.00046
Cl8 -0.00340 -0.00253 -0.00360
Cl9 0.00017 0.00014 -0.00044
Cl10 0.00014 0.00002 0.00027
Cl11 -0.00089 -0.00105 -0.00107
Cl12 -0.00059 0.00097 -0.00015
Cl13 0.00019 -0.00124 -0.00053
Cl14 -0.00001 0.00102 -0.00053
Cl15 0.00095 -0.00334 0.00275
Cl16 0.00043 0.00004 -0.00038
Cl17 -0.00441 -0.00462 0.00500
Cl18 -0.00023 0.00176 0.00134
Cl19 -0.00057 0.00090 0.00063
Cl20 -0.00067 0.00048 -0.00080
Cl21 0.00243 0.03197 0.00233
Cl22 0.00202 -0.01066 -0.00297
Cl23 0.00206 0.00123 0.00239
Cl24 -0.00119 -0.00030 -0.00026
Cl25 -0.00254 -0.00080 0.00184
Cl26 0.00031 -0.00226 0.00096
Cl27 0.00089 -0.00390 0.00451
Cl28 -0.00321 -0.00223 -0.00227
Cl29 0.00069 -0.00053 -0.00014
Cl30 0.00235 -0.00281 -0.00130
Cl31 -0.00053 -0.00042 -0.00058
Cl32 0.00041 -0.00059 0.00060

Cl21 moved by 0.00303 0.00501 0.01381
Na1 0.00068 0.00020 0.00011
Na2 0.00053 -0.00052 -0.00022
Na3 0.00012 -0.00037 -0.00093
Na4 -0.00003 -0.00024 0.00065
Na5 0.00024 -0.00012 -0.00019
Cu1 -0.01235 0.00359 0.00832
Cu2 0.00104 -0.00110 -0.00035
Cu3 0.00082 0.00094 -0.00002
Cu4 -0.00073 -0.00042 -0.00005
Li1 -0.00095 0.00028 0.00131
Li2 0.00049 0.00183 0.00220
Li3 0.00024 0.00019 0.00064
Li4 -0.00139 -0.00032 0.00023
Li5 -0.00049 -0.00002 0.00012
Li6 -0.00045 -0.00021 0.00011
Li7 -0.00048 -0.00224 0.00170
Li8 -0.00110 0.00006 0.00002
Li9 0.00329 -0.00043 -0.00095
Li10 -0.00231 0.00137 -0.00237
Li11 -0.00001 -0.00022 -0.00015
Li12 0.00039 -0.00048 0.00020
Li13 -0.00059 0.00023 -0.00092
Li14 0.00010 -0.00093 -0.00059
Li15 0.00090 0.00064 -0.00076
Li16 -0.00016 -0.00051 0.00004
Li17 -0.00052 0.00016 -0.00045
Li18 -0.00016 0.00035 -0.00084
Li19 0.00104 -0.00011 -0.00055
Ag1 0.01015 -0.00262 0.01375
Ag2 -0.00006 -0.00041 0.00036
K1 -0.00004 -0.00076 -0.00172
K2 0.00006 0.00005 -0.00045
Cl1 0.00037 0.00041 0.00059
Cl2 0.00017 -0.00011 0.00033
Cl3 -0.00014 0.00015 -0.00017
Cl4 -0.00002 0.00030 -0.00005
Cl5 0.00105 0.00026 0.00053
Cl6 0.00067 -0.00034 0.00117
Cl7 -0.00008 0.00049 0.00031
Cl8 0.00359 0.00425 0.00361
Cl9 0.00019 0.00029 0.00070
Cl10 0.00025 -0.00055 0.00076
Cl11 -0.00105 -0.00004 -0.00073
Cl12 -0.00224 0.00046 0.00510
Cl13 -0.00003 -0.00016 -0.00024
Cl14 -0.00048 0.00074 -0.00105
Cl15 -0.00028 -0.00208 0.00040
Cl16 0.00021 -0.00020 -0.00009
Cl17 0.00086 -0.00095 0.00065
Cl18 -0.00196 0.00087 0.00034
Cl19 0.00310 -0.00108 -0.00213
Cl20 -0.00095 0.00038 -0.00040
Cl21 -0.00337 -0.01190 -0.03725
Cl22 -0.00229 0.00864 0.00070
Cl23 0.00528 -0.00120 0.00248
Cl24 -0.00365 -0.00152 0.00481
Cl25 -0.00065 -0.00074 -0.00030
Cl26 0.00072 0.00041 -0.00047
Cl27 -0.00018 -0.00355 0.00178
Cl28 0.00306 0.00579 0.00055
Cl29 0.00056 -0.00023 -0.00020
Cl30 -0.00106 0.00281 0.00087
Cl31 -0.00046 0.00036 -0.00024
Cl32 0.00053 0.00011 -0.00061

Cl21 moved by -0.00303 -0.00501 -0.01381
Na1 0.00101 -0.00014 0.00039
Na2 -0.00050 0.00002 0.00124
Na3 -0.00020 -0.00013 -0.00021
Na4 -0.00017 -0.00019 0.00163
Na5 -0.00043 0.00015 0.00008
Cu1 0.01100 -0.00423 -0.00958
Cu2 -0.00067 0.00076 -0.00112
Cu3 -0.00072 0.00007 -0.00026
Cu4 -0.00065 -0.00031 0.00123
Li1 0.00083 0.00003 -0.00157
Li2 -0.00068 -0.00041 -0.00351
Li3 0.00018 -0.00077 -0.00188
Li4 -0.00093 0.00148 -0.00060
Li5 -0.00014 0.00071 -0.00112
Li6 -0.00067 -0.00037 -0.00185
Li7 -0.00032 0.00154 -0.00361
Li8 0.00158 0.00032 -0.00256
Li9 -0.00323 0.00023 -0.00094
Li10 0.00167 -0.00161 0.00046
Li11 0.00030 -0.00054 0.00122
Li12 0.00051 0.00064 -0.00067
Li13 -0.00016 -0.00005 -0.00027
Li14 -0.00039 0.00084 0.00157
Li15 0.00006 -0.00069 0.00023
Li16 0.00061 -0.00036 0.00261
Li17 0.00023 -0.00024 0.00206
Li18 0.00078 0.00018 0.00147
Li19 -0.00033 0.00023 0.00130
Ag1 -0.00961 0.00160 -0.01405
Ag2 -0.00026 -0.00056 0.00180
K1 -0.00022 0.00130 0.00160
K2 0.00052 -0.00052 0.00084
Cl1 -0.00009 0.00000 -0.00135
Cl2 0.00021 -0.00019 0.00032
Cl3 0.00002 -0.00029 -0.00154
Cl4 -0.00031 -0.00012 0.00185
Cl5 0.00095 -0.00036 -0.00154
Cl6 -0.00033 0.00026 -0.00094
Cl7 0.00011 0.00021 -0.00091
Cl8 -0.00446 -0.00447 -0.00371
Cl9 0.00022 0.00019 -0.00131
Cl10 0.00019 0.00053 -0.00098
Cl11 -0.00037 -0.00080 -0.00172
Cl12 0.00069 0.00009 -0.00511
Cl13 0.00018 -0.00068 -0.00069
Cl14 0.00056 0.00099 0.00033
Cl15 0.00063 0.00385 0.00125
Cl16 0.00070 0.00018 -0.00117
Cl17 0.00052 0.00035 0.00345
Cl18 0.00213 0.00013 0.00060
Cl19 -0.00481 0.00146 0.00353
Cl20 -0.00024 0.00070 -0.00162
Cl21 0.00446 0.01144 0.03885
Cl22 0.00136 -0.00857 -0.00054
Cl23 -0.00212 0.00110 0.00206
Cl24 0.00147 0.00011 -0.00639
Cl25 0.00072 0.00093 0.00084
Cl26 0.00100 -0.00119 0.00234
Cl27 -0.00093 0.00336 -0.00041
Cl28 -0.00382 -0.00483 -0.00131
Cl29 0.00053 -0.00013 -0.00035
Cl30 0.00229 -0.00322 -0.00033
Cl31 -0.00036 -0.00011 -0.00094
Cl32 -0.00009 0.00007 0.00157

Cl22 moved by 0.01500 -0.00002 0.00000
Na1 0.00069 -0.00036 0.00019
Na2 0.00041 -0.00038 0.00116
Na3 0.00055 -0.00014 -0.00015
Na4 -0.00030 -0.00015 0.00115
Na5 -0.00022 0.00011 -0.00025
Cu1 -0.00066 0.00104 0.00116
Cu2 -0.00068 -0.00068 -0.00125
Cu3 0.00039 -0.00003 -0.00005
Cu4 -0.00098 -0.00026 0.00056
Li1 -0.00182 -0.00010 0.00020
Li2 0.00450 0.00056 -0.00151
Li3 0.00379 -0.00053 0.00032
Li4 0.00128 0.00235 0.00004
Li5 -0.00194 0.00081 -0.00087
Li6 -0.00103 0.00072 -0.00102
Li7 -0.00043 -0.00101 -0.00107
Li8 0.00034 -0.00015 -0.00119
Li9 -0.00021 0.00004 -0.00091
Li10 0.00038 -0.00014 -0.00098
Li11 0.00057 -0.00048 0.00068
Li12 0.00121 -0.00033 0.00033
Li13 -0.00077 0.00018 -0.00097
Li14 -0.00028 -0.00010 0.00046
Li15 0.00035 0.00010 -0.00011
Li16 0.00030 -0.00042 0.00135
Li17 -0.00026 0.00000 0.00054
Li18 0.00058 0.00017 0.00030
Li19 0.00018 0.00011 0.00036
Ag1 -0.00033 0.00038 -0.00075
Ag2 0.00049 -0.00057 0.00122
K1 0.00504 -0.00212 0.00772
K2 -0.00018 -0.00017 0.00031
Cl1 -0.00006 0.00031 -0.00035
Cl2 0.00045 -0.00010 0.00054
Cl3 0.00012 -0.00011 -0.00090
Cl4 -0.00087 -0.00202 0.00228
Cl5 0.00127 -0.00011 -0.00005
Cl6 -0.00010 -0.00003 0.00031
Cl7 -0.00046 0.00032 -0.00073
Cl8 -0.00081 0.00030 -0.00009
Cl9 0.00071 0.00021 -0.00037
Cl10 0.00031 0.00002 -0.00015
Cl11 -0.00023 0.00077 0.00017
Cl12 -0.00071 0.00022 0.00002
Cl13 0.00073 -0.00418 -0.00237
Cl14 0.00047 0.00067 -0.00040
Cl15 0.00074 0.00081 0.00089
Cl16 0.00063 -0.00006 -0.00073
Cl17 0.00019 0.00046 0.00210
Cl18 0.00636 0.00658 -0.00505
Cl19 -0.00028 -0.00001 0.00066
Cl20 -0.00091 0.00086 -0.00108
Cl21 0.00014 -0.00283 0.00002
Cl22 -0.04159 -0.00286 -0.00400
Cl23 0.00347 0.00227 0.00476
Cl24 -0.00141 -0.00081 -0.00083
Cl25 0.00102 -0.00012 -0.00012
Cl26 0.00701 0.00405 -0.00289
Cl27 -0.00189 -0.00027 -0.00149
Cl28 0.00498 -0.00076 0.00034
Cl29 0.00066 -0.00021 0.00027
Cl30 0.00124 -0.00022 0.00022
Cl31 -0.00026 0.00010 -0.00093
Cl32 0.00814 -0.00175 0.00304

Cl22 moved by -0.01500 0.00002 0.00000
Na1 0.00100 0.00042 0.00030
Na2 -0.00039 -0.00012 -0.00014
Na3 -0.00084 -0.00032 -0.00085
Na4 0.00009 -0.00027 0.00113
Na5 0.00003 -0.00009 0.00014
Cu1 -0.00030 -0.00180 -0.00230
Cu2 0.00105 0.00035 -0.00024
Cu3 -0.00030 0.00103 -0.00025
Cu4 -0.00040 -0.00047 0.00062
Li1 0.00170 0.00042 -0.00046
Li2 -0.00423 0.00063 -0.00014
Li3 -0.00351 -0.00004 -0.00179
Li4 -0.00363 -0.00120 -0.00041
Li5 0.00131 -0.00013 -0.00011
Li6 -0.00010 -0.00130 -0.00072
Li7 -0.00035 0.00037 -0.00082
Li8 0.00014 0.00055 -0.00134
Li9 0.00029 -0.00023 -0.00098
Li10 -0.00090 -0.00013 -0.00068
Li11 -0.00028 -0.00028 0.00038
Li12 -0.00030 0.00047 -0.00080
Li13 0.00003 0.00000 -0.00019
Li14 0.00000 0.00001 0.00052
Li15 0.00063 -0.00014 -0.00041
Li16 0.00017 -0.00046 0.00130
Li17 -0.00004 -0.00007 0.00106
Li18 0.00004 0.00036 0.00032
Li19 0.00053 0.00001 0.00039
Ag1 0.00015 -0.00110 -0.00036
Ag2 -0.00081 -0.00040 0.00095
K1 -0.00527 0.00259 -0.00761
K2 0.00076 -0.00030 0.00008
Cl1 0.00035 0.00011 -0.00041
Cl2 -0.00008 -0.00021 0.00010
Cl3 -0.00023 -0.00002 -0.00081
Cl4 0.00056 0.00216 -0.00046
Cl5 0.00072 0.00001 -0.00095
Cl6 0.00044 -0.00006 -0.00008
Cl7 0.00049 0.00038 0.00013
Cl8 0.00005 -0.00041 0.00008
Cl9 -0.00030 0.00028 -0.00023
Cl10 0.00013 -0.00005 -0.00006
Cl11 -0.00119 -0.00159 -0.00259
Cl12 -0.00089 0.00033 0.00010
Cl13 -0.00057 0.00334 0.00144
Cl14 -0.00037 0.00107 -0.00029
Cl15 -0.00038 0.00097 0.00078
Cl16 0.00028 0.00004 -0.00054
Cl17 0.00114 -0.00111 0.00201
Cl18 -0.00620 -0.00568 0.00602
Cl19 -0.00144 0.00038 0.00075
Cl20 -0.00027 0.00022 -0.00093
Cl21 0.00112 0.00214 0.00199
Cl22 0.04058 0.00316 0.00442
Cl23 -0.00039 -0.00239 -0.00035
Cl24 -0.00071 -0.00058 -0.00085
Cl25 -0.00095 0.00032 0.00063
Cl26 -0.00517 -0.00472 0.00465
Cl27 0.00076 0.00007 0.00290
Cl28 -0.00568 0.00158 -0.00109
Cl29 0.00044 -0.00014 -0.00083
Cl30 -0.00003 -0.00015 0.00033
Cl31 -0.00055 0.00016 -0.00025
Cl32 -0.00794 0.00200 -0.00216

Cl22 moved by 0.00396 0.01447 -0.00001
Na1 0.00025 -0.00221 0.00023
Na2 0.00046 -0.00041 0.00178
Na3 0.00118 0.00207 -0.00108
Na4 -0.00014 -0.00037 0.00123
Na5 0.00046 -0.00006 0.00071
Cu1 0.00181 0.00300 0.00135
Cu2 -0.00076 0.00031 -0.00134
Cu3 0.00001 -0.00040 -0.00018
Cu4 -0.00085 -0.00020 0.00069
Li1 -0.00126 0.00084 -0.00037
Li2 -0.00044 0.00415 0.00008
Li3 0.00153 0.00281 0.00031
Li4 0.00081 0.01310 -0.00021
Li5 -0.00122 0.00081 0.00011
Li6 0.00064 -0.00079 -0.00061
Li7 -0.00108 -0.00282 -0.00092
Li8 -0.00025 -0.00199 -0.00137
Li9 0.00105 -0.00041 -0.00173
Li10 -0.00024 -0.00014 -0.00229
Li11 0.00018 -0.00030 0.00047
Li12 0.00020 0.00009 0.00112
Li13 -0.00082 0.00033 -0.00145
Li14 -0.00021 -0.00027 0.00057
Li15 0.00052 0.00018 -0.00042
Li16 0.00023 -0.00049 0.00166
Li17 -0.00035 0.00017 0.00030
Li18 0.00026 0.00015 0.00028
Li19 0.00048 0.00016 0.00027
Ag1 0.00093 -0.00094 0.00056
Ag2 -0.00019 -0.00046 -0.00026
K1 -0.00174 0.00171 -0.00299
K2 0.00061 -0.00055 -0.00018
Cl1 0.00020 0.00021 -0.00077
Cl2 0.00034 0.00055 0.00044
Cl3 -0.00004 -0.00005 -0.00100
Cl4 -0.00228 0.00632 -0.00420
Cl5 0.00104 -0.00007 -0.00057
Cl6 0.00011 -0.00009 0.00057
Cl7 -0.00023 -0.00036 -0.00031
Cl8 -0.00004 0.00092 0.00003
Cl9 0.00034 -0.00023 -0.00022
Cl10 0.00024 0.00011 0.00008
Cl11 0.00079 0.00058 0.00057
Cl12 -0.00085 0.00026 0.00053
Cl13 -0.00351 0.00480 0.00299
Cl14 0.00048 0.00137 -0.00049
Cl15 0.00031 0.00193 0.00065
Cl16 0.00041 -0.00008 -0.00041
Cl17 0.00128 0.00210 0.00200
Cl18 0.01205 0.00799 -0.00914
Cl19 -0.00114 0.00116 0.00076
Cl20 -0.00053 0.00142 -0.00101
Cl21 -0.00830 0.01204 0.00686
Cl22 -0.01408 -0.05890 0.00376
Cl23 0.00509 0.00271 0.00596
Cl24 -0.00118 -0.00030 -0.00127
Cl25 0.00012 -0.00056 0.00036
Cl26 0.00759 0.00251 -0.00280
Cl27 -0.00095 -0.00166 0.00115
Cl28 -0.00013 -0.00097 -0.00039
Cl29 0.00047 -0.00057 -0.00028
Cl30 0.00047 0.00095 0.00029
Cl31 -0.00033 0.00012 -0.00102
Cl32 0.00022 -0.00131 0.00061

Cl22 moved by -0.00396 -0.01447 0.00001
Na1 0.00143 0.00228 0.00026
Na2 -0.00044 -0.00009 -0.00076
Na3 -0.00125 -0.00255 -0.00006
Na4 -0.00007 -0.00006 0.00105
Na5 -0.00065 0.00009 -0.00082
Cu1 -0.00333 -0.00514 -0.00259
Cu2 0.00111 -0.00063 -0.00014
Cu3 0.00009 0.00140 -0.00012
Cu4 -0.00052 -0.00053 0.00049
Li1 0.00113 -0.00054 0.00010
Li2 0.00023 -0.00276 -0.00138
Li3 -0.00110 -0.00338 -0.00153
Li4 -0.00287 -0.01048 -0.00014
Li5 0.00058 -0.00011 -0.00111
Li6 -0.00176 0.00023 -0.00112
Li7 0.00030 0.00219 -0.00098
Li8 0.00071 0.00238 -0.00117
Li9 -0.00098 0.00021 -0.00015
Li10 -0.00027 -0.00014 0.00062
Li11 0.00011 -0.00046 0.00059
Li12 0.00070 0.00006 -0.00158
Li13 0.00007 -0.00016 0.00028
Li14 -0.00007 0.00018 0.00041
Li15 0.00046 -0.00023 -0.00011
Li16 0.00024 -0.00039 0.00099
Li17 0.00005 -0.00024 0.00130
Li18 0.00035 0.00038 0.00033
Li19 0.00024 -0.00004 0.00049
Ag1 -0.00111 0.00021 -0.00169
Ag2 -0.00013 -0.00050 0.00241
K1 0.00145 -0.00111 0.00281
K2 -0.00002 0.00008 0.00056
Cl1 0.00009 0.00020 0.00001
Cl2 0.00003 -0.00085 0.00021
Cl3 -0.00007 -0.00007 -0.00071
Cl4 0.00191 -0.00604 0.00589
Cl5 0.00095 -0.00002 -0.00043
Cl6 0.00023 0.00000 -0.00034
Cl7 0.00027 0.00106 -0.00029
Cl8 -0.00072 -0.00103 -0.00003
Cl9 0.00007 0.00072 -0.00038
Cl10 0.00020 -0.00013 -0.00029
Cl11 -0.00218 -0.00140 -0.00297
Cl12 -0.00074 0.00030 -0.00042
Cl13 0.00359 -0.00556 -0.00386
Cl14 -0.00039 0.00036 -0.00020
Cl15 0.00005 -0.00017 0.00101
Cl16 0.00050 0.00005 -0.00085
Cl17 0.00007 -0.00269 0.00210
Cl18 -0.01213 -0.00713 0.01026
Cl19 -0.00058 -0.00077 0.00065
Cl20 -0.00065 -0.00034 -0.00100
Cl21 0.00983 -0.01301 -0.00502
Cl22 0.01356 0.05901 -0.00335
Cl23 -0.00207 -0.00287 -0.00161
Cl24 -0.00094 -0.00108 -0.00041
Cl25 -0.00005 0.00076 0.00016
Cl26 -0.00574 -0.00325 0.00458
Cl27 -0.00017 0.00146 0.00027
Cl28 -0.00073 0.00183 -0.00039
Cl29 0.00063 0.00022 -0.00027
Cl30 0.00074 -0.00133 0.00026
Cl31 -0.00048 0.00014 -0.00016
Cl32 0.00026 0.00147 0.00037

Cl22 moved by 0.00303 0.00501 0.01381
Na1 0.00059 -0.00083 0.00052
Na2 0.00030 0.00014 0.00035
Na3 0.00138 0.00054 0.00062
Na4 -0.00010 -0.00024 0.00060
Na5 -0.00019 0.00019 -0.00045
Cu1 0.00154 0.00127 0.00059
Cu2 -0.00039 -0.00016 0.00024
Cu3 0.00030 -0.00028 0.00023
Cu4 -0.00089 -0.00022 0.00041
Li1 -0.00094 0.00028 0.00080
Li2 -0.00103 0.00206 0.00340
Li3 0.00198 0.00047 0.00417
Li4 -0.00024 0.00430 0.00238
Li5 -0.00065 0.00053 -0.00048
Li6 -0.00036 -0.00014 0.00033
Li7 -0.00074 -0.00116 -0.00050
Li8 0.00022 -0.00037 -0.00091
Li9 0.00053 -0.00028 -0.00121
Li10 -0.00034 -0.00117 -0.00179
Li11 -0.00050 -0.00025 -0.00087
Li12 0.00097 0.00096 -0.00036
Li13 -0.00073 0.00009 -0.00156
Li14 -0.00024 -0.00009 -0.00008
Li15 0.00153 -0.00025 -0.00119
Li16 0.00031 -0.00013 0.00085
Li17 -0.00037 -0.00026 -0.00016
Li18 0.00026 0.00027 -0.00058
Li19 0.00076 -0.00004 -0.00042
Ag1 0.00037 -0.00035 0.00059
Ag2 -0.00015 -0.00108 -0.00055
K1 0.00773 -0.00352 0.01364
K2 0.00058 -0.00046 -0.00025
Cl1 0.00017 -0.00022 0.00029
Cl2 0.00041 0.00004 0.00108
Cl3 -0.00006 -0.00020 -0.00036
Cl4 0.00018 -0.00314 0.00135
Cl5 0.00141 -0.00020 0.00074
Cl6 0.00043 0.00032 0.00121
Cl7 -0.00045 0.00022 0.00135
Cl8 -0.00044 0.00027 0.00033
Cl9 0.00015 0.00010 0.00003
Cl10 0.00007 0.00019 0.00124
Cl11 0.00110 0.00141 0.00037
Cl12 -0.00093 0.00065 0.00076
Cl13 -0.00312 0.00500 0.00117
Cl14 0.00014 0.00102 -0.00024
Cl15 0.00016 0.00122 0.00012
Cl16 0.00026 0.00016 0.00009
Cl17 0.00092 0.00067 0.00115
Cl18 0.00095 0.00054 -0.00245
Cl19 -0.00089 0.00046 0.00000
Cl20 -0.00059 0.00094 -0.00050
Cl21 -0.00410 0.00706 0.00269
Cl22 -0.01369 -0.01609 -0.04263
Cl23 0.00502 0.00310 0.00505
Cl24 -0.00114 -0.00112 -0.00111
Cl25 -0.00024 0.00007 0.00027
Cl26 0.00053 -0.00114 -0.00046
Cl27 -0.00273 0.00054 0.01091
Cl28 0.00118 -0.00035 -0.00130
Cl29 0.00107 -0.00038 0.00046
Cl30 0.00055 0.00007 0.00036
Cl31 -0.00057 -0.00015 -0.00024
Cl32 0.00276 -0.00091 -0.00006

Cl22 moved by -0.00303 -0.00501 -0.01381
Na1 0.00109 0.00088 -0.00003
Na2 -0.00027 -0.00063 0.00068
Na3 -0.00148 -0.00103 -0.00173
Na4 -0.00011 -0.00019 0.00167
Na5 0.00001 -0.00017 0.00033
Cu1 -0.00267 -0.00219 -0.00162
Cu2 0.00075 -0.00016 -0.00170
Cu3 -0.00020 0.00128 -0.00053
Cu4 -0.00049 -0.00051 0.00077
Li1 0.00082 0.00002 -0.00108
Li2 0.00097 -0.00074 -0.00478
Li3 -0.00196 -0.00098 -0.00594
Li4 -0.00207 -0.00300 -0.00279
Li5 0.00002 0.00015 -0.00052
Li6 -0.00076 -0.00043 -0.00206
Li7 -0.00004 0.00054 -0.00139
Li8 0.00025 0.00077 -0.00163
Li9 -0.00045 0.00009 -0.00068
Li10 -0.00018 0.00091 0.00011
Li11 0.00080 -0.00051 0.00194
Li12 -0.00007 -0.00083 -0.00012
Li13 -0.00001 0.00009 0.00039
Li14 -0.00005 -0.00001 0.00105
Li15 -0.00057 0.00021 0.00067
Li16 0.00015 -0.00074 0.00181
Li17 0.00006 0.00019 0.00175
Li18 0.00036 0.00026 0.00119
Li19 -0.00004 0.00015 0.00116
Ag1 -0.00055 -0.00037 -0.00171
Ag2 -0.00017 0.00011 0.00270
K1 -0.00759 0.00376 -0.01311
K2 0.00001 0.00000 0.00063
Cl1 0.00012 0.00064 -0.00104
Cl2 -0.00004 -0.00035 -0.00043
Cl3 -0.00006 0.00007 -0.00134
Cl4 -0.00050 0.00330 0.00048
Cl5 0.00059 0.00011 -0.00173
Cl6 -0.00008 -0.00041 -0.00098
Cl7 0.00048 0.00047 -0.00193
Cl8 -0.00032 -0.00039 -0.00033
Cl9 0.00027 0.00038 -0.00063
Cl10 0.00038 -0.00021 -0.00147
Cl11 -0.00248 -0.00222 -0.00277
Cl12 -0.00066 -0.00009 -0.00064
Cl13 0.00321 -0.00577 -0.00209
Cl14 -0.00004 0.00072 -0.00045
Cl15 0.00019 0.00055 0.00154
Cl16 0.00065 -0.00018 -0.00135
Cl17 0.00042 -0.00131 0.00296
Cl18 -0.00067 0.00050 0.00330
Cl19 -0.00083 -0.00008 0.00141
Cl20 -0.00059 0.00014 -0.00152
Cl21 0.00545 -0.00784 -0.00068
Cl22 0.01272 0.01652 0.04299
Cl23 -0.00200 -0.00327 -0.00068
Cl24 -0.00098 -0.00027 -0.00058
Cl25 0.00031 0.00013 0.00026
Cl26 0.00115 0.00034 0.00235
Cl27 0.00169 -0.00076 -0.00986
Cl28 -0.00204 0.00121 0.00050
Cl29 0.00002 0.00003 -0.00101
Cl30 0.00065 -0.00045 0.00020
Cl31 -0.00024 0.00041 -0.00093
Cl32 -0.00231 0.00109 0.00104

Cl23 moved by 0.01500 -0.00002 0.00000
Na1 0.00140 0.00001 0.00082
Na2 0.00005 -0.00028 0.00020
Na3 0.00048 -0.00055 -0.00035
Na4 -0.00021 -0.00011 0.00091
Na5 -0.00007 -0.00044 -0.00003
Cu1 0.00269 0.00107 0.00746
Cu2 -0.00014 0.00003 -0.00064
Cu3 0.00008 0.00059 -0.00025
Cu4 -0.00080 -0.00033 0.00055
Li1 0.00260 0.00003 0.00030
Li2 -0.00204 0.00025 -0.00028
Li3 0.00293 -0.00067 -0.00059
Li4 -0.00102 0.00003 0.00000
Li5 -0.00077 0.00137 -0.00073
Li6 -0.00052 -0.00045 -0.00084
Li7 -0.00064 0.00076 -0.00110
Li8 0.00292 0.00016 -0.00122
Li9 -0.00209 -0.00050 -0.00070
Li10 0.00311 -0.00038 -0.00202
Li11 0.00082 -0.00074 0.00094
Li12 0.00053 -0.00029 -0.00030
Li13 0.00088 0.00053 -0.00257
Li14 -0.00066 0.00010 0.00066
Li15 -0.00084 0.00035 -0.00076
Li16 0.00015 -0.00048 0.00125
Li17 -0.00029 0.00004 0.00087
Li18 0.00130 0.00015 0.00018
Li19 -0.00019 0.00017 -0.00030
Ag1 -0.00193 0.00019 -0.00098
Ag2 0.00019 -0.00053 0.00112
K1 -0.00045 0.00023 -0.00048
K2 0.00012 -0.00018 0.00021
Cl1 -0.00026 0.00048 -0.00043
Cl2 0.00316 0.00387 0.00471
Cl3 0.00023 0.00005 -0.00051
Cl4 -0.00076 0.00077 0.00089
Cl5 0.00113 -0.00011 -0.00059
Cl6 -0.00073 -0.00008 -0.00178
Cl7 -0.00019 0.00038 0.00007
Cl8 0.00001 -0.00388 -0.00158
Cl9 0.00030 0.00026 -0.00030
Cl10 0.00040 -0.00006 -0.00032
Cl11 -0.00054 -0.00043 -0.00119
Cl12 0.00029 0.00016 -0.00024
Cl13 -0.00034 -0.00015 -0.00064
Cl14 -0.00001 0.00080 -0.00062
Cl15 0.00076 0.00057 0.00074
Cl16 0.00064 -0.00017 0.00009
Cl17 0.00021 -0.00129 0.00250
Cl18 -0.00148 0.00049 0.00285
Cl19 0.00561 0.00425 -0.00294
Cl20 -0.00076 0.00053 -0.00083
Cl21 0.01491 -0.00475 0.00354
Cl22 0.00150 0.00321 0.00234
Cl23 -0.04560 0.00079 -0.00588
Cl24 -0.00111 -0.00080 -0.00053
Cl25 0.00698 -0.00183 0.00160
Cl26 0.00149 -0.00061 0.00099
Cl27 0.00438 0.00385 -0.00177
Cl28 0.00066 0.00030 -0.00096
Cl29 -0.00028 -0.00188 0.00092
Cl30 0.00132 -0.00046 0.00032
Cl31 0.00017 -0.00015 -0.00064
Cl32 0.00034 -0.00430 -0.00110

Cl23 moved by -0.01500 0.00002 0.00000
Na1 0.00028 0.00004 -0.00034
Na2 -0.00002 -0.00021 0.00082
Na3 -0.00055 0.00006 -0.00080
Na4 -0.00001 -0.00032 0.00137
Na5 -0.00012 0.00047 -0.00008
Cu1 -0.00351 -0.00176 -0.00787
Cu2 0.00051 -0.00036 -0.00084
Cu3 0.00002 0.00042 -0.00005
Cu4 -0.00057 -0.00041 0.00063
Li1 -0.00317 0.00044 -0.00027
Li2 0.00184 0.00110 -0.00104
Li3 -0.00250 0.00012 -0.00065
Li4 -0.00130 0.00114 -0.00037
Li5 0.00012 -0.00070 -0.00026
Li6 -0.00060 -0.00011 -0.00090
Li7 -0.00014 -0.00139 -0.00079
Li8 -0.00245 0.00020 -0.00131
Li9 0.00217 0.00033 -0.00117
Li10 -0.00320 -0.00001 0.00003
Li11 -0.00051 -0.00002 0.00014
Li12 0.00037 0.00042 -0.00016
Li13 -0.00171 -0.00033 0.00129
Li14 0.00038 -0.00020 0.00032
Li15 0.00182 -0.00040 0.00025
Li16 0.00032 -0.00039 0.00141
Li17 -0.00001 -0.00012 0.00073
Li18 -0.00069 0.00038 0.00044
Li19 0.00091 -0.00005 0.00105
Ag1 0.00175 -0.00092 -0.00016
Ag2 -0.00052 -0.00044 0.00104
K1 0.00019 0.00031 0.00037
K2 0.00047 -0.00029 0.00017
Cl1 0.00055 -0.00006 -0.00033
Cl2 -0.00281 -0.00424 -0.00414
Cl3 -0.00034 -0.00018 -0.00120
Cl4 0.00044 -0.00059 0.00091
Cl5 0.00086 0.00002 -0.00041
Cl6 0.00105 -0.00001 0.00207
Cl7 0.00022 0.00032 -0.00067
Cl8 -0.00079 0.00376 0.00157
Cl9 0.00011 0.00022 -0.00030
Cl10 0.00004 0.00004 0.00010
Cl11 -0.00088 -0.00041 -0.00124
Cl12 -0.00188 0.00039 0.00035
Cl13 0.00049 -0.00069 -0.00029
Cl14 0.00010 0.00095 -0.00006
Cl15 -0.00041 0.00119 0.00093
Cl16 0.00028 0.00014 -0.00136
Cl17 0.00112 0.00065 0.00160
Cl18 0.00172 0.00051 -0.00201
Cl19 -0.00742 -0.00396 0.00443
Cl20 -0.00041 0.00055 -0.00118
Cl21 -0.01329 0.00393 -0.00147
Cl22 -0.00236 -0.00314 -0.00212
Cl23 0.04843 -0.00087 0.00974
Cl24 -0.00101 -0.00059 -0.00115
Cl25 -0.00708 0.00209 -0.00112
Cl26 0.00024 -0.00015 0.00088
Cl27 -0.00540 -0.00396 0.00306
Cl28 -0.00151 0.00057 0.00018
Cl29 0.00139 0.00150 -0.00146
Cl30 -0.00012 0.00009 0.00023
Cl31 -0.00098 0.00041 -0.00055
Cl32 0.00012 0.00447 0.00206

Cl23 moved by 0.00396 0.01447 -0.00001
Na1 0.00091 0.00001 0.00108
Na2 -0.00002 -0.00032 0.00044
Na3 0.00001 -0.00023 -0.00150
Na4 0.00030 -0.00032 0.00177
Na5 -0.00045 -0.00151 -0.00007
Cu1 0.00098 0.00097 0.00115
Cu2 0.00042 -0.00035 -0.00100
Cu3 0.00028 0.00034 0.00058
Cu4 -0.00062 -0.00033 0.00051
Li1 0.00028 0.00294 0.00004
Li2 -0.00097 0.00097 -0.00093
Li3 0.00001 -0.00026 -0.00075
Li4 -0.00142 -0.00074 -0.00014
Li5 0.00071 -0.00010 -0.00016
Li6 -0.00099 -0.00210 -0.00082
Li7 0.00040 -0.00066 -0.00046
Li8 0.00157 0.00559 -0.00108
Li9 -0.00107 0.00030 -0.00104
Li10 0.00044 0.00261 -0.00085
Li11 -0.00014 -0.00031 0.00168
Li12 0.00006 -0.00172 -0.00019
Li13 0.00017 0.00280 -0.00080
Li14 0.00064 -0.00030 -0.00006
Li15 -0.00019 0.00039 0.00027
Li16 0.00022 -0.00061 0.00142
Li17 -0.00012 0.00012 0.00073
Li18 0.00057 0.00016 -0.00086
Li19 -0.00014 0.00031 -0.00049
Ag1 -0.00093 -0.00002 -0.00004
Ag2 -0.00016 -0.00040 0.00103
K1 -0.00032 0.00045 -0.00051
K2 0.00027 -0.00033 0.00023
Cl1 0.00032 0.00095 -0.00037
Cl2 0.00468 0.00306 0.00551
Cl3 0.00010 0.00051 -0.00076
Cl4 0.00036 0.00218 0.00081
Cl5 0.00095 -0.00004 -0.00015
Cl6 -0.00010 -0.00115 0.00012
Cl7 -0.00007 0.00030 0.00012
Cl8 -0.00390 0.00552 0.00294
Cl9 0.00016 0.00022 -0.00016
Cl10 0.00028 -0.00011 -0.00047
Cl11 -0.00064 -0.00002 -0.00137
Cl12 -0.00064 -0.00021 0.00010
Cl13 0.00019 0.00018 -0.00039
Cl14 -0.00002 0.00087 -0.00061
Cl15 0.00013 0.00193 0.00093
Cl16 0.00039 -0.00046 -0.00061
Cl17 -0.00021 0.00160 -0.00007
Cl18 -0.00015 -0.00085 0.00090
Cl19 0.00491 0.00265 -0.00251
Cl20 -0.00052 0.00051 -0.00136
Cl21 0.00101 -0.00187 0.00132
Cl22 0.00234 0.00304 0.00275
Cl23 -0.00997 -0.04055 -0.00238
Cl24 -0.00112 -0.00074 -0.00086
Cl25 0.00011 -0.00096 0.00030
Cl26 0.00094 0.00031 0.00091
Cl27 0.00467 0.00262 -0.00185
Cl28 -0.00051 -0.00016 -0.00027
Cl29 -0.00114 0.00451 -0.00479
Cl30 0.00050 0.00064 0.00015
Cl31 -0.00050 0.00083 -0.00066
Cl32 -0.00321 0.00733 0.00365

Cl23 moved by -0.00396 -0.01447 0.00001
Na1 0.00078 0.00005 -0.00060
Na2 0.00005 -0.00017 0.00059
Na3 -0.00007 -0.00025 0.00035
Na4 -0.00051 -0.00011 0.00051
Na5 0.00027 0.00153 -0.00003
Cu1 -0.00209 -0.00172 -0.00235
Cu2 -0.00005 0.00003 -0.00048
Cu3 -0.00019 0.00067 -0.00089
Cu4 -0.00076 -0.00040 0.00067
Li1 -0.00037 -0.00265 -0.00031
Li2 0.00076 0.00040 -0.00037
Li3 0.00058 0.00022 -0.00047
Li4 -0.00091 0.00191 -0.00023
Li5 -0.00135 0.00079 -0.00083
Li6 -0.00013 0.00153 -0.00092
Li7 -0.00119 0.00003 -0.00143
Li8 -0.00134 -0.00621 -0.00142
Li9 0.00115 -0.00050 -0.00084
Li10 -0.00098 -0.00288 -0.00080
Li11 0.00044 -0.00044 -0.00061
Li12 0.00084 0.00186 -0.00027
Li13 -0.00091 -0.00263 -0.00038
Li14 -0.00093 0.00020 0.00104
Li15 0.00116 -0.00043 -0.00079
Li16 0.00025 -0.00027 0.00123
Li17 -0.00017 -0.00020 0.00087
Li18 0.00004 0.00036 0.00148
Li19 0.00086 -0.00019 0.00124
Ag1 0.00076 -0.00071 -0.00108
Ag2 -0.00017 -0.00057 0.00113
K1 0.00005 0.00009 0.00039
K2 0.00032 -0.00013 0.00015
Cl1 -0.00003 -0.00053 -0.00039
Cl2 -0.00440 -0.00341 -0.00496
Cl3 -0.00022 -0.00063 -0.00095
Cl4 -0.00069 -0.00201 0.00098
Cl5 0.00105 -0.00005 -0.00086
Cl6 0.00043 0.00107 0.00015
Cl7 0.00010 0.00040 -0.00071
Cl8 0.00321 -0.00572 -0.00301
Cl9 0.00025 0.00027 -0.00044
Cl10 0.00016 0.00007 0.00025
Cl11 -0.00078 -0.00083 -0.00107
Cl12 -0.00095 0.00077 0.00002
Cl13 -0.00004 -0.00102 -0.00054
Cl14 0.00012 0.00087 -0.00008
Cl15 0.00023 -0.00015 0.00073
Cl16 0.00053 0.00044 -0.00065
Cl17 0.00156 -0.00227 0.00422
Cl18 0.00037 0.00186 -0.00006
Cl19 -0.00673 -0.00229 0.00397
Cl20 -0.00066 0.00057 -0.00065
Cl21 0.00023 0.00117 0.00067
Cl22 -0.00318 -0.00299 -0.00253
Cl23 0.01333 0.04092 0.00696
Cl24 -0.00100 -0.00064 -0.00082
Cl25 0.00000 0.00115 0.00023
Cl26 0.00079 -0.00108 0.00094
Cl27 -0.00568 -0.00278 0.00315
Cl28 -0.00033 0.00101 -0.00051
Cl29 0.00219 -0.00479 0.00415
Cl30 0.00070 -0.00100 0.00040
Cl31 -0.00031 -0.00057 -0.00052
Cl32 0.00355 -0.00703 -0.00262

Cl23 moved by 0.00303 0.00501 0.01381
Na1 0.00139 0.00107 0.00002
Na2 -0.00040 -0.00010 -0.00120
Na3 0.00017 -0.00142 -0.00148
Na4 -0.00020 0.00001 0.00048
Na5 -0.00028 -0.00058 0.00029
Cu1 0.00779 0.00067 0.00871
Cu2 0.00057 -0.00037 -0.00080
Cu3 0.00019 0.00069 -0.00053
Cu4 -0.00049 -0.00047 -0.00008
Li1 -0.00132 0.00160 0.00338
Li2 -0.00105 0.00037 0.00065
Li3 0.00057 0.00034 0.00221
Li4 -0.00115 -0.00019 0.00023
Li5 -0.00017 0.00060 0.00068
Li6 -0.00088 -0.00091 -0.00045
Li7 -0.00001 0.00014 0.00027
Li8 0.00058 0.00139 0.00156
Li9 -0.00133 -0.00005 0.00069
Li10 0.00094 0.00066 0.00163
Li11 0.00067 0.00040 0.00018
Li12 0.00024 -0.00060 0.00024
Li13 -0.00142 0.00147 -0.00072
Li14 0.00047 -0.00024 0.00014
Li15 0.00026 0.00013 -0.00032
Li16 0.00026 -0.00046 0.00066
Li17 0.00084 -0.00026 -0.00013
Li18 0.00058 -0.00076 -0.00100
Li19 -0.00020 0.00009 -0.00099
Ag1 -0.00058 -0.00015 -0.00103
Ag2 -0.00046 -0.00030 -0.00034
K1 -0.00061 0.00011 -0.00115
K2 0.00023 -0.00013 -0.00042
Cl1 0.00005 0.00051 0.00009
Cl2 0.00601 0.00531 0.00549
Cl3 0.00029 0.00018 0.00005
Cl4 0.00004 0.00092 -0.00007
Cl5 0.00069 0.00036 0.00029
Cl6 -0.00196 0.00012 0.00807
Cl7 0.00033 0.00103 0.00100
Cl8 -0.00316 0.00495 0.00110
Cl9 0.00005 0.00045 0.00039
Cl10 -0.00005 -0.00035 0.00031
Cl11 -0.00078 -0.00034 -0.00045
Cl12 -0.00098 0.00028 0.00005
Cl13 0.00002 -0.00016 -0.00002
Cl14 -0.00016 0.00077 0.00017
Cl15 -0.00001 0.00091 0.00095
Cl16 0.00086 -0.00031 0.00032
Cl17 0.00071 -0.00198 0.00215
Cl18 -0.00250 0.00028 0.01562
Cl19 -0.00068 -0.00065 -0.00070
Cl20 -0.00068 -0.00018 -0.00007
Cl21 0.00895 -0.00332 0.00086
Cl22 0.00313 0.00443 0.00256
Cl23 -0.01530 -0.01650 -0.04847
Cl24 -0.00089 -0.00095 -0.00023
Cl25 0.00243 -0.00078 -0.00071
Cl26 0.00093 -0.00016 -0.00002
Cl27 -0.00086 -0.00072 -0.00039
Cl28 -0.00062 0.00062 -0.00036
Cl29 0.00088 -0.00353 0.00070
Cl30 0.00061 -0.00004 -0.00059
Cl31 -0.00046 0.00029 -0.00050
Cl32 -0.00209 0.00577 0.00105

Cl23 moved by -0.00303 -0.00501 -0.01381
Na1 0.00030 -0.00100 0.00048
Na2 0.00042 -0.00039 0.00221
Na3 -0.00023 0.00093 0.00034
Na4 -0.00001 -0.00044 0.00180
Na5 0.00009 0.00061 -0.00040
Cu1 -0.00776 -0.00152 -0.00866
Cu2 -0.00021 0.00005 -0.00068
Cu3 -0.00010 0.00031 0.00024
Cu4 -0.00088 -0.00027 0.00126
Li1 0.00109 -0.00127 -0.00361
Li2 0.00085 0.00100 -0.00195
Li3 -0.00014 -0.00086 -0.00347
Li4 -0.00118 0.00136 -0.00059
Li5 -0.00047 0.00009 -0.00168
Li6 -0.00024 0.00033 -0.00128
Li7 -0.00077 -0.00077 -0.00217
Li8 -0.00013 -0.00108 -0.00408
Li9 0.00142 -0.00015 -0.00259
Li10 -0.00137 -0.00094 -0.00335
Li11 -0.00038 -0.00117 0.00088
Li12 0.00067 0.00075 -0.00070
Li13 0.00050 -0.00124 -0.00073
Li14 -0.00076 0.00015 0.00084
Li15 0.00072 -0.00018 -0.00021
Li16 0.00021 -0.00041 0.00200
Li17 -0.00115 0.00019 0.00174
Li18 0.00003 0.00131 0.00161
Li19 0.00092 0.00002 0.00175
Ag1 0.00041 -0.00058 -0.00008
Ag2 0.00014 -0.00068 0.00251
K1 0.00034 0.00044 0.00105
K2 0.00036 -0.00033 0.00080
Cl1 0.00024 -0.00010 -0.00085
Cl2 -0.00581 -0.00578 -0.00498
Cl3 -0.00041 -0.00031 -0.00176
Cl4 -0.00036 -0.00074 0.00187
Cl5 0.00131 -0.00046 -0.00130
Cl6 0.00237 -0.00020 -0.00805
Cl7 -0.00029 -0.00033 -0.00161
Cl8 0.00244 -0.00512 -0.00111
Cl9 0.00036 0.00004 -0.00099
Cl10 0.00050 0.00033 -0.00052
Cl11 -0.00063 -0.00049 -0.00200
Cl12 -0.00062 0.00028 0.00007
Cl13 0.00013 -0.00067 -0.00091
Cl14 0.00025 0.00096 -0.00087
Cl15 0.00036 0.00087 0.00071
Cl16 0.00004 0.00030 -0.00159
Cl17 0.00063 0.00134 0.00195
Cl18 0.00265 0.00071 -0.01436
Cl19 -0.00100 0.00105 0.00209
Cl20 -0.00050 0.00126 -0.00194
Cl21 -0.00759 0.00258 0.00113
Cl22 -0.00392 -0.00430 -0.00231
Cl23 0.01757 0.01656 0.05193
Cl24 -0.00123 -0.00044 -0.00146
Cl25 -0.00235 0.00098 0.00125
Cl26 0.00079 -0.00062 0.00188
Cl27 -0.00028 0.00049 0.00176
Cl28 -0.00022 0.00023 -0.00042
Cl29 0.00022 0.00319 -0.00124
Cl30 0.00059 -0.00033 0.00115
Cl31 -0.00035 -0.00003 -0.00068
Cl32 0.00247 -0.00552 -0.00008

Cl24 moved by 0.01500 -0.00002 0.00000
Na1 -0.00102 0.00024 0.00056
Na2 0.00363 -0.00142 -0.00096
Na3 -0.00041 0.00034 -0.00056
Na4 -0.00141 0.00063 0.00064
Na5 -0.00046 0.00018 -0.00002
Cu1 0.00006 -0.00031 -0.00091
Cu2 0.00084 -0.00036 -0.00081
Cu3 0.01299 0.02358 0.00566
Cu4 -0.00125 -0.00149 -0.00033
Li1 -0.00075 0.00038 -0.00029
Li2 0.00014 0.00047 -0.00040
Li3 0.00020 -0.00030 -0.00056
Li4 -0.00115 -0.00003 -0.00002
Li5 -0.00052 0.00042 -0.00046
Li6 -0.00103 -0.00019 -0.00070
Li7 0.00041 -0.00037 -0.00101
Li8 -0.00010 0.00042 -0.00181
Li9 -0.00015 -0.00006 -0.00088
Li10 0.00014 -0.00020 -0.00057
Li11 0.00063 -0.00081 0.00120
Li12 0.00093 -0.00011 -0.00003
Li13 -0.00052 0.00006 -0.00054
Li14 -0.00022 -0.00007 0.00013
Li15 0.00046 0.00005 -0.00018
Li16 0.00383 -0.00025 0.00244
Li17 -0.00002 -0.00046 0.00073
Li18 0.00080 0.00037 0.00023
Li19 -0.00006 -0.00004 0.00035
Ag1 0.00747 0.00060 -0.00896
Ag2 -0.00015 -0.00142 0.00076
K1 0.00123 0.00319 -0.00049
K2 0.00062 0.00100 0.00002
Cl1 -0.00029 -0.00013 -0.00236
Cl2 0.00038 -0.00019 0.00029
Cl3 0.00094 -0.00011 -0.00025
Cl4 0.00013 0.00035 0.00102
Cl5 0.00106 0.00125 0.00063
Cl6 -0.00024 0.00027 -0.00006
Cl7 -0.00006 -0.00061 -0.00049
Cl8 -0.00074 -0.00011 0.00026
Cl9 0.00045 0.00021 -0.00013
Cl10 -0.00141 -0.00096 0.00056
Cl11 -0.00050 -0.00080 0.00011
Cl12 -0.00068 0.00040 0.00010
Cl13 0.00071 -0.00054 -0.00027
Cl14 0.01664 0.00173 0.00494
Cl15 -0.00115 -0.00253 -0.00019
Cl16 0.00118 -0.00004 -0.00083
Cl17 0.00399 0.00179 0.00788
Cl18 0.00437 -0.00143 0.00231
Cl19 -0.00143 0.00045 0.00115
Cl20 0.01106 0.00439 -0.00738
Cl21 -0.00109 0.00026 -0.00162
Cl22 -0.00079 -0.00001 0.00009
Cl23 0.00150 -0.00010 0.00243
Cl24 -0.06077 -0.02872 -0.00050
Cl25 0.00018 0.00007 0.00011
Cl26 0.00032 -0.00015 0.00058
Cl27 -0.00076 0.00009 0.00059
Cl28 0.00013 0.00169 -0.00098
Cl29 0.00075 -0.00022 -0.00061
Cl30 0.00072 -0.00021 0.00022
Cl31 -0.00042 0.00000 -0.00012
Cl32 0.00069 -0.00016 0.00031

Cl24 moved by -0.01500 0.00002 0.00000
Na1 0.00270 -0.00016 -0.00005
Na2 -0.00398 0.00112 0.00219
Na3 0.00035 -0.00084 -0.00059
Na4 0.00121 -0.00106 0.00162
Na5 0.00027 -0.00016 -0.00009
Cu1 -0.00110 -0.00038 -0.00020
Cu2 -0.00047 0.00003 -0.00068
Cu3 -0.01343 -0.02392 -0.00639
Cu4 -0.00012 0.00074 0.00150
Li1 0.00064 -0.00008 0.00004
Li2 -0.00034 0.00089 -0.00090
Li3 0.00022 -0.00029 -0.00067
Li4 -0.00118 0.00120 -0.00035
Li5 -0.00012 0.00026 -0.00053
Li6 -0.00009 -0.00039 -0.00103
Li7 -0.00119 -0.00025 -0.00089
Li8 0.00058 -0.00003 -0.00073
Li9 0.00023 -0.00013 -0.00101
Li10 -0.00066 -0.00007 -0.00110
Li11 -0.00034 0.00005 -0.00014
Li12 -0.00002 0.00025 -0.00043
Li13 -0.00023 0.00013 -0.00063
Li14 -0.00006 -0.00003 0.00085
Li15 0.00052 -0.00010 -0.00034
Li16 -0.00333 -0.00062 0.00032
Li17 -0.00028 0.00038 0.00088
Li18 -0.00019 0.00017 0.00038
Li19 0.00078 0.00016 0.00040
Ag1 -0.00726 -0.00129 0.00724
Ag2 -0.00018 0.00047 0.00140
K1 -0.00153 -0.00268 0.00037
K2 0.00002 -0.00150 0.00037
Cl1 0.00059 0.00055 0.00160
Cl2 -0.00001 -0.00011 0.00036
Cl3 -0.00106 -0.00001 -0.00145
Cl4 -0.00046 -0.00017 0.00078
Cl5 0.00093 -0.00134 -0.00163
Cl6 0.00059 -0.00036 0.00029
Cl7 0.00010 0.00131 -0.00010
Cl8 -0.00002 0.00000 -0.00027
Cl9 -0.00004 0.00028 -0.00047
Cl10 0.00184 0.00097 -0.00082
Cl11 -0.00089 -0.00002 -0.00257
Cl12 -0.00092 0.00016 0.00001
Cl13 -0.00057 -0.00031 -0.00066
Cl14 -0.01604 0.00005 -0.00550
Cl15 0.00147 0.00427 0.00186
Cl16 -0.00027 0.00001 -0.00042
Cl17 -0.00267 -0.00247 -0.00386
Cl18 -0.00425 0.00249 -0.00148
Cl19 -0.00031 -0.00007 0.00028
Cl20 -0.01245 -0.00343 0.00551
Cl21 0.00241 -0.00098 0.00361
Cl22 -0.00009 0.00005 0.00009
Cl23 0.00160 0.00000 0.00200
Cl24 0.05898 0.02850 -0.00054
Cl25 -0.00011 0.00013 0.00041
Cl26 0.00141 -0.00062 0.00128
Cl27 -0.00035 -0.00030 0.00076
Cl28 -0.00097 -0.00081 0.00020
Cl29 0.00035 -0.00013 0.00006
Cl30 0.00048 -0.00016 0.00034
Cl31 -0.00040 0.00026 -0.00105
Cl32 -0.00026 0.00034 0.00065

Cl24 moved by 0.00396 0.01447 -0.00001
Na1 0.00007 0.00068 0.00027
Na2 0.00037 0.00187 0.00065
Na3 0.00022 -0.00077 -0.00036
Na4 -0.00073 0.00044 0.00119
Na5 0.00002 0.00008 -0.00030
Cu1 -0.00049 0.00020 -0.00046
Cu2 0.00011 -0.00142 -0.00091
Cu3 0.01874 0.03591 0.01032
Cu4 -0.00162 -0.00074 0.00068
Li1 -0.00014 0.00018 0.00023
Li2 -0.00014 0.00044 -0.00021
Li3 0.00033 -0.00044 -0.00034
Li4 -0.00135 -0.00024 -0.00017
Li5 -0.00037 0.00025 -0.00058
Li6 0.00000 -0.00032 -0.00124
Li7 -0.00031 -0.00002 -0.00171
Li8 0.00001 0.00055 -0.00186
Li9 -0.00001 0.00001 -0.00090
Li10 -0.00019 -0.00026 -0.00053
Li11 -0.00015 -0.00008 0.00139
Li12 0.00039 0.00017 -0.00053
Li13 -0.00036 -0.00003 -0.00037
Li14 -0.00050 0.00005 -0.00024
Li15 0.00107 -0.00004 0.00053
Li16 0.00062 0.00305 0.00033
Li17 -0.00042 -0.00164 0.00076
Li18 0.00057 -0.00014 -0.00041
Li19 0.00060 -0.00030 0.00009
Ag1 0.00244 0.00063 -0.00292
Ag2 -0.00039 -0.00174 0.00103
K1 0.00250 0.01447 -0.00085
K2 0.00179 -0.00037 0.00028
Cl1 -0.00032 -0.00053 0.00065
Cl2 0.00015 -0.00007 0.00048
Cl3 0.00010 -0.00022 -0.00062
Cl4 0.00003 0.00042 0.00127
Cl5 0.00258 0.00187 0.00130
Cl6 0.00028 0.00060 0.00000
Cl7 -0.00063 0.00173 0.00022
Cl8 -0.00048 -0.00009 0.00044
Cl9 0.00032 0.00089 -0.00034
Cl10 -0.00103 0.00430 -0.00645
Cl11 0.00240 0.00424 -0.00029
Cl12 -0.00069 0.00088 -0.00004
Cl13 0.00001 -0.00015 -0.00039
Cl14 0.00562 -0.00105 0.00111
Cl15 -0.00264 0.00319 0.00427
Cl16 0.00043 0.00044 -0.00086
Cl17 0.00486 0.00177 0.00700
Cl18 -0.00121 0.00018 -0.00017
Cl19 -0.00118 -0.00007 0.00093
Cl20 0.00924 0.00231 -0.00627
Cl21 0.00025 -0.00061 -0.00042
Cl22 -0.00065 0.00043 -0.00049
Cl23 0.00144 -0.00008 0.00204
Cl24 -0.04331 -0.07207 -0.00669
Cl25 0.00005 0.00016 0.00008
Cl26 0.00090 0.00000 0.00103
Cl27 -0.00045 -0.00012 0.00019
Cl28 0.00025 0.00142 -0.00099
Cl29 0.00056 -0.00025 -0.00051
Cl30 0.00060 -0.00028 0.00065
Cl31 -0.00039 -0.00033 -0.00036
Cl32 0.00017 0.00061 0.00042

Cl24 moved by -0.00396 -0.01447 0.00001
Na1 0.00159 -0.00061 0.00022
Na2 -0.00032 -0.00236 0.00035
Na3 -0.00028 0.00028 -0.00078
Na4 0.00051 -0.00087 0.00109
Na5 -0.00021 -0.00006 0.00020
Cu1 -0.00054 -0.00088 -0.00064
Cu2 0.00026 0.00109 -0.00057
Cu3 -0.02115 -0.03803 -0.01189
Cu4 0.00023 0.00001 0.00051
Li1 0.00002 0.00012 -0.00049
Li2 -0.00007 0.00092 -0.00109
Li3 0.00009 -0.00015 -0.00088
Li4 -0.00098 0.00139 -0.00021
Li5 -0.00027 0.00043 -0.00042
Li6 -0.00112 -0.00026 -0.00050
Li7 -0.00046 -0.00061 -0.00019
Li8 0.00045 -0.00015 -0.00068
Li9 0.00009 -0.00020 -0.00098
Li10 -0.00033 -0.00001 -0.00113
Li11 0.00045 -0.00068 -0.00032
Li12 0.00051 -0.00003 0.00007
Li13 -0.00039 0.00021 -0.00080
Li14 0.00020 -0.00014 0.00121
Li15 -0.00010 -0.00001 -0.00105
Li16 -0.00016 -0.00391 0.00230
Li17 0.00011 0.00156 0.00085
Li18 0.00005 0.00067 0.00102
Li19 0.00011 0.00042 0.00066
Ag1 -0.00269 -0.00139 0.00185
Ag2 0.00006 0.00076 0.00114
K1 -0.00260 -0.01297 0.00061
K2 -0.00118 -0.00012 0.00010
Cl1 0.00061 0.00094 -0.00142
Cl2 0.00022 -0.00024 0.00017
Cl3 -0.00021 0.00009 -0.00109
Cl4 -0.00036 -0.00025 0.00053
Cl5 -0.00055 -0.00193 -0.00227
Cl6 0.00006 -0.00068 0.00024
Cl7 0.00065 -0.00101 -0.00081
Cl8 -0.00028 -0.00003 -0.00044
Cl9 0.00009 -0.00040 -0.00026
Cl10 0.00149 -0.00439 0.00634
Cl11 -0.00387 -0.00523 -0.00216
Cl12 -0.00090 -0.00032 0.00015
Cl13 0.00014 -0.00069 -0.00053
Cl14 -0.00553 0.00275 -0.00180
Cl15 0.00302 -0.00145 -0.00266
Cl16 0.00048 -0.00046 -0.00040
Cl17 -0.00356 -0.00244 -0.00292
Cl18 0.00142 0.00080 0.00107
Cl19 -0.00053 0.00045 0.00048
Cl20 -0.01054 -0.00124 0.00432
Cl21 0.00106 -0.00012 0.00241
Cl22 -0.00024 -0.00040 0.00066
Cl23 0.00167 -0.00002 0.00240
Cl24 0.04369 0.07321 0.00629
Cl25 0.00002 0.00004 0.00044
Cl26 0.00083 -0.00076 0.00083
Cl27 -0.00066 -0.00009 0.00116
Cl28 -0.00108 -0.00055 0.00020
Cl29 0.00053 -0.00010 -0.00005
Cl30 0.00060 -0.00009 -0.00010
Cl31 -0.00043 0.00058 -0.00082
Cl32 0.00027 -0.00043 0.00054

Cl24 moved by 0.00303 0.00501 0.01381
Na1 0.00025 0.00012 0.00106
Na2 0.00030 0.00073 0.00257
Na3 0.00014 -0.00019 0.00008
Na4 -0.00042 -0.00004 0.00123
Na5 0.00061 -0.00015 -0.00086
Cu1 -0.00053 -0.00005 -0.00006
Cu2 -0.00072 -0.00095 -0.00047
Cu3 0.01279 0.02632 0.00723
Cu4 -0.00157 -0.00059 0.00123
Li1 -0.00022 0.00017 -0.00034
Li2 0.00000 0.00117 -0.00103
Li3 0.00038 -0.00016 -0.00111
Li4 -0.00148 -0.00015 -0.00002
Li5 -0.00040 0.00028 -0.00130
Li6 0.00028 -0.00035 -0.00136
Li7 -0.00040 -0.00074 -0.00221
Li8 -0.00027 0.00033 -0.00244
Li9 0.00042 -0.00013 -0.00172
Li10 -0.00049 -0.00002 -0.00207
Li11 0.00090 0.00026 0.00004
Li12 -0.00002 0.00014 -0.00171
Li13 -0.00037 0.00007 -0.00110
Li14 -0.00053 -0.00011 -0.00051
Li15 0.00010 0.00020 -0.00107
Li16 0.00010 0.00086 0.00491
Li17 -0.00018 -0.00009 0.00112
Li18 0.00044 -0.00070 -0.00053
Li19 0.00055 -0.00005 0.00019
Ag1 -0.00546 -0.00043 0.00596
Ag2 -0.00027 -0.00081 0.00152
K1 0.00016 0.00333 0.00105
K2 0.00058 0.00009 0.00210
Cl1 -0.00125 0.00078 0.00497
Cl2 0.00006 0.00011 0.00092
Cl3 -0.00031 -0.00005 -0.00091
Cl4 0.00006 0.00047 0.00196
Cl5 0.00296 0.00238 0.00086
Cl6 -0.00015 0.00009 0.00054
Cl7 -0.00046 0.00164 -0.00047
Cl8 -0.00020 0.00032 0.00125
Cl9 0.00045 0.00045 -0.00089
Cl10 0.00020 -0.00544 0.00297
Cl11 0.00155 0.00017 -0.00192
Cl12 -0.00056 0.00016 0.00104
Cl13 -0.00004 -0.00024 -0.00112
Cl14 0.00304 0.00034 -0.00427
Cl15 -0.00191 0.00626 0.00404
Cl16 0.00058 0.00005 -0.00057
Cl17 0.00658 0.00196 0.00966
Cl18 0.00199 -0.00058 -0.00022
Cl19 -0.00003 -0.00017 0.00020
Cl20 0.00114 0.00014 -0.00340
Cl21 0.00166 -0.00129 0.00582
Cl22 -0.00054 -0.00025 -0.00023
Cl23 0.00179 -0.00016 0.00277
Cl24 -0.02244 -0.03443 -0.03970
Cl25 0.00001 -0.00002 0.00081
Cl26 0.00113 -0.00009 0.00178
Cl27 -0.00052 -0.00055 0.00159
Cl28 -0.00057 -0.00036 -0.00067
Cl29 0.00034 -0.00037 0.00019
Cl30 0.00054 -0.00007 0.00116
Cl31 0.00035 -0.00005 0.00058
Cl32 -0.00009 0.00041 0.00092

Cl24 moved by -0.00303 -0.00501 -0.01381
Na1 0.00143 -0.00005 -0.00058
Na2 -0.00031 -0.00119 -0.00153
Na3 -0.00020 -0.00030 -0.00123
Na4 0.00020 -0.00038 0.00106
Na5 -0.00078 0.00017 0.00076
Cu1 -0.00050 -0.00064 -0.00106
Cu2 0.00110 0.00063 -0.00103
Cu3 -0.01374 -0.02679 -0.00758
Cu4 0.00018 -0.00014 -0.00004
Li1 0.00011 0.00014 0.00007
Li2 -0.00022 0.00019 -0.00028
Li3 0.00004 -0.00043 -0.00013
Li4 -0.00085 0.00132 -0.00036
Li5 -0.00023 0.00041 0.00030
Li6 -0.00141 -0.00022 -0.00039
Li7 -0.00038 0.00012 0.00031
Li8 0.00074 0.00006 -0.00009
Li9 -0.00035 -0.00006 -0.00017
Li10 -0.00002 -0.00026 0.00041
Li11 -0.00059 -0.00102 0.00104
Li12 0.00091 0.00000 0.00124
Li13 -0.00037 0.00011 -0.00006
Li14 0.00024 0.00001 0.00149
Li15 0.00087 -0.00024 0.00055
Li16 0.00061 -0.00171 -0.00160
Li17 -0.00012 0.00001 0.00049
Li18 0.00018 0.00121 0.00114
Li19 0.00017 0.00016 0.00056
Ag1 0.00558 -0.00027 -0.00724
Ag2 -0.00007 -0.00017 0.00064
K1 -0.00043 -0.00282 -0.00118
K2 0.00001 -0.00055 -0.00172
Cl1 0.00151 -0.00035 -0.00561
Cl2 0.00031 -0.00042 -0.00027
Cl3 0.00019 -0.00008 -0.00080
Cl4 -0.00039 -0.00030 -0.00015
Cl5 -0.00092 -0.00241 -0.00183
Cl6 0.00049 -0.00017 -0.00031
Cl7 0.00049 -0.00093 -0.00013
Cl8 -0.00056 -0.00043 -0.00125
Cl9 -0.00003 0.00004 0.00029
Cl10 0.00024 0.00535 -0.00319
Cl11 -0.00298 -0.00103 -0.00050
Cl12 -0.00103 0.00040 -0.00092
Cl13 0.00019 -0.00060 0.00020
Cl14 -0.00294 0.00139 0.00353
Cl15 0.00230 -0.00460 -0.00242
Cl16 0.00034 -0.00007 -0.00070
Cl17 -0.00536 -0.00264 -0.00570
Cl18 -0.00179 0.00158 0.00114
Cl19 -0.00169 0.00056 0.00123
Cl20 -0.00224 0.00094 0.00133
Cl21 -0.00035 0.00059 -0.00391
Cl22 -0.00034 0.00029 0.00041
Cl23 0.00131 0.00006 0.00167
Cl24 0.02090 0.03461 0.03776
Cl25 0.00007 0.00022 -0.00029
Cl26 0.00060 -0.00068 0.00009
Cl27 -0.00059 0.00035 -0.00024
Cl28 -0.00027 0.00122 -0.00011
Cl29 0.00075 0.00001 -0.00074
Cl30 0.00066 -0.00030 -0.00060
Cl31 -0.00115 0.00031 -0.00175
Cl32 0.00052 -0.00024 0.00005

Cl25 moved by 0.01500 -0.00002 0.00000
Na1 0.00076 0.00008 0.00010
Na2 -0.00006 -0.00023 0.00048
Na3 -0.00021 -0.00015 -0.00110
Na4 0.00041 -0.00058 0.00158
Na5 -0.00004 -0.00027 -0.00007
Cu1 -0.00211 0.00007 -0.00137
Cu2 0.00064 -0.00007 -0.00039
Cu3 -0.00008 0.00052 -0.00010
Cu4 -0.00054 -0.00045 0.00056
Li1 0.00420 0.00002 0.00195
Li2 0.00122 0.00113 0.00061
Li3 -0.00204 -0.00047 -0.00019
Li4 -0.00164 0.00075 -0.00001
Li5 0.00266 -0.00008 -0.00025
Li6 -0.00049 -0.00092 -0.00080
Li7 -0.00026 -0.00038 -0.00097
Li8 -0.00012 0.00114 -0.00153
Li9 0.00302 -0.00030 -0.00071
Li10 -0.00233 -0.00066 -0.00041
Li11 -0.00135 0.00003 0.00007
Li12 0.00013 0.00115 -0.00045
Li13 -0.00042 0.00086 0.00131
Li14 -0.00017 -0.00064 0.00067
Li15 0.00434 -0.00022 0.00138
Li16 0.00007 -0.00027 0.00119
Li17 -0.00072 0.00009 0.00020
Li18 -0.00030 0.00044 0.00058
Li19 0.00128 0.00004 0.00036
Ag1 0.00050 -0.00075 -0.00018
Ag2 -0.00037 -0.00044 0.00118
K1 -0.00030 0.00031 0.00008
K2 0.00055 -0.00029 0.00010
Cl1 0.00072 -0.00007 -0.00044
Cl2 0.00089 -0.00366 -0.00130
Cl3 -0.00049 0.00022 -0.00091
Cl4 0.00049 -0.00016 0.00085
Cl5 0.00129 0.00007 -0.00021
Cl6 0.00124 -0.00018 -0.00021
Cl7 0.00010 0.00030 -0.00042
Cl8 0.00027 -0.00034 -0.00007
Cl9 -0.00007 0.00023 -0.00009
Cl10 0.00051 -0.00020 0.00062
Cl11 -0.00057 -0.00049 -0.00130
Cl12 0.00196 0.00432 0.00385
Cl13 0.00033 -0.00035 -0.00024
Cl14 -0.00005 0.00098 -0.00023
Cl15 -0.00025 0.00108 0.00077
Cl16 -0.00059 -0.00010 -0.00265
Cl17 0.00114 -0.00045 0.00193
Cl18 0.00037 0.00037 0.00092
Cl19 -0.00170 -0.00145 0.00192
Cl20 -0.00042 0.00053 -0.00122
Cl21 0.00412 0.00135 -0.00111
Cl22 0.00054 -0.00016 -0.00035
Cl23 0.00867 -0.00194 0.00398
Cl24 -0.00091 -0.00072 -0.00090
Cl25 -0.03840 0.00135 -0.00759
Cl26 0.00120 -0.00352 -0.00049
Cl27 0.00756 -0.00241 0.00203
Cl28 -0.00179 0.00025 -0.00218
Cl29 0.00565 0.00284 -0.00280
Cl30 0.00009 0.00050 0.00012
Cl31 -0.00109 -0.00130 0.00025
Cl32 0.00298 0.00360 0.00370

Cl25 moved by -0.01500 0.00002 0.00000
Na1 0.00094 -0.00001 0.00040
Na2 0.00009 -0.00027 0.00054
Na3 0.00015 -0.00034 -0.00005
Na4 -0.00061 0.00016 0.00070
Na5 -0.00014 0.00028 -0.00004
Cu1 0.00107 -0.00076 0.00024
Cu2 -0.00027 -0.00024 -0.00108
Cu3 0.00017 0.00048 -0.00021
Cu4 -0.00083 -0.00028 0.00062
Li1 -0.00415 0.00024 -0.00191
Li2 -0.00176 0.00034 -0.00166
Li3 0.00247 -0.00013 -0.00106
Li4 -0.00069 0.00041 -0.00036
Li5 -0.00328 0.00082 -0.00074
Li6 -0.00064 0.00034 -0.00094
Li7 -0.00053 -0.00024 -0.00092
Li8 0.00060 -0.00074 -0.00100
Li9 -0.00294 0.00008 -0.00118
Li10 0.00180 0.00040 -0.00124
Li11 0.00164 -0.00079 0.00101
Li12 0.00076 -0.00102 -0.00002
Li13 -0.00005 -0.00075 -0.00267
Li14 -0.00012 0.00055 0.00030
Li15 -0.00351 0.00023 -0.00219
Li16 0.00039 -0.00060 0.00146
Li17 0.00041 -0.00017 0.00141
Li18 0.00092 0.00009 0.00004
Li19 -0.00057 0.00007 0.00039
Ag1 -0.00069 0.00002 -0.00093
Ag2 0.00005 -0.00053 0.00097
K1 0.00003 0.00023 -0.00019
K2 0.00003 -0.00017 0.00028
Cl1 -0.00043 0.00050 -0.00032
Cl2 -0.00054 0.00334 0.00195
Cl3 0.00037 -0.00034 -0.00080
Cl4 -0.00082 0.00034 0.00096
Cl5 0.00071 -0.00017 -0.00080
Cl6 -0.00089 0.00009 0.00043
Cl7 -0.00007 0.00041 -0.00017
Cl8 -0.00103 0.00022 0.00005
Cl9 0.00048 0.00026 -0.00051
Cl10 -0.00006 0.00017 -0.00084
Cl11 -0.00084 -0.00035 -0.00114
Cl12 -0.00357 -0.00382 -0.00379
Cl13 -0.00018 -0.00049 -0.00068
Cl14 0.00014 0.00076 -0.00045
Cl15 0.00061 0.00069 0.00090
Cl16 0.00147 0.00008 0.00145
Cl17 0.00020 -0.00021 0.00218
Cl18 -0.00016 0.00064 -0.00001
Cl19 -0.00003 0.00186 -0.00053
Cl20 -0.00076 0.00055 -0.00079
Cl21 -0.00285 -0.00212 0.00315
Cl22 -0.00143 0.00020 0.00054
Cl23 -0.00540 0.00179 0.00052
Cl24 -0.00121 -0.00067 -0.00078
Cl25 0.03851 -0.00125 0.00807
Cl26 0.00055 0.00275 0.00235
Cl27 -0.00888 0.00228 -0.00072
Cl28 0.00098 0.00060 0.00132
Cl29 -0.00448 -0.00312 0.00219
Cl30 0.00111 -0.00087 0.00044
Cl31 0.00029 0.00153 -0.00141
Cl32 -0.00252 -0.00337 -0.00269

Cl25 moved by 0.00396 0.01447 -0.00001
Na1 0.00125 -0.00007 0.00089
Na2 0.00002 -0.00037 0.00059
Na3 -0.00027 -0.00004 -0.00133
Na4 -0.00032 -0.00028 0.00221
Na5 -0.00041 -0.00151 -0.00001
Cu1 -0.00113 0.00036 -0.00043
Cu2 -0.00008 -0.00026 -0.00198
Cu3 0.00000 0.00039 -0.00008
Cu4 -0.00073 -0.00043 0.00055
Li1 0.00081 0.00327 0.00002
Li2 0.00057 0.00378 -0.00064
Li3 -0.00084 0.00011 -0.00078
Li4 -0.00051 0.00034 -0.00066
Li5 0.00016 0.00189 -0.00032
Li6 -0.00091 -0.00208 -0.00092
Li7 -0.00075 -0.00173 -0.00092
Li8 0.00124 -0.00028 -0.00101
Li9 0.00047 0.00238 -0.00080
Li10 -0.00129 0.00024 -0.00079
Li11 -0.00061 0.00008 0.00107
Li12 0.00147 -0.00042 -0.00005
Li13 0.00029 0.00334 -0.00055
Li14 -0.00062 -0.00198 0.00047
Li15 0.00133 0.00293 -0.00011
Li16 0.00085 -0.00046 0.00217
Li17 -0.00069 0.00031 -0.00018
Li18 0.00112 -0.00002 -0.00024
Li19 0.00058 0.00000 -0.00081
Ag1 -0.00048 -0.00041 0.00065
Ag2 -0.00011 -0.00034 0.00097
K1 -0.00005 0.00043 -0.00011
K2 0.00028 -0.00026 0.00020
Cl1 -0.00002 0.00090 -0.00049
Cl2 -0.00326 0.00450 0.00319
Cl3 0.00007 0.00065 -0.00081
Cl4 -0.00025 0.00094 0.00084
Cl5 0.00123 0.00075 -0.00045
Cl6 0.00036 -0.00061 0.00022
Cl7 -0.00004 0.00030 0.00001
Cl8 -0.00047 0.00076 -0.00017
Cl9 0.00014 0.00029 0.00009
Cl10 0.00011 -0.00059 -0.00014
Cl11 -0.00066 -0.00043 -0.00108
Cl12 0.00388 0.00402 0.00510
Cl13 0.00021 0.00012 -0.00039
Cl14 0.00009 0.00086 -0.00071
Cl15 0.00050 0.00184 0.00096
Cl16 0.00012 -0.00136 -0.00058
Cl17 0.00047 0.00045 0.00210
Cl18 0.00007 0.00021 0.00053
Cl19 -0.00247 0.00481 -0.00389
Cl20 -0.00058 0.00052 -0.00126
Cl21 0.00362 0.00043 -0.00100
Cl22 -0.00039 -0.00064 0.00021
Cl23 0.00150 -0.00107 0.00236
Cl24 -0.00105 -0.00063 -0.00100
Cl25 -0.00893 -0.03935 -0.00347
Cl26 -0.00208 0.00465 0.00401
Cl27 -0.00049 -0.00130 0.00077
Cl28 -0.00092 -0.00113 0.00063
Cl29 0.00527 0.00149 -0.00275
Cl30 0.00122 0.00216 0.00020
Cl31 -0.00216 0.00444 -0.00453
Cl32 0.00429 0.00309 0.00449

Cl25 moved by -0.00396 -0.01447 0.00001
Na1 0.00044 0.00014 -0.00040
Na2 0.00001 -0.00012 0.00043
Na3 0.00020 -0.00045 0.00018
Na4 0.00011 -0.00014 0.00007
Na5 0.00022 0.00153 -0.00009
Cu1 0.00010 -0.00105 -0.00068
Cu2 0.00044 -0.00006 0.00050
Cu3 0.00010 0.00062 -0.00023
Cu4 -0.00065 -0.00031 0.00063
Li1 -0.00095 -0.00297 -0.00031
Li2 -0.00078 -0.00242 -0.00066
Li3 0.00126 -0.00070 -0.00045
Li4 -0.00181 0.00084 0.00029
Li5 -0.00059 -0.00047 -0.00064
Li6 -0.00021 0.00150 -0.00082
Li7 -0.00003 0.00110 -0.00098
Li8 -0.00077 0.00067 -0.00152
Li9 -0.00056 -0.00343 -0.00110
Li10 0.00078 -0.00052 -0.00088
Li11 0.00090 -0.00083 0.00000
Li12 -0.00057 0.00057 -0.00042
Li13 -0.00102 -0.00317 -0.00063
Li14 0.00033 0.00188 0.00051
Li15 -0.00034 -0.00298 -0.00038
Li16 -0.00039 -0.00041 0.00048
Li17 0.00039 -0.00039 0.00178
Li18 -0.00051 0.00055 0.00086
Li19 0.00013 0.00011 0.00156
Ag1 0.00029 -0.00032 -0.00177
Ag2 -0.00021 -0.00063 0.00118
K1 -0.00022 0.00012 0.00000
K2 0.00031 -0.00020 0.00018
Cl1 0.00031 -0.00048 -0.00027
Cl2 0.00370 -0.00487 -0.00259
Cl3 -0.00019 -0.00078 -0.00090
Cl4 -0.00008 -0.00077 0.00095
Cl5 0.00077 -0.00085 -0.00056
Cl6 -0.00002 0.00053 0.00002
Cl7 0.00007 0.00040 -0.00061
Cl8 -0.00029 -0.00087 0.00016
Cl9 0.00027 0.00020 -0.00069
Cl10 0.00034 0.00056 -0.00008
Cl11 -0.00076 -0.00041 -0.00135
Cl12 -0.00556 -0.00351 -0.00509
Cl13 -0.00006 -0.00096 -0.00053
Cl14 0.00000 0.00088 0.00003
Cl15 -0.00014 -0.00007 0.00070
Cl16 0.00079 0.00134 -0.00063
Cl17 0.00086 -0.00110 0.00201
Cl18 0.00015 0.00079 0.00037
Cl19 0.00079 -0.00449 0.00538
Cl20 -0.00060 0.00055 -0.00075
Cl21 -0.00236 -0.00115 0.00303
Cl22 -0.00049 0.00067 -0.00003
Cl23 0.00157 0.00099 0.00207
Cl24 -0.00107 -0.00075 -0.00068
Cl25 0.00894 0.03970 0.00403
Cl26 0.00375 -0.00535 -0.00210
Cl27 -0.00058 0.00108 0.00059
Cl28 0.00009 0.00197 -0.00147
Cl29 -0.00409 -0.00183 0.00216
Cl30 -0.00002 -0.00254 0.00035
Cl31 0.00131 -0.00412 0.00328
Cl32 -0.00379 -0.00288 -0.00346

Cl25 moved by 0.00303 0.00501 0.01381
Na1 0.00073 0.00021 -0.00030
Na2 0.00003 -0.00031 -0.00004
Na3 -0.00041 -0.00031 -0.00179
Na4 0.00032 0.00056 0.00076
Na5 -0.00027 -0.00052 0.00043
Cu1 -0.00065 -0.00016 -0.00058
Cu2 0.00055 -0.00160 -0.00173
Cu3 0.00023 0.00038 -0.00061
Cu4 -0.00076 -0.00043 -0.00012
Li1 0.00301 0.00082 0.00613
Li2 0.00078 0.00161 0.00217
Li3 -0.00089 -0.00018 0.00070
Li4 -0.00070 0.00035 -0.00046
Li5 0.00026 0.00083 0.00275
Li6 -0.00066 -0.00103 -0.00061
Li7 -0.00057 -0.00086 -0.00044
Li8 0.00029 0.00039 -0.00014
Li9 0.00066 0.00089 0.00232
Li10 -0.00139 -0.00007 0.00047
Li11 -0.00016 -0.00020 0.00053
Li12 0.00056 0.00026 0.00093
Li13 0.00151 0.00080 0.00144
Li14 -0.00027 -0.00088 0.00088
Li15 0.00287 0.00054 0.00506
Li16 0.00013 -0.00023 0.00075
Li17 -0.00064 0.00003 -0.00052
Li18 0.00085 0.00007 0.00002
Li19 0.00047 -0.00104 -0.00080
Ag1 0.00043 0.00035 -0.00117
Ag2 0.00078 -0.00059 -0.00015
K1 0.00039 0.00028 -0.00104
K2 0.00001 -0.00009 -0.00100
Cl1 0.00014 0.00034 -0.00031
Cl2 -0.00244 0.00408 0.00130
Cl3 -0.00003 0.00025 -0.00039
Cl4 0.00001 0.00033 0.00012
Cl5 0.00123 0.00023 0.00027
Cl6 0.00014 -0.00011 0.00016
Cl7 -0.00020 0.00086 0.00044
Cl8 -0.00027 0.00019 -0.00089
Cl9 0.00043 0.00070 0.00082
Cl10 0.00090 -0.00044 0.00075
Cl11 -0.00102 -0.00006 -0.00041
Cl12 0.00438 0.00559 0.00424
Cl13 0.00033 -0.00031 0.00053
Cl14 0.00016 0.00051 0.00044
Cl15 0.00008 0.00124 0.00114
Cl16 -0.00190 0.00029 0.00805
Cl17 0.00057 -0.00014 0.00226
Cl18 0.00045 0.00030 0.00102
Cl19 -0.00055 -0.00276 0.00137
Cl20 -0.00091 0.00026 -0.00040
Cl21 0.00029 -0.00092 0.00025
Cl22 -0.00066 -0.00004 0.00009
Cl23 0.00355 -0.00092 0.00131
Cl24 -0.00118 -0.00081 -0.00027
Cl25 -0.01451 -0.01507 -0.04865
Cl26 -0.00132 0.00380 0.00170
Cl27 0.00173 -0.00109 -0.00046
Cl28 -0.00237 0.00182 0.01037
Cl29 0.00026 -0.00085 -0.00125
Cl30 0.00064 0.00079 -0.00070
Cl31 -0.00019 -0.00237 -0.00025
Cl32 0.00480 0.00441 0.00354

Cl25 moved by -0.00303 -0.00501 -0.01381
Na1 0.00096 -0.00015 0.00080
Na2 0.00000 -0.00018 0.00105
Na3 0.00034 -0.00019 0.00064
Na4 -0.00053 -0.00099 0.00151
Na5 0.00009 0.00054 -0.00054
Cu1 -0.00039 -0.00052 -0.00053
Cu2 -0.00019 0.00126 0.00026
Cu3 -0.00013 0.00063 0.00031
Cu4 -0.00062 -0.00029 0.00130
Li1 -0.00268 -0.00064 -0.00580
Li2 -0.00111 -0.00021 -0.00339
Li3 0.00130 -0.00040 -0.00192
Li4 -0.00162 0.00082 0.00010
Li5 -0.00087 -0.00003 -0.00375
Li6 -0.00047 0.00045 -0.00112
Li7 -0.00021 0.00023 -0.00145
Li8 0.00018 0.00000 -0.00239
Li9 -0.00060 -0.00119 -0.00420
Li10 0.00088 -0.00021 -0.00215
Li11 0.00046 -0.00057 0.00052
Li12 0.00034 -0.00011 -0.00139
Li13 -0.00217 -0.00064 -0.00268
Li14 -0.00002 0.00079 0.00010
Li15 -0.00232 -0.00045 -0.00616
Li16 0.00034 -0.00065 0.00189
Li17 0.00035 -0.00011 0.00213
Li18 -0.00024 0.00046 0.00059
Li19 0.00025 0.00116 0.00154
Ag1 -0.00061 -0.00107 0.00006
Ag2 -0.00112 -0.00037 0.00231
K1 -0.00065 0.00027 0.00092
K2 0.00057 -0.00038 0.00139
Cl1 0.00015 0.00007 -0.00044
Cl2 0.00285 -0.00443 -0.00066
Cl3 -0.00008 -0.00038 -0.00132
Cl4 -0.00034 -0.00016 0.00168
Cl5 0.00076 -0.00033 -0.00128
Cl6 0.00020 0.00002 0.00007
Cl7 0.00023 -0.00016 -0.00103
Cl8 -0.00049 -0.00030 0.00088
Cl9 -0.00002 -0.00021 -0.00142
Cl10 -0.00047 0.00041 -0.00097
Cl11 -0.00040 -0.00078 -0.00203
Cl12 -0.00610 -0.00516 -0.00422
Cl13 -0.00019 -0.00052 -0.00146
Cl14 -0.00006 0.00122 -0.00113
Cl15 0.00027 0.00054 0.00052
Cl16 0.00288 -0.00032 -0.00954
Cl17 0.00076 -0.00050 0.00185
Cl18 -0.00023 0.00070 -0.00012
Cl19 -0.00117 0.00316 0.00001
Cl20 -0.00026 0.00082 -0.00160
Cl21 0.00104 0.00021 0.00173
Cl22 -0.00022 0.00007 0.00008
Cl23 -0.00048 0.00082 0.00311
Cl24 -0.00094 -0.00057 -0.00141
Cl25 0.01461 0.01527 0.04909
Cl26 0.00302 -0.00452 0.00016
Cl27 -0.00280 0.00088 0.00183
Cl28 0.00148 -0.00093 -0.01085
Cl29 0.00081 0.00048 0.00072
Cl30 0.00056 -0.00116 0.00125
Cl31 -0.00061 0.00262 -0.00090
Cl32 -0.00427 -0.00415 -0.00251

Cl26 moved by 0.01500 -0.00002 0.00000
Na1 0.00025 0.00017 0.00042
Na2 -0.00005 -0.00027 0.00054
Na3 -0.00089 0.00001 -0.00067
Na4 -0.00031 -0.00012 0.00120
Na5 -0.00122 0.00031 -0.00042
Cu1 -0.00077 -0.00132 -0.00060
Cu2 0.00024 -0.00049 0.00434
Cu3 0.00063 0.00043 0.00027
Cu4 -0.00066 -0.00042 0.00042
Li1 -0.00070 0.00081 -0.00016
Li2 0.00274 0.00135 -0.00054
Li3 -0.00171 -0.00070 -0.00052
Li4 -0.00257 0.00154 0.00279
Li5 0.00504 -0.00062 -0.00230
Li6 -0.00275 -0.00024 -0.00035
Li7 0.00242 0.00063 -0.00089
Li8 -0.00016 0.00126 -0.00140
Li9 0.00000 -0.00048 -0.00089
Li10 -0.00018 -0.00069 -0.00075
Li11 -0.00034 -0.00025 -0.00007
Li12 0.00458 -0.00050 0.00226
Li13 -0.00088 0.00024 -0.00042
Li14 0.00052 -0.00042 0.00092
Li15 0.00138 -0.00012 -0.00029
Li16 0.00067 -0.00049 0.00129
Li17 0.00003 -0.00015 0.00076
Li18 0.00018 0.00035 0.00012
Li19 0.00024 0.00005 0.00040
Ag1 0.00014 -0.00094 -0.00053
Ag2 -0.00027 -0.00044 0.00117
K1 0.00052 -0.00001 0.00017
K2 0.00018 -0.00009 -0.00033
Cl1 0.00026 0.00009 0.00032
Cl2 0.00081 -0.00043 0.00022
Cl3 0.00014 -0.00005 -0.00100
Cl4 0.00810 -0.00252 0.00189
Cl5 0.00075 0.00010 -0.00039
Cl6 0.00041 0.00006 0.00043
Cl7 0.00010 0.00033 -0.00041
Cl8 -0.00108 -0.00183 0.00105
Cl9 0.00022 0.00026 -0.00021
Cl10 -0.00011 -0.00004 0.00022
Cl11 -0.00036 -0.00079 -0.00182
Cl12 -0.00129 0.00061 -0.00008
Cl13 0.00100 -0.00068 -0.00089
Cl14 0.00031 0.00082 0.00005
Cl15 0.00697 0.00950 0.00668
Cl16 0.00060 -0.00011 -0.00075
Cl17 0.00126 -0.00416 -0.00021
Cl18 0.00097 0.00059 -0.00007
Cl19 0.00021 -0.00017 0.00034
Cl20 -0.00049 0.00049 -0.00110
Cl21 -0.00019 0.00044 0.00074
Cl22 0.00559 0.00519 -0.00343
Cl23 0.00218 -0.00015 0.00219
Cl24 -0.00160 -0.00051 -0.00050
Cl25 0.00036 -0.00302 -0.00104
Cl26 -0.04312 -0.00335 -0.01057
Cl27 0.00229 0.00404 0.00417
Cl28 -0.00053 -0.00598 0.00240
Cl29 0.00154 -0.00035 -0.00055
Cl30 0.00545 0.00403 -0.00214
Cl31 -0.00157 0.00016 -0.00265
Cl32 0.00454 -0.00099 0.00120

Cl26 moved by -0.01500 0.00002 0.00000
Na1 0.00144 -0.00011 0.00007
Na2 0.00008 -0.00023 0.00048
Na3 0.00083 -0.00050 -0.00049
Na4 0.00011 -0.00031 0.00108
Na5 0.00104 -0.00029 0.00033
Cu1 -0.00027 0.00065 -0.00051
Cu2 0.00012 0.00013 -0.00558
Cu3 -0.00054 0.00058 -0.00057
Cu4 -0.00072 -0.00031 0.00076
Li1 0.00060 -0.00050 -0.00011
Li2 -0.00293 -0.00002 -0.00077
Li3 0.00212 0.00012 -0.00071
Li4 0.00007 -0.00033 -0.00305
Li5 -0.00511 0.00113 0.00096
Li6 0.00164 -0.00034 -0.00140
Li7 -0.00321 -0.00122 -0.00100
Li8 0.00062 -0.00087 -0.00113
Li9 0.00008 0.00028 -0.00099
Li10 -0.00033 0.00043 -0.00092
Li11 0.00064 -0.00051 0.00114
Li12 -0.00379 0.00070 -0.00301
Li13 0.00013 -0.00006 -0.00075
Li14 -0.00080 0.00033 0.00006
Li15 -0.00041 0.00007 -0.00023
Li16 -0.00021 -0.00038 0.00136
Li17 -0.00033 0.00008 0.00084
Li18 0.00043 0.00018 0.00049
Li19 0.00048 0.00006 0.00036
Ag1 -0.00033 0.00020 -0.00059
Ag2 -0.00006 -0.00053 0.00099
K1 -0.00080 0.00055 -0.00029
K2 0.00041 -0.00037 0.00071
Cl1 0.00003 0.00033 -0.00109
Cl2 -0.00043 0.00013 0.00042
Cl3 -0.00026 -0.00007 -0.00071
Cl4 -0.00867 0.00278 -0.00014
Cl5 0.00124 -0.00019 -0.00061
Cl6 -0.00007 -0.00015 -0.00020
Cl7 -0.00006 0.00038 -0.00019
Cl8 0.00034 0.00169 -0.00105
Cl9 0.00019 0.00023 -0.00040
Cl10 0.00056 0.00001 -0.00044
Cl11 -0.00103 -0.00006 -0.00066
Cl12 -0.00030 -0.00005 0.00019
Cl13 -0.00086 -0.00015 -0.00003
Cl14 -0.00022 0.00093 -0.00073
Cl15 -0.00656 -0.00761 -0.00492
Cl16 0.00031 0.00009 -0.00051
Cl17 0.00011 0.00351 0.00433
Cl18 -0.00077 0.00040 0.00098
Cl19 -0.00192 0.00056 0.00107
Cl20 -0.00069 0.00059 -0.00091
Cl21 0.00151 -0.00117 0.00126
Cl22 -0.00659 -0.00528 0.00371
Cl23 0.00092 0.00005 0.00225
Cl24 -0.00051 -0.00088 -0.00118
Cl25 -0.00030 0.00322 0.00156
Cl26 0.04472 0.00262 0.01266
Cl27 -0.00343 -0.00431 -0.00288
Cl28 -0.00035 0.00686 -0.00319
Cl29 -0.00045 -0.00001 -0.00001
Cl30 -0.00416 -0.00429 0.00263
Cl31 0.00074 0.00009 0.00152
Cl32 -0.00400 0.00113 -0.00022

Cl26 moved by 0.00396 0.01447 -0.00001
Na1 0.00133 -0.00029 -0.00009
Na2 0.00003 -0.00036 0.00058
Na3 -0.00039 0.00008 -0.00021
Na4 -0.00008 -0.00011 0.00107
Na5 -0.00060 0.00039 0.00037
Cu1 -0.00090 -0.00181 -0.00054
Cu2 -0.00018 -0.00160 -0.00117
Cu3 -0.00012 0.00059 -0.00129
Cu4 -0.00066 -0.00042 0.00085
Li1 0.00091 -0.00028 0.00002
Li2 0.00162 0.00712 -0.00053
Li3 -0.00079 0.00011 -0.00073
Li4 -0.00047 0.00301 -0.00030
Li5 0.00030 0.00319 -0.00055
Li6 -0.00150 0.00016 -0.00106
Li7 0.00059 0.00365 -0.00126
Li8 0.00118 -0.00035 -0.00123
Li9 -0.00037 -0.00199 -0.00096
Li10 -0.00070 -0.00205 -0.00092
Li11 -0.00032 -0.00015 -0.00041
Li12 0.00109 0.00231 -0.00003
Li13 0.00030 -0.00020 -0.00114
Li14 -0.00037 -0.00008 0.00170
Li15 0.00064 -0.00016 -0.00147
Li16 0.00021 -0.00034 0.00127
Li17 -0.00022 -0.00013 0.00079
Li18 0.00083 0.00017 0.00116
Li19 0.00035 -0.00008 0.00048
Ag1 -0.00052 -0.00200 -0.00055
Ag2 -0.00007 -0.00038 0.00095
K1 -0.00022 0.00016 0.00074
K2 0.00020 -0.00015 -0.00030
Cl1 0.00005 -0.00016 -0.00040
Cl2 0.00000 0.00057 0.00029
Cl3 -0.00003 -0.00007 -0.00114
Cl4 -0.00047 -0.00091 0.00092
Cl5 0.00108 -0.00006 -0.00089
Cl6 0.00032 0.00067 0.00016
Cl7 0.00004 0.00035 -0.00046
Cl8 -0.00227 0.00526 -0.00432
Cl9 0.00016 0.00007 -0.00043
Cl10 0.00010 -0.00004 0.00033
Cl11 -0.00092 -0.00107 -0.00100
Cl12 -0.00061 0.00108 0.00004
Cl13 0.00026 -0.00091 -0.00035
Cl14 0.00008 0.00123 -0.00049
Cl15 0.00681 0.00599 0.00659
Cl16 0.00040 0.00000 -0.00025
Cl17 -0.00254 0.00479 0.00595
Cl18 0.00027 0.00137 0.00027
Cl19 -0.00083 0.00107 0.00068
Cl20 -0.00068 0.00053 -0.00074
Cl21 0.00112 0.00154 0.00101
Cl22 0.00535 0.00310 -0.00315
Cl23 0.00150 0.00068 0.00223
Cl24 -0.00098 -0.00033 -0.00061
Cl25 -0.00287 0.00507 0.00280
Cl26 -0.01363 -0.04932 0.00030
Cl27 0.00413 0.00363 0.00521
Cl28 -0.00310 0.00741 -0.00526
Cl29 0.00074 -0.00060 -0.00014
Cl30 0.00584 0.00293 -0.00222
Cl31 -0.00064 -0.00106 -0.00075
Cl32 0.00022 -0.00082 0.00059

Cl26 moved by -0.00396 -0.01447 0.00001
Na1 0.00036 0.00035 0.00058
Na2 -0.00001 -0.00013 0.00043
Na3 0.00033 -0.00057 -0.00094
Na4 -0.00012 -0.00032 0.00120
Na5 0.00041 -0.00036 -0.00047
Cu1 -0.00014 0.00113 -0.00057
Cu2 0.00051 0.00129 -0.00046
Cu3 0.00021 0.00042 0.00098
Cu4 -0.00072 -0.00031 0.00032
Li1 -0.00103 0.00058 -0.00029
Li2 -0.00210 -0.00682 -0.00068
Li3 0.00122 -0.00071 -0.00051
Li4 -0.00186 -0.00184 -0.00006
Li5 -0.00096 -0.00250 -0.00043
Li6 0.00037 -0.00073 -0.00068
Li7 -0.00115 -0.00345 -0.00056
Li8 -0.00070 0.00075 -0.00130
Li9 0.00044 0.00180 -0.00092
Li10 0.00019 0.00177 -0.00074
Li11 0.00062 -0.00061 0.00148
Li12 -0.00015 -0.00218 -0.00038
Li13 -0.00105 0.00038 -0.00003
Li14 0.00008 -0.00001 -0.00072
Li15 0.00033 0.00010 0.00095
Li16 0.00025 -0.00054 0.00138
Li17 -0.00008 0.00006 0.00082
Li18 -0.00021 0.00036 -0.00054
Li19 0.00036 0.00019 0.00027
Ag1 0.00033 0.00128 -0.00057
Ag2 -0.00025 -0.00058 0.00121
K1 -0.00005 0.00038 -0.00085
K2 0.00039 -0.00032 0.00068
Cl1 0.00024 0.00058 -0.00036
Cl2 0.00037 -0.00088 0.00035
Cl3 -0.00009 -0.00006 -0.00057
Cl4 0.00017 0.00107 0.00089
Cl5 0.00092 -0.00004 -0.00012
Cl6 0.00002 -0.00075 0.00006
Cl7 -0.00001 0.00035 -0.00014
Cl8 0.00147 -0.00529 0.00422
Cl9 0.00025 0.00042 -0.00017
Cl10 0.00035 0.00001 -0.00055
Cl11 -0.00050 0.00023 -0.00146
Cl12 -0.00098 -0.00052 0.00008
Cl13 -0.00011 0.00007 -0.00058
Cl14 0.00002 0.00051 -0.00020
Cl15 -0.00638 -0.00420 -0.00482
Cl16 0.00051 -0.00002 -0.00101
Cl17 0.00382 -0.00536 -0.00177
Cl18 -0.00005 -0.00036 0.00063
Cl19 -0.00089 -0.00069 0.00074
Cl20 -0.00050 0.00055 -0.00126
Cl21 0.00019 -0.00226 0.00099
Cl22 -0.00634 -0.00311 0.00339
Cl23 0.00161 -0.00078 0.00221
Cl24 -0.00114 -0.00106 -0.00107
Cl25 0.00300 -0.00494 -0.00233
Cl26 0.01542 0.04875 0.00140
Cl27 -0.00532 -0.00389 -0.00395
Cl28 0.00231 -0.00658 0.00456
Cl29 0.00035 0.00026 -0.00042
Cl30 -0.00454 -0.00325 0.00272
Cl31 -0.00018 0.00132 -0.00039
Cl32 0.00019 0.00100 0.00037

Cl26 moved by 0.00303 0.00501 0.01381
Na1 0.00106 -0.00009 -0.00008
Na2 0.00003 -0.00037 -0.00018
Na3 -0.00030 -0.00011 -0.00067
Na4 0.00076 -0.00038 0.00001
Na5 -0.00031 0.00023 -0.00012
Cu1 -0.00046 -0.00066 -0.00008
Cu2 0.00109 -0.00121 0.01221
Cu3 0.00043 -0.00029 -0.00118
Cu4 -0.00064 -0.00028 -0.00020
Li1 -0.00027 0.00011 0.00150
Li2 0.00040 0.00147 0.00241
Li3 -0.00082 -0.00030 0.00070
Li4 0.00059 0.00112 0.00141
Li5 0.00029 0.00130 0.00231
Li6 -0.00186 0.00015 0.00076
Li7 0.00063 0.00269 0.00192
Li8 0.00009 0.00048 -0.00003
Li9 -0.00010 -0.00076 -0.00024
Li10 -0.00037 -0.00091 -0.00036
Li11 -0.00039 -0.00034 -0.00083
Li12 0.00256 0.00038 0.00498
Li13 0.00010 -0.00016 -0.00089
Li14 0.00043 0.00096 0.00015
Li15 0.00064 -0.00125 -0.00148
Li16 -0.00057 -0.00027 -0.00041
Li17 -0.00032 0.00000 -0.00031
Li18 0.00018 0.00048 -0.00026
Li19 0.00037 -0.00003 -0.00019
Ag1 -0.00007 -0.00120 -0.00046
Ag2 0.00042 -0.00046 0.00007
K1 0.00038 0.00055 -0.00067
K2 -0.00003 -0.00024 -0.00132
Cl1 0.00076 -0.00014 0.00074
Cl2 0.00014 0.00002 0.00037
Cl3 -0.00014 -0.00032 -0.00017
Cl4 0.00214 -0.00104 -0.00041
Cl5 0.00089 -0.00047 0.00041
Cl6 0.00053 0.00016 0.00109
Cl7 -0.00009 0.00021 0.00028
Cl8 -0.00008 -0.00319 0.00040
Cl9 0.00030 0.00005 0.00041
Cl10 0.00046 0.00050 0.00111
Cl11 -0.00120 -0.00021 0.00428
Cl12 -0.00090 0.00061 0.00045
Cl13 0.00024 -0.00070 -0.00032
Cl14 0.00032 0.00082 0.00105
Cl15 0.01210 0.01297 0.00778
Cl16 0.00022 0.00036 0.00021
Cl17 -0.00209 0.00467 0.00382
Cl18 0.00010 0.00084 0.00060
Cl19 -0.00008 0.00022 -0.00080
Cl20 -0.00082 0.00079 -0.00013
Cl21 0.00042 0.00044 -0.00038
Cl22 -0.00120 -0.00089 -0.00116
Cl23 0.00165 0.00016 0.00127
Cl24 -0.00142 -0.00036 0.00013
Cl25 -0.00223 0.00473 0.00087
Cl26 -0.01997 -0.01530 -0.05497
Cl27 0.00501 0.00565 0.00461
Cl28 0.00160 -0.00984 0.00237
Cl29 0.00043 -0.00014 -0.00016
Cl30 0.00021 -0.00101 -0.00099
Cl31 -0.00253 0.00016 0.00953
Cl32 0.00129 -0.00038 -0.00073

Cl26 moved by -0.00303 -0.00501 -0.01381
Na1 0.00063 0.00015 0.00057
Na2 0.00000 -0.00013 0.00120
Na3 0.00024 -0.00039 -0.00047
Na4 -0.00098 -0.00005 0.00227
Na5 0.00012 -0.00021 0.00001
Cu1 -0.00058 -0.00003 -0.00104
Cu2 -0.00010 0.00053 -0.01222
Cu3 -0.00034 0.00129 0.00088
Cu4 -0.00074 -0.00046 0.00138
Li1 0.00016 0.00018 -0.00177
Li2 -0.00063 -0.00017 -0.00370
Li3 0.00125 -0.00029 -0.00195
Li4 -0.00295 0.00007 -0.00175
Li5 -0.00083 -0.00063 -0.00336
Li6 0.00074 -0.00071 -0.00248
Li7 -0.00139 -0.00318 -0.00384
Li8 0.00038 -0.00008 -0.00250
Li9 0.00018 0.00058 -0.00164
Li10 -0.00015 0.00066 -0.00131
Li11 0.00069 -0.00043 0.00191
Li12 -0.00207 -0.00008 -0.00601
Li13 -0.00085 0.00034 -0.00028
Li14 -0.00072 -0.00106 0.00082
Li15 0.00033 0.00121 0.00096
Li16 0.00104 -0.00061 0.00307
Li17 0.00001 -0.00007 0.00192
Li18 0.00044 0.00005 0.00087
Li19 0.00035 0.00014 0.00094
Ag1 -0.00012 0.00046 -0.00065
Ag2 -0.00074 -0.00051 0.00209
K1 -0.00065 -0.00001 0.00056
K2 0.00062 -0.00021 0.00170
Cl1 -0.00048 0.00057 -0.00150
Cl2 0.00023 -0.00033 0.00028
Cl3 0.00003 0.00020 -0.00154
Cl4 -0.00245 0.00121 0.00222
Cl5 0.00111 0.00038 -0.00142
Cl6 -0.00019 -0.00025 -0.00086
Cl7 0.00012 0.00049 -0.00088
Cl8 -0.00067 0.00305 -0.00038
Cl9 0.00011 0.00044 -0.00103
Cl10 -0.00002 -0.00053 -0.00134
Cl11 -0.00025 -0.00061 -0.00656
Cl12 -0.00069 -0.00006 -0.00034
Cl13 -0.00010 -0.00015 -0.00061
Cl14 -0.00022 0.00093 -0.00174
Cl15 -0.01145 -0.01091 -0.00595
Cl16 0.00070 -0.00039 -0.00148
Cl17 0.00338 -0.00523 0.00033
Cl18 0.00011 0.00018 0.00030
Cl19 -0.00163 0.00017 0.00221
Cl20 -0.00036 0.00029 -0.00189
Cl21 0.00089 -0.00116 0.00238
Cl22 0.00035 0.00095 0.00132
Cl23 0.00145 -0.00026 0.00317
Cl24 -0.00071 -0.00103 -0.00181
Cl25 0.00234 -0.00458 -0.00035
Cl26 0.02121 0.01456 0.05596
Cl27 -0.00627 -0.00600 -0.00335
Cl28 -0.00243 0.01063 -0.00316
Cl29 0.00066 -0.00020 -0.00039
Cl30 0.00097 0.00061 0.00157
Cl31 0.00179 0.00010 -0.01099
Cl32 -0.00088 0.00056 0.00169

Cl27 moved by 0.01500 -0.00002 0.00000
Na1 0.00072 0.00003 0.00025
Na2 -0.00004 -0.00022 0.00042
Na3 -0.00024 -0.00018 -0.00041
Na4 -0.00119 0.00012 0.00068
Na5 -0.00045 0.00115 -0.00028
Cu1 0.00035 -0.00081 0.00016
Cu2 -0.00023 -0.00012 -0.00159
Cu3 0.00026 0.00042 -0.00021
Cu4 -0.00071 -0.00034 0.00054
Li1 -0.00158 0.00048 -0.00066
Li2 0.00253 0.00074 -0.00095
Li3 0.00576 -0.00120 -0.00233
Li4 -0.00032 0.00057 -0.00013
Li5 -0.00253 -0.00004 -0.00017
Li6 -0.00109 -0.00003 -0.00065
Li7 -0.00038 -0.00095 -0.00086
Li8 0.00028 -0.00024 -0.00133
Li9 -0.00034 0.00100 -0.00118
Li10 0.00297 -0.00026 -0.00072
Li11 0.00317 -0.00034 0.00016
Li12 0.00335 -0.00079 -0.00016
Li13 -0.00248 -0.00054 -0.00030
Li14 -0.00005 -0.00035 0.00039
Li15 0.00110 0.00047 0.00118
Li16 0.00090 -0.00090 0.00176
Li17 0.00075 0.00002 0.00083
Li18 0.00032 -0.00021 0.00043
Li19 -0.00015 0.00022 0.00060
Ag1 -0.00021 -0.00027 -0.00067
Ag2 -0.00047 -0.00043 0.00065
K1 0.00015 0.00021 -0.00012
K2 0.00009 -0.00018 0.00038
Cl1 -0.00065 -0.00093 0.00048
Cl2 0.00088 -0.00040 0.00033
Cl3 0.00046 -0.00036 -0.00092
Cl4 -0.00010 -0.00265 -0.00034
Cl5 0.00052 0.00028 -0.00064
Cl6 0.00181 0.00295 0.00321
Cl7 0.00027 0.00043 -0.00016
Cl8 -0.00093 0.00067 -0.00001
Cl9 0.00033 0.00014 -0.00038
Cl10 -0.00107 -0.00021 -0.00344
Cl11 -0.00103 -0.00042 -0.00099
Cl12 -0.00050 -0.00270 -0.00132
Cl13 0.00019 -0.00051 -0.00061
Cl14 0.00016 0.00087 -0.00043
Cl15 0.00062 0.00112 0.00111
Cl16 0.00154 -0.00008 -0.00104
Cl17 0.00022 -0.00008 0.00201
Cl18 0.00018 0.00057 0.00014
Cl19 -0.00012 -0.00008 0.00060
Cl20 -0.00058 0.00050 -0.00050
Cl21 -0.00014 -0.00165 0.00204
Cl22 -0.00175 -0.00003 -0.00204
Cl23 0.00640 0.00392 -0.00060
Cl24 -0.00127 -0.00053 -0.00081
Cl25 0.00836 -0.00214 0.00174
Cl26 0.00374 0.00376 0.00496
Cl27 -0.04317 -0.00035 0.00247
Cl28 -0.00012 0.00033 0.00023
Cl29 0.00940 -0.00228 0.00190
Cl30 0.00121 -0.00042 0.00035
Cl31 0.00342 0.00324 -0.00289
Cl32 0.00147 -0.00008 -0.00010

Cl27 moved by -0.01500 0.00002 0.00000
Na1 0.00097 0.00003 0.00024
Na2 0.00006 -0.00027 0.00059
Na3 0.00017 -0.00031 -0.00074
Na4 0.00099 -0.00055 0.00161
Na5 0.00025 -0.00114 0.00017
Cu1 -0.00140 0.00012 -0.00128
Cu2 0.00059 -0.00021 0.00011
Cu3 -0.00017 0.00059 -0.00010
Cu4 -0.00067 -0.00039 0.00064
Li1 0.00146 -0.00017 0.00038
Li2 -0.00261 0.00059 -0.00014
Li3 -0.00592 0.00080 0.00155
Li4 -0.00200 0.00061 -0.00024
Li5 0.00190 0.00071 -0.00084
Li6 -0.00004 -0.00055 -0.00109
Li7 -0.00041 0.00032 -0.00103
Li8 0.00020 0.00065 -0.00120
Li9 0.00043 -0.00118 -0.00070
Li10 -0.00349 -0.00007 -0.00094
Li11 -0.00299 -0.00040 0.00070
Li12 -0.00243 0.00098 -0.00031
Li13 0.00173 0.00073 -0.00086
Li14 -0.00024 0.00024 0.00059
Li15 0.00018 -0.00061 -0.00192
Li16 -0.00042 0.00003 0.00089
Li17 -0.00106 -0.00010 0.00077
Li18 0.00029 0.00074 0.00019
Li19 0.00087 -0.00011 0.00015
Ag1 0.00003 -0.00045 -0.00044
Ag2 0.00015 -0.00054 0.00151
K1 -0.00041 0.00034 0.00001
K2 0.00050 -0.00028 0.00000
Cl1 0.00095 0.00133 -0.00122
Cl2 -0.00051 0.00009 0.00031
Cl3 -0.00058 0.00024 -0.00079
Cl4 -0.00021 0.00282 0.00214
Cl5 0.00147 -0.00037 -0.00037
Cl6 -0.00148 -0.00307 -0.00301
Cl7 -0.00023 0.00027 -0.00044
Cl8 0.00017 -0.00078 0.00000
Cl9 0.00008 0.00035 -0.00022
Cl10 0.00147 0.00019 0.00331
Cl11 -0.00039 -0.00042 -0.00145
Cl12 -0.00112 0.00326 0.00143
Cl13 -0.00004 -0.00034 -0.00032
Cl14 -0.00007 0.00087 -0.00026
Cl15 -0.00027 0.00065 0.00056
Cl16 -0.00063 0.00005 -0.00023
Cl17 0.00112 -0.00057 0.00211
Cl18 0.00004 0.00044 0.00076
Cl19 -0.00160 0.00046 0.00082
Cl20 -0.00060 0.00057 -0.00151
Cl21 0.00144 0.00095 -0.00007
Cl22 0.00089 0.00005 0.00214
Cl23 -0.00338 -0.00411 0.00510
Cl24 -0.00085 -0.00086 -0.00086
Cl25 -0.00808 0.00227 -0.00117
Cl26 -0.00199 -0.00447 -0.00304
Cl27 0.04235 0.00005 -0.00136
Cl28 -0.00072 0.00053 -0.00100
Cl29 -0.00852 0.00199 -0.00253
Cl30 0.00000 0.00005 0.00020
Cl31 -0.00418 -0.00292 0.00166
Cl32 -0.00104 0.00026 0.00107

Cl27 moved by 0.00396 0.01447 -0.00001
Na1 0.00081 -0.00015 0.00029
Na2 0.00038 -0.00032 0.00121
Na3 -0.00001 -0.00007 -0.00067
Na4 -0.00058 0.00008 0.00155
Na5 0.00089 -0.00054 0.00022
Cu1 -0.00055 0.00007 0.00050
Cu2 -0.00044 0.00010 -0.00197
Cu3 0.00005 0.00045 -0.00020
Cu4 -0.00071 -0.00048 0.00065
Li1 -0.00083 0.00065 0.00037
Li2 0.00069 0.00358 -0.00054
Li3 0.00099 0.00276 -0.00073
Li4 -0.00105 0.00054 -0.00137
Li5 -0.00134 0.00075 -0.00065
Li6 0.00016 -0.00043 -0.00135
Li7 -0.00070 -0.00199 -0.00102
Li8 -0.00016 -0.00168 -0.00122
Li9 0.00086 -0.00055 -0.00057
Li10 0.00038 0.00164 -0.00056
Li11 0.00103 0.00279 0.00072
Li12 0.00020 0.00000 -0.00032
Li13 -0.00133 0.00049 -0.00085
Li14 -0.00053 -0.00174 0.00051
Li15 0.00116 0.00298 -0.00030
Li16 -0.00002 -0.00030 0.00256
Li17 0.00006 -0.00005 -0.00035
Li18 -0.00008 -0.00146 0.00027
Li19 0.00098 -0.00015 -0.00015
Ag1 0.00052 -0.00059 0.00023
Ag2 -0.00052 -0.00035 0.00031
K1 -0.00007 0.00035 0.00000
K2 0.00029 -0.00018 0.00013
Cl1 -0.00094 0.00398 -0.00420
Cl2 0.00015 0.00059 0.00029
Cl3 -0.00017 0.00061 -0.00089
Cl4 -0.00272 0.00476 0.00365
Cl5 0.00121 0.00078 -0.00052
Cl6 0.00340 0.00270 0.00424
Cl7 0.00019 0.00099 -0.00026
Cl8 0.00017 0.00222 -0.00002
Cl9 0.00020 0.00030 -0.00004
Cl10 -0.00029 -0.00196 -0.00008
Cl11 -0.00079 -0.00045 -0.00088
Cl12 -0.00356 0.00466 0.00266
Cl13 0.00006 -0.00046 -0.00011
Cl14 0.00012 0.00091 -0.00047
Cl15 0.00067 0.00184 0.00112
Cl16 0.00054 -0.00048 -0.00056
Cl17 0.00084 0.00039 0.00220
Cl18 0.00006 0.00044 0.00020
Cl19 -0.00089 0.00097 0.00067
Cl20 -0.00066 0.00019 -0.00102
Cl21 -0.00073 0.00342 -0.00355
Cl22 -0.00095 -0.00151 0.00077
Cl23 0.00657 0.00266 -0.00057
Cl24 -0.00093 -0.00072 -0.00132
Cl25 -0.00008 -0.00105 0.00032
Cl26 0.00570 0.00338 0.00629
Cl27 -0.01207 -0.03597 -0.00182
Cl28 -0.00043 -0.00022 -0.00028
Cl29 0.00043 -0.00153 -0.00027
Cl30 0.00060 0.00066 0.00016
Cl31 0.00354 0.00220 -0.00293
Cl32 0.00023 -0.00053 0.00056

Cl27 moved by -0.00396 -0.01447 0.00001
Na1 0.00088 0.00021 0.00020
Na2 -0.00035 -0.00017 -0.00019
Na3 -0.00006 -0.00042 -0.00048
Na4 0.00036 -0.00050 0.00072
Na5 -0.00108 0.00056 -0.00033
Cu1 -0.00050 -0.00077 -0.00162
Cu2 0.00080 -0.00041 0.00048
Cu3 0.00004 0.00056 -0.00010
Cu4 -0.00067 -0.00025 0.00053
Li1 0.00072 -0.00035 -0.00063
Li2 -0.00090 -0.00222 -0.00076
Li3 -0.00054 -0.00336 -0.00052
Li4 -0.00127 0.00064 0.00100
Li5 0.00070 -0.00006 -0.00035
Li6 -0.00128 -0.00014 -0.00039
Li7 -0.00009 0.00136 -0.00087
Li8 0.00064 0.00208 -0.00131
Li9 -0.00078 0.00035 -0.00131
Li10 -0.00113 -0.00272 -0.00114
Li11 -0.00072 -0.00355 0.00036
Li12 0.00087 0.00077 -0.00017
Li13 0.00059 -0.00032 -0.00032
Li14 0.00024 0.00165 0.00047
Li15 -0.00018 -0.00303 -0.00022
Li16 0.00048 -0.00056 0.00010
Li17 -0.00037 -0.00003 0.00196
Li18 0.00069 0.00199 0.00034
Li19 -0.00026 0.00026 0.00091
Ag1 -0.00071 -0.00013 -0.00135
Ag2 0.00020 -0.00063 0.00185
K1 -0.00020 0.00019 -0.00011
K2 0.00030 -0.00028 0.00024
Cl1 0.00120 -0.00351 0.00338
Cl2 0.00022 -0.00089 0.00035
Cl3 0.00005 -0.00074 -0.00082
Cl4 0.00234 -0.00452 -0.00180
Cl5 0.00079 -0.00087 -0.00049
Cl6 -0.00311 -0.00281 -0.00407
Cl7 -0.00016 -0.00028 -0.00034
Cl8 -0.00093 -0.00233 0.00001
Cl9 0.00021 0.00019 -0.00056
Cl10 0.00072 0.00194 -0.00007
Cl11 -0.00063 -0.00039 -0.00155
Cl12 0.00202 -0.00417 -0.00259
Cl13 0.00008 -0.00039 -0.00082
Cl14 -0.00003 0.00082 -0.00022
Cl15 -0.00031 -0.00007 0.00055
Cl16 0.00037 0.00046 -0.00070
Cl17 0.00049 -0.00104 0.00191
Cl18 0.00015 0.00056 0.00070
Cl19 -0.00083 -0.00058 0.00074
Cl20 -0.00051 0.00088 -0.00099
Cl21 0.00207 -0.00420 0.00563
Cl22 0.00008 0.00154 -0.00065
Cl23 -0.00356 -0.00279 0.00506
Cl24 -0.00119 -0.00067 -0.00035
Cl25 0.00011 0.00126 0.00020
Cl26 -0.00388 -0.00410 -0.00432
Cl27 0.01097 0.03596 0.00316
Cl28 -0.00041 0.00108 -0.00050
Cl29 0.00071 0.00116 -0.00027
Cl30 0.00060 -0.00103 0.00039
Cl31 -0.00429 -0.00192 0.00171
Cl32 0.00021 0.00070 0.00040

Cl27 moved by 0.00303 0.00501 0.01381
Na1 0.00085 0.00008 -0.00027
Na2 -0.00009 -0.00010 -0.00009
Na3 0.00066 -0.00039 -0.00148
Na4 -0.00025 0.00000 0.00089
Na5 0.00003 0.00026 0.00090
Cu1 0.00028 0.00093 -0.00047
Cu2 -0.00013 -0.00022 -0.00217
Cu3 0.00011 0.00043 -0.00100
Cu4 -0.00066 -0.00045 0.00025
Li1 -0.00027 0.00036 -0.00002
Li2 0.00071 0.00163 0.00247
Li3 -0.00128 0.00131 0.00360
Li4 -0.00107 -0.00061 -0.00114
Li5 -0.00133 0.00041 0.00083
Li6 -0.00013 -0.00045 -0.00107
Li7 -0.00050 -0.00100 -0.00058
Li8 -0.00002 -0.00039 -0.00078
Li9 0.00026 0.00006 0.00013
Li10 0.00029 0.00062 0.00231
Li11 0.00086 0.00075 0.00354
Li12 0.00069 0.00005 0.00280
Li13 -0.00137 -0.00002 0.00054
Li14 -0.00034 -0.00060 0.00094
Li15 0.00169 0.00076 0.00227
Li16 0.00071 0.00062 0.00099
Li17 0.00000 -0.00129 -0.00027
Li18 0.00014 -0.00040 0.00066
Li19 0.00078 -0.00016 0.00006
Ag1 -0.00019 -0.00022 -0.00130
Ag2 -0.00051 -0.00051 -0.00024
K1 -0.00041 0.00046 -0.00127
K2 0.00073 -0.00027 -0.00090
Cl1 0.00024 -0.00206 0.00007
Cl2 0.00030 0.00002 -0.00047
Cl3 -0.00006 0.00008 -0.00067
Cl4 -0.00190 0.00377 0.00169
Cl5 0.00083 0.00031 -0.00011
Cl6 0.00407 0.00414 0.00379
Cl7 0.00024 0.00063 0.00052
Cl8 -0.00025 0.00079 -0.00094
Cl9 0.00008 0.00054 0.00037
Cl10 -0.00324 0.00037 0.01226
Cl11 -0.00062 -0.00005 -0.00008
Cl12 -0.00283 0.00396 0.00081
Cl13 -0.00014 -0.00003 0.00043
Cl14 0.00002 0.00074 0.00015
Cl15 0.00063 0.00131 0.00155
Cl16 0.00015 0.00006 -0.00059
Cl17 0.00061 -0.00011 0.00257
Cl18 -0.00024 0.00013 0.00096
Cl19 -0.00085 0.00037 0.00069
Cl20 -0.00037 0.00035 -0.00008
Cl21 0.00085 -0.00309 0.00186
Cl22 -0.00283 0.00047 0.01073
Cl23 0.00163 -0.00042 0.00098
Cl24 -0.00111 -0.00112 0.00008
Cl25 0.00216 -0.00080 -0.00089
Cl26 0.00616 0.00492 0.00526
Cl27 -0.00751 -0.01547 -0.04851
Cl28 0.00013 0.00014 0.00038
Cl29 0.00376 -0.00136 -0.00110
Cl30 0.00068 0.00010 -0.00052
Cl31 -0.00063 -0.00044 -0.00158
Cl32 -0.00019 0.00010 0.00028

Cl27 moved by -0.00303 -0.00501 -0.01381
Na1 0.00084 -0.00001 0.00077
Na2 0.00012 -0.00040 0.00110
Na3 -0.00072 -0.00010 0.00033
Na4 0.00005 -0.00043 0.00137
Na5 -0.00022 -0.00023 -0.00100
Cu1 -0.00131 -0.00160 -0.00064
Cu2 0.00049 -0.00010 0.00069
Cu3 -0.00001 0.00057 0.00070
Cu4 -0.00072 -0.00028 0.00092
Li1 0.00015 -0.00005 -0.00023
Li2 -0.00060 -0.00035 -0.00333
Li3 0.00154 -0.00188 -0.00477
Li4 -0.00125 0.00177 0.00078
Li5 0.00070 0.00028 -0.00182
Li6 -0.00099 -0.00013 -0.00066
Li7 -0.00029 0.00036 -0.00131
Li8 0.00049 0.00078 -0.00175
Li9 -0.00018 -0.00026 -0.00201
Li10 -0.00084 -0.00101 -0.00396
Li11 -0.00088 -0.00143 -0.00298
Li12 0.00023 0.00017 -0.00327
Li13 0.00063 0.00019 -0.00172
Li14 0.00005 0.00051 0.00004
Li15 -0.00063 -0.00084 -0.00285
Li16 -0.00024 -0.00150 0.00165
Li17 -0.00031 0.00123 0.00187
Li18 0.00047 0.00094 -0.00005
Li19 -0.00006 0.00028 0.00068
Ag1 0.00001 -0.00050 0.00019
Ag2 0.00020 -0.00046 0.00240
K1 0.00013 0.00009 0.00115
K2 -0.00015 -0.00019 0.00128
Cl1 0.00006 0.00247 -0.00081
Cl2 0.00007 -0.00032 0.00112
Cl3 -0.00005 -0.00021 -0.00103
Cl4 0.00154 -0.00355 0.00011
Cl5 0.00117 -0.00041 -0.00089
Cl6 -0.00382 -0.00432 -0.00365
Cl7 -0.00021 0.00006 -0.00111
Cl8 -0.00051 -0.00091 0.00093
Cl9 0.00033 -0.00005 -0.00097
Cl10 0.00378 -0.00040 -0.01282
Cl11 -0.00079 -0.00078 -0.00236
Cl12 0.00126 -0.00344 -0.00069
Cl13 0.00028 -0.00080 -0.00137
Cl14 0.00007 0.00100 -0.00084
Cl15 -0.00027 0.00047 0.00011
Cl16 0.00076 -0.00008 -0.00067
Cl17 0.00073 -0.00054 0.00154
Cl18 0.00045 0.00087 -0.00006
Cl19 -0.00086 0.00002 0.00072
Cl20 -0.00081 0.00073 -0.00193
Cl21 0.00046 0.00237 0.00011
Cl22 0.00187 -0.00042 -0.01025
Cl23 0.00150 0.00035 0.00344
Cl24 -0.00101 -0.00026 -0.00177
Cl25 -0.00212 0.00101 0.00140
Cl26 -0.00429 -0.00556 -0.00331
Cl27 0.00641 0.01524 0.04995
Cl28 -0.00096 0.00071 -0.00116
Cl29 -0.00263 0.00101 0.00057
Cl30 0.00053 -0.00047 0.00107
Cl31 -0.00021 0.00068 0.00042
Cl32 0.00062 0.00007 0.00067

Cl28 moved by 0.01500 -0.00002 0.00000
Na1 0.00060 0.00064 -0.00002
Na2 -0.00042 -0.00022 0.00034
Na3 -0.00233 -0.00091 -0.00130
Na4 -0.00011 -0.00019 0.00121
Na5 -0.00022 -0.00008 0.00010
Cu1 -0.00189 -0.00101 -0.00019
Cu2 0.00267 -0.00416 -0.00015
Cu3 -0.00017 0.00082 -0.00037
Cu4 -0.00040 -0.00018 0.00012
Li1 0.00731 -0.00148 -0.00470
Li2 0.00377 0.00059 -0.00037
Li3 -0.00145 0.00020 -0.00072
Li4 -0.00152 0.00140 -0.00034
Li5 0.00069 -0.00014 0.00017
Li6 -0.00070 -0.00114 -0.00109
Li7 -0.00011 -0.00061 -0.00077
Li8 -0.00012 0.00034 -0.00117
Li9 0.00052 -0.00007 -0.00090
Li10 -0.00063 -0.00006 -0.00121
Li11 -0.00008 -0.00031 0.00055
Li12 0.00015 0.00018 -0.00046
Li13 -0.00051 0.00023 -0.00037
Li14 0.00011 -0.00007 0.00053
Li15 0.00086 -0.00017 -0.00009
Li16 0.00040 -0.00051 0.00151
Li17 0.00038 -0.00017 0.00084
Li18 0.00021 0.00029 0.00043
Li19 -0.00006 0.00014 0.00017
Ag1 0.00146 -0.00008 -0.00094
Ag2 -0.00061 -0.00029 0.00127
K1 0.01367 -0.00062 -0.01088
K2 0.00043 -0.00057 0.00014
Cl1 0.00026 0.00020 -0.00048
Cl2 0.00031 -0.00021 0.00015
Cl3 0.00002 -0.00014 -0.00080
Cl4 0.00067 0.00013 0.00080
Cl5 0.00048 0.00000 -0.00082
Cl6 0.00026 -0.00009 -0.00008
Cl7 0.00094 0.00015 -0.00079
Cl8 -0.00014 -0.00011 0.00020
Cl9 0.00098 0.00175 0.00242
Cl10 0.00003 0.00011 -0.00017
Cl11 0.00077 -0.00285 -0.00418
Cl12 -0.00107 0.00028 0.00026
Cl13 0.00063 -0.00057 -0.00024
Cl14 -0.00068 0.00005 -0.00040
Cl15 0.00015 0.00301 0.00070
Cl16 0.00062 0.00001 -0.00075
Cl17 0.00101 -0.00050 0.00209
Cl18 0.00274 -0.00021 0.00097
Cl19 -0.00141 -0.00156 0.00029
Cl20 -0.00027 0.00025 -0.00120
Cl21 0.00283 0.00195 0.00340
Cl22 0.00482 -0.00111 0.00107
Cl23 0.00264 -0.00044 0.00190
Cl24 -0.00051 -0.00016 -0.00131
Cl25 -0.00136 -0.00004 -0.00144
Cl26 0.00081 -0.00320 0.00420
Cl27 -0.00026 -0.00019 0.00123
Cl28 -0.04595 0.00585 0.01801
Cl29 0.00074 -0.00027 -0.00079
Cl30 0.00014 0.00012 0.00011
Cl31 -0.00062 0.00024 -0.00050
Cl32 0.00854 0.00569 -0.00512

Cl28 moved by -0.01500 0.00002 0.00000
Na1 0.00110 -0.00057 0.00051
Na2 0.00045 -0.00027 0.00067
Na3 0.00226 0.00040 0.00013
Na4 -0.00009 -0.00024 0.00107
Na5 0.00004 0.00010 -0.00020
Cu1 0.00086 0.00034 -0.00092
Cu2 -0.00231 0.00365 -0.00136
Cu3 0.00026 0.00020 0.00007
Cu4 -0.00097 -0.00056 0.00105
Li1 -0.00695 0.00155 0.00396
Li2 -0.00419 0.00080 -0.00122
Li3 0.00187 -0.00079 -0.00050
Li4 -0.00082 -0.00024 -0.00002
Li5 -0.00131 0.00082 -0.00116
Li6 -0.00042 0.00056 -0.00065
Li7 -0.00067 -0.00001 -0.00112
Li8 0.00060 0.00005 -0.00136
Li9 -0.00044 -0.00013 -0.00098
Li10 0.00011 -0.00021 -0.00045
Li11 0.00038 -0.00045 0.00052
Li12 0.00074 -0.00003 -0.00001
Li13 -0.00023 -0.00005 -0.00079
Li14 -0.00040 -0.00002 0.00045
Li15 0.00011 0.00013 -0.00044
Li16 0.00006 -0.00037 0.00114
Li17 -0.00068 0.00010 0.00077
Li18 0.00040 0.00024 0.00019
Li19 0.00078 -0.00003 0.00058
Ag1 -0.00162 -0.00066 -0.00018
Ag2 0.00028 -0.00068 0.00089
K1 -0.01453 0.00119 0.01139
K2 0.00016 0.00011 0.00025
Cl1 0.00003 0.00022 -0.00028
Cl2 0.00005 -0.00009 0.00050
Cl3 -0.00014 0.00001 -0.00091
Cl4 -0.00099 0.00005 0.00100
Cl5 0.00153 -0.00010 -0.00018
Cl6 0.00009 0.00001 0.00031
Cl7 -0.00092 0.00056 0.00021
Cl8 -0.00062 -0.00001 -0.00021
Cl9 -0.00058 -0.00125 -0.00299
Cl10 0.00041 -0.00014 -0.00005
Cl11 -0.00214 0.00197 0.00171
Cl12 -0.00052 0.00027 -0.00014
Cl13 -0.00048 -0.00027 -0.00068
Cl14 0.00077 0.00170 -0.00030
Cl15 0.00022 -0.00122 0.00096
Cl16 0.00029 -0.00003 -0.00051
Cl17 0.00033 -0.00015 0.00202
Cl18 -0.00248 0.00118 -0.00006
Cl19 -0.00032 0.00194 0.00113
Cl20 -0.00091 0.00082 -0.00081
Cl21 -0.00154 -0.00270 -0.00143
Cl22 -0.00584 0.00118 -0.00091
Cl23 0.00047 0.00034 0.00253
Cl24 -0.00161 -0.00124 -0.00036
Cl25 0.00141 0.00025 0.00202
Cl26 0.00098 0.00238 -0.00227
Cl27 -0.00085 -0.00001 0.00011
Cl28 0.04528 -0.00471 -0.01854
Cl29 0.00035 -0.00008 0.00023
Cl30 0.00106 -0.00049 0.00044
Cl31 -0.00019 0.00001 -0.00067
Cl32 -0.00795 -0.00536 0.00594

Cl28 moved by 0.00396 0.01447 -0.00001
Na1 0.00184 -0.00066 0.00070
Na2 -0.00018 -0.00014 0.00079
Na3 -0.00141 0.00012 -0.00118
Na4 0.00024 -0.00044 0.00179
Na5 -0.00013 -0.00026 0.00009
Cu1 -0.00136 0.00024 -0.00050
Cu2 0.00583 0.03084 0.00348
Cu3 -0.00022 -0.00064 0.00025
Cu4 -0.00046 0.00065 0.00070
Li1 0.00051 0.00346 0.00016
Li2 0.00046 0.00414 -0.00093
Li3 -0.00090 0.00043 -0.00004
Li4 -0.00023 0.00024 -0.00037
Li5 -0.00055 0.00061 0.00096
Li6 -0.00096 -0.00248 -0.00101
Li7 -0.00086 -0.00234 -0.00120
Li8 0.00127 -0.00033 -0.00191
Li9 -0.00010 -0.00035 -0.00225
Li10 -0.00071 0.00001 -0.00189
Li11 0.00003 -0.00043 0.00054
Li12 0.00138 0.00004 0.00114
Li13 -0.00017 0.00027 -0.00086
Li14 -0.00020 -0.00017 0.00063
Li15 0.00034 0.00012 -0.00046
Li16 0.00013 -0.00049 0.00205
Li17 -0.00008 0.00005 0.00006
Li18 0.00038 0.00032 0.00028
Li19 -0.00002 0.00018 -0.00025
Ag1 0.00019 -0.00108 -0.00117
Ag2 0.00058 -0.00064 0.00059
K1 0.00342 0.00089 -0.00275
K2 -0.00005 -0.00147 0.00023
Cl1 0.00016 0.00026 -0.00061
Cl2 0.00007 -0.00009 0.00078
Cl3 -0.00018 -0.00034 -0.00096
Cl4 -0.00039 0.00111 0.00094
Cl5 0.00097 -0.00043 -0.00067
Cl6 0.00017 -0.00013 0.00041
Cl7 0.00017 -0.00008 -0.00028
Cl8 -0.00027 0.00096 -0.00010
Cl9 0.00170 0.00033 0.00340
Cl10 0.00036 0.00036 -0.00007
Cl11 -0.00607 0.00655 0.00420
Cl12 -0.00083 0.00032 0.00056
Cl13 -0.00004 0.00023 -0.00060
Cl14 -0.00188 0.00327 -0.00504
Cl15 -0.00116 0.00212 0.00086
Cl16 0.00046 0.00015 -0.00046
Cl17 0.00049 0.00062 0.00184
Cl18 -0.00017 0.00002 0.00047
Cl19 -0.00461 0.00552 0.00442
Cl20 -0.00099 0.00162 -0.00083
Cl21 0.00552 0.00171 0.00565
Cl22 -0.00015 -0.00137 0.00018
Cl23 0.00170 -0.00069 0.00257
Cl24 0.00028 0.00009 -0.00228
Cl25 -0.00050 -0.00143 0.00185
Cl26 -0.00539 0.00761 -0.01082
Cl27 -0.00057 -0.00074 0.00077
Cl28 -0.00733 -0.06121 0.00328
Cl29 0.00055 -0.00035 -0.00073
Cl30 0.00091 0.00076 0.00029
Cl31 -0.00023 0.00003 -0.00132
Cl32 0.00926 0.00249 -0.00531

Cl28 moved by -0.00396 -0.01447 0.00001
Na1 -0.00017 0.00073 -0.00021
Na2 0.00021 -0.00036 0.00023
Na3 0.00135 -0.00061 0.00004
Na4 -0.00045 0.00001 0.00048
Na5 -0.00006 0.00028 -0.00020
Cu1 0.00033 -0.00094 -0.00063
Cu2 -0.00558 -0.02748 -0.00473
Cu3 0.00031 0.00167 -0.00055
Cu4 -0.00092 -0.00139 0.00046
Li1 -0.00065 -0.00315 -0.00039
Li2 -0.00067 -0.00280 -0.00037
Li3 0.00132 -0.00102 -0.00120
Li4 -0.00211 0.00094 0.00000
Li5 -0.00007 0.00008 -0.00197
Li6 -0.00015 0.00191 -0.00074
Li7 0.00008 0.00174 -0.00070
Li8 -0.00082 0.00073 -0.00061
Li9 0.00018 0.00015 0.00038
Li10 0.00020 -0.00028 0.00024
Li11 0.00026 -0.00033 0.00053
Li12 -0.00048 0.00010 -0.00161
Li13 -0.00057 -0.00009 -0.00031
Li14 -0.00009 0.00008 0.00035
Li15 0.00062 -0.00017 -0.00007
Li16 0.00034 -0.00038 0.00059
Li17 -0.00022 -0.00013 0.00155
Li18 0.00023 0.00021 0.00033
Li19 0.00073 -0.00006 0.00100
Ag1 -0.00052 0.00003 0.00012
Ag2 -0.00090 -0.00032 0.00157
K1 -0.00361 -0.00034 0.00259
K2 0.00064 0.00102 0.00016
Cl1 0.00013 0.00016 -0.00014
Cl2 0.00030 -0.00021 -0.00013
Cl3 0.00007 0.00021 -0.00075
Cl4 0.00006 -0.00095 0.00086
Cl5 0.00102 0.00034 -0.00034
Cl6 0.00018 0.00004 -0.00019
Cl7 -0.00013 0.00079 -0.00032
Cl8 -0.00049 -0.00108 0.00009
Cl9 -0.00127 0.00016 -0.00397
Cl10 0.00008 -0.00039 -0.00015
Cl11 0.00458 -0.00730 -0.00657
Cl12 -0.00076 0.00024 -0.00045
Cl13 0.00018 -0.00108 -0.00033
Cl14 0.00203 -0.00158 0.00448
Cl15 0.00152 -0.00026 0.00080
Cl16 0.00045 -0.00017 -0.00080
Cl17 0.00085 -0.00128 0.00227
Cl18 0.00038 0.00099 0.00042
Cl19 0.00300 -0.00528 -0.00311
Cl20 -0.00019 -0.00055 -0.00118
Cl21 -0.00433 -0.00247 -0.00378
Cl22 -0.00071 0.00141 0.00000
Cl23 0.00139 0.00060 0.00187
Cl24 -0.00243 -0.00150 0.00063
Cl25 0.00057 0.00165 -0.00127
Cl26 0.00702 -0.00829 0.01251
Cl27 -0.00053 0.00054 0.00058
Cl28 0.00671 0.05861 -0.00415
Cl29 0.00054 0.00000 0.00018
Cl30 0.00029 -0.00114 0.00027
Cl31 -0.00058 0.00022 0.00015
Cl32 -0.00869 -0.00229 0.00618

Cl28 moved by 0.00303 0.00501 0.01381
Na1 0.00098 -0.00002 0.00109
Na2 -0.00015 -0.00006 0.00049
Na3 -0.00141 -0.00034 0.00016
Na4 -0.00004 0.00003 0.00059
Na5 -0.00018 -0.00002 -0.00050
Cu1 -0.00127 -0.00026 0.00008
Cu2 0.00327 0.00984 0.00166
Cu3 0.00017 -0.00030 0.00056
Cu4 -0.00115 0.00030 -0.00005
Li1 -0.00333 0.00268 0.00565
Li2 0.00108 0.00189 0.00299
Li3 -0.00009 -0.00010 -0.00057
Li4 -0.00103 0.00074 0.00064
Li5 0.00021 0.00139 -0.00059
Li6 -0.00084 -0.00083 -0.00047
Li7 -0.00036 -0.00072 -0.00063
Li8 0.00072 -0.00004 -0.00146
Li9 -0.00014 -0.00124 -0.00177
Li10 -0.00051 -0.00020 -0.00173
Li11 0.00011 -0.00041 -0.00010
Li12 0.00037 0.00024 -0.00063
Li13 0.00066 -0.00014 -0.00162
Li14 -0.00010 -0.00004 -0.00027
Li15 -0.00026 0.00015 -0.00174
Li16 0.00036 -0.00023 0.00099
Li17 0.00017 -0.00039 -0.00038
Li18 0.00055 0.00022 -0.00041
Li19 -0.00018 -0.00009 -0.00098
Ag1 0.00020 -0.00049 0.00057
Ag2 0.00050 -0.00074 0.00059
K1 -0.00861 0.00101 0.00676
K2 0.00009 -0.00087 0.00029
Cl1 0.00015 0.00008 0.00007
Cl2 0.00001 0.00024 0.00105
Cl3 0.00014 -0.00034 -0.00015
Cl4 -0.00022 0.00025 0.00096
Cl5 0.00077 -0.00025 0.00029
Cl6 0.00014 0.00007 0.00088
Cl7 -0.00021 0.00044 0.00022
Cl8 -0.00024 0.00006 0.00055
Cl9 0.00339 0.00339 0.00480
Cl10 0.00027 0.00027 0.00047
Cl11 -0.00524 0.00481 0.00261
Cl12 -0.00059 0.00067 0.00119
Cl13 0.00002 -0.00025 -0.00120
Cl14 -0.00022 -0.00171 -0.00065
Cl15 -0.00051 0.00127 -0.00018
Cl16 0.00042 0.00026 0.00069
Cl17 0.00064 0.00001 0.00117
Cl18 0.00069 0.00015 -0.00018
Cl19 -0.00257 0.00354 0.00158
Cl20 -0.00082 0.00101 -0.00063
Cl21 0.00387 0.00205 0.00301
Cl22 0.00091 -0.00077 -0.00074
Cl23 0.00120 -0.00006 0.00236
Cl24 -0.00107 -0.00078 -0.00141
Cl25 -0.00188 0.00099 0.01089
Cl26 0.00129 -0.00333 0.00144
Cl27 0.00003 -0.00038 0.00144
Cl28 0.00909 -0.02093 -0.03913
Cl29 0.00033 -0.00045 0.00009
Cl30 0.00060 0.00004 0.00053
Cl31 -0.00034 -0.00028 0.00008
Cl32 0.00013 -0.00107 -0.00124

Cl28 moved by -0.00303 -0.00501 -0.01381
Na1 0.00071 0.00008 -0.00060
Na2 0.00017 -0.00043 0.00053
Na3 0.00134 -0.00015 -0.00129
Na4 -0.00017 -0.00046 0.00169
Na5 -0.00001 0.00004 0.00039
Cu1 0.00023 -0.00043 -0.00120
Cu2 -0.00297 -0.00982 -0.00332
Cu3 -0.00008 0.00130 -0.00086
Cu4 -0.00024 -0.00103 0.00122
Li1 0.00347 -0.00246 -0.00603
Li2 -0.00167 -0.00047 -0.00472
Li3 0.00052 -0.00050 -0.00067
Li4 -0.00130 0.00043 -0.00100
Li5 -0.00084 -0.00071 -0.00042
Li6 -0.00028 0.00027 -0.00126
Li7 -0.00042 0.00011 -0.00126
Li8 -0.00025 0.00044 -0.00107
Li9 0.00022 0.00106 -0.00012
Li10 0.00000 -0.00007 0.00006
Li11 0.00019 -0.00035 0.00117
Li12 0.00052 -0.00010 0.00016
Li13 -0.00142 0.00032 0.00045
Li14 -0.00019 -0.00005 0.00124
Li15 0.00124 -0.00020 0.00122
Li16 0.00010 -0.00064 0.00166
Li17 -0.00047 0.00031 0.00198
Li18 0.00007 0.00031 0.00102
Li19 0.00089 0.00021 0.00172
Ag1 -0.00038 -0.00024 -0.00167
Ag2 -0.00082 -0.00023 0.00157
K1 0.00812 -0.00050 -0.00680
K2 0.00050 0.00040 0.00010
Cl1 0.00014 0.00034 -0.00083
Cl2 0.00036 -0.00055 -0.00040
Cl3 -0.00026 0.00020 -0.00156
Cl4 -0.00011 -0.00008 0.00085
Cl5 0.00122 0.00016 -0.00129
Cl6 0.00020 -0.00016 -0.00065
Cl7 0.00024 0.00026 -0.00081
Cl8 -0.00052 -0.00018 -0.00056
Cl9 -0.00287 -0.00278 -0.00525
Cl10 0.00017 -0.00029 -0.00069
Cl11 0.00378 -0.00561 -0.00503
Cl12 -0.00101 -0.00012 -0.00107
Cl13 0.00012 -0.00060 0.00027
Cl14 0.00030 0.00341 -0.00006
Cl15 0.00088 0.00052 0.00183
Cl16 0.00050 -0.00028 -0.00196
Cl17 0.00070 -0.00066 0.00293
Cl18 -0.00048 0.00086 0.00107
Cl19 0.00088 -0.00321 -0.00017
Cl20 -0.00036 0.00007 -0.00138
Cl21 -0.00262 -0.00282 -0.00103
Cl22 -0.00177 0.00080 0.00093
Cl23 0.00190 -0.00004 0.00208
Cl24 -0.00104 -0.00061 -0.00028
Cl25 0.00202 -0.00081 -0.01068
Cl26 0.00047 0.00255 0.00050
Cl27 -0.00115 0.00018 -0.00009
Cl28 -0.00961 0.02151 0.03910
Cl29 0.00077 0.00010 -0.00064
Cl30 0.00060 -0.00041 0.00003
Cl31 -0.00048 0.00054 -0.00125
Cl32 0.00024 0.00122 0.00224

Cl29 moved by 0.01500 -0.00002 0.00000
Na1 0.00108 -0.00006 0.00030
Na2 0.00047 -0.00056 0.00096
Na3 0.00027 -0.00034 -0.00044
Na4 0.00529 -0.00148 0.00648
Na5 0.00274 0.00378 0.00002
Cu1 -0.00060 -0.00019 -0.00074
Cu2 0.00000 -0.00006 -0.00058
Cu3 -0.00008 0.00059 -0.00006
Cu4 -0.00096 -0.00028 0.00059
Li1 0.00055 -0.00031 0.00046
Li2 -0.00159 0.00104 -0.00124
Li3 0.00260 0.00001 -0.00210
Li4 -0.00153 0.00068 -0.00059
Li5 -0.00198 0.00150 0.00265
Li6 0.00020 -0.00020 -0.00082
Li7 -0.00089 -0.00013 -0.00074
Li8 0.00033 -0.00017 -0.00116
Li9 0.00011 -0.00057 -0.00105
Li10 -0.00053 0.00105 -0.00113
Li11 0.00569 -0.00103 -0.00105
Li12 -0.00159 -0.00050 -0.00013
Li13 0.00321 0.00129 -0.00038
Li14 -0.00055 0.00093 0.00025
Li15 -0.00185 -0.00025 0.00000
Li16 -0.00123 -0.00013 0.00097
Li17 -0.00075 0.00022 0.00104
Li18 0.00046 -0.00004 0.00018
Li19 0.00039 -0.00054 0.00045
Ag1 -0.00031 -0.00038 -0.00053
Ag2 0.00063 -0.00050 0.00108
K1 -0.00029 0.00028 0.00000
K2 -0.00003 -0.00013 -0.00012
Cl1 0.00430 0.00365 -0.00247
Cl2 -0.00040 0.00058 0.00033
Cl3 -0.00057 -0.00112 -0.00016
Cl4 0.00081 0.00219 0.00294
Cl5 0.00176 -0.00037 -0.00064
Cl6 0.00069 -0.00405 -0.00162
Cl7 -0.00040 0.00070 -0.00038
Cl8 0.00020 -0.00028 0.00009
Cl9 0.00047 0.00031 -0.00019
Cl10 0.00166 -0.00020 -0.00072
Cl11 -0.00056 -0.00051 -0.00138
Cl12 -0.00004 0.00000 0.00013
Cl13 -0.00021 -0.00048 -0.00032
Cl14 0.00013 0.00077 -0.00003
Cl15 0.00033 0.00080 0.00068
Cl16 0.00279 0.00341 0.00262
Cl17 0.00090 -0.00028 0.00220
Cl18 -0.00007 0.00060 0.00051
Cl19 -0.00129 0.00048 0.00056
Cl20 -0.00131 0.00043 -0.00221
Cl21 0.00113 -0.00064 0.00102
Cl22 -0.00033 -0.00010 0.00068
Cl23 0.00071 -0.00154 0.00330
Cl24 -0.00086 -0.00073 -0.00110
Cl25 0.00506 0.00352 -0.00237
Cl26 0.00186 -0.00046 0.00062
Cl27 0.00852 -0.00273 0.00316
Cl28 -0.00022 0.00038 -0.00065
Cl29 -0.03940 -0.00414 -0.00474
Cl30 0.00079 -0.00230 -0.00061
Cl31 0.00543 -0.00151 0.00070
Cl32 -0.00113 0.00004 -0.00247

Cl29 moved by -0.01500 0.00002 0.00000
Na1 0.00061 0.00012 0.00019
Na2 -0.00043 0.00007 0.00006
Na3 -0.00033 -0.00015 -0.00071
Na4 -0.00563 0.00112 -0.00451
Na5 -0.00296 -0.00375 -0.00012
Cu1 -0.00043 -0.00049 -0.00038
Cu2 0.00036 -0.00026 -0.00091
Cu3 0.00018 0.00042 -0.00025
Cu4 -0.00042 -0.00045 0.00059
Li1 -0.00067 0.00061 -0.00073
Li2 0.00138 0.00031 -0.00008
Li3 -0.00208 -0.00062 0.00102
Li4 -0.00079 0.00048 0.00022
Li5 0.00115 -0.00077 -0.00353
Li6 -0.00132 -0.00037 -0.00091
Li7 0.00011 -0.00050 -0.00116
Li8 0.00014 0.00056 -0.00137
Li9 -0.00003 0.00039 -0.00083
Li10 0.00002 -0.00132 -0.00054
Li11 -0.00479 0.00009 0.00171
Li12 0.00250 0.00063 -0.00034
Li13 -0.00395 -0.00119 -0.00079
Li14 0.00025 -0.00103 0.00073
Li15 0.00282 0.00022 -0.00050
Li16 0.00169 -0.00074 0.00169
Li17 0.00045 -0.00029 0.00056
Li18 0.00016 0.00056 0.00043
Li19 0.00033 0.00067 0.00030
Ag1 0.00012 -0.00034 -0.00059
Ag2 -0.00096 -0.00047 0.00107
K1 0.00002 0.00026 -0.00012
K2 0.00061 -0.00033 0.00050
Cl1 -0.00396 -0.00317 0.00167
Cl2 0.00077 -0.00088 0.00032
Cl3 0.00046 0.00097 -0.00154
Cl4 -0.00114 -0.00200 -0.00112
Cl5 0.00024 0.00028 -0.00037
Cl6 -0.00037 0.00396 0.00185
Cl7 0.00043 0.00000 -0.00021
Cl8 -0.00097 0.00017 -0.00009
Cl9 -0.00005 0.00018 -0.00041
Cl10 -0.00121 0.00017 0.00049
Cl11 -0.00087 -0.00032 -0.00105
Cl12 -0.00155 0.00055 -0.00002
Cl13 0.00035 -0.00036 -0.00061
Cl14 -0.00003 0.00097 -0.00066
Cl15 0.00003 0.00097 0.00099
Cl16 -0.00189 -0.00348 -0.00393
Cl17 0.00044 -0.00037 0.00191
Cl18 0.00029 0.00040 0.00039
Cl19 -0.00043 -0.00010 0.00086
Cl20 0.00012 0.00065 0.00024
Cl21 0.00018 -0.00008 0.00099
Cl22 -0.00056 0.00013 -0.00050
Cl23 0.00237 0.00147 0.00111
Cl24 -0.00126 -0.00065 -0.00058
Cl25 -0.00507 -0.00340 0.00296
Cl26 -0.00013 -0.00031 0.00125
Cl27 -0.00940 0.00245 -0.00174
Cl28 -0.00062 0.00048 -0.00013
Cl29 0.04010 0.00399 0.00464
Cl30 0.00042 0.00193 0.00117
Cl31 -0.00638 0.00181 -0.00192
Cl32 0.00159 0.00014 0.00337

Cl29 moved by 0.00396 0.01447 -0.00001
Na1 0.00080 -0.00005 0.00029
Na2 -0.00009 -0.00039 0.00157
Na3 -0.00012 -0.00019 -0.00066
Na4 0.00016 0.00188 0.00088
Na5 0.00437 0.01782 0.00034
Cu1 0.00019 -0.00019 0.00036
Cu2 0.00026 -0.00004 -0.00088
Cu3 0.00008 0.00059 -0.00021
Cu4 -0.00011 -0.00066 0.00141
Li1 -0.00025 0.00035 0.00094
Li2 -0.00070 0.00113 -0.00022
Li3 0.00065 0.00283 -0.00104
Li4 -0.00155 0.00083 -0.00096
Li5 0.00081 0.00315 -0.00077
Li6 -0.00033 -0.00042 -0.00192
Li7 0.00017 -0.00052 -0.00137
Li8 -0.00012 -0.00145 -0.00126
Li9 -0.00031 -0.00158 -0.00088
Li10 0.00073 -0.00052 -0.00049
Li11 0.00081 0.00302 0.00070
Li12 -0.00058 0.00031 -0.00061
Li13 0.00209 0.00765 0.00014
Li14 0.00069 -0.00059 0.00069
Li15 -0.00053 0.00041 -0.00038
Li16 -0.00047 0.00007 0.00191
Li17 0.00069 -0.00028 0.00025
Li18 -0.00005 -0.00160 0.00031
Li19 -0.00006 -0.00161 0.00031
Ag1 -0.00006 -0.00049 -0.00037
Ag2 -0.00001 -0.00055 -0.00017
K1 -0.00007 0.00016 0.00002
K2 0.00007 -0.00007 -0.00030
Cl1 0.00440 0.00263 -0.00262
Cl2 0.00065 0.00191 0.00022
Cl3 -0.00127 0.00312 -0.00347
Cl4 0.00213 0.00218 0.00374
Cl5 0.00094 0.00087 -0.00051
Cl6 -0.00339 0.00557 0.00327
Cl7 0.00019 0.00121 -0.00029
Cl8 -0.00045 0.00081 -0.00003
Cl9 0.00031 0.00104 -0.00046
Cl10 0.00032 -0.00068 -0.00013
Cl11 -0.00078 -0.00049 -0.00103
Cl12 -0.00086 0.00101 -0.00002
Cl13 0.00003 -0.00047 -0.00006
Cl14 -0.00009 0.00067 -0.00057
Cl15 0.00014 0.00086 0.00117
Cl16 0.00397 0.00280 0.00309
Cl17 0.00085 0.00010 0.00220
Cl18 0.00019 0.00045 -0.00004
Cl19 -0.00068 0.00086 0.00062
Cl20 -0.00081 -0.00046 -0.00121
Cl21 0.00036 0.00003 0.00087
Cl22 -0.00045 -0.00040 0.00017
Cl23 -0.00027 0.00461 -0.00246
Cl24 -0.00105 -0.00077 -0.00107
Cl25 0.00421 0.00188 -0.00207
Cl26 0.00097 -0.00079 0.00105
Cl27 -0.00028 -0.00156 0.00081
Cl28 -0.00046 0.00027 -0.00067
Cl29 -0.01394 -0.05673 -0.00029
Cl30 -0.00112 0.00263 0.00177
Cl31 -0.00064 -0.00072 -0.00064
Cl32 -0.00027 -0.00151 0.00108

Cl29 moved by -0.00396 -0.01447 0.00001
Na1 0.00089 0.00011 0.00020
Na2 0.00012 -0.00010 -0.00055
Na3 0.00006 -0.00031 -0.00048
Na4 -0.00034 -0.00233 0.00146
Na5 -0.00420 -0.01630 -0.00040
Cu1 -0.00123 -0.00050 -0.00149
Cu2 0.00010 -0.00028 -0.00060
Cu3 0.00002 0.00041 -0.00010
Cu4 -0.00126 -0.00008 -0.00023
Li1 0.00013 -0.00005 -0.00121
Li2 0.00050 0.00023 -0.00108
Li3 -0.00023 -0.00342 -0.00018
Li4 -0.00077 0.00034 0.00059
Li5 -0.00145 -0.00246 -0.00021
Li6 -0.00078 -0.00014 0.00018
Li7 -0.00095 -0.00010 -0.00052
Li8 0.00059 0.00185 -0.00127
Li9 0.00039 0.00139 -0.00101
Li10 -0.00126 0.00024 -0.00117
Li11 -0.00054 -0.00378 0.00038
Li12 0.00148 -0.00016 0.00015
Li13 -0.00321 -0.00861 -0.00135
Li14 -0.00097 0.00050 0.00029
Li15 0.00151 -0.00046 -0.00014
Li16 0.00093 -0.00094 0.00074
Li17 -0.00099 0.00020 0.00136
Li18 0.00067 0.00214 0.00031
Li19 0.00078 0.00172 0.00044
Ag1 -0.00012 -0.00024 -0.00075
Ag2 -0.00032 -0.00043 0.00234
K1 -0.00020 0.00038 -0.00013
K2 0.00052 -0.00039 0.00069
Cl1 -0.00404 -0.00219 0.00183
Cl2 -0.00028 -0.00223 0.00043
Cl3 0.00113 -0.00321 0.00172
Cl4 -0.00242 -0.00198 -0.00190
Cl5 0.00106 -0.00097 -0.00050
Cl6 0.00381 -0.00574 -0.00310
Cl7 -0.00016 -0.00051 -0.00031
Cl8 -0.00031 -0.00092 0.00003
Cl9 0.00010 -0.00055 -0.00014
Cl10 0.00012 0.00066 -0.00009
Cl11 -0.00064 -0.00035 -0.00141
Cl12 -0.00074 -0.00045 0.00014
Cl13 0.00011 -0.00037 -0.00087
Cl14 0.00018 0.00107 -0.00011
Cl15 0.00021 0.00091 0.00049
Cl16 -0.00311 -0.00286 -0.00442
Cl17 0.00049 -0.00075 0.00191
Cl18 0.00002 0.00055 0.00095
Cl19 -0.00104 -0.00048 0.00079
Cl20 -0.00037 0.00154 -0.00077
Cl21 0.00095 -0.00075 0.00112
Cl22 -0.00043 0.00043 0.00000
Cl23 0.00342 -0.00479 0.00699
Cl24 -0.00107 -0.00062 -0.00061
Cl25 -0.00422 -0.00169 0.00263
Cl26 0.00076 0.00002 0.00081
Cl27 -0.00088 0.00137 0.00053
Cl28 -0.00038 0.00059 -0.00011
Cl29 0.01502 0.05616 -0.00032
Cl30 0.00230 -0.00297 -0.00119
Cl31 -0.00015 0.00097 -0.00054
Cl32 0.00071 0.00169 -0.00018

Cl29 moved by 0.00303 0.00501 0.01381
Na1 0.00063 0.00017 -0.00072
Na2 0.00034 0.00033 0.00008
Na3 -0.00042 -0.00017 -0.00203
Na4 0.00552 -0.00137 0.01112
Na5 0.00175 0.00686 0.00191
Cu1 -0.00059 -0.00008 -0.00093
Cu2 0.00078 -0.00033 -0.00148
Cu3 0.00092 0.00031 -0.00140
Cu4 -0.00075 -0.00029 0.00035
Li1 0.00057 0.00119 -0.00026
Li2 -0.00037 0.00084 -0.00074
Li3 -0.00040 0.00133 0.00044
Li4 -0.00157 0.00052 -0.00126
Li5 0.00219 0.00083 0.00092
Li6 -0.00045 -0.00151 -0.00194
Li7 0.00005 -0.00046 -0.00117
Li8 0.00013 -0.00029 -0.00094
Li9 -0.00019 -0.00053 -0.00042
Li10 -0.00010 0.00017 0.00039
Li11 -0.00021 0.00111 0.00424
Li12 -0.00047 -0.00008 0.00084
Li13 0.00082 0.00298 0.00280
Li14 0.00003 0.00000 0.00145
Li15 -0.00051 0.00011 0.00111
Li16 0.00008 -0.00027 0.00128
Li17 0.00046 -0.00023 0.00047
Li18 0.00003 -0.00048 0.00076
Li19 0.00021 -0.00081 0.00063
Ag1 -0.00007 -0.00039 -0.00124
Ag2 -0.00003 -0.00141 -0.00055
K1 -0.00014 0.00025 -0.00070
K2 0.00001 -0.00021 -0.00081
Cl1 0.00000 -0.00027 -0.00146
Cl2 0.00033 0.00070 -0.00065
Cl3 0.00016 -0.00168 -0.00081
Cl4 0.00253 0.00316 0.00322
Cl5 0.00088 0.00031 -0.00041
Cl6 -0.00263 0.00508 0.00127
Cl7 -0.00005 0.00072 0.00012
Cl8 -0.00032 0.00018 -0.00079
Cl9 0.00034 0.00044 0.00033
Cl10 -0.00002 -0.00016 -0.00018
Cl11 -0.00103 -0.00013 -0.00047
Cl12 -0.00077 0.00048 -0.00083
Cl13 0.00042 -0.00009 0.00085
Cl14 0.00030 0.00061 0.00034
Cl15 -0.00008 0.00136 0.00149
Cl16 0.00482 0.00431 0.00259
Cl17 0.00092 -0.00020 0.00301
Cl18 0.00014 0.00010 0.00119
Cl19 -0.00099 0.00041 0.00102
Cl20 -0.00172 0.00068 0.00412
Cl21 0.00069 -0.00040 0.00107
Cl22 0.00007 -0.00029 0.00086
Cl23 0.00191 -0.00315 0.00308
Cl24 -0.00134 -0.00086 -0.00036
Cl25 -0.00023 -0.00061 -0.00071
Cl26 0.00076 -0.00034 0.00103
Cl27 0.00257 -0.00145 -0.00010
Cl28 -0.00088 0.00006 0.00006
Cl29 -0.01305 -0.01904 -0.04201
Cl30 -0.00075 0.00233 0.00056
Cl31 0.00086 -0.00053 -0.00166
Cl32 -0.00210 0.00014 0.01208

Cl29 moved by -0.00303 -0.00501 -0.01381
Na1 0.00106 -0.00011 0.00122
Na2 -0.00031 -0.00082 0.00092
Na3 0.00035 -0.00032 0.00087
Na4 -0.00619 0.00117 -0.00949
Na5 -0.00190 -0.00668 -0.00208
Cu1 -0.00044 -0.00060 -0.00018
Cu2 -0.00041 0.00001 0.00001
Cu3 -0.00084 0.00069 0.00110
Cu4 -0.00063 -0.00044 0.00082
Li1 -0.00069 -0.00088 0.00001
Li2 0.00016 0.00052 -0.00055
Li3 0.00105 -0.00197 -0.00131
Li4 -0.00076 0.00065 0.00089
Li5 -0.00288 -0.00012 -0.00186
Li6 -0.00067 0.00092 0.00021
Li7 -0.00084 -0.00017 -0.00072
Li8 0.00034 0.00067 -0.00159
Li9 0.00026 0.00033 -0.00146
Li10 -0.00042 -0.00044 -0.00205
Li11 0.00063 -0.00189 -0.00322
Li12 0.00137 0.00023 -0.00129
Li13 -0.00161 -0.00296 -0.00393
Li14 -0.00032 -0.00009 -0.00047
Li15 0.00148 -0.00016 -0.00164
Li16 0.00039 -0.00061 0.00136
Li17 -0.00076 0.00016 0.00113
Li18 0.00059 0.00102 -0.00014
Li19 0.00051 0.00093 0.00011
Ag1 -0.00011 -0.00034 0.00012
Ag2 -0.00029 0.00045 0.00271
K1 -0.00012 0.00030 0.00058
K2 0.00058 -0.00026 0.00119
Cl1 0.00027 0.00067 0.00071
Cl2 0.00004 -0.00100 0.00130
Cl3 -0.00027 0.00153 -0.00088
Cl4 -0.00280 -0.00291 -0.00138
Cl5 0.00111 -0.00041 -0.00060
Cl6 0.00301 -0.00522 -0.00104
Cl7 0.00008 -0.00002 -0.00071
Cl8 -0.00044 -0.00030 0.00077
Cl9 0.00007 0.00004 -0.00092
Cl10 0.00047 0.00014 -0.00003
Cl11 -0.00039 -0.00071 -0.00197
Cl12 -0.00082 0.00008 0.00095
Cl13 -0.00028 -0.00075 -0.00177
Cl14 -0.00020 0.00113 -0.00103
Cl15 0.00043 0.00041 0.00017
Cl16 -0.00402 -0.00443 -0.00392
Cl17 0.00042 -0.00044 0.00110
Cl18 0.00008 0.00090 -0.00030
Cl19 -0.00073 -0.00003 0.00039
Cl20 0.00057 0.00041 -0.00623
Cl21 0.00062 -0.00031 0.00092
Cl22 -0.00095 0.00031 -0.00068
Cl23 0.00119 0.00306 0.00133
Cl24 -0.00078 -0.00053 -0.00131
Cl25 0.00033 0.00083 0.00121
Cl26 0.00097 -0.00044 0.00082
Cl27 -0.00370 0.00125 0.00142
Cl28 0.00004 0.00080 -0.00085
Cl29 0.01440 0.01859 0.04158
Cl30 0.00194 -0.00268 -0.00001
Cl31 -0.00165 0.00079 0.00049
Cl32 0.00245 0.00003 -0.01081

Cl30 moved by 0.01500 -0.00002 0.00000
Na1 0.00045 0.00014 -0.00020
Na2 -0.00014 -0.00016 0.00061
Na3 -0.00007 -0.00019 -0.00079
Na4 0.00060 -0.00024 0.00110
Na5 0.01375 -0.00365 -0.00797
Cu1 -0.00103 -0.00014 -0.00051
Cu2 0.00060 -0.00057 0.00008
Cu3 -0.00004 0.00055 0.00001
Cu4 -0.00020 -0.00052 0.00070
Li1 0.00003 -0.00027 0.00002
Li2 -0.00005 0.00010 -0.00067
Li3 -0.00026 0.00066 -0.00078
Li4 -0.00234 0.00092 -0.00066
Li5 0.00261 -0.00056 -0.00035
Li6 0.00113 0.00008 -0.00297
Li7 0.00260 -0.00042 -0.00089
Li8 -0.00200 -0.00011 -0.00080
Li9 0.00326 -0.00071 -0.00087
Li10 -0.00053 0.00099 -0.00097
Li11 -0.00038 -0.00020 0.00074
Li12 -0.00156 -0.00039 0.00004
Li13 -0.00037 -0.00030 -0.00058
Li14 0.00362 -0.00021 0.00171
Li15 0.00059 -0.00046 -0.00008
Li16 -0.00033 -0.00028 0.00082
Li17 -0.00029 0.00002 0.00063
Li18 -0.00104 0.00067 -0.00024
Li19 0.00091 -0.00031 0.00081
Ag1 0.00090 -0.00047 -0.00074
Ag2 -0.00034 -0.00049 0.00100
K1 -0.00022 0.00028 -0.00005
K2 0.00049 -0.00027 0.00007
Cl1 0.00106 0.00014 -0.00061
Cl2 0.00404 0.00251 -0.00174
Cl3 -0.00089 -0.00002 -0.00261
Cl4 0.00563 -0.00138 0.00198
Cl5 0.00110 -0.00018 0.00024
Cl6 0.00080 -0.00033 0.00007
Cl7 0.00016 0.00037 -0.00047
Cl8 0.00823 -0.00243 0.00168
Cl9 0.00000 0.00044 -0.00028
Cl10 0.00057 0.00013 0.00010
Cl11 -0.00061 -0.00042 -0.00134
Cl12 -0.00175 -0.00168 0.00131
Cl13 0.00026 -0.00055 0.00012
Cl14 -0.00016 0.00083 -0.00009
Cl15 -0.00139 0.00102 -0.00190
Cl16 0.00002 0.00031 -0.00075
Cl17 0.00162 -0.00042 0.00162
Cl18 0.00040 0.00049 0.00060
Cl19 0.00127 0.00377 0.00423
Cl20 -0.00045 0.00047 -0.00112
Cl21 0.00096 -0.00224 -0.00021
Cl22 0.00019 -0.00030 0.00001
Cl23 0.00228 -0.00035 0.00219
Cl24 -0.00094 -0.00073 -0.00092
Cl25 -0.00047 0.00088 0.00013
Cl26 0.00563 0.00363 -0.00198
Cl27 0.00005 -0.00027 0.00068
Cl28 -0.00088 0.00088 -0.00045
Cl29 0.00073 -0.00200 -0.00111
Cl30 -0.04924 0.00265 0.00832
Cl31 0.00167 0.00320 0.00246
Cl32 -0.00022 -0.00191 0.00166

Cl30 moved by -0.01500 0.00002 0.00000
Na1 0.00124 -0.00007 0.00069
Na2 0.00017 -0.00033 0.00041
Na3 0.00001 -0.00030 -0.00036
Na4 -0.00081 -0.00020 0.00117
Na5 -0.01312 0.00338 0.00724
Cu1 -0.00001 -0.00054 -0.00061
Cu2 -0.00024 0.00025 -0.00157
Cu3 0.00013 0.00046 -0.00031
Cu4 -0.00118 -0.00021 0.00047
Li1 -0.00015 0.00057 -0.00028
Li2 -0.00016 0.00127 -0.00063
Li3 0.00069 -0.00124 -0.00046
Li4 0.00002 0.00025 0.00028
Li5 -0.00326 0.00120 -0.00064
Li6 -0.00215 -0.00069 0.00137
Li7 -0.00380 -0.00011 -0.00068
Li8 0.00248 0.00049 -0.00174
Li9 -0.00317 0.00060 -0.00101
Li10 0.00000 -0.00126 -0.00069
Li11 0.00068 -0.00056 0.00032
Li12 0.00246 0.00054 -0.00049
Li13 -0.00037 0.00047 -0.00059
Li14 -0.00405 0.00017 -0.00099
Li15 0.00039 0.00042 -0.00044
Li16 0.00080 -0.00059 0.00183
Li17 -0.00002 -0.00009 0.00097
Li18 0.00165 -0.00014 0.00087
Li19 -0.00018 0.00043 -0.00006
Ag1 -0.00108 -0.00025 -0.00038
Ag2 0.00002 -0.00048 0.00115
K1 -0.00004 0.00027 -0.00007
K2 0.00009 -0.00019 0.00031
Cl1 -0.00077 0.00028 -0.00015
Cl2 -0.00362 -0.00276 0.00235
Cl3 0.00075 -0.00010 0.00095
Cl4 -0.00584 0.00151 -0.00016
Cl5 0.00090 0.00008 -0.00125
Cl6 -0.00046 0.00025 0.00015
Cl7 -0.00013 0.00033 -0.00012
Cl8 -0.00922 0.00240 -0.00175
Cl9 0.00041 0.00005 -0.00032
Cl10 -0.00013 -0.00017 -0.00032
Cl11 -0.00081 -0.00042 -0.00109
Cl12 0.00018 0.00220 -0.00117
Cl13 -0.00012 -0.00029 -0.00105
Cl14 0.00026 0.00091 -0.00059
Cl15 0.00178 0.00075 0.00349
Cl16 0.00089 -0.00033 -0.00052
Cl17 -0.00029 -0.00023 0.00251
Cl18 -0.00018 0.00052 0.00030
Cl19 -0.00297 -0.00334 -0.00277
Cl20 -0.00073 0.00061 -0.00089
Cl21 0.00037 0.00152 0.00221
Cl22 -0.00108 0.00032 0.00017
Cl23 0.00083 0.00026 0.00226
Cl24 -0.00118 -0.00066 -0.00076
Cl25 0.00054 -0.00068 0.00039
Cl26 -0.00398 -0.00450 0.00390
Cl27 -0.00116 0.00006 0.00066
Cl28 0.00004 -0.00002 -0.00033
Cl29 0.00036 0.00165 0.00056
Cl30 0.05022 -0.00289 -0.00733
Cl31 -0.00249 -0.00298 -0.00368
Cl32 0.00063 0.00210 -0.00072

Cl30 moved by 0.00396 0.01447 -0.00001
Na1 0.00049 0.00028 -0.00039
Na2 0.00001 -0.00015 0.00040
Na3 0.00022 -0.00034 0.00017
Na4 0.00014 -0.00039 0.00006
Na5 0.00013 0.00201 0.00011
Cu1 0.00023 -0.00091 -0.00068
Cu2 0.00037 -0.00041 0.00052
Cu3 0.00005 0.00063 -0.00020
Cu4 -0.00067 -0.00029 0.00058
Li1 -0.00051 -0.00165 -0.00016
Li2 -0.00037 -0.00085 -0.00062
Li3 0.00121 -0.00078 -0.00051
Li4 -0.00178 0.00093 0.00030
Li5 -0.00103 -0.00150 -0.00035
Li6 0.00024 0.00274 -0.00066
Li7 0.00053 0.00265 -0.00109
Li8 -0.00077 0.00059 -0.00145
Li9 0.00091 0.00167 -0.00128
Li10 0.00079 -0.00066 -0.00090
Li11 0.00082 -0.00069 0.00007
Li12 -0.00064 0.00047 -0.00040
Li13 -0.00074 -0.00156 -0.00058
Li14 0.00058 0.00328 0.00048
Li15 0.00003 -0.00200 -0.00031
Li16 -0.00040 -0.00024 0.00040
Li17 0.00052 -0.00017 0.00188
Li18 -0.00035 0.00069 0.00079
Li19 0.00003 0.00012 0.00153
Ag1 0.00024 -0.00046 -0.00183
Ag2 -0.00022 -0.00061 0.00121
K1 -0.00020 0.00011 -0.00004
K2 0.00032 -0.00024 0.00022
Cl1 0.00036 -0.00025 -0.00026
Cl2 0.00387 0.00153 -0.00169
Cl3 -0.00031 -0.00118 -0.00080
Cl4 -0.00016 -0.00092 0.00091
Cl5 0.00087 -0.00054 -0.00052
Cl6 0.00003 0.00064 0.00000
Cl7 0.00005 0.00034 -0.00057
Cl8 -0.00046 -0.00129 0.00004
Cl9 0.00028 0.00014 -0.00069
Cl10 0.00045 0.00106 -0.00013
Cl11 -0.00076 -0.00040 -0.00135
Cl12 -0.00319 0.00642 -0.00577
Cl13 -0.00004 -0.00074 -0.00054
Cl14 -0.00002 0.00082 0.00004
Cl15 -0.00014 -0.00107 -0.00077
Cl16 0.00066 0.00081 -0.00073
Cl17 0.00085 -0.00087 0.00208
Cl18 0.00023 0.00090 0.00034
Cl19 0.00274 0.00318 0.00508
Cl20 -0.00061 0.00055 -0.00079
Cl21 -0.00156 0.00239 0.00318
Cl22 -0.00031 0.00108 -0.00007
Cl23 0.00148 0.00076 0.00209
Cl24 -0.00106 -0.00079 -0.00070
Cl25 0.00057 0.00248 0.00032
Cl26 0.00609 0.00266 -0.00227
Cl27 -0.00062 0.00076 0.00070
Cl28 -0.00025 0.00142 -0.00055
Cl29 -0.00142 0.00269 0.00134
Cl30 -0.00991 -0.03236 0.00423
Cl31 0.00358 0.00299 0.00377
Cl32 -0.00148 0.00451 -0.00316

Cl30 moved by -0.00396 -0.01447 0.00001
Na1 0.00120 -0.00021 0.00088
Na2 0.00002 -0.00035 0.00061
Na3 -0.00029 -0.00016 -0.00132
Na4 -0.00035 -0.00005 0.00222
Na5 -0.00040 -0.00196 -0.00016
Cu1 -0.00127 0.00022 -0.00045
Cu2 -0.00001 0.00008 -0.00200
Cu3 0.00005 0.00038 -0.00010
Cu4 -0.00071 -0.00044 0.00060
Li1 0.00039 0.00196 -0.00011
Li2 0.00016 0.00221 -0.00068
Li3 -0.00079 0.00019 -0.00072
Li4 -0.00054 0.00023 -0.00067
Li5 0.00027 0.00164 -0.00063
Li6 -0.00136 -0.00331 -0.00107
Li7 -0.00131 -0.00327 -0.00080
Li8 0.00123 -0.00019 -0.00108
Li9 -0.00055 -0.00111 -0.00064
Li10 -0.00131 0.00040 -0.00077
Li11 -0.00052 -0.00007 0.00101
Li12 0.00154 -0.00034 -0.00007
Li13 -0.00001 0.00174 -0.00059
Li14 -0.00086 -0.00337 0.00052
Li15 0.00094 0.00196 -0.00021
Li16 0.00087 -0.00064 0.00226
Li17 -0.00081 0.00010 -0.00027
Li18 0.00095 -0.00015 -0.00018
Li19 0.00069 0.00001 -0.00078
Ag1 -0.00042 -0.00026 0.00071
Ag2 -0.00011 -0.00036 0.00095
K1 -0.00007 0.00044 -0.00008
K2 0.00027 -0.00023 0.00016
Cl1 -0.00007 0.00067 -0.00050
Cl2 -0.00344 -0.00182 0.00230
Cl3 0.00018 0.00105 -0.00086
Cl4 -0.00020 0.00110 0.00088
Cl5 0.00113 0.00044 -0.00048
Cl6 0.00032 -0.00073 0.00023
Cl7 -0.00002 0.00036 -0.00003
Cl8 -0.00026 0.00116 -0.00004
Cl9 0.00013 0.00034 0.00009
Cl10 -0.00001 -0.00109 -0.00009
Cl11 -0.00066 -0.00044 -0.00109
Cl12 0.00155 -0.00577 0.00577
Cl13 0.00019 -0.00010 -0.00039
Cl14 0.00012 0.00092 -0.00072
Cl15 0.00051 0.00286 0.00236
Cl16 0.00025 -0.00084 -0.00053
Cl17 0.00049 0.00021 0.00203
Cl18 -0.00002 0.00010 0.00056
Cl19 -0.00439 -0.00277 -0.00360
Cl20 -0.00057 0.00053 -0.00122
Cl21 0.00283 -0.00307 -0.00115
Cl22 -0.00058 -0.00105 0.00025
Cl23 0.00162 -0.00086 0.00234
Cl24 -0.00106 -0.00060 -0.00098
Cl25 -0.00049 -0.00227 0.00021
Cl26 -0.00448 -0.00347 0.00419
Cl27 -0.00049 -0.00097 0.00065
Cl28 -0.00059 -0.00056 -0.00023
Cl29 0.00255 -0.00307 -0.00192
Cl30 0.01108 0.03175 -0.00368
Cl31 -0.00446 -0.00276 -0.00503
Cl32 0.00195 -0.00439 0.00418

Cl30 moved by 0.00303 0.00501 0.01381
Na1 0.00056 0.00005 -0.00076
Na2 0.00064 -0.00050 -0.00039
Na3 -0.00005 -0.00006 -0.00114
Na4 0.00018 -0.00114 -0.00006
Na5 -0.00583 0.00248 0.00567
Cu1 0.00008 -0.00061 -0.00055
Cu2 0.00128 0.00074 -0.00073
Cu3 0.00053 0.00034 -0.00092
Cu4 -0.00132 -0.00015 -0.00074
Li1 -0.00009 -0.00060 0.00033
Li2 -0.00027 0.00022 -0.00012
Li3 0.00025 -0.00014 0.00037
Li4 -0.00139 0.00075 -0.00017
Li5 -0.00024 -0.00046 0.00265
Li6 -0.00106 0.00104 -0.00005
Li7 -0.00049 0.00088 0.00236
Li8 -0.00083 0.00025 -0.00006
Li9 0.00067 0.00027 0.00214
Li10 -0.00034 0.00011 0.00015
Li11 0.00047 -0.00055 0.00029
Li12 -0.00063 0.00008 0.00104
Li13 -0.00055 -0.00045 -0.00016
Li14 0.00182 0.00081 0.00541
Li15 0.00046 -0.00067 0.00013
Li16 -0.00045 -0.00036 -0.00001
Li17 -0.00034 0.00014 0.00023
Li18 -0.00001 0.00049 0.00026
Li19 0.00085 0.00080 0.00011
Ag1 0.00008 -0.00148 -0.00216
Ag2 -0.00005 -0.00041 0.00033
K1 -0.00018 0.00026 -0.00071
K2 0.00014 -0.00021 -0.00101
Cl1 0.00021 0.00016 -0.00030
Cl2 0.00018 -0.00053 -0.00066
Cl3 -0.00176 -0.00030 0.00605
Cl4 0.00173 -0.00069 0.00003
Cl5 0.00145 -0.00037 0.00044
Cl6 0.00027 0.00005 0.00023
Cl7 -0.00025 0.00000 0.00020
Cl8 0.00226 -0.00117 -0.00105
Cl9 0.00021 -0.00042 0.00054
Cl10 0.00062 0.00028 0.00057
Cl11 -0.00130 -0.00068 -0.00040
Cl12 -0.00052 -0.00313 0.00068
Cl13 0.00054 -0.00073 0.00043
Cl14 0.00038 0.00131 0.00093
Cl15 -0.00310 -0.00110 0.01409
Cl16 0.00028 0.00027 -0.00024
Cl17 0.00048 -0.00040 0.00216
Cl18 0.00027 0.00067 0.00092
Cl19 0.00342 0.00476 0.00448
Cl20 -0.00075 0.00091 -0.00026
Cl21 -0.00114 0.00218 0.00180
Cl22 -0.00038 0.00038 0.00010
Cl23 0.00165 0.00007 0.00134
Cl24 -0.00110 -0.00035 -0.00005
Cl25 0.00002 0.00098 -0.00067
Cl26 0.00105 -0.00062 -0.00068
Cl27 -0.00044 0.00005 -0.00008
Cl28 -0.00056 0.00087 -0.00019
Cl29 -0.00093 0.00225 0.00006
Cl30 -0.00124 -0.00921 -0.04568
Cl31 0.00416 0.00447 0.00315
Cl32 0.00038 -0.00192 0.00037

Cl30 moved by -0.00303 -0.00501 -0.01381
Na1 0.00113 0.00002 0.00125
Na2 -0.00061 0.00001 0.00141
Na3 -0.00002 -0.00044 0.00000
Na4 -0.00039 0.00072 0.00234
Na5 0.00583 -0.00249 -0.00581
Cu1 -0.00112 -0.00008 -0.00057
Cu2 -0.00091 -0.00105 -0.00074
Cu3 -0.00043 0.00067 0.00062
Cu4 -0.00005 -0.00058 0.00192
Li1 -0.00003 0.00089 -0.00059
Li2 0.00006 0.00114 -0.00118
Li3 0.00018 -0.00046 -0.00161
Li4 -0.00094 0.00042 -0.00018
Li5 -0.00042 0.00107 -0.00365
Li6 0.00014 -0.00170 -0.00139
Li7 -0.00043 -0.00148 -0.00418
Li8 0.00130 0.00015 -0.00246
Li9 -0.00057 -0.00037 -0.00404
Li10 -0.00019 -0.00037 -0.00182
Li11 -0.00018 -0.00022 0.00077
Li12 0.00154 0.00005 -0.00151
Li13 -0.00020 0.00064 -0.00101
Li14 -0.00252 -0.00077 -0.00500
Li15 0.00051 0.00064 -0.00065
Li16 0.00093 -0.00052 0.00267
Li17 0.00003 -0.00022 0.00136
Li18 0.00063 0.00004 0.00034
Li19 -0.00014 -0.00069 0.00063
Ag1 -0.00026 0.00075 0.00104
Ag2 -0.00028 -0.00056 0.00183
K1 -0.00009 0.00029 0.00059
K2 0.00044 -0.00025 0.00139
Cl1 0.00008 0.00027 -0.00045
Cl2 0.00017 0.00021 0.00133
Cl3 0.00169 0.00018 -0.00792
Cl4 -0.00209 0.00087 0.00176
Cl5 0.00054 0.00028 -0.00145
Cl6 0.00007 -0.00013 0.00001
Cl7 0.00028 0.00071 -0.00079
Cl8 -0.00299 0.00106 0.00106
Cl9 0.00020 0.00092 -0.00114
Cl10 -0.00018 -0.00032 -0.00079
Cl11 -0.00012 -0.00017 -0.00203
Cl12 -0.00106 0.00367 -0.00053
Cl13 -0.00040 -0.00012 -0.00136
Cl14 -0.00028 0.00043 -0.00162
Cl15 0.00336 0.00280 -0.01209
Cl16 0.00064 -0.00030 -0.00101
Cl17 0.00086 -0.00025 0.00194
Cl18 -0.00005 0.00034 -0.00002
Cl19 -0.00502 -0.00427 -0.00299
Cl20 -0.00043 0.00017 -0.00175
Cl21 0.00243 -0.00287 0.00020
Cl22 -0.00051 -0.00034 0.00007
Cl23 0.00146 -0.00017 0.00310
Cl24 -0.00102 -0.00103 -0.00163
Cl25 0.00006 -0.00078 0.00119
Cl26 0.00071 -0.00012 0.00252
Cl27 -0.00067 -0.00026 0.00143
Cl28 -0.00028 -0.00001 -0.00059
Cl29 0.00204 -0.00262 -0.00062
Cl30 0.00262 0.00881 0.04629
Cl31 -0.00509 -0.00432 -0.00442
Cl32 0.00004 0.00212 0.00056

Cl31 moved by 0.01500 -0.00002 0.00000
Na1 0.00066 0.00011 0.00031
Na2 -0.00100 0.00005 0.00007
Na3 -0.00016 -0.00022 -0.00063
Na4 0.01042 -0.00277 -0.00548
Na5 -0.00225 -0.00033 0.00022
Cu1 -0.00058 -0.00040 -0.00051
Cu2 0.00063 -0.00029 -0.00049
Cu3 -0.00020 0.00047 -0.00021
Cu4 0.00019 -0.00078 0.00110
Li1 -0.00022 0.00026 -0.00033
Li2 0.00052 0.00036 -0.00025
Li3 -0.00104 0.00000 -0.00092
Li4 -0.00127 0.00062 -0.00008
Li5 0.00129 0.00073 -0.00246
Li6 -0.00109 -0.00015 -0.00139
Li7 0.00051 -0.00040 -0.00104
Li8 -0.00026 0.00040 -0.00106
Li9 -0.00005 -0.00057 -0.00076
Li10 -0.00022 -0.00046 -0.00091
Li11 -0.00204 -0.00084 0.00100
Li12 0.00335 0.00005 0.00026
Li13 -0.00075 0.00113 -0.00075
Li14 0.00286 -0.00078 0.00059
Li15 0.00341 -0.00089 0.00001
Li16 0.00507 -0.00067 0.00281
Li17 -0.00004 -0.00080 0.00091
Li18 0.00006 0.00139 0.00012
Li19 0.00037 -0.00027 0.00035
Ag1 0.00030 -0.00039 -0.00062
Ag2 -0.00061 -0.00036 0.00128
K1 -0.00011 0.00032 -0.00022
K2 0.00097 -0.00031 0.00002
Cl1 0.00888 -0.00239 0.00191
Cl2 0.00086 -0.00045 0.00031
Cl3 0.00369 0.00312 -0.00329
Cl4 0.00077 -0.00008 0.00041
Cl5 -0.00002 -0.00207 0.00069
Cl6 0.00089 -0.00023 0.00003
Cl7 0.00054 0.00006 -0.00035
Cl8 -0.00024 -0.00277 -0.00128
Cl9 -0.00022 0.00055 -0.00040
Cl10 0.00321 0.00500 0.00316
Cl11 -0.00059 -0.00036 -0.00103
Cl12 -0.00139 0.00104 -0.00010
Cl13 0.00018 -0.00044 -0.00052
Cl14 -0.00043 0.00100 -0.00116
Cl15 -0.00015 0.00077 0.00114
Cl16 0.00063 -0.00273 -0.00172
Cl17 0.00075 -0.00038 0.00197
Cl18 0.00029 0.00047 0.00041
Cl19 -0.00054 0.00025 0.00096
Cl20 0.00017 0.00049 -0.00129
Cl21 0.00033 -0.00014 0.00094
Cl22 -0.00030 0.00005 -0.00013
Cl23 0.00213 -0.00031 0.00213
Cl24 -0.00107 -0.00067 -0.00003
Cl25 -0.00066 -0.00151 0.00122
Cl26 -0.00028 -0.00031 -0.00122
Cl27 0.00322 0.00288 -0.00146
Cl28 -0.00063 0.00067 -0.00036
Cl29 0.00652 -0.00207 0.00049
Cl30 0.00269 0.00343 0.00355
Cl31 -0.04843 0.00296 0.00300
Cl32 0.00052 -0.00008 0.00114

Cl31 moved by -0.01500 0.00002 0.00000
Na1 0.00103 -0.00004 0.00018
Na2 0.00103 -0.00054 0.00096
Na3 0.00010 -0.00027 -0.00052
Na4 -0.01001 0.00214 0.00722
Na5 0.00207 0.00034 -0.00033
Cu1 -0.00046 -0.00028 -0.00061
Cu2 -0.00026 -0.00004 -0.00099
Cu3 0.00029 0.00053 -0.00010
Cu4 -0.00156 0.00005 0.00008
Li1 0.00011 0.00004 0.00007
Li2 -0.00073 0.00099 -0.00105
Li3 0.00146 -0.00059 -0.00033
Li4 -0.00105 0.00055 -0.00029
Li5 -0.00184 -0.00006 0.00159
Li6 -0.00003 -0.00043 -0.00035
Li7 -0.00130 -0.00023 -0.00085
Li8 0.00073 -0.00001 -0.00147
Li9 0.00012 0.00038 -0.00112
Li10 -0.00030 0.00020 -0.00075
Li11 0.00233 0.00009 0.00008
Li12 -0.00286 0.00021 -0.00042
Li13 0.00001 -0.00094 -0.00042
Li14 -0.00315 0.00073 0.00040
Li15 -0.00246 0.00080 -0.00053
Li16 -0.00482 -0.00015 -0.00047
Li17 -0.00026 0.00073 0.00070
Li18 0.00054 -0.00087 0.00049
Li19 0.00035 0.00038 0.00040
Ag1 -0.00049 -0.00033 -0.00050
Ag2 0.00029 -0.00061 0.00088
K1 -0.00016 0.00022 0.00010
K2 -0.00038 -0.00016 0.00035
Cl1 -0.00882 0.00289 -0.00274
Cl2 -0.00049 0.00015 0.00034
Cl3 -0.00375 -0.00318 0.00153
Cl4 -0.00110 0.00026 0.00140
Cl5 0.00204 0.00194 -0.00167
Cl6 -0.00055 0.00014 0.00020
Cl7 -0.00051 0.00065 -0.00025
Cl8 -0.00051 0.00266 0.00127
Cl9 0.00063 -0.00006 -0.00020
Cl10 -0.00279 -0.00510 -0.00344
Cl11 -0.00083 -0.00048 -0.00141
Cl12 -0.00020 -0.00048 0.00021
Cl13 -0.00004 -0.00040 -0.00041
Cl14 0.00052 0.00073 0.00049
Cl15 0.00051 0.00100 0.00053
Cl16 0.00026 0.00272 0.00046
Cl17 0.00059 -0.00027 0.00214
Cl18 -0.00007 0.00054 0.00049
Cl19 -0.00118 0.00014 0.00046
Cl20 -0.00135 0.00058 -0.00073
Cl21 0.00099 -0.00058 0.00106
Cl22 -0.00058 -0.00002 0.00032
Cl23 0.00097 0.00021 0.00231
Cl24 -0.00104 -0.00072 -0.00165
Cl25 0.00072 0.00173 -0.00072
Cl26 0.00203 -0.00046 0.00303
Cl27 -0.00438 -0.00315 0.00285
Cl28 -0.00021 0.00019 -0.00042
Cl29 -0.00529 0.00167 -0.00102
Cl30 -0.00147 -0.00376 -0.00296
Cl31 0.04765 -0.00264 -0.00368
Cl32 -0.00010 0.00025 -0.00017

Cl31 moved by 0.00396 0.01447 -0.00001
Na1 0.00077 0.00015 0.00021
Na2 -0.00044 0.00009 0.00088
Na3 -0.00013 -0.00034 -0.00047
Na4 0.00028 0.00161 0.00119
Na5 -0.00110 0.00036 -0.00021
Cu1 -0.00052 -0.00047 -0.00046
Cu2 0.00030 -0.00010 -0.00076
Cu3 0.00005 0.00055 -0.00048
Cu4 -0.00114 -0.00051 0.00210
Li1 0.00049 0.00011 0.00068
Li2 -0.00029 0.00077 0.00048
Li3 -0.00045 0.00008 -0.00007
Li4 -0.00117 0.00070 -0.00031
Li5 0.00038 0.00319 -0.00046
Li6 -0.00104 0.00003 -0.00167
Li7 -0.00014 -0.00032 -0.00210
Li8 0.00096 -0.00005 -0.00178
Li9 -0.00041 -0.00189 -0.00096
Li10 -0.00062 -0.00184 -0.00079
Li11 -0.00106 0.00000 0.00051
Li12 0.00122 0.00317 -0.00020
Li13 0.00059 -0.00039 -0.00034
Li14 0.00039 0.00190 0.00046
Li15 0.00018 -0.00172 0.00011
Li16 0.00110 0.00265 0.00148
Li17 -0.00058 -0.00227 0.00069
Li18 0.00138 -0.00024 0.00045
Li19 -0.00007 -0.00168 0.00035
Ag1 0.00002 -0.00044 -0.00049
Ag2 0.00034 -0.00080 0.00061
K1 0.00011 0.00019 0.00054
K2 0.00048 -0.00035 -0.00100
Cl1 0.00005 -0.00118 -0.00033
Cl2 0.00008 0.00065 0.00023
Cl3 0.00365 0.00208 -0.00326
Cl4 -0.00005 -0.00037 0.00098
Cl5 -0.00078 0.00608 -0.00553
Cl6 0.00028 0.00100 0.00002
Cl7 -0.00004 0.00124 -0.00035
Cl8 -0.00310 0.00424 0.00251
Cl9 0.00047 0.00109 -0.00048
Cl10 0.00565 0.00515 0.00433
Cl11 -0.00062 -0.00011 -0.00098
Cl12 -0.00025 0.00257 0.00002
Cl13 0.00006 -0.00045 -0.00026
Cl14 -0.00007 0.00021 -0.00071
Cl15 0.00007 0.00074 0.00130
Cl16 -0.00202 0.00436 0.00163
Cl17 0.00064 -0.00037 0.00235
Cl18 0.00020 0.00050 0.00032
Cl19 -0.00067 0.00084 0.00067
Cl20 -0.00053 0.00005 -0.00082
Cl21 0.00074 0.00020 0.00101
Cl22 -0.00043 0.00002 -0.00025
Cl23 0.00144 0.00066 0.00214
Cl24 -0.00119 -0.00111 -0.00063
Cl25 -0.00149 0.00430 -0.00346
Cl26 0.00060 -0.00157 0.00080
Cl27 0.00339 0.00193 -0.00156
Cl28 -0.00036 0.00037 -0.00080
Cl29 0.00049 -0.00108 -0.00027
Cl30 0.00416 0.00284 0.00437
Cl31 -0.01042 -0.03677 -0.00157
Cl32 0.00015 -0.00031 0.00043

Cl31 moved by -0.00396 -0.01447 0.00001
Na1 0.00092 -0.00009 0.00028
Na2 0.00047 -0.00057 0.00014
Na3 0.00006 -0.00016 -0.00067
Na4 -0.00054 -0.00202 0.00114
Na5 0.00091 -0.00033 0.00010
Cu1 -0.00052 -0.00021 -0.00066
Cu2 0.00007 -0.00022 -0.00071
Cu3 0.00004 0.00045 0.00018
Cu4 -0.00024 -0.00021 -0.00092
Li1 -0.00061 0.00019 -0.00095
Li2 0.00008 0.00059 -0.00178
Li3 0.00087 -0.00068 -0.00117
Li4 -0.00116 0.00047 -0.00005
Li5 -0.00102 -0.00250 -0.00053
Li6 -0.00009 -0.00060 -0.00007
Li7 -0.00065 -0.00030 0.00020
Li8 -0.00049 0.00045 -0.00076
Li9 0.00049 0.00170 -0.00093
Li10 0.00010 0.00156 -0.00088
Li11 0.00136 -0.00077 0.00056
Li12 -0.00031 -0.00303 -0.00026
Li13 -0.00134 0.00057 -0.00083
Li14 -0.00048 -0.00124 0.00055
Li15 0.00065 0.00114 -0.00063
Li16 -0.00062 -0.00351 0.00119
Li17 0.00028 0.00220 0.00091
Li18 -0.00077 0.00079 0.00017
Li19 0.00078 0.00179 0.00040
Ag1 -0.00021 -0.00029 -0.00063
Ag2 -0.00066 -0.00017 0.00155
K1 -0.00038 0.00036 -0.00066
K2 0.00011 -0.00012 0.00138
Cl1 0.00028 0.00158 -0.00042
Cl2 0.00029 -0.00096 0.00042
Cl3 -0.00370 -0.00218 0.00151
Cl4 -0.00027 0.00054 0.00081
Cl5 0.00273 -0.00608 0.00443
Cl6 0.00007 -0.00108 0.00021
Cl7 0.00007 -0.00055 -0.00025
Cl8 0.00229 -0.00429 -0.00248
Cl9 -0.00005 -0.00060 -0.00012
Cl10 -0.00530 -0.00525 -0.00464
Cl11 -0.00080 -0.00073 -0.00146
Cl12 -0.00134 -0.00201 0.00010
Cl13 0.00008 -0.00039 -0.00067
Cl14 0.00016 0.00152 0.00004
Cl15 0.00028 0.00103 0.00037
Cl16 0.00298 -0.00444 -0.00293
Cl17 0.00070 -0.00028 0.00176
Cl18 0.00002 0.00050 0.00058
Cl19 -0.00104 -0.00046 0.00075
Cl20 -0.00065 0.00103 -0.00118
Cl21 0.00057 -0.00092 0.00099
Cl22 -0.00045 0.00001 0.00043
Cl23 0.00167 -0.00075 0.00230
Cl24 -0.00093 -0.00028 -0.00104
Cl25 0.00159 -0.00416 0.00404
Cl26 0.00114 0.00079 0.00101
Cl27 -0.00457 -0.00216 0.00295
Cl28 -0.00047 0.00049 0.00002
Cl29 0.00058 0.00073 -0.00029
Cl30 -0.00290 -0.00317 -0.00375
Cl31 0.00963 0.03679 0.00038
Cl32 0.00028 0.00049 0.00053

Cl31 moved by 0.00303 0.00501 0.01381
Na1 0.00118 -0.00012 -0.00052
Na2 -0.00018 -0.00009 0.00025
Na3 -0.00003 -0.00025 -0.00125
Na4 -0.00446 0.00175 0.00667
Na5 -0.00113 0.00001 0.00108
Cu1 -0.00040 -0.00029 -0.00088
Cu2 -0.00054 0.00010 -0.00262
Cu3 -0.00008 0.00028 -0.00103
Cu4 -0.00019 0.00011 0.00063
Li1 -0.00017 0.00034 -0.00054
Li2 0.00037 0.00157 -0.00088
Li3 -0.00003 -0.00012 -0.00054
Li4 -0.00028 0.00031 -0.00111
Li5 -0.00126 0.00180 -0.00013
Li6 -0.00109 -0.00016 -0.00198
Li7 -0.00013 -0.00132 -0.00211
Li8 0.00072 0.00001 -0.00154
Li9 -0.00018 -0.00083 -0.00047
Li10 -0.00048 -0.00075 -0.00027
Li11 -0.00115 -0.00026 0.00189
Li12 0.00111 0.00113 0.00290
Li13 -0.00027 0.00032 0.00057
Li14 0.00035 0.00038 0.00387
Li15 0.00083 -0.00056 0.00322
Li16 0.00208 0.00064 0.00589
Li17 -0.00018 -0.00098 0.00105
Li18 0.00035 0.00047 0.00145
Li19 0.00016 -0.00057 0.00079
Ag1 -0.00021 -0.00048 -0.00183
Ag2 0.00022 -0.00065 0.00054
K1 -0.00023 0.00054 -0.00083
K2 0.00041 -0.00113 -0.00170
Cl1 0.00294 -0.00102 -0.00132
Cl2 0.00029 0.00006 -0.00057
Cl3 -0.00011 -0.00048 -0.00191
Cl4 -0.00035 0.00011 0.00096
Cl5 0.00119 -0.00364 0.00004
Cl6 0.00060 0.00021 -0.00086
Cl7 -0.00004 0.00052 -0.00008
Cl8 -0.00253 0.00392 0.00085
Cl9 0.00010 0.00052 0.00005
Cl10 0.00636 0.00676 0.00313
Cl11 -0.00070 -0.00026 0.00000
Cl12 -0.00079 0.00123 -0.00111
Cl13 0.00003 -0.00030 0.00031
Cl14 -0.00077 0.00016 0.00258
Cl15 0.00046 0.00134 0.00192
Cl16 -0.00145 0.00387 -0.00012
Cl17 0.00055 0.00002 0.00290
Cl18 0.00001 0.00039 0.00102
Cl19 -0.00061 0.00043 0.00153
Cl20 -0.00070 0.00064 -0.00069
Cl21 0.00058 -0.00013 0.00135
Cl22 -0.00074 -0.00030 0.00048
Cl23 0.00154 0.00011 0.00229
Cl24 -0.00068 -0.00073 0.00036
Cl25 0.00018 -0.00253 0.00064
Cl26 -0.00131 -0.00043 0.01134
Cl27 -0.00084 -0.00069 -0.00029
Cl28 -0.00034 -0.00029 0.00038
Cl29 0.00238 -0.00107 -0.00140
Cl30 0.00494 0.00474 0.00400
Cl31 -0.00600 -0.01412 -0.03954
Cl32 0.00071 -0.00025 0.00123

Cl31 moved by -0.00303 -0.00501 -0.01381
Na1 0.00051 0.00018 0.00102
Na2 0.00021 -0.00041 0.00075
Na3 -0.00004 -0.00024 0.00010
Na4 0.00446 -0.00221 -0.00447
Na5 0.00094 0.00002 -0.00118
Cu1 -0.00064 -0.00040 -0.00023
Cu2 0.00089 -0.00042 0.00113
Cu3 0.00018 0.00073 0.00072
Cu4 -0.00119 -0.00085 0.00053
Li1 0.00006 -0.00004 0.00029
Li2 -0.00057 -0.00021 -0.00040
Li3 0.00045 -0.00047 -0.00068
Li4 -0.00203 0.00086 0.00074
Li5 0.00083 -0.00117 -0.00054
Li6 -0.00003 -0.00041 0.00024
Li7 -0.00065 0.00069 0.00022
Li8 -0.00025 0.00039 -0.00099
Li9 0.00025 0.00062 -0.00141
Li10 -0.00004 0.00048 -0.00139
Li11 0.00145 -0.00051 -0.00083
Li12 -0.00034 -0.00096 -0.00329
Li13 -0.00047 -0.00015 -0.00175
Li14 -0.00061 -0.00035 -0.00290
Li15 0.00012 0.00043 -0.00375
Li16 -0.00207 -0.00141 -0.00379
Li17 -0.00013 0.00093 0.00055
Li18 0.00027 0.00007 -0.00083
Li19 0.00056 0.00070 -0.00005
Ag1 0.00003 -0.00024 0.00072
Ag2 -0.00054 -0.00032 0.00161
K1 -0.00004 0.00000 0.00071
K2 0.00017 0.00068 0.00209
Cl1 -0.00261 0.00144 0.00059
Cl2 0.00008 -0.00037 0.00122
Cl3 -0.00003 0.00033 0.00022
Cl4 0.00002 0.00006 0.00083
Cl5 0.00081 0.00353 -0.00101
Cl6 -0.00026 -0.00030 0.00109
Cl7 0.00007 0.00018 -0.00051
Cl8 0.00174 -0.00399 -0.00085
Cl9 0.00031 -0.00004 -0.00065
Cl10 -0.00607 -0.00694 -0.00341
Cl11 -0.00072 -0.00058 -0.00243
Cl12 -0.00080 -0.00067 0.00122
Cl13 0.00011 -0.00054 -0.00124
Cl14 0.00088 0.00160 -0.00331
Cl15 -0.00010 0.00043 -0.00026
Cl16 0.00239 -0.00394 -0.00114
Cl17 0.00079 -0.00067 0.00121
Cl18 0.00021 0.00062 -0.00012
Cl19 -0.00111 -0.00005 -0.00012
Cl20 -0.00048 0.00044 -0.00131
Cl21 0.00073 -0.00059 0.00064
Cl22 -0.00015 0.00033 -0.00030
Cl23 0.00157 -0.00021 0.00214
Cl24 -0.00144 -0.00065 -0.00204
Cl25 -0.00012 0.00275 -0.00015
Cl26 0.00297 -0.00035 -0.00923
Cl27 -0.00024 0.00051 0.00163
Cl28 -0.00049 0.00114 -0.00116
Cl29 -0.00130 0.00072 0.00084
Cl30 -0.00363 -0.00500 -0.00337
Cl31 0.00542 0.01431 0.03835
Cl32 -0.00028 0.00042 -0.00027

Cl32 moved by 0.01500 -0.00002 0.00000
Na1 0.00104 -0.00033 0.00026
Na2 -0.00005 -0.00018 0.00037
Na3 0.00259 -0.00056 0.00265
Na4 0.00022 -0.00034 0.00120
Na5 0.00058 -0.00037 0.00055
Cu1 -0.00078 0.00103 -0.00074
Cu2 -0.00015 0.00017 -0.00023
Cu3 -0.00038 0.00072 -0.00012
Cu4 -0.00060 -0.00038 0.00081
Li1 0.00327 0.00181 0.00030
Li2 -0.00228 0.00072 -0.00037
Li3 0.01242 -0.00267 -0.00605
Li4 -0.00299 0.00002 -0.00041
Li5 0.00432 0.00006 0.00227
Li6 0.00229 0.00009 -0.00057
Li7 -0.00095 0.00041 -0.00121
Li8 0.00036 -0.00042 -0.00142
Li9 0.00016 -0.00064 -0.00093
Li10 -0.00075 0.00007 -0.00065
Li11 0.00002 -0.00032 0.00075
Li12 -0.00085 0.00042 -0.00023
Li13 0.00046 0.00000 -0.00071
Li14 -0.00038 0.00006 0.00036
Li15 -0.00013 0.00016 -0.00080
Li16 0.00000 -0.00040 0.00135
Li17 -0.00028 0.00002 0.00085
Li18 0.00021 0.00026 0.00036
Li19 0.00060 0.00000 0.00035
Ag1 -0.00024 -0.00065 -0.00054
Ag2 -0.00056 -0.00042 0.00063
K1 -0.00100 0.00048 -0.00020
K2 0.00076 -0.00038 0.00034
Cl1 0.00032 0.00019 -0.00070
Cl2 -0.00032 0.00017 0.00022
Cl3 -0.00028 0.00001 -0.00085
Cl4 0.00545 0.00511 -0.00180
Cl5 0.00116 -0.00011 -0.00053
Cl6 0.00028 -0.00011 -0.00008
Cl7 0.00010 0.00029 -0.00004
Cl8 0.00036 -0.00018 -0.00021
Cl9 -0.00012 0.00022 -0.00041
Cl10 0.00037 -0.00004 -0.00022
Cl11 -0.00033 -0.00047 -0.00128
Cl12 -0.00043 0.00035 0.00035
Cl13 0.00143 0.00185 0.00221
Cl14 -0.00027 0.00112 -0.00067
Cl15 0.00071 -0.00542 -0.00125
Cl16 0.00014 0.00002 -0.00034
Cl17 0.00133 -0.00048 0.00226
Cl18 -0.00014 -0.00050 0.00116
Cl19 -0.00168 0.00103 0.00095
Cl20 -0.00036 0.00059 -0.00098
Cl21 0.00159 -0.00082 0.00129
Cl22 0.00770 -0.00223 0.00192
Cl23 0.00165 -0.00358 0.00100
Cl24 -0.00058 -0.00088 -0.00121
Cl25 0.00277 0.00351 0.00331
Cl26 0.00507 -0.00152 0.00157
Cl27 0.00070 -0.00044 0.00007
Cl28 0.00774 0.00737 -0.00474
Cl29 -0.00082 -0.00031 -0.00237
Cl30 0.00019 -0.00186 0.00116
Cl31 -0.00009 -0.00003 -0.00007
Cl32 -0.05057 -0.00133 0.00208

Cl32 moved by -0.01500 0.00002 0.00000
Na1 0.00065 0.00039 0.00023
Na2 0.00008 -0.00031 0.00065
Na3 -0.00265 0.00005 -0.00368
Na4 -0.00043 -0.00008 0.00107
Na5 -0.00075 0.00040 -0.00066
Cu1 -0.00025 -0.00171 -0.00038
Cu2 0.00050 -0.00049 -0.00124
Cu3 0.00047 0.00029 -0.00018
Cu4 -0.00077 -0.00035 0.00036
Li1 -0.00339 -0.00160 -0.00058
Li2 0.00207 0.00065 -0.00092
Li3 -0.01111 0.00180 0.00418
Li4 0.00067 0.00114 0.00003
Li5 -0.00517 0.00070 -0.00362
Li6 -0.00343 -0.00064 -0.00118
Li7 0.00016 -0.00104 -0.00068
Li8 0.00011 0.00080 -0.00111
Li9 -0.00008 0.00046 -0.00095
Li10 0.00024 -0.00034 -0.00101
Li11 0.00028 -0.00045 0.00032
Li12 0.00175 -0.00028 -0.00022
Li13 -0.00122 0.00017 -0.00046
Li14 0.00008 -0.00015 0.00062
Li15 0.00110 -0.00020 0.00028
Li16 0.00047 -0.00048 0.00130
Li17 -0.00002 -0.00009 0.00075
Li18 0.00040 0.00027 0.00026
Li19 0.00012 0.00011 0.00040
Ag1 0.00006 -0.00006 -0.00058
Ag2 0.00024 -0.00055 0.00152
K1 0.00074 0.00007 0.00008
K2 -0.00018 -0.00008 0.00005
Cl1 -0.00003 0.00023 -0.00006
Cl2 0.00069 -0.00048 0.00042
Cl3 0.00016 -0.00014 -0.00085
Cl4 -0.00569 -0.00483 0.00354
Cl5 0.00084 0.00001 -0.00047
Cl6 0.00006 0.00003 0.00032
Cl7 -0.00007 0.00042 -0.00055
Cl8 -0.00112 0.00008 0.00019
Cl9 0.00054 0.00027 -0.00020
Cl10 0.00007 0.00001 0.00000
Cl11 -0.00108 -0.00037 -0.00116
Cl12 -0.00117 0.00020 -0.00024
Cl13 -0.00129 -0.00267 -0.00311
Cl14 0.00037 0.00062 -0.00001
Cl15 -0.00031 0.00727 0.00293
Cl16 0.00077 -0.00004 -0.00093
Cl17 0.00001 -0.00017 0.00186
Cl18 0.00034 0.00151 -0.00027
Cl19 -0.00003 -0.00065 0.00046
Cl20 -0.00082 0.00049 -0.00102
Cl21 -0.00028 0.00010 0.00070
Cl22 -0.00838 0.00220 -0.00168
Cl23 0.00142 0.00350 0.00345
Cl24 -0.00154 -0.00051 -0.00047
Cl25 -0.00273 -0.00336 -0.00283
Cl26 -0.00346 0.00078 0.00025
Cl27 -0.00181 0.00023 0.00127
Cl28 -0.00875 -0.00672 0.00410
Cl29 0.00190 -0.00004 0.00187
Cl30 0.00103 0.00147 -0.00060
Cl31 -0.00072 0.00028 -0.00112
Cl32 0.05034 0.00185 -0.00037

Cl32 moved by 0.00396 0.01447 -0.00001
Na1 0.00057 -0.00118 0.00030
Na2 0.00016 -0.00037 0.00108
Na3 0.00038 0.00197 -0.00073
Na4 -0.00005 -0.00019 0.00112
Na5 -0.00030 -0.00019 0.00144
Cu1 0.00068 -0.00048 -0.00002
Cu2 0.00046 0.00139 -0.00084
Cu3 0.00022 0.00033 -0.00048
Cu4 -0.00064 -0.00041 0.00086
Li1 0.00155 0.00563 0.00006
Li2 -0.00113 0.00121 -0.00081
Li3 0.00096 0.00294 -0.00072
Li4 -0.00233 0.00104 -0.00072
Li5 0.00066 0.00379 -0.00040
Li6 0.00141 0.00719 -0.00081
Li7 0.00058 -0.00081 -0.00084
Li8 -0.00027 -0.00222 -0.00123
Li9 -0.00041 -0.00200 -0.00099
Li10 0.00067 -0.00045 -0.00153
Li11 0.00014 -0.00023 0.00039
Li12 -0.00043 0.00061 0.00044
Li13 -0.00024 0.00000 -0.00194
Li14 0.00040 -0.00013 0.00139
Li15 -0.00002 0.00022 -0.00119
Li16 0.00012 -0.00045 0.00139
Li17 -0.00014 0.00003 0.00075
Li18 0.00030 0.00007 0.00037
Li19 0.00037 -0.00002 0.00039
Ag1 -0.00044 -0.00195 -0.00048
Ag2 -0.00051 -0.00028 0.00022
K1 -0.00031 0.00045 0.00033
K2 0.00049 -0.00036 -0.00060
Cl1 0.00021 0.00016 -0.00070
Cl2 0.00036 0.00068 0.00037
Cl3 -0.00003 -0.00004 -0.00118
Cl4 0.00686 0.00422 -0.00216
Cl5 0.00101 0.00001 -0.00061
Cl6 0.00013 -0.00005 0.00052
Cl7 -0.00001 0.00002 -0.00034
Cl8 -0.00045 0.00100 -0.00008
Cl9 0.00014 -0.00009 -0.00042
Cl10 0.00019 -0.00005 0.00001
Cl11 -0.00066 -0.00087 -0.00112
Cl12 -0.00062 0.00107 0.00007
Cl13 0.00272 0.00149 0.00320
Cl14 0.00007 0.00130 -0.00047
Cl15 -0.00388 0.00663 0.00410
Cl16 0.00033 -0.00005 -0.00013
Cl17 0.00075 0.00041 0.00212
Cl18 -0.00123 0.00234 -0.00150
Cl19 -0.00033 0.00250 0.00066
Cl20 -0.00040 0.00095 -0.00086
Cl21 0.00050 0.00030 0.00090
Cl22 -0.00015 -0.00146 0.00023
Cl23 -0.00259 0.00729 0.00568
Cl24 -0.00118 -0.00016 -0.00076
Cl25 0.00410 0.00305 0.00404
Cl26 0.00098 -0.00133 0.00107
Cl27 -0.00040 -0.00076 0.00078
Cl28 0.00703 0.00322 -0.00423
Cl29 0.00013 -0.00180 -0.00017
Cl30 -0.00146 0.00438 -0.00302
Cl31 -0.00049 -0.00027 -0.00064
Cl32 -0.01455 -0.04930 -0.00152

Cl32 moved by -0.00396 -0.01447 0.00001
Na1 0.00112 0.00124 0.00019
Na2 -0.00013 -0.00012 -0.00007
Na3 -0.00047 -0.00245 -0.00047
Na4 -0.00016 -0.00023 0.00115
Na5 0.00011 0.00022 -0.00154
Cu1 -0.00172 -0.00021 -0.00110
Cu2 -0.00009 -0.00171 -0.00064
Cu3 -0.00012 0.00068 0.00017
Cu4 -0.00074 -0.00032 0.00032
Li1 -0.00206 -0.00636 -0.00031
Li2 0.00093 0.00014 -0.00049
Li3 -0.00060 -0.00352 -0.00048
Li4 0.00000 0.00014 0.00036
Li5 -0.00128 -0.00310 -0.00057
Li6 -0.00231 -0.00662 -0.00083
Li7 -0.00137 0.00019 -0.00105
Li8 0.00074 0.00262 -0.00130
Li9 0.00049 0.00181 -0.00089
Li10 -0.00119 0.00017 -0.00013
Li11 0.00016 -0.00054 0.00067
Li12 0.00132 -0.00046 -0.00090
Li13 -0.00050 0.00017 0.00078
Li14 -0.00069 0.00004 -0.00041
Li15 0.00100 -0.00027 0.00067
Li16 0.00034 -0.00043 0.00125
Li17 -0.00016 -0.00011 0.00086
Li18 0.00032 0.00046 0.00024
Li19 0.00034 0.00014 0.00036
Ag1 0.00025 0.00123 -0.00064
Ag2 0.00018 -0.00069 0.00193
K1 0.00004 0.00009 -0.00044
K2 0.00009 -0.00010 0.00098
Cl1 0.00008 0.00025 -0.00006
Cl2 0.00002 -0.00098 0.00027
Cl3 -0.00009 -0.00009 -0.00053
Cl4 -0.00706 -0.00399 0.00389
Cl5 0.00099 -0.00011 -0.00040
Cl6 0.00022 -0.00003 -0.00029
Cl7 0.00004 0.00068 -0.00026
Cl8 -0.00030 -0.00112 0.00007
Cl9 0.00028 0.00058 -0.00018
Cl10 0.00025 0.00003 -0.00023
Cl11 -0.00076 0.00003 -0.00132
Cl12 -0.00098 -0.00051 0.00005
Cl13 -0.00254 -0.00232 -0.00407
Cl14 0.00002 0.00044 -0.00022
Cl15 0.00416 -0.00480 -0.00238
Cl16 0.00058 0.00003 -0.00113
Cl17 0.00059 -0.00106 0.00199
Cl18 0.00146 -0.00136 0.00243
Cl19 -0.00139 -0.00212 0.00075
Cl20 -0.00077 0.00013 -0.00114
Cl21 0.00081 -0.00102 0.00110
Cl22 -0.00077 0.00150 -0.00006
Cl23 0.00579 -0.00751 -0.00131
Cl24 -0.00094 -0.00123 -0.00092
Cl25 -0.00409 -0.00289 -0.00358
Cl26 0.00077 0.00055 0.00079
Cl27 -0.00072 0.00056 0.00057
Cl28 -0.00799 -0.00237 0.00352
Cl29 0.00095 0.00145 -0.00032
Cl30 0.00262 -0.00469 0.00351
Cl31 -0.00033 0.00052 -0.00054
Cl32 0.01527 0.04934 0.00236

Cl32 moved by 0.00303 0.00501 0.01381
Na1 0.00076 -0.00055 0.00032
Na2 0.00004 -0.00012 -0.00011
Na3 0.00403 -0.00087 0.00927
Na4 -0.00059 0.00002 -0.00020
Na5 0.00047 0.00106 -0.00021
Cu1 -0.00005 0.00015 0.00075
Cu2 0.00100 0.00012 -0.00009
Cu3 0.00040 0.00027 -0.00042
Cu4 -0.00064 -0.00016 -0.00002
Li1 0.00126 0.00243 0.00323
Li2 -0.00111 0.00085 0.00093
Li3 -0.00333 0.00180 0.00539
Li4 -0.00215 0.00040 0.00078
Li5 0.00255 0.00094 0.00537
Li6 0.00073 0.00250 0.00234
Li7 -0.00025 -0.00022 0.00028
Li8 -0.00005 -0.00063 -0.00073
Li9 0.00003 -0.00088 -0.00050
Li10 0.00024 -0.00035 -0.00093
Li11 0.00143 -0.00069 -0.00046
Li12 0.00016 0.00032 0.00004
Li13 -0.00035 -0.00128 -0.00160
Li14 -0.00027 0.00010 0.00008
Li15 -0.00002 0.00007 -0.00135
Li16 0.00014 -0.00040 0.00063
Li17 0.00008 -0.00015 0.00005
Li18 0.00031 0.00020 -0.00016
Li19 0.00034 -0.00004 -0.00039
Ag1 -0.00025 -0.00088 -0.00032
Ag2 -0.00051 -0.00050 -0.00041
K1 -0.00024 0.00044 -0.00046
K2 0.00059 -0.00070 -0.00105
Cl1 -0.00008 -0.00011 0.00003
Cl2 0.00008 0.00022 0.00059
Cl3 0.00008 -0.00047 -0.00008
Cl4 0.00028 -0.00002 -0.00092
Cl5 0.00084 -0.00011 0.00009
Cl6 0.00001 0.00044 0.00086
Cl7 0.00014 0.00015 0.00052
Cl8 -0.00040 0.00027 -0.00005
Cl9 -0.00031 0.00003 0.00091
Cl10 0.00016 0.00008 0.00050
Cl11 -0.00062 -0.00043 -0.00106
Cl12 -0.00045 0.00054 0.00075
Cl13 0.00375 0.00323 0.00331
Cl14 0.00009 0.00107 0.00017
Cl15 -0.00301 0.00750 0.00208
Cl16 0.00055 0.00035 0.00051
Cl17 0.00069 -0.00017 0.00138
Cl18 0.00054 -0.00110 0.00072
Cl19 -0.00054 0.00103 -0.00033
Cl20 -0.00050 0.00087 0.00025
Cl21 0.00047 -0.00023 -0.00002
Cl22 0.00295 -0.00128 -0.00056
Cl23 -0.00132 0.00548 0.00295
Cl24 -0.00120 -0.00054 -0.00038
Cl25 0.00465 0.00445 0.00318
Cl26 0.00204 -0.00092 -0.00028
Cl27 -0.00090 -0.00014 0.00049
Cl28 -0.00198 -0.00191 -0.00138
Cl29 -0.00238 0.00058 0.01091
Cl30 0.00094 -0.00261 0.00030
Cl31 0.00020 -0.00024 0.00015
Cl32 -0.00946 -0.01934 -0.04554

Cl32 moved by -0.00303 -0.00501 -0.01381
Na1 0.00093 0.00060 0.00018
Na2 -0.00001 -0.00037 0.00113
Na3 -0.00378 0.00022 -0.00964
Na4 0.00039 -0.00046 0.00248
Na5 -0.00065 -0.00104 0.00009
Cu1 -0.00099 -0.00084 -0.00187
Cu2 -0.00062 -0.00044 -0.00138
Cu3 -0.00031 0.00073 0.00012
Cu4 -0.00074 -0.00057 0.00120
Li1 -0.00143 -0.00224 -0.00345
Li2 0.00091 0.00050 -0.00224
Li3 0.00394 -0.00241 -0.00665
Li4 -0.00018 0.00078 -0.00113
Li5 -0.00365 -0.00010 -0.00686
Li6 -0.00183 -0.00290 -0.00408
Li7 -0.00053 -0.00040 -0.00217
Li8 0.00053 0.00103 -0.00180
Li9 0.00005 0.00070 -0.00138
Li10 -0.00075 0.00008 -0.00074
Li11 -0.00114 -0.00007 0.00152
Li12 0.00074 -0.00018 -0.00051
Li13 -0.00039 0.00147 0.00043
Li14 -0.00003 -0.00019 0.00089
Li15 0.00100 -0.00012 0.00083
Li16 0.00033 -0.00047 0.00202
Li17 -0.00038 0.00007 0.00155
Li18 0.00031 0.00033 0.00077
Li19 0.00038 0.00015 0.00113
Ag1 0.00007 0.00015 -0.00079
Ag2 0.00018 -0.00046 0.00256
K1 -0.00002 0.00010 0.00035
K2 0.00000 0.00023 0.00143
Cl1 0.00037 0.00054 -0.00078
Cl2 0.00030 -0.00053 0.00007
Cl3 -0.00019 0.00034 -0.00162
Cl4 -0.00066 0.00015 0.00273
Cl5 0.00115 0.00001 -0.00110
Cl6 0.00033 -0.00052 -0.00062
Cl7 -0.00011 0.00054 -0.00111
Cl8 -0.00037 -0.00038 0.00005
Cl9 0.00071 0.00045 -0.00150
Cl10 0.00028 -0.00011 -0.00071
Cl11 -0.00080 -0.00041 -0.00138
Cl12 -0.00114 0.00001 -0.00063
Cl13 -0.00351 -0.00398 -0.00415
Cl14 0.00000 0.00068 -0.00086
Cl15 0.00331 -0.00563 -0.00042
Cl16 0.00036 -0.00038 -0.00177
Cl17 0.00064 -0.00048 0.00272
Cl18 -0.00033 0.00210 0.00017
Cl19 -0.00117 -0.00065 0.00174
Cl20 -0.00067 0.00021 -0.00226
Cl21 0.00084 -0.00049 0.00202
Cl22 -0.00383 0.00131 0.00071
Cl23 0.00446 -0.00564 0.00149
Cl24 -0.00092 -0.00085 -0.00130
Cl25 -0.00468 -0.00434 -0.00272
Cl26 -0.00029 0.00014 0.00214
Cl27 -0.00021 -0.00006 0.00087
Cl28 0.00119 0.00278 0.00056
Cl29 0.00357 -0.00094 -0.01177
Cl30 0.00027 0.00222 0.00028
Cl31 -0.00102 0.00050 -0.00133
Cl32 0.00978 0.01951 0.04655
```

### The modes' shifts

Each relaxed mode's eigenvector was applied to the two cells' dynamical matrices, which gives its frequency in each to first order and keeps the modes paired. The bulk modulus from the two cells is 0.7536/0.02400 = 31.4 GPa. For the highest mode the slope is (382.14 − 376.18)/0.7536 = 7.91 cm⁻¹ per GPa, and its Grüneisen parameter, the modulus times the slope over the frequency, is 31.4 × 7.91/379.2 = 0.65. An error bar is half the difference between the slopes from squeezing and from stretching, so it holds both the noise and the curvature.

| cm⁻¹ | Symmetry | Squeezed | Stretched | Slope (cm⁻¹ per GPa) | Grüneisen parameter | Kinetic energy and motion |
| --- | --- | --- | --- | --- | --- | --- |
| 33.97 | A | 35.42 | 32.81 | 3.46 ± 0.29 | 3.19 | Cu 47%, Ag 27%, Cl 21% |
| 37.24 | A | 38.84 | 35.95 | 3.83 ± 0.30 | 3.23 | Ag 63%, Cu 18% |
| 39.10 | A | 40.10 | 38.23 | 2.49 ± 0.10 | 2.00 | Ag 53%, Cu 32% |
| 41.96 | A | 43.54 | 40.55 | 3.96 ± 0.11 | 2.97 | Ag 66%, Cu 20% |
| 43.80 | A | 45.36 | 42.46 | 3.86 ± 0.19 | 2.76 | Cu 55%, Cl 22%, Ag 16% |
| 45.16 | A | 46.88 | 43.78 | 4.11 ± 0.31 | 2.86 | Cu 50%, Cl 35% |
| 46.14 | A | 47.28 | 45.17 | 2.80 ± 0.13 | 1.91 | Cl 34%, Cu 32%, Ag 17% |
| 48.14 | A | 49.92 | 46.79 | 4.16 ± 0.45 | 2.71 | Cu 49%, Cl 34% |
| 49.86 | A | 50.90 | 48.94 | 2.60 ± 0.07 | 1.64 | Cu 51%, Ag 28%, Cl 17% |
| 52.77 | A | 53.77 | 51.98 | 2.37 ± 0.22 | 1.41 | Cl 34%, Cu 33%, Ag 27% |
| 55.79 | A | 56.60 | 55.06 | 2.04 ± 0.07 | 1.15 | Cu 44%, Cl 33% |
| 56.24 | A | 57.03 | 55.55 | 1.97 ± 0.08 | 1.10 | Cl 35%, Cu 35%, Ag 16% |
| 59.50 | A | 60.46 | 58.67 | 2.38 ± 0.09 | 1.25 | Cl 44%, Ag 31% |
| 60.53 | A | 61.67 | 59.53 | 2.84 ± 0.10 | 1.48 | Cu 56%, Cl 29% |
| 61.40 | A | 62.83 | 60.04 | 3.70 ± 0.04 | 1.89 | Cu 43%, Cl 29%, Ag 18% |
| 63.76 | A | 65.34 | 62.42 | 3.88 ± 0.20 | 1.91 | Cl 35%, Cu 35%, Ag 21% |
| 64.92 | A | 66.30 | 63.67 | 3.49 ± 0.07 | 1.69 | Cl 40%, Cu 38% |
| 67.76 | A | 69.18 | 66.48 | 3.58 ± 0.07 | 1.66 | Cl 45%, Ag 24%, Cu 19% |
| 68.80 | A | 70.10 | 67.55 | 3.38 ± 0.05 | 1.54 | Cu 51%, Cl 32% |
| 71.10 | A | 72.45 | 69.83 | 3.48 ± 0.01 | 1.54 | Cl 55%, Cu 28% |
| 73.92 | A | 75.66 | 72.27 | 4.51 ± 0.01 | 1.91 | Cl 58% |
| 74.29 | A | 75.62 | 73.04 | 3.42 ± 0.01 | 1.45 | Cl 47%, Cu 25%, Na 17% |
| 78.17 | A | 80.37 | 76.18 | 5.57 ± 0.11 | 2.24 | Cl 73% |
| 80.01 | A | 83.21 | 77.28 | 7.87 ± 0.38 | 3.09 | Cl 65%, Cu 17% |
| 81.49 | A | 84.21 | 79.12 | 6.76 ± 0.26 | 2.60 | Cl 65%, Cu 18% |
| 82.99 | A | 84.66 | 81.49 | 4.21 ± 0.11 | 1.59 | Cl 62% |
| 84.42 | A | 87.45 | 81.62 | 7.73 ± 0.06 | 2.87 | Cl 67% |
| 85.59 | A | 87.78 | 83.57 | 5.59 ± 0.05 | 2.05 | Cl 75% |
| 87.78 | A | 89.95 | 85.77 | 5.54 ± 0.03 | 1.98 | Cl 73% |
| 88.97 | A | 91.78 | 86.32 | 7.25 ± 0.02 | 2.56 | Cl 71% |
| 91.76 | A | 94.72 | 88.97 | 7.64 ± 0.03 | 2.61 | Cl 78% |
| 92.59 | A | 95.15 | 90.21 | 6.56 ± 0.03 | 2.22 | Cl 75% |
| 93.56 | A | 95.50 | 91.72 | 5.02 ± 0.04 | 1.69 | Cl 69% |
| 95.23 | A | 98.07 | 92.54 | 7.33 ± 0.03 | 2.42 | Cl 77% |
| 96.01 | A | 99.09 | 93.09 | 7.97 ± 0.04 | 2.61 | Cl 81% |
| 97.25 | A | 99.23 | 95.37 | 5.12 ± 0.04 | 1.65 | Cl 80% |
| 98.94 | A | 101.49 | 96.68 | 6.38 ± 0.18 | 2.03 | Cl 71% |
| 100.29 | A | 102.45 | 98.27 | 5.55 ± 0.01 | 1.74 | Cl 81% |
| 101.30 | A | 103.37 | 99.34 | 5.34 ± 0.04 | 1.66 | Cl 82% |
| 103.70 | A | 105.37 | 102.12 | 4.31 ± 0.03 | 1.30 | Cl 77% |
| 104.29 | A | 106.82 | 101.94 | 6.48 ± 0.02 | 1.95 | Cl 76% |
| 105.64 | A | 107.69 | 103.67 | 5.33 ± 0.07 | 1.59 | Cl 80% |
| 107.57 | A | 110.71 | 104.60 | 8.11 ± 0.02 | 2.37 | Cl 79% |
| 108.28 | A | 111.22 | 105.50 | 7.59 ± 0.04 | 2.20 | Cl 81% |
| 109.75 | A | 112.21 | 107.40 | 6.39 ± 0.06 | 1.83 | Cl 81% |
| 111.01 | A | 113.87 | 108.28 | 7.41 ± 0.07 | 2.10 | Cl 73% |
| 112.38 | A | 113.75 | 111.09 | 3.53 ± 0.03 | 0.99 | Cl 67%, Na 20% |
| 113.11 | A | 115.17 | 111.14 | 5.35 ± 0.06 | 1.49 | Cl 73% |
| 115.10 | A | 117.69 | 112.62 | 6.73 ± 0.07 | 1.84 | Cl 81% |
| 115.38 | A | 117.89 | 113.00 | 6.48 ± 0.04 | 1.76 | Cl 83% |
| 117.39 | A | 119.50 | 115.38 | 5.47 ± 0.03 | 1.46 | Cl 79% |
| 117.54 | A | 120.62 | 114.56 | 8.04 ± 0.11 | 2.15 | Cl 79% |
| 118.07 | A | 120.27 | 116.01 | 5.64 ± 0.01 | 1.50 | Cl 81% |
| 120.52 | A | 122.46 | 118.71 | 4.97 ± 0.02 | 1.29 | Cl 77% |
| 121.05 | A | 123.90 | 118.34 | 7.38 ± 0.07 | 1.91 | Cl 78% |
| 121.91 | A | 124.45 | 119.49 | 6.59 ± 0.06 | 1.70 | Cl 82% |
| 122.42 | A | 124.70 | 120.23 | 5.92 ± 0.07 | 1.52 | Cl 74% |
| 124.40 | A | 127.65 | 121.28 | 8.46 ± 0.10 | 2.13 | Cl 78% |
| 126.28 | A | 128.48 | 124.20 | 5.69 ± 0.03 | 1.41 | Cl 73%, Na 16% |
| 127.15 | A | 129.62 | 124.78 | 6.42 ± 0.06 | 1.59 | Cl 71% |
| 128.99 | A | 131.96 | 126.16 | 7.69 ± 0.05 | 1.87 | Cl 71% |
| 130.72 | A | 133.80 | 127.76 | 8.01 ± 0.12 | 1.93 | Cl 72% |
| 131.28 | A | 134.36 | 128.37 | 7.95 ± 0.05 | 1.90 | Cl 66% |
| 132.33 | A | 135.20 | 129.60 | 7.42 ± 0.06 | 1.76 | Cl 68%, Na 18% |
| 133.98 | A | 137.02 | 131.03 | 7.95 ± 0.12 | 1.86 | Cl 67% |
| 135.55 | A | 138.74 | 132.54 | 8.23 ± 0.03 | 1.91 | Cl 72% |
| 137.04 | A | 139.84 | 134.33 | 7.31 ± 0.13 | 1.67 | Cl 79% |
| 137.83 | A | 140.32 | 135.44 | 6.47 ± 0.08 | 1.47 | Cl 77% |
| 139.32 | A | 141.96 | 136.87 | 6.76 ± 0.03 | 1.52 | Cl 73% |
| 139.76 | A | 142.47 | 137.15 | 7.06 ± 0.09 | 1.59 | Cl 83% |
| 141.12 | A | 144.63 | 137.81 | 9.05 ± 0.04 | 2.01 | Cl 69% |
| 143.31 | A | 146.32 | 140.42 | 7.82 ± 0.11 | 1.71 | Cl 68% |
| 144.58 | A | 148.16 | 141.11 | 9.36 ± 0.17 | 2.03 | Cl 72% |
| 145.41 | A | 149.33 | 141.63 | 10.22 ± 0.14 | 2.21 | Cl 66%, Li 18% |
| 145.99 | A | 149.93 | 142.18 | 10.28 ± 0.15 | 2.21 | Cl 49%, Li 21%, K 17% |
| 147.07 | A | 151.43 | 142.85 | 11.39 ± 0.17 | 2.43 | Cl 53%, Li 28% |
| 148.34 | A | 151.70 | 145.17 | 8.67 ± 0.03 | 1.83 | Cl 71%, Li 19% |
| 149.81 | A | 153.13 | 146.61 | 8.66 ± 0.11 | 1.82 | Cl 70%, Li 16% |
| 151.06 | A | 154.94 | 147.32 | 10.10 ± 0.14 | 2.10 | Cl 68%, Li 21% |
| 152.25 | A | 155.29 | 149.45 | 7.75 ± 0.06 | 1.60 | Cl 60%, Li 30% |
| 153.05 | A | 156.71 | 149.54 | 9.52 ± 0.11 | 1.95 | Cl 53%, Li 26% |
| 153.91 | A | 157.45 | 150.62 | 9.07 ± 0.03 | 1.85 | Cl 53%, Li 30% |
| 154.12 | A | 158.00 | 150.39 | 10.10 ± 0.14 | 2.06 | Cl 59%, Li 30% |
| 155.86 | A | 158.83 | 153.02 | 7.72 ± 0.07 | 1.56 | Cl 73%, Li 19% |
| 157.99 | A | 161.98 | 154.13 | 10.42 ± 0.18 | 2.07 | Cl 70%, Li 18% |
| 159.04 | A | 163.00 | 155.20 | 10.36 ± 0.17 | 2.05 | Cl 57%, Li 34% |
| 159.73 | A | 163.14 | 156.45 | 8.87 ± 0.11 | 1.74 | Cl 58%, Li 25% |
| 160.27 | A | 163.79 | 156.88 | 9.17 ± 0.11 | 1.80 | Cl 61%, Li 18% |
| 161.47 | A | 164.92 | 158.16 | 8.97 ± 0.08 | 1.75 | Cl 58%, Li 27% |
| 161.88 | A | 166.93 | 156.97 | 13.21 ± 0.24 | 2.56 | Li 46%, Cl 45% |
| 162.19 | A | 166.14 | 158.37 | 10.31 ± 0.17 | 2.00 | Cl 70%, Li 24% |
| 163.18 | A | 167.15 | 159.31 | 10.40 ± 0.20 | 2.00 | Cl 49%, Li 42% |
| 163.83 | A | 167.04 | 160.74 | 8.37 ± 0.11 | 1.60 | Cl 67%, Li 24% |
| 164.75 | A | 169.06 | 160.60 | 11.23 ± 0.15 | 2.14 | Cl 63%, Li 29% |
| 165.06 | A | 169.20 | 161.05 | 10.81 ± 0.16 | 2.06 | Cl 60%, Li 31% |
| 167.04 | A | 170.63 | 163.58 | 9.36 ± 0.13 | 1.76 | Cl 61%, Li 26% |
| 167.56 | A | 171.23 | 164.02 | 9.57 ± 0.15 | 1.79 | Cl 55%, Li 31% |
| 168.81 | A | 172.42 | 165.34 | 9.39 ± 0.12 | 1.75 | Cl 55%, Li 32% |
| 170.16 | A | 173.86 | 166.54 | 9.71 ± 0.23 | 1.79 | Cl 59%, Li 29% |
| 171.09 | A | 174.54 | 167.76 | 9.00 ± 0.15 | 1.65 | Li 45%, Cl 45% |
| 172.09 | A | 176.15 | 168.17 | 10.59 ± 0.15 | 1.93 | Cl 54%, Li 34% |
| 172.89 | A | 176.76 | 169.11 | 10.14 ± 0.20 | 1.84 | Cl 56%, Li 27% |
| 174.34 | A | 178.41 | 170.43 | 10.59 ± 0.13 | 1.91 | Cl 52%, Li 32% |
| 175.85 | A | 179.18 | 172.60 | 8.73 ± 0.16 | 1.56 | Cl 69%, Li 18% |
| 176.03 | A | 179.57 | 172.66 | 9.16 ± 0.08 | 1.63 | Cl 59%, Li 25% |
| 177.52 | A | 181.57 | 173.59 | 10.59 ± 0.20 | 1.87 | Cl 67%, Li 24% |
| 178.72 | A | 182.15 | 175.43 | 8.92 ± 0.11 | 1.57 | Cl 64%, Li 28% |
| 179.18 | A | 183.53 | 174.98 | 11.35 ± 0.17 | 1.99 | Li 46%, Cl 43% |
| 180.58 | A | 184.15 | 177.11 | 9.34 ± 0.17 | 1.62 | Cl 54%, Li 37% |
| 181.95 | A | 184.93 | 179.08 | 7.75 ± 0.11 | 1.34 | Cl 67%, Li 23% |
| 182.34 | A | 186.29 | 178.52 | 10.31 ± 0.16 | 1.78 | Li 57%, Cl 37% |
| 183.36 | A | 186.34 | 180.52 | 7.73 ± 0.07 | 1.32 | Cl 62%, Li 29% |
| 184.61 | A | 187.94 | 181.42 | 8.65 ± 0.10 | 1.47 | Cl 56%, Li 33% |
| 185.81 | A | 189.79 | 181.99 | 10.35 ± 0.14 | 1.75 | Cl 49%, Li 45% |
| 186.95 | A | 191.26 | 182.79 | 11.24 ± 0.16 | 1.89 | Cl 47%, Li 44% |
| 188.12 | A | 191.27 | 185.13 | 8.14 ± 0.04 | 1.36 | Li 55%, Cl 36% |
| 188.83 | A | 192.62 | 185.19 | 9.86 ± 0.11 | 1.64 | Cl 52%, Li 29%, Na 17% |
| 189.35 | A | 192.98 | 185.84 | 9.48 ± 0.14 | 1.57 | Cl 67%, Li 25% |
| 189.64 | A | 193.26 | 186.23 | 9.33 ± 0.04 | 1.54 | Li 50%, Cl 44% |
| 192.02 | A | 195.87 | 188.29 | 10.06 ± 0.16 | 1.65 | Cl 57%, Li 31% |
| 194.06 | A | 197.49 | 190.73 | 8.96 ± 0.15 | 1.45 | Cl 50%, Li 33% |
| 194.92 | A | 198.74 | 191.19 | 10.02 ± 0.18 | 1.61 | Cl 54%, Li 39% |
| 195.90 | A | 200.25 | 191.72 | 11.32 ± 0.13 | 1.82 | Li 54%, Cl 37% |
| 196.72 | A | 201.11 | 192.46 | 11.47 ± 0.20 | 1.83 | Cl 54%, Li 37% |
| 197.95 | A | 201.37 | 194.69 | 8.86 ± 0.09 | 1.41 | Cl 50%, Li 38% |
| 198.49 | A | 202.81 | 194.27 | 11.33 ± 0.23 | 1.79 | Li 43%, Cl 42% |
| 200.14 | A | 204.33 | 196.06 | 10.98 ± 0.22 | 1.72 | Cl 45%, Li 44% |
| 201.71 | A | 206.81 | 196.74 | 13.37 ± 0.25 | 2.08 | Li 61%, Cl 30% |
| 202.60 | A | 207.16 | 198.13 | 11.98 ± 0.27 | 1.86 | Li 45%, Cl 40% |
| 203.87 | A | 207.35 | 200.58 | 8.99 ± 0.04 | 1.38 | Cl 49%, Li 38% |
| 205.05 | A | 209.99 | 200.24 | 12.94 ± 0.25 | 1.98 | Li 58%, Cl 31% |
| 205.12 | A | 209.54 | 200.79 | 11.61 ± 0.26 | 1.78 | Cl 59%, Li 33% |
| 207.15 | A | 211.64 | 202.77 | 11.76 ± 0.23 | 1.78 | Cl 51%, Li 36% |
| 209.00 | A | 212.70 | 205.41 | 9.66 ± 0.18 | 1.45 | Li 52%, Cl 34% |
| 209.54 | A | 213.99 | 205.28 | 11.56 ± 0.11 | 1.73 | Li 61%, Cl 34% |
| 210.74 | A | 215.35 | 206.25 | 12.07 ± 0.25 | 1.80 | Li 52%, Cl 36% |
| 211.77 | A | 217.20 | 206.41 | 14.32 ± 0.38 | 2.12 | Li 54%, Cl 34% |
| 212.11 | A | 216.57 | 207.76 | 11.69 ± 0.23 | 1.73 | Li 43%, Cl 37%, Na 17% |
| 214.58 | A | 218.65 | 210.68 | 10.58 ± 0.12 | 1.55 | Li 52%, Cl 35% |
| 215.88 | A | 220.37 | 211.51 | 11.76 ± 0.23 | 1.71 | Li 42%, Cl 39% |
| 217.62 | A | 221.44 | 213.84 | 10.09 ± 0.28 | 1.46 | Cl 44%, Li 32%, Na 17% |
| 218.32 | A | 222.69 | 214.08 | 11.42 ± 0.20 | 1.64 | Cl 47%, Li 26%, Na 23% |
| 219.67 | A | 223.80 | 215.66 | 10.81 ± 0.18 | 1.54 | Li 50%, Cl 32% |
| 221.55 | A | 225.96 | 217.30 | 11.49 ± 0.18 | 1.63 | Li 57%, Cl 29% |
| 222.51 | A | 226.38 | 218.80 | 10.07 ± 0.12 | 1.42 | Li 47%, Cl 42% |
| 223.42 | A | 226.91 | 220.04 | 9.11 ± 0.14 | 1.28 | Cl 56%, Li 35% |
| 225.64 | A | 229.22 | 222.16 | 9.37 ± 0.15 | 1.30 | Li 43%, Cl 42% |
| 225.89 | A | 230.09 | 221.77 | 11.05 ± 0.24 | 1.54 | Cl 45%, Li 39% |
| 226.97 | A | 231.30 | 222.73 | 11.37 ± 0.27 | 1.57 | Cl 47%, Li 37% |
| 230.09 | A | 234.89 | 225.44 | 12.54 ± 0.22 | 1.71 | Li 42%, Cl 30%, Na 23% |
| 230.76 | A | 234.42 | 227.18 | 9.61 ± 0.21 | 1.31 | Cl 51%, Li 40% |
| 232.67 | A | 237.00 | 228.42 | 11.39 ± 0.25 | 1.54 | Cl 52%, Li 37% |
| 233.92 | A | 238.54 | 229.41 | 12.11 ± 0.26 | 1.63 | Li 51%, Cl 26%, Na 21% |
| 235.98 | A | 239.97 | 232.07 | 10.49 ± 0.24 | 1.40 | Cl 55%, Li 30% |
| 237.57 | A | 242.19 | 233.06 | 12.11 ± 0.25 | 1.60 | Li 57%, Cl 28% |
| 239.55 | A | 244.07 | 235.13 | 11.86 ± 0.26 | 1.55 | Li 50%, Cl 28%, Na 18% |
| 244.14 | A | 249.98 | 238.39 | 15.37 ± 0.37 | 1.98 | Li 73%, Cl 20% |
| 245.47 | A | 248.54 | 242.46 | 8.07 ± 0.18 | 1.03 | Cl 39%, Li 37% |
| 247.77 | A | 252.59 | 243.05 | 12.67 ± 0.28 | 1.61 | Li 45%, Cl 37%, Na 15% |
| 249.43 | A | 252.90 | 246.02 | 9.13 ± 0.20 | 1.15 | Cl 49%, Li 38% |
| 251.09 | A | 255.33 | 246.94 | 11.14 ± 0.25 | 1.39 | Li 43%, Cl 40% |
| 252.52 | A | 256.16 | 248.89 | 9.65 ± 0.31 | 1.20 | Cl 51%, Li 26%, Cu 15%; stretches Cu–Cl |
| 255.41 | A | 260.12 | 250.74 | 12.45 ± 0.34 | 1.53 | Li 52%, Cl 37% |
| 256.85 | A | 261.13 | 252.65 | 11.25 ± 0.26 | 1.38 | Li 60%, Cl 28% |
| 259.20 | A | 263.20 | 255.33 | 10.44 ± 0.17 | 1.26 | Li 64%, Cl 20% |
| 264.84 | A | 268.99 | 260.72 | 10.98 ± 0.30 | 1.30 | Li 67%, Cl 24% |
| 268.22 | A | 273.56 | 263.06 | 13.94 ± 0.22 | 1.63 | Li 79% |
| 270.81 | A | 276.67 | 264.96 | 15.54 ± 0.50 | 1.80 | Cl 46%, Na 45% |
| 272.66 | A | 277.11 | 268.25 | 11.76 ± 0.31 | 1.35 | Cl 43%, Li 34%, Na 22% |
| 274.87 | A | 280.56 | 269.10 | 15.21 ± 0.59 | 1.74 | Cl 45%, Na 43% |
| 275.73 | A | 280.09 | 271.43 | 11.48 ± 0.29 | 1.31 | Li 72%, Cl 19% |
| 284.82 | A | 289.28 | 280.44 | 11.73 ± 0.27 | 1.29 | Li 85% |
| 287.18 | A | 291.24 | 283.17 | 10.70 ± 0.28 | 1.17 | Li 76%, Cl 18% |
| 287.63 | A | 291.02 | 284.22 | 9.01 ± 0.31 | 0.98 | Cl 52%, Cu 23%, Li 23%; stretches Cu–Cl out of phase |
| 297.96 | A | 302.02 | 293.97 | 10.67 ± 0.26 | 1.12 | Li 87% |
| 306.97 | A | 310.42 | 303.58 | 9.07 ± 0.21 | 0.93 | Li 82% |
| 313.32 | A | 316.12 | 310.60 | 7.33 ± 0.14 | 0.73 | Li 88% |
| 318.19 | A | 322.11 | 314.37 | 10.27 ± 0.21 | 1.01 | Li 89% |
| 320.87 | A | 324.50 | 317.31 | 9.54 ± 0.20 | 0.93 | Li 86% |
| 326.14 | A | 330.62 | 321.80 | 11.70 ± 0.20 | 1.13 | Li 88% |
| 333.87 | A | 338.13 | 329.70 | 11.19 ± 0.24 | 1.05 | Li 90% |
| 335.23 | A | 338.97 | 331.56 | 9.83 ± 0.24 | 0.92 | Li 91% |
| 342.86 | A | 346.19 | 339.60 | 8.74 ± 0.19 | 0.80 | Li 93% |
| 346.31 | A | 349.51 | 343.16 | 8.42 ± 0.20 | 0.76 | Li 91% |
| 351.46 | A | 353.97 | 348.99 | 6.61 ± 0.18 | 0.59 | Li 92% |
| 354.80 | A | 355.60 | 353.89 | 2.27 ± 0.23 | 0.20 | Li 93% |
| 360.30 | A | 362.69 | 357.94 | 6.30 ± 0.16 | 0.55 | Li 89% |
| 368.81 | A | 371.57 | 366.09 | 7.27 ± 0.18 | 0.62 | Li 95% |
| 379.15 | A | 382.14 | 376.18 | 7.91 ± 0.24 | 0.65 | Li 94% |

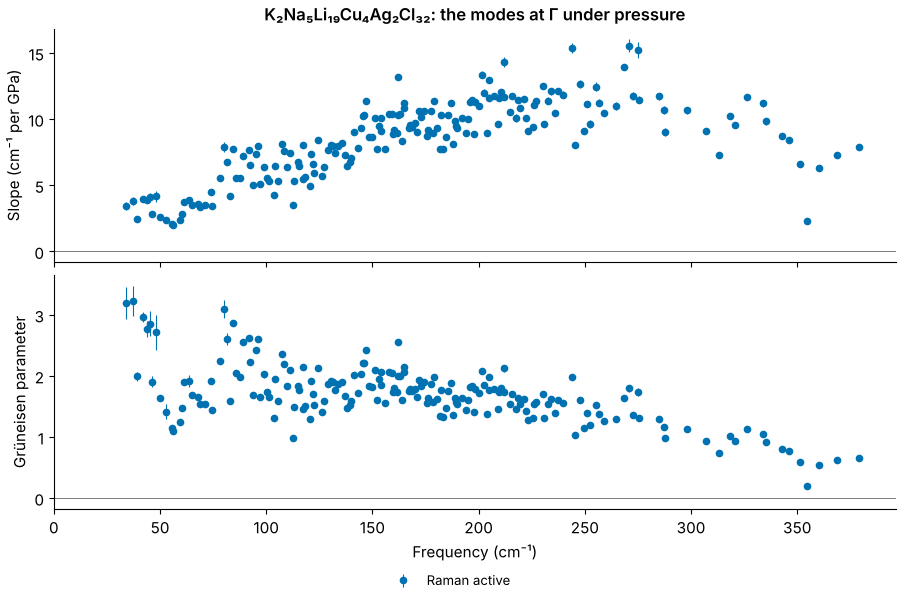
The slope with pressure (top) and the Grüneisen parameter (bottom) of each mode at Γ of ordering F2-210 (P1). An error bar is half the difference between the slopes from squeezing and from stretching.

The error bars are numerical, and rounded up. They leave out the functional's own error, which is usually the larger, and all effects of temperature.

```
Our DFT code, r²SCAN+rVV10, the forces in the squeezed cell: 64 atoms (P1 at rest), 3×3×2 k-points, 500 eV, 5 s (median of 385 runs) on one NVIDIA H100 GPU
Our DFT code, r²SCAN+rVV10, the forces in the stretched cell: 64 atoms (P1 at rest), 3×3×2 k-points, 500 eV, 5 s (median of 385 runs) on one NVIDIA H100 GPU
```
